# Simulated properties of ScTl8FeBr12Cl2, polymorph F2 (part 2 of 4)

The nominal charges in ScTl8FeBr12Cl2 are Sc +3, Tl +1, Fe +3, Br -1 and Cl -1. A structure search gave the polymorphs and their orderings their names. “The learned potential” is the interatomic potential of that search. PET-MAD and PET-OMat are open learned potentials, and are named wherever they're used. Our DFT code, like VASP, is a plane-wave DFT code. These logs supplement a report on the compound, whose other calculations supply the inputs that aren't derived here.

F2-121, an ordering of polymorph F2, as relaxed in r²SCAN+rVV10 with no U, in fractional coordinates:
P1; a 9.295, b 12.054, c 14.312, α 70.7, β 90.0, γ 89.9
Sc 0.497 0.996 0.997
Sc 0.002 0.498 0.497
Tl 0.250 0.757 0.246
Tl 0.246 0.256 0.251
Tl 0.770 0.494 0.251
Tl 0.232 0.502 0.750
Tl 0.898 0.155 0.523
Tl 0.106 0.157 0.018
Tl 0.101 0.847 0.474
Tl 0.907 0.843 0.979
Tl 0.745 0.244 0.749
Tl 0.745 0.755 0.751
Tl 0.275 0.996 0.749
Tl 0.729 0.002 0.250
Tl 0.398 0.656 0.023
Tl 0.603 0.660 0.522
Tl 0.602 0.346 0.976
Tl 0.398 0.338 0.480
Fe 0.000 0.500 0.000
Fe 0.501 0.002 0.503
Br 0.071 0.598 0.124
Br 0.429 0.106 0.122
Br 0.931 0.401 0.878
Br 0.086 0.312 0.647
Br 0.917 0.316 0.140
Br 0.743 0.590 0.994
Br 0.762 0.090 0.990
Br 0.258 0.413 0.006
Br 0.913 0.687 0.350
Br 0.083 0.684 0.860
Br 0.070 0.001 0.246
Br 0.928 0.999 0.750
Br 0.932 0.608 0.622
Br 0.588 0.810 0.146
Br 0.417 0.815 0.643
Br 0.240 0.087 0.496
Br 0.265 0.590 0.488
Br 0.758 0.914 0.507
Br 0.735 0.409 0.507
Br 0.431 0.902 0.380
Br 0.411 0.187 0.850
Br 0.582 0.185 0.361
Br 0.572 0.500 0.749
Br 0.427 0.498 0.252
Cl 0.569 0.897 0.880
Cl 0.250 0.912 0.007
Cl 0.565 0.093 0.618
Cl 0.067 0.394 0.382
Sc has 6 Br/Cl at 2.44–2.70 Å; Tl has 7 or 8 Br/Cl at 3.17–3.74 Å; Fe has 6 Br/Cl at 2.34–2.63 Å.
By those neighbours, no two Sc share an anion; the Tl polyhedra share corners, edges and faces with one another and form a three-dimensional network; no two Fe share an anion. All the bonds between cations and anions together form a three-dimensional network.

F2-1, one ordering of polymorph F2, as relaxed in r²SCAN+rVV10 with no U, in fractional coordinates:
P-1; a 9.290, b 12.099, c 14.270, α 70.5, β 89.9, γ 89.9
Sc 1c 0.000 0.500 0.000
Sc 1d 0.500 0.000 0.000
Tl 2i 0.250 0.266 0.747
Tl 2i 0.250 0.767 0.747
Tl 2i 0.771 0.491 0.753
Tl 2i 0.899 0.842 0.476
Tl 2i 0.105 0.842 0.981
Tl 2i 0.271 0.012 0.246
Tl 2i 0.396 0.343 0.978
Tl 2i 0.602 0.341 0.479
Fe 1g 0.000 0.500 0.500
Fe 1f 0.500 0.000 0.500
Br 2i 0.080 0.684 0.359
Br 2i 0.912 0.688 0.851
Br 2i 0.735 0.409 0.010
Br 2i 0.765 0.909 0.010
Br 2i 0.071 0.005 0.754
Br 2i 0.571 0.905 0.375
Br 2i 0.930 0.403 0.376
Br 2i 0.589 0.187 0.850
Br 2i 0.421 0.185 0.360
Br 2i 0.240 0.915 0.503
Br 2i 0.260 0.415 0.503
Br 2i 0.572 0.496 0.248
Cl 2i 0.067 0.397 0.884
Cl 2i 0.433 0.896 0.885
Sc has 6 Br/Cl at 2.46–2.68 Å; Tl has 7 or 8 Br/Cl at 3.18–3.82 Å (uncounted ones from 3.86); Fe has 6 Br at 2.51–2.62 Å.
By those neighbours, no two Sc share an anion; the Tl polyhedra share corners, edges and faces with one another and form a three-dimensional network; no two Fe share an anion. All the bonds between cations and anions together form a three-dimensional network.

F2-580, an ordering of polymorph F2, as relaxed in r²SCAN+rVV10 with no U, in fractional coordinates:
P1; a 9.279, b 12.029, c 14.384, α 70.7, β 89.9, γ 89.6
Sc 0.497 0.001 0.004
Sc 0.996 0.497 0.501
Tl 0.252 0.753 0.252
Tl 0.256 0.247 0.246
Tl 0.771 0.499 0.248
Tl 0.228 0.492 0.756
Tl 0.896 0.154 0.522
Tl 0.104 0.160 0.025
Tl 0.107 0.846 0.477
Tl 0.896 0.841 0.976
Tl 0.748 0.251 0.748
Tl 0.749 0.750 0.751
Tl 0.270 0.006 0.745
Tl 0.728 0.997 0.253
Tl 0.392 0.651 0.019
Tl 0.603 0.659 0.521
Tl 0.591 0.349 0.978
Tl 0.410 0.346 0.472
Fe 0.004 0.496 0.002
Fe 0.500 0.999 0.496
Br 0.069 0.600 0.122
Br 0.927 0.397 0.882
Br 0.566 0.896 0.877
Br 0.087 0.308 0.647
Br 0.918 0.315 0.143
Br 0.744 0.586 0.995
Br 0.762 0.092 0.993
Br 0.234 0.910 0.010
Br 0.912 0.687 0.355
Br 0.084 0.680 0.861
Br 0.074 0.999 0.251
Br 0.929 0.996 0.748
Br 0.570 0.101 0.618
Br 0.932 0.606 0.625
Br 0.586 0.811 0.148
Br 0.417 0.818 0.638
Br 0.245 0.091 0.489
Br 0.263 0.588 0.493
Br 0.758 0.911 0.505
Br 0.072 0.391 0.376
Br 0.409 0.191 0.857
Br 0.587 0.183 0.356
Br 0.570 0.501 0.749
Br 0.430 0.497 0.244
Cl 0.432 0.102 0.121
Cl 0.243 0.414 0.009
Cl 0.750 0.413 0.510
Cl 0.435 0.906 0.383
Sc has 6 Br/Cl at 2.44–2.71 Å; Tl has 6 to 8 Br/Cl at 3.16–3.80 Å (uncounted ones from 3.58); Fe has 6 Br/Cl at 2.34–2.63 Å.
By those neighbours, no two Sc share an anion; the Tl polyhedra share corners, edges and faces with one another and form a three-dimensional network; no two Fe share an anion. All the bonds between cations and anions together form a three-dimensional network.

A calculation below may use another cell or other axes, or relax the structure again.

## The vibrations under pressure: polymorph F2 of ScTl8FeBr12Cl2

### Ordering F2-121 (P1)

It stands for 51% of the polymorph at 300 K. Its modes are its own, so what follows isn't averaged with other orderings.

The modes are from r²SCAN+rVV10 with a Hubbard U of 4.15 eV on Fe, in our DFT code. The log of the vibrations tells of the spins and the U.

Pressure shortens bonds and usually raises their frequencies, and a mode that falls instead may point to a coming distortion. The elastic constants and the atoms' shifts under strain, from strained cells, gave the cell and the atoms for a small pressure of each sign. Each of those cells then had its force constants calculated as the relaxed one had, by displacements of 0.015 Å in r²SCAN+rVV10 with a Hubbard U of 4.15 eV on Fe, in our DFT code.

### The squeezed cell

Its vectors, as rows in Å, are:

```
 9.2775  -0.0074   0.0033
 0.0095  11.9336  -0.0045
 0.0099   4.6849  13.4774
```

It returned this stress in GPa, positive in tension:

```
-0.2335   0.0002   0.0005
 0.0002  -0.2334   0.0002
 0.0005   0.0002  -0.2346
```

So its pressure is +0.2335 GPa from the relaxed cell's 0.0003, at a volume -1.20% from it. The largest force left on an atom is 2.8 meV/Å. Its displaced cells returned these forces in eV/Å, with the shifts in Å:

```
at rest
Cl1 0.00025 0.00109 0.00100
Cl2 0.00056 0.00080 0.00096
Cl3 -0.00070 -0.00044 -0.00083
Cl4 -0.00012 0.00148 0.00151
Sc1 0.00031 0.00002 0.00072
Sc2 -0.00014 -0.00018 -0.00082
Fe1 0.00032 0.00014 0.00119
Fe2 0.00085 0.00086 -0.00057
Br1 -0.00041 -0.00055 -0.00176
Br2 0.00016 -0.00085 -0.00140
Br3 0.00024 -0.00026 0.00099
Br4 -0.00061 0.00002 0.00009
Br5 0.00036 0.00133 -0.00054
Br6 0.00006 0.00031 -0.00027
Br7 -0.00058 -0.00087 -0.00096
Br8 -0.00013 -0.00040 -0.00019
Br9 0.00070 -0.00014 0.00050
Br10 -0.00056 -0.00099 0.00012
Br11 -0.00052 -0.00144 -0.00102
Br12 0.00030 0.00156 0.00107
Br13 0.00043 -0.00113 -0.00087
Br14 -0.00072 0.00010 -0.00086
Br15 0.00036 0.00074 0.00037
Br16 -0.00068 0.00075 0.00003
Br17 -0.00081 -0.00066 -0.00071
Br18 0.00051 -0.00066 0.00032
Br19 0.00078 0.00088 0.00068
Br20 0.00042 -0.00032 0.00107
Br21 0.00085 0.00016 -0.00009
Br22 -0.00038 -0.00118 0.00068
Br23 -0.00044 -0.00157 0.00022
Br24 0.00049 0.00161 0.00011
Tl1 0.00041 -0.00005 0.00103
Tl2 -0.00023 -0.00070 0.00048
Tl3 0.00004 -0.00018 -0.00078
Tl4 -0.00026 0.00044 0.00078
Tl5 -0.00083 -0.00082 -0.00018
Tl6 -0.00025 0.00031 -0.00001
Tl7 0.00036 0.00084 -0.00086
Tl8 -0.00038 -0.00034 0.00071
Tl9 0.00000 0.00031 -0.00012
Tl10 -0.00035 -0.00027 -0.00043
Tl11 0.00060 -0.00038 -0.00272
Tl12 -0.00023 0.00072 0.00167
Tl13 -0.00024 -0.00068 0.00098
Tl14 -0.00031 0.00070 -0.00135
Tl15 0.00013 0.00046 -0.00032
Tl16 0.00039 -0.00053 0.00034

Cl1 moved by 0.01500 -0.00001 0.00001
Cl1 -0.03435 0.02077 0.01806
Cl2 0.01106 -0.00106 -0.00512
Cl3 -0.00108 -0.00037 -0.00124
Cl4 0.00005 0.00132 0.00141
Sc1 0.01152 -0.01345 -0.01074
Sc2 -0.00045 0.00038 -0.00062
Fe1 -0.00086 0.00082 0.00128
Fe2 0.00159 0.00077 -0.00037
Br1 0.00067 -0.00157 -0.00136
Br2 0.00143 -0.00349 -0.00340
Br3 0.00038 -0.00047 0.00103
Br4 -0.00033 -0.00025 0.00028
Br5 0.00061 0.00110 -0.00032
Br6 0.00138 -0.00151 0.00055
Br7 -0.00003 0.00335 0.00160
Br8 0.00060 -0.00008 -0.00004
Br9 0.00076 -0.00014 0.00045
Br10 -0.00009 -0.00144 0.00005
Br11 -0.00031 -0.00141 -0.00121
Br12 0.00724 0.00260 -0.00223
Br13 0.00095 -0.00199 -0.00159
Br14 -0.00261 0.00094 -0.00004
Br15 0.00008 0.00099 0.00058
Br16 -0.00088 0.00093 0.00106
Br17 -0.00069 -0.00066 -0.00088
Br18 0.00030 -0.00042 -0.00019
Br19 0.00074 0.00086 0.00062
Br20 0.00030 -0.00028 0.00100
Br21 0.00156 -0.00388 0.00062
Br22 -0.00053 -0.00113 0.00056
Br23 -0.00087 -0.00216 0.00029
Br24 0.00031 0.00182 -0.00101
Tl1 0.00032 -0.00030 0.00168
Tl2 -0.00053 -0.00044 0.00052
Tl3 0.00033 -0.00018 -0.00105
Tl4 -0.00046 0.00074 0.00068
Tl5 -0.00091 -0.00102 0.00015
Tl6 -0.00160 0.00084 0.00002
Tl7 0.00013 0.00062 -0.00067
Tl8 -0.00158 0.00100 0.00112
Tl9 0.00026 -0.00039 0.00036
Tl10 0.00060 -0.00123 -0.00084
Tl11 0.00220 -0.00227 -0.00132
Tl12 0.00009 0.00063 0.00150
Tl13 0.00130 0.00001 -0.00013
Tl14 -0.00006 0.00075 -0.00113
Tl15 0.00099 0.00079 -0.00037
Tl16 0.00049 -0.00047 0.00041

Cl1 moved by -0.01500 0.00001 -0.00001
Cl1 0.03480 -0.01884 -0.01619
Cl2 -0.01012 0.00278 0.00723
Cl3 -0.00032 -0.00051 -0.00040
Cl4 -0.00029 0.00165 0.00161
Sc1 -0.01073 0.01372 0.01238
Sc2 0.00017 -0.00075 -0.00101
Fe1 0.00150 -0.00053 0.00111
Fe2 0.00010 0.00095 -0.00077
Br1 -0.00147 0.00042 -0.00215
Br2 -0.00111 0.00171 0.00054
Br3 0.00010 -0.00005 0.00095
Br4 -0.00089 0.00029 -0.00011
Br5 0.00011 0.00155 -0.00076
Br6 -0.00127 0.00210 -0.00107
Br7 -0.00115 -0.00505 -0.00350
Br8 -0.00085 -0.00073 -0.00034
Br9 0.00063 -0.00014 0.00054
Br10 -0.00101 -0.00055 0.00019
Br11 -0.00073 -0.00146 -0.00082
Br12 -0.00652 0.00056 0.00429
Br13 -0.00008 -0.00028 -0.00015
Br14 0.00115 -0.00073 -0.00180
Br15 0.00063 0.00050 0.00017
Br16 -0.00049 0.00056 -0.00101
Br17 -0.00093 -0.00067 -0.00054
Br18 0.00071 -0.00091 0.00083
Br19 0.00082 0.00089 0.00075
Br20 0.00055 -0.00037 0.00114
Br21 0.00017 0.00418 -0.00078
Br22 -0.00023 -0.00124 0.00080
Br23 -0.00001 -0.00099 0.00016
Br24 0.00068 0.00141 0.00123
Tl1 0.00049 0.00020 0.00037
Tl2 0.00007 -0.00096 0.00044
Tl3 -0.00025 -0.00018 -0.00051
Tl4 -0.00007 0.00013 0.00088
Tl5 -0.00074 -0.00062 -0.00050
Tl6 0.00109 -0.00024 -0.00004
Tl7 0.00058 0.00105 -0.00104
Tl8 0.00100 -0.00166 0.00038
Tl9 -0.00024 0.00101 -0.00062
Tl10 -0.00129 0.00064 -0.00005
Tl11 -0.00127 0.00157 -0.00430
Tl12 -0.00053 0.00082 0.00184
Tl13 -0.00183 -0.00145 0.00216
Tl14 -0.00055 0.00065 -0.00156
Tl15 -0.00073 0.00013 -0.00026
Tl16 0.00030 -0.00059 0.00028

Cl1 moved by 0.00001 0.01500 -0.00001
Cl1 0.02045 -0.06121 -0.03698
Cl2 -0.00515 -0.00185 0.00233
Cl3 -0.00079 -0.00079 -0.00149
Cl4 -0.00028 0.00179 0.00170
Sc1 -0.01183 0.03697 0.02923
Sc2 0.00000 -0.00096 -0.00138
Fe1 0.00148 -0.00171 0.00105
Fe2 0.00073 0.00143 -0.00187
Br1 0.00089 -0.00021 -0.00231
Br2 -0.00164 0.00688 0.00401
Br3 0.00053 0.00066 0.00116
Br4 -0.00057 0.00021 -0.00026
Br5 0.00030 0.00235 -0.00095
Br6 -0.00244 0.00341 -0.00150
Br7 0.00559 0.00555 0.00265
Br8 -0.00005 0.00170 -0.00007
Br9 0.00073 -0.00031 0.00080
Br10 -0.00103 -0.00082 -0.00033
Br11 -0.00045 -0.00158 -0.00018
Br12 0.00042 0.00065 0.00084
Br13 -0.00043 0.00032 0.00035
Br14 0.00019 -0.00338 0.00159
Br15 0.00091 0.00069 0.00194
Br16 -0.00057 0.00071 0.00025
Br17 -0.00085 -0.00067 -0.00054
Br18 0.00065 -0.00098 0.00155
Br19 0.00078 0.00101 0.00034
Br20 0.00036 -0.00011 0.00188
Br21 -0.00454 0.00965 -0.00281
Br22 -0.00039 -0.00114 0.00118
Br23 0.00010 -0.00027 -0.00037
Br24 0.00028 0.00213 -0.00246
Tl1 0.00065 0.00094 0.00049
Tl2 0.00013 -0.00195 -0.00008
Tl3 0.00007 -0.00003 -0.00042
Tl4 0.00008 -0.00050 0.00108
Tl5 -0.00079 -0.00055 -0.00035
Tl6 0.00039 -0.00070 -0.00031
Tl7 0.00041 0.00104 -0.00158
Tl8 0.00104 0.00178 0.00184
Tl9 -0.00123 -0.00039 0.00175
Tl10 -0.00077 0.00000 -0.00049
Tl11 -0.00121 0.00195 -0.00273
Tl12 -0.00077 0.00056 0.00009
Tl13 -0.00061 0.00035 0.00205
Tl14 -0.00046 0.00039 -0.00175
Tl15 -0.00059 -0.00228 0.00031
Tl16 0.00029 -0.00073 0.00072

Cl1 moved by -0.00001 -0.01500 0.00001
Cl1 -0.01903 0.06156 0.03672
Cl2 0.00629 0.00340 -0.00046
Cl3 -0.00061 -0.00008 -0.00013
Cl4 0.00003 0.00117 0.00132
Sc1 0.01150 -0.03509 -0.02555
Sc2 -0.00028 0.00062 -0.00026
Fe1 -0.00085 0.00199 0.00134
Fe2 0.00096 0.00025 0.00072
Br1 -0.00173 -0.00088 -0.00121
Br2 0.00195 -0.00852 -0.00680
Br3 -0.00005 -0.00118 0.00081
Br4 -0.00064 -0.00019 0.00043
Br5 0.00043 0.00030 -0.00014
Br6 0.00263 -0.00288 0.00101
Br7 -0.00665 -0.00718 -0.00448
Br8 -0.00021 -0.00251 -0.00032
Br9 0.00067 0.00004 0.00019
Br10 -0.00007 -0.00115 0.00058
Br11 -0.00058 -0.00130 -0.00185
Br12 0.00018 0.00248 0.00133
Br13 0.00131 -0.00260 -0.00210
Br14 -0.00163 0.00356 -0.00341
Br15 -0.00021 0.00080 -0.00123
Br16 -0.00080 0.00079 -0.00017
Br17 -0.00077 -0.00066 -0.00089
Br18 0.00037 -0.00034 -0.00091
Br19 0.00078 0.00073 0.00103
Br20 0.00048 -0.00054 0.00026
Br21 0.00609 -0.00911 0.00261
Br22 -0.00036 -0.00122 0.00020
Br23 -0.00097 -0.00289 0.00081
Br24 0.00071 0.00109 0.00272
Tl1 0.00017 -0.00104 0.00158
Tl2 -0.00058 0.00054 0.00103
Tl3 0.00000 -0.00033 -0.00114
Tl4 -0.00061 0.00137 0.00049
Tl5 -0.00087 -0.00108 -0.00002
Tl6 -0.00089 0.00133 0.00029
Tl7 0.00030 0.00063 -0.00013
Tl8 -0.00177 -0.00251 -0.00041
Tl9 0.00124 0.00106 -0.00200
Tl10 0.00013 -0.00064 -0.00044
Tl11 0.00236 -0.00274 -0.00272
Tl12 0.00032 0.00090 0.00324
Tl13 0.00007 -0.00180 -0.00002
Tl14 -0.00015 0.00101 -0.00094
Tl15 0.00085 0.00319 -0.00094
Tl16 0.00050 -0.00032 -0.00004

Cl1 moved by 0.00001 0.00493 0.01417
Cl1 0.02354 -0.05557 -0.07470
Cl2 -0.00761 -0.00005 0.00276
Cl3 -0.00024 -0.00119 0.00404
Cl4 -0.00029 0.00178 0.00215
Sc1 -0.01544 0.04267 0.04361
Sc2 -0.00004 -0.00054 -0.00248
Fe1 0.00112 -0.00096 0.00216
Fe2 0.00063 -0.00005 -0.00377
Br1 -0.00043 -0.00078 -0.00203
Br2 -0.00195 0.00732 0.00513
Br3 0.00038 0.00022 0.00063
Br4 -0.00058 -0.00025 0.00028
Br5 0.00031 0.00194 -0.00087
Br6 -0.00045 0.00080 -0.00082
Br7 0.00459 0.00446 0.00026
Br8 -0.00071 0.00005 -0.00036
Br9 0.00081 -0.00048 0.00140
Br10 -0.00105 -0.00078 -0.00117
Br11 -0.00042 -0.00147 -0.00004
Br12 -0.00039 0.00066 0.00148
Br13 -0.00049 0.00047 0.00062
Br14 0.00034 -0.00064 0.01286
Br15 0.00085 0.00109 0.00266
Br16 -0.00067 0.00076 0.00128
Br17 -0.00087 -0.00075 -0.00025
Br18 0.00054 -0.00082 0.00170
Br19 0.00075 0.00087 0.00074
Br20 0.00047 0.00048 0.00260
Br21 -0.00086 0.00273 -0.00433
Br22 -0.00055 -0.00122 0.00205
Br23 0.00024 -0.00036 -0.00044
Br24 0.00043 0.00136 0.00005
Tl1 0.00143 0.00056 -0.00036
Tl2 0.00019 -0.00161 -0.00066
Tl3 -0.00020 0.00031 -0.00102
Tl4 -0.00028 -0.00004 0.00129
Tl5 -0.00073 -0.00026 -0.00115
Tl6 0.00036 -0.00069 0.00033
Tl7 0.00032 0.00077 -0.00203
Tl8 0.00199 0.00127 0.00432
Tl9 -0.00031 0.00141 0.00111
Tl10 -0.00028 -0.00106 -0.00051
Tl11 -0.00087 0.00064 -0.00140
Tl12 -0.00115 -0.00027 -0.00026
Tl13 -0.00197 -0.00158 0.00467
Tl14 -0.00041 0.00023 -0.00220
Tl15 -0.00032 -0.00139 0.00094
Tl16 0.00026 -0.00002 -0.00029

Cl1 moved by -0.00001 -0.00493 -0.01417
Cl1 -0.02176 0.05444 0.07407
Cl2 0.00864 0.00162 -0.00087
Cl3 -0.00117 0.00036 -0.00582
Cl4 0.00004 0.00118 0.00086
Sc1 0.01468 -0.03928 -0.03969
Sc2 -0.00024 0.00020 0.00085
Fe1 -0.00046 0.00122 0.00020
Fe2 0.00106 0.00176 0.00265
Br1 -0.00038 -0.00032 -0.00150
Br2 0.00223 -0.00893 -0.00784
Br3 0.00010 -0.00073 0.00136
Br4 -0.00063 0.00028 -0.00010
Br5 0.00041 0.00072 -0.00023
Br6 0.00054 -0.00015 0.00028
Br7 -0.00569 -0.00614 -0.00219
Br8 0.00046 -0.00083 -0.00002
Br9 0.00058 0.00020 -0.00041
Br10 -0.00005 -0.00120 0.00144
Br11 -0.00061 -0.00141 -0.00199
Br12 0.00099 0.00248 0.00069
Br13 0.00138 -0.00276 -0.00237
Br14 -0.00177 0.00085 -0.01422
Br15 -0.00016 0.00036 -0.00197
Br16 -0.00071 0.00074 -0.00121
Br17 -0.00075 -0.00058 -0.00117
Br18 0.00048 -0.00051 -0.00105
Br19 0.00081 0.00088 0.00062
Br20 0.00037 -0.00113 -0.00046
Br21 0.00258 -0.00247 0.00411
Br22 -0.00020 -0.00114 -0.00068
Br23 -0.00112 -0.00280 0.00089
Br24 0.00055 0.00187 0.00013
Tl1 -0.00059 -0.00064 0.00243
Tl2 -0.00063 0.00019 0.00162
Tl3 0.00028 -0.00066 -0.00053
Tl4 -0.00024 0.00092 0.00026
Tl5 -0.00094 -0.00138 0.00079
Tl6 -0.00085 0.00131 -0.00035
Tl7 0.00039 0.00090 0.00032
Tl8 -0.00262 -0.00197 -0.00289
Tl9 0.00032 -0.00077 -0.00137
Tl10 -0.00036 0.00043 -0.00040
Tl11 0.00203 -0.00140 -0.00408
Tl12 0.00068 0.00171 0.00360
Tl13 0.00143 0.00014 -0.00266
Tl14 -0.00020 0.00118 -0.00049
Tl15 0.00057 0.00229 -0.00157
Tl16 0.00053 -0.00105 0.00098

Cl2 moved by 0.01500 -0.00001 0.00001
Cl1 0.01092 -0.00469 -0.00570
Cl2 -0.08063 -0.01992 0.00605
Cl3 -0.00101 -0.00061 -0.00089
Cl4 -0.00015 0.00149 0.00144
Sc1 0.04603 0.01727 -0.00185
Sc2 -0.00051 -0.00028 -0.00074
Fe1 0.00020 -0.00087 0.00083
Fe2 0.00108 0.00095 -0.00062
Br1 0.00060 0.00135 -0.00182
Br2 0.00042 0.00530 0.00190
Br3 0.00107 -0.00050 0.00158
Br4 -0.00052 0.00012 -0.00007
Br5 0.00105 0.00104 -0.00113
Br6 0.00151 0.00233 -0.00036
Br7 0.00827 0.00269 -0.00122
Br8 -0.00161 -0.00202 -0.00013
Br9 0.00095 -0.00027 0.00065
Br10 -0.00020 0.00010 0.00037
Br11 0.00014 -0.00214 -0.00221
Br12 0.00077 0.00128 0.00190
Br13 0.00054 -0.00115 -0.00091
Br14 0.00735 -0.00265 0.00492
Br15 0.00020 0.00088 0.00044
Br16 -0.00080 0.00076 0.00032
Br17 -0.00069 -0.00040 -0.00136
Br18 0.00052 -0.00063 0.00048
Br19 0.00087 0.00094 0.00042
Br20 0.00023 -0.00053 0.00103
Br21 0.00052 0.00446 -0.00448
Br22 -0.00050 -0.00104 0.00093
Br23 -0.00042 -0.00126 -0.00004
Br24 0.00026 0.00169 0.00048
Tl1 0.00212 -0.00053 0.00343
Tl2 0.00052 -0.00102 0.00039
Tl3 -0.00064 0.00028 -0.00048
Tl4 0.00026 0.00001 0.00069
Tl5 -0.00100 -0.00068 -0.00031
Tl6 0.00029 0.00064 -0.00037
Tl7 0.00036 0.00078 -0.00058
Tl8 -0.00156 0.00104 0.00048
Tl9 -0.00078 0.00011 0.00072
Tl10 -0.00125 0.00018 -0.00039
Tl11 0.00286 -0.00009 -0.00416
Tl12 -0.00145 0.00006 0.00062
Tl13 0.00403 -0.00342 0.00072
Tl14 -0.00026 0.00070 -0.00134
Tl15 -0.00053 -0.00110 -0.00001
Tl16 0.00054 -0.00062 0.00040

Cl2 moved by -0.01500 0.00001 -0.00001
Cl1 -0.01026 0.00677 0.00753
Cl2 0.07782 0.01989 -0.00379
Cl3 -0.00040 -0.00028 -0.00077
Cl4 -0.00010 0.00148 0.00158
Sc1 -0.04161 -0.01534 0.00300
Sc2 0.00022 -0.00009 -0.00090
Fe1 0.00043 0.00115 0.00156
Fe2 0.00062 0.00076 -0.00052
Br1 -0.00142 -0.00249 -0.00169
Br2 -0.00015 -0.00697 -0.00467
Br3 -0.00059 -0.00001 0.00040
Br4 -0.00069 -0.00008 0.00023
Br5 -0.00033 0.00161 0.00004
Br6 -0.00143 -0.00176 -0.00018
Br7 -0.00928 -0.00438 -0.00070
Br8 0.00137 0.00125 -0.00026
Br9 0.00046 -0.00001 0.00035
Br10 -0.00090 -0.00210 -0.00013
Br11 -0.00116 -0.00074 0.00019
Br12 -0.00017 0.00185 0.00021
Br13 0.00033 -0.00111 -0.00083
Br14 -0.00866 0.00282 -0.00650
Br15 0.00051 0.00061 0.00030
Br16 -0.00057 0.00074 -0.00023
Br17 -0.00092 -0.00092 -0.00009
Br18 0.00049 -0.00069 0.00017
Br19 0.00069 0.00082 0.00094
Br20 0.00061 -0.00013 0.00111
Br21 0.00111 -0.00414 0.00428
Br22 -0.00026 -0.00132 0.00044
Br23 -0.00045 -0.00189 0.00048
Br24 0.00072 0.00154 -0.00028
Tl1 -0.00132 0.00043 -0.00132
Tl2 -0.00098 -0.00040 0.00056
Tl3 0.00072 -0.00063 -0.00109
Tl4 -0.00079 0.00086 0.00088
Tl5 -0.00066 -0.00096 -0.00003
Tl6 -0.00083 0.00001 0.00035
Tl7 0.00035 0.00090 -0.00113
Tl8 0.00058 -0.00175 0.00092
Tl9 0.00078 0.00051 -0.00095
Tl10 0.00055 -0.00071 -0.00044
Tl11 -0.00167 -0.00068 -0.00131
Tl12 0.00099 0.00138 0.00269
Tl13 -0.00446 0.00190 0.00127
Tl14 -0.00035 0.00070 -0.00134
Tl15 0.00080 0.00200 -0.00061
Tl16 0.00025 -0.00045 0.00029

Cl2 moved by 0.00001 0.01500 -0.00001
Cl1 -0.00169 -0.00152 0.00104
Cl2 -0.01975 -0.04080 0.00405
Cl3 -0.00093 -0.00053 -0.00083
Cl4 -0.00015 0.00160 0.00140
Sc1 0.01634 0.01478 -0.00006
Sc2 -0.00048 -0.00050 -0.00038
Fe1 0.00043 -0.00300 0.00077
Fe2 0.00101 0.00096 -0.00066
Br1 0.00105 0.00193 -0.00210
Br2 0.00414 0.00598 0.00210
Br3 -0.00001 0.00183 0.00081
Br4 -0.00043 0.00019 -0.00025
Br5 0.00002 0.00311 -0.00033
Br6 -0.00159 0.00184 -0.00013
Br7 0.00268 0.00045 -0.00111
Br8 0.00146 0.00348 -0.00027
Br9 0.00097 -0.00013 0.00031
Br10 0.00005 0.00047 0.00046
Br11 -0.00047 -0.00186 0.00007
Br12 0.00031 0.00119 0.00139
Br13 0.00043 -0.00115 -0.00096
Br14 -0.00175 -0.00205 -0.00053
Br15 0.00043 0.00066 0.00042
Br16 -0.00069 0.00081 0.00034
Br17 -0.00065 -0.00040 -0.00158
Br18 0.00046 -0.00067 0.00053
Br19 0.00081 0.00096 0.00037
Br20 0.00020 -0.00061 0.00098
Br21 0.00457 0.00533 -0.00557
Br22 -0.00037 -0.00114 0.00093
Br23 -0.00040 -0.00094 -0.00022
Br24 0.00059 0.00188 -0.00161
Tl1 0.00046 0.00085 0.00100
Tl2 -0.00008 -0.00184 -0.00004
Tl3 0.00005 -0.00038 -0.00045
Tl4 -0.00002 -0.00022 0.00088
Tl5 -0.00091 -0.00078 -0.00022
Tl6 -0.00159 0.00546 0.00025
Tl7 0.00025 0.00114 -0.00107
Tl8 -0.00096 0.00072 0.00038
Tl9 -0.00078 0.00042 0.00068
Tl10 -0.00053 -0.00045 -0.00092
Tl11 0.00111 0.00068 -0.00305
Tl12 -0.00069 0.00106 0.00098
Tl13 -0.00278 0.00278 0.00259
Tl14 -0.00026 0.00072 -0.00117
Tl15 -0.00032 -0.00145 0.00000
Tl16 0.00043 -0.00085 0.00077

Cl2 moved by -0.00001 -0.01500 0.00001
Cl1 0.00213 0.00374 0.00100
Cl2 0.02022 0.04217 -0.00213
Cl3 -0.00047 -0.00035 -0.00082
Cl4 -0.00010 0.00137 0.00163
Sc1 -0.01503 -0.01470 0.00146
Sc2 0.00020 0.00013 -0.00126
Fe1 0.00022 0.00327 0.00162
Fe2 0.00069 0.00075 -0.00049
Br1 -0.00192 -0.00310 -0.00139
Br2 -0.00372 -0.00757 -0.00483
Br3 0.00048 -0.00235 0.00115
Br4 -0.00079 -0.00016 0.00042
Br5 0.00068 -0.00045 -0.00074
Br6 0.00174 -0.00122 -0.00041
Br7 -0.00390 -0.00220 -0.00081
Br8 -0.00173 -0.00431 -0.00012
Br9 0.00043 -0.00014 0.00069
Br10 -0.00118 -0.00248 -0.00024
Br11 -0.00056 -0.00102 -0.00211
Br12 0.00029 0.00193 0.00076
Br13 0.00044 -0.00111 -0.00078
Br14 0.00025 0.00228 -0.00122
Br15 0.00028 0.00084 0.00033
Br16 -0.00068 0.00069 -0.00026
Br17 -0.00097 -0.00092 0.00015
Br18 0.00056 -0.00066 0.00012
Br19 0.00075 0.00079 0.00100
Br20 0.00065 -0.00004 0.00116
Br21 -0.00280 -0.00494 0.00530
Br22 -0.00038 -0.00123 0.00044
Br23 -0.00047 -0.00220 0.00065
Br24 0.00038 0.00135 0.00187
Tl1 0.00036 -0.00096 0.00108
Tl2 -0.00038 0.00044 0.00098
Tl3 0.00003 0.00002 -0.00112
Tl4 -0.00051 0.00109 0.00070
Tl5 -0.00075 -0.00085 -0.00014
Tl6 0.00090 -0.00441 -0.00025
Tl7 0.00047 0.00053 -0.00064
Tl8 0.00021 -0.00142 0.00104
Tl9 0.00078 0.00022 -0.00093
Tl10 -0.00017 -0.00011 0.00007
Tl11 0.00009 -0.00147 -0.00241
Tl12 0.00023 0.00040 0.00236
Tl13 0.00248 -0.00450 -0.00063
Tl14 -0.00036 0.00068 -0.00152
Tl15 0.00057 0.00238 -0.00062
Tl16 0.00036 -0.00021 -0.00009

Cl2 moved by 0.00001 0.00493 0.01417
Cl1 -0.00616 0.00155 0.00237
Cl2 -0.00135 -0.00986 -0.02208
Cl3 -0.00143 -0.00021 0.00028
Cl4 -0.00018 0.00127 0.00164
Sc1 0.00396 0.00403 0.00804
Sc2 0.00058 0.00084 -0.00185
Fe1 0.00040 -0.00077 0.00210
Fe2 0.00128 -0.00005 -0.00230
Br1 -0.00058 -0.00081 -0.00211
Br2 0.00379 0.00497 -0.00014
Br3 0.00008 0.00045 0.00073
Br4 -0.00057 -0.00052 0.00065
Br5 0.00033 0.00168 -0.00077
Br6 -0.00039 0.00092 -0.00040
Br7 -0.00021 -0.00081 -0.00081
Br8 0.00023 0.00057 -0.00021
Br9 0.00013 -0.00047 0.00112
Br10 -0.00001 0.00030 -0.00007
Br11 -0.00095 -0.00056 -0.00028
Br12 0.00078 0.00152 0.00115
Br13 0.00032 -0.00098 -0.00053
Br14 0.00340 -0.00069 -0.00012
Br15 -0.00019 0.00147 0.00124
Br16 -0.00083 0.00096 0.00173
Br17 -0.00111 -0.00145 0.00159
Br18 0.00041 -0.00051 0.00068
Br19 0.00061 0.00066 0.00089
Br20 0.00068 0.00056 0.00196
Br21 -0.00142 -0.00282 0.00058
Br22 -0.00044 -0.00113 0.00117
Br23 -0.00047 -0.00166 0.00022
Br24 0.00088 0.00092 -0.00089
Tl1 0.00095 -0.00011 0.00533
Tl2 -0.00007 -0.00115 0.00003
Tl3 -0.00005 0.00007 -0.00067
Tl4 -0.00034 0.00032 0.00042
Tl5 -0.00091 -0.00060 -0.00076
Tl6 -0.00070 0.00206 0.00110
Tl7 0.00040 0.00031 -0.00169
Tl8 -0.00014 -0.00032 0.00173
Tl9 0.00029 0.00074 -0.00017
Tl10 -0.00023 -0.00097 -0.00087
Tl11 0.00064 -0.00101 -0.00244
Tl12 -0.00043 0.00050 0.00131
Tl13 -0.00098 0.00011 0.00252
Tl14 -0.00040 0.00055 -0.00184
Tl15 0.00007 0.00007 0.00046
Tl16 0.00034 0.00003 -0.00005

Cl2 moved by -0.00001 -0.00493 -0.01417
Cl1 0.00675 0.00064 -0.00035
Cl2 0.00253 0.01158 0.02389
Cl3 0.00005 -0.00067 -0.00195
Cl4 -0.00007 0.00170 0.00137
Sc1 -0.00350 -0.00409 -0.00664
Sc2 -0.00083 -0.00120 0.00021
Fe1 0.00024 0.00105 0.00027
Fe2 0.00040 0.00177 0.00117
Br1 -0.00024 -0.00029 -0.00141
Br2 -0.00340 -0.00659 -0.00267
Br3 0.00040 -0.00097 0.00125
Br4 -0.00066 0.00056 -0.00047
Br5 0.00039 0.00096 -0.00032
Br6 0.00050 -0.00030 -0.00014
Br7 -0.00103 -0.00096 -0.00111
Br8 -0.00048 -0.00137 -0.00017
Br9 0.00126 0.00019 -0.00013
Br10 -0.00112 -0.00232 0.00031
Br11 -0.00010 -0.00229 -0.00174
Br12 -0.00020 0.00160 0.00100
Br13 0.00055 -0.00128 -0.00120
Br14 -0.00483 0.00090 -0.00164
Br15 0.00091 0.00000 -0.00050
Br16 -0.00053 0.00053 -0.00170
Br17 -0.00051 0.00012 -0.00296
Br18 0.00061 -0.00082 -0.00003
Br19 0.00095 0.00109 0.00048
Br20 0.00017 -0.00121 0.00018
Br21 0.00311 0.00312 -0.00071
Br22 -0.00032 -0.00123 0.00019
Br23 -0.00040 -0.00149 0.00023
Br24 0.00011 0.00229 0.00110
Tl1 -0.00013 -0.00008 -0.00294
Tl2 -0.00038 -0.00026 0.00094
Tl3 0.00012 -0.00042 -0.00088
Tl4 -0.00019 0.00055 0.00114
Tl5 -0.00075 -0.00104 0.00041
Tl6 0.00018 -0.00141 -0.00114
Tl7 0.00032 0.00137 -0.00003
Tl8 -0.00059 -0.00036 -0.00032
Tl9 -0.00028 -0.00012 -0.00009
Tl10 -0.00047 0.00042 0.00000
Tl11 0.00056 0.00025 -0.00320
Tl12 -0.00002 0.00094 0.00204
Tl13 0.00049 -0.00149 -0.00054
Tl14 -0.00022 0.00086 -0.00086
Tl15 0.00020 0.00086 -0.00110
Tl16 0.00045 -0.00110 0.00074

Cl3 moved by 0.01500 -0.00001 0.00001
Cl1 -0.00014 0.00100 0.00152
Cl2 0.00026 0.00057 0.00027
Cl3 -0.03794 -0.01542 -0.01341
Cl4 0.00093 0.00258 0.00109
Sc1 0.00107 0.00017 0.00041
Sc2 -0.00119 -0.00109 -0.00089
Fe1 0.00011 -0.00026 0.00115
Fe2 0.01119 0.01187 0.00885
Br1 -0.00030 -0.00049 -0.00168
Br2 0.00003 -0.00088 -0.00131
Br3 0.00050 0.00024 0.00141
Br4 -0.00012 0.00052 0.00021
Br5 0.00042 0.00134 -0.00055
Br6 0.00006 0.00030 -0.00020
Br7 -0.00074 -0.00107 -0.00054
Br8 -0.00006 -0.00040 -0.00007
Br9 0.00092 0.00009 0.00032
Br10 -0.00030 -0.00066 -0.00015
Br11 -0.00035 -0.00144 -0.00080
Br12 0.00679 0.00065 0.00426
Br13 0.00059 -0.00090 -0.00090
Br14 -0.00086 0.00003 -0.00074
Br15 0.00153 0.00646 -0.00038
Br16 0.01322 0.00229 0.00715
Br17 -0.00018 -0.00095 -0.00079
Br18 0.00220 -0.00614 -0.00308
Br19 0.00177 0.00226 0.00001
Br20 0.00060 0.00042 0.00166
Br21 0.00061 -0.00003 -0.00015
Br22 -0.00237 -0.00180 -0.00002
Br23 -0.00080 -0.00115 0.00017
Br24 0.00027 0.00140 0.00110
Tl1 0.00023 -0.00018 0.00100
Tl2 -0.00028 -0.00051 -0.00006
Tl3 0.00032 -0.00018 -0.00050
Tl4 -0.00044 0.00011 0.00087
Tl5 -0.00105 -0.00178 -0.00143
Tl6 -0.00041 0.00042 -0.00015
Tl7 -0.00078 0.00029 -0.00089
Tl8 -0.00050 -0.00014 0.00042
Tl9 0.00037 0.00069 -0.00016
Tl10 -0.00021 0.00052 -0.00091
Tl11 0.00223 0.00149 -0.00444
Tl12 0.00002 0.00079 0.00187
Tl13 -0.00016 -0.00070 0.00090
Tl14 0.00050 0.00047 -0.00141
Tl15 0.00028 0.00038 -0.00047
Tl16 0.00213 -0.00122 0.00142

Cl3 moved by -0.01500 0.00001 -0.00001
Cl1 0.00063 0.00118 0.00047
Cl2 0.00086 0.00104 0.00167
Cl3 0.03660 0.01482 0.01200
Cl4 -0.00116 0.00042 0.00192
Sc1 -0.00045 -0.00014 0.00102
Sc2 0.00092 0.00070 -0.00076
Fe1 0.00054 0.00053 0.00123
Fe2 -0.00939 -0.01036 -0.01020
Br1 -0.00052 -0.00062 -0.00184
Br2 0.00028 -0.00082 -0.00150
Br3 -0.00002 -0.00075 0.00058
Br4 -0.00108 -0.00048 -0.00003
Br5 0.00029 0.00131 -0.00054
Br6 0.00005 0.00032 -0.00033
Br7 -0.00042 -0.00067 -0.00138
Br8 -0.00019 -0.00041 -0.00031
Br9 0.00047 -0.00036 0.00067
Br10 -0.00082 -0.00133 0.00039
Br11 -0.00069 -0.00144 -0.00123
Br12 -0.00610 0.00246 -0.00203
Br13 0.00028 -0.00136 -0.00083
Br14 -0.00059 0.00018 -0.00099
Br15 -0.00077 -0.00497 0.00111
Br16 -0.01484 -0.00089 -0.00730
Br17 -0.00143 -0.00038 -0.00063
Br18 -0.00121 0.00477 0.00370
Br19 -0.00021 -0.00048 0.00135
Br20 0.00025 -0.00104 0.00050
Br21 0.00108 0.00035 -0.00004
Br22 0.00159 -0.00057 0.00152
Br23 -0.00008 -0.00200 0.00027
Br24 0.00071 0.00182 -0.00088
Tl1 0.00058 0.00007 0.00106
Tl2 -0.00019 -0.00090 0.00102
Tl3 -0.00024 -0.00017 -0.00106
Tl4 -0.00010 0.00076 0.00070
Tl5 -0.00037 0.00012 0.00094
Tl6 -0.00010 0.00019 0.00013
Tl7 0.00149 0.00140 -0.00083
Tl8 -0.00025 -0.00053 0.00098
Tl9 -0.00036 -0.00005 -0.00007
Tl10 -0.00048 -0.00107 0.00006
Tl11 -0.00129 -0.00233 -0.00079
Tl12 -0.00046 0.00065 0.00145
Tl13 -0.00033 -0.00066 0.00105
Tl14 -0.00111 0.00092 -0.00128
Tl15 -0.00001 0.00053 -0.00016
Tl16 -0.00138 0.00024 -0.00080

Cl3 moved by 0.00001 0.01500 -0.00001
Cl1 0.00032 0.00073 0.00028
Cl2 0.00039 0.00071 0.00123
Cl3 -0.01545 -0.05560 -0.03081
Cl4 -0.00106 0.00186 0.00109
Sc1 0.00041 0.00065 -0.00093
Sc2 -0.00102 -0.00221 -0.00087
Fe1 0.00025 -0.00037 0.00067
Fe2 0.00948 0.03179 0.02281
Br1 -0.00031 -0.00030 -0.00155
Br2 0.00022 -0.00068 -0.00059
Br3 0.00074 0.00067 0.00179
Br4 -0.00016 0.00027 -0.00020
Br5 0.00032 0.00118 -0.00030
Br6 0.00009 0.00040 -0.00055
Br7 -0.00069 -0.00117 0.00019
Br8 -0.00012 -0.00042 -0.00011
Br9 0.00076 0.00076 0.00009
Br10 -0.00065 -0.00087 -0.00011
Br11 -0.00056 -0.00157 -0.00028
Br12 0.00041 0.00076 0.00093
Br13 0.00015 -0.00021 -0.00069
Br14 -0.00070 0.00012 -0.00034
Br15 0.00717 0.01348 -0.00243
Br16 0.00500 -0.00145 0.00159
Br17 -0.00100 0.00156 -0.00068
Br18 -0.00691 0.00711 0.00525
Br19 0.00281 0.00351 -0.00049
Br20 0.00104 0.00261 0.00322
Br21 0.00025 0.00030 0.00175
Br22 -0.00117 -0.00458 0.00289
Br23 -0.00101 -0.00031 -0.00030
Br24 0.00085 0.00202 -0.00235
Tl1 0.00023 -0.00098 0.00066
Tl2 -0.00040 0.00011 0.00015
Tl3 0.00000 0.00002 -0.00044
Tl4 -0.00059 -0.00052 0.00109
Tl5 -0.00233 0.00102 0.00085
Tl6 -0.00023 0.00040 -0.00064
Tl7 0.00001 0.00003 -0.00119
Tl8 -0.00043 -0.00010 0.00050
Tl9 -0.00024 -0.00018 -0.00069
Tl10 0.00071 -0.00076 0.00115
Tl11 0.00240 0.00181 -0.00286
Tl12 0.00019 0.00058 0.00026
Tl13 -0.00013 -0.00084 0.00127
Tl14 0.00025 -0.00181 -0.00097
Tl15 0.00020 0.00012 -0.00064
Tl16 0.00047 0.00034 0.00130

Cl3 moved by -0.00001 -0.01500 0.00001
Cl1 0.00018 0.00144 0.00168
Cl2 0.00072 0.00089 0.00068
Cl3 0.01492 0.05651 0.03131
Cl4 0.00078 0.00109 0.00193
Sc1 0.00021 -0.00057 0.00238
Sc2 0.00073 0.00184 -0.00078
Fe1 0.00039 0.00063 0.00171
Fe2 -0.00861 -0.03172 -0.02607
Br1 -0.00052 -0.00080 -0.00198
Br2 0.00009 -0.00102 -0.00221
Br3 -0.00025 -0.00116 0.00021
Br4 -0.00105 -0.00025 0.00037
Br5 0.00039 0.00147 -0.00079
Br6 0.00003 0.00022 0.00000
Br7 -0.00048 -0.00057 -0.00209
Br8 -0.00013 -0.00039 -0.00027
Br9 0.00064 -0.00103 0.00090
Br10 -0.00046 -0.00110 0.00035
Br11 -0.00047 -0.00131 -0.00175
Br12 0.00017 0.00237 0.00120
Br13 0.00072 -0.00204 -0.00104
Br14 -0.00075 0.00009 -0.00139
Br15 -0.00666 -0.01234 0.00321
Br16 -0.00632 0.00299 -0.00147
Br17 -0.00063 -0.00287 -0.00074
Br18 0.00808 -0.00858 -0.00473
Br19 -0.00119 -0.00168 0.00181
Br20 -0.00019 -0.00326 -0.00107
Br21 0.00143 0.00001 -0.00189
Br22 0.00041 0.00222 -0.00142
Br23 0.00013 -0.00284 0.00075
Br24 0.00014 0.00121 0.00253
Tl1 0.00060 0.00088 0.00141
Tl2 -0.00005 -0.00151 0.00080
Tl3 0.00007 -0.00037 -0.00111
Tl4 0.00007 0.00140 0.00047
Tl5 0.00068 -0.00261 -0.00121
Tl6 -0.00028 0.00022 0.00062
Tl7 0.00069 0.00162 -0.00052
Tl8 -0.00032 -0.00059 0.00093
Tl9 0.00027 0.00087 0.00047
Tl10 -0.00140 0.00017 -0.00200
Tl11 -0.00124 -0.00255 -0.00256
Tl12 -0.00064 0.00085 0.00308
Tl13 -0.00036 -0.00053 0.00070
Tl14 -0.00086 0.00320 -0.00172
Tl15 0.00006 0.00079 0.00000
Tl16 0.00025 -0.00131 -0.00068

Cl3 moved by 0.00001 0.00493 0.01417
Cl1 -0.00013 0.00031 0.00599
Cl2 0.00044 0.00077 0.00217
Cl3 -0.01712 -0.04658 -0.07301
Cl4 -0.00012 0.00122 0.00124
Sc1 0.00052 -0.00094 -0.00310
Sc2 -0.00085 -0.00132 0.00022
Fe1 0.00029 -0.00002 -0.00026
Fe2 0.01256 0.03589 0.03821
Br1 -0.00031 -0.00029 -0.00115
Br2 0.00015 -0.00005 0.00017
Br3 0.00077 0.00078 0.00201
Br4 -0.00009 0.00029 -0.00111
Br5 0.00026 0.00103 0.00024
Br6 0.00010 0.00029 -0.00020
Br7 -0.00057 -0.00102 0.00041
Br8 -0.00009 -0.00047 0.00012
Br9 0.00079 0.00042 0.00021
Br10 -0.00068 -0.00135 0.00042
Br11 -0.00062 -0.00151 -0.00006
Br12 0.00103 0.00098 0.00142
Br13 0.00032 -0.00066 -0.00126
Br14 -0.00058 0.00004 0.00053
Br15 0.00290 0.00493 -0.00398
Br16 0.00850 0.00035 0.00242
Br17 -0.00039 -0.00007 -0.00089
Br18 -0.00606 0.00637 0.00295
Br19 0.00132 0.00133 0.00009
Br20 0.00119 0.00291 0.00353
Br21 0.00025 0.00070 0.00244
Br22 -0.00182 -0.00273 0.01786
Br23 -0.00118 -0.00033 -0.00043
Br24 0.00060 0.00138 -0.00002
Tl1 0.00020 -0.00073 0.00009
Tl2 -0.00105 -0.00019 -0.00066
Tl3 0.00037 0.00033 -0.00104
Tl4 -0.00028 -0.00013 0.00127
Tl5 -0.00393 0.00042 0.00370
Tl6 -0.00016 0.00018 -0.00108
Tl7 -0.00004 -0.00006 -0.00073
Tl8 -0.00051 0.00019 -0.00027
Tl9 -0.00077 -0.00133 -0.00071
Tl10 -0.00015 0.00110 0.00072
Tl11 0.00213 0.00056 -0.00108
Tl12 0.00058 -0.00015 -0.00015
Tl13 -0.00004 -0.00018 0.00028
Tl14 0.00002 -0.00105 -0.00038
Tl15 0.00018 -0.00002 -0.00102
Tl16 0.00203 -0.00157 0.00384

Cl3 moved by -0.00001 -0.00493 -0.01417
Cl1 0.00062 0.00182 -0.00386
Cl2 0.00067 0.00084 -0.00025
Cl3 0.01692 0.04899 0.07433
Cl4 -0.00012 0.00173 0.00179
Sc1 0.00010 0.00098 0.00451
Sc2 0.00059 0.00098 -0.00185
Fe1 0.00036 0.00028 0.00263
Fe2 -0.01216 -0.03747 -0.04205
Br1 -0.00051 -0.00081 -0.00236
Br2 0.00016 -0.00164 -0.00297
Br3 -0.00029 -0.00128 -0.00002
Br4 -0.00111 -0.00026 0.00126
Br5 0.00045 0.00162 -0.00132
Br6 0.00001 0.00033 -0.00034
Br7 -0.00059 -0.00072 -0.00233
Br8 -0.00016 -0.00033 -0.00050
Br9 0.00061 -0.00070 0.00079
Br10 -0.00043 -0.00063 -0.00018
Br11 -0.00041 -0.00137 -0.00197
Br12 -0.00043 0.00214 0.00071
Br13 0.00055 -0.00161 -0.00048
Br14 -0.00087 0.00016 -0.00225
Br15 -0.00217 -0.00340 0.00476
Br16 -0.00999 0.00118 -0.00234
Br17 -0.00122 -0.00128 -0.00053
Br18 0.00719 -0.00782 -0.00233
Br19 0.00022 0.00040 0.00128
Br20 -0.00035 -0.00358 -0.00141
Br21 0.00141 -0.00036 -0.00256
Br22 0.00110 0.00041 -0.01701
Br23 0.00030 -0.00281 0.00087
Br24 0.00037 0.00184 0.00028
Tl1 0.00063 0.00065 0.00196
Tl2 0.00060 -0.00123 0.00160
Tl3 -0.00030 -0.00068 -0.00053
Tl4 -0.00025 0.00100 0.00030
Tl5 0.00240 -0.00203 -0.00406
Tl6 -0.00034 0.00044 0.00105
Tl7 0.00075 0.00173 -0.00099
Tl8 -0.00025 -0.00087 0.00169
Tl9 0.00079 0.00199 0.00050
Tl10 -0.00055 -0.00166 -0.00156
Tl11 -0.00097 -0.00133 -0.00432
Tl12 -0.00104 0.00160 0.00348
Tl13 -0.00043 -0.00118 0.00167
Tl14 -0.00063 0.00246 -0.00231
Tl15 0.00009 0.00092 0.00038
Tl16 -0.00130 0.00057 -0.00319

Cl4 moved by 0.01500 -0.00001 0.00001
Cl1 0.00042 0.00093 0.00088
Cl2 0.00053 0.00078 0.00091
Cl3 0.00035 -0.00138 -0.00051
Cl4 -0.03405 0.01945 0.01678
Sc1 -0.00001 0.00056 0.00093
Sc2 0.00944 -0.01287 -0.01077
Fe1 0.00098 0.00007 0.00136
Fe2 -0.00030 0.00158 -0.00046
Br1 -0.00079 -0.00044 -0.00221
Br2 0.00064 -0.00168 -0.00209
Br3 0.00013 -0.00023 0.00092
Br4 -0.00242 0.00077 0.00091
Br5 0.00011 0.00152 -0.00037
Br6 -0.00015 0.00047 0.00054
Br7 -0.00046 -0.00085 -0.00115
Br8 -0.00032 -0.00016 -0.00071
Br9 0.00127 -0.00398 0.00113
Br10 -0.00069 -0.00093 -0.00001
Br11 -0.00091 -0.00201 -0.00095
Br12 0.00003 0.00181 -0.00019
Br13 0.00170 -0.00334 -0.00261
Br14 -0.00046 -0.00014 -0.00069
Br15 0.00062 0.00050 0.00057
Br16 0.00066 -0.00092 0.00083
Br17 -0.00017 0.00340 0.00170
Br18 0.00124 -0.00027 0.00048
Br19 0.01224 -0.00063 -0.00513
Br20 0.00057 -0.00054 0.00111
Br21 0.00092 0.00015 -0.00012
Br22 0.00011 -0.00163 0.00059
Br23 -0.00021 -0.00161 -0.00005
Br24 0.00698 0.00265 -0.00301
Tl1 0.00062 -0.00054 0.00141
Tl2 0.00083 -0.00181 -0.00008
Tl3 0.00100 -0.00180 0.00047
Tl4 -0.00001 0.00033 0.00062
Tl5 0.00103 0.00000 -0.00151
Tl6 -0.00002 0.00036 0.00019
Tl7 0.00119 0.00116 -0.00090
Tl8 -0.00029 -0.00035 0.00084
Tl9 -0.00008 0.00009 0.00053
Tl10 -0.00062 -0.00007 -0.00036
Tl11 0.00089 -0.00036 -0.00301
Tl12 -0.00043 0.00101 0.00156
Tl13 -0.00031 -0.00086 0.00127
Tl14 -0.00150 0.00130 -0.00134
Tl15 -0.00008 0.00027 -0.00012
Tl16 -0.00021 0.00026 0.00182

Cl4 moved by -0.01500 0.00001 -0.00001
Cl1 0.00008 0.00124 0.00113
Cl2 0.00058 0.00083 0.00101
Cl3 -0.00174 0.00046 -0.00115
Cl4 0.03370 -0.01662 -0.01391
Sc1 0.00063 -0.00053 0.00051
Sc2 -0.00955 0.01267 0.00927
Fe1 -0.00033 0.00021 0.00102
Fe2 0.00200 0.00015 -0.00067
Br1 -0.00003 -0.00067 -0.00128
Br2 -0.00033 -0.00003 -0.00072
Br3 0.00035 -0.00028 0.00106
Br4 0.00119 -0.00074 -0.00085
Br5 0.00061 0.00114 -0.00072
Br6 0.00028 0.00015 -0.00110
Br7 -0.00069 -0.00088 -0.00077
Br8 0.00007 -0.00064 0.00032
Br9 0.00016 0.00370 -0.00011
Br10 -0.00042 -0.00106 0.00024
Br11 -0.00013 -0.00087 -0.00107
Br12 0.00056 0.00131 0.00234
Br13 -0.00083 0.00100 0.00082
Br14 -0.00099 0.00035 -0.00104
Br15 0.00010 0.00098 0.00017
Br16 -0.00203 0.00239 -0.00075
Br17 -0.00147 -0.00469 -0.00309
Br18 -0.00021 -0.00105 0.00017
Br19 -0.01086 0.00248 0.00668
Br20 0.00028 -0.00011 0.00104
Br21 0.00077 0.00017 -0.00006
Br22 -0.00086 -0.00074 0.00077
Br23 -0.00067 -0.00154 0.00049
Br24 -0.00589 0.00060 0.00314
Tl1 0.00022 0.00044 0.00064
Tl2 -0.00127 0.00036 0.00100
Tl3 -0.00116 0.00151 -0.00219
Tl4 -0.00050 0.00055 0.00095
Tl5 -0.00274 -0.00172 0.00123
Tl6 -0.00048 0.00025 -0.00021
Tl7 -0.00047 0.00052 -0.00082
Tl8 -0.00047 -0.00033 0.00057
Tl9 0.00007 0.00053 -0.00079
Tl10 -0.00009 -0.00047 -0.00048
Tl11 0.00032 -0.00041 -0.00243
Tl12 -0.00003 0.00044 0.00177
Tl13 -0.00016 -0.00050 0.00070
Tl14 0.00087 0.00009 -0.00135
Tl15 0.00033 0.00065 -0.00051
Tl16 0.00122 -0.00132 -0.00100

Cl4 moved by 0.00001 0.01500 -0.00001
Cl1 0.00009 0.00140 0.00121
Cl2 0.00056 0.00091 0.00070
Cl3 0.00037 -0.00005 -0.00123
Cl4 0.01830 -0.06256 -0.03520
Sc1 0.00046 -0.00072 0.00013
Sc2 -0.01105 0.03833 0.02745
Fe1 0.00024 0.00075 -0.00005
Fe2 0.00193 -0.00098 -0.00074
Br1 -0.00058 -0.00077 -0.00304
Br2 -0.00066 0.00060 -0.00021
Br3 0.00018 -0.00006 0.00176
Br4 0.00026 -0.00352 0.00283
Br5 0.00083 0.00120 0.00094
Br6 0.00015 0.00028 -0.00002
Br7 -0.00061 -0.00089 -0.00077
Br8 0.00004 -0.00074 0.00109
Br9 -0.00447 0.00918 -0.00232
Br10 -0.00056 -0.00092 0.00059
Br11 -0.00001 -0.00017 -0.00158
Br12 -0.00006 0.00212 -0.00177
Br13 -0.00163 0.00685 0.00483
Br14 -0.00067 0.00027 -0.00118
Br15 0.00027 0.00177 -0.00004
Br16 -0.00327 0.00381 -0.00127
Br17 0.00543 0.00554 0.00265
Br18 0.00066 0.00163 0.00049
Br19 -0.00480 -0.00148 0.00203
Br20 0.00072 0.00059 0.00124
Br21 0.00087 -0.00003 0.00023
Br22 -0.00083 -0.00104 0.00022
Br23 -0.00035 -0.00171 0.00104
Br24 0.00058 0.00077 -0.00015
Tl1 -0.00063 -0.00070 0.00270
Tl2 -0.00057 -0.00053 0.00033
Tl3 -0.00164 0.00198 -0.00077
Tl4 -0.00086 0.00026 -0.00079
Tl5 -0.00064 0.00014 0.00062
Tl6 -0.00041 0.00005 -0.00041
Tl7 -0.00042 -0.00196 -0.00024
Tl8 -0.00047 -0.00057 0.00109
Tl9 0.00016 0.00129 -0.00058
Tl10 0.00003 -0.00154 -0.00100
Tl11 0.00071 -0.00023 -0.00236
Tl12 0.00012 -0.00017 0.00194
Tl13 -0.00020 -0.00044 0.00079
Tl14 0.00023 -0.00035 -0.00162
Tl15 0.00019 0.00065 -0.00103
Tl16 0.00205 0.00178 0.00146

Cl4 moved by -0.00001 -0.01500 0.00001
Cl1 0.00041 0.00077 0.00080
Cl2 0.00055 0.00069 0.00123
Cl3 -0.00179 -0.00082 -0.00042
Cl4 -0.01764 0.06351 0.03587
Sc1 0.00015 0.00077 0.00131
Sc2 0.00986 -0.03665 -0.02678
Fe1 0.00041 -0.00051 0.00242
Fe2 -0.00025 0.00269 -0.00039
Br1 -0.00024 -0.00034 -0.00045
Br2 0.00098 -0.00232 -0.00262
Br3 0.00030 -0.00045 0.00022
Br4 -0.00147 0.00352 -0.00275
Br5 -0.00012 0.00146 -0.00205
Br6 -0.00003 0.00034 -0.00050
Br7 -0.00054 -0.00085 -0.00115
Br8 -0.00030 -0.00006 -0.00149
Br9 0.00573 -0.00923 0.00328
Br10 -0.00055 -0.00107 -0.00034
Br11 -0.00103 -0.00271 -0.00046
Br12 0.00066 0.00100 0.00396
Br13 0.00249 -0.00903 -0.00653
Br14 -0.00077 -0.00008 -0.00054
Br15 0.00045 -0.00029 0.00079
Br16 0.00198 -0.00240 0.00139
Br17 -0.00695 -0.00676 -0.00398
Br18 0.00036 -0.00296 0.00016
Br19 0.00639 0.00318 -0.00071
Br20 0.00012 -0.00124 0.00090
Br21 0.00083 0.00035 -0.00041
Br22 0.00008 -0.00131 0.00115
Br23 -0.00052 -0.00144 -0.00059
Br24 0.00040 0.00246 0.00039
Tl1 0.00146 0.00064 -0.00064
Tl2 0.00018 -0.00097 0.00056
Tl3 0.00166 -0.00235 -0.00080
Tl4 0.00033 0.00063 0.00235
Tl5 -0.00111 -0.00189 -0.00089
Tl6 -0.00008 0.00056 0.00039
Tl7 0.00113 0.00364 -0.00148
Tl8 -0.00029 -0.00009 0.00030
Tl9 -0.00016 -0.00068 0.00034
Tl10 -0.00072 0.00100 0.00013
Tl11 0.00049 -0.00054 -0.00308
Tl12 -0.00057 0.00161 0.00140
Tl13 -0.00028 -0.00091 0.00115
Tl14 -0.00084 0.00177 -0.00108
Tl15 0.00007 0.00025 0.00041
Tl16 -0.00122 -0.00289 -0.00076

Cl4 moved by 0.00001 0.00493 0.01417
Cl1 0.00010 0.00136 0.00165
Cl2 0.00049 0.00073 0.00104
Cl3 -0.00073 -0.00070 -0.00110
Cl4 0.02082 -0.05450 -0.07432
Sc1 0.00043 -0.00031 -0.00092
Sc2 -0.01408 0.04342 0.04060
Fe1 0.00007 -0.00081 -0.00169
Fe2 0.00164 -0.00018 0.00035
Br1 -0.00006 -0.00206 0.00393
Br2 -0.00072 0.00074 0.00004
Br3 0.00031 0.00058 0.00247
Br4 0.00056 -0.00049 0.01432
Br5 0.00077 0.00153 0.00149
Br6 0.00008 0.00031 0.00086
Br7 -0.00061 -0.00098 -0.00051
Br8 -0.00009 -0.00057 0.00123
Br9 -0.00101 0.00239 -0.00358
Br10 -0.00072 -0.00097 0.00153
Br11 0.00011 -0.00024 -0.00162
Br12 0.00021 0.00134 0.00093
Br13 -0.00181 0.00687 0.00566
Br14 -0.00066 -0.00016 -0.00072
Br15 0.00030 0.00135 0.00006
Br16 -0.00125 0.00116 -0.00049
Br17 0.00425 0.00426 0.00031
Br18 -0.00004 -0.00018 0.00018
Br19 -0.00670 0.00024 0.00242
Br20 0.00057 0.00016 0.00072
Br21 0.00094 -0.00018 0.00081
Br22 -0.00087 -0.00106 -0.00062
Br23 -0.00031 -0.00162 0.00121
Br24 -0.00006 0.00077 0.00035
Tl1 0.00012 0.00073 0.00227
Tl2 -0.00019 -0.00136 0.00034
Tl3 -0.00153 0.00079 0.00064
Tl4 -0.00122 -0.00059 -0.00113
Tl5 -0.00283 -0.00208 0.00373
Tl6 -0.00036 -0.00010 -0.00085
Tl7 -0.00013 -0.00103 0.00035
Tl8 -0.00064 0.00024 0.00000
Tl9 0.00087 0.00094 -0.00143
Tl10 0.00005 -0.00118 -0.00156
Tl11 0.00038 0.00010 -0.00293
Tl12 -0.00024 0.00027 0.00217
Tl13 -0.00002 -0.00019 0.00010
Tl14 0.00022 -0.00032 -0.00109
Tl15 0.00010 0.00041 -0.00145
Tl16 0.00349 0.00114 0.00423

Cl4 moved by -0.00001 -0.00493 -0.01417
Cl1 0.00040 0.00081 0.00035
Cl2 0.00062 0.00087 0.00087
Cl3 -0.00066 -0.00016 -0.00056
Cl4 -0.01996 0.05411 0.07484
Sc1 0.00018 0.00036 0.00237
Sc2 0.01258 -0.04039 -0.03989
Fe1 0.00058 0.00108 0.00409
Fe2 0.00006 0.00187 -0.00151
Br1 -0.00077 0.00103 -0.00761
Br2 0.00105 -0.00247 -0.00287
Br3 0.00017 -0.00110 -0.00050
Br4 -0.00175 0.00052 -0.01376
Br5 -0.00008 0.00111 -0.00263
Br6 0.00003 0.00031 -0.00139
Br7 -0.00054 -0.00076 -0.00142
Br8 -0.00017 -0.00023 -0.00162
Br9 0.00242 -0.00272 0.00454
Br10 -0.00038 -0.00101 -0.00130
Br11 -0.00115 -0.00264 -0.00040
Br12 0.00038 0.00179 0.00117
Br13 0.00265 -0.00904 -0.00730
Br14 -0.00078 0.00036 -0.00101
Br15 0.00041 0.00014 0.00068
Br16 -0.00014 0.00036 0.00056
Br17 -0.00581 -0.00554 -0.00174
Br18 0.00107 -0.00112 0.00047
Br19 0.00819 0.00148 -0.00108
Br20 0.00028 -0.00080 0.00143
Br21 0.00076 0.00049 -0.00099
Br22 0.00013 -0.00130 0.00201
Br23 -0.00056 -0.00153 -0.00078
Br24 0.00104 0.00246 -0.00010
Tl1 0.00071 -0.00082 -0.00022
Tl2 -0.00021 -0.00014 0.00055
Tl3 0.00157 -0.00113 -0.00224
Tl4 0.00067 0.00145 0.00270
Tl5 0.00111 0.00035 -0.00404
Tl6 -0.00013 0.00072 0.00083
Tl7 0.00084 0.00269 -0.00206
Tl8 -0.00012 -0.00093 0.00142
Tl9 -0.00086 -0.00031 0.00120
Tl10 -0.00075 0.00061 0.00071
Tl11 0.00082 -0.00086 -0.00249
Tl12 -0.00022 0.00118 0.00115
Tl13 -0.00047 -0.00117 0.00185
Tl14 -0.00083 0.00173 -0.00160
Tl15 0.00017 0.00050 0.00083
Tl16 -0.00255 -0.00223 -0.00353

Sc1 moved by 0.01500 -0.00001 0.00001
Cl1 0.01126 -0.01062 -0.01088
Cl2 0.04245 0.01553 -0.00043
Cl3 0.00006 -0.00034 -0.00064
Cl4 -0.00045 0.00164 0.00159
Sc1 -0.12082 0.00307 0.00451
Sc2 0.00100 -0.00027 -0.00050
Fe1 0.00187 0.00123 0.00153
Fe2 0.00029 0.00084 -0.00073
Br1 -0.00142 -0.00116 -0.00238
Br2 0.00674 -0.00655 -0.00814
Br3 -0.00093 -0.00113 0.00032
Br4 -0.00107 0.00012 -0.00018
Br5 -0.00076 0.00094 -0.00025
Br6 -0.00015 0.00032 -0.00034
Br7 0.02924 0.01052 -0.00161
Br8 -0.00041 -0.00035 -0.00027
Br9 0.00018 -0.00006 0.00029
Br10 -0.00173 -0.00124 0.00058
Br11 -0.00165 -0.00109 -0.00015
Br12 -0.00096 0.00194 0.00209
Br13 0.00010 -0.00094 -0.00076
Br14 0.00994 -0.00707 0.00815
Br15 0.00106 0.00024 0.00031
Br16 -0.00052 0.00062 -0.00052
Br17 -0.00110 -0.00105 0.00029
Br18 0.00075 -0.00079 -0.00001
Br19 0.00049 0.00047 0.00169
Br20 0.00112 -0.00021 0.00120
Br21 0.01058 -0.00629 0.00736
Br22 0.00024 -0.00154 0.00072
Br23 0.00028 -0.00087 0.00005
Br24 0.00126 0.00230 -0.00003
Tl1 -0.00122 0.00243 -0.00506
Tl2 0.00054 -0.00182 -0.00018
Tl3 0.00059 -0.00088 -0.00059
Tl4 0.00041 -0.00027 0.00093
Tl5 -0.00064 -0.00076 -0.00055
Tl6 0.01291 -0.00612 0.00015
Tl7 0.00056 0.00088 -0.00116
Tl8 0.01207 -0.00618 0.00078
Tl9 -0.00192 0.00281 -0.00564
Tl10 0.00046 -0.00167 -0.00136
Tl11 0.00008 0.00277 0.00363
Tl12 -0.00101 0.00338 0.00710
Tl13 -0.00504 0.00335 0.00019
Tl14 -0.00061 0.00075 -0.00103
Tl15 -0.00421 0.00364 -0.00076
Tl16 0.00009 -0.00052 0.00070

Sc1 moved by -0.01500 0.00001 -0.00001
Cl1 -0.01100 0.01276 0.01290
Cl2 -0.04519 -0.01579 0.00261
Cl3 -0.00146 -0.00054 -0.00102
Cl4 0.00020 0.00133 0.00143
Sc1 0.12279 -0.00235 -0.00318
Sc2 -0.00128 -0.00010 -0.00114
Fe1 -0.00123 -0.00095 0.00085
Fe2 0.00140 0.00087 -0.00040
Br1 0.00059 0.00007 -0.00114
Br2 -0.00630 0.00476 0.00524
Br3 0.00141 0.00060 0.00166
Br4 -0.00016 -0.00009 0.00035
Br5 0.00148 0.00170 -0.00084
Br6 0.00027 0.00030 -0.00020
Br7 -0.02775 -0.01093 -0.00041
Br8 0.00016 -0.00045 -0.00011
Br9 0.00122 -0.00022 0.00071
Br10 0.00062 -0.00073 -0.00033
Br11 0.00061 -0.00179 -0.00190
Br12 0.00155 0.00119 0.00007
Br13 0.00077 -0.00132 -0.00098
Br14 -0.01147 0.00719 -0.00977
Br15 -0.00035 0.00125 0.00043
Br16 -0.00085 0.00087 0.00059
Br17 -0.00051 -0.00027 -0.00172
Br18 0.00027 -0.00054 0.00065
Br19 0.00107 0.00128 -0.00031
Br20 -0.00027 -0.00044 0.00094
Br21 -0.00883 0.00667 -0.00761
Br22 -0.00099 -0.00083 0.00065
Br23 -0.00115 -0.00228 0.00040
Br24 -0.00029 0.00092 0.00025
Tl1 0.00206 -0.00254 0.00717
Tl2 -0.00098 0.00040 0.00113
Tl3 -0.00053 0.00054 -0.00097
Tl4 -0.00093 0.00113 0.00064
Tl5 -0.00103 -0.00088 0.00019
Tl6 -0.01348 0.00683 -0.00017
Tl7 0.00016 0.00079 -0.00055
Tl8 -0.01277 0.00541 0.00062
Tl9 0.00190 -0.00217 0.00534
Tl10 -0.00119 0.00115 0.00052
Tl11 0.00118 -0.00354 -0.00910
Tl12 0.00051 -0.00194 -0.00373
Tl13 0.00462 -0.00469 0.00177
Tl14 0.00000 0.00065 -0.00166
Tl15 0.00442 -0.00273 0.00013
Tl16 0.00070 -0.00055 -0.00001

Sc1 moved by 0.00001 0.01500 -0.00001
Cl1 -0.01285 0.03618 0.03072
Cl2 0.01662 0.01554 0.00013
Cl3 -0.00054 0.00017 -0.00205
Cl4 0.00042 0.00074 0.00142
Sc1 0.00277 -0.13708 -0.01789
Sc2 -0.00018 0.00194 -0.00260
Fe1 -0.00145 0.00480 0.00192
Fe2 0.00069 0.00114 0.00123
Br1 -0.00152 -0.00239 -0.00214
Br2 -0.00872 0.02401 0.02078
Br3 -0.00077 -0.00216 0.00045
Br4 -0.00062 -0.00056 0.00155
Br5 0.00033 -0.00028 -0.00042
Br6 0.00155 -0.00321 -0.00025
Br7 0.01142 0.01055 -0.00159
Br8 0.00101 -0.00423 -0.00016
Br9 0.00066 -0.00069 0.00197
Br10 -0.00071 -0.00261 0.00019
Br11 -0.00020 0.00024 -0.00289
Br12 0.00045 0.00322 -0.00058
Br13 0.00104 -0.00185 -0.00104
Br14 -0.00752 0.01831 -0.01476
Br15 -0.00019 0.00092 -0.00063
Br16 -0.00078 0.00089 -0.00119
Br17 -0.00080 -0.00101 0.00047
Br18 0.00050 -0.00055 -0.00084
Br19 0.00070 0.00052 0.00194
Br20 0.00070 0.00027 -0.00011
Br21 -0.00614 0.01980 -0.01517
Br22 -0.00086 -0.00101 -0.00023
Br23 -0.00090 -0.00382 0.00242
Br24 -0.00013 -0.00076 0.00261
Tl1 0.00371 -0.00125 -0.00327
Tl2 -0.00206 0.00370 0.00314
Tl3 -0.00093 0.00183 -0.00166
Tl4 -0.00134 0.00246 -0.00001
Tl5 -0.00078 -0.00149 0.00043
Tl6 -0.00508 -0.00059 0.00054
Tl7 0.00034 0.00021 -0.00022
Tl8 -0.00449 -0.00144 0.00121
Tl9 0.00328 -0.00072 -0.00411
Tl10 -0.00257 0.00444 0.00284
Tl11 0.00392 -0.00479 0.00121
Tl12 0.00244 -0.00331 0.00485
Tl13 0.00472 0.01202 -0.00218
Tl14 -0.00014 0.00102 -0.00230
Tl15 0.00443 0.01106 -0.00302
Tl16 0.00056 -0.00018 -0.00074

Sc1 moved by -0.00001 -0.01500 0.00001
Cl1 0.01428 -0.03590 -0.03092
Cl2 -0.01604 -0.01394 0.00180
Cl3 -0.00085 -0.00105 0.00040
Cl4 -0.00067 0.00223 0.00161
Sc1 -0.00235 0.13755 0.02003
Sc2 -0.00009 -0.00230 0.00096
Fe1 0.00209 -0.00452 0.00046
Fe2 0.00101 0.00058 -0.00237
Br1 0.00071 0.00128 -0.00140
Br2 0.00846 -0.02431 -0.02206
Br3 0.00124 0.00164 0.00153
Br4 -0.00060 0.00059 -0.00138
Br5 0.00039 0.00293 -0.00067
Br6 -0.00145 0.00383 -0.00029
Br7 -0.01224 -0.01228 -0.00034
Br8 -0.00124 0.00342 -0.00022
Br9 0.00074 0.00042 -0.00097
Br10 -0.00040 0.00062 0.00006
Br11 -0.00083 -0.00311 0.00085
Br12 0.00015 -0.00009 0.00272
Br13 -0.00017 -0.00041 -0.00069
Br14 0.00648 -0.01858 0.01393
Br15 0.00090 0.00057 0.00137
Br16 -0.00059 0.00061 0.00126
Br17 -0.00082 -0.00031 -0.00188
Br18 0.00052 -0.00078 0.00148
Br19 0.00086 0.00123 -0.00058
Br20 0.00015 -0.00092 0.00223
Br21 0.00744 -0.01895 0.01407
Br22 0.00011 -0.00136 0.00160
Br23 0.00003 0.00066 -0.00197
Br24 0.00111 0.00399 -0.00240
Tl1 -0.00289 0.00116 0.00531
Tl2 0.00162 -0.00512 -0.00218
Tl3 0.00100 -0.00217 0.00010
Tl4 0.00081 -0.00159 0.00157
Tl5 -0.00088 -0.00015 -0.00078
Tl6 0.00453 0.00117 -0.00057
Tl7 0.00037 0.00147 -0.00150
Tl8 0.00376 0.00078 0.00021
Tl9 -0.00328 0.00134 0.00386
Tl10 0.00186 -0.00497 -0.00368
Tl11 -0.00272 0.00404 -0.00661
Tl12 -0.00289 0.00473 -0.00153
Tl13 -0.00525 -0.01349 0.00417
Tl14 -0.00047 0.00038 -0.00039
Tl15 -0.00413 -0.01002 0.00236
Tl16 0.00023 -0.00088 0.00143

Sc1 moved by 0.00001 0.00493 0.01417
Cl1 -0.01444 0.03716 0.04250
Cl2 0.00382 0.00501 0.00828
Cl3 -0.00094 -0.00181 -0.00448
Cl4 0.00025 0.00068 0.00004
Sc1 0.00443 -0.06251 -0.12379
Sc2 0.00011 -0.00122 0.00282
Fe1 -0.00083 0.00217 -0.00014
Fe2 0.00104 0.00305 0.00540
Br1 -0.00085 -0.00118 -0.00072
Br2 -0.00918 0.02442 0.02877
Br3 -0.00026 -0.00091 0.00195
Br4 -0.00078 0.00103 -0.00175
Br5 0.00041 0.00070 0.00101
Br6 0.00097 -0.00104 0.00064
Br7 0.00303 0.00290 0.00464
Br8 0.00096 -0.00192 0.00071
Br9 0.00050 0.00087 -0.00131
Br10 -0.00059 -0.00179 0.00177
Br11 -0.00058 -0.00107 -0.00135
Br12 -0.00003 0.00192 0.00072
Br13 0.00073 -0.00187 -0.00232
Br14 0.00626 -0.00855 0.02089
Br15 0.00081 0.00034 -0.00251
Br16 -0.00054 0.00059 -0.00216
Br17 -0.00074 -0.00037 -0.00150
Br18 0.00061 -0.00082 -0.00167
Br19 0.00079 0.00112 -0.00007
Br20 0.00021 -0.00153 -0.00191
Br21 0.00625 -0.00712 0.01922
Br22 -0.00004 -0.00144 -0.00195
Br23 -0.00013 -0.00113 0.00115
Br24 0.00073 0.00198 0.00091
Tl1 -0.00338 -0.00250 0.00248
Tl2 -0.00291 0.00352 0.00352
Tl3 0.00116 -0.00152 -0.00043
Tl4 0.00098 -0.00096 0.00103
Tl5 -0.00075 -0.00100 0.00183
Tl6 -0.00412 0.00046 -0.00544
Tl7 0.00028 0.00068 0.00111
Tl8 -0.00373 -0.00008 -0.00447
Tl9 -0.00384 -0.00231 0.00126
Tl10 -0.00345 0.00467 0.00309
Tl11 0.00861 0.00232 0.00475
Tl12 0.00653 0.00291 0.00752
Tl13 0.00101 0.00286 -0.00584
Tl14 -0.00020 0.00055 0.00040
Tl15 0.00142 0.00346 -0.00669
Tl16 0.00038 -0.00072 0.00211

Sc1 moved by -0.00001 -0.00493 -0.01417
Cl1 0.01631 -0.03831 -0.04307
Cl2 -0.00235 -0.00325 -0.00635
Cl3 -0.00046 0.00093 0.00284
Cl4 -0.00050 0.00229 0.00299
Sc1 -0.00449 0.06362 0.12602
Sc2 -0.00039 0.00085 -0.00446
Fe1 0.00148 -0.00189 0.00253
Fe2 0.00065 -0.00134 -0.00654
Br1 0.00002 0.00006 -0.00281
Br2 0.00867 -0.02382 -0.02980
Br3 0.00074 0.00039 0.00003
Br4 -0.00044 -0.00099 0.00192
Br5 0.00030 0.00196 -0.00210
Br6 -0.00086 0.00165 -0.00118
Br7 -0.00449 -0.00479 -0.00660
Br8 -0.00120 0.00111 -0.00108
Br9 0.00089 -0.00114 0.00231
Br10 -0.00052 -0.00019 -0.00153
Br11 -0.00045 -0.00180 -0.00068
Br12 0.00063 0.00121 0.00142
Br13 0.00014 -0.00039 0.00059
Br14 -0.00739 0.00816 -0.02213
Br15 -0.00010 0.00115 0.00326
Br16 -0.00082 0.00091 0.00224
Br17 -0.00088 -0.00095 0.00009
Br18 0.00041 -0.00050 0.00231
Br19 0.00077 0.00063 0.00143
Br20 0.00063 0.00088 0.00404
Br21 -0.00481 0.00800 -0.01984
Br22 -0.00072 -0.00093 0.00332
Br23 -0.00073 -0.00202 -0.00070
Br24 0.00025 0.00124 -0.00069
Tl1 0.00419 0.00238 -0.00044
Tl2 0.00246 -0.00493 -0.00257
Tl3 -0.00109 0.00118 -0.00114
Tl4 -0.00151 0.00182 0.00054
Tl5 -0.00091 -0.00063 -0.00218
Tl6 0.00360 0.00011 0.00538
Tl7 0.00043 0.00099 -0.00283
Tl8 0.00299 -0.00057 0.00590
Tl9 0.00385 0.00295 -0.00150
Tl10 0.00275 -0.00522 -0.00394
Tl11 -0.00751 -0.00311 -0.01024
Tl12 -0.00689 -0.00145 -0.00413
Tl13 -0.00151 -0.00417 0.00781
Tl14 -0.00041 0.00084 -0.00309
Tl15 -0.00115 -0.00257 0.00604
Tl16 0.00041 -0.00034 -0.00142

Sc2 moved by 0.01500 -0.00001 0.00001
Cl1 -0.00006 0.00123 0.00107
Cl2 0.00019 0.00046 0.00183
Cl3 -0.00176 -0.00131 -0.00128
Cl4 0.00926 -0.00897 -0.00894
Sc1 0.00145 -0.00003 0.00100
Sc2 -0.11239 0.00618 0.00093
Fe1 -0.00012 0.00018 0.00110
Fe2 0.00232 0.00215 -0.00025
Br1 0.00024 -0.00046 -0.00173
Br2 -0.00016 -0.00068 -0.00130
Br3 0.00086 -0.00022 0.00103
Br4 0.00898 -0.00650 0.00841
Br5 0.00100 0.00090 -0.00063
Br6 0.00027 0.00019 -0.00075
Br7 -0.00084 -0.00124 0.00012
Br8 0.00010 -0.00053 -0.00058
Br9 0.01077 -0.00726 0.00931
Br10 0.00004 -0.00136 0.00016
Br11 0.00023 -0.00081 -0.00125
Br12 0.00105 0.00220 0.00090
Br13 0.00720 -0.00760 -0.00821
Br14 -0.00123 0.00020 -0.00110
Br15 -0.00073 0.00037 0.00066
Br16 -0.00077 0.00072 -0.00002
Br17 0.03436 0.01279 -0.00218
Br18 0.00026 -0.00070 0.00026
Br19 0.03044 0.01096 -0.00046
Br20 -0.00068 -0.00134 0.00044
Br21 0.00037 0.00026 -0.00032
Br22 -0.00163 -0.00165 0.00111
Br23 -0.00157 -0.00111 0.00105
Br24 -0.00084 0.00209 0.00111
Tl1 -0.00143 0.00224 -0.00406
Tl2 0.00052 -0.00193 -0.00037
Tl3 -0.00034 0.00263 0.00515
Tl4 -0.00093 0.00304 0.00629
Tl5 -0.00522 0.00253 -0.00085
Tl6 -0.00055 0.00034 0.00032
Tl7 -0.00410 0.00395 -0.00125
Tl8 -0.00066 -0.00029 0.00103
Tl9 -0.00162 0.00253 -0.00522
Tl10 0.00041 -0.00132 -0.00103
Tl11 0.00111 -0.00102 -0.00253
Tl12 0.00044 0.00006 0.00177
Tl13 -0.00009 -0.00064 0.00066
Tl14 0.01200 -0.00490 -0.00111
Tl15 0.00031 0.00048 -0.00059
Tl16 0.01354 -0.00680 0.00031

Sc2 moved by -0.01500 0.00001 -0.00001
Cl1 0.00056 0.00095 0.00095
Cl2 0.00092 0.00115 0.00010
Cl3 0.00036 0.00044 -0.00037
Cl4 -0.00974 0.01198 0.01203
Sc1 -0.00083 0.00007 0.00044
Sc2 0.11207 -0.00665 -0.00256
Fe1 0.00077 0.00009 0.00128
Fe2 -0.00063 -0.00044 -0.00088
Br1 -0.00106 -0.00065 -0.00179
Br2 0.00047 -0.00102 -0.00150
Br3 -0.00037 -0.00029 0.00095
Br4 -0.01028 0.00649 -0.00817
Br5 -0.00029 0.00176 -0.00046
Br6 -0.00015 0.00043 0.00022
Br7 -0.00032 -0.00049 -0.00205
Br8 -0.00035 -0.00027 0.00019
Br9 -0.00929 0.00706 -0.00839
Br10 -0.00115 -0.00063 0.00008
Br11 -0.00126 -0.00206 -0.00078
Br12 -0.00047 0.00093 0.00125
Br13 -0.00617 0.00525 0.00638
Br14 -0.00022 0.00001 -0.00063
Br15 0.00144 0.00110 0.00008
Br16 -0.00059 0.00078 0.00009
Br17 -0.03304 -0.01266 0.00061
Br18 0.00076 -0.00063 0.00039
Br19 -0.03170 -0.01053 0.00201
Br20 0.00152 0.00068 0.00171
Br21 0.00133 0.00005 0.00014
Br22 0.00087 -0.00070 0.00026
Br23 0.00070 -0.00204 -0.00063
Br24 0.00183 0.00114 -0.00087
Tl1 0.00224 -0.00232 0.00608
Tl2 -0.00100 0.00055 0.00134
Tl3 0.00046 -0.00299 -0.00675
Tl4 0.00036 -0.00217 -0.00469
Tl5 0.00362 -0.00415 0.00049
Tl6 0.00005 0.00028 -0.00034
Tl7 0.00477 -0.00228 -0.00047
Tl8 -0.00010 -0.00039 0.00039
Tl9 0.00164 -0.00192 0.00501
Tl10 -0.00110 0.00076 0.00017
Tl11 0.00008 0.00027 -0.00290
Tl12 -0.00089 0.00137 0.00156
Tl13 -0.00039 -0.00072 0.00130
Tl14 -0.01269 0.00640 -0.00158
Tl15 -0.00004 0.00043 -0.00004
Tl16 -0.01269 0.00563 0.00037

Sc2 moved by 0.00001 0.01500 -0.00001
Cl1 0.00081 0.00030 0.00089
Cl2 0.00046 0.00049 0.00215
Cl3 -0.00160 -0.00246 -0.00135
Cl4 -0.01242 0.03794 0.03168
Sc1 0.00023 0.00213 -0.00111
Sc2 0.00597 -0.13695 -0.01854
Fe1 0.00007 0.00032 0.00275
Fe2 -0.00091 0.00551 0.00015
Br1 -0.00008 0.00015 -0.00264
Br2 0.00074 -0.00160 -0.00152
Br3 0.00052 0.00037 -0.00011
Br4 -0.00686 0.01852 -0.01453
Br5 -0.00013 0.00153 -0.00152
Br6 -0.00001 0.00048 -0.00143
Br7 -0.00055 -0.00116 0.00030
Br8 -0.00019 -0.00023 -0.00136
Br9 -0.00662 0.01964 -0.01575
Br10 -0.00107 -0.00088 -0.00084
Br11 -0.00094 -0.00368 0.00123
Br12 -0.00020 -0.00082 0.00351
Br13 -0.00866 0.02362 0.02159
Br14 -0.00081 -0.00041 0.00059
Br15 0.00039 -0.00085 0.00045
Br16 0.00074 -0.00284 0.00006
Br17 0.01317 0.01149 -0.00174
Br18 0.00165 -0.00439 0.00032
Br19 0.01220 0.01161 -0.00025
Br20 -0.00060 -0.00217 0.00059
Br21 0.00072 -0.00038 0.00144
Br22 -0.00046 -0.00284 0.00075
Br23 -0.00011 0.00001 -0.00150
Br24 0.00068 0.00316 -0.00162
Tl1 0.00347 -0.00067 -0.00274
Tl2 -0.00246 0.00399 0.00388
Tl3 0.00289 -0.00430 0.00287
Tl4 0.00235 -0.00371 0.00393
Tl5 0.00399 0.01130 -0.00321
Tl6 -0.00005 0.00060 -0.00109
Tl7 0.00490 0.01206 -0.00366
Tl8 -0.00020 0.00003 -0.00037
Tl9 0.00296 -0.00035 -0.00395
Tl10 -0.00226 0.00407 0.00230
Tl11 -0.00048 0.00169 -0.00345
Tl12 -0.00130 0.00270 0.00084
Tl13 -0.00024 -0.00130 0.00161
Tl14 -0.00494 -0.00014 -0.00078
Tl15 0.00012 -0.00017 0.00032
Tl16 -0.00487 -0.00139 0.00088

Sc2 moved by -0.00001 -0.01500 0.00001
Cl1 -0.00032 0.00188 0.00112
Cl2 0.00065 0.00112 -0.00023
Cl3 0.00020 0.00158 -0.00031
Cl4 0.01308 -0.03706 -0.03093
Sc1 0.00039 -0.00210 0.00255
Sc2 -0.00658 0.13722 0.01768
Fe1 0.00058 -0.00004 -0.00037
Fe2 0.00260 -0.00379 -0.00129
Br1 -0.00075 -0.00126 -0.00087
Br2 -0.00042 -0.00011 -0.00128
Br3 -0.00004 -0.00089 0.00207
Br4 0.00602 -0.01898 0.01561
Br5 0.00085 0.00113 0.00043
Br6 0.00012 0.00014 0.00090
Br7 -0.00061 -0.00058 -0.00222
Br8 -0.00007 -0.00057 0.00097
Br9 0.00761 -0.01939 0.01581
Br10 -0.00004 -0.00111 0.00108
Br11 -0.00009 0.00080 -0.00325
Br12 0.00079 0.00395 -0.00138
Br13 0.00893 -0.02446 -0.02178
Br14 -0.00064 0.00062 -0.00232
Br15 0.00032 0.00233 0.00029
Br16 -0.00213 0.00433 0.00000
Br17 -0.01440 -0.01283 0.00030
Br18 -0.00061 0.00306 0.00033
Br19 -0.01096 -0.00984 0.00162
Br20 0.00144 0.00151 0.00156
Br21 0.00097 0.00070 -0.00161
Br22 -0.00029 0.00048 0.00062
Br23 -0.00076 -0.00316 0.00194
Br24 0.00030 0.00006 0.00184
Tl1 -0.00264 0.00056 0.00481
Tl2 0.00200 -0.00539 -0.00291
Tl3 -0.00282 0.00397 -0.00441
Tl4 -0.00287 0.00455 -0.00238
Tl5 -0.00570 -0.01307 0.00288
Tl6 -0.00044 0.00002 0.00107
Tl7 -0.00414 -0.01025 0.00192
Tl8 -0.00056 -0.00070 0.00178
Tl9 -0.00296 0.00098 0.00369
Tl10 0.00157 -0.00462 -0.00316
Tl11 0.00168 -0.00244 -0.00198
Tl12 0.00085 -0.00126 0.00249
Tl13 -0.00024 -0.00005 0.00035
Tl14 0.00428 0.00153 -0.00193
Tl15 0.00014 0.00108 -0.00095
Tl16 0.00570 0.00035 -0.00019

Sc2 moved by 0.00001 0.00493 0.01417
Cl1 0.00062 0.00030 -0.00051
Cl2 0.00060 0.00112 0.00018
Cl3 -0.00106 -0.00115 0.00005
Cl4 -0.01316 0.03776 0.04191
Sc1 0.00059 -0.00097 0.00434
Sc2 0.00337 -0.06181 -0.12387
Fe1 0.00063 0.00236 0.00677
Fe2 -0.00027 0.00290 -0.00178
Br1 -0.00066 -0.00175 -0.00461
Br2 0.00040 -0.00158 -0.00283
Br3 -0.00001 -0.00158 -0.00194
Br4 0.00584 -0.00907 0.02238
Br5 0.00074 0.00103 -0.00320
Br6 0.00017 0.00021 -0.00229
Br7 -0.00055 -0.00061 -0.00164
Br8 0.00001 -0.00058 -0.00220
Br9 0.00663 -0.00799 0.02091
Br10 -0.00022 -0.00129 -0.00258
Br11 -0.00016 -0.00101 -0.00014
Br12 0.00065 0.00187 0.00195
Br13 -0.00929 0.02455 0.02980
Br14 -0.00093 0.00103 -0.00262
Br15 0.00039 0.00014 0.00194
Br16 0.00024 -0.00051 0.00092
Br17 0.00281 0.00300 0.00480
Br18 0.00158 -0.00216 0.00113
Br19 0.00337 0.00403 0.00610
Br20 -0.00008 -0.00099 0.00202
Br21 0.00067 0.00112 -0.00188
Br22 -0.00038 -0.00186 0.00227
Br23 -0.00066 -0.00112 -0.00008
Br24 0.00011 0.00200 -0.00009
Tl1 -0.00305 -0.00229 0.00204
Tl2 -0.00327 0.00395 0.00400
Tl3 0.00753 0.00234 0.00565
Tl4 0.00666 0.00266 0.00678
Tl5 0.00034 0.00276 -0.00681
Tl6 -0.00014 0.00014 0.00174
Tl7 0.00169 0.00389 -0.00742
Tl8 -0.00032 -0.00056 0.00252
Tl9 -0.00325 -0.00161 0.00082
Tl10 -0.00310 0.00382 0.00264
Tl11 0.00170 -0.00174 -0.00249
Tl12 0.00101 -0.00066 0.00191
Tl13 -0.00030 -0.00082 0.00288
Tl14 -0.00414 0.00079 -0.00637
Tl15 0.00007 0.00028 0.00159
Tl16 -0.00342 -0.00033 -0.00472

Sc2 moved by -0.00001 -0.00493 -0.01417
Cl1 -0.00012 0.00188 0.00253
Cl2 0.00051 0.00049 0.00174
Cl3 -0.00034 0.00026 -0.00171
Cl4 0.01413 -0.03814 -0.04134
Sc1 0.00003 0.00100 -0.00290
Sc2 -0.00403 0.06255 0.12289
Fe1 0.00002 -0.00209 -0.00438
Fe2 0.00196 -0.00118 0.00065
Br1 -0.00017 0.00064 0.00110
Br2 -0.00009 -0.00012 0.00002
Br3 0.00049 0.00106 0.00390
Br4 -0.00676 0.00848 -0.02170
Br5 -0.00002 0.00163 0.00212
Br6 -0.00005 0.00041 0.00176
Br7 -0.00060 -0.00113 -0.00028
Br8 -0.00027 -0.00022 0.00181
Br9 -0.00551 0.00830 -0.02039
Br10 -0.00089 -0.00070 0.00282
Br11 -0.00086 -0.00186 -0.00189
Br12 -0.00006 0.00126 0.00019
Br13 0.00931 -0.02450 -0.02975
Br14 -0.00052 -0.00083 0.00089
Br15 0.00033 0.00135 -0.00119
Br16 -0.00162 0.00200 -0.00086
Br17 -0.00473 -0.00448 -0.00625
Br18 -0.00055 0.00083 -0.00047
Br19 -0.00150 -0.00216 -0.00472
Br20 0.00093 0.00034 0.00012
Br21 0.00103 -0.00080 0.00170
Br22 -0.00038 -0.00050 -0.00090
Br23 -0.00021 -0.00203 0.00053
Br24 0.00087 0.00122 0.00030
Tl1 0.00388 0.00222 0.00003
Tl2 0.00281 -0.00537 -0.00304
Tl3 -0.00755 -0.00270 -0.00727
Tl4 -0.00709 -0.00177 -0.00515
Tl5 -0.00201 -0.00437 0.00647
Tl6 -0.00035 0.00047 -0.00176
Tl7 -0.00096 -0.00224 0.00568
Tl8 -0.00044 -0.00012 -0.00111
Tl9 0.00323 0.00222 -0.00108
Tl10 0.00239 -0.00436 -0.00350
Tl11 -0.00050 0.00098 -0.00295
Tl12 -0.00147 0.00209 0.00142
Tl13 -0.00018 -0.00053 -0.00093
Tl14 0.00349 0.00058 0.00364
Tl15 0.00019 0.00063 -0.00222
Tl16 0.00422 -0.00069 0.00543

Fe1 moved by 0.01500 -0.00001 0.00001
Cl1 -0.00093 0.00225 0.00143
Cl2 0.00044 0.00092 0.00101
Cl3 -0.00091 -0.00051 -0.00084
Cl4 0.00053 0.00139 0.00127
Sc1 0.00186 -0.00176 0.00011
Sc2 -0.00058 -0.00044 -0.00040
Fe1 -0.08958 -0.00713 -0.00073
Fe2 0.00154 0.00091 -0.00078
Br1 0.00666 0.00562 0.00574
Br2 -0.00100 0.00033 -0.00089
Br3 0.00799 0.00664 0.00903
Br4 -0.00004 0.00030 -0.00021
Br5 0.00991 0.00681 -0.00684
Br6 0.02069 -0.00690 -0.00009
Br7 -0.00066 -0.00072 -0.00090
Br8 0.02508 -0.00973 0.00048
Br9 0.00129 0.00012 0.00012
Br10 0.00886 0.00428 -0.00660
Br11 0.00020 -0.00231 -0.00073
Br12 0.00110 0.00076 0.00147
Br13 0.00114 -0.00122 -0.00104
Br14 -0.00180 0.00051 -0.00120
Br15 -0.00004 0.00064 0.00051
Br16 -0.00089 0.00102 -0.00068
Br17 -0.00061 -0.00055 -0.00034
Br18 0.00033 -0.00041 -0.00048
Br19 0.00095 0.00102 0.00118
Br20 0.00023 -0.00043 0.00103
Br21 0.00000 0.00049 -0.00032
Br22 -0.00069 -0.00130 0.00087
Br23 -0.00108 -0.00200 -0.00035
Br24 -0.00027 0.00119 -0.00047
Tl1 0.00118 0.00099 0.00154
Tl2 -0.00196 -0.00241 0.00481
Tl3 -0.00054 -0.00229 -0.00562
Tl4 -0.00116 -0.00163 -0.00391
Tl5 -0.00104 -0.00079 -0.00051
Tl6 -0.00438 -0.00255 0.00047
Tl7 0.00016 0.00086 -0.00115
Tl8 -0.00442 -0.00298 0.00137
Tl9 0.00069 0.00119 0.00029
Tl10 -0.00187 -0.00197 0.00387
Tl11 0.00134 0.00025 -0.00288
Tl12 0.00059 0.00135 0.00154
Tl13 0.01061 0.00458 0.00101
Tl14 -0.00018 0.00072 -0.00117
Tl15 0.01068 0.00542 -0.00052
Tl16 0.00056 -0.00053 0.00052

Fe1 moved by -0.01500 0.00001 -0.00001
Cl1 0.00143 -0.00008 0.00058
Cl2 0.00067 0.00070 0.00091
Cl3 -0.00049 -0.00037 -0.00082
Cl4 -0.00078 0.00157 0.00175
Sc1 -0.00124 0.00179 0.00133
Sc2 0.00031 0.00008 -0.00124
Fe1 0.09010 0.00742 0.00309
Fe2 0.00015 0.00081 -0.00036
Br1 -0.00763 -0.00678 -0.00933
Br2 0.00131 -0.00202 -0.00192
Br3 -0.00735 -0.00710 -0.00698
Br4 -0.00117 -0.00027 0.00038
Br5 -0.00912 -0.00421 0.00582
Br6 -0.02301 0.00869 -0.00052
Br7 -0.00049 -0.00104 -0.00102
Br8 -0.02279 0.00773 -0.00077
Br9 0.00010 -0.00040 0.00088
Br10 -0.01003 -0.00621 0.00678
Br11 -0.00123 -0.00056 -0.00131
Br12 -0.00051 0.00237 0.00069
Br13 -0.00027 -0.00104 -0.00069
Br14 0.00035 -0.00031 -0.00054
Br15 0.00076 0.00084 0.00024
Br16 -0.00048 0.00048 0.00074
Br17 -0.00100 -0.00078 -0.00107
Br18 0.00069 -0.00092 0.00113
Br19 0.00062 0.00073 0.00018
Br20 0.00062 -0.00021 0.00112
Br21 0.00169 -0.00017 0.00015
Br22 -0.00007 -0.00107 0.00049
Br23 0.00020 -0.00114 0.00080
Br24 0.00125 0.00202 0.00068
Tl1 -0.00037 -0.00110 0.00051
Tl2 0.00150 0.00100 -0.00384
Tl3 0.00064 0.00194 0.00408
Tl4 0.00060 0.00251 0.00546
Tl5 -0.00062 -0.00084 0.00016
Tl6 0.00385 0.00318 -0.00049
Tl7 0.00055 0.00082 -0.00056
Tl8 0.00369 0.00228 0.00003
Tl9 -0.00068 -0.00056 -0.00052
Tl10 0.00117 0.00144 -0.00474
Tl11 -0.00014 -0.00103 -0.00255
Tl12 -0.00104 0.00010 0.00179
Tl13 -0.01103 -0.00588 0.00094
Tl14 -0.00043 0.00069 -0.00152
Tl15 -0.01048 -0.00456 -0.00010
Tl16 0.00023 -0.00054 0.00017

Fe1 moved by 0.00001 0.01500 -0.00001
Cl1 0.00092 -0.00076 0.00049
Cl2 -0.00046 -0.00233 0.00108
Cl3 -0.00109 -0.00094 -0.00082
Cl4 -0.00019 0.00211 0.00029
Sc1 0.00140 0.00467 0.00125
Sc2 -0.00009 -0.00001 0.00147
Fe1 -0.00713 -0.11209 -0.01339
Fe2 0.00089 0.00235 -0.00166
Br1 0.00789 0.02207 0.01960
Br2 0.00093 -0.00240 -0.00174
Br3 0.00880 0.02332 0.02291
Br4 -0.00017 0.00015 -0.00093
Br5 0.00559 0.01854 -0.01187
Br6 -0.00817 0.01092 -0.00076
Br7 -0.00126 -0.00414 -0.00085
Br8 -0.00844 0.01043 -0.00067
Br9 0.00122 -0.00005 -0.00062
Br10 0.00495 0.01650 -0.01262
Br11 0.00000 -0.00335 0.00071
Br12 0.00084 -0.00039 0.00298
Br13 0.00029 -0.00040 -0.00207
Br14 -0.00072 -0.00136 -0.00082
Br15 0.00055 0.00030 0.00147
Br16 -0.00064 0.00056 0.00104
Br17 -0.00078 -0.00055 -0.00165
Br18 0.00042 -0.00082 0.00130
Br19 0.00087 0.00100 -0.00029
Br20 -0.00004 -0.00082 0.00098
Br21 0.00084 -0.00121 -0.00017
Br22 -0.00024 -0.00162 0.00173
Br23 -0.00099 -0.00039 -0.00142
Br24 -0.00015 0.00300 -0.00162
Tl1 0.00199 0.00398 0.00322
Tl2 -0.00294 -0.00195 -0.00282
Tl3 -0.00174 -0.00384 0.00150
Tl4 -0.00220 -0.00307 0.00312
Tl5 -0.00098 -0.00047 -0.00099
Tl6 -0.00388 0.00864 -0.00197
Tl7 0.00019 0.00110 -0.00157
Tl8 -0.00415 0.00930 -0.00127
Tl9 0.00136 0.00385 0.00187
Tl10 -0.00278 -0.00111 -0.00372
Tl11 0.00168 0.00176 -0.00352
Tl12 0.00079 0.00273 0.00083
Tl13 0.00318 -0.00186 0.00164
Tl14 -0.00031 0.00022 -0.00074
Tl15 0.00361 -0.00060 0.00017
Tl16 0.00033 -0.00101 0.00092

Fe1 moved by -0.00001 -0.01500 0.00001
Cl1 -0.00043 0.00294 0.00152
Cl2 0.00156 0.00394 0.00083
Cl3 -0.00031 0.00006 -0.00085
Cl4 -0.00006 0.00085 0.00272
Sc1 -0.00079 -0.00464 0.00019
Sc2 -0.00018 -0.00036 -0.00311
Fe1 0.00782 0.11241 0.01587
Fe2 0.00080 -0.00064 0.00052
Br1 -0.00817 -0.02204 -0.02170
Br2 -0.00062 0.00069 -0.00107
Br3 -0.00890 -0.02505 -0.02245
Br4 -0.00104 -0.00011 0.00110
Br5 -0.00528 -0.01646 0.01169
Br6 0.00797 -0.01028 0.00022
Br7 0.00012 0.00240 -0.00107
Br8 0.00849 -0.01124 0.00029
Br9 0.00018 -0.00023 0.00162
Br10 -0.00565 -0.01790 0.01193
Br11 -0.00103 0.00047 -0.00275
Br12 -0.00026 0.00352 -0.00083
Br13 0.00058 -0.00186 0.00036
Br14 -0.00073 0.00156 -0.00091
Br15 0.00016 0.00119 -0.00073
Br16 -0.00074 0.00093 -0.00097
Br17 -0.00084 -0.00078 0.00024
Br18 0.00060 -0.00051 -0.00065
Br19 0.00070 0.00075 0.00165
Br20 0.00088 0.00017 0.00117
Br21 0.00085 0.00153 0.00000
Br22 -0.00051 -0.00075 -0.00036
Br23 0.00012 -0.00276 0.00187
Br24 0.00113 0.00022 0.00184
Tl1 -0.00117 -0.00408 -0.00116
Tl2 0.00248 0.00054 0.00377
Tl3 0.00181 0.00347 -0.00308
Tl4 0.00168 0.00395 -0.00154
Tl5 -0.00069 -0.00117 0.00064
Tl6 0.00342 -0.00812 0.00196
Tl7 0.00053 0.00058 -0.00015
Tl8 0.00336 -0.00988 0.00266
Tl9 -0.00135 -0.00322 -0.00212
Tl10 0.00207 0.00056 0.00288
Tl11 -0.00048 -0.00254 -0.00191
Tl12 -0.00124 -0.00127 0.00250
Tl13 -0.00363 0.00049 0.00031
Tl14 -0.00031 0.00119 -0.00195
Tl15 -0.00338 0.00153 -0.00079
Tl16 0.00046 -0.00006 -0.00023

Fe1 moved by 0.00001 0.00493 0.01417
Cl1 0.00055 0.00035 0.00186
Cl2 -0.00013 -0.00063 0.00206
Cl3 -0.00087 -0.00110 -0.00210
Cl4 0.00001 0.00052 -0.00138
Sc1 0.00099 0.00223 -0.00069
Sc2 -0.00021 0.00135 0.00499
Fe1 -0.00393 -0.05055 -0.10518
Fe2 0.00067 0.00041 0.00222
Br1 0.00870 0.02373 0.03038
Br2 0.00063 -0.00158 -0.00039
Br3 0.00943 0.02435 0.03247
Br4 -0.00081 -0.00021 -0.00239
Br5 -0.00420 -0.00494 0.01653
Br6 -0.00255 0.00367 0.00573
Br7 -0.00129 -0.00236 0.00008
Br8 -0.00275 0.00321 0.00592
Br9 0.00050 -0.00041 -0.00213
Br10 -0.00479 -0.00626 0.01717
Br11 -0.00073 -0.00121 -0.00030
Br12 0.00002 0.00174 0.00183
Br13 0.00049 -0.00193 -0.00342
Br14 -0.00094 -0.00045 0.00057
Br15 0.00049 0.00147 -0.00105
Br16 -0.00064 0.00085 -0.00062
Br17 -0.00083 -0.00064 -0.00257
Br18 0.00044 -0.00055 -0.00018
Br19 0.00074 0.00088 -0.00121
Br20 0.00026 -0.00105 -0.00024
Br21 0.00068 -0.00030 0.00123
Br22 -0.00029 -0.00049 -0.00068
Br23 -0.00030 -0.00123 -0.00021
Br24 0.00052 0.00197 -0.00038
Tl1 0.00294 0.00398 0.00359
Tl2 0.00275 -0.00279 0.00128
Tl3 -0.00561 0.00136 0.00401
Tl4 -0.00589 0.00187 0.00540
Tl5 -0.00084 -0.00089 0.00125
Tl6 -0.00133 0.00291 -0.00550
Tl7 0.00020 0.00068 0.00065
Tl8 -0.00106 0.00247 -0.00500
Tl9 0.00225 0.00378 0.00227
Tl10 0.00224 -0.00207 0.00006
Tl11 -0.00058 -0.00152 -0.00223
Tl12 -0.00153 -0.00043 0.00197
Tl13 0.00299 -0.00064 -0.00330
Tl14 -0.00023 0.00050 0.00030
Tl15 0.00352 0.00060 -0.00465
Tl16 0.00030 -0.00067 0.00198

Fe1 moved by -0.00001 -0.00493 -0.01417
Cl1 -0.00005 0.00183 0.00015
Cl2 0.00123 0.00224 -0.00014
Cl3 -0.00053 0.00021 0.00044
Cl4 -0.00026 0.00245 0.00439
Sc1 -0.00038 -0.00220 0.00212
Sc2 -0.00007 -0.00171 -0.00664
Fe1 0.00463 0.05094 0.10761
Fe2 0.00102 0.00131 -0.00335
Br1 -0.00861 -0.02256 -0.03193
Br2 -0.00032 -0.00012 -0.00242
Br3 -0.00989 -0.02726 -0.03250
Br4 -0.00040 0.00025 0.00255
Br5 0.00470 0.00714 -0.01727
Br6 0.00289 -0.00317 -0.00629
Br7 0.00015 0.00062 -0.00201
Br8 0.00225 -0.00389 -0.00628
Br9 0.00089 0.00013 0.00314
Br10 0.00389 0.00472 -0.01726
Br11 -0.00030 -0.00167 -0.00174
Br12 0.00057 0.00138 0.00033
Br13 0.00038 -0.00034 0.00171
Br14 -0.00051 0.00066 -0.00230
Br15 0.00022 0.00001 0.00179
Br16 -0.00073 0.00065 0.00068
Br17 -0.00079 -0.00069 0.00116
Br18 0.00059 -0.00078 0.00083
Br19 0.00082 0.00087 0.00257
Br20 0.00058 0.00040 0.00239
Br21 0.00101 0.00062 -0.00140
Br22 -0.00047 -0.00187 0.00205
Br23 -0.00057 -0.00191 0.00065
Br24 0.00046 0.00126 0.00060
Tl1 -0.00212 -0.00408 -0.00153
Tl2 -0.00320 0.00136 -0.00033
Tl3 0.00562 -0.00171 -0.00553
Tl4 0.00543 -0.00101 -0.00388
Tl5 -0.00083 -0.00075 -0.00160
Tl6 0.00085 -0.00227 0.00550
Tl7 0.00052 0.00101 -0.00236
Tl8 0.00029 -0.00318 0.00639
Tl9 -0.00224 -0.00316 -0.00252
Tl10 -0.00295 0.00154 -0.00091
Tl11 0.00178 0.00075 -0.00321
Tl12 0.00107 0.00187 0.00137
Tl13 -0.00345 -0.00075 0.00523
Tl14 -0.00039 0.00091 -0.00300
Tl15 -0.00329 0.00034 0.00405
Tl16 0.00049 -0.00040 -0.00129

Fe2 moved by 0.01500 -0.00001 0.00001
Cl1 0.00099 0.00097 0.00082
Cl2 0.00078 0.00096 0.00137
Cl3 0.00948 0.00854 0.00905
Cl4 -0.00127 0.00257 0.00197
Sc1 -0.00025 -0.00014 0.00098
Sc2 0.00133 -0.00194 -0.00139
Fe1 0.00102 0.00018 0.00099
Fe2 -0.08972 -0.00892 -0.00487
Br1 -0.00063 -0.00065 -0.00180
Br2 0.00084 -0.00091 -0.00154
Br3 0.00005 -0.00036 0.00095
Br4 -0.00161 0.00040 -0.00026
Br5 0.00000 0.00123 -0.00039
Br6 -0.00017 0.00061 -0.00106
Br7 -0.00038 -0.00074 -0.00059
Br8 -0.00031 -0.00016 -0.00095
Br9 -0.00018 0.00012 0.00025
Br10 -0.00088 -0.00111 0.00030
Br11 -0.00112 -0.00180 -0.00158
Br12 -0.00060 0.00119 0.00041
Br13 -0.00075 -0.00001 -0.00030
Br14 -0.00018 0.00038 -0.00107
Br15 0.00998 0.00610 -0.00566
Br16 0.01897 -0.00567 0.00041
Br17 -0.00091 -0.00039 -0.00065
Br18 0.02502 -0.00992 0.00083
Br19 0.00080 0.00123 0.00071
Br20 0.00786 0.00578 0.00839
Br21 0.00143 0.00053 -0.00020
Br22 0.00899 0.00381 -0.00568
Br23 0.00030 -0.00243 0.00047
Br24 0.00130 0.00077 0.00043
Tl1 0.00120 0.00096 0.00158
Tl2 -0.00182 -0.00237 0.00448
Tl3 0.00078 0.00049 -0.00097
Tl4 0.00057 0.00106 0.00067
Tl5 0.01043 0.00480 -0.00007
Tl6 -0.00011 0.00032 0.00013
Tl7 0.01087 0.00585 -0.00112
Tl8 -0.00021 -0.00037 0.00090
Tl9 0.00067 0.00137 0.00045
Tl10 -0.00209 -0.00215 0.00399
Tl11 -0.00031 -0.00275 -0.00781
Tl12 -0.00124 -0.00133 -0.00292
Tl13 -0.00045 -0.00065 0.00064
Tl14 -0.00446 -0.00227 -0.00078
Tl15 -0.00009 0.00045 -0.00062
Tl16 -0.00394 -0.00366 0.00114

Fe2 moved by -0.01500 0.00001 -0.00001
Cl1 -0.00050 0.00120 0.00119
Cl2 0.00033 0.00064 0.00055
Cl3 -0.01110 -0.00948 -0.01078
Cl4 0.00103 0.00039 0.00106
Sc1 0.00087 0.00017 0.00045
Sc2 -0.00161 0.00158 -0.00025
Fe1 -0.00037 0.00009 0.00139
Fe2 0.09140 0.01075 0.00375
Br1 -0.00019 -0.00046 -0.00173
Br2 -0.00053 -0.00079 -0.00126
Br3 0.00043 -0.00015 0.00103
Br4 0.00039 -0.00037 0.00043
Br5 0.00072 0.00143 -0.00070
Br6 0.00028 0.00001 0.00051
Br7 -0.00078 -0.00100 -0.00132
Br8 0.00006 -0.00064 0.00057
Br9 0.00158 -0.00038 0.00076
Br10 -0.00024 -0.00088 -0.00006
Br11 0.00009 -0.00107 -0.00045
Br12 0.00119 0.00193 0.00174
Br13 0.00162 -0.00224 -0.00144
Br14 -0.00126 -0.00017 -0.00066
Br15 -0.00920 -0.00467 0.00646
Br16 -0.02278 0.00827 -0.00044
Br17 -0.00070 -0.00095 -0.00077
Br18 -0.02148 0.00738 -0.00013
Br19 0.00075 0.00054 0.00066
Br20 -0.00686 -0.00636 -0.00617
Br21 0.00026 -0.00022 0.00003
Br22 -0.00982 -0.00615 0.00701
Br23 -0.00117 -0.00072 -0.00003
Br24 -0.00032 0.00245 -0.00021
Tl1 -0.00037 -0.00104 0.00049
Tl2 0.00138 0.00097 -0.00354
Tl3 -0.00072 -0.00085 -0.00059
Tl4 -0.00109 -0.00018 0.00089
Tl5 -0.01204 -0.00638 -0.00028
Tl6 -0.00039 0.00030 -0.00015
Tl7 -0.01022 -0.00422 -0.00059
Tl8 -0.00054 -0.00031 0.00051
Tl9 -0.00068 -0.00077 -0.00071
Tl10 0.00137 0.00160 -0.00483
Tl11 0.00154 0.00198 0.00240
Tl12 0.00077 0.00277 0.00624
Tl13 -0.00004 -0.00071 0.00132
Tl14 0.00381 0.00369 -0.00191
Tl15 0.00035 0.00046 -0.00001
Tl16 0.00477 0.00258 -0.00046

Fe2 moved by 0.00001 0.01500 -0.00001
Cl1 0.00016 0.00168 -0.00016
Cl2 0.00065 0.00091 -0.00004
Cl3 0.01082 0.03209 0.02792
Cl4 0.00058 -0.00034 0.00107
Sc1 0.00029 0.00030 0.00294
Sc2 0.00116 0.00447 -0.00028
Fe1 0.00038 0.00163 0.00020
Fe2 -0.00932 -0.11848 -0.02237
Br1 -0.00094 -0.00116 -0.00191
Br2 0.00002 -0.00014 -0.00263
Br3 -0.00018 -0.00070 0.00095
Br4 -0.00060 -0.00144 0.00003
Br5 0.00053 0.00085 0.00060
Br6 0.00004 0.00012 0.00075
Br7 -0.00055 -0.00077 -0.00200
Br8 -0.00017 -0.00058 0.00078
Br9 0.00060 -0.00155 0.00055
Br10 -0.00043 -0.00137 0.00112
Br11 -0.00099 -0.00037 -0.00254
Br12 -0.00001 0.00286 -0.00059
Br13 0.00117 -0.00274 -0.00129
Br14 -0.00027 0.00023 -0.00179
Br15 0.00546 0.01789 -0.01050
Br16 -0.00764 0.01053 -0.00042
Br17 -0.00157 -0.00399 -0.00054
Br18 -0.00802 0.01028 -0.00009
Br19 -0.00023 -0.00230 0.00079
Br20 0.00802 0.02081 0.02070
Br21 0.00133 0.00029 -0.00109
Br22 0.00479 0.01596 -0.01161
Br23 0.00001 -0.00343 0.00190
Br24 0.00092 -0.00033 0.00202
Tl1 0.00209 0.00381 0.00333
Tl2 -0.00271 -0.00155 -0.00275
Tl3 0.00121 0.00192 -0.00171
Tl4 0.00077 0.00248 0.00002
Tl5 0.00311 -0.00192 0.00037
Tl6 -0.00025 -0.00010 0.00059
Tl7 0.00368 -0.00013 -0.00047
Tl8 -0.00040 -0.00085 0.00133
Tl9 0.00154 0.00407 0.00233
Tl10 -0.00306 -0.00148 -0.00364
Tl11 -0.00173 -0.00438 -0.00001
Tl12 -0.00219 -0.00274 0.00396
Tl13 -0.00038 -0.00036 0.00016
Tl14 -0.00404 0.00964 -0.00325
Tl15 -0.00003 0.00073 -0.00106
Tl16 -0.00364 0.00965 -0.00170

Fe2 moved by -0.00001 -0.01500 0.00001
Cl1 0.00034 0.00050 0.00216
Cl2 0.00046 0.00070 0.00195
Cl3 -0.01146 -0.03142 -0.02759
Cl4 -0.00083 0.00332 0.00196
Sc1 0.00032 -0.00027 -0.00151
Sc2 -0.00144 -0.00483 -0.00137
Fe1 0.00027 -0.00136 0.00219
Fe2 0.01076 0.11986 0.02068
Br1 0.00011 0.00004 -0.00162
Br2 0.00029 -0.00156 -0.00016
Br3 0.00065 0.00018 0.00103
Br4 -0.00062 0.00147 0.00014
Br5 0.00019 0.00180 -0.00169
Br6 0.00008 0.00050 -0.00129
Br7 -0.00061 -0.00097 0.00008
Br8 -0.00008 -0.00023 -0.00116
Br9 0.00079 0.00128 0.00045
Br10 -0.00068 -0.00061 -0.00088
Br11 -0.00004 -0.00250 0.00051
Br12 0.00061 0.00026 0.00273
Br13 -0.00029 0.00048 -0.00045
Br14 -0.00117 -0.00001 0.00006
Br15 -0.00515 -0.01700 0.01216
Br16 0.00601 -0.00904 0.00048
Br17 -0.00003 0.00267 -0.00088
Br18 0.00935 -0.01162 0.00074
Br19 0.00178 0.00406 0.00057
Br20 -0.00772 -0.02263 -0.02000
Br21 0.00035 0.00002 0.00091
Br22 -0.00516 -0.01778 0.01208
Br23 -0.00088 0.00028 -0.00147
Br24 0.00006 0.00355 -0.00179
Tl1 -0.00125 -0.00391 -0.00126
Tl2 0.00225 0.00014 0.00371
Tl3 -0.00114 -0.00229 0.00015
Tl4 -0.00129 -0.00160 0.00155
Tl5 -0.00474 0.00027 -0.00073
Tl6 -0.00025 0.00072 -0.00062
Tl7 -0.00300 0.00182 -0.00123
Tl8 -0.00036 0.00017 0.00009
Tl9 -0.00154 -0.00345 -0.00259
Tl10 0.00236 0.00093 0.00278
Tl11 0.00293 0.00360 -0.00544
Tl12 0.00173 0.00420 -0.00061
Tl13 -0.00010 -0.00100 0.00180
Tl14 0.00346 -0.00833 0.00057
Tl15 0.00029 0.00019 0.00042
Tl16 0.00438 -0.01061 0.00237

Fe2 moved by 0.00001 0.00493 0.01417
Cl1 0.00041 0.00006 -0.00217
Cl2 0.00054 0.00076 -0.00108
Cl3 0.01261 0.03468 0.04173
Cl4 0.00020 0.00072 0.00235
Sc1 0.00015 0.00181 0.00683
Sc2 0.00059 0.00202 -0.00209
Fe1 0.00014 -0.00040 0.00401
Fe2 -0.00675 -0.05915 -0.11596
Br1 -0.00063 -0.00132 -0.00315
Br2 0.00021 -0.00166 -0.00405
Br3 0.00016 -0.00085 -0.00018
Br4 -0.00078 -0.00060 0.00145
Br5 0.00044 0.00202 -0.00191
Br6 0.00003 0.00048 -0.00095
Br7 -0.00065 -0.00091 -0.00291
Br8 -0.00014 -0.00030 -0.00074
Br9 0.00051 -0.00068 0.00183
Br10 -0.00042 -0.00016 -0.00136
Br11 -0.00031 -0.00114 -0.00146
Br12 0.00058 0.00178 0.00072
Br13 0.00087 -0.00187 0.00012
Br14 -0.00094 -0.00015 -0.00334
Br15 -0.00374 -0.00445 0.01640
Br16 -0.00242 0.00375 0.00623
Br17 -0.00154 -0.00223 0.00037
Br18 -0.00278 0.00325 0.00651
Br19 0.00018 -0.00035 0.00165
Br20 0.00851 0.02152 0.02991
Br21 0.00057 -0.00026 -0.00268
Br22 -0.00475 -0.00703 0.01832
Br23 -0.00073 -0.00127 0.00089
Br24 0.00015 0.00184 0.00079
Tl1 0.00299 0.00389 0.00383
Tl2 0.00236 -0.00247 0.00097
Tl3 -0.00119 -0.00142 -0.00036
Tl4 -0.00160 -0.00079 0.00114
Tl5 0.00266 -0.00058 -0.00455
Tl6 -0.00019 0.00014 0.00169
Tl7 0.00378 0.00103 -0.00513
Tl8 -0.00041 -0.00054 0.00250
Tl9 0.00245 0.00427 0.00265
Tl10 0.00277 -0.00261 0.00052
Tl11 -0.00605 0.00138 0.00278
Tl12 -0.00583 0.00218 0.00632
Tl13 -0.00033 -0.00077 0.00250
Tl14 -0.00130 0.00340 -0.00680
Tl15 0.00003 0.00030 0.00118
Tl16 -0.00041 0.00267 -0.00531

Fe2 moved by -0.00001 -0.00493 -0.01417
Cl1 0.00009 0.00212 0.00416
Cl2 0.00057 0.00085 0.00299
Cl3 -0.01275 -0.03239 -0.04071
Cl4 -0.00045 0.00225 0.00067
Sc1 0.00047 -0.00178 -0.00539
Sc2 -0.00086 -0.00239 0.00045
Fe1 0.00051 0.00068 -0.00162
Fe2 0.00806 0.05992 0.11417
Br1 -0.00019 0.00021 -0.00038
Br2 0.00010 -0.00004 0.00126
Br3 0.00032 0.00033 0.00216
Br4 -0.00044 0.00063 -0.00127
Br5 0.00028 0.00063 0.00082
Br6 0.00008 0.00014 0.00041
Br7 -0.00051 -0.00083 0.00100
Br8 -0.00011 -0.00051 0.00035
Br9 0.00088 0.00040 -0.00083
Br10 -0.00070 -0.00182 0.00160
Br11 -0.00072 -0.00173 -0.00058
Br12 0.00001 0.00135 0.00143
Br13 0.00000 -0.00039 -0.00186
Br14 -0.00051 0.00036 0.00161
Br15 0.00427 0.00552 -0.01534
Br16 0.00129 -0.00236 -0.00617
Br17 -0.00006 0.00090 -0.00179
Br18 0.00357 -0.00445 -0.00583
Br19 0.00137 0.00211 -0.00028
Br20 -0.00858 -0.02448 -0.02974
Br21 0.00113 0.00057 0.00250
Br22 0.00422 0.00515 -0.01732
Br23 -0.00013 -0.00188 -0.00046
Br24 0.00083 0.00138 -0.00056
Tl1 -0.00216 -0.00398 -0.00177
Tl2 -0.00282 0.00108 -0.00001
Tl3 0.00126 0.00106 -0.00120
Tl4 0.00108 0.00167 0.00042
Tl5 -0.00430 -0.00109 0.00416
Tl6 -0.00032 0.00048 -0.00172
Tl7 -0.00309 0.00067 0.00344
Tl8 -0.00035 -0.00015 -0.00108
Tl9 -0.00245 -0.00365 -0.00290
Tl10 -0.00347 0.00205 -0.00138
Tl11 0.00717 -0.00214 -0.00816
Tl12 0.00544 -0.00074 -0.00303
Tl13 -0.00016 -0.00059 -0.00054
Tl14 0.00069 -0.00197 0.00413
Tl15 0.00024 0.00062 -0.00182
Tl16 0.00119 -0.00376 0.00598

Br1 moved by 0.01500 -0.00001 0.00001
Cl1 0.00133 0.00242 0.00052
Cl2 0.00156 0.00230 0.00026
Cl3 -0.00059 -0.00034 -0.00076
Cl4 -0.00050 0.00132 0.00193
Sc1 -0.00069 -0.00111 0.00064
Sc2 0.00051 0.00015 -0.00119
Fe1 0.00749 0.00807 0.00746
Fe2 0.00063 0.00033 -0.00062
Br1 -0.04270 -0.01297 -0.01139
Br2 0.00027 -0.00060 -0.00142
Br3 0.00036 0.00029 0.00144
Br4 -0.00074 -0.00007 0.00021
Br5 0.00166 0.00682 -0.00112
Br6 0.01414 0.00183 0.00702
Br7 0.00015 -0.00126 -0.00107
Br8 0.00119 -0.00550 -0.00330
Br9 0.00060 -0.00046 0.00027
Br10 -0.00236 -0.00160 -0.00040
Br11 -0.00084 -0.00103 -0.00110
Br12 0.00010 0.00135 0.00239
Br13 0.00032 -0.00120 -0.00078
Br14 -0.00036 0.00068 -0.00069
Br15 0.00042 0.00078 0.00034
Br16 -0.00071 0.00078 0.00007
Br17 -0.00096 -0.00090 -0.00036
Br18 0.00058 -0.00064 0.00042
Br19 0.00056 0.00063 -0.00023
Br20 0.00073 0.00030 0.00161
Br21 0.00101 0.00036 -0.00027
Br22 -0.00012 -0.00081 0.00036
Br23 -0.00026 -0.00161 0.00038
Br24 0.00933 0.00020 0.00453
Tl1 0.00125 0.00192 0.00198
Tl2 -0.00012 -0.00022 0.00011
Tl3 0.00309 0.00244 -0.00374
Tl4 -0.00003 0.00053 0.00099
Tl5 -0.00077 -0.00085 -0.00028
Tl6 0.00049 0.00017 -0.00003
Tl7 0.00050 0.00074 -0.00104
Tl8 0.00159 -0.00229 0.00265
Tl9 -0.00020 0.00023 -0.00008
Tl10 -0.00048 -0.00014 -0.00083
Tl11 0.00096 -0.00043 -0.00245
Tl12 -0.00040 0.00039 0.00176
Tl13 0.00303 -0.00161 -0.00249
Tl14 -0.00045 0.00086 -0.00149
Tl15 -0.00085 0.00015 -0.00035
Tl16 0.00030 -0.00039 0.00014

Br1 moved by -0.01500 0.00001 -0.00001
Cl1 -0.00082 -0.00020 0.00148
Cl2 -0.00045 -0.00067 0.00165
Cl3 -0.00081 -0.00054 -0.00090
Cl4 0.00025 0.00166 0.00106
Sc1 0.00132 0.00112 0.00078
Sc2 -0.00079 -0.00052 -0.00044
Fe1 -0.00680 -0.00796 -0.00525
Fe2 0.00107 0.00138 -0.00052
Br1 0.04185 0.01211 0.00811
Br2 0.00004 -0.00110 -0.00138
Br3 0.00011 -0.00079 0.00055
Br4 -0.00047 0.00011 -0.00004
Br5 -0.00090 -0.00417 0.00003
Br6 -0.01426 -0.00132 -0.00778
Br7 -0.00130 -0.00048 -0.00085
Br8 -0.00147 0.00467 0.00290
Br9 0.00080 0.00018 0.00071
Br10 0.00124 -0.00038 0.00077
Br11 -0.00020 -0.00183 -0.00094
Br12 0.00050 0.00177 -0.00023
Br13 0.00055 -0.00106 -0.00096
Br14 -0.00107 -0.00046 -0.00104
Br15 0.00030 0.00070 0.00040
Br16 -0.00066 0.00072 0.00000
Br17 -0.00066 -0.00043 -0.00105
Br18 0.00044 -0.00069 0.00022
Br19 0.00101 0.00113 0.00162
Br20 0.00012 -0.00094 0.00054
Br21 0.00068 -0.00004 0.00009
Br22 -0.00064 -0.00156 0.00101
Br23 -0.00061 -0.00154 0.00006
Br24 -0.00820 0.00299 -0.00420
Tl1 -0.00042 -0.00197 0.00012
Tl2 -0.00032 -0.00120 0.00086
Tl3 -0.00334 -0.00290 0.00241
Tl4 -0.00049 0.00034 0.00057
Tl5 -0.00090 -0.00079 -0.00007
Tl6 -0.00098 0.00044 0.00001
Tl7 0.00022 0.00094 -0.00068
Tl8 -0.00239 0.00171 -0.00132
Tl9 0.00020 0.00039 -0.00017
Tl10 -0.00024 -0.00041 -0.00002
Tl11 0.00025 -0.00034 -0.00298
Tl12 -0.00006 0.00105 0.00158
Tl13 -0.00312 0.00024 0.00422
Tl14 -0.00017 0.00054 -0.00120
Tl15 0.00111 0.00078 -0.00028
Tl16 0.00050 -0.00067 0.00054

Br1 moved by 0.00001 0.01500 -0.00001
Cl1 -0.00076 0.00142 0.00064
Cl2 0.00251 0.00336 -0.00022
Cl3 -0.00063 -0.00019 -0.00064
Cl4 -0.00001 0.00127 -0.00007
Sc1 -0.00031 -0.00182 0.00070
Sc2 -0.00004 0.00055 -0.00232
Fe1 0.00624 0.02159 0.01724
Fe2 0.00075 0.00025 -0.00118
Br1 -0.01267 -0.04914 -0.02421
Br2 -0.00013 -0.00001 -0.00127
Br3 0.00077 0.00240 0.00286
Br4 -0.00059 0.00006 0.00057
Br5 0.00702 0.01377 -0.00298
Br6 0.00609 -0.00170 0.00167
Br7 -0.00098 0.00142 -0.00087
Br8 -0.00722 0.00745 0.00478
Br9 -0.00020 0.00042 0.00304
Br10 -0.00137 -0.00424 0.00278
Br11 -0.00113 -0.00029 -0.00156
Br12 0.00061 0.00209 -0.00187
Br13 0.00051 -0.00099 -0.00008
Br14 -0.00030 0.00017 -0.00121
Br15 0.00030 0.00057 0.00066
Br16 -0.00069 0.00086 -0.00021
Br17 -0.00097 -0.00100 0.00027
Br18 0.00054 -0.00070 0.00043
Br19 0.00063 0.00082 0.00076
Br20 0.00102 0.00083 0.00212
Br21 0.00084 0.00094 -0.00043
Br22 -0.00046 -0.00100 0.00040
Br23 -0.00046 -0.00172 0.00094
Br24 0.00050 0.00065 -0.00026
Tl1 0.00174 0.00116 0.00211
Tl2 0.00072 -0.00125 0.00194
Tl3 0.00173 0.00149 -0.00109
Tl4 0.00015 0.00031 -0.00055
Tl5 -0.00072 -0.00110 0.00020
Tl6 0.00018 -0.00188 0.00041
Tl7 0.00048 0.00055 -0.00122
Tl8 -0.00178 0.00218 0.00002
Tl9 -0.00009 -0.00064 -0.00037
Tl10 -0.00051 0.00061 -0.00081
Tl11 0.00055 -0.00023 -0.00250
Tl12 -0.00054 -0.00014 0.00197
Tl13 -0.00115 0.00074 0.00173
Tl14 -0.00031 0.00086 -0.00196
Tl15 -0.00023 -0.00038 -0.00058
Tl16 0.00035 -0.00037 0.00022

Br1 moved by -0.00001 -0.01500 0.00001
Cl1 0.00123 0.00074 0.00136
Cl2 -0.00134 -0.00167 0.00209
Cl3 -0.00077 -0.00068 -0.00101
Cl4 -0.00024 0.00170 0.00305
Sc1 0.00092 0.00185 0.00074
Sc2 -0.00024 -0.00087 0.00070
Fe1 -0.00619 -0.02252 -0.01640
Fe2 0.00094 0.00145 0.00003
Br1 0.01254 0.04929 0.02229
Br2 0.00044 -0.00169 -0.00153
Br3 -0.00029 -0.00293 -0.00088
Br4 -0.00063 -0.00002 -0.00041
Br5 -0.00651 -0.01145 0.00192
Br6 -0.00594 0.00237 -0.00217
Br7 -0.00018 -0.00314 -0.00105
Br8 0.00711 -0.00841 -0.00530
Br9 0.00157 -0.00069 -0.00199
Br10 0.00026 0.00227 -0.00244
Br11 0.00009 -0.00258 -0.00047
Br12 -0.00001 0.00105 0.00398
Br13 0.00036 -0.00127 -0.00165
Br14 -0.00114 0.00002 -0.00052
Br15 0.00042 0.00092 0.00009
Br16 -0.00069 0.00064 0.00028
Br17 -0.00066 -0.00033 -0.00168
Br18 0.00048 -0.00062 0.00023
Br19 0.00093 0.00093 0.00059
Br20 -0.00017 -0.00146 0.00004
Br21 0.00086 -0.00062 0.00025
Br22 -0.00029 -0.00135 0.00096
Br23 -0.00041 -0.00143 -0.00049
Br24 0.00045 0.00258 0.00045
Tl1 -0.00083 -0.00115 0.00004
Tl2 -0.00117 -0.00020 -0.00097
Tl3 -0.00169 -0.00182 -0.00046
Tl4 -0.00067 0.00056 0.00211
Tl5 -0.00094 -0.00055 -0.00054
Tl6 -0.00068 0.00249 -0.00043
Tl7 0.00024 0.00113 -0.00051
Tl8 0.00091 -0.00272 0.00126
Tl9 0.00009 0.00125 0.00013
Tl10 -0.00020 -0.00114 -0.00005
Tl11 0.00066 -0.00053 -0.00294
Tl12 0.00009 0.00158 0.00135
Tl13 0.00067 -0.00207 0.00023
Tl14 -0.00031 0.00054 -0.00074
Tl15 0.00048 0.00127 -0.00004
Tl16 0.00044 -0.00071 0.00048

Br1 moved by 0.00001 0.00493 0.01417
Cl1 0.00030 0.00067 0.00080
Cl2 0.00111 0.00128 0.00035
Cl3 -0.00060 -0.00015 -0.00023
Cl4 -0.00053 0.00016 0.00727
Sc1 -0.00048 -0.00092 0.00189
Sc2 -0.00007 -0.00078 -0.00388
Fe1 0.00903 0.02570 0.03010
Fe2 0.00078 0.00051 -0.00211
Br1 -0.01336 -0.03751 -0.06926
Br2 0.00007 -0.00043 -0.00182
Br3 0.00084 0.00242 0.00293
Br4 -0.00048 -0.00004 0.00138
Br5 0.00296 0.00586 -0.00446
Br6 0.00905 0.00029 0.00262
Br7 -0.00012 -0.00052 -0.00112
Br8 -0.00627 0.00656 0.00253
Br9 -0.00035 0.00091 0.00403
Br10 -0.00187 -0.00207 0.01691
Br11 -0.00133 -0.00024 -0.00167
Br12 0.00033 0.00140 0.00107
Br13 0.00044 -0.00044 0.00057
Br14 -0.00019 0.00018 -0.00212
Br15 0.00023 0.00044 0.00115
Br16 -0.00072 0.00078 0.00012
Br17 -0.00090 -0.00091 0.00042
Br18 0.00061 -0.00075 0.00062
Br19 0.00072 0.00083 0.00176
Br20 0.00110 0.00100 0.00239
Br21 0.00093 0.00061 -0.00033
Br22 -0.00048 -0.00143 0.00092
Br23 -0.00049 -0.00165 0.00114
Br24 0.00236 0.00071 0.00094
Tl1 0.00104 0.00024 0.00146
Tl2 0.00007 0.00031 0.00154
Tl3 -0.00029 -0.00005 0.00101
Tl4 0.00044 -0.00031 -0.00082
Tl5 -0.00072 -0.00040 -0.00080
Tl6 0.00008 -0.00120 0.00093
Tl7 0.00047 0.00041 -0.00156
Tl8 0.00170 -0.00229 0.00458
Tl9 -0.00014 -0.00021 -0.00099
Tl10 -0.00102 0.00018 -0.00154
Tl11 0.00086 0.00000 -0.00303
Tl12 -0.00027 0.00022 0.00219
Tl13 -0.00469 0.00046 0.00508
Tl14 -0.00025 0.00064 -0.00234
Tl15 -0.00025 -0.00037 -0.00019
Tl16 0.00036 -0.00012 -0.00045

Br1 moved by -0.00001 -0.00493 -0.01417
Cl1 0.00021 0.00149 0.00121
Cl2 -0.00003 0.00030 0.00157
Cl3 -0.00080 -0.00072 -0.00142
Cl4 0.00028 0.00274 -0.00409
Sc1 0.00110 0.00098 -0.00044
Sc2 -0.00020 0.00043 0.00224
Fe1 -0.00933 -0.02783 -0.02970
Fe2 0.00091 0.00118 0.00096
Br1 0.01339 0.03880 0.06794
Br2 0.00024 -0.00128 -0.00099
Br3 -0.00037 -0.00297 -0.00098
Br4 -0.00073 0.00008 -0.00120
Br5 -0.00224 -0.00317 0.00341
Br6 -0.00906 0.00036 -0.00316
Br7 -0.00103 -0.00123 -0.00081
Br8 0.00613 -0.00750 -0.00295
Br9 0.00170 -0.00114 -0.00293
Br10 0.00080 0.00012 -0.01718
Br11 0.00029 -0.00263 -0.00037
Br12 0.00026 0.00172 0.00112
Br13 0.00042 -0.00183 -0.00230
Br14 -0.00124 0.00003 0.00037
Br15 0.00048 0.00104 -0.00041
Br16 -0.00065 0.00072 -0.00005
Br17 -0.00072 -0.00042 -0.00184
Br18 0.00042 -0.00058 0.00003
Br19 0.00084 0.00092 -0.00039
Br20 -0.00024 -0.00163 -0.00023
Br21 0.00077 -0.00030 0.00016
Br22 -0.00028 -0.00093 0.00045
Br23 -0.00038 -0.00150 -0.00069
Br24 -0.00136 0.00250 -0.00075
Tl1 -0.00015 -0.00024 0.00066
Tl2 -0.00052 -0.00174 -0.00057
Tl3 0.00032 -0.00033 -0.00255
Tl4 -0.00098 0.00119 0.00238
Tl5 -0.00094 -0.00124 0.00044
Tl6 -0.00058 0.00182 -0.00094
Tl7 0.00025 0.00126 -0.00016
Tl8 -0.00251 0.00168 -0.00319
Tl9 0.00015 0.00084 0.00074
Tl10 0.00033 -0.00073 0.00068
Tl11 0.00034 -0.00077 -0.00241
Tl12 -0.00018 0.00123 0.00115
Tl13 0.00435 -0.00180 -0.00314
Tl14 -0.00036 0.00077 -0.00036
Tl15 0.00051 0.00128 -0.00044
Tl16 0.00042 -0.00095 0.00114

Br2 moved by 0.01500 -0.00001 0.00001
Cl1 0.00151 -0.00067 -0.00056
Cl2 0.00086 0.00472 0.00339
Cl3 -0.00083 -0.00037 -0.00085
Cl4 0.00036 0.00067 0.00086
Sc1 0.00678 -0.00866 -0.00581
Sc2 -0.00045 0.00040 -0.00076
Fe1 -0.00083 0.00091 0.00143
Fe2 0.00154 0.00072 -0.00046
Br1 -0.00029 -0.00084 -0.00175
Br2 -0.04056 0.01438 0.00861
Br3 0.00164 -0.00162 0.00140
Br4 -0.00054 -0.00001 0.00012
Br5 0.00071 0.00091 -0.00063
Br6 0.00084 0.00069 -0.00013
Br7 0.01200 -0.00275 -0.00755
Br8 0.00161 -0.00293 0.00095
Br9 0.00100 -0.00048 0.00073
Br10 -0.00035 -0.00133 0.00032
Br11 0.00832 0.00002 -0.00530
Br12 0.00053 0.00154 0.00089
Br13 0.00057 -0.00124 -0.00090
Br14 -0.00008 -0.00385 -0.00048
Br15 0.00023 0.00080 0.00031
Br16 -0.00088 0.00099 -0.00035
Br17 -0.00084 -0.00070 -0.00076
Br18 0.00025 -0.00045 0.00138
Br19 0.00087 0.00088 0.00055
Br20 -0.00013 -0.00020 0.00064
Br21 -0.00072 0.00083 0.00077
Br22 -0.00049 -0.00095 0.00101
Br23 -0.00066 -0.00134 -0.00117
Br24 0.00007 0.00108 0.00018
Tl1 0.00054 -0.00053 0.00147
Tl2 0.00110 -0.00257 -0.00063
Tl3 -0.00013 0.00013 -0.00083
Tl4 0.00006 0.00047 0.00047
Tl5 -0.00104 -0.00105 -0.00005
Tl6 0.00224 0.00158 0.00316
Tl7 0.00026 0.00070 -0.00065
Tl8 -0.00140 0.00012 0.00074
Tl9 -0.00003 0.00011 0.00040
Tl10 -0.00059 -0.00010 -0.00046
Tl11 0.00082 -0.00053 -0.00290
Tl12 0.00316 -0.00182 0.00524
Tl13 0.00054 -0.00034 0.00101
Tl14 -0.00022 0.00074 -0.00127
Tl15 0.00204 0.00242 -0.00232
Tl16 0.00061 -0.00048 0.00053

Br2 moved by -0.01500 0.00001 -0.00001
Cl1 -0.00103 0.00292 0.00263
Cl2 0.00029 -0.00313 -0.00148
Cl3 -0.00057 -0.00051 -0.00080
Cl4 -0.00061 0.00231 0.00217
Sc1 -0.00625 0.00855 0.00711
Sc2 0.00018 -0.00076 -0.00089
Fe1 0.00147 -0.00064 0.00095
Fe2 0.00016 0.00099 -0.00067
Br1 -0.00052 -0.00027 -0.00177
Br2 0.04099 -0.01594 -0.01125
Br3 -0.00118 0.00115 0.00057
Br4 -0.00067 0.00005 0.00005
Br5 0.00000 0.00174 -0.00046
Br6 -0.00074 -0.00007 -0.00041
Br7 -0.01296 0.00090 0.00544
Br8 -0.00186 0.00217 -0.00136
Br9 0.00040 0.00019 0.00028
Br10 -0.00076 -0.00065 -0.00008
Br11 -0.00952 -0.00294 0.00338
Br12 0.00006 0.00158 0.00125
Br13 0.00030 -0.00102 -0.00083
Br14 -0.00141 0.00407 -0.00126
Br15 0.00049 0.00068 0.00043
Br16 -0.00049 0.00050 0.00042
Br17 -0.00077 -0.00062 -0.00066
Br18 0.00076 -0.00088 -0.00071
Br19 0.00069 0.00087 0.00082
Br20 0.00098 -0.00044 0.00146
Br21 0.00242 -0.00051 -0.00083
Br22 -0.00026 -0.00141 0.00035
Br23 -0.00021 -0.00181 0.00161
Br24 0.00091 0.00214 0.00003
Tl1 0.00026 0.00042 0.00060
Tl2 -0.00157 0.00122 0.00164
Tl3 0.00020 -0.00048 -0.00072
Tl4 -0.00060 0.00040 0.00109
Tl5 -0.00062 -0.00059 -0.00031
Tl6 -0.00312 -0.00099 -0.00341
Tl7 0.00044 0.00098 -0.00108
Tl8 0.00064 -0.00078 0.00067
Tl9 0.00005 0.00051 -0.00065
Tl10 -0.00011 -0.00045 -0.00041
Tl11 0.00037 -0.00024 -0.00254
Tl12 -0.00327 0.00315 -0.00166
Tl13 -0.00103 -0.00103 0.00095
Tl14 -0.00039 0.00066 -0.00142
Tl15 -0.00174 -0.00140 0.00160
Tl16 0.00017 -0.00059 0.00016

Br2 moved by 0.00001 0.01500 -0.00001
Cl1 -0.00234 0.00875 0.00691
Cl2 0.00664 0.00752 0.00467
Cl3 -0.00073 -0.00027 -0.00005
Cl4 -0.00096 0.00296 0.00272
Sc1 -0.00503 0.02347 0.01703
Sc2 0.00003 -0.00093 -0.00134
Fe1 0.00151 -0.00140 0.00095
Fe2 0.00079 0.00159 -0.00167
Br1 -0.00016 0.00029 -0.00160
Br2 0.01494 -0.05406 -0.02476
Br3 0.00175 -0.00014 0.00047
Br4 -0.00060 -0.00015 0.00038
Br5 -0.00016 0.00134 -0.00101
Br6 0.00016 0.00242 -0.00009
Br7 -0.00634 -0.00274 0.00079
Br8 -0.00354 0.00398 -0.00215
Br9 0.00076 0.00006 0.00016
Br10 -0.00065 0.00002 -0.00029
Br11 -0.00001 -0.00233 -0.00156
Br12 0.00038 0.00151 0.00179
Br13 0.00032 -0.00088 -0.00073
Br14 -0.00593 0.00959 -0.00324
Br15 0.00032 0.00083 0.00072
Br16 -0.00048 0.00042 0.00112
Br17 -0.00085 -0.00054 -0.00102
Br18 0.00061 -0.00069 0.00041
Br19 0.00079 0.00086 0.00086
Br20 0.00021 -0.00055 -0.00123
Br21 0.00161 -0.00286 0.00289
Br22 0.00020 -0.00108 0.00247
Br23 -0.00079 -0.00113 -0.00268
Br24 0.00112 0.00283 -0.00045
Tl1 -0.00074 -0.00085 0.00279
Tl2 -0.00161 0.00045 0.00153
Tl3 0.00033 -0.00107 -0.00057
Tl4 -0.00020 0.00063 0.00114
Tl5 -0.00081 -0.00062 -0.00083
Tl6 0.00074 0.00217 0.00092
Tl7 0.00041 0.00101 -0.00092
Tl8 0.00020 -0.00147 0.00046
Tl9 0.00026 0.00131 -0.00073
Tl10 0.00000 -0.00148 -0.00092
Tl11 -0.00004 -0.00072 -0.00428
Tl12 -0.00222 0.00256 0.00138
Tl13 -0.00100 -0.00341 0.00145
Tl14 -0.00040 0.00043 -0.00092
Tl15 0.00126 0.00320 -0.00090
Tl16 0.00025 -0.00081 -0.00008

Br2 moved by -0.00001 -0.01500 0.00001
Cl1 0.00285 -0.00666 -0.00494
Cl2 -0.00563 -0.00603 -0.00285
Cl3 -0.00067 -0.00061 -0.00161
Cl4 0.00069 0.00004 0.00033
Sc1 0.00625 -0.02484 -0.01721
Sc2 -0.00030 0.00055 -0.00031
Fe1 -0.00084 0.00169 0.00143
Fe2 0.00090 0.00016 0.00055
Br1 -0.00066 -0.00139 -0.00192
Br2 -0.01525 0.05369 0.02367
Br3 -0.00124 -0.00040 0.00151
Br4 -0.00062 0.00019 -0.00020
Br5 0.00088 0.00130 -0.00008
Br6 -0.00004 -0.00179 -0.00045
Br7 0.00515 0.00106 -0.00267
Br8 0.00318 -0.00467 0.00169
Br9 0.00064 -0.00033 0.00084
Br10 -0.00046 -0.00200 0.00053
Br11 -0.00100 -0.00054 -0.00050
Br12 0.00021 0.00162 0.00035
Br13 0.00055 -0.00138 -0.00101
Br14 0.00463 -0.00962 0.00153
Br15 0.00039 0.00066 0.00002
Br16 -0.00088 0.00107 -0.00105
Br17 -0.00076 -0.00078 -0.00040
Br18 0.00041 -0.00065 0.00022
Br19 0.00077 0.00090 0.00051
Br20 0.00063 -0.00009 0.00334
Br21 0.00008 0.00321 -0.00298
Br22 -0.00094 -0.00129 -0.00107
Br23 -0.00008 -0.00202 0.00309
Br24 -0.00014 0.00039 0.00068
Tl1 0.00156 0.00072 -0.00072
Tl2 0.00107 -0.00175 -0.00048
Tl3 -0.00026 0.00072 -0.00100
Tl4 -0.00033 0.00024 0.00043
Tl5 -0.00085 -0.00101 0.00048
Tl6 -0.00126 -0.00152 -0.00095
Tl7 0.00030 0.00066 -0.00078
Tl8 -0.00096 0.00077 0.00095
Tl9 -0.00025 -0.00067 0.00047
Tl10 -0.00070 0.00094 0.00008
Tl11 0.00124 -0.00005 -0.00115
Tl12 0.00180 -0.00109 0.00197
Tl13 0.00053 0.00206 0.00051
Tl14 -0.00021 0.00096 -0.00176
Tl15 -0.00088 -0.00216 0.00014
Tl16 0.00053 -0.00025 0.00076

Br2 moved by 0.00001 0.00493 0.01417
Cl1 -0.00245 0.00868 0.00761
Cl2 0.00564 0.00626 0.00232
Cl3 -0.00062 0.00038 0.00073
Cl4 -0.00105 0.00312 0.00298
Sc1 -0.00744 0.02700 0.02773
Sc2 0.00002 -0.00055 -0.00238
Fe1 0.00119 -0.00067 0.00224
Fe2 0.00069 -0.00007 -0.00319
Br1 -0.00035 -0.00016 -0.00217
Br2 0.01412 -0.04023 -0.06828
Br3 0.00022 -0.00086 0.00081
Br4 -0.00051 -0.00029 0.00096
Br5 -0.00018 0.00138 -0.00187
Br6 -0.00052 0.00060 -0.00042
Br7 -0.00822 -0.00090 0.00136
Br8 -0.00062 -0.00014 -0.00075
Br9 0.00078 -0.00043 0.00066
Br10 -0.00063 -0.00042 -0.00014
Br11 -0.00169 -0.00253 -0.00066
Br12 0.00042 0.00161 0.00204
Br13 0.00036 -0.00092 -0.00029
Br14 -0.00256 0.00303 -0.00455
Br15 0.00014 0.00078 0.00176
Br16 -0.00062 0.00057 0.00124
Br17 -0.00089 -0.00069 -0.00065
Br18 0.00054 -0.00063 0.00140
Br19 0.00077 0.00078 0.00110
Br20 0.00093 -0.00259 0.00872
Br21 0.00189 0.00005 0.01340
Br22 0.00027 -0.00063 0.00318
Br23 -0.00050 -0.00186 0.00024
Br24 0.00126 0.00280 -0.00052
Tl1 0.00001 0.00071 0.00228
Tl2 -0.00118 -0.00016 0.00126
Tl3 0.00000 -0.00066 -0.00030
Tl4 -0.00046 0.00091 0.00053
Tl5 -0.00095 -0.00092 -0.00127
Tl6 0.00409 0.00200 0.00433
Tl7 0.00053 0.00130 -0.00165
Tl8 0.00012 -0.00145 0.00095
Tl9 0.00090 0.00090 -0.00152
Tl10 -0.00004 -0.00109 -0.00155
Tl11 -0.00027 -0.00153 -0.00469
Tl12 0.00002 0.00101 0.00386
Tl13 -0.00069 -0.00248 0.00204
Tl14 -0.00057 0.00128 -0.00201
Tl15 -0.00222 -0.00128 0.00362
Tl16 0.00031 -0.00100 -0.00049

Br2 moved by -0.00001 -0.00493 -0.01417
Cl1 0.00298 -0.00659 -0.00570
Cl2 -0.00460 -0.00473 -0.00041
Cl3 -0.00078 -0.00126 -0.00239
Cl4 0.00078 -0.00011 0.00007
Sc1 0.00889 -0.02936 -0.02801
Sc2 -0.00028 0.00017 0.00072
Fe1 -0.00055 0.00097 0.00016
Fe2 0.00099 0.00179 0.00205
Br1 -0.00047 -0.00095 -0.00136
Br2 -0.01454 0.04096 0.06728
Br3 0.00025 0.00033 0.00118
Br4 -0.00071 0.00033 -0.00078
Br5 0.00089 0.00127 0.00076
Br6 0.00063 -0.00001 -0.00012
Br7 0.00714 -0.00081 -0.00326
Br8 0.00040 -0.00070 0.00037
Br9 0.00061 0.00016 0.00033
Br10 -0.00048 -0.00157 0.00039
Br11 0.00066 -0.00036 -0.00141
Br12 0.00017 0.00152 0.00012
Br13 0.00051 -0.00133 -0.00144
Br14 0.00109 -0.00278 0.00285
Br15 0.00058 0.00070 -0.00101
Br16 -0.00074 0.00092 -0.00116
Br17 -0.00073 -0.00063 -0.00077
Br18 0.00049 -0.00070 -0.00075
Br19 0.00079 0.00097 0.00027
Br20 -0.00007 0.00183 -0.00637
Br21 -0.00022 0.00025 -0.01396
Br22 -0.00099 -0.00170 -0.00174
Br23 -0.00037 -0.00130 0.00024
Br24 -0.00027 0.00043 0.00074
Tl1 0.00081 -0.00083 -0.00020
Tl2 0.00064 -0.00113 -0.00023
Tl3 0.00007 0.00030 -0.00125
Tl4 -0.00007 -0.00004 0.00102
Tl5 -0.00072 -0.00071 0.00091
Tl6 -0.00475 -0.00137 -0.00437
Tl7 0.00019 0.00038 -0.00006
Tl8 -0.00088 0.00077 0.00045
Tl9 -0.00091 -0.00029 0.00126
Tl10 -0.00067 0.00056 0.00069
Tl11 0.00149 0.00077 -0.00074
Tl12 -0.00042 0.00041 -0.00049
Tl13 0.00021 0.00113 -0.00008
Tl14 -0.00005 0.00013 -0.00069
Tl15 0.00255 0.00228 -0.00429
Tl16 0.00047 -0.00007 0.00117

Br3 moved by 0.01500 -0.00001 0.00001
Cl1 0.00039 0.00137 0.00105
Cl2 0.00138 0.00056 0.00087
Cl3 -0.00044 0.00005 -0.00044
Cl4 -0.00024 0.00142 0.00161
Sc1 -0.00086 -0.00097 0.00054
Sc2 0.00048 0.00010 -0.00119
Fe1 0.00797 0.00905 0.00841
Fe2 0.00065 0.00044 -0.00050
Br1 -0.00029 -0.00003 -0.00131
Br2 0.00156 0.00062 -0.00193
Br3 -0.04236 -0.01451 -0.00827
Br4 -0.00072 -0.00021 0.00004
Br5 -0.00151 0.00076 -0.00134
Br6 0.00137 -0.00442 -0.00318
Br7 0.00085 0.00145 -0.00205
Br8 0.01412 0.00152 0.00735
Br9 0.00058 -0.00020 0.00063
Br10 0.00057 0.00439 -0.00038
Br11 -0.00071 -0.00160 0.00019
Br12 0.00003 0.00189 0.00102
Br13 -0.00013 -0.00132 -0.00029
Br14 -0.00050 0.00037 -0.00108
Br15 0.00060 0.00111 0.00009
Br16 -0.00067 0.00077 0.00011
Br17 -0.00108 -0.00089 -0.00159
Br18 0.00053 -0.00064 0.00036
Br19 0.00065 0.00067 0.00096
Br20 0.00050 -0.00028 0.00108
Br21 0.00118 0.00064 0.00006
Br22 -0.00032 -0.00114 0.00063
Br23 0.00775 -0.00285 0.00428
Br24 0.00067 0.00160 0.00027
Tl1 0.00020 -0.00018 0.00110
Tl2 -0.00024 -0.00053 0.00008
Tl3 0.00023 -0.00008 -0.00054
Tl4 0.00345 0.00321 -0.00297
Tl5 -0.00073 -0.00092 -0.00032
Tl6 0.00159 -0.00190 0.00176
Tl7 0.00046 0.00083 -0.00096
Tl8 0.00038 -0.00062 0.00063
Tl9 0.00049 0.00162 0.00035
Tl10 -0.00034 0.00018 -0.00083
Tl11 0.00045 -0.00072 -0.00267
Tl12 0.00009 0.00071 0.00199
Tl13 -0.00122 -0.00107 0.00093
Tl14 -0.00042 0.00082 -0.00150
Tl15 0.00334 -0.00071 -0.00323
Tl16 0.00028 -0.00037 0.00022

Br3 moved by -0.01500 0.00001 -0.00001
Cl1 0.00011 0.00080 0.00096
Cl2 -0.00028 0.00105 0.00105
Cl3 -0.00096 -0.00094 -0.00122
Cl4 -0.00001 0.00154 0.00142
Sc1 0.00147 0.00103 0.00090
Sc2 -0.00075 -0.00046 -0.00046
Fe1 -0.00738 -0.00860 -0.00585
Fe2 0.00104 0.00127 -0.00062
Br1 -0.00053 -0.00110 -0.00222
Br2 -0.00127 -0.00237 -0.00086
Br3 0.04284 0.01377 0.00998
Br4 -0.00050 0.00024 0.00015
Br5 0.00224 0.00189 0.00012
Br6 -0.00122 0.00507 0.00266
Br7 -0.00200 -0.00322 0.00014
Br8 -0.01414 -0.00221 -0.00752
Br9 0.00082 -0.00007 0.00037
Br10 -0.00172 -0.00638 0.00063
Br11 -0.00032 -0.00128 -0.00222
Br12 0.00057 0.00123 0.00113
Br13 0.00100 -0.00095 -0.00139
Br14 -0.00095 -0.00017 -0.00064
Br15 0.00012 0.00038 0.00065
Br16 -0.00071 0.00073 -0.00004
Br17 -0.00054 -0.00043 0.00015
Br18 0.00049 -0.00069 0.00029
Br19 0.00092 0.00108 0.00040
Br20 0.00035 -0.00038 0.00107
Br21 0.00050 -0.00033 -0.00024
Br22 -0.00044 -0.00123 0.00074
Br23 -0.00875 -0.00027 -0.00394
Br24 0.00031 0.00163 -0.00005
Tl1 0.00062 0.00008 0.00096
Tl2 -0.00019 -0.00088 0.00088
Tl3 -0.00017 -0.00026 -0.00101
Tl4 -0.00364 -0.00223 0.00428
Tl5 -0.00094 -0.00072 -0.00003
Tl6 -0.00205 0.00241 -0.00169
Tl7 0.00026 0.00085 -0.00076
Tl8 -0.00115 -0.00005 0.00077
Tl9 -0.00049 -0.00103 -0.00063
Tl10 -0.00037 -0.00073 -0.00003
Tl11 0.00076 -0.00004 -0.00276
Tl12 -0.00055 0.00073 0.00134
Tl13 0.00075 -0.00030 0.00103
Tl14 -0.00020 0.00058 -0.00118
Tl15 -0.00348 0.00165 0.00282
Tl16 0.00051 -0.00069 0.00047

Br3 moved by 0.00001 0.01500 -0.00001
Cl1 0.00004 0.00200 0.00119
Cl2 0.00031 0.00289 0.00099
Cl3 -0.00021 0.00046 -0.00006
Cl4 -0.00010 0.00168 0.00233
Sc1 -0.00055 -0.00188 0.00069
Sc2 -0.00010 0.00043 -0.00244
Fe1 0.00753 0.02497 0.02090
Fe2 0.00074 0.00043 -0.00104
Br1 0.00013 0.00212 0.00017
Br2 -0.00121 -0.00071 -0.00207
Br3 -0.01433 -0.05207 -0.02259
Br4 -0.00130 0.00041 0.00230
Br5 -0.00044 -0.00192 0.00222
Br6 -0.00685 0.00797 0.00443
Br7 0.00210 0.00312 -0.00280
Br8 0.00583 -0.00231 0.00164
Br9 0.00071 -0.00008 0.00101
Br10 0.00614 0.01172 -0.00237
Br11 -0.00021 -0.00103 -0.00358
Br12 -0.00027 0.00262 0.00053
Br13 0.00059 -0.00123 -0.00324
Br14 -0.00063 0.00111 -0.00132
Br15 0.00025 0.00085 0.00017
Br16 -0.00072 0.00072 0.00012
Br17 -0.00094 -0.00073 -0.00052
Br18 0.00060 -0.00061 0.00009
Br19 0.00064 0.00061 0.00162
Br20 0.00050 -0.00013 0.00124
Br21 0.00130 0.00027 -0.00033
Br22 -0.00040 -0.00133 0.00093
Br23 -0.00032 -0.00247 0.00000
Br24 0.00048 0.00148 0.00084
Tl1 0.00027 -0.00108 0.00075
Tl2 -0.00049 0.00014 0.00002
Tl3 0.00051 -0.00035 -0.00215
Tl4 0.00184 0.00202 0.00026
Tl5 -0.00076 -0.00113 -0.00051
Tl6 -0.00088 0.00310 -0.00005
Tl7 0.00047 0.00064 -0.00060
Tl8 0.00023 -0.00288 0.00109
Tl9 0.00050 0.00054 0.00019
Tl10 0.00045 -0.00071 0.00094
Tl11 0.00025 -0.00132 -0.00247
Tl12 -0.00020 0.00089 0.00202
Tl13 -0.00067 -0.00149 0.00068
Tl14 -0.00037 0.00089 -0.00157
Tl15 -0.00089 0.00181 0.00061
Tl16 0.00045 -0.00043 -0.00027

Br3 moved by -0.00001 -0.01500 0.00001
Cl1 0.00045 0.00017 0.00082
Cl2 0.00081 -0.00129 0.00093
Cl3 -0.00120 -0.00137 -0.00162
Cl4 -0.00015 0.00129 0.00069
Sc1 0.00119 0.00192 0.00075
Sc2 -0.00017 -0.00084 0.00079
Fe1 -0.00625 -0.02340 -0.01689
Fe2 0.00095 0.00130 -0.00009
Br1 -0.00095 -0.00321 -0.00369
Br2 0.00155 -0.00097 -0.00073
Br3 0.01409 0.05023 0.02283
Br4 0.00011 -0.00038 -0.00218
Br5 0.00116 0.00455 -0.00340
Br6 0.00683 -0.00720 -0.00484
Br7 -0.00334 -0.00498 0.00095
Br8 -0.00612 0.00145 -0.00207
Br9 0.00069 -0.00020 0.00000
Br10 -0.00705 -0.01337 0.00258
Br11 -0.00082 -0.00185 0.00159
Br12 0.00087 0.00050 0.00161
Br13 0.00027 -0.00104 0.00154
Br14 -0.00082 -0.00090 -0.00040
Br15 0.00046 0.00063 0.00057
Br16 -0.00065 0.00077 -0.00006
Br17 -0.00067 -0.00059 -0.00088
Br18 0.00042 -0.00072 0.00056
Br19 0.00093 0.00116 -0.00026
Br20 0.00034 -0.00053 0.00091
Br21 0.00038 0.00006 0.00016
Br22 -0.00035 -0.00104 0.00044
Br23 -0.00053 -0.00068 0.00047
Br24 0.00050 0.00174 -0.00062
Tl1 0.00055 0.00098 0.00130
Tl2 0.00004 -0.00156 0.00094
Tl3 -0.00044 0.00000 0.00059
Tl4 -0.00234 -0.00118 0.00130
Tl5 -0.00091 -0.00051 0.00016
Tl6 0.00047 -0.00261 0.00013
Tl7 0.00025 0.00105 -0.00113
Tl8 -0.00099 0.00221 0.00031
Tl9 -0.00054 0.00002 -0.00050
Tl10 -0.00116 0.00020 -0.00180
Tl11 0.00095 0.00055 -0.00296
Tl12 -0.00026 0.00055 0.00131
Tl13 0.00020 0.00015 0.00127
Tl14 -0.00025 0.00052 -0.00114
Tl15 0.00115 -0.00093 -0.00124
Tl16 0.00034 -0.00065 0.00096

Br3 moved by 0.00001 0.00493 0.01417
Cl1 0.00021 0.00156 0.00065
Cl2 0.00103 0.00134 0.00076
Cl3 -0.00015 0.00059 0.00017
Cl4 -0.00018 0.00227 0.00301
Sc1 -0.00062 -0.00113 0.00184
Sc2 -0.00009 -0.00101 -0.00391
Fe1 0.01066 0.03079 0.03346
Fe2 0.00078 0.00068 -0.00187
Br1 0.00019 0.00210 0.00023
Br2 0.00009 -0.00129 -0.00164
Br3 -0.01353 -0.03984 -0.07092
Br4 -0.00137 0.00074 0.00300
Br5 -0.00107 0.00039 0.01756
Br6 -0.00588 0.00699 0.00219
Br7 0.00006 -0.00027 -0.00170
Br8 0.00914 -0.00031 0.00273
Br9 0.00085 -0.00013 0.00195
Br10 0.00201 0.00351 -0.00364
Br11 -0.00047 -0.00156 -0.00117
Br12 -0.00044 0.00265 0.00044
Br13 0.00004 -0.00336 0.00652
Br14 -0.00059 0.00071 -0.00116
Br15 0.00020 0.00043 0.00063
Br16 -0.00070 0.00067 0.00029
Br17 -0.00088 -0.00070 0.00038
Br18 0.00061 -0.00067 0.00034
Br19 0.00072 0.00068 0.00178
Br20 0.00047 -0.00011 0.00160
Br21 0.00141 0.00032 -0.00119
Br22 -0.00048 -0.00143 0.00140
Br23 0.00097 -0.00233 0.00098
Br24 0.00043 0.00156 0.00104
Tl1 0.00028 -0.00069 0.00018
Tl2 -0.00102 -0.00021 -0.00064
Tl3 0.00082 -0.00101 -0.00245
Tl4 -0.00056 0.00053 0.00273
Tl5 -0.00079 -0.00127 -0.00084
Tl6 0.00206 -0.00167 0.00367
Tl7 0.00064 0.00139 -0.00155
Tl8 0.00001 -0.00208 0.00160
Tl9 -0.00002 -0.00016 -0.00024
Tl10 -0.00007 0.00055 0.00064
Tl11 0.00051 -0.00094 -0.00229
Tl12 0.00002 0.00113 0.00149
Tl13 -0.00065 -0.00152 0.00107
Tl14 -0.00045 0.00114 -0.00217
Tl15 -0.00473 0.00164 0.00369
Tl16 0.00053 -0.00068 -0.00062

Br3 moved by -0.00001 -0.00493 -0.01417
Cl1 0.00028 0.00063 0.00137
Cl2 0.00007 0.00029 0.00116
Cl3 -0.00126 -0.00150 -0.00185
Cl4 -0.00007 0.00069 0.00001
Sc1 0.00122 0.00114 -0.00042
Sc2 -0.00018 0.00064 0.00227
Fe1 -0.00903 -0.02797 -0.02903
Fe2 0.00092 0.00105 0.00075
Br1 -0.00100 -0.00318 -0.00372
Br2 0.00021 -0.00039 -0.00117
Br3 0.01309 0.03672 0.07065
Br4 0.00019 -0.00074 -0.00291
Br5 0.00175 0.00224 -0.01811
Br6 0.00589 -0.00625 -0.00270
Br7 -0.00119 -0.00142 -0.00023
Br8 -0.00927 -0.00051 -0.00312
Br9 0.00055 -0.00015 -0.00096
Br10 -0.00313 -0.00552 0.00384
Br11 -0.00055 -0.00131 -0.00089
Br12 0.00104 0.00047 0.00171
Br13 0.00084 0.00120 -0.00845
Br14 -0.00086 -0.00049 -0.00057
Br15 0.00051 0.00106 0.00011
Br16 -0.00067 0.00083 -0.00023
Br17 -0.00073 -0.00062 -0.00180
Br18 0.00041 -0.00066 0.00031
Br19 0.00085 0.00107 -0.00042
Br20 0.00038 -0.00055 0.00053
Br21 0.00027 0.00000 0.00104
Br22 -0.00028 -0.00093 -0.00004
Br23 -0.00186 -0.00080 -0.00051
Br24 0.00055 0.00166 -0.00082
Tl1 0.00054 0.00058 0.00189
Tl2 0.00056 -0.00119 0.00160
Tl3 -0.00074 0.00065 0.00089
Tl4 0.00008 0.00036 -0.00119
Tl5 -0.00088 -0.00036 0.00049
Tl6 -0.00251 0.00223 -0.00367
Tl7 0.00007 0.00028 -0.00016
Tl8 -0.00077 0.00138 -0.00019
Tl9 -0.00002 0.00071 -0.00006
Tl10 -0.00063 -0.00108 -0.00150
Tl11 0.00069 0.00017 -0.00315
Tl12 -0.00047 0.00032 0.00185
Tl13 0.00017 0.00017 0.00089
Tl14 -0.00016 0.00027 -0.00052
Tl15 0.00485 -0.00075 -0.00431
Tl16 0.00025 -0.00039 0.00131

Br4 moved by 0.01500 -0.00001 0.00001
Cl1 0.00053 0.00112 0.00102
Cl2 0.00064 0.00098 0.00095
Cl3 -0.00022 0.00000 -0.00044
Cl4 -0.00193 0.00236 0.00249
Sc1 -0.00015 0.00002 0.00053
Sc2 0.00951 -0.00654 0.00796
Fe1 0.00089 0.00058 0.00082
Fe2 -0.00015 0.00088 -0.00075
Br1 -0.00055 -0.00053 -0.00163
Br2 0.00022 -0.00084 -0.00130
Br3 0.00013 -0.00097 0.00041
Br4 -0.02729 0.00566 -0.01188
Br5 0.00020 0.00133 -0.00041
Br6 -0.00001 0.00030 -0.00022
Br7 -0.00047 -0.00063 -0.00161
Br8 -0.00031 -0.00046 0.00031
Br9 0.00193 -0.00175 0.00242
Br10 -0.00159 -0.00016 0.00102
Br11 -0.00062 -0.00152 -0.00083
Br12 0.00039 0.00322 -0.00001
Br13 0.00104 -0.00644 -0.00091
Br14 -0.00052 0.00014 -0.00074
Br15 0.00086 0.00074 -0.00014
Br16 -0.00034 0.00008 -0.00033
Br17 -0.00063 0.00306 -0.00444
Br18 0.00137 0.00003 0.00028
Br19 0.00900 0.00017 0.00525
Br20 0.00061 -0.00028 0.00115
Br21 0.00376 -0.00031 0.00068
Br22 0.00062 -0.00205 0.00043
Br23 0.00061 -0.00245 -0.00010
Br24 0.00069 0.00216 -0.00166
Tl1 0.00081 -0.00031 0.00129
Tl2 0.00006 -0.00057 0.00046
Tl3 -0.00027 -0.00044 -0.00156
Tl4 0.00076 0.00137 0.00069
Tl5 0.00014 -0.00078 0.00146
Tl6 -0.00010 0.00041 -0.00024
Tl7 0.00121 0.00094 -0.00099
Tl8 -0.00018 -0.00063 0.00074
Tl9 0.00241 0.00046 0.00042
Tl10 -0.00057 -0.00015 0.00004
Tl11 0.00026 0.00046 -0.00307
Tl12 -0.00047 0.00091 0.00160
Tl13 -0.00031 -0.00088 0.00107
Tl14 -0.00146 0.00113 -0.00124
Tl15 -0.00010 0.00062 -0.00019
Tl16 -0.00044 -0.00042 0.00122

Br4 moved by -0.01500 0.00001 -0.00001
Cl1 -0.00003 0.00105 0.00099
Cl2 0.00047 0.00062 0.00098
Cl3 -0.00118 -0.00088 -0.00122
Cl4 0.00168 0.00063 0.00063
Sc1 0.00076 0.00003 0.00088
Sc2 -0.00975 0.00638 -0.00988
Fe1 -0.00024 -0.00029 0.00157
Fe2 0.00185 0.00085 -0.00038
Br1 -0.00028 -0.00057 -0.00189
Br2 0.00009 -0.00086 -0.00150
Br3 0.00035 0.00044 0.00157
Br4 0.02633 -0.00576 0.01229
Br5 0.00052 0.00133 -0.00068
Br6 0.00013 0.00032 -0.00032
Br7 -0.00068 -0.00111 -0.00030
Br8 0.00005 -0.00034 -0.00069
Br9 -0.00052 0.00143 -0.00137
Br10 0.00047 -0.00182 -0.00077
Br11 -0.00041 -0.00136 -0.00120
Br12 0.00020 -0.00009 0.00215
Br13 -0.00015 0.00417 -0.00084
Br14 -0.00093 0.00007 -0.00098
Br15 -0.00015 0.00074 0.00088
Br16 -0.00104 0.00141 0.00040
Br17 -0.00102 -0.00436 0.00300
Br18 -0.00035 -0.00137 0.00037
Br19 -0.00759 0.00163 -0.00402
Br20 0.00024 -0.00038 0.00099
Br21 -0.00205 0.00061 -0.00079
Br22 -0.00137 -0.00034 0.00094
Br23 -0.00149 -0.00069 0.00054
Br24 0.00029 0.00107 0.00184
Tl1 0.00002 0.00021 0.00077
Tl2 -0.00050 -0.00084 0.00049
Tl3 0.00033 0.00009 0.00000
Tl4 -0.00125 -0.00046 0.00091
Tl5 -0.00185 -0.00094 -0.00187
Tl6 -0.00040 0.00020 0.00022
Tl7 -0.00049 0.00075 -0.00073
Tl8 -0.00058 -0.00004 0.00067
Tl9 -0.00268 0.00013 -0.00055
Tl10 -0.00014 -0.00039 -0.00089
Tl11 0.00095 -0.00122 -0.00235
Tl12 0.00001 0.00054 0.00173
Tl13 -0.00017 -0.00048 0.00089
Tl14 0.00084 0.00026 -0.00145
Tl15 0.00035 0.00028 -0.00044
Tl16 0.00134 -0.00066 -0.00059

Br4 moved by 0.00001 0.01500 -0.00001
Cl1 -0.00002 0.00129 0.00066
Cl2 0.00066 0.00098 0.00033
Cl3 -0.00020 -0.00017 -0.00063
Cl4 0.00063 -0.00203 0.00224
Sc1 0.00041 -0.00057 0.00199
Sc2 -0.00682 0.01882 -0.01716
Fe1 0.00061 0.00028 0.00091
Fe2 0.00123 -0.00060 -0.00071
Br1 -0.00050 -0.00051 -0.00184
Br2 0.00013 -0.00102 -0.00167
Br3 0.00001 0.00013 0.00163
Br4 0.00523 -0.04634 0.02205
Br5 0.00041 0.00111 -0.00045
Br6 -0.00008 0.00035 -0.00026
Br7 -0.00074 -0.00084 -0.00129
Br8 -0.00023 -0.00053 0.00058
Br9 -0.00093 0.00317 -0.00317
Br10 -0.00136 0.00016 0.00088
Br11 -0.00052 -0.00101 -0.00145
Br12 0.00291 0.00670 -0.00163
Br13 -0.00362 0.00891 -0.00123
Br14 -0.00068 0.00039 -0.00134
Br15 0.00042 0.00173 0.00031
Br16 -0.00195 0.00255 0.00108
Br17 0.00342 0.00423 -0.00539
Br18 0.00095 0.00168 0.00013
Br19 -0.00165 -0.00105 0.00063
Br20 0.00069 0.00063 0.00134
Br21 0.00049 0.00044 -0.00132
Br22 0.00026 -0.00082 0.00115
Br23 0.00098 -0.00242 0.00038
Br24 0.00046 0.00126 0.00072
Tl1 0.00000 -0.00033 0.00207
Tl2 -0.00043 -0.00051 0.00001
Tl3 0.00032 0.00039 -0.00053
Tl4 0.00110 0.00703 0.00187
Tl5 -0.00223 -0.00096 0.00019
Tl6 -0.00034 0.00062 0.00060
Tl7 -0.00013 -0.00133 -0.00029
Tl8 -0.00022 -0.00103 0.00159
Tl9 -0.00136 0.00163 -0.00008
Tl10 -0.00018 -0.00198 -0.00081
Tl11 0.00180 -0.00191 -0.00206
Tl12 0.00002 0.00027 0.00167
Tl13 -0.00041 -0.00093 0.00099
Tl14 0.00016 0.00005 -0.00125
Tl15 0.00020 0.00099 -0.00047
Tl16 0.00108 0.00106 -0.00098

Br4 moved by -0.00001 -0.01500 0.00001
Cl1 0.00052 0.00089 0.00136
Cl2 0.00046 0.00063 0.00159
Cl3 -0.00120 -0.00069 -0.00102
Cl4 -0.00087 0.00501 0.00087
Sc1 0.00020 0.00058 -0.00055
Sc2 0.00613 -0.01867 0.01445
Fe1 0.00004 0.00002 0.00148
Fe2 0.00046 0.00231 -0.00043
Br1 -0.00032 -0.00060 -0.00168
Br2 0.00018 -0.00068 -0.00113
Br3 0.00046 -0.00065 0.00034
Br4 -0.00608 0.04554 -0.02097
Br5 0.00031 0.00154 -0.00064
Br6 0.00019 0.00026 -0.00028
Br7 -0.00042 -0.00089 -0.00064
Br8 -0.00003 -0.00028 -0.00096
Br9 0.00233 -0.00343 0.00419
Br10 0.00024 -0.00215 -0.00062
Br11 -0.00051 -0.00187 -0.00059
Br12 -0.00240 -0.00371 0.00386
Br13 0.00436 -0.01093 -0.00054
Br14 -0.00076 -0.00018 -0.00039
Br15 0.00030 -0.00026 0.00043
Br16 0.00061 -0.00110 -0.00104
Br17 -0.00498 -0.00549 0.00388
Br18 0.00005 -0.00303 0.00051
Br19 0.00327 0.00278 0.00077
Br20 0.00016 -0.00129 0.00080
Br21 0.00121 -0.00011 0.00112
Br22 -0.00104 -0.00154 0.00021
Br23 -0.00185 -0.00075 0.00006
Br24 0.00053 0.00196 -0.00049
Tl1 0.00082 0.00024 -0.00001
Tl2 -0.00002 -0.00091 0.00095
Tl3 -0.00025 -0.00075 -0.00104
Tl4 -0.00146 -0.00583 -0.00013
Tl5 0.00052 -0.00076 -0.00062
Tl6 -0.00016 -0.00001 -0.00062
Tl7 0.00084 0.00301 -0.00142
Tl8 -0.00054 0.00035 -0.00019
Tl9 0.00135 -0.00103 -0.00016
Tl10 -0.00052 0.00145 -0.00006
Tl11 -0.00060 0.00113 -0.00337
Tl12 -0.00047 0.00117 0.00167
Tl13 -0.00007 -0.00043 0.00096
Tl14 -0.00077 0.00137 -0.00144
Tl15 0.00006 -0.00007 -0.00016
Tl16 -0.00028 -0.00216 0.00166

Br4 moved by 0.00001 0.00493 0.01417
Cl1 0.00035 0.00083 0.00119
Cl2 0.00045 0.00054 0.00142
Cl3 -0.00042 -0.00062 -0.00185
Cl4 0.00093 0.00297 0.01465
Sc1 0.00010 0.00121 -0.00119
Sc2 0.00538 -0.00787 0.02068
Fe1 0.00014 -0.00078 -0.00105
Fe2 0.00065 0.00033 0.00076
Br1 -0.00032 -0.00007 -0.00065
Br2 0.00018 -0.00063 -0.00072
Br3 0.00010 0.00202 0.00346
Br4 -0.00997 0.00486 -0.04682
Br5 0.00018 0.00130 0.00043
Br6 -0.00024 0.00062 0.00018
Br7 -0.00043 -0.00098 -0.00049
Br8 -0.00021 -0.00038 0.00072
Br9 0.00225 -0.00298 0.00428
Br10 -0.00160 0.00007 0.00141
Br11 -0.00057 -0.00168 -0.00036
Br12 -0.00033 0.00035 0.00041
Br13 -0.00048 -0.00021 -0.00388
Br14 -0.00058 -0.00024 -0.00005
Br15 0.00087 0.00103 -0.00078
Br16 -0.00147 0.00178 0.00021
Br17 -0.00341 -0.00376 0.00009
Br18 0.00124 0.00045 0.00006
Br19 0.00486 0.00051 0.00137
Br20 0.00033 -0.00036 0.00108
Br21 0.00143 -0.00087 0.00220
Br22 -0.00007 -0.00053 0.00079
Br23 0.00098 -0.00159 -0.00058
Br24 0.00066 0.00136 0.00131
Tl1 0.00077 0.00033 0.00016
Tl2 0.00004 -0.00151 -0.00072
Tl3 -0.00067 -0.00043 -0.00213
Tl4 0.00028 0.00291 0.00201
Tl5 -0.00035 -0.00070 0.00344
Tl6 -0.00025 0.00055 -0.00146
Tl7 0.00045 0.00108 -0.00047
Tl8 -0.00026 -0.00035 0.00016
Tl9 0.00042 0.00036 0.00078
Tl10 -0.00017 -0.00033 0.00011
Tl11 -0.00008 0.00087 -0.00220
Tl12 -0.00039 0.00082 0.00100
Tl13 -0.00034 -0.00069 0.00013
Tl14 -0.00040 0.00111 -0.00019
Tl15 0.00020 0.00031 -0.00099
Tl16 -0.00021 -0.00098 0.00207

Br4 moved by -0.00001 -0.00493 -0.01417
Cl1 0.00015 0.00134 0.00082
Cl2 0.00067 0.00107 0.00050
Cl3 -0.00098 -0.00026 0.00019
Cl4 -0.00122 0.00000 -0.01204
Sc1 0.00052 -0.00117 0.00261
Sc2 -0.00601 0.00829 -0.02292
Fe1 0.00050 0.00105 0.00342
Fe2 0.00105 0.00138 -0.00189
Br1 -0.00050 -0.00103 -0.00287
Br2 0.00013 -0.00107 -0.00208
Br3 0.00035 -0.00247 -0.00140
Br4 0.00910 -0.00560 0.04798
Br5 0.00053 0.00135 -0.00151
Br6 0.00035 0.00001 -0.00072
Br7 -0.00073 -0.00076 -0.00144
Br8 -0.00005 -0.00043 -0.00110
Br9 -0.00085 0.00269 -0.00328
Br10 0.00048 -0.00204 -0.00116
Br11 -0.00046 -0.00119 -0.00166
Br12 0.00093 0.00280 0.00170
Br13 0.00136 -0.00209 0.00214
Br14 -0.00086 0.00045 -0.00167
Br15 -0.00015 0.00046 0.00151
Br16 0.00010 -0.00030 -0.00015
Br17 0.00178 0.00241 -0.00146
Br18 -0.00022 -0.00179 0.00059
Br19 -0.00329 0.00124 0.00002
Br20 0.00052 -0.00029 0.00107
Br21 0.00030 0.00117 -0.00235
Br22 -0.00070 -0.00183 0.00059
Br23 -0.00183 -0.00157 0.00102
Br24 0.00032 0.00186 -0.00108
Tl1 0.00005 -0.00043 0.00189
Tl2 -0.00050 0.00011 0.00167
Tl3 0.00076 0.00008 0.00056
Tl4 -0.00074 -0.00188 -0.00040
Tl5 -0.00143 -0.00107 -0.00388
Tl6 -0.00026 0.00007 0.00142
Tl7 0.00026 0.00060 -0.00125
Tl8 -0.00049 -0.00034 0.00126
Tl9 -0.00043 0.00026 -0.00101
Tl10 -0.00053 -0.00022 -0.00096
Tl11 0.00129 -0.00164 -0.00322
Tl12 -0.00007 0.00062 0.00233
Tl13 -0.00014 -0.00067 0.00182
Tl14 -0.00022 0.00030 -0.00249
Tl15 0.00006 0.00060 0.00035
Tl16 0.00110 -0.00010 -0.00145

Br5 moved by 0.01500 -0.00001 0.00001
Cl1 0.00050 0.00102 0.00098
Cl2 0.00125 0.00047 0.00104
Cl3 -0.00063 -0.00048 -0.00091
Cl4 -0.00037 0.00196 0.00179
Sc1 -0.00081 0.00000 0.00078
Sc2 0.00051 -0.00067 -0.00025
Fe1 0.00984 0.00566 -0.00553
Fe2 0.00049 0.00104 -0.00056
Br1 0.00085 0.00620 -0.00137
Br2 0.00051 -0.00137 -0.00179
Br3 -0.00164 -0.00104 -0.00016
Br4 -0.00077 0.00007 -0.00012
Br5 -0.02847 -0.00328 0.00785
Br6 0.00078 -0.00450 0.00377
Br7 -0.00017 -0.00013 -0.00051
Br8 0.01028 0.00103 -0.00602
Br9 -0.00042 -0.00106 -0.00036
Br10 -0.00026 -0.00023 -0.00078
Br11 -0.00068 -0.00257 -0.00002
Br12 0.00013 0.00169 0.00089
Br13 0.00030 -0.00116 -0.00105
Br14 -0.00021 0.00018 -0.00039
Br15 0.00050 0.00068 0.00030
Br16 -0.00060 0.00042 0.00082
Br17 -0.00094 -0.00066 -0.00076
Br18 0.00062 -0.00088 0.00033
Br19 0.00067 0.00098 0.00003
Br20 0.00069 -0.00040 0.00098
Br21 0.00164 0.00070 0.00000
Br22 0.00151 -0.00099 0.00084
Br23 -0.00032 -0.00209 0.00195
Br24 0.00187 0.00279 0.00038
Tl1 0.00033 -0.00034 0.00055
Tl2 0.00396 -0.00090 0.00155
Tl3 0.00098 -0.00149 -0.00096
Tl4 -0.00050 0.00065 0.00150
Tl5 -0.00071 -0.00093 0.00005
Tl6 0.00074 -0.00009 -0.00152
Tl7 0.00057 0.00112 -0.00077
Tl8 0.00043 -0.00043 0.00074
Tl9 0.00023 0.00017 -0.00009
Tl10 0.00000 -0.00004 -0.00064
Tl11 0.00037 -0.00052 -0.00267
Tl12 -0.00087 -0.00002 0.00207
Tl13 -0.00130 -0.00117 0.00082
Tl14 -0.00041 0.00093 -0.00141
Tl15 -0.00057 0.00055 -0.00151
Tl16 0.00016 -0.00084 0.00015

Br5 moved by -0.01500 0.00001 -0.00001
Cl1 0.00000 0.00115 0.00103
Cl2 -0.00014 0.00113 0.00088
Cl3 -0.00076 -0.00040 -0.00074
Cl4 0.00013 0.00101 0.00122
Sc1 0.00143 0.00005 0.00065
Sc2 -0.00078 0.00031 -0.00139
Fe1 -0.00919 -0.00515 0.00763
Fe2 0.00120 0.00069 -0.00060
Br1 -0.00170 -0.00730 -0.00217
Br2 -0.00020 -0.00033 -0.00102
Br3 0.00211 0.00055 0.00226
Br4 -0.00044 -0.00003 0.00029
Br5 0.02871 0.00567 -0.00869
Br6 -0.00062 0.00514 -0.00433
Br7 -0.00098 -0.00161 -0.00141
Br8 -0.01031 -0.00177 0.00547
Br9 0.00183 0.00079 0.00136
Br10 -0.00085 -0.00177 0.00104
Br11 -0.00035 -0.00028 -0.00202
Br12 0.00046 0.00144 0.00127
Br13 0.00057 -0.00110 -0.00068
Br14 -0.00124 0.00003 -0.00134
Br15 0.00021 0.00080 0.00045
Br16 -0.00077 0.00107 -0.00073
Br17 -0.00068 -0.00067 -0.00066
Br18 0.00040 -0.00045 0.00032
Br19 0.00089 0.00078 0.00133
Br20 0.00015 -0.00025 0.00116
Br21 0.00005 -0.00040 -0.00018
Br22 -0.00226 -0.00139 0.00056
Br23 -0.00055 -0.00105 -0.00155
Br24 -0.00087 0.00045 -0.00017
Tl1 0.00050 0.00025 0.00152
Tl2 -0.00408 -0.00053 -0.00042
Tl3 -0.00095 0.00118 -0.00056
Tl4 -0.00001 0.00021 0.00006
Tl5 -0.00096 -0.00071 -0.00040
Tl6 -0.00119 0.00062 0.00145
Tl7 0.00015 0.00056 -0.00094
Tl8 -0.00119 -0.00024 0.00066
Tl9 -0.00023 0.00046 -0.00016
Tl10 -0.00071 -0.00051 -0.00022
Tl11 0.00084 -0.00024 -0.00276
Tl12 0.00042 0.00147 0.00127
Tl13 0.00083 -0.00019 0.00114
Tl14 -0.00020 0.00047 -0.00128
Tl15 0.00073 0.00035 0.00085
Tl16 0.00063 -0.00024 0.00054

Br5 moved by 0.00001 0.01500 -0.00001
Cl1 0.00002 0.00211 0.00129
Cl2 0.00028 0.00257 0.00072
Cl3 -0.00068 -0.00059 -0.00109
Cl4 0.00006 0.00135 0.00177
Sc1 -0.00007 -0.00159 0.00061
Sc2 -0.00057 0.00003 -0.00121
Fe1 0.00609 0.01797 -0.01186
Fe2 0.00075 0.00038 0.00033
Br1 0.00519 0.01222 -0.00137
Br2 -0.00026 -0.00082 -0.00134
Br3 -0.00034 -0.00349 0.00118
Br4 -0.00061 -0.00020 0.00014
Br5 -0.00437 -0.04699 0.01691
Br6 -0.00537 0.00722 -0.00603
Br7 0.00060 0.00096 0.00016
Br8 0.00271 -0.00233 -0.00063
Br9 0.00157 0.00106 0.00123
Br10 0.00015 0.00022 -0.00151
Br11 -0.00295 0.00376 -0.00381
Br12 0.00026 0.00201 0.00069
Br13 0.00050 -0.00105 -0.00088
Br14 -0.00072 0.00107 -0.00090
Br15 0.00030 0.00100 -0.00002
Br16 -0.00056 0.00075 -0.00022
Br17 -0.00066 -0.00065 -0.00063
Br18 0.00049 -0.00059 -0.00023
Br19 0.00088 0.00075 0.00156
Br20 0.00082 -0.00014 0.00077
Br21 0.00010 0.00048 0.00048
Br22 -0.00012 -0.00081 -0.00025
Br23 -0.00042 -0.00184 0.00082
Br24 -0.00114 0.00076 0.00021
Tl1 0.00026 -0.00172 0.00068
Tl2 0.00125 0.00059 0.00072
Tl3 -0.00198 0.00701 0.00134
Tl4 -0.00054 0.00091 0.00106
Tl5 -0.00075 -0.00052 0.00035
Tl6 0.00118 0.00061 0.00015
Tl7 0.00020 0.00021 -0.00008
Tl8 0.00001 -0.00242 0.00115
Tl9 0.00025 0.00056 -0.00067
Tl10 0.00002 -0.00045 0.00057
Tl11 0.00035 -0.00085 -0.00269
Tl12 -0.00132 -0.00058 0.00231
Tl13 -0.00069 -0.00115 0.00103
Tl14 -0.00014 0.00041 -0.00135
Tl15 -0.00045 0.00184 -0.00166
Tl16 0.00039 -0.00004 0.00021

Br5 moved by -0.00001 -0.01500 0.00001
Cl1 0.00047 0.00006 0.00072
Cl2 0.00084 -0.00098 0.00120
Cl3 -0.00072 -0.00030 -0.00057
Cl4 -0.00031 0.00161 0.00124
Sc1 0.00069 0.00162 0.00082
Sc2 0.00029 -0.00037 -0.00043
Fe1 -0.00499 -0.01704 0.01313
Fe2 0.00095 0.00132 -0.00146
Br1 -0.00583 -0.01300 -0.00216
Br2 0.00057 -0.00086 -0.00145
Br3 0.00081 0.00298 0.00090
Br4 -0.00061 0.00023 0.00003
Br5 0.00472 0.04853 -0.01707
Br6 0.00537 -0.00648 0.00537
Br7 -0.00179 -0.00275 -0.00212
Br8 -0.00302 0.00150 0.00028
Br9 -0.00017 -0.00134 -0.00023
Br10 -0.00126 -0.00219 0.00176
Br11 0.00199 -0.00677 0.00186
Br12 0.00033 0.00112 0.00146
Br13 0.00037 -0.00121 -0.00085
Br14 -0.00073 -0.00087 -0.00083
Br15 0.00042 0.00048 0.00076
Br16 -0.00081 0.00075 0.00028
Br17 -0.00096 -0.00068 -0.00078
Br18 0.00053 -0.00074 0.00089
Br19 0.00069 0.00100 -0.00018
Br20 0.00002 -0.00050 0.00139
Br21 0.00160 -0.00016 -0.00066
Br22 -0.00065 -0.00154 0.00160
Br23 -0.00045 -0.00132 -0.00037
Br24 0.00211 0.00244 0.00001
Tl1 0.00056 0.00163 0.00137
Tl2 -0.00170 -0.00201 0.00024
Tl3 0.00187 -0.00704 -0.00270
Tl4 0.00001 -0.00004 0.00050
Tl5 -0.00091 -0.00112 -0.00070
Tl6 -0.00164 -0.00008 -0.00025
Tl7 0.00051 0.00146 -0.00164
Tl8 -0.00077 0.00174 0.00026
Tl9 -0.00025 0.00006 0.00043
Tl10 -0.00073 -0.00009 -0.00142
Tl11 0.00085 0.00009 -0.00273
Tl12 0.00087 0.00201 0.00103
Tl13 0.00020 -0.00019 0.00092
Tl14 -0.00047 0.00100 -0.00135
Tl15 0.00071 -0.00095 0.00103
Tl16 0.00040 -0.00103 0.00048

Br5 moved by 0.00001 0.00493 0.01417
Cl1 0.00038 0.00104 0.00091
Cl2 -0.00008 0.00157 0.00059
Cl3 -0.00070 -0.00026 -0.00022
Cl4 0.00011 0.00288 0.00319
Sc1 0.00045 -0.00040 0.00220
Sc2 -0.00036 -0.00104 -0.00330
Fe1 -0.00370 -0.00491 0.01763
Fe2 0.00096 0.00179 -0.00202
Br1 0.00084 0.00125 -0.00477
Br2 -0.00006 -0.00128 -0.00255
Br3 -0.00063 0.00134 0.01769
Br4 -0.00048 0.00003 0.00105
Br5 0.00655 0.00134 -0.04365
Br6 0.00286 -0.00335 0.00052
Br7 0.00021 0.00030 -0.00070
Br8 -0.00539 -0.00119 0.00107
Br9 0.00194 0.00105 0.00185
Br10 -0.00127 -0.00238 0.00155
Br11 0.00023 -0.00269 -0.00152
Br12 0.00038 0.00134 0.00167
Br13 0.00039 -0.00079 0.00033
Br14 -0.00122 0.00034 -0.00195
Br15 0.00025 0.00045 0.00107
Br16 -0.00077 0.00064 0.00059
Br17 -0.00061 -0.00047 -0.00031
Br18 0.00057 -0.00081 0.00068
Br19 0.00090 0.00085 0.00180
Br20 0.00024 -0.00054 0.00123
Br21 0.00042 0.00067 -0.00004
Br22 -0.00014 -0.00193 0.00224
Br23 -0.00058 -0.00186 0.00144
Br24 -0.00125 0.00183 -0.00063
Tl1 0.00026 -0.00009 0.00150
Tl2 0.00019 -0.00060 0.00182
Tl3 -0.00116 0.00339 0.00099
Tl4 0.00049 0.00031 -0.00035
Tl5 -0.00090 -0.00060 -0.00139
Tl6 -0.00042 0.00081 0.00311
Tl7 0.00030 0.00090 -0.00139
Tl8 -0.00053 -0.00014 0.00116
Tl9 -0.00020 -0.00031 -0.00114
Tl10 -0.00071 0.00009 -0.00120
Tl11 0.00082 -0.00037 -0.00337
Tl12 0.00062 0.00189 0.00193
Tl13 -0.00003 -0.00030 0.00220
Tl14 -0.00025 0.00073 -0.00216
Tl15 0.00062 0.00021 0.00104
Tl16 0.00043 -0.00071 -0.00040

Br5 moved by -0.00001 -0.00493 -0.01417
Cl1 0.00011 0.00113 0.00110
Cl2 0.00120 0.00002 0.00133
Cl3 -0.00070 -0.00063 -0.00144
Cl4 -0.00034 0.00014 -0.00012
Sc1 0.00015 0.00042 -0.00076
Sc2 0.00009 0.00067 0.00163
Fe1 0.00465 0.00582 -0.01571
Fe2 0.00073 -0.00006 0.00087
Br1 -0.00168 -0.00240 0.00123
Br2 0.00037 -0.00042 -0.00026
Br3 0.00114 -0.00186 -0.01623
Br4 -0.00074 0.00000 -0.00087
Br5 -0.00613 0.00066 0.04352
Br6 -0.00272 0.00393 -0.00101
Br7 -0.00137 -0.00206 -0.00123
Br8 0.00514 0.00040 -0.00144
Br9 -0.00053 -0.00131 -0.00084
Br10 0.00016 0.00039 -0.00130
Br11 -0.00127 -0.00016 -0.00055
Br12 0.00021 0.00179 0.00048
Br13 0.00048 -0.00147 -0.00206
Br14 -0.00023 -0.00012 0.00021
Br15 0.00047 0.00104 -0.00032
Br16 -0.00060 0.00086 -0.00052
Br17 -0.00101 -0.00085 -0.00111
Br18 0.00045 -0.00051 -0.00003
Br19 0.00066 0.00090 -0.00042
Br20 0.00061 -0.00011 0.00091
Br21 0.00128 -0.00035 -0.00014
Br22 -0.00063 -0.00045 -0.00085
Br23 -0.00029 -0.00129 -0.00099
Br24 0.00220 0.00139 0.00084
Tl1 0.00056 -0.00001 0.00057
Tl2 -0.00061 -0.00081 -0.00084
Tl3 0.00115 -0.00355 -0.00247
Tl4 -0.00103 0.00056 0.00190
Tl5 -0.00077 -0.00103 0.00103
Tl6 0.00002 -0.00032 -0.00321
Tl7 0.00041 0.00078 -0.00033
Tl8 -0.00023 -0.00054 0.00025
Tl9 0.00021 0.00094 0.00088
Tl10 0.00000 -0.00064 0.00034
Tl11 0.00039 -0.00039 -0.00207
Tl12 -0.00107 -0.00045 0.00142
Tl13 -0.00044 -0.00105 -0.00023
Tl14 -0.00036 0.00067 -0.00053
Tl15 -0.00045 0.00069 -0.00173
Tl16 0.00036 -0.00035 0.00108

Br6 moved by 0.01500 -0.00001 0.00001
Cl1 0.00158 -0.00144 0.00135
Cl2 0.00202 -0.00084 0.00106
Cl3 -0.00069 -0.00041 -0.00079
Cl4 -0.00034 0.00157 0.00151
Sc1 0.00009 0.00152 0.00117
Sc2 0.00008 -0.00025 -0.00068
Fe1 0.02344 -0.00860 0.00116
Fe2 0.00061 0.00084 -0.00059
Br1 0.01391 0.00551 0.00585
Br2 0.00095 -0.00075 -0.00205
Br3 0.00152 -0.00713 -0.00289
Br4 -0.00068 -0.00012 -0.00018
Br5 0.00103 -0.00406 0.00430
Br6 -0.06319 0.01071 -0.00367
Br7 -0.00216 0.00082 -0.00115
Br8 0.00356 -0.00179 0.00010
Br9 0.00053 -0.00024 0.00045
Br10 0.00985 0.00208 -0.00639
Br11 -0.00046 -0.00170 -0.00077
Br12 0.00001 0.00135 0.00061
Br13 0.00022 -0.00090 -0.00083
Br14 -0.00027 -0.00125 -0.00135
Br15 0.00045 0.00089 0.00022
Br16 -0.00062 0.00073 0.00019
Br17 -0.00079 -0.00070 -0.00081
Br18 0.00058 -0.00082 0.00078
Br19 0.00068 0.00087 0.00044
Br20 0.00048 -0.00029 0.00113
Br21 0.00149 0.00052 0.00048
Br22 -0.00027 -0.00121 0.00072
Br23 -0.00002 -0.00110 0.00134
Br24 0.00128 0.00175 -0.00063
Tl1 -0.00044 -0.00036 0.00115
Tl2 -0.00094 -0.00064 -0.00015
Tl3 0.00153 -0.00042 0.00088
Tl4 -0.00131 0.00096 0.00161
Tl5 -0.00071 -0.00078 -0.00016
Tl6 -0.00088 0.00145 -0.00023
Tl7 0.00038 0.00085 -0.00091
Tl8 0.00395 0.00374 0.00103
Tl9 0.00071 0.00046 -0.00014
Tl10 0.00067 0.00010 -0.00231
Tl11 -0.00010 -0.00085 -0.00299
Tl12 0.00034 0.00112 0.00176
Tl13 0.00070 -0.00313 0.00110
Tl14 -0.00029 0.00078 -0.00156
Tl15 0.00127 0.00182 0.00034
Tl16 0.00024 -0.00066 0.00049

Br6 moved by -0.01500 0.00001 -0.00001
Cl1 -0.00107 0.00364 0.00064
Cl2 -0.00092 0.00250 0.00085
Cl3 -0.00070 -0.00047 -0.00086
Cl4 0.00009 0.00139 0.00151
Sc1 0.00051 -0.00148 0.00027
Sc2 -0.00034 -0.00012 -0.00096
Fe1 -0.02026 0.00762 0.00132
Fe2 0.00107 0.00088 -0.00055
Br1 -0.01450 -0.00651 -0.00913
Br2 -0.00063 -0.00095 -0.00076
Br3 -0.00107 0.00656 0.00483
Br4 -0.00054 0.00015 0.00035
Br5 -0.00036 0.00669 -0.00535
Br6 0.06063 -0.00917 0.00295
Br7 0.00102 -0.00258 -0.00077
Br8 -0.00377 0.00098 -0.00048
Br9 0.00086 -0.00004 0.00055
Br10 -0.01074 -0.00400 0.00644
Br11 -0.00057 -0.00117 -0.00126
Br12 0.00058 0.00177 0.00155
Br13 0.00064 -0.00135 -0.00090
Br14 -0.00116 0.00147 -0.00037
Br15 0.00027 0.00060 0.00052
Br16 -0.00075 0.00076 -0.00012
Br17 -0.00084 -0.00062 -0.00060
Br18 0.00045 -0.00051 -0.00011
Br19 0.00088 0.00088 0.00091
Br20 0.00037 -0.00035 0.00101
Br21 0.00020 -0.00021 -0.00065
Br22 -0.00048 -0.00116 0.00065
Br23 -0.00085 -0.00205 -0.00091
Br24 -0.00030 0.00146 0.00089
Tl1 0.00126 0.00024 0.00089
Tl2 0.00049 -0.00077 0.00109
Tl3 -0.00147 0.00007 -0.00242
Tl4 0.00078 -0.00008 -0.00003
Tl5 -0.00095 -0.00086 -0.00019
Tl6 0.00039 -0.00083 0.00020
Tl7 0.00033 0.00082 -0.00081
Tl8 -0.00465 -0.00425 0.00036
Tl9 -0.00071 0.00017 -0.00011
Tl10 -0.00139 -0.00065 0.00144
Tl11 0.00130 0.00008 -0.00244
Tl12 -0.00079 0.00032 0.00157
Tl13 -0.00149 0.00187 0.00088
Tl14 -0.00033 0.00062 -0.00113
Tl15 -0.00102 -0.00095 -0.00097
Tl16 0.00054 -0.00040 0.00018

Br6 moved by 0.00001 0.01500 -0.00001
Cl1 -0.00158 0.00427 0.00040
Cl2 0.00262 0.00233 0.00108
Cl3 -0.00071 -0.00035 -0.00088
Cl4 0.00003 0.00145 0.00152
Sc1 0.00031 -0.00349 0.00051
Sc2 -0.00025 -0.00001 -0.00098
Fe1 -0.00716 0.01069 0.00114
Fe2 0.00114 0.00067 -0.00032
Br1 0.00113 -0.00262 -0.00110
Br2 0.00053 0.00125 -0.00180
Br3 -0.00444 0.00726 0.00531
Br4 -0.00062 0.00007 0.00039
Br5 -0.00440 0.00812 -0.00670
Br6 0.00963 -0.04554 0.00163
Br7 -0.00247 0.00308 -0.00133
Br8 -0.00175 -0.00028 -0.00034
Br9 0.00062 -0.00028 0.00054
Br10 0.00057 -0.00296 0.00007
Br11 -0.00053 -0.00083 -0.00132
Br12 0.00012 0.00175 -0.00051
Br13 0.00071 -0.00150 -0.00100
Br14 -0.00159 0.00211 -0.00031
Br15 0.00000 0.00076 0.00024
Br16 -0.00071 0.00081 -0.00019
Br17 -0.00077 -0.00068 -0.00055
Br18 0.00039 -0.00046 -0.00053
Br19 0.00078 0.00092 0.00088
Br20 0.00043 -0.00038 0.00096
Br21 0.00133 0.00207 0.00010
Br22 -0.00058 -0.00109 0.00052
Br23 -0.00036 -0.00201 0.00145
Br24 0.00055 0.00129 0.00048
Tl1 0.00057 -0.00025 0.00044
Tl2 0.00035 -0.00049 0.00114
Tl3 -0.00027 0.00051 -0.00121
Tl4 -0.00003 0.00079 0.00023
Tl5 -0.00086 -0.00117 0.00019
Tl6 -0.00009 -0.00140 0.00022
Tl7 0.00030 0.00087 -0.00071
Tl8 0.00427 0.00612 0.00232
Tl9 0.00011 -0.00066 -0.00060
Tl10 -0.00032 0.00042 -0.00111
Tl11 0.00050 -0.00063 -0.00238
Tl12 -0.00036 0.00015 0.00181
Tl13 -0.00073 0.00030 0.00069
Tl14 -0.00019 0.00101 -0.00156
Tl15 0.00330 0.00857 0.00097
Tl16 0.00047 -0.00053 0.00024

Br6 moved by -0.00001 -0.01500 0.00001
Cl1 0.00202 -0.00202 0.00157
Cl2 -0.00147 -0.00072 0.00085
Cl3 -0.00069 -0.00054 -0.00078
Cl4 -0.00028 0.00152 0.00150
Sc1 0.00030 0.00354 0.00092
Sc2 -0.00001 -0.00035 -0.00065
Fe1 0.00836 -0.01050 0.00127
Fe2 0.00055 0.00105 -0.00081
Br1 -0.00203 0.00146 -0.00246
Br2 -0.00023 -0.00296 -0.00098
Br3 0.00503 -0.00791 -0.00344
Br4 -0.00060 -0.00003 -0.00022
Br5 0.00523 -0.00558 0.00575
Br6 -0.01005 0.04656 -0.00210
Br7 0.00130 -0.00480 -0.00059
Br8 0.00147 -0.00051 -0.00005
Br9 0.00077 0.00000 0.00046
Br10 -0.00174 0.00094 0.00021
Br11 -0.00050 -0.00204 -0.00071
Br12 0.00046 0.00137 0.00263
Br13 0.00015 -0.00076 -0.00073
Br14 0.00012 -0.00186 -0.00138
Br15 0.00072 0.00072 0.00051
Br16 -0.00066 0.00069 0.00026
Br17 -0.00084 -0.00064 -0.00086
Br18 0.00063 -0.00087 0.00119
Br19 0.00078 0.00083 0.00047
Br20 0.00042 -0.00027 0.00119
Br21 0.00034 -0.00178 -0.00030
Br22 -0.00018 -0.00127 0.00085
Br23 -0.00051 -0.00113 -0.00101
Br24 0.00044 0.00193 -0.00026
Tl1 0.00025 0.00016 0.00161
Tl2 -0.00080 -0.00093 -0.00019
Tl3 0.00034 -0.00084 -0.00034
Tl4 -0.00050 0.00008 0.00133
Tl5 -0.00080 -0.00047 -0.00053
Tl6 -0.00042 0.00199 -0.00024
Tl7 0.00041 0.00081 -0.00101
Tl8 -0.00476 -0.00635 -0.00090
Tl9 -0.00011 0.00128 0.00037
Tl10 -0.00038 -0.00096 0.00025
Tl11 0.00071 -0.00013 -0.00304
Tl12 -0.00010 0.00129 0.00151
Tl13 0.00025 -0.00164 0.00126
Tl14 -0.00043 0.00040 -0.00113
Tl15 -0.00330 -0.00822 -0.00168
Tl16 0.00032 -0.00054 0.00045

Br6 moved by 0.00001 0.00493 0.01417
Cl1 0.00042 0.00093 0.00068
Cl2 0.00114 0.00144 0.00082
Cl3 -0.00064 -0.00067 -0.00068
Cl4 0.00071 0.00170 0.00257
Sc1 0.00024 -0.00112 0.00155
Sc2 -0.00064 -0.00124 -0.00252
Fe1 -0.00202 0.00317 0.00736
Fe2 0.00021 0.00175 -0.00150
Br1 0.00715 0.00058 0.00072
Br2 0.00042 0.00001 -0.00175
Br3 -0.00403 0.00655 0.00334
Br4 -0.00056 0.00004 0.00063
Br5 0.00259 -0.00180 0.00002
Br6 0.00007 -0.01305 -0.02833
Br7 -0.00108 0.00029 -0.00104
Br8 -0.00042 -0.00049 -0.00043
Br9 0.00115 0.00057 0.00114
Br10 -0.00555 -0.00211 0.00152
Br11 -0.00051 -0.00144 -0.00101
Br12 -0.00021 0.00081 0.00005
Br13 0.00012 -0.00018 -0.00005
Br14 -0.00143 0.00182 -0.00077
Br15 0.00105 0.00050 0.00098
Br16 -0.00055 0.00055 0.00019
Br17 -0.00067 -0.00049 -0.00038
Br18 0.00075 -0.00132 0.00263
Br19 0.00091 0.00113 0.00246
Br20 0.00051 -0.00023 0.00131
Br21 0.00096 0.00065 -0.00022
Br22 -0.00048 -0.00174 0.00124
Br23 -0.00001 -0.00075 0.00106
Br24 0.00007 0.00154 0.00038
Tl1 0.00035 -0.00073 0.00065
Tl2 -0.00043 -0.00022 0.00054
Tl3 0.00007 -0.00091 0.00215
Tl4 -0.00017 0.00031 0.00054
Tl5 -0.00075 -0.00017 -0.00061
Tl6 -0.00026 -0.00006 0.00062
Tl7 0.00044 0.00070 -0.00131
Tl8 0.00094 0.00128 0.00185
Tl9 -0.00005 0.00003 -0.00061
Tl10 -0.00068 -0.00116 0.00551
Tl11 0.00066 -0.00018 -0.00262
Tl12 -0.00016 0.00055 0.00134
Tl13 -0.00121 -0.00053 0.00157
Tl14 -0.00035 0.00011 -0.00210
Tl15 0.00142 0.00382 0.00069
Tl16 0.00049 -0.00027 -0.00022

Br6 moved by -0.00001 -0.00493 -0.01417
Cl1 0.00008 0.00124 0.00134
Cl2 -0.00003 0.00017 0.00109
Cl3 -0.00076 -0.00021 -0.00097
Cl4 -0.00094 0.00127 0.00047
Sc1 0.00037 0.00114 -0.00011
Sc2 0.00035 0.00086 0.00087
Fe1 0.00266 -0.00287 -0.00493
Fe2 0.00150 -0.00004 0.00037
Br1 -0.00788 -0.00171 -0.00425
Br2 -0.00011 -0.00171 -0.00106
Br3 0.00459 -0.00718 -0.00138
Br4 -0.00065 -0.00001 -0.00045
Br5 -0.00188 0.00448 -0.00117
Br6 -0.00010 0.01366 0.02787
Br7 -0.00007 -0.00202 -0.00088
Br8 0.00014 -0.00031 0.00004
Br9 0.00026 -0.00084 -0.00015
Br10 0.00445 0.00013 -0.00125
Br11 -0.00052 -0.00143 -0.00103
Br12 0.00081 0.00232 0.00211
Br13 0.00075 -0.00208 -0.00168
Br14 -0.00004 -0.00158 -0.00095
Br15 -0.00035 0.00098 -0.00023
Br16 -0.00082 0.00095 -0.00013
Br17 -0.00095 -0.00083 -0.00104
Br18 0.00026 0.00000 -0.00202
Br19 0.00065 0.00063 -0.00106
Br20 0.00034 -0.00043 0.00083
Br21 0.00074 -0.00033 0.00005
Br22 -0.00028 -0.00063 0.00013
Br23 -0.00088 -0.00243 -0.00063
Br24 0.00090 0.00168 -0.00016
Tl1 0.00048 0.00063 0.00141
Tl2 -0.00002 -0.00119 0.00043
Tl3 0.00002 0.00053 -0.00340
Tl4 -0.00036 0.00056 0.00101
Tl5 -0.00092 -0.00147 0.00025
Tl6 -0.00024 0.00067 -0.00065
Tl7 0.00027 0.00098 -0.00040
Tl8 -0.00171 -0.00194 -0.00047
Tl9 0.00006 0.00059 0.00034
Tl10 -0.00001 0.00074 -0.00673
Tl11 0.00054 -0.00058 -0.00282
Tl12 -0.00029 0.00089 0.00201
Tl13 0.00076 -0.00083 0.00037
Tl14 -0.00026 0.00129 -0.00059
Tl15 -0.00120 -0.00297 -0.00129
Tl16 0.00030 -0.00079 0.00090

Br7 moved by 0.01500 -0.00001 0.00001
Cl1 0.00083 0.00718 0.00430
Cl2 0.00927 0.00407 0.00025
Cl3 -0.00085 -0.00054 -0.00078
Cl4 -0.00001 0.00145 0.00149
Sc1 0.02748 0.01114 0.00064
Sc2 -0.00039 -0.00015 -0.00080
Fe1 0.00025 -0.00055 0.00067
Fe2 0.00104 0.00089 -0.00065
Br1 0.00031 -0.00095 -0.00114
Br2 0.01255 -0.00656 -0.00744
Br3 0.00166 0.00247 0.00070
Br4 -0.00051 -0.00014 0.00030
Br5 0.00075 0.00253 -0.00012
Br6 -0.00154 -0.00159 -0.00014
Br7 -0.07026 -0.01508 0.00262
Br8 0.00151 0.00157 -0.00019
Br9 0.00077 -0.00007 0.00039
Br10 0.00028 -0.00158 -0.00054
Br11 0.00037 -0.00159 -0.00015
Br12 0.00092 0.00081 -0.00039
Br13 0.00040 -0.00118 -0.00093
Br14 -0.00049 0.00448 -0.00509
Br15 0.00023 0.00091 0.00055
Br16 -0.00064 0.00078 0.00019
Br17 -0.00075 -0.00064 -0.00090
Br18 0.00038 -0.00065 0.00047
Br19 0.00087 0.00104 0.00035
Br20 0.00017 -0.00045 0.00105
Br21 0.00913 -0.00215 0.00514
Br22 -0.00050 -0.00110 0.00073
Br23 -0.00059 -0.00150 0.00062
Br24 0.00053 0.00187 -0.00008
Tl1 -0.00035 -0.00019 0.00169
Tl2 -0.00104 -0.00028 0.00044
Tl3 0.00055 -0.00055 -0.00093
Tl4 -0.00096 0.00089 0.00111
Tl5 -0.00081 -0.00094 0.00009
Tl6 0.00269 0.00304 -0.00021
Tl7 0.00022 0.00096 -0.00099
Tl8 0.00051 -0.00212 0.00037
Tl9 0.00132 -0.00011 0.00168
Tl10 0.00042 -0.00049 -0.00047
Tl11 -0.00057 -0.00109 -0.00369
Tl12 0.00154 0.00099 0.00036
Tl13 -0.00099 -0.00217 0.00118
Tl14 -0.00017 0.00066 -0.00131
Tl15 0.00408 -0.00279 -0.00073
Tl16 0.00043 -0.00053 0.00032

Br7 moved by -0.01500 0.00001 -0.00001
Cl1 -0.00029 -0.00505 -0.00232
Cl2 -0.00829 -0.00250 0.00168
Cl3 -0.00054 -0.00033 -0.00087
Cl4 -0.00024 0.00152 0.00154
Sc1 -0.02950 -0.01248 0.00092
Sc2 0.00013 -0.00021 -0.00084
Fe1 0.00041 0.00083 0.00171
Fe2 0.00064 0.00082 -0.00048
Br1 -0.00114 -0.00015 -0.00239
Br2 -0.01241 0.00495 0.00483
Br3 -0.00119 -0.00296 0.00126
Br4 -0.00072 0.00018 -0.00013
Br5 -0.00005 0.00014 -0.00096
Br6 0.00164 0.00218 -0.00039
Br7 0.07175 0.01443 -0.00477
Br8 -0.00173 -0.00232 -0.00020
Br9 0.00062 -0.00021 0.00061
Br10 -0.00139 -0.00041 0.00078
Br11 -0.00140 -0.00130 -0.00183
Br12 -0.00033 0.00232 0.00253
Br13 0.00047 -0.00108 -0.00080
Br14 -0.00090 -0.00429 0.00339
Br15 0.00049 0.00057 0.00019
Br16 -0.00072 0.00072 -0.00012
Br17 -0.00086 -0.00069 -0.00051
Br18 0.00064 -0.00068 0.00016
Br19 0.00069 0.00070 0.00105
Br20 0.00070 -0.00020 0.00109
Br21 -0.00759 0.00250 -0.00546
Br22 -0.00025 -0.00127 0.00064
Br23 -0.00027 -0.00166 -0.00017
Br24 0.00046 0.00135 0.00031
Tl1 0.00117 0.00010 0.00036
Tl2 0.00059 -0.00115 0.00050
Tl3 -0.00048 0.00020 -0.00064
Tl4 0.00043 -0.00002 0.00046
Tl5 -0.00085 -0.00070 -0.00045
Tl6 -0.00281 -0.00232 0.00022
Tl7 0.00050 0.00072 -0.00073
Tl8 -0.00125 0.00137 0.00104
Tl9 -0.00130 0.00074 -0.00195
Tl10 -0.00113 -0.00005 -0.00038
Tl11 0.00177 0.00033 -0.00173
Tl12 -0.00199 0.00046 0.00301
Tl13 0.00050 0.00082 0.00077
Tl14 -0.00045 0.00075 -0.00138
Tl15 -0.00387 0.00387 0.00008
Tl16 0.00035 -0.00054 0.00036

Br7 moved by 0.00001 0.01500 -0.00001
Cl1 0.00440 0.00740 0.00436
Cl2 0.00412 0.00213 0.00058
Cl3 -0.00090 -0.00074 -0.00088
Cl4 -0.00011 0.00146 0.00140
Sc1 0.01077 0.01140 0.00083
Sc2 -0.00051 -0.00047 -0.00045
Fe1 0.00048 -0.00313 0.00075
Fe2 0.00097 0.00096 -0.00064
Br1 -0.00079 0.00172 -0.00217
Br2 -0.00163 -0.00277 -0.00081
Br3 0.00262 0.00385 0.00016
Br4 -0.00037 0.00004 -0.00004
Br5 0.00111 0.00320 0.00008
Br6 0.00177 0.00425 -0.00041
Br7 -0.01516 -0.04657 0.00195
Br8 -0.00183 0.00115 -0.00006
Br9 0.00088 0.00002 0.00019
Br10 -0.00118 0.00141 0.00061
Br11 -0.00058 -0.00178 -0.00077
Br12 0.00017 0.00142 0.00249
Br13 0.00039 -0.00102 -0.00094
Br14 0.00330 0.00548 -0.00621
Br15 0.00037 0.00078 0.00057
Br16 -0.00071 0.00073 0.00024
Br17 -0.00078 -0.00058 -0.00097
Br18 0.00049 -0.00061 0.00055
Br19 0.00098 0.00117 -0.00025
Br20 0.00019 -0.00037 0.00107
Br21 0.00003 -0.00185 0.00014
Br22 -0.00030 -0.00128 0.00070
Br23 -0.00030 -0.00148 -0.00135
Br24 0.00053 0.00222 -0.00027
Tl1 -0.00025 0.00012 0.00179
Tl2 -0.00039 -0.00094 0.00002
Tl3 0.00021 -0.00077 -0.00065
Tl4 -0.00022 0.00020 0.00108
Tl5 -0.00099 -0.00047 -0.00040
Tl6 0.00043 0.00106 -0.00030
Tl7 0.00030 0.00086 -0.00091
Tl8 -0.00320 0.00710 0.00102
Tl9 -0.00009 0.00086 -0.00110
Tl10 -0.00033 -0.00133 -0.00099
Tl11 0.00029 -0.00009 -0.00338
Tl12 0.00014 0.00150 0.00154
Tl13 -0.00057 -0.00255 0.00116
Tl14 -0.00026 0.00038 -0.00096
Tl15 -0.00397 0.00643 0.00109
Tl16 0.00047 -0.00050 0.00052

Br7 moved by -0.00001 -0.01500 0.00001
Cl1 -0.00402 -0.00533 -0.00243
Cl2 -0.00296 -0.00052 0.00134
Cl3 -0.00049 -0.00014 -0.00077
Cl4 -0.00014 0.00151 0.00162
Sc1 -0.01071 -0.01143 0.00063
Sc2 0.00024 0.00011 -0.00120
Fe1 0.00017 0.00342 0.00163
Fe2 0.00071 0.00075 -0.00049
Br1 -0.00002 -0.00284 -0.00134
Br2 0.00199 0.00103 -0.00202
Br3 -0.00207 -0.00426 0.00176
Br4 -0.00085 -0.00001 0.00021
Br5 -0.00037 -0.00051 -0.00113
Br6 -0.00164 -0.00361 -0.00012
Br7 0.01450 0.04513 -0.00384
Br8 0.00155 -0.00195 -0.00032
Br9 0.00052 -0.00029 0.00081
Br10 0.00009 -0.00341 -0.00039
Br11 -0.00046 -0.00110 -0.00127
Br12 0.00042 0.00171 -0.00034
Br13 0.00048 -0.00124 -0.00080
Br14 -0.00484 -0.00536 0.00459
Br15 0.00034 0.00071 0.00017
Br16 -0.00066 0.00077 -0.00017
Br17 -0.00083 -0.00074 -0.00045
Br18 0.00053 -0.00071 0.00008
Br19 0.00057 0.00058 0.00163
Br20 0.00066 -0.00027 0.00106
Br21 0.00171 0.00214 -0.00029
Br22 -0.00045 -0.00109 0.00067
Br23 -0.00056 -0.00168 0.00176
Br24 0.00044 0.00100 0.00050
Tl1 0.00107 -0.00023 0.00027
Tl2 -0.00007 -0.00045 0.00093
Tl3 -0.00013 0.00042 -0.00092
Tl4 -0.00031 0.00068 0.00049
Tl5 -0.00067 -0.00116 0.00004
Tl6 -0.00093 -0.00044 0.00027
Tl7 0.00042 0.00082 -0.00080
Tl8 0.00270 -0.00833 0.00036
Tl9 0.00010 -0.00023 0.00083
Tl10 -0.00037 0.00077 0.00015
Tl11 0.00092 -0.00069 -0.00205
Tl12 -0.00060 -0.00005 0.00181
Tl13 0.00009 0.00117 0.00079
Tl14 -0.00036 0.00102 -0.00173
Tl15 0.00398 -0.00508 -0.00172
Tl16 0.00032 -0.00056 0.00016

Br7 moved by 0.00001 0.00493 0.01417
Cl1 0.00400 0.00650 0.00217
Cl2 0.00151 0.00111 0.00103
Cl3 -0.00037 0.00054 0.00015
Cl4 -0.00030 0.00166 0.00187
Sc1 0.00331 0.00322 0.00659
Sc2 0.00076 0.00091 -0.00179
Fe1 0.00043 -0.00084 0.00206
Fe2 0.00124 -0.00010 -0.00222
Br1 -0.00065 0.00028 -0.00209
Br2 -0.00662 0.00016 0.00054
Br3 -0.00003 -0.00070 0.00061
Br4 -0.00115 -0.00028 0.00063
Br5 0.00104 0.00304 -0.00045
Br6 0.00043 0.00125 -0.00027
Br7 -0.00194 -0.01325 -0.02688
Br8 -0.00062 0.00023 -0.00031
Br9 0.00072 -0.00073 0.00105
Br10 -0.00064 -0.00053 -0.00004
Br11 -0.00004 -0.00152 -0.00069
Br12 -0.00041 0.00289 0.00232
Br13 0.00038 -0.00140 -0.00076
Br14 -0.00307 -0.00288 -0.00025
Br15 0.00029 0.00080 0.00086
Br16 -0.00083 0.00094 0.00039
Br17 -0.00101 -0.00092 -0.00051
Br18 0.00034 -0.00041 0.00188
Br19 0.00033 -0.00005 0.00344
Br20 -0.00058 -0.00024 0.00213
Br21 0.00507 -0.00053 0.00071
Br22 -0.00084 -0.00049 0.00147
Br23 0.00000 -0.00237 -0.00082
Br24 0.00050 0.00155 0.00020
Tl1 0.00065 0.00043 0.00105
Tl2 -0.00014 -0.00143 0.00004
Tl3 -0.00001 -0.00034 -0.00123
Tl4 -0.00038 0.00067 0.00091
Tl5 -0.00077 -0.00146 -0.00109
Tl6 0.00072 0.00034 0.00060
Tl7 0.00039 0.00112 -0.00153
Tl8 -0.00152 0.00252 0.00137
Tl9 0.00093 -0.00006 0.00638
Tl10 -0.00028 -0.00071 -0.00085
Tl11 0.00048 -0.00066 -0.00309
Tl12 0.00005 0.00031 0.00383
Tl13 -0.00021 -0.00105 0.00161
Tl14 -0.00043 0.00134 -0.00176
Tl15 -0.00101 0.00185 0.00092
Tl16 0.00026 -0.00072 -0.00018

Br7 moved by -0.00001 -0.00493 -0.01417
Cl1 -0.00358 -0.00441 -0.00016
Cl2 -0.00032 0.00053 0.00088
Cl3 -0.00103 -0.00142 -0.00180
Cl4 0.00005 0.00131 0.00115
Sc1 -0.00263 -0.00312 -0.00511
Sc2 -0.00105 -0.00128 0.00015
Fe1 0.00022 0.00111 0.00033
Fe2 0.00046 0.00180 0.00107
Br1 -0.00018 -0.00139 -0.00144
Br2 0.00683 -0.00187 -0.00335
Br3 0.00050 0.00017 0.00138
Br4 -0.00006 0.00031 -0.00045
Br5 -0.00030 -0.00034 -0.00063
Br6 -0.00032 -0.00063 -0.00026
Br7 0.00086 0.01142 0.02511
Br8 0.00037 -0.00104 -0.00008
Br9 0.00068 0.00045 -0.00006
Br10 -0.00048 -0.00144 0.00029
Br11 -0.00098 -0.00135 -0.00134
Br12 0.00103 0.00020 -0.00020
Br13 0.00049 -0.00086 -0.00097
Br14 0.00162 0.00310 -0.00152
Br15 0.00042 0.00069 -0.00011
Br16 -0.00054 0.00056 -0.00032
Br17 -0.00060 -0.00041 -0.00091
Br18 0.00067 -0.00092 -0.00120
Br19 0.00124 0.00181 -0.00212
Br20 0.00140 -0.00042 0.00002
Br21 -0.00340 0.00085 -0.00085
Br22 0.00008 -0.00186 -0.00010
Br23 -0.00088 -0.00077 0.00128
Br24 0.00048 0.00168 0.00001
Tl1 0.00017 -0.00053 0.00103
Tl2 -0.00032 0.00002 0.00093
Tl3 0.00008 -0.00002 -0.00031
Tl4 -0.00014 0.00020 0.00065
Tl5 -0.00090 -0.00017 0.00073
Tl6 -0.00127 0.00027 -0.00064
Tl7 0.00033 0.00056 -0.00019
Tl8 0.00079 -0.00325 0.00007
Tl9 -0.00095 0.00080 -0.00706
Tl10 -0.00042 0.00016 -0.00002
Tl11 0.00072 -0.00011 -0.00235
Tl12 -0.00051 0.00112 -0.00022
Tl13 -0.00027 -0.00032 0.00035
Tl14 -0.00018 0.00006 -0.00094
Tl15 0.00128 -0.00093 -0.00157
Tl16 0.00053 -0.00035 0.00087

Br8 moved by 0.01500 -0.00001 0.00001
Cl1 0.00097 0.00117 0.00036
Cl2 -0.00094 0.00241 0.00079
Cl3 -0.00064 -0.00044 -0.00080
Cl4 -0.00032 0.00165 0.00149
Sc1 0.00003 0.00114 0.00147
Sc2 0.00009 -0.00024 -0.00066
Fe1 0.02293 -0.00772 0.00143
Fe2 0.00066 0.00081 -0.00057
Br1 0.00093 -0.00770 -0.00582
Br2 0.00189 -0.00423 -0.00077
Br3 0.01426 0.00565 0.00853
Br4 -0.00078 -0.00008 0.00004
Br5 0.01054 0.00416 -0.00702
Br6 0.00370 -0.00130 -0.00001
Br7 0.00105 -0.00258 -0.00089
Br8 -0.06304 0.01082 -0.00419
Br9 0.00063 -0.00031 0.00023
Br10 0.00015 -0.00656 0.00493
Br11 -0.00067 -0.00157 -0.00141
Br12 0.00035 0.00127 0.00131
Br13 0.00017 -0.00103 -0.00090
Br14 0.00016 0.00058 -0.00014
Br15 0.00047 0.00072 0.00042
Br16 -0.00063 0.00062 0.00032
Br17 -0.00094 -0.00067 -0.00089
Br18 0.00056 -0.00067 0.00048
Br19 0.00082 0.00084 0.00056
Br20 0.00041 -0.00029 0.00109
Br21 0.00114 -0.00083 -0.00052
Br22 -0.00032 -0.00104 0.00055
Br23 0.00024 -0.00150 -0.00043
Br24 0.00093 0.00217 0.00135
Tl1 0.00122 0.00016 0.00097
Tl2 0.00101 -0.00038 -0.00138
Tl3 -0.00106 0.00039 0.00006
Tl4 0.00134 0.00025 0.00240
Tl5 -0.00081 -0.00080 -0.00021
Tl6 0.00340 0.00411 0.00041
Tl7 0.00049 0.00088 -0.00086
Tl8 -0.00100 0.00094 0.00053
Tl9 -0.00077 0.00004 0.00000
Tl10 -0.00101 -0.00017 -0.00099
Tl11 0.00116 0.00001 -0.00257
Tl12 -0.00104 0.00024 0.00135
Tl13 0.00070 0.00074 0.00124
Tl14 -0.00046 0.00059 -0.00121
Tl15 0.00156 -0.00182 -0.00023
Tl16 0.00041 -0.00042 0.00012

Br8 moved by -0.01500 0.00001 -0.00001
Cl1 -0.00048 0.00101 0.00165
Cl2 0.00204 -0.00078 0.00113
Cl3 -0.00077 -0.00045 -0.00086
Cl4 0.00008 0.00131 0.00153
Sc1 0.00060 -0.00111 -0.00003
Sc2 -0.00037 -0.00012 -0.00099
Fe1 -0.02494 0.00929 0.00085
Fe2 0.00104 0.00090 -0.00057
Br1 -0.00173 0.00664 0.00233
Br2 -0.00159 0.00249 -0.00202
Br3 -0.01401 -0.00628 -0.00679
Br4 -0.00043 0.00012 0.00014
Br5 -0.01006 -0.00156 0.00613
Br6 -0.00364 0.00193 -0.00053
Br7 -0.00218 0.00080 -0.00102
Br8 0.06558 -0.01259 0.00400
Br9 0.00076 0.00003 0.00077
Br10 -0.00121 0.00460 -0.00473
Br11 -0.00035 -0.00130 -0.00064
Br12 0.00024 0.00185 0.00083
Br13 0.00071 -0.00123 -0.00083
Br14 -0.00161 -0.00037 -0.00158
Br15 0.00024 0.00077 0.00032
Br16 -0.00074 0.00088 -0.00028
Br17 -0.00067 -0.00065 -0.00051
Br18 0.00046 -0.00065 0.00016
Br19 0.00074 0.00091 0.00080
Br20 0.00043 -0.00036 0.00105
Br21 0.00054 0.00114 0.00034
Br22 -0.00045 -0.00133 0.00082
Br23 -0.00112 -0.00164 0.00083
Br24 0.00004 0.00106 -0.00112
Tl1 -0.00040 -0.00026 0.00109
Tl2 -0.00145 -0.00103 0.00235
Tl3 0.00113 -0.00075 -0.00164
Tl4 -0.00186 0.00062 -0.00085
Tl5 -0.00086 -0.00084 -0.00014
Tl6 -0.00395 -0.00365 -0.00042
Tl7 0.00022 0.00080 -0.00086
Tl8 0.00023 -0.00162 0.00089
Tl9 0.00077 0.00060 -0.00024
Tl10 0.00031 -0.00038 0.00014
Tl11 0.00004 -0.00077 -0.00286
Tl12 0.00058 0.00121 0.00198
Tl13 -0.00117 -0.00206 0.00072
Tl14 -0.00016 0.00081 -0.00148
Tl15 -0.00100 0.00265 -0.00043
Tl16 0.00038 -0.00065 0.00057

Br8 moved by 0.00001 0.01500 -0.00001
Cl1 0.00058 0.00320 0.00073
Cl2 -0.00107 0.00470 0.00063
Cl3 -0.00070 -0.00046 -0.00090
Cl4 0.00012 0.00114 0.00145
Sc1 0.00035 -0.00382 0.00044
Sc2 -0.00027 -0.00001 -0.00107
Fe1 -0.00864 0.01101 0.00117
Fe2 0.00109 0.00068 -0.00040
Br1 -0.00555 0.00744 0.00298
Br2 -0.00235 0.00343 -0.00258
Br3 0.00214 -0.00211 0.00177
Br4 -0.00067 -0.00010 0.00015
Br5 0.00180 -0.00057 -0.00075
Br6 -0.00131 0.00042 -0.00040
Br7 0.00135 0.00067 -0.00083
Br8 0.01172 -0.04862 0.00175
Br9 0.00066 -0.00008 0.00085
Br10 -0.00553 0.00606 -0.00620
Br11 -0.00058 -0.00126 -0.00262
Br12 0.00025 0.00217 0.00075
Br13 0.00065 -0.00114 -0.00081
Br14 0.00004 0.00250 -0.00043
Br15 0.00015 0.00083 0.00020
Br16 -0.00083 0.00093 -0.00068
Br17 -0.00079 -0.00063 -0.00047
Br18 0.00050 -0.00062 0.00010
Br19 0.00080 0.00085 0.00087
Br20 0.00046 -0.00024 0.00106
Br21 0.00030 0.00164 0.00031
Br22 -0.00064 -0.00117 0.00060
Br23 -0.00035 -0.00185 0.00055
Br24 0.00059 0.00125 0.00138
Tl1 0.00049 -0.00114 0.00047
Tl2 -0.00016 0.00005 0.00002
Tl3 0.00030 0.00021 -0.00131
Tl4 -0.00062 0.00104 0.00038
Tl5 -0.00088 -0.00080 -0.00004
Tl6 0.00301 0.00653 0.00166
Tl7 0.00032 0.00052 -0.00051
Tl8 -0.00010 -0.00220 0.00098
Tl9 0.00019 0.00015 -0.00069
Tl10 0.00015 -0.00012 0.00023
Tl11 0.00048 -0.00101 -0.00258
Tl12 -0.00024 0.00045 0.00200
Tl13 0.00300 0.00830 0.00169
Tl14 -0.00024 0.00071 -0.00148
Tl15 -0.00051 0.00132 -0.00054
Tl16 0.00052 -0.00025 0.00011

Br8 moved by -0.00001 -0.01500 0.00001
Cl1 -0.00007 -0.00102 0.00127
Cl2 0.00220 -0.00310 0.00129
Cl3 -0.00070 -0.00043 -0.00076
Cl4 -0.00036 0.00182 0.00157
Sc1 0.00026 0.00383 0.00100
Sc2 -0.00001 -0.00035 -0.00058
Fe1 0.00874 -0.01066 0.00119
Fe2 0.00061 0.00103 -0.00074
Br1 0.00461 -0.00842 -0.00639
Br2 0.00274 -0.00523 -0.00016
Br3 -0.00159 0.00165 0.00024
Br4 -0.00054 0.00014 0.00002
Br5 -0.00102 0.00325 -0.00037
Br6 0.00145 0.00019 -0.00013
Br7 -0.00255 -0.00242 -0.00110
Br8 -0.01148 0.04743 -0.00221
Br9 0.00073 -0.00020 0.00015
Br10 0.00431 -0.00793 0.00631
Br11 -0.00045 -0.00161 0.00063
Br12 0.00034 0.00096 0.00139
Br13 0.00022 -0.00112 -0.00092
Br14 -0.00146 -0.00227 -0.00127
Br15 0.00057 0.00066 0.00054
Br16 -0.00055 0.00057 0.00073
Br17 -0.00083 -0.00070 -0.00094
Br18 0.00052 -0.00071 0.00055
Br19 0.00076 0.00090 0.00049
Br20 0.00038 -0.00041 0.00109
Br21 0.00141 -0.00135 -0.00052
Br22 -0.00012 -0.00119 0.00076
Br23 -0.00053 -0.00130 -0.00011
Br24 0.00039 0.00197 -0.00116
Tl1 0.00033 0.00106 0.00158
Tl2 -0.00029 -0.00147 0.00095
Tl3 -0.00023 -0.00055 -0.00025
Tl4 0.00009 -0.00019 0.00118
Tl5 -0.00079 -0.00084 -0.00031
Tl6 -0.00376 -0.00638 -0.00170
Tl7 0.00040 0.00116 -0.00121
Tl8 -0.00066 0.00155 0.00044
Tl9 -0.00019 0.00046 0.00046
Tl10 -0.00086 -0.00042 -0.00109
Tl11 0.00073 0.00025 -0.00284
Tl12 -0.00022 0.00098 0.00132
Tl13 -0.00321 -0.00907 0.00033
Tl14 -0.00038 0.00069 -0.00122
Tl15 0.00078 -0.00043 -0.00008
Tl16 0.00027 -0.00082 0.00058

Br8 moved by 0.00001 0.00493 0.01417
Cl1 0.00050 0.00189 0.00070
Cl2 0.00008 0.00201 0.00086
Cl3 -0.00059 -0.00037 -0.00057
Cl4 -0.00054 0.00259 0.00249
Sc1 0.00025 -0.00120 0.00151
Sc2 -0.00054 -0.00123 -0.00252
Fe1 -0.00193 0.00322 0.00743
Fe2 0.00020 0.00172 -0.00137
Br1 -0.00505 0.00688 0.00087
Br2 0.00041 -0.00124 -0.00173
Br3 0.00783 0.00088 0.00356
Br4 -0.00016 0.00070 0.00077
Br5 -0.00460 0.00027 0.00078
Br6 -0.00011 0.00021 -0.00050
Br7 0.00007 -0.00024 -0.00107
Br8 -0.00012 -0.01430 -0.02802
Br9 0.00074 -0.00010 0.00108
Br10 0.00179 -0.00438 0.00084
Br11 -0.00085 -0.00208 -0.00206
Br12 0.00030 0.00155 0.00110
Br13 0.00149 -0.00105 0.00020
Br14 -0.00053 0.00070 -0.00094
Br15 0.00028 0.00022 0.00088
Br16 -0.00034 0.00006 0.00228
Br17 -0.00063 -0.00042 0.00077
Br18 0.00066 -0.00086 0.00046
Br19 0.00094 0.00105 0.00102
Br20 0.00047 -0.00053 0.00116
Br21 0.00043 0.00145 -0.00013
Br22 0.00016 -0.00141 0.00121
Br23 -0.00083 -0.00160 0.00037
Br24 0.00106 0.00259 0.00116
Tl1 0.00034 -0.00045 0.00056
Tl2 -0.00085 -0.00144 0.00625
Tl3 0.00013 -0.00031 -0.00105
Tl4 -0.00063 -0.00006 0.00343
Tl5 -0.00075 -0.00096 -0.00063
Tl6 0.00087 0.00218 0.00120
Tl7 0.00048 0.00143 -0.00126
Tl8 -0.00039 -0.00077 0.00139
Tl9 -0.00004 -0.00028 -0.00048
Tl10 -0.00056 0.00018 -0.00034
Tl11 0.00066 -0.00057 -0.00307
Tl12 -0.00016 0.00088 0.00176
Tl13 0.00100 0.00272 0.00169
Tl14 -0.00032 0.00095 -0.00194
Tl15 -0.00097 0.00060 0.00036
Tl16 0.00034 -0.00112 -0.00047

Br8 moved by -0.00001 -0.00493 -0.01417
Cl1 0.00000 0.00028 0.00131
Cl2 0.00103 -0.00041 0.00106
Cl3 -0.00081 -0.00051 -0.00108
Cl4 0.00028 0.00038 0.00053
Sc1 0.00037 0.00124 -0.00008
Sc2 0.00028 0.00087 0.00089
Fe1 0.00259 -0.00298 -0.00508
Fe2 0.00148 0.00000 0.00024
Br1 0.00414 -0.00786 -0.00437
Br2 -0.00011 -0.00045 -0.00108
Br3 -0.00745 -0.00139 -0.00157
Br4 -0.00106 -0.00068 -0.00060
Br5 0.00531 0.00238 -0.00190
Br6 0.00025 0.00040 -0.00004
Br7 -0.00122 -0.00150 -0.00085
Br8 0.00002 0.01349 0.02753
Br9 0.00065 -0.00018 -0.00009
Br10 -0.00289 0.00236 -0.00054
Br11 -0.00018 -0.00081 0.00002
Br12 0.00030 0.00157 0.00106
Br13 -0.00065 -0.00120 -0.00195
Br14 -0.00092 -0.00050 -0.00079
Br15 0.00044 0.00127 -0.00013
Br16 -0.00103 0.00143 -0.00217
Br17 -0.00099 -0.00091 -0.00223
Br18 0.00036 -0.00047 0.00019
Br19 0.00062 0.00070 0.00035
Br20 0.00038 -0.00012 0.00098
Br21 0.00127 -0.00116 -0.00005
Br22 -0.00091 -0.00095 0.00015
Br23 -0.00003 -0.00155 0.00007
Br24 -0.00005 0.00066 -0.00092
Tl1 0.00048 0.00036 0.00152
Tl2 0.00038 -0.00008 -0.00492
Tl3 -0.00006 -0.00004 -0.00050
Tl4 0.00010 0.00095 -0.00217
Tl5 -0.00091 -0.00068 0.00028
Tl6 -0.00138 -0.00159 -0.00120
Tl7 0.00023 0.00024 -0.00045
Tl8 -0.00037 0.00009 0.00002
Tl9 0.00004 0.00091 0.00023
Tl10 -0.00015 -0.00073 -0.00053
Tl11 0.00055 -0.00019 -0.00238
Tl12 -0.00029 0.00056 0.00158
Tl13 -0.00144 -0.00402 0.00023
Tl14 -0.00030 0.00045 -0.00075
Tl15 0.00121 0.00031 -0.00098
Tl16 0.00044 0.00005 0.00115

Br9 moved by 0.01500 -0.00001 0.00001
Cl1 0.00031 0.00111 0.00111
Cl2 0.00080 0.00108 0.00026
Cl3 -0.00048 -0.00038 -0.00075
Cl4 0.00042 -0.00362 0.00147
Sc1 -0.00021 -0.00003 0.00053
Sc2 0.00987 -0.00744 0.00825
Fe1 0.00092 0.00065 0.00080
Fe2 -0.00003 0.00076 -0.00073
Br1 -0.00051 -0.00144 -0.00254
Br2 0.00045 -0.00079 -0.00134
Br3 0.00012 -0.00025 0.00115
Br4 0.00061 -0.00160 0.00227
Br5 -0.00076 0.00219 0.00046
Br6 -0.00011 0.00023 0.00023
Br7 -0.00050 -0.00069 -0.00100
Br8 -0.00019 -0.00043 -0.00013
Br9 -0.02657 0.00605 -0.01195
Br10 -0.00071 -0.00099 0.00025
Br11 -0.00046 0.00021 -0.00209
Br12 0.00018 0.00148 0.00124
Br13 -0.00118 -0.00032 0.00003
Br14 0.00212 -0.00034 -0.00017
Br15 0.00114 0.00004 0.00017
Br16 -0.00002 0.00133 0.00001
Br17 0.00774 -0.00158 0.00426
Br18 0.00079 -0.00111 0.00009
Br19 0.00113 0.00481 -0.00309
Br20 0.00078 0.00017 0.00148
Br21 0.00105 0.00017 0.00005
Br22 0.00014 -0.00114 0.00009
Br23 -0.00026 -0.00103 -0.00147
Br24 0.00155 0.00078 -0.00019
Tl1 0.00324 0.00002 0.00108
Tl2 -0.00037 -0.00057 0.00094
Tl3 0.00107 0.00074 -0.00097
Tl4 -0.00053 0.00017 0.00001
Tl5 -0.00002 -0.00077 -0.00019
Tl6 -0.00007 0.00005 0.00000
Tl7 0.00133 0.00088 0.00066
Tl8 -0.00023 -0.00025 0.00047
Tl9 0.00038 0.00006 0.00014
Tl10 -0.00012 -0.00016 -0.00047
Tl11 0.00040 -0.00020 -0.00280
Tl12 -0.00063 0.00153 0.00127
Tl13 -0.00049 -0.00048 0.00112
Tl14 -0.00134 0.00076 -0.00028
Tl15 0.00005 0.00027 -0.00024
Tl16 -0.00082 0.00003 0.00050

Br9 moved by -0.01500 0.00001 -0.00001
Cl1 0.00018 0.00106 0.00089
Cl2 0.00031 0.00053 0.00165
Cl3 -0.00092 -0.00050 -0.00090
Cl4 -0.00069 0.00659 0.00156
Sc1 0.00083 0.00005 0.00092
Sc2 -0.01018 0.00684 -0.00959
Fe1 -0.00027 -0.00038 0.00158
Fe2 0.00172 0.00094 -0.00040
Br1 -0.00031 0.00033 -0.00098
Br2 -0.00014 -0.00091 -0.00147
Br3 0.00036 -0.00027 0.00083
Br4 -0.00183 0.00167 -0.00215
Br5 0.00149 0.00046 -0.00155
Br6 0.00023 0.00039 -0.00077
Br7 -0.00065 -0.00105 -0.00092
Br8 -0.00006 -0.00037 -0.00025
Br9 0.02767 -0.00614 0.01270
Br10 -0.00040 -0.00100 -0.00001
Br11 -0.00058 -0.00309 0.00006
Br12 0.00041 0.00165 0.00090
Br13 0.00204 -0.00196 -0.00186
Br14 -0.00357 0.00056 -0.00162
Br15 -0.00044 0.00146 0.00058
Br16 -0.00136 0.00016 0.00006
Br17 -0.00920 0.00020 -0.00553
Br18 0.00023 -0.00021 0.00056
Br19 0.00046 -0.00308 0.00447
Br20 0.00006 -0.00082 0.00067
Br21 0.00064 0.00015 -0.00023
Br22 -0.00090 -0.00122 0.00128
Br23 -0.00061 -0.00213 0.00195
Br24 -0.00055 0.00243 0.00042
Tl1 -0.00213 -0.00009 0.00085
Tl2 -0.00008 -0.00084 0.00002
Tl3 -0.00104 -0.00113 -0.00062
Tl4 0.00003 0.00070 0.00155
Tl5 -0.00165 -0.00088 -0.00016
Tl6 -0.00043 0.00057 -0.00002
Tl7 -0.00057 0.00087 -0.00233
Tl8 -0.00054 -0.00042 0.00094
Tl9 -0.00039 0.00057 -0.00039
Tl10 -0.00060 -0.00038 -0.00039
Tl11 0.00081 -0.00058 -0.00263
Tl12 0.00017 -0.00009 0.00206
Tl13 0.00001 -0.00087 0.00084
Tl14 0.00062 0.00065 -0.00237
Tl15 0.00021 0.00065 -0.00039
Tl16 0.00161 -0.00110 0.00018

Br9 moved by 0.00001 0.01500 -0.00001
Cl1 0.00025 0.00091 0.00071
Cl2 0.00043 0.00081 0.00061
Cl3 -0.00047 0.00046 -0.00055
Cl4 -0.00390 0.01058 0.00104
Sc1 0.00039 -0.00053 0.00197
Sc2 -0.00704 0.01905 -0.01567
Fe1 0.00058 0.00022 0.00087
Fe2 0.00110 -0.00055 -0.00065
Br1 -0.00072 0.00000 -0.00087
Br2 -0.00018 -0.00066 -0.00179
Br3 0.00018 -0.00020 0.00098
Br4 -0.00220 0.00331 -0.00406
Br5 -0.00056 0.00253 0.00029
Br6 -0.00004 0.00017 0.00052
Br7 -0.00051 -0.00071 -0.00164
Br8 -0.00030 -0.00034 -0.00017
Br9 0.00654 -0.04585 0.02190
Br10 -0.00051 -0.00122 0.00019
Br11 0.00211 0.00387 -0.00384
Br12 0.00030 0.00200 0.00065
Br13 0.00111 -0.00423 0.00002
Br14 -0.00106 0.00035 -0.00204
Br15 0.00089 0.00107 0.00082
Br16 -0.00021 0.00290 -0.00009
Br17 -0.00330 -0.00270 -0.00081
Br18 -0.00043 0.00077 0.00115
Br19 0.00514 0.00597 -0.00399
Br20 0.00097 -0.00021 0.00120
Br21 0.00090 0.00045 -0.00062
Br22 -0.00029 -0.00017 0.00056
Br23 -0.00047 -0.00193 0.00084
Br24 0.00203 0.00082 0.00028
Tl1 -0.00102 0.00137 0.00102
Tl2 -0.00006 -0.00239 0.00009
Tl3 0.00142 0.00626 0.00005
Tl4 -0.00003 0.00099 0.00106
Tl5 -0.00121 -0.00304 0.00031
Tl6 -0.00009 -0.00033 0.00092
Tl7 -0.00113 0.00072 -0.00061
Tl8 -0.00049 0.00001 0.00131
Tl9 -0.00041 0.00004 0.00099
Tl10 -0.00056 -0.00011 -0.00087
Tl11 0.00085 -0.00085 -0.00274
Tl12 0.00106 -0.00070 0.00240
Tl13 -0.00014 -0.00011 0.00083
Tl14 0.00034 0.00227 -0.00269
Tl15 -0.00004 0.00018 -0.00029
Tl16 0.00077 -0.00125 0.00040

Br9 moved by -0.00001 -0.01500 0.00001
Cl1 0.00025 0.00126 0.00130
Cl2 0.00068 0.00079 0.00132
Cl3 -0.00093 -0.00133 -0.00111
Cl4 0.00377 -0.00783 0.00202
Sc1 0.00023 0.00058 -0.00054
Sc2 0.00723 -0.01998 0.01514
Fe1 0.00006 0.00004 0.00151
Fe2 0.00060 0.00227 -0.00048
Br1 -0.00009 -0.00111 -0.00265
Br2 0.00049 -0.00105 -0.00103
Br3 0.00030 -0.00031 0.00100
Br4 0.00098 -0.00329 0.00423
Br5 0.00128 0.00012 -0.00138
Br6 0.00016 0.00045 -0.00106
Br7 -0.00065 -0.00103 -0.00028
Br8 0.00004 -0.00046 -0.00021
Br9 -0.00553 0.04648 -0.02185
Br10 -0.00060 -0.00077 0.00005
Br11 -0.00306 -0.00660 0.00173
Br12 0.00029 0.00113 0.00150
Br13 -0.00025 0.00195 -0.00183
Br14 -0.00039 -0.00015 0.00032
Br15 -0.00017 0.00040 -0.00007
Br16 -0.00114 -0.00138 0.00016
Br17 0.00163 0.00140 -0.00064
Br18 0.00142 -0.00206 -0.00047
Br19 -0.00364 -0.00429 0.00545
Br20 -0.00012 -0.00045 0.00094
Br21 0.00079 -0.00014 0.00044
Br22 -0.00047 -0.00219 0.00082
Br23 -0.00041 -0.00122 -0.00041
Br24 -0.00105 0.00242 -0.00006
Tl1 0.00185 -0.00145 0.00103
Tl2 -0.00040 0.00097 0.00088
Tl3 -0.00153 -0.00696 -0.00179
Tl4 -0.00050 -0.00012 0.00051
Tl5 -0.00046 0.00140 -0.00067
Tl6 -0.00042 0.00095 -0.00093
Tl7 0.00188 0.00104 -0.00104
Tl8 -0.00028 -0.00068 0.00009
Tl9 0.00041 0.00058 -0.00124
Tl10 -0.00014 -0.00043 0.00001
Tl11 0.00035 0.00008 -0.00270
Tl12 -0.00151 0.00216 0.00093
Tl13 -0.00033 -0.00125 0.00112
Tl14 -0.00096 -0.00084 0.00000
Tl15 0.00030 0.00073 -0.00034
Tl16 0.00001 0.00016 0.00028

Br9 moved by 0.00001 0.00493 0.01417
Cl1 0.00021 0.00132 0.00171
Cl2 0.00066 0.00063 0.00153
Cl3 -0.00079 -0.00053 -0.00089
Cl4 -0.00080 0.00188 -0.00179
Sc1 0.00014 0.00122 -0.00116
Sc2 0.00604 -0.00905 0.02021
Fe1 0.00006 -0.00089 -0.00117
Fe2 0.00068 0.00044 0.00071
Br1 -0.00071 0.00196 0.00114
Br2 0.00026 -0.00111 -0.00125
Br3 0.00034 0.00023 0.00227
Br4 0.00065 -0.00236 0.00371
Br5 -0.00075 0.00241 0.00083
Br6 -0.00002 0.00030 0.00062
Br7 -0.00066 -0.00111 -0.00053
Br8 -0.00043 -0.00006 0.00028
Br9 -0.00911 0.00573 -0.04604
Br10 -0.00072 -0.00100 0.00115
Br11 -0.00110 -0.00266 -0.00164
Br12 0.00027 0.00136 0.00171
Br13 0.00150 0.00080 0.01246
Br14 -0.00019 -0.00084 0.00130
Br15 0.00062 0.00133 0.00039
Br16 0.00003 0.00162 -0.00018
Br17 0.00345 -0.00108 -0.00002
Br18 -0.00015 0.00010 0.00041
Br19 -0.00178 -0.00229 0.00151
Br20 0.00076 -0.00057 0.00005
Br21 0.00097 -0.00021 0.00070
Br22 0.00011 -0.00088 -0.00045
Br23 -0.00026 -0.00187 0.00144
Br24 0.00190 0.00162 -0.00072
Tl1 0.00082 0.00015 0.00205
Tl2 -0.00005 -0.00080 0.00105
Tl3 0.00058 0.00225 0.00039
Tl4 -0.00113 0.00027 -0.00050
Tl5 -0.00068 -0.00053 0.00017
Tl6 -0.00016 0.00031 -0.00057
Tl7 0.00066 0.00098 0.00269
Tl8 -0.00034 -0.00008 -0.00073
Tl9 0.00033 0.00072 -0.00098
Tl10 -0.00003 -0.00111 -0.00155
Tl11 0.00044 -0.00030 -0.00333
Tl12 -0.00096 0.00185 0.00210
Tl13 -0.00016 -0.00086 0.00030
Tl14 -0.00074 0.00032 0.00035
Tl15 0.00006 0.00047 -0.00119
Tl16 0.00019 -0.00007 0.00143

Br9 moved by -0.00001 -0.00493 -0.01417
Cl1 0.00029 0.00086 0.00030
Cl2 0.00045 0.00098 0.00039
Cl3 -0.00061 -0.00035 -0.00076
Cl4 0.00055 0.00113 0.00482
Sc1 0.00048 -0.00119 0.00260
Sc2 -0.00597 0.00795 -0.02133
Fe1 0.00060 0.00117 0.00357
Fe2 0.00100 0.00128 -0.00186
Br1 -0.00008 -0.00315 -0.00476
Br2 0.00005 -0.00059 -0.00155
Br3 0.00014 -0.00076 -0.00030
Br4 -0.00188 0.00242 -0.00355
Br5 0.00148 0.00023 -0.00192
Br6 0.00014 0.00032 -0.00116
Br7 -0.00050 -0.00062 -0.00139
Br8 0.00018 -0.00075 -0.00067
Br9 0.01017 -0.00526 0.04617
Br10 -0.00039 -0.00098 -0.00091
Br11 0.00006 -0.00024 -0.00036
Br12 0.00032 0.00178 0.00043
Br13 -0.00060 -0.00305 -0.01379
Br14 -0.00129 0.00106 -0.00306
Br15 0.00010 0.00015 0.00036
Br16 -0.00139 -0.00011 0.00024
Br17 -0.00507 -0.00026 -0.00142
Br18 0.00117 -0.00141 0.00024
Br19 0.00337 0.00407 -0.00019
Br20 0.00009 -0.00008 0.00210
Br21 0.00072 0.00052 -0.00088
Br22 -0.00087 -0.00149 0.00183
Br23 -0.00061 -0.00128 -0.00101
Br24 -0.00094 0.00161 0.00095
Tl1 0.00003 -0.00025 -0.00001
Tl2 -0.00040 -0.00060 -0.00010
Tl3 -0.00058 -0.00276 -0.00201
Tl4 0.00059 0.00061 0.00207
Tl5 -0.00099 -0.00112 -0.00052
Tl6 -0.00034 0.00032 0.00055
Tl7 0.00016 0.00083 -0.00433
Tl8 -0.00042 -0.00061 0.00215
Tl9 -0.00033 -0.00009 0.00075
Tl10 -0.00066 0.00056 0.00071
Tl11 0.00076 -0.00047 -0.00210
Tl12 0.00050 -0.00041 0.00121
Tl13 -0.00032 -0.00050 0.00166
Tl14 0.00003 0.00110 -0.00297
Tl15 0.00020 0.00045 0.00056
Tl16 0.00060 -0.00100 -0.00075

Br10 moved by 0.01500 -0.00001 0.00001
Cl1 0.00071 0.00061 0.00065
Cl2 0.00090 0.00142 0.00133
Cl3 -0.00044 -0.00053 -0.00093
Cl4 -0.00026 0.00148 0.00133
Sc1 -0.00087 -0.00014 0.00074
Sc2 0.00046 -0.00070 -0.00029
Fe1 0.00977 0.00529 -0.00509
Fe2 0.00053 0.00097 -0.00046
Br1 -0.00221 -0.00138 -0.00294
Br2 0.00036 -0.00094 -0.00145
Br3 0.00140 0.00632 0.00143
Br4 -0.00164 -0.00078 -0.00074
Br5 0.00066 0.00204 -0.00156
Br6 0.01024 0.00143 -0.00588
Br7 0.00026 -0.00150 -0.00082
Br8 0.00053 -0.00534 0.00401
Br9 0.00054 -0.00009 0.00031
Br10 -0.02810 -0.00443 0.00914
Br11 -0.00065 -0.00133 -0.00122
Br12 0.00014 0.00046 0.00201
Br13 0.00033 -0.00051 -0.00033
Br14 0.00022 0.00083 -0.00067
Br15 0.00232 0.00104 0.00042
Br16 -0.00061 0.00054 -0.00004
Br17 -0.00094 -0.00058 -0.00122
Br18 0.00057 -0.00092 0.00094
Br19 0.00070 0.00088 0.00062
Br20 0.00047 -0.00039 0.00094
Br21 0.00135 0.00025 0.00042
Br22 -0.00025 -0.00122 0.00057
Br23 0.00068 -0.00074 0.00058
Br24 0.00058 0.00106 0.00187
Tl1 0.00070 -0.00020 0.00107
Tl2 0.00020 -0.00047 0.00032
Tl3 -0.00027 0.00005 -0.00003
Tl4 0.00066 -0.00058 0.00064
Tl5 -0.00063 -0.00057 -0.00010
Tl6 0.00061 0.00032 0.00003
Tl7 0.00046 0.00076 -0.00062
Tl8 0.00101 -0.00126 -0.00153
Tl9 -0.00012 0.00010 -0.00063
Tl10 0.00209 -0.00028 -0.00042
Tl11 0.00002 -0.00112 -0.00234
Tl12 -0.00050 0.00058 0.00178
Tl13 -0.00085 -0.00070 -0.00017
Tl14 -0.00051 0.00050 -0.00146
Tl15 -0.00092 0.00008 -0.00051
Tl16 0.00030 -0.00034 0.00029

Br10 moved by -0.01500 0.00001 -0.00001
Cl1 -0.00021 0.00157 0.00137
Cl2 0.00020 0.00019 0.00059
Cl3 -0.00096 -0.00035 -0.00073
Cl4 0.00001 0.00149 0.00169
Sc1 0.00149 0.00016 0.00069
Sc2 -0.00073 0.00033 -0.00135
Fe1 -0.00913 -0.00525 0.00776
Fe2 0.00116 0.00072 -0.00066
Br1 0.00139 0.00025 -0.00070
Br2 -0.00005 -0.00075 -0.00136
Br3 -0.00089 -0.00684 0.00057
Br4 0.00042 0.00082 0.00090
Br5 0.00007 0.00063 0.00044
Br6 -0.01034 -0.00087 0.00551
Br7 -0.00141 -0.00023 -0.00110
Br8 -0.00083 0.00451 -0.00437
Br9 0.00085 -0.00018 0.00069
Br10 0.02740 0.00267 -0.00922
Br11 -0.00038 -0.00154 -0.00081
Br12 0.00046 0.00265 0.00014
Br13 0.00054 -0.00174 -0.00139
Br14 -0.00165 -0.00060 -0.00106
Br15 -0.00162 0.00046 0.00028
Br16 -0.00077 0.00096 0.00010
Br17 -0.00068 -0.00075 -0.00020
Br18 0.00045 -0.00041 -0.00031
Br19 0.00086 0.00087 0.00075
Br20 0.00037 -0.00027 0.00120
Br21 0.00034 0.00007 -0.00059
Br22 -0.00051 -0.00114 0.00079
Br23 -0.00156 -0.00242 -0.00013
Br24 0.00040 0.00215 -0.00161
Tl1 0.00014 0.00011 0.00099
Tl2 -0.00065 -0.00094 0.00065
Tl3 0.00032 -0.00040 -0.00153
Tl4 -0.00115 0.00141 0.00090
Tl5 -0.00103 -0.00107 -0.00026
Tl6 -0.00111 0.00028 -0.00005
Tl7 0.00025 0.00092 -0.00109
Tl8 -0.00181 0.00068 0.00302
Tl9 0.00012 0.00052 0.00038
Tl10 -0.00305 -0.00024 -0.00056
Tl11 0.00119 0.00034 -0.00310
Tl12 0.00005 0.00086 0.00156
Tl13 0.00048 -0.00065 0.00217
Tl14 -0.00011 0.00091 -0.00123
Tl15 0.00117 0.00084 -0.00012
Tl16 0.00049 -0.00073 0.00040

Br10 moved by 0.00001 0.01500 -0.00001
Cl1 -0.00020 0.00125 0.00116
Cl2 0.00167 0.00230 0.00185
Cl3 -0.00036 -0.00033 -0.00125
Cl4 -0.00006 0.00156 0.00151
Sc1 0.00005 -0.00160 0.00043
Sc2 -0.00050 -0.00007 -0.00118
Fe1 0.00537 0.01701 -0.01007
Fe2 0.00073 0.00048 0.00044
Br1 -0.00102 -0.00381 -0.00185
Br2 -0.00018 0.00016 -0.00114
Br3 0.00555 0.01212 0.00142
Br4 0.00022 0.00118 0.00079
Br5 0.00113 0.00253 -0.00243
Br6 0.00314 -0.00163 -0.00080
Br7 -0.00117 0.00155 -0.00132
Br8 -0.00565 0.00653 -0.00612
Br9 0.00070 -0.00036 0.00057
Br10 -0.00395 -0.04804 0.01639
Br11 -0.00053 -0.00101 -0.00133
Br12 -0.00219 0.00651 -0.00174
Br13 0.00070 -0.00098 -0.00027
Br14 -0.00159 0.00047 -0.00030
Br15 0.00062 0.00110 -0.00058
Br16 -0.00072 0.00082 -0.00063
Br17 -0.00072 -0.00074 -0.00002
Br18 0.00066 -0.00067 0.00009
Br19 0.00092 0.00092 0.00071
Br20 0.00044 -0.00054 0.00079
Br21 0.00086 0.00119 -0.00005
Br22 -0.00043 -0.00093 0.00029
Br23 -0.00184 -0.00221 0.00028
Br24 0.00049 0.00133 0.00070
Tl1 0.00065 0.00018 0.00053
Tl2 0.00020 -0.00085 0.00151
Tl3 -0.00027 0.00033 -0.00046
Tl4 -0.00157 0.00629 0.00223
Tl5 -0.00093 -0.00145 0.00062
Tl6 0.00004 -0.00164 0.00038
Tl7 0.00044 0.00115 -0.00039
Tl8 0.00039 0.00064 0.00189
Tl9 -0.00011 -0.00126 -0.00031
Tl10 0.00080 0.00096 -0.00027
Tl11 -0.00044 -0.00162 -0.00210
Tl12 -0.00046 0.00026 0.00165
Tl13 -0.00077 0.00077 -0.00031
Tl14 -0.00037 0.00117 -0.00149
Tl15 -0.00029 -0.00017 -0.00022
Tl16 0.00054 -0.00085 0.00036

Br10 moved by -0.00001 -0.01500 0.00001
Cl1 0.00069 0.00091 0.00084
Cl2 -0.00053 -0.00065 0.00010
Cl3 -0.00103 -0.00056 -0.00041
Cl4 -0.00019 0.00141 0.00151
Sc1 0.00056 0.00163 0.00101
Sc2 0.00023 -0.00031 -0.00047
Fe1 -0.00518 -0.01740 0.01356
Fe2 0.00096 0.00125 -0.00158
Br1 0.00020 0.00269 -0.00178
Br2 0.00050 -0.00186 -0.00166
Br3 -0.00524 -0.01297 0.00057
Br4 -0.00144 -0.00114 -0.00063
Br5 -0.00041 0.00012 0.00134
Br6 -0.00296 0.00227 0.00023
Br7 0.00000 -0.00326 -0.00061
Br8 0.00550 -0.00746 0.00587
Br9 0.00069 0.00009 0.00043
Br10 0.00328 0.04714 -0.01714
Br11 -0.00050 -0.00186 -0.00070
Br12 0.00271 -0.00326 0.00381
Br13 0.00017 -0.00127 -0.00146
Br14 0.00012 -0.00027 -0.00142
Br15 0.00010 0.00037 0.00133
Br16 -0.00065 0.00067 0.00069
Br17 -0.00090 -0.00058 -0.00141
Br18 0.00036 -0.00066 0.00057
Br19 0.00065 0.00083 0.00066
Br20 0.00041 -0.00011 0.00136
Br21 0.00084 -0.00087 -0.00012
Br22 -0.00033 -0.00144 0.00107
Br23 0.00097 -0.00092 0.00017
Br24 0.00049 0.00190 -0.00049
Tl1 0.00018 -0.00027 0.00152
Tl2 -0.00065 -0.00056 -0.00055
Tl3 0.00034 -0.00068 -0.00110
Tl4 0.00120 -0.00572 -0.00085
Tl5 -0.00073 -0.00019 -0.00097
Tl6 -0.00055 0.00224 -0.00040
Tl7 0.00027 0.00053 -0.00134
Tl8 -0.00123 -0.00119 -0.00037
Tl9 0.00012 0.00187 0.00007
Tl10 -0.00152 -0.00149 -0.00060
Tl11 0.00165 0.00087 -0.00334
Tl12 0.00001 0.00118 0.00168
Tl13 0.00029 -0.00210 0.00227
Tl14 -0.00025 0.00023 -0.00120
Tl15 0.00056 0.00107 -0.00041
Tl16 0.00024 -0.00022 0.00033

Br10 moved by 0.00001 0.00493 0.01417
Cl1 0.00003 0.00071 -0.00010
Cl2 0.00115 0.00162 0.00095
Cl3 -0.00085 -0.00062 -0.00059
Cl4 -0.00022 0.00194 0.00277
Sc1 0.00066 -0.00045 0.00225
Sc2 -0.00022 -0.00104 -0.00331
Fe1 -0.00443 -0.00611 0.01879
Fe2 0.00098 0.00167 -0.00204
Br1 -0.00118 0.00084 0.01466
Br2 0.00023 -0.00091 -0.00145
Br3 0.00154 0.00155 -0.00179
Br4 0.00050 0.00110 0.00135
Br5 -0.00025 0.00019 0.00079
Br6 -0.00500 -0.00040 0.00096
Br7 -0.00140 0.00040 -0.00140
Br8 0.00259 -0.00400 0.00056
Br9 0.00082 -0.00015 0.00153
Br10 0.00713 -0.00050 -0.04497
Br11 -0.00044 -0.00161 -0.00045
Br12 0.00111 0.00018 0.00075
Br13 0.00086 0.00070 0.00133
Br14 -0.00119 0.00068 -0.00078
Br15 0.00049 -0.00002 0.00196
Br16 -0.00065 0.00063 0.00043
Br17 -0.00073 -0.00068 0.00028
Br18 0.00042 -0.00073 0.00078
Br19 0.00102 0.00110 0.00109
Br20 0.00041 -0.00010 0.00168
Br21 0.00032 0.00035 -0.00117
Br22 -0.00049 -0.00145 0.00137
Br23 -0.00198 -0.00152 -0.00053
Br24 0.00036 0.00131 0.00129
Tl1 0.00015 -0.00078 0.00002
Tl2 -0.00060 -0.00033 -0.00029
Tl3 0.00079 -0.00029 -0.00192
Tl4 -0.00093 0.00299 0.00216
Tl5 -0.00094 -0.00080 -0.00069
Tl6 -0.00044 0.00044 0.00044
Tl7 0.00036 0.00105 -0.00204
Tl8 -0.00161 0.00126 0.00500
Tl9 -0.00016 0.00028 0.00042
Tl10 -0.00067 -0.00007 0.00044
Tl11 0.00143 0.00089 -0.00251
Tl12 0.00001 0.00071 0.00101
Tl13 0.00058 -0.00086 0.00258
Tl14 -0.00039 0.00060 -0.00202
Tl15 0.00032 0.00071 0.00086
Tl16 0.00052 -0.00051 -0.00044

Br10 moved by -0.00001 -0.00493 -0.01417
Cl1 0.00046 0.00146 0.00211
Cl2 -0.00004 -0.00001 0.00098
Cl3 -0.00055 -0.00026 -0.00107
Cl4 -0.00003 0.00102 0.00025
Sc1 -0.00003 0.00049 -0.00082
Sc2 -0.00005 0.00069 0.00169
Fe1 0.00477 0.00575 -0.01595
Fe2 0.00071 0.00003 0.00091
Br1 0.00033 -0.00196 -0.01769
Br2 0.00007 -0.00079 -0.00135
Br3 -0.00105 -0.00202 0.00379
Br4 -0.00173 -0.00108 -0.00119
Br5 0.00097 0.00248 -0.00189
Br6 0.00511 0.00101 -0.00151
Br7 0.00023 -0.00213 -0.00052
Br8 -0.00286 0.00323 -0.00099
Br9 0.00058 -0.00013 -0.00053
Br10 -0.00788 -0.00087 0.04428
Br11 -0.00059 -0.00126 -0.00158
Br12 -0.00051 0.00293 0.00143
Br13 -0.00003 -0.00302 -0.00314
Br14 -0.00026 -0.00047 -0.00095
Br15 0.00024 0.00152 -0.00124
Br16 -0.00072 0.00087 -0.00036
Br17 -0.00088 -0.00065 -0.00171
Br18 0.00060 -0.00060 -0.00013
Br19 0.00054 0.00064 0.00028
Br20 0.00044 -0.00055 0.00046
Br21 0.00138 -0.00004 0.00101
Br22 -0.00027 -0.00091 -0.00001
Br23 0.00114 -0.00163 0.00098
Br24 0.00062 0.00191 -0.00108
Tl1 0.00067 0.00068 0.00205
Tl2 0.00015 -0.00108 0.00126
Tl3 -0.00071 -0.00006 0.00037
Tl4 0.00048 -0.00228 -0.00066
Tl5 -0.00072 -0.00083 0.00034
Tl6 -0.00007 0.00017 -0.00047
Tl7 0.00035 0.00062 0.00034
Tl8 0.00071 -0.00176 -0.00349
Tl9 0.00016 0.00034 -0.00068
Tl10 -0.00006 -0.00048 -0.00132
Tl11 -0.00023 -0.00167 -0.00294
Tl12 -0.00047 0.00072 0.00233
Tl13 -0.00096 -0.00049 -0.00056
Tl14 -0.00022 0.00080 -0.00066
Tl15 -0.00006 0.00020 -0.00150
Tl16 0.00027 -0.00055 0.00113

Br11 moved by 0.01500 -0.00001 0.00001
Cl1 0.00046 0.00115 0.00107
Cl2 0.00120 0.00084 0.00049
Cl3 -0.00053 -0.00048 -0.00092
Cl4 -0.00051 0.00199 0.00200
Sc1 -0.00081 0.00035 0.00056
Sc2 0.00061 -0.00061 -0.00031
Fe1 0.00104 0.00066 0.00078
Fe2 0.00024 0.00036 -0.00021
Br1 -0.00073 -0.00117 -0.00241
Br2 0.00914 -0.00034 -0.00290
Br3 0.00005 0.00004 0.00092
Br4 -0.00071 0.00002 0.00003
Br5 0.00020 -0.00114 0.00110
Br6 0.00012 0.00029 -0.00025
Br7 0.00031 -0.00093 -0.00045
Br8 -0.00029 -0.00047 -0.00052
Br9 0.00076 0.00243 -0.00100
Br10 -0.00069 -0.00101 0.00021
Br11 -0.03514 -0.00036 -0.00048
Br12 0.00024 0.00156 0.00106
Br13 0.00021 -0.00147 -0.00082
Br14 0.00043 0.00149 -0.00003
Br15 0.00045 0.00077 0.00019
Br16 -0.00032 0.00078 0.00041
Br17 -0.00104 -0.00057 -0.00020
Br18 0.00115 -0.00059 -0.00008
Br19 0.00082 0.00089 0.00066
Br20 0.00820 -0.00022 0.00225
Br21 0.00100 0.00013 0.00008
Br22 0.00070 -0.00253 -0.00043
Br23 -0.00042 -0.00157 0.00019
Br24 0.00237 0.00128 0.00016
Tl1 0.00143 -0.00166 0.00070
Tl2 0.00041 -0.00005 0.00060
Tl3 -0.00052 -0.00019 -0.00081
Tl4 -0.00029 0.00042 0.00076
Tl5 -0.00059 -0.00051 0.00006
Tl6 0.00030 0.00012 -0.00074
Tl7 0.00087 0.00099 -0.00024
Tl8 -0.00013 -0.00070 0.00046
Tl9 0.00003 0.00044 -0.00026
Tl10 -0.00031 -0.00040 -0.00029
Tl11 0.00054 -0.00037 -0.00270
Tl12 0.01098 0.00032 0.00146
Tl13 -0.00059 -0.00087 0.00155
Tl14 -0.00057 0.00057 -0.00128
Tl15 -0.00012 0.00053 -0.00032
Tl16 0.00004 -0.00023 -0.00013

Br11 moved by -0.01500 0.00001 -0.00001
Cl1 0.00004 0.00102 0.00093
Cl2 -0.00010 0.00076 0.00143
Cl3 -0.00087 -0.00039 -0.00073
Cl4 0.00026 0.00098 0.00102
Sc1 0.00144 -0.00028 0.00091
Sc2 -0.00088 0.00024 -0.00134
Fe1 -0.00040 -0.00037 0.00161
Fe2 0.00146 0.00132 -0.00097
Br1 -0.00009 0.00006 -0.00112
Br2 -0.00870 -0.00132 -0.00007
Br3 0.00044 -0.00057 0.00106
Br4 -0.00050 0.00002 0.00015
Br5 0.00053 0.00381 -0.00220
Br6 0.00000 0.00033 -0.00028
Br7 -0.00146 -0.00081 -0.00149
Br8 0.00003 -0.00034 0.00014
Br9 0.00064 -0.00272 0.00201
Br10 -0.00042 -0.00097 0.00003
Br11 0.03476 -0.00252 -0.00155
Br12 0.00035 0.00156 0.00109
Br13 0.00067 -0.00078 -0.00091
Br14 -0.00189 -0.00130 -0.00170
Br15 0.00025 0.00071 0.00056
Br16 -0.00107 0.00071 -0.00034
Br17 -0.00058 -0.00075 -0.00121
Br18 -0.00013 -0.00074 0.00075
Br19 0.00075 0.00086 0.00070
Br20 -0.00725 -0.00044 0.00004
Br21 0.00068 0.00019 -0.00026
Br22 -0.00147 0.00019 0.00181
Br23 -0.00046 -0.00158 0.00025
Br24 -0.00139 0.00194 0.00006
Tl1 -0.00055 0.00144 0.00136
Tl2 -0.00081 -0.00127 0.00036
Tl3 0.00059 -0.00016 -0.00075
Tl4 -0.00023 0.00045 0.00080
Tl5 -0.00109 -0.00113 -0.00041
Tl6 -0.00080 0.00051 0.00072
Tl7 -0.00016 0.00067 -0.00148
Tl8 -0.00064 0.00002 0.00095
Tl9 -0.00003 0.00018 0.00002
Tl10 -0.00039 -0.00015 -0.00056
Tl11 0.00066 -0.00040 -0.00274
Tl12 -0.01238 0.00115 0.00189
Tl13 0.00012 -0.00048 0.00041
Tl14 -0.00005 0.00084 -0.00142
Tl15 0.00037 0.00037 -0.00030
Tl16 0.00075 -0.00085 0.00082

Br11 moved by 0.00001 0.01500 -0.00001
Cl1 0.00027 0.00095 0.00102
Cl2 -0.00014 0.00039 0.00202
Cl3 -0.00070 -0.00058 -0.00086
Cl4 -0.00069 0.00276 0.00235
Sc1 0.00066 0.00168 0.00052
Sc2 0.00049 -0.00243 0.00039
Fe1 -0.00056 -0.00177 0.00212
Fe2 0.00048 0.00194 -0.00062
Br1 -0.00001 0.00059 -0.00090
Br2 0.00165 -0.00176 -0.00222
Br3 0.00008 0.00014 0.00071
Br4 -0.00068 0.00045 -0.00032
Br5 -0.00081 0.00666 -0.00375
Br6 -0.00021 0.00092 -0.00049
Br7 -0.00072 -0.00121 -0.00093
Br8 -0.00026 -0.00023 -0.00093
Br9 0.00232 0.00503 -0.00256
Br10 -0.00045 -0.00056 -0.00022
Br11 0.00037 -0.01978 0.00931
Br12 0.00029 0.00136 0.00135
Br13 0.00067 -0.00069 -0.00130
Br14 -0.00189 -0.00080 -0.00037
Br15 -0.00008 0.00049 0.00018
Br16 -0.00025 0.00032 0.00098
Br17 -0.00069 -0.00051 -0.00165
Br18 0.00056 -0.00091 0.00041
Br19 0.00108 0.00145 0.00041
Br20 -0.00071 -0.00112 0.00068
Br21 0.00145 -0.00017 -0.00031
Br22 0.00045 -0.00180 0.00098
Br23 -0.00044 -0.00144 -0.00021
Br24 0.00065 0.00723 0.00019
Tl1 -0.00012 0.00247 0.00136
Tl2 -0.00060 -0.00010 0.00049
Tl3 0.00006 -0.00109 -0.00143
Tl4 -0.00026 0.00033 0.00146
Tl5 -0.00064 -0.00103 -0.00080
Tl6 -0.00035 0.00147 -0.00224
Tl7 0.00046 0.00223 -0.00365
Tl8 -0.00058 -0.00066 -0.00010
Tl9 -0.00003 0.00030 0.00019
Tl10 -0.00034 -0.00026 -0.00016
Tl11 0.00058 -0.00021 -0.00282
Tl12 -0.00027 0.00127 0.00194
Tl13 -0.00009 -0.00138 0.00061
Tl14 -0.00044 0.00080 -0.00098
Tl15 0.00021 0.00041 0.00007
Tl16 0.00022 -0.00114 0.00010

Br11 moved by -0.00001 -0.01500 0.00001
Cl1 0.00022 0.00123 0.00099
Cl2 0.00126 0.00123 -0.00011
Cl3 -0.00070 -0.00031 -0.00080
Cl4 0.00044 0.00022 0.00069
Sc1 -0.00004 -0.00168 0.00091
Sc2 -0.00076 0.00205 -0.00206
Fe1 0.00120 0.00206 0.00030
Fe2 0.00121 -0.00019 -0.00051
Br1 -0.00081 -0.00170 -0.00263
Br2 -0.00133 0.00004 -0.00055
Br3 0.00040 -0.00068 0.00126
Br4 -0.00053 -0.00042 0.00050
Br5 0.00147 -0.00387 0.00258
Br6 0.00032 -0.00029 -0.00006
Br7 -0.00043 -0.00052 -0.00098
Br8 0.00001 -0.00059 0.00053
Br9 -0.00099 -0.00544 0.00365
Br10 -0.00066 -0.00142 0.00045
Br11 -0.00169 0.01699 -0.01135
Br12 0.00030 0.00177 0.00080
Br13 0.00020 -0.00154 -0.00043
Br14 0.00046 0.00103 -0.00137
Br15 0.00078 0.00099 0.00056
Br16 -0.00111 0.00117 -0.00090
Br17 -0.00094 -0.00080 0.00024
Br18 0.00047 -0.00042 0.00023
Br19 0.00047 0.00029 0.00097
Br20 0.00156 0.00048 0.00143
Br21 0.00023 0.00048 0.00014
Br22 -0.00119 -0.00059 0.00039
Br23 -0.00043 -0.00171 0.00065
Br24 0.00038 -0.00401 0.00003
Tl1 0.00114 -0.00289 0.00070
Tl2 0.00028 -0.00107 0.00048
Tl3 0.00000 0.00074 -0.00013
Tl4 -0.00027 0.00055 0.00010
Tl5 -0.00102 -0.00059 0.00044
Tl6 -0.00014 -0.00085 0.00218
Tl7 0.00026 -0.00056 0.00197
Tl8 -0.00018 -0.00003 0.00152
Tl9 0.00004 0.00033 -0.00045
Tl10 -0.00036 -0.00029 -0.00068
Tl11 0.00062 -0.00056 -0.00261
Tl12 -0.00018 0.00016 0.00139
Tl13 -0.00040 0.00002 0.00137
Tl14 -0.00017 0.00059 -0.00171
Tl15 0.00005 0.00052 -0.00070
Tl16 0.00056 0.00008 0.00057

Br11 moved by 0.00001 0.00493 0.01417
Cl1 0.00008 0.00183 0.00172
Cl2 -0.00079 0.00169 0.00167
Cl3 -0.00049 0.00021 -0.00013
Cl4 -0.00025 0.00137 0.00135
Sc1 0.00125 -0.00120 0.00090
Sc2 -0.00015 0.00121 -0.00025
Fe1 0.00032 0.00114 0.00162
Fe2 0.00019 -0.00023 -0.00050
Br1 -0.00036 -0.00069 -0.00194
Br2 -0.00343 -0.00163 -0.00111
Br3 0.00131 -0.00255 0.00161
Br4 -0.00046 -0.00025 0.00074
Br5 0.00093 0.00036 -0.00112
Br6 0.00020 0.00022 -0.00022
Br7 0.00016 -0.00074 -0.00071
Br8 -0.00053 -0.00187 -0.00094
Br9 0.00023 -0.00103 -0.00026
Br10 -0.00072 -0.00115 0.00068
Br11 0.00017 0.00228 -0.02504
Br12 0.00032 0.00174 0.00231
Br13 -0.00088 -0.00383 0.00000
Br14 -0.00136 -0.00004 -0.00154
Br15 0.00170 0.00117 0.00132
Br16 0.00046 0.00171 0.00079
Br17 -0.00042 -0.00196 -0.00156
Br18 -0.00002 -0.00046 0.00043
Br19 0.00065 0.00069 0.00074
Br20 0.00360 -0.00090 0.00163
Br21 -0.00078 0.00070 0.00096
Br22 0.00022 -0.00131 0.00003
Br23 -0.00044 -0.00197 0.00112
Br24 0.00057 0.00382 -0.00038
Tl1 0.00035 0.00034 0.00311
Tl2 -0.00030 -0.00058 0.00243
Tl3 -0.00003 -0.00003 0.00000
Tl4 -0.00029 0.00105 -0.00046
Tl5 -0.00051 -0.00173 -0.00112
Tl6 -0.00050 0.00159 0.00831
Tl7 0.00101 0.00204 0.00854
Tl8 -0.00076 -0.00144 -0.00030
Tl9 0.00018 0.00035 -0.00151
Tl10 -0.00049 -0.00037 -0.00175
Tl11 0.00061 -0.00126 -0.00442
Tl12 -0.00055 0.00122 0.00382
Tl13 0.00000 -0.00097 0.00117
Tl14 -0.00024 0.00130 -0.00158
Tl15 0.00008 0.00108 -0.00064
Tl16 0.00015 -0.00092 0.00046

Br11 moved by -0.00001 -0.00493 -0.01417
Cl1 0.00042 0.00035 0.00030
Cl2 0.00194 -0.00010 0.00023
Cl3 -0.00090 -0.00109 -0.00154
Cl4 0.00001 0.00159 0.00165
Sc1 -0.00063 0.00123 0.00047
Sc2 -0.00011 -0.00156 -0.00134
Fe1 0.00034 -0.00087 0.00072
Fe2 0.00149 0.00195 -0.00059
Br1 -0.00046 -0.00041 -0.00157
Br2 0.00377 -0.00005 -0.00165
Br3 -0.00085 0.00207 0.00037
Br4 -0.00076 0.00028 -0.00058
Br5 -0.00021 0.00226 0.00007
Br6 -0.00009 0.00040 -0.00031
Br7 -0.00133 -0.00099 -0.00122
Br8 0.00028 0.00109 0.00056
Br9 0.00117 0.00079 0.00122
Br10 -0.00040 -0.00084 -0.00043
Br11 -0.00153 -0.00515 0.02298
Br12 0.00028 0.00139 -0.00016
Br13 0.00173 0.00153 -0.00173
Br14 -0.00009 0.00025 -0.00017
Br15 -0.00096 0.00032 -0.00058
Br16 -0.00181 -0.00020 -0.00069
Br17 -0.00120 0.00061 0.00013
Br18 0.00103 -0.00087 0.00022
Br19 0.00091 0.00106 0.00062
Br20 -0.00270 0.00023 0.00048
Br21 0.00250 -0.00040 -0.00114
Br22 -0.00097 -0.00106 0.00131
Br23 -0.00043 -0.00118 -0.00067
Br24 0.00039 -0.00059 0.00060
Tl1 0.00050 -0.00049 -0.00103
Tl2 -0.00012 -0.00077 -0.00148
Tl3 0.00011 -0.00032 -0.00156
Tl4 -0.00024 -0.00017 0.00202
Tl5 -0.00115 0.00009 0.00077
Tl6 0.00005 -0.00084 -0.00891
Tl7 -0.00024 -0.00050 -0.00967
Tl8 0.00001 0.00077 0.00171
Tl9 -0.00018 0.00028 0.00126
Tl10 -0.00021 -0.00018 0.00089
Tl11 0.00058 0.00050 -0.00102
Tl12 0.00010 0.00022 -0.00049
Tl13 -0.00048 -0.00039 0.00077
Tl14 -0.00037 0.00010 -0.00110
Tl15 0.00018 -0.00017 -0.00001
Tl16 0.00063 -0.00015 0.00024

Br12 moved by 0.01500 -0.00001 0.00001
Cl1 0.00708 0.00119 0.00030
Cl2 0.00102 0.00081 0.00149
Cl3 0.00571 -0.00032 -0.00017
Cl4 -0.00040 0.00111 0.00155
Sc1 -0.00095 0.00015 0.00029
Sc2 0.00062 -0.00067 -0.00027
Fe1 0.00113 0.00068 0.00070
Fe2 -0.00005 0.00056 -0.00014
Br1 -0.00061 -0.00024 -0.00183
Br2 0.00039 -0.00076 -0.00130
Br3 -0.00003 -0.00083 0.00041
Br4 -0.00052 0.00268 -0.00151
Br5 0.00019 0.00129 -0.00044
Br6 -0.00023 0.00015 -0.00075
Br7 0.00005 -0.00099 -0.00168
Br8 -0.00007 -0.00045 -0.00018
Br9 0.00058 -0.00013 0.00047
Br10 -0.00072 -0.00345 0.00184
Br11 -0.00057 -0.00144 -0.00099
Br12 -0.02963 0.00168 0.00111
Br13 0.00002 -0.00054 -0.00030
Br14 -0.00067 0.00012 -0.00067
Br15 0.00168 -0.00098 -0.00085
Br16 -0.00009 0.00079 -0.00068
Br17 -0.00081 -0.00061 -0.00074
Br18 0.00103 -0.00050 0.00095
Br19 0.00055 0.00100 0.00115
Br20 0.00061 -0.00041 0.00097
Br21 0.00201 0.00188 0.00087
Br22 -0.00023 -0.00115 0.00052
Br23 0.00151 -0.00171 0.00025
Br24 0.00053 0.00162 0.00012
Tl1 0.00048 0.00005 0.00091
Tl2 -0.00016 -0.00083 0.00062
Tl3 -0.00002 -0.00017 -0.00082
Tl4 -0.00086 0.00041 0.00079
Tl5 -0.00013 -0.00061 0.00057
Tl6 0.00001 -0.00002 -0.00033
Tl7 0.00064 0.00119 -0.00063
Tl8 0.00032 -0.00057 0.00026
Tl9 0.00086 -0.00104 -0.00033
Tl10 0.00078 0.00115 -0.00042
Tl11 0.01055 -0.00073 -0.00248
Tl12 -0.00032 0.00071 0.00167
Tl13 -0.00047 -0.00051 0.00085
Tl14 -0.00071 0.00100 -0.00189
Tl15 -0.00023 0.00022 0.00028
Tl16 0.00011 -0.00077 0.00047

Br12 moved by -0.01500 0.00001 -0.00001
Cl1 -0.00668 0.00096 0.00185
Cl2 0.00008 0.00080 0.00045
Cl3 -0.00719 -0.00055 -0.00162
Cl4 0.00014 0.00184 0.00148
Sc1 0.00156 -0.00015 0.00110
Sc2 -0.00089 0.00032 -0.00136
Fe1 -0.00048 -0.00042 0.00167
Fe2 0.00173 0.00118 -0.00095
Br1 -0.00022 -0.00085 -0.00169
Br2 -0.00008 -0.00093 -0.00150
Br3 0.00051 0.00032 0.00157
Br4 -0.00071 -0.00262 0.00167
Br5 0.00052 0.00136 -0.00065
Br6 0.00034 0.00048 0.00021
Br7 -0.00120 -0.00074 -0.00024
Br8 -0.00018 -0.00035 -0.00021
Br9 0.00081 -0.00015 0.00052
Br10 -0.00040 0.00145 -0.00158
Br11 -0.00046 -0.00143 -0.00104
Br12 0.02964 0.00148 0.00104
Br13 0.00085 -0.00172 -0.00143
Br14 -0.00077 0.00009 -0.00105
Br15 -0.00095 0.00244 0.00157
Br16 -0.00128 0.00071 0.00073
Br17 -0.00081 -0.00072 -0.00068
Br18 0.00001 -0.00083 -0.00030
Br19 0.00102 0.00074 0.00021
Br20 0.00024 -0.00025 0.00116
Br21 -0.00030 -0.00153 -0.00103
Br22 -0.00051 -0.00121 0.00085
Br23 -0.00238 -0.00144 0.00019
Br24 0.00045 0.00160 0.00010
Tl1 0.00035 -0.00015 0.00116
Tl2 -0.00029 -0.00058 0.00034
Tl3 0.00008 -0.00018 -0.00074
Tl4 0.00034 0.00046 0.00078
Tl5 -0.00153 -0.00101 -0.00090
Tl6 -0.00051 0.00064 0.00031
Tl7 0.00008 0.00048 -0.00109
Tl8 -0.00107 -0.00013 0.00114
Tl9 -0.00091 0.00178 0.00008
Tl10 -0.00155 -0.00181 -0.00043
Tl11 -0.00854 -0.00006 -0.00295
Tl12 -0.00014 0.00073 0.00167
Tl13 -0.00001 -0.00084 0.00110
Tl14 0.00009 0.00041 -0.00080
Tl15 0.00048 0.00069 -0.00091
Tl16 0.00068 -0.00031 0.00023

Br12 moved by 0.00001 0.01500 -0.00001
Cl1 0.00128 0.00018 0.00034
Cl2 0.00027 0.00043 0.00104
Cl3 -0.00160 -0.00125 -0.00115
Cl4 0.00013 0.00204 0.00107
Sc1 0.00068 0.00169 0.00052
Sc2 0.00050 -0.00256 0.00034
Fe1 -0.00047 -0.00182 0.00205
Fe2 0.00047 0.00214 -0.00080
Br1 -0.00062 -0.00002 -0.00211
Br2 0.00013 -0.00091 -0.00134
Br3 0.00057 0.00080 0.00178
Br4 0.00109 0.00529 -0.00307
Br5 0.00048 0.00177 -0.00093
Br6 -0.00015 0.00051 -0.00113
Br7 -0.00134 -0.00101 0.00052
Br8 -0.00041 0.00020 -0.00041
Br9 0.00061 0.00030 0.00012
Br10 -0.00162 0.00383 -0.00299
Br11 -0.00051 -0.00164 -0.00076
Br12 0.00052 -0.01908 0.01062
Br13 -0.00012 0.00006 -0.00002
Br14 -0.00023 -0.00024 -0.00099
Br15 0.00149 -0.00003 0.00091
Br16 -0.00047 0.00041 0.00016
Br17 -0.00053 -0.00007 -0.00098
Br18 0.00106 -0.00098 0.00158
Br19 0.00093 0.00105 -0.00021
Br20 0.00042 -0.00041 0.00111
Br21 -0.00030 -0.00079 0.00041
Br22 -0.00094 -0.00148 0.00051
Br23 -0.00058 0.00416 0.00047
Br24 0.00047 0.00175 -0.00034
Tl1 0.00042 -0.00002 0.00134
Tl2 -0.00022 -0.00073 0.00079
Tl3 0.00000 -0.00029 -0.00003
Tl4 -0.00022 -0.00047 0.00018
Tl5 -0.00051 0.00062 -0.00314
Tl6 -0.00048 0.00000 -0.00076
Tl7 0.00055 0.00066 -0.00153
Tl8 -0.00062 0.00087 -0.00165
Tl9 -0.00045 0.00279 0.00007
Tl10 0.00035 0.00205 -0.00065
Tl11 0.00032 0.00064 -0.00232
Tl12 -0.00024 0.00088 0.00145
Tl13 -0.00014 -0.00067 0.00137
Tl14 -0.00047 0.00005 -0.00161
Tl15 0.00025 -0.00030 -0.00061
Tl16 0.00026 -0.00044 0.00075

Br12 moved by -0.00001 -0.01500 0.00001
Cl1 -0.00078 0.00200 0.00164
Cl2 0.00084 0.00117 0.00087
Cl3 0.00020 0.00036 -0.00048
Cl4 -0.00038 0.00091 0.00195
Sc1 -0.00007 -0.00162 0.00092
Sc2 -0.00077 0.00221 -0.00195
Fe1 0.00114 0.00208 0.00031
Fe2 0.00122 -0.00046 -0.00035
Br1 -0.00020 -0.00106 -0.00141
Br2 0.00018 -0.00080 -0.00147
Br3 -0.00009 -0.00132 0.00021
Br4 -0.00224 -0.00512 0.00315
Br5 0.00023 0.00088 -0.00014
Br6 0.00027 0.00013 0.00060
Br7 0.00017 -0.00073 -0.00242
Br8 0.00017 -0.00101 0.00003
Br9 0.00078 -0.00057 0.00087
Br10 0.00056 -0.00594 0.00332
Br11 -0.00052 -0.00123 -0.00127
Br12 0.00041 0.02220 -0.00847
Br13 0.00100 -0.00233 -0.00172
Br14 -0.00121 0.00045 -0.00074
Br15 -0.00080 0.00154 -0.00017
Br16 -0.00091 0.00109 -0.00008
Br17 -0.00108 -0.00125 -0.00045
Br18 -0.00005 -0.00035 -0.00095
Br19 0.00064 0.00068 0.00157
Br20 0.00043 -0.00023 0.00103
Br21 0.00197 0.00108 -0.00058
Br22 0.00020 -0.00088 0.00087
Br23 -0.00033 -0.00730 -0.00003
Br24 0.00051 0.00147 0.00056
Tl1 0.00040 -0.00008 0.00073
Tl2 -0.00024 -0.00068 0.00015
Tl3 0.00007 -0.00007 -0.00153
Tl4 -0.00030 0.00134 0.00138
Tl5 -0.00116 -0.00225 0.00274
Tl6 -0.00003 0.00063 0.00073
Tl7 0.00016 0.00100 -0.00018
Tl8 -0.00014 -0.00156 0.00310
Tl9 0.00027 -0.00186 -0.00032
Tl10 -0.00125 -0.00291 -0.00021
Tl11 0.00089 -0.00140 -0.00312
Tl12 -0.00021 0.00056 0.00188
Tl13 -0.00034 -0.00071 0.00059
Tl14 -0.00014 0.00134 -0.00106
Tl15 0.00001 0.00122 -0.00004
Tl16 0.00053 -0.00061 -0.00006

Br12 moved by 0.00001 0.00493 0.01417
Cl1 -0.00251 0.00055 0.00125
Cl2 0.00127 0.00098 0.00096
Cl3 0.00196 -0.00082 -0.00052
Cl4 -0.00123 -0.00101 0.00219
Sc1 0.00139 -0.00099 0.00087
Sc2 -0.00010 0.00134 -0.00039
Fe1 0.00042 0.00130 0.00163
Fe2 0.00010 -0.00029 -0.00048
Br1 0.00076 -0.00317 -0.00095
Br2 -0.00002 -0.00019 -0.00066
Br3 0.00030 -0.00042 0.00078
Br4 -0.00109 -0.00088 -0.00066
Br5 0.00022 0.00111 0.00004
Br6 -0.00046 -0.00112 -0.00107
Br7 -0.00223 0.00044 0.00034
Br8 0.00001 -0.00050 -0.00015
Br9 0.00083 -0.00040 0.00116
Br10 -0.00003 -0.00199 -0.00037
Br11 -0.00053 -0.00124 0.00021
Br12 0.00051 0.00379 -0.02426
Br13 0.00030 -0.00128 -0.00104
Br14 -0.00218 0.00052 0.00003
Br15 0.00102 0.00053 -0.00028
Br16 -0.00155 0.00096 0.00016
Br17 -0.00091 -0.00083 -0.00061
Br18 0.00192 0.00052 0.00144
Br19 0.00130 -0.00060 -0.00013
Br20 0.00061 0.00038 0.00184
Br21 0.00025 -0.00001 -0.00072
Br22 0.00112 -0.00078 0.00164
Br23 -0.00043 0.00040 -0.00024
Br24 0.00055 0.00124 0.00094
Tl1 0.00043 -0.00017 -0.00030
Tl2 -0.00033 -0.00070 -0.00092
Tl3 0.00011 0.00044 -0.00206
Tl4 -0.00031 0.00059 0.00157
Tl5 -0.00086 0.00018 0.00943
Tl6 -0.00077 -0.00066 -0.00093
Tl7 0.00071 -0.00008 -0.00182
Tl8 -0.00065 0.00112 0.00955
Tl9 -0.00014 0.00066 0.00194
Tl10 0.00001 0.00042 0.00152
Tl11 0.00045 0.00039 -0.00047
Tl12 -0.00014 -0.00005 -0.00013
Tl13 -0.00034 -0.00017 0.00076
Tl14 -0.00054 0.00032 -0.00119
Tl15 0.00039 0.00007 -0.00004
Tl16 0.00042 0.00009 0.00014

Br12 moved by -0.00001 -0.00493 -0.01417
Cl1 0.00297 0.00161 0.00072
Cl2 -0.00014 0.00063 0.00096
Cl3 -0.00339 -0.00004 -0.00110
Cl4 0.00100 0.00402 0.00084
Sc1 -0.00077 0.00104 0.00062
Sc2 -0.00019 -0.00171 -0.00130
Fe1 0.00021 -0.00102 0.00080
Fe2 0.00160 0.00199 -0.00071
Br1 -0.00157 0.00202 -0.00258
Br2 0.00033 -0.00151 -0.00215
Br3 0.00018 -0.00010 0.00119
Br4 -0.00014 0.00088 0.00087
Br5 0.00050 0.00155 -0.00114
Br6 0.00057 0.00172 0.00052
Br7 0.00103 -0.00214 -0.00222
Br8 -0.00026 -0.00030 -0.00025
Br9 0.00057 0.00012 -0.00015
Br10 -0.00108 0.00004 0.00057
Br11 -0.00050 -0.00163 -0.00224
Br12 0.00039 -0.00068 0.02645
Br13 0.00057 -0.00097 -0.00068
Br14 0.00071 -0.00031 -0.00176
Br15 -0.00031 0.00096 0.00105
Br16 0.00020 0.00053 -0.00009
Br17 -0.00070 -0.00050 -0.00080
Br18 -0.00094 -0.00188 -0.00083
Br19 0.00026 0.00237 0.00150
Br20 0.00023 -0.00103 0.00031
Br21 0.00145 0.00031 0.00052
Br22 -0.00189 -0.00159 -0.00027
Br23 -0.00042 -0.00356 0.00069
Br24 0.00043 0.00198 -0.00072
Tl1 0.00039 0.00007 0.00236
Tl2 -0.00013 -0.00070 0.00188
Tl3 -0.00003 -0.00079 0.00050
Tl4 -0.00023 0.00029 -0.00001
Tl5 -0.00086 -0.00165 -0.01041
Tl6 0.00027 0.00126 0.00091
Tl7 0.00000 0.00176 0.00010
Tl8 -0.00015 -0.00194 -0.00757
Tl9 0.00011 0.00002 -0.00221
Tl10 -0.00074 -0.00102 -0.00236
Tl11 0.00075 -0.00116 -0.00496
Tl12 -0.00031 0.00150 0.00347
Tl13 -0.00014 -0.00119 0.00121
Tl14 -0.00008 0.00109 -0.00152
Tl15 -0.00013 0.00084 -0.00057
Tl16 0.00037 -0.00116 0.00054

Br13 moved by 0.01500 -0.00001 0.00001
Cl1 0.00076 0.00022 0.00032
Cl2 0.00066 0.00080 0.00084
Cl3 -0.00054 -0.00072 -0.00086
Cl4 0.00114 -0.00054 -0.00011
Sc1 -0.00002 0.00062 0.00081
Sc2 0.00650 -0.00907 -0.00767
Fe1 0.00103 -0.00001 0.00130
Fe2 -0.00034 0.00158 -0.00036
Br1 -0.00053 -0.00048 -0.00177
Br2 0.00029 -0.00097 -0.00144
Br3 -0.00032 -0.00009 0.00049
Br4 -0.00003 -0.00397 0.00049
Br5 0.00023 0.00140 -0.00061
Br6 -0.00015 0.00059 -0.00070
Br7 -0.00061 -0.00091 -0.00100
Br8 -0.00040 -0.00018 0.00088
Br9 -0.00090 0.00055 0.00143
Br10 -0.00066 -0.00073 0.00050
Br11 -0.00074 -0.00120 -0.00248
Br12 -0.00011 0.00101 0.00113
Br13 -0.03972 0.01442 0.00986
Br14 -0.00064 0.00008 -0.00084
Br15 0.00074 0.00029 0.00028
Br16 0.00011 0.00115 0.00022
Br17 0.01115 -0.00248 -0.00698
Br18 0.00230 -0.00307 0.00142
Br19 0.00154 0.00467 0.00294
Br20 0.00188 -0.00161 0.00154
Br21 0.00114 -0.00021 0.00015
Br22 -0.00015 -0.00146 0.00090
Br23 0.00783 -0.00013 -0.00370
Br24 0.00073 0.00156 -0.00012
Tl1 0.00033 -0.00022 0.00151
Tl2 -0.00048 -0.00054 0.00045
Tl3 0.00025 -0.00029 -0.00100
Tl4 0.00312 -0.00218 0.00432
Tl5 -0.00004 -0.00049 -0.00015
Tl6 -0.00016 0.00033 0.00008
Tl7 0.00238 0.00306 -0.00325
Tl8 -0.00017 -0.00029 0.00091
Tl9 0.00009 -0.00003 0.00028
Tl10 0.00104 -0.00230 -0.00162
Tl11 0.00042 -0.00005 -0.00277
Tl12 0.00011 0.00074 0.00135
Tl13 -0.00045 -0.00090 0.00112
Tl14 0.00209 0.00177 0.00164
Tl15 0.00003 0.00032 -0.00014
Tl16 -0.00070 -0.00003 0.00041

Br13 moved by -0.01500 0.00001 -0.00001
Cl1 -0.00027 0.00196 0.00170
Cl2 0.00045 0.00081 0.00108
Cl3 -0.00085 -0.00016 -0.00080
Cl4 -0.00139 0.00359 0.00319
Sc1 0.00064 -0.00059 0.00061
Sc2 -0.00686 0.00855 0.00589
Fe1 -0.00037 0.00029 0.00109
Fe2 0.00203 0.00012 -0.00079
Br1 -0.00030 -0.00062 -0.00175
Br2 0.00002 -0.00073 -0.00137
Br3 0.00081 -0.00041 0.00144
Br4 -0.00122 0.00402 -0.00034
Br5 0.00049 0.00126 -0.00047
Br6 0.00027 0.00003 0.00017
Br7 -0.00054 -0.00083 -0.00092
Br8 0.00014 -0.00062 -0.00124
Br9 0.00231 -0.00082 -0.00032
Br10 -0.00045 -0.00126 -0.00026
Br11 -0.00029 -0.00167 0.00044
Br12 0.00071 0.00213 0.00102
Br13 0.04072 -0.01654 -0.01143
Br14 -0.00080 0.00013 -0.00088
Br15 -0.00003 0.00120 0.00047
Br16 -0.00149 0.00035 -0.00015
Br17 -0.01260 0.00104 0.00538
Br18 -0.00128 0.00178 -0.00079
Br19 0.00004 -0.00295 -0.00159
Br20 -0.00105 0.00100 0.00059
Br21 0.00056 0.00052 -0.00032
Br22 -0.00061 -0.00090 0.00047
Br23 -0.00884 -0.00306 0.00425
Br24 0.00025 0.00166 0.00034
Tl1 0.00051 0.00012 0.00056
Tl2 0.00003 -0.00088 0.00050
Tl3 -0.00019 -0.00007 -0.00056
Tl4 -0.00332 0.00294 -0.00251
Tl5 -0.00163 -0.00115 -0.00021
Tl6 -0.00034 0.00028 -0.00011
Tl7 -0.00162 -0.00127 0.00144
Tl8 -0.00059 -0.00039 0.00050
Tl9 -0.00010 0.00065 -0.00052
Tl10 -0.00177 0.00181 0.00082
Tl11 0.00078 -0.00072 -0.00266
Tl12 -0.00057 0.00070 0.00198
Tl13 -0.00003 -0.00046 0.00083
Tl14 -0.00308 -0.00039 -0.00455
Tl15 0.00022 0.00060 -0.00050
Tl16 0.00150 -0.00103 0.00027

Br13 moved by 0.00001 0.01500 -0.00001
Cl1 -0.00061 0.00256 0.00221
Cl2 0.00054 0.00078 0.00113
Cl3 -0.00047 0.00048 -0.00064
Cl4 -0.00228 0.00938 0.00716
Sc1 0.00050 -0.00071 0.00018
Sc2 -0.00624 0.02316 0.01596
Fe1 0.00023 0.00089 0.00011
Fe2 0.00197 -0.00075 -0.00080
Br1 -0.00048 -0.00042 -0.00108
Br2 0.00004 -0.00060 -0.00128
Br3 0.00005 -0.00035 -0.00140
Br4 -0.00583 0.00981 -0.00235
Br5 0.00033 0.00141 -0.00022
Br6 0.00028 -0.00007 0.00087
Br7 -0.00062 -0.00076 -0.00128
Br8 -0.00003 -0.00041 -0.00012
Br9 0.00151 -0.00321 0.00365
Br10 0.00006 -0.00085 0.00205
Br11 -0.00086 -0.00101 -0.00401
Br12 0.00089 0.00276 0.00049
Br13 0.01553 -0.05505 -0.02367
Br14 -0.00070 -0.00006 -0.00057
Br15 -0.00020 0.00076 -0.00011
Br16 -0.00055 0.00294 0.00025
Br17 -0.00663 -0.00251 0.00103
Br18 -0.00282 0.00359 -0.00152
Br19 0.00653 0.00694 0.00406
Br20 0.00202 -0.00015 0.00049
Br21 0.00092 0.00037 -0.00044
Br22 -0.00044 -0.00008 0.00029
Br23 -0.00010 -0.00237 -0.00027
Br24 0.00059 0.00155 0.00089
Tl1 0.00062 0.00099 0.00055
Tl2 0.00010 -0.00190 -0.00004
Tl3 -0.00047 -0.00048 -0.00232
Tl4 -0.00223 0.00230 0.00047
Tl5 -0.00151 -0.00356 0.00032
Tl6 -0.00036 0.00003 0.00045
Tl7 0.00171 0.00391 -0.00194
Tl8 -0.00051 -0.00059 0.00029
Tl9 -0.00095 -0.00045 0.00147
Tl10 -0.00186 0.00108 0.00073
Tl11 0.00094 -0.00130 -0.00253
Tl12 -0.00017 0.00090 0.00202
Tl13 -0.00019 -0.00048 0.00031
Tl14 0.00067 0.00265 -0.00049
Tl15 0.00019 0.00062 -0.00039
Tl16 0.00091 -0.00174 0.00005

Br13 moved by -0.00001 -0.01500 0.00001
Cl1 0.00109 -0.00036 -0.00018
Cl2 0.00058 0.00083 0.00079
Cl3 -0.00093 -0.00136 -0.00101
Cl4 0.00204 -0.00649 -0.00416
Sc1 0.00012 0.00073 0.00125
Sc2 0.00658 -0.02492 -0.01921
Fe1 0.00041 -0.00057 0.00230
Fe2 -0.00026 0.00247 -0.00035
Br1 -0.00034 -0.00070 -0.00245
Br2 0.00027 -0.00110 -0.00153
Br3 0.00042 -0.00016 0.00336
Br4 0.00476 -0.01003 0.00255
Br5 0.00039 0.00125 -0.00088
Br6 -0.00016 0.00067 -0.00139
Br7 -0.00053 -0.00098 -0.00064
Br8 -0.00022 -0.00039 -0.00028
Br9 -0.00012 0.00297 -0.00257
Br10 -0.00116 -0.00114 -0.00178
Br11 -0.00017 -0.00186 0.00195
Br12 -0.00029 0.00037 0.00166
Br13 -0.01531 0.05411 0.02366
Br14 -0.00074 0.00027 -0.00115
Br15 0.00091 0.00072 0.00085
Br16 -0.00082 -0.00144 -0.00019
Br17 0.00499 0.00124 -0.00241
Br18 0.00374 -0.00480 0.00210
Br19 -0.00507 -0.00530 -0.00278
Br20 -0.00114 -0.00052 0.00165
Br21 0.00078 -0.00004 0.00026
Br22 -0.00032 -0.00228 0.00107
Br23 -0.00077 -0.00077 0.00069
Br24 0.00040 0.00167 -0.00067
Tl1 0.00021 -0.00108 0.00151
Tl2 -0.00056 0.00049 0.00101
Tl3 0.00054 0.00012 0.00076
Tl4 0.00174 -0.00140 0.00111
Tl5 -0.00015 0.00193 -0.00067
Tl6 -0.00013 0.00057 -0.00046
Tl7 -0.00088 -0.00210 0.00008
Tl8 -0.00026 -0.00009 0.00111
Tl9 0.00096 0.00104 -0.00172
Tl10 0.00106 -0.00152 -0.00148
Tl11 0.00026 0.00053 -0.00291
Tl12 -0.00028 0.00055 0.00131
Tl13 -0.00028 -0.00087 0.00165
Tl14 -0.00131 -0.00120 -0.00221
Tl15 0.00007 0.00028 -0.00022
Tl16 -0.00013 0.00065 0.00064

Br13 moved by 0.00001 0.00493 0.01417
Cl1 -0.00072 0.00274 0.00250
Cl2 0.00051 0.00071 0.00138
Cl3 -0.00066 0.00002 -0.00122
Cl4 -0.00244 0.00941 0.00793
Sc1 0.00048 -0.00039 -0.00087
Sc2 -0.00870 0.02701 0.02674
Fe1 0.00013 -0.00076 -0.00134
Fe2 0.00174 -0.00006 0.00050
Br1 -0.00035 0.00023 -0.00036
Br2 0.00009 -0.00063 -0.00083
Br3 0.00070 -0.00260 0.00858
Br4 -0.00239 0.00297 -0.00360
Br5 0.00017 0.00134 0.00076
Br6 0.00016 0.00006 0.00097
Br7 -0.00065 -0.00090 -0.00093
Br8 -0.00013 -0.00036 0.00089
Br9 0.00184 -0.00028 0.01414
Br10 0.00017 -0.00036 0.00282
Br11 -0.00058 -0.00171 -0.00097
Br12 0.00103 0.00277 0.00042
Br13 0.01516 -0.04023 -0.06842
Br14 -0.00062 -0.00017 -0.00002
Br15 -0.00020 0.00080 -0.00098
Br16 -0.00129 0.00103 -0.00016
Br17 -0.00833 -0.00078 0.00157
Br18 -0.00001 -0.00036 -0.00021
Br19 0.00545 0.00569 0.00197
Br20 0.00035 -0.00082 0.00089
Br21 0.00094 -0.00012 0.00006
Br22 -0.00044 -0.00056 0.00044
Br23 -0.00138 -0.00258 0.00060
Br24 0.00061 0.00163 0.00109
Tl1 0.00121 0.00052 -0.00024
Tl2 0.00008 -0.00149 -0.00066
Tl3 -0.00073 -0.00120 -0.00262
Tl4 -0.00001 0.00072 0.00291
Tl5 -0.00124 -0.00262 0.00089
Tl6 -0.00051 0.00084 -0.00067
Tl7 -0.00219 -0.00121 0.00344
Tl8 -0.00044 -0.00079 -0.00012
Tl9 -0.00037 0.00082 0.00108
Tl10 -0.00143 0.00049 0.00039
Tl11 0.00062 -0.00087 -0.00222
Tl12 -0.00043 0.00117 0.00142
Tl13 -0.00031 -0.00076 -0.00011
Tl14 0.00399 0.00233 0.00274
Tl15 0.00029 0.00092 -0.00112
Tl16 0.00085 -0.00163 0.00052

Br13 moved by -0.00001 -0.00493 -0.01417
Cl1 0.00120 -0.00054 -0.00047
Cl2 0.00060 0.00090 0.00054
Cl3 -0.00074 -0.00091 -0.00045
Cl4 0.00222 -0.00653 -0.00501
Sc1 0.00014 0.00041 0.00229
Sc2 0.00929 -0.02978 -0.03011
Fe1 0.00052 0.00105 0.00372
Fe2 -0.00006 0.00179 -0.00162
Br1 -0.00047 -0.00134 -0.00316
Br2 0.00022 -0.00106 -0.00197
Br3 -0.00021 0.00197 -0.00640
Br4 0.00116 -0.00289 0.00380
Br5 0.00054 0.00131 -0.00184
Br6 -0.00004 0.00055 -0.00150
Br7 -0.00050 -0.00084 -0.00098
Br8 -0.00012 -0.00045 -0.00128
Br9 -0.00047 -0.00001 -0.01354
Br10 -0.00124 -0.00159 -0.00250
Br11 -0.00044 -0.00117 -0.00102
Br12 -0.00043 0.00037 0.00172
Br13 -0.01507 0.04039 0.06850
Br14 -0.00083 0.00038 -0.00170
Br15 0.00091 0.00068 0.00170
Br16 -0.00008 0.00045 0.00023
Br17 0.00680 -0.00053 -0.00298
Br18 0.00106 -0.00101 0.00087
Br19 -0.00394 -0.00400 -0.00061
Br20 0.00049 0.00015 0.00126
Br21 0.00075 0.00043 -0.00024
Br22 -0.00032 -0.00181 0.00094
Br23 0.00051 -0.00059 -0.00019
Br24 0.00037 0.00159 -0.00086
Tl1 -0.00039 -0.00062 0.00229
Tl2 -0.00054 0.00009 0.00161
Tl3 0.00082 0.00086 0.00106
Tl4 -0.00046 0.00014 -0.00131
Tl5 -0.00043 0.00100 -0.00125
Tl6 0.00000 -0.00021 0.00064
Tl7 0.00297 0.00299 -0.00519
Tl8 -0.00032 0.00010 0.00153
Tl9 0.00037 -0.00022 -0.00131
Tl10 0.00064 -0.00092 -0.00117
Tl11 0.00058 0.00010 -0.00320
Tl12 -0.00003 0.00027 0.00190
Tl13 -0.00017 -0.00060 0.00206
Tl14 -0.00476 -0.00091 -0.00544
Tl15 -0.00002 0.00000 0.00050
Tl16 -0.00007 0.00056 0.00016

Br14 moved by 0.01500 -0.00001 0.00001
Cl1 -0.00163 0.00201 0.00186
Cl2 0.00849 -0.00017 0.00559
Cl3 -0.00084 -0.00042 -0.00068
Cl4 0.00014 0.00153 0.00156
Sc1 0.01102 -0.00688 0.01022
Sc2 -0.00064 -0.00026 -0.00102
Fe1 -0.00075 0.00015 0.00096
Fe2 0.00139 0.00131 -0.00095
Br1 -0.00005 -0.00013 -0.00135
Br2 0.00083 -0.00614 -0.00151
Br3 0.00046 -0.00016 0.00110
Br4 -0.00040 0.00006 0.00022
Br5 0.00087 0.00133 -0.00107
Br6 0.00050 -0.00055 -0.00071
Br7 -0.00039 0.00320 -0.00486
Br8 0.00076 0.00034 -0.00024
Br9 0.00355 -0.00049 0.00123
Br10 0.00038 -0.00185 -0.00008
Br11 0.00064 -0.00260 -0.00128
Br12 0.00035 0.00205 -0.00065
Br13 0.00051 -0.00111 -0.00076
Br14 -0.02889 0.00620 -0.01354
Br15 0.00019 0.00073 0.00052
Br16 -0.00075 0.00074 0.00009
Br17 -0.00067 -0.00034 -0.00144
Br18 0.00035 -0.00073 0.00079
Br19 0.00086 0.00108 0.00066
Br20 0.00029 -0.00091 0.00061
Br21 0.00200 -0.00162 0.00204
Br22 -0.00140 -0.00039 0.00157
Br23 -0.00055 -0.00167 0.00041
Br24 0.00057 0.00317 -0.00095
Tl1 0.00399 0.00010 0.00087
Tl2 -0.00041 -0.00051 0.00095
Tl3 -0.00033 0.00074 -0.00122
Tl4 -0.00051 0.00063 0.00071
Tl5 -0.00092 -0.00103 -0.00008
Tl6 -0.00149 0.00066 0.00004
Tl7 0.00011 0.00104 -0.00065
Tl8 -0.00131 0.00013 0.00209
Tl9 0.00046 0.00003 0.00015
Tl10 -0.00008 -0.00013 -0.00045
Tl11 0.00025 -0.00068 -0.00345
Tl12 0.00069 0.00132 0.00144
Tl13 0.00090 -0.00027 0.00293
Tl14 -0.00015 0.00080 -0.00160
Tl15 0.00100 0.00050 -0.00042
Tl16 0.00060 -0.00082 0.00034

Br14 moved by -0.01500 0.00001 -0.00001
Cl1 0.00213 0.00018 0.00025
Cl2 -0.00752 0.00184 -0.00381
Cl3 -0.00056 -0.00046 -0.00098
Cl4 -0.00038 0.00143 0.00146
Sc1 -0.01039 0.00716 -0.00912
Sc2 0.00037 -0.00009 -0.00064
Fe1 0.00140 0.00014 0.00142
Fe2 0.00031 0.00041 -0.00019
Br1 -0.00076 -0.00097 -0.00218
Br2 -0.00050 0.00444 -0.00131
Br3 0.00001 -0.00036 0.00088
Br4 -0.00081 -0.00002 -0.00004
Br5 -0.00016 0.00132 -0.00002
Br6 -0.00040 0.00116 0.00017
Br7 -0.00080 -0.00492 0.00292
Br8 -0.00101 -0.00115 -0.00014
Br9 -0.00214 0.00019 -0.00017
Br10 -0.00148 -0.00015 0.00031
Br11 -0.00168 -0.00026 -0.00076
Br12 0.00025 0.00108 0.00276
Br13 0.00035 -0.00115 -0.00097
Br14 0.02781 -0.00618 0.01207
Br15 0.00053 0.00076 0.00022
Br16 -0.00062 0.00076 -0.00002
Br17 -0.00095 -0.00099 0.00004
Br18 0.00067 -0.00060 -0.00014
Br19 0.00070 0.00067 0.00071
Br20 0.00055 0.00026 0.00152
Br21 -0.00031 0.00190 -0.00217
Br22 0.00064 -0.00198 -0.00020
Br23 -0.00032 -0.00148 0.00004
Br24 0.00042 0.00005 0.00117
Tl1 -0.00351 -0.00022 0.00134
Tl2 -0.00005 -0.00090 0.00001
Tl3 0.00041 -0.00109 -0.00034
Tl4 -0.00002 0.00025 0.00085
Tl5 -0.00074 -0.00061 -0.00027
Tl6 0.00098 -0.00005 -0.00006
Tl7 0.00060 0.00063 -0.00106
Tl8 0.00065 -0.00082 -0.00071
Tl9 -0.00045 0.00059 -0.00041
Tl10 -0.00061 -0.00042 -0.00040
Tl11 0.00094 -0.00009 -0.00198
Tl12 -0.00110 0.00016 0.00192
Tl13 -0.00144 -0.00118 -0.00104
Tl14 -0.00046 0.00059 -0.00110
Tl15 -0.00074 0.00042 -0.00021
Tl16 0.00019 -0.00024 0.00034

Br14 moved by 0.00001 0.01500 -0.00001
Cl1 0.00109 -0.00238 0.00146
Cl2 -0.00215 -0.00137 0.00089
Cl3 -0.00077 -0.00043 -0.00089
Cl4 -0.00037 0.00166 0.00118
Sc1 -0.00702 0.01871 -0.01506
Sc2 -0.00004 -0.00070 0.00034
Fe1 0.00073 -0.00132 0.00111
Fe2 0.00112 0.00099 -0.00088
Br1 0.00016 -0.00047 -0.00170
Br2 -0.00386 0.00887 -0.00168
Br3 0.00051 0.00074 0.00128
Br4 -0.00057 0.00030 -0.00038
Br5 0.00043 0.00229 -0.00064
Br6 -0.00128 0.00227 0.00082
Br7 0.00385 0.00459 -0.00607
Br8 0.00034 0.00197 -0.00038
Br9 0.00026 0.00012 -0.00060
Br10 0.00015 -0.00062 0.00060
Br11 0.00088 -0.00236 -0.00086
Br12 0.00031 0.00122 0.00164
Br13 0.00041 -0.00130 -0.00110
Br14 0.00560 -0.04607 0.02110
Br15 0.00042 0.00052 0.00046
Br16 -0.00081 0.00080 0.00003
Br17 -0.00095 -0.00063 -0.00098
Br18 0.00040 -0.00076 0.00107
Br19 0.00086 0.00103 0.00002
Br20 0.00024 -0.00005 0.00159
Br21 -0.00058 0.00337 -0.00368
Br22 -0.00119 -0.00007 0.00144
Br23 -0.00043 -0.00116 -0.00017
Br24 0.00312 0.00668 -0.00267
Tl1 -0.00094 0.00142 0.00099
Tl2 -0.00006 -0.00241 0.00010
Tl3 0.00111 -0.00157 -0.00002
Tl4 -0.00002 -0.00003 0.00075
Tl5 -0.00099 -0.00107 -0.00015
Tl6 0.00027 -0.00037 0.00010
Tl7 0.00043 0.00135 -0.00100
Tl8 0.00019 0.00121 -0.00070
Tl9 -0.00042 0.00004 0.00101
Tl10 -0.00056 -0.00004 -0.00092
Tl11 0.00088 0.00023 -0.00241
Tl12 0.00096 0.00710 0.00266
Tl13 -0.00157 -0.00042 0.00170
Tl14 -0.00038 0.00102 -0.00084
Tl15 -0.00029 -0.00172 0.00025
Tl16 0.00051 -0.00118 0.00118

Br14 moved by -0.00001 -0.01500 0.00001
Cl1 -0.00058 0.00456 0.00063
Cl2 0.00332 0.00295 0.00106
Cl3 -0.00063 -0.00046 -0.00076
Cl4 0.00012 0.00131 0.00185
Sc1 0.00720 -0.01817 0.01545
Sc2 -0.00023 0.00032 -0.00198
Fe1 -0.00009 0.00160 0.00127
Fe2 0.00058 0.00074 -0.00025
Br1 -0.00098 -0.00062 -0.00181
Br2 0.00405 -0.01034 -0.00116
Br3 -0.00003 -0.00127 0.00070
Br4 -0.00064 -0.00027 0.00055
Br5 0.00029 0.00036 -0.00046
Br6 0.00143 -0.00170 -0.00140
Br7 -0.00494 -0.00625 0.00404
Br8 -0.00061 -0.00280 0.00000
Br9 0.00115 -0.00038 0.00159
Br10 -0.00128 -0.00135 -0.00036
Br11 -0.00191 -0.00053 -0.00118
Br12 0.00028 0.00191 0.00052
Br13 0.00046 -0.00096 -0.00063
Br14 -0.00666 0.04548 -0.02192
Br15 0.00029 0.00097 0.00028
Br16 -0.00056 0.00069 0.00004
Br17 -0.00067 -0.00069 -0.00045
Br18 0.00061 -0.00057 -0.00042
Br19 0.00070 0.00072 0.00135
Br20 0.00060 -0.00061 0.00055
Br21 0.00228 -0.00305 0.00352
Br22 0.00042 -0.00230 -0.00006
Br23 -0.00044 -0.00199 0.00061
Br24 -0.00222 -0.00359 0.00298
Tl1 0.00175 -0.00153 0.00108
Tl2 -0.00039 0.00101 0.00085
Tl3 -0.00104 0.00120 -0.00154
Tl4 -0.00050 0.00090 0.00082
Tl5 -0.00067 -0.00056 -0.00021
Tl6 -0.00077 0.00100 -0.00012
Tl7 0.00028 0.00033 -0.00071
Tl8 -0.00094 -0.00192 0.00210
Tl9 0.00043 0.00059 -0.00126
Tl10 -0.00014 -0.00052 0.00007
Tl11 0.00032 -0.00100 -0.00303
Tl12 -0.00126 -0.00532 0.00085
Tl13 0.00103 -0.00104 0.00017
Tl14 -0.00023 0.00038 -0.00185
Tl15 0.00055 0.00264 -0.00087
Tl16 0.00028 0.00011 -0.00051

Br14 moved by 0.00001 0.00493 0.01417
Cl1 0.00133 0.00232 0.01366
Cl2 0.00506 0.00042 0.00159
Cl3 -0.00061 0.00006 0.00037
Cl4 -0.00004 0.00124 0.00165
Sc1 0.00624 -0.00710 0.02163
Sc2 -0.00032 0.00102 -0.00268
Fe1 0.00015 -0.00030 0.00259
Fe2 0.00074 0.00002 -0.00285
Br1 -0.00006 -0.00086 -0.00288
Br2 -0.00077 0.00003 -0.00441
Br3 0.00012 -0.00036 0.00094
Br4 -0.00048 -0.00034 0.00090
Br5 0.00083 0.00162 -0.00165
Br6 -0.00085 0.00146 0.00001
Br7 -0.00316 -0.00419 -0.00019
Br8 0.00071 0.00077 -0.00047
Br9 0.00125 -0.00118 0.00272
Br10 -0.00014 -0.00034 0.00018
Br11 0.00074 -0.00127 -0.00182
Br12 0.00048 0.00133 0.00220
Br13 0.00045 -0.00091 -0.00020
Br14 -0.01059 0.00501 -0.04622
Br15 0.00017 0.00074 0.00136
Br16 -0.00096 0.00105 0.00052
Br17 -0.00067 -0.00080 -0.00021
Br18 0.00043 -0.00064 0.00121
Br19 0.00068 0.00065 0.00112
Br20 0.00032 0.00158 0.00317
Br21 0.00223 -0.00268 0.00360
Br22 -0.00143 -0.00016 0.00197
Br23 -0.00049 -0.00183 0.00086
Br24 -0.00016 0.00036 -0.00052
Tl1 0.00044 0.00001 0.00220
Tl2 -0.00005 -0.00080 0.00102
Tl3 -0.00065 0.00101 -0.00034
Tl4 -0.00045 0.00054 0.00012
Tl5 -0.00097 -0.00084 -0.00100
Tl6 -0.00038 0.00067 0.00117
Tl7 0.00043 0.00068 -0.00156
Tl8 -0.00072 -0.00088 0.00212
Tl9 0.00042 0.00075 -0.00104
Tl10 -0.00006 -0.00107 -0.00160
Tl11 -0.00023 -0.00068 -0.00415
Tl12 0.00032 0.00312 0.00289
Tl13 0.00023 -0.00028 0.00483
Tl14 -0.00031 0.00095 -0.00274
Tl15 0.00024 0.00067 0.00007
Tl16 0.00053 -0.00056 -0.00016

Br14 moved by -0.00001 -0.00493 -0.01417
Cl1 -0.00088 -0.00014 -0.01204
Cl2 -0.00394 0.00119 0.00035
Cl3 -0.00079 -0.00094 -0.00202
Cl4 -0.00021 0.00173 0.00137
Sc1 -0.00600 0.00788 -0.02077
Sc2 0.00005 -0.00138 0.00103
Fe1 0.00051 0.00057 -0.00020
Fe2 0.00095 0.00168 0.00170
Br1 -0.00077 -0.00025 -0.00065
Br2 0.00109 -0.00177 0.00159
Br3 0.00036 -0.00016 0.00104
Br4 -0.00073 0.00037 -0.00073
Br5 -0.00011 0.00104 0.00055
Br6 0.00097 -0.00086 -0.00055
Br7 0.00198 0.00243 -0.00169
Br8 -0.00096 -0.00159 0.00008
Br9 0.00017 0.00089 -0.00170
Br10 -0.00098 -0.00164 0.00006
Br11 -0.00175 -0.00161 -0.00022
Br12 0.00011 0.00179 -0.00004
Br13 0.00042 -0.00135 -0.00153
Br14 0.00954 -0.00554 0.04543
Br15 0.00054 0.00074 -0.00061
Br16 -0.00041 0.00045 -0.00045
Br17 -0.00094 -0.00053 -0.00122
Br18 0.00059 -0.00069 -0.00056
Br19 0.00088 0.00110 0.00025
Br20 0.00051 -0.00217 -0.00096
Br21 -0.00053 0.00297 -0.00377
Br22 0.00066 -0.00219 -0.00059
Br23 -0.00038 -0.00133 -0.00041
Br24 0.00115 0.00289 0.00071
Tl1 0.00035 -0.00011 -0.00011
Tl2 -0.00040 -0.00061 -0.00005
Tl3 0.00072 -0.00136 -0.00121
Tl4 -0.00008 0.00033 0.00144
Tl5 -0.00070 -0.00080 0.00064
Tl6 -0.00012 -0.00005 -0.00119
Tl7 0.00028 0.00100 -0.00016
Tl8 0.00005 0.00019 -0.00077
Tl9 -0.00042 -0.00012 0.00078
Tl10 -0.00064 0.00053 0.00073
Tl11 0.00144 -0.00010 -0.00129
Tl12 -0.00071 -0.00152 0.00050
Tl13 -0.00083 -0.00123 -0.00296
Tl14 -0.00030 0.00046 0.00003
Tl15 0.00002 0.00025 -0.00070
Tl16 0.00026 -0.00051 0.00085

Br15 moved by 0.01500 -0.00001 0.00001
Cl1 -0.00003 0.00164 0.00134
Cl2 0.00040 0.00088 0.00035
Cl3 0.00043 0.00646 -0.00055
Cl4 0.00014 0.00139 0.00148
Sc1 0.00101 -0.00053 0.00139
Sc2 -0.00122 -0.00014 -0.00080
Fe1 -0.00007 0.00034 0.00126
Fe2 0.01044 0.00625 -0.00678
Br1 -0.00035 -0.00061 -0.00187
Br2 0.00003 -0.00089 -0.00162
Br3 0.00048 -0.00037 0.00086
Br4 -0.00010 0.00007 0.00060
Br5 0.00050 0.00126 -0.00064
Br6 0.00014 -0.00005 0.00061
Br7 -0.00071 -0.00086 -0.00103
Br8 -0.00001 -0.00061 -0.00020
Br9 0.00149 0.00038 0.00059
Br10 0.00142 -0.00074 0.00018
Br11 -0.00042 -0.00186 0.00052
Br12 0.00162 0.00271 0.00137
Br13 0.00082 -0.00169 -0.00126
Br14 -0.00089 0.00017 -0.00108
Br15 -0.02869 -0.00293 0.00897
Br16 0.00019 -0.00419 0.00423
Br17 -0.00042 -0.00001 -0.00028
Br18 0.01032 0.00064 -0.00525
Br19 0.00140 0.00029 0.00083
Br20 -0.00144 -0.00115 -0.00006
Br21 -0.00038 -0.00093 -0.00110
Br22 -0.00011 -0.00045 -0.00029
Br23 -0.00059 -0.00266 0.00113
Br24 0.00032 0.00174 -0.00004
Tl1 0.00064 -0.00017 0.00108
Tl2 0.00013 -0.00048 0.00029
Tl3 -0.00020 -0.00033 -0.00072
Tl4 -0.00092 -0.00029 0.00116
Tl5 -0.00190 -0.00131 -0.00038
Tl6 -0.00038 0.00051 -0.00002
Tl7 -0.00061 0.00081 -0.00214
Tl8 -0.00060 -0.00064 0.00054
Tl9 0.00003 0.00010 -0.00062
Tl10 0.00422 -0.00043 0.00072
Tl11 0.00185 -0.00175 -0.00309
Tl12 -0.00043 0.00094 0.00238
Tl13 -0.00013 -0.00079 0.00123
Tl14 0.00104 0.00003 -0.00337
Tl15 0.00036 0.00076 -0.00020
Tl16 0.00123 -0.00056 0.00028

Br15 moved by -0.01500 0.00001 -0.00001
Cl1 0.00053 0.00052 0.00066
Cl2 0.00071 0.00073 0.00157
Cl3 -0.00187 -0.00734 -0.00112
Cl4 -0.00038 0.00157 0.00154
Sc1 -0.00040 0.00057 0.00005
Sc2 0.00094 -0.00022 -0.00084
Fe1 0.00072 -0.00005 0.00111
Fe2 -0.00874 -0.00430 0.00536
Br1 -0.00047 -0.00049 -0.00165
Br2 0.00029 -0.00081 -0.00118
Br3 -0.00001 -0.00015 0.00112
Br4 -0.00111 -0.00004 -0.00044
Br5 0.00021 0.00139 -0.00045
Br6 -0.00003 0.00067 -0.00113
Br7 -0.00045 -0.00088 -0.00089
Br8 -0.00024 -0.00019 -0.00018
Br9 -0.00010 -0.00067 0.00040
Br10 -0.00252 -0.00126 0.00009
Br11 -0.00061 -0.00100 -0.00259
Br12 -0.00101 0.00043 0.00077
Br13 0.00005 -0.00057 -0.00048
Br14 -0.00055 0.00004 -0.00065
Br15 0.02891 0.00416 -0.00799
Br16 -0.00152 0.00571 -0.00418
Br17 -0.00119 -0.00132 -0.00114
Br18 -0.00908 -0.00191 0.00574
Br19 0.00016 0.00145 0.00054
Br20 0.00229 0.00052 0.00232
Br21 0.00208 0.00125 0.00093
Br22 -0.00065 -0.00193 0.00168
Br23 -0.00029 -0.00047 -0.00069
Br24 0.00066 0.00148 0.00027
Tl1 0.00017 0.00007 0.00098
Tl2 -0.00059 -0.00093 0.00066
Tl3 0.00028 -0.00002 -0.00085
Tl4 0.00039 0.00117 0.00041
Tl5 0.00024 -0.00033 0.00003
Tl6 -0.00013 0.00010 0.00000
Tl7 0.00124 0.00086 0.00040
Tl8 -0.00015 -0.00005 0.00087
Tl9 -0.00002 0.00053 0.00038
Tl10 -0.00458 -0.00014 -0.00140
Tl11 -0.00069 0.00103 -0.00230
Tl12 0.00000 0.00050 0.00095
Tl13 -0.00036 -0.00057 0.00073
Tl14 -0.00160 0.00128 0.00061
Tl15 -0.00010 0.00015 -0.00043
Tl16 -0.00044 -0.00050 0.00041

Br15 moved by 0.00001 0.01500 -0.00001
Cl1 0.00050 0.00103 0.00140
Cl2 0.00070 0.00071 0.00177
Cl3 0.00512 0.01264 -0.00092
Cl4 -0.00037 0.00251 0.00179
Sc1 -0.00020 0.00020 0.00023
Sc2 -0.00050 -0.00177 -0.00091
Fe1 0.00023 -0.00031 0.00213
Fe2 0.00649 0.01865 -0.01248
Br1 -0.00037 -0.00073 -0.00202
Br2 0.00022 -0.00077 -0.00139
Br3 0.00060 -0.00014 0.00062
Br4 -0.00061 0.00101 0.00004
Br5 0.00030 0.00159 -0.00095
Br6 0.00020 0.00033 -0.00053
Br7 -0.00041 -0.00083 -0.00091
Br8 -0.00015 -0.00032 -0.00077
Br9 0.00000 0.00020 0.00100
Br10 -0.00026 -0.00062 -0.00083
Br11 -0.00048 -0.00169 -0.00047
Br12 -0.00142 0.00077 0.00112
Br13 -0.00002 -0.00110 -0.00081
Br14 -0.00074 -0.00012 -0.00079
Br15 -0.00345 -0.04890 0.01685
Br16 -0.00627 0.00767 -0.00579
Br17 0.00029 0.00105 0.00030
Br18 0.00341 -0.00247 -0.00017
Br19 0.00041 0.00289 0.00042
Br20 -0.00020 -0.00361 0.00101
Br21 0.00188 0.00156 0.00074
Br22 0.00034 0.00007 -0.00114
Br23 -0.00274 0.00335 -0.00241
Br24 0.00044 0.00209 -0.00024
Tl1 0.00066 0.00022 0.00055
Tl2 0.00017 -0.00090 0.00145
Tl3 -0.00026 -0.00065 -0.00076
Tl4 -0.00133 -0.00085 0.00140
Tl5 -0.00122 -0.00144 -0.00012
Tl6 -0.00006 0.00000 -0.00004
Tl7 -0.00020 0.00223 -0.00213
Tl8 -0.00040 0.00018 0.00054
Tl9 -0.00013 -0.00119 -0.00033
Tl10 0.00102 0.00102 -0.00027
Tl11 -0.00186 0.00720 -0.00025
Tl12 -0.00050 0.00122 0.00197
Tl13 -0.00017 -0.00038 0.00152
Tl14 0.00068 0.00120 -0.00059
Tl15 -0.00004 -0.00018 0.00048
Tl16 0.00068 -0.00260 0.00070

Br15 moved by -0.00001 -0.01500 0.00001
Cl1 0.00000 0.00113 0.00060
Cl2 0.00042 0.00089 0.00015
Cl3 -0.00634 -0.01318 -0.00075
Cl4 0.00012 0.00045 0.00122
Sc1 0.00081 -0.00015 0.00121
Sc2 0.00024 0.00141 -0.00073
Fe1 0.00042 0.00058 0.00026
Fe2 -0.00434 -0.01625 0.01023
Br1 -0.00045 -0.00038 -0.00151
Br2 0.00009 -0.00094 -0.00141
Br3 -0.00013 -0.00037 0.00137
Br4 -0.00061 -0.00098 0.00013
Br5 0.00042 0.00107 -0.00014
Br6 -0.00009 0.00029 -0.00002
Br7 -0.00075 -0.00091 -0.00100
Br8 -0.00010 -0.00048 0.00039
Br9 0.00141 -0.00047 -0.00001
Br10 -0.00086 -0.00135 0.00106
Br11 -0.00055 -0.00119 -0.00155
Br12 0.00200 0.00234 0.00103
Br13 0.00089 -0.00114 -0.00092
Br14 -0.00071 0.00033 -0.00094
Br15 0.00379 0.04921 -0.01516
Br16 0.00479 -0.00605 0.00573
Br17 -0.00194 -0.00242 -0.00175
Br18 -0.00244 0.00112 0.00085
Br19 0.00116 -0.00116 0.00095
Br20 0.00104 0.00298 0.00124
Br21 -0.00018 -0.00125 -0.00091
Br22 -0.00109 -0.00242 0.00250
Br23 0.00194 -0.00663 0.00293
Br24 0.00054 0.00113 0.00046
Tl1 0.00016 -0.00033 0.00151
Tl2 -0.00063 -0.00051 -0.00049
Tl3 0.00033 0.00031 -0.00079
Tl4 0.00080 0.00171 0.00017
Tl5 -0.00045 -0.00018 -0.00024
Tl6 -0.00044 0.00062 0.00001
Tl7 0.00091 -0.00058 0.00041
Tl8 -0.00036 -0.00085 0.00088
Tl9 0.00013 0.00183 0.00007
Tl10 -0.00172 -0.00159 -0.00058
Tl11 0.00286 -0.00761 -0.00496
Tl12 0.00005 0.00022 0.00136
Tl13 -0.00032 -0.00099 0.00045
Tl14 -0.00123 0.00010 -0.00220
Tl15 0.00030 0.00109 -0.00112
Tl16 0.00010 0.00154 -0.00001

Br15 moved by 0.00001 0.00493 0.01417
Cl1 0.00054 0.00259 0.00296
Cl2 0.00067 0.00082 0.00209
Cl3 0.00047 0.00111 -0.00431
Cl4 -0.00001 0.00143 0.00143
Sc1 0.00008 -0.00087 -0.00201
Sc2 0.00001 -0.00063 0.00069
Fe1 0.00042 0.00103 -0.00029
Fe2 -0.00297 -0.00380 0.01508
Br1 -0.00042 -0.00034 -0.00116
Br2 0.00012 -0.00049 -0.00013
Br3 0.00009 -0.00041 0.00119
Br4 -0.00110 0.00029 -0.00106
Br5 0.00026 0.00104 0.00015
Br6 -0.00004 0.00019 0.00029
Br7 -0.00035 -0.00067 -0.00053
Br8 -0.00009 -0.00054 0.00018
Br9 0.00027 0.00039 0.00054
Br10 -0.00040 -0.00178 0.00174
Br11 -0.00068 -0.00170 0.00017
Br12 -0.00142 0.00182 0.00024
Br13 0.00020 -0.00158 -0.00203
Br14 -0.00058 0.00011 0.00013
Br15 0.00705 -0.00058 -0.04240
Br16 0.00215 -0.00297 0.00076
Br17 -0.00006 0.00045 -0.00050
Br18 -0.00456 -0.00134 0.00152
Br19 0.00011 0.00185 0.00031
Br20 -0.00033 0.00146 0.01791
Br21 0.00220 0.00157 0.00144
Br22 -0.00104 -0.00250 0.00212
Br23 0.00025 -0.00274 -0.00025
Br24 0.00058 0.00136 0.00072
Tl1 0.00013 -0.00081 -0.00004
Tl2 -0.00060 -0.00035 -0.00030
Tl3 0.00029 -0.00013 -0.00146
Tl4 0.00058 0.00157 0.00109
Tl5 -0.00057 -0.00048 0.00109
Tl6 -0.00017 0.00032 -0.00089
Tl7 0.00059 0.00056 0.00034
Tl8 -0.00036 -0.00048 -0.00008
Tl9 -0.00017 0.00017 0.00046
Tl10 0.00017 -0.00011 0.00093
Tl11 -0.00095 0.00342 -0.00061
Tl12 0.00058 0.00059 0.00048
Tl13 -0.00026 -0.00046 -0.00029
Tl14 -0.00095 0.00146 0.00233
Tl15 0.00004 0.00047 -0.00087
Tl16 0.00021 -0.00031 0.00081

Br15 moved by -0.00001 -0.00493 -0.01417
Cl1 -0.00002 -0.00037 -0.00090
Cl2 0.00044 0.00079 -0.00016
Cl3 -0.00188 -0.00205 0.00263
Cl4 -0.00023 0.00154 0.00159
Sc1 0.00053 0.00090 0.00342
Sc2 -0.00029 0.00026 -0.00232
Fe1 0.00023 -0.00075 0.00266
Fe2 0.00495 0.00612 -0.01665
Br1 -0.00040 -0.00077 -0.00236
Br2 0.00019 -0.00120 -0.00268
Br3 0.00039 -0.00011 0.00079
Br4 -0.00013 -0.00025 0.00122
Br5 0.00045 0.00161 -0.00123
Br6 0.00015 0.00043 -0.00083
Br7 -0.00080 -0.00107 -0.00139
Br8 -0.00017 -0.00027 -0.00056
Br9 0.00113 -0.00067 0.00046
Br10 -0.00072 -0.00021 -0.00147
Br11 -0.00035 -0.00118 -0.00220
Br12 0.00198 0.00130 0.00190
Br13 0.00068 -0.00068 0.00030
Br14 -0.00086 0.00010 -0.00185
Br15 -0.00664 0.00144 0.04406
Br16 -0.00349 0.00443 -0.00065
Br17 -0.00156 -0.00179 -0.00093
Br18 0.00558 0.00003 -0.00085
Br19 0.00146 -0.00011 0.00105
Br20 0.00121 -0.00211 -0.01628
Br21 -0.00049 -0.00124 -0.00160
Br22 0.00027 0.00012 -0.00074
Br23 -0.00113 -0.00039 0.00066
Br24 0.00040 0.00186 -0.00049
Tl1 0.00069 0.00072 0.00209
Tl2 0.00014 -0.00106 0.00125
Tl3 -0.00022 -0.00022 -0.00011
Tl4 -0.00111 -0.00069 0.00049
Tl5 -0.00109 -0.00115 -0.00144
Tl6 -0.00033 0.00029 0.00086
Tl7 0.00004 0.00111 -0.00212
Tl8 -0.00040 -0.00020 0.00149
Tl9 0.00018 0.00045 -0.00070
Tl10 -0.00084 -0.00044 -0.00176
Tl11 0.00205 -0.00398 -0.00475
Tl12 -0.00104 0.00085 0.00285
Tl13 -0.00022 -0.00089 0.00223
Tl14 0.00046 -0.00020 -0.00511
Tl15 0.00022 0.00043 0.00024
Tl16 0.00057 -0.00075 -0.00012

Br16 moved by 0.01500 -0.00001 0.00001
Cl1 0.00005 0.00120 0.00098
Cl2 0.00044 0.00080 0.00079
Cl3 0.01346 0.00526 0.00711
Cl4 0.00123 -0.00113 0.00183
Sc1 0.00048 -0.00008 0.00090
Sc2 -0.00023 0.00126 -0.00034
Fe1 0.00012 0.00019 0.00122
Fe2 0.02299 -0.00659 -0.00012
Br1 -0.00043 -0.00056 -0.00180
Br2 -0.00005 -0.00065 -0.00141
Br3 0.00026 -0.00030 0.00099
Br4 -0.00025 -0.00126 -0.00030
Br5 0.00045 0.00145 -0.00068
Br6 0.00013 0.00028 -0.00011
Br7 -0.00054 -0.00090 -0.00110
Br8 -0.00007 -0.00055 0.00024
Br9 0.00137 0.00033 0.00109
Br10 -0.00047 -0.00103 0.00018
Br11 -0.00014 -0.00101 0.00003
Br12 0.00090 0.00178 0.00009
Br13 0.00124 -0.00100 -0.00155
Br14 -0.00079 -0.00002 -0.00111
Br15 0.00119 -0.00481 0.00531
Br16 -0.06375 0.00938 -0.00345
Br17 -0.00243 0.00114 -0.00091
Br18 0.00427 -0.00217 0.00054
Br19 0.00249 -0.00105 0.00088
Br20 0.00190 -0.00772 -0.00330
Br21 0.00071 0.00005 -0.00019
Br22 0.00952 0.00189 -0.00562
Br23 -0.00034 -0.00190 0.00046
Br24 0.00024 0.00145 -0.00043
Tl1 0.00119 0.00013 0.00107
Tl2 0.00085 -0.00032 -0.00130
Tl3 -0.00067 -0.00066 -0.00104
Tl4 0.00030 0.00084 0.00085
Tl5 0.00060 -0.00306 -0.00054
Tl6 -0.00021 0.00037 -0.00019
Tl7 0.00141 0.00249 -0.00008
Tl8 -0.00050 -0.00050 0.00092
Tl9 -0.00078 0.00016 0.00003
Tl10 -0.00109 -0.00021 -0.00108
Tl11 0.00234 -0.00067 -0.00109
Tl12 -0.00126 0.00123 0.00252
Tl13 -0.00012 -0.00063 0.00100
Tl14 -0.00095 0.00202 -0.00156
Tl15 0.00014 0.00048 -0.00034
Tl16 0.00482 0.00457 0.00061

Br16 moved by -0.01500 0.00001 -0.00001
Cl1 0.00044 0.00097 0.00102
Cl2 0.00067 0.00080 0.00111
Cl3 -0.01461 -0.00604 -0.00852
Cl4 -0.00146 0.00412 0.00118
Sc1 0.00015 0.00011 0.00054
Sc2 -0.00006 -0.00162 -0.00130
Fe1 0.00052 0.00009 0.00116
Fe2 -0.01876 0.00713 -0.00092
Br1 -0.00039 -0.00056 -0.00172
Br2 0.00035 -0.00105 -0.00140
Br3 0.00022 -0.00022 0.00099
Br4 -0.00095 0.00130 0.00047
Br5 0.00028 0.00120 -0.00040
Br6 -0.00001 0.00034 -0.00042
Br7 -0.00062 -0.00084 -0.00082
Br8 -0.00018 -0.00027 -0.00060
Br9 0.00003 -0.00060 -0.00009
Br10 -0.00063 -0.00095 0.00007
Br11 -0.00089 -0.00187 -0.00207
Br12 -0.00030 0.00134 0.00210
Br13 -0.00036 -0.00126 -0.00018
Br14 -0.00066 0.00023 -0.00062
Br15 -0.00052 0.00626 -0.00452
Br16 0.05970 -0.00703 0.00332
Br17 0.00082 -0.00249 -0.00050
Br18 -0.00319 0.00082 0.00010
Br19 -0.00096 0.00285 0.00048
Br20 -0.00108 0.00701 0.00540
Br21 0.00097 0.00026 0.00001
Br22 -0.01006 -0.00419 0.00680
Br23 -0.00053 -0.00125 -0.00002
Br24 0.00074 0.00176 0.00066
Tl1 -0.00037 -0.00022 0.00099
Tl2 -0.00132 -0.00109 0.00225
Tl3 0.00074 0.00030 -0.00051
Tl4 -0.00082 0.00003 0.00071
Tl5 -0.00259 0.00151 0.00022
Tl6 -0.00030 0.00024 0.00017
Tl7 -0.00071 -0.00086 -0.00164
Tl8 -0.00026 -0.00018 0.00049
Tl9 0.00079 0.00044 -0.00030
Tl10 0.00039 -0.00033 0.00021
Tl11 -0.00114 -0.00009 -0.00433
Tl12 0.00080 0.00022 0.00082
Tl13 -0.00036 -0.00072 0.00095
Tl14 0.00034 -0.00062 -0.00113
Tl15 0.00012 0.00043 -0.00029
Tl16 -0.00398 -0.00546 0.00006

Br16 moved by 0.00001 0.01500 -0.00001
Cl1 0.00043 0.00105 0.00102
Cl2 0.00056 0.00086 0.00116
Cl3 0.00086 -0.00269 -0.00051
Cl4 -0.00180 0.00462 0.00084
Sc1 0.00019 0.00016 0.00051
Sc2 -0.00017 -0.00376 -0.00090
Fe1 0.00059 -0.00005 0.00136
Fe2 -0.00584 0.01061 -0.00073
Br1 -0.00038 -0.00045 -0.00177
Br2 0.00040 -0.00117 -0.00148
Br3 0.00026 -0.00028 0.00092
Br4 -0.00128 0.00186 0.00056
Br5 0.00004 0.00133 -0.00066
Br6 0.00004 0.00037 -0.00050
Br7 -0.00055 -0.00089 -0.00075
Br8 -0.00025 -0.00022 -0.00098
Br9 0.00128 0.00199 0.00066
Br10 -0.00076 -0.00092 -0.00003
Br11 -0.00048 -0.00186 0.00015
Br12 0.00034 0.00122 0.00142
Br13 0.00083 0.00106 -0.00131
Br14 -0.00073 0.00016 -0.00056
Br15 -0.00452 0.00755 -0.00586
Br16 0.00715 -0.04809 0.00170
Br17 -0.00274 0.00357 -0.00114
Br18 -0.00114 -0.00053 0.00020
Br19 0.00334 0.00258 0.00075
Br20 -0.00448 0.00766 0.00587
Br21 0.00073 -0.00001 -0.00002
Br22 0.00074 -0.00300 0.00061
Br23 -0.00045 -0.00096 -0.00008
Br24 0.00045 0.00180 -0.00163
Tl1 0.00047 -0.00107 0.00050
Tl2 -0.00019 0.00003 -0.00016
Tl3 -0.00012 -0.00039 -0.00041
Tl4 -0.00039 -0.00016 0.00087
Tl5 -0.00162 0.00019 -0.00031
Tl6 -0.00014 0.00058 -0.00026
Tl7 0.00369 0.00961 0.00078
Tl8 -0.00031 -0.00034 0.00060
Tl9 0.00016 0.00020 -0.00077
Tl10 0.00023 -0.00009 0.00024
Tl11 0.00026 0.00033 -0.00302
Tl12 0.00004 0.00105 0.00109
Tl13 -0.00027 -0.00101 0.00135
Tl14 -0.00011 -0.00109 -0.00111
Tl15 0.00009 0.00048 -0.00019
Tl16 0.00559 0.00812 0.00198

Br16 moved by -0.00001 -0.01500 0.00001
Cl1 0.00006 0.00112 0.00098
Cl2 0.00055 0.00075 0.00075
Cl3 -0.00233 0.00176 -0.00119
Cl4 0.00150 -0.00158 0.00214
Sc1 0.00043 -0.00012 0.00094
Sc2 -0.00011 0.00341 -0.00074
Fe1 0.00005 0.00033 0.00102
Fe2 0.00803 -0.00896 -0.00039
Br1 -0.00044 -0.00066 -0.00176
Br2 -0.00009 -0.00053 -0.00133
Br3 0.00022 -0.00023 0.00107
Br4 0.00005 -0.00179 -0.00036
Br5 0.00068 0.00132 -0.00043
Br6 0.00007 0.00025 -0.00004
Br7 -0.00061 -0.00085 -0.00117
Br8 0.00000 -0.00058 0.00060
Br9 0.00010 -0.00229 0.00032
Br10 -0.00035 -0.00106 0.00027
Br11 -0.00055 -0.00101 -0.00218
Br12 0.00026 0.00190 0.00073
Br13 0.00002 -0.00332 -0.00040
Br14 -0.00071 0.00005 -0.00117
Br15 0.00536 -0.00618 0.00673
Br16 -0.00904 0.04990 -0.00152
Br17 0.00111 -0.00487 -0.00028
Br18 0.00213 -0.00080 0.00044
Br19 -0.00173 -0.00082 0.00062
Br20 0.00545 -0.00844 -0.00383
Br21 0.00095 0.00031 -0.00016
Br22 -0.00155 0.00061 0.00079
Br23 -0.00042 -0.00219 0.00053
Br24 0.00052 0.00142 0.00182
Tl1 0.00035 0.00096 0.00158
Tl2 -0.00027 -0.00143 0.00110
Tl3 0.00020 0.00005 -0.00114
Tl4 -0.00014 0.00102 0.00068
Tl5 -0.00005 -0.00181 -0.00006
Tl6 -0.00036 0.00004 0.00024
Tl7 -0.00325 -0.00853 -0.00258
Tl8 -0.00045 -0.00035 0.00082
Tl9 -0.00015 0.00043 0.00051
Tl10 -0.00093 -0.00046 -0.00109
Tl11 0.00094 -0.00108 -0.00240
Tl12 -0.00049 0.00039 0.00224
Tl13 -0.00021 -0.00035 0.00062
Tl14 -0.00051 0.00247 -0.00159
Tl15 0.00018 0.00043 -0.00044
Tl16 -0.00449 -0.00865 -0.00130

Br16 moved by 0.00001 0.00493 0.01417
Cl1 0.00130 0.00127 0.00220
Cl2 0.00082 0.00111 0.00266
Cl3 0.00669 0.00026 0.00115
Cl4 0.00008 0.00124 0.00121
Sc1 -0.00026 -0.00110 -0.00116
Sc2 -0.00020 -0.00134 0.00004
Fe1 -0.00025 0.00102 0.00027
Fe2 -0.00102 0.00365 0.00575
Br1 -0.00037 -0.00075 -0.00160
Br2 -0.00013 0.00007 -0.00058
Br3 0.00032 -0.00019 0.00119
Br4 -0.00118 0.00164 0.00007
Br5 0.00098 0.00109 0.00005
Br6 0.00020 0.00012 -0.00011
Br7 -0.00042 -0.00068 -0.00060
Br8 0.00011 -0.00100 0.00199
Br9 0.00087 0.00045 0.00039
Br10 -0.00069 -0.00159 0.00068
Br11 -0.00016 -0.00070 -0.00021
Br12 -0.00036 0.00157 0.00127
Br13 0.00074 -0.00020 -0.00128
Br14 -0.00068 0.00012 -0.00028
Br15 0.00269 -0.00244 0.00087
Br16 -0.00130 -0.01380 -0.02703
Br17 -0.00134 0.00062 -0.00084
Br18 0.00024 -0.00077 0.00008
Br19 0.00147 0.00151 0.00056
Br20 -0.00416 0.00699 0.00379
Br21 0.00135 0.00102 0.00060
Br22 -0.00515 -0.00226 0.00202
Br23 -0.00042 -0.00156 0.00019
Br24 0.00004 0.00092 -0.00097
Tl1 0.00037 -0.00044 0.00050
Tl2 -0.00055 -0.00136 0.00526
Tl3 0.00008 0.00000 -0.00070
Tl4 -0.00019 0.00027 0.00051
Tl5 -0.00192 -0.00066 0.00048
Tl6 -0.00025 -0.00021 -0.00078
Tl7 0.00170 0.00450 0.00025
Tl8 -0.00031 -0.00007 0.00005
Tl9 -0.00006 -0.00029 -0.00042
Tl10 -0.00055 0.00024 -0.00032
Tl11 0.00037 -0.00118 0.00118
Tl12 -0.00010 0.00061 0.00137
Tl13 -0.00015 -0.00006 0.00052
Tl14 -0.00030 0.00031 -0.00069
Tl15 0.00018 0.00030 -0.00075
Tl16 0.00189 0.00174 0.00120

Br16 moved by -0.00001 -0.00493 -0.01417
Cl1 -0.00078 0.00090 -0.00017
Cl2 0.00030 0.00050 -0.00070
Cl3 -0.00801 -0.00117 -0.00283
Cl4 -0.00032 0.00172 0.00182
Sc1 0.00086 0.00112 0.00258
Sc2 -0.00007 0.00096 -0.00167
Fe1 0.00091 -0.00075 0.00211
Fe2 0.00271 -0.00192 -0.00684
Br1 -0.00046 -0.00036 -0.00192
Br2 0.00044 -0.00177 -0.00222
Br3 0.00016 -0.00033 0.00078
Br4 -0.00006 -0.00157 0.00011
Br5 -0.00027 0.00156 -0.00114
Br6 -0.00008 0.00050 -0.00043
Br7 -0.00073 -0.00105 -0.00132
Br8 -0.00037 0.00021 -0.00241
Br9 0.00053 -0.00072 0.00061
Br10 -0.00042 -0.00039 -0.00044
Br11 -0.00089 -0.00220 -0.00183
Br12 0.00094 0.00156 0.00087
Br13 0.00013 -0.00205 -0.00045
Br14 -0.00077 0.00009 -0.00144
Br15 -0.00199 0.00395 -0.00019
Br16 -0.00020 0.01534 0.02711
Br17 -0.00027 -0.00195 -0.00058
Br18 0.00075 -0.00055 0.00057
Br19 0.00009 0.00024 0.00081
Br20 0.00511 -0.00776 -0.00166
Br21 0.00035 -0.00069 -0.00077
Br22 0.00440 -0.00010 -0.00063
Br23 -0.00045 -0.00159 0.00025
Br24 0.00095 0.00231 0.00120
Tl1 0.00046 0.00034 0.00154
Tl2 0.00010 0.00006 -0.00463
Tl3 0.00000 -0.00036 -0.00086
Tl4 -0.00034 0.00060 0.00107
Tl5 0.00029 -0.00098 -0.00085
Tl6 -0.00025 0.00083 0.00075
Tl7 -0.00103 -0.00290 -0.00193
Tl8 -0.00044 -0.00060 0.00135
Tl9 0.00006 0.00092 0.00018
Tl10 -0.00014 -0.00078 -0.00051
Tl11 0.00085 0.00038 -0.00626
Tl12 -0.00035 0.00083 0.00195
Tl13 -0.00034 -0.00129 0.00143
Tl14 -0.00031 0.00109 -0.00200
Tl15 0.00007 0.00061 0.00012
Tl16 -0.00111 -0.00280 -0.00054

Br17 moved by 0.01500 -0.00001 0.00001
Cl1 0.00037 0.00105 0.00096
Cl2 0.00067 0.00096 0.00060
Cl3 -0.00008 -0.00063 -0.00033
Cl4 0.00055 0.00765 0.00466
Sc1 0.00002 0.00003 0.00078
Sc2 0.03211 0.01284 -0.00154
Fe1 0.00051 0.00017 0.00116
Fe2 0.00075 0.00009 -0.00108
Br1 -0.00056 -0.00070 -0.00180
Br2 0.00012 -0.00090 -0.00148
Br3 -0.00002 -0.00039 0.00096
Br4 -0.00038 0.00420 -0.00410
Br5 0.00023 0.00148 -0.00039
Br6 0.00008 0.00034 -0.00013
Br7 -0.00052 -0.00084 -0.00118
Br8 -0.00026 -0.00038 -0.00001
Br9 0.00909 -0.00259 0.00579
Br10 -0.00068 -0.00090 0.00017
Br11 -0.00074 -0.00132 -0.00064
Br12 0.00030 0.00184 0.00087
Br13 0.01223 -0.00691 -0.00677
Br14 -0.00059 -0.00004 -0.00067
Br15 0.00073 0.00186 0.00078
Br16 -0.00232 -0.00120 0.00014
Br17 -0.07433 -0.01680 0.00327
Br18 0.00215 0.00150 0.00029
Br19 0.00833 0.00383 0.00012
Br20 0.00182 0.00239 0.00080
Br21 0.00094 0.00022 -0.00022
Br22 0.00045 -0.00159 0.00005
Br23 0.00034 -0.00174 0.00106
Br24 0.00119 0.00064 -0.00145
Tl1 0.00175 -0.00048 0.00284
Tl2 0.00053 -0.00092 0.00042
Tl3 -0.00114 -0.00087 -0.00171
Tl4 0.00155 0.00072 -0.00056
Tl5 -0.00151 -0.00234 0.00000
Tl6 -0.00011 0.00027 0.00005
Tl7 0.00437 -0.00218 -0.00125
Tl8 -0.00034 -0.00035 0.00070
Tl9 -0.00068 0.00019 0.00051
Tl10 -0.00118 0.00009 -0.00050
Tl11 0.00109 -0.00079 -0.00290
Tl12 -0.00091 0.00117 0.00201
Tl13 -0.00020 -0.00079 0.00125
Tl14 0.00293 0.00346 -0.00128
Tl15 -0.00002 0.00059 -0.00045
Tl16 0.00136 -0.00190 0.00021

Br17 moved by -0.01500 0.00001 -0.00001
Cl1 0.00013 0.00113 0.00106
Cl2 0.00043 0.00064 0.00135
Cl3 -0.00133 -0.00025 -0.00133
Cl4 -0.00076 -0.00473 -0.00168
Sc1 0.00061 0.00001 0.00064
Sc2 -0.03529 -0.01469 0.00008
Fe1 0.00013 0.00011 0.00123
Fe2 0.00096 0.00163 -0.00005
Br1 -0.00026 -0.00040 -0.00172
Br2 0.00019 -0.00081 -0.00133
Br3 0.00052 -0.00012 0.00102
Br4 -0.00078 -0.00418 0.00430
Br5 0.00049 0.00118 -0.00070
Br6 0.00003 0.00027 -0.00040
Br7 -0.00063 -0.00089 -0.00073
Br8 0.00001 -0.00042 -0.00039
Br9 -0.00785 0.00235 -0.00493
Br10 -0.00042 -0.00109 0.00007
Br11 -0.00029 -0.00157 -0.00138
Br12 0.00030 0.00129 0.00128
Br13 -0.01151 0.00474 0.00522
Br14 -0.00087 0.00025 -0.00106
Br15 -0.00003 -0.00037 -0.00003
Br16 0.00094 0.00266 -0.00007
Br17 0.07560 0.01663 -0.00496
Br18 -0.00110 -0.00277 0.00036
Br19 -0.00688 -0.00211 0.00125
Br20 -0.00099 -0.00301 0.00133
Br21 0.00075 0.00009 0.00005
Br22 -0.00121 -0.00077 0.00132
Br23 -0.00121 -0.00141 -0.00057
Br24 -0.00022 0.00258 0.00166
Tl1 -0.00091 0.00039 -0.00080
Tl2 -0.00099 -0.00048 0.00055
Tl3 0.00122 0.00053 0.00017
Tl4 -0.00208 0.00015 0.00216
Tl5 -0.00016 0.00072 -0.00036
Tl6 -0.00039 0.00035 -0.00008
Tl7 -0.00372 0.00403 -0.00049
Tl8 -0.00042 -0.00033 0.00071
Tl9 0.00068 0.00044 -0.00077
Tl10 0.00048 -0.00066 -0.00038
Tl11 0.00011 0.00002 -0.00254
Tl12 0.00045 0.00027 0.00133
Tl13 -0.00027 -0.00057 0.00071
Tl14 -0.00316 -0.00195 -0.00138
Tl15 0.00028 0.00033 -0.00018
Tl16 -0.00055 0.00078 0.00048

Br17 moved by 0.00001 0.01500 -0.00001
Cl1 0.00025 0.00108 0.00092
Cl2 0.00081 0.00106 0.00004
Cl3 -0.00097 0.00177 -0.00095
Cl4 0.00387 0.00758 0.00453
Sc1 -0.00008 -0.00033 0.00115
Sc2 0.01233 0.01196 -0.00108
Fe1 0.00044 0.00025 0.00118
Fe2 0.00113 -0.00247 -0.00107
Br1 -0.00065 -0.00089 -0.00191
Br2 0.00012 -0.00073 -0.00148
Br3 0.00001 -0.00033 0.00097
Br4 0.00307 0.00485 -0.00483
Br5 0.00036 0.00134 -0.00035
Br6 0.00002 0.00029 -0.00008
Br7 -0.00055 -0.00079 -0.00126
Br8 -0.00014 -0.00036 0.00005
Br9 -0.00017 -0.00220 0.00080
Br10 -0.00047 -0.00108 0.00013
Br11 -0.00042 -0.00130 -0.00244
Br12 0.00035 0.00215 0.00070
Br13 -0.00129 -0.00303 -0.00036
Br14 -0.00040 0.00013 -0.00101
Br15 0.00102 0.00250 0.00097
Br16 0.00114 0.00497 -0.00007
Br17 -0.01736 -0.04635 0.00246
Br18 -0.00110 0.00094 0.00047
Br19 0.00390 0.00196 0.00042
Br20 0.00279 0.00385 0.00021
Br21 0.00103 0.00031 -0.00043
Br22 -0.00105 0.00116 0.00120
Br23 -0.00052 -0.00190 0.00045
Br24 0.00020 0.00165 0.00161
Tl1 0.00039 0.00063 0.00015
Tl2 -0.00023 -0.00174 -0.00015
Tl3 -0.00020 0.00010 -0.00143
Tl4 0.00012 0.00125 0.00063
Tl5 -0.00120 -0.00269 0.00004
Tl6 -0.00021 0.00001 0.00040
Tl7 -0.00353 0.00613 0.00040
Tl8 -0.00033 -0.00032 0.00089
Tl9 -0.00058 0.00038 0.00064
Tl10 -0.00052 -0.00049 -0.00090
Tl11 0.00079 -0.00101 -0.00258
Tl12 -0.00021 0.00048 0.00197
Tl13 -0.00037 -0.00033 0.00076
Tl14 0.00066 0.00158 -0.00156
Tl15 0.00008 0.00048 -0.00037
Tl16 -0.00233 0.00747 0.00016

Br17 moved by -0.00001 -0.01500 0.00001
Cl1 0.00024 0.00109 0.00110
Cl2 0.00030 0.00054 0.00189
Cl3 -0.00041 -0.00266 -0.00069
Cl4 -0.00423 -0.00471 -0.00158
Sc1 0.00070 0.00037 0.00028
Sc2 -0.01317 -0.01236 -0.00053
Fe1 0.00021 0.00002 0.00120
Fe2 0.00057 0.00419 -0.00007
Br1 -0.00017 -0.00022 -0.00161
Br2 0.00019 -0.00098 -0.00133
Br3 0.00047 -0.00019 0.00100
Br4 -0.00437 -0.00488 0.00510
Br5 0.00035 0.00132 -0.00074
Br6 0.00010 0.00033 -0.00046
Br7 -0.00061 -0.00095 -0.00066
Br8 -0.00012 -0.00044 -0.00044
Br9 0.00161 0.00190 0.00023
Br10 -0.00064 -0.00091 0.00011
Br11 -0.00060 -0.00159 0.00038
Br12 0.00024 0.00098 0.00146
Br13 0.00221 0.00073 -0.00140
Br14 -0.00105 0.00008 -0.00071
Br15 -0.00029 -0.00098 -0.00019
Br16 -0.00250 -0.00346 0.00014
Br17 0.01623 0.04536 -0.00385
Br18 0.00209 -0.00227 0.00018
Br19 -0.00230 -0.00020 0.00094
Br20 -0.00187 -0.00440 0.00187
Br21 0.00066 0.00001 0.00026
Br22 0.00032 -0.00354 0.00014
Br23 -0.00036 -0.00125 -0.00002
Br24 0.00079 0.00158 -0.00139
Tl1 0.00044 -0.00072 0.00189
Tl2 -0.00023 0.00032 0.00112
Tl3 0.00028 -0.00047 -0.00013
Tl4 -0.00065 -0.00037 0.00095
Tl5 -0.00046 0.00103 -0.00040
Tl6 -0.00029 0.00060 -0.00042
Tl7 0.00400 -0.00405 -0.00211
Tl8 -0.00043 -0.00036 0.00051
Tl9 0.00058 0.00023 -0.00089
Tl10 -0.00018 -0.00004 0.00004
Tl11 0.00041 0.00024 -0.00286
Tl12 -0.00025 0.00097 0.00138
Tl13 -0.00011 -0.00102 0.00119
Tl14 -0.00128 -0.00017 -0.00114
Tl15 0.00018 0.00043 -0.00026
Tl16 0.00337 -0.00913 0.00052

Br17 moved by 0.00001 0.00493 0.01417
Cl1 0.00009 0.00125 0.00138
Cl2 0.00005 0.00008 0.00320
Cl3 -0.00087 0.00032 -0.00106
Cl4 0.00344 0.00660 0.00245
Sc1 0.00112 0.00101 -0.00032
Sc2 0.00280 0.00290 0.00497
Fe1 0.00072 -0.00073 -0.00037
Fe2 0.00099 -0.00008 0.00030
Br1 -0.00016 0.00026 -0.00100
Br2 0.00010 -0.00110 -0.00126
Br3 -0.00067 -0.00011 0.00202
Br4 -0.00290 -0.00276 0.00073
Br5 0.00031 0.00140 -0.00010
Br6 -0.00005 0.00045 0.00007
Br7 -0.00075 -0.00109 -0.00077
Br8 -0.00031 -0.00016 0.00133
Br9 0.00502 -0.00089 0.00133
Br10 -0.00101 -0.00035 0.00089
Br11 -0.00001 -0.00228 -0.00201
Br12 0.00029 0.00151 0.00113
Br13 -0.00602 -0.00013 0.00101
Br14 -0.00131 -0.00014 -0.00032
Br15 0.00099 0.00230 0.00045
Br16 -0.00028 0.00172 0.00001
Br17 -0.00245 -0.01281 -0.02441
Br18 0.00007 -0.00001 0.00022
Br19 0.00151 0.00108 0.00078
Br20 0.00017 -0.00075 0.00066
Br21 0.00091 -0.00035 0.00041
Br22 -0.00047 -0.00075 0.00053
Br23 0.00002 -0.00164 0.00050
Br24 -0.00032 0.00310 0.00169
Tl1 0.00118 -0.00052 0.00652
Tl2 -0.00017 -0.00112 0.00006
Tl3 -0.00004 -0.00044 -0.00110
Tl4 -0.00008 0.00005 0.00265
Tl5 -0.00083 -0.00120 0.00046
Tl6 -0.00035 0.00084 -0.00046
Tl7 -0.00079 0.00217 0.00033
Tl8 -0.00045 -0.00047 0.00018
Tl9 0.00022 0.00069 -0.00011
Tl10 -0.00026 -0.00094 -0.00087
Tl11 0.00054 -0.00053 -0.00302
Tl12 -0.00036 0.00095 0.00178
Tl13 -0.00022 -0.00122 0.00012
Tl14 0.00110 0.00087 -0.00076
Tl15 0.00014 0.00070 -0.00097
Tl16 -0.00063 0.00231 0.00075

Br17 moved by -0.00001 -0.00493 -0.01417
Cl1 0.00041 0.00092 0.00063
Cl2 0.00108 0.00154 -0.00131
Cl3 -0.00053 -0.00120 -0.00060
Cl4 -0.00376 -0.00370 0.00057
Sc1 -0.00052 -0.00098 0.00176
Sc2 -0.00296 -0.00318 -0.00657
Fe1 -0.00006 0.00099 0.00275
Fe2 0.00070 0.00178 -0.00143
Br1 -0.00066 -0.00136 -0.00252
Br2 0.00021 -0.00059 -0.00154
Br3 0.00113 -0.00041 -0.00003
Br4 0.00169 0.00280 -0.00061
Br5 0.00041 0.00125 -0.00098
Br6 0.00017 0.00017 -0.00061
Br7 -0.00040 -0.00065 -0.00116
Br8 0.00005 -0.00064 -0.00168
Br9 -0.00365 0.00062 -0.00030
Br10 -0.00010 -0.00162 -0.00065
Br11 -0.00103 -0.00059 -0.00001
Br12 0.00030 0.00163 0.00101
Br13 0.00679 -0.00214 -0.00275
Br14 -0.00013 0.00034 -0.00140
Br15 -0.00026 -0.00077 0.00031
Br16 -0.00109 -0.00022 0.00005
Br17 0.00085 0.01137 0.02309
Br18 0.00096 -0.00131 0.00043
Br19 0.00011 0.00069 0.00058
Br20 0.00067 0.00008 0.00149
Br21 0.00079 0.00066 -0.00059
Br22 -0.00029 -0.00161 0.00085
Br23 -0.00087 -0.00151 -0.00006
Br24 0.00134 0.00008 -0.00151
Tl1 -0.00038 0.00054 -0.00482
Tl2 -0.00028 -0.00030 0.00088
Tl3 0.00011 0.00008 -0.00048
Tl4 -0.00045 0.00082 -0.00083
Tl5 -0.00084 -0.00044 -0.00082
Tl6 -0.00015 -0.00022 0.00043
Tl7 0.00151 -0.00048 -0.00207
Tl8 -0.00030 -0.00021 0.00124
Tl9 -0.00022 -0.00007 -0.00013
Tl10 -0.00044 0.00039 0.00002
Tl11 0.00067 -0.00024 -0.00240
Tl12 -0.00010 0.00049 0.00155
Tl13 -0.00027 -0.00014 0.00184
Tl14 -0.00175 0.00053 -0.00195
Tl15 0.00012 0.00021 0.00034
Tl16 0.00144 -0.00342 -0.00002

Br18 moved by 0.01500 -0.00001 0.00001
Cl1 0.00005 0.00122 0.00098
Cl2 0.00057 0.00076 0.00087
Cl3 0.00102 -0.00791 -0.00521
Cl4 0.00060 0.00163 0.00087
Sc1 0.00054 0.00000 0.00083
Sc2 -0.00038 0.00095 -0.00009
Fe1 0.00015 0.00005 0.00114
Fe2 0.02278 -0.00722 -0.00095
Br1 -0.00034 -0.00052 -0.00167
Br2 -0.00009 -0.00075 -0.00141
Br3 0.00026 -0.00017 0.00106
Br4 0.00025 0.00046 0.00070
Br5 0.00047 0.00131 -0.00048
Br6 0.00012 0.00019 0.00002
Br7 -0.00071 -0.00089 -0.00112
Br8 -0.00008 -0.00041 -0.00003
Br9 0.00097 -0.00107 0.00012
Br10 -0.00050 -0.00084 -0.00003
Br11 0.00012 -0.00139 -0.00160
Br12 0.00080 0.00212 0.00240
Br13 0.00222 -0.00443 -0.00028
Br14 -0.00088 0.00000 -0.00091
Br15 0.00995 0.00363 -0.00592
Br16 0.00302 -0.00089 0.00033
Br17 0.00083 -0.00228 -0.00062
Br18 -0.06258 0.00924 -0.00363
Br19 -0.00086 0.00279 0.00045
Br20 0.01479 0.00592 0.00891
Br21 0.00074 -0.00002 -0.00026
Br22 0.00048 -0.00675 0.00556
Br23 -0.00061 -0.00164 -0.00018
Br24 0.00055 0.00130 0.00031
Tl1 -0.00039 -0.00039 0.00106
Tl2 -0.00090 -0.00058 -0.00009
Tl3 0.00059 0.00022 -0.00066
Tl4 -0.00107 -0.00006 0.00048
Tl5 0.00043 0.00122 0.00035
Tl6 -0.00040 0.00020 0.00010
Tl7 0.00176 -0.00163 -0.00078
Tl8 -0.00038 -0.00019 0.00046
Tl9 0.00075 0.00041 -0.00018
Tl10 0.00087 0.00005 -0.00219
Tl11 -0.00044 0.00026 -0.00182
Tl12 0.00137 0.00052 0.00323
Tl13 -0.00022 -0.00067 0.00094
Tl14 0.00370 0.00491 -0.00101
Tl15 0.00026 0.00047 -0.00033
Tl16 -0.00015 0.00084 0.00025

Br18 moved by -0.01500 0.00001 -0.00001
Cl1 0.00046 0.00094 0.00102
Cl2 0.00054 0.00085 0.00104
Cl3 -0.00239 0.00709 0.00360
Cl4 -0.00085 0.00133 0.00215
Sc1 0.00007 0.00003 0.00061
Sc2 0.00012 -0.00132 -0.00155
Fe1 0.00051 0.00022 0.00124
Fe2 -0.02372 0.01023 -0.00025
Br1 -0.00048 -0.00059 -0.00185
Br2 0.00042 -0.00095 -0.00139
Br3 0.00022 -0.00035 0.00092
Br4 -0.00147 -0.00043 -0.00053
Br5 0.00025 0.00135 -0.00061
Br6 -0.00001 0.00044 -0.00059
Br7 -0.00045 -0.00085 -0.00079
Br8 -0.00018 -0.00039 -0.00036
Br9 0.00041 0.00079 0.00087
Br10 -0.00062 -0.00115 0.00027
Br11 -0.00116 -0.00148 -0.00046
Br12 -0.00022 0.00101 -0.00024
Br13 -0.00136 0.00214 -0.00144
Br14 -0.00056 0.00021 -0.00081
Br15 -0.00945 -0.00220 0.00685
Br16 -0.00444 0.00240 -0.00027
Br17 -0.00242 0.00091 -0.00079
Br18 0.06639 -0.01155 0.00443
Br19 0.00241 -0.00102 0.00092
Br20 -0.01419 -0.00669 -0.00702
Br21 0.00095 0.00033 0.00009
Br22 -0.00118 0.00442 -0.00423
Br23 -0.00025 -0.00151 0.00061
Br24 0.00044 0.00192 -0.00010
Tl1 0.00122 0.00031 0.00102
Tl2 0.00045 -0.00083 0.00106
Tl3 -0.00052 -0.00058 -0.00090
Tl4 0.00055 0.00094 0.00108
Tl5 -0.00208 -0.00280 -0.00070
Tl6 -0.00010 0.00041 -0.00012
Tl7 -0.00075 0.00322 -0.00098
Tl8 -0.00038 -0.00048 0.00095
Tl9 -0.00074 0.00021 -0.00008
Tl10 -0.00156 -0.00059 0.00135
Tl11 0.00164 -0.00104 -0.00363
Tl12 -0.00182 0.00092 0.00009
Tl13 -0.00027 -0.00069 0.00102
Tl14 -0.00437 -0.00367 -0.00166
Tl15 0.00000 0.00044 -0.00030
Tl16 0.00094 -0.00191 0.00044

Br18 moved by 0.00001 0.01500 -0.00001
Cl1 0.00049 0.00076 0.00095
Cl2 0.00059 0.00080 0.00113
Cl3 -0.00621 0.00747 0.00402
Cl4 0.00028 0.00379 0.00120
Sc1 0.00018 0.00013 0.00051
Sc2 -0.00017 -0.00392 -0.00111
Fe1 0.00059 -0.00002 0.00137
Fe2 -0.00805 0.01184 -0.00031
Br1 -0.00039 -0.00059 -0.00184
Br2 0.00037 -0.00087 -0.00136
Br3 0.00026 -0.00020 0.00096
Br4 0.00010 0.00238 0.00046
Br5 0.00015 0.00140 -0.00073
Br6 -0.00010 0.00051 -0.00105
Br7 -0.00056 -0.00082 -0.00070
Br8 -0.00014 -0.00036 -0.00042
Br9 0.00025 0.00127 0.00080
Br10 -0.00081 -0.00100 0.00005
Br11 -0.00044 -0.00168 -0.00071
Br12 0.00046 0.00124 0.00246
Br13 -0.00195 0.00302 -0.00195
Br14 -0.00079 0.00001 -0.00081
Br15 0.00166 -0.00104 0.00025
Br16 -0.00216 0.00088 -0.00012
Br17 0.00130 0.00094 -0.00058
Br18 0.01105 -0.05198 0.00214
Br19 -0.00118 0.00517 0.00031
Br20 0.00227 -0.00212 0.00176
Br21 0.00083 0.00020 0.00017
Br22 -0.00540 0.00581 -0.00565
Br23 -0.00049 -0.00139 -0.00140
Br24 0.00044 0.00219 -0.00020
Tl1 0.00057 -0.00021 0.00049
Tl2 0.00026 -0.00054 0.00116
Tl3 -0.00010 -0.00074 -0.00060
Tl4 -0.00031 0.00018 0.00110
Tl5 0.00343 0.00953 0.00086
Tl6 -0.00019 0.00032 -0.00014
Tl7 -0.00030 0.00173 -0.00105
Tl8 -0.00026 -0.00006 0.00045
Tl9 0.00016 -0.00064 -0.00070
Tl10 -0.00033 0.00042 -0.00104
Tl11 0.00082 -0.00004 -0.00328
Tl12 -0.00057 0.00129 0.00129
Tl13 -0.00030 -0.00067 0.00112
Tl14 0.00397 0.00770 0.00020
Tl15 0.00010 0.00015 0.00003
Tl16 0.00059 -0.00226 0.00052

Br18 moved by -0.00001 -0.01500 0.00001
Cl1 0.00001 0.00141 0.00105
Cl2 0.00053 0.00081 0.00079
Cl3 0.00469 -0.00822 -0.00556
Cl4 -0.00051 -0.00080 0.00180
Sc1 0.00043 -0.00010 0.00092
Sc2 -0.00009 0.00353 -0.00053
Fe1 0.00007 0.00029 0.00102
Fe2 0.00917 -0.01006 -0.00086
Br1 -0.00043 -0.00051 -0.00169
Br2 -0.00005 -0.00083 -0.00144
Br3 0.00022 -0.00031 0.00102
Br4 -0.00130 -0.00233 -0.00027
Br5 0.00057 0.00125 -0.00036
Br6 0.00021 0.00011 0.00050
Br7 -0.00059 -0.00092 -0.00121
Br8 -0.00012 -0.00045 0.00003
Br9 0.00115 -0.00156 0.00018
Br10 -0.00030 -0.00098 0.00019
Br11 -0.00059 -0.00119 -0.00132
Br12 0.00014 0.00187 -0.00031
Br13 0.00289 -0.00537 0.00028
Br14 -0.00066 0.00021 -0.00092
Br15 -0.00089 0.00255 0.00046
Br16 0.00082 0.00061 0.00019
Br17 -0.00297 -0.00227 -0.00084
Br18 -0.00952 0.05024 -0.00158
Br19 0.00276 -0.00345 0.00106
Br20 -0.00134 0.00153 0.00042
Br21 0.00086 0.00011 -0.00034
Br22 0.00453 -0.00806 0.00689
Br23 -0.00038 -0.00175 0.00188
Br24 0.00054 0.00103 0.00041
Tl1 0.00025 0.00010 0.00158
Tl2 -0.00072 -0.00086 -0.00020
Tl3 0.00018 0.00039 -0.00095
Tl4 -0.00022 0.00068 0.00045
Tl5 -0.00479 -0.01051 -0.00115
Tl6 -0.00031 0.00030 0.00011
Tl7 0.00102 -0.00007 -0.00066
Tl8 -0.00050 -0.00062 0.00096
Tl9 -0.00015 0.00127 0.00043
Tl10 -0.00037 -0.00098 0.00021
Tl11 0.00039 -0.00072 -0.00215
Tl12 0.00011 0.00014 0.00203
Tl13 -0.00018 -0.00069 0.00084
Tl14 -0.00487 -0.00680 -0.00290
Tl15 0.00016 0.00077 -0.00067
Tl16 0.00020 0.00122 0.00017

Br18 moved by 0.00001 0.00493 0.01417
Cl1 -0.00016 0.00215 0.00196
Cl2 0.00071 0.00100 0.00130
Cl3 -0.00573 0.00691 0.00175
Cl4 0.00016 0.00239 0.00122
Sc1 -0.00004 -0.00104 -0.00095
Sc2 -0.00021 -0.00140 -0.00012
Fe1 -0.00036 0.00101 0.00043
Fe2 -0.00152 0.00404 0.00580
Br1 -0.00031 -0.00047 -0.00152
Br2 0.00120 -0.00077 -0.00035
Br3 0.00028 -0.00046 0.00107
Br4 -0.00042 0.00061 0.00000
Br5 0.00030 0.00082 -0.00006
Br6 0.00043 -0.00044 0.00210
Br7 -0.00043 -0.00063 0.00057
Br8 0.00002 -0.00060 -0.00006
Br9 0.00033 0.00108 0.00042
Br10 -0.00005 -0.00122 0.00063
Br11 -0.00087 -0.00144 -0.00084
Br12 0.00096 0.00267 0.00226
Br13 0.00068 -0.00146 -0.00118
Br14 -0.00031 0.00077 -0.00020
Br15 -0.00441 -0.00033 0.00167
Br16 -0.00095 0.00067 -0.00022
Br17 -0.00014 0.00000 -0.00082
Br18 0.00015 -0.01570 -0.02697
Br19 0.00022 0.00214 0.00062
Br20 0.00800 0.00089 0.00366
Br21 0.00088 0.00021 0.00044
Br22 0.00201 -0.00451 0.00137
Br23 -0.00080 -0.00220 -0.00083
Br24 0.00048 0.00159 0.00016
Tl1 0.00034 -0.00071 0.00065
Tl2 -0.00044 -0.00025 0.00057
Tl3 0.00012 -0.00034 -0.00112
Tl4 -0.00020 0.00060 0.00087
Tl5 0.00079 0.00309 0.00047
Tl6 -0.00028 0.00055 -0.00060
Tl7 -0.00076 0.00101 -0.00022
Tl8 -0.00042 -0.00088 -0.00010
Tl9 0.00000 -0.00008 -0.00060
Tl10 -0.00096 -0.00101 0.00528
Tl11 0.00070 -0.00054 -0.00299
Tl12 -0.00053 0.00024 0.00409
Tl13 -0.00015 -0.00082 0.00053
Tl14 0.00108 0.00273 -0.00037
Tl15 0.00025 0.00105 -0.00071
Tl16 0.00034 -0.00093 0.00093

Br18 moved by -0.00001 -0.00493 -0.01417
Cl1 0.00065 0.00003 0.00005
Cl2 0.00040 0.00061 0.00062
Cl3 0.00424 -0.00767 -0.00339
Cl4 -0.00040 0.00057 0.00181
Sc1 0.00067 0.00108 0.00240
Sc2 -0.00006 0.00105 -0.00153
Fe1 0.00099 -0.00073 0.00196
Fe2 0.00321 -0.00236 -0.00699
Br1 -0.00051 -0.00063 -0.00200
Br2 -0.00092 -0.00093 -0.00247
Br3 0.00020 -0.00006 0.00090
Br4 -0.00080 -0.00058 0.00017
Br5 0.00042 0.00183 -0.00103
Br6 -0.00031 0.00105 -0.00260
Br7 -0.00074 -0.00111 -0.00252
Br8 -0.00028 -0.00021 -0.00032
Br9 0.00108 -0.00138 0.00058
Br10 -0.00105 -0.00076 -0.00039
Br11 -0.00015 -0.00144 -0.00119
Br12 -0.00034 0.00049 -0.00009
Br13 0.00018 -0.00079 -0.00056
Br14 -0.00115 -0.00058 -0.00152
Br15 0.00512 0.00181 -0.00096
Br16 -0.00039 0.00082 0.00029
Br17 -0.00147 -0.00133 -0.00060
Br18 0.00103 0.01435 0.02751
Br19 0.00134 -0.00039 0.00074
Br20 -0.00725 -0.00152 -0.00151
Br21 0.00080 0.00011 -0.00062
Br22 -0.00275 0.00212 0.00006
Br23 -0.00008 -0.00096 0.00126
Br24 0.00050 0.00163 0.00007
Tl1 0.00048 0.00062 0.00141
Tl2 -0.00002 -0.00116 0.00037
Tl3 -0.00004 -0.00001 -0.00046
Tl4 -0.00033 0.00027 0.00070
Tl5 -0.00241 -0.00466 -0.00087
Tl6 -0.00022 0.00006 0.00058
Tl7 0.00144 0.00066 -0.00148
Tl8 -0.00035 0.00020 0.00151
Tl9 0.00000 0.00070 0.00037
Tl10 0.00024 0.00035 -0.00577
Tl11 0.00050 -0.00022 -0.00243
Tl12 0.00007 0.00122 -0.00105
Tl13 -0.00033 -0.00053 0.00142
Tl14 -0.00169 -0.00135 -0.00229
Tl15 0.00001 -0.00014 0.00008
Tl16 0.00044 -0.00013 -0.00024

Br19 moved by 0.01500 -0.00001 0.00001
Cl1 0.00021 0.00108 0.00098
Cl2 0.00064 0.00084 0.00076
Cl3 0.00029 0.00155 -0.00094
Cl4 0.01151 -0.00417 -0.00452
Sc1 0.00001 -0.00006 0.00076
Sc2 0.03235 0.01205 -0.00239
Fe1 0.00049 0.00022 0.00112
Fe2 0.00086 -0.00015 -0.00085
Br1 -0.00065 -0.00071 -0.00177
Br2 0.00025 -0.00085 -0.00142
Br3 0.00010 -0.00041 0.00097
Br4 0.00776 -0.00246 0.00533
Br5 0.00024 0.00143 -0.00045
Br6 -0.00005 0.00031 -0.00012
Br7 -0.00048 -0.00066 -0.00153
Br8 -0.00009 -0.00038 -0.00003
Br9 0.00101 0.00425 -0.00376
Br10 -0.00064 -0.00085 0.00033
Br11 -0.00048 -0.00113 -0.00126
Br12 0.00006 0.00171 0.00156
Br13 0.00117 0.00468 0.00210
Br14 -0.00064 0.00019 -0.00100
Br15 0.00098 0.00036 -0.00021
Br16 0.00103 0.00325 -0.00011
Br17 0.00686 0.00245 -0.00105
Br18 -0.00112 -0.00262 0.00042
Br19 -0.07319 -0.01345 0.00458
Br20 0.00116 -0.00050 0.00160
Br21 0.00099 0.00001 0.00012
Br22 0.00009 0.00030 0.00111
Br23 0.00022 -0.00242 -0.00113
Br24 0.00107 0.00136 0.00126
Tl1 -0.00031 -0.00017 0.00167
Tl2 -0.00110 -0.00044 0.00038
Tl3 0.00191 0.00015 -0.00223
Tl4 -0.00140 -0.00013 -0.00010
Tl5 0.00360 -0.00476 -0.00055
Tl6 -0.00022 0.00030 -0.00002
Tl7 -0.00039 -0.00062 -0.00059
Tl8 -0.00026 -0.00041 0.00074
Tl9 0.00107 -0.00022 0.00181
Tl10 0.00037 -0.00048 -0.00050
Tl11 0.00003 0.00003 -0.00239
Tl12 0.00028 0.00032 0.00158
Tl13 -0.00039 -0.00053 0.00079
Tl14 0.00056 -0.00068 -0.00180
Tl15 0.00016 0.00039 -0.00007
Tl16 0.00408 0.00203 0.00081

Br19 moved by -0.01500 0.00001 -0.00001
Cl1 0.00029 0.00109 0.00103
Cl2 0.00047 0.00077 0.00115
Cl3 -0.00168 -0.00245 -0.00071
Cl4 -0.01158 0.00704 0.00736
Sc1 0.00059 0.00009 0.00068
Sc2 -0.02979 -0.01107 0.00054
Fe1 0.00016 0.00005 0.00126
Fe2 0.00081 0.00186 -0.00029
Br1 -0.00019 -0.00040 -0.00176
Br2 0.00007 -0.00086 -0.00139
Br3 0.00037 -0.00012 0.00101
Br4 -0.00883 0.00246 -0.00501
Br5 0.00046 0.00124 -0.00063
Br6 0.00016 0.00031 -0.00040
Br7 -0.00067 -0.00107 -0.00043
Br8 -0.00017 -0.00042 -0.00035
Br9 0.00033 -0.00451 0.00473
Br10 -0.00048 -0.00113 -0.00009
Br11 -0.00055 -0.00174 -0.00078
Br12 0.00053 0.00142 0.00057
Br13 -0.00033 -0.00691 -0.00380
Br14 -0.00080 0.00002 -0.00074
Br15 -0.00026 0.00112 0.00096
Br16 -0.00243 -0.00181 0.00019
Br17 -0.00836 -0.00373 -0.00037
Br18 0.00216 0.00132 0.00023
Br19 0.07198 0.01418 -0.00291
Br20 -0.00031 -0.00015 0.00054
Br21 0.00072 0.00031 -0.00029
Br22 -0.00082 -0.00267 0.00024
Br23 -0.00108 -0.00073 0.00159
Br24 -0.00008 0.00187 -0.00109
Tl1 0.00113 0.00007 0.00041
Tl2 0.00064 -0.00095 0.00059
Tl3 -0.00184 -0.00051 0.00064
Tl4 0.00087 0.00099 0.00165
Tl5 -0.00521 0.00294 0.00023
Tl6 -0.00028 0.00031 0.00000
Tl7 0.00112 0.00229 -0.00112
Tl8 -0.00050 -0.00027 0.00067
Tl9 -0.00108 0.00084 -0.00205
Tl10 -0.00107 -0.00007 -0.00036
Tl11 0.00117 -0.00079 -0.00305
Tl12 -0.00073 0.00112 0.00176
Tl13 -0.00009 -0.00084 0.00118
Tl14 -0.00120 0.00213 -0.00090
Tl15 0.00010 0.00053 -0.00055
Tl16 -0.00372 -0.00321 -0.00017

Br19 moved by 0.00001 0.01500 -0.00001
Cl1 0.00023 0.00123 0.00095
Cl2 0.00062 0.00089 0.00071
Cl3 0.00065 0.00212 -0.00122
Cl4 -0.00170 -0.00083 0.00167
Sc1 -0.00010 -0.00034 0.00110
Sc2 0.01087 0.01056 -0.00129
Fe1 0.00047 0.00027 0.00115
Fe2 0.00119 -0.00233 -0.00076
Br1 -0.00066 -0.00061 -0.00178
Br2 0.00016 -0.00087 -0.00150
Br3 0.00003 -0.00053 0.00088
Br4 -0.00136 -0.00189 0.00035
Br5 0.00046 0.00121 -0.00053
Br6 0.00005 0.00035 -0.00002
Br7 -0.00041 -0.00057 -0.00206
Br8 -0.00016 -0.00043 0.00000
Br9 0.00470 0.00503 -0.00470
Br10 -0.00055 -0.00095 0.00035
Br11 -0.00050 -0.00086 -0.00141
Br12 0.00042 0.00175 -0.00055
Br13 0.00430 0.00505 0.00217
Br14 -0.00052 0.00026 -0.00116
Br15 -0.00023 0.00277 0.00072
Br16 -0.00261 0.00245 0.00011
Br17 0.00214 0.00042 -0.00088
Br18 0.00241 0.00364 0.00016
Br19 -0.01335 -0.04371 0.00344
Br20 0.00006 0.00186 0.00077
Br21 0.00119 0.00019 -0.00024
Br22 0.00051 0.00099 0.00143
Br23 -0.00059 -0.00175 0.00157
Br24 0.00045 0.00128 0.00038
Tl1 -0.00024 0.00001 0.00173
Tl2 -0.00039 -0.00086 -0.00002
Tl3 0.00044 0.00055 -0.00072
Tl4 -0.00059 0.00077 0.00018
Tl5 -0.00551 0.00557 0.00132
Tl6 -0.00018 0.00035 0.00017
Tl7 -0.00002 -0.00099 -0.00059
Tl8 -0.00032 -0.00070 0.00112
Tl9 -0.00012 0.00084 -0.00132
Tl10 -0.00033 -0.00131 -0.00098
Tl11 0.00073 -0.00065 -0.00244
Tl12 -0.00004 0.00012 0.00181
Tl13 -0.00031 -0.00065 0.00092
Tl14 -0.00301 0.00917 -0.00071
Tl15 0.00000 0.00080 -0.00053
Tl16 0.00172 0.00036 0.00026

Br19 moved by -0.00001 -0.01500 0.00001
Cl1 0.00026 0.00095 0.00106
Cl2 0.00049 0.00072 0.00122
Cl3 -0.00209 -0.00307 -0.00040
Cl4 0.00140 0.00384 0.00137
Sc1 0.00071 0.00037 0.00034
Sc2 -0.01065 -0.01089 -0.00037
Fe1 0.00019 0.00001 0.00123
Fe2 0.00050 0.00403 -0.00037
Br1 -0.00016 -0.00050 -0.00173
Br2 0.00015 -0.00083 -0.00131
Br3 0.00044 0.00002 0.00110
Br4 0.00010 0.00194 -0.00021
Br5 0.00026 0.00145 -0.00056
Br6 0.00006 0.00026 -0.00051
Br7 -0.00075 -0.00116 0.00012
Br8 -0.00009 -0.00038 -0.00039
Br9 -0.00321 -0.00523 0.00560
Br10 -0.00056 -0.00104 -0.00011
Br11 -0.00053 -0.00202 -0.00063
Br12 0.00016 0.00139 0.00273
Br13 -0.00332 -0.00721 -0.00383
Br14 -0.00093 -0.00005 -0.00057
Br15 0.00092 -0.00127 0.00004
Br16 0.00128 -0.00095 -0.00005
Br17 -0.00381 -0.00175 -0.00054
Br18 -0.00140 -0.00498 0.00049
Br19 0.01444 0.04517 -0.00210
Br20 0.00078 -0.00250 0.00136
Br21 0.00051 0.00013 0.00006
Br22 -0.00130 -0.00340 -0.00010
Br23 -0.00029 -0.00140 -0.00113
Br24 0.00054 0.00194 -0.00015
Tl1 0.00107 -0.00010 0.00034
Tl2 -0.00006 -0.00056 0.00099
Tl3 -0.00037 -0.00092 -0.00085
Tl4 0.00006 0.00011 0.00138
Tl5 0.00412 -0.00766 -0.00167
Tl6 -0.00032 0.00026 -0.00019
Tl7 0.00073 0.00269 -0.00112
Tl8 -0.00044 0.00002 0.00029
Tl9 0.00012 -0.00022 0.00110
Tl10 -0.00037 0.00078 0.00011
Tl11 0.00047 -0.00013 -0.00300
Tl12 -0.00042 0.00132 0.00154
Tl13 -0.00018 -0.00070 0.00104
Tl14 0.00216 -0.00719 -0.00195
Tl15 0.00026 0.00011 -0.00009
Tl16 -0.00094 -0.00144 0.00043

Br19 moved by 0.00001 0.00493 0.01417
Cl1 0.00018 0.00081 0.00116
Cl2 0.00033 0.00053 0.00119
Cl3 -0.00088 -0.00067 -0.00118
Cl4 -0.00616 0.00202 0.00287
Sc1 0.00113 0.00109 -0.00032
Sc2 0.00219 0.00243 0.00473
Fe1 0.00083 -0.00073 -0.00039
Fe2 0.00098 -0.00008 0.00029
Br1 -0.00135 -0.00049 -0.00073
Br2 0.00003 -0.00069 -0.00107
Br3 0.00044 0.00054 0.00174
Br4 0.00355 -0.00068 0.00086
Br5 -0.00022 0.00210 0.00028
Br6 -0.00016 0.00051 0.00149
Br7 -0.00086 -0.00166 0.00179
Br8 -0.00025 -0.00023 0.00014
Br9 -0.00158 -0.00292 0.00123
Br10 -0.00061 -0.00096 0.00059
Br11 -0.00053 -0.00152 -0.00099
Br12 0.00079 0.00078 0.00001
Br13 0.00386 0.00416 0.00029
Br14 -0.00068 -0.00047 -0.00031
Br15 0.00031 0.00115 0.00020
Br16 -0.00114 0.00137 -0.00009
Br17 -0.00040 -0.00057 -0.00057
Br18 0.00091 0.00040 0.00033
Br19 -0.00027 -0.01106 -0.02566
Br20 0.00021 0.00048 0.00081
Br21 0.00019 -0.00011 0.00048
Br22 0.00042 0.00071 0.00088
Br23 -0.00111 -0.00031 0.00152
Br24 0.00118 0.00161 0.00030
Tl1 0.00066 0.00039 0.00104
Tl2 -0.00014 -0.00136 0.00010
Tl3 0.00013 -0.00064 0.00237
Tl4 -0.00035 0.00023 0.00049
Tl5 -0.00214 0.00081 0.00085
Tl6 -0.00036 0.00013 -0.00050
Tl7 0.00030 0.00048 -0.00018
Tl8 -0.00050 0.00032 0.00028
Tl9 0.00072 -0.00057 0.00651
Tl10 -0.00026 -0.00061 -0.00088
Tl11 0.00052 -0.00014 -0.00258
Tl12 -0.00027 0.00058 0.00126
Tl13 -0.00026 -0.00043 0.00036
Tl14 -0.00128 0.00379 -0.00068
Tl15 0.00015 -0.00015 -0.00114
Tl16 0.00172 -0.00039 0.00083

Br19 moved by -0.00001 -0.00493 -0.01417
Cl1 0.00031 0.00137 0.00085
Cl2 0.00078 0.00107 0.00074
Cl3 -0.00051 -0.00020 -0.00048
Cl4 0.00600 0.00096 0.00017
Sc1 -0.00050 -0.00105 0.00176
Sc2 -0.00257 -0.00286 -0.00640
Fe1 -0.00020 0.00102 0.00279
Fe2 0.00071 0.00180 -0.00144
Br1 0.00056 -0.00061 -0.00281
Br2 0.00028 -0.00101 -0.00173
Br3 0.00004 -0.00106 0.00023
Br4 -0.00474 0.00071 -0.00072
Br5 0.00094 0.00054 -0.00137
Br6 0.00028 0.00010 -0.00206
Br7 -0.00030 -0.00008 -0.00367
Br8 0.00000 -0.00058 -0.00053
Br9 0.00297 0.00263 -0.00019
Br10 -0.00049 -0.00103 -0.00036
Br11 -0.00050 -0.00136 -0.00104
Br12 -0.00018 0.00234 0.00213
Br13 -0.00293 -0.00634 -0.00202
Br14 -0.00077 0.00068 -0.00142
Br15 0.00041 0.00032 0.00054
Br16 -0.00024 0.00013 0.00016
Br17 -0.00128 -0.00079 -0.00084
Br18 0.00011 -0.00173 0.00032
Br19 0.00182 0.01292 0.02695
Br20 0.00063 -0.00113 0.00134
Br21 0.00149 0.00043 -0.00066
Br22 -0.00120 -0.00313 0.00048
Br23 0.00021 -0.00280 -0.00105
Br24 -0.00021 0.00161 -0.00008
Tl1 0.00017 -0.00049 0.00101
Tl2 -0.00031 -0.00005 0.00085
Tl3 -0.00004 0.00029 -0.00427
Tl4 -0.00018 0.00064 0.00109
Tl5 0.00047 -0.00246 -0.00117
Tl6 -0.00015 0.00049 0.00048
Tl7 0.00042 0.00120 -0.00154
Tl8 -0.00027 -0.00100 0.00114
Tl9 -0.00070 0.00107 -0.00637
Tl10 -0.00044 0.00007 0.00005
Tl11 0.00068 -0.00063 -0.00285
Tl12 -0.00019 0.00087 0.00206
Tl13 -0.00022 -0.00093 0.00160
Tl14 0.00063 -0.00234 -0.00204
Tl15 0.00011 0.00106 0.00052
Tl16 -0.00089 -0.00067 -0.00013

Br20 moved by 0.01500 -0.00001 0.00001
Cl1 0.00012 0.00103 0.00108
Cl2 0.00037 0.00058 0.00131
Cl3 -0.00052 0.00016 -0.00024
Cl4 0.00002 0.00178 0.00155
Sc1 0.00100 0.00029 0.00039
Sc2 -0.00124 -0.00119 -0.00100
Fe1 0.00012 -0.00032 0.00119
Fe2 0.00818 0.00880 0.00582
Br1 -0.00010 0.00004 -0.00127
Br2 -0.00040 -0.00106 -0.00077
Br3 0.00032 -0.00018 0.00101
Br4 -0.00042 0.00028 -0.00011
Br5 0.00063 0.00173 -0.00088
Br6 0.00011 0.00032 -0.00018
Br7 -0.00085 -0.00111 -0.00194
Br8 -0.00013 -0.00036 -0.00016
Br9 0.00105 0.00040 0.00066
Br10 -0.00050 -0.00097 0.00009
Br11 0.00715 -0.00257 0.00267
Br12 0.00048 0.00156 0.00127
Br13 0.00189 0.00042 -0.00148
Br14 -0.00085 -0.00007 -0.00089
Br15 -0.00150 0.00013 -0.00029
Br16 0.00082 -0.00421 -0.00314
Br17 0.00060 0.00165 -0.00177
Br18 0.01512 0.00119 0.00788
Br19 0.00151 0.00051 0.00058
Br20 -0.04324 -0.01448 -0.00762
Br21 0.00073 0.00009 0.00001
Br22 0.00084 0.00465 0.00010
Br23 -0.00063 -0.00182 0.00150
Br24 0.00022 0.00197 0.00006
Tl1 0.00110 0.00168 0.00197
Tl2 -0.00019 -0.00025 0.00011
Tl3 -0.00015 -0.00052 -0.00069
Tl4 0.00008 0.00044 0.00108
Tl5 -0.00182 -0.00125 -0.00027
Tl6 -0.00037 0.00041 -0.00015
Tl7 0.00408 -0.00043 -0.00375
Tl8 -0.00052 -0.00016 0.00057
Tl9 -0.00017 0.00021 -0.00006
Tl10 -0.00040 -0.00010 -0.00088
Tl11 0.00080 -0.00032 -0.00248
Tl12 0.00371 0.00358 -0.00217
Tl13 -0.00011 -0.00079 0.00083
Tl14 0.00167 -0.00139 0.00068
Tl15 0.00022 0.00044 -0.00041
Tl16 0.00117 -0.00078 0.00021

Br20 moved by -0.01500 0.00001 -0.00001
Cl1 0.00037 0.00115 0.00093
Cl2 0.00075 0.00103 0.00061
Cl3 -0.00088 -0.00107 -0.00144
Cl4 -0.00027 0.00118 0.00147
Sc1 -0.00038 -0.00026 0.00103
Sc2 0.00096 0.00085 -0.00063
Fe1 0.00052 0.00060 0.00121
Fe2 -0.00654 -0.00691 -0.00677
Br1 -0.00072 -0.00115 -0.00227
Br2 0.00072 -0.00064 -0.00198
Br3 0.00016 -0.00034 0.00097
Br4 -0.00079 -0.00025 0.00028
Br5 0.00009 0.00093 -0.00021
Br6 0.00000 0.00030 -0.00036
Br7 -0.00032 -0.00063 0.00000
Br8 -0.00012 -0.00044 -0.00022
Br9 0.00033 -0.00068 0.00034
Br10 -0.00060 -0.00101 0.00014
Br11 -0.00830 -0.00029 -0.00479
Br12 0.00012 0.00157 0.00087
Br13 -0.00104 -0.00273 -0.00024
Br14 -0.00060 0.00029 -0.00082
Br15 0.00223 0.00136 0.00090
Br16 -0.00216 0.00574 0.00323
Br17 -0.00221 -0.00300 0.00037
Br18 -0.01385 -0.00241 -0.00700
Br19 0.00004 0.00124 0.00078
Br20 0.04408 0.01361 0.00949
Br21 0.00096 0.00023 -0.00018
Br22 -0.00164 -0.00702 0.00128
Br23 -0.00024 -0.00132 -0.00106
Br24 0.00077 0.00124 0.00016
Tl1 -0.00028 -0.00182 0.00006
Tl2 -0.00028 -0.00115 0.00084
Tl3 0.00022 0.00017 -0.00087
Tl4 -0.00062 0.00043 0.00048
Tl5 0.00017 -0.00041 -0.00008
Tl6 -0.00014 0.00020 0.00014
Tl7 -0.00379 0.00213 0.00226
Tl8 -0.00023 -0.00052 0.00085
Tl9 0.00018 0.00042 -0.00018
Tl10 -0.00029 -0.00045 0.00002
Tl11 0.00040 -0.00044 -0.00295
Tl12 -0.00382 -0.00203 0.00524
Tl13 -0.00038 -0.00057 0.00114
Tl14 -0.00223 0.00268 -0.00328
Tl15 0.00005 0.00047 -0.00022
Tl16 -0.00039 -0.00027 0.00048

Br20 moved by 0.00001 0.01500 -0.00001
Cl1 0.00029 0.00130 0.00178
Cl2 0.00036 0.00052 0.00199
Cl3 0.00003 0.00250 0.00158
Cl4 -0.00034 0.00239 0.00170
Sc1 0.00043 0.00059 -0.00077
Sc2 -0.00114 -0.00202 -0.00089
Fe1 0.00022 -0.00035 0.00060
Fe2 0.00724 0.02320 0.01699
Br1 0.00021 0.00058 -0.00078
Br2 0.00027 -0.00109 -0.00364
Br3 0.00029 -0.00006 0.00115
Br4 -0.00056 0.00097 -0.00028
Br5 0.00029 0.00151 -0.00084
Br6 0.00009 0.00025 -0.00015
Br7 -0.00070 -0.00092 -0.00084
Br8 -0.00009 -0.00032 -0.00044
Br9 0.00119 -0.00001 0.00020
Br10 -0.00062 -0.00121 0.00043
Br11 -0.00039 -0.00224 -0.00132
Br12 0.00022 0.00147 0.00185
Br13 -0.00085 -0.00093 -0.00144
Br14 -0.00130 0.00038 0.00100
Br15 -0.00048 -0.00256 0.00335
Br16 -0.00812 0.00887 0.00511
Br17 0.00185 0.00339 -0.00255
Br18 0.00681 -0.00252 0.00222
Br19 0.00061 0.00305 0.00078
Br20 -0.01403 -0.05196 -0.02115
Br21 0.00090 0.00023 0.00032
Br22 0.00676 0.01248 -0.00204
Br23 -0.00006 -0.00121 -0.00227
Br24 -0.00003 0.00273 -0.00044
Tl1 0.00126 0.00066 0.00198
Tl2 0.00062 -0.00119 0.00191
Tl3 -0.00039 -0.00110 -0.00044
Tl4 -0.00023 0.00064 0.00105
Tl5 -0.00115 -0.00177 -0.00055
Tl6 -0.00031 0.00046 -0.00019
Tl7 -0.00040 0.00215 0.00000
Tl8 -0.00038 -0.00020 0.00007
Tl9 -0.00010 -0.00056 -0.00047
Tl10 -0.00065 0.00058 -0.00097
Tl11 0.00095 -0.00067 -0.00415
Tl12 0.00182 0.00226 0.00126
Tl13 -0.00014 -0.00101 0.00064
Tl14 -0.00136 0.00348 -0.00195
Tl15 0.00023 0.00027 -0.00003
Tl16 0.00088 -0.00302 0.00059

Br20 moved by -0.00001 -0.01500 0.00001
Cl1 0.00021 0.00087 0.00022
Cl2 0.00076 0.00110 -0.00008
Cl3 -0.00143 -0.00337 -0.00324
Cl4 0.00009 0.00057 0.00132
Sc1 0.00019 -0.00060 0.00219
Sc2 0.00088 0.00166 -0.00075
Fe1 0.00043 0.00064 0.00180
Fe2 -0.00494 -0.02024 -0.01657
Br1 -0.00104 -0.00171 -0.00277
Br2 0.00003 -0.00062 0.00088
Br3 0.00019 -0.00046 0.00083
Br4 -0.00066 -0.00094 0.00046
Br5 0.00043 0.00114 -0.00024
Br6 0.00003 0.00037 -0.00039
Br7 -0.00045 -0.00082 -0.00107
Br8 -0.00016 -0.00049 0.00006
Br9 0.00020 -0.00025 0.00080
Br10 -0.00050 -0.00078 -0.00020
Br11 -0.00062 -0.00064 -0.00068
Br12 0.00038 0.00165 0.00030
Br13 0.00175 -0.00131 -0.00029
Br14 -0.00013 -0.00018 -0.00277
Br15 0.00120 0.00402 -0.00271
Br16 0.00660 -0.00723 -0.00492
Br17 -0.00356 -0.00485 0.00120
Br18 -0.00582 0.00114 -0.00161
Br19 0.00096 -0.00131 0.00059
Br20 0.01420 0.05006 0.02165
Br21 0.00079 0.00008 -0.00049
Br22 -0.00731 -0.01448 0.00337
Br23 -0.00082 -0.00194 0.00275
Br24 0.00101 0.00049 0.00066
Tl1 -0.00050 -0.00085 0.00000
Tl2 -0.00108 -0.00019 -0.00095
Tl3 0.00046 0.00075 -0.00112
Tl4 -0.00030 0.00023 0.00051
Tl5 -0.00051 0.00015 0.00019
Tl6 -0.00019 0.00016 0.00015
Tl7 0.00112 -0.00051 -0.00171
Tl8 -0.00038 -0.00048 0.00135
Tl9 0.00010 0.00119 0.00021
Tl10 -0.00005 -0.00113 0.00012
Tl11 0.00025 -0.00009 -0.00128
Tl12 -0.00225 -0.00085 0.00207
Tl13 -0.00035 -0.00034 0.00132
Tl14 0.00085 -0.00221 -0.00062
Tl15 0.00003 0.00066 -0.00061
Tl16 -0.00009 0.00195 0.00009

Br20 moved by 0.00001 0.00493 0.01417
Cl1 0.00019 0.00192 0.00252
Cl2 0.00045 0.00063 0.00221
Cl3 0.00009 0.00256 0.00174
Cl4 -0.00016 0.00195 0.00116
Sc1 0.00047 -0.00090 -0.00236
Sc2 -0.00108 -0.00125 0.00026
Fe1 0.00025 -0.00011 -0.00028
Fe2 0.01021 0.02845 0.02908
Br1 0.00029 0.00079 -0.00048
Br2 -0.00020 -0.00303 0.00605
Br3 0.00026 -0.00004 0.00152
Br4 -0.00052 0.00059 -0.00013
Br5 0.00025 0.00109 -0.00038
Br6 0.00012 0.00018 0.00005
Br7 -0.00064 -0.00088 0.00013
Br8 -0.00010 -0.00039 -0.00018
Br9 0.00124 0.00002 -0.00066
Br10 -0.00070 -0.00133 0.00093
Br11 0.00056 -0.00205 -0.00041
Br12 0.00018 0.00157 0.00208
Br13 0.00045 -0.00161 -0.00105
Br14 -0.00133 0.00067 0.00162
Br15 -0.00107 -0.00046 0.01876
Br16 -0.00726 0.00804 0.00283
Br17 -0.00015 -0.00007 -0.00147
Br18 0.01018 -0.00065 0.00332
Br19 0.00122 0.00132 0.00055
Br20 -0.01274 -0.03855 -0.06939
Br21 0.00104 0.00021 0.00130
Br22 0.00238 0.00376 -0.00340
Br23 -0.00032 -0.00186 0.00023
Br24 -0.00020 0.00278 -0.00055
Tl1 0.00081 0.00005 0.00144
Tl2 0.00012 0.00011 0.00166
Tl3 -0.00013 -0.00074 -0.00023
Tl4 0.00001 0.00090 0.00052
Tl5 -0.00112 -0.00181 -0.00020
Tl6 -0.00042 0.00071 -0.00083
Tl7 -0.00445 0.00203 0.00309
Tl8 -0.00029 -0.00045 -0.00032
Tl9 -0.00008 -0.00021 -0.00109
Tl10 -0.00121 0.00023 -0.00169
Tl11 0.00126 -0.00140 -0.00448
Tl12 -0.00078 0.00077 0.00389
Tl13 -0.00015 -0.00117 0.00029
Tl14 0.00201 -0.00113 0.00227
Tl15 0.00037 0.00103 -0.00102
Tl16 0.00066 -0.00229 0.00109

Br20 moved by -0.00001 -0.00493 -0.01417
Cl1 0.00030 0.00025 -0.00052
Cl2 0.00066 0.00099 -0.00030
Cl3 -0.00149 -0.00342 -0.00337
Cl4 -0.00009 0.00103 0.00187
Sc1 0.00014 0.00092 0.00380
Sc2 0.00079 0.00087 -0.00192
Fe1 0.00040 0.00040 0.00268
Fe2 -0.00757 -0.02430 -0.02822
Br1 -0.00113 -0.00193 -0.00307
Br2 0.00051 0.00143 -0.00905
Br3 0.00022 -0.00048 0.00045
Br4 -0.00070 -0.00055 0.00029
Br5 0.00047 0.00156 -0.00071
Br6 -0.00001 0.00044 -0.00059
Br7 -0.00051 -0.00085 -0.00205
Br8 -0.00015 -0.00042 -0.00021
Br9 0.00015 -0.00030 0.00168
Br10 -0.00041 -0.00065 -0.00069
Br11 -0.00160 -0.00081 -0.00160
Br12 0.00041 0.00156 0.00006
Br13 0.00041 -0.00064 -0.00069
Br14 -0.00008 -0.00049 -0.00342
Br15 0.00175 0.00191 -0.01748
Br16 0.00578 -0.00641 -0.00273
Br17 -0.00143 -0.00121 0.00004
Br18 -0.00903 -0.00070 -0.00267
Br19 0.00033 0.00045 0.00082
Br20 0.01274 0.03544 0.06938
Br21 0.00066 0.00011 -0.00148
Br22 -0.00315 -0.00616 0.00473
Br23 -0.00055 -0.00129 0.00017
Br24 0.00119 0.00043 0.00078
Tl1 -0.00006 -0.00025 0.00054
Tl2 -0.00057 -0.00150 -0.00071
Tl3 0.00020 0.00039 -0.00134
Tl4 -0.00054 -0.00002 0.00106
Tl5 -0.00054 0.00017 -0.00015
Tl6 -0.00008 -0.00010 0.00080
Tl7 0.00503 -0.00038 -0.00480
Tl8 -0.00047 -0.00023 0.00174
Tl9 0.00008 0.00083 0.00085
Tl10 0.00050 -0.00076 0.00085
Tl11 -0.00005 0.00062 -0.00095
Tl12 0.00038 0.00070 -0.00059
Tl13 -0.00034 -0.00018 0.00167
Tl14 -0.00257 0.00247 -0.00494
Tl15 -0.00011 -0.00012 0.00040
Tl16 0.00013 0.00121 -0.00040

Br21 moved by 0.01500 -0.00001 0.00001
Cl1 0.00093 -0.00423 0.00104
Cl2 0.00028 0.00448 -0.00270
Cl3 -0.00093 -0.00102 -0.00123
Cl4 -0.00005 0.00150 0.00160
Sc1 0.01000 -0.00690 0.00908
Sc2 -0.00062 -0.00031 -0.00096
Fe1 -0.00052 0.00013 0.00102
Fe2 0.00143 0.00134 -0.00104
Br1 -0.00025 -0.00056 -0.00167
Br2 -0.00142 -0.00009 -0.00060
Br3 0.00058 0.00020 0.00143
Br4 0.00229 -0.00034 0.00078
Br5 0.00115 0.00059 -0.00073
Br6 0.00070 0.00081 -0.00033
Br7 0.00786 -0.00173 0.00388
Br8 0.00018 -0.00096 -0.00044
Br9 0.00090 -0.00008 0.00061
Br10 -0.00005 -0.00098 -0.00045
Br11 -0.00035 -0.00084 -0.00294
Br12 0.00146 0.00042 0.00084
Br13 0.00072 -0.00106 -0.00079
Br14 0.00043 -0.00131 0.00107
Br15 -0.00087 0.00177 0.00143
Br16 -0.00081 0.00064 0.00060
Br17 -0.00071 -0.00048 -0.00071
Br18 0.00040 -0.00068 0.00037
Br19 0.00091 0.00121 -0.00013
Br20 0.00031 -0.00027 0.00125
Br21 -0.02766 0.00584 -0.01104
Br22 -0.00055 -0.00122 0.00084
Br23 -0.00035 0.00014 -0.00086
Br24 0.00038 0.00152 0.00026
Tl1 0.00080 -0.00033 0.00122
Tl2 0.00000 -0.00055 0.00046
Tl3 -0.00015 0.00001 -0.00081
Tl4 -0.00064 0.00120 0.00039
Tl5 -0.00109 -0.00055 0.00006
Tl6 -0.00089 0.00033 0.00084
Tl7 0.00026 0.00060 -0.00075
Tl8 -0.00146 0.00018 0.00081
Tl9 0.00442 0.00053 -0.00059
Tl10 -0.00045 -0.00009 0.00006
Tl11 0.00192 0.00086 -0.00282
Tl12 -0.00048 0.00046 0.00093
Tl13 0.00052 -0.00058 0.00095
Tl14 -0.00010 0.00036 -0.00133
Tl15 0.00102 0.00042 0.00099
Tl16 0.00057 -0.00039 0.00011

Br21 moved by -0.01500 0.00001 -0.00001
Cl1 -0.00046 0.00641 0.00099
Cl2 0.00087 -0.00288 0.00463
Cl3 -0.00046 0.00015 -0.00042
Cl4 -0.00019 0.00146 0.00142
Sc1 -0.00941 0.00672 -0.00736
Sc2 0.00034 -0.00007 -0.00066
Fe1 0.00117 0.00013 0.00136
Fe2 0.00026 0.00036 -0.00010
Br1 -0.00057 -0.00054 -0.00185
Br2 0.00172 -0.00163 -0.00230
Br3 -0.00010 -0.00072 0.00055
Br4 -0.00352 0.00040 -0.00068
Br5 -0.00044 0.00209 -0.00035
Br6 -0.00059 -0.00018 -0.00021
Br7 -0.00886 -0.00005 -0.00566
Br8 -0.00042 0.00016 0.00006
Br9 0.00050 -0.00019 0.00039
Br10 -0.00106 -0.00100 0.00069
Br11 -0.00068 -0.00205 0.00095
Br12 -0.00085 0.00269 0.00132
Br13 0.00014 -0.00120 -0.00094
Br14 -0.00188 0.00155 -0.00285
Br15 0.00159 -0.00029 -0.00069
Br16 -0.00055 0.00086 -0.00053
Br17 -0.00090 -0.00085 -0.00071
Br18 0.00061 -0.00065 0.00028
Br19 0.00064 0.00054 0.00148
Br20 0.00053 -0.00038 0.00089
Br21 0.02899 -0.00536 0.01067
Br22 -0.00021 -0.00115 0.00053
Br23 -0.00053 -0.00329 0.00130
Br24 0.00060 0.00171 -0.00004
Tl1 0.00002 0.00023 0.00085
Tl2 -0.00046 -0.00086 0.00050
Tl3 0.00023 -0.00037 -0.00075
Tl4 0.00011 -0.00033 0.00117
Tl5 -0.00057 -0.00107 -0.00041
Tl6 0.00027 0.00030 -0.00081
Tl7 0.00045 0.00108 -0.00097
Tl8 0.00071 -0.00086 0.00060
Tl9 -0.00405 0.00013 0.00018
Tl10 -0.00024 -0.00046 -0.00092
Tl11 -0.00076 -0.00168 -0.00265
Tl12 0.00004 0.00098 0.00241
Tl13 -0.00101 -0.00079 0.00101
Tl14 -0.00052 0.00104 -0.00136
Tl15 -0.00071 0.00057 -0.00157
Tl16 0.00022 -0.00067 0.00057

Br21 moved by 0.00001 0.01500 -0.00001
Cl1 -0.00371 0.01036 0.00052
Cl2 0.00484 0.00590 -0.00393
Cl3 -0.00089 -0.00029 -0.00031
Cl4 -0.00013 0.00129 0.00122
Sc1 -0.00592 0.01910 -0.01347
Sc2 -0.00003 -0.00071 0.00038
Fe1 0.00065 -0.00123 0.00118
Fe2 0.00122 0.00098 -0.00105
Br1 -0.00021 0.00023 -0.00155
Br2 0.00082 -0.00389 -0.00050
Br3 0.00073 -0.00016 0.00111
Br4 -0.00107 0.00029 -0.00109
Br5 0.00091 0.00164 -0.00011
Br6 0.00043 0.00225 -0.00042
Br7 -0.00293 -0.00285 -0.00101
Br8 -0.00113 0.00112 0.00068
Br9 0.00071 0.00015 0.00001
Br10 -0.00046 0.00004 -0.00003
Br11 -0.00055 -0.00176 -0.00033
Br12 0.00200 0.00064 0.00123
Br13 0.00007 -0.00093 -0.00123
Br14 -0.00248 0.00331 -0.00497
Br15 -0.00072 0.00215 0.00136
Br16 -0.00079 0.00059 0.00099
Br17 -0.00074 -0.00051 -0.00130
Br18 0.00034 -0.00062 0.00036
Br19 0.00063 0.00090 0.00039
Br20 0.00035 -0.00025 0.00109
Br21 0.00621 -0.04612 0.02081
Br22 -0.00034 -0.00141 0.00075
Br23 0.00222 0.00374 -0.00253
Br24 0.00053 0.00202 -0.00033
Tl1 -0.00007 -0.00025 0.00208
Tl2 -0.00044 -0.00054 0.00002
Tl3 0.00027 -0.00062 -0.00076
Tl4 0.00100 -0.00098 0.00148
Tl5 -0.00078 -0.00024 -0.00033
Tl6 0.00040 0.00174 -0.00142
Tl7 0.00017 0.00054 -0.00086
Tl8 0.00003 -0.00097 0.00083
Tl9 -0.00149 0.00180 -0.00017
Tl10 -0.00014 -0.00198 -0.00079
Tl11 0.00243 0.00701 -0.00158
Tl12 0.00001 0.00126 0.00192
Tl13 -0.00070 -0.00283 0.00149
Tl14 -0.00011 0.00000 -0.00049
Tl15 -0.00144 0.00023 -0.00028
Tl16 0.00031 -0.00015 0.00093

Br21 moved by -0.00001 -0.01500 0.00001
Cl1 0.00433 -0.00841 0.00153
Cl2 -0.00378 -0.00437 0.00595
Cl3 -0.00051 -0.00058 -0.00134
Cl4 -0.00011 0.00167 0.00181
Sc1 0.00699 -0.01965 0.01601
Sc2 -0.00024 0.00037 -0.00203
Fe1 0.00000 0.00151 0.00120
Fe2 0.00046 0.00072 -0.00009
Br1 -0.00061 -0.00133 -0.00197
Br2 -0.00051 0.00217 -0.00238
Br3 -0.00024 -0.00037 0.00086
Br4 -0.00015 -0.00027 0.00127
Br5 -0.00018 0.00100 -0.00097
Br6 -0.00030 -0.00160 -0.00012
Br7 0.00172 0.00113 -0.00094
Br8 0.00084 -0.00188 -0.00104
Br9 0.00069 -0.00043 0.00099
Br10 -0.00065 -0.00202 0.00028
Br11 -0.00049 -0.00111 -0.00172
Br12 -0.00141 0.00251 0.00092
Br13 0.00080 -0.00134 -0.00051
Br14 0.00103 -0.00312 0.00324
Br15 0.00145 -0.00067 -0.00063
Br16 -0.00058 0.00091 -0.00093
Br17 -0.00088 -0.00081 -0.00012
Br18 0.00068 -0.00071 0.00028
Br19 0.00093 0.00085 0.00098
Br20 0.00049 -0.00040 0.00105
Br21 -0.00487 0.04741 -0.02191
Br22 -0.00041 -0.00096 0.00062
Br23 -0.00301 -0.00675 0.00289
Br24 0.00045 0.00120 0.00055
Tl1 0.00090 0.00014 -0.00002
Tl2 -0.00002 -0.00086 0.00093
Tl3 -0.00020 0.00026 -0.00081
Tl4 -0.00152 0.00187 0.00008
Tl5 -0.00087 -0.00140 -0.00003
Tl6 -0.00090 -0.00110 0.00140
Tl7 0.00055 0.00113 -0.00085
Tl8 -0.00080 0.00027 0.00058
Tl9 0.00150 -0.00116 -0.00009
Tl10 -0.00058 0.00142 -0.00005
Tl11 -0.00143 -0.00817 -0.00405
Tl12 -0.00046 0.00018 0.00142
Tl13 0.00022 0.00147 0.00046
Tl14 -0.00050 0.00140 -0.00219
Tl15 0.00173 0.00076 -0.00029
Tl16 0.00048 -0.00091 -0.00025

Br21 moved by 0.00001 0.00493 0.01417
Cl1 -0.00042 0.00162 -0.00249
Cl2 -0.00216 -0.00262 0.00175
Cl3 -0.00081 0.00130 0.00121
Cl4 -0.00016 0.00173 0.00221
Sc1 0.00541 -0.00778 0.02045
Sc2 -0.00032 0.00108 -0.00271
Fe1 0.00020 -0.00039 0.00253
Fe2 0.00086 -0.00004 -0.00298
Br1 -0.00052 -0.00062 -0.00183
Br2 0.00114 0.00093 0.01182
Br3 0.00054 -0.00045 0.00000
Br4 -0.00008 -0.00104 0.00236
Br5 0.00062 0.00197 -0.00054
Br6 0.00071 0.00113 -0.00052
Br7 0.00366 -0.00133 -0.00027
Br8 -0.00085 0.00049 -0.00008
Br9 0.00083 -0.00054 0.00130
Br10 -0.00005 -0.00062 -0.00103
Br11 -0.00036 -0.00175 0.00033
Br12 0.00174 0.00173 0.00035
Br13 0.00054 -0.00140 -0.00072
Br14 0.00068 -0.00223 0.00265
Br15 -0.00095 0.00198 0.00195
Br16 -0.00081 0.00076 0.00101
Br17 -0.00091 -0.00094 -0.00029
Br18 0.00029 -0.00041 0.00078
Br19 0.00093 0.00075 0.00121
Br20 0.00049 0.00008 0.00234
Br21 -0.00770 0.00533 -0.04454
Br22 -0.00054 -0.00114 0.00165
Br23 -0.00098 -0.00269 -0.00048
Br24 0.00047 0.00139 0.00076
Tl1 0.00078 0.00045 0.00014
Tl2 0.00007 -0.00159 -0.00064
Tl3 -0.00009 -0.00009 -0.00142
Tl4 -0.00092 0.00152 0.00125
Tl5 -0.00086 -0.00105 -0.00092
Tl6 -0.00085 -0.00009 0.00188
Tl7 0.00029 0.00087 -0.00177
Tl8 -0.00062 0.00014 0.00186
Tl9 -0.00017 0.00034 0.00113
Tl10 -0.00020 -0.00042 0.00011
Tl11 0.00174 0.00275 -0.00152
Tl12 -0.00106 0.00056 0.00041
Tl13 -0.00008 -0.00036 0.00136
Tl14 -0.00021 0.00071 -0.00188
Tl15 0.00020 0.00030 0.00293
Tl16 0.00047 -0.00030 -0.00110

Br21 moved by -0.00001 -0.00493 -0.01417
Cl1 0.00090 0.00059 0.00451
Cl2 0.00329 0.00426 0.00013
Cl3 -0.00058 -0.00223 -0.00293
Cl4 -0.00009 0.00124 0.00081
Sc1 -0.00447 0.00711 -0.01852
Sc2 0.00005 -0.00145 0.00108
Fe1 0.00044 0.00067 -0.00015
Fe2 0.00083 0.00176 0.00186
Br1 -0.00030 -0.00049 -0.00170
Br2 -0.00080 -0.00263 -0.01423
Br3 -0.00006 -0.00006 0.00198
Br4 -0.00117 0.00109 -0.00221
Br5 0.00010 0.00069 -0.00055
Br6 -0.00060 -0.00051 -0.00002
Br7 -0.00482 -0.00042 -0.00166
Br8 0.00060 -0.00128 -0.00030
Br9 0.00056 0.00027 -0.00031
Br10 -0.00107 -0.00137 0.00128
Br11 -0.00067 -0.00112 -0.00237
Br12 -0.00117 0.00141 0.00181
Br13 0.00033 -0.00086 -0.00101
Br14 -0.00214 0.00247 -0.00439
Br15 0.00168 -0.00051 -0.00121
Br16 -0.00056 0.00073 -0.00094
Br17 -0.00071 -0.00039 -0.00113
Br18 0.00073 -0.00093 -0.00014
Br19 0.00063 0.00100 0.00016
Br20 0.00036 -0.00073 -0.00019
Br21 0.00913 -0.00429 0.04349
Br22 -0.00021 -0.00123 -0.00028
Br23 0.00010 -0.00049 0.00095
Br24 0.00051 0.00183 -0.00055
Tl1 0.00004 -0.00054 0.00193
Tl2 -0.00052 0.00018 0.00160
Tl3 0.00016 -0.00026 -0.00014
Tl4 0.00039 -0.00065 0.00030
Tl5 -0.00081 -0.00059 0.00057
Tl6 0.00025 0.00072 -0.00183
Tl7 0.00042 0.00081 0.00006
Tl8 -0.00014 -0.00082 -0.00045
Tl9 0.00021 0.00029 -0.00140
Tl10 -0.00050 -0.00012 -0.00097
Tl11 -0.00061 -0.00370 -0.00397
Tl12 0.00059 0.00089 0.00293
Tl13 -0.00040 -0.00100 0.00060
Tl14 -0.00041 0.00070 -0.00081
Tl15 0.00016 0.00074 -0.00349
Tl16 0.00032 -0.00077 0.00180

Br22 moved by 0.01500 -0.00001 0.00001
Cl1 0.00010 0.00107 0.00082
Cl2 0.00044 0.00081 0.00090
Cl3 -0.00268 -0.00123 -0.00215
Cl4 0.00036 0.00103 0.00114
Sc1 0.00093 -0.00047 0.00124
Sc2 -0.00138 -0.00027 -0.00079
Fe1 0.00001 0.00027 0.00125
Fe2 0.01024 0.00569 -0.00689
Br1 -0.00015 -0.00064 -0.00184
Br2 0.00004 -0.00027 -0.00093
Br3 0.00030 -0.00029 0.00089
Br4 0.00039 0.00067 0.00019
Br5 0.00224 0.00160 -0.00040
Br6 0.00016 0.00011 -0.00030
Br7 -0.00071 -0.00079 -0.00148
Br8 -0.00006 -0.00066 0.00046
Br9 0.00122 -0.00005 0.00099
Br10 -0.00042 -0.00104 0.00002
Br11 0.00057 -0.00062 -0.00067
Br12 0.00043 0.00099 0.00289
Br13 0.00066 -0.00119 -0.00091
Br14 -0.00175 -0.00070 -0.00169
Br15 0.00063 0.00146 -0.00058
Br16 0.00900 0.00186 -0.00534
Br17 0.00002 -0.00135 -0.00056
Br18 0.00132 -0.00565 0.00459
Br19 0.00123 0.00178 0.00123
Br20 0.00168 0.00669 0.00155
Br21 0.00068 0.00019 -0.00028
Br22 -0.02773 -0.00511 0.00915
Br23 -0.00059 -0.00144 0.00004
Br24 0.00034 0.00047 0.00107
Tl1 0.00030 -0.00028 0.00049
Tl2 0.00236 -0.00072 0.00055
Tl3 -0.00055 -0.00089 -0.00040
Tl4 -0.00053 0.00030 0.00089
Tl5 -0.00142 -0.00076 -0.00131
Tl6 -0.00045 0.00011 -0.00011
Tl7 -0.00070 0.00047 -0.00105
Tl8 -0.00049 -0.00012 0.00062
Tl9 0.00027 0.00014 -0.00010
Tl10 0.00007 -0.00003 -0.00059
Tl11 0.00035 -0.00013 -0.00196
Tl12 0.00065 -0.00021 0.00163
Tl13 -0.00004 -0.00043 0.00106
Tl14 0.00055 0.00063 -0.00130
Tl15 0.00023 0.00037 -0.00009
Tl16 0.00186 -0.00138 -0.00194

Br22 moved by -0.01500 0.00001 -0.00001
Cl1 0.00040 0.00110 0.00118
Cl2 0.00067 0.00080 0.00102
Cl3 0.00128 0.00033 0.00037
Cl4 -0.00060 0.00195 0.00188
Sc1 -0.00030 0.00050 0.00019
Sc2 0.00111 -0.00011 -0.00085
Fe1 0.00064 0.00000 0.00115
Fe2 -0.00856 -0.00420 0.00603
Br1 -0.00067 -0.00047 -0.00168
Br2 0.00027 -0.00142 -0.00186
Br3 0.00018 -0.00023 0.00108
Br4 -0.00160 -0.00062 -0.00002
Br5 -0.00153 0.00107 -0.00073
Br6 -0.00005 0.00051 -0.00024
Br7 -0.00045 -0.00094 -0.00044
Br8 -0.00019 -0.00014 -0.00085
Br9 0.00018 -0.00022 0.00002
Br10 -0.00069 -0.00094 0.00022
Br11 -0.00161 -0.00226 -0.00136
Br12 0.00016 0.00213 -0.00070
Br13 0.00020 -0.00106 -0.00082
Br14 0.00029 0.00091 -0.00004
Br15 0.00009 0.00004 0.00130
Br16 -0.01058 -0.00042 0.00557
Br17 -0.00164 0.00003 -0.00086
Br18 -0.00034 0.00430 -0.00392
Br19 0.00032 -0.00003 0.00014
Br20 -0.00080 -0.00735 0.00060
Br21 0.00101 0.00012 0.00010
Br22 0.02737 0.00295 -0.00809
Br23 -0.00028 -0.00171 0.00040
Br24 0.00065 0.00274 -0.00085
Tl1 0.00052 0.00018 0.00156
Tl2 -0.00308 -0.00067 0.00028
Tl3 0.00062 0.00053 -0.00117
Tl4 0.00000 0.00056 0.00068
Tl5 -0.00013 -0.00087 0.00100
Tl6 -0.00006 0.00052 0.00009
Tl7 0.00141 0.00121 -0.00067
Tl8 -0.00026 -0.00056 0.00079
Tl9 -0.00026 0.00048 -0.00015
Tl10 -0.00077 -0.00052 -0.00025
Tl11 0.00084 -0.00063 -0.00347
Tl12 -0.00107 0.00162 0.00167
Tl13 -0.00045 -0.00093 0.00090
Tl14 -0.00116 0.00077 -0.00139
Tl15 0.00003 0.00055 -0.00054
Tl16 -0.00113 0.00042 0.00270

Br22 moved by 0.00001 0.01500 -0.00001
Cl1 0.00030 0.00113 0.00095
Cl2 0.00070 0.00085 0.00100
Cl3 -0.00131 -0.00384 -0.00137
Cl4 -0.00057 0.00161 0.00158
Sc1 -0.00004 0.00018 0.00039
Sc2 -0.00061 -0.00184 -0.00096
Fe1 0.00020 -0.00029 0.00207
Fe2 0.00564 0.01741 -0.01235
Br1 -0.00003 -0.00038 -0.00209
Br2 0.00039 -0.00074 -0.00087
Br3 0.00028 -0.00040 0.00077
Br4 -0.00147 0.00038 0.00066
Br5 0.00056 0.00169 -0.00145
Br6 0.00003 0.00040 -0.00089
Br7 -0.00050 -0.00096 -0.00021
Br8 0.00002 -0.00040 -0.00043
Br9 0.00074 0.00088 0.00047
Br10 -0.00059 -0.00074 -0.00026
Br11 -0.00187 -0.00204 -0.00093
Br12 0.00032 0.00127 0.00160
Br13 0.00016 -0.00003 -0.00059
Br14 0.00007 0.00122 -0.00019
Br15 0.00110 0.00198 -0.00145
Br16 0.00239 -0.00105 -0.00051
Br17 -0.00122 0.00170 -0.00107
Br18 -0.00501 0.00621 -0.00552
Br19 0.00229 0.00310 0.00198
Br20 0.00618 0.01298 0.00164
Br21 0.00081 -0.00007 0.00004
Br22 -0.00427 -0.04962 0.01728
Br23 -0.00049 -0.00110 -0.00010
Br24 -0.00191 0.00665 -0.00273
Tl1 0.00018 -0.00165 0.00071
Tl2 0.00095 0.00048 0.00068
Tl3 -0.00097 -0.00128 -0.00017
Tl4 -0.00051 -0.00005 0.00077
Tl5 -0.00137 0.00073 -0.00138
Tl6 -0.00031 0.00073 -0.00018
Tl7 -0.00010 0.00018 -0.00077
Tl8 -0.00023 -0.00063 0.00074
Tl9 0.00022 0.00059 -0.00070
Tl10 0.00009 -0.00046 0.00060
Tl11 0.00030 0.00021 -0.00237
Tl12 -0.00149 0.00646 0.00298
Tl13 -0.00038 -0.00127 0.00176
Tl14 0.00008 -0.00140 -0.00092
Tl15 0.00021 0.00074 0.00015
Tl16 0.00106 0.00047 0.00165

Br22 moved by -0.00001 -0.01500 0.00001
Cl1 0.00019 0.00105 0.00106
Cl2 0.00042 0.00076 0.00092
Cl3 -0.00008 0.00296 -0.00040
Cl4 0.00032 0.00134 0.00143
Sc1 0.00067 -0.00017 0.00104
Sc2 0.00033 0.00148 -0.00068
Fe1 0.00044 0.00058 0.00031
Fe2 -0.00438 -0.01633 0.01231
Br1 -0.00079 -0.00073 -0.00144
Br2 -0.00008 -0.00095 -0.00193
Br3 0.00020 -0.00011 0.00121
Br4 0.00024 -0.00035 -0.00048
Br5 0.00016 0.00096 0.00037
Br6 0.00008 0.00022 0.00034
Br7 -0.00066 -0.00077 -0.00172
Br8 -0.00027 -0.00041 0.00006
Br9 0.00066 -0.00115 0.00053
Br10 -0.00052 -0.00125 0.00050
Br11 0.00085 -0.00082 -0.00110
Br12 0.00027 0.00186 0.00054
Br13 0.00072 -0.00223 -0.00114
Br14 -0.00152 -0.00101 -0.00155
Br15 -0.00039 -0.00051 0.00219
Br16 -0.00371 0.00257 0.00054
Br17 -0.00041 -0.00300 -0.00035
Br18 0.00615 -0.00766 0.00630
Br19 -0.00069 -0.00129 -0.00056
Br20 -0.00552 -0.01398 0.00051
Br21 0.00088 0.00038 -0.00021
Br22 0.00393 0.04828 -0.01690
Br23 -0.00038 -0.00205 0.00055
Br24 0.00282 -0.00330 0.00287
Tl1 0.00065 0.00154 0.00137
Tl2 -0.00141 -0.00187 0.00027
Tl3 0.00105 0.00095 -0.00140
Tl4 -0.00001 0.00092 0.00079
Tl5 -0.00029 -0.00235 0.00104
Tl6 -0.00020 -0.00012 0.00015
Tl7 0.00082 0.00147 -0.00094
Tl8 -0.00053 -0.00005 0.00068
Tl9 -0.00022 0.00004 0.00044
Tl10 -0.00079 -0.00009 -0.00145
Tl11 0.00090 -0.00097 -0.00305
Tl12 0.00119 -0.00532 0.00019
Tl13 -0.00010 -0.00009 0.00021
Tl14 -0.00069 0.00279 -0.00178
Tl15 0.00005 0.00018 -0.00079
Tl16 -0.00035 -0.00142 -0.00085

Br22 moved by 0.00001 0.00493 0.01417
Cl1 0.00015 0.00156 0.00219
Cl2 0.00083 0.00104 0.00138
Cl3 -0.00165 0.00048 0.01599
Cl4 -0.00036 0.00109 0.00037
Sc1 0.00022 -0.00079 -0.00172
Sc2 0.00012 -0.00067 0.00069
Fe1 0.00047 0.00098 -0.00023
Fe2 -0.00368 -0.00512 0.01734
Br1 -0.00059 -0.00076 -0.00154
Br2 0.00053 0.00083 0.00062
Br3 0.00020 -0.00007 0.00155
Br4 -0.00113 0.00058 0.00022
Br5 0.00056 0.00058 0.00100
Br6 0.00008 0.00018 0.00014
Br7 -0.00051 -0.00088 0.00006
Br8 -0.00020 -0.00048 0.00029
Br9 0.00015 0.00007 -0.00060
Br10 -0.00067 -0.00127 0.00081
Br11 -0.00201 -0.00135 -0.00172
Br12 0.00015 0.00130 0.00226
Br13 0.00055 -0.00114 -0.00090
Br14 0.00037 0.00117 0.00039
Br15 -0.00033 -0.00056 0.00180
Br16 -0.00555 0.00007 0.00121
Br17 -0.00155 0.00061 -0.00116
Br18 0.00329 -0.00430 0.00107
Br19 0.00168 0.00233 0.00106
Br20 0.00180 0.00158 -0.00190
Br21 0.00098 0.00014 0.00089
Br22 0.00663 -0.00082 -0.04472
Br23 -0.00033 -0.00182 0.00082
Br24 0.00130 0.00019 -0.00021
Tl1 0.00024 -0.00009 0.00159
Tl2 -0.00049 -0.00050 0.00135
Tl3 0.00094 0.00115 -0.00057
Tl4 -0.00003 0.00046 0.00011
Tl5 0.00000 -0.00104 0.00134
Tl6 -0.00035 0.00023 -0.00070
Tl7 0.00052 0.00111 0.00032
Tl8 -0.00026 -0.00032 -0.00010
Tl9 -0.00016 -0.00027 -0.00119
Tl10 -0.00074 0.00008 -0.00124
Tl11 0.00131 -0.00058 -0.00391
Tl12 -0.00085 0.00321 0.00297
Tl13 -0.00036 -0.00069 0.00046
Tl14 -0.00046 0.00085 -0.00089
Tl15 0.00013 0.00069 -0.00152
Tl16 -0.00094 0.00094 0.00454

Br22 moved by -0.00001 -0.00493 -0.01417
Cl1 0.00034 0.00061 -0.00018
Cl2 0.00028 0.00056 0.00054
Cl3 0.00022 -0.00138 -0.01714
Cl4 0.00011 0.00188 0.00266
Sc1 0.00039 0.00083 0.00317
Sc2 -0.00038 0.00031 -0.00235
Fe1 0.00018 -0.00071 0.00262
Fe2 0.00505 0.00615 -0.01798
Br1 -0.00023 -0.00035 -0.00198
Br2 -0.00025 -0.00259 -0.00349
Br3 0.00028 -0.00044 0.00042
Br4 -0.00009 -0.00054 -0.00005
Br5 0.00017 0.00209 -0.00210
Br6 0.00004 0.00044 -0.00068
Br7 -0.00065 -0.00085 -0.00199
Br8 -0.00005 -0.00033 -0.00067
Br9 0.00125 -0.00035 0.00161
Br10 -0.00043 -0.00071 -0.00058
Br11 0.00100 -0.00151 -0.00030
Br12 0.00044 0.00183 -0.00012
Br13 0.00032 -0.00112 -0.00084
Br14 -0.00183 -0.00098 -0.00213
Br15 0.00105 0.00205 -0.00106
Br16 0.00417 0.00141 -0.00116
Br17 -0.00008 -0.00193 -0.00026
Br18 -0.00229 0.00300 -0.00047
Br19 -0.00012 -0.00055 0.00032
Br20 -0.00093 -0.00217 0.00408
Br21 0.00071 0.00017 -0.00108
Br22 -0.00702 -0.00091 0.04510
Br23 -0.00054 -0.00133 -0.00039
Br24 -0.00032 0.00301 0.00047
Tl1 0.00058 -0.00001 0.00047
Tl2 0.00001 -0.00091 -0.00042
Tl3 -0.00087 -0.00151 -0.00101
Tl4 -0.00050 0.00041 0.00146
Tl5 -0.00157 -0.00059 -0.00164
Tl6 -0.00015 0.00039 0.00068
Tl7 0.00019 0.00056 -0.00205
Tl8 -0.00050 -0.00036 0.00151
Tl9 0.00016 0.00089 0.00095
Tl10 0.00004 -0.00063 0.00040
Tl11 -0.00010 -0.00018 -0.00151
Tl12 0.00046 -0.00193 0.00030
Tl13 -0.00012 -0.00067 0.00150
Tl14 -0.00016 0.00054 -0.00180
Tl15 0.00013 0.00022 0.00090
Tl16 0.00158 -0.00183 -0.00375

Br23 moved by 0.01500 -0.00001 0.00001
Cl1 -0.00018 0.00162 0.00154
Cl2 0.00057 0.00084 0.00091
Cl3 -0.00106 -0.00101 -0.00142
Cl4 0.00011 0.00156 0.00161
Sc1 0.00102 -0.00045 0.00119
Sc2 -0.00126 0.00016 -0.00115
Fe1 -0.00031 -0.00043 0.00151
Fe2 0.00158 0.00131 -0.00104
Br1 -0.00024 -0.00058 -0.00181
Br2 -0.00007 -0.00120 -0.00135
Br3 0.00855 -0.00017 0.00253
Br4 0.00043 0.00142 0.00107
Br5 0.00046 0.00134 -0.00070
Br6 0.00046 0.00039 0.00017
Br7 -0.00074 -0.00073 -0.00054
Br8 0.00055 -0.00032 -0.00063
Br9 0.00086 -0.00016 0.00070
Br10 0.00055 -0.00239 -0.00103
Br11 -0.00049 -0.00144 -0.00102
Br12 0.00224 0.00144 0.00111
Br13 0.00883 -0.00078 -0.00206
Br14 -0.00084 0.00011 -0.00092
Br15 0.00021 -0.00159 0.00191
Br16 -0.00059 0.00073 0.00006
Br17 -0.00003 -0.00074 -0.00022
Br18 0.00033 -0.00072 -0.00004
Br19 0.00143 0.00072 0.00004
Br20 0.00024 0.00005 0.00106
Br21 0.00094 0.00276 -0.00155
Br22 -0.00054 -0.00124 0.00082
Br23 -0.03484 -0.00132 0.00035
Br24 0.00043 0.00161 0.00014
Tl1 0.00045 0.00008 0.00089
Tl2 -0.00019 -0.00082 0.00059
Tl3 -0.00002 -0.00017 -0.00076
Tl4 0.01142 -0.00003 0.00066
Tl5 -0.00118 -0.00104 0.00035
Tl6 -0.00052 0.00020 0.00005
Tl7 0.00013 0.00092 -0.00088
Tl8 -0.00075 -0.00004 0.00023
Tl9 0.00047 -0.00045 -0.00052
Tl10 0.00024 0.00034 -0.00025
Tl11 0.00010 -0.00041 -0.00272
Tl12 -0.00025 0.00071 0.00164
Tl13 0.00001 -0.00039 0.00121
Tl14 0.00022 0.00048 -0.00188
Tl15 0.00060 0.00070 0.00014
Tl16 0.00067 -0.00086 0.00006

Br23 moved by -0.01500 0.00001 -0.00001
Cl1 0.00067 0.00055 0.00047
Cl2 0.00054 0.00077 0.00101
Cl3 -0.00034 0.00013 -0.00024
Cl4 -0.00035 0.00140 0.00140
Sc1 -0.00040 0.00047 0.00024
Sc2 0.00100 -0.00049 -0.00044
Fe1 0.00097 0.00067 0.00083
Fe2 0.00011 0.00042 -0.00009
Br1 -0.00059 -0.00052 -0.00171
Br2 0.00039 -0.00049 -0.00146
Br3 -0.00795 -0.00037 -0.00039
Br4 -0.00167 -0.00141 -0.00091
Br5 0.00024 0.00131 -0.00038
Br6 -0.00037 0.00023 -0.00070
Br7 -0.00042 -0.00099 -0.00138
Br8 -0.00081 -0.00049 0.00027
Br9 0.00052 -0.00011 0.00030
Br10 -0.00168 0.00043 0.00129
Br11 -0.00054 -0.00143 -0.00101
Br12 -0.00165 0.00169 0.00104
Br13 -0.00784 -0.00144 0.00017
Br14 -0.00061 0.00010 -0.00081
Br15 0.00052 0.00309 -0.00118
Br16 -0.00078 0.00076 0.00001
Br17 -0.00158 -0.00058 -0.00122
Br18 0.00069 -0.00061 0.00069
Br19 0.00012 0.00102 0.00133
Br20 0.00062 -0.00071 0.00109
Br21 0.00076 -0.00246 0.00139
Br22 -0.00022 -0.00113 0.00055
Br23 0.03466 -0.00186 0.00008
Br24 0.00055 0.00161 0.00009
Tl1 0.00037 -0.00018 0.00117
Tl2 -0.00026 -0.00059 0.00037
Tl3 0.00010 -0.00018 -0.00080
Tl4 -0.01292 0.00093 0.00091
Tl5 -0.00047 -0.00059 -0.00070
Tl6 0.00001 0.00042 -0.00008
Tl7 0.00058 0.00074 -0.00082
Tl8 0.00000 -0.00065 0.00118
Tl9 -0.00042 0.00098 0.00027
Tl10 -0.00090 -0.00080 -0.00060
Tl11 0.00110 -0.00036 -0.00271
Tl12 -0.00020 0.00073 0.00170
Tl13 -0.00050 -0.00097 0.00075
Tl14 -0.00083 0.00094 -0.00081
Tl15 -0.00034 0.00020 -0.00078
Tl16 0.00011 -0.00020 0.00062

Br23 moved by 0.00001 0.01500 -0.00001
Cl1 -0.00034 0.00240 0.00185
Cl2 0.00087 0.00143 0.00065
Cl3 -0.00028 0.00082 0.00004
Cl4 -0.00016 0.00135 0.00151
Sc1 0.00101 -0.00223 0.00194
Sc2 0.00033 0.00138 -0.00089
Fe1 -0.00010 0.00134 0.00115
Fe2 -0.00002 -0.00099 0.00042
Br1 -0.00044 -0.00070 -0.00179
Br2 0.00039 -0.00039 -0.00185
Br3 -0.00104 -0.00115 0.00048
Br4 -0.00148 -0.00080 0.00036
Br5 -0.00017 0.00107 -0.00076
Br6 0.00054 -0.00013 0.00078
Br7 -0.00050 -0.00076 -0.00184
Br8 -0.00005 -0.00068 -0.00013
Br9 0.00124 -0.00049 0.00031
Br10 0.00029 -0.00165 0.00040
Br11 -0.00051 -0.00130 -0.00148
Br12 0.00019 0.00729 0.00118
Br13 0.00192 -0.00193 -0.00163
Br14 -0.00082 0.00052 -0.00127
Br15 -0.00076 0.00580 -0.00264
Br16 -0.00102 0.00136 -0.00017
Br17 -0.00097 -0.00099 -0.00066
Br18 0.00044 -0.00049 -0.00040
Br19 -0.00006 0.00070 0.00205
Br20 0.00018 0.00003 0.00064
Br21 0.00253 0.00534 -0.00304
Br22 -0.00024 -0.00071 0.00025
Br23 -0.00034 -0.01916 0.01022
Br24 0.00049 0.00143 0.00033
Tl1 0.00041 -0.00004 0.00137
Tl2 -0.00019 -0.00071 0.00079
Tl3 0.00003 -0.00001 -0.00094
Tl4 -0.00060 0.00101 0.00101
Tl5 -0.00067 -0.00156 -0.00049
Tl6 -0.00043 0.00038 0.00038
Tl7 0.00044 0.00082 -0.00048
Tl8 -0.00053 -0.00092 0.00048
Tl9 0.00053 0.00136 0.00029
Tl10 -0.00055 0.00072 -0.00043
Tl11 0.00063 -0.00138 -0.00345
Tl12 -0.00025 0.00061 0.00240
Tl13 -0.00004 -0.00087 0.00035
Tl14 -0.00036 0.00206 -0.00396
Tl15 0.00032 0.00174 -0.00300
Tl16 0.00014 -0.00091 -0.00036

Br23 moved by -0.00001 -0.01500 0.00001
Cl1 0.00083 -0.00022 0.00018
Cl2 0.00024 0.00017 0.00128
Cl3 -0.00113 -0.00171 -0.00171
Cl4 -0.00009 0.00162 0.00151
Sc1 -0.00040 0.00225 -0.00055
Sc2 -0.00060 -0.00178 -0.00076
Fe1 0.00075 -0.00103 0.00125
Fe2 0.00169 0.00272 -0.00152
Br1 -0.00038 -0.00041 -0.00173
Br2 -0.00008 -0.00129 -0.00095
Br3 0.00153 0.00064 0.00147
Br4 0.00028 0.00086 -0.00020
Br5 0.00088 0.00159 -0.00033
Br6 -0.00041 0.00075 -0.00130
Br7 -0.00066 -0.00096 -0.00007
Br8 -0.00020 -0.00013 -0.00026
Br9 0.00015 0.00022 0.00069
Br10 -0.00138 -0.00036 -0.00016
Br11 -0.00052 -0.00157 -0.00055
Br12 0.00045 -0.00417 0.00097
Br13 -0.00104 -0.00034 -0.00007
Br14 -0.00063 -0.00032 -0.00045
Br15 0.00142 -0.00418 0.00330
Br16 -0.00036 0.00014 0.00023
Br17 -0.00064 -0.00033 -0.00075
Br18 0.00057 -0.00086 0.00104
Br19 0.00163 0.00105 -0.00071
Br20 0.00067 -0.00070 0.00150
Br21 -0.00091 -0.00516 0.00294
Br22 -0.00051 -0.00165 0.00110
Br23 -0.00079 0.01604 -0.00976
Br24 0.00050 0.00179 -0.00011
Tl1 0.00042 -0.00005 0.00068
Tl2 -0.00026 -0.00070 0.00017
Tl3 0.00004 -0.00034 -0.00062
Tl4 0.00008 -0.00014 0.00055
Tl5 -0.00100 -0.00008 0.00016
Tl6 -0.00007 0.00022 -0.00040
Tl7 0.00027 0.00087 -0.00123
Tl8 -0.00023 0.00025 0.00091
Tl9 -0.00038 -0.00100 -0.00055
Tl10 -0.00001 -0.00101 -0.00042
Tl11 0.00056 0.00061 -0.00198
Tl12 -0.00020 0.00083 0.00093
Tl13 -0.00044 -0.00048 0.00160
Tl14 -0.00025 -0.00064 0.00122
Tl15 -0.00006 -0.00084 0.00240
Tl16 0.00065 -0.00017 0.00105

Br23 moved by 0.00001 0.00493 0.01417
Cl1 0.00012 0.00096 0.00080
Cl2 0.00041 0.00060 0.00099
Cl3 -0.00061 -0.00052 -0.00101
Cl4 -0.00039 0.00221 0.00224
Sc1 0.00038 0.00136 0.00136
Sc2 0.00081 -0.00129 -0.00061
Fe1 -0.00036 -0.00102 0.00131
Fe2 0.00081 0.00184 -0.00015
Br1 -0.00027 0.00007 -0.00109
Br2 -0.00110 -0.00345 -0.00060
Br3 0.00372 -0.00079 0.00163
Br4 -0.00120 -0.00010 -0.00066
Br5 0.00185 0.00181 0.00040
Br6 0.00129 0.00134 0.00053
Br7 -0.00018 -0.00232 -0.00179
Br8 -0.00070 -0.00018 -0.00012
Br9 -0.00072 0.00033 0.00146
Br10 0.00006 -0.00116 -0.00057
Br11 -0.00054 -0.00180 -0.00013
Br12 0.00028 0.00369 0.00056
Br13 -0.00281 -0.00183 -0.00054
Br14 -0.00058 -0.00012 -0.00024
Br15 0.00086 -0.00016 -0.00017
Br16 -0.00057 0.00066 0.00004
Br17 -0.00010 -0.00055 -0.00050
Br18 0.00012 -0.00214 -0.00042
Br19 -0.00076 0.00208 0.00196
Br20 0.00154 -0.00256 0.00179
Br21 0.00039 -0.00066 -0.00091
Br22 -0.00051 -0.00134 0.00126
Br23 -0.00040 0.00209 -0.02506
Br24 0.00051 0.00176 0.00128
Tl1 0.00053 -0.00002 -0.00031
Tl2 -0.00037 -0.00080 -0.00086
Tl3 0.00010 -0.00098 -0.00256
Tl4 -0.00070 0.00093 0.00288
Tl5 -0.00055 -0.00118 0.00007
Tl6 -0.00020 0.00086 -0.00022
Tl7 0.00032 0.00144 -0.00119
Tl8 -0.00062 -0.00067 0.00087
Tl9 0.00017 0.00021 0.00204
Tl10 -0.00032 0.00004 0.00154
Tl11 0.00057 -0.00021 -0.00193
Tl12 -0.00024 0.00132 0.00038
Tl13 0.00011 -0.00156 0.00006
Tl14 -0.00067 0.00191 0.00685
Tl15 0.00055 0.00148 0.00996
Tl16 -0.00004 -0.00156 -0.00060

Br23 moved by -0.00001 -0.00493 -0.01417
Cl1 0.00038 0.00120 0.00119
Cl2 0.00070 0.00101 0.00092
Cl3 -0.00079 -0.00036 -0.00063
Cl4 0.00014 0.00076 0.00079
Sc1 0.00025 -0.00132 0.00013
Sc2 -0.00108 0.00092 -0.00109
Fe1 0.00101 0.00130 0.00112
Fe2 0.00089 -0.00013 -0.00103
Br1 -0.00055 -0.00118 -0.00244
Br2 0.00139 0.00171 -0.00221
Br3 -0.00320 0.00025 0.00031
Br4 -0.00002 0.00015 0.00086
Br5 -0.00111 0.00085 -0.00149
Br6 -0.00115 -0.00070 -0.00104
Br7 -0.00097 0.00056 -0.00014
Br8 0.00044 -0.00063 -0.00026
Br9 0.00214 -0.00062 -0.00046
Br10 -0.00117 -0.00083 0.00079
Br11 -0.00049 -0.00107 -0.00190
Br12 0.00030 -0.00056 0.00159
Br13 0.00372 -0.00041 -0.00114
Br14 -0.00087 0.00033 -0.00149
Br15 -0.00014 0.00161 0.00095
Br16 -0.00080 0.00083 0.00003
Br17 -0.00153 -0.00078 -0.00093
Br18 0.00091 0.00084 0.00107
Br19 0.00236 -0.00036 -0.00064
Br20 -0.00071 0.00195 0.00036
Br21 0.00131 0.00101 0.00070
Br22 -0.00025 -0.00103 0.00012
Br23 -0.00081 -0.00522 0.02544
Br24 0.00047 0.00146 -0.00106
Tl1 0.00030 -0.00007 0.00238
Tl2 -0.00008 -0.00061 0.00181
Tl3 -0.00004 0.00063 0.00100
Tl4 0.00018 -0.00006 -0.00132
Tl5 -0.00112 -0.00046 -0.00044
Tl6 -0.00030 -0.00025 0.00021
Tl7 0.00039 0.00024 -0.00054
Tl8 -0.00015 -0.00001 0.00055
Tl9 -0.00013 0.00036 -0.00227
Tl10 -0.00035 -0.00052 -0.00240
Tl11 0.00063 -0.00056 -0.00350
Tl12 -0.00023 0.00013 0.00296
Tl13 -0.00059 0.00020 0.00190
Tl14 0.00010 -0.00037 -0.01009
Tl15 -0.00023 -0.00071 -0.00996
Tl16 0.00084 0.00050 0.00128

Br24 moved by 0.01500 -0.00001 0.00001
Cl1 0.00006 0.00086 0.00102
Cl2 0.00033 0.00090 0.00133
Cl3 -0.00092 -0.00008 -0.00083
Cl4 0.00627 0.00156 0.00096
Sc1 0.00108 -0.00060 0.00119
Sc2 -0.00148 -0.00001 -0.00131
Fe1 -0.00044 -0.00049 0.00146
Fe2 0.00166 0.00128 -0.00108
Br1 0.00829 -0.00052 0.00011
Br2 -0.00026 -0.00023 -0.00081
Br3 0.00042 -0.00027 0.00093
Br4 -0.00040 -0.00002 0.00028
Br5 0.00174 -0.00031 -0.00181
Br6 0.00085 0.00037 -0.00074
Br7 -0.00055 -0.00082 -0.00097
Br8 0.00033 -0.00030 0.00036
Br9 0.00176 0.00142 0.00148
Br10 -0.00045 -0.00099 -0.00003
Br11 0.00136 -0.00131 -0.00097
Br12 0.00034 0.00155 0.00115
Br13 0.00067 -0.00103 -0.00077
Br14 -0.00065 0.00277 -0.00248
Br15 0.00018 0.00069 0.00048
Br16 -0.00093 0.00071 -0.00043
Br17 -0.00010 -0.00096 -0.00148
Br18 0.00056 -0.00071 0.00033
Br19 0.00136 0.00083 0.00145
Br20 0.00014 -0.00085 0.00052
Br21 0.00073 0.00020 -0.00013
Br22 -0.00054 -0.00356 0.00238
Br23 -0.00049 -0.00158 0.00025
Br24 -0.03348 0.00174 -0.00116
Tl1 0.00092 -0.00054 0.00087
Tl2 0.00074 0.00052 0.00037
Tl3 0.01217 -0.00104 -0.00025
Tl4 -0.00034 0.00045 0.00080
Tl5 -0.00109 -0.00060 -0.00032
Tl6 -0.00064 0.00056 -0.00052
Tl7 -0.00001 0.00055 -0.00036
Tl8 -0.00066 -0.00040 0.00069
Tl9 0.00006 0.00043 -0.00031
Tl10 -0.00031 -0.00038 -0.00031
Tl11 0.00057 -0.00040 -0.00269
Tl12 -0.00076 0.00067 0.00167
Tl13 0.00039 -0.00046 0.00147
Tl14 -0.00003 0.00036 -0.00164
Tl15 0.00039 0.00078 -0.00011
Tl16 0.00115 -0.00077 -0.00004

Br24 moved by -0.01500 0.00001 -0.00001
Cl1 0.00043 0.00130 0.00100
Cl2 0.00079 0.00069 0.00058
Cl3 -0.00049 -0.00079 -0.00083
Cl4 -0.00659 0.00139 0.00219
Sc1 -0.00046 0.00064 0.00025
Sc2 0.00119 -0.00039 -0.00037
Fe1 0.00107 0.00079 0.00096
Fe2 0.00003 0.00042 -0.00006
Br1 -0.00925 -0.00056 -0.00381
Br2 0.00058 -0.00148 -0.00200
Br3 0.00006 -0.00025 0.00104
Br4 -0.00080 0.00005 -0.00010
Br5 -0.00100 0.00294 0.00071
Br6 -0.00073 0.00025 0.00018
Br7 -0.00061 -0.00091 -0.00095
Br8 -0.00056 -0.00050 -0.00074
Br9 -0.00035 -0.00167 -0.00046
Br10 -0.00064 -0.00099 0.00026
Br11 -0.00239 -0.00157 -0.00106
Br12 0.00026 0.00158 0.00100
Br13 0.00020 -0.00122 -0.00095
Br14 -0.00081 -0.00254 0.00074
Br15 0.00053 0.00079 0.00026
Br16 -0.00043 0.00079 0.00050
Br17 -0.00150 -0.00036 0.00007
Br18 0.00045 -0.00062 0.00032
Br19 0.00020 0.00092 -0.00006
Br20 0.00070 0.00020 0.00162
Br21 0.00096 0.00012 -0.00005
Br22 -0.00023 0.00118 -0.00099
Br23 -0.00038 -0.00157 0.00019
Br24 0.03379 0.00153 0.00143
Tl1 -0.00014 0.00054 0.00119
Tl2 -0.00126 -0.00204 0.00058
Tl3 -0.01116 0.00064 -0.00131
Tl4 -0.00020 0.00043 0.00077
Tl5 -0.00057 -0.00103 -0.00004
Tl6 0.00013 0.00006 0.00050
Tl7 0.00071 0.00112 -0.00136
Tl8 -0.00010 -0.00029 0.00073
Tl9 -0.00005 0.00019 0.00006
Tl10 -0.00039 -0.00017 -0.00055
Tl11 0.00063 -0.00037 -0.00274
Tl12 0.00031 0.00077 0.00166
Tl13 -0.00087 -0.00088 0.00049
Tl14 -0.00058 0.00105 -0.00106
Tl15 -0.00012 0.00013 -0.00053
Tl16 -0.00036 -0.00032 0.00072

Br24 moved by 0.00001 0.01500 -0.00001
Cl1 0.00045 0.00160 0.00055
Cl2 0.00063 0.00106 0.00014
Cl3 -0.00091 -0.00003 -0.00121
Cl4 0.00090 0.00064 0.00090
Sc1 0.00100 -0.00236 0.00195
Sc2 0.00034 0.00139 -0.00094
Fe1 -0.00009 0.00151 0.00108
Fe2 0.00001 -0.00109 0.00033
Br1 -0.00180 -0.00152 -0.00236
Br2 -0.00037 0.00037 -0.00058
Br3 0.00023 -0.00039 0.00098
Br4 -0.00006 -0.00034 -0.00006
Br5 0.00152 0.00050 -0.00002
Br6 0.00020 0.00000 -0.00023
Br7 -0.00032 -0.00026 -0.00125
Br8 0.00042 -0.00076 0.00094
Br9 -0.00014 -0.00095 0.00078
Br10 -0.00110 -0.00127 -0.00010
Br11 -0.00086 0.00418 -0.00063
Br12 0.00030 0.00170 0.00063
Br13 0.00038 -0.00119 -0.00083
Br14 0.00088 0.00530 -0.00403
Br15 0.00049 0.00122 -0.00005
Br16 -0.00084 0.00095 -0.00076
Br17 -0.00179 -0.00062 0.00088
Br18 0.00021 -0.00008 0.00010
Br19 0.00053 0.00054 0.00079
Br20 0.00079 0.00079 0.00193
Br21 0.00075 0.00057 -0.00047
Br22 -0.00148 0.00373 -0.00249
Br23 -0.00044 -0.00176 0.00045
Br24 0.00069 -0.01748 0.00941
Tl1 0.00095 0.00057 0.00106
Tl2 0.00045 0.00171 0.00013
Tl3 -0.00070 0.00070 -0.00046
Tl4 -0.00029 0.00060 0.00059
Tl5 -0.00075 -0.00079 0.00021
Tl6 -0.00042 -0.00024 -0.00026
Tl7 0.00047 0.00012 -0.00110
Tl8 -0.00052 -0.00032 0.00112
Tl9 0.00001 0.00032 0.00021
Tl10 -0.00033 -0.00030 -0.00009
Tl11 0.00061 -0.00050 -0.00199
Tl12 -0.00018 -0.00016 0.00104
Tl13 0.00017 0.00070 -0.00119
Tl14 -0.00056 0.00034 -0.00203
Tl15 0.00034 0.00031 -0.00096
Tl16 0.00022 0.00099 -0.00215

Br24 moved by -0.00001 -0.01500 0.00001
Cl1 0.00004 0.00056 0.00145
Cl2 0.00049 0.00053 0.00177
Cl3 -0.00049 -0.00083 -0.00044
Cl4 -0.00116 0.00233 0.00210
Sc1 -0.00038 0.00240 -0.00049
Sc2 -0.00061 -0.00171 -0.00069
Fe1 0.00074 -0.00127 0.00129
Fe2 0.00170 0.00279 -0.00150
Br1 0.00098 0.00040 -0.00113
Br2 0.00069 -0.00207 -0.00224
Br3 0.00025 -0.00012 0.00100
Br4 -0.00115 0.00037 0.00023
Br5 -0.00082 0.00218 -0.00107
Br6 -0.00009 0.00063 -0.00030
Br7 -0.00084 -0.00147 -0.00069
Br8 -0.00069 -0.00004 -0.00134
Br9 0.00152 0.00064 0.00022
Br10 -0.00001 -0.00071 0.00034
Br11 -0.00022 -0.00705 -0.00140
Br12 0.00029 0.00143 0.00152
Br13 0.00048 -0.00108 -0.00090
Br14 -0.00226 -0.00496 0.00222
Br15 0.00022 0.00026 0.00081
Br16 -0.00053 0.00057 0.00084
Br17 0.00015 -0.00070 -0.00228
Br18 0.00082 -0.00125 0.00055
Br19 0.00103 0.00120 0.00057
Br20 0.00006 -0.00144 0.00022
Br21 0.00094 -0.00025 0.00028
Br22 0.00078 -0.00622 0.00394
Br23 -0.00043 -0.00139 0.00000
Br24 0.00058 0.02077 -0.00920
Tl1 -0.00025 -0.00043 0.00100
Tl2 -0.00110 -0.00344 0.00082
Tl3 0.00077 -0.00103 -0.00111
Tl4 -0.00024 0.00027 0.00097
Tl5 -0.00092 -0.00087 -0.00056
Tl6 -0.00008 0.00085 0.00026
Tl7 0.00025 0.00157 -0.00064
Tl8 -0.00024 -0.00035 0.00029
Tl9 -0.00001 0.00030 -0.00045
Tl10 -0.00037 -0.00024 -0.00078
Tl11 0.00059 -0.00027 -0.00345
Tl12 -0.00027 0.00161 0.00229
Tl13 -0.00066 -0.00204 0.00310
Tl14 -0.00005 0.00108 -0.00067
Tl15 -0.00008 0.00060 0.00033
Tl16 0.00055 -0.00208 0.00288

Br24 moved by 0.00001 0.00493 0.01417
Cl1 -0.00074 -0.00117 0.00167
Cl2 0.00093 -0.00074 0.00028
Cl3 0.00017 -0.00263 -0.00031
Cl4 -0.00270 0.00095 0.00161
Sc1 0.00039 0.00159 0.00107
Sc2 0.00095 -0.00130 -0.00047
Fe1 -0.00036 -0.00104 0.00122
Fe2 0.00087 0.00203 -0.00019
Br1 0.00323 -0.00120 -0.00098
Br2 0.00005 -0.00098 -0.00157
Br3 0.00038 0.00039 0.00168
Br4 -0.00210 0.00048 0.00103
Br5 0.00100 0.00115 -0.00113
Br6 -0.00061 0.00056 -0.00011
Br7 -0.00068 -0.00103 -0.00083
Br8 0.00121 0.00067 0.00079
Br9 0.00014 -0.00024 -0.00031
Br10 0.00090 -0.00053 0.00104
Br11 -0.00056 0.00048 -0.00140
Br12 0.00030 0.00119 0.00190
Br13 0.00020 -0.00041 -0.00014
Br14 -0.00122 -0.00089 -0.00156
Br15 0.00025 0.00057 0.00095
Br16 -0.00125 -0.00083 -0.00076
Br17 -0.00262 0.00079 0.00095
Br18 0.00060 -0.00076 0.00040
Br19 0.00182 0.00102 0.00083
Br20 0.00049 -0.00048 0.00086
Br21 0.00096 -0.00013 0.00059
Br22 0.00016 -0.00218 0.00019
Br23 -0.00041 -0.00143 0.00140
Br24 -0.00056 0.00410 -0.02316
Tl1 0.00063 -0.00026 0.00298
Tl2 0.00015 0.00012 0.00237
Tl3 -0.00055 0.00047 0.00151
Tl4 -0.00022 -0.00034 -0.00098
Tl5 -0.00087 -0.00019 -0.00045
Tl6 -0.00045 -0.00007 0.00011
Tl7 0.00063 0.00048 -0.00057
Tl8 -0.00042 0.00033 0.00041
Tl9 0.00006 0.00037 -0.00151
Tl10 -0.00042 -0.00034 -0.00178
Tl11 0.00061 0.00026 -0.00402
Tl12 -0.00027 0.00089 0.00244
Tl13 -0.00040 0.00030 0.00913
Tl14 -0.00079 -0.00029 -0.00224
Tl15 0.00047 -0.00043 -0.00126
Tl16 0.00063 0.00072 0.00831

Br24 moved by -0.00001 -0.00493 -0.01417
Cl1 0.00125 0.00338 0.00034
Cl2 0.00017 0.00237 0.00165
Cl3 -0.00156 0.00171 -0.00135
Cl4 0.00243 0.00201 0.00137
Sc1 0.00021 -0.00157 0.00032
Sc2 -0.00122 0.00095 -0.00112
Fe1 0.00101 0.00131 0.00112
Fe2 0.00081 -0.00030 -0.00090
Br1 -0.00410 0.00010 -0.00250
Br2 0.00026 -0.00071 -0.00123
Br3 0.00009 -0.00091 0.00031
Br4 0.00086 -0.00044 -0.00086
Br5 -0.00029 0.00151 0.00007
Br6 0.00074 0.00006 -0.00043
Br7 -0.00048 -0.00070 -0.00108
Br8 -0.00149 -0.00150 -0.00121
Br9 0.00126 -0.00004 0.00128
Br10 -0.00204 -0.00147 -0.00080
Br11 -0.00045 -0.00336 -0.00063
Br12 0.00029 0.00194 0.00024
Br13 0.00067 -0.00185 -0.00160
Br14 -0.00023 0.00107 -0.00013
Br15 0.00046 0.00092 -0.00022
Br16 -0.00012 0.00230 0.00081
Br17 0.00095 -0.00207 -0.00231
Br18 0.00042 -0.00056 0.00024
Br19 -0.00024 0.00073 0.00055
Br20 0.00035 -0.00018 0.00127
Br21 0.00074 0.00044 -0.00076
Br22 -0.00091 -0.00015 0.00114
Br23 -0.00046 -0.00172 -0.00095
Br24 0.00185 -0.00091 0.02339
Tl1 0.00016 0.00021 -0.00093
Tl2 -0.00063 -0.00159 -0.00141
Tl3 0.00060 -0.00082 -0.00308
Tl4 -0.00031 0.00121 0.00254
Tl5 -0.00079 -0.00144 0.00011
Tl6 -0.00005 0.00068 -0.00015
Tl7 0.00008 0.00120 -0.00113
Tl8 -0.00034 -0.00101 0.00099
Tl9 -0.00006 0.00026 0.00126
Tl10 -0.00028 -0.00021 0.00093
Tl11 0.00060 -0.00103 -0.00141
Tl12 -0.00019 0.00056 0.00089
Tl13 -0.00012 -0.00151 -0.00774
Tl14 0.00017 0.00168 -0.00045
Tl15 -0.00021 0.00135 0.00062
Tl16 0.00012 -0.00192 -0.00710

Tl1 moved by 0.01500 -0.00001 0.00001
Cl1 0.00017 0.00133 0.00200
Cl2 0.00230 0.00086 0.00152
Cl3 -0.00087 -0.00062 -0.00099
Cl4 0.00008 0.00044 0.00156
Sc1 -0.00137 0.00333 -0.00447
Sc2 -0.00194 0.00285 -0.00552
Fe1 0.00110 0.00172 0.00333
Fe2 0.00163 0.00252 0.00157
Br1 0.00041 0.00068 -0.00161
Br2 0.00030 -0.00200 -0.00143
Br3 0.00003 -0.00040 0.00089
Br4 -0.00022 -0.00039 0.00061
Br5 0.00027 0.00118 -0.00065
Br6 -0.00080 0.00047 -0.00039
Br7 -0.00134 -0.00153 -0.00047
Br8 0.00068 -0.00032 -0.00029
Br9 0.00324 -0.00158 0.00146
Br10 -0.00027 -0.00075 -0.00023
Br11 0.00045 -0.00201 -0.00087
Br12 0.00036 0.00158 0.00109
Br13 0.00035 -0.00093 -0.00009
Br14 0.00319 -0.00125 -0.00040
Br15 0.00059 0.00099 -0.00001
Br16 0.00009 0.00080 -0.00004
Br17 0.00051 -0.00069 0.00012
Br18 -0.00029 -0.00050 0.00020
Br19 0.00006 0.00023 0.00116
Br20 0.00112 0.00060 0.00126
Br21 0.00124 -0.00033 0.00048
Br22 -0.00049 -0.00142 0.00058
Br23 -0.00040 -0.00158 0.00034
Br24 0.00105 0.00218 0.00015
Tl1 -0.01418 -0.00063 0.00251
Tl2 -0.00191 -0.00207 0.00050
Tl3 0.00304 0.00042 -0.00019
Tl4 -0.00054 0.00044 0.00066
Tl5 -0.00061 -0.00059 -0.00036
Tl6 -0.00075 -0.00010 0.00128
Tl7 -0.00098 -0.00059 -0.00338
Tl8 0.00121 -0.00094 0.00119
Tl9 0.00018 0.00052 -0.00041
Tl10 -0.00008 -0.00053 -0.00057
Tl11 0.00030 -0.00039 -0.00289
Tl12 0.00319 0.00140 0.00227
Tl13 -0.00175 -0.00242 -0.00129
Tl14 0.00122 0.00009 -0.00098
Tl15 0.00041 0.00071 -0.00055
Tl16 0.00002 -0.00078 0.00138

Tl1 moved by -0.01500 0.00001 -0.00001
Cl1 0.00034 0.00085 0.00003
Cl2 -0.00115 0.00076 0.00041
Cl3 -0.00052 -0.00025 -0.00067
Cl4 -0.00033 0.00253 0.00146
Sc1 0.00191 -0.00326 0.00583
Sc2 0.00173 -0.00325 0.00394
Fe1 -0.00046 -0.00143 -0.00093
Fe2 0.00006 -0.00081 -0.00271
Br1 -0.00125 -0.00188 -0.00198
Br2 0.00002 0.00029 -0.00138
Br3 0.00045 -0.00013 0.00108
Br4 -0.00100 0.00043 -0.00044
Br5 0.00044 0.00147 -0.00043
Br6 0.00090 0.00015 -0.00015
Br7 0.00019 -0.00021 -0.00144
Br8 -0.00093 -0.00048 -0.00009
Br9 -0.00212 0.00130 -0.00037
Br10 -0.00084 -0.00123 0.00047
Br11 -0.00154 -0.00075 -0.00116
Br12 0.00023 0.00155 0.00107
Br13 0.00052 -0.00133 -0.00165
Br14 -0.00430 0.00145 -0.00143
Br15 0.00012 0.00049 0.00075
Br16 -0.00147 0.00069 0.00010
Br17 -0.00216 -0.00064 -0.00155
Br18 0.00132 -0.00083 0.00045
Br19 0.00150 0.00153 0.00020
Br20 -0.00026 -0.00117 0.00095
Br21 0.00046 0.00064 -0.00065
Br22 -0.00026 -0.00095 0.00078
Br23 -0.00047 -0.00157 0.00009
Br24 -0.00002 0.00098 0.00007
Tl1 0.01497 0.00051 -0.00041
Tl2 0.00146 0.00066 0.00046
Tl3 -0.00298 -0.00080 -0.00138
Tl4 0.00002 0.00043 0.00090
Tl5 -0.00105 -0.00105 0.00000
Tl6 0.00026 0.00071 -0.00130
Tl7 0.00172 0.00227 0.00166
Tl8 -0.00195 0.00026 0.00021
Tl9 -0.00018 0.00010 0.00017
Tl10 -0.00062 -0.00002 -0.00029
Tl11 0.00090 -0.00038 -0.00253
Tl12 -0.00364 0.00007 0.00107
Tl13 0.00124 0.00106 0.00325
Tl14 -0.00185 0.00131 -0.00169
Tl15 -0.00015 0.00020 -0.00008
Tl16 0.00076 -0.00028 -0.00069

Tl1 moved by 0.00001 0.01500 -0.00001
Cl1 0.00000 0.00207 0.00130
Cl2 0.00009 0.00171 0.00061
Cl3 -0.00082 -0.00137 -0.00123
Cl4 -0.00061 0.00081 0.00255
Sc1 0.00278 -0.00123 -0.00145
Sc2 0.00215 -0.00077 -0.00300
Fe1 0.00137 0.00416 0.00405
Fe2 0.00185 0.00472 0.00226
Br1 0.00148 0.00053 -0.00197
Br2 -0.00033 -0.00163 -0.00031
Br3 0.00011 -0.00129 0.00068
Br4 -0.00087 -0.00027 0.00059
Br5 0.00006 -0.00035 0.00000
Br6 -0.00025 0.00010 -0.00091
Br7 -0.00072 -0.00068 -0.00052
Br8 0.00009 -0.00150 -0.00023
Br9 0.00075 0.00126 0.00023
Br10 -0.00071 -0.00076 -0.00072
Br11 -0.00216 0.00142 -0.00151
Br12 0.00040 0.00160 0.00093
Br13 0.00026 -0.00009 -0.00062
Br14 -0.00055 0.00159 -0.00133
Br15 0.00023 0.00101 -0.00054
Br16 -0.00051 -0.00026 -0.00003
Br17 -0.00125 0.00001 -0.00149
Br18 0.00016 -0.00082 -0.00033
Br19 0.00066 0.00092 0.00113
Br20 0.00223 0.00049 0.00103
Br21 0.00057 -0.00003 0.00050
Br22 -0.00061 -0.00277 0.00119
Br23 -0.00031 -0.00157 0.00025
Br24 0.00001 0.00199 -0.00030
Tl1 -0.00014 -0.01487 -0.00236
Tl2 0.00099 0.00362 0.00034
Tl3 -0.00122 0.00003 -0.00111
Tl4 -0.00035 0.00043 0.00050
Tl5 -0.00063 0.00019 -0.00029
Tl6 -0.00064 0.00236 -0.00254
Tl7 -0.00102 -0.00025 0.00353
Tl8 -0.00016 -0.00191 0.00117
Tl9 0.00021 0.00064 -0.00050
Tl10 -0.00010 -0.00062 0.00020
Tl11 0.00047 -0.00042 -0.00286
Tl12 -0.00172 0.00077 0.00136
Tl13 -0.00165 -0.00121 0.00513
Tl14 -0.00020 -0.00078 -0.00103
Tl15 0.00045 0.00156 -0.00063
Tl16 0.00017 0.00147 -0.00172

Tl1 moved by -0.00001 -0.01500 0.00001
Cl1 0.00049 0.00010 0.00071
Cl2 0.00104 -0.00009 0.00128
Cl3 -0.00057 0.00050 -0.00042
Cl4 0.00037 0.00215 0.00045
Sc1 -0.00218 0.00118 0.00290
Sc2 -0.00241 0.00046 0.00136
Fe1 -0.00073 -0.00390 -0.00168
Fe2 -0.00016 -0.00300 -0.00339
Br1 -0.00242 -0.00178 -0.00167
Br2 0.00063 -0.00006 -0.00248
Br3 0.00037 0.00077 0.00130
Br4 -0.00034 0.00030 -0.00041
Br5 0.00065 0.00300 -0.00108
Br6 0.00036 0.00051 0.00038
Br7 -0.00043 -0.00104 -0.00140
Br8 -0.00034 0.00070 -0.00014
Br9 0.00063 -0.00155 0.00079
Br10 -0.00040 -0.00122 0.00097
Br11 0.00094 -0.00394 -0.00053
Br12 0.00020 0.00153 0.00121
Br13 0.00061 -0.00217 -0.00111
Br14 -0.00088 -0.00136 -0.00042
Br15 0.00048 0.00047 0.00127
Br16 -0.00086 0.00176 0.00009
Br17 -0.00038 -0.00134 0.00010
Br18 0.00086 -0.00051 0.00097
Br19 0.00090 0.00082 0.00024
Br20 -0.00127 -0.00102 0.00124
Br21 0.00113 0.00036 -0.00068
Br22 -0.00015 0.00042 0.00017
Br23 -0.00056 -0.00158 0.00020
Br24 0.00109 0.00098 0.00054
Tl1 0.00105 0.01470 0.00442
Tl2 -0.00145 -0.00503 0.00061
Tl3 0.00132 -0.00037 -0.00044
Tl4 -0.00017 0.00044 0.00105
Tl5 -0.00104 -0.00183 -0.00006
Tl6 0.00014 -0.00175 0.00249
Tl7 0.00172 0.00189 -0.00520
Tl8 -0.00060 0.00124 0.00025
Tl9 -0.00021 -0.00001 0.00025
Tl10 -0.00061 0.00007 -0.00105
Tl11 0.00073 -0.00034 -0.00256
Tl12 0.00125 0.00066 0.00197
Tl13 0.00119 -0.00011 -0.00322
Tl14 -0.00041 0.00218 -0.00167
Tl15 -0.00018 -0.00064 -0.00001
Tl16 0.00062 -0.00254 0.00244

Tl1 moved by 0.00001 0.00493 0.01417
Cl1 0.00078 0.00090 -0.00012
Cl2 0.00263 0.00110 0.00483
Cl3 -0.00077 -0.00110 -0.00177
Cl4 0.00008 0.00284 0.00256
Sc1 -0.00462 -0.00441 0.00289
Sc2 -0.00420 -0.00395 0.00069
Fe1 0.00115 0.00352 0.00398
Fe2 0.00169 0.00430 0.00241
Br1 0.00105 0.00073 -0.00179
Br2 0.00041 0.00055 -0.00039
Br3 0.00026 -0.00086 0.00012
Br4 -0.00045 0.00090 -0.00095
Br5 -0.00019 0.00046 0.00021
Br6 0.00008 -0.00031 -0.00067
Br7 0.00000 -0.00010 -0.00106
Br8 -0.00011 -0.00128 -0.00051
Br9 0.00082 0.00031 0.00146
Br10 -0.00056 -0.00138 -0.00101
Br11 -0.00135 -0.00022 0.00078
Br12 0.00021 0.00186 -0.00040
Br13 0.00083 -0.00124 -0.00189
Br14 -0.00087 0.00056 0.00014
Br15 0.00036 0.00038 -0.00083
Br16 -0.00059 -0.00010 -0.00033
Br17 0.00078 -0.00132 0.00518
Br18 0.00042 -0.00123 -0.00009
Br19 0.00134 0.00155 0.00062
Br20 0.00196 0.00094 0.00121
Br21 0.00093 0.00108 -0.00113
Br22 -0.00096 -0.00202 0.00152
Br23 -0.00053 -0.00125 -0.00123
Br24 0.00017 0.00178 0.00192
Tl1 0.00159 -0.00810 -0.02474
Tl2 -0.00005 0.00040 -0.00075
Tl3 -0.00006 -0.00040 -0.00254
Tl4 -0.00045 0.00070 0.00291
Tl5 -0.00084 -0.00075 0.00032
Tl6 0.00047 -0.00076 -0.00080
Tl7 -0.00191 0.00398 0.00206
Tl8 0.00090 -0.00073 0.00233
Tl9 -0.00020 0.00008 0.00091
Tl10 -0.00013 0.00018 0.00111
Tl11 0.00048 -0.00004 -0.00054
Tl12 -0.00042 0.00043 -0.00015
Tl13 -0.00234 0.00287 0.00369
Tl14 0.00106 0.00035 0.00012
Tl15 0.00010 0.00048 0.00022
Tl16 0.00107 -0.00167 -0.00049

Tl1 moved by -0.00001 -0.00493 -0.01417
Cl1 -0.00029 0.00127 0.00213
Cl2 -0.00154 0.00059 -0.00326
Cl3 -0.00063 0.00022 0.00012
Cl4 -0.00033 0.00013 0.00048
Sc1 0.00531 0.00448 -0.00143
Sc2 0.00388 0.00357 -0.00236
Fe1 -0.00051 -0.00326 -0.00159
Fe2 0.00001 -0.00258 -0.00354
Br1 -0.00198 -0.00199 -0.00181
Br2 -0.00010 -0.00225 -0.00243
Br3 0.00022 0.00034 0.00186
Br4 -0.00077 -0.00087 0.00113
Br5 0.00091 0.00220 -0.00130
Br6 0.00003 0.00094 0.00013
Br7 -0.00116 -0.00164 -0.00087
Br8 -0.00014 0.00049 0.00012
Br9 0.00055 -0.00061 -0.00042
Br10 -0.00054 -0.00060 0.00125
Br11 0.00029 -0.00261 -0.00282
Br12 0.00038 0.00126 0.00255
Br13 0.00005 -0.00101 0.00016
Br14 -0.00054 -0.00033 -0.00190
Br15 0.00035 0.00110 0.00158
Br16 -0.00078 0.00158 0.00040
Br17 -0.00237 -0.00012 -0.00621
Br18 0.00061 -0.00010 0.00074
Br19 0.00023 0.00020 0.00076
Br20 -0.00100 -0.00143 0.00103
Br21 0.00076 -0.00077 0.00095
Br22 0.00020 -0.00035 -0.00015
Br23 -0.00035 -0.00190 0.00167
Br24 0.00083 0.00140 -0.00170
Tl1 -0.00078 0.00802 0.02674
Tl2 -0.00040 -0.00181 0.00171
Tl3 0.00012 0.00006 0.00099
Tl4 -0.00008 0.00018 -0.00134
Tl5 -0.00082 -0.00088 -0.00068
Tl6 -0.00097 0.00138 0.00079
Tl7 0.00257 -0.00225 -0.00374
Tl8 -0.00168 0.00005 -0.00092
Tl9 0.00021 0.00054 -0.00116
Tl10 -0.00057 -0.00073 -0.00196
Tl11 0.00072 -0.00073 -0.00490
Tl12 -0.00001 0.00100 0.00348
Tl13 0.00191 -0.00429 -0.00177
Tl14 -0.00166 0.00105 -0.00281
Tl15 0.00016 0.00043 -0.00085
Tl16 -0.00028 0.00059 0.00116

Tl2 moved by 0.01500 -0.00001 0.00001
Cl1 -0.00005 0.00144 0.00131
Cl2 0.00131 0.00095 0.00108
Cl3 -0.00074 -0.00062 -0.00165
Cl4 0.00090 0.00115 0.00169
Sc1 0.00107 -0.00182 -0.00149
Sc2 0.00063 -0.00242 -0.00327
Fe1 -0.00138 -0.00255 0.00526
Fe2 -0.00078 -0.00164 0.00306
Br1 -0.00032 0.00039 -0.00178
Br2 0.00151 -0.00224 -0.00194
Br3 0.00021 -0.00053 0.00025
Br4 -0.00033 -0.00019 0.00044
Br5 0.00422 0.00279 -0.00070
Br6 -0.00066 0.00088 -0.00068
Br7 -0.00139 -0.00102 -0.00081
Br8 0.00109 -0.00034 -0.00086
Br9 0.00055 0.00003 0.00062
Br10 -0.00014 -0.00057 -0.00042
Br11 0.00007 -0.00191 -0.00096
Br12 0.00036 0.00158 0.00096
Br13 0.00018 -0.00080 -0.00065
Br14 -0.00090 0.00027 -0.00073
Br15 0.00072 0.00114 -0.00016
Br16 0.00041 0.00078 -0.00032
Br17 -0.00005 -0.00066 -0.00065
Br18 -0.00016 -0.00017 -0.00007
Br19 -0.00009 0.00071 0.00083
Br20 0.00047 0.00052 0.00114
Br21 0.00107 -0.00005 0.00030
Br22 0.00247 0.00000 0.00005
Br23 -0.00040 -0.00154 0.00006
Br24 0.00153 0.00244 0.00026
Tl1 -0.00127 0.00117 0.00080
Tl2 -0.01490 -0.00046 0.00014
Tl3 0.00345 -0.00086 -0.00148
Tl4 -0.00057 0.00044 0.00100
Tl5 0.00061 -0.00017 -0.00058
Tl6 -0.00172 0.00153 0.00179
Tl7 -0.00009 0.00115 -0.00191
Tl8 -0.00011 -0.00067 0.00097
Tl9 0.00024 0.00052 0.00004
Tl10 -0.00010 -0.00049 -0.00008
Tl11 0.00029 -0.00038 -0.00253
Tl12 0.00283 0.00023 0.00109
Tl13 -0.00076 -0.00034 -0.00024
Tl14 -0.00001 0.00042 -0.00110
Tl15 0.00163 0.00107 -0.00065
Tl16 -0.00094 0.00083 0.00260

Tl2 moved by -0.01500 0.00001 -0.00001
Cl1 0.00055 0.00073 0.00069
Cl2 -0.00020 0.00066 0.00085
Cl3 -0.00065 -0.00026 -0.00002
Cl4 -0.00119 0.00190 0.00140
Sc1 -0.00045 0.00186 0.00293
Sc2 -0.00090 0.00205 0.00162
Fe1 0.00208 0.00286 -0.00292
Fe2 0.00242 0.00332 -0.00415
Br1 -0.00051 -0.00150 -0.00174
Br2 -0.00116 0.00044 -0.00094
Br3 0.00026 0.00001 0.00174
Br4 -0.00089 0.00023 -0.00027
Br5 -0.00382 -0.00015 -0.00052
Br6 0.00077 -0.00027 0.00015
Br7 0.00024 -0.00071 -0.00111
Br8 -0.00137 -0.00046 0.00048
Br9 0.00084 -0.00031 0.00038
Br10 -0.00098 -0.00141 0.00067
Br11 -0.00115 -0.00103 -0.00108
Br12 0.00023 0.00155 0.00118
Br13 0.00068 -0.00146 -0.00108
Br14 -0.00054 -0.00006 -0.00099
Br15 0.00000 0.00034 0.00090
Br16 -0.00176 0.00071 0.00039
Br17 -0.00157 -0.00066 -0.00077
Br18 0.00118 -0.00115 0.00071
Br19 0.00165 0.00104 0.00054
Br20 0.00039 -0.00117 0.00100
Br21 0.00062 0.00037 -0.00047
Br22 -0.00297 -0.00235 0.00140
Br23 -0.00047 -0.00161 0.00039
Br24 -0.00048 0.00090 -0.00004
Tl1 0.00209 -0.00127 0.00127
Tl2 0.01449 -0.00098 0.00086
Tl3 -0.00339 0.00053 -0.00007
Tl4 0.00005 0.00043 0.00058
Tl5 -0.00226 -0.00147 0.00024
Tl6 0.00124 -0.00091 -0.00181
Tl7 0.00081 0.00053 0.00019
Tl8 -0.00065 -0.00001 0.00044
Tl9 -0.00024 0.00010 -0.00028
Tl10 -0.00061 -0.00006 -0.00077
Tl11 0.00091 -0.00039 -0.00291
Tl12 -0.00328 0.00119 0.00224
Tl13 0.00027 -0.00103 0.00220
Tl14 -0.00061 0.00098 -0.00160
Tl15 -0.00138 -0.00016 0.00001
Tl16 0.00170 -0.00190 -0.00191

Tl2 moved by 0.00001 0.01500 -0.00001
Cl1 0.00051 -0.00016 0.00049
Cl2 0.00025 -0.00034 0.00089
Cl3 -0.00050 0.00037 -0.00056
Cl4 -0.00126 0.00176 0.00085
Sc1 -0.00079 0.00442 0.00365
Sc2 -0.00138 0.00451 0.00249
Fe1 -0.00138 -0.00114 -0.00057
Fe2 -0.00083 0.00003 -0.00215
Br1 0.00008 -0.00107 -0.00048
Br2 -0.00168 0.00018 -0.00133
Br3 0.00042 0.00059 0.00121
Br4 -0.00047 0.00022 -0.00085
Br5 0.00016 0.00264 -0.00090
Br6 0.00012 0.00054 0.00017
Br7 -0.00014 -0.00111 -0.00164
Br8 0.00020 0.00036 -0.00119
Br9 0.00083 -0.00181 0.00097
Br10 -0.00032 -0.00113 0.00057
Br11 0.00004 -0.00108 -0.00108
Br12 0.00017 0.00154 0.00109
Br13 0.00061 -0.00233 -0.00129
Br14 -0.00053 -0.00161 -0.00037
Br15 0.00058 0.00054 0.00081
Br16 -0.00029 0.00147 -0.00096
Br17 -0.00103 -0.00169 -0.00079
Br18 0.00064 -0.00051 0.00075
Br19 0.00103 0.00072 0.00004
Br20 0.00087 -0.00083 0.00209
Br21 0.00100 0.00031 -0.00107
Br22 -0.00039 -0.00001 0.00050
Br23 -0.00055 -0.00158 0.00012
Br24 0.00187 0.00436 0.00012
Tl1 -0.00095 0.00427 0.00070
Tl2 -0.00003 -0.01445 -0.00268
Tl3 0.00143 -0.00016 -0.00114
Tl4 -0.00015 0.00045 0.00060
Tl5 -0.00109 -0.00233 0.00024
Tl6 0.00106 -0.00051 0.00376
Tl7 0.00072 0.00283 -0.00315
Tl8 -0.00068 0.00086 0.00040
Tl9 -0.00025 -0.00004 0.00055
Tl10 -0.00058 0.00002 -0.00078
Tl11 0.00070 -0.00035 -0.00298
Tl12 0.00092 0.00086 0.00129
Tl13 0.00009 0.00125 -0.00146
Tl14 -0.00052 0.00176 -0.00154
Tl15 -0.00020 -0.00104 0.00026
Tl16 0.00170 -0.00159 0.00435

Tl2 moved by -0.00001 -0.01500 0.00001
Cl1 -0.00001 0.00233 0.00153
Cl2 0.00087 0.00195 0.00103
Cl3 -0.00090 -0.00125 -0.00109
Cl4 0.00091 0.00133 0.00228
Sc1 0.00142 -0.00440 -0.00223
Sc2 0.00110 -0.00486 -0.00411
Fe1 0.00204 0.00135 0.00296
Fe2 0.00251 0.00173 0.00101
Br1 -0.00089 -0.00003 -0.00302
Br2 0.00211 -0.00202 -0.00159
Br3 0.00006 -0.00111 0.00076
Br4 -0.00075 -0.00018 0.00101
Br5 0.00053 0.00003 -0.00022
Br6 -0.00001 0.00009 -0.00071
Br7 -0.00102 -0.00063 -0.00027
Br8 -0.00046 -0.00116 0.00078
Br9 0.00056 0.00154 0.00002
Br10 -0.00079 -0.00084 -0.00033
Br11 -0.00119 -0.00205 -0.00096
Br12 0.00042 0.00159 0.00107
Br13 0.00026 0.00007 -0.00045
Br14 -0.00092 0.00181 -0.00135
Br15 0.00014 0.00093 -0.00007
Br16 -0.00107 0.00002 0.00106
Br17 -0.00059 0.00037 -0.00064
Br18 0.00039 -0.00083 -0.00010
Br19 0.00053 0.00103 0.00132
Br20 -0.00003 0.00017 0.00003
Br21 0.00069 0.00000 0.00091
Br22 -0.00035 -0.00236 0.00088
Br23 -0.00032 -0.00157 0.00032
Br24 -0.00070 -0.00079 0.00010
Tl1 0.00177 -0.00437 0.00136
Tl2 -0.00051 0.01296 0.00365
Tl3 -0.00134 -0.00021 -0.00043
Tl4 -0.00037 0.00043 0.00098
Tl5 -0.00058 0.00069 -0.00060
Tl6 -0.00157 0.00116 -0.00381
Tl7 0.00000 -0.00116 0.00146
Tl8 -0.00008 -0.00154 0.00100
Tl9 0.00025 0.00066 -0.00080
Tl10 -0.00013 -0.00057 -0.00007
Tl11 0.00050 -0.00042 -0.00246
Tl12 -0.00139 0.00060 0.00205
Tl13 -0.00058 -0.00261 0.00339
Tl14 -0.00009 -0.00036 -0.00114
Tl15 0.00046 0.00196 -0.00088
Tl16 -0.00091 0.00048 -0.00363

Tl2 moved by 0.00001 0.00493 0.01417
Cl1 0.00037 0.00015 -0.00012
Cl2 0.00038 -0.00005 0.00065
Cl3 -0.00115 -0.00048 -0.00176
Cl4 -0.00105 0.00153 0.00126
Sc1 -0.00067 0.00397 0.00385
Sc2 -0.00135 0.00458 0.00268
Fe1 0.00382 -0.00338 0.00251
Fe2 0.00410 -0.00248 0.00045
Br1 -0.00061 0.00065 -0.00077
Br2 -0.00148 0.00038 -0.00099
Br3 -0.00008 -0.00042 0.00010
Br4 -0.00058 -0.00036 -0.00126
Br5 0.00120 0.00198 0.00058
Br6 -0.00051 0.00101 -0.00029
Br7 -0.00046 -0.00138 -0.00148
Br8 -0.00177 -0.00054 0.00503
Br9 0.00118 -0.00106 0.00136
Br10 -0.00063 -0.00007 -0.00084
Br11 -0.00021 -0.00129 0.00091
Br12 0.00039 0.00186 -0.00043
Br13 0.00047 -0.00202 -0.00196
Br14 -0.00021 -0.00080 -0.00005
Br15 0.00025 0.00160 -0.00058
Br16 -0.00225 0.00035 0.00503
Br17 -0.00094 -0.00160 -0.00093
Br18 0.00001 0.00003 0.00034
Br19 0.00076 0.00034 0.00027
Br20 0.00023 0.00086 0.00213
Br21 0.00087 -0.00022 -0.00139
Br22 -0.00024 -0.00061 0.00146
Br23 -0.00037 -0.00128 -0.00124
Br24 0.00083 0.00216 0.00212
Tl1 -0.00002 0.00124 -0.00026
Tl2 -0.00050 -0.00820 -0.02486
Tl3 0.00052 -0.00044 -0.00269
Tl4 -0.00015 0.00072 0.00293
Tl5 -0.00207 -0.00135 0.00144
Tl6 0.00168 0.00299 0.00259
Tl7 -0.00033 -0.00019 -0.00188
Tl8 -0.00032 -0.00034 0.00118
Tl9 -0.00026 0.00068 0.00143
Tl10 -0.00012 -0.00050 0.00062
Tl11 0.00074 -0.00006 -0.00058
Tl12 0.00004 0.00054 -0.00019
Tl13 -0.00100 -0.00179 -0.00011
Tl14 -0.00020 0.00072 -0.00089
Tl15 -0.00106 0.00001 0.00129
Tl16 0.00275 0.00258 0.00338

Tl2 moved by -0.00001 -0.00493 -0.01417
Cl1 0.00013 0.00202 0.00213
Cl2 0.00074 0.00166 0.00127
Cl3 -0.00026 -0.00040 0.00011
Cl4 0.00069 0.00159 0.00186
Sc1 0.00129 -0.00395 -0.00242
Sc2 0.00107 -0.00491 -0.00431
Fe1 -0.00322 0.00367 -0.00010
Fe2 -0.00237 0.00419 -0.00161
Br1 -0.00022 -0.00176 -0.00276
Br2 0.00191 -0.00225 -0.00191
Br3 0.00056 -0.00010 0.00188
Br4 -0.00064 0.00040 0.00143
Br5 -0.00053 0.00068 -0.00171
Br6 0.00062 -0.00039 -0.00025
Br7 -0.00069 -0.00035 -0.00044
Br8 0.00155 -0.00017 -0.00580
Br9 0.00022 0.00078 -0.00036
Br10 -0.00048 -0.00192 0.00108
Br11 -0.00084 -0.00163 -0.00295
Br12 0.00021 0.00127 0.00258
Br13 0.00040 -0.00024 0.00023
Br14 -0.00124 0.00102 -0.00169
Br15 0.00046 -0.00011 0.00132
Br16 0.00086 0.00105 -0.00461
Br17 -0.00067 0.00027 -0.00048
Br18 0.00102 -0.00136 0.00031
Br19 0.00080 0.00140 0.00110
Br20 0.00062 -0.00151 0.00002
Br21 0.00081 0.00054 0.00121
Br22 -0.00048 -0.00177 -0.00005
Br23 -0.00050 -0.00187 0.00169
Br24 0.00018 0.00112 -0.00189
Tl1 0.00084 -0.00134 0.00232
Tl2 0.00003 0.00679 0.02587
Tl3 -0.00046 0.00008 0.00112
Tl4 -0.00037 0.00016 -0.00137
Tl5 0.00039 -0.00029 -0.00179
Tl6 -0.00222 -0.00243 -0.00264
Tl7 0.00104 0.00186 0.00015
Tl8 -0.00044 -0.00035 0.00023
Tl9 0.00026 -0.00006 -0.00168
Tl10 -0.00058 -0.00005 -0.00147
Tl11 0.00047 -0.00071 -0.00485
Tl12 -0.00048 0.00090 0.00353
Tl13 0.00052 0.00044 0.00208
Tl14 -0.00041 0.00069 -0.00181
Tl15 0.00134 0.00091 -0.00192
Tl16 -0.00191 -0.00359 -0.00265

Tl3 moved by 0.01500 -0.00001 0.00001
Cl1 0.00053 0.00112 0.00074
Cl2 -0.00013 0.00081 0.00086
Cl3 -0.00042 -0.00047 -0.00046
Cl4 0.00107 -0.00020 0.00049
Sc1 0.00087 -0.00095 0.00225
Sc2 -0.00058 0.00271 0.00619
Fe1 -0.00030 -0.00167 -0.00415
Fe2 0.00160 0.00203 -0.00227
Br1 0.00296 0.00120 -0.00276
Br2 -0.00001 -0.00055 -0.00154
Br3 0.00044 0.00022 0.00165
Br4 -0.00090 0.00030 -0.00077
Br5 0.00136 -0.00064 -0.00114
Br6 0.00157 0.00000 -0.00015
Br7 -0.00007 -0.00070 -0.00106
Br8 -0.00122 -0.00013 -0.00018
Br9 0.00178 0.00137 0.00064
Br10 -0.00084 -0.00130 0.00103
Br11 -0.00107 -0.00141 -0.00110
Br12 0.00025 0.00153 0.00116
Br13 0.00066 -0.00163 -0.00151
Br14 -0.00110 0.00118 -0.00197
Br15 0.00012 0.00045 0.00075
Br16 -0.00139 0.00060 0.00013
Br17 -0.00198 -0.00091 -0.00070
Br18 0.00107 -0.00080 0.00045
Br19 0.00266 0.00128 0.00065
Br20 0.00024 -0.00075 0.00104
Br21 0.00065 0.00039 -0.00030
Br22 -0.00097 -0.00219 0.00200
Br23 -0.00050 -0.00158 0.00030
Br24 0.01167 0.00088 -0.00024
Tl1 0.00341 -0.00130 0.00138
Tl2 0.00318 0.00065 0.00051
Tl3 -0.02659 -0.00047 0.00001
Tl4 0.00014 0.00042 0.00065
Tl5 -0.00178 -0.00165 0.00050
Tl6 0.00039 -0.00031 -0.00001
Tl7 0.00103 0.00149 -0.00080
Tl8 -0.00133 0.00061 -0.00008
Tl9 -0.00025 0.00025 -0.00038
Tl10 -0.00066 -0.00016 -0.00046
Tl11 0.00094 -0.00039 -0.00282
Tl12 -0.00108 0.00073 0.00174
Tl13 0.00277 -0.00147 0.00418
Tl14 -0.00086 0.00042 -0.00165
Tl15 -0.00040 0.00065 -0.00004
Tl16 0.00307 0.00034 -0.00274

Tl3 moved by -0.01500 0.00001 -0.00001
Cl1 -0.00004 0.00105 0.00127
Cl2 0.00124 0.00079 0.00106
Cl3 -0.00099 -0.00040 -0.00120
Cl4 -0.00109 0.00311 0.00262
Sc1 -0.00025 0.00098 -0.00081
Sc2 0.00023 -0.00300 -0.00779
Fe1 0.00088 0.00188 0.00651
Fe2 0.00009 -0.00031 0.00113
Br1 -0.00347 -0.00221 -0.00092
Br2 0.00032 -0.00114 -0.00126
Br3 0.00004 -0.00073 0.00033
Br4 -0.00030 -0.00027 0.00094
Br5 -0.00057 0.00321 -0.00003
Br6 -0.00144 0.00061 -0.00041
Br7 -0.00109 -0.00104 -0.00085
Br8 0.00098 -0.00066 -0.00020
Br9 -0.00032 -0.00156 0.00043
Br10 -0.00026 -0.00068 -0.00078
Br11 0.00005 -0.00147 -0.00093
Br12 0.00035 0.00160 0.00099
Br13 0.00022 -0.00063 -0.00022
Br14 -0.00036 -0.00097 0.00023
Br15 0.00060 0.00103 0.00000
Br16 0.00002 0.00091 -0.00006
Br17 0.00038 -0.00043 -0.00072
Br18 -0.00005 -0.00052 0.00019
Br19 -0.00108 0.00047 0.00075
Br20 0.00061 0.00009 0.00109
Br21 0.00104 -0.00008 0.00013
Br22 0.00020 -0.00018 -0.00062
Br23 -0.00038 -0.00157 0.00015
Br24 -0.01167 0.00237 0.00047
Tl1 -0.00261 0.00125 0.00069
Tl2 -0.00366 -0.00211 0.00044
Tl3 0.02713 0.00005 -0.00151
Tl4 -0.00067 0.00046 0.00091
Tl5 0.00010 0.00001 -0.00086
Tl6 -0.00090 0.00094 -0.00001
Tl7 -0.00033 0.00018 -0.00092
Tl8 0.00055 -0.00129 0.00149
Tl9 0.00025 0.00038 0.00012
Tl10 -0.00004 -0.00039 -0.00039
Tl11 0.00026 -0.00038 -0.00261
Tl12 0.00063 0.00071 0.00160
Tl13 -0.00325 0.00013 -0.00228
Tl14 0.00026 0.00098 -0.00104
Tl15 0.00067 0.00027 -0.00059
Tl16 -0.00228 -0.00143 0.00348

Tl3 moved by 0.00001 0.01500 -0.00001
Cl1 0.00025 0.00124 0.00147
Cl2 0.00101 0.00060 0.00129
Cl3 -0.00070 -0.00025 -0.00036
Cl4 -0.00179 0.00366 0.00177
Sc1 -0.00040 0.00202 -0.00142
Sc2 0.00266 -0.00435 0.00330
Fe1 -0.00180 -0.00349 0.00407
Fe2 0.00151 0.00295 -0.00260
Br1 0.00225 0.00109 -0.00219
Br2 0.00046 -0.00175 -0.00160
Br3 0.00033 -0.00044 0.00018
Br4 -0.00087 0.00059 -0.00038
Br5 -0.00089 0.00820 0.00060
Br6 -0.00018 0.00098 -0.00127
Br7 -0.00095 -0.00146 -0.00092
Br8 0.00044 -0.00003 -0.00047
Br9 0.00172 0.00665 0.00093
Br10 -0.00033 -0.00048 -0.00018
Br11 -0.00054 -0.00235 -0.00055
Br12 0.00030 0.00145 0.00176
Br13 0.00033 -0.00143 -0.00185
Br14 0.00019 -0.00127 0.00087
Br15 0.00021 0.00026 0.00058
Br16 -0.00116 0.00052 0.00030
Br17 -0.00151 -0.00037 -0.00108
Br18 0.00091 -0.00123 0.00034
Br19 0.00112 0.00162 -0.00007
Br20 0.00008 -0.00125 0.00079
Br21 0.00104 -0.00028 0.00016
Br22 -0.00109 -0.00231 0.00248
Br23 -0.00043 -0.00141 -0.00069
Br24 -0.00034 0.00247 0.00049
Tl1 0.00103 0.00014 0.00072
Tl2 -0.00091 -0.00067 0.00020
Tl3 -0.00041 -0.01423 -0.00618
Tl4 -0.00025 0.00051 0.00123
Tl5 -0.00114 -0.00075 -0.00124
Tl6 -0.00096 0.00138 0.00023
Tl7 0.00119 0.00213 -0.00056
Tl8 -0.00004 -0.00025 -0.00042
Tl9 0.00000 0.00026 0.00019
Tl10 -0.00037 -0.00023 -0.00016
Tl11 0.00059 -0.00046 -0.00288
Tl12 -0.00028 0.00267 0.00184
Tl13 -0.00057 -0.00147 0.00057
Tl14 -0.00109 0.00132 -0.00017
Tl15 0.00078 0.00088 0.00080
Tl16 0.00060 -0.00140 0.00006

Tl3 moved by -0.00001 -0.01500 0.00001
Cl1 0.00025 0.00094 0.00055
Cl2 0.00011 0.00101 0.00063
Cl3 -0.00070 -0.00064 -0.00130
Cl4 0.00152 -0.00067 0.00125
Sc1 0.00101 -0.00198 0.00283
Sc2 -0.00294 0.00392 -0.00491
Fe1 0.00244 0.00383 -0.00171
Fe2 0.00017 -0.00126 0.00149
Br1 -0.00309 -0.00223 -0.00133
Br2 -0.00015 0.00004 -0.00120
Br3 0.00015 -0.00008 0.00181
Br4 -0.00034 -0.00055 0.00055
Br5 0.00177 -0.00586 -0.00187
Br6 0.00031 -0.00037 0.00073
Br7 -0.00020 -0.00027 -0.00099
Br8 -0.00070 -0.00078 0.00008
Br9 -0.00016 -0.00658 0.00023
Br10 -0.00078 -0.00150 0.00042
Br11 -0.00050 -0.00053 -0.00148
Br12 0.00029 0.00167 0.00038
Br13 0.00054 -0.00083 0.00012
Br14 -0.00164 0.00150 -0.00259
Br15 0.00051 0.00122 0.00016
Br16 -0.00020 0.00097 -0.00024
Br17 -0.00011 -0.00095 -0.00034
Br18 0.00011 -0.00010 0.00030
Br19 0.00046 0.00015 0.00143
Br20 0.00077 0.00060 0.00135
Br21 0.00066 0.00060 -0.00033
Br22 0.00033 -0.00008 -0.00111
Br23 -0.00044 -0.00174 0.00113
Br24 0.00132 0.00074 -0.00027
Tl1 -0.00019 -0.00026 0.00134
Tl2 0.00047 -0.00072 0.00076
Tl3 0.00017 0.01388 0.00463
Tl4 -0.00028 0.00036 0.00034
Tl5 -0.00052 -0.00087 0.00090
Tl6 0.00046 -0.00077 -0.00026
Tl7 -0.00048 -0.00046 -0.00115
Tl8 -0.00071 -0.00044 0.00183
Tl9 0.00000 0.00037 -0.00045
Tl10 -0.00034 -0.00032 -0.00069
Tl11 0.00062 -0.00031 -0.00255
Tl12 -0.00018 -0.00123 0.00149
Tl13 0.00009 0.00009 0.00141
Tl14 0.00047 0.00007 -0.00251
Tl15 -0.00052 0.00004 -0.00144
Tl16 0.00020 0.00035 0.00060

Tl3 moved by 0.00001 0.00493 0.01417
Cl1 -0.00001 0.00148 0.00078
Cl2 0.00099 0.00105 0.00106
Cl3 -0.00043 -0.00006 -0.00103
Cl4 0.00061 0.00221 0.00306
Sc1 0.00025 -0.00017 0.00068
Sc2 0.00647 0.00191 0.00582
Fe1 -0.00491 0.00110 0.00614
Fe2 0.00089 0.00068 -0.00053
Br1 -0.00241 -0.00031 -0.00004
Br2 0.00020 -0.00094 -0.00107
Br3 0.00049 -0.00161 -0.00050
Br4 -0.00144 0.00045 -0.00150
Br5 -0.00021 0.00544 0.00088
Br6 0.00152 0.00013 0.00216
Br7 -0.00084 -0.00093 -0.00146
Br8 0.00086 -0.00078 -0.00039
Br9 0.00089 0.00299 0.00155
Br10 0.00022 -0.00053 -0.00123
Br11 -0.00055 -0.00235 0.00013
Br12 0.00026 0.00224 -0.00023
Br13 0.00019 -0.00269 -0.00252
Br14 -0.00085 0.00038 -0.00012
Br15 0.00037 0.00059 -0.00023
Br16 -0.00109 0.00102 0.00008
Br17 -0.00193 -0.00118 -0.00092
Br18 0.00076 -0.00069 -0.00005
Br19 -0.00049 0.00119 0.00391
Br20 0.00040 -0.00031 0.00142
Br21 0.00088 0.00004 -0.00066
Br22 -0.00025 -0.00098 0.00131
Br23 -0.00041 -0.00168 -0.00181
Br24 0.00070 0.00220 0.00243
Tl1 0.00118 -0.00031 -0.00073
Tl2 -0.00111 -0.00102 -0.00140
Tl3 0.00048 -0.00991 -0.02434
Tl4 -0.00033 0.00087 0.00215
Tl5 -0.00049 -0.00304 0.00102
Tl6 -0.00100 0.00148 0.00003
Tl7 0.00108 0.00200 -0.00087
Tl8 -0.00059 -0.00239 0.00167
Tl9 -0.00015 -0.00004 0.00238
Tl10 -0.00018 -0.00050 0.00191
Tl11 0.00056 -0.00055 -0.00191
Tl12 -0.00020 0.00152 0.00062
Tl13 0.00043 -0.00146 0.00080
Tl14 -0.00142 0.00262 0.00003
Tl15 0.00124 0.00221 0.00116
Tl16 -0.00064 -0.00137 0.00032

Tl3 moved by -0.00001 -0.00493 -0.01417
Cl1 0.00051 0.00070 0.00122
Cl2 0.00012 0.00055 0.00086
Cl3 -0.00096 -0.00082 -0.00061
Cl4 -0.00081 0.00076 0.00002
Sc1 0.00037 0.00018 0.00079
Sc2 -0.00662 -0.00225 -0.00741
Fe1 0.00565 -0.00083 -0.00379
Fe2 0.00081 0.00105 -0.00064
Br1 0.00164 -0.00080 -0.00352
Br2 0.00011 -0.00076 -0.00174
Br3 -0.00001 0.00110 0.00248
Br4 0.00021 -0.00041 0.00167
Br5 0.00104 -0.00299 -0.00207
Br6 -0.00144 0.00050 -0.00302
Br7 -0.00032 -0.00079 -0.00047
Br8 -0.00112 -0.00003 0.00000
Br9 0.00059 -0.00309 -0.00048
Br10 -0.00134 -0.00146 0.00147
Br11 -0.00049 -0.00052 -0.00217
Br12 0.00033 0.00089 0.00238
Br13 0.00068 0.00042 0.00079
Br14 -0.00061 -0.00015 -0.00163
Br15 0.00035 0.00088 0.00098
Br16 -0.00028 0.00048 -0.00001
Br17 0.00031 -0.00015 -0.00049
Br18 0.00027 -0.00064 0.00070
Br19 0.00201 0.00058 -0.00219
Br20 0.00045 -0.00035 0.00072
Br21 0.00081 0.00028 0.00048
Br22 -0.00052 -0.00140 0.00009
Br23 -0.00045 -0.00148 0.00225
Br24 0.00023 0.00102 -0.00220
Tl1 -0.00034 0.00019 0.00279
Tl2 0.00068 -0.00037 0.00237
Tl3 -0.00074 0.00954 0.02273
Tl4 -0.00020 0.00000 -0.00059
Tl5 -0.00117 0.00139 -0.00138
Tl6 0.00050 -0.00087 -0.00005
Tl7 -0.00036 -0.00032 -0.00085
Tl8 -0.00016 0.00173 -0.00026
Tl9 0.00015 0.00066 -0.00261
Tl10 -0.00052 -0.00004 -0.00278
Tl11 0.00064 -0.00022 -0.00352
Tl12 -0.00026 -0.00007 0.00272
Tl13 -0.00093 0.00010 0.00120
Tl14 0.00079 -0.00119 -0.00272
Tl15 -0.00099 -0.00132 -0.00180
Tl16 0.00141 0.00030 0.00033

Tl4 moved by 0.01500 -0.00001 0.00001
Cl1 0.00005 0.00143 0.00086
Cl2 0.00109 0.00105 0.00079
Cl3 -0.00087 -0.00077 -0.00072
Cl4 0.00012 0.00089 0.00072
Sc1 0.00097 -0.00106 0.00241
Sc2 -0.00074 0.00240 0.00554
Fe1 -0.00052 -0.00177 -0.00411
Fe2 0.00167 0.00188 -0.00234
Br1 -0.00018 -0.00014 -0.00115
Br2 0.00049 -0.00079 -0.00163
Br3 0.00362 0.00178 0.00001
Br4 0.00036 0.00125 0.00015
Br5 0.00011 0.00105 0.00035
Br6 -0.00100 0.00054 -0.00025
Br7 -0.00127 -0.00082 -0.00110
Br8 0.00147 -0.00075 -0.00044
Br9 0.00041 0.00010 -0.00049
Br10 0.00032 -0.00235 -0.00011
Br11 -0.00055 -0.00143 -0.00104
Br12 -0.00031 0.00160 0.00102
Br13 0.00349 -0.00307 -0.00002
Br14 -0.00097 0.00035 -0.00114
Br15 -0.00030 -0.00032 0.00163
Br16 -0.00012 0.00062 0.00016
Br17 0.00100 -0.00028 -0.00066
Br18 -0.00030 -0.00072 0.00041
Br19 -0.00036 0.00056 0.00071
Br20 0.00078 -0.00029 0.00135
Br21 0.00048 0.00141 -0.00122
Br22 -0.00064 -0.00143 0.00102
Br23 0.01224 -0.00194 -0.00014
Br24 0.00042 0.00159 0.00017
Tl1 0.00013 -0.00014 0.00088
Tl2 -0.00054 -0.00059 0.00055
Tl3 0.00044 -0.00016 -0.00085
Tl4 -0.02976 0.00053 0.00050
Tl5 -0.00017 -0.00018 -0.00015
Tl6 -0.00133 0.00113 -0.00072
Tl7 -0.00074 -0.00011 0.00001
Tl8 0.00024 -0.00104 0.00070
Tl9 0.00309 -0.00125 0.00011
Tl10 0.00276 0.00102 -0.00061
Tl11 -0.00026 -0.00042 -0.00271
Tl12 0.00011 0.00071 0.00163
Tl13 -0.00074 -0.00044 0.00128
Tl14 0.00273 0.00167 -0.00453
Tl15 0.00321 -0.00049 0.00319
Tl16 -0.00014 -0.00083 0.00003

Tl4 moved by -0.01500 0.00001 -0.00001
Cl1 0.00045 0.00074 0.00114
Cl2 0.00003 0.00056 0.00113
Cl3 -0.00053 -0.00011 -0.00093
Cl4 -0.00037 0.00208 0.00230
Sc1 -0.00036 0.00109 -0.00098
Sc2 0.00054 -0.00283 -0.00720
Fe1 0.00124 0.00210 0.00652
Fe2 0.00002 -0.00017 0.00121
Br1 -0.00065 -0.00097 -0.00237
Br2 -0.00017 -0.00091 -0.00117
Br3 -0.00347 -0.00239 0.00214
Br4 -0.00165 -0.00129 -0.00005
Br5 0.00060 0.00160 -0.00145
Br6 0.00110 0.00007 -0.00029
Br7 0.00012 -0.00091 -0.00082
Br8 -0.00174 -0.00005 0.00009
Br9 0.00097 -0.00037 0.00150
Br10 -0.00149 0.00044 0.00042
Br11 -0.00048 -0.00144 -0.00099
Br12 0.00089 0.00152 0.00113
Br13 -0.00295 0.00091 -0.00188
Br14 -0.00048 -0.00013 -0.00059
Br15 0.00102 0.00181 -0.00090
Br16 -0.00124 0.00087 -0.00008
Br17 -0.00263 -0.00105 -0.00079
Br18 0.00132 -0.00062 0.00024
Br19 0.00191 0.00120 0.00066
Br20 0.00007 -0.00037 0.00079
Br21 0.00123 -0.00110 0.00105
Br22 -0.00012 -0.00093 0.00035
Br23 -0.01210 -0.00124 0.00057
Br24 0.00056 0.00163 0.00005
Tl1 0.00069 0.00004 0.00120
Tl2 0.00008 -0.00081 0.00039
Tl3 -0.00037 -0.00019 -0.00071
Tl4 0.02885 0.00037 0.00108
Tl5 -0.00148 -0.00144 -0.00020
Tl6 0.00084 -0.00051 0.00070
Tl7 0.00147 0.00178 -0.00172
Tl8 -0.00099 0.00035 0.00071
Tl9 -0.00306 0.00183 -0.00036
Tl10 -0.00345 -0.00152 -0.00024
Tl11 0.00146 -0.00035 -0.00272
Tl12 -0.00056 0.00073 0.00171
Tl13 0.00025 -0.00093 0.00068
Tl14 -0.00334 -0.00024 0.00177
Tl15 -0.00295 0.00138 -0.00376
Tl16 0.00091 -0.00023 0.00066

Tl4 moved by 0.00001 0.01500 -0.00001
Cl1 0.00055 0.00016 0.00082
Cl2 0.00013 0.00015 0.00106
Cl3 -0.00103 -0.00140 -0.00109
Cl4 -0.00023 0.00130 0.00050
Sc1 -0.00039 0.00204 -0.00144
Sc2 0.00246 -0.00428 0.00295
Fe1 -0.00175 -0.00340 0.00394
Fe2 0.00148 0.00290 -0.00259
Br1 -0.00032 -0.00068 -0.00251
Br2 0.00019 -0.00066 -0.00097
Br3 0.00298 0.00136 0.00052
Br4 0.00023 0.00628 0.00031
Br5 0.00058 0.00180 -0.00084
Br6 0.00058 0.00067 -0.00053
Br7 -0.00013 -0.00111 -0.00063
Br8 -0.00032 0.00022 -0.00094
Br9 0.00043 0.00042 0.00012
Br10 -0.00162 0.00516 0.00090
Br11 -0.00053 -0.00155 -0.00033
Br12 0.00028 0.00066 0.00155
Br13 -0.00211 0.00070 -0.00119
Br14 -0.00054 -0.00036 -0.00059
Br15 -0.00037 -0.00053 0.00201
Br16 -0.00028 0.00016 0.00007
Br17 -0.00053 0.00015 -0.00140
Br18 0.00001 -0.00091 0.00059
Br19 0.00022 0.00120 0.00035
Br20 0.00043 -0.00011 0.00149
Br21 0.00161 -0.00128 0.00155
Br22 -0.00051 -0.00167 0.00088
Br23 -0.00091 -0.00100 0.00054
Br24 0.00050 0.00178 -0.00077
Tl1 0.00042 -0.00005 0.00131
Tl2 -0.00023 -0.00069 0.00076
Tl3 0.00002 -0.00010 -0.00034
Tl4 -0.00007 -0.01225 -0.00339
Tl5 0.00000 0.00048 0.00013
Tl6 0.00011 0.00042 -0.00120
Tl7 0.00014 0.00098 -0.00189
Tl8 -0.00116 0.00091 0.00096
Tl9 0.00045 0.00046 -0.00040
Tl10 -0.00080 -0.00016 -0.00063
Tl11 0.00059 0.00167 -0.00245
Tl12 -0.00023 0.00068 0.00151
Tl13 0.00044 -0.00024 0.00206
Tl14 -0.00018 -0.00006 -0.00158
Tl15 -0.00018 -0.00025 -0.00073
Tl16 -0.00044 0.00008 0.00154

Tl4 moved by -0.00001 -0.01500 0.00001
Cl1 -0.00006 0.00202 0.00119
Cl2 0.00098 0.00146 0.00085
Cl3 -0.00038 0.00052 -0.00057
Cl4 -0.00001 0.00167 0.00253
Sc1 0.00101 -0.00202 0.00291
Sc2 -0.00273 0.00398 -0.00462
Fe1 0.00240 0.00362 -0.00154
Fe2 0.00022 -0.00117 0.00143
Br1 -0.00051 -0.00042 -0.00102
Br2 0.00012 -0.00105 -0.00184
Br3 -0.00247 -0.00184 0.00145
Br4 -0.00161 -0.00658 -0.00029
Br5 0.00014 0.00086 -0.00025
Br6 -0.00046 -0.00004 -0.00001
Br7 -0.00104 -0.00063 -0.00130
Br8 0.00005 -0.00101 0.00055
Br9 0.00096 -0.00070 0.00087
Br10 0.00036 -0.00685 -0.00050
Br11 -0.00050 -0.00133 -0.00170
Br12 0.00033 0.00247 0.00060
Br13 0.00301 -0.00300 -0.00053
Br14 -0.00091 0.00057 -0.00114
Br15 0.00109 0.00204 -0.00127
Br16 -0.00109 0.00134 0.00001
Br17 -0.00111 -0.00148 -0.00002
Br18 0.00101 -0.00041 0.00006
Br19 0.00135 0.00055 0.00101
Br20 0.00042 -0.00053 0.00066
Br21 0.00008 0.00157 -0.00173
Br22 -0.00025 -0.00070 0.00049
Br23 0.00003 -0.00215 -0.00010
Br24 0.00048 0.00144 0.00099
Tl1 0.00041 -0.00005 0.00076
Tl2 -0.00023 -0.00072 0.00018
Tl3 0.00006 -0.00025 -0.00122
Tl4 -0.00017 0.01316 0.00497
Tl5 -0.00166 -0.00211 -0.00049
Tl6 -0.00061 0.00021 0.00119
Tl7 0.00057 0.00069 0.00017
Tl8 0.00039 -0.00159 0.00046
Tl9 -0.00046 0.00019 0.00015
Tl10 0.00009 -0.00041 -0.00023
Tl11 0.00061 -0.00244 -0.00298
Tl12 -0.00023 0.00077 0.00182
Tl13 -0.00092 -0.00113 -0.00009
Tl14 -0.00044 0.00144 -0.00109
Tl15 0.00043 0.00119 0.00008
Tl16 0.00123 -0.00114 -0.00086

Tl4 moved by 0.00001 0.00493 0.01417
Cl1 0.00025 0.00106 0.00136
Cl2 0.00032 0.00067 0.00061
Cl3 -0.00072 -0.00046 -0.00053
Cl4 -0.00032 -0.00006 -0.00022
Sc1 0.00021 -0.00005 0.00049
Sc2 0.00585 0.00143 0.00533
Fe1 -0.00483 0.00120 0.00599
Fe2 0.00094 0.00079 -0.00060
Br1 -0.00018 -0.00186 -0.00317
Br2 -0.00013 -0.00045 -0.00161
Br3 -0.00232 -0.00022 0.00298
Br4 -0.00045 0.00299 0.00102
Br5 0.00112 0.00175 -0.00186
Br6 0.00100 -0.00009 -0.00041
Br7 -0.00012 -0.00067 -0.00082
Br8 0.00137 -0.00058 0.00265
Br9 -0.00011 0.00031 -0.00100
Br10 -0.00105 0.00253 0.00130
Br11 -0.00054 -0.00083 -0.00226
Br12 0.00030 0.00070 0.00221
Br13 0.00279 -0.00082 0.00122
Br14 -0.00073 -0.00008 -0.00142
Br15 0.00048 0.00091 0.00100
Br16 -0.00049 0.00064 -0.00027
Br17 -0.00199 -0.00055 0.00073
Br18 0.00006 -0.00044 0.00039
Br19 -0.00023 0.00042 0.00047
Br20 0.00070 0.00000 0.00084
Br21 0.00073 0.00034 0.00070
Br22 -0.00032 -0.00135 0.00007
Br23 -0.00068 -0.00117 0.00235
Br24 0.00051 0.00148 -0.00187
Tl1 0.00030 -0.00031 0.00333
Tl2 -0.00003 -0.00089 0.00279
Tl3 -0.00009 0.00027 0.00059
Tl4 -0.00036 -0.00768 -0.02127
Tl5 -0.00012 0.00035 -0.00014
Tl6 -0.00047 -0.00166 0.00094
Tl7 0.00055 -0.00113 0.00032
Tl8 -0.00115 0.00093 0.00072
Tl9 0.00075 0.00015 -0.00184
Tl10 -0.00100 -0.00058 -0.00221
Tl11 0.00063 0.00038 -0.00374
Tl12 -0.00027 0.00058 0.00249
Tl13 0.00090 0.00108 0.00242
Tl14 -0.00111 -0.00004 -0.00133
Tl15 0.00082 -0.00031 -0.00047
Tl16 -0.00077 0.00133 0.00173

Tl4 moved by -0.00001 -0.00493 -0.01417
Cl1 0.00024 0.00111 0.00065
Cl2 0.00078 0.00093 0.00132
Cl3 -0.00068 -0.00042 -0.00113
Cl4 0.00008 0.00303 0.00325
Sc1 0.00040 0.00011 0.00091
Sc2 -0.00624 -0.00181 -0.00702
Fe1 0.00538 -0.00091 -0.00356
Fe2 0.00075 0.00090 -0.00050
Br1 -0.00064 0.00074 -0.00035
Br2 0.00043 -0.00125 -0.00119
Br3 0.00274 -0.00029 -0.00097
Br4 -0.00085 -0.00312 -0.00093
Br5 -0.00039 0.00091 0.00077
Br6 -0.00088 0.00071 -0.00012
Br7 -0.00103 -0.00107 -0.00110
Br8 -0.00159 -0.00023 -0.00272
Br9 0.00152 -0.00059 0.00200
Br10 -0.00016 -0.00433 -0.00097
Br11 -0.00049 -0.00204 0.00022
Br12 0.00030 0.00242 -0.00006
Br13 -0.00198 -0.00143 -0.00299
Br14 -0.00072 0.00028 -0.00030
Br15 0.00025 0.00060 -0.00028
Br16 -0.00089 0.00086 0.00033
Br17 0.00040 -0.00079 -0.00241
Br18 0.00096 -0.00089 0.00026
Br19 0.00180 0.00133 0.00089
Br20 0.00014 -0.00065 0.00129
Br21 0.00097 -0.00005 -0.00086
Br22 -0.00043 -0.00101 0.00129
Br23 -0.00015 -0.00198 -0.00191
Br24 0.00047 0.00174 0.00209
Tl1 0.00053 0.00022 -0.00128
Tl2 -0.00042 -0.00053 -0.00182
Tl3 0.00016 -0.00062 -0.00215
Tl4 0.00018 0.00857 0.02280
Tl5 -0.00155 -0.00199 -0.00021
Tl6 -0.00004 0.00226 -0.00097
Tl7 0.00016 0.00282 -0.00203
Tl8 0.00039 -0.00160 0.00068
Tl9 -0.00076 0.00049 0.00159
Tl10 0.00028 0.00001 0.00135
Tl11 0.00058 -0.00115 -0.00169
Tl12 -0.00018 0.00086 0.00085
Tl13 -0.00136 -0.00241 -0.00046
Tl14 0.00052 0.00144 -0.00133
Tl15 -0.00054 0.00122 -0.00019
Tl16 0.00157 -0.00242 -0.00105

Tl5 moved by 0.01500 -0.00001 0.00001
Cl1 0.00016 0.00113 0.00110
Cl2 0.00039 0.00073 0.00090
Cl3 -0.00118 -0.00195 -0.00359
Cl4 0.00178 0.00175 -0.00068
Sc1 0.00051 0.00006 0.00079
Sc2 -0.00458 0.00465 -0.00126
Fe1 0.00011 0.00000 0.00124
Fe2 0.01208 0.00470 0.00172
Br1 -0.00034 -0.00045 -0.00168
Br2 -0.00006 -0.00083 -0.00153
Br3 0.00034 -0.00019 0.00101
Br4 0.00041 -0.00134 0.00115
Br5 0.00048 0.00141 -0.00064
Br6 0.00018 0.00028 -0.00017
Br7 -0.00056 -0.00102 -0.00083
Br8 -0.00010 -0.00045 -0.00009
Br9 0.00152 -0.00051 0.00079
Br10 -0.00035 -0.00110 0.00004
Br11 -0.00026 -0.00125 -0.00074
Br12 0.00100 0.00188 0.00099
Br13 0.00123 -0.00181 -0.00106
Br14 -0.00081 -0.00005 -0.00095
Br15 -0.00072 0.00037 0.00078
Br16 0.00110 -0.00010 -0.00088
Br17 -0.00148 -0.00103 -0.00057
Br18 0.00174 0.00339 0.00058
Br19 0.00516 -0.00385 0.00097
Br20 -0.00058 -0.00063 0.00088
Br21 0.00059 0.00020 -0.00013
Br22 -0.00108 -0.00172 0.00167
Br23 -0.00079 -0.00141 0.00047
Br24 0.00023 0.00169 0.00004
Tl1 0.00063 0.00016 0.00095
Tl2 0.00121 -0.00096 -0.00075
Tl3 -0.00090 -0.00048 -0.00031
Tl4 0.00039 0.00127 0.00125
Tl5 -0.02154 -0.00143 0.00165
Tl6 -0.00020 0.00027 0.00007
Tl7 -0.00024 -0.00068 -0.00106
Tl8 -0.00048 -0.00046 0.00108
Tl9 -0.00121 -0.00089 -0.00212
Tl10 -0.00084 -0.00002 -0.00136
Tl11 0.00338 -0.00070 -0.00185
Tl12 -0.00066 0.00142 0.00266
Tl13 -0.00010 -0.00060 0.00098
Tl14 0.00016 0.00110 -0.00157
Tl15 0.00012 0.00038 -0.00030
Tl16 0.00416 -0.00091 0.00037

Tl5 moved by -0.01500 0.00001 -0.00001
Cl1 0.00033 0.00105 0.00090
Cl2 0.00073 0.00088 0.00101
Cl3 -0.00049 0.00106 0.00207
Cl4 -0.00199 0.00129 0.00365
Sc1 0.00011 -0.00004 0.00065
Sc2 0.00426 -0.00503 -0.00039
Fe1 0.00054 0.00029 0.00115
Fe2 -0.01038 -0.00314 -0.00290
Br1 -0.00048 -0.00067 -0.00184
Br2 0.00036 -0.00087 -0.00127
Br3 0.00014 -0.00033 0.00096
Br4 -0.00158 0.00141 -0.00095
Br5 0.00024 0.00125 -0.00044
Br6 -0.00007 0.00034 -0.00036
Br7 -0.00060 -0.00071 -0.00109
Br8 -0.00015 -0.00036 -0.00029
Br9 -0.00012 0.00024 0.00021
Br10 -0.00076 -0.00089 0.00021
Br11 -0.00076 -0.00162 -0.00129
Br12 -0.00039 0.00123 0.00121
Br13 -0.00036 -0.00045 -0.00068
Br14 -0.00064 0.00027 -0.00077
Br15 0.00143 0.00114 -0.00004
Br16 -0.00209 0.00148 0.00091
Br17 -0.00013 -0.00030 -0.00084
Br18 -0.00077 -0.00481 0.00006
Br19 -0.00365 0.00580 0.00038
Br20 0.00141 0.00000 0.00127
Br21 0.00110 0.00011 -0.00005
Br22 0.00021 -0.00065 -0.00037
Br23 -0.00008 -0.00174 -0.00002
Br24 0.00075 0.00152 0.00019
Tl1 0.00019 -0.00025 0.00111
Tl2 -0.00167 -0.00045 0.00167
Tl3 0.00097 0.00013 -0.00125
Tl4 -0.00091 -0.00039 0.00032
Tl5 0.01991 -0.00016 -0.00200
Tl6 -0.00030 0.00034 -0.00010
Tl7 0.00093 0.00233 -0.00065
Tl8 -0.00027 -0.00021 0.00031
Tl9 0.00125 0.00150 0.00186
Tl10 0.00015 -0.00051 0.00050
Tl11 -0.00221 -0.00007 -0.00353
Tl12 0.00022 0.00002 0.00068
Tl13 -0.00039 -0.00076 0.00098
Tl14 -0.00076 0.00030 -0.00112
Tl15 0.00014 0.00053 -0.00034
Tl16 -0.00337 -0.00010 0.00030

Tl5 moved by 0.00001 0.01500 -0.00001
Cl1 0.00004 0.00135 0.00151
Cl2 0.00069 0.00084 0.00118
Cl3 -0.00165 0.00136 -0.00017
Cl4 0.00077 0.00256 -0.00017
Sc1 0.00037 -0.00066 0.00075
Sc2 0.00325 0.01209 -0.00129
Fe1 0.00035 0.00048 0.00100
Fe2 0.00638 -0.00018 0.00009
Br1 -0.00044 -0.00083 -0.00122
Br2 -0.00007 -0.00066 -0.00158
Br3 0.00014 -0.00057 0.00061
Br4 -0.00049 -0.00002 0.00035
Br5 0.00024 0.00163 -0.00042
Br6 0.00010 -0.00004 0.00054
Br7 -0.00070 -0.00052 -0.00177
Br8 -0.00011 -0.00039 -0.00035
Br9 0.00075 -0.00236 0.00159
Br10 -0.00031 -0.00163 0.00036
Br11 -0.00021 -0.00166 -0.00190
Br12 0.00050 0.00299 0.00158
Br13 0.00076 -0.00388 -0.00184
Br14 -0.00093 -0.00015 -0.00079
Br15 -0.00013 0.00010 0.00095
Br16 -0.00292 0.00174 -0.00014
Br17 -0.00235 -0.00252 -0.00047
Br18 0.00240 0.00904 0.00093
Br19 -0.00320 0.00774 0.00009
Br20 0.00000 -0.00129 0.00036
Br21 0.00111 0.00074 -0.00054
Br22 -0.00033 0.00036 -0.00009
Br23 -0.00066 -0.00231 0.00009
Br24 0.00071 0.00165 0.00076
Tl1 0.00064 0.00097 0.00074
Tl2 0.00042 -0.00222 0.00045
Tl3 -0.00080 -0.00012 -0.00316
Tl4 0.00037 0.00173 0.00158
Tl5 -0.00133 -0.03325 0.00027
Tl6 -0.00022 -0.00016 0.00041
Tl7 -0.00118 0.00399 -0.00036
Tl8 -0.00035 0.00050 -0.00061
Tl9 -0.00150 -0.00069 0.00403
Tl10 0.00001 0.00180 -0.00238
Tl11 -0.00023 -0.00120 -0.00335
Tl12 0.00003 0.00118 0.00346
Tl13 -0.00013 -0.00030 0.00053
Tl14 -0.00060 0.00496 -0.00179
Tl15 0.00004 0.00035 -0.00004
Tl16 0.00074 -0.00254 0.00022

Tl5 moved by -0.00001 -0.01500 0.00001
Cl1 0.00045 0.00082 0.00050
Cl2 0.00042 0.00077 0.00074
Cl3 0.00024 -0.00226 -0.00150
Cl4 -0.00095 0.00053 0.00312
Sc1 0.00025 0.00068 0.00068
Sc2 -0.00345 -0.01229 -0.00037
Fe1 0.00030 -0.00021 0.00138
Fe2 -0.00482 0.00201 -0.00121
Br1 -0.00038 -0.00028 -0.00230
Br2 0.00039 -0.00104 -0.00123
Br3 0.00034 0.00005 0.00136
Br4 -0.00065 0.00018 -0.00011
Br5 0.00047 0.00103 -0.00067
Br6 0.00002 0.00066 -0.00108
Br7 -0.00046 -0.00121 -0.00016
Br8 -0.00014 -0.00042 -0.00004
Br9 0.00064 0.00208 -0.00058
Br10 -0.00081 -0.00037 -0.00011
Br11 -0.00082 -0.00122 -0.00013
Br12 0.00009 0.00012 0.00065
Br13 0.00010 0.00161 0.00009
Br14 -0.00052 0.00036 -0.00093
Br15 0.00085 0.00137 -0.00021
Br16 0.00164 -0.00026 0.00021
Br17 0.00072 0.00120 -0.00095
Br18 -0.00164 -0.01101 -0.00032
Br19 0.00449 -0.00549 0.00123
Br20 0.00085 0.00063 0.00178
Br21 0.00058 -0.00042 0.00036
Br22 -0.00043 -0.00273 0.00146
Br23 -0.00021 -0.00084 0.00034
Br24 0.00028 0.00157 -0.00053
Tl1 0.00019 -0.00106 0.00131
Tl2 -0.00088 0.00080 0.00052
Tl3 0.00086 -0.00024 0.00157
Tl4 -0.00090 -0.00086 0.00000
Tl5 0.00003 0.03141 -0.00059
Tl6 -0.00028 0.00077 -0.00044
Tl7 0.00193 -0.00232 -0.00136
Tl8 -0.00040 -0.00117 0.00200
Tl9 0.00150 0.00127 -0.00424
Tl10 -0.00071 -0.00233 0.00156
Tl11 0.00142 0.00043 -0.00210
Tl12 -0.00049 0.00027 -0.00014
Tl13 -0.00035 -0.00105 0.00142
Tl14 -0.00003 -0.00355 -0.00090
Tl15 0.00022 0.00056 -0.00058
Tl16 0.00004 0.00143 0.00047

Tl5 moved by 0.00001 0.00493 0.01417
Cl1 0.00049 0.00102 0.00026
Cl2 0.00047 0.00078 0.00046
Cl3 -0.00216 0.00112 0.00294
Cl4 -0.00112 0.00257 0.00460
Sc1 -0.00002 0.00037 0.00254
Sc2 0.00031 0.00093 -0.00664
Fe1 0.00002 -0.00051 0.00282
Fe2 0.00279 0.00103 -0.00488
Br1 -0.00052 -0.00030 -0.00232
Br2 0.00021 -0.00141 -0.00234
Br3 0.00007 -0.00068 0.00031
Br4 0.00104 0.00042 0.00374
Br5 0.00053 0.00192 -0.00189
Br6 0.00008 0.00053 -0.00055
Br7 -0.00036 -0.00096 -0.00207
Br8 -0.00016 -0.00027 -0.00074
Br9 0.00070 -0.00040 0.00104
Br10 -0.00040 -0.00045 -0.00058
Br11 -0.00019 -0.00209 -0.00205
Br12 0.00109 -0.00085 0.01245
Br13 0.00057 -0.00156 -0.00027
Br14 -0.00070 0.00005 -0.00168
Br15 0.00000 0.00059 0.00181
Br16 -0.00179 0.00096 0.00069
Br17 -0.00114 -0.00106 -0.00006
Br18 0.00165 0.00354 0.00089
Br19 -0.00085 0.00448 0.00101
Br20 0.00020 -0.00099 0.00093
Br21 0.00116 0.00020 -0.00093
Br22 -0.00148 -0.00182 0.00229
Br23 -0.00001 -0.00213 0.00055
Br24 0.00043 0.00199 -0.00009
Tl1 0.00032 0.00017 0.00148
Tl2 -0.00040 -0.00080 0.00195
Tl3 0.00040 -0.00116 0.00000
Tl4 -0.00003 0.00116 0.00097
Tl5 0.00067 -0.01101 -0.01973
Tl6 -0.00018 0.00050 0.00104
Tl7 -0.00030 0.00233 -0.00139
Tl8 -0.00056 -0.00134 0.00306
Tl9 -0.00300 0.00415 0.00270
Tl10 -0.00141 -0.00197 -0.00134
Tl11 0.00334 -0.00109 -0.00305
Tl12 0.00010 0.00187 0.00335
Tl13 -0.00023 -0.00094 0.00157
Tl14 -0.00019 0.00174 -0.00208
Tl15 0.00009 0.00066 0.00033
Tl16 0.00047 -0.00128 -0.00111

Tl5 moved by -0.00001 -0.00493 -0.01417
Cl1 0.00001 0.00116 0.00175
Cl2 0.00064 0.00083 0.00146
Cl3 0.00070 -0.00202 -0.00458
Cl4 0.00091 0.00046 -0.00159
Sc1 0.00063 -0.00034 -0.00110
Sc2 -0.00063 -0.00133 0.00494
Fe1 0.00063 0.00080 -0.00043
Fe2 -0.00110 0.00070 0.00376
Br1 -0.00030 -0.00081 -0.00121
Br2 0.00011 -0.00030 -0.00047
Br3 0.00041 0.00016 0.00166
Br4 -0.00215 -0.00027 -0.00347
Br5 0.00018 0.00073 0.00080
Br6 0.00003 0.00008 0.00001
Br7 -0.00079 -0.00078 0.00014
Br8 -0.00010 -0.00053 0.00036
Br9 0.00070 0.00013 -0.00004
Br10 -0.00071 -0.00153 0.00082
Br11 -0.00084 -0.00077 0.00002
Br12 -0.00043 0.00375 -0.00963
Br13 0.00030 -0.00069 -0.00145
Br14 -0.00074 0.00016 -0.00005
Br15 0.00071 0.00089 -0.00106
Br16 0.00042 0.00054 -0.00060
Br17 -0.00048 -0.00026 -0.00135
Br18 -0.00066 -0.00493 -0.00020
Br19 0.00241 -0.00268 0.00034
Br20 0.00065 0.00034 0.00120
Br21 0.00054 0.00011 0.00075
Br22 0.00067 -0.00055 -0.00098
Br23 -0.00085 -0.00103 -0.00009
Br24 0.00055 0.00123 0.00030
Tl1 0.00050 -0.00027 0.00059
Tl2 -0.00005 -0.00060 -0.00098
Tl3 -0.00033 0.00082 -0.00155
Tl4 -0.00050 -0.00028 0.00059
Tl5 -0.00233 0.00942 0.01859
Tl6 -0.00032 0.00011 -0.00106
Tl7 0.00101 -0.00065 -0.00031
Tl8 -0.00020 0.00066 -0.00163
Tl9 0.00294 -0.00345 -0.00291
Tl10 0.00070 0.00140 0.00047
Tl11 -0.00210 0.00032 -0.00239
Tl12 -0.00057 -0.00044 -0.00002
Tl13 -0.00025 -0.00042 0.00040
Tl14 -0.00042 -0.00034 -0.00062
Tl15 0.00017 0.00025 -0.00096
Tl16 0.00033 0.00022 0.00180

Tl6 moved by 0.01500 -0.00001 0.00001
Cl1 -0.00110 0.00174 0.00143
Cl2 0.00116 -0.00048 0.00092
Cl3 -0.00085 -0.00041 -0.00074
Cl4 0.00011 0.00132 0.00145
Sc1 0.01350 -0.00489 -0.00172
Sc2 -0.00043 0.00002 -0.00078
Fe1 -0.00378 -0.00353 0.00131
Fe2 0.00098 0.00086 -0.00050
Br1 0.00032 -0.00012 -0.00156
Br2 0.00304 0.00014 0.00305
Br3 0.00204 -0.00090 0.00362
Br4 -0.00046 -0.00007 0.00012
Br5 0.00130 0.00276 -0.00125
Br6 -0.00058 0.00047 -0.00033
Br7 0.00195 -0.00024 -0.00016
Br8 0.00357 0.00305 -0.00018
Br9 0.00088 0.00002 0.00054
Br10 0.00030 -0.00070 -0.00018
Br11 0.00003 -0.00155 -0.00123
Br12 0.00056 0.00134 0.00060
Br13 0.00052 -0.00125 -0.00109
Br14 -0.00195 0.00064 -0.00119
Br15 0.00023 0.00094 0.00039
Br16 -0.00064 0.00086 0.00000
Br17 -0.00067 -0.00062 -0.00083
Br18 0.00036 -0.00060 0.00027
Br19 0.00081 0.00094 0.00056
Br20 0.00031 -0.00038 0.00091
Br21 0.00034 0.00080 -0.00093
Br22 -0.00057 -0.00124 0.00059
Br23 -0.00070 -0.00176 0.00034
Br24 0.00011 0.00145 -0.00005
Tl1 -0.00010 -0.00043 0.00193
Tl2 -0.00172 0.00061 0.00208
Tl3 0.00068 -0.00089 -0.00133
Tl4 -0.00135 0.00080 0.00044
Tl5 -0.00078 -0.00079 -0.00011
Tl6 -0.02550 0.00017 -0.00353
Tl7 0.00021 0.00090 -0.00115
Tl8 -0.00104 0.00152 0.00082
Tl9 0.00169 0.00035 0.00127
Tl10 -0.00002 -0.00050 -0.00023
Tl11 -0.00003 -0.00131 -0.00370
Tl12 0.00291 0.00081 0.00081
Tl13 0.00016 -0.00101 0.00122
Tl14 -0.00012 0.00057 -0.00130
Tl15 0.00395 0.00102 -0.00087
Tl16 0.00039 -0.00041 0.00027

Tl6 moved by -0.01500 0.00001 -0.00001
Cl1 0.00160 0.00046 0.00059
Cl2 0.00004 0.00202 0.00099
Cl3 -0.00055 -0.00046 -0.00092
Cl4 -0.00036 0.00165 0.00157
Sc1 -0.01289 0.00474 0.00313
Sc2 0.00016 -0.00037 -0.00087
Fe1 0.00445 0.00378 0.00107
Fe2 0.00070 0.00085 -0.00064
Br1 -0.00115 -0.00098 -0.00196
Br2 -0.00232 -0.00185 -0.00562
Br3 -0.00161 0.00046 -0.00169
Br4 -0.00076 0.00010 0.00005
Br5 -0.00063 -0.00006 0.00019
Br6 0.00069 0.00014 -0.00020
Br7 -0.00355 -0.00161 -0.00180
Br8 -0.00378 -0.00370 -0.00021
Br9 0.00051 -0.00031 0.00047
Br10 -0.00141 -0.00129 0.00042
Br11 -0.00107 -0.00133 -0.00073
Br12 0.00003 0.00179 0.00155
Br13 0.00035 -0.00102 -0.00064
Br14 0.00051 -0.00040 -0.00055
Br15 0.00048 0.00055 0.00035
Br16 -0.00073 0.00064 0.00007
Br17 -0.00095 -0.00071 -0.00058
Br18 0.00066 -0.00072 0.00037
Br19 0.00075 0.00081 0.00082
Br20 0.00054 -0.00026 0.00122
Br21 0.00149 -0.00050 0.00069
Br22 -0.00018 -0.00113 0.00077
Br23 -0.00017 -0.00140 0.00012
Br24 0.00088 0.00178 0.00027
Tl1 0.00091 0.00035 0.00013
Tl2 0.00124 -0.00202 -0.00113
Tl3 -0.00061 0.00054 -0.00023
Tl4 0.00082 0.00008 0.00113
Tl5 -0.00088 -0.00085 -0.00024
Tl6 0.02485 0.00048 0.00341
Tl7 0.00050 0.00079 -0.00059
Tl8 0.00031 -0.00222 0.00059
Tl9 -0.00167 0.00028 -0.00155
Tl10 -0.00067 -0.00005 -0.00063
Tl11 0.00122 0.00054 -0.00174
Tl12 -0.00333 0.00063 0.00256
Tl13 -0.00066 -0.00036 0.00074
Tl14 -0.00049 0.00084 -0.00139
Tl15 -0.00368 -0.00005 0.00022
Tl16 0.00040 -0.00066 0.00041

Tl6 moved by 0.00001 0.01500 -0.00001
Cl1 0.00078 0.00006 0.00030
Cl2 0.00095 0.00553 0.00108
Cl3 -0.00058 -0.00035 -0.00099
Cl4 -0.00007 0.00123 0.00117
Sc1 -0.00610 -0.00080 0.00122
Sc2 -0.00011 0.00011 -0.00110
Fe1 -0.00257 0.00857 0.00102
Fe2 0.00086 0.00044 -0.00060
Br1 -0.00055 -0.00275 -0.00260
Br2 0.00144 0.00098 -0.00027
Br3 -0.00196 0.00267 -0.00212
Br4 -0.00050 0.00033 0.00023
Br5 -0.00003 0.00173 -0.00003
Br6 0.00120 -0.00138 -0.00007
Br7 0.00207 -0.00012 -0.00119
Br8 0.00389 0.00629 -0.00045
Br9 0.00044 -0.00078 0.00072
Br10 -0.00054 -0.00293 0.00095
Br11 -0.00071 -0.00028 -0.00010
Br12 -0.00003 0.00124 0.00017
Br13 0.00046 -0.00140 -0.00021
Br14 -0.00037 -0.00059 -0.00025
Br15 0.00056 0.00043 0.00050
Br16 -0.00062 0.00102 -0.00061
Br17 -0.00085 -0.00095 -0.00005
Br18 0.00040 -0.00066 0.00058
Br19 0.00078 0.00092 0.00047
Br20 0.00052 -0.00017 0.00145
Br21 0.00086 0.00157 -0.00101
Br22 -0.00058 -0.00075 0.00045
Br23 -0.00055 -0.00150 0.00079
Br24 0.00074 0.00106 -0.00010
Tl1 0.00001 0.00201 -0.00080
Tl2 0.00099 -0.00156 0.00365
Tl3 -0.00059 0.00090 0.00009
Tl4 0.00056 0.00054 -0.00135
Tl5 -0.00086 -0.00129 0.00019
Tl6 -0.00055 -0.02640 0.00119
Tl7 0.00032 0.00166 -0.00217
Tl8 0.00099 0.00313 0.00103
Tl9 -0.00051 -0.00099 0.00018
Tl10 -0.00061 0.00074 -0.00078
Tl11 0.00038 0.00028 -0.00113
Tl12 0.00067 0.00005 0.00115
Tl13 0.00027 0.00312 0.00074
Tl14 -0.00043 0.00107 -0.00176
Tl15 -0.00034 -0.00134 -0.00019
Tl16 0.00048 -0.00069 0.00060

Tl6 moved by -0.00001 -0.01500 0.00001
Cl1 -0.00029 0.00209 0.00171
Cl2 0.00031 -0.00434 0.00084
Cl3 -0.00082 -0.00053 -0.00066
Cl4 -0.00018 0.00174 0.00185
Sc1 0.00684 0.00096 0.00022
Sc2 -0.00016 -0.00047 -0.00054
Fe1 0.00315 -0.00819 0.00135
Fe2 0.00084 0.00127 -0.00054
Br1 -0.00027 0.00163 -0.00093
Br2 -0.00113 -0.00270 -0.00256
Br3 0.00234 -0.00304 0.00399
Br4 -0.00071 -0.00029 -0.00007
Br5 0.00068 0.00104 -0.00099
Br6 -0.00107 0.00201 -0.00047
Br7 -0.00330 -0.00162 -0.00074
Br8 -0.00389 -0.00661 0.00004
Br9 0.00096 0.00050 0.00028
Br10 -0.00057 0.00094 -0.00069
Br11 -0.00032 -0.00261 -0.00186
Br12 0.00063 0.00188 0.00199
Br13 0.00041 -0.00086 -0.00151
Br14 -0.00108 0.00078 -0.00148
Br15 0.00015 0.00105 0.00025
Br16 -0.00075 0.00048 0.00068
Br17 -0.00076 -0.00037 -0.00137
Br18 0.00062 -0.00067 0.00007
Br19 0.00079 0.00083 0.00089
Br20 0.00032 -0.00048 0.00070
Br21 0.00084 -0.00127 0.00084
Br22 -0.00017 -0.00161 0.00092
Br23 -0.00033 -0.00165 -0.00034
Br24 0.00024 0.00216 0.00031
Tl1 0.00081 -0.00210 0.00289
Tl2 -0.00144 0.00011 -0.00267
Tl3 0.00066 -0.00125 -0.00164
Tl4 -0.00109 0.00033 0.00288
Tl5 -0.00080 -0.00035 -0.00054
Tl6 -0.00016 0.02659 -0.00118
Tl7 0.00039 0.00003 0.00043
Tl8 -0.00178 -0.00381 0.00037
Tl9 0.00051 0.00160 -0.00041
Tl10 -0.00009 -0.00128 -0.00009
Tl11 0.00083 -0.00104 -0.00431
Tl12 -0.00112 0.00139 0.00216
Tl13 -0.00074 -0.00447 0.00122
Tl14 -0.00019 0.00034 -0.00094
Tl15 0.00060 0.00222 -0.00044
Tl16 0.00031 -0.00038 0.00009

Tl6 moved by 0.00001 0.00493 0.01417
Cl1 0.00045 0.00047 0.00120
Cl2 0.00033 0.00264 0.00204
Cl3 -0.00079 -0.00101 -0.00174
Cl4 0.00008 0.00102 0.00069
Sc1 -0.00166 0.00025 -0.00470
Sc2 0.00018 -0.00110 0.00119
Fe1 -0.00015 0.00101 -0.00374
Fe2 0.00098 0.00129 0.00093
Br1 -0.00048 -0.00087 -0.00124
Br2 0.00373 0.00063 0.00302
Br3 0.00115 0.00062 0.00368
Br4 -0.00079 0.00069 -0.00150
Br5 -0.00121 0.00169 0.00276
Br6 0.00023 -0.00003 0.00036
Br7 0.00010 -0.00089 -0.00031
Br8 0.00155 0.00333 0.00036
Br9 0.00062 0.00052 -0.00029
Br10 -0.00051 -0.00126 0.00071
Br11 -0.00130 -0.00324 0.00891
Br12 -0.00011 0.00076 0.00010
Br13 0.00054 -0.00079 -0.00146
Br14 -0.00056 -0.00002 0.00049
Br15 0.00042 0.00062 -0.00046
Br16 -0.00083 0.00060 -0.00086
Br17 -0.00076 -0.00037 -0.00107
Br18 0.00058 -0.00078 -0.00015
Br19 0.00077 0.00106 0.00007
Br20 0.00032 -0.00044 0.00044
Br21 0.00166 -0.00071 0.00189
Br22 -0.00054 -0.00120 -0.00003
Br23 -0.00041 -0.00118 0.00006
Br24 0.00008 0.00118 0.00026
Tl1 0.00150 -0.00176 0.00045
Tl2 0.00190 0.00263 0.00290
Tl3 -0.00017 0.00041 -0.00054
Tl4 -0.00066 -0.00065 0.00144
Tl5 -0.00076 -0.00057 0.00085
Tl6 -0.00362 -0.00728 -0.01865
Tl7 0.00055 -0.00010 0.00148
Tl8 0.00018 0.00119 -0.00008
Tl9 0.00003 0.00015 0.00130
Tl10 -0.00020 -0.00012 -0.00002
Tl11 0.00025 0.00109 -0.00108
Tl12 -0.00285 0.00030 0.00162
Tl13 -0.00027 0.00016 0.00029
Tl14 -0.00030 0.00041 -0.00075
Tl15 0.00042 -0.00005 -0.00193
Tl16 0.00034 -0.00033 0.00107

Tl6 moved by -0.00001 -0.00493 -0.01417
Cl1 0.00005 0.00170 0.00080
Cl2 0.00080 -0.00107 -0.00010
Cl3 -0.00061 0.00012 0.00008
Cl4 -0.00033 0.00194 0.00233
Sc1 0.00227 -0.00021 0.00616
Sc2 -0.00046 0.00075 -0.00284
Fe1 0.00083 -0.00076 0.00608
Fe2 0.00071 0.00042 -0.00206
Br1 -0.00035 -0.00023 -0.00228
Br2 -0.00332 -0.00234 -0.00581
Br3 -0.00070 -0.00109 -0.00171
Br4 -0.00042 -0.00066 0.00168
Br5 0.00183 0.00108 -0.00375
Br6 -0.00011 0.00065 -0.00089
Br7 -0.00126 -0.00084 -0.00159
Br8 -0.00179 -0.00408 -0.00077
Br9 0.00077 -0.00080 0.00129
Br10 -0.00060 -0.00072 -0.00048
Br11 0.00021 0.00017 -0.01033
Br12 0.00071 0.00237 0.00205
Br13 0.00033 -0.00147 -0.00028
Br14 -0.00088 0.00023 -0.00221
Br15 0.00029 0.00087 0.00120
Br16 -0.00054 0.00090 0.00093
Br17 -0.00086 -0.00095 -0.00035
Br18 0.00044 -0.00055 0.00079
Br19 0.00079 0.00069 0.00130
Br20 0.00052 -0.00021 0.00170
Br21 0.00010 0.00102 -0.00214
Br22 -0.00022 -0.00117 0.00139
Br23 -0.00046 -0.00197 0.00038
Br24 0.00089 0.00203 -0.00003
Tl1 -0.00067 0.00164 0.00160
Tl2 -0.00231 -0.00397 -0.00192
Tl3 0.00025 -0.00076 -0.00103
Tl4 0.00013 0.00153 0.00014
Tl5 -0.00090 -0.00107 -0.00121
Tl6 0.00307 0.00788 0.01791
Tl7 0.00016 0.00177 -0.00318
Tl8 -0.00094 -0.00186 0.00150
Tl9 -0.00003 0.00048 -0.00154
Tl10 -0.00050 -0.00044 -0.00082
Tl11 0.00096 -0.00187 -0.00435
Tl12 0.00235 0.00114 0.00171
Tl13 -0.00021 -0.00152 0.00166
Tl14 -0.00032 0.00099 -0.00194
Tl15 -0.00016 0.00096 0.00131
Tl16 0.00045 -0.00073 -0.00038

Tl7 moved by 0.01500 -0.00001 0.00001
Cl1 0.00002 0.00114 0.00094
Cl2 0.00057 0.00069 0.00104
Cl3 -0.00183 -0.00079 -0.00113
Cl4 0.00070 0.00071 0.00127
Sc1 0.00051 0.00001 0.00064
Sc2 -0.00455 0.00435 -0.00099
Fe1 0.00013 -0.00003 0.00108
Fe2 0.01138 0.00426 0.00192
Br1 -0.00027 -0.00044 -0.00168
Br2 0.00007 -0.00079 -0.00124
Br3 0.00033 -0.00015 0.00125
Br4 0.00024 -0.00047 0.00035
Br5 0.00057 0.00118 -0.00056
Br6 0.00008 0.00026 -0.00016
Br7 -0.00072 -0.00093 -0.00091
Br8 0.00000 -0.00044 -0.00005
Br9 0.00163 -0.00166 0.00127
Br10 -0.00045 -0.00091 0.00009
Br11 0.00000 -0.00133 -0.00042
Br12 0.00058 0.00175 0.00138
Br13 0.00241 0.00011 -0.00401
Br14 -0.00097 0.00018 -0.00081
Br15 -0.00053 0.00019 0.00088
Br16 0.00040 0.00424 0.00028
Br17 0.00326 -0.00451 -0.00062
Br18 0.00159 -0.00127 -0.00059
Br19 0.00003 0.00050 0.00075
Br20 0.00459 -0.00108 -0.00381
Br21 0.00075 -0.00003 -0.00009
Br22 -0.00143 -0.00165 0.00103
Br23 -0.00066 -0.00148 0.00015
Br24 0.00013 0.00172 0.00036
Tl1 -0.00095 -0.00141 -0.00086
Tl2 -0.00069 -0.00035 -0.00037
Tl3 0.00071 0.00066 -0.00031
Tl4 -0.00137 0.00023 0.00106
Tl5 -0.00141 -0.00236 -0.00033
Tl6 -0.00040 0.00027 0.00022
Tl7 -0.02291 -0.00048 0.00358
Tl8 -0.00035 -0.00039 0.00073
Tl9 0.00026 0.00056 -0.00027
Tl10 0.00116 -0.00061 -0.00160
Tl11 0.00012 0.00032 -0.00174
Tl12 0.00284 0.00040 0.00240
Tl13 -0.00027 -0.00078 0.00096
Tl14 0.00351 0.00015 -0.00085
Tl15 0.00030 0.00059 -0.00040
Tl16 0.00088 -0.00011 0.00014

Tl7 moved by -0.01500 0.00001 -0.00001
Cl1 0.00048 0.00103 0.00106
Cl2 0.00055 0.00091 0.00088
Cl3 0.00044 -0.00012 -0.00054
Cl4 -0.00096 0.00225 0.00176
Sc1 0.00011 0.00003 0.00079
Sc2 0.00431 -0.00469 -0.00065
Fe1 0.00052 0.00030 0.00131
Fe2 -0.00971 -0.00241 -0.00302
Br1 -0.00055 -0.00067 -0.00184
Br2 0.00025 -0.00091 -0.00156
Br3 0.00014 -0.00036 0.00073
Br4 -0.00146 0.00050 -0.00018
Br5 0.00015 0.00148 -0.00053
Br6 0.00003 0.00037 -0.00038
Br7 -0.00044 -0.00081 -0.00101
Br8 -0.00026 -0.00036 -0.00034
Br9 -0.00027 0.00135 -0.00030
Br10 -0.00066 -0.00108 0.00015
Br11 -0.00103 -0.00153 -0.00167
Br12 0.00001 0.00137 0.00076
Br13 -0.00159 -0.00246 0.00234
Br14 -0.00048 0.00003 -0.00091
Br15 0.00133 0.00130 -0.00009
Br16 -0.00173 -0.00267 -0.00021
Br17 -0.00483 0.00302 -0.00079
Br18 -0.00093 0.00005 0.00128
Br19 0.00153 0.00125 0.00061
Br20 -0.00329 0.00045 0.00571
Br21 0.00094 0.00035 -0.00009
Br22 0.00068 -0.00074 0.00035
Br23 -0.00021 -0.00166 0.00029
Br24 0.00085 0.00150 -0.00015
Tl1 0.00174 0.00132 0.00293
Tl2 0.00022 -0.00107 0.00133
Tl3 -0.00064 -0.00101 -0.00125
Tl4 0.00083 0.00065 0.00050
Tl5 -0.00023 0.00075 -0.00002
Tl6 -0.00011 0.00033 -0.00022
Tl7 0.02341 0.00213 -0.00521
Tl8 -0.00041 -0.00028 0.00068
Tl9 -0.00025 0.00007 0.00003
Tl10 -0.00186 0.00006 0.00078
Tl11 0.00107 -0.00108 -0.00370
Tl12 -0.00326 0.00105 0.00089
Tl13 -0.00022 -0.00058 0.00100
Tl14 -0.00412 0.00120 -0.00182
Tl15 -0.00004 0.00032 -0.00023
Tl16 -0.00010 -0.00095 0.00055

Tl7 moved by 0.00001 0.01500 -0.00001
Cl1 0.00003 0.00129 0.00086
Cl2 0.00050 0.00111 0.00029
Cl3 -0.00126 -0.00123 -0.00150
Cl4 0.00020 -0.00131 0.00052
Sc1 0.00036 -0.00061 0.00078
Sc2 0.00295 0.01090 -0.00144
Fe1 0.00034 0.00039 0.00093
Fe2 0.00594 -0.00017 -0.00004
Br1 -0.00051 -0.00084 -0.00211
Br2 0.00002 -0.00067 -0.00098
Br3 0.00023 -0.00046 0.00164
Br4 -0.00052 -0.00215 0.00109
Br5 0.00064 0.00071 -0.00027
Br6 0.00007 0.00034 -0.00043
Br7 -0.00046 -0.00085 -0.00068
Br8 -0.00009 -0.00072 0.00055
Br9 0.00067 -0.00036 0.00061
Br10 -0.00063 -0.00068 0.00024
Br11 -0.00035 -0.00003 -0.00019
Br12 0.00065 0.00140 0.00016
Br13 0.00256 0.00180 -0.00408
Br14 -0.00052 0.00061 -0.00121
Br15 0.00033 0.00215 -0.00041
Br16 0.00112 0.01011 0.00083
Br17 -0.00379 0.00421 -0.00106
Br18 -0.00195 0.00024 0.00020
Br19 -0.00067 -0.00097 0.00094
Br20 -0.00086 0.00101 0.00189
Br21 0.00061 -0.00014 0.00004
Br22 -0.00075 -0.00182 0.00120
Br23 -0.00035 -0.00160 0.00086
Br24 0.00020 0.00089 -0.00001
Tl1 -0.00102 -0.00110 0.00468
Tl2 0.00008 0.00128 -0.00131
Tl3 0.00069 0.00112 -0.00001
Tl4 -0.00121 0.00059 -0.00135
Tl5 -0.00236 0.00234 0.00031
Tl6 -0.00020 0.00111 -0.00127
Tl7 -0.00113 -0.02920 0.00019
Tl8 -0.00035 -0.00087 0.00111
Tl9 0.00019 0.00132 -0.00046
Tl10 0.00031 -0.00181 -0.00039
Tl11 0.00089 0.00007 -0.00092
Tl12 -0.00104 -0.00001 0.00109
Tl13 -0.00034 -0.00078 0.00121
Tl14 0.00030 -0.00118 -0.00126
Tl15 0.00026 0.00088 -0.00080
Tl16 0.00017 0.00368 -0.00005

Tl7 moved by -0.00001 -0.01500 0.00001
Cl1 0.00046 0.00089 0.00114
Cl2 0.00061 0.00050 0.00163
Cl3 -0.00015 0.00036 -0.00015
Cl4 -0.00044 0.00429 0.00251
Sc1 0.00026 0.00065 0.00066
Sc2 -0.00330 -0.01141 -0.00018
Fe1 0.00030 -0.00012 0.00146
Fe2 -0.00414 0.00178 -0.00111
Br1 -0.00031 -0.00026 -0.00141
Br2 0.00030 -0.00103 -0.00183
Br3 0.00025 -0.00005 0.00033
Br4 -0.00070 0.00219 -0.00093
Br5 0.00008 0.00196 -0.00082
Br6 0.00004 0.00028 -0.00011
Br7 -0.00070 -0.00089 -0.00125
Br8 -0.00017 -0.00008 -0.00094
Br9 0.00066 -0.00004 0.00034
Br10 -0.00048 -0.00131 0.00000
Br11 -0.00068 -0.00283 -0.00192
Br12 -0.00006 0.00174 0.00198
Br13 -0.00179 -0.00420 0.00247
Br14 -0.00093 -0.00041 -0.00052
Br15 0.00038 -0.00066 0.00115
Br16 -0.00225 -0.00803 -0.00071
Br17 0.00241 -0.00597 -0.00033
Br18 0.00289 -0.00156 0.00046
Br19 0.00224 0.00271 0.00042
Br20 0.00170 -0.00165 0.00027
Br21 0.00109 0.00045 -0.00022
Br22 -0.00001 -0.00053 0.00017
Br23 -0.00052 -0.00155 -0.00042
Br24 0.00078 0.00234 0.00024
Tl1 0.00184 0.00104 -0.00265
Tl2 -0.00054 -0.00270 0.00224
Tl3 -0.00062 -0.00147 -0.00156
Tl4 0.00069 0.00029 0.00294
Tl5 0.00066 -0.00397 -0.00065
Tl6 -0.00031 -0.00051 0.00127
Tl7 0.00157 0.03107 -0.00201
Tl8 -0.00041 0.00019 0.00030
Tl9 -0.00019 -0.00070 0.00022
Tl10 -0.00102 0.00127 -0.00047
Tl11 0.00032 -0.00084 -0.00449
Tl12 0.00060 0.00145 0.00226
Tl13 -0.00014 -0.00057 0.00075
Tl14 -0.00091 0.00262 -0.00144
Tl15 0.00000 0.00003 0.00018
Tl16 0.00063 -0.00476 0.00073

Tl7 moved by 0.00001 0.00493 0.01417
Cl1 0.00035 0.00047 0.00002
Cl2 0.00080 0.00070 -0.00002
Cl3 -0.00091 -0.00102 -0.00080
Cl4 -0.00006 0.00115 0.00218
Sc1 0.00004 0.00042 0.00249
Sc2 0.00054 0.00086 -0.00664
Fe1 0.00005 -0.00045 0.00284
Fe2 0.00226 0.00089 -0.00481
Br1 -0.00061 -0.00098 -0.00246
Br2 0.00031 -0.00086 -0.00204
Br3 0.00014 -0.00007 0.00042
Br4 -0.00070 -0.00016 0.00062
Br5 0.00053 0.00185 -0.00124
Br6 0.00002 0.00046 -0.00082
Br7 -0.00066 -0.00091 -0.00152
Br8 -0.00011 -0.00018 -0.00046
Br9 0.00206 -0.00004 0.00394
Br10 -0.00036 -0.00044 -0.00119
Br11 0.00009 -0.00353 0.00898
Br12 0.00063 0.00086 0.00004
Br13 -0.00109 -0.00113 0.00272
Br14 -0.00046 0.00013 -0.00163
Br15 -0.00084 0.00000 0.00179
Br16 0.00063 0.00535 0.00081
Br17 -0.00218 0.00217 -0.00003
Br18 -0.00019 -0.00055 0.00097
Br19 0.00055 0.00052 0.00136
Br20 -0.00279 0.00093 0.00499
Br21 0.00087 0.00005 -0.00095
Br22 -0.00068 -0.00131 0.00200
Br23 -0.00044 -0.00123 -0.00001
Br24 0.00087 0.00116 0.00042
Tl1 -0.00241 0.00369 0.00368
Tl2 -0.00112 -0.00222 -0.00036
Tl3 0.00031 0.00053 -0.00063
Tl4 0.00024 -0.00049 0.00158
Tl5 -0.00152 0.00069 -0.00073
Tl6 -0.00050 -0.00065 0.00232
Tl7 0.00405 -0.00804 -0.02010
Tl8 -0.00039 -0.00010 0.00178
Tl9 -0.00016 0.00044 0.00039
Tl10 -0.00049 -0.00026 0.00103
Tl11 0.00097 0.00085 -0.00107
Tl12 0.00263 0.00008 0.00144
Tl13 -0.00025 -0.00046 0.00161
Tl14 -0.00067 0.00018 -0.00292
Tl15 0.00011 0.00013 0.00032
Tl16 0.00053 0.00049 -0.00034

Tl7 moved by -0.00001 -0.00493 -0.01417
Cl1 0.00014 0.00171 0.00199
Cl2 0.00031 0.00090 0.00194
Cl3 -0.00048 0.00014 -0.00084
Cl4 -0.00019 0.00181 0.00083
Sc1 0.00059 -0.00038 -0.00107
Sc2 -0.00077 -0.00119 0.00504
Fe1 0.00060 0.00072 -0.00046
Fe2 -0.00057 0.00082 0.00366
Br1 -0.00021 -0.00012 -0.00106
Br2 0.00000 -0.00084 -0.00077
Br3 0.00034 -0.00044 0.00156
Br4 -0.00051 0.00019 -0.00045
Br5 0.00019 0.00080 0.00015
Br6 0.00010 0.00016 0.00028
Br7 -0.00049 -0.00082 -0.00040
Br8 -0.00014 -0.00062 0.00008
Br9 -0.00077 -0.00035 -0.00303
Br10 -0.00075 -0.00154 0.00143
Br11 -0.00118 0.00086 -0.01164
Br12 -0.00003 0.00225 0.00211
Br13 0.00192 -0.00120 -0.00443
Br14 -0.00099 0.00008 -0.00010
Br15 0.00159 0.00148 -0.00100
Br16 -0.00196 -0.00377 -0.00077
Br17 0.00057 -0.00354 -0.00137
Br18 0.00121 -0.00078 -0.00034
Br19 0.00101 0.00123 0.00000
Br20 0.00372 -0.00157 -0.00286
Br21 0.00082 0.00026 0.00078
Br22 -0.00007 -0.00105 -0.00065
Br23 -0.00044 -0.00192 0.00046
Br24 0.00011 0.00207 -0.00021
Tl1 0.00329 -0.00386 -0.00166
Tl2 0.00067 0.00082 0.00133
Tl3 -0.00024 -0.00088 -0.00093
Tl4 -0.00077 0.00136 -0.00003
Tl5 -0.00014 -0.00233 0.00036
Tl6 0.00000 0.00127 -0.00236
Tl7 -0.00336 0.00968 0.01912
Tl8 -0.00038 -0.00058 -0.00038
Tl9 0.00017 0.00019 -0.00064
Tl10 -0.00022 -0.00030 -0.00189
Tl11 0.00024 -0.00161 -0.00436
Tl12 -0.00313 0.00137 0.00191
Tl13 -0.00023 -0.00091 0.00034
Tl14 0.00005 0.00122 0.00022
Tl15 0.00015 0.00078 -0.00096
Tl16 0.00025 -0.00155 0.00103

Tl8 moved by 0.01500 -0.00001 0.00001
Cl1 -0.00114 0.00249 0.00291
Cl2 -0.00038 0.00025 0.00141
Cl3 -0.00083 -0.00050 -0.00094
Cl4 -0.00003 0.00139 0.00127
Sc1 0.01274 -0.00403 -0.00140
Sc2 -0.00042 -0.00001 -0.00082
Fe1 -0.00374 -0.00361 0.00179
Fe2 0.00101 0.00084 -0.00060
Br1 0.00159 -0.00193 0.00096
Br2 -0.00087 -0.00028 -0.00108
Br3 0.00101 0.00035 0.00119
Br4 -0.00040 0.00018 0.00015
Br5 0.00117 0.00172 -0.00084
Br6 0.00433 0.00472 -0.00043
Br7 0.00027 -0.00378 -0.00116
Br8 -0.00074 -0.00012 -0.00030
Br9 0.00085 -0.00024 0.00058
Br10 0.00088 -0.00021 -0.00141
Br11 -0.00026 -0.00163 -0.00135
Br12 0.00099 0.00133 0.00087
Br13 0.00064 -0.00125 -0.00089
Br14 -0.00175 0.00067 -0.00144
Br15 0.00013 0.00072 0.00040
Br16 -0.00080 0.00082 0.00008
Br17 -0.00077 -0.00061 -0.00081
Br18 0.00051 -0.00055 0.00025
Br19 0.00090 0.00094 0.00054
Br20 0.00028 -0.00032 0.00116
Br21 -0.00024 0.00056 -0.00048
Br22 -0.00050 -0.00103 0.00076
Br23 -0.00081 -0.00172 0.00002
Br24 0.00021 0.00147 0.00011
Tl1 0.00199 0.00017 0.00234
Tl2 0.00004 -0.00100 0.00065
Tl3 -0.00090 0.00016 -0.00112
Tl4 0.00035 -0.00034 0.00024
Tl5 -0.00093 -0.00080 -0.00036
Tl6 -0.00094 0.00170 0.00010
Tl7 0.00039 0.00087 -0.00087
Tl8 -0.01860 0.00194 -0.00054
Tl9 -0.00034 -0.00009 0.00087
Tl10 -0.00152 0.00107 0.00138
Tl11 0.00308 -0.00015 -0.00366
Tl12 -0.00066 -0.00007 0.00067
Tl13 0.00341 -0.00026 0.00090
Tl14 -0.00031 0.00079 -0.00141
Tl15 0.00058 0.00001 -0.00006
Tl16 0.00054 -0.00063 0.00038

Tl8 moved by -0.01500 0.00001 -0.00001
Cl1 0.00144 -0.00032 -0.00100
Cl2 0.00177 0.00142 0.00053
Cl3 -0.00057 -0.00039 -0.00071
Cl4 -0.00022 0.00158 0.00175
Sc1 -0.01211 0.00425 0.00286
Sc2 0.00014 -0.00036 -0.00082
Fe1 0.00437 0.00391 0.00060
Fe2 0.00068 0.00087 -0.00054
Br1 -0.00238 0.00075 -0.00443
Br2 0.00117 -0.00145 -0.00173
Br3 -0.00053 -0.00087 0.00079
Br4 -0.00081 -0.00014 0.00002
Br5 -0.00045 0.00093 -0.00025
Br6 -0.00428 -0.00429 -0.00009
Br7 -0.00148 0.00213 -0.00076
Br8 0.00050 -0.00068 -0.00008
Br9 0.00054 -0.00003 0.00042
Br10 -0.00194 -0.00183 0.00161
Br11 -0.00077 -0.00124 -0.00068
Br12 -0.00040 0.00181 0.00122
Br13 0.00023 -0.00100 -0.00084
Br14 0.00020 -0.00046 -0.00024
Br15 0.00058 0.00076 0.00034
Br16 -0.00056 0.00068 -0.00001
Br17 -0.00085 -0.00072 -0.00061
Br18 0.00051 -0.00078 0.00040
Br19 0.00066 0.00081 0.00083
Br20 0.00057 -0.00033 0.00097
Br21 0.00193 -0.00027 0.00031
Br22 -0.00026 -0.00134 0.00061
Br23 -0.00006 -0.00143 0.00042
Br24 0.00077 0.00176 0.00010
Tl1 -0.00118 -0.00027 -0.00025
Tl2 -0.00050 -0.00040 0.00031
Tl3 0.00098 -0.00051 -0.00044
Tl4 -0.00088 0.00121 0.00133
Tl5 -0.00073 -0.00085 0.00003
Tl6 0.00042 -0.00107 -0.00013
Tl7 0.00032 0.00081 -0.00084
Tl8 0.01792 -0.00256 0.00195
Tl9 0.00036 0.00070 -0.00111
Tl10 0.00085 -0.00161 -0.00223
Tl11 -0.00191 -0.00062 -0.00181
Tl12 0.00022 0.00152 0.00266
Tl13 -0.00389 -0.00115 0.00107
Tl14 -0.00030 0.00062 -0.00128
Tl15 -0.00031 0.00091 -0.00057
Tl16 0.00025 -0.00044 0.00031

Tl8 moved by 0.00001 0.01500 -0.00001
Cl1 0.00157 0.00325 0.00198
Cl2 0.00200 0.00188 0.00062
Cl3 -0.00050 -0.00020 -0.00036
Cl4 -0.00014 0.00124 0.00221
Sc1 -0.00553 -0.00115 0.00136
Sc2 -0.00008 0.00019 -0.00118
Fe1 -0.00227 0.00967 0.00086
Fe2 0.00081 0.00035 -0.00060
Br1 -0.00236 0.00182 -0.00465
Br2 0.00060 -0.00197 -0.00219
Br3 -0.00004 -0.00280 0.00005
Br4 -0.00090 -0.00067 0.00032
Br5 0.00026 -0.00075 0.00038
Br6 0.00393 0.00630 -0.00071
Br7 -0.00243 0.00711 -0.00059
Br8 0.00115 -0.00228 0.00000
Br9 0.00078 0.00020 0.00066
Br10 -0.00147 -0.00016 0.00135
Br11 -0.00088 -0.00175 -0.00208
Br12 0.00008 0.00279 0.00223
Br13 0.00049 -0.00138 -0.00125
Br14 -0.00025 0.00168 -0.00198
Br15 0.00006 0.00125 0.00004
Br16 -0.00084 0.00075 0.00031
Br17 -0.00082 -0.00064 -0.00085
Br18 0.00065 -0.00038 -0.00034
Br19 0.00071 0.00052 0.00151
Br20 0.00061 -0.00018 0.00090
Br21 0.00137 -0.00045 0.00063
Br22 -0.00016 -0.00147 0.00081
Br23 -0.00013 -0.00216 0.00008
Br24 0.00044 0.00162 0.00081
Tl1 -0.00019 -0.00162 0.00116
Tl2 -0.00055 0.00049 0.00007
Tl3 0.00098 -0.00008 -0.00298
Tl4 -0.00095 0.00168 0.00169
Tl5 -0.00095 0.00001 -0.00151
Tl6 0.00164 0.00378 0.00040
Tl7 0.00030 0.00031 -0.00042
Tl8 0.00197 -0.03039 0.00141
Tl9 -0.00040 0.00241 -0.00230
Tl10 0.00098 -0.00137 0.00299
Tl11 0.00142 -0.00130 -0.00325
Tl12 -0.00055 0.00129 0.00345
Tl13 -0.00100 -0.00243 0.00090
Tl14 -0.00020 0.00055 -0.00109
Tl15 0.00048 0.00460 -0.00075
Tl16 0.00031 -0.00014 -0.00011

Tl8 moved by -0.00001 -0.01500 0.00001
Cl1 -0.00109 -0.00105 0.00005
Cl2 -0.00079 -0.00025 0.00131
Cl3 -0.00090 -0.00069 -0.00131
Cl4 -0.00011 0.00173 0.00081
Sc1 0.00604 0.00106 0.00007
Sc2 -0.00019 -0.00055 -0.00046
Fe1 0.00298 -0.00951 0.00154
Fe2 0.00088 0.00137 -0.00053
Br1 0.00163 -0.00308 0.00125
Br2 -0.00029 0.00028 -0.00062
Br3 0.00052 0.00229 0.00194
Br4 -0.00031 0.00071 -0.00015
Br5 0.00046 0.00341 -0.00148
Br6 -0.00409 -0.00617 0.00021
Br7 0.00104 -0.00832 -0.00133
Br8 -0.00141 0.00147 -0.00039
Br9 0.00061 -0.00048 0.00034
Br10 0.00047 -0.00199 -0.00121
Br11 -0.00016 -0.00112 0.00004
Br12 0.00051 0.00036 -0.00016
Br13 0.00038 -0.00087 -0.00048
Br14 -0.00121 -0.00145 0.00025
Br15 0.00065 0.00023 0.00070
Br16 -0.00053 0.00074 -0.00025
Br17 -0.00080 -0.00068 -0.00056
Br18 0.00036 -0.00095 0.00099
Br19 0.00085 0.00124 -0.00014
Br20 0.00024 -0.00046 0.00124
Br21 0.00033 0.00078 -0.00081
Br22 -0.00060 -0.00089 0.00056
Br23 -0.00074 -0.00099 0.00038
Br24 0.00054 0.00159 -0.00060
Tl1 0.00101 0.00153 0.00089
Tl2 0.00010 -0.00190 0.00089
Tl3 -0.00091 -0.00026 0.00145
Tl4 0.00043 -0.00081 -0.00013
Tl5 -0.00070 -0.00166 0.00118
Tl6 -0.00210 -0.00316 -0.00041
Tl7 0.00041 0.00137 -0.00130
Tl8 -0.00245 0.03004 0.00000
Tl9 0.00040 -0.00179 0.00202
Tl10 -0.00169 0.00087 -0.00387
Tl11 -0.00023 0.00054 -0.00216
Tl12 0.00009 0.00015 -0.00010
Tl13 0.00052 0.00111 0.00106
Tl14 -0.00042 0.00086 -0.00160
Tl15 -0.00023 -0.00369 0.00011
Tl16 0.00048 -0.00093 0.00080

Tl8 moved by 0.00001 0.00493 0.01417
Cl1 0.00100 0.00286 0.00454
Cl2 0.00081 0.00084 0.00197
Cl3 -0.00090 -0.00056 -0.00158
Cl4 0.00000 0.00178 0.00091
Sc1 -0.00150 0.00012 -0.00443
Sc2 0.00018 -0.00108 0.00122
Fe1 0.00007 0.00144 -0.00394
Fe2 0.00102 0.00128 0.00100
Br1 0.00082 -0.00037 0.00137
Br2 0.00033 -0.00145 -0.00133
Br3 0.00008 -0.00073 0.00144
Br4 -0.00067 0.00063 -0.00068
Br5 0.00036 0.00106 0.00007
Br6 0.00169 0.00385 0.00022
Br7 -0.00148 0.00199 -0.00031
Br8 0.00012 -0.00076 0.00047
Br9 0.00050 0.00056 -0.00109
Br10 -0.00295 0.00030 0.00436
Br11 -0.00087 -0.00231 -0.00210
Br12 -0.00018 -0.00018 0.01050
Br13 0.00064 -0.00160 -0.00168
Br14 0.00073 -0.00070 0.00070
Br15 0.00011 0.00075 -0.00046
Br16 -0.00053 0.00064 -0.00049
Br17 -0.00082 -0.00048 -0.00135
Br18 0.00033 -0.00081 -0.00061
Br19 0.00079 0.00115 0.00039
Br20 0.00035 -0.00088 0.00019
Br21 0.00111 0.00007 0.00126
Br22 -0.00038 -0.00125 -0.00009
Br23 -0.00078 -0.00197 0.00040
Br24 0.00045 0.00201 -0.00008
Tl1 0.00068 -0.00014 0.00255
Tl2 -0.00009 -0.00059 0.00091
Tl3 -0.00040 -0.00121 -0.00018
Tl4 -0.00049 0.00108 0.00102
Tl5 -0.00051 -0.00178 0.00214
Tl6 0.00047 0.00175 -0.00078
Tl7 0.00036 0.00105 0.00023
Tl8 -0.00085 -0.00956 -0.01715
Tl9 0.00106 -0.00125 -0.00089
Tl10 0.00219 0.00316 0.00216
Tl11 -0.00209 -0.00089 -0.00266
Tl12 -0.00071 0.00201 0.00322
Tl13 -0.00019 -0.00132 -0.00060
Tl14 -0.00032 0.00091 -0.00063
Tl15 0.00006 0.00140 -0.00104
Tl16 0.00036 -0.00083 0.00090

Tl8 moved by -0.00001 -0.00493 -0.01417
Cl1 -0.00057 -0.00068 -0.00256
Cl2 0.00032 0.00077 -0.00006
Cl3 -0.00050 -0.00032 -0.00007
Cl4 -0.00025 0.00119 0.00212
Sc1 0.00212 -0.00010 0.00585
Sc2 -0.00045 0.00071 -0.00287
Fe1 0.00053 -0.00114 0.00637
Fe2 0.00067 0.00044 -0.00215
Br1 -0.00161 -0.00080 -0.00488
Br2 -0.00002 -0.00025 -0.00147
Br3 0.00040 0.00021 0.00053
Br4 -0.00055 -0.00060 0.00085
Br5 0.00035 0.00159 -0.00115
Br6 -0.00158 -0.00329 -0.00074
Br7 0.00029 -0.00369 -0.00164
Br8 -0.00038 -0.00004 -0.00086
Br9 0.00089 -0.00083 0.00208
Br10 0.00198 -0.00244 -0.00423
Br11 -0.00017 -0.00057 0.00007
Br12 0.00081 0.00350 -0.00897
Br13 0.00022 -0.00066 -0.00005
Br14 -0.00222 0.00091 -0.00238
Br15 0.00061 0.00073 0.00121
Br16 -0.00084 0.00085 0.00056
Br17 -0.00080 -0.00085 -0.00007
Br18 0.00070 -0.00052 0.00127
Br19 0.00077 0.00060 0.00098
Br20 0.00050 0.00023 0.00195
Br21 0.00058 0.00024 -0.00145
Br22 -0.00037 -0.00112 0.00146
Br23 -0.00009 -0.00117 0.00003
Br24 0.00053 0.00121 0.00031
Tl1 0.00015 0.00003 -0.00049
Tl2 -0.00037 -0.00081 0.00004
Tl3 0.00047 0.00085 -0.00140
Tl4 -0.00004 -0.00021 0.00055
Tl5 -0.00115 0.00014 -0.00251
Tl6 -0.00097 -0.00114 0.00075
Tl7 0.00035 0.00063 -0.00195
Tl8 0.00005 0.00894 0.01931
Tl9 -0.00107 0.00189 0.00066
Tl10 -0.00295 -0.00377 -0.00305
Tl11 0.00333 0.00013 -0.00277
Tl12 0.00025 -0.00055 0.00011
Tl13 -0.00029 -0.00004 0.00256
Tl14 -0.00030 0.00049 -0.00206
Tl15 0.00021 -0.00048 0.00042
Tl16 0.00043 -0.00024 -0.00022

Tl9 moved by 0.01500 -0.00001 0.00001
Cl1 0.00049 -0.00014 0.00110
Cl2 -0.00022 0.00003 0.00152
Cl3 -0.00035 -0.00073 -0.00159
Cl4 -0.00019 0.00164 0.00238
Sc1 -0.00157 0.00328 -0.00446
Sc2 -0.00180 0.00279 -0.00531
Fe1 0.00101 0.00149 0.00310
Fe2 0.00152 0.00240 0.00149
Br1 -0.00061 -0.00064 -0.00188
Br2 0.00011 -0.00060 -0.00054
Br3 0.00073 0.00030 0.00083
Br4 0.00207 -0.00134 0.00097
Br5 0.00059 0.00157 -0.00084
Br6 0.00077 0.00042 -0.00037
Br7 0.00071 -0.00096 0.00006
Br8 -0.00089 -0.00021 -0.00030
Br9 0.00109 -0.00055 0.00100
Br10 -0.00067 -0.00110 -0.00001
Br11 -0.00048 -0.00147 -0.00082
Br12 0.00121 0.00115 0.00107
Br13 0.00053 -0.00209 -0.00093
Br14 -0.00028 -0.00032 -0.00028
Br15 0.00038 0.00061 0.00023
Br16 -0.00147 0.00091 -0.00008
Br17 -0.00149 -0.00125 -0.00027
Br18 0.00126 -0.00050 0.00027
Br19 0.00187 0.00076 0.00148
Br20 0.00025 -0.00043 0.00102
Br21 0.00490 -0.00133 0.00029
Br22 -0.00011 -0.00096 0.00043
Br23 -0.00001 -0.00108 0.00022
Br24 0.00054 0.00162 0.00017
Tl1 0.00059 0.00016 0.00074
Tl2 0.00001 -0.00096 0.00029
Tl3 -0.00022 -0.00017 -0.00093
Tl4 0.00282 0.00090 0.00143
Tl5 -0.00208 -0.00232 -0.00280
Tl6 0.00142 -0.00020 0.00021
Tl7 0.00061 0.00103 -0.00110
Tl8 -0.00073 -0.00074 0.00197
Tl9 -0.01361 0.00165 0.00228
Tl10 -0.00201 -0.00173 -0.00031
Tl11 0.00382 0.00052 -0.00195
Tl12 -0.00049 0.00071 0.00150
Tl13 0.00002 -0.00043 0.00077
Tl14 -0.00070 0.00034 -0.00024
Tl15 -0.00122 -0.00098 -0.00258
Tl16 0.00190 -0.00106 0.00075

Tl9 moved by -0.01500 0.00001 -0.00001
Cl1 -0.00001 0.00233 0.00091
Cl2 0.00134 0.00158 0.00039
Cl3 -0.00108 -0.00022 -0.00012
Cl4 -0.00005 0.00133 0.00066
Sc1 0.00225 -0.00328 0.00596
Sc2 0.00146 -0.00312 0.00360
Fe1 -0.00036 -0.00122 -0.00072
Fe2 0.00017 -0.00068 -0.00263
Br1 -0.00021 -0.00046 -0.00163
Br2 0.00019 -0.00111 -0.00228
Br3 -0.00024 -0.00075 0.00120
Br4 -0.00301 0.00137 -0.00087
Br5 0.00013 0.00108 -0.00024
Br6 -0.00066 0.00020 -0.00018
Br7 -0.00190 -0.00078 -0.00200
Br8 0.00064 -0.00060 -0.00008
Br9 0.00032 0.00027 0.00001
Br10 -0.00043 -0.00088 0.00025
Br11 -0.00055 -0.00140 -0.00122
Br12 -0.00056 0.00188 0.00108
Br13 0.00035 -0.00018 -0.00081
Br14 -0.00118 0.00053 -0.00145
Br15 0.00033 0.00087 0.00051
Br16 0.00010 0.00059 0.00015
Br17 -0.00013 -0.00009 -0.00114
Br18 -0.00024 -0.00082 0.00038
Br19 -0.00028 0.00100 -0.00010
Br20 0.00060 -0.00023 0.00112
Br21 -0.00357 0.00166 -0.00034
Br22 -0.00065 -0.00140 0.00093
Br23 -0.00090 -0.00200 0.00022
Br24 0.00044 0.00160 0.00006
Tl1 0.00023 -0.00026 0.00132
Tl2 -0.00047 -0.00045 0.00066
Tl3 0.00029 -0.00018 -0.00062
Tl4 -0.00334 -0.00001 0.00015
Tl5 0.00038 0.00068 0.00245
Tl6 -0.00194 0.00082 -0.00021
Tl7 0.00010 0.00065 -0.00062
Tl8 -0.00003 0.00007 -0.00056
Tl9 0.01370 -0.00100 -0.00259
Tl10 0.00131 0.00118 -0.00054
Tl11 -0.00262 -0.00131 -0.00349
Tl12 0.00004 0.00073 0.00183
Tl13 -0.00050 -0.00093 0.00119
Tl14 0.00009 0.00105 -0.00245
Tl15 0.00151 0.00189 0.00195
Tl16 -0.00110 -0.00001 -0.00008

Tl9 moved by 0.00001 0.01500 -0.00001
Cl1 -0.00045 0.00036 0.00239
Cl2 0.00035 0.00090 0.00138
Cl3 -0.00037 -0.00101 -0.00244
Cl4 -0.00034 0.00247 0.00183
Sc1 0.00280 -0.00098 -0.00172
Sc2 0.00208 -0.00087 -0.00262
Fe1 0.00121 0.00368 0.00364
Fe2 0.00192 0.00461 0.00230
Br1 -0.00049 -0.00150 -0.00199
Br2 -0.00004 0.00014 -0.00111
Br3 0.00161 0.00005 0.00048
Br4 -0.00044 0.00135 -0.00033
Br5 0.00021 0.00158 -0.00130
Br6 0.00020 -0.00066 -0.00023
Br7 -0.00101 -0.00032 -0.00160
Br8 -0.00040 -0.00056 -0.00077
Br9 0.00044 -0.00040 0.00102
Br10 -0.00077 -0.00256 0.00063
Br11 -0.00038 -0.00145 -0.00097
Br12 -0.00102 0.00372 0.00062
Br13 0.00009 -0.00187 -0.00005
Br14 -0.00100 -0.00017 -0.00031
Br15 0.00014 -0.00077 0.00075
Br16 -0.00082 0.00063 -0.00057
Br17 -0.00093 -0.00058 -0.00033
Br18 0.00061 -0.00162 0.00025
Br19 0.00026 0.00140 -0.00037
Br20 0.00032 -0.00120 0.00083
Br21 0.00104 0.00163 -0.00056
Br22 -0.00055 -0.00091 -0.00003
Br23 -0.00122 -0.00025 -0.00028
Br24 0.00061 0.00162 0.00016
Tl1 0.00062 0.00028 0.00067
Tl2 -0.00001 -0.00105 0.00099
Tl3 -0.00003 -0.00023 -0.00113
Tl4 -0.00181 0.00056 0.00056
Tl5 -0.00203 -0.00178 0.00416
Tl6 -0.00022 -0.00099 0.00026
Tl7 0.00061 0.00185 -0.00108
Tl8 -0.00077 0.00176 -0.00167
Tl9 0.00128 -0.01206 -0.00102
Tl10 0.00091 0.00402 -0.00054
Tl11 -0.00068 -0.00023 -0.00291
Tl12 -0.00028 0.00070 0.00134
Tl13 0.00001 0.00031 0.00075
Tl14 -0.00061 0.00275 -0.00354
Tl15 -0.00101 -0.00038 0.00386
Tl16 0.00037 -0.00197 0.00058

Tl9 moved by -0.00001 -0.01500 0.00001
Cl1 0.00096 0.00180 -0.00041
Cl2 0.00075 0.00070 0.00054
Cl3 -0.00110 0.00004 0.00071
Cl4 0.00010 0.00050 0.00119
Sc1 -0.00218 0.00108 0.00314
Sc2 -0.00236 0.00045 0.00098
Fe1 -0.00055 -0.00339 -0.00124
Fe2 -0.00023 -0.00291 -0.00346
Br1 -0.00033 0.00039 -0.00154
Br2 0.00035 -0.00184 -0.00169
Br3 -0.00104 -0.00047 0.00158
Br4 -0.00077 -0.00130 0.00048
Br5 0.00050 0.00107 0.00020
Br6 -0.00009 0.00128 -0.00031
Br7 -0.00016 -0.00142 -0.00031
Br8 0.00015 -0.00024 0.00038
Br9 0.00095 0.00014 -0.00003
Br10 -0.00035 0.00058 -0.00040
Br11 -0.00064 -0.00142 -0.00106
Br12 0.00180 -0.00093 0.00155
Br13 0.00077 -0.00038 -0.00167
Br14 -0.00045 0.00037 -0.00142
Br15 0.00057 0.00225 0.00000
Br16 -0.00054 0.00086 0.00064
Br17 -0.00068 -0.00073 -0.00109
Br18 0.00041 0.00029 0.00041
Br19 0.00131 0.00035 0.00172
Br20 0.00053 0.00055 0.00132
Br21 0.00063 -0.00133 0.00041
Br22 -0.00021 -0.00146 0.00140
Br23 0.00021 -0.00261 0.00071
Br24 0.00037 0.00160 0.00005
Tl1 0.00020 -0.00037 0.00139
Tl2 -0.00044 -0.00036 -0.00003
Tl3 0.00010 -0.00012 -0.00042
Tl4 0.00126 0.00029 0.00100
Tl5 0.00037 0.00018 -0.00456
Tl6 -0.00028 0.00160 -0.00029
Tl7 0.00011 -0.00017 -0.00064
Tl8 0.00001 -0.00244 0.00311
Tl9 -0.00134 0.01273 0.00076
Tl10 -0.00162 -0.00457 -0.00031
Tl11 0.00190 -0.00052 -0.00251
Tl12 -0.00017 0.00074 0.00198
Tl13 -0.00050 -0.00167 0.00122
Tl14 0.00000 -0.00135 0.00082
Tl15 0.00126 0.00126 -0.00445
Tl16 0.00042 0.00091 0.00012

Tl9 moved by 0.00001 0.00493 0.01417
Cl1 0.00048 0.00262 0.00210
Cl2 0.00128 0.00160 0.00080
Cl3 -0.00066 -0.00121 -0.00179
Cl4 0.00042 0.00137 0.00045
Sc1 -0.00409 -0.00409 0.00259
Sc2 -0.00422 -0.00400 0.00081
Fe1 0.00100 0.00319 0.00373
Fe2 0.00174 0.00441 0.00234
Br1 -0.00039 -0.00110 -0.00261
Br2 0.00059 -0.00109 -0.00250
Br3 0.00118 0.00021 0.00064
Br4 -0.00008 0.00050 0.00081
Br5 0.00034 0.00089 -0.00162
Br6 0.00009 -0.00047 -0.00057
Br7 0.00101 -0.00166 0.00610
Br8 -0.00010 -0.00100 -0.00055
Br9 0.00086 0.00082 -0.00056
Br10 -0.00110 -0.00169 0.00090
Br11 -0.00060 -0.00114 -0.00249
Br12 -0.00034 0.00249 0.00293
Br13 0.00070 0.00013 0.00006
Br14 -0.00055 0.00109 -0.00197
Br15 -0.00018 0.00006 0.00114
Br16 -0.00058 0.00011 -0.00026
Br17 -0.00025 0.00008 -0.00083
Br18 0.00050 -0.00151 0.00000
Br19 0.00242 -0.00003 0.00696
Br20 0.00045 -0.00094 0.00013
Br21 0.00054 0.00059 0.00105
Br22 -0.00041 -0.00163 -0.00043
Br23 -0.00106 -0.00077 0.00208
Br24 0.00036 0.00192 -0.00136
Tl1 0.00021 -0.00029 0.00207
Tl2 -0.00001 -0.00018 0.00198
Tl3 -0.00022 0.00011 0.00149
Tl4 -0.00054 0.00021 -0.00092
Tl5 -0.00308 0.00273 0.00269
Tl6 0.00110 0.00016 0.00140
Tl7 0.00030 0.00084 -0.00030
Tl8 0.00043 -0.00169 -0.00015
Tl9 0.00272 -0.00461 -0.02757
Tl10 -0.00012 0.00073 -0.00164
Tl11 0.00030 -0.00076 -0.00452
Tl12 -0.00044 0.00103 0.00398
Tl13 -0.00031 -0.00073 0.00149
Tl14 0.00036 -0.00049 -0.00212
Tl15 -0.00184 0.00392 0.00224
Tl16 0.00180 -0.00074 0.00179

Tl9 moved by -0.00001 -0.00493 -0.01417
Cl1 0.00001 -0.00044 -0.00007
Cl2 -0.00016 0.00001 0.00113
Cl3 -0.00081 0.00023 0.00007
Cl4 -0.00068 0.00159 0.00257
Sc1 0.00466 0.00410 -0.00119
Sc2 0.00399 0.00365 -0.00242
Fe1 -0.00034 -0.00290 -0.00135
Fe2 -0.00006 -0.00271 -0.00348
Br1 -0.00043 0.00000 -0.00090
Br2 -0.00027 -0.00060 -0.00030
Br3 -0.00062 -0.00061 0.00141
Br4 -0.00111 -0.00045 -0.00068
Br5 0.00037 0.00176 0.00053
Br6 0.00002 0.00108 0.00004
Br7 -0.00214 -0.00020 -0.00755
Br8 -0.00015 0.00019 0.00016
Br9 0.00053 -0.00110 0.00156
Br10 -0.00001 -0.00030 -0.00066
Br11 -0.00043 -0.00173 0.00046
Br12 0.00097 0.00060 -0.00078
Br13 0.00017 -0.00239 -0.00181
Br14 -0.00090 -0.00088 0.00024
Br15 0.00090 0.00143 -0.00040
Br16 -0.00079 0.00139 0.00032
Br17 -0.00137 -0.00140 -0.00060
Br18 0.00053 0.00019 0.00065
Br19 -0.00088 0.00191 -0.00602
Br20 0.00040 0.00028 0.00201
Br21 0.00112 -0.00030 -0.00119
Br22 -0.00034 -0.00073 0.00180
Br23 0.00016 -0.00234 -0.00164
Br24 0.00062 0.00130 0.00159
Tl1 0.00062 0.00020 -0.00001
Tl2 -0.00045 -0.00123 -0.00102
Tl3 0.00029 -0.00046 -0.00306
Tl4 0.00003 0.00065 0.00248
Tl5 0.00147 -0.00443 -0.00308
Tl6 -0.00158 0.00045 -0.00143
Tl7 0.00042 0.00083 -0.00141
Tl8 -0.00118 0.00100 0.00155
Tl9 -0.00273 0.00522 0.02728
Tl10 -0.00058 -0.00127 0.00079
Tl11 0.00088 0.00000 -0.00090
Tl12 -0.00002 0.00041 -0.00064
Tl13 -0.00018 -0.00063 0.00046
Tl14 -0.00098 0.00190 -0.00056
Tl15 0.00206 -0.00295 -0.00284
Tl16 -0.00103 -0.00033 -0.00111

Tl10 moved by 0.01500 -0.00001 0.00001
Cl1 0.00117 0.00068 0.00124
Cl2 -0.00035 0.00062 0.00115
Cl3 -0.00057 0.00061 -0.00098
Cl4 -0.00038 0.00186 0.00180
Sc1 0.00113 -0.00221 -0.00180
Sc2 0.00062 -0.00210 -0.00306
Fe1 -0.00122 -0.00230 0.00480
Fe2 -0.00086 -0.00184 0.00366
Br1 -0.00052 -0.00071 -0.00243
Br2 -0.00009 -0.00050 -0.00119
Br3 0.00026 0.00054 0.00101
Br4 -0.00082 0.00019 0.00022
Br5 0.00071 0.00170 -0.00105
Br6 0.00110 0.00033 -0.00063
Br7 0.00020 -0.00085 -0.00089
Br8 -0.00079 0.00011 -0.00059
Br9 0.00094 -0.00035 0.00091
Br10 0.00214 0.00017 -0.00057
Br11 -0.00047 -0.00143 -0.00116
Br12 0.00149 0.00242 0.00119
Br13 0.00186 -0.00264 -0.00150
Br14 -0.00046 -0.00011 -0.00048
Br15 0.00459 0.00210 0.00036
Br16 -0.00142 0.00133 -0.00038
Br17 -0.00164 -0.00083 -0.00055
Br18 0.00171 -0.00064 -0.00031
Br19 0.00150 0.00090 0.00078
Br20 0.00036 -0.00062 0.00027
Br21 0.00074 0.00038 -0.00001
Br22 0.00004 -0.00075 0.00012
Br23 0.00011 -0.00188 0.00033
Br24 0.00053 0.00163 0.00003
Tl1 0.00068 0.00021 0.00117
Tl2 0.00003 -0.00093 0.00080
Tl3 -0.00028 -0.00019 -0.00060
Tl4 0.00284 -0.00003 0.00025
Tl5 -0.00133 -0.00046 -0.00142
Tl6 0.00007 0.00004 0.00023
Tl7 0.00186 0.00150 -0.00124
Tl8 -0.00158 0.00100 0.00296
Tl9 -0.00166 0.00157 -0.00032
Tl10 -0.01540 -0.00003 -0.00091
Tl11 0.00391 -0.00122 -0.00335
Tl12 -0.00055 0.00073 0.00187
Tl13 0.00124 -0.00003 0.00053
Tl14 -0.00178 0.00208 0.00058
Tl15 -0.00034 0.00079 -0.00140
Tl16 0.00065 -0.00087 0.00055

Tl10 moved by -0.01500 0.00001 -0.00001
Cl1 -0.00071 0.00158 0.00084
Cl2 0.00146 0.00098 0.00076
Cl3 -0.00084 -0.00150 -0.00068
Cl4 0.00014 0.00111 0.00122
Sc1 -0.00051 0.00223 0.00323
Sc2 -0.00089 0.00174 0.00142
Fe1 0.00181 0.00255 -0.00237
Fe2 0.00261 0.00359 -0.00484
Br1 -0.00029 -0.00040 -0.00110
Br2 0.00039 -0.00120 -0.00162
Br3 0.00023 -0.00106 0.00097
Br4 -0.00039 -0.00015 -0.00005
Br5 0.00001 0.00095 -0.00004
Br6 -0.00096 0.00028 0.00009
Br7 -0.00135 -0.00089 -0.00103
Br8 0.00053 -0.00090 0.00020
Br9 0.00046 0.00007 0.00009
Br10 -0.00300 -0.00214 0.00089
Br11 -0.00056 -0.00145 -0.00087
Br12 -0.00084 0.00082 0.00095
Br13 -0.00095 0.00028 -0.00032
Br14 -0.00099 0.00032 -0.00124
Br15 -0.00421 -0.00063 0.00024
Br16 0.00006 0.00016 0.00046
Br17 0.00003 -0.00049 -0.00087
Br18 -0.00071 -0.00069 0.00097
Br19 0.00006 0.00086 0.00059
Br20 0.00048 -0.00002 0.00188
Br21 0.00095 -0.00007 -0.00017
Br22 -0.00080 -0.00162 0.00125
Br23 -0.00103 -0.00134 0.00011
Br24 0.00045 0.00159 0.00019
Tl1 0.00014 -0.00030 0.00089
Tl2 -0.00048 -0.00048 0.00015
Tl3 0.00035 -0.00016 -0.00097
Tl4 -0.00337 0.00087 0.00130
Tl5 -0.00034 -0.00118 0.00106
Tl6 -0.00058 0.00057 -0.00026
Tl7 -0.00116 0.00017 -0.00049
Tl8 0.00079 -0.00168 -0.00155
Tl9 0.00166 -0.00095 0.00007
Tl10 0.01477 -0.00055 0.00012
Tl11 -0.00271 0.00048 -0.00207
Tl12 0.00010 0.00071 0.00147
Tl13 -0.00171 -0.00133 0.00145
Tl14 0.00119 -0.00068 -0.00327
Tl15 0.00060 0.00014 0.00077
Tl16 0.00014 -0.00020 0.00014

Tl10 moved by 0.00001 0.01500 -0.00001
Cl1 -0.00074 0.00147 0.00016
Cl2 0.00100 0.00063 0.00028
Cl3 0.00010 -0.00090 0.00081
Cl4 0.00007 0.00021 0.00101
Sc1 -0.00110 0.00473 0.00432
Sc2 -0.00117 0.00416 0.00199
Fe1 -0.00139 -0.00067 -0.00042
Fe2 -0.00103 -0.00038 -0.00261
Br1 -0.00027 0.00032 -0.00158
Br2 0.00033 -0.00206 -0.00186
Br3 0.00069 -0.00072 0.00200
Br4 -0.00049 -0.00170 0.00062
Br5 0.00059 0.00114 -0.00010
Br6 0.00044 0.00099 -0.00150
Br7 -0.00080 -0.00192 -0.00106
Br8 -0.00002 -0.00026 0.00024
Br9 0.00081 0.00002 -0.00043
Br10 -0.00056 0.00023 -0.00008
Br11 -0.00064 -0.00142 -0.00112
Br12 0.00188 0.00422 0.00097
Br13 -0.00155 0.00010 -0.00063
Br14 -0.00058 0.00034 -0.00180
Br15 0.00021 0.00206 0.00008
Br16 -0.00063 0.00094 0.00051
Br17 -0.00044 -0.00089 -0.00134
Br18 0.00083 0.00004 -0.00065
Br19 0.00057 -0.00017 0.00069
Br20 0.00060 0.00052 0.00129
Br21 0.00103 -0.00154 0.00034
Br22 -0.00013 -0.00137 0.00112
Br23 0.00007 -0.00085 0.00022
Br24 0.00038 0.00158 0.00006
Tl1 0.00016 -0.00040 0.00164
Tl2 -0.00044 -0.00041 0.00014
Tl3 0.00015 -0.00014 -0.00105
Tl4 0.00100 0.00056 0.00043
Tl5 -0.00058 0.00124 -0.00269
Tl6 -0.00048 0.00132 -0.00019
Tl7 0.00002 -0.00070 -0.00030
Tl8 0.00096 -0.00148 0.00478
Tl9 -0.00145 0.00461 -0.00055
Tl10 -0.00015 -0.01464 -0.00344
Tl11 0.00173 -0.00034 -0.00313
Tl12 -0.00013 0.00073 0.00146
Tl13 -0.00052 -0.00214 0.00141
Tl14 0.00104 -0.00016 0.00250
Tl15 0.00044 0.00248 -0.00268
Tl16 0.00020 0.00057 0.00014

Tl10 moved by -0.00001 -0.01500 0.00001
Cl1 0.00113 0.00083 0.00195
Cl2 0.00011 0.00098 0.00164
Cl3 -0.00148 0.00003 -0.00244
Cl4 -0.00032 0.00275 0.00202
Sc1 0.00171 -0.00468 -0.00287
Sc2 0.00090 -0.00453 -0.00365
Fe1 0.00203 0.00100 0.00281
Fe2 0.00273 0.00203 0.00148
Br1 -0.00055 -0.00143 -0.00194
Br2 -0.00002 0.00036 -0.00095
Br3 -0.00022 0.00019 -0.00005
Br4 -0.00072 0.00173 -0.00044
Br5 0.00013 0.00151 -0.00099
Br6 -0.00031 -0.00038 0.00099
Br7 -0.00036 0.00018 -0.00087
Br8 -0.00023 -0.00056 -0.00062
Br9 0.00059 -0.00029 0.00144
Br10 -0.00053 -0.00223 0.00034
Br11 -0.00039 -0.00145 -0.00091
Br12 -0.00110 -0.00075 0.00117
Br13 0.00255 -0.00249 -0.00122
Br14 -0.00086 -0.00013 0.00006
Br15 0.00049 -0.00056 0.00064
Br16 -0.00075 0.00057 -0.00044
Br17 -0.00118 -0.00044 -0.00008
Br18 0.00018 -0.00136 0.00128
Br19 0.00099 0.00192 0.00068
Br20 0.00025 -0.00118 0.00084
Br21 0.00066 0.00186 -0.00053
Br22 -0.00063 -0.00099 0.00024
Br23 -0.00107 -0.00257 0.00022
Br24 0.00060 0.00164 0.00017
Tl1 0.00067 0.00030 0.00043
Tl2 -0.00001 -0.00100 0.00082
Tl3 -0.00008 -0.00022 -0.00052
Tl4 -0.00155 0.00032 0.00114
Tl5 -0.00108 -0.00288 0.00231
Tl6 -0.00002 -0.00070 0.00017
Tl7 0.00069 0.00238 -0.00141
Tl8 -0.00171 0.00076 -0.00333
Tl9 0.00146 -0.00398 0.00031
Tl10 -0.00063 0.01402 0.00260
Tl11 -0.00051 -0.00045 -0.00231
Tl12 -0.00032 0.00072 0.00189
Tl13 0.00004 0.00078 0.00053
Tl14 -0.00167 0.00160 -0.00523
Tl15 -0.00018 -0.00157 0.00208
Tl16 0.00058 -0.00164 0.00053

Tl10 moved by 0.00001 0.00493 0.01417
Cl1 -0.00049 0.00125 0.00071
Cl2 0.00072 0.00028 0.00046
Cl3 -0.00090 0.00090 0.00032
Cl4 0.00000 0.00054 0.00039
Sc1 -0.00105 0.00466 0.00435
Sc2 -0.00104 0.00381 0.00227
Fe1 0.00385 -0.00326 0.00222
Fe2 0.00437 -0.00257 0.00078
Br1 -0.00075 -0.00062 -0.00269
Br2 0.00019 -0.00172 -0.00251
Br3 0.00001 0.00089 0.00195
Br4 -0.00013 -0.00090 0.00092
Br5 0.00024 0.00221 -0.00149
Br6 -0.00160 -0.00016 0.00586
Br7 -0.00070 -0.00175 -0.00122
Br8 -0.00063 0.00027 -0.00017
Br9 0.00070 -0.00050 -0.00079
Br10 -0.00048 -0.00044 0.00089
Br11 -0.00043 -0.00119 -0.00246
Br12 0.00081 0.00219 0.00306
Br13 -0.00133 0.00025 -0.00040
Br14 -0.00070 -0.00028 -0.00217
Br15 0.00129 0.00133 0.00156
Br16 -0.00127 0.00144 0.00006
Br17 -0.00074 -0.00117 -0.00121
Br18 -0.00105 -0.00097 0.00555
Br19 0.00064 0.00002 0.00040
Br20 0.00006 -0.00056 0.00005
Br21 0.00137 -0.00075 0.00072
Br22 -0.00046 -0.00028 -0.00033
Br23 -0.00010 -0.00132 0.00219
Br24 0.00057 0.00193 -0.00138
Tl1 0.00020 0.00043 0.00256
Tl2 0.00003 -0.00094 0.00153
Tl3 0.00004 0.00009 0.00139
Tl4 -0.00001 0.00029 -0.00105
Tl5 -0.00162 -0.00200 -0.00125
Tl6 -0.00014 0.00031 0.00044
Tl7 -0.00087 0.00037 0.00077
Tl8 0.00179 0.00256 0.00353
Tl9 -0.00037 0.00161 -0.00144
Tl10 -0.00076 -0.00783 -0.02697
Tl11 0.00085 -0.00073 -0.00468
Tl12 -0.00015 0.00101 0.00382
Tl13 -0.00158 -0.00117 0.00261
Tl14 0.00173 0.00368 0.00139
Tl15 -0.00059 -0.00062 -0.00134
Tl16 0.00047 -0.00056 0.00080

Tl10 moved by -0.00001 -0.00493 -0.01417
Cl1 0.00087 0.00108 0.00139
Cl2 0.00039 0.00132 0.00146
Cl3 -0.00050 -0.00178 -0.00199
Cl4 -0.00024 0.00243 0.00263
Sc1 0.00165 -0.00459 -0.00290
Sc2 0.00077 -0.00419 -0.00392
Fe1 -0.00316 0.00353 0.00014
Fe2 -0.00272 0.00429 -0.00188
Br1 -0.00008 -0.00048 -0.00084
Br2 0.00012 0.00002 -0.00030
Br3 0.00047 -0.00140 0.00003
Br4 -0.00109 0.00094 -0.00075
Br5 0.00048 0.00045 0.00041
Br6 0.00170 0.00067 -0.00601
Br7 -0.00046 0.00001 -0.00070
Br8 0.00037 -0.00107 -0.00021
Br9 0.00070 0.00023 0.00179
Br10 -0.00060 -0.00156 -0.00062
Br11 -0.00060 -0.00169 0.00043
Br12 -0.00018 0.00098 -0.00091
Br13 0.00233 -0.00269 -0.00143
Br14 -0.00075 0.00049 0.00045
Br15 -0.00063 0.00018 -0.00086
Br16 -0.00010 0.00006 0.00000
Br17 -0.00087 -0.00015 -0.00021
Br18 0.00209 -0.00026 -0.00528
Br19 0.00092 0.00174 0.00097
Br20 0.00079 -0.00009 0.00208
Br21 0.00033 0.00106 -0.00089
Br22 -0.00030 -0.00209 0.00169
Br23 -0.00080 -0.00188 -0.00175
Br24 0.00041 0.00129 0.00160
Tl1 0.00063 -0.00053 -0.00050
Tl2 -0.00048 -0.00047 -0.00057
Tl3 0.00003 -0.00044 -0.00295
Tl4 -0.00050 0.00059 0.00262
Tl5 -0.00003 0.00037 0.00091
Tl6 -0.00036 0.00030 -0.00047
Tl7 0.00160 0.00131 -0.00249
Tl8 -0.00250 -0.00319 -0.00209
Tl9 0.00037 -0.00099 0.00119
Tl10 0.00005 0.00730 0.02613
Tl11 0.00033 -0.00004 -0.00076
Tl12 -0.00031 0.00043 -0.00049
Tl13 0.00108 -0.00019 -0.00066
Tl14 -0.00239 -0.00233 -0.00412
Tl15 0.00084 0.00153 0.00069
Tl16 0.00032 -0.00051 -0.00011

Tl11 moved by 0.01500 -0.00001 0.00001
Cl1 0.00212 -0.00074 0.00015
Cl2 0.00283 0.00132 0.00084
Cl3 0.00119 0.00141 0.00013
Cl4 0.00015 0.00159 0.00125
Sc1 -0.00028 0.00338 0.00811
Sc2 0.00038 -0.00126 0.00072
Fe1 0.00107 0.00121 -0.00043
Fe2 -0.00011 -0.00151 -0.00677
Br1 -0.00006 -0.00061 -0.00147
Br2 0.00039 -0.00149 -0.00211
Br3 0.00008 -0.00061 0.00101
Br4 -0.00096 0.00122 -0.00106
Br5 0.00013 0.00108 -0.00023
Br6 -0.00064 0.00021 -0.00017
Br7 -0.00174 -0.00119 -0.00098
Br8 0.00043 -0.00053 -0.00009
Br9 0.00049 0.00011 0.00024
Br10 -0.00115 -0.00204 0.00136
Br11 -0.00058 -0.00146 -0.00099
Br12 0.00942 0.00128 0.00101
Br13 0.00025 -0.00079 -0.00096
Br14 -0.00106 0.00038 -0.00185
Br15 0.00166 -0.00167 -0.00044
Br16 0.00106 0.00040 -0.00012
Br17 -0.00032 -0.00047 -0.00084
Br18 -0.00052 -0.00044 0.00036
Br19 0.00021 0.00100 0.00056
Br20 0.00063 0.00003 0.00164
Br21 0.00222 0.00213 0.00052
Br22 -0.00062 -0.00148 0.00154
Br23 -0.00093 -0.00154 0.00018
Br24 0.00046 0.00162 0.00011
Tl1 0.00011 -0.00018 0.00095
Tl2 -0.00054 -0.00061 0.00059
Tl3 0.00038 -0.00019 -0.00082
Tl4 -0.00112 0.00043 0.00081
Tl5 0.00196 -0.00163 0.00296
Tl6 -0.00087 0.00008 -0.00031
Tl7 -0.00011 0.00112 -0.00057
Tl8 0.00212 0.00047 -0.00242
Tl9 0.00321 -0.00096 0.00002
Tl10 0.00295 0.00082 -0.00055
Tl11 -0.02369 -0.00041 -0.00326
Tl12 0.00017 0.00073 0.00162
Tl13 -0.00124 -0.00163 0.00174
Tl14 0.00030 0.00006 -0.00137
Tl15 0.00075 0.00105 -0.00029
Tl16 -0.00057 0.00029 -0.00031

Tl11 moved by -0.01500 0.00001 -0.00001
Cl1 -0.00135 0.00284 0.00198
Cl2 -0.00170 0.00030 0.00112
Cl3 -0.00233 -0.00222 -0.00189
Cl4 -0.00041 0.00137 0.00178
Sc1 0.00082 -0.00327 -0.00664
Sc2 -0.00065 0.00090 -0.00236
Fe1 -0.00042 -0.00094 0.00281
Fe2 0.00173 0.00315 0.00560
Br1 -0.00077 -0.00050 -0.00206
Br2 -0.00007 -0.00021 -0.00069
Br3 0.00040 0.00009 0.00096
Br4 -0.00027 -0.00118 0.00123
Br5 0.00059 0.00158 -0.00086
Br6 0.00076 0.00042 -0.00037
Br7 0.00060 -0.00056 -0.00095
Br8 -0.00068 -0.00027 -0.00030
Br9 0.00090 -0.00039 0.00076
Br10 0.00003 0.00005 -0.00112
Br11 -0.00046 -0.00142 -0.00104
Br12 -0.00967 0.00187 0.00114
Br13 0.00061 -0.00147 -0.00077
Br14 -0.00037 -0.00018 0.00012
Br15 -0.00088 0.00306 0.00110
Br16 -0.00242 0.00109 0.00016
Br17 -0.00130 -0.00086 -0.00057
Br18 0.00156 -0.00088 0.00030
Br19 0.00135 0.00074 0.00081
Br20 0.00023 -0.00068 0.00050
Br21 -0.00046 -0.00172 -0.00062
Br22 -0.00013 -0.00088 -0.00017
Br23 0.00007 -0.00161 0.00027
Br24 0.00052 0.00160 0.00011
Tl1 0.00071 0.00008 0.00111
Tl2 0.00008 -0.00081 0.00038
Tl3 -0.00030 -0.00016 -0.00074
Tl4 0.00060 0.00045 0.00076
Tl5 -0.00362 0.00002 -0.00337
Tl6 0.00038 0.00053 0.00028
Tl7 0.00084 0.00056 -0.00115
Tl8 -0.00288 -0.00117 0.00389
Tl9 -0.00323 0.00163 -0.00026
Tl10 -0.00367 -0.00142 -0.00031
Tl11 0.02525 -0.00038 -0.00217
Tl12 -0.00063 0.00071 0.00172
Tl13 0.00074 0.00028 0.00021
Tl14 -0.00093 0.00135 -0.00132
Tl15 -0.00050 -0.00014 -0.00034
Tl16 0.00134 -0.00136 0.00100

Tl11 moved by 0.00001 0.01500 -0.00001
Cl1 -0.00168 0.00345 0.00127
Cl2 0.00086 0.00189 -0.00008
Cl3 0.00121 0.00172 -0.00059
Cl4 -0.00010 0.00165 0.00197
Sc1 0.00345 -0.00444 0.00514
Sc2 -0.00078 0.00189 -0.00299
Fe1 0.00096 0.00228 -0.00075
Fe2 -0.00153 -0.00309 0.00266
Br1 -0.00045 -0.00041 -0.00141
Br2 0.00001 -0.00118 -0.00251
Br3 -0.00010 -0.00119 0.00073
Br4 0.00023 -0.00150 0.00195
Br5 0.00021 0.00086 -0.00037
Br6 -0.00041 0.00006 0.00003
Br7 -0.00129 -0.00056 -0.00136
Br8 0.00026 -0.00103 -0.00018
Br9 0.00089 -0.00060 0.00075
Br10 -0.00129 -0.00225 0.00191
Br11 -0.00050 -0.00126 -0.00201
Br12 -0.00004 0.00258 0.00154
Br13 0.00077 -0.00205 -0.00106
Br14 -0.00102 0.00072 -0.00138
Br15 -0.00094 0.00797 0.00162
Br16 -0.00096 0.00144 -0.00104
Br17 -0.00121 -0.00128 -0.00064
Br18 0.00116 -0.00033 0.00004
Br19 0.00119 0.00061 0.00104
Br20 0.00048 -0.00061 0.00011
Br21 0.00221 0.00795 0.00078
Br22 -0.00013 -0.00060 0.00027
Br23 -0.00047 -0.00257 0.00075
Br24 0.00047 0.00149 0.00083
Tl1 0.00041 -0.00008 0.00140
Tl2 -0.00023 -0.00067 0.00081
Tl3 0.00003 -0.00025 -0.00093
Tl4 -0.00030 0.00249 0.00088
Tl5 -0.00114 -0.00164 -0.00062
Tl6 -0.00118 0.00096 0.00134
Tl7 0.00105 0.00130 0.00028
Tl8 -0.00014 -0.00125 0.00047
Tl9 0.00093 0.00044 -0.00058
Tl10 -0.00119 -0.00020 -0.00081
Tl11 0.00038 -0.01622 -0.00932
Tl12 -0.00024 0.00080 0.00219
Tl13 -0.00052 -0.00061 -0.00010
Tl14 -0.00112 0.00199 -0.00109
Tl15 0.00099 0.00178 -0.00001
Tl16 0.00078 -0.00045 -0.00091

Tl11 moved by -0.00001 -0.01500 0.00001
Cl1 0.00215 -0.00124 0.00074
Cl2 0.00027 -0.00026 0.00200
Cl3 -0.00262 -0.00263 -0.00107
Cl4 -0.00015 0.00133 0.00106
Sc1 -0.00284 0.00439 -0.00368
Sc2 0.00050 -0.00224 0.00132
Fe1 -0.00032 -0.00202 0.00315
Fe2 0.00321 0.00488 -0.00382
Br1 -0.00037 -0.00071 -0.00212
Br2 0.00030 -0.00051 -0.00030
Br3 0.00058 0.00068 0.00125
Br4 -0.00144 0.00155 -0.00177
Br5 0.00050 0.00180 -0.00072
Br6 0.00053 0.00055 -0.00057
Br7 0.00013 -0.00117 -0.00056
Br8 -0.00052 0.00023 -0.00021
Br9 0.00051 0.00032 0.00026
Br10 0.00017 0.00024 -0.00167
Br11 -0.00053 -0.00161 -0.00002
Br12 0.00061 0.00054 0.00061
Br13 0.00011 -0.00022 -0.00067
Br14 -0.00043 -0.00051 -0.00034
Br15 0.00183 -0.00683 -0.00107
Br16 -0.00039 0.00004 0.00110
Br17 -0.00041 -0.00004 -0.00077
Br18 -0.00014 -0.00101 0.00061
Br19 0.00038 0.00114 0.00033
Br20 0.00037 -0.00004 0.00204
Br21 -0.00034 -0.00724 -0.00077
Br22 -0.00063 -0.00177 0.00110
Br23 -0.00041 -0.00058 -0.00031
Br24 0.00051 0.00173 -0.00061
Tl1 0.00041 -0.00001 0.00065
Tl2 -0.00023 -0.00075 0.00016
Tl3 0.00004 -0.00010 -0.00063
Tl4 -0.00023 -0.00162 0.00068
Tl5 -0.00051 -0.00002 0.00030
Tl6 0.00067 -0.00035 -0.00135
Tl7 -0.00034 0.00039 -0.00201
Tl8 -0.00061 0.00059 0.00092
Tl9 -0.00091 0.00015 0.00033
Tl10 0.00050 -0.00032 -0.00004
Tl11 0.00048 0.01542 0.00390
Tl12 -0.00022 0.00064 0.00115
Tl13 0.00004 -0.00073 0.00207
Tl14 0.00050 -0.00058 -0.00161
Tl15 -0.00073 -0.00087 -0.00061
Tl16 0.00001 -0.00063 0.00159

Tl11 moved by 0.00001 0.00493 0.01417
Cl1 0.00105 0.00185 0.00246
Cl2 -0.00071 0.00086 0.00122
Cl3 -0.00177 0.00013 0.00090
Cl4 -0.00039 0.00187 0.00132
Sc1 0.00742 0.00227 0.00841
Sc2 -0.00017 -0.00021 -0.00104
Fe1 0.00038 0.00010 0.00129
Fe2 -0.00470 0.00211 0.00505
Br1 -0.00017 -0.00029 -0.00203
Br2 -0.00007 -0.00244 -0.00322
Br3 0.00017 -0.00034 0.00126
Br4 -0.00068 0.00015 0.00098
Br5 0.00035 0.00119 -0.00114
Br6 -0.00036 0.00054 -0.00018
Br7 -0.00174 -0.00139 -0.00124
Br8 0.00014 -0.00049 -0.00057
Br9 0.00068 -0.00030 -0.00003
Br10 -0.00044 -0.00083 0.00074
Br11 -0.00049 -0.00148 -0.00301
Br12 0.00038 0.00228 0.00334
Br13 0.00049 -0.00125 -0.00050
Br14 -0.00152 0.00061 -0.00257
Br15 -0.00041 0.00528 0.00206
Br16 0.00073 0.00069 0.00332
Br17 -0.00111 -0.00073 -0.00105
Br18 0.00157 -0.00109 0.00013
Br19 0.00122 0.00105 0.00084
Br20 0.00066 -0.00177 -0.00054
Br21 0.00123 0.00392 0.00103
Br22 0.00041 -0.00067 -0.00076
Br23 -0.00046 -0.00259 0.00142
Br24 0.00051 0.00226 -0.00120
Tl1 0.00024 -0.00020 0.00339
Tl2 -0.00005 -0.00093 0.00280
Tl3 -0.00006 -0.00036 0.00003
Tl4 -0.00028 0.00136 -0.00030
Tl5 -0.00015 -0.00168 -0.00043
Tl6 -0.00149 0.00204 0.00154
Tl7 0.00150 0.00266 0.00057
Tl8 -0.00118 -0.00116 0.00085
Tl9 0.00105 0.00016 -0.00202
Tl10 -0.00122 -0.00063 -0.00238
Tl11 -0.00013 -0.01183 -0.02570
Tl12 -0.00029 0.00117 0.00310
Tl13 -0.00007 -0.00280 0.00224
Tl14 -0.00110 0.00201 -0.00135
Tl15 0.00089 0.00169 -0.00028
Tl16 0.00006 -0.00277 0.00125

Tl11 moved by -0.00001 -0.00493 -0.01417
Cl1 -0.00050 0.00033 -0.00040
Cl2 0.00179 0.00076 0.00093
Cl3 0.00042 -0.00102 -0.00261
Cl4 0.00014 0.00109 0.00169
Sc1 -0.00667 -0.00221 -0.00692
Sc2 -0.00010 -0.00017 -0.00057
Fe1 0.00027 0.00020 0.00106
Fe2 0.00650 -0.00041 -0.00623
Br1 -0.00065 -0.00081 -0.00149
Br2 0.00037 0.00073 0.00042
Br3 0.00031 -0.00018 0.00072
Br4 -0.00055 -0.00009 -0.00083
Br5 0.00036 0.00146 0.00006
Br6 0.00047 0.00008 -0.00036
Br7 0.00058 -0.00034 -0.00067
Br8 -0.00039 -0.00032 0.00019
Br9 0.00071 0.00003 0.00103
Br10 -0.00068 -0.00118 -0.00046
Br11 -0.00054 -0.00139 0.00098
Br12 0.00015 0.00085 -0.00120
Br13 0.00038 -0.00100 -0.00124
Br14 0.00006 -0.00039 0.00084
Br15 0.00124 -0.00402 -0.00142
Br16 -0.00214 0.00081 -0.00362
Br17 -0.00051 -0.00059 -0.00038
Br18 -0.00056 -0.00024 0.00051
Br19 0.00034 0.00070 0.00052
Br20 0.00018 0.00113 0.00268
Br21 0.00055 -0.00340 -0.00112
Br22 -0.00118 -0.00170 0.00213
Br23 -0.00042 -0.00056 -0.00098
Br24 0.00047 0.00096 0.00142
Tl1 0.00058 0.00010 -0.00131
Tl2 -0.00040 -0.00047 -0.00186
Tl3 0.00014 0.00000 -0.00159
Tl4 -0.00026 -0.00049 0.00186
Tl5 -0.00153 0.00004 0.00011
Tl6 0.00097 -0.00140 -0.00156
Tl7 -0.00080 -0.00101 -0.00229
Tl8 0.00041 0.00047 0.00053
Tl9 -0.00102 0.00044 0.00177
Tl10 0.00054 0.00010 0.00153
Tl11 0.00095 0.01106 0.02042
Tl12 -0.00017 0.00028 0.00023
Tl13 -0.00041 0.00143 -0.00028
Tl14 0.00048 -0.00061 -0.00134
Tl15 -0.00063 -0.00078 -0.00036
Tl16 0.00073 0.00172 -0.00056

Tl12 moved by 0.01500 -0.00001 0.00001
Cl1 0.00056 0.00054 0.00023
Cl2 -0.00067 0.00035 0.00091
Cl3 -0.00046 -0.00002 -0.00012
Cl4 -0.00032 0.00183 0.00138
Sc1 -0.00042 0.00265 0.00688
Sc2 0.00052 -0.00126 0.00087
Fe1 0.00114 0.00115 -0.00053
Fe2 -0.00012 -0.00107 -0.00584
Br1 -0.00058 -0.00087 -0.00169
Br2 0.00321 -0.00282 -0.00056
Br3 0.00056 -0.00023 0.00124
Br4 -0.00085 0.00026 -0.00017
Br5 -0.00028 0.00023 0.00073
Br6 0.00062 0.00018 -0.00015
Br7 0.00118 -0.00050 -0.00081
Br8 -0.00093 -0.00042 -0.00012
Br9 0.00030 0.00115 -0.00072
Br10 -0.00083 -0.00123 0.00045
Br11 0.01166 -0.00150 -0.00136
Br12 0.00021 0.00155 0.00117
Br13 0.00078 -0.00107 -0.00110
Br14 0.00014 0.00117 -0.00074
Br15 0.00014 0.00047 0.00131
Br16 -0.00172 0.00101 0.00007
Br17 -0.00149 -0.00064 -0.00086
Br18 0.00210 -0.00100 0.00014
Br19 0.00129 0.00107 0.00057
Br20 0.00402 0.00166 -0.00016
Br21 0.00058 0.00040 -0.00104
Br22 0.00045 -0.00249 0.00049
Br23 -0.00046 -0.00160 0.00022
Br24 -0.00006 0.00165 0.00005
Tl1 0.00384 -0.00156 0.00132
Tl2 0.00283 0.00047 0.00035
Tl3 -0.00082 -0.00023 -0.00074
Tl4 0.00007 0.00043 0.00074
Tl5 -0.00128 -0.00057 0.00009
Tl6 0.00287 0.00121 -0.00311
Tl7 0.00340 0.00001 0.00250
Tl8 -0.00082 -0.00065 0.00030
Tl9 -0.00026 0.00025 -0.00032
Tl10 -0.00068 -0.00018 -0.00038
Tl11 0.00100 -0.00039 -0.00277
Tl12 -0.02951 0.00069 0.00153
Tl13 0.00042 -0.00005 0.00098
Tl14 -0.00136 0.00159 -0.00207
Tl15 -0.00095 -0.00041 0.00050
Tl16 0.00099 -0.00122 0.00032

Tl12 moved by -0.01500 0.00001 -0.00001
Cl1 -0.00007 0.00164 0.00178
Cl2 0.00177 0.00127 0.00102
Cl3 -0.00095 -0.00086 -0.00154
Cl4 0.00008 0.00114 0.00164
Sc1 0.00111 -0.00269 -0.00547
Sc2 -0.00080 0.00089 -0.00251
Fe1 -0.00050 -0.00087 0.00292
Fe2 0.00188 0.00284 0.00472
Br1 -0.00024 -0.00024 -0.00182
Br2 -0.00323 0.00121 -0.00242
Br3 -0.00008 -0.00029 0.00074
Br4 -0.00037 -0.00022 0.00034
Br5 0.00101 0.00242 -0.00182
Br6 -0.00051 0.00044 -0.00038
Br7 -0.00235 -0.00124 -0.00114
Br8 0.00068 -0.00040 -0.00026
Br9 0.00111 -0.00142 0.00172
Br10 -0.00028 -0.00076 -0.00021
Br11 -0.01170 -0.00140 -0.00069
Br12 0.00039 0.00158 0.00098
Br13 0.00010 -0.00118 -0.00064
Br14 -0.00165 -0.00103 -0.00106
Br15 0.00057 0.00101 -0.00058
Br16 0.00034 0.00048 -0.00001
Br17 -0.00013 -0.00068 -0.00057
Br18 -0.00109 -0.00032 0.00054
Br19 0.00028 0.00069 0.00079
Br20 -0.00350 -0.00240 0.00248
Br21 0.00110 -0.00008 0.00087
Br22 -0.00128 0.00020 0.00095
Br23 -0.00041 -0.00155 0.00022
Br24 0.00102 0.00157 0.00017
Tl1 -0.00299 0.00141 0.00073
Tl2 -0.00327 -0.00184 0.00061
Tl3 0.00089 -0.00013 -0.00082
Tl4 -0.00060 0.00044 0.00083
Tl5 -0.00040 -0.00108 -0.00044
Tl6 -0.00337 -0.00057 0.00302
Tl7 -0.00269 0.00165 -0.00416
Tl8 0.00005 -0.00002 0.00110
Tl9 0.00027 0.00036 0.00009
Tl10 -0.00003 -0.00036 -0.00048
Tl11 0.00020 -0.00037 -0.00266
Tl12 0.02871 0.00079 0.00182
Tl13 -0.00088 -0.00129 0.00098
Tl14 0.00077 -0.00018 -0.00062
Tl15 0.00123 0.00132 -0.00113
Tl16 -0.00019 0.00014 0.00036

Tl12 moved by 0.00001 0.01500 -0.00001
Cl1 0.00015 0.00091 0.00002
Cl2 -0.00010 0.00113 0.00061
Cl3 -0.00063 -0.00057 -0.00171
Cl4 0.00016 0.00059 0.00134
Sc1 0.00297 -0.00397 0.00441
Sc2 -0.00078 0.00179 -0.00295
Fe1 0.00095 0.00215 -0.00073
Fe2 -0.00120 -0.00264 0.00219
Br1 -0.00074 -0.00142 -0.00200
Br2 -0.00231 0.00095 -0.00171
Br3 0.00023 -0.00008 0.00136
Br4 -0.00043 -0.00043 0.00035
Br5 -0.00038 0.00004 0.00115
Br6 0.00046 -0.00026 -0.00025
Br7 -0.00032 -0.00010 -0.00166
Br8 -0.00062 -0.00067 0.00007
Br9 0.00151 -0.00158 0.00219
Br10 -0.00070 -0.00145 0.00028
Br11 -0.00093 -0.00088 -0.00068
Br12 0.00029 0.00173 0.00020
Br13 0.00046 -0.00096 -0.00046
Br14 -0.00021 0.00615 -0.00064
Br15 0.00058 0.00125 0.00006
Br16 -0.00018 0.00108 -0.00020
Br17 -0.00037 -0.00091 -0.00038
Br18 0.00030 -0.00008 -0.00040
Br19 0.00039 0.00028 0.00074
Br20 0.00325 0.00125 0.00056
Br21 0.00059 0.00069 -0.00045
Br22 -0.00136 0.00485 0.00143
Br23 -0.00044 -0.00169 0.00089
Br24 0.00045 0.00073 0.00059
Tl1 0.00107 0.00002 0.00071
Tl2 -0.00071 -0.00059 0.00024
Tl3 0.00004 0.00177 -0.00061
Tl4 -0.00028 0.00039 0.00065
Tl5 -0.00013 -0.00037 0.00089
Tl6 -0.00016 -0.00037 -0.00021
Tl7 0.00003 0.00012 -0.00129
Tl8 -0.00117 0.00023 0.00186
Tl9 0.00000 0.00029 0.00021
Tl10 -0.00035 -0.00026 -0.00013
Tl11 0.00061 -0.00030 -0.00227
Tl12 -0.00017 -0.01150 -0.00233
Tl13 0.00064 0.00060 0.00128
Tl14 0.00000 0.00082 -0.00247
Tl15 -0.00009 0.00060 -0.00136
Tl16 -0.00036 0.00068 0.00060

Tl12 moved by -0.00001 -0.01500 0.00001
Cl1 0.00035 0.00126 0.00200
Cl2 0.00122 0.00047 0.00131
Cl3 -0.00077 -0.00030 0.00005
Cl4 -0.00041 0.00238 0.00168
Sc1 -0.00234 0.00407 -0.00301
Sc2 0.00052 -0.00217 0.00133
Fe1 -0.00030 -0.00186 0.00309
Fe2 0.00290 0.00430 -0.00331
Br1 -0.00008 0.00031 -0.00152
Br2 0.00265 -0.00269 -0.00108
Br3 0.00025 -0.00043 0.00062
Br4 -0.00079 0.00047 -0.00018
Br5 0.00111 0.00264 -0.00224
Br6 -0.00034 0.00088 -0.00028
Br7 -0.00086 -0.00165 -0.00026
Br8 0.00036 -0.00013 -0.00045
Br9 -0.00011 0.00128 -0.00120
Br10 -0.00041 -0.00053 -0.00003
Br11 -0.00011 -0.00199 -0.00135
Br12 0.00030 0.00140 0.00195
Br13 0.00041 -0.00131 -0.00128
Br14 -0.00139 -0.00627 -0.00124
Br15 0.00013 0.00024 0.00068
Br16 -0.00119 0.00042 0.00027
Br17 -0.00126 -0.00042 -0.00104
Br18 0.00070 -0.00124 0.00104
Br19 0.00118 0.00147 0.00062
Br20 -0.00237 -0.00186 0.00158
Br21 0.00110 -0.00038 0.00027
Br22 0.00046 -0.00693 0.00009
Br23 -0.00043 -0.00146 -0.00045
Br24 0.00054 0.00250 -0.00037
Tl1 -0.00026 -0.00009 0.00135
Tl2 0.00025 -0.00085 0.00071
Tl3 0.00003 -0.00212 -0.00095
Tl4 -0.00025 0.00048 0.00091
Tl5 -0.00153 -0.00128 -0.00123
Tl6 -0.00034 0.00096 0.00021
Tl7 0.00068 0.00158 -0.00045
Tl8 0.00042 -0.00090 -0.00046
Tl9 0.00001 0.00033 -0.00045
Tl10 -0.00036 -0.00028 -0.00073
Tl11 0.00059 -0.00046 -0.00316
Tl12 -0.00001 0.01298 0.00567
Tl13 -0.00112 -0.00196 0.00067
Tl14 -0.00062 0.00060 -0.00021
Tl15 0.00034 0.00030 0.00072
Tl16 0.00115 -0.00175 0.00009

Tl12 moved by 0.00001 0.00493 0.01417
Cl1 0.00006 -0.00045 -0.00073
Cl2 -0.00064 0.00026 0.00070
Cl3 -0.00048 -0.00182 -0.00246
Cl4 -0.00013 0.00144 0.00188
Sc1 0.00624 0.00170 0.00669
Sc2 -0.00025 -0.00030 -0.00102
Fe1 0.00041 0.00000 0.00115
Fe2 -0.00420 0.00188 0.00428
Br1 -0.00044 -0.00054 -0.00142
Br2 0.00257 -0.00053 0.00075
Br3 0.00055 0.00013 0.00081
Br4 -0.00061 -0.00013 -0.00049
Br5 0.00050 0.00151 0.00005
Br6 0.00028 0.00026 -0.00065
Br7 -0.00173 -0.00074 0.00073
Br8 -0.00058 -0.00017 -0.00013
Br9 0.00059 0.00008 0.00127
Br10 -0.00050 -0.00115 -0.00049
Br11 -0.00083 -0.00100 0.00116
Br12 0.00029 0.00141 -0.00094
Br13 0.00014 -0.00073 -0.00108
Br14 -0.00080 0.00291 0.00009
Br15 0.00111 0.00119 -0.00101
Br16 0.00029 0.00031 -0.00014
Br17 -0.00034 -0.00047 -0.00058
Br18 0.00194 -0.00082 0.00293
Br19 0.00056 0.00081 0.00026
Br20 -0.00219 -0.00019 0.00330
Br21 0.00007 0.00056 -0.00155
Br22 -0.00074 0.00216 0.00182
Br23 -0.00046 -0.00092 -0.00109
Br24 0.00048 0.00073 0.00125
Tl1 0.00119 -0.00031 -0.00079
Tl2 -0.00093 -0.00103 -0.00133
Tl3 0.00011 0.00063 -0.00184
Tl4 -0.00031 0.00027 0.00161
Tl5 0.00034 0.00104 0.00127
Tl6 -0.00104 -0.00039 0.00005
Tl7 0.00097 0.00004 -0.00106
Tl8 -0.00157 0.00151 0.00206
Tl9 -0.00016 0.00000 0.00239
Tl10 -0.00016 -0.00048 0.00190
Tl11 0.00056 0.00014 -0.00130
Tl12 -0.00022 -0.00707 -0.02028
Tl13 0.00053 0.00049 0.00102
Tl14 -0.00051 -0.00140 -0.00032
Tl15 0.00037 -0.00159 0.00089
Tl16 -0.00035 0.00074 0.00039

Tl12 moved by -0.00001 -0.00493 -0.01417
Cl1 0.00044 0.00263 0.00274
Cl2 0.00176 0.00134 0.00121
Cl3 -0.00092 0.00093 0.00081
Cl4 -0.00012 0.00152 0.00115
Sc1 -0.00573 -0.00169 -0.00530
Sc2 -0.00003 -0.00005 -0.00065
Fe1 0.00023 0.00026 0.00126
Fe2 0.00580 -0.00016 -0.00538
Br1 -0.00039 -0.00056 -0.00210
Br2 -0.00232 -0.00116 -0.00359
Br3 -0.00007 -0.00065 0.00116
Br4 -0.00061 0.00016 0.00067
Br5 0.00023 0.00116 -0.00116
Br6 -0.00017 0.00036 0.00010
Br7 0.00060 -0.00101 -0.00294
Br8 0.00033 -0.00063 -0.00026
Br9 0.00081 -0.00037 -0.00025
Br10 -0.00061 -0.00082 0.00072
Br11 -0.00016 -0.00188 -0.00319
Br12 0.00030 0.00172 0.00309
Br13 0.00072 -0.00152 -0.00064
Br14 -0.00073 -0.00288 -0.00190
Br15 -0.00039 0.00030 0.00176
Br16 -0.00165 0.00118 0.00022
Br17 -0.00127 -0.00086 -0.00083
Br18 -0.00089 -0.00050 -0.00198
Br19 0.00099 0.00094 0.00111
Br20 0.00297 -0.00046 -0.00112
Br21 0.00163 -0.00025 0.00137
Br22 -0.00011 -0.00434 -0.00037
Br23 -0.00041 -0.00223 0.00153
Br24 0.00050 0.00249 -0.00103
Tl1 -0.00039 0.00023 0.00285
Tl2 0.00046 -0.00040 0.00228
Tl3 -0.00003 -0.00098 0.00027
Tl4 -0.00022 0.00060 -0.00005
Tl5 -0.00199 -0.00265 -0.00162
Tl6 0.00055 0.00100 -0.00004
Tl7 -0.00024 0.00163 -0.00069
Tl8 0.00083 -0.00222 -0.00065
Tl9 0.00016 0.00063 -0.00266
Tl10 -0.00054 -0.00008 -0.00275
Tl11 0.00065 -0.00090 -0.00413
Tl12 0.00011 0.00853 0.02362
Tl13 -0.00102 -0.00185 0.00094
Tl14 -0.00011 0.00279 -0.00238
Tl15 -0.00011 0.00252 -0.00152
Tl16 0.00113 -0.00181 0.00029

Tl13 moved by 0.01500 -0.00001 0.00001
Cl1 0.00183 0.00078 -0.00070
Cl2 0.00478 -0.00176 0.00109
Cl3 -0.00062 -0.00033 -0.00066
Cl4 -0.00020 0.00153 0.00173
Sc1 -0.00455 0.00498 0.00032
Sc2 0.00002 -0.00018 -0.00088
Fe1 0.01115 0.00347 0.00339
Fe2 0.00064 0.00072 -0.00061
Br1 0.00245 -0.00149 -0.00611
Br2 0.00094 -0.00161 -0.00161
Br3 -0.00075 -0.00068 0.00071
Br4 -0.00068 -0.00015 0.00004
Br5 -0.00071 0.00089 -0.00018
Br6 0.00134 -0.00024 -0.00116
Br7 -0.00132 -0.00120 -0.00081
Br8 0.00079 0.00265 0.00002
Br9 0.00044 -0.00004 0.00055
Br10 -0.00128 -0.00153 0.00109
Br11 -0.00087 -0.00128 -0.00082
Br12 0.00006 0.00166 0.00094
Br13 0.00022 -0.00108 -0.00095
Br14 0.00047 -0.00117 0.00017
Br15 0.00047 0.00082 0.00033
Br16 -0.00056 0.00072 0.00015
Br17 -0.00078 -0.00079 -0.00063
Br18 0.00054 -0.00072 0.00044
Br19 0.00063 0.00081 0.00069
Br20 0.00056 -0.00022 0.00113
Br21 0.00161 -0.00030 0.00024
Br22 -0.00017 -0.00132 0.00061
Br23 -0.00018 -0.00138 0.00052
Br24 0.00113 0.00202 -0.00015
Tl1 -0.00107 -0.00147 -0.00073
Tl2 -0.00073 -0.00037 -0.00044
Tl3 0.00303 -0.00051 0.00007
Tl4 -0.00075 0.00111 0.00174
Tl5 -0.00069 -0.00071 -0.00021
Tl6 0.00017 0.00081 -0.00022
Tl7 0.00033 0.00074 -0.00084
Tl8 0.00327 -0.00108 0.00101
Tl9 0.00026 0.00057 -0.00028
Tl10 0.00112 -0.00055 -0.00175
Tl11 -0.00039 -0.00067 -0.00243
Tl12 0.00042 0.00160 0.00218
Tl13 -0.02203 -0.00204 0.00417
Tl14 -0.00025 0.00065 -0.00130
Tl15 -0.00038 -0.00104 -0.00050
Tl16 0.00026 -0.00063 0.00065

Tl13 moved by -0.01500 0.00001 -0.00001
Cl1 -0.00130 0.00146 0.00266
Cl2 -0.00371 0.00351 0.00082
Cl3 -0.00078 -0.00056 -0.00099
Cl4 -0.00006 0.00144 0.00129
Sc1 0.00511 -0.00498 0.00111
Sc2 -0.00029 -0.00019 -0.00076
Fe1 -0.01049 -0.00333 -0.00104
Fe2 0.00105 0.00100 -0.00053
Br1 -0.00370 0.00035 0.00282
Br2 -0.00062 -0.00008 -0.00119
Br3 0.00122 0.00019 0.00128
Br4 -0.00054 0.00019 0.00013
Br5 0.00142 0.00178 -0.00092
Br6 -0.00086 0.00075 0.00059
Br7 0.00017 -0.00054 -0.00111
Br8 -0.00109 -0.00354 -0.00040
Br9 0.00095 -0.00023 0.00045
Br10 0.00005 -0.00046 -0.00091
Br11 -0.00016 -0.00159 -0.00121
Br12 0.00053 0.00146 0.00122
Br13 0.00064 -0.00117 -0.00077
Br14 -0.00187 0.00143 -0.00186
Br15 0.00025 0.00067 0.00042
Br16 -0.00081 0.00077 -0.00008
Br17 -0.00084 -0.00053 -0.00078
Br18 0.00049 -0.00061 0.00021
Br19 0.00093 0.00094 0.00068
Br20 0.00029 -0.00043 0.00101
Br21 0.00009 0.00062 -0.00041
Br22 -0.00058 -0.00105 0.00076
Br23 -0.00069 -0.00177 -0.00008
Br24 -0.00014 0.00119 0.00043
Tl1 0.00192 0.00136 0.00278
Tl2 0.00030 -0.00103 0.00139
Tl3 -0.00299 0.00015 -0.00159
Tl4 0.00023 -0.00025 -0.00018
Tl5 -0.00098 -0.00093 -0.00015
Tl6 -0.00066 -0.00020 0.00020
Tl7 0.00038 0.00093 -0.00088
Tl8 -0.00403 0.00045 0.00038
Tl9 -0.00026 0.00006 0.00003
Tl10 -0.00183 0.00001 0.00087
Tl11 0.00160 -0.00010 -0.00300
Tl12 -0.00088 -0.00016 0.00115
Tl13 0.02172 0.00076 -0.00232
Tl14 -0.00037 0.00075 -0.00140
Tl15 0.00062 0.00193 -0.00013
Tl16 0.00053 -0.00043 0.00001

Tl13 moved by 0.00001 0.01500 -0.00001
Cl1 0.00101 0.00221 -0.00032
Cl2 -0.00220 0.00464 0.00053
Cl3 -0.00072 -0.00059 -0.00024
Cl4 -0.00031 0.00172 0.00195
Sc1 0.00438 0.01286 -0.00001
Sc2 -0.00010 -0.00081 -0.00076
Fe1 0.00551 -0.00098 0.00166
Fe2 0.00088 0.00118 -0.00078
Br1 -0.00133 0.00084 -0.00107
Br2 0.00050 -0.00359 -0.00237
Br3 -0.00015 -0.00109 0.00038
Br4 -0.00081 -0.00023 0.00016
Br5 -0.00013 0.00084 0.00002
Br6 -0.00240 0.00127 -0.00044
Br7 -0.00208 -0.00273 -0.00070
Br8 0.00117 0.00800 0.00034
Br9 0.00089 0.00043 0.00011
Br10 -0.00058 0.00044 -0.00058
Br11 -0.00071 -0.00214 -0.00109
Br12 0.00046 0.00159 0.00161
Br13 0.00021 -0.00094 -0.00102
Br14 -0.00022 0.00048 -0.00043
Br15 0.00025 0.00105 0.00049
Br16 -0.00064 0.00042 0.00080
Br17 -0.00092 -0.00032 -0.00140
Br18 0.00052 -0.00065 0.00017
Br19 0.00094 0.00090 0.00095
Br20 0.00031 -0.00066 0.00066
Br21 0.00095 -0.00200 0.00100
Br22 -0.00013 -0.00178 0.00088
Br23 -0.00015 -0.00177 -0.00064
Br24 0.00070 0.00297 0.00063
Tl1 -0.00133 -0.00062 0.00503
Tl2 0.00012 0.00123 -0.00136
Tl3 -0.00077 -0.00095 -0.00134
Tl4 -0.00002 0.00088 0.00247
Tl5 -0.00075 -0.00044 -0.00059
Tl6 -0.00058 0.00411 -0.00044
Tl7 0.00025 0.00073 -0.00058
Tl8 0.00007 -0.00213 0.00065
Tl9 0.00026 0.00131 -0.00053
Tl10 0.00030 -0.00174 -0.00043
Tl11 -0.00036 -0.00033 -0.00499
Tl12 0.00039 0.00201 0.00247
Tl13 -0.00157 -0.02952 0.00077
Tl14 -0.00026 0.00023 -0.00094
Tl15 -0.00135 0.00343 0.00013
Tl16 0.00050 0.00022 -0.00082

Tl13 moved by -0.00001 -0.01500 0.00001
Cl1 -0.00045 0.00007 0.00225
Cl2 0.00311 -0.00264 0.00136
Cl3 -0.00068 -0.00029 -0.00141
Cl4 0.00006 0.00125 0.00108
Sc1 -0.00367 -0.01265 0.00142
Sc2 -0.00018 0.00044 -0.00089
Fe1 -0.00497 0.00137 0.00073
Fe2 0.00082 0.00053 -0.00036
Br1 0.00051 -0.00197 -0.00248
Br2 -0.00019 0.00188 -0.00045
Br3 0.00063 0.00055 0.00160
Br4 -0.00041 0.00027 0.00002
Br5 0.00085 0.00180 -0.00111
Br6 0.00260 -0.00066 -0.00010
Br7 0.00091 0.00099 -0.00122
Br8 -0.00165 -0.00938 -0.00076
Br9 0.00050 -0.00070 0.00089
Br10 -0.00053 -0.00243 0.00082
Br11 -0.00032 -0.00073 -0.00096
Br12 0.00013 0.00154 0.00054
Br13 0.00066 -0.00132 -0.00071
Br14 -0.00114 -0.00013 -0.00122
Br15 0.00046 0.00044 0.00025
Br16 -0.00073 0.00107 -0.00073
Br17 -0.00070 -0.00100 -0.00002
Br18 0.00050 -0.00068 0.00048
Br19 0.00063 0.00085 0.00043
Br20 0.00053 0.00001 0.00148
Br21 0.00074 0.00230 -0.00117
Br22 -0.00063 -0.00060 0.00049
Br23 -0.00072 -0.00138 0.00109
Br24 0.00028 0.00023 -0.00033
Tl1 0.00214 0.00048 -0.00293
Tl2 -0.00057 -0.00263 0.00234
Tl3 0.00083 0.00060 -0.00023
Tl4 -0.00051 0.00000 -0.00092
Tl5 -0.00092 -0.00119 0.00023
Tl6 0.00006 -0.00348 0.00042
Tl7 0.00046 0.00094 -0.00113
Tl8 -0.00083 0.00141 0.00077
Tl9 -0.00025 -0.00068 0.00027
Tl10 -0.00100 0.00118 -0.00041
Tl11 0.00155 -0.00045 -0.00047
Tl12 -0.00084 -0.00056 0.00088
Tl13 0.00132 0.02796 0.00120
Tl14 -0.00035 0.00117 -0.00176
Tl15 0.00165 -0.00252 -0.00077
Tl16 0.00030 -0.00127 0.00149

Tl13 moved by 0.00001 0.00493 0.01417
Cl1 -0.00058 0.00245 0.00390
Cl2 -0.00057 0.00355 0.00182
Cl3 -0.00078 -0.00023 -0.00143
Cl4 0.00009 0.00139 0.00084
Sc1 0.00086 0.00118 -0.00532
Sc2 -0.00043 0.00021 0.00090
Fe1 0.00208 0.00038 -0.00313
Fe2 0.00053 0.00019 0.00116
Br1 -0.00393 0.00061 0.00234
Br2 0.00029 -0.00130 -0.00081
Br3 0.00007 -0.00081 0.00098
Br4 -0.00058 -0.00005 -0.00074
Br5 0.00004 0.00122 0.00085
Br6 -0.00066 0.00036 0.00038
Br7 -0.00087 -0.00131 -0.00030
Br8 0.00056 0.00306 0.00051
Br9 0.00090 -0.00009 -0.00026
Br10 -0.00169 -0.00174 0.00186
Br11 -0.00003 -0.00204 -0.00071
Br12 0.00024 0.00194 0.00089
Br13 0.00050 -0.00170 -0.00179
Br14 0.00136 0.00099 0.00296
Br15 0.00056 0.00134 -0.00102
Br16 -0.00065 0.00099 -0.00029
Br17 -0.00059 -0.00075 -0.00173
Br18 0.00048 -0.00053 -0.00022
Br19 0.00065 0.00083 0.00017
Br20 0.00024 -0.00076 0.00035
Br21 0.00085 -0.00006 0.00047
Br22 -0.00022 -0.00064 -0.00003
Br23 -0.00013 -0.00223 -0.00078
Br24 0.00104 -0.00006 0.00971
Tl1 -0.00233 0.00375 0.00372
Tl2 -0.00127 -0.00237 -0.00043
Tl3 0.00285 -0.00084 -0.00103
Tl4 0.00010 0.00159 0.00243
Tl5 -0.00080 -0.00111 0.00042
Tl6 -0.00013 0.00132 -0.00076
Tl7 0.00031 0.00102 -0.00021
Tl8 -0.00031 -0.00100 -0.00086
Tl9 -0.00011 0.00041 0.00034
Tl10 -0.00057 -0.00033 0.00106
Tl11 0.00101 -0.00139 -0.00183
Tl12 -0.00002 0.00143 0.00187
Tl13 0.00236 -0.01032 -0.01760
Tl14 -0.00024 0.00092 -0.00033
Tl15 -0.00055 0.00197 -0.00088
Tl16 0.00008 -0.00148 0.00256

Tl13 moved by -0.00001 -0.00493 -0.01417
Cl1 0.00110 -0.00022 -0.00191
Cl2 0.00168 -0.00188 0.00009
Cl3 -0.00062 -0.00066 -0.00023
Cl4 -0.00033 0.00158 0.00218
Sc1 -0.00029 -0.00119 0.00671
Sc2 0.00015 -0.00057 -0.00254
Fe1 -0.00144 -0.00010 0.00553
Fe2 0.00116 0.00153 -0.00229
Br1 0.00301 -0.00174 -0.00585
Br2 0.00002 -0.00039 -0.00199
Br3 0.00041 0.00029 0.00099
Br4 -0.00063 0.00009 0.00091
Br5 0.00067 0.00143 -0.00192
Br6 0.00078 0.00026 -0.00090
Br7 -0.00028 -0.00043 -0.00162
Br8 -0.00085 -0.00393 -0.00086
Br9 0.00050 -0.00019 0.00126
Br10 0.00054 -0.00025 -0.00167
Br11 -0.00099 -0.00085 -0.00132
Br12 0.00036 0.00118 0.00125
Br13 0.00037 -0.00056 0.00005
Br14 -0.00269 -0.00065 -0.00459
Br15 0.00016 0.00013 0.00177
Br16 -0.00072 0.00051 0.00036
Br17 -0.00103 -0.00057 0.00030
Br18 0.00054 -0.00080 0.00087
Br19 0.00092 0.00093 0.00119
Br20 0.00060 0.00011 0.00179
Br21 0.00084 0.00038 -0.00066
Br22 -0.00054 -0.00172 0.00140
Br23 -0.00075 -0.00091 0.00122
Br24 -0.00002 0.00309 -0.00888
Tl1 0.00310 -0.00377 -0.00162
Tl2 0.00081 0.00095 0.00138
Tl3 -0.00274 0.00048 -0.00054
Tl4 -0.00063 -0.00073 -0.00086
Tl5 -0.00086 -0.00052 -0.00077
Tl6 -0.00037 -0.00071 0.00073
Tl7 0.00041 0.00065 -0.00151
Tl8 -0.00045 0.00032 0.00228
Tl9 0.00011 0.00021 -0.00058
Tl10 -0.00013 -0.00021 -0.00191
Tl11 0.00020 0.00063 -0.00358
Tl12 -0.00043 0.00001 0.00146
Tl13 -0.00282 0.00897 0.01883
Tl14 -0.00037 0.00049 -0.00236
Tl15 0.00081 -0.00106 0.00026
Tl16 0.00071 0.00041 -0.00186

Tl14 moved by 0.01500 -0.00001 0.00001
Cl1 0.00049 0.00093 0.00095
Cl2 0.00060 0.00085 0.00085
Cl3 0.00010 0.00012 -0.00067
Cl4 -0.00130 0.00203 0.00188
Sc1 0.00000 0.00019 0.00077
Sc2 0.01220 -0.00489 -0.00328
Fe1 0.00045 0.00014 0.00128
Fe2 -0.00328 -0.00291 -0.00032
Br1 -0.00055 -0.00055 -0.00170
Br2 0.00024 -0.00095 -0.00164
Br3 0.00013 -0.00032 0.00086
Br4 -0.00175 0.00050 -0.00018
Br5 0.00026 0.00149 -0.00054
Br6 0.00008 0.00043 -0.00035
Br7 -0.00044 -0.00082 -0.00111
Br8 -0.00028 -0.00033 -0.00023
Br9 -0.00023 0.00051 -0.00016
Br10 -0.00075 -0.00105 0.00004
Br11 -0.00077 -0.00157 -0.00090
Br12 -0.00010 0.00140 0.00089
Br13 0.00322 -0.00015 0.00354
Br14 -0.00057 0.00003 -0.00084
Br15 0.00165 0.00172 -0.00069
Br16 -0.00133 0.00095 -0.00003
Br17 0.00202 0.00024 0.00044
Br18 0.00457 0.00383 0.00025
Br19 0.00169 -0.00175 0.00057
Br20 0.00235 -0.00139 0.00385
Br21 0.00105 0.00035 -0.00005
Br22 0.00048 -0.00079 0.00039
Br23 0.00009 -0.00164 -0.00013
Br24 0.00077 0.00136 -0.00031
Tl1 0.00195 0.00006 0.00242
Tl2 0.00007 -0.00093 0.00066
Tl3 -0.00053 -0.00095 -0.00168
Tl4 0.00279 0.00056 -0.00011
Tl5 -0.00038 -0.00111 0.00004
Tl6 -0.00007 0.00019 0.00004
Tl7 0.00418 0.00147 -0.00146
Tl8 -0.00039 -0.00023 0.00065
Tl9 -0.00040 0.00001 0.00069
Tl10 -0.00185 0.00108 0.00127
Tl11 0.00122 -0.00119 -0.00327
Tl12 -0.00130 0.00104 0.00135
Tl13 -0.00018 -0.00063 0.00103
Tl14 -0.02587 0.00106 -0.00495
Tl15 -0.00001 0.00050 -0.00057
Tl16 -0.00032 0.00115 0.00042

Tl14 moved by -0.01500 0.00001 -0.00001
Cl1 0.00000 0.00124 0.00106
Cl2 0.00051 0.00075 0.00108
Cl3 -0.00151 -0.00100 -0.00098
Cl4 0.00107 0.00097 0.00115
Sc1 0.00062 -0.00015 0.00066
Sc2 -0.01249 0.00435 0.00161
Fe1 0.00019 0.00014 0.00110
Fe2 0.00500 0.00460 -0.00082
Br1 -0.00027 -0.00055 -0.00182
Br2 0.00006 -0.00076 -0.00116
Br3 0.00035 -0.00020 0.00112
Br4 0.00054 -0.00044 0.00034
Br5 0.00047 0.00116 -0.00054
Br6 0.00004 0.00019 -0.00018
Br7 -0.00072 -0.00092 -0.00081
Br8 0.00002 -0.00047 -0.00016
Br9 0.00173 -0.00079 0.00111
Br10 -0.00035 -0.00094 0.00019
Br11 -0.00026 -0.00131 -0.00113
Br12 0.00070 0.00173 0.00126
Br13 -0.00195 -0.00212 -0.00505
Br14 -0.00088 0.00018 -0.00088
Br15 -0.00099 -0.00019 0.00147
Br16 -0.00005 0.00055 0.00010
Br17 -0.00408 -0.00169 -0.00191
Br18 -0.00350 -0.00499 0.00039
Br19 -0.00007 0.00343 0.00080
Br20 -0.00155 0.00083 -0.00177
Br21 0.00064 -0.00004 -0.00013
Br22 -0.00124 -0.00157 0.00098
Br23 -0.00096 -0.00152 0.00064
Br24 0.00021 0.00187 0.00053
Tl1 -0.00112 -0.00015 -0.00039
Tl2 -0.00052 -0.00049 0.00029
Tl3 0.00059 0.00060 0.00012
Tl4 -0.00328 0.00031 0.00171
Tl5 -0.00130 -0.00053 -0.00040
Tl6 -0.00043 0.00043 -0.00007
Tl7 -0.00346 0.00026 -0.00028
Tl8 -0.00037 -0.00045 0.00075
Tl9 0.00039 0.00063 -0.00095
Tl10 0.00112 -0.00163 -0.00214
Tl11 -0.00002 0.00043 -0.00216
Tl12 0.00083 0.00041 0.00199
Tl13 -0.00030 -0.00073 0.00093
Tl14 0.02518 0.00037 0.00217
Tl15 0.00026 0.00042 -0.00008
Tl16 0.00114 -0.00223 0.00027

Tl14 moved by 0.00001 0.01500 -0.00001
Cl1 0.00030 0.00078 0.00061
Cl2 0.00056 0.00083 0.00079
Cl3 -0.00092 -0.00295 -0.00182
Cl4 0.00048 0.00042 0.00079
Sc1 0.00036 0.00034 0.00045
Sc2 -0.00572 -0.00096 -0.00041
Fe1 0.00034 -0.00035 0.00114
Fe2 -0.00217 0.00990 -0.00085
Br1 -0.00025 -0.00039 -0.00188
Br2 0.00019 -0.00112 -0.00070
Br3 0.00036 -0.00007 0.00139
Br4 -0.00018 -0.00065 0.00074
Br5 0.00059 0.00103 -0.00041
Br6 0.00014 0.00062 -0.00100
Br7 -0.00062 -0.00119 -0.00017
Br8 -0.00024 -0.00039 0.00008
Br9 0.00076 0.00141 -0.00045
Br10 -0.00076 -0.00052 -0.00015
Br11 -0.00065 -0.00133 -0.00041
Br12 0.00059 0.00092 0.00088
Br13 0.00151 0.00079 0.00017
Br14 -0.00062 0.00043 -0.00072
Br15 -0.00031 0.00136 0.00109
Br16 0.00064 -0.00103 0.00024
Br17 0.00185 0.00021 -0.00084
Br18 0.00495 0.00685 -0.00005
Br19 -0.00051 0.00877 0.00109
Br20 -0.00165 0.00259 -0.00188
Br21 0.00051 -0.00054 0.00016
Br22 -0.00045 -0.00328 0.00158
Br23 -0.00067 -0.00023 0.00100
Br24 0.00015 0.00124 -0.00080
Tl1 -0.00020 -0.00153 0.00118
Tl2 -0.00051 0.00036 0.00012
Tl3 -0.00024 0.00045 0.00101
Tl4 0.00070 -0.00032 0.00025
Tl5 -0.00042 0.00344 -0.00055
Tl6 -0.00038 0.00068 -0.00045
Tl7 -0.00017 -0.00108 -0.00074
Tl8 -0.00029 -0.00050 0.00098
Tl9 -0.00035 0.00237 -0.00209
Tl10 0.00102 -0.00117 0.00307
Tl11 -0.00004 0.00090 -0.00178
Tl12 0.00066 0.00083 -0.00060
Tl13 -0.00029 -0.00115 0.00137
Tl14 -0.00014 -0.03090 -0.00042
Tl15 0.00007 0.00130 -0.00169
Tl16 0.00205 0.00287 0.00069

Tl14 moved by -0.00001 -0.01500 0.00001
Cl1 0.00020 0.00139 0.00140
Cl2 0.00056 0.00078 0.00113
Cl3 -0.00048 0.00206 0.00016
Cl4 -0.00073 0.00253 0.00223
Sc1 0.00026 -0.00031 0.00098
Sc2 0.00556 0.00071 -0.00122
Fe1 0.00031 0.00062 0.00124
Fe2 0.00379 -0.00807 -0.00030
Br1 -0.00058 -0.00071 -0.00164
Br2 0.00012 -0.00059 -0.00210
Br3 0.00012 -0.00045 0.00060
Br4 -0.00104 0.00067 -0.00057
Br5 0.00013 0.00162 -0.00067
Br6 -0.00003 0.00001 0.00046
Br7 -0.00053 -0.00055 -0.00175
Br8 -0.00002 -0.00041 -0.00045
Br9 0.00065 -0.00170 0.00145
Br10 -0.00035 -0.00146 0.00039
Br11 -0.00038 -0.00154 -0.00161
Br12 0.00000 0.00221 0.00125
Br13 -0.00064 -0.00306 -0.00193
Br14 -0.00083 -0.00021 -0.00101
Br15 0.00094 0.00026 -0.00027
Br16 -0.00200 0.00253 -0.00017
Br17 -0.00356 -0.00154 -0.00059
Br18 -0.00365 -0.00765 0.00067
Br19 0.00229 -0.00759 0.00027
Br20 0.00240 -0.00310 0.00391
Br21 0.00119 0.00085 -0.00034
Br22 -0.00031 0.00091 -0.00020
Br23 -0.00020 -0.00294 -0.00047
Br24 0.00084 0.00197 0.00103
Tl1 0.00102 0.00143 0.00090
Tl2 0.00005 -0.00176 0.00083
Tl3 0.00032 -0.00079 -0.00259
Tl4 -0.00122 0.00119 0.00129
Tl5 -0.00123 -0.00507 0.00020
Tl6 -0.00012 -0.00006 0.00042
Tl7 0.00088 0.00272 -0.00097
Tl8 -0.00046 -0.00018 0.00043
Tl9 0.00035 -0.00174 0.00187
Tl10 -0.00172 0.00058 -0.00389
Tl11 0.00124 -0.00167 -0.00365
Tl12 -0.00111 0.00061 0.00391
Tl13 -0.00019 -0.00021 0.00059
Tl14 -0.00075 0.03200 -0.00225
Tl15 0.00019 -0.00037 0.00103
Tl16 -0.00130 -0.00395 -0.00002

Tl14 moved by 0.00001 0.00493 0.01417
Cl1 0.00047 0.00060 0.00015
Cl2 0.00056 0.00098 0.00035
Cl3 -0.00083 -0.00091 -0.00031
Cl4 0.00008 0.00088 0.00162
Sc1 0.00062 -0.00077 0.00268
Sc2 -0.00176 0.00009 -0.00587
Fe1 0.00049 0.00055 0.00263
Fe2 0.00042 0.00199 -0.00552
Br1 -0.00050 -0.00108 -0.00259
Br2 0.00024 -0.00054 -0.00198
Br3 0.00013 -0.00040 0.00037
Br4 -0.00037 -0.00011 0.00142
Br5 0.00037 0.00123 -0.00132
Br6 -0.00012 0.00021 -0.00120
Br7 -0.00056 -0.00061 -0.00124
Br8 -0.00003 -0.00052 -0.00066
Br9 0.00172 -0.00090 0.00226
Br10 -0.00073 -0.00098 -0.00060
Br11 -0.00049 -0.00106 -0.00118
Br12 -0.00013 0.00109 0.00127
Br13 0.00376 0.00031 0.00330
Br14 -0.00092 0.00068 -0.00236
Br15 -0.00179 0.00175 0.00411
Br16 -0.00046 0.00039 0.00068
Br17 0.00013 -0.00057 -0.00008
Br18 0.00223 0.00321 0.00065
Br19 -0.00009 0.00412 0.00131
Br20 0.00161 0.00001 0.00394
Br21 0.00075 0.00074 -0.00082
Br22 -0.00036 -0.00146 0.00129
Br23 -0.00105 -0.00368 0.01008
Br24 0.00011 0.00085 -0.00086
Tl1 0.00055 -0.00023 0.00244
Tl2 -0.00008 -0.00055 0.00089
Tl3 -0.00034 0.00113 0.00080
Tl4 -0.00294 -0.00004 0.00069
Tl5 -0.00092 0.00016 -0.00089
Tl6 -0.00025 0.00004 0.00058
Tl7 0.00064 0.00030 -0.00242
Tl8 -0.00041 -0.00015 0.00143
Tl9 0.00094 -0.00108 -0.00084
Tl10 0.00194 0.00312 0.00222
Tl11 0.00037 0.00028 -0.00251
Tl12 -0.00062 -0.00031 0.00233
Tl13 -0.00021 -0.00045 0.00199
Tl14 -0.00358 -0.00877 -0.01995
Tl15 0.00037 -0.00048 0.00200
Tl16 0.00104 0.00092 -0.00028

Tl14 moved by -0.00001 -0.00493 -0.01417
Cl1 0.00003 0.00157 0.00186
Cl2 0.00056 0.00063 0.00156
Cl3 -0.00057 0.00003 -0.00134
Cl4 -0.00033 0.00208 0.00140
Sc1 0.00000 0.00082 -0.00125
Sc2 0.00149 -0.00044 0.00425
Fe1 0.00016 -0.00027 -0.00024
Fe2 0.00131 -0.00030 0.00434
Br1 -0.00033 -0.00003 -0.00093
Br2 0.00007 -0.00116 -0.00084
Br3 0.00035 -0.00012 0.00161
Br4 -0.00085 0.00014 -0.00124
Br5 0.00035 0.00143 0.00023
Br6 0.00023 0.00041 0.00065
Br7 -0.00060 -0.00113 -0.00068
Br8 -0.00022 -0.00028 0.00027
Br9 -0.00028 0.00062 -0.00132
Br10 -0.00038 -0.00101 0.00084
Br11 -0.00054 -0.00182 -0.00085
Br12 0.00071 0.00203 0.00089
Br13 -0.00280 -0.00258 -0.00501
Br14 -0.00052 -0.00048 0.00064
Br15 0.00238 -0.00013 -0.00325
Br16 -0.00091 0.00111 -0.00061
Br17 -0.00174 -0.00075 -0.00132
Br18 -0.00121 -0.00448 -0.00002
Br19 0.00167 -0.00241 0.00009
Br20 -0.00079 -0.00061 -0.00181
Br21 0.00094 -0.00042 0.00064
Br22 -0.00040 -0.00090 0.00008
Br23 0.00012 0.00033 -0.00904
Br24 0.00088 0.00238 0.00109
Tl1 0.00027 0.00014 -0.00037
Tl2 -0.00037 -0.00087 0.00007
Tl3 0.00042 -0.00149 -0.00236
Tl4 0.00238 0.00091 0.00087
Tl5 -0.00076 -0.00180 0.00053
Tl6 -0.00025 0.00057 -0.00059
Tl7 0.00007 0.00138 0.00070
Tl8 -0.00034 -0.00053 -0.00001
Tl9 -0.00092 0.00169 0.00058
Tl10 -0.00260 -0.00360 -0.00304
Tl11 0.00083 -0.00105 -0.00293
Tl12 0.00017 0.00176 0.00102
Tl13 -0.00027 -0.00091 -0.00003
Tl14 0.00295 0.01016 0.01653
Tl15 -0.00011 0.00138 -0.00262
Tl16 -0.00026 -0.00199 0.00097

Tl15 moved by 0.01500 -0.00001 0.00001
Cl1 0.00110 0.00037 0.00078
Cl2 -0.00011 0.00036 0.00105
Cl3 -0.00056 -0.00037 -0.00080
Cl4 -0.00033 0.00154 0.00145
Sc1 -0.00399 0.00430 0.00059
Sc2 0.00004 -0.00019 -0.00088
Fe1 0.01089 0.00370 0.00359
Fe2 0.00063 0.00069 -0.00062
Br1 -0.00139 -0.00092 -0.00204
Br2 0.00202 0.00017 -0.00427
Br3 0.00386 -0.00127 -0.00385
Br4 -0.00083 0.00009 0.00014
Br5 -0.00024 0.00075 0.00026
Br6 0.00123 0.00364 -0.00003
Br7 0.00342 -0.00494 -0.00079
Br8 0.00098 -0.00099 -0.00110
Br9 0.00062 -0.00031 0.00048
Br10 -0.00160 -0.00143 0.00047
Br11 -0.00076 -0.00135 -0.00110
Br12 -0.00006 0.00169 0.00131
Br13 0.00034 -0.00107 -0.00072
Br14 0.00014 -0.00031 -0.00061
Br15 0.00059 0.00057 0.00033
Br16 -0.00068 0.00070 0.00011
Br17 -0.00096 -0.00072 -0.00068
Br18 0.00064 -0.00069 0.00046
Br19 0.00082 0.00075 0.00075
Br20 0.00051 -0.00022 0.00129
Br21 0.00169 -0.00145 0.00047
Br22 -0.00028 -0.00110 0.00065
Br23 0.00003 -0.00138 0.00054
Br24 0.00074 0.00182 0.00040
Tl1 0.00069 0.00027 0.00089
Tl2 0.00128 -0.00104 -0.00067
Tl3 -0.00051 0.00048 0.00017
Tl4 0.00283 0.00013 0.00159
Tl5 -0.00085 -0.00091 -0.00019
Tl6 0.00356 -0.00019 0.00047
Tl7 0.00052 0.00097 -0.00092
Tl8 0.00006 0.00002 0.00050
Tl9 -0.00138 -0.00082 -0.00179
Tl10 -0.00083 0.00003 -0.00129
Tl11 0.00122 0.00047 -0.00221
Tl12 -0.00132 0.00051 0.00200
Tl13 -0.00073 -0.00217 0.00078
Tl14 -0.00045 0.00063 -0.00106
Tl15 -0.02308 -0.00021 0.00372
Tl16 0.00043 -0.00059 0.00038

Tl15 moved by -0.01500 0.00001 -0.00001
Cl1 -0.00061 0.00180 0.00123
Cl2 0.00122 0.00125 0.00087
Cl3 -0.00084 -0.00051 -0.00085
Cl4 0.00008 0.00142 0.00157
Sc1 0.00464 -0.00425 0.00085
Sc2 -0.00031 -0.00017 -0.00077
Fe1 -0.01026 -0.00328 -0.00117
Fe2 0.00106 0.00101 -0.00051
Br1 0.00058 -0.00022 -0.00149
Br2 -0.00176 -0.00196 0.00152
Br3 -0.00295 0.00078 0.00559
Br4 -0.00038 -0.00005 0.00004
Br5 0.00106 0.00191 -0.00129
Br6 -0.00106 -0.00294 -0.00051
Br7 -0.00453 0.00303 -0.00112
Br8 -0.00159 0.00030 0.00076
Br9 0.00078 0.00003 0.00051
Br10 0.00050 -0.00058 -0.00022
Br11 -0.00027 -0.00152 -0.00094
Br12 0.00066 0.00144 0.00084
Br13 0.00053 -0.00119 -0.00100
Br14 -0.00160 0.00052 -0.00112
Br15 0.00012 0.00092 0.00041
Br16 -0.00070 0.00080 -0.00004
Br17 -0.00066 -0.00061 -0.00074
Br18 0.00038 -0.00063 0.00019
Br19 0.00075 0.00100 0.00061
Br20 0.00034 -0.00042 0.00085
Br21 -0.00003 0.00173 -0.00067
Br22 -0.00048 -0.00126 0.00072
Br23 -0.00090 -0.00176 -0.00015
Br24 0.00023 0.00140 -0.00018
Tl1 0.00013 -0.00036 0.00118
Tl2 -0.00173 -0.00038 0.00165
Tl3 0.00057 -0.00083 -0.00173
Tl4 -0.00333 0.00075 -0.00006
Tl5 -0.00082 -0.00073 -0.00016
Tl6 -0.00407 0.00076 -0.00047
Tl7 0.00019 0.00071 -0.00079
Tl8 -0.00083 -0.00069 0.00091
Tl9 0.00135 0.00145 0.00155
Tl10 0.00011 -0.00059 0.00044
Tl11 -0.00002 -0.00124 -0.00322
Tl12 0.00086 0.00094 0.00133
Tl13 0.00027 0.00083 0.00118
Tl14 -0.00017 0.00076 -0.00161
Tl15 0.02313 0.00109 -0.00427
Tl16 0.00036 -0.00047 0.00031

Tl15 moved by 0.00001 0.01500 -0.00001
Cl1 0.00058 -0.00164 0.00001
Cl2 -0.00099 -0.00111 0.00121
Cl3 -0.00077 -0.00077 -0.00121
Cl4 -0.00032 0.00168 0.00139
Sc1 0.00346 0.01049 0.00025
Sc2 -0.00011 -0.00080 -0.00079
Fe1 0.00538 -0.00098 0.00169
Fe2 0.00084 0.00112 -0.00083
Br1 -0.00073 -0.00137 -0.00235
Br2 0.00203 0.00176 -0.00417
Br3 -0.00093 0.00112 0.00179
Br4 -0.00044 0.00055 -0.00025
Br5 0.00046 0.00273 -0.00128
Br6 0.00157 0.00898 0.00043
Br7 -0.00378 0.00465 -0.00147
Br8 -0.00240 0.00048 -0.00034
Br9 0.00051 -0.00041 0.00060
Br10 -0.00094 -0.00160 0.00061
Br11 -0.00044 -0.00149 -0.00034
Br12 0.00006 0.00081 0.00094
Br13 0.00029 -0.00096 -0.00044
Br14 -0.00069 -0.00207 0.00011
Br15 0.00066 0.00011 0.00061
Br16 -0.00066 0.00077 -0.00013
Br17 -0.00068 -0.00064 -0.00046
Br18 0.00053 -0.00097 0.00107
Br19 0.00071 0.00122 -0.00007
Br20 0.00041 -0.00052 0.00174
Br21 0.00074 -0.00016 -0.00025
Br22 -0.00047 -0.00091 0.00084
Br23 -0.00019 -0.00027 0.00089
Br24 0.00081 0.00147 -0.00078
Tl1 0.00067 0.00105 0.00068
Tl2 0.00039 -0.00220 0.00051
Tl3 0.00023 0.00024 0.00095
Tl4 -0.00119 -0.00028 0.00023
Tl5 -0.00091 -0.00092 0.00007
Tl6 0.00029 -0.00146 0.00007
Tl7 0.00049 0.00126 -0.00135
Tl8 -0.00082 0.00380 0.00026
Tl9 -0.00143 -0.00049 0.00378
Tl10 -0.00002 0.00174 -0.00228
Tl11 0.00120 0.00094 -0.00188
Tl12 -0.00109 0.00087 -0.00054
Tl13 -0.00175 0.00230 0.00155
Tl14 -0.00027 0.00153 -0.00261
Tl15 -0.00070 -0.02863 0.00081
Tl16 0.00040 -0.00102 0.00072

Tl15 moved by -0.00001 -0.01500 0.00001
Cl1 -0.00008 0.00383 0.00200
Cl2 0.00211 0.00272 0.00071
Cl3 -0.00062 -0.00011 -0.00044
Cl4 0.00007 0.00128 0.00163
Sc1 -0.00292 -0.01059 0.00120
Sc2 -0.00016 0.00045 -0.00084
Fe1 -0.00462 0.00115 0.00068
Fe2 0.00085 0.00059 -0.00030
Br1 -0.00010 0.00028 -0.00118
Br2 -0.00181 -0.00360 0.00148
Br3 0.00141 -0.00162 0.00022
Br4 -0.00078 -0.00052 0.00042
Br5 0.00025 -0.00007 0.00020
Br6 -0.00123 -0.00781 -0.00093
Br7 0.00287 -0.00685 -0.00042
Br8 0.00207 -0.00127 -0.00004
Br9 0.00089 0.00013 0.00039
Br10 -0.00018 -0.00036 -0.00037
Br11 -0.00060 -0.00139 -0.00170
Br12 0.00053 0.00232 0.00122
Br13 0.00058 -0.00130 -0.00130
Br14 -0.00076 0.00228 -0.00185
Br15 0.00005 0.00138 0.00013
Br16 -0.00071 0.00072 0.00021
Br17 -0.00094 -0.00069 -0.00097
Br18 0.00050 -0.00035 -0.00042
Br19 0.00085 0.00052 0.00144
Br20 0.00044 -0.00013 0.00039
Br21 0.00089 0.00037 0.00003
Br22 -0.00029 -0.00146 0.00053
Br23 -0.00068 -0.00285 -0.00053
Br24 0.00017 0.00176 0.00099
Tl1 0.00015 -0.00115 0.00139
Tl2 -0.00085 0.00080 0.00043
Tl3 -0.00015 -0.00060 -0.00249
Tl4 0.00068 0.00116 0.00135
Tl5 -0.00076 -0.00071 -0.00043
Tl6 -0.00079 0.00211 -0.00010
Tl7 0.00022 0.00041 -0.00036
Tl8 0.00007 -0.00449 0.00115
Tl9 0.00144 0.00115 -0.00406
Tl10 -0.00068 -0.00230 0.00140
Tl11 0.00000 -0.00172 -0.00357
Tl12 0.00064 0.00058 0.00390
Tl13 0.00123 -0.00365 0.00042
Tl14 -0.00035 -0.00014 -0.00006
Tl15 0.00068 0.02978 -0.00153
Tl16 0.00038 -0.00004 -0.00003

Tl15 moved by 0.00001 0.00493 0.01417
Cl1 0.00030 0.00077 0.00172
Cl2 0.00033 0.00047 0.00172
Cl3 -0.00087 -0.00085 -0.00155
Cl4 0.00000 0.00087 0.00057
Sc1 0.00096 0.00095 -0.00490
Sc2 -0.00039 0.00022 0.00088
Fe1 0.00177 0.00024 -0.00315
Fe2 0.00055 0.00024 0.00109
Br1 -0.00055 -0.00108 -0.00173
Br2 -0.00109 -0.00049 0.00180
Br3 -0.00296 0.00107 0.00494
Br4 -0.00044 0.00004 -0.00064
Br5 -0.00070 0.00052 0.00107
Br6 0.00115 0.00435 0.00049
Br7 -0.00205 0.00232 -0.00034
Br8 -0.00077 -0.00034 0.00050
Br9 0.00071 -0.00021 -0.00035
Br10 -0.00087 -0.00111 0.00142
Br11 -0.00050 -0.00109 -0.00123
Br12 0.00078 0.00105 0.00138
Br13 0.00056 -0.00116 -0.00150
Br14 -0.00081 -0.00008 -0.00034
Br15 0.00057 0.00128 -0.00036
Br16 -0.00070 0.00087 -0.00050
Br17 -0.00089 -0.00071 -0.00126
Br18 0.00050 -0.00043 0.00006
Br19 0.00098 0.00078 -0.00032
Br20 0.00033 -0.00011 0.00049
Br21 0.00198 0.00003 0.00303
Br22 -0.00020 -0.00065 -0.00063
Br23 0.00005 -0.00359 0.01096
Br24 0.00080 0.00095 -0.00091
Tl1 0.00028 0.00002 0.00155
Tl2 -0.00034 -0.00066 0.00191
Tl3 0.00036 0.00102 0.00090
Tl4 0.00269 -0.00018 0.00060
Tl5 -0.00084 -0.00060 0.00046
Tl6 -0.00059 -0.00016 -0.00165
Tl7 0.00032 0.00052 -0.00022
Tl8 -0.00029 0.00062 -0.00003
Tl9 -0.00258 0.00393 0.00232
Tl10 -0.00127 -0.00185 -0.00126
Tl11 0.00082 0.00034 -0.00250
Tl12 0.00026 -0.00022 0.00248
Tl13 -0.00090 0.00072 0.00044
Tl14 -0.00053 -0.00030 0.00098
Tl15 0.00366 -0.00806 -0.01976
Tl16 0.00039 -0.00028 0.00136

Tl15 moved by -0.00001 -0.00493 -0.01417
Cl1 0.00019 0.00139 0.00027
Cl2 0.00078 0.00114 0.00020
Cl3 -0.00053 -0.00003 -0.00011
Cl4 -0.00025 0.00210 0.00246
Sc1 -0.00030 -0.00089 0.00638
Sc2 0.00012 -0.00058 -0.00253
Fe1 -0.00112 0.00003 0.00552
Fe2 0.00114 0.00146 -0.00223
Br1 -0.00027 -0.00003 -0.00178
Br2 0.00136 -0.00127 -0.00459
Br3 0.00352 -0.00158 -0.00297
Br4 -0.00078 -0.00001 0.00082
Br5 0.00146 0.00214 -0.00211
Br6 -0.00100 -0.00366 -0.00106
Br7 0.00090 -0.00411 -0.00156
Br8 0.00051 -0.00047 -0.00090
Br9 0.00069 -0.00008 0.00135
Br10 -0.00024 -0.00088 -0.00119
Br11 -0.00053 -0.00178 -0.00080
Br12 -0.00019 0.00208 0.00076
Br13 0.00031 -0.00111 -0.00022
Br14 -0.00064 0.00029 -0.00139
Br15 0.00015 0.00020 0.00111
Br16 -0.00067 0.00062 0.00057
Br17 -0.00072 -0.00062 -0.00016
Br18 0.00052 -0.00090 0.00059
Br19 0.00058 0.00097 0.00169
Br20 0.00052 -0.00053 0.00166
Br21 -0.00038 0.00019 -0.00329
Br22 -0.00056 -0.00171 0.00199
Br23 -0.00098 0.00066 -0.01119
Br24 0.00019 0.00226 0.00113
Tl1 0.00055 -0.00011 0.00050
Tl2 -0.00012 -0.00075 -0.00096
Tl3 -0.00028 -0.00136 -0.00246
Tl4 -0.00326 0.00106 0.00098
Tl5 -0.00082 -0.00104 -0.00081
Tl6 0.00008 0.00077 0.00162
Tl7 0.00039 0.00116 -0.00150
Tl8 -0.00048 -0.00129 0.00144
Tl9 0.00264 -0.00338 -0.00260
Tl10 0.00057 0.00132 0.00041
Tl11 0.00038 -0.00110 -0.00293
Tl12 -0.00071 0.00165 0.00084
Tl13 0.00042 -0.00208 0.00151
Tl14 -0.00009 0.00171 -0.00369
Tl15 -0.00342 0.00892 0.01990
Tl16 0.00039 -0.00079 -0.00068

Tl16 moved by 0.01500 -0.00001 0.00001
Cl1 0.00034 0.00099 0.00090
Cl2 0.00070 0.00084 0.00089
Cl3 0.00108 -0.00036 0.00091
Cl4 -0.00097 0.00312 0.00407
Sc1 0.00000 0.00018 0.00065
Sc2 0.01299 -0.00538 -0.00302
Fe1 0.00049 0.00008 0.00112
Fe2 -0.00353 -0.00314 -0.00002
Br1 -0.00051 -0.00060 -0.00178
Br2 0.00037 -0.00099 -0.00144
Br3 0.00012 -0.00021 0.00112
Br4 -0.00156 0.00070 -0.00081
Br5 0.00012 0.00132 -0.00050
Br6 -0.00009 0.00038 -0.00019
Br7 -0.00053 -0.00079 -0.00114
Br8 -0.00011 -0.00027 -0.00029
Br9 -0.00052 0.00023 0.00016
Br10 -0.00065 -0.00084 0.00020
Br11 -0.00087 -0.00161 -0.00121
Br12 0.00001 0.00143 0.00114
Br13 -0.00067 -0.00062 -0.00057
Br14 -0.00052 0.00022 -0.00076
Br15 0.00119 0.00103 0.00008
Br16 0.00368 0.00567 -0.00012
Br17 0.00012 -0.00348 -0.00081
Br18 -0.00003 -0.00047 0.00020
Br19 0.00492 0.00228 0.00163
Br20 0.00121 0.00016 0.00119
Br21 0.00102 0.00007 0.00002
Br22 0.00114 -0.00051 -0.00092
Br23 -0.00016 -0.00183 -0.00016
Br24 0.00125 0.00145 0.00040
Tl1 0.00005 -0.00028 0.00183
Tl2 -0.00153 0.00061 0.00249
Tl3 0.00269 0.00002 -0.00195
Tl4 -0.00078 -0.00040 -0.00016
Tl5 0.00293 -0.00050 -0.00022
Tl6 -0.00025 0.00039 -0.00010
Tl7 0.00085 0.00061 -0.00063
Tl8 -0.00024 -0.00043 0.00070
Tl9 0.00149 0.00029 0.00140
Tl10 -0.00010 -0.00046 -0.00028
Tl11 -0.00035 0.00000 -0.00320
Tl12 0.00036 -0.00003 0.00114
Tl13 -0.00037 -0.00058 0.00063
Tl14 -0.00105 0.00238 -0.00124
Tl15 0.00016 0.00047 -0.00032
Tl16 -0.02393 -0.00112 -0.00102

Tl16 moved by -0.01500 0.00001 -0.00001
Cl1 0.00015 0.00119 0.00111
Cl2 0.00041 0.00077 0.00103
Cl3 -0.00243 -0.00058 -0.00253
Cl4 0.00047 -0.00015 -0.00119
Sc1 0.00061 -0.00015 0.00079
Sc2 -0.01325 0.00521 0.00141
Fe1 0.00016 0.00020 0.00127
Fe2 0.00518 0.00488 -0.00111
Br1 -0.00032 -0.00051 -0.00174
Br2 -0.00006 -0.00071 -0.00137
Br3 0.00035 -0.00031 0.00086
Br4 0.00022 -0.00066 0.00105
Br5 0.00060 0.00133 -0.00058
Br6 0.00021 0.00024 -0.00035
Br7 -0.00062 -0.00094 -0.00079
Br8 -0.00015 -0.00053 -0.00010
Br9 0.00190 -0.00053 0.00085
Br10 -0.00046 -0.00115 0.00004
Br11 -0.00016 -0.00127 -0.00083
Br12 0.00059 0.00170 0.00100
Br13 0.00153 -0.00167 -0.00118
Br14 -0.00093 -0.00001 -0.00097
Br15 -0.00048 0.00045 0.00066
Br16 -0.00511 -0.00438 0.00021
Br17 -0.00180 0.00223 -0.00061
Br18 0.00106 -0.00086 0.00044
Br19 -0.00287 -0.00038 -0.00022
Br20 -0.00036 -0.00081 0.00095
Br21 0.00067 0.00025 -0.00019
Br22 -0.00184 -0.00192 0.00224
Br23 -0.00071 -0.00132 0.00060
Br24 -0.00025 0.00179 -0.00025
Tl1 0.00079 0.00017 0.00024
Tl2 0.00111 -0.00201 -0.00153
Tl3 -0.00265 -0.00037 0.00035
Tl4 0.00027 0.00128 0.00173
Tl5 -0.00459 -0.00119 -0.00012
Tl6 -0.00025 0.00023 0.00008
Tl7 -0.00013 0.00107 -0.00109
Tl8 -0.00052 -0.00025 0.00072
Tl9 -0.00150 0.00033 -0.00161
Tl10 -0.00061 -0.00008 -0.00057
Tl11 0.00156 -0.00077 -0.00223
Tl12 -0.00082 0.00148 0.00219
Tl13 -0.00010 -0.00078 0.00136
Tl14 0.00041 -0.00096 -0.00145
Tl15 0.00010 0.00045 -0.00031
Tl16 0.02463 0.00000 0.00174

Tl16 moved by 0.00001 0.01500 -0.00001
Cl1 0.00031 0.00088 0.00162
Cl2 0.00047 0.00049 0.00167
Cl3 -0.00140 0.00033 -0.00222
Cl4 0.00066 0.00383 0.00249
Sc1 0.00032 0.00037 0.00040
Sc2 -0.00640 -0.00112 -0.00033
Fe1 0.00032 -0.00033 0.00121
Fe2 -0.00223 0.01092 -0.00068
Br1 -0.00027 -0.00038 -0.00138
Br2 0.00021 -0.00113 -0.00179
Br3 0.00040 -0.00015 0.00080
Br4 -0.00049 0.00164 -0.00094
Br5 0.00006 0.00182 -0.00090
Br6 -0.00007 0.00032 0.00000
Br7 -0.00057 -0.00084 -0.00116
Br8 -0.00001 -0.00012 -0.00091
Br9 0.00126 -0.00084 0.00124
Br10 -0.00036 -0.00131 0.00025
Br11 -0.00021 -0.00205 -0.00121
Br12 0.00007 0.00165 0.00170
Br13 0.00094 -0.00232 -0.00161
Br14 -0.00102 -0.00053 -0.00067
Br15 0.00033 -0.00133 0.00131
Br16 0.00418 0.00884 -0.00046
Br17 -0.00225 0.00793 -0.00056
Br18 0.00188 -0.00241 0.00051
Br19 0.00345 0.00177 0.00052
Br20 0.00017 -0.00281 0.00009
Br21 0.00098 0.00054 0.00003
Br22 -0.00122 -0.00031 0.00177
Br23 -0.00077 -0.00194 -0.00074
Br24 0.00027 0.00316 0.00093
Tl1 0.00016 0.00195 -0.00087
Tl2 0.00113 -0.00172 0.00409
Tl3 0.00091 -0.00105 -0.00135
Tl4 -0.00057 0.00104 0.00256
Tl5 -0.00123 -0.00278 -0.00028
Tl6 -0.00013 0.00015 0.00025
Tl7 0.00078 0.00506 -0.00125
Tl8 -0.00047 0.00005 0.00026
Tl9 -0.00052 -0.00112 0.00015
Tl10 -0.00069 0.00083 -0.00084
Tl11 0.00142 -0.00029 -0.00511
Tl12 -0.00090 0.00193 0.00259
Tl13 -0.00034 0.00006 -0.00027
Tl14 0.00140 0.00411 -0.00099
Tl15 0.00007 -0.00003 0.00013
Tl16 -0.00004 -0.03277 -0.00007

Tl16 moved by -0.00001 -0.01500 0.00001
Cl1 0.00019 0.00129 0.00038
Cl2 0.00064 0.00112 0.00025
Cl3 0.00006 -0.00133 0.00063
Cl4 -0.00092 -0.00084 0.00055
Sc1 0.00030 -0.00033 0.00104
Sc2 0.00600 0.00063 -0.00132
Fe1 0.00032 0.00061 0.00118
Fe2 0.00400 -0.00934 -0.00045
Br1 -0.00055 -0.00072 -0.00215
Br2 0.00010 -0.00057 -0.00101
Br3 0.00008 -0.00037 0.00118
Br4 -0.00073 -0.00159 0.00111
Br5 0.00066 0.00083 -0.00018
Br6 0.00019 0.00030 -0.00055
Br7 -0.00058 -0.00090 -0.00075
Br8 -0.00024 -0.00069 0.00052
Br9 0.00014 0.00058 -0.00024
Br10 -0.00075 -0.00068 -0.00002
Br11 -0.00082 -0.00083 -0.00082
Br12 0.00053 0.00148 0.00044
Br13 -0.00006 0.00007 -0.00013
Br14 -0.00043 0.00075 -0.00106
Br15 0.00039 0.00282 -0.00058
Br16 -0.00587 -0.00792 0.00056
Br17 0.00042 -0.00867 -0.00087
Br18 -0.00087 0.00107 0.00014
Br19 -0.00179 -0.00002 0.00085
Br20 0.00068 0.00216 0.00206
Br21 0.00071 -0.00023 -0.00020
Br22 0.00057 -0.00221 -0.00050
Br23 -0.00011 -0.00120 0.00118
Br24 0.00071 0.00008 -0.00079
Tl1 0.00066 -0.00205 0.00291
Tl2 -0.00159 0.00035 -0.00316
Tl3 -0.00085 0.00070 -0.00019
Tl4 0.00003 -0.00018 -0.00098
Tl5 -0.00043 0.00118 -0.00007
Tl6 -0.00037 0.00047 -0.00028
Tl7 -0.00008 -0.00338 -0.00047
Tl8 -0.00029 -0.00073 0.00116
Tl9 0.00053 0.00176 -0.00042
Tl10 -0.00001 -0.00138 -0.00001
Tl11 -0.00023 -0.00047 -0.00030
Tl12 0.00045 -0.00049 0.00073
Tl13 -0.00014 -0.00143 0.00225
Tl14 -0.00198 -0.00271 -0.00169
Tl15 0.00019 0.00095 -0.00076
Tl16 0.00116 0.03205 0.00081

Tl16 moved by 0.00001 0.00493 0.01417
Cl1 0.00033 0.00138 0.00045
Cl2 0.00058 0.00111 0.00066
Cl3 0.00012 0.00074 0.00190
Cl4 0.00143 0.00331 0.00533
Sc1 0.00065 -0.00090 0.00273
Sc2 -0.00220 0.00003 -0.00592
Fe1 0.00048 0.00053 0.00264
Fe2 0.00056 0.00227 -0.00556
Br1 -0.00055 -0.00062 -0.00239
Br2 0.00035 -0.00133 -0.00223
Br3 0.00018 -0.00080 0.00016
Br4 0.00026 -0.00070 0.00198
Br5 0.00008 0.00136 -0.00135
Br6 0.00016 0.00021 -0.00071
Br7 -0.00060 -0.00069 -0.00161
Br8 -0.00030 -0.00053 -0.00116
Br9 0.00103 -0.00031 0.00181
Br10 -0.00054 -0.00108 -0.00063
Br11 -0.00086 -0.00186 -0.00089
Br12 0.00034 0.00197 0.00095
Br13 0.00066 -0.00180 -0.00083
Br14 -0.00082 0.00069 -0.00158
Br15 0.00029 0.00039 0.00103
Br16 0.00122 0.00503 0.00021
Br17 -0.00138 0.00190 -0.00023
Br18 0.00087 -0.00106 0.00091
Br19 0.00210 0.00108 0.00113
Br20 0.00022 -0.00090 0.00141
Br21 0.00067 0.00085 -0.00170
Br22 -0.00280 0.00024 0.00473
Br23 -0.00081 -0.00237 -0.00080
Br24 0.00008 -0.00016 0.00864
Tl1 0.00130 -0.00135 0.00027
Tl2 0.00232 0.00269 0.00335
Tl3 -0.00260 -0.00071 -0.00088
Tl4 -0.00067 0.00178 0.00236
Tl5 -0.00093 -0.00159 -0.00162
Tl6 -0.00028 0.00050 0.00072
Tl7 0.00031 0.00186 -0.00154
Tl8 -0.00038 -0.00064 0.00127
Tl9 0.00022 0.00005 0.00134
Tl10 -0.00027 -0.00009 -0.00005
Tl11 0.00025 -0.00154 -0.00220
Tl12 -0.00047 0.00136 0.00194
Tl13 0.00003 -0.00152 0.00315
Tl14 0.00032 0.00216 -0.00197
Tl15 0.00015 0.00065 0.00073
Tl16 -0.00112 -0.01156 -0.01597

Tl16 moved by -0.00001 -0.00493 -0.01417
Cl1 0.00016 0.00080 0.00156
Cl2 0.00053 0.00050 0.00126
Cl3 -0.00150 -0.00167 -0.00355
Cl4 -0.00175 -0.00033 -0.00233
Sc1 -0.00003 0.00092 -0.00130
Sc2 0.00192 -0.00041 0.00426
Fe1 0.00016 -0.00025 -0.00026
Fe2 0.00109 -0.00053 0.00447
Br1 -0.00027 -0.00049 -0.00113
Br2 -0.00004 -0.00036 -0.00058
Br3 0.00030 0.00028 0.00182
Br4 -0.00153 0.00074 -0.00174
Br5 0.00064 0.00129 0.00027
Br6 -0.00005 0.00041 0.00017
Br7 -0.00056 -0.00104 -0.00031
Br8 0.00005 -0.00028 0.00078
Br9 0.00036 0.00004 -0.00082
Br10 -0.00057 -0.00090 0.00087
Br11 -0.00017 -0.00101 -0.00115
Br12 0.00026 0.00116 0.00120
Br13 0.00021 -0.00046 -0.00089
Br14 -0.00063 -0.00048 -0.00015
Br15 0.00043 0.00109 -0.00029
Br16 -0.00260 -0.00358 -0.00011
Br17 -0.00025 -0.00321 -0.00122
Br18 0.00015 -0.00026 -0.00027
Br19 -0.00054 0.00066 0.00022
Br20 0.00064 0.00025 0.00073
Br21 0.00101 -0.00052 0.00151
Br22 0.00218 -0.00276 -0.00348
Br23 -0.00007 -0.00080 0.00124
Br24 0.00096 0.00358 -0.00900
Tl1 -0.00048 0.00127 0.00180
Tl2 -0.00283 -0.00417 -0.00244
Tl3 0.00270 0.00037 -0.00067
Tl4 0.00013 -0.00089 -0.00079
Tl5 -0.00073 -0.00004 0.00127
Tl6 -0.00023 0.00012 -0.00074
Tl7 0.00041 -0.00017 -0.00017
Tl8 -0.00038 -0.00004 0.00014
Tl9 -0.00021 0.00057 -0.00160
Tl10 -0.00043 -0.00045 -0.00081
Tl11 0.00096 0.00076 -0.00325
Tl12 0.00002 0.00008 0.00140
Tl13 -0.00051 0.00017 -0.00120
Tl14 -0.00094 -0.00076 -0.00073
Tl15 0.00012 0.00026 -0.00136
Tl16 0.00189 0.01055 0.01737
```

### The stretched cell

Its vectors, as rows in Å, are:

```
 9.3135   0.0204   0.0181
 0.0453  12.0212   0.0068
 0.0454   4.7321  13.6558
```

It returned this stress in GPa, positive in tension:

```
0.2198  0.0003  0.0004
0.0003  0.2201  0.0002
0.0004  0.0002  0.2187
```

So its pressure is -0.2198 GPa from the relaxed cell's 0.0003, at a volume +1.20% from it. The largest force left on an atom is 2.7 meV/Å. Its displaced cells returned these forces in eV/Å, with the shifts in Å:

```
at rest
Cl1 0.00030 0.00104 0.00093
Cl2 0.00053 0.00076 0.00087
Cl3 -0.00070 -0.00042 -0.00070
Cl4 -0.00010 0.00143 0.00144
Sc1 0.00030 0.00001 0.00070
Sc2 -0.00013 -0.00018 -0.00084
Fe1 0.00032 0.00014 0.00119
Fe2 0.00086 0.00087 -0.00054
Br1 -0.00041 -0.00051 -0.00163
Br2 0.00012 -0.00078 -0.00133
Br3 0.00026 -0.00029 0.00086
Br4 -0.00056 0.00002 0.00015
Br5 0.00029 0.00119 -0.00048
Br6 0.00007 0.00026 -0.00026
Br7 -0.00056 -0.00084 -0.00089
Br8 -0.00013 -0.00036 -0.00021
Br9 0.00064 -0.00014 0.00044
Br10 -0.00048 -0.00083 0.00004
Br11 -0.00047 -0.00145 -0.00102
Br12 0.00026 0.00157 0.00107
Br13 0.00040 -0.00106 -0.00079
Br14 -0.00067 0.00010 -0.00080
Br15 0.00030 0.00060 0.00042
Br16 -0.00069 0.00070 0.00004
Br17 -0.00079 -0.00063 -0.00064
Br18 0.00051 -0.00061 0.00029
Br19 0.00075 0.00084 0.00064
Br20 0.00043 -0.00036 0.00093
Br21 0.00079 0.00016 -0.00015
Br22 -0.00032 -0.00103 0.00063
Br23 -0.00038 -0.00160 0.00021
Br24 0.00044 0.00162 0.00012
Tl1 0.00040 -0.00006 0.00102
Tl2 -0.00024 -0.00069 0.00049
Tl3 0.00006 -0.00024 -0.00072
Tl4 -0.00029 0.00050 0.00071
Tl5 -0.00082 -0.00076 -0.00026
Tl6 -0.00021 0.00032 -0.00007
Tl7 0.00035 0.00078 -0.00077
Tl8 -0.00037 -0.00037 0.00074
Tl9 -0.00002 0.00029 -0.00015
Tl10 -0.00036 -0.00027 -0.00041
Tl11 0.00061 -0.00047 -0.00256
Tl12 -0.00026 0.00080 0.00159
Tl13 -0.00025 -0.00062 0.00089
Tl14 -0.00028 0.00073 -0.00138
Tl15 0.00012 0.00040 -0.00022
Tl16 0.00036 -0.00056 0.00039

Cl1 moved by 0.01500 0.00003 0.00003
Cl1 -0.03241 0.01938 0.01664
Cl2 0.01085 -0.00113 -0.00533
Cl3 -0.00106 -0.00035 -0.00103
Cl4 0.00006 0.00129 0.00135
Sc1 0.01140 -0.01239 -0.00988
Sc2 -0.00043 0.00034 -0.00069
Fe1 -0.00078 0.00086 0.00123
Fe2 0.00157 0.00077 -0.00038
Br1 0.00064 -0.00153 -0.00117
Br2 0.00133 -0.00329 -0.00329
Br3 0.00039 -0.00050 0.00090
Br4 -0.00026 -0.00029 0.00037
Br5 0.00053 0.00093 -0.00026
Br6 0.00126 -0.00137 0.00047
Br7 0.00002 0.00342 0.00171
Br8 0.00057 -0.00009 -0.00008
Br9 0.00071 -0.00013 0.00041
Br10 -0.00001 -0.00137 -0.00007
Br11 -0.00027 -0.00143 -0.00121
Br12 0.00645 0.00256 -0.00199
Br13 0.00086 -0.00184 -0.00145
Br14 -0.00255 0.00093 0.00007
Br15 0.00001 0.00085 0.00061
Br16 -0.00087 0.00090 0.00100
Br17 -0.00068 -0.00063 -0.00080
Br18 0.00030 -0.00038 -0.00019
Br19 0.00072 0.00083 0.00057
Br20 0.00030 -0.00031 0.00087
Br21 0.00142 -0.00392 0.00050
Br22 -0.00046 -0.00098 0.00052
Br23 -0.00080 -0.00215 0.00027
Br24 0.00026 0.00183 -0.00093
Tl1 0.00033 -0.00032 0.00166
Tl2 -0.00053 -0.00043 0.00052
Tl3 0.00034 -0.00024 -0.00098
Tl4 -0.00050 0.00084 0.00063
Tl5 -0.00089 -0.00097 0.00008
Tl6 -0.00154 0.00087 -0.00005
Tl7 0.00014 0.00059 -0.00058
Tl8 -0.00139 0.00107 0.00115
Tl9 0.00024 -0.00044 0.00036
Tl10 0.00045 -0.00084 -0.00057
Tl11 0.00181 -0.00231 -0.00149
Tl12 0.00005 0.00070 0.00143
Tl13 0.00107 -0.00026 0.00012
Tl14 -0.00005 0.00077 -0.00117
Tl15 0.00097 0.00070 -0.00025
Tl16 0.00044 -0.00050 0.00045

Cl1 moved by -0.01500 -0.00003 -0.00003
Cl1 0.03295 -0.01754 -0.01491
Cl2 -0.00995 0.00276 0.00726
Cl3 -0.00033 -0.00048 -0.00034
Cl4 -0.00026 0.00157 0.00152
Sc1 -0.01065 0.01261 0.01146
Sc2 0.00017 -0.00071 -0.00099
Fe1 0.00143 -0.00057 0.00115
Fe2 0.00014 0.00098 -0.00069
Br1 -0.00146 0.00047 -0.00208
Br2 -0.00108 0.00166 0.00058
Br3 0.00012 -0.00009 0.00083
Br4 -0.00086 0.00033 -0.00007
Br5 0.00006 0.00144 -0.00070
Br6 -0.00113 0.00187 -0.00097
Br7 -0.00116 -0.00505 -0.00346
Br8 -0.00082 -0.00062 -0.00035
Br9 0.00057 -0.00014 0.00047
Br10 -0.00095 -0.00030 0.00014
Br11 -0.00066 -0.00146 -0.00084
Br12 -0.00583 0.00060 0.00404
Br13 -0.00006 -0.00028 -0.00014
Br14 0.00120 -0.00072 -0.00176
Br15 0.00059 0.00035 0.00024
Br16 -0.00051 0.00050 -0.00094
Br17 -0.00090 -0.00063 -0.00048
Br18 0.00072 -0.00084 0.00077
Br19 0.00078 0.00084 0.00071
Br20 0.00055 -0.00040 0.00099
Br21 0.00020 0.00423 -0.00079
Br22 -0.00017 -0.00108 0.00074
Br23 0.00004 -0.00105 0.00015
Br24 0.00063 0.00142 0.00117
Tl1 0.00046 0.00020 0.00038
Tl2 0.00005 -0.00095 0.00047
Tl3 -0.00021 -0.00024 -0.00045
Tl4 -0.00008 0.00017 0.00078
Tl5 -0.00075 -0.00056 -0.00059
Tl6 0.00111 -0.00025 -0.00008
Tl7 0.00056 0.00098 -0.00094
Tl8 0.00082 -0.00178 0.00043
Tl9 -0.00026 0.00102 -0.00067
Tl10 -0.00115 0.00027 -0.00028
Tl11 -0.00083 0.00144 -0.00380
Tl12 -0.00055 0.00090 0.00176
Tl13 -0.00160 -0.00106 0.00172
Tl14 -0.00052 0.00069 -0.00159
Tl15 -0.00071 0.00011 -0.00019
Tl16 0.00027 -0.00062 0.00034

Cl1 moved by 0.00006 0.01500 0.00001
Cl1 0.01930 -0.05875 -0.03636
Cl2 -0.00508 -0.00195 0.00225
Cl3 -0.00078 -0.00076 -0.00110
Cl4 -0.00023 0.00170 0.00161
Sc1 -0.01117 0.03601 0.02841
Sc2 -0.00001 -0.00090 -0.00138
Fe1 0.00148 -0.00171 0.00109
Fe2 0.00075 0.00143 -0.00184
Br1 0.00082 -0.00017 -0.00218
Br2 -0.00155 0.00664 0.00401
Br3 0.00055 0.00063 0.00104
Br4 -0.00052 0.00019 -0.00017
Br5 0.00021 0.00217 -0.00088
Br6 -0.00226 0.00309 -0.00137
Br7 0.00556 0.00539 0.00265
Br8 -0.00011 0.00164 -0.00012
Br9 0.00066 -0.00032 0.00073
Br10 -0.00090 -0.00060 -0.00042
Br11 -0.00040 -0.00158 -0.00020
Br12 0.00026 0.00067 0.00091
Br13 -0.00039 0.00028 0.00032
Br14 0.00023 -0.00340 0.00150
Br15 0.00081 0.00052 0.00194
Br16 -0.00057 0.00066 0.00025
Br17 -0.00082 -0.00064 -0.00047
Br18 0.00064 -0.00090 0.00145
Br19 0.00074 0.00096 0.00032
Br20 0.00036 -0.00013 0.00174
Br21 -0.00454 0.00978 -0.00280
Br22 -0.00033 -0.00100 0.00114
Br23 0.00016 -0.00028 -0.00038
Br24 0.00023 0.00215 -0.00233
Tl1 0.00063 0.00087 0.00049
Tl2 0.00010 -0.00190 -0.00005
Tl3 0.00007 -0.00007 -0.00038
Tl4 0.00009 -0.00044 0.00102
Tl5 -0.00078 -0.00050 -0.00044
Tl6 0.00040 -0.00068 -0.00041
Tl7 0.00040 0.00096 -0.00146
Tl8 0.00113 0.00171 0.00190
Tl9 -0.00125 -0.00041 0.00168
Tl10 -0.00037 -0.00044 -0.00081
Tl11 -0.00113 0.00195 -0.00262
Tl12 -0.00078 0.00067 0.00008
Tl13 -0.00084 0.00007 0.00231
Tl14 -0.00043 0.00040 -0.00176
Tl15 -0.00057 -0.00227 0.00037
Tl16 0.00026 -0.00074 0.00073

Cl1 moved by -0.00006 -0.01500 -0.00001
Cl1 -0.01781 0.05904 0.03602
Cl2 0.00617 0.00342 -0.00056
Cl3 -0.00062 -0.00007 -0.00026
Cl4 0.00003 0.00115 0.00127
Sc1 0.01086 -0.03423 -0.02482
Sc2 -0.00025 0.00055 -0.00030
Fe1 -0.00085 0.00198 0.00129
Fe2 0.00097 0.00029 0.00075
Br1 -0.00167 -0.00084 -0.00108
Br2 0.00179 -0.00813 -0.00666
Br3 -0.00003 -0.00122 0.00069
Br4 -0.00060 -0.00017 0.00048
Br5 0.00038 0.00019 -0.00008
Br6 0.00246 -0.00264 0.00090
Br7 -0.00659 -0.00696 -0.00434
Br8 -0.00015 -0.00236 -0.00031
Br9 0.00062 0.00004 0.00015
Br10 -0.00005 -0.00105 0.00049
Br11 -0.00053 -0.00132 -0.00184
Br12 0.00025 0.00247 0.00125
Br13 0.00121 -0.00243 -0.00193
Br14 -0.00155 0.00357 -0.00317
Br15 -0.00022 0.00069 -0.00112
Br16 -0.00081 0.00074 -0.00016
Br17 -0.00075 -0.00062 -0.00081
Br18 0.00037 -0.00030 -0.00087
Br19 0.00076 0.00070 0.00096
Br20 0.00049 -0.00058 0.00013
Br21 0.00599 -0.00923 0.00246
Br22 -0.00030 -0.00106 0.00013
Br23 -0.00091 -0.00292 0.00080
Br24 0.00066 0.00109 0.00260
Tl1 0.00016 -0.00100 0.00156
Tl2 -0.00057 0.00052 0.00102
Tl3 0.00004 -0.00041 -0.00105
Tl4 -0.00066 0.00145 0.00040
Tl5 -0.00086 -0.00102 -0.00010
Tl6 -0.00082 0.00133 0.00027
Tl7 0.00030 0.00060 -0.00007
Tl8 -0.00184 -0.00250 -0.00039
Tl9 0.00122 0.00103 -0.00199
Tl10 -0.00029 -0.00018 -0.00007
Tl11 0.00229 -0.00291 -0.00252
Tl12 0.00026 0.00093 0.00310
Tl13 0.00029 -0.00140 -0.00047
Tl14 -0.00013 0.00106 -0.00099
Tl15 0.00082 0.00307 -0.00082
Tl16 0.00046 -0.00037 0.00005

Cl1 moved by 0.00005 0.00491 0.01417
Cl1 0.02205 -0.05407 -0.07233
Cl2 -0.00769 -0.00009 0.00272
Cl3 -0.00031 -0.00089 0.00342
Cl4 -0.00024 0.00170 0.00207
Sc1 -0.01462 0.04126 0.04319
Sc2 -0.00004 -0.00045 -0.00252
Fe1 0.00111 -0.00094 0.00215
Fe2 0.00070 0.00003 -0.00371
Br1 -0.00044 -0.00073 -0.00192
Br2 -0.00188 0.00719 0.00520
Br3 0.00041 0.00019 0.00050
Br4 -0.00050 -0.00032 0.00040
Br5 0.00023 0.00178 -0.00080
Br6 -0.00045 0.00079 -0.00083
Br7 0.00463 0.00441 0.00028
Br8 -0.00069 0.00012 -0.00039
Br9 0.00075 -0.00049 0.00134
Br10 -0.00091 -0.00062 -0.00124
Br11 -0.00036 -0.00147 -0.00003
Br12 -0.00037 0.00079 0.00144
Br13 -0.00045 0.00041 0.00059
Br14 0.00041 -0.00078 0.01266
Br15 0.00073 0.00092 0.00266
Br16 -0.00067 0.00072 0.00128
Br17 -0.00085 -0.00072 -0.00018
Br18 0.00053 -0.00074 0.00162
Br19 0.00072 0.00082 0.00072
Br20 0.00046 0.00045 0.00246
Br21 -0.00095 0.00284 -0.00449
Br22 -0.00049 -0.00106 0.00198
Br23 0.00029 -0.00038 -0.00049
Br24 0.00038 0.00137 0.00008
Tl1 0.00142 0.00054 -0.00038
Tl2 0.00017 -0.00159 -0.00062
Tl3 -0.00021 0.00026 -0.00097
Tl4 -0.00029 0.00004 0.00121
Tl5 -0.00072 -0.00021 -0.00123
Tl6 0.00040 -0.00072 0.00021
Tl7 0.00031 0.00070 -0.00192
Tl8 0.00210 0.00120 0.00440
Tl9 -0.00032 0.00140 0.00107
Tl10 0.00013 -0.00160 -0.00073
Tl11 -0.00109 0.00062 -0.00147
Tl12 -0.00118 -0.00018 -0.00034
Tl13 -0.00176 -0.00126 0.00439
Tl14 -0.00038 0.00023 -0.00218
Tl15 -0.00029 -0.00142 0.00102
Tl16 0.00023 -0.00006 -0.00027

Cl1 moved by -0.00005 -0.00491 -0.01417
Cl1 -0.02019 0.05288 0.07151
Cl2 0.00866 0.00158 -0.00100
Cl3 -0.00110 0.00010 -0.00492
Cl4 0.00004 0.00116 0.00080
Sc1 0.01388 -0.03794 -0.03928
Sc2 -0.00022 0.00010 0.00084
Fe1 -0.00045 0.00119 0.00021
Fe2 0.00102 0.00171 0.00265
Br1 -0.00038 -0.00029 -0.00135
Br2 0.00210 -0.00866 -0.00776
Br3 0.00011 -0.00076 0.00124
Br4 -0.00062 0.00035 -0.00009
Br5 0.00036 0.00060 -0.00017
Br6 0.00056 -0.00024 0.00032
Br7 -0.00569 -0.00603 -0.00206
Br8 0.00044 -0.00081 -0.00003
Br9 0.00053 0.00021 -0.00047
Br10 -0.00004 -0.00103 0.00133
Br11 -0.00057 -0.00143 -0.00202
Br12 0.00089 0.00236 0.00072
Br13 0.00127 -0.00256 -0.00220
Br14 -0.00172 0.00097 -0.01389
Br15 -0.00015 0.00026 -0.00187
Br16 -0.00072 0.00068 -0.00119
Br17 -0.00073 -0.00054 -0.00110
Br18 0.00048 -0.00047 -0.00104
Br19 0.00078 0.00085 0.00056
Br20 0.00039 -0.00117 -0.00059
Br21 0.00256 -0.00257 0.00414
Br22 -0.00014 -0.00099 -0.00072
Br23 -0.00105 -0.00283 0.00091
Br24 0.00051 0.00188 0.00012
Tl1 -0.00061 -0.00065 0.00243
Tl2 -0.00063 0.00019 0.00161
Tl3 0.00033 -0.00074 -0.00045
Tl4 -0.00028 0.00097 0.00019
Tl5 -0.00093 -0.00131 0.00070
Tl6 -0.00082 0.00136 -0.00033
Tl7 0.00040 0.00086 0.00039
Tl8 -0.00272 -0.00195 -0.00290
Tl9 0.00029 -0.00080 -0.00139
Tl10 -0.00080 0.00098 -0.00015
Tl11 0.00226 -0.00155 -0.00369
Tl12 0.00064 0.00176 0.00352
Tl13 0.00120 -0.00006 -0.00256
Tl14 -0.00019 0.00124 -0.00058
Tl15 0.00053 0.00221 -0.00146
Tl16 0.00048 -0.00107 0.00107

Cl2 moved by 0.01500 0.00003 0.00003
Cl1 0.01078 -0.00468 -0.00588
Cl2 -0.07885 -0.01980 0.00573
Cl3 -0.00101 -0.00057 -0.00074
Cl4 -0.00011 0.00143 0.00137
Sc1 0.04580 0.01685 -0.00182
Sc2 -0.00050 -0.00029 -0.00074
Fe1 0.00020 -0.00085 0.00069
Fe2 0.00107 0.00096 -0.00059
Br1 0.00060 0.00140 -0.00162
Br2 0.00039 0.00534 0.00205
Br3 0.00104 -0.00044 0.00148
Br4 -0.00046 0.00010 0.00001
Br5 0.00102 0.00078 -0.00108
Br6 0.00141 0.00212 -0.00036
Br7 0.00826 0.00270 -0.00119
Br8 -0.00153 -0.00183 -0.00012
Br9 0.00089 -0.00026 0.00056
Br10 -0.00021 0.00009 0.00022
Br11 0.00012 -0.00204 -0.00216
Br12 0.00067 0.00126 0.00188
Br13 0.00050 -0.00108 -0.00085
Br14 0.00740 -0.00275 0.00516
Br15 0.00016 0.00072 0.00047
Br16 -0.00081 0.00072 0.00028
Br17 -0.00067 -0.00037 -0.00128
Br18 0.00053 -0.00058 0.00044
Br19 0.00084 0.00090 0.00039
Br20 0.00022 -0.00056 0.00091
Br21 0.00042 0.00451 -0.00455
Br22 -0.00044 -0.00088 0.00088
Br23 -0.00036 -0.00129 -0.00006
Br24 0.00022 0.00169 0.00046
Tl1 0.00221 -0.00057 0.00346
Tl2 0.00052 -0.00100 0.00043
Tl3 -0.00065 0.00026 -0.00043
Tl4 0.00023 0.00006 0.00062
Tl5 -0.00099 -0.00063 -0.00039
Tl6 0.00023 0.00108 -0.00039
Tl7 0.00037 0.00073 -0.00048
Tl8 -0.00252 0.00071 0.00038
Tl9 -0.00079 0.00008 0.00069
Tl10 -0.00123 0.00016 -0.00039
Tl11 0.00285 -0.00016 -0.00381
Tl12 -0.00148 0.00012 0.00053
Tl13 0.00387 -0.00308 0.00068
Tl14 -0.00025 0.00073 -0.00136
Tl15 -0.00051 -0.00114 0.00006
Tl16 0.00050 -0.00065 0.00044

Cl2 moved by -0.01500 -0.00003 -0.00003
Cl1 -0.01004 0.00665 0.00757
Cl2 0.07594 0.01969 -0.00364
Cl3 -0.00040 -0.00027 -0.00066
Cl4 -0.00008 0.00143 0.00150
Sc1 -0.04140 -0.01495 0.00292
Sc2 0.00022 -0.00009 -0.00094
Fe1 0.00043 0.00112 0.00169
Fe2 0.00065 0.00079 -0.00048
Br1 -0.00143 -0.00246 -0.00162
Br2 -0.00019 -0.00686 -0.00468
Br3 -0.00052 -0.00013 0.00026
Br4 -0.00065 -0.00007 0.00030
Br5 -0.00043 0.00159 0.00011
Br6 -0.00131 -0.00164 -0.00015
Br7 -0.00924 -0.00432 -0.00059
Br8 0.00129 0.00114 -0.00031
Br9 0.00041 -0.00001 0.00032
Br10 -0.00074 -0.00176 -0.00016
Br11 -0.00105 -0.00086 0.00012
Br12 -0.00015 0.00188 0.00021
Br13 0.00030 -0.00104 -0.00075
Br14 -0.00859 0.00290 -0.00660
Br15 0.00043 0.00049 0.00037
Br16 -0.00057 0.00069 -0.00019
Br17 -0.00090 -0.00088 -0.00003
Br18 0.00049 -0.00064 0.00015
Br19 0.00066 0.00078 0.00088
Br20 0.00062 -0.00017 0.00096
Br21 0.00111 -0.00418 0.00421
Br22 -0.00020 -0.00117 0.00039
Br23 -0.00040 -0.00191 0.00047
Br24 0.00066 0.00157 -0.00024
Tl1 -0.00143 0.00044 -0.00137
Tl2 -0.00100 -0.00039 0.00055
Tl3 0.00077 -0.00074 -0.00101
Tl4 -0.00081 0.00094 0.00079
Tl5 -0.00066 -0.00089 -0.00013
Tl6 -0.00070 -0.00040 0.00025
Tl7 0.00033 0.00083 -0.00105
Tl8 0.00160 -0.00147 0.00109
Tl9 0.00076 0.00049 -0.00098
Tl10 0.00052 -0.00068 -0.00041
Tl11 -0.00164 -0.00078 -0.00135
Tl12 0.00096 0.00146 0.00263
Tl13 -0.00432 0.00168 0.00113
Tl14 -0.00032 0.00073 -0.00140
Tl15 0.00077 0.00193 -0.00050
Tl16 0.00022 -0.00047 0.00035

Cl2 moved by 0.00006 0.01500 0.00001
Cl1 -0.00163 -0.00164 0.00097
Cl2 -0.01972 -0.03892 0.00362
Cl3 -0.00092 -0.00049 -0.00069
Cl4 -0.00012 0.00154 0.00133
Sc1 0.01604 0.01492 -0.00004
Sc2 -0.00046 -0.00049 -0.00041
Fe1 0.00041 -0.00294 0.00079
Fe2 0.00100 0.00098 -0.00063
Br1 0.00106 0.00195 -0.00188
Br2 0.00411 0.00586 0.00220
Br3 0.00008 0.00165 0.00070
Br4 -0.00038 0.00017 -0.00018
Br5 -0.00010 0.00310 -0.00026
Br6 -0.00147 0.00174 -0.00015
Br7 0.00267 0.00045 -0.00107
Br8 0.00135 0.00334 -0.00033
Br9 0.00091 -0.00013 0.00025
Br10 0.00001 0.00037 0.00025
Br11 -0.00039 -0.00196 0.00004
Br12 0.00025 0.00119 0.00143
Br13 0.00039 -0.00108 -0.00089
Br14 -0.00184 -0.00211 -0.00050
Br15 0.00037 0.00051 0.00048
Br16 -0.00069 0.00076 0.00029
Br17 -0.00064 -0.00039 -0.00146
Br18 0.00046 -0.00061 0.00049
Br19 0.00078 0.00092 0.00033
Br20 0.00020 -0.00064 0.00087
Br21 0.00456 0.00530 -0.00562
Br22 -0.00031 -0.00098 0.00087
Br23 -0.00034 -0.00096 -0.00021
Br24 0.00053 0.00195 -0.00165
Tl1 0.00042 0.00088 0.00128
Tl2 -0.00011 -0.00184 -0.00001
Tl3 0.00006 -0.00045 -0.00040
Tl4 -0.00004 -0.00015 0.00081
Tl5 -0.00089 -0.00073 -0.00032
Tl6 -0.00126 0.00488 0.00028
Tl7 0.00025 0.00108 -0.00098
Tl8 -0.00118 0.00071 0.00037
Tl9 -0.00081 0.00039 0.00065
Tl10 -0.00053 -0.00045 -0.00089
Tl11 0.00112 0.00066 -0.00293
Tl12 -0.00072 0.00116 0.00092
Tl13 -0.00234 0.00210 0.00257
Tl14 -0.00024 0.00075 -0.00121
Tl15 -0.00031 -0.00147 0.00009
Tl16 0.00038 -0.00089 0.00082

Cl2 moved by -0.00006 -0.01500 -0.00001
Cl1 0.00217 0.00375 0.00092
Cl2 0.02014 0.04021 -0.00188
Cl3 -0.00048 -0.00034 -0.00070
Cl4 -0.00008 0.00132 0.00155
Sc1 -0.01476 -0.01486 0.00140
Sc2 0.00020 0.00011 -0.00128
Fe1 0.00024 0.00322 0.00159
Fe2 0.00072 0.00077 -0.00044
Br1 -0.00193 -0.00304 -0.00134
Br2 -0.00377 -0.00731 -0.00479
Br3 0.00042 -0.00223 0.00101
Br4 -0.00073 -0.00015 0.00048
Br5 0.00067 -0.00072 -0.00069
Br6 0.00164 -0.00121 -0.00037
Br7 -0.00385 -0.00213 -0.00070
Br8 -0.00162 -0.00408 -0.00010
Br9 0.00038 -0.00013 0.00063
Br10 -0.00098 -0.00205 -0.00020
Br11 -0.00054 -0.00095 -0.00209
Br12 0.00027 0.00194 0.00072
Br13 0.00041 -0.00104 -0.00070
Br14 0.00046 0.00233 -0.00112
Br15 0.00022 0.00070 0.00037
Br16 -0.00069 0.00064 -0.00020
Br17 -0.00094 -0.00087 0.00017
Br18 0.00055 -0.00060 0.00010
Br19 0.00072 0.00075 0.00095
Br20 0.00065 -0.00008 0.00100
Br21 -0.00288 -0.00492 0.00522
Br22 -0.00032 -0.00108 0.00039
Br23 -0.00041 -0.00223 0.00062
Br24 0.00035 0.00130 0.00193
Tl1 0.00037 -0.00103 0.00078
Tl2 -0.00036 0.00046 0.00098
Tl3 0.00006 -0.00004 -0.00104
Tl4 -0.00054 0.00116 0.00061
Tl5 -0.00075 -0.00079 -0.00022
Tl6 0.00066 -0.00383 -0.00038
Tl7 0.00045 0.00048 -0.00056
Tl8 0.00044 -0.00147 0.00113
Tl9 0.00077 0.00020 -0.00096
Tl10 -0.00017 -0.00011 0.00007
Tl11 0.00009 -0.00161 -0.00221
Tl12 0.00020 0.00044 0.00227
Tl13 0.00201 -0.00367 -0.00080
Tl14 -0.00033 0.00071 -0.00155
Tl15 0.00055 0.00229 -0.00052
Tl16 0.00033 -0.00022 -0.00004

Cl2 moved by 0.00005 0.00491 0.01417
Cl1 -0.00621 0.00150 0.00235
Cl2 -0.00166 -0.00959 -0.01992
Cl3 -0.00139 -0.00016 0.00039
Cl4 -0.00015 0.00123 0.00158
Sc1 0.00407 0.00420 0.00839
Sc2 0.00054 0.00082 -0.00188
Fe1 0.00043 -0.00078 0.00208
Fe2 0.00120 -0.00001 -0.00218
Br1 -0.00055 -0.00074 -0.00203
Br2 0.00379 0.00493 -0.00007
Br3 0.00010 0.00039 0.00059
Br4 -0.00050 -0.00053 0.00072
Br5 0.00022 0.00160 -0.00070
Br6 -0.00036 0.00091 -0.00040
Br7 -0.00024 -0.00082 -0.00076
Br8 0.00024 0.00063 -0.00028
Br9 0.00010 -0.00048 0.00106
Br10 -0.00005 0.00023 -0.00024
Br11 -0.00083 -0.00067 -0.00042
Br12 0.00067 0.00154 0.00122
Br13 0.00029 -0.00092 -0.00046
Br14 0.00352 -0.00074 -0.00011
Br15 -0.00015 0.00123 0.00123
Br16 -0.00081 0.00092 0.00146
Br17 -0.00108 -0.00137 0.00146
Br18 0.00043 -0.00046 0.00064
Br19 0.00059 0.00063 0.00085
Br20 0.00067 0.00049 0.00180
Br21 -0.00148 -0.00286 0.00047
Br22 -0.00036 -0.00097 0.00110
Br23 -0.00041 -0.00168 0.00021
Br24 0.00079 0.00102 -0.00090
Tl1 0.00096 0.00010 0.00433
Tl2 -0.00009 -0.00116 0.00009
Tl3 -0.00003 0.00001 -0.00061
Tl4 -0.00038 0.00043 0.00037
Tl5 -0.00087 -0.00056 -0.00084
Tl6 -0.00057 0.00196 0.00118
Tl7 0.00040 0.00031 -0.00156
Tl8 -0.00022 -0.00036 0.00185
Tl9 0.00027 0.00070 -0.00022
Tl10 -0.00024 -0.00096 -0.00087
Tl11 0.00075 -0.00105 -0.00348
Tl12 -0.00047 0.00059 0.00122
Tl13 -0.00087 -0.00005 0.00257
Tl14 -0.00038 0.00059 -0.00185
Tl15 0.00007 0.00002 0.00055
Tl16 0.00029 -0.00006 0.00004

Cl2 moved by -0.00005 -0.00491 -0.01417
Cl1 0.00690 0.00059 -0.00047
Cl2 0.00277 0.01120 0.02153
Cl3 0.00002 -0.00067 -0.00180
Cl4 -0.00005 0.00162 0.00130
Sc1 -0.00364 -0.00428 -0.00703
Sc2 -0.00078 -0.00118 0.00019
Fe1 0.00022 0.00106 0.00029
Fe2 0.00051 0.00176 0.00111
Br1 -0.00027 -0.00028 -0.00123
Br2 -0.00347 -0.00639 -0.00259
Br3 0.00041 -0.00098 0.00114
Br4 -0.00062 0.00056 -0.00041
Br5 0.00036 0.00076 -0.00027
Br6 0.00049 -0.00038 -0.00011
Br7 -0.00096 -0.00088 -0.00101
Br8 -0.00049 -0.00134 -0.00015
Br9 0.00117 0.00020 -0.00018
Br10 -0.00092 -0.00191 0.00031
Br11 -0.00011 -0.00221 -0.00162
Br12 -0.00016 0.00159 0.00093
Br13 0.00052 -0.00120 -0.00113
Br14 -0.00484 0.00094 -0.00152
Br15 0.00076 -0.00003 -0.00038
Br16 -0.00056 0.00048 -0.00141
Br17 -0.00050 0.00010 -0.00270
Br18 0.00059 -0.00076 -0.00006
Br19 0.00091 0.00104 0.00043
Br20 0.00018 -0.00120 0.00006
Br21 0.00306 0.00316 -0.00072
Br22 -0.00027 -0.00109 0.00015
Br23 -0.00034 -0.00151 0.00022
Br24 0.00010 0.00222 0.00113
Tl1 -0.00016 -0.00030 -0.00200
Tl2 -0.00038 -0.00023 0.00091
Tl3 0.00015 -0.00049 -0.00082
Tl4 -0.00019 0.00058 0.00103
Tl5 -0.00077 -0.00096 0.00032
Tl6 0.00013 -0.00128 -0.00133
Tl7 0.00031 0.00125 0.00003
Tl8 -0.00050 -0.00038 -0.00036
Tl9 -0.00029 -0.00012 -0.00010
Tl10 -0.00047 0.00042 0.00003
Tl11 0.00046 0.00012 -0.00177
Tl12 -0.00005 0.00100 0.00197
Tl13 0.00037 -0.00121 -0.00077
Tl14 -0.00020 0.00087 -0.00091
Tl15 0.00018 0.00078 -0.00100
Tl16 0.00042 -0.00106 0.00076

Cl3 moved by 0.01500 0.00003 0.00003
Cl1 -0.00007 0.00096 0.00138
Cl2 0.00023 0.00055 0.00022
Cl3 -0.03724 -0.01503 -0.01205
Cl4 0.00092 0.00248 0.00103
Sc1 0.00103 0.00019 0.00044
Sc2 -0.00119 -0.00110 -0.00093
Fe1 0.00013 -0.00022 0.00116
Fe2 0.01139 0.01155 0.00822
Br1 -0.00030 -0.00046 -0.00156
Br2 0.00000 -0.00081 -0.00125
Br3 0.00049 0.00015 0.00123
Br4 -0.00007 0.00052 0.00033
Br5 0.00036 0.00119 -0.00049
Br6 0.00007 0.00026 -0.00020
Br7 -0.00072 -0.00103 -0.00049
Br8 -0.00006 -0.00036 -0.00010
Br9 0.00086 0.00010 0.00025
Br10 -0.00026 -0.00056 -0.00019
Br11 -0.00029 -0.00144 -0.00082
Br12 0.00645 0.00072 0.00412
Br13 0.00055 -0.00082 -0.00081
Br14 -0.00080 0.00003 -0.00069
Br15 0.00140 0.00638 -0.00031
Br16 0.01305 0.00239 0.00714
Br17 -0.00020 -0.00084 -0.00074
Br18 0.00211 -0.00608 -0.00298
Br19 0.00173 0.00224 -0.00002
Br20 0.00060 0.00040 0.00154
Br21 0.00050 -0.00001 -0.00011
Br22 -0.00230 -0.00168 -0.00009
Br23 -0.00071 -0.00119 0.00018
Br24 0.00023 0.00141 0.00109
Tl1 0.00022 -0.00019 0.00100
Tl2 -0.00029 -0.00049 -0.00002
Tl3 0.00034 -0.00024 -0.00043
Tl4 -0.00045 0.00020 0.00076
Tl5 -0.00104 -0.00165 -0.00153
Tl6 -0.00035 0.00044 -0.00019
Tl7 -0.00076 0.00023 -0.00080
Tl8 -0.00050 -0.00018 0.00048
Tl9 0.00016 0.00027 -0.00049
Tl10 -0.00020 0.00048 -0.00089
Tl11 0.00240 0.00134 -0.00454
Tl12 -0.00001 0.00087 0.00179
Tl13 -0.00018 -0.00065 0.00083
Tl14 0.00052 0.00046 -0.00146
Tl15 0.00026 0.00034 -0.00037
Tl16 0.00199 -0.00109 0.00135

Cl3 moved by -0.01500 -0.00003 -0.00003
Cl1 0.00066 0.00111 0.00047
Cl2 0.00083 0.00098 0.00155
Cl3 0.03592 0.01450 0.01091
Cl4 -0.00110 0.00042 0.00184
Sc1 -0.00045 -0.00018 0.00096
Sc2 0.00094 0.00071 -0.00077
Fe1 0.00052 0.00049 0.00121
Fe2 -0.00958 -0.01002 -0.00951
Br1 -0.00052 -0.00057 -0.00169
Br2 0.00024 -0.00074 -0.00141
Br3 0.00003 -0.00073 0.00050
Br4 -0.00103 -0.00047 -0.00002
Br5 0.00023 0.00118 -0.00047
Br6 0.00007 0.00027 -0.00031
Br7 -0.00041 -0.00065 -0.00127
Br8 -0.00019 -0.00036 -0.00033
Br9 0.00042 -0.00037 0.00062
Br10 -0.00071 -0.00111 0.00026
Br11 -0.00064 -0.00146 -0.00123
Br12 -0.00584 0.00240 -0.00191
Br13 0.00025 -0.00130 -0.00078
Br14 -0.00053 0.00017 -0.00090
Br15 -0.00076 -0.00517 0.00115
Br16 -0.01467 -0.00109 -0.00727
Br17 -0.00137 -0.00042 -0.00054
Br18 -0.00113 0.00483 0.00354
Br19 -0.00023 -0.00055 0.00128
Br20 0.00026 -0.00109 0.00035
Br21 0.00109 0.00033 -0.00020
Br22 0.00165 -0.00039 0.00149
Br23 -0.00005 -0.00200 0.00024
Br24 0.00065 0.00183 -0.00084
Tl1 0.00058 0.00006 0.00103
Tl2 -0.00020 -0.00089 0.00102
Tl3 -0.00021 -0.00024 -0.00100
Tl4 -0.00013 0.00080 0.00066
Tl5 -0.00035 0.00012 0.00087
Tl6 -0.00007 0.00020 0.00005
Tl7 0.00146 0.00135 -0.00074
Tl8 -0.00024 -0.00055 0.00100
Tl9 -0.00019 0.00032 0.00020
Tl10 -0.00049 -0.00102 0.00007
Tl11 -0.00146 -0.00235 -0.00037
Tl12 -0.00050 0.00072 0.00138
Tl13 -0.00032 -0.00059 0.00095
Tl14 -0.00108 0.00099 -0.00130
Tl15 -0.00001 0.00046 -0.00008
Tl16 -0.00132 0.00005 -0.00062

Cl3 moved by 0.00006 0.01500 0.00001
Cl1 0.00037 0.00069 0.00052
Cl2 0.00037 0.00069 0.00117
Cl3 -0.01500 -0.05412 -0.02921
Cl4 -0.00100 0.00182 0.00104
Sc1 0.00039 0.00056 -0.00093
Sc2 -0.00109 -0.00224 -0.00089
Fe1 0.00026 -0.00032 0.00073
Fe2 0.00905 0.03132 0.02143
Br1 -0.00032 -0.00031 -0.00145
Br2 0.00019 -0.00060 -0.00054
Br3 0.00070 0.00053 0.00157
Br4 -0.00014 0.00027 -0.00014
Br5 0.00026 0.00105 -0.00024
Br6 0.00010 0.00034 -0.00052
Br7 -0.00065 -0.00111 0.00019
Br8 -0.00013 -0.00037 -0.00012
Br9 0.00071 0.00079 0.00004
Br10 -0.00057 -0.00072 -0.00019
Br11 -0.00052 -0.00159 -0.00029
Br12 0.00038 0.00075 0.00097
Br13 0.00012 -0.00013 -0.00062
Br14 -0.00063 0.00013 -0.00027
Br15 0.00700 0.01328 -0.00245
Br16 0.00512 -0.00150 0.00167
Br17 -0.00090 0.00145 -0.00057
Br18 -0.00686 0.00715 0.00499
Br19 0.00280 0.00347 -0.00050
Br20 0.00107 0.00262 0.00312
Br21 0.00029 0.00018 0.00143
Br22 -0.00110 -0.00443 0.00312
Br23 -0.00090 -0.00036 -0.00031
Br24 0.00080 0.00202 -0.00235
Tl1 0.00020 -0.00099 0.00061
Tl2 -0.00041 0.00014 0.00016
Tl3 0.00000 -0.00007 -0.00038
Tl4 -0.00057 -0.00039 0.00098
Tl5 -0.00247 0.00111 0.00083
Tl6 -0.00019 0.00041 -0.00068
Tl7 0.00000 -0.00001 -0.00110
Tl8 -0.00042 -0.00012 0.00053
Tl9 -0.00070 -0.00071 -0.00117
Tl10 0.00069 -0.00073 0.00114
Tl11 0.00258 0.00179 -0.00279
Tl12 0.00017 0.00064 0.00021
Tl13 -0.00013 -0.00077 0.00118
Tl14 0.00032 -0.00178 -0.00099
Tl15 0.00018 0.00009 -0.00052
Tl16 0.00059 0.00013 0.00163

Cl3 moved by -0.00006 -0.01500 -0.00001
Cl1 0.00023 0.00138 0.00131
Cl2 0.00068 0.00084 0.00057
Cl3 0.01447 0.05516 0.02994
Cl4 0.00079 0.00103 0.00183
Sc1 0.00020 -0.00051 0.00234
Sc2 0.00082 0.00187 -0.00080
Fe1 0.00038 0.00058 0.00164
Fe2 -0.00814 -0.03126 -0.02459
Br1 -0.00051 -0.00072 -0.00180
Br2 0.00005 -0.00096 -0.00212
Br3 -0.00018 -0.00110 0.00018
Br4 -0.00097 -0.00025 0.00044
Br5 0.00033 0.00132 -0.00072
Br6 0.00003 0.00019 0.00001
Br7 -0.00048 -0.00057 -0.00195
Br8 -0.00013 -0.00034 -0.00030
Br9 0.00058 -0.00105 0.00083
Br10 -0.00038 -0.00093 0.00026
Br11 -0.00041 -0.00131 -0.00176
Br12 0.00014 0.00238 0.00115
Br13 0.00068 -0.00199 -0.00097
Br14 -0.00070 0.00007 -0.00132
Br15 -0.00661 -0.01243 0.00335
Br16 -0.00645 0.00295 -0.00154
Br17 -0.00069 -0.00270 -0.00070
Br18 0.00802 -0.00851 -0.00452
Br19 -0.00124 -0.00172 0.00172
Br20 -0.00021 -0.00335 -0.00125
Br21 0.00128 0.00014 -0.00171
Br22 0.00047 0.00239 -0.00175
Br23 0.00015 -0.00283 0.00073
Br24 0.00009 0.00123 0.00255
Tl1 0.00060 0.00086 0.00143
Tl2 -0.00007 -0.00151 0.00082
Tl3 0.00011 -0.00040 -0.00104
Tl4 0.00000 0.00140 0.00043
Tl5 0.00084 -0.00259 -0.00137
Tl6 -0.00023 0.00024 0.00055
Tl7 0.00070 0.00156 -0.00043
Tl8 -0.00033 -0.00063 0.00098
Tl9 0.00067 0.00134 0.00088
Tl10 -0.00140 0.00015 -0.00195
Tl11 -0.00141 -0.00270 -0.00231
Tl12 -0.00069 0.00095 0.00297
Tl13 -0.00036 -0.00048 0.00061
Tl14 -0.00089 0.00323 -0.00177
Tl15 0.00006 0.00071 0.00007
Tl16 0.00007 -0.00116 -0.00090

Cl3 moved by 0.00005 0.00491 0.01417
Cl1 -0.00002 0.00050 0.00517
Cl2 0.00043 0.00074 0.00207
Cl3 -0.01570 -0.04462 -0.06853
Cl4 -0.00004 0.00117 0.00116
Sc1 0.00046 -0.00090 -0.00307
Sc2 -0.00091 -0.00136 0.00024
Fe1 0.00029 0.00001 -0.00016
Fe2 0.01162 0.03407 0.03593
Br1 -0.00033 -0.00031 -0.00106
Br2 0.00013 0.00000 0.00021
Br3 0.00073 0.00064 0.00179
Br4 -0.00014 0.00031 -0.00104
Br5 0.00021 0.00091 0.00028
Br6 0.00012 0.00023 -0.00018
Br7 -0.00053 -0.00096 0.00042
Br8 -0.00010 -0.00043 0.00011
Br9 0.00073 0.00045 0.00015
Br10 -0.00058 -0.00116 0.00031
Br11 -0.00056 -0.00152 -0.00009
Br12 0.00070 0.00091 0.00130
Br13 0.00028 -0.00058 -0.00119
Br14 -0.00051 0.00003 0.00057
Br15 0.00272 0.00452 -0.00398
Br16 0.00848 0.00038 0.00240
Br17 -0.00033 -0.00008 -0.00082
Br18 -0.00593 0.00631 0.00265
Br19 0.00135 0.00137 -0.00002
Br20 0.00121 0.00291 0.00338
Br21 0.00037 0.00053 0.00205
Br22 -0.00170 -0.00225 0.01761
Br23 -0.00106 -0.00041 -0.00042
Br24 0.00054 0.00136 0.00006
Tl1 0.00017 -0.00073 0.00007
Tl2 -0.00105 -0.00017 -0.00064
Tl3 0.00036 0.00020 -0.00095
Tl4 -0.00026 -0.00004 0.00116
Tl5 -0.00398 0.00048 0.00368
Tl6 -0.00013 0.00019 -0.00112
Tl7 -0.00004 -0.00011 -0.00062
Tl8 -0.00049 0.00019 -0.00025
Tl9 -0.00115 -0.00180 -0.00105
Tl10 -0.00014 0.00111 0.00068
Tl11 0.00227 0.00053 -0.00081
Tl12 0.00052 -0.00010 -0.00016
Tl13 -0.00008 -0.00013 0.00020
Tl14 0.00005 -0.00100 -0.00039
Tl15 0.00016 -0.00006 -0.00090
Tl16 0.00185 -0.00138 0.00386

Cl3 moved by -0.00005 -0.00491 -0.01417
Cl1 0.00061 0.00153 -0.00319
Cl2 0.00061 0.00078 -0.00032
Cl3 0.01545 0.04698 0.06999
Cl4 -0.00014 0.00167 0.00173
Sc1 0.00013 0.00091 0.00444
Sc2 0.00067 0.00101 -0.00191
Fe1 0.00036 0.00025 0.00252
Fe2 -0.01113 -0.03550 -0.03954
Br1 -0.00050 -0.00072 -0.00218
Br2 0.00011 -0.00156 -0.00286
Br3 -0.00021 -0.00121 -0.00004
Br4 -0.00097 -0.00029 0.00133
Br5 0.00037 0.00147 -0.00124
Br6 0.00002 0.00030 -0.00033
Br7 -0.00059 -0.00072 -0.00219
Br8 -0.00016 -0.00029 -0.00053
Br9 0.00055 -0.00073 0.00074
Br10 -0.00037 -0.00050 -0.00024
Br11 -0.00036 -0.00138 -0.00195
Br12 -0.00018 0.00221 0.00082
Br13 0.00052 -0.00155 -0.00041
Br14 -0.00083 0.00016 -0.00215
Br15 -0.00210 -0.00327 0.00486
Br16 -0.00998 0.00105 -0.00231
Br17 -0.00124 -0.00120 -0.00046
Br18 0.00705 -0.00764 -0.00208
Br19 0.00013 0.00027 0.00129
Br20 -0.00036 -0.00364 -0.00153
Br21 0.00119 -0.00020 -0.00230
Br22 0.00110 0.00022 -0.01686
Br23 0.00030 -0.00277 0.00083
Br24 0.00034 0.00187 0.00022
Tl1 0.00063 0.00062 0.00196
Tl2 0.00059 -0.00122 0.00161
Tl3 -0.00024 -0.00069 -0.00049
Tl4 -0.00031 0.00104 0.00026
Tl5 0.00246 -0.00198 -0.00421
Tl6 -0.00029 0.00045 0.00098
Tl7 0.00074 0.00167 -0.00091
Tl8 -0.00027 -0.00092 0.00174
Tl9 0.00112 0.00240 0.00078
Tl10 -0.00056 -0.00166 -0.00149
Tl11 -0.00109 -0.00147 -0.00426
Tl12 -0.00105 0.00169 0.00333
Tl13 -0.00041 -0.00110 0.00157
Tl14 -0.00062 0.00247 -0.00237
Tl15 0.00009 0.00084 0.00045
Tl16 -0.00119 0.00033 -0.00311

Cl4 moved by 0.01500 0.00003 0.00003
Cl1 0.00046 0.00090 0.00083
Cl2 0.00051 0.00074 0.00082
Cl3 0.00032 -0.00133 -0.00033
Cl4 -0.03241 0.01828 0.01530
Sc1 -0.00001 0.00051 0.00088
Sc2 0.00939 -0.01193 -0.01007
Fe1 0.00095 0.00005 0.00132
Fe2 -0.00022 0.00162 -0.00049
Br1 -0.00075 -0.00042 -0.00199
Br2 0.00056 -0.00154 -0.00196
Br3 0.00015 -0.00026 0.00081
Br4 -0.00237 0.00076 0.00105
Br5 0.00002 0.00138 -0.00033
Br6 -0.00013 0.00043 0.00049
Br7 -0.00045 -0.00083 -0.00107
Br8 -0.00033 -0.00013 -0.00070
Br9 0.00115 -0.00404 0.00101
Br10 -0.00061 -0.00077 -0.00007
Br11 -0.00084 -0.00198 -0.00097
Br12 0.00000 0.00181 -0.00010
Br13 0.00162 -0.00313 -0.00249
Br14 -0.00040 -0.00017 -0.00061
Br15 0.00054 0.00033 0.00062
Br16 0.00053 -0.00081 0.00075
Br17 -0.00012 0.00347 0.00181
Br18 0.00120 -0.00028 0.00044
Br19 0.01204 -0.00065 -0.00522
Br20 0.00057 -0.00058 0.00096
Br21 0.00087 0.00015 -0.00018
Br22 0.00019 -0.00158 0.00050
Br23 -0.00016 -0.00163 -0.00004
Br24 0.00634 0.00261 -0.00276
Tl1 0.00061 -0.00057 0.00142
Tl2 0.00065 -0.00144 0.00020
Tl3 0.00077 -0.00187 0.00032
Tl4 -0.00005 0.00040 0.00054
Tl5 0.00076 -0.00031 -0.00121
Tl6 0.00001 0.00036 0.00013
Tl7 0.00116 0.00107 -0.00079
Tl8 -0.00029 -0.00037 0.00087
Tl9 -0.00006 0.00006 0.00049
Tl10 -0.00060 -0.00007 -0.00037
Tl11 0.00087 -0.00044 -0.00285
Tl12 -0.00047 0.00111 0.00151
Tl13 -0.00030 -0.00080 0.00118
Tl14 -0.00144 0.00135 -0.00139
Tl15 -0.00007 0.00023 -0.00003
Tl16 -0.00014 0.00030 0.00178

Cl4 moved by -0.01500 -0.00003 -0.00003
Cl1 0.00014 0.00117 0.00103
Cl2 0.00054 0.00078 0.00092
Cl3 -0.00170 0.00047 -0.00106
Cl4 0.03210 -0.01556 -0.01256
Sc1 0.00060 -0.00050 0.00052
Sc2 -0.00949 0.01171 0.00851
Fe1 -0.00031 0.00022 0.00106
Fe2 0.00194 0.00014 -0.00058
Br1 -0.00008 -0.00061 -0.00124
Br2 -0.00031 -0.00002 -0.00070
Br3 0.00037 -0.00032 0.00092
Br4 0.00124 -0.00073 -0.00085
Br5 0.00056 0.00099 -0.00064
Br6 0.00027 0.00010 -0.00102
Br7 -0.00066 -0.00085 -0.00070
Br8 0.00007 -0.00058 0.00027
Br9 0.00017 0.00375 -0.00011
Br10 -0.00035 -0.00089 0.00014
Br11 -0.00009 -0.00092 -0.00108
Br12 0.00052 0.00133 0.00224
Br13 -0.00080 0.00093 0.00084
Br14 -0.00094 0.00038 -0.00099
Br15 0.00006 0.00087 0.00023
Br16 -0.00191 0.00219 -0.00066
Br17 -0.00148 -0.00469 -0.00307
Br18 -0.00017 -0.00093 0.00015
Br19 -0.01071 0.00242 0.00667
Br20 0.00029 -0.00014 0.00090
Br21 0.00072 0.00017 -0.00013
Br22 -0.00081 -0.00048 0.00076
Br23 -0.00059 -0.00155 0.00046
Br24 -0.00535 0.00065 0.00292
Tl1 0.00021 0.00045 0.00061
Tl2 -0.00111 0.00002 0.00076
Tl3 -0.00087 0.00145 -0.00191
Tl4 -0.00051 0.00062 0.00088
Tl5 -0.00245 -0.00129 0.00075
Tl6 -0.00043 0.00028 -0.00026
Tl7 -0.00045 0.00050 -0.00075
Tl8 -0.00046 -0.00036 0.00062
Tl9 0.00001 0.00052 -0.00080
Tl10 -0.00011 -0.00046 -0.00045
Tl11 0.00035 -0.00050 -0.00227
Tl12 -0.00005 0.00049 0.00166
Tl13 -0.00019 -0.00044 0.00061
Tl14 0.00087 0.00010 -0.00137
Tl15 0.00031 0.00057 -0.00041
Tl16 0.00108 -0.00141 -0.00087

Cl4 moved by 0.00006 0.01500 0.00001
Cl1 0.00016 0.00131 0.00113
Cl2 0.00053 0.00087 0.00063
Cl3 0.00032 -0.00002 -0.00110
Cl4 0.01735 -0.06018 -0.03497
Sc1 0.00043 -0.00067 0.00012
Sc2 -0.01044 0.03743 0.02681
Fe1 0.00024 0.00073 -0.00006
Fe2 0.00196 -0.00096 -0.00067
Br1 -0.00057 -0.00076 -0.00255
Br2 -0.00064 0.00058 -0.00022
Br3 0.00019 -0.00008 0.00163
Br4 0.00029 -0.00355 0.00273
Br5 0.00072 0.00104 0.00095
Br6 0.00016 0.00023 -0.00001
Br7 -0.00059 -0.00086 -0.00071
Br8 0.00003 -0.00067 0.00100
Br9 -0.00452 0.00933 -0.00231
Br10 -0.00049 -0.00077 0.00052
Br11 0.00003 -0.00018 -0.00159
Br12 -0.00008 0.00211 -0.00160
Br13 -0.00156 0.00661 0.00484
Br14 -0.00061 0.00025 -0.00109
Br15 0.00021 0.00159 0.00001
Br16 -0.00312 0.00352 -0.00115
Br17 0.00541 0.00541 0.00266
Br18 0.00059 0.00156 0.00042
Br19 -0.00469 -0.00159 0.00195
Br20 0.00073 0.00056 0.00111
Br21 0.00081 -0.00003 0.00016
Br22 -0.00072 -0.00083 0.00018
Br23 -0.00030 -0.00172 0.00102
Br24 0.00042 0.00079 -0.00007
Tl1 -0.00064 -0.00071 0.00266
Tl2 -0.00019 -0.00092 0.00002
Tl3 -0.00159 0.00200 -0.00076
Tl4 -0.00086 0.00036 -0.00081
Tl5 -0.00096 -0.00018 0.00095
Tl6 -0.00037 0.00004 -0.00044
Tl7 -0.00039 -0.00195 -0.00017
Tl8 -0.00047 -0.00058 0.00109
Tl9 0.00014 0.00121 -0.00061
Tl10 0.00001 -0.00150 -0.00096
Tl11 0.00068 -0.00029 -0.00222
Tl12 0.00011 -0.00011 0.00188
Tl13 -0.00020 -0.00038 0.00069
Tl14 0.00022 -0.00029 -0.00169
Tl15 0.00017 0.00057 -0.00092
Tl16 0.00209 0.00171 0.00153

Cl4 moved by -0.00006 -0.01500 -0.00001
Cl1 0.00044 0.00076 0.00074
Cl2 0.00052 0.00065 0.00112
Cl3 -0.00174 -0.00080 -0.00029
Cl4 -0.01668 0.06106 0.03554
Sc1 0.00016 0.00070 0.00128
Sc2 0.00931 -0.03582 -0.02622
Fe1 0.00041 -0.00049 0.00242
Fe2 -0.00025 0.00271 -0.00039
Br1 -0.00025 -0.00027 -0.00068
Br2 0.00089 -0.00216 -0.00246
Br3 0.00033 -0.00050 0.00010
Br4 -0.00140 0.00354 -0.00251
Br5 -0.00015 0.00134 -0.00194
Br6 -0.00003 0.00030 -0.00049
Br7 -0.00052 -0.00081 -0.00107
Br8 -0.00030 -0.00003 -0.00144
Br9 0.00567 -0.00938 0.00315
Br10 -0.00047 -0.00089 -0.00044
Br11 -0.00096 -0.00273 -0.00046
Br12 0.00061 0.00102 0.00377
Br13 0.00236 -0.00866 -0.00640
Br14 -0.00072 -0.00006 -0.00050
Br15 0.00040 -0.00039 0.00084
Br16 0.00181 -0.00219 0.00128
Br17 -0.00689 -0.00657 -0.00386
Br18 0.00042 -0.00278 0.00017
Br19 0.00623 0.00321 -0.00072
Br20 0.00012 -0.00128 0.00076
Br21 0.00078 0.00035 -0.00047
Br22 0.00009 -0.00121 0.00109
Br23 -0.00045 -0.00148 -0.00060
Br24 0.00046 0.00245 0.00033
Tl1 0.00144 0.00062 -0.00062
Tl2 -0.00023 -0.00054 0.00092
Tl3 0.00166 -0.00249 -0.00069
Tl4 0.00029 0.00066 0.00222
Tl5 -0.00075 -0.00144 -0.00141
Tl6 -0.00005 0.00060 0.00032
Tl7 0.00110 0.00351 -0.00136
Tl8 -0.00028 -0.00015 0.00039
Tl9 -0.00018 -0.00064 0.00032
Tl10 -0.00072 0.00095 0.00013
Tl11 0.00054 -0.00066 -0.00290
Tl12 -0.00063 0.00170 0.00130
Tl13 -0.00029 -0.00086 0.00108
Tl14 -0.00079 0.00177 -0.00108
Tl15 0.00007 0.00022 0.00048
Tl16 -0.00134 -0.00287 -0.00073

Cl4 moved by 0.00005 0.00491 0.01417
Cl1 0.00017 0.00128 0.00158
Cl2 0.00046 0.00069 0.00097
Cl3 -0.00074 -0.00065 -0.00099
Cl4 0.01932 -0.05338 -0.07195
Sc1 0.00040 -0.00024 -0.00095
Sc2 -0.01333 0.04218 0.04041
Fe1 0.00012 -0.00072 -0.00168
Fe2 0.00165 -0.00015 0.00037
Br1 -0.00010 -0.00165 0.00315
Br2 -0.00070 0.00071 0.00003
Br3 0.00031 0.00054 0.00234
Br4 0.00064 -0.00063 0.01413
Br5 0.00065 0.00135 0.00152
Br6 0.00010 0.00027 0.00085
Br7 -0.00059 -0.00095 -0.00043
Br8 -0.00009 -0.00050 0.00116
Br9 -0.00112 0.00249 -0.00374
Br10 -0.00065 -0.00081 0.00142
Br11 0.00015 -0.00025 -0.00166
Br12 0.00016 0.00134 0.00094
Br13 -0.00178 0.00676 0.00574
Br14 -0.00058 -0.00021 -0.00061
Br15 0.00023 0.00120 0.00011
Br16 -0.00127 0.00117 -0.00052
Br17 0.00430 0.00424 0.00033
Br18 -0.00002 -0.00009 0.00014
Br19 -0.00678 0.00018 0.00238
Br20 0.00058 0.00013 0.00058
Br21 0.00089 -0.00019 0.00074
Br22 -0.00074 -0.00091 -0.00065
Br23 -0.00024 -0.00164 0.00121
Br24 -0.00001 0.00092 0.00034
Tl1 0.00011 0.00072 0.00224
Tl2 0.00022 -0.00186 0.00011
Tl3 -0.00170 0.00077 0.00054
Tl4 -0.00124 -0.00050 -0.00121
Tl5 -0.00257 -0.00173 0.00341
Tl6 -0.00032 -0.00012 -0.00085
Tl7 -0.00010 -0.00107 0.00042
Tl8 -0.00061 0.00019 0.00001
Tl9 0.00086 0.00091 -0.00147
Tl10 0.00004 -0.00116 -0.00152
Tl11 0.00035 0.00005 -0.00277
Tl12 -0.00025 0.00036 0.00209
Tl13 -0.00004 -0.00014 0.00001
Tl14 0.00024 -0.00032 -0.00118
Tl15 0.00008 0.00034 -0.00135
Tl16 0.00352 0.00107 0.00427

Cl4 moved by -0.00005 -0.00491 -0.01417
Cl1 0.00042 0.00078 0.00029
Cl2 0.00059 0.00083 0.00078
Cl3 -0.00065 -0.00016 -0.00041
Cl4 -0.01842 0.05291 0.07227
Sc1 0.00018 0.00027 0.00236
Sc2 0.01188 -0.03919 -0.03970
Fe1 0.00053 0.00098 0.00406
Fe2 0.00008 0.00188 -0.00146
Br1 -0.00073 0.00069 -0.00654
Br2 0.00095 -0.00229 -0.00271
Br3 0.00021 -0.00112 -0.00061
Br4 -0.00173 0.00065 -0.01345
Br5 -0.00008 0.00100 -0.00253
Br6 0.00003 0.00026 -0.00136
Br7 -0.00052 -0.00073 -0.00135
Br8 -0.00017 -0.00021 -0.00159
Br9 0.00242 -0.00282 0.00459
Br10 -0.00031 -0.00085 -0.00136
Br11 -0.00109 -0.00266 -0.00037
Br12 0.00035 0.00181 0.00115
Br13 0.00256 -0.00880 -0.00724
Br14 -0.00075 0.00040 -0.00098
Br15 0.00037 0.00001 0.00073
Br16 -0.00014 0.00027 0.00059
Br17 -0.00583 -0.00545 -0.00161
Br18 0.00105 -0.00110 0.00045
Br19 0.00821 0.00146 -0.00113
Br20 0.00027 -0.00084 0.00130
Br21 0.00070 0.00050 -0.00106
Br22 0.00012 -0.00115 0.00194
Br23 -0.00051 -0.00156 -0.00080
Br24 0.00090 0.00234 -0.00007
Tl1 0.00069 -0.00083 -0.00022
Tl2 -0.00065 0.00041 0.00082
Tl3 0.00178 -0.00124 -0.00202
Tl4 0.00065 0.00150 0.00263
Tl5 0.00086 0.00011 -0.00389
Tl6 -0.00010 0.00076 0.00073
Tl7 0.00081 0.00262 -0.00196
Tl8 -0.00013 -0.00094 0.00149
Tl9 -0.00089 -0.00032 0.00118
Tl10 -0.00074 0.00061 0.00070
Tl11 0.00086 -0.00098 -0.00233
Tl12 -0.00026 0.00124 0.00108
Tl13 -0.00046 -0.00111 0.00177
Tl14 -0.00081 0.00178 -0.00158
Tl15 0.00016 0.00046 0.00091
Tl16 -0.00266 -0.00221 -0.00347

Sc1 moved by 0.01500 0.00003 0.00003
Cl1 0.01121 -0.00989 -0.01019
Cl2 0.04220 0.01513 -0.00033
Cl3 0.00004 -0.00033 -0.00057
Cl4 -0.00041 0.00156 0.00151
Sc1 -0.11795 0.00273 0.00369
Sc2 0.00097 -0.00024 -0.00055
Fe1 0.00181 0.00116 0.00175
Fe2 0.00037 0.00091 -0.00067
Br1 -0.00144 -0.00122 -0.00229
Br2 0.00662 -0.00572 -0.00727
Br3 -0.00091 -0.00122 0.00016
Br4 -0.00102 0.00012 -0.00009
Br5 -0.00079 0.00101 -0.00018
Br6 -0.00015 0.00026 -0.00033
Br7 0.02735 0.00942 -0.00140
Br8 -0.00042 -0.00035 -0.00030
Br9 0.00012 -0.00006 0.00025
Br10 -0.00162 -0.00090 0.00048
Br11 -0.00153 -0.00110 -0.00014
Br12 -0.00094 0.00194 0.00208
Br13 0.00008 -0.00089 -0.00070
Br14 0.01009 -0.00695 0.00792
Br15 0.00095 0.00012 0.00038
Br16 -0.00054 0.00058 -0.00044
Br17 -0.00108 -0.00101 0.00032
Br18 0.00073 -0.00073 0.00002
Br19 0.00047 0.00044 0.00160
Br20 0.00113 -0.00024 0.00103
Br21 0.01065 -0.00620 0.00702
Br22 0.00025 -0.00137 0.00067
Br23 0.00032 -0.00093 0.00010
Br24 0.00119 0.00228 0.00006
Tl1 -0.00123 0.00234 -0.00491
Tl2 0.00046 -0.00173 -0.00011
Tl3 0.00068 -0.00097 -0.00053
Tl4 0.00045 -0.00024 0.00085
Tl5 -0.00066 -0.00071 -0.00064
Tl6 0.01245 -0.00603 0.00003
Tl7 0.00052 0.00082 -0.00108
Tl8 0.01160 -0.00616 0.00077
Tl9 -0.00193 0.00272 -0.00549
Tl10 0.00037 -0.00158 -0.00128
Tl11 0.00003 0.00251 0.00331
Tl12 -0.00103 0.00332 0.00665
Tl13 -0.00490 0.00349 0.00002
Tl14 -0.00056 0.00079 -0.00113
Tl15 -0.00408 0.00365 -0.00073
Tl16 0.00008 -0.00054 0.00068

Sc1 moved by -0.01500 -0.00003 -0.00003
Cl1 -0.01084 0.01195 0.01209
Cl2 -0.04501 -0.01546 0.00234
Cl3 -0.00144 -0.00051 -0.00083
Cl4 0.00021 0.00130 0.00137
Sc1 0.11997 -0.00199 -0.00244
Sc2 -0.00123 -0.00013 -0.00113
Fe1 -0.00116 -0.00089 0.00062
Fe2 0.00135 0.00084 -0.00040
Br1 0.00061 0.00020 -0.00097
Br2 -0.00626 0.00406 0.00451
Br3 0.00142 0.00063 0.00157
Br4 -0.00010 -0.00009 0.00039
Br5 0.00138 0.00135 -0.00079
Br6 0.00029 0.00027 -0.00018
Br7 -0.02590 -0.00983 -0.00047
Br8 0.00016 -0.00037 -0.00013
Br9 0.00116 -0.00022 0.00063
Br10 0.00065 -0.00075 -0.00041
Br11 0.00060 -0.00181 -0.00192
Br12 0.00146 0.00120 0.00007
Br13 0.00072 -0.00124 -0.00089
Br14 -0.01151 0.00706 -0.00941
Br15 -0.00035 0.00109 0.00047
Br16 -0.00085 0.00083 0.00052
Br17 -0.00050 -0.00025 -0.00160
Br18 0.00029 -0.00049 0.00057
Br19 0.00104 0.00122 -0.00031
Br20 -0.00027 -0.00048 0.00084
Br21 -0.00900 0.00657 -0.00740
Br22 -0.00088 -0.00069 0.00059
Br23 -0.00107 -0.00227 0.00032
Br24 -0.00030 0.00097 0.00019
Tl1 0.00206 -0.00248 0.00700
Tl2 -0.00091 0.00033 0.00109
Tl3 -0.00057 0.00050 -0.00090
Tl4 -0.00101 0.00124 0.00056
Tl5 -0.00099 -0.00081 0.00011
Tl6 -0.01293 0.00676 -0.00016
Tl7 0.00018 0.00074 -0.00045
Tl8 -0.01229 0.00533 0.00071
Tl9 0.00187 -0.00213 0.00513
Tl10 -0.00110 0.00106 0.00047
Tl11 0.00123 -0.00345 -0.00845
Tl12 0.00047 -0.00173 -0.00344
Tl13 0.00446 -0.00472 0.00176
Tl14 -0.00001 0.00068 -0.00163
Tl15 0.00427 -0.00286 0.00029
Tl16 0.00063 -0.00058 0.00011

Sc1 moved by 0.00006 0.01500 0.00001
Cl1 -0.01187 0.03525 0.02960
Cl2 0.01628 0.01565 0.00017
Cl3 -0.00051 0.00012 -0.00184
Cl4 0.00041 0.00074 0.00141
Sc1 0.00250 -0.13382 -0.01622
Sc2 -0.00016 0.00182 -0.00260
Fe1 -0.00142 0.00479 0.00193
Fe2 0.00072 0.00107 0.00116
Br1 -0.00153 -0.00240 -0.00202
Br2 -0.00784 0.02278 0.01939
Br3 -0.00074 -0.00223 0.00030
Br4 -0.00060 -0.00050 0.00157
Br5 0.00028 -0.00044 -0.00036
Br6 0.00156 -0.00317 -0.00024
Br7 0.01039 0.01034 -0.00141
Br8 0.00101 -0.00409 -0.00018
Br9 0.00057 -0.00064 0.00187
Br10 -0.00062 -0.00247 0.00011
Br11 -0.00009 0.00016 -0.00287
Br12 0.00050 0.00316 -0.00058
Br13 0.00098 -0.00174 -0.00090
Br14 -0.00735 0.01835 -0.01429
Br15 -0.00024 0.00081 -0.00054
Br16 -0.00079 0.00081 -0.00107
Br17 -0.00078 -0.00096 0.00052
Br18 0.00048 -0.00051 -0.00076
Br19 0.00068 0.00050 0.00187
Br20 0.00073 0.00022 -0.00017
Br21 -0.00617 0.02003 -0.01496
Br22 -0.00079 -0.00084 -0.00027
Br23 -0.00086 -0.00387 0.00235
Br24 -0.00019 -0.00078 0.00258
Tl1 0.00366 -0.00126 -0.00322
Tl2 -0.00199 0.00361 0.00301
Tl3 -0.00096 0.00181 -0.00161
Tl4 -0.00144 0.00260 -0.00011
Tl5 -0.00078 -0.00140 0.00031
Tl6 -0.00486 -0.00058 0.00055
Tl7 0.00034 0.00018 -0.00017
Tl8 -0.00446 -0.00145 0.00131
Tl9 0.00323 -0.00069 -0.00406
Tl10 -0.00244 0.00427 0.00267
Tl11 0.00372 -0.00501 0.00100
Tl12 0.00227 -0.00335 0.00449
Tl13 0.00453 0.01164 -0.00211
Tl14 -0.00013 0.00108 -0.00227
Tl15 0.00427 0.01062 -0.00274
Tl16 0.00051 -0.00018 -0.00061

Sc1 moved by -0.00006 -0.01500 -0.00001
Cl1 0.01334 -0.03500 -0.02988
Cl2 -0.01575 -0.01413 0.00159
Cl3 -0.00088 -0.00095 0.00045
Cl4 -0.00061 0.00212 0.00147
Sc1 -0.00208 0.13428 0.01833
Sc2 -0.00010 -0.00219 0.00091
Fe1 0.00207 -0.00451 0.00044
Fe2 0.00100 0.00068 -0.00223
Br1 0.00071 0.00137 -0.00124
Br2 0.00755 -0.02301 -0.02059
Br3 0.00125 0.00164 0.00143
Br4 -0.00052 0.00053 -0.00127
Br5 0.00031 0.00281 -0.00061
Br6 -0.00144 0.00370 -0.00028
Br7 -0.01118 -0.01201 -0.00037
Br8 -0.00125 0.00337 -0.00025
Br9 0.00071 0.00037 -0.00098
Br10 -0.00033 0.00081 -0.00003
Br11 -0.00084 -0.00305 0.00082
Br12 0.00001 -0.00002 0.00271
Br13 -0.00017 -0.00038 -0.00069
Br14 0.00642 -0.01866 0.01360
Br15 0.00083 0.00040 0.00138
Br16 -0.00058 0.00059 0.00115
Br17 -0.00079 -0.00030 -0.00179
Br18 0.00053 -0.00070 0.00135
Br19 0.00082 0.00117 -0.00060
Br20 0.00012 -0.00093 0.00203
Br21 0.00737 -0.01915 0.01371
Br22 0.00015 -0.00122 0.00153
Br23 0.00010 0.00068 -0.00192
Br24 0.00107 0.00403 -0.00235
Tl1 -0.00285 0.00115 0.00524
Tl2 0.00152 -0.00500 -0.00203
Tl3 0.00108 -0.00228 0.00018
Tl4 0.00087 -0.00160 0.00152
Tl5 -0.00087 -0.00012 -0.00084
Tl6 0.00440 0.00119 -0.00069
Tl7 0.00036 0.00138 -0.00136
Tl8 0.00374 0.00073 0.00019
Tl9 -0.00326 0.00127 0.00376
Tl10 0.00172 -0.00479 -0.00348
Tl11 -0.00250 0.00409 -0.00608
Tl12 -0.00278 0.00492 -0.00132
Tl13 -0.00507 -0.01299 0.00392
Tl14 -0.00044 0.00038 -0.00050
Tl15 -0.00398 -0.00970 0.00228
Tl16 0.00020 -0.00093 0.00140

Sc1 moved by 0.00005 0.00491 0.01417
Cl1 -0.01336 0.03605 0.04189
Cl2 0.00378 0.00506 0.00860
Cl3 -0.00087 -0.00178 -0.00429
Cl4 0.00024 0.00066 -0.00004
Sc1 0.00365 -0.05963 -0.12200
Sc2 0.00011 -0.00124 0.00284
Fe1 -0.00081 0.00211 -0.00019
Fe2 0.00099 0.00296 0.00533
Br1 -0.00085 -0.00114 -0.00055
Br2 -0.00818 0.02297 0.02782
Br3 -0.00024 -0.00093 0.00187
Br4 -0.00075 0.00105 -0.00170
Br5 0.00036 0.00055 0.00104
Br6 0.00096 -0.00103 0.00069
Br7 0.00291 0.00294 0.00507
Br8 0.00093 -0.00180 0.00072
Br9 0.00044 0.00089 -0.00137
Br10 -0.00050 -0.00162 0.00163
Br11 -0.00054 -0.00117 -0.00147
Br12 -0.00004 0.00183 0.00063
Br13 0.00065 -0.00177 -0.00225
Br14 0.00621 -0.00833 0.02043
Br15 0.00076 0.00018 -0.00245
Br16 -0.00056 0.00053 -0.00214
Br17 -0.00071 -0.00034 -0.00145
Br18 0.00059 -0.00077 -0.00166
Br19 0.00077 0.00107 -0.00014
Br20 0.00027 -0.00156 -0.00208
Br21 0.00616 -0.00691 0.01871
Br22 0.00003 -0.00130 -0.00201
Br23 -0.00007 -0.00120 0.00114
Br24 0.00068 0.00194 0.00092
Tl1 -0.00329 -0.00243 0.00246
Tl2 -0.00287 0.00349 0.00343
Tl3 0.00125 -0.00163 -0.00033
Tl4 0.00104 -0.00096 0.00100
Tl5 -0.00074 -0.00095 0.00174
Tl6 -0.00437 0.00057 -0.00533
Tl7 0.00027 0.00062 0.00120
Tl8 -0.00404 0.00001 -0.00433
Tl9 -0.00373 -0.00222 0.00117
Tl10 -0.00333 0.00453 0.00295
Tl11 0.00824 0.00200 0.00491
Tl12 0.00626 0.00280 0.00742
Tl13 0.00086 0.00272 -0.00578
Tl14 -0.00017 0.00061 0.00032
Tl15 0.00129 0.00327 -0.00647
Tl16 0.00035 -0.00071 0.00211

Sc1 moved by -0.00005 -0.00491 -0.01417
Cl1 0.01528 -0.03726 -0.04263
Cl2 -0.00237 -0.00339 -0.00684
Cl3 -0.00053 0.00095 0.00291
Cl4 -0.00044 0.00220 0.00292
Sc1 -0.00375 0.06074 0.12421
Sc2 -0.00036 0.00087 -0.00453
Fe1 0.00146 -0.00184 0.00257
Fe2 0.00073 -0.00121 -0.00640
Br1 0.00002 0.00011 -0.00271
Br2 0.00765 -0.02229 -0.02870
Br3 0.00075 0.00035 -0.00014
Br4 -0.00037 -0.00102 0.00200
Br5 0.00023 0.00182 -0.00200
Br6 -0.00084 0.00155 -0.00120
Br7 -0.00431 -0.00476 -0.00687
Br8 -0.00117 0.00108 -0.00115
Br9 0.00084 -0.00116 0.00225
Br10 -0.00046 -0.00004 -0.00157
Br11 -0.00039 -0.00173 -0.00057
Br12 0.00056 0.00130 0.00150
Br13 0.00015 -0.00036 0.00066
Br14 -0.00724 0.00794 -0.02155
Br15 -0.00016 0.00103 0.00330
Br16 -0.00082 0.00087 0.00223
Br17 -0.00086 -0.00092 0.00018
Br18 0.00042 -0.00044 0.00225
Br19 0.00074 0.00060 0.00141
Br20 0.00058 0.00085 0.00393
Br21 -0.00481 0.00777 -0.01945
Br22 -0.00066 -0.00076 0.00327
Br23 -0.00067 -0.00199 -0.00071
Br24 0.00020 0.00130 -0.00068
Tl1 0.00407 0.00229 -0.00044
Tl2 0.00239 -0.00487 -0.00245
Tl3 -0.00113 0.00116 -0.00111
Tl4 -0.00161 0.00196 0.00042
Tl5 -0.00090 -0.00057 -0.00227
Tl6 0.00393 0.00003 0.00516
Tl7 0.00043 0.00094 -0.00273
Tl8 0.00331 -0.00071 0.00585
Tl9 0.00371 0.00282 -0.00146
Tl10 0.00262 -0.00507 -0.00377
Tl11 -0.00712 -0.00296 -0.01008
Tl12 -0.00669 -0.00119 -0.00418
Tl13 -0.00137 -0.00391 0.00758
Tl14 -0.00040 0.00084 -0.00308
Tl15 -0.00103 -0.00249 0.00600
Tl16 0.00036 -0.00040 -0.00132

Sc2 moved by 0.01500 0.00003 0.00003
Cl1 0.00000 0.00116 0.00098
Cl2 0.00017 0.00043 0.00169
Cl3 -0.00176 -0.00137 -0.00120
Cl4 0.00923 -0.00830 -0.00832
Sc1 0.00139 -0.00003 0.00096
Sc2 -0.10855 0.00625 0.00004
Fe1 -0.00007 0.00022 0.00113
Fe2 0.00228 0.00211 0.00000
Br1 0.00024 -0.00042 -0.00163
Br2 -0.00018 -0.00062 -0.00124
Br3 0.00088 -0.00025 0.00087
Br4 0.00915 -0.00645 0.00825
Br5 0.00089 0.00076 -0.00057
Br6 0.00026 0.00015 -0.00067
Br7 -0.00082 -0.00120 0.00014
Br8 0.00009 -0.00049 -0.00054
Br9 0.01082 -0.00717 0.00897
Br10 0.00007 -0.00118 0.00007
Br11 0.00026 -0.00086 -0.00119
Br12 0.00100 0.00217 0.00097
Br13 0.00710 -0.00685 -0.00741
Br14 -0.00117 0.00020 -0.00102
Br15 -0.00074 0.00042 0.00072
Br16 -0.00081 0.00064 -0.00002
Br17 0.03287 0.01189 -0.00198
Br18 0.00024 -0.00069 0.00023
Br19 0.02876 0.01004 -0.00036
Br20 -0.00068 -0.00143 0.00027
Br21 0.00032 0.00027 -0.00037
Br22 -0.00152 -0.00130 0.00107
Br23 -0.00143 -0.00115 0.00103
Br24 -0.00082 0.00209 0.00111
Tl1 -0.00148 0.00216 -0.00388
Tl2 0.00043 -0.00183 -0.00029
Tl3 -0.00035 0.00245 0.00488
Tl4 -0.00096 0.00298 0.00583
Tl5 -0.00506 0.00268 -0.00100
Tl6 -0.00049 0.00036 0.00020
Tl7 -0.00398 0.00398 -0.00122
Tl8 -0.00062 -0.00031 0.00101
Tl9 -0.00168 0.00242 -0.00508
Tl10 0.00034 -0.00125 -0.00097
Tl11 0.00119 -0.00115 -0.00237
Tl12 0.00048 0.00010 0.00170
Tl13 -0.00012 -0.00059 0.00057
Tl14 0.01153 -0.00473 -0.00119
Tl15 0.00028 0.00042 -0.00050
Tl16 0.01304 -0.00671 0.00032

Sc2 moved by -0.01500 -0.00003 -0.00003
Cl1 0.00060 0.00091 0.00089
Cl2 0.00089 0.00109 0.00007
Cl3 0.00036 0.00054 -0.00019
Cl4 -0.00965 0.01123 0.01128
Sc1 -0.00081 0.00004 0.00044
Sc2 0.10822 -0.00675 -0.00171
Fe1 0.00071 0.00005 0.00125
Fe2 -0.00057 -0.00036 -0.00107
Br1 -0.00108 -0.00061 -0.00163
Br2 0.00043 -0.00093 -0.00142
Br3 -0.00036 -0.00033 0.00086
Br4 -0.01035 0.00644 -0.00788
Br5 -0.00031 0.00161 -0.00040
Br6 -0.00013 0.00038 0.00016
Br7 -0.00030 -0.00047 -0.00192
Br8 -0.00034 -0.00023 0.00011
Br9 -0.00944 0.00697 -0.00816
Br10 -0.00102 -0.00048 0.00000
Br11 -0.00119 -0.00204 -0.00085
Br12 -0.00049 0.00097 0.00117
Br13 -0.00614 0.00463 0.00571
Br14 -0.00017 0.00000 -0.00058
Br15 0.00134 0.00077 0.00012
Br16 -0.00057 0.00076 0.00010
Br17 -0.03157 -0.01174 0.00055
Br18 0.00078 -0.00053 0.00036
Br19 -0.03001 -0.00964 0.00180
Br20 0.00154 0.00071 0.00160
Br21 0.00127 0.00005 0.00007
Br22 0.00089 -0.00074 0.00020
Br23 0.00068 -0.00205 -0.00062
Br24 0.00171 0.00116 -0.00085
Tl1 0.00226 -0.00227 0.00588
Tl2 -0.00093 0.00047 0.00129
Tl3 0.00051 -0.00294 -0.00635
Tl4 0.00035 -0.00198 -0.00438
Tl5 0.00348 -0.00419 0.00047
Tl6 0.00006 0.00028 -0.00033
Tl7 0.00464 -0.00242 -0.00032
Tl8 -0.00012 -0.00043 0.00048
Tl9 0.00166 -0.00186 0.00482
Tl10 -0.00103 0.00069 0.00014
Tl11 0.00001 0.00023 -0.00275
Tl12 -0.00099 0.00148 0.00148
Tl13 -0.00037 -0.00065 0.00121
Tl14 -0.01216 0.00629 -0.00157
Tl15 -0.00003 0.00038 0.00006
Tl16 -0.01228 0.00549 0.00046

Sc2 moved by 0.00006 0.01500 0.00001
Cl1 0.00083 0.00031 0.00089
Cl2 0.00042 0.00046 0.00204
Cl3 -0.00160 -0.00247 -0.00124
Cl4 -0.01161 0.03706 0.03069
Sc1 0.00024 0.00201 -0.00111
Sc2 0.00616 -0.13366 -0.01720
Fe1 0.00009 0.00022 0.00267
Fe2 -0.00089 0.00553 0.00020
Br1 -0.00005 0.00017 -0.00245
Br2 0.00068 -0.00149 -0.00139
Br3 0.00057 0.00031 -0.00018
Br4 -0.00679 0.01861 -0.01407
Br5 -0.00018 0.00140 -0.00143
Br6 -0.00001 0.00040 -0.00132
Br7 -0.00053 -0.00112 0.00036
Br8 -0.00020 -0.00021 -0.00128
Br9 -0.00665 0.01983 -0.01546
Br10 -0.00097 -0.00069 -0.00090
Br11 -0.00090 -0.00372 0.00116
Br12 -0.00025 -0.00083 0.00345
Br13 -0.00785 0.02246 0.02025
Br14 -0.00079 -0.00036 0.00062
Br15 0.00035 -0.00102 0.00050
Br16 0.00074 -0.00281 0.00007
Br17 0.01233 0.01144 -0.00156
Br18 0.00166 -0.00426 0.00029
Br19 0.01130 0.01151 -0.00016
Br20 -0.00059 -0.00224 0.00043
Br21 0.00066 -0.00032 0.00132
Br22 -0.00040 -0.00273 0.00069
Br23 0.00003 -0.00011 -0.00151
Br24 0.00071 0.00308 -0.00161
Tl1 0.00345 -0.00062 -0.00271
Tl2 -0.00235 0.00384 0.00372
Tl3 0.00280 -0.00449 0.00267
Tl4 0.00219 -0.00374 0.00357
Tl5 0.00380 0.01086 -0.00311
Tl6 -0.00003 0.00063 -0.00106
Tl7 0.00472 0.01158 -0.00338
Tl8 -0.00020 0.00003 -0.00025
Tl9 0.00291 -0.00038 -0.00394
Tl10 -0.00218 0.00395 0.00217
Tl11 -0.00056 0.00168 -0.00331
Tl12 -0.00141 0.00284 0.00074
Tl13 -0.00025 -0.00122 0.00149
Tl14 -0.00473 -0.00012 -0.00076
Tl15 0.00011 -0.00020 0.00038
Tl16 -0.00476 -0.00143 0.00102

Sc2 moved by -0.00006 -0.01500 -0.00001
Cl1 -0.00023 0.00176 0.00098
Cl2 0.00063 0.00106 -0.00029
Cl3 0.00021 0.00164 -0.00016
Cl4 0.01227 -0.03621 -0.03005
Sc1 0.00035 -0.00200 0.00250
Sc2 -0.00677 0.13391 0.01632
Fe1 0.00056 0.00006 -0.00030
Fe2 0.00260 -0.00378 -0.00127
Br1 -0.00078 -0.00120 -0.00079
Br2 -0.00044 -0.00007 -0.00127
Br3 -0.00005 -0.00089 0.00190
Br4 0.00606 -0.01909 0.01529
Br5 0.00077 0.00097 0.00047
Br6 0.00014 0.00012 0.00081
Br7 -0.00059 -0.00056 -0.00213
Br8 -0.00005 -0.00050 0.00085
Br9 0.00752 -0.01955 0.01539
Br10 0.00001 -0.00097 0.00097
Br11 -0.00003 0.00082 -0.00320
Br12 0.00077 0.00397 -0.00133
Br13 0.00810 -0.02324 -0.02035
Br14 -0.00055 0.00056 -0.00221
Br15 0.00025 0.00222 0.00034
Br16 -0.00214 0.00422 0.00001
Br17 -0.01353 -0.01270 0.00027
Br18 -0.00062 0.00304 0.00030
Br19 -0.01011 -0.00984 0.00143
Br20 0.00144 0.00152 0.00145
Br21 0.00093 0.00064 -0.00163
Br22 -0.00023 0.00067 0.00057
Br23 -0.00078 -0.00308 0.00193
Br24 0.00018 0.00016 0.00186
Tl1 -0.00264 0.00049 0.00475
Tl2 0.00187 -0.00522 -0.00273
Tl3 -0.00268 0.00403 -0.00408
Tl4 -0.00276 0.00472 -0.00218
Tl5 -0.00549 -0.01250 0.00261
Tl6 -0.00039 0.00000 0.00093
Tl7 -0.00397 -0.00989 0.00183
Tl8 -0.00055 -0.00076 0.00174
Tl9 -0.00295 0.00097 0.00363
Tl10 0.00148 -0.00450 -0.00300
Tl11 0.00177 -0.00260 -0.00180
Tl12 0.00089 -0.00125 0.00244
Tl13 -0.00025 -0.00001 0.00029
Tl14 0.00412 0.00156 -0.00202
Tl15 0.00014 0.00100 -0.00082
Tl16 0.00550 0.00033 -0.00022

Sc2 moved by 0.00005 0.00491 0.01417
Cl1 0.00062 0.00029 -0.00058
Cl2 0.00058 0.00108 0.00008
Cl3 -0.00108 -0.00113 0.00021
Cl4 -0.01230 0.03682 0.04151
Sc1 0.00055 -0.00100 0.00437
Sc2 0.00268 -0.05919 -0.12242
Fe1 0.00057 0.00225 0.00669
Fe2 -0.00023 0.00288 -0.00181
Br1 -0.00060 -0.00171 -0.00454
Br2 0.00033 -0.00148 -0.00276
Br3 0.00007 -0.00160 -0.00210
Br4 0.00587 -0.00886 0.02192
Br5 0.00068 0.00087 -0.00315
Br6 0.00017 0.00016 -0.00224
Br7 -0.00053 -0.00058 -0.00160
Br8 -0.00001 -0.00054 -0.00219
Br9 0.00655 -0.00777 0.02038
Br10 -0.00013 -0.00114 -0.00267
Br11 -0.00011 -0.00106 -0.00015
Br12 0.00061 0.00186 0.00194
Br13 -0.00837 0.02317 0.02889
Br14 -0.00088 0.00104 -0.00256
Br15 0.00033 0.00000 0.00196
Br16 0.00022 -0.00051 0.00097
Br17 0.00271 0.00309 0.00526
Br18 0.00156 -0.00204 0.00115
Br19 0.00326 0.00408 0.00647
Br20 -0.00008 -0.00101 0.00193
Br21 0.00060 0.00115 -0.00195
Br22 -0.00031 -0.00173 0.00217
Br23 -0.00061 -0.00123 -0.00021
Br24 0.00006 0.00192 -0.00018
Tl1 -0.00297 -0.00223 0.00202
Tl2 -0.00317 0.00385 0.00389
Tl3 0.00737 0.00210 0.00574
Tl4 0.00638 0.00256 0.00668
Tl5 0.00022 0.00263 -0.00672
Tl6 -0.00010 0.00018 0.00164
Tl7 0.00158 0.00372 -0.00717
Tl8 -0.00031 -0.00056 0.00252
Tl9 -0.00319 -0.00157 0.00082
Tl10 -0.00303 0.00376 0.00255
Tl11 0.00180 -0.00192 -0.00231
Tl12 0.00106 -0.00065 0.00188
Tl13 -0.00031 -0.00077 0.00280
Tl14 -0.00437 0.00089 -0.00627
Tl15 0.00006 0.00021 0.00169
Tl16 -0.00379 -0.00026 -0.00452

Sc2 moved by -0.00005 -0.00491 -0.01417
Cl1 -0.00002 0.00178 0.00245
Cl2 0.00047 0.00045 0.00167
Cl3 -0.00032 0.00030 -0.00160
Cl4 0.01329 -0.03728 -0.04113
Sc1 0.00004 0.00101 -0.00297
Sc2 -0.00334 0.05996 0.12145
Fe1 0.00008 -0.00197 -0.00431
Fe2 0.00195 -0.00113 0.00074
Br1 -0.00023 0.00068 0.00129
Br2 -0.00009 -0.00008 0.00010
Br3 0.00045 0.00102 0.00381
Br4 -0.00670 0.00828 -0.02113
Br5 -0.00009 0.00151 0.00218
Br6 -0.00003 0.00037 0.00174
Br7 -0.00059 -0.00109 -0.00017
Br8 -0.00025 -0.00018 0.00176
Br9 -0.00553 0.00807 -0.01995
Br10 -0.00082 -0.00053 0.00273
Br11 -0.00081 -0.00183 -0.00189
Br12 -0.00010 0.00128 0.00019
Br13 0.00837 -0.02304 -0.02870
Br14 -0.00046 -0.00084 0.00096
Br15 0.00027 0.00121 -0.00111
Br16 -0.00161 0.00191 -0.00090
Br17 -0.00458 -0.00450 -0.00656
Br18 -0.00053 0.00082 -0.00055
Br19 -0.00146 -0.00229 -0.00519
Br20 0.00093 0.00030 -0.00006
Br21 0.00099 -0.00082 0.00164
Br22 -0.00032 -0.00033 -0.00091
Br23 -0.00014 -0.00196 0.00063
Br24 0.00083 0.00132 0.00042
Tl1 0.00379 0.00212 0.00004
Tl2 0.00270 -0.00524 -0.00290
Tl3 -0.00733 -0.00260 -0.00723
Tl4 -0.00686 -0.00154 -0.00521
Tl5 -0.00188 -0.00412 0.00621
Tl6 -0.00032 0.00045 -0.00177
Tl7 -0.00086 -0.00218 0.00562
Tl8 -0.00044 -0.00017 -0.00103
Tl9 0.00314 0.00213 -0.00114
Tl10 0.00232 -0.00430 -0.00337
Tl11 -0.00058 0.00099 -0.00281
Tl12 -0.00157 0.00223 0.00130
Tl13 -0.00018 -0.00046 -0.00102
Tl14 0.00377 0.00054 0.00347
Tl15 0.00018 0.00058 -0.00213
Tl16 0.00452 -0.00082 0.00533

Fe1 moved by 0.01500 0.00003 0.00003
Cl1 -0.00081 0.00220 0.00136
Cl2 0.00041 0.00085 0.00096
Cl3 -0.00090 -0.00048 -0.00072
Cl4 0.00053 0.00134 0.00124
Sc1 0.00179 -0.00173 0.00009
Sc2 -0.00052 -0.00041 -0.00049
Fe1 -0.08953 -0.00623 0.00088
Fe2 0.00153 0.00090 -0.00071
Br1 0.00678 0.00507 0.00497
Br2 -0.00096 0.00040 -0.00083
Br3 0.00813 0.00605 0.00805
Br4 -0.00002 0.00032 -0.00007
Br5 0.01014 0.00660 -0.00695
Br6 0.02096 -0.00678 -0.00005
Br7 -0.00063 -0.00070 -0.00079
Br8 0.02508 -0.00945 0.00045
Br9 0.00120 0.00015 0.00013
Br10 0.00931 0.00447 -0.00694
Br11 0.00021 -0.00227 -0.00078
Br12 0.00101 0.00082 0.00140
Br13 0.00108 -0.00115 -0.00094
Br14 -0.00173 0.00054 -0.00109
Br15 -0.00007 0.00053 0.00053
Br16 -0.00090 0.00097 -0.00065
Br17 -0.00061 -0.00053 -0.00036
Br18 0.00032 -0.00036 -0.00048
Br19 0.00091 0.00096 0.00103
Br20 0.00024 -0.00046 0.00088
Br21 -0.00004 0.00054 -0.00036
Br22 -0.00061 -0.00112 0.00079
Br23 -0.00103 -0.00203 -0.00035
Br24 -0.00033 0.00119 -0.00046
Tl1 0.00115 0.00090 0.00152
Tl2 -0.00200 -0.00237 0.00474
Tl3 -0.00071 -0.00240 -0.00529
Tl4 -0.00137 -0.00163 -0.00373
Tl5 -0.00102 -0.00074 -0.00057
Tl6 -0.00430 -0.00238 0.00047
Tl7 0.00017 0.00079 -0.00104
Tl8 -0.00434 -0.00290 0.00147
Tl9 0.00066 0.00112 0.00026
Tl10 -0.00190 -0.00193 0.00378
Tl11 0.00123 0.00006 -0.00268
Tl12 0.00045 0.00132 0.00150
Tl13 0.01033 0.00454 0.00089
Tl14 -0.00017 0.00074 -0.00119
Tl15 0.01039 0.00525 -0.00046
Tl16 0.00050 -0.00056 0.00058

Fe1 moved by -0.01500 -0.00003 -0.00003
Cl1 0.00140 -0.00013 0.00051
Cl2 0.00064 0.00069 0.00079
Cl3 -0.00050 -0.00036 -0.00068
Cl4 -0.00073 0.00152 0.00163
Sc1 -0.00120 0.00174 0.00130
Sc2 0.00026 0.00005 -0.00120
Fe1 0.09007 0.00652 0.00147
Fe2 0.00019 0.00085 -0.00036
Br1 -0.00774 -0.00614 -0.00829
Br2 0.00120 -0.00194 -0.00183
Br3 -0.00747 -0.00658 -0.00626
Br4 -0.00109 -0.00029 0.00037
Br5 -0.00949 -0.00428 0.00604
Br6 -0.02327 0.00847 -0.00055
Br7 -0.00048 -0.00099 -0.00097
Br8 -0.02279 0.00754 -0.00076
Br9 0.00008 -0.00043 0.00075
Br10 -0.01033 -0.00608 0.00695
Br11 -0.00114 -0.00063 -0.00127
Br12 -0.00050 0.00231 0.00075
Br13 -0.00027 -0.00097 -0.00065
Br14 0.00039 -0.00035 -0.00050
Br15 0.00067 0.00067 0.00032
Br16 -0.00049 0.00044 0.00073
Br17 -0.00097 -0.00073 -0.00091
Br18 0.00070 -0.00086 0.00108
Br19 0.00060 0.00071 0.00023
Br20 0.00061 -0.00025 0.00099
Br21 0.00162 -0.00021 0.00005
Br22 -0.00002 -0.00094 0.00047
Br23 0.00028 -0.00116 0.00078
Br24 0.00122 0.00204 0.00069
Tl1 -0.00036 -0.00104 0.00051
Tl2 0.00152 0.00098 -0.00373
Tl3 0.00085 0.00192 0.00387
Tl4 0.00078 0.00264 0.00512
Tl5 -0.00063 -0.00078 0.00004
Tl6 0.00384 0.00303 -0.00060
Tl7 0.00053 0.00077 -0.00050
Tl8 0.00362 0.00215 0.00002
Tl9 -0.00068 -0.00052 -0.00055
Tl10 0.00119 0.00139 -0.00462
Tl11 -0.00002 -0.00101 -0.00243
Tl12 -0.00096 0.00028 0.00167
Tl13 -0.01077 -0.00573 0.00088
Tl14 -0.00040 0.00072 -0.00157
Tl15 -0.01020 -0.00451 0.00003
Tl16 0.00021 -0.00056 0.00021

Fe1 moved by 0.00006 0.01500 0.00001
Cl1 0.00101 -0.00081 0.00045
Cl2 -0.00046 -0.00231 0.00097
Cl3 -0.00106 -0.00087 -0.00067
Cl4 -0.00018 0.00204 0.00032
Sc1 0.00131 0.00464 0.00117
Sc2 -0.00005 -0.00010 0.00136
Fe1 -0.00615 -0.10956 -0.00900
Fe2 0.00088 0.00236 -0.00165
Br1 0.00720 0.02108 0.01762
Br2 0.00093 -0.00233 -0.00164
Br3 0.00819 0.02217 0.02066
Br4 -0.00016 0.00013 -0.00083
Br5 0.00567 0.01845 -0.01197
Br6 -0.00800 0.01090 -0.00078
Br7 -0.00123 -0.00408 -0.00081
Br8 -0.00828 0.01052 -0.00070
Br9 0.00112 -0.00004 -0.00066
Br10 0.00524 0.01679 -0.01295
Br11 0.00002 -0.00335 0.00076
Br12 0.00076 -0.00035 0.00302
Br13 0.00024 -0.00035 -0.00190
Br14 -0.00064 -0.00134 -0.00071
Br15 0.00050 0.00014 0.00152
Br16 -0.00063 0.00051 0.00098
Br17 -0.00077 -0.00051 -0.00156
Br18 0.00044 -0.00077 0.00121
Br19 0.00083 0.00096 -0.00032
Br20 0.00000 -0.00083 0.00085
Br21 0.00081 -0.00118 -0.00018
Br22 -0.00018 -0.00148 0.00168
Br23 -0.00080 -0.00030 -0.00138
Br24 -0.00006 0.00311 -0.00156
Tl1 0.00193 0.00382 0.00318
Tl2 -0.00291 -0.00185 -0.00270
Tl3 -0.00191 -0.00390 0.00159
Tl4 -0.00243 -0.00299 0.00310
Tl5 -0.00096 -0.00041 -0.00106
Tl6 -0.00377 0.00852 -0.00220
Tl7 0.00020 0.00105 -0.00147
Tl8 -0.00411 0.00910 -0.00143
Tl9 0.00131 0.00370 0.00183
Tl10 -0.00275 -0.00107 -0.00360
Tl11 0.00153 0.00143 -0.00325
Tl12 0.00062 0.00259 0.00085
Tl13 0.00318 -0.00179 0.00150
Tl14 -0.00030 0.00023 -0.00078
Tl15 0.00356 -0.00064 0.00021
Tl16 0.00029 -0.00105 0.00096

Fe1 moved by -0.00006 -0.01500 -0.00001
Cl1 -0.00042 0.00288 0.00142
Cl2 0.00150 0.00384 0.00077
Cl3 -0.00034 0.00003 -0.00073
Cl4 -0.00002 0.00082 0.00254
Sc1 -0.00072 -0.00463 0.00023
Sc2 -0.00021 -0.00027 -0.00305
Fe1 0.00684 0.10988 0.01148
Fe2 0.00083 -0.00061 0.00058
Br1 -0.00750 -0.02096 -0.01950
Br2 -0.00069 0.00077 -0.00103
Br3 -0.00824 -0.02399 -0.02040
Br4 -0.00095 -0.00010 0.00114
Br5 -0.00547 -0.01662 0.01190
Br6 0.00783 -0.01036 0.00026
Br7 0.00013 0.00241 -0.00096
Br8 0.00831 -0.01125 0.00029
Br9 0.00016 -0.00023 0.00154
Br10 -0.00580 -0.01791 0.01211
Br11 -0.00094 0.00045 -0.00281
Br12 -0.00025 0.00349 -0.00088
Br13 0.00057 -0.00177 0.00034
Br14 -0.00069 0.00154 -0.00088
Br15 0.00010 0.00106 -0.00067
Br16 -0.00076 0.00089 -0.00090
Br17 -0.00081 -0.00075 0.00029
Br18 0.00057 -0.00045 -0.00062
Br19 0.00068 0.00071 0.00158
Br20 0.00086 0.00012 0.00103
Br21 0.00078 0.00151 -0.00012
Br22 -0.00045 -0.00058 -0.00042
Br23 0.00005 -0.00289 0.00180
Br24 0.00095 0.00014 0.00180
Tl1 -0.00113 -0.00395 -0.00114
Tl2 0.00244 0.00046 0.00368
Tl3 0.00203 0.00341 -0.00304
Tl4 0.00187 0.00401 -0.00167
Tl5 -0.00069 -0.00111 0.00053
Tl6 0.00339 -0.00797 0.00209
Tl7 0.00051 0.00051 -0.00007
Tl8 0.00332 -0.00974 0.00290
Tl9 -0.00134 -0.00312 -0.00213
Tl10 0.00204 0.00053 0.00278
Tl11 -0.00032 -0.00238 -0.00186
Tl12 -0.00114 -0.00099 0.00233
Tl13 -0.00365 0.00053 0.00028
Tl14 -0.00028 0.00124 -0.00199
Tl15 -0.00335 0.00145 -0.00064
Tl16 0.00043 -0.00007 -0.00017

Fe1 moved by 0.00005 0.00491 0.01417
Cl1 0.00056 0.00034 0.00178
Cl2 -0.00027 -0.00062 0.00194
Cl3 -0.00084 -0.00099 -0.00188
Cl4 0.00001 0.00046 -0.00140
Sc1 0.00116 0.00222 -0.00078
Sc2 -0.00017 0.00124 0.00489
Fe1 -0.00203 -0.04539 -0.10130
Fe2 0.00071 0.00038 0.00217
Br1 0.00759 0.02164 0.02771
Br2 0.00055 -0.00146 -0.00034
Br3 0.00848 0.02224 0.02969
Br4 -0.00081 -0.00020 -0.00227
Br5 -0.00457 -0.00509 0.01724
Br6 -0.00237 0.00351 0.00591
Br7 -0.00137 -0.00226 0.00013
Br8 -0.00257 0.00314 0.00607
Br9 0.00039 -0.00039 -0.00214
Br10 -0.00510 -0.00626 0.01787
Br11 -0.00068 -0.00121 -0.00035
Br12 -0.00002 0.00175 0.00179
Br13 0.00042 -0.00186 -0.00334
Br14 -0.00087 -0.00052 0.00062
Br15 0.00042 0.00131 -0.00099
Br16 -0.00066 0.00082 -0.00060
Br17 -0.00082 -0.00062 -0.00243
Br18 0.00043 -0.00048 -0.00022
Br19 0.00070 0.00082 -0.00120
Br20 0.00027 -0.00103 -0.00031
Br21 0.00063 -0.00038 0.00116
Br22 -0.00023 -0.00036 -0.00072
Br23 -0.00020 -0.00121 -0.00013
Br24 0.00051 0.00202 -0.00028
Tl1 0.00282 0.00373 0.00352
Tl2 0.00271 -0.00268 0.00131
Tl3 -0.00550 0.00133 0.00396
Tl4 -0.00584 0.00199 0.00521
Tl5 -0.00082 -0.00083 0.00114
Tl6 -0.00110 0.00254 -0.00558
Tl7 0.00021 0.00062 0.00071
Tl8 -0.00089 0.00205 -0.00497
Tl9 0.00214 0.00356 0.00219
Tl10 0.00221 -0.00200 0.00014
Tl11 -0.00047 -0.00147 -0.00211
Tl12 -0.00145 -0.00022 0.00184
Tl13 0.00310 -0.00059 -0.00336
Tl14 -0.00019 0.00053 0.00024
Tl15 0.00357 0.00052 -0.00451
Tl16 0.00028 -0.00070 0.00200

Fe1 moved by -0.00005 -0.00491 -0.01417
Cl1 0.00003 0.00173 0.00009
Cl2 0.00131 0.00215 -0.00019
Cl3 -0.00056 0.00016 0.00048
Cl4 -0.00020 0.00240 0.00426
Sc1 -0.00058 -0.00221 0.00217
Sc2 -0.00008 -0.00161 -0.00658
Fe1 0.00272 0.04577 0.10372
Fe2 0.00101 0.00137 -0.00324
Br1 -0.00758 -0.02051 -0.02914
Br2 -0.00031 -0.00009 -0.00233
Br3 -0.00883 -0.02510 -0.02983
Br4 -0.00030 0.00023 0.00257
Br5 0.00493 0.00698 -0.01782
Br6 0.00274 -0.00310 -0.00645
Br7 0.00026 0.00058 -0.00190
Br8 0.00207 -0.00373 -0.00648
Br9 0.00089 0.00011 0.00302
Br10 0.00438 0.00507 -0.01817
Br11 -0.00025 -0.00169 -0.00171
Br12 0.00053 0.00138 0.00035
Br13 0.00039 -0.00027 0.00176
Br14 -0.00046 0.00072 -0.00221
Br15 0.00018 -0.00011 0.00183
Br16 -0.00072 0.00058 0.00068
Br17 -0.00076 -0.00064 0.00116
Br18 0.00059 -0.00074 0.00080
Br19 0.00081 0.00085 0.00247
Br20 0.00058 0.00031 0.00218
Br21 0.00095 0.00070 -0.00146
Br22 -0.00040 -0.00170 0.00199
Br23 -0.00055 -0.00199 0.00055
Br24 0.00038 0.00123 0.00052
Tl1 -0.00202 -0.00385 -0.00148
Tl2 -0.00317 0.00128 -0.00033
Tl3 0.00556 -0.00180 -0.00534
Tl4 0.00533 -0.00100 -0.00384
Tl5 -0.00083 -0.00070 -0.00166
Tl6 0.00069 -0.00188 0.00547
Tl7 0.00050 0.00094 -0.00225
Tl8 0.00013 -0.00281 0.00645
Tl9 -0.00217 -0.00298 -0.00250
Tl10 -0.00293 0.00147 -0.00095
Tl11 0.00168 0.00053 -0.00300
Tl12 0.00094 0.00182 0.00134
Tl13 -0.00357 -0.00068 0.00512
Tl14 -0.00038 0.00094 -0.00300
Tl15 -0.00335 0.00030 0.00410
Tl16 0.00043 -0.00042 -0.00121

Fe2 moved by 0.01500 0.00003 0.00003
Cl1 0.00101 0.00092 0.00079
Cl2 0.00073 0.00090 0.00118
Cl3 0.00969 0.00821 0.00841
Cl4 -0.00118 0.00253 0.00189
Sc1 -0.00019 -0.00013 0.00090
Sc2 0.00131 -0.00192 -0.00140
Fe1 0.00100 0.00016 0.00102
Fe2 -0.08957 -0.00818 -0.00346
Br1 -0.00062 -0.00060 -0.00167
Br2 0.00078 -0.00084 -0.00144
Br3 0.00008 -0.00038 0.00082
Br4 -0.00155 0.00045 -0.00016
Br5 -0.00004 0.00111 -0.00036
Br6 -0.00016 0.00055 -0.00101
Br7 -0.00037 -0.00073 -0.00061
Br8 -0.00032 -0.00012 -0.00095
Br9 -0.00022 0.00017 0.00022
Br10 -0.00078 -0.00092 0.00019
Br11 -0.00109 -0.00182 -0.00157
Br12 -0.00063 0.00118 0.00040
Br13 -0.00072 0.00006 -0.00025
Br14 -0.00015 0.00039 -0.00095
Br15 0.01022 0.00587 -0.00578
Br16 0.01911 -0.00559 0.00049
Br17 -0.00088 -0.00039 -0.00054
Br18 0.02495 -0.00964 0.00082
Br19 0.00078 0.00113 0.00070
Br20 0.00796 0.00522 0.00742
Br21 0.00135 0.00056 -0.00020
Br22 0.00937 0.00390 -0.00590
Br23 0.00031 -0.00239 0.00041
Br24 0.00120 0.00084 0.00039
Tl1 0.00118 0.00088 0.00156
Tl2 -0.00185 -0.00232 0.00439
Tl3 0.00071 0.00034 -0.00086
Tl4 0.00043 0.00103 0.00063
Tl5 0.01017 0.00478 -0.00019
Tl6 -0.00008 0.00033 0.00009
Tl7 0.01063 0.00569 -0.00106
Tl8 -0.00023 -0.00039 0.00096
Tl9 0.00060 0.00127 0.00041
Tl10 -0.00213 -0.00210 0.00389
Tl11 -0.00052 -0.00292 -0.00742
Tl12 -0.00146 -0.00132 -0.00274
Tl13 -0.00044 -0.00060 0.00058
Tl14 -0.00439 -0.00206 -0.00077
Tl15 -0.00008 0.00038 -0.00050
Tl16 -0.00391 -0.00350 0.00124

Fe2 moved by -0.01500 -0.00003 -0.00003
Cl1 -0.00042 0.00115 0.00108
Cl2 0.00032 0.00062 0.00056
Cl3 -0.01129 -0.00909 -0.00987
Cl4 0.00098 0.00032 0.00099
Sc1 0.00078 0.00014 0.00049
Sc2 -0.00156 0.00155 -0.00029
Fe1 -0.00035 0.00011 0.00135
Fe2 0.09128 0.01003 0.00240
Br1 -0.00021 -0.00043 -0.00159
Br2 -0.00054 -0.00071 -0.00122
Br3 0.00044 -0.00019 0.00091
Br4 0.00043 -0.00043 0.00046
Br5 0.00063 0.00126 -0.00061
Br6 0.00029 -0.00002 0.00049
Br7 -0.00075 -0.00095 -0.00116
Br8 0.00007 -0.00060 0.00053
Br9 0.00150 -0.00044 0.00067
Br10 -0.00018 -0.00075 -0.00012
Br11 0.00016 -0.00107 -0.00047
Br12 0.00115 0.00194 0.00173
Br13 0.00153 -0.00217 -0.00134
Br14 -0.00118 -0.00019 -0.00065
Br15 -0.00955 -0.00472 0.00668
Br16 -0.02293 0.00809 -0.00052
Br17 -0.00069 -0.00088 -0.00074
Br18 -0.02143 0.00723 -0.00016
Br19 0.00072 0.00056 0.00057
Br20 -0.00697 -0.00588 -0.00548
Br21 0.00023 -0.00024 -0.00010
Br22 -0.01007 -0.00593 0.00712
Br23 -0.00106 -0.00080 0.00000
Br24 -0.00032 0.00240 -0.00014
Tl1 -0.00037 -0.00099 0.00049
Tl2 0.00139 0.00094 -0.00342
Tl3 -0.00059 -0.00083 -0.00057
Tl4 -0.00100 -0.00002 0.00078
Tl5 -0.01176 -0.00624 -0.00034
Tl6 -0.00034 0.00031 -0.00022
Tl7 -0.00998 -0.00418 -0.00046
Tl8 -0.00052 -0.00034 0.00053
Tl9 -0.00065 -0.00070 -0.00072
Tl10 0.00141 0.00155 -0.00469
Tl11 0.00177 0.00199 0.00233
Tl12 0.00092 0.00291 0.00591
Tl13 -0.00006 -0.00064 0.00120
Tl14 0.00379 0.00353 -0.00199
Tl15 0.00032 0.00041 0.00006
Tl16 0.00466 0.00237 -0.00046

Fe2 moved by 0.00006 0.01500 0.00001
Cl1 0.00019 0.00160 -0.00016
Cl2 0.00061 0.00087 -0.00010
Cl3 0.01040 0.03167 0.02627
Cl4 0.00064 -0.00040 0.00100
Sc1 0.00032 0.00020 0.00284
Sc2 0.00110 0.00446 -0.00034
Fe1 0.00035 0.00162 0.00015
Fe2 -0.00847 -0.11628 -0.01867
Br1 -0.00091 -0.00108 -0.00176
Br2 -0.00003 -0.00007 -0.00245
Br3 -0.00013 -0.00069 0.00084
Br4 -0.00054 -0.00142 0.00014
Br5 0.00047 0.00070 0.00066
Br6 0.00007 0.00007 0.00069
Br7 -0.00054 -0.00074 -0.00189
Br8 -0.00015 -0.00054 0.00071
Br9 0.00055 -0.00153 0.00054
Br10 -0.00035 -0.00124 0.00104
Br11 -0.00084 -0.00027 -0.00250
Br12 0.00007 0.00294 -0.00057
Br13 0.00117 -0.00268 -0.00120
Br14 -0.00025 0.00021 -0.00171
Br15 0.00551 0.01774 -0.01055
Br16 -0.00749 0.01059 -0.00045
Br17 -0.00154 -0.00393 -0.00051
Br18 -0.00786 0.01043 -0.00015
Br19 -0.00025 -0.00231 0.00070
Br20 0.00744 0.01974 0.01853
Br21 0.00123 0.00027 -0.00112
Br22 0.00496 0.01603 -0.01166
Br23 0.00002 -0.00341 0.00195
Br24 0.00082 -0.00028 0.00210
Tl1 0.00207 0.00365 0.00332
Tl2 -0.00266 -0.00149 -0.00263
Tl3 0.00110 0.00165 -0.00154
Tl4 0.00061 0.00232 0.00003
Tl5 0.00317 -0.00185 0.00024
Tl6 -0.00022 -0.00011 0.00054
Tl7 0.00367 -0.00019 -0.00044
Tl8 -0.00041 -0.00090 0.00137
Tl9 0.00143 0.00383 0.00223
Tl10 -0.00301 -0.00140 -0.00351
Tl11 -0.00199 -0.00441 0.00027
Tl12 -0.00244 -0.00268 0.00394
Tl13 -0.00038 -0.00029 0.00009
Tl14 -0.00393 0.00949 -0.00347
Tl15 -0.00002 0.00068 -0.00096
Tl16 -0.00358 0.00943 -0.00186

Fe2 moved by -0.00006 -0.01500 -0.00001
Cl1 0.00040 0.00047 0.00201
Cl2 0.00044 0.00065 0.00184
Cl3 -0.01104 -0.03090 -0.02571
Cl4 -0.00084 0.00327 0.00188
Sc1 0.00027 -0.00019 -0.00145
Sc2 -0.00136 -0.00483 -0.00135
Fe1 0.00029 -0.00134 0.00222
Fe2 0.00993 0.11767 0.01702
Br1 0.00008 0.00005 -0.00150
Br2 0.00027 -0.00148 -0.00019
Br3 0.00064 0.00011 0.00089
Br4 -0.00058 0.00145 0.00016
Br5 0.00012 0.00167 -0.00162
Br6 0.00007 0.00046 -0.00121
Br7 -0.00058 -0.00094 0.00013
Br8 -0.00010 -0.00018 -0.00113
Br9 0.00073 0.00126 0.00034
Br10 -0.00061 -0.00042 -0.00097
Br11 -0.00009 -0.00263 0.00046
Br12 0.00045 0.00019 0.00270
Br13 -0.00036 0.00055 -0.00040
Br14 -0.00108 -0.00001 0.00011
Br15 -0.00530 -0.01708 0.01229
Br16 0.00586 -0.00918 0.00052
Br17 -0.00002 0.00267 -0.00077
Br18 0.00918 -0.01165 0.00074
Br19 0.00174 0.00398 0.00057
Br20 -0.00713 -0.02165 -0.01806
Br21 0.00036 0.00005 0.00081
Br22 -0.00522 -0.01758 0.01205
Br23 -0.00077 0.00021 -0.00154
Br24 0.00006 0.00352 -0.00184
Tl1 -0.00126 -0.00377 -0.00127
Tl2 0.00219 0.00011 0.00363
Tl3 -0.00099 -0.00214 0.00011
Tl4 -0.00118 -0.00130 0.00138
Tl5 -0.00479 0.00031 -0.00077
Tl6 -0.00021 0.00076 -0.00067
Tl7 -0.00299 0.00177 -0.00109
Tl8 -0.00034 0.00016 0.00012
Tl9 -0.00147 -0.00326 -0.00254
Tl10 0.00230 0.00086 0.00268
Tl11 0.00321 0.00346 -0.00541
Tl12 0.00192 0.00428 -0.00075
Tl13 -0.00012 -0.00096 0.00170
Tl14 0.00340 -0.00812 0.00072
Tl15 0.00027 0.00012 0.00051
Tl16 0.00424 -0.01044 0.00263

Fe2 moved by 0.00005 0.00491 0.01417
Cl1 0.00041 0.00000 -0.00219
Cl2 0.00051 0.00071 -0.00106
Cl3 0.01171 0.03307 0.03927
Cl4 0.00018 0.00070 0.00226
Sc1 0.00016 0.00167 0.00671
Sc2 0.00078 0.00203 -0.00220
Fe1 0.00017 -0.00044 0.00392
Fe2 -0.00505 -0.05473 -0.11207
Br1 -0.00062 -0.00122 -0.00294
Br2 0.00013 -0.00157 -0.00395
Br3 0.00018 -0.00082 -0.00024
Br4 -0.00072 -0.00067 0.00151
Br5 0.00036 0.00186 -0.00183
Br6 0.00004 0.00045 -0.00093
Br7 -0.00064 -0.00089 -0.00276
Br8 -0.00015 -0.00023 -0.00076
Br9 0.00046 -0.00075 0.00178
Br10 -0.00036 -0.00004 -0.00143
Br11 -0.00025 -0.00109 -0.00137
Br12 0.00057 0.00182 0.00077
Br13 0.00079 -0.00176 0.00017
Br14 -0.00092 -0.00015 -0.00323
Br15 -0.00411 -0.00458 0.01711
Br16 -0.00227 0.00363 0.00642
Br17 -0.00163 -0.00213 0.00041
Br18 -0.00259 0.00320 0.00664
Br19 0.00005 -0.00034 0.00158
Br20 0.00760 0.01953 0.02722
Br21 0.00046 -0.00024 -0.00269
Br22 -0.00496 -0.00679 0.01885
Br23 -0.00067 -0.00125 0.00084
Br24 0.00010 0.00186 0.00079
Tl1 0.00289 0.00364 0.00376
Tl2 0.00231 -0.00239 0.00103
Tl3 -0.00108 -0.00137 -0.00036
Tl4 -0.00151 -0.00059 0.00101
Tl5 0.00282 -0.00052 -0.00464
Tl6 -0.00013 0.00015 0.00160
Tl7 0.00384 0.00094 -0.00502
Tl8 -0.00040 -0.00057 0.00251
Tl9 0.00226 0.00392 0.00249
Tl10 0.00272 -0.00252 0.00056
Tl11 -0.00602 0.00141 0.00286
Tl12 -0.00579 0.00229 0.00613
Tl13 -0.00032 -0.00070 0.00238
Tl14 -0.00109 0.00301 -0.00687
Tl15 0.00003 0.00024 0.00125
Tl16 -0.00026 0.00221 -0.00528

Fe2 moved by -0.00005 -0.00491 -0.01417
Cl1 0.00018 0.00207 0.00404
Cl2 0.00055 0.00082 0.00280
Cl3 -0.01192 -0.03085 -0.03815
Cl4 -0.00038 0.00216 0.00062
Sc1 0.00043 -0.00166 -0.00531
Sc2 -0.00104 -0.00239 0.00051
Fe1 0.00048 0.00071 -0.00154
Fe2 0.00640 0.05553 0.11035
Br1 -0.00021 0.00019 -0.00032
Br2 0.00011 0.00002 0.00130
Br3 0.00033 0.00024 0.00197
Br4 -0.00040 0.00071 -0.00120
Br5 0.00023 0.00051 0.00087
Br6 0.00010 0.00008 0.00042
Br7 -0.00048 -0.00078 0.00099
Br8 -0.00011 -0.00048 0.00033
Br9 0.00082 0.00047 -0.00089
Br10 -0.00060 -0.00162 0.00150
Br11 -0.00068 -0.00181 -0.00068
Br12 -0.00006 0.00131 0.00137
Br13 0.00002 -0.00037 -0.00176
Br14 -0.00041 0.00035 0.00163
Br15 0.00450 0.00535 -0.01591
Br16 0.00113 -0.00233 -0.00635
Br17 0.00006 0.00087 -0.00169
Br18 0.00336 -0.00429 -0.00603
Br19 0.00145 0.00201 -0.00031
Br20 -0.00759 -0.02244 -0.02717
Br21 0.00113 0.00056 0.00239
Br22 0.00457 0.00524 -0.01799
Br23 -0.00007 -0.00195 -0.00043
Br24 0.00078 0.00138 -0.00054
Tl1 -0.00208 -0.00375 -0.00172
Tl2 -0.00279 0.00102 -0.00003
Tl3 0.00119 0.00088 -0.00107
Tl4 0.00095 0.00160 0.00040
Tl5 -0.00445 -0.00103 0.00408
Tl6 -0.00029 0.00050 -0.00173
Tl7 -0.00315 0.00065 0.00351
Tl8 -0.00034 -0.00017 -0.00101
Tl9 -0.00230 -0.00334 -0.00280
Tl10 -0.00342 0.00195 -0.00139
Tl11 0.00716 -0.00234 -0.00792
Tl12 0.00533 -0.00071 -0.00299
Tl13 -0.00018 -0.00055 -0.00059
Tl14 0.00053 -0.00153 0.00412
Tl15 0.00021 0.00056 -0.00169
Tl16 0.00096 -0.00335 0.00605

Br1 moved by 0.01500 0.00003 0.00003
Cl1 0.00135 0.00230 0.00046
Cl2 0.00154 0.00227 0.00020
Cl3 -0.00059 -0.00032 -0.00064
Cl4 -0.00044 0.00127 0.00182
Sc1 -0.00073 -0.00113 0.00063
Sc2 0.00053 0.00017 -0.00117
Fe1 0.00760 0.00745 0.00663
Fe2 0.00065 0.00038 -0.00059
Br1 -0.04121 -0.01224 -0.00992
Br2 0.00023 -0.00052 -0.00134
Br3 0.00038 0.00030 0.00135
Br4 -0.00070 -0.00007 0.00026
Br5 0.00148 0.00666 -0.00103
Br6 0.01387 0.00193 0.00697
Br7 0.00012 -0.00115 -0.00102
Br8 0.00109 -0.00538 -0.00318
Br9 0.00048 -0.00038 0.00038
Br10 -0.00226 -0.00146 -0.00049
Br11 -0.00078 -0.00103 -0.00109
Br12 0.00007 0.00135 0.00236
Br13 0.00029 -0.00113 -0.00071
Br14 -0.00028 0.00068 -0.00057
Br15 0.00036 0.00063 0.00040
Br16 -0.00072 0.00073 0.00007
Br17 -0.00095 -0.00086 -0.00030
Br18 0.00058 -0.00058 0.00040
Br19 0.00052 0.00060 -0.00027
Br20 0.00071 0.00022 0.00143
Br21 0.00095 0.00037 -0.00035
Br22 -0.00009 -0.00070 0.00036
Br23 -0.00020 -0.00162 0.00036
Br24 0.00874 0.00030 0.00430
Tl1 0.00103 0.00132 0.00160
Tl2 -0.00012 -0.00022 0.00012
Tl3 0.00303 0.00221 -0.00386
Tl4 -0.00004 0.00060 0.00090
Tl5 -0.00077 -0.00081 -0.00036
Tl6 0.00052 0.00012 -0.00009
Tl7 0.00049 0.00069 -0.00094
Tl8 0.00147 -0.00203 0.00252
Tl9 -0.00023 0.00020 -0.00009
Tl10 -0.00048 -0.00013 -0.00080
Tl11 0.00095 -0.00051 -0.00229
Tl12 -0.00042 0.00048 0.00164
Tl13 0.00297 -0.00149 -0.00250
Tl14 -0.00042 0.00090 -0.00151
Tl15 -0.00084 0.00008 -0.00025
Tl16 0.00025 -0.00042 0.00019

Br1 moved by -0.01500 -0.00003 -0.00003
Cl1 -0.00074 -0.00019 0.00140
Cl2 -0.00049 -0.00072 0.00154
Cl3 -0.00081 -0.00051 -0.00075
Cl4 0.00024 0.00159 0.00103
Sc1 0.00132 0.00112 0.00076
Sc2 -0.00079 -0.00054 -0.00051
Fe1 -0.00692 -0.00735 -0.00444
Fe2 0.00107 0.00137 -0.00049
Br1 0.04037 0.01148 0.00691
Br2 0.00001 -0.00103 -0.00132
Br3 0.00013 -0.00087 0.00039
Br4 -0.00042 0.00010 0.00005
Br5 -0.00086 -0.00429 0.00006
Br6 -0.01396 -0.00151 -0.00769
Br7 -0.00123 -0.00052 -0.00075
Br8 -0.00138 0.00464 0.00274
Br9 0.00081 0.00010 0.00048
Br10 0.00130 -0.00019 0.00068
Br11 -0.00016 -0.00186 -0.00096
Br12 0.00045 0.00179 -0.00021
Br13 0.00051 -0.00099 -0.00087
Br14 -0.00104 -0.00047 -0.00102
Br15 0.00024 0.00057 0.00045
Br16 -0.00066 0.00067 0.00001
Br17 -0.00064 -0.00040 -0.00097
Br18 0.00044 -0.00063 0.00019
Br19 0.00099 0.00107 0.00157
Br20 0.00014 -0.00093 0.00044
Br21 0.00064 -0.00005 0.00004
Br22 -0.00055 -0.00136 0.00090
Br23 -0.00055 -0.00157 0.00005
Br24 -0.00772 0.00291 -0.00396
Tl1 -0.00022 -0.00140 0.00047
Tl2 -0.00034 -0.00117 0.00087
Tl3 -0.00324 -0.00280 0.00267
Tl4 -0.00052 0.00041 0.00050
Tl5 -0.00088 -0.00071 -0.00017
Tl6 -0.00094 0.00051 -0.00004
Tl7 0.00022 0.00087 -0.00059
Tl8 -0.00225 0.00140 -0.00111
Tl9 0.00019 0.00038 -0.00022
Tl10 -0.00025 -0.00041 -0.00002
Tl11 0.00027 -0.00043 -0.00282
Tl12 -0.00011 0.00111 0.00154
Tl13 -0.00307 0.00023 0.00406
Tl14 -0.00015 0.00056 -0.00125
Tl15 0.00108 0.00073 -0.00020
Tl16 0.00047 -0.00069 0.00058

Br1 moved by 0.00006 0.01500 0.00001
Cl1 -0.00071 0.00137 0.00058
Cl2 0.00249 0.00329 -0.00026
Cl3 -0.00064 -0.00021 -0.00055
Cl4 0.00000 0.00118 0.00027
Sc1 -0.00042 -0.00188 0.00069
Sc2 -0.00003 0.00052 -0.00234
Fe1 0.00560 0.02055 0.01548
Fe2 0.00077 0.00030 -0.00109
Br1 -0.01196 -0.04652 -0.02237
Br2 -0.00016 0.00008 -0.00121
Br3 0.00082 0.00247 0.00283
Br4 -0.00053 0.00006 0.00064
Br5 0.00675 0.01348 -0.00295
Br6 0.00622 -0.00171 0.00178
Br7 -0.00085 0.00129 -0.00077
Br8 -0.00710 0.00736 0.00447
Br9 -0.00010 0.00020 0.00265
Br10 -0.00129 -0.00405 0.00297
Br11 -0.00106 -0.00026 -0.00157
Br12 0.00057 0.00209 -0.00183
Br13 0.00048 -0.00091 -0.00002
Br14 -0.00027 0.00018 -0.00117
Br15 0.00025 0.00044 0.00071
Br16 -0.00069 0.00080 -0.00020
Br17 -0.00093 -0.00096 0.00031
Br18 0.00053 -0.00064 0.00041
Br19 0.00060 0.00078 0.00073
Br20 0.00098 0.00072 0.00191
Br21 0.00079 0.00097 -0.00048
Br22 -0.00040 -0.00086 0.00036
Br23 -0.00042 -0.00175 0.00093
Br24 0.00047 0.00068 -0.00019
Tl1 0.00110 0.00038 0.00152
Tl2 0.00071 -0.00125 0.00193
Tl3 0.00184 0.00150 -0.00111
Tl4 0.00014 0.00034 -0.00060
Tl5 -0.00071 -0.00103 0.00010
Tl6 0.00028 -0.00188 0.00038
Tl7 0.00046 0.00050 -0.00112
Tl8 -0.00150 0.00181 0.00041
Tl9 -0.00012 -0.00065 -0.00044
Tl10 -0.00051 0.00062 -0.00081
Tl11 0.00054 -0.00035 -0.00234
Tl12 -0.00051 -0.00001 0.00186
Tl13 -0.00128 0.00087 0.00171
Tl14 -0.00029 0.00089 -0.00199
Tl15 -0.00025 -0.00043 -0.00049
Tl16 0.00031 -0.00038 0.00028

Br1 moved by -0.00006 -0.01500 -0.00001
Cl1 0.00128 0.00068 0.00128
Cl2 -0.00138 -0.00169 0.00197
Cl3 -0.00076 -0.00062 -0.00084
Cl4 -0.00019 0.00168 0.00257
Sc1 0.00100 0.00189 0.00070
Sc2 -0.00023 -0.00085 0.00067
Fe1 -0.00553 -0.02151 -0.01459
Fe2 0.00094 0.00144 0.00001
Br1 0.01180 0.04681 0.02066
Br2 0.00040 -0.00163 -0.00144
Br3 -0.00031 -0.00306 -0.00110
Br4 -0.00059 -0.00003 -0.00034
Br5 -0.00636 -0.01145 0.00202
Br6 -0.00606 0.00229 -0.00225
Br7 -0.00028 -0.00295 -0.00101
Br8 0.00699 -0.00823 -0.00502
Br9 0.00136 -0.00047 -0.00173
Br10 0.00033 0.00240 -0.00281
Br11 0.00013 -0.00263 -0.00048
Br12 -0.00005 0.00105 0.00393
Br13 0.00033 -0.00121 -0.00157
Br14 -0.00106 0.00001 -0.00043
Br15 0.00035 0.00077 0.00014
Br16 -0.00070 0.00061 0.00028
Br17 -0.00066 -0.00031 -0.00158
Br18 0.00048 -0.00057 0.00018
Br19 0.00090 0.00088 0.00053
Br20 -0.00012 -0.00141 -0.00001
Br21 0.00080 -0.00065 0.00017
Br22 -0.00023 -0.00119 0.00090
Br23 -0.00034 -0.00144 -0.00051
Br24 0.00039 0.00257 0.00041
Tl1 -0.00023 -0.00042 0.00058
Tl2 -0.00118 -0.00017 -0.00094
Tl3 -0.00175 -0.00195 -0.00031
Tl4 -0.00071 0.00066 0.00202
Tl5 -0.00094 -0.00050 -0.00062
Tl6 -0.00071 0.00251 -0.00051
Tl7 0.00025 0.00106 -0.00042
Tl8 0.00066 -0.00243 0.00097
Tl9 0.00009 0.00123 0.00014
Tl10 -0.00020 -0.00116 -0.00001
Tl11 0.00068 -0.00059 -0.00277
Tl12 0.00000 0.00161 0.00131
Tl13 0.00079 -0.00208 0.00007
Tl14 -0.00028 0.00058 -0.00077
Tl15 0.00050 0.00121 0.00005
Tl16 0.00040 -0.00074 0.00053

Br1 moved by 0.00005 0.00491 0.01417
Cl1 0.00041 0.00062 0.00072
Cl2 0.00115 0.00131 0.00020
Cl3 -0.00062 -0.00018 -0.00014
Cl4 -0.00044 0.00044 0.00627
Sc1 -0.00056 -0.00097 0.00192
Sc2 -0.00009 -0.00074 -0.00398
Fe1 0.00791 0.02340 0.02753
Fe2 0.00079 0.00055 -0.00198
Br1 -0.01179 -0.03494 -0.06395
Br2 0.00003 -0.00034 -0.00176
Br3 0.00089 0.00249 0.00285
Br4 -0.00041 -0.00006 0.00143
Br5 0.00275 0.00548 -0.00443
Br6 0.00899 0.00034 0.00259
Br7 -0.00006 -0.00053 -0.00106
Br8 -0.00611 0.00641 0.00223
Br9 -0.00016 0.00061 0.00352
Br10 -0.00172 -0.00159 0.01644
Br11 -0.00124 -0.00024 -0.00166
Br12 0.00028 0.00137 0.00118
Br13 0.00042 -0.00037 0.00063
Br14 -0.00023 0.00019 -0.00207
Br15 0.00019 0.00033 0.00119
Br16 -0.00072 0.00072 0.00013
Br17 -0.00086 -0.00085 0.00047
Br18 0.00060 -0.00068 0.00061
Br19 0.00071 0.00080 0.00173
Br20 0.00105 0.00087 0.00215
Br21 0.00087 0.00064 -0.00040
Br22 -0.00040 -0.00126 0.00085
Br23 -0.00043 -0.00167 0.00112
Br24 0.00192 0.00066 0.00075
Tl1 0.00052 -0.00046 0.00112
Tl2 0.00005 0.00034 0.00153
Tl3 -0.00011 -0.00001 0.00119
Tl4 0.00041 -0.00026 -0.00086
Tl5 -0.00073 -0.00034 -0.00089
Tl6 0.00014 -0.00119 0.00091
Tl7 0.00045 0.00036 -0.00146
Tl8 0.00156 -0.00205 0.00461
Tl9 -0.00018 -0.00022 -0.00104
Tl10 -0.00103 0.00018 -0.00154
Tl11 0.00084 -0.00014 -0.00287
Tl12 -0.00025 0.00031 0.00208
Tl13 -0.00462 0.00055 0.00501
Tl14 -0.00024 0.00066 -0.00237
Tl15 -0.00027 -0.00043 -0.00008
Tl16 0.00033 -0.00011 -0.00041

Br1 moved by -0.00005 -0.00491 -0.01417
Cl1 0.00019 0.00143 0.00115
Cl2 -0.00012 0.00018 0.00155
Cl3 -0.00078 -0.00064 -0.00124
Cl4 0.00023 0.00237 -0.00327
Sc1 0.00116 0.00100 -0.00050
Sc2 -0.00017 0.00038 0.00229
Fe1 -0.00814 -0.02542 -0.02700
Fe2 0.00092 0.00118 0.00090
Br1 0.01176 0.03620 0.06279
Br2 0.00021 -0.00121 -0.00091
Br3 -0.00038 -0.00309 -0.00115
Br4 -0.00070 0.00009 -0.00112
Br5 -0.00216 -0.00308 0.00350
Br6 -0.00898 0.00021 -0.00310
Br7 -0.00105 -0.00116 -0.00072
Br8 0.00595 -0.00725 -0.00268
Br9 0.00140 -0.00085 -0.00255
Br10 0.00080 -0.00006 -0.01687
Br11 0.00030 -0.00265 -0.00040
Br12 0.00023 0.00176 0.00100
Br13 0.00039 -0.00176 -0.00222
Br14 -0.00110 0.00000 0.00046
Br15 0.00041 0.00088 -0.00034
Br16 -0.00066 0.00069 -0.00004
Br17 -0.00073 -0.00042 -0.00174
Br18 0.00042 -0.00053 -0.00002
Br19 0.00080 0.00087 -0.00046
Br20 -0.00018 -0.00156 -0.00026
Br21 0.00072 -0.00033 0.00010
Br22 -0.00023 -0.00079 0.00041
Br23 -0.00032 -0.00152 -0.00070
Br24 -0.00102 0.00257 -0.00054
Tl1 0.00033 0.00041 0.00098
Tl2 -0.00052 -0.00174 -0.00054
Tl3 0.00018 -0.00049 -0.00259
Tl4 -0.00098 0.00128 0.00227
Tl5 -0.00092 -0.00118 0.00036
Tl6 -0.00056 0.00183 -0.00104
Tl7 0.00026 0.00119 -0.00008
Tl8 -0.00236 0.00140 -0.00315
Tl9 0.00015 0.00081 0.00073
Tl10 0.00033 -0.00073 0.00070
Tl11 0.00037 -0.00080 -0.00225
Tl12 -0.00027 0.00129 0.00111
Tl13 0.00427 -0.00177 -0.00324
Tl14 -0.00033 0.00080 -0.00040
Tl15 0.00051 0.00122 -0.00036
Tl16 0.00038 -0.00101 0.00120

Br2 moved by 0.01500 0.00003 0.00003
Cl1 0.00149 -0.00058 -0.00054
Cl2 0.00084 0.00471 0.00335
Cl3 -0.00082 -0.00034 -0.00070
Cl4 0.00034 0.00067 0.00084
Sc1 0.00670 -0.00768 -0.00500
Sc2 -0.00044 0.00038 -0.00082
Fe1 -0.00076 0.00094 0.00136
Fe2 0.00152 0.00072 -0.00048
Br1 -0.00030 -0.00079 -0.00162
Br2 -0.03837 0.01329 0.00725
Br3 0.00161 -0.00163 0.00135
Br4 -0.00049 -0.00001 0.00019
Br5 0.00067 0.00067 -0.00060
Br6 0.00082 0.00059 -0.00013
Br7 0.01168 -0.00265 -0.00744
Br8 0.00143 -0.00262 0.00080
Br9 0.00096 -0.00053 0.00070
Br10 -0.00028 -0.00118 0.00023
Br11 0.00755 -0.00007 -0.00499
Br12 0.00047 0.00153 0.00090
Br13 0.00053 -0.00115 -0.00081
Br14 -0.00011 -0.00390 -0.00050
Br15 0.00017 0.00066 0.00038
Br16 -0.00089 0.00094 -0.00032
Br17 -0.00081 -0.00066 -0.00069
Br18 0.00027 -0.00039 0.00127
Br19 0.00083 0.00083 0.00050
Br20 -0.00006 -0.00024 0.00058
Br21 -0.00075 0.00081 0.00078
Br22 -0.00046 -0.00079 0.00094
Br23 -0.00060 -0.00136 -0.00111
Br24 0.00003 0.00112 0.00018
Tl1 0.00053 -0.00059 0.00150
Tl2 0.00094 -0.00221 -0.00037
Tl3 -0.00011 0.00009 -0.00074
Tl4 0.00003 0.00055 0.00040
Tl5 -0.00102 -0.00097 -0.00014
Tl6 0.00243 0.00161 0.00288
Tl7 0.00028 0.00064 -0.00055
Tl8 -0.00135 0.00012 0.00076
Tl9 -0.00002 0.00008 0.00036
Tl10 -0.00058 -0.00010 -0.00046
Tl11 0.00081 -0.00061 -0.00274
Tl12 0.00267 -0.00175 0.00483
Tl13 0.00051 -0.00031 0.00094
Tl14 -0.00020 0.00077 -0.00132
Tl15 0.00177 0.00193 -0.00178
Tl16 0.00057 -0.00052 0.00058

Br2 moved by -0.01500 -0.00003 -0.00003
Cl1 -0.00091 0.00272 0.00247
Cl2 0.00025 -0.00321 -0.00162
Cl3 -0.00058 -0.00049 -0.00069
Cl4 -0.00053 0.00219 0.00204
Sc1 -0.00618 0.00756 0.00627
Sc2 0.00018 -0.00074 -0.00088
Fe1 0.00140 -0.00069 0.00101
Fe2 0.00020 0.00103 -0.00059
Br1 -0.00052 -0.00023 -0.00163
Br2 0.03875 -0.01471 -0.00976
Br3 -0.00112 0.00109 0.00038
Br4 -0.00063 0.00004 0.00011
Br5 -0.00009 0.00171 -0.00036
Br6 -0.00070 -0.00006 -0.00038
Br7 -0.01262 0.00087 0.00548
Br8 -0.00168 0.00194 -0.00125
Br9 0.00032 0.00025 0.00019
Br10 -0.00067 -0.00047 -0.00017
Br11 -0.00862 -0.00287 0.00304
Br12 0.00005 0.00160 0.00124
Br13 0.00027 -0.00097 -0.00078
Br14 -0.00127 0.00411 -0.00111
Br15 0.00043 0.00054 0.00046
Br16 -0.00048 0.00046 0.00041
Br17 -0.00076 -0.00060 -0.00059
Br18 0.00074 -0.00082 -0.00066
Br19 0.00067 0.00084 0.00077
Br20 0.00092 -0.00046 0.00125
Br21 0.00235 -0.00049 -0.00098
Br22 -0.00017 -0.00127 0.00031
Br23 -0.00015 -0.00183 0.00153
Br24 0.00086 0.00213 0.00005
Tl1 0.00026 0.00046 0.00055
Tl2 -0.00143 0.00087 0.00140
Tl3 0.00024 -0.00057 -0.00069
Tl4 -0.00061 0.00046 0.00101
Tl5 -0.00063 -0.00055 -0.00039
Tl6 -0.00324 -0.00099 -0.00323
Tl7 0.00042 0.00093 -0.00099
Tl8 0.00061 -0.00084 0.00073
Tl9 0.00001 0.00050 -0.00066
Tl10 -0.00013 -0.00045 -0.00037
Tl11 0.00040 -0.00033 -0.00238
Tl12 -0.00287 0.00324 -0.00141
Tl13 -0.00101 -0.00094 0.00085
Tl14 -0.00036 0.00069 -0.00145
Tl15 -0.00148 -0.00103 0.00125
Tl16 0.00014 -0.00060 0.00020

Br2 moved by 0.00006 0.01500 0.00001
Cl1 -0.00220 0.00839 0.00675
Cl2 0.00656 0.00728 0.00454
Cl3 -0.00073 -0.00024 0.00007
Cl4 -0.00087 0.00281 0.00257
Sc1 -0.00438 0.02223 0.01593
Sc2 0.00003 -0.00090 -0.00134
Fe1 0.00150 -0.00141 0.00100
Fe2 0.00080 0.00160 -0.00162
Br1 -0.00016 0.00034 -0.00146
Br2 0.01385 -0.05104 -0.02427
Br3 0.00169 -0.00016 0.00034
Br4 -0.00055 -0.00016 0.00044
Br5 -0.00018 0.00124 -0.00096
Br6 0.00012 0.00227 -0.00012
Br7 -0.00615 -0.00275 0.00086
Br8 -0.00325 0.00361 -0.00196
Br9 0.00071 0.00006 0.00011
Br10 -0.00059 0.00014 -0.00037
Br11 -0.00016 -0.00235 -0.00147
Br12 0.00034 0.00152 0.00178
Br13 0.00030 -0.00083 -0.00067
Br14 -0.00585 0.00973 -0.00305
Br15 0.00027 0.00067 0.00078
Br16 -0.00049 0.00039 0.00108
Br17 -0.00083 -0.00050 -0.00094
Br18 0.00062 -0.00064 0.00037
Br19 0.00076 0.00082 0.00080
Br20 0.00023 -0.00062 -0.00089
Br21 0.00153 -0.00287 0.00263
Br22 0.00022 -0.00096 0.00234
Br23 -0.00072 -0.00113 -0.00254
Br24 0.00107 0.00287 -0.00045
Tl1 -0.00076 -0.00089 0.00276
Tl2 -0.00123 0.00010 0.00124
Tl3 0.00037 -0.00114 -0.00049
Tl4 -0.00025 0.00072 0.00104
Tl5 -0.00081 -0.00059 -0.00090
Tl6 0.00081 0.00217 0.00086
Tl7 0.00041 0.00096 -0.00083
Tl8 0.00020 -0.00148 0.00047
Tl9 0.00023 0.00123 -0.00074
Tl10 -0.00003 -0.00143 -0.00089
Tl11 0.00001 -0.00077 -0.00406
Tl12 -0.00215 0.00273 0.00126
Tl13 -0.00100 -0.00330 0.00134
Tl14 -0.00037 0.00048 -0.00099
Tl15 0.00090 0.00269 -0.00033
Tl16 0.00021 -0.00087 -0.00001

Br2 moved by -0.00006 -0.01500 -0.00001
Cl1 0.00281 -0.00639 -0.00491
Cl2 -0.00561 -0.00587 -0.00288
Cl3 -0.00067 -0.00060 -0.00146
Cl4 0.00066 0.00008 0.00033
Sc1 0.00553 -0.02355 -0.01609
Sc2 -0.00028 0.00051 -0.00035
Fe1 -0.00084 0.00169 0.00137
Fe2 0.00092 0.00018 0.00056
Br1 -0.00067 -0.00136 -0.00179
Br2 -0.01419 0.05078 0.02326
Br3 -0.00115 -0.00044 0.00138
Br4 -0.00057 0.00019 -0.00013
Br5 0.00076 0.00112 -0.00001
Br6 0.00002 -0.00173 -0.00040
Br7 0.00500 0.00113 -0.00259
Br8 0.00290 -0.00422 0.00147
Br9 0.00057 -0.00032 0.00076
Br10 -0.00038 -0.00180 0.00044
Br11 -0.00076 -0.00054 -0.00060
Br12 0.00018 0.00162 0.00035
Br13 0.00050 -0.00128 -0.00092
Br14 0.00465 -0.00978 0.00148
Br15 0.00034 0.00053 0.00006
Br16 -0.00088 0.00101 -0.00099
Br17 -0.00075 -0.00076 -0.00034
Br18 0.00040 -0.00058 0.00020
Br19 0.00075 0.00086 0.00048
Br20 0.00062 -0.00008 0.00273
Br21 0.00005 0.00322 -0.00285
Br22 -0.00084 -0.00110 -0.00105
Br23 -0.00003 -0.00205 0.00293
Br24 -0.00018 0.00038 0.00070
Tl1 0.00156 0.00073 -0.00072
Tl2 0.00068 -0.00139 -0.00017
Tl3 -0.00025 0.00067 -0.00095
Tl4 -0.00032 0.00029 0.00038
Tl5 -0.00084 -0.00093 0.00037
Tl6 -0.00125 -0.00149 -0.00100
Tl7 0.00029 0.00060 -0.00069
Tl8 -0.00095 0.00072 0.00102
Tl9 -0.00026 -0.00064 0.00042
Tl10 -0.00068 0.00089 0.00007
Tl11 0.00120 -0.00018 -0.00105
Tl12 0.00167 -0.00112 0.00193
Tl13 0.00050 0.00206 0.00044
Tl14 -0.00020 0.00097 -0.00176
Tl15 -0.00055 -0.00177 -0.00022
Tl16 0.00050 -0.00025 0.00079

Br2 moved by 0.00005 0.00491 0.01417
Cl1 -0.00235 0.00846 0.00753
Cl2 0.00566 0.00618 0.00220
Cl3 -0.00064 0.00038 0.00083
Cl4 -0.00096 0.00295 0.00282
Sc1 -0.00657 0.02523 0.02680
Sc2 0.00001 -0.00048 -0.00242
Fe1 0.00117 -0.00066 0.00223
Fe2 0.00074 0.00004 -0.00315
Br1 -0.00034 -0.00013 -0.00204
Br2 0.01249 -0.03870 -0.06467
Br3 0.00022 -0.00086 0.00068
Br4 -0.00045 -0.00030 0.00103
Br5 -0.00019 0.00122 -0.00181
Br6 -0.00049 0.00059 -0.00042
Br7 -0.00816 -0.00088 0.00146
Br8 -0.00062 -0.00005 -0.00079
Br9 0.00075 -0.00048 0.00065
Br10 -0.00056 -0.00028 -0.00022
Br11 -0.00153 -0.00238 -0.00068
Br12 0.00038 0.00161 0.00205
Br13 0.00035 -0.00088 -0.00022
Br14 -0.00255 0.00316 -0.00454
Br15 0.00008 0.00065 0.00179
Br16 -0.00063 0.00054 0.00122
Br17 -0.00087 -0.00066 -0.00056
Br18 0.00055 -0.00057 0.00133
Br19 0.00074 0.00074 0.00105
Br20 0.00086 -0.00215 0.00744
Br21 0.00183 -0.00010 0.01298
Br22 0.00026 -0.00053 0.00306
Br23 -0.00044 -0.00188 0.00026
Br24 0.00122 0.00284 -0.00055
Tl1 0.00002 0.00073 0.00227
Tl2 -0.00076 -0.00065 0.00108
Tl3 0.00003 -0.00071 -0.00023
Tl4 -0.00052 0.00100 0.00044
Tl5 -0.00094 -0.00087 -0.00135
Tl6 0.00404 0.00196 0.00415
Tl7 0.00052 0.00124 -0.00156
Tl8 0.00013 -0.00151 0.00094
Tl9 0.00089 0.00088 -0.00155
Tl10 -0.00005 -0.00107 -0.00151
Tl11 -0.00025 -0.00160 -0.00454
Tl12 -0.00020 0.00111 0.00365
Tl13 -0.00067 -0.00240 0.00195
Tl14 -0.00053 0.00129 -0.00209
Tl15 -0.00193 -0.00098 0.00344
Tl16 0.00027 -0.00106 -0.00040

Br2 moved by -0.00005 -0.00491 -0.01417
Cl1 0.00298 -0.00647 -0.00576
Cl2 -0.00467 -0.00472 -0.00046
Cl3 -0.00076 -0.00122 -0.00222
Cl4 0.00074 -0.00006 0.00007
Sc1 0.00795 -0.02754 -0.02712
Sc2 -0.00026 0.00009 0.00072
Fe1 -0.00053 0.00094 0.00016
Fe2 0.00097 0.00171 0.00207
Br1 -0.00049 -0.00091 -0.00122
Br2 -0.01295 0.03950 0.06384
Br3 0.00029 0.00026 0.00106
Br4 -0.00066 0.00033 -0.00072
Br5 0.00077 0.00115 0.00082
Br6 0.00062 -0.00008 -0.00010
Br7 0.00713 -0.00078 -0.00322
Br8 0.00039 -0.00070 0.00037
Br9 0.00053 0.00021 0.00023
Br10 -0.00039 -0.00139 0.00030
Br11 0.00060 -0.00053 -0.00140
Br12 0.00013 0.00152 0.00010
Br13 0.00045 -0.00124 -0.00137
Br14 0.00120 -0.00291 0.00299
Br15 0.00052 0.00055 -0.00093
Br16 -0.00074 0.00086 -0.00113
Br17 -0.00071 -0.00060 -0.00072
Br18 0.00047 -0.00065 -0.00075
Br19 0.00077 0.00093 0.00022
Br20 0.00000 0.00135 -0.00539
Br21 -0.00027 0.00041 -0.01366
Br22 -0.00086 -0.00150 -0.00172
Br23 -0.00031 -0.00132 0.00019
Br24 -0.00032 0.00042 0.00079
Tl1 0.00078 -0.00088 -0.00021
Tl2 0.00022 -0.00063 -0.00002
Tl3 0.00009 0.00022 -0.00119
Tl4 -0.00005 0.00000 0.00096
Tl5 -0.00071 -0.00065 0.00081
Tl6 -0.00462 -0.00130 -0.00430
Tl7 0.00019 0.00032 0.00004
Tl8 -0.00088 0.00077 0.00054
Tl9 -0.00093 -0.00031 0.00123
Tl10 -0.00066 0.00054 0.00068
Tl11 0.00148 0.00067 -0.00057
Tl12 -0.00026 0.00046 -0.00043
Tl13 0.00018 0.00117 -0.00017
Tl14 -0.00005 0.00018 -0.00069
Tl15 0.00224 0.00186 -0.00392
Tl16 0.00043 -0.00007 0.00118

Br3 moved by 0.01500 0.00003 0.00003
Cl1 0.00043 0.00132 0.00099
Cl2 0.00130 0.00059 0.00076
Cl3 -0.00047 0.00002 -0.00035
Cl4 -0.00021 0.00136 0.00152
Sc1 -0.00087 -0.00098 0.00053
Sc2 0.00050 0.00012 -0.00117
Fe1 0.00810 0.00849 0.00765
Fe2 0.00068 0.00049 -0.00048
Br1 -0.00029 0.00005 -0.00115
Br2 0.00147 0.00061 -0.00186
Br3 -0.04108 -0.01398 -0.00721
Br4 -0.00073 -0.00016 0.00025
Br5 -0.00155 0.00058 -0.00126
Br6 0.00132 -0.00446 -0.00308
Br7 0.00083 0.00142 -0.00190
Br8 0.01379 0.00168 0.00726
Br9 0.00052 -0.00020 0.00055
Br10 0.00058 0.00461 -0.00045
Br11 -0.00065 -0.00162 0.00015
Br12 0.00000 0.00191 0.00104
Br13 -0.00009 -0.00124 -0.00028
Br14 -0.00044 0.00037 -0.00102
Br15 0.00051 0.00092 0.00019
Br16 -0.00066 0.00072 0.00012
Br17 -0.00107 -0.00085 -0.00150
Br18 0.00052 -0.00058 0.00033
Br19 0.00062 0.00063 0.00092
Br20 0.00051 -0.00031 0.00093
Br21 0.00114 0.00063 0.00004
Br22 -0.00026 -0.00100 0.00058
Br23 0.00744 -0.00278 0.00411
Br24 0.00063 0.00162 0.00027
Tl1 0.00019 -0.00019 0.00111
Tl2 -0.00026 -0.00051 0.00010
Tl3 0.00026 -0.00015 -0.00049
Tl4 0.00351 0.00311 -0.00336
Tl5 -0.00072 -0.00085 -0.00041
Tl6 0.00149 -0.00159 0.00156
Tl7 0.00044 0.00075 -0.00085
Tl8 0.00038 -0.00069 0.00066
Tl9 0.00032 0.00120 0.00006
Tl10 -0.00034 0.00016 -0.00081
Tl11 0.00047 -0.00078 -0.00255
Tl12 0.00005 0.00079 0.00191
Tl13 -0.00121 -0.00103 0.00085
Tl14 -0.00041 0.00083 -0.00153
Tl15 0.00311 -0.00066 -0.00302
Tl16 0.00024 -0.00039 0.00029

Br3 moved by -0.01500 -0.00003 -0.00003
Cl1 0.00017 0.00074 0.00088
Cl2 -0.00026 0.00093 0.00098
Cl3 -0.00093 -0.00086 -0.00105
Cl4 0.00001 0.00150 0.00135
Sc1 0.00146 0.00101 0.00088
Sc2 -0.00075 -0.00049 -0.00053
Fe1 -0.00750 -0.00804 -0.00510
Fe2 0.00104 0.00126 -0.00058
Br1 -0.00054 -0.00110 -0.00212
Br2 -0.00125 -0.00221 -0.00079
Br3 0.04158 0.01314 0.00868
Br4 -0.00038 0.00019 0.00007
Br5 0.00215 0.00179 0.00016
Br6 -0.00115 0.00502 0.00258
Br7 -0.00195 -0.00312 0.00015
Br8 -0.01382 -0.00228 -0.00747
Br9 0.00076 -0.00008 0.00033
Br10 -0.00158 -0.00628 0.00053
Br11 -0.00028 -0.00128 -0.00220
Br12 0.00053 0.00122 0.00110
Br13 0.00090 -0.00089 -0.00127
Br14 -0.00089 -0.00018 -0.00057
Br15 0.00009 0.00029 0.00065
Br16 -0.00072 0.00068 -0.00004
Br17 -0.00051 -0.00042 0.00020
Br18 0.00050 -0.00063 0.00026
Br19 0.00089 0.00104 0.00035
Br20 0.00034 -0.00041 0.00093
Br21 0.00044 -0.00032 -0.00034
Br22 -0.00037 -0.00106 0.00068
Br23 -0.00831 -0.00039 -0.00378
Br24 0.00026 0.00163 -0.00003
Tl1 0.00062 0.00008 0.00094
Tl2 -0.00020 -0.00088 0.00088
Tl3 -0.00015 -0.00033 -0.00093
Tl4 -0.00374 -0.00200 0.00450
Tl5 -0.00093 -0.00067 -0.00012
Tl6 -0.00187 0.00213 -0.00160
Tl7 0.00027 0.00081 -0.00068
Tl8 -0.00113 -0.00003 0.00082
Tl9 -0.00036 -0.00064 -0.00039
Tl10 -0.00039 -0.00069 -0.00002
Tl11 0.00075 -0.00015 -0.00257
Tl12 -0.00058 0.00080 0.00127
Tl13 0.00072 -0.00022 0.00093
Tl14 -0.00017 0.00062 -0.00123
Tl15 -0.00326 0.00148 0.00279
Tl16 0.00047 -0.00073 0.00050

Br3 moved by 0.00006 0.01500 0.00001
Cl1 0.00009 0.00196 0.00111
Cl2 0.00037 0.00270 0.00093
Cl3 -0.00026 0.00039 -0.00001
Cl4 -0.00007 0.00164 0.00224
Sc1 -0.00062 -0.00193 0.00070
Sc2 -0.00008 0.00039 -0.00244
Fe1 0.00690 0.02388 0.01905
Fe2 0.00077 0.00048 -0.00095
Br1 0.00016 0.00225 0.00037
Br2 -0.00122 -0.00062 -0.00197
Br3 -0.01367 -0.04980 -0.02128
Br4 -0.00113 0.00022 0.00205
Br5 -0.00050 -0.00203 0.00254
Br6 -0.00679 0.00788 0.00423
Br7 0.00204 0.00300 -0.00259
Br8 0.00593 -0.00224 0.00171
Br9 0.00066 -0.00008 0.00096
Br10 0.00610 0.01184 -0.00251
Br11 -0.00016 -0.00105 -0.00358
Br12 -0.00029 0.00265 0.00053
Br13 0.00054 -0.00123 -0.00260
Br14 -0.00058 0.00112 -0.00123
Br15 0.00019 0.00071 0.00022
Br16 -0.00073 0.00067 0.00014
Br17 -0.00092 -0.00069 -0.00044
Br18 0.00060 -0.00056 0.00007
Br19 0.00062 0.00058 0.00155
Br20 0.00050 -0.00019 0.00106
Br21 0.00124 0.00028 -0.00044
Br22 -0.00034 -0.00117 0.00087
Br23 -0.00026 -0.00249 0.00001
Br24 0.00042 0.00148 0.00087
Tl1 0.00025 -0.00109 0.00071
Tl2 -0.00050 0.00017 0.00002
Tl3 0.00054 -0.00044 -0.00206
Tl4 0.00190 0.00212 0.00012
Tl5 -0.00076 -0.00106 -0.00059
Tl6 -0.00061 0.00280 0.00016
Tl7 0.00046 0.00059 -0.00050
Tl8 0.00029 -0.00291 0.00116
Tl9 0.00007 0.00005 -0.00023
Tl10 0.00045 -0.00071 0.00094
Tl11 0.00031 -0.00134 -0.00235
Tl12 -0.00025 0.00093 0.00193
Tl13 -0.00070 -0.00143 0.00058
Tl14 -0.00035 0.00093 -0.00160
Tl15 -0.00099 0.00181 0.00074
Tl16 0.00040 -0.00046 -0.00021

Br3 moved by -0.00006 -0.01500 -0.00001
Cl1 0.00051 0.00010 0.00075
Cl2 0.00069 -0.00118 0.00082
Cl3 -0.00114 -0.00124 -0.00140
Cl4 -0.00012 0.00123 0.00063
Sc1 0.00122 0.00194 0.00070
Sc2 -0.00017 -0.00080 0.00074
Fe1 -0.00564 -0.02230 -0.01510
Fe2 0.00095 0.00129 -0.00011
Br1 -0.00099 -0.00327 -0.00362
Br2 0.00148 -0.00092 -0.00069
Br3 0.01348 0.04785 0.02132
Br4 0.00003 -0.00019 -0.00179
Br5 0.00108 0.00438 -0.00360
Br6 0.00679 -0.00720 -0.00463
Br7 -0.00324 -0.00479 0.00088
Br8 -0.00621 0.00148 -0.00218
Br9 0.00062 -0.00020 -0.00007
Br10 -0.00686 -0.01316 0.00255
Br11 -0.00077 -0.00186 0.00157
Br12 0.00081 0.00047 0.00161
Br13 0.00026 -0.00090 0.00104
Br14 -0.00076 -0.00092 -0.00036
Br15 0.00041 0.00049 0.00063
Br16 -0.00065 0.00073 -0.00006
Br17 -0.00066 -0.00057 -0.00083
Br18 0.00042 -0.00066 0.00052
Br19 0.00089 0.00111 -0.00029
Br20 0.00035 -0.00053 0.00081
Br21 0.00034 0.00005 0.00013
Br22 -0.00029 -0.00089 0.00039
Br23 -0.00047 -0.00071 0.00043
Br24 0.00047 0.00176 -0.00063
Tl1 0.00055 0.00097 0.00132
Tl2 0.00003 -0.00156 0.00097
Tl3 -0.00043 -0.00004 0.00063
Tl4 -0.00244 -0.00115 0.00130
Tl5 -0.00089 -0.00046 0.00007
Tl6 0.00028 -0.00228 -0.00019
Tl7 0.00024 0.00099 -0.00105
Tl8 -0.00104 0.00219 0.00033
Tl9 -0.00014 0.00048 -0.00012
Tl10 -0.00116 0.00020 -0.00177
Tl11 0.00090 0.00040 -0.00276
Tl12 -0.00026 0.00066 0.00124
Tl13 0.00021 0.00020 0.00120
Tl14 -0.00022 0.00054 -0.00118
Tl15 0.00124 -0.00105 -0.00118
Tl16 0.00031 -0.00067 0.00100

Br3 moved by 0.00005 0.00491 0.01417
Cl1 0.00026 0.00151 0.00057
Cl2 0.00105 0.00126 0.00066
Cl3 -0.00022 0.00050 0.00021
Cl4 -0.00015 0.00222 0.00292
Sc1 -0.00068 -0.00117 0.00188
Sc2 -0.00010 -0.00097 -0.00397
Fe1 0.00952 0.02828 0.03076
Fe2 0.00079 0.00072 -0.00176
Br1 0.00022 0.00225 0.00040
Br2 0.00013 -0.00121 -0.00157
Br3 -0.01205 -0.03761 -0.06583
Br4 -0.00111 0.00050 0.00264
Br5 -0.00102 0.00055 0.01723
Br6 -0.00580 0.00687 0.00199
Br7 0.00014 -0.00015 -0.00170
Br8 0.00906 -0.00019 0.00267
Br9 0.00081 -0.00014 0.00186
Br10 0.00197 0.00346 -0.00380
Br11 -0.00043 -0.00161 -0.00106
Br12 -0.00044 0.00266 0.00045
Br13 0.00008 -0.00284 0.00554
Br14 -0.00054 0.00073 -0.00109
Br15 0.00016 0.00031 0.00066
Br16 -0.00071 0.00062 0.00031
Br17 -0.00084 -0.00066 0.00045
Br18 0.00061 -0.00064 0.00032
Br19 0.00071 0.00067 0.00172
Br20 0.00047 -0.00019 0.00143
Br21 0.00127 0.00035 -0.00129
Br22 -0.00040 -0.00127 0.00133
Br23 0.00067 -0.00243 0.00076
Br24 0.00039 0.00157 0.00105
Tl1 0.00024 -0.00068 0.00015
Tl2 -0.00104 -0.00019 -0.00063
Tl3 0.00083 -0.00109 -0.00235
Tl4 -0.00050 0.00069 0.00283
Tl5 -0.00079 -0.00120 -0.00091
Tl6 0.00191 -0.00143 0.00361
Tl7 0.00060 0.00132 -0.00146
Tl8 0.00003 -0.00210 0.00168
Tl9 -0.00038 -0.00062 -0.00049
Tl10 -0.00008 0.00058 0.00063
Tl11 0.00056 -0.00100 -0.00217
Tl12 -0.00005 0.00115 0.00141
Tl13 -0.00067 -0.00146 0.00098
Tl14 -0.00042 0.00119 -0.00222
Tl15 -0.00456 0.00159 0.00377
Tl16 0.00048 -0.00071 -0.00057

Br3 moved by -0.00005 -0.00491 -0.01417
Cl1 0.00033 0.00057 0.00131
Cl2 0.00000 0.00029 0.00109
Cl3 -0.00119 -0.00135 -0.00162
Cl4 -0.00005 0.00064 -0.00005
Sc1 0.00126 0.00117 -0.00050
Sc2 -0.00016 0.00060 0.00229
Fe1 -0.00797 -0.02560 -0.02649
Fe2 0.00093 0.00104 0.00070
Br1 -0.00105 -0.00326 -0.00363
Br2 0.00009 -0.00033 -0.00110
Br3 0.01171 0.03454 0.06541
Br4 0.00002 -0.00050 -0.00241
Br5 0.00157 0.00180 -0.01767
Br6 0.00583 -0.00622 -0.00248
Br7 -0.00122 -0.00149 -0.00008
Br8 -0.00919 -0.00054 -0.00310
Br9 0.00047 -0.00012 -0.00099
Br10 -0.00294 -0.00516 0.00383
Br11 -0.00049 -0.00128 -0.00102
Br12 0.00096 0.00046 0.00170
Br13 0.00073 0.00080 -0.00729
Br14 -0.00080 -0.00052 -0.00050
Br15 0.00044 0.00089 0.00019
Br16 -0.00067 0.00078 -0.00024
Br17 -0.00073 -0.00060 -0.00173
Br18 0.00041 -0.00058 0.00027
Br19 0.00080 0.00100 -0.00046
Br20 0.00039 -0.00053 0.00043
Br21 0.00031 -0.00003 0.00100
Br22 -0.00023 -0.00079 -0.00008
Br23 -0.00143 -0.00075 -0.00031
Br24 0.00050 0.00167 -0.00081
Tl1 0.00055 0.00055 0.00190
Tl2 0.00056 -0.00118 0.00163
Tl3 -0.00070 0.00061 0.00092
Tl4 -0.00002 0.00034 -0.00145
Tl5 -0.00086 -0.00031 0.00039
Tl6 -0.00227 0.00201 -0.00371
Tl7 0.00010 0.00023 -0.00006
Tl8 -0.00077 0.00136 -0.00019
Tl9 0.00031 0.00115 0.00014
Tl10 -0.00064 -0.00111 -0.00146
Tl11 0.00065 0.00007 -0.00295
Tl12 -0.00047 0.00045 0.00178
Tl13 0.00018 0.00022 0.00080
Tl14 -0.00015 0.00027 -0.00054
Tl15 0.00467 -0.00081 -0.00421
Tl16 0.00023 -0.00041 0.00136

Br4 moved by 0.01500 0.00003 0.00003
Cl1 0.00059 0.00107 0.00098
Cl2 0.00062 0.00094 0.00088
Cl3 -0.00022 -0.00001 -0.00041
Cl4 -0.00190 0.00229 0.00248
Sc1 -0.00017 -0.00002 0.00050
Sc2 0.00964 -0.00653 0.00790
Fe1 0.00086 0.00053 0.00077
Fe2 -0.00013 0.00090 -0.00071
Br1 -0.00055 -0.00048 -0.00148
Br2 0.00019 -0.00076 -0.00122
Br3 0.00008 -0.00087 0.00047
Br4 -0.02557 0.00605 -0.01222
Br5 0.00013 0.00118 -0.00033
Br6 -0.00001 0.00027 -0.00021
Br7 -0.00045 -0.00059 -0.00153
Br8 -0.00029 -0.00040 0.00029
Br9 0.00187 -0.00176 0.00235
Br10 -0.00146 0.00000 0.00090
Br11 -0.00057 -0.00153 -0.00084
Br12 0.00029 0.00313 0.00003
Br13 0.00095 -0.00634 -0.00091
Br14 -0.00047 0.00013 -0.00067
Br15 0.00079 0.00050 -0.00007
Br16 -0.00034 0.00005 -0.00033
Br17 -0.00065 0.00311 -0.00436
Br18 0.00134 0.00004 0.00025
Br19 0.00888 -0.00001 0.00525
Br20 0.00061 -0.00030 0.00101
Br21 0.00329 -0.00022 0.00035
Br22 0.00061 -0.00185 0.00042
Br23 0.00072 -0.00241 -0.00012
Br24 0.00062 0.00213 -0.00151
Tl1 0.00078 -0.00031 0.00126
Tl2 0.00003 -0.00057 0.00046
Tl3 -0.00022 -0.00051 -0.00150
Tl4 0.00069 0.00119 0.00052
Tl5 0.00009 -0.00089 0.00123
Tl6 -0.00007 0.00042 -0.00028
Tl7 0.00118 0.00086 -0.00090
Tl8 -0.00017 -0.00067 0.00079
Tl9 0.00191 0.00038 0.00058
Tl10 -0.00057 -0.00016 0.00005
Tl11 0.00021 0.00046 -0.00291
Tl12 -0.00050 0.00098 0.00152
Tl13 -0.00031 -0.00080 0.00097
Tl14 -0.00141 0.00121 -0.00124
Tl15 -0.00008 0.00057 -0.00011
Tl16 -0.00085 -0.00041 0.00165

Br4 moved by -0.01500 -0.00003 -0.00003
Cl1 0.00000 0.00099 0.00089
Cl2 0.00043 0.00059 0.00087
Cl3 -0.00118 -0.00083 -0.00099
Cl4 0.00171 0.00059 0.00049
Sc1 0.00075 0.00005 0.00087
Sc2 -0.00985 0.00638 -0.00986
Fe1 -0.00021 -0.00025 0.00160
Fe2 0.00185 0.00086 -0.00036
Br1 -0.00028 -0.00055 -0.00177
Br2 0.00005 -0.00078 -0.00144
Br3 0.00043 0.00028 0.00125
Br4 0.02473 -0.00617 0.01276
Br5 0.00045 0.00119 -0.00064
Br6 0.00015 0.00026 -0.00031
Br7 -0.00066 -0.00108 -0.00023
Br8 0.00004 -0.00031 -0.00072
Br9 -0.00058 0.00145 -0.00142
Br10 0.00050 -0.00165 -0.00083
Br11 -0.00036 -0.00137 -0.00121
Br12 0.00023 0.00000 0.00211
Br13 -0.00012 0.00421 -0.00069
Br14 -0.00086 0.00006 -0.00091
Br15 -0.00019 0.00070 0.00092
Br16 -0.00105 0.00135 0.00041
Br17 -0.00096 -0.00435 0.00306
Br18 -0.00032 -0.00126 0.00034
Br19 -0.00753 0.00173 -0.00411
Br20 0.00024 -0.00041 0.00086
Br21 -0.00170 0.00052 -0.00060
Br22 -0.00124 -0.00023 0.00084
Br23 -0.00148 -0.00077 0.00053
Br24 0.00026 0.00112 0.00172
Tl1 0.00003 0.00019 0.00077
Tl2 -0.00049 -0.00082 0.00053
Tl3 0.00032 0.00002 0.00007
Tl4 -0.00122 -0.00014 0.00092
Tl5 -0.00178 -0.00071 -0.00181
Tl6 -0.00035 0.00021 0.00015
Tl7 -0.00047 0.00071 -0.00064
Tl8 -0.00058 -0.00007 0.00070
Tl9 -0.00220 0.00017 -0.00078
Tl10 -0.00015 -0.00038 -0.00087
Tl11 0.00101 -0.00140 -0.00219
Tl12 -0.00002 0.00061 0.00166
Tl13 -0.00018 -0.00044 0.00082
Tl14 0.00084 0.00024 -0.00152
Tl15 0.00032 0.00022 -0.00033
Tl16 0.00165 -0.00072 -0.00090

Br4 moved by 0.00006 0.01500 0.00001
Cl1 -0.00001 0.00122 0.00053
Cl2 0.00062 0.00092 0.00025
Cl3 -0.00021 -0.00015 -0.00047
Cl4 0.00065 -0.00211 0.00204
Sc1 0.00039 -0.00052 0.00197
Sc2 -0.00676 0.01893 -0.01693
Fe1 0.00063 0.00026 0.00092
Fe2 0.00129 -0.00057 -0.00077
Br1 -0.00050 -0.00047 -0.00172
Br2 0.00009 -0.00095 -0.00161
Br3 0.00008 -0.00009 0.00132
Br4 0.00569 -0.04539 0.02215
Br5 0.00035 0.00098 -0.00040
Br6 -0.00006 0.00032 -0.00025
Br7 -0.00071 -0.00082 -0.00122
Br8 -0.00022 -0.00045 0.00053
Br9 -0.00099 0.00322 -0.00324
Br10 -0.00124 0.00028 0.00075
Br11 -0.00047 -0.00101 -0.00142
Br12 0.00273 0.00643 -0.00150
Br13 -0.00373 0.00911 -0.00106
Br14 -0.00062 0.00038 -0.00127
Br15 0.00027 0.00158 0.00047
Br16 -0.00193 0.00247 0.00107
Br17 0.00341 0.00421 -0.00531
Br18 0.00088 0.00165 0.00011
Br19 -0.00166 -0.00113 0.00059
Br20 0.00070 0.00062 0.00123
Br21 0.00052 0.00041 -0.00128
Br22 0.00028 -0.00067 0.00109
Br23 0.00104 -0.00235 0.00038
Br24 0.00041 0.00128 0.00069
Tl1 -0.00002 -0.00036 0.00206
Tl2 -0.00045 -0.00048 0.00003
Tl3 0.00035 0.00032 -0.00043
Tl4 0.00084 0.00664 0.00173
Tl5 -0.00235 -0.00105 -0.00011
Tl6 -0.00029 0.00062 0.00047
Tl7 -0.00013 -0.00138 -0.00022
Tl8 -0.00022 -0.00107 0.00164
Tl9 -0.00144 0.00167 -0.00003
Tl10 -0.00017 -0.00199 -0.00077
Tl11 0.00191 -0.00200 -0.00191
Tl12 0.00000 0.00033 0.00161
Tl13 -0.00041 -0.00087 0.00093
Tl14 0.00022 0.00004 -0.00130
Tl15 0.00019 0.00091 -0.00038
Tl16 0.00102 0.00107 -0.00094

Br4 moved by -0.00006 -0.01500 -0.00001
Cl1 0.00061 0.00086 0.00135
Cl2 0.00044 0.00061 0.00151
Cl3 -0.00120 -0.00067 -0.00092
Cl4 -0.00084 0.00498 0.00092
Sc1 0.00019 0.00051 -0.00057
Sc2 0.00608 -0.01877 0.01416
Fe1 0.00002 0.00003 0.00146
Fe2 0.00042 0.00231 -0.00030
Br1 -0.00033 -0.00056 -0.00153
Br2 0.00015 -0.00061 -0.00106
Br3 0.00043 -0.00050 0.00041
Br4 -0.00644 0.04458 -0.02092
Br5 0.00024 0.00139 -0.00057
Br6 0.00020 0.00021 -0.00026
Br7 -0.00041 -0.00085 -0.00056
Br8 -0.00004 -0.00027 -0.00096
Br9 0.00228 -0.00348 0.00413
Br10 0.00028 -0.00195 -0.00067
Br11 -0.00046 -0.00189 -0.00063
Br12 -0.00229 -0.00342 0.00372
Br13 0.00440 -0.01099 -0.00057
Br14 -0.00071 -0.00018 -0.00032
Br15 0.00033 -0.00038 0.00037
Br16 0.00059 -0.00111 -0.00102
Br17 -0.00494 -0.00541 0.00395
Br18 0.00012 -0.00289 0.00047
Br19 0.00322 0.00278 0.00072
Br20 0.00015 -0.00134 0.00064
Br21 0.00107 -0.00007 0.00095
Br22 -0.00093 -0.00138 0.00016
Br23 -0.00179 -0.00086 0.00003
Br24 0.00048 0.00196 -0.00044
Tl1 0.00082 0.00024 -0.00002
Tl2 -0.00002 -0.00091 0.00096
Tl3 -0.00023 -0.00080 -0.00100
Tl4 -0.00126 -0.00532 -0.00014
Tl5 0.00066 -0.00056 -0.00048
Tl6 -0.00013 0.00001 -0.00059
Tl7 0.00084 0.00295 -0.00131
Tl8 -0.00053 0.00033 -0.00017
Tl9 0.00139 -0.00111 -0.00026
Tl10 -0.00053 0.00146 -0.00006
Tl11 -0.00070 0.00105 -0.00320
Tl12 -0.00052 0.00126 0.00158
Tl13 -0.00008 -0.00036 0.00085
Tl14 -0.00079 0.00144 -0.00146
Tl15 0.00005 -0.00012 -0.00006
Tl16 -0.00030 -0.00221 0.00172

Br4 moved by 0.00005 0.00491 0.01417
Cl1 0.00040 0.00079 0.00115
Cl2 0.00042 0.00050 0.00135
Cl3 -0.00037 -0.00061 -0.00171
Cl4 0.00099 0.00274 0.01435
Sc1 0.00010 0.00118 -0.00120
Sc2 0.00521 -0.00755 0.02011
Fe1 0.00022 -0.00076 -0.00101
Fe2 0.00071 0.00039 0.00075
Br1 -0.00035 -0.00003 -0.00054
Br2 0.00015 -0.00057 -0.00064
Br3 0.00027 0.00162 0.00294
Br4 -0.01019 0.00533 -0.04460
Br5 0.00012 0.00118 0.00049
Br6 -0.00021 0.00055 0.00017
Br7 -0.00043 -0.00095 -0.00040
Br8 -0.00020 -0.00032 0.00073
Br9 0.00218 -0.00301 0.00419
Br10 -0.00151 0.00024 0.00131
Br11 -0.00052 -0.00169 -0.00039
Br12 -0.00034 0.00042 0.00038
Br13 -0.00058 -0.00002 -0.00389
Br14 -0.00053 -0.00025 0.00001
Br15 0.00078 0.00078 -0.00067
Br16 -0.00145 0.00171 0.00019
Br17 -0.00337 -0.00373 0.00009
Br18 0.00118 0.00045 0.00001
Br19 0.00496 0.00044 0.00126
Br20 0.00032 -0.00038 0.00093
Br21 0.00115 -0.00079 0.00191
Br22 -0.00003 -0.00040 0.00073
Br23 0.00113 -0.00154 -0.00056
Br24 0.00061 0.00138 0.00132
Tl1 0.00077 0.00031 0.00015
Tl2 0.00001 -0.00147 -0.00068
Tl3 -0.00066 -0.00049 -0.00206
Tl4 0.00013 0.00268 0.00186
Tl5 -0.00050 -0.00086 0.00315
Tl6 -0.00021 0.00054 -0.00142
Tl7 0.00043 0.00103 -0.00038
Tl8 -0.00026 -0.00038 0.00023
Tl9 0.00057 0.00039 0.00068
Tl10 -0.00017 -0.00035 0.00012
Tl11 -0.00014 0.00087 -0.00201
Tl12 -0.00045 0.00091 0.00094
Tl13 -0.00035 -0.00063 0.00005
Tl14 -0.00035 0.00112 -0.00018
Tl15 0.00019 0.00026 -0.00090
Tl16 0.00019 -0.00105 0.00172

Br4 moved by -0.00005 -0.00491 -0.01417
Cl1 0.00019 0.00128 0.00072
Cl2 0.00063 0.00102 0.00040
Cl3 -0.00103 -0.00022 0.00032
Cl4 -0.00122 0.00012 -0.01188
Sc1 0.00049 -0.00116 0.00259
Sc2 -0.00582 0.00795 -0.02237
Fe1 0.00042 0.00102 0.00337
Fe2 0.00102 0.00135 -0.00181
Br1 -0.00048 -0.00099 -0.00271
Br2 0.00009 -0.00099 -0.00202
Br3 0.00023 -0.00214 -0.00115
Br4 0.00942 -0.00607 0.04586
Br5 0.00046 0.00119 -0.00145
Br6 0.00034 -0.00002 -0.00068
Br7 -0.00069 -0.00072 -0.00137
Br8 -0.00005 -0.00040 -0.00115
Br9 -0.00089 0.00271 -0.00331
Br10 0.00054 -0.00188 -0.00123
Br11 -0.00041 -0.00121 -0.00165
Br12 0.00086 0.00274 0.00172
Br13 0.00139 -0.00215 0.00229
Br14 -0.00080 0.00045 -0.00160
Br15 -0.00017 0.00043 0.00150
Br16 0.00007 -0.00032 -0.00011
Br17 0.00178 0.00244 -0.00132
Br18 -0.00017 -0.00168 0.00057
Br19 -0.00345 0.00124 0.00003
Br20 0.00053 -0.00034 0.00094
Br21 0.00047 0.00110 -0.00220
Br22 -0.00060 -0.00166 0.00054
Br23 -0.00185 -0.00166 0.00097
Br24 0.00028 0.00186 -0.00106
Tl1 0.00003 -0.00043 0.00188
Tl2 -0.00049 0.00009 0.00166
Tl3 0.00079 0.00001 0.00062
Tl4 -0.00063 -0.00152 -0.00039
Tl5 -0.00126 -0.00080 -0.00375
Tl6 -0.00021 0.00010 0.00128
Tl7 0.00028 0.00054 -0.00116
Tl8 -0.00049 -0.00036 0.00127
Tl9 -0.00063 0.00019 -0.00096
Tl10 -0.00054 -0.00019 -0.00094
Tl11 0.00136 -0.00181 -0.00309
Tl12 -0.00007 0.00068 0.00224
Tl13 -0.00015 -0.00061 0.00172
Tl14 -0.00022 0.00035 -0.00258
Tl15 0.00006 0.00054 0.00045
Tl16 0.00060 -0.00008 -0.00100

Br5 moved by 0.01500 0.00003 0.00003
Cl1 0.00053 0.00095 0.00089
Cl2 0.00125 0.00038 0.00093
Cl3 -0.00063 -0.00045 -0.00077
Cl4 -0.00037 0.00186 0.00167
Sc1 -0.00079 0.00000 0.00078
Sc2 0.00047 -0.00066 -0.00028
Fe1 0.01014 0.00580 -0.00592
Fe2 0.00052 0.00106 -0.00053
Br1 0.00073 0.00606 -0.00132
Br2 0.00050 -0.00125 -0.00168
Br3 -0.00159 -0.00106 -0.00014
Br4 -0.00072 0.00007 -0.00005
Br5 -0.02799 -0.00346 0.00868
Br6 0.00081 -0.00461 0.00396
Br7 -0.00026 -0.00027 -0.00055
Br8 0.01037 0.00104 -0.00615
Br9 -0.00043 -0.00101 -0.00041
Br10 -0.00024 -0.00012 -0.00080
Br11 -0.00070 -0.00230 -0.00018
Br12 0.00011 0.00169 0.00088
Br13 0.00027 -0.00109 -0.00097
Br14 -0.00018 0.00010 -0.00034
Br15 0.00044 0.00053 0.00036
Br16 -0.00060 0.00039 0.00081
Br17 -0.00092 -0.00062 -0.00068
Br18 0.00061 -0.00081 0.00034
Br19 0.00066 0.00093 0.00007
Br20 0.00066 -0.00043 0.00086
Br21 0.00153 0.00066 -0.00008
Br22 0.00140 -0.00088 0.00087
Br23 -0.00026 -0.00211 0.00185
Br24 0.00170 0.00275 0.00036
Tl1 0.00034 -0.00032 0.00055
Tl2 0.00360 -0.00089 0.00142
Tl3 0.00099 -0.00107 -0.00076
Tl4 -0.00047 0.00072 0.00140
Tl5 -0.00072 -0.00088 -0.00004
Tl6 0.00095 -0.00031 -0.00171
Tl7 0.00055 0.00106 -0.00069
Tl8 0.00040 -0.00042 0.00079
Tl9 0.00019 0.00015 -0.00012
Tl10 -0.00002 -0.00003 -0.00065
Tl11 0.00040 -0.00059 -0.00252
Tl12 -0.00088 0.00000 0.00201
Tl13 -0.00127 -0.00109 0.00073
Tl14 -0.00038 0.00095 -0.00145
Tl15 -0.00083 0.00047 -0.00161
Tl16 0.00013 -0.00087 0.00019

Br5 moved by -0.01500 -0.00003 -0.00003
Cl1 0.00006 0.00112 0.00098
Cl2 -0.00020 0.00114 0.00082
Cl3 -0.00076 -0.00038 -0.00062
Cl4 0.00017 0.00099 0.00119
Sc1 0.00138 0.00003 0.00062
Sc2 -0.00073 0.00030 -0.00141
Fe1 -0.00950 -0.00530 0.00800
Fe2 0.00120 0.00070 -0.00055
Br1 -0.00160 -0.00708 -0.00195
Br2 -0.00026 -0.00030 -0.00098
Br3 0.00211 0.00050 0.00199
Br4 -0.00040 -0.00004 0.00035
Br5 0.02810 0.00558 -0.00938
Br6 -0.00063 0.00517 -0.00450
Br7 -0.00085 -0.00141 -0.00123
Br8 -0.01040 -0.00170 0.00555
Br9 0.00172 0.00074 0.00130
Br10 -0.00072 -0.00155 0.00089
Br11 -0.00023 -0.00059 -0.00187
Br12 0.00041 0.00144 0.00126
Br13 0.00053 -0.00103 -0.00061
Br14 -0.00116 0.00009 -0.00125
Br15 0.00016 0.00067 0.00050
Br16 -0.00078 0.00101 -0.00071
Br17 -0.00066 -0.00064 -0.00059
Br18 0.00040 -0.00041 0.00025
Br19 0.00085 0.00074 0.00120
Br20 0.00019 -0.00028 0.00101
Br21 0.00005 -0.00036 -0.00023
Br22 -0.00203 -0.00119 0.00043
Br23 -0.00050 -0.00107 -0.00146
Br24 -0.00080 0.00051 -0.00013
Tl1 0.00047 0.00020 0.00149
Tl2 -0.00376 -0.00052 -0.00027
Tl3 -0.00091 0.00063 -0.00064
Tl4 -0.00008 0.00028 0.00001
Tl5 -0.00093 -0.00064 -0.00049
Tl6 -0.00133 0.00086 0.00152
Tl7 0.00015 0.00051 -0.00084
Tl8 -0.00115 -0.00030 0.00069
Tl9 -0.00023 0.00043 -0.00019
Tl10 -0.00070 -0.00051 -0.00018
Tl11 0.00082 -0.00034 -0.00260
Tl12 0.00036 0.00160 0.00117
Tl13 0.00078 -0.00016 0.00106
Tl14 -0.00019 0.00051 -0.00131
Tl15 0.00099 0.00031 0.00114
Tl16 0.00058 -0.00025 0.00059

Br5 moved by 0.00006 0.01500 0.00001
Cl1 0.00004 0.00202 0.00122
Cl2 0.00013 0.00266 0.00066
Cl3 -0.00069 -0.00056 -0.00094
Cl4 0.00009 0.00127 0.00167
Sc1 0.00012 -0.00162 0.00059
Sc2 -0.00055 0.00004 -0.00125
Fe1 0.00601 0.01799 -0.01186
Fe2 0.00079 0.00038 0.00035
Br1 0.00512 0.01212 -0.00143
Br2 -0.00040 -0.00071 -0.00131
Br3 -0.00035 -0.00348 0.00137
Br4 -0.00056 -0.00019 0.00022
Br5 -0.00445 -0.04513 0.01706
Br6 -0.00540 0.00702 -0.00618
Br7 0.00040 0.00062 0.00001
Br8 0.00273 -0.00239 -0.00062
Br9 0.00151 0.00102 0.00120
Br10 0.00018 0.00032 -0.00156
Br11 -0.00256 0.00311 -0.00361
Br12 0.00023 0.00201 0.00067
Br13 0.00047 -0.00100 -0.00080
Br14 -0.00075 0.00103 -0.00091
Br15 0.00023 0.00086 0.00003
Br16 -0.00058 0.00071 -0.00021
Br17 -0.00064 -0.00061 -0.00056
Br18 0.00047 -0.00052 -0.00021
Br19 0.00083 0.00071 0.00142
Br20 0.00077 -0.00018 0.00066
Br21 0.00007 0.00048 0.00039
Br22 -0.00010 -0.00068 -0.00027
Br23 -0.00036 -0.00189 0.00082
Br24 -0.00104 0.00072 0.00024
Tl1 0.00025 -0.00165 0.00068
Tl2 0.00123 0.00064 0.00073
Tl3 -0.00169 0.00628 0.00111
Tl4 -0.00053 0.00099 0.00096
Tl5 -0.00075 -0.00049 0.00025
Tl6 0.00117 0.00072 0.00031
Tl7 0.00020 0.00017 -0.00002
Tl8 0.00000 -0.00242 0.00121
Tl9 0.00023 0.00051 -0.00067
Tl10 0.00002 -0.00045 0.00058
Tl11 0.00038 -0.00091 -0.00255
Tl12 -0.00137 -0.00067 0.00232
Tl13 -0.00070 -0.00108 0.00095
Tl14 -0.00012 0.00047 -0.00139
Tl15 -0.00047 0.00180 -0.00156
Tl16 0.00036 -0.00006 0.00026

Br5 moved by -0.00006 -0.01500 -0.00001
Cl1 0.00055 0.00004 0.00065
Cl2 0.00094 -0.00115 0.00109
Cl3 -0.00071 -0.00028 -0.00045
Cl4 -0.00029 0.00157 0.00119
Sc1 0.00047 0.00163 0.00080
Sc2 0.00029 -0.00039 -0.00043
Fe1 -0.00492 -0.01709 0.01313
Fe2 0.00093 0.00135 -0.00141
Br1 -0.00578 -0.01282 -0.00183
Br2 0.00064 -0.00083 -0.00134
Br3 0.00086 0.00292 0.00046
Br4 -0.00056 0.00022 0.00009
Br5 0.00466 0.04642 -0.01707
Br6 0.00543 -0.00638 0.00554
Br7 -0.00155 -0.00234 -0.00181
Br8 -0.00304 0.00165 0.00023
Br9 -0.00022 -0.00130 -0.00031
Br10 -0.00114 -0.00197 0.00163
Br11 0.00169 -0.00613 0.00164
Br12 0.00029 0.00112 0.00146
Br13 0.00034 -0.00113 -0.00079
Br14 -0.00059 -0.00084 -0.00068
Br15 0.00037 0.00034 0.00081
Br16 -0.00080 0.00070 0.00028
Br17 -0.00094 -0.00065 -0.00071
Br18 0.00054 -0.00070 0.00080
Br19 0.00067 0.00096 -0.00014
Br20 0.00008 -0.00053 0.00122
Br21 0.00153 -0.00016 -0.00071
Br22 -0.00054 -0.00137 0.00152
Br23 -0.00039 -0.00131 -0.00039
Br24 0.00192 0.00250 0.00000
Tl1 0.00055 0.00153 0.00135
Tl2 -0.00170 -0.00204 0.00026
Tl3 0.00164 -0.00645 -0.00235
Tl4 -0.00004 0.00001 0.00045
Tl5 -0.00089 -0.00104 -0.00077
Tl6 -0.00154 -0.00018 -0.00053
Tl7 0.00050 0.00139 -0.00153
Tl8 -0.00075 0.00169 0.00028
Tl9 -0.00027 0.00006 0.00037
Tl10 -0.00073 -0.00009 -0.00140
Tl11 0.00084 -0.00002 -0.00255
Tl12 0.00086 0.00226 0.00085
Tl13 0.00020 -0.00014 0.00083
Tl14 -0.00045 0.00099 -0.00137
Tl15 0.00071 -0.00102 0.00111
Tl16 0.00036 -0.00106 0.00053

Br5 moved by 0.00005 0.00491 0.01417
Cl1 0.00042 0.00098 0.00084
Cl2 -0.00016 0.00159 0.00052
Cl3 -0.00071 -0.00024 -0.00010
Cl4 0.00012 0.00277 0.00309
Sc1 0.00052 -0.00042 0.00214
Sc2 -0.00034 -0.00102 -0.00334
Fe1 -0.00387 -0.00504 0.01829
Fe2 0.00095 0.00180 -0.00197
Br1 0.00086 0.00121 -0.00473
Br2 -0.00016 -0.00120 -0.00249
Br3 -0.00064 0.00155 0.01721
Br4 -0.00041 0.00003 0.00112
Br5 0.00717 0.00198 -0.04335
Br6 0.00299 -0.00353 0.00064
Br7 0.00008 0.00003 -0.00079
Br8 -0.00556 -0.00112 0.00101
Br9 0.00185 0.00101 0.00179
Br10 -0.00115 -0.00218 0.00142
Br11 0.00024 -0.00272 -0.00144
Br12 0.00034 0.00133 0.00168
Br13 0.00037 -0.00071 0.00038
Br14 -0.00115 0.00041 -0.00188
Br15 0.00020 0.00031 0.00112
Br16 -0.00077 0.00059 0.00060
Br17 -0.00058 -0.00044 -0.00025
Br18 0.00057 -0.00078 0.00064
Br19 0.00086 0.00082 0.00167
Br20 0.00028 -0.00057 0.00108
Br21 0.00041 0.00068 -0.00011
Br22 -0.00002 -0.00176 0.00212
Br23 -0.00053 -0.00190 0.00139
Br24 -0.00110 0.00184 -0.00066
Tl1 0.00025 -0.00010 0.00150
Tl2 -0.00012 -0.00054 0.00175
Tl3 -0.00096 0.00264 0.00087
Tl4 0.00050 0.00037 -0.00042
Tl5 -0.00088 -0.00055 -0.00146
Tl6 -0.00054 0.00107 0.00327
Tl7 0.00029 0.00083 -0.00129
Tl8 -0.00053 -0.00013 0.00116
Tl9 -0.00021 -0.00032 -0.00114
Tl10 -0.00071 0.00010 -0.00120
Tl11 0.00080 -0.00048 -0.00321
Tl12 0.00053 0.00190 0.00188
Tl13 -0.00007 -0.00026 0.00212
Tl14 -0.00024 0.00076 -0.00220
Tl15 0.00045 0.00018 0.00101
Tl16 0.00037 -0.00074 -0.00032

Br5 moved by -0.00005 -0.00491 -0.01417
Cl1 0.00018 0.00109 0.00103
Cl2 0.00122 -0.00007 0.00122
Cl3 -0.00069 -0.00059 -0.00129
Cl4 -0.00029 0.00013 -0.00017
Sc1 0.00006 0.00042 -0.00074
Sc2 0.00008 0.00064 0.00163
Fe1 0.00483 0.00598 -0.01641
Fe2 0.00076 -0.00004 0.00089
Br1 -0.00170 -0.00229 0.00145
Br2 0.00040 -0.00035 -0.00018
Br3 0.00118 -0.00214 -0.01598
Br4 -0.00070 0.00000 -0.00081
Br5 -0.00693 -0.00026 0.04337
Br6 -0.00284 0.00403 -0.00111
Br7 -0.00119 -0.00171 -0.00099
Br8 0.00531 0.00041 -0.00142
Br9 -0.00056 -0.00126 -0.00090
Br10 0.00018 0.00051 -0.00135
Br11 -0.00117 -0.00017 -0.00063
Br12 0.00018 0.00180 0.00046
Br13 0.00043 -0.00141 -0.00197
Br14 -0.00019 -0.00020 0.00028
Br15 0.00040 0.00089 -0.00027
Br16 -0.00062 0.00082 -0.00052
Br17 -0.00099 -0.00082 -0.00103
Br18 0.00044 -0.00044 -0.00005
Br19 0.00065 0.00085 -0.00039
Br20 0.00057 -0.00014 0.00078
Br21 0.00119 -0.00036 -0.00020
Br22 -0.00063 -0.00030 -0.00084
Br23 -0.00022 -0.00129 -0.00097
Br24 0.00196 0.00139 0.00089
Tl1 0.00056 -0.00003 0.00054
Tl2 -0.00032 -0.00084 -0.00074
Tl3 0.00100 -0.00294 -0.00223
Tl4 -0.00107 0.00063 0.00182
Tl5 -0.00076 -0.00097 0.00092
Tl6 0.00023 -0.00057 -0.00348
Tl7 0.00041 0.00073 -0.00024
Tl8 -0.00022 -0.00060 0.00033
Tl9 0.00018 0.00090 0.00083
Tl10 -0.00001 -0.00064 0.00036
Tl11 0.00041 -0.00046 -0.00191
Tl12 -0.00105 -0.00030 0.00132
Tl13 -0.00042 -0.00098 -0.00033
Tl14 -0.00033 0.00069 -0.00057
Tl15 -0.00028 0.00061 -0.00151
Tl16 0.00034 -0.00038 0.00111

Br6 moved by 0.01500 0.00003 0.00003
Cl1 0.00150 -0.00131 0.00121
Cl2 0.00189 -0.00077 0.00095
Cl3 -0.00070 -0.00038 -0.00066
Cl4 -0.00030 0.00153 0.00144
Sc1 0.00006 0.00149 0.00113
Sc2 0.00007 -0.00026 -0.00072
Fe1 0.02371 -0.00848 0.00125
Fe2 0.00063 0.00088 -0.00057
Br1 0.01360 0.00562 0.00585
Br2 0.00088 -0.00073 -0.00193
Br3 0.00148 -0.00709 -0.00294
Br4 -0.00064 -0.00011 -0.00010
Br5 0.00099 -0.00424 0.00449
Br6 -0.06212 0.01079 -0.00352
Br7 -0.00209 0.00079 -0.00103
Br8 0.00363 -0.00173 0.00012
Br9 0.00048 -0.00023 0.00039
Br10 0.00989 0.00218 -0.00663
Br11 -0.00042 -0.00173 -0.00077
Br12 -0.00003 0.00138 0.00058
Br13 0.00018 -0.00084 -0.00077
Br14 -0.00022 -0.00122 -0.00126
Br15 0.00041 0.00073 0.00030
Br16 -0.00062 0.00069 0.00020
Br17 -0.00076 -0.00067 -0.00073
Br18 0.00058 -0.00078 0.00075
Br19 0.00064 0.00083 0.00044
Br20 0.00049 -0.00033 0.00100
Br21 0.00142 0.00047 0.00039
Br22 -0.00022 -0.00107 0.00068
Br23 0.00008 -0.00106 0.00138
Br24 0.00124 0.00178 -0.00068
Tl1 -0.00043 -0.00037 0.00112
Tl2 -0.00096 -0.00063 -0.00014
Tl3 0.00166 -0.00046 0.00085
Tl4 -0.00134 0.00105 0.00154
Tl5 -0.00070 -0.00072 -0.00025
Tl6 -0.00082 0.00148 -0.00029
Tl7 0.00038 0.00080 -0.00082
Tl8 0.00386 0.00332 0.00095
Tl9 0.00068 0.00043 -0.00015
Tl10 0.00078 0.00013 -0.00230
Tl11 -0.00005 -0.00089 -0.00282
Tl12 0.00027 0.00119 0.00169
Tl13 -0.00015 -0.00281 0.00117
Tl14 -0.00027 0.00081 -0.00162
Tl15 0.00116 0.00124 0.00032
Tl16 0.00022 -0.00069 0.00056

Br6 moved by -0.01500 -0.00003 -0.00003
Cl1 -0.00089 0.00340 0.00065
Cl2 -0.00085 0.00234 0.00079
Cl3 -0.00070 -0.00045 -0.00074
Cl4 0.00009 0.00133 0.00143
Sc1 0.00051 -0.00148 0.00026
Sc2 -0.00032 -0.00011 -0.00097
Fe1 -0.02052 0.00750 0.00123
Fe2 0.00108 0.00088 -0.00050
Br1 -0.01421 -0.00655 -0.00887
Br2 -0.00064 -0.00083 -0.00073
Br3 -0.00100 0.00646 0.00464
Br4 -0.00048 0.00014 0.00040
Br5 -0.00045 0.00658 -0.00542
Br6 0.05954 -0.00932 0.00282
Br7 0.00099 -0.00248 -0.00074
Br8 -0.00385 0.00100 -0.00055
Br9 0.00079 -0.00005 0.00049
Br10 -0.01062 -0.00379 0.00651
Br11 -0.00051 -0.00117 -0.00127
Br12 0.00054 0.00175 0.00157
Br13 0.00062 -0.00127 -0.00082
Br14 -0.00110 0.00143 -0.00032
Br15 0.00021 0.00047 0.00055
Br16 -0.00076 0.00072 -0.00012
Br17 -0.00082 -0.00059 -0.00055
Br18 0.00044 -0.00045 -0.00013
Br19 0.00086 0.00084 0.00082
Br20 0.00037 -0.00038 0.00088
Br21 0.00017 -0.00015 -0.00070
Br22 -0.00041 -0.00099 0.00059
Br23 -0.00082 -0.00214 -0.00097
Br24 -0.00035 0.00146 0.00097
Tl1 0.00123 0.00023 0.00090
Tl2 0.00049 -0.00075 0.00112
Tl3 -0.00155 -0.00002 -0.00226
Tl4 0.00077 -0.00003 -0.00012
Tl5 -0.00094 -0.00080 -0.00028
Tl6 0.00041 -0.00084 0.00016
Tl7 0.00033 0.00076 -0.00072
Tl8 -0.00455 -0.00389 0.00052
Tl9 -0.00072 0.00016 -0.00014
Tl10 -0.00150 -0.00068 0.00147
Tl11 0.00127 -0.00005 -0.00228
Tl12 -0.00079 0.00041 0.00148
Tl13 -0.00061 0.00165 0.00064
Tl14 -0.00031 0.00065 -0.00114
Tl15 -0.00093 -0.00048 -0.00077
Tl16 0.00050 -0.00042 0.00022

Br6 moved by 0.00006 0.01500 0.00001
Cl1 -0.00135 0.00393 0.00047
Cl2 0.00243 0.00223 0.00104
Cl3 -0.00071 -0.00034 -0.00077
Cl4 0.00006 0.00139 0.00145
Sc1 0.00030 -0.00342 0.00052
Sc2 -0.00024 -0.00004 -0.00100
Fe1 -0.00696 0.01072 0.00103
Fe2 0.00114 0.00068 -0.00027
Br1 0.00133 -0.00253 -0.00086
Br2 0.00044 0.00122 -0.00167
Br3 -0.00445 0.00718 0.00513
Br4 -0.00056 0.00007 0.00043
Br5 -0.00454 0.00783 -0.00672
Br6 0.00970 -0.04317 0.00155
Br7 -0.00236 0.00301 -0.00116
Br8 -0.00170 -0.00026 -0.00037
Br9 0.00057 -0.00025 0.00048
Br10 0.00066 -0.00288 0.00004
Br11 -0.00048 -0.00088 -0.00136
Br12 0.00009 0.00177 -0.00060
Br13 0.00067 -0.00141 -0.00091
Br14 -0.00151 0.00204 -0.00026
Br15 -0.00004 0.00062 0.00028
Br16 -0.00072 0.00076 -0.00019
Br17 -0.00075 -0.00065 -0.00049
Br18 0.00037 -0.00043 -0.00051
Br19 0.00075 0.00089 0.00084
Br20 0.00043 -0.00041 0.00083
Br21 0.00124 0.00202 0.00003
Br22 -0.00051 -0.00093 0.00044
Br23 -0.00029 -0.00202 0.00146
Br24 0.00050 0.00127 0.00048
Tl1 0.00058 -0.00026 0.00047
Tl2 0.00036 -0.00049 0.00116
Tl3 -0.00023 0.00053 -0.00105
Tl4 -0.00002 0.00084 0.00014
Tl5 -0.00084 -0.00110 0.00012
Tl6 0.00000 -0.00133 0.00014
Tl7 0.00030 0.00081 -0.00061
Tl8 0.00390 0.00533 0.00221
Tl9 0.00009 -0.00066 -0.00062
Tl10 -0.00032 0.00045 -0.00086
Tl11 0.00048 -0.00072 -0.00225
Tl12 -0.00039 0.00026 0.00171
Tl13 -0.00051 0.00036 0.00057
Tl14 -0.00017 0.00104 -0.00160
Tl15 0.00284 0.00747 0.00079
Tl16 0.00043 -0.00055 0.00030

Br6 moved by -0.00006 -0.01500 -0.00001
Cl1 0.00190 -0.00180 0.00136
Cl2 -0.00133 -0.00070 0.00071
Cl3 -0.00069 -0.00050 -0.00063
Cl4 -0.00026 0.00147 0.00142
Sc1 0.00029 0.00344 0.00087
Sc2 -0.00001 -0.00032 -0.00068
Fe1 0.00815 -0.01053 0.00136
Fe2 0.00057 0.00107 -0.00080
Br1 -0.00223 0.00144 -0.00243
Br2 -0.00021 -0.00278 -0.00098
Br3 0.00508 -0.00789 -0.00350
Br4 -0.00056 -0.00004 -0.00013
Br5 0.00524 -0.00557 0.00588
Br6 -0.01010 0.04409 -0.00201
Br7 0.00123 -0.00467 -0.00061
Br8 0.00142 -0.00045 -0.00006
Br9 0.00070 -0.00003 0.00039
Br10 -0.00167 0.00119 0.00007
Br11 -0.00045 -0.00202 -0.00068
Br12 0.00042 0.00135 0.00270
Br13 0.00013 -0.00071 -0.00068
Br14 0.00016 -0.00180 -0.00130
Br15 0.00064 0.00058 0.00057
Br16 -0.00066 0.00065 0.00027
Br17 -0.00083 -0.00061 -0.00079
Br18 0.00064 -0.00079 0.00111
Br19 0.00075 0.00079 0.00042
Br20 0.00042 -0.00030 0.00104
Br21 0.00033 -0.00172 -0.00035
Br22 -0.00012 -0.00113 0.00082
Br23 -0.00046 -0.00117 -0.00104
Br24 0.00040 0.00197 -0.00024
Tl1 0.00023 0.00015 0.00156
Tl2 -0.00083 -0.00091 -0.00018
Tl3 0.00035 -0.00099 -0.00036
Tl4 -0.00055 0.00016 0.00127
Tl5 -0.00080 -0.00043 -0.00063
Tl6 -0.00042 0.00195 -0.00028
Tl7 0.00040 0.00076 -0.00092
Tl8 -0.00439 -0.00564 -0.00073
Tl9 -0.00013 0.00124 0.00033
Tl10 -0.00039 -0.00098 0.00002
Tl11 0.00073 -0.00021 -0.00285
Tl12 -0.00013 0.00133 0.00146
Tl13 0.00001 -0.00158 0.00120
Tl14 -0.00040 0.00042 -0.00116
Tl15 -0.00283 -0.00720 -0.00129
Tl16 0.00028 -0.00057 0.00049

Br6 moved by 0.00005 0.00491 0.01417
Cl1 0.00046 0.00089 0.00058
Cl2 0.00104 0.00134 0.00074
Cl3 -0.00065 -0.00064 -0.00056
Cl4 0.00067 0.00164 0.00247
Sc1 0.00022 -0.00110 0.00158
Sc2 -0.00056 -0.00115 -0.00254
Fe1 -0.00189 0.00312 0.00751
Fe2 0.00025 0.00171 -0.00143
Br1 0.00716 0.00072 0.00081
Br2 0.00035 0.00001 -0.00165
Br3 -0.00394 0.00630 0.00305
Br4 -0.00051 0.00004 0.00068
Br5 0.00269 -0.00217 0.00022
Br6 0.00018 -0.01229 -0.02622
Br7 -0.00099 0.00024 -0.00097
Br8 -0.00037 -0.00046 -0.00046
Br9 0.00110 0.00056 0.00112
Br10 -0.00551 -0.00191 0.00139
Br11 -0.00046 -0.00146 -0.00100
Br12 -0.00023 0.00086 0.00007
Br13 0.00010 -0.00016 0.00002
Br14 -0.00136 0.00177 -0.00073
Br15 0.00097 0.00037 0.00102
Br16 -0.00055 0.00050 0.00021
Br17 -0.00065 -0.00047 -0.00031
Br18 0.00075 -0.00123 0.00244
Br19 0.00087 0.00105 0.00215
Br20 0.00052 -0.00025 0.00119
Br21 0.00089 0.00064 -0.00031
Br22 -0.00038 -0.00152 0.00114
Br23 0.00011 -0.00072 0.00110
Br24 -0.00001 0.00152 0.00044
Tl1 0.00035 -0.00072 0.00065
Tl2 -0.00045 -0.00022 0.00052
Tl3 -0.00011 -0.00084 0.00112
Tl4 -0.00021 0.00038 0.00047
Tl5 -0.00074 -0.00017 -0.00066
Tl6 -0.00022 0.00002 0.00057
Tl7 0.00042 0.00064 -0.00121
Tl8 0.00076 0.00092 0.00193
Tl9 -0.00006 0.00001 -0.00058
Tl10 -0.00067 -0.00083 0.00458
Tl11 0.00066 -0.00029 -0.00246
Tl12 -0.00020 0.00061 0.00128
Tl13 -0.00111 -0.00049 0.00157
Tl14 -0.00033 0.00019 -0.00214
Tl15 0.00122 0.00331 0.00079
Tl16 0.00043 -0.00029 -0.00017

Br6 moved by -0.00005 -0.00491 -0.01417
Cl1 0.00014 0.00118 0.00129
Cl2 0.00000 0.00019 0.00100
Cl3 -0.00075 -0.00019 -0.00083
Cl4 -0.00085 0.00122 0.00042
Sc1 0.00037 0.00110 -0.00018
Sc2 0.00029 0.00077 0.00084
Fe1 0.00252 -0.00282 -0.00508
Fe2 0.00148 0.00003 0.00036
Br1 -0.00789 -0.00176 -0.00408
Br2 -0.00011 -0.00156 -0.00101
Br3 0.00454 -0.00699 -0.00134
Br4 -0.00060 0.00000 -0.00036
Br5 -0.00212 0.00456 -0.00125
Br6 -0.00017 0.01282 0.02580
Br7 -0.00012 -0.00191 -0.00080
Br8 0.00008 -0.00025 0.00002
Br9 0.00019 -0.00082 -0.00024
Br10 0.00456 0.00025 -0.00129
Br11 -0.00047 -0.00143 -0.00105
Br12 0.00076 0.00229 0.00208
Br13 0.00071 -0.00196 -0.00160
Br14 0.00001 -0.00154 -0.00086
Br15 -0.00039 0.00084 -0.00017
Br16 -0.00083 0.00090 -0.00013
Br17 -0.00092 -0.00079 -0.00097
Br18 0.00026 0.00003 -0.00189
Br19 0.00064 0.00063 -0.00085
Br20 0.00034 -0.00047 0.00068
Br21 0.00070 -0.00031 0.00000
Br22 -0.00026 -0.00054 0.00012
Br23 -0.00088 -0.00250 -0.00070
Br24 0.00088 0.00172 -0.00020
Tl1 0.00046 0.00060 0.00140
Tl2 -0.00002 -0.00116 0.00048
Tl3 0.00024 0.00034 -0.00229
Tl4 -0.00036 0.00063 0.00093
Tl5 -0.00091 -0.00135 0.00013
Tl6 -0.00020 0.00061 -0.00070
Tl7 0.00028 0.00092 -0.00032
Tl8 -0.00152 -0.00164 -0.00046
Tl9 0.00002 0.00057 0.00026
Tl10 -0.00003 0.00040 -0.00574
Tl11 0.00056 -0.00065 -0.00266
Tl12 -0.00032 0.00098 0.00192
Tl13 0.00064 -0.00075 0.00020
Tl14 -0.00023 0.00127 -0.00062
Tl15 -0.00101 -0.00258 -0.00121
Tl16 0.00028 -0.00083 0.00096

Br7 moved by 0.01500 0.00003 0.00003
Cl1 0.00090 0.00710 0.00427
Cl2 0.00921 0.00397 0.00011
Cl3 -0.00085 -0.00050 -0.00063
Cl4 0.00001 0.00140 0.00141
Sc1 0.02564 0.01007 0.00081
Sc2 -0.00038 -0.00015 -0.00082
Fe1 0.00026 -0.00055 0.00056
Fe2 0.00105 0.00089 -0.00063
Br1 0.00026 -0.00080 -0.00100
Br2 0.01220 -0.00635 -0.00741
Br3 0.00164 0.00236 0.00066
Br4 -0.00046 -0.00014 0.00034
Br5 0.00058 0.00217 -0.00015
Br6 -0.00147 -0.00153 -0.00009
Br7 -0.06626 -0.01428 0.00236
Br8 0.00142 0.00150 -0.00024
Br9 0.00073 -0.00008 0.00034
Br10 0.00037 -0.00150 -0.00062
Br11 0.00025 -0.00164 -0.00021
Br12 0.00081 0.00095 -0.00032
Br13 0.00038 -0.00111 -0.00086
Br14 -0.00046 0.00444 -0.00497
Br15 0.00017 0.00078 0.00060
Br16 -0.00065 0.00074 0.00019
Br17 -0.00073 -0.00061 -0.00082
Br18 0.00037 -0.00059 0.00043
Br19 0.00083 0.00099 0.00031
Br20 0.00016 -0.00047 0.00092
Br21 0.00904 -0.00220 0.00520
Br22 -0.00043 -0.00096 0.00067
Br23 -0.00053 -0.00153 0.00060
Br24 0.00048 0.00188 -0.00008
Tl1 -0.00036 -0.00019 0.00168
Tl2 -0.00104 -0.00029 0.00043
Tl3 0.00056 -0.00062 -0.00085
Tl4 -0.00101 0.00101 0.00102
Tl5 -0.00079 -0.00088 0.00001
Tl6 0.00144 0.00272 -0.00026
Tl7 0.00021 0.00090 -0.00090
Tl8 0.00046 -0.00171 0.00038
Tl9 0.00143 -0.00015 0.00158
Tl10 0.00042 -0.00048 -0.00043
Tl11 -0.00054 -0.00117 -0.00354
Tl12 0.00154 0.00108 0.00048
Tl13 -0.00098 -0.00209 0.00108
Tl14 -0.00015 0.00068 -0.00136
Tl15 0.00389 -0.00249 -0.00063
Tl16 0.00039 -0.00056 0.00039

Br7 moved by -0.01500 -0.00003 -0.00003
Cl1 -0.00027 -0.00508 -0.00244
Cl2 -0.00829 -0.00249 0.00165
Cl3 -0.00054 -0.00033 -0.00076
Cl4 -0.00020 0.00146 0.00147
Sc1 -0.02761 -0.01138 0.00072
Sc2 0.00014 -0.00021 -0.00087
Fe1 0.00040 0.00082 0.00182
Fe2 0.00066 0.00085 -0.00044
Br1 -0.00110 -0.00023 -0.00225
Br2 -0.01212 0.00489 0.00494
Br3 -0.00114 -0.00292 0.00106
Br4 -0.00067 0.00017 -0.00004
Br5 -0.00001 0.00021 -0.00081
Br6 0.00159 0.00203 -0.00042
Br7 0.06776 0.01365 -0.00435
Br8 -0.00165 -0.00216 -0.00020
Br9 0.00055 -0.00019 0.00054
Br10 -0.00133 -0.00016 0.00069
Br11 -0.00119 -0.00127 -0.00179
Br12 -0.00030 0.00219 0.00244
Br13 0.00043 -0.00102 -0.00073
Br14 -0.00082 -0.00425 0.00341
Br15 0.00044 0.00042 0.00024
Br16 -0.00073 0.00067 -0.00011
Br17 -0.00085 -0.00066 -0.00045
Br18 0.00064 -0.00063 0.00015
Br19 0.00066 0.00067 0.00100
Br20 0.00071 -0.00024 0.00094
Br21 -0.00761 0.00256 -0.00566
Br22 -0.00019 -0.00110 0.00059
Br23 -0.00022 -0.00167 -0.00017
Br24 0.00041 0.00136 0.00032
Tl1 0.00115 0.00008 0.00034
Tl2 0.00056 -0.00111 0.00054
Tl3 -0.00044 0.00014 -0.00058
Tl4 0.00043 0.00000 0.00040
Tl5 -0.00085 -0.00065 -0.00054
Tl6 -0.00153 -0.00199 0.00017
Tl7 0.00049 0.00067 -0.00064
Tl8 -0.00119 0.00091 0.00111
Tl9 -0.00145 0.00074 -0.00192
Tl10 -0.00113 -0.00006 -0.00039
Tl11 0.00176 0.00025 -0.00155
Tl12 -0.00206 0.00052 0.00273
Tl13 0.00047 0.00086 0.00070
Tl14 -0.00042 0.00078 -0.00141
Tl15 -0.00369 0.00345 0.00016
Tl16 0.00032 -0.00056 0.00040

Br7 moved by 0.00006 0.01500 0.00001
Cl1 0.00446 0.00717 0.00429
Cl2 0.00409 0.00206 0.00045
Cl3 -0.00089 -0.00069 -0.00072
Cl4 -0.00009 0.00140 0.00133
Sc1 0.00970 0.01115 0.00090
Sc2 -0.00049 -0.00046 -0.00048
Fe1 0.00048 -0.00310 0.00080
Fe2 0.00097 0.00097 -0.00063
Br1 -0.00073 0.00160 -0.00202
Br2 -0.00157 -0.00275 -0.00074
Br3 0.00256 0.00365 0.00019
Br4 -0.00032 0.00003 0.00003
Br5 0.00087 0.00268 -0.00006
Br6 0.00170 0.00410 -0.00045
Br7 -0.01442 -0.04414 0.00150
Br8 -0.00175 0.00116 -0.00012
Br9 0.00082 0.00001 0.00014
Br10 -0.00116 0.00172 0.00052
Br11 -0.00054 -0.00180 -0.00073
Br12 0.00019 0.00130 0.00245
Br13 0.00037 -0.00095 -0.00087
Br14 0.00333 0.00536 -0.00605
Br15 0.00031 0.00065 0.00062
Br16 -0.00071 0.00069 0.00024
Br17 -0.00077 -0.00055 -0.00090
Br18 0.00050 -0.00055 0.00049
Br19 0.00095 0.00111 -0.00025
Br20 0.00021 -0.00040 0.00094
Br21 -0.00013 -0.00189 0.00006
Br22 -0.00024 -0.00113 0.00066
Br23 -0.00026 -0.00144 -0.00142
Br24 0.00049 0.00223 -0.00025
Tl1 -0.00027 0.00011 0.00177
Tl2 -0.00040 -0.00092 0.00003
Tl3 0.00023 -0.00083 -0.00059
Tl4 -0.00025 0.00026 0.00099
Tl5 -0.00097 -0.00041 -0.00049
Tl6 0.00023 0.00119 -0.00036
Tl7 0.00030 0.00080 -0.00082
Tl8 -0.00284 0.00641 0.00123
Tl9 -0.00012 0.00095 -0.00084
Tl10 -0.00037 -0.00134 -0.00097
Tl11 0.00030 -0.00015 -0.00320
Tl12 0.00012 0.00168 0.00142
Tl13 -0.00057 -0.00246 0.00107
Tl14 -0.00024 0.00039 -0.00099
Tl15 -0.00349 0.00568 0.00130
Tl16 0.00042 -0.00053 0.00056

Br7 moved by -0.00006 -0.01500 -0.00001
Cl1 -0.00398 -0.00520 -0.00249
Cl2 -0.00299 -0.00052 0.00130
Cl3 -0.00051 -0.00014 -0.00067
Cl4 -0.00011 0.00145 0.00155
Sc1 -0.00966 -0.01121 0.00052
Sc2 0.00024 0.00010 -0.00121
Fe1 0.00017 0.00339 0.00156
Fe2 0.00074 0.00077 -0.00044
Br1 -0.00009 -0.00264 -0.00122
Br2 0.00186 0.00115 -0.00194
Br3 -0.00198 -0.00414 0.00148
Br4 -0.00081 0.00000 0.00028
Br5 -0.00027 -0.00028 -0.00088
Br6 -0.00155 -0.00355 -0.00006
Br7 0.01379 0.04277 -0.00323
Br8 0.00146 -0.00187 -0.00031
Br9 0.00046 -0.00028 0.00074
Br10 0.00022 -0.00341 -0.00046
Br11 -0.00040 -0.00110 -0.00132
Br12 0.00033 0.00184 -0.00031
Br13 0.00044 -0.00117 -0.00073
Br14 -0.00476 -0.00523 0.00456
Br15 0.00029 0.00056 0.00022
Br16 -0.00067 0.00072 -0.00015
Br17 -0.00081 -0.00071 -0.00038
Br18 0.00052 -0.00066 0.00009
Br19 0.00055 0.00056 0.00154
Br20 0.00065 -0.00032 0.00092
Br21 0.00177 0.00219 -0.00034
Br22 -0.00039 -0.00093 0.00060
Br23 -0.00049 -0.00176 0.00181
Br24 0.00039 0.00101 0.00050
Tl1 0.00107 -0.00024 0.00027
Tl2 -0.00008 -0.00045 0.00095
Tl3 -0.00011 0.00035 -0.00086
Tl4 -0.00032 0.00076 0.00043
Tl5 -0.00067 -0.00111 -0.00004
Tl6 -0.00065 -0.00054 0.00022
Tl7 0.00041 0.00076 -0.00070
Tl8 0.00233 -0.00767 0.00022
Tl9 0.00009 -0.00036 0.00051
Tl10 -0.00034 0.00079 0.00016
Tl11 0.00091 -0.00080 -0.00191
Tl12 -0.00064 -0.00008 0.00178
Tl13 0.00008 0.00120 0.00070
Tl14 -0.00033 0.00106 -0.00176
Tl15 0.00350 -0.00447 -0.00174
Tl16 0.00029 -0.00058 0.00022

Br7 moved by 0.00005 0.00491 0.01417
Cl1 0.00408 0.00632 0.00207
Cl2 0.00146 0.00103 0.00091
Cl3 -0.00040 0.00051 0.00025
Cl4 -0.00027 0.00159 0.00180
Sc1 0.00310 0.00322 0.00692
Sc2 0.00072 0.00089 -0.00185
Fe1 0.00046 -0.00086 0.00206
Fe2 0.00117 -0.00005 -0.00212
Br1 -0.00065 0.00029 -0.00197
Br2 -0.00658 0.00022 0.00064
Br3 0.00004 -0.00065 0.00041
Br4 -0.00109 -0.00029 0.00071
Br5 0.00081 0.00255 -0.00054
Br6 0.00046 0.00125 -0.00031
Br7 -0.00206 -0.01288 -0.02413
Br8 -0.00061 0.00032 -0.00035
Br9 0.00068 -0.00074 0.00100
Br10 -0.00060 -0.00029 -0.00011
Br11 -0.00008 -0.00152 -0.00070
Br12 -0.00036 0.00276 0.00214
Br13 0.00035 -0.00131 -0.00068
Br14 -0.00298 -0.00285 -0.00027
Br15 0.00025 0.00066 0.00090
Br16 -0.00082 0.00089 0.00040
Br17 -0.00098 -0.00088 -0.00043
Br18 0.00038 -0.00036 0.00160
Br19 0.00033 -0.00002 0.00318
Br20 -0.00056 -0.00025 0.00201
Br21 0.00506 -0.00058 0.00058
Br22 -0.00072 -0.00042 0.00137
Br23 0.00003 -0.00233 -0.00087
Br24 0.00045 0.00157 0.00021
Tl1 0.00063 0.00041 0.00101
Tl2 -0.00015 -0.00143 0.00004
Tl3 0.00000 -0.00037 -0.00113
Tl4 -0.00040 0.00074 0.00084
Tl5 -0.00076 -0.00135 -0.00115
Tl6 0.00077 0.00041 0.00071
Tl7 0.00040 0.00104 -0.00143
Tl8 -0.00144 0.00240 0.00162
Tl9 0.00086 0.00017 0.00522
Tl10 -0.00031 -0.00072 -0.00080
Tl11 0.00050 -0.00074 -0.00295
Tl12 0.00015 0.00041 0.00238
Tl13 -0.00020 -0.00097 0.00152
Tl14 -0.00041 0.00131 -0.00177
Tl15 -0.00091 0.00162 0.00118
Tl16 0.00023 -0.00074 -0.00011

Br7 moved by -0.00005 -0.00491 -0.01417
Cl1 -0.00356 -0.00433 -0.00020
Cl2 -0.00033 0.00052 0.00082
Cl3 -0.00100 -0.00134 -0.00164
Cl4 0.00007 0.00126 0.00107
Sc1 -0.00245 -0.00316 -0.00548
Sc2 -0.00099 -0.00127 0.00016
Fe1 0.00019 0.00113 0.00033
Fe2 0.00056 0.00179 0.00104
Br1 -0.00018 -0.00132 -0.00129
Br2 0.00672 -0.00178 -0.00331
Br3 0.00047 0.00006 0.00132
Br4 -0.00002 0.00032 -0.00040
Br5 -0.00021 -0.00014 -0.00042
Br6 -0.00033 -0.00072 -0.00020
Br7 0.00102 0.01114 0.02255
Br8 0.00036 -0.00104 -0.00008
Br9 0.00061 0.00047 -0.00013
Br10 -0.00036 -0.00136 0.00019
Br11 -0.00084 -0.00138 -0.00134
Br12 0.00091 0.00034 -0.00003
Br13 0.00046 -0.00081 -0.00091
Br14 0.00165 0.00306 -0.00137
Br15 0.00035 0.00054 -0.00004
Br16 -0.00056 0.00051 -0.00031
Br17 -0.00059 -0.00038 -0.00085
Br18 0.00063 -0.00086 -0.00099
Br19 0.00119 0.00171 -0.00195
Br20 0.00138 -0.00047 -0.00012
Br21 -0.00349 0.00090 -0.00086
Br22 0.00008 -0.00163 -0.00010
Br23 -0.00078 -0.00085 0.00129
Br24 0.00043 0.00168 0.00002
Tl1 0.00016 -0.00053 0.00104
Tl2 -0.00032 0.00004 0.00096
Tl3 0.00012 -0.00011 -0.00028
Tl4 -0.00017 0.00027 0.00057
Tl5 -0.00089 -0.00017 0.00062
Tl6 -0.00122 0.00022 -0.00086
Tl7 0.00030 0.00053 -0.00011
Tl8 0.00072 -0.00318 -0.00010
Tl9 -0.00092 0.00052 -0.00591
Tl10 -0.00041 0.00018 -0.00004
Tl11 0.00072 -0.00020 -0.00218
Tl12 -0.00067 0.00117 0.00100
Tl13 -0.00029 -0.00028 0.00026
Tl14 -0.00015 0.00015 -0.00099
Tl15 0.00116 -0.00081 -0.00164
Tl16 0.00048 -0.00038 0.00090

Br8 moved by 0.01500 0.00003 0.00003
Cl1 0.00099 0.00106 0.00033
Cl2 -0.00089 0.00227 0.00075
Cl3 -0.00064 -0.00042 -0.00067
Cl4 -0.00029 0.00159 0.00142
Sc1 0.00001 0.00112 0.00142
Sc2 0.00008 -0.00026 -0.00069
Fe1 0.02294 -0.00760 0.00151
Fe2 0.00067 0.00085 -0.00055
Br1 0.00084 -0.00751 -0.00554
Br2 0.00167 -0.00386 -0.00080
Br3 0.01394 0.00567 0.00828
Br4 -0.00072 -0.00007 0.00011
Br5 0.01056 0.00400 -0.00716
Br6 0.00379 -0.00130 0.00004
Br7 0.00100 -0.00247 -0.00084
Br8 -0.06179 0.01083 -0.00404
Br9 0.00057 -0.00030 0.00019
Br10 0.00024 -0.00641 0.00498
Br11 -0.00063 -0.00156 -0.00144
Br12 0.00031 0.00127 0.00132
Br13 0.00017 -0.00096 -0.00082
Br14 0.00020 0.00053 -0.00011
Br15 0.00041 0.00056 0.00049
Br16 -0.00063 0.00057 0.00034
Br17 -0.00093 -0.00063 -0.00078
Br18 0.00056 -0.00062 0.00046
Br19 0.00080 0.00080 0.00053
Br20 0.00041 -0.00032 0.00096
Br21 0.00109 -0.00081 -0.00057
Br22 -0.00025 -0.00090 0.00052
Br23 0.00033 -0.00151 -0.00051
Br24 0.00092 0.00222 0.00142
Tl1 0.00119 0.00013 0.00097
Tl2 0.00110 -0.00033 -0.00136
Tl3 -0.00103 0.00035 0.00014
Tl4 0.00141 0.00034 0.00222
Tl5 -0.00080 -0.00074 -0.00030
Tl6 0.00335 0.00369 0.00023
Tl7 0.00048 0.00082 -0.00077
Tl8 -0.00099 0.00094 0.00056
Tl9 -0.00078 0.00003 -0.00005
Tl10 -0.00102 -0.00018 -0.00099
Tl11 0.00112 -0.00009 -0.00240
Tl12 -0.00103 0.00036 0.00127
Tl13 0.00061 0.00030 0.00106
Tl14 -0.00042 0.00061 -0.00123
Tl15 0.00074 -0.00161 0.00000
Tl16 0.00037 -0.00045 0.00015

Br8 moved by -0.01500 -0.00003 -0.00003
Cl1 -0.00040 0.00101 0.00154
Cl2 0.00194 -0.00073 0.00100
Cl3 -0.00076 -0.00042 -0.00073
Cl4 0.00011 0.00126 0.00145
Sc1 0.00060 -0.00112 -0.00002
Sc2 -0.00035 -0.00011 -0.00099
Fe1 -0.02494 0.00915 0.00073
Fe2 0.00106 0.00089 -0.00052
Br1 -0.00164 0.00653 0.00232
Br2 -0.00144 0.00228 -0.00185
Br3 -0.01365 -0.00636 -0.00678
Br4 -0.00039 0.00010 0.00020
Br5 -0.01020 -0.00169 0.00639
Br6 -0.00369 0.00185 -0.00055
Br7 -0.00209 0.00075 -0.00092
Br8 0.06435 -0.01253 0.00381
Br9 0.00072 0.00002 0.00070
Br10 -0.00115 0.00478 -0.00494
Br11 -0.00030 -0.00133 -0.00062
Br12 0.00021 0.00187 0.00082
Br13 0.00065 -0.00117 -0.00077
Br14 -0.00153 -0.00033 -0.00148
Br15 0.00019 0.00065 0.00036
Br16 -0.00075 0.00085 -0.00028
Br17 -0.00065 -0.00063 -0.00048
Br18 0.00045 -0.00060 0.00013
Br19 0.00071 0.00087 0.00074
Br20 0.00044 -0.00039 0.00091
Br21 0.00048 0.00113 0.00026
Br22 -0.00039 -0.00116 0.00074
Br23 -0.00108 -0.00168 0.00090
Br24 -0.00004 0.00102 -0.00116
Tl1 -0.00039 -0.00026 0.00107
Tl2 -0.00156 -0.00105 0.00236
Tl3 0.00116 -0.00084 -0.00158
Tl4 -0.00198 0.00067 -0.00083
Tl5 -0.00085 -0.00078 -0.00022
Tl6 -0.00383 -0.00320 -0.00034
Tl7 0.00022 0.00074 -0.00076
Tl8 0.00023 -0.00167 0.00094
Tl9 0.00074 0.00057 -0.00024
Tl10 0.00031 -0.00037 0.00017
Tl11 0.00009 -0.00085 -0.00270
Tl12 0.00051 0.00124 0.00190
Tl13 -0.00109 -0.00150 0.00072
Tl14 -0.00014 0.00085 -0.00153
Tl15 -0.00023 0.00233 -0.00047
Tl16 0.00034 -0.00067 0.00064

Br8 moved by 0.00006 0.01500 0.00001
Cl1 0.00057 0.00304 0.00072
Cl2 -0.00096 0.00448 0.00063
Cl3 -0.00070 -0.00043 -0.00077
Cl4 0.00013 0.00111 0.00139
Sc1 0.00031 -0.00373 0.00047
Sc2 -0.00026 -0.00004 -0.00109
Fe1 -0.00836 0.01105 0.00106
Fe2 0.00110 0.00070 -0.00034
Br1 -0.00551 0.00734 0.00295
Br2 -0.00213 0.00309 -0.00231
Br3 0.00233 -0.00211 0.00174
Br4 -0.00060 -0.00007 0.00023
Br5 0.00173 -0.00081 -0.00064
Br6 -0.00127 0.00035 -0.00040
Br7 0.00125 0.00066 -0.00070
Br8 0.01164 -0.04577 0.00178
Br9 0.00062 -0.00008 0.00077
Br10 -0.00550 0.00606 -0.00638
Br11 -0.00053 -0.00125 -0.00268
Br12 0.00021 0.00213 0.00072
Br13 0.00063 -0.00108 -0.00073
Br14 0.00005 0.00243 -0.00038
Br15 0.00010 0.00070 0.00023
Br16 -0.00084 0.00087 -0.00064
Br17 -0.00076 -0.00059 -0.00040
Br18 0.00050 -0.00056 0.00008
Br19 0.00077 0.00082 0.00082
Br20 0.00047 -0.00028 0.00091
Br21 0.00026 0.00163 0.00025
Br22 -0.00057 -0.00102 0.00054
Br23 -0.00031 -0.00190 0.00053
Br24 0.00055 0.00125 0.00143
Tl1 0.00048 -0.00113 0.00046
Tl2 -0.00017 0.00009 0.00021
Tl3 0.00034 0.00014 -0.00126
Tl4 -0.00063 0.00120 0.00035
Tl5 -0.00087 -0.00075 -0.00012
Tl6 0.00263 0.00565 0.00142
Tl7 0.00032 0.00047 -0.00041
Tl8 -0.00005 -0.00217 0.00101
Tl9 0.00019 0.00013 -0.00069
Tl10 0.00017 -0.00012 0.00025
Tl11 0.00048 -0.00104 -0.00244
Tl12 -0.00029 0.00051 0.00190
Tl13 0.00250 0.00731 0.00137
Tl14 -0.00022 0.00075 -0.00150
Tl15 -0.00028 0.00126 -0.00047
Tl16 0.00049 -0.00027 0.00016

Br8 moved by -0.00006 -0.01500 -0.00001
Cl1 0.00004 -0.00096 0.00113
Cl2 0.00203 -0.00297 0.00111
Cl3 -0.00070 -0.00040 -0.00063
Cl4 -0.00032 0.00175 0.00148
Sc1 0.00028 0.00372 0.00093
Sc2 0.00000 -0.00033 -0.00060
Fe1 0.00847 -0.01072 0.00128
Fe2 0.00063 0.00105 -0.00073
Br1 0.00456 -0.00823 -0.00610
Br2 0.00243 -0.00473 -0.00030
Br3 -0.00175 0.00158 0.00003
Br4 -0.00051 0.00011 0.00008
Br5 -0.00109 0.00321 -0.00036
Br6 0.00143 0.00017 -0.00011
Br7 -0.00241 -0.00234 -0.00108
Br8 -0.01140 0.04466 -0.00226
Br9 0.00066 -0.00020 0.00012
Br10 0.00444 -0.00761 0.00632
Br11 -0.00040 -0.00164 0.00067
Br12 0.00030 0.00100 0.00141
Br13 0.00018 -0.00104 -0.00085
Br14 -0.00136 -0.00221 -0.00119
Br15 0.00050 0.00050 0.00062
Br16 -0.00054 0.00054 0.00070
Br17 -0.00081 -0.00067 -0.00087
Br18 0.00051 -0.00065 0.00051
Br19 0.00073 0.00086 0.00045
Br20 0.00039 -0.00043 0.00097
Br21 0.00135 -0.00133 -0.00058
Br22 -0.00007 -0.00104 0.00072
Br23 -0.00045 -0.00129 -0.00011
Br24 0.00033 0.00198 -0.00119
Tl1 0.00032 0.00102 0.00156
Tl2 -0.00030 -0.00148 0.00079
Tl3 -0.00022 -0.00061 -0.00017
Tl4 0.00006 -0.00020 0.00105
Tl5 -0.00078 -0.00077 -0.00040
Tl6 -0.00328 -0.00543 -0.00156
Tl7 0.00038 0.00110 -0.00113
Tl8 -0.00070 0.00146 0.00049
Tl9 -0.00023 0.00044 0.00040
Tl10 -0.00088 -0.00041 -0.00107
Tl11 0.00074 0.00011 -0.00266
Tl12 -0.00023 0.00107 0.00127
Tl13 -0.00275 -0.00800 0.00046
Tl14 -0.00035 0.00072 -0.00127
Tl15 0.00053 -0.00048 0.00004
Tl16 0.00023 -0.00085 0.00063

Br8 moved by 0.00005 0.00491 0.01417
Cl1 0.00051 0.00178 0.00066
Cl2 0.00012 0.00188 0.00077
Cl3 -0.00059 -0.00034 -0.00043
Cl4 -0.00049 0.00248 0.00240
Sc1 0.00022 -0.00118 0.00155
Sc2 -0.00046 -0.00114 -0.00254
Fe1 -0.00182 0.00319 0.00757
Fe2 0.00023 0.00169 -0.00131
Br1 -0.00491 0.00657 0.00076
Br2 0.00034 -0.00112 -0.00168
Br3 0.00785 0.00093 0.00340
Br4 -0.00010 0.00068 0.00088
Br5 -0.00476 0.00015 0.00081
Br6 -0.00004 0.00014 -0.00049
Br7 0.00003 -0.00026 -0.00099
Br8 -0.00006 -0.01320 -0.02623
Br9 0.00069 -0.00011 0.00099
Br10 0.00203 -0.00444 0.00091
Br11 -0.00081 -0.00207 -0.00203
Br12 0.00025 0.00154 0.00110
Br13 0.00138 -0.00099 0.00025
Br14 -0.00049 0.00068 -0.00089
Br15 0.00026 0.00014 0.00089
Br16 -0.00035 0.00004 0.00215
Br17 -0.00063 -0.00042 0.00061
Br18 0.00067 -0.00081 0.00044
Br19 0.00090 0.00100 0.00097
Br20 0.00047 -0.00056 0.00102
Br21 0.00037 0.00145 -0.00021
Br22 0.00021 -0.00126 0.00116
Br23 -0.00080 -0.00165 0.00044
Br24 0.00106 0.00263 0.00121
Tl1 0.00035 -0.00044 0.00060
Tl2 -0.00079 -0.00114 0.00551
Tl3 0.00013 -0.00037 -0.00097
Tl4 -0.00082 0.00011 0.00236
Tl5 -0.00076 -0.00090 -0.00071
Tl6 0.00073 0.00177 0.00116
Tl7 0.00048 0.00133 -0.00114
Tl8 -0.00040 -0.00071 0.00143
Tl9 -0.00005 -0.00029 -0.00050
Tl10 -0.00058 0.00018 -0.00037
Tl11 0.00066 -0.00067 -0.00291
Tl12 -0.00020 0.00094 0.00168
Tl13 0.00080 0.00237 0.00165
Tl14 -0.00031 0.00099 -0.00198
Tl15 -0.00085 0.00051 0.00052
Tl16 0.00029 -0.00110 -0.00043

Br8 moved by -0.00005 -0.00491 -0.01417
Cl1 0.00008 0.00029 0.00122
Cl2 0.00093 -0.00035 0.00098
Cl3 -0.00081 -0.00049 -0.00096
Cl4 0.00029 0.00038 0.00047
Sc1 0.00037 0.00120 -0.00016
Sc2 0.00022 0.00078 0.00087
Fe1 0.00248 -0.00296 -0.00524
Fe2 0.00147 0.00006 0.00024
Br1 0.00399 -0.00748 -0.00400
Br2 -0.00011 -0.00042 -0.00098
Br3 -0.00744 -0.00150 -0.00166
Br4 -0.00102 -0.00066 -0.00057
Br5 0.00534 0.00222 -0.00181
Br6 0.00020 0.00038 -0.00002
Br7 -0.00114 -0.00142 -0.00078
Br8 -0.00005 0.01248 0.02568
Br9 0.00059 -0.00016 -0.00012
Br10 -0.00298 0.00276 -0.00078
Br11 -0.00013 -0.00084 -0.00002
Br12 0.00026 0.00159 0.00104
Br13 -0.00060 -0.00113 -0.00185
Br14 -0.00085 -0.00049 -0.00070
Br15 0.00034 0.00107 -0.00005
Br16 -0.00102 0.00136 -0.00203
Br17 -0.00095 -0.00084 -0.00192
Br18 0.00035 -0.00041 0.00015
Br19 0.00060 0.00066 0.00030
Br20 0.00039 -0.00015 0.00084
Br21 0.00123 -0.00115 -0.00010
Br22 -0.00084 -0.00080 0.00010
Br23 0.00006 -0.00155 -0.00002
Br24 -0.00016 0.00064 -0.00095
Tl1 0.00045 0.00033 0.00145
Tl2 0.00030 -0.00035 -0.00418
Tl3 -0.00001 -0.00010 -0.00044
Tl4 0.00025 0.00091 -0.00120
Tl5 -0.00089 -0.00062 0.00018
Tl6 -0.00115 -0.00115 -0.00127
Tl7 0.00023 0.00023 -0.00038
Tl8 -0.00036 -0.00002 0.00006
Tl9 0.00001 0.00087 0.00019
Tl10 -0.00014 -0.00072 -0.00047
Tl11 0.00056 -0.00027 -0.00222
Tl12 -0.00032 0.00065 0.00151
Tl13 -0.00126 -0.00355 0.00010
Tl14 -0.00026 0.00046 -0.00078
Tl15 0.00106 0.00029 -0.00095
Tl16 0.00041 -0.00002 0.00122

Br9 moved by 0.01500 0.00003 0.00003
Cl1 0.00036 0.00106 0.00104
Cl2 0.00077 0.00103 0.00021
Cl3 -0.00048 -0.00035 -0.00063
Cl4 0.00038 -0.00365 0.00133
Sc1 -0.00022 -0.00007 0.00052
Sc2 0.00998 -0.00741 0.00815
Fe1 0.00088 0.00061 0.00075
Fe2 -0.00001 0.00078 -0.00069
Br1 -0.00058 -0.00124 -0.00219
Br2 0.00044 -0.00071 -0.00124
Br3 0.00013 -0.00027 0.00104
Br4 0.00066 -0.00161 0.00232
Br5 -0.00078 0.00206 0.00050
Br6 -0.00009 0.00020 0.00025
Br7 -0.00047 -0.00066 -0.00091
Br8 -0.00021 -0.00038 -0.00015
Br9 -0.02510 0.00649 -0.01244
Br10 -0.00063 -0.00083 0.00018
Br11 -0.00048 0.00009 -0.00203
Br12 0.00014 0.00148 0.00123
Br13 -0.00119 -0.00028 0.00014
Br14 0.00178 -0.00026 -0.00038
Br15 0.00103 -0.00006 0.00025
Br16 -0.00005 0.00124 0.00001
Br17 0.00774 -0.00169 0.00438
Br18 0.00080 -0.00105 0.00004
Br19 0.00107 0.00478 -0.00312
Br20 0.00080 0.00013 0.00126
Br21 0.00098 0.00017 -0.00002
Br22 0.00018 -0.00107 0.00007
Br23 -0.00023 -0.00111 -0.00130
Br24 0.00155 0.00087 -0.00020
Tl1 0.00272 -0.00006 0.00128
Tl2 -0.00037 -0.00058 0.00094
Tl3 0.00105 0.00043 -0.00099
Tl4 -0.00052 0.00024 -0.00006
Tl5 -0.00004 -0.00073 -0.00028
Tl6 -0.00003 0.00005 -0.00005
Tl7 0.00126 0.00065 0.00062
Tl8 -0.00024 -0.00028 0.00053
Tl9 0.00035 0.00006 0.00010
Tl10 -0.00014 -0.00018 -0.00047
Tl11 0.00040 -0.00028 -0.00264
Tl12 -0.00071 0.00168 0.00118
Tl13 -0.00047 -0.00042 0.00102
Tl14 -0.00163 0.00084 0.00001
Tl15 0.00004 0.00022 -0.00017
Tl16 -0.00084 0.00006 0.00059

Br9 moved by -0.01500 -0.00003 -0.00003
Cl1 0.00023 0.00101 0.00082
Cl2 0.00028 0.00050 0.00153
Cl3 -0.00092 -0.00048 -0.00077
Cl4 -0.00060 0.00652 0.00156
Sc1 0.00081 0.00006 0.00090
Sc2 -0.01028 0.00682 -0.00954
Fe1 -0.00024 -0.00034 0.00162
Fe2 0.00172 0.00096 -0.00038
Br1 -0.00025 0.00022 -0.00107
Br2 -0.00020 -0.00084 -0.00142
Br3 0.00038 -0.00031 0.00069
Br4 -0.00178 0.00167 -0.00207
Br5 0.00138 0.00031 -0.00147
Br6 0.00023 0.00033 -0.00076
Br7 -0.00064 -0.00101 -0.00087
Br8 -0.00005 -0.00034 -0.00028
Br9 0.02608 -0.00657 0.01308
Br10 -0.00033 -0.00083 -0.00011
Br11 -0.00046 -0.00299 -0.00001
Br12 0.00037 0.00165 0.00090
Br13 0.00200 -0.00186 -0.00182
Br14 -0.00312 0.00047 -0.00126
Br15 -0.00044 0.00128 0.00060
Br16 -0.00134 0.00017 0.00007
Br17 -0.00915 0.00038 -0.00552
Br18 0.00022 -0.00016 0.00055
Br19 0.00047 -0.00313 0.00441
Br20 0.00005 -0.00084 0.00062
Br21 0.00060 0.00015 -0.00030
Br22 -0.00081 -0.00099 0.00119
Br23 -0.00053 -0.00209 0.00176
Br24 -0.00065 0.00237 0.00044
Tl1 -0.00166 -0.00003 0.00064
Tl2 -0.00010 -0.00081 0.00004
Tl3 -0.00097 -0.00095 -0.00047
Tl4 -0.00003 0.00077 0.00147
Tl5 -0.00161 -0.00080 -0.00025
Tl6 -0.00039 0.00059 -0.00009
Tl7 -0.00051 0.00099 -0.00211
Tl8 -0.00051 -0.00045 0.00096
Tl9 -0.00039 0.00052 -0.00040
Tl10 -0.00058 -0.00036 -0.00035
Tl11 0.00082 -0.00067 -0.00247
Tl12 0.00019 -0.00009 0.00199
Tl13 -0.00002 -0.00081 0.00077
Tl14 0.00099 0.00063 -0.00275
Tl15 0.00020 0.00058 -0.00027
Tl16 0.00155 -0.00117 0.00020

Br9 moved by 0.00006 0.01500 0.00001
Cl1 0.00030 0.00086 0.00063
Cl2 0.00041 0.00076 0.00052
Cl3 -0.00047 0.00050 -0.00039
Cl4 -0.00395 0.01067 0.00103
Sc1 0.00037 -0.00049 0.00195
Sc2 -0.00694 0.01921 -0.01543
Fe1 0.00061 0.00022 0.00088
Fe2 0.00116 -0.00052 -0.00070
Br1 -0.00066 -0.00017 -0.00097
Br2 -0.00027 -0.00059 -0.00177
Br3 0.00020 -0.00023 0.00083
Br4 -0.00216 0.00336 -0.00402
Br5 -0.00059 0.00236 0.00032
Br6 -0.00002 0.00016 0.00051
Br7 -0.00050 -0.00069 -0.00158
Br8 -0.00029 -0.00030 -0.00021
Br9 0.00693 -0.04495 0.02188
Br10 -0.00043 -0.00105 0.00010
Br11 0.00198 0.00352 -0.00366
Br12 0.00027 0.00201 0.00067
Br13 0.00106 -0.00417 -0.00003
Br14 -0.00090 0.00031 -0.00188
Br15 0.00081 0.00093 0.00087
Br16 -0.00029 0.00276 -0.00008
Br17 -0.00329 -0.00272 -0.00074
Br18 -0.00043 0.00082 0.00112
Br19 0.00508 0.00586 -0.00402
Br20 0.00095 -0.00023 0.00109
Br21 0.00085 0.00045 -0.00068
Br22 -0.00030 -0.00004 0.00061
Br23 -0.00041 -0.00193 0.00077
Br24 0.00198 0.00091 0.00031
Tl1 -0.00110 0.00140 0.00109
Tl2 -0.00007 -0.00238 0.00013
Tl3 0.00123 0.00578 0.00006
Tl4 -0.00005 0.00105 0.00101
Tl5 -0.00121 -0.00297 0.00020
Tl6 -0.00004 -0.00034 0.00086
Tl7 -0.00126 0.00050 -0.00074
Tl8 -0.00048 -0.00003 0.00128
Tl9 -0.00044 0.00002 0.00097
Tl10 -0.00057 -0.00009 -0.00085
Tl11 0.00088 -0.00096 -0.00256
Tl12 0.00114 -0.00063 0.00233
Tl13 -0.00016 -0.00007 0.00074
Tl14 0.00035 0.00231 -0.00273
Tl15 -0.00005 0.00012 -0.00017
Tl16 0.00077 -0.00131 0.00043

Br9 moved by -0.00006 -0.01500 -0.00001
Cl1 0.00030 0.00121 0.00124
Cl2 0.00065 0.00076 0.00124
Cl3 -0.00093 -0.00133 -0.00100
Cl4 0.00387 -0.00803 0.00188
Sc1 0.00022 0.00052 -0.00056
Sc2 0.00715 -0.02017 0.01487
Fe1 0.00003 0.00003 0.00149
Fe2 0.00056 0.00228 -0.00037
Br1 -0.00017 -0.00085 -0.00228
Br2 0.00050 -0.00097 -0.00090
Br3 0.00032 -0.00035 0.00089
Br4 0.00104 -0.00334 0.00432
Br5 0.00118 0.00002 -0.00129
Br6 0.00016 0.00037 -0.00102
Br7 -0.00062 -0.00099 -0.00020
Br8 0.00003 -0.00042 -0.00023
Br9 -0.00604 0.04560 -0.02196
Br10 -0.00052 -0.00062 -0.00003
Br11 -0.00284 -0.00629 0.00154
Br12 0.00025 0.00112 0.00147
Br13 -0.00027 0.00203 -0.00163
Br14 -0.00044 -0.00013 0.00030
Br15 -0.00019 0.00027 -0.00002
Br16 -0.00108 -0.00134 0.00017
Br17 0.00165 0.00148 -0.00058
Br18 0.00142 -0.00200 -0.00051
Br19 -0.00363 -0.00425 0.00538
Br20 -0.00010 -0.00049 0.00077
Br21 0.00074 -0.00013 0.00038
Br22 -0.00033 -0.00201 0.00066
Br23 -0.00034 -0.00126 -0.00036
Br24 -0.00110 0.00235 -0.00007
Tl1 0.00192 -0.00150 0.00094
Tl2 -0.00041 0.00098 0.00087
Tl3 -0.00128 -0.00659 -0.00167
Tl4 -0.00052 -0.00005 0.00040
Tl5 -0.00044 0.00144 -0.00073
Tl6 -0.00038 0.00097 -0.00098
Tl7 0.00200 0.00114 -0.00073
Tl8 -0.00027 -0.00070 0.00020
Tl9 0.00040 0.00056 -0.00127
Tl10 -0.00014 -0.00044 0.00002
Tl11 0.00033 0.00002 -0.00256
Tl12 -0.00165 0.00224 0.00085
Tl13 -0.00033 -0.00117 0.00103
Tl14 -0.00092 -0.00083 -0.00003
Tl15 0.00029 0.00068 -0.00027
Tl16 -0.00006 0.00018 0.00036

Br9 moved by 0.00005 0.00491 0.01417
Cl1 0.00026 0.00125 0.00164
Cl2 0.00060 0.00058 0.00143
Cl3 -0.00079 -0.00049 -0.00076
Cl4 -0.00084 0.00192 -0.00197
Sc1 0.00014 0.00118 -0.00116
Sc2 0.00583 -0.00872 0.01966
Fe1 0.00014 -0.00086 -0.00112
Fe2 0.00074 0.00051 0.00071
Br1 -0.00054 0.00163 0.00086
Br2 0.00023 -0.00102 -0.00116
Br3 0.00033 0.00021 0.00211
Br4 0.00070 -0.00237 0.00374
Br5 -0.00081 0.00228 0.00088
Br6 -0.00001 0.00027 0.00066
Br7 -0.00063 -0.00107 -0.00045
Br8 -0.00042 -0.00004 0.00024
Br9 -0.00946 0.00620 -0.04378
Br10 -0.00064 -0.00083 0.00106
Br11 -0.00100 -0.00257 -0.00168
Br12 0.00023 0.00136 0.00169
Br13 0.00150 0.00067 0.01221
Br14 -0.00036 -0.00077 0.00115
Br15 0.00055 0.00116 0.00043
Br16 -0.00003 0.00152 -0.00019
Br17 0.00361 -0.00109 0.00000
Br18 -0.00014 0.00015 0.00037
Br19 -0.00178 -0.00231 0.00138
Br20 0.00079 -0.00063 -0.00010
Br21 0.00092 -0.00021 0.00064
Br22 0.00013 -0.00082 -0.00044
Br23 -0.00020 -0.00187 0.00140
Br24 0.00194 0.00168 -0.00068
Tl1 0.00100 0.00020 0.00198
Tl2 -0.00006 -0.00081 0.00106
Tl3 0.00048 0.00190 0.00039
Tl4 -0.00116 0.00034 -0.00058
Tl5 -0.00069 -0.00047 0.00008
Tl6 -0.00013 0.00031 -0.00059
Tl7 0.00049 0.00069 0.00258
Tl8 -0.00034 -0.00012 -0.00060
Tl9 0.00032 0.00069 -0.00102
Tl10 -0.00005 -0.00107 -0.00151
Tl11 0.00043 -0.00037 -0.00315
Tl12 -0.00104 0.00199 0.00203
Tl13 -0.00017 -0.00080 0.00021
Tl14 -0.00029 0.00029 -0.00009
Tl15 0.00005 0.00041 -0.00108
Tl16 0.00017 -0.00011 0.00153

Br9 moved by -0.00005 -0.00491 -0.01417
Cl1 0.00033 0.00082 0.00022
Cl2 0.00045 0.00094 0.00032
Cl3 -0.00060 -0.00034 -0.00063
Cl4 0.00064 0.00098 0.00485
Sc1 0.00046 -0.00118 0.00257
Sc2 -0.00575 0.00764 -0.02084
Fe1 0.00052 0.00114 0.00351
Fe2 0.00097 0.00124 -0.00179
Br1 -0.00027 -0.00272 -0.00420
Br2 0.00001 -0.00053 -0.00150
Br3 0.00018 -0.00080 -0.00039
Br4 -0.00182 0.00243 -0.00344
Br5 0.00140 0.00008 -0.00185
Br6 0.00014 0.00026 -0.00118
Br7 -0.00048 -0.00060 -0.00133
Br8 0.00017 -0.00069 -0.00067
Br9 0.01041 -0.00574 0.04383
Br10 -0.00031 -0.00083 -0.00100
Br11 0.00006 -0.00035 -0.00033
Br12 0.00028 0.00178 0.00044
Br13 -0.00066 -0.00278 -0.01341
Br14 -0.00100 0.00098 -0.00276
Br15 0.00006 0.00004 0.00041
Br16 -0.00135 -0.00011 0.00027
Br17 -0.00519 -0.00018 -0.00130
Br18 0.00116 -0.00136 0.00022
Br19 0.00331 0.00400 -0.00014
Br20 0.00007 -0.00009 0.00197
Br21 0.00067 0.00053 -0.00095
Br22 -0.00077 -0.00124 0.00171
Br23 -0.00055 -0.00133 -0.00099
Br24 -0.00108 0.00157 0.00093
Tl1 -0.00017 -0.00032 0.00004
Tl2 -0.00041 -0.00057 -0.00008
Tl3 -0.00043 -0.00254 -0.00188
Tl4 0.00057 0.00067 0.00200
Tl5 -0.00096 -0.00106 -0.00060
Tl6 -0.00030 0.00034 0.00046
Tl7 0.00031 0.00099 -0.00404
Tl8 -0.00041 -0.00062 0.00210
Tl9 -0.00036 -0.00011 0.00073
Tl10 -0.00065 0.00053 0.00070
Tl11 0.00079 -0.00057 -0.00196
Tl12 0.00052 -0.00040 0.00113
Tl13 -0.00033 -0.00045 0.00157
Tl14 -0.00036 0.00118 -0.00261
Tl15 0.00020 0.00039 0.00064
Tl16 0.00055 -0.00101 -0.00076

Br10 moved by 0.01500 0.00003 0.00003
Cl1 0.00077 0.00061 0.00062
Cl2 0.00079 0.00126 0.00116
Cl3 -0.00047 -0.00051 -0.00078
Cl4 -0.00023 0.00142 0.00126
Sc1 -0.00084 -0.00015 0.00073
Sc2 0.00042 -0.00068 -0.00032
Fe1 0.01014 0.00552 -0.00560
Fe2 0.00056 0.00100 -0.00044
Br1 -0.00219 -0.00133 -0.00270
Br2 0.00031 -0.00088 -0.00138
Br3 0.00135 0.00620 0.00122
Br4 -0.00154 -0.00074 -0.00066
Br5 0.00054 0.00185 -0.00143
Br6 0.01022 0.00136 -0.00592
Br7 0.00029 -0.00152 -0.00078
Br8 0.00054 -0.00534 0.00416
Br9 0.00049 -0.00009 0.00025
Br10 -0.02743 -0.00455 0.00979
Br11 -0.00059 -0.00134 -0.00123
Br12 0.00003 0.00075 0.00185
Br13 0.00026 -0.00050 -0.00034
Br14 0.00021 0.00078 -0.00062
Br15 0.00208 0.00084 0.00058
Br16 -0.00061 0.00050 0.00001
Br17 -0.00091 -0.00055 -0.00108
Br18 0.00058 -0.00085 0.00090
Br19 0.00067 0.00084 0.00058
Br20 0.00048 -0.00041 0.00082
Br21 0.00127 0.00017 0.00033
Br22 -0.00019 -0.00107 0.00052
Br23 0.00063 -0.00080 0.00054
Br24 0.00055 0.00108 0.00179
Tl1 0.00066 -0.00021 0.00106
Tl2 0.00018 -0.00045 0.00031
Tl3 -0.00020 -0.00001 0.00001
Tl4 0.00063 -0.00002 0.00071
Tl5 -0.00064 -0.00051 -0.00019
Tl6 0.00062 0.00035 -0.00001
Tl7 0.00045 0.00070 -0.00053
Tl8 0.00113 -0.00144 -0.00154
Tl9 -0.00012 0.00011 -0.00065
Tl10 0.00182 -0.00029 -0.00051
Tl11 0.00003 -0.00128 -0.00213
Tl12 -0.00051 0.00067 0.00169
Tl13 -0.00113 -0.00066 -0.00050
Tl14 -0.00047 0.00051 -0.00150
Tl15 -0.00089 0.00004 -0.00042
Tl16 0.00027 -0.00037 0.00033

Br10 moved by -0.01500 -0.00003 -0.00003
Cl1 -0.00017 0.00147 0.00126
Cl2 0.00026 0.00027 0.00059
Cl3 -0.00092 -0.00032 -0.00062
Cl4 0.00003 0.00144 0.00161
Sc1 0.00143 0.00014 0.00066
Sc2 -0.00067 0.00031 -0.00137
Fe1 -0.00950 -0.00547 0.00826
Fe2 0.00116 0.00074 -0.00061
Br1 0.00137 0.00028 -0.00067
Br2 -0.00007 -0.00067 -0.00128
Br3 -0.00080 -0.00679 0.00052
Br4 0.00041 0.00077 0.00096
Br5 0.00005 0.00053 0.00044
Br6 -0.01030 -0.00089 0.00558
Br7 -0.00141 -0.00015 -0.00100
Br8 -0.00084 0.00460 -0.00457
Br9 0.00079 -0.00018 0.00062
Br10 0.02688 0.00310 -0.01005
Br11 -0.00034 -0.00156 -0.00082
Br12 0.00050 0.00237 0.00029
Br13 0.00054 -0.00161 -0.00125
Br14 -0.00154 -0.00056 -0.00097
Br15 -0.00148 0.00038 0.00023
Br16 -0.00077 0.00090 0.00006
Br17 -0.00067 -0.00071 -0.00020
Br18 0.00044 -0.00036 -0.00033
Br19 0.00084 0.00083 0.00069
Br20 0.00038 -0.00031 0.00104
Br21 0.00032 0.00016 -0.00063
Br22 -0.00045 -0.00098 0.00073
Br23 -0.00139 -0.00240 -0.00011
Br24 0.00034 0.00216 -0.00151
Tl1 0.00015 0.00009 0.00098
Tl2 -0.00064 -0.00093 0.00069
Tl3 0.00030 -0.00047 -0.00144
Tl4 -0.00116 0.00100 0.00068
Tl5 -0.00101 -0.00101 -0.00034
Tl6 -0.00103 0.00028 -0.00012
Tl7 0.00026 0.00087 -0.00100
Tl8 -0.00193 0.00082 0.00310
Tl9 0.00008 0.00047 0.00034
Tl10 -0.00278 -0.00023 -0.00043
Tl11 0.00118 0.00033 -0.00299
Tl12 -0.00002 0.00092 0.00149
Tl13 0.00073 -0.00057 0.00231
Tl14 -0.00011 0.00095 -0.00126
Tl15 0.00113 0.00076 -0.00002
Tl16 0.00044 -0.00075 0.00045

Br10 moved by 0.00006 0.01500 0.00001
Cl1 -0.00024 0.00125 0.00107
Cl2 0.00146 0.00198 0.00160
Cl3 -0.00042 -0.00031 -0.00109
Cl4 -0.00004 0.00149 0.00144
Sc1 0.00022 -0.00163 0.00043
Sc2 -0.00047 -0.00005 -0.00122
Fe1 0.00540 0.01717 -0.01030
Fe2 0.00077 0.00048 0.00044
Br1 -0.00105 -0.00375 -0.00136
Br2 -0.00024 0.00020 -0.00107
Br3 0.00559 0.01205 0.00109
Br4 0.00026 0.00112 0.00088
Br5 0.00101 0.00233 -0.00231
Br6 0.00312 -0.00176 -0.00074
Br7 -0.00124 0.00174 -0.00121
Br8 -0.00567 0.00642 -0.00630
Br9 0.00064 -0.00035 0.00052
Br10 -0.00411 -0.04613 0.01651
Br11 -0.00048 -0.00102 -0.00136
Br12 -0.00187 0.00588 -0.00150
Br13 0.00066 -0.00096 -0.00026
Br14 -0.00148 0.00046 -0.00025
Br15 0.00051 0.00095 -0.00050
Br16 -0.00074 0.00079 -0.00055
Br17 -0.00071 -0.00071 -0.00003
Br18 0.00065 -0.00061 0.00006
Br19 0.00089 0.00088 0.00066
Br20 0.00043 -0.00056 0.00067
Br21 0.00071 0.00114 -0.00022
Br22 -0.00037 -0.00077 0.00024
Br23 -0.00163 -0.00229 0.00028
Br24 0.00044 0.00131 0.00073
Tl1 0.00064 0.00014 0.00056
Tl2 0.00019 -0.00084 0.00151
Tl3 -0.00022 0.00028 -0.00042
Tl4 -0.00137 0.00572 0.00187
Tl5 -0.00092 -0.00137 0.00051
Tl6 0.00007 -0.00159 0.00034
Tl7 0.00043 0.00107 -0.00031
Tl8 0.00035 0.00064 0.00204
Tl9 -0.00013 -0.00120 -0.00033
Tl10 0.00083 0.00099 -0.00023
Tl11 -0.00047 -0.00191 -0.00181
Tl12 -0.00047 0.00036 0.00155
Tl13 -0.00079 0.00083 -0.00040
Tl14 -0.00034 0.00120 -0.00153
Tl15 -0.00029 -0.00023 -0.00012
Tl16 0.00051 -0.00083 0.00040

Br10 moved by -0.00006 -0.01500 -0.00001
Cl1 0.00083 0.00081 0.00079
Cl2 -0.00038 -0.00043 0.00017
Cl3 -0.00097 -0.00053 -0.00032
Cl4 -0.00016 0.00138 0.00143
Sc1 0.00037 0.00164 0.00097
Sc2 0.00023 -0.00033 -0.00048
Fe1 -0.00520 -0.01753 0.01377
Fe2 0.00095 0.00129 -0.00152
Br1 0.00022 0.00270 -0.00199
Br2 0.00048 -0.00174 -0.00158
Br3 -0.00525 -0.01295 0.00065
Br4 -0.00138 -0.00109 -0.00058
Br5 -0.00042 0.00003 0.00134
Br6 -0.00293 0.00231 0.00019
Br7 0.00011 -0.00339 -0.00057
Br8 0.00552 -0.00725 0.00600
Br9 0.00064 0.00008 0.00037
Br10 0.00360 0.04551 -0.01745
Br11 -0.00045 -0.00187 -0.00068
Br12 0.00232 -0.00264 0.00357
Br13 0.00014 -0.00116 -0.00132
Br14 0.00013 -0.00027 -0.00133
Br15 0.00010 0.00024 0.00136
Br16 -0.00064 0.00061 0.00062
Br17 -0.00087 -0.00055 -0.00125
Br18 0.00037 -0.00061 0.00053
Br19 0.00062 0.00079 0.00061
Br20 0.00042 -0.00016 0.00120
Br21 0.00088 -0.00082 -0.00008
Br22 -0.00026 -0.00129 0.00102
Br23 0.00088 -0.00089 0.00014
Br24 0.00045 0.00194 -0.00049
Tl1 0.00016 -0.00025 0.00148
Tl2 -0.00066 -0.00055 -0.00053
Tl3 0.00033 -0.00076 -0.00101
Tl4 0.00094 -0.00500 -0.00062
Tl5 -0.00072 -0.00015 -0.00103
Tl6 -0.00049 0.00222 -0.00048
Tl7 0.00028 0.00050 -0.00124
Tl8 -0.00118 -0.00125 -0.00044
Tl9 0.00010 0.00177 0.00004
Tl10 -0.00155 -0.00152 -0.00060
Tl11 0.00168 0.00098 -0.00330
Tl12 -0.00005 0.00123 0.00162
Tl13 0.00030 -0.00205 0.00218
Tl14 -0.00023 0.00026 -0.00124
Tl15 0.00054 0.00100 -0.00032
Tl16 0.00021 -0.00029 0.00039

Br10 moved by 0.00005 0.00491 0.01417
Cl1 0.00003 0.00068 -0.00015
Cl2 0.00101 0.00137 0.00076
Cl3 -0.00082 -0.00059 -0.00047
Cl4 -0.00018 0.00190 0.00267
Sc1 0.00069 -0.00046 0.00218
Sc2 -0.00020 -0.00101 -0.00335
Fe1 -0.00467 -0.00633 0.01962
Fe2 0.00098 0.00169 -0.00200
Br1 -0.00123 0.00116 0.01443
Br2 0.00019 -0.00084 -0.00137
Br3 0.00159 0.00146 -0.00204
Br4 0.00051 0.00104 0.00142
Br5 -0.00027 0.00006 0.00083
Br6 -0.00513 -0.00040 0.00093
Br7 -0.00140 0.00047 -0.00130
Br8 0.00273 -0.00413 0.00067
Br9 0.00077 -0.00015 0.00147
Br10 0.00784 0.00050 -0.04476
Br11 -0.00040 -0.00165 -0.00045
Br12 0.00102 0.00021 0.00078
Br13 0.00078 0.00065 0.00130
Br14 -0.00108 0.00067 -0.00072
Br15 0.00052 -0.00014 0.00194
Br16 -0.00064 0.00056 0.00042
Br17 -0.00073 -0.00064 0.00027
Br18 0.00043 -0.00068 0.00075
Br19 0.00100 0.00106 0.00103
Br20 0.00041 -0.00013 0.00154
Br21 0.00028 0.00045 -0.00123
Br22 -0.00042 -0.00130 0.00132
Br23 -0.00173 -0.00152 -0.00057
Br24 0.00030 0.00131 0.00127
Tl1 0.00016 -0.00077 0.00004
Tl2 -0.00061 -0.00032 -0.00028
Tl3 0.00083 -0.00036 -0.00185
Tl4 -0.00082 0.00239 0.00192
Tl5 -0.00093 -0.00074 -0.00077
Tl6 -0.00039 0.00050 0.00035
Tl7 0.00036 0.00100 -0.00194
Tl8 -0.00173 0.00137 0.00510
Tl9 -0.00018 0.00026 0.00041
Tl10 -0.00091 -0.00003 0.00037
Tl11 0.00138 0.00074 -0.00234
Tl12 -0.00004 0.00078 0.00094
Tl13 0.00035 -0.00079 0.00234
Tl14 -0.00039 0.00062 -0.00203
Tl15 0.00028 0.00064 0.00095
Tl16 0.00047 -0.00052 -0.00039

Br10 moved by -0.00005 -0.00491 -0.01417
Cl1 0.00056 0.00139 0.00203
Cl2 0.00004 0.00015 0.00099
Cl3 -0.00058 -0.00024 -0.00092
Cl4 -0.00001 0.00095 0.00020
Sc1 -0.00009 0.00049 -0.00080
Sc2 -0.00006 0.00066 0.00168
Fe1 0.00499 0.00593 -0.01675
Fe2 0.00074 0.00005 0.00094
Br1 0.00037 -0.00218 -0.01720
Br2 0.00004 -0.00071 -0.00129
Br3 -0.00106 -0.00198 0.00379
Br4 -0.00165 -0.00103 -0.00113
Br5 0.00086 0.00232 -0.00180
Br6 0.00527 0.00092 -0.00146
Br7 0.00027 -0.00213 -0.00047
Br8 -0.00300 0.00344 -0.00115
Br9 0.00051 -0.00012 -0.00060
Br10 -0.00841 -0.00155 0.04386
Br11 -0.00053 -0.00125 -0.00160
Br12 -0.00050 0.00291 0.00138
Br13 -0.00001 -0.00283 -0.00296
Br14 -0.00026 -0.00047 -0.00087
Br15 0.00009 0.00135 -0.00111
Br16 -0.00074 0.00084 -0.00034
Br17 -0.00085 -0.00062 -0.00156
Br18 0.00058 -0.00053 -0.00016
Br19 0.00050 0.00060 0.00024
Br20 0.00045 -0.00058 0.00033
Br21 0.00132 -0.00014 0.00094
Br22 -0.00021 -0.00075 -0.00007
Br23 0.00100 -0.00167 0.00099
Br24 0.00058 0.00193 -0.00104
Tl1 0.00065 0.00064 0.00201
Tl2 0.00014 -0.00107 0.00128
Tl3 -0.00070 -0.00011 0.00042
Tl4 0.00031 -0.00153 -0.00057
Tl5 -0.00071 -0.00077 0.00024
Tl6 -0.00003 0.00014 -0.00048
Tl7 0.00034 0.00056 0.00042
Tl8 0.00083 -0.00193 -0.00351
Tl9 0.00014 0.00032 -0.00072
Tl10 0.00018 -0.00051 -0.00121
Tl11 -0.00017 -0.00168 -0.00279
Tl12 -0.00048 0.00081 0.00224
Tl13 -0.00076 -0.00044 -0.00050
Tl14 -0.00018 0.00084 -0.00073
Tl15 -0.00003 0.00015 -0.00140
Tl16 0.00024 -0.00059 0.00118

Br11 moved by 0.01500 0.00003 0.00003
Cl1 0.00049 0.00109 0.00102
Cl2 0.00110 0.00084 0.00047
Cl3 -0.00052 -0.00047 -0.00078
Cl4 -0.00048 0.00193 0.00192
Sc1 -0.00076 0.00040 0.00051
Sc2 0.00060 -0.00063 -0.00032
Fe1 0.00099 0.00062 0.00080
Fe2 0.00023 0.00049 -0.00020
Br1 -0.00072 -0.00111 -0.00224
Br2 0.00826 -0.00049 -0.00266
Br3 0.00008 0.00000 0.00079
Br4 -0.00067 0.00001 0.00009
Br5 0.00006 -0.00093 0.00099
Br6 0.00012 0.00025 -0.00025
Br7 0.00017 -0.00091 -0.00047
Br8 -0.00030 -0.00043 -0.00055
Br9 0.00063 0.00227 -0.00096
Br10 -0.00060 -0.00084 0.00011
Br11 -0.03171 -0.00143 -0.00076
Br12 0.00021 0.00158 0.00105
Br13 0.00018 -0.00139 -0.00075
Br14 0.00053 0.00149 0.00013
Br15 0.00040 0.00062 0.00024
Br16 -0.00029 0.00075 0.00047
Br17 -0.00101 -0.00055 -0.00017
Br18 0.00118 -0.00054 -0.00014
Br19 0.00080 0.00086 0.00061
Br20 0.00790 -0.00028 0.00178
Br21 0.00092 0.00013 0.00001
Br22 0.00065 -0.00225 -0.00034
Br23 -0.00036 -0.00159 0.00018
Br24 0.00223 0.00145 0.00013
Tl1 0.00126 -0.00123 0.00069
Tl2 0.00037 -0.00021 0.00065
Tl3 -0.00047 -0.00030 -0.00075
Tl4 -0.00031 0.00050 0.00069
Tl5 -0.00059 -0.00045 -0.00001
Tl6 0.00046 0.00015 -0.00075
Tl7 0.00096 0.00091 -0.00010
Tl8 -0.00014 -0.00069 0.00053
Tl9 0.00001 0.00041 -0.00028
Tl10 -0.00031 -0.00040 -0.00027
Tl11 0.00055 -0.00046 -0.00256
Tl12 0.00911 0.00084 0.00161
Tl13 -0.00059 -0.00083 0.00145
Tl14 -0.00052 0.00060 -0.00131
Tl15 -0.00010 0.00047 -0.00022
Tl16 0.00002 -0.00027 -0.00010

Br11 moved by -0.01500 -0.00003 -0.00003
Cl1 0.00010 0.00097 0.00084
Cl2 -0.00006 0.00069 0.00128
Cl3 -0.00087 -0.00036 -0.00061
Cl4 0.00028 0.00093 0.00095
Sc1 0.00136 -0.00036 0.00093
Sc2 -0.00085 0.00025 -0.00137
Fe1 -0.00035 -0.00033 0.00158
Fe2 0.00150 0.00123 -0.00091
Br1 -0.00011 0.00008 -0.00102
Br2 -0.00790 -0.00103 -0.00016
Br3 0.00045 -0.00060 0.00094
Br4 -0.00045 0.00002 0.00021
Br5 0.00053 0.00331 -0.00196
Br6 0.00002 0.00028 -0.00026
Br7 -0.00128 -0.00076 -0.00133
Br8 0.00004 -0.00029 0.00013
Br9 0.00066 -0.00256 0.00185
Br10 -0.00035 -0.00082 -0.00004
Br11 0.03137 -0.00144 -0.00128
Br12 0.00031 0.00156 0.00109
Br13 0.00064 -0.00072 -0.00084
Br14 -0.00188 -0.00132 -0.00174
Br15 0.00018 0.00058 0.00062
Br16 -0.00111 0.00066 -0.00039
Br17 -0.00058 -0.00071 -0.00111
Br18 -0.00016 -0.00067 0.00075
Br19 0.00071 0.00082 0.00066
Br20 -0.00696 -0.00045 0.00023
Br21 0.00065 0.00019 -0.00033
Br22 -0.00130 0.00021 0.00162
Br23 -0.00039 -0.00160 0.00024
Br24 -0.00134 0.00179 0.00011
Tl1 -0.00040 0.00099 0.00134
Tl2 -0.00080 -0.00109 0.00034
Tl3 0.00059 -0.00018 -0.00068
Tl4 -0.00025 0.00051 0.00072
Tl5 -0.00106 -0.00107 -0.00052
Tl6 -0.00089 0.00051 0.00062
Tl7 -0.00025 0.00064 -0.00143
Tl8 -0.00061 -0.00005 0.00096
Tl9 -0.00005 0.00017 -0.00002
Tl10 -0.00040 -0.00014 -0.00055
Tl11 0.00067 -0.00048 -0.00255
Tl12 -0.01048 0.00075 0.00157
Tl13 0.00010 -0.00041 0.00033
Tl14 -0.00006 0.00087 -0.00146
Tl15 0.00034 0.00032 -0.00022
Tl16 0.00070 -0.00085 0.00088

Br11 moved by 0.00006 0.01500 0.00001
Cl1 0.00031 0.00091 0.00096
Cl2 -0.00006 0.00026 0.00186
Cl3 -0.00069 -0.00056 -0.00072
Cl4 -0.00063 0.00271 0.00228
Sc1 0.00064 0.00159 0.00043
Sc2 0.00046 -0.00246 0.00034
Fe1 -0.00050 -0.00175 0.00211
Fe2 0.00048 0.00207 -0.00056
Br1 -0.00001 0.00067 -0.00077
Br2 0.00156 -0.00169 -0.00199
Br3 0.00009 0.00010 0.00055
Br4 -0.00064 0.00045 -0.00025
Br5 -0.00059 0.00586 -0.00347
Br6 -0.00022 0.00083 -0.00047
Br7 -0.00074 -0.00118 -0.00083
Br8 -0.00025 -0.00017 -0.00094
Br9 0.00214 0.00471 -0.00240
Br10 -0.00037 -0.00040 -0.00033
Br11 -0.00069 -0.01796 0.00849
Br12 0.00026 0.00138 0.00131
Br13 0.00064 -0.00062 -0.00124
Br14 -0.00177 -0.00072 -0.00026
Br15 -0.00014 0.00032 0.00023
Br16 -0.00019 0.00029 0.00105
Br17 -0.00068 -0.00043 -0.00154
Br18 0.00057 -0.00089 0.00036
Br19 0.00105 0.00142 0.00036
Br20 -0.00061 -0.00117 0.00044
Br21 0.00135 -0.00016 -0.00035
Br22 0.00046 -0.00170 0.00095
Br23 -0.00038 -0.00146 -0.00023
Br24 0.00073 0.00704 0.00020
Tl1 0.00034 0.00180 0.00130
Tl2 -0.00086 -0.00043 0.00057
Tl3 0.00004 -0.00116 -0.00135
Tl4 -0.00029 0.00040 0.00138
Tl5 -0.00062 -0.00099 -0.00092
Tl6 -0.00034 0.00153 -0.00212
Tl7 0.00042 0.00227 -0.00346
Tl8 -0.00052 -0.00063 0.00005
Tl9 -0.00005 0.00028 0.00016
Tl10 -0.00034 -0.00026 -0.00012
Tl11 0.00058 -0.00030 -0.00265
Tl12 0.00014 0.00153 0.00182
Tl13 -0.00011 -0.00132 0.00053
Tl14 -0.00039 0.00080 -0.00100
Tl15 0.00021 0.00038 0.00014
Tl16 0.00018 -0.00119 0.00011

Br11 moved by -0.00006 -0.01500 -0.00001
Cl1 0.00028 0.00117 0.00091
Cl2 0.00112 0.00127 -0.00012
Cl3 -0.00071 -0.00028 -0.00067
Cl4 0.00043 0.00016 0.00061
Sc1 -0.00005 -0.00162 0.00096
Sc2 -0.00072 0.00209 -0.00206
Fe1 0.00113 0.00203 0.00029
Fe2 0.00124 -0.00029 -0.00051
Br1 -0.00082 -0.00170 -0.00249
Br2 -0.00131 0.00013 -0.00064
Br3 0.00043 -0.00071 0.00118
Br4 -0.00048 -0.00042 0.00056
Br5 0.00113 -0.00337 0.00243
Br6 0.00035 -0.00030 -0.00005
Br7 -0.00037 -0.00049 -0.00093
Br8 -0.00001 -0.00056 0.00050
Br9 -0.00092 -0.00511 0.00336
Br10 -0.00059 -0.00125 0.00039
Br11 -0.00050 0.01514 -0.01054
Br12 0.00026 0.00176 0.00082
Br13 0.00017 -0.00148 -0.00035
Br14 0.00045 0.00095 -0.00134
Br15 0.00073 0.00088 0.00061
Br16 -0.00118 0.00111 -0.00095
Br17 -0.00091 -0.00082 0.00027
Br18 0.00046 -0.00033 0.00022
Br19 0.00045 0.00025 0.00092
Br20 0.00147 0.00046 0.00140
Br21 0.00023 0.00048 0.00005
Br22 -0.00108 -0.00038 0.00032
Br23 -0.00037 -0.00173 0.00065
Br24 0.00020 -0.00379 0.00004
Tl1 0.00064 -0.00222 0.00073
Tl2 0.00051 -0.00074 0.00042
Tl3 0.00007 0.00068 -0.00008
Tl4 -0.00028 0.00061 0.00003
Tl5 -0.00102 -0.00052 0.00038
Tl6 -0.00008 -0.00088 0.00195
Tl7 0.00029 -0.00072 0.00197
Tl8 -0.00023 -0.00012 0.00145
Tl9 0.00002 0.00031 -0.00047
Tl10 -0.00037 -0.00028 -0.00069
Tl11 0.00063 -0.00064 -0.00246
Tl12 -0.00066 0.00007 0.00136
Tl13 -0.00039 0.00007 0.00127
Tl14 -0.00017 0.00065 -0.00176
Tl15 0.00004 0.00044 -0.00058
Tl16 0.00053 0.00008 0.00066

Br11 moved by 0.00005 0.00491 0.01417
Cl1 0.00013 0.00177 0.00167
Cl2 -0.00073 0.00160 0.00145
Cl3 -0.00050 0.00023 -0.00001
Cl4 -0.00022 0.00131 0.00125
Sc1 0.00124 -0.00122 0.00073
Sc2 -0.00009 0.00113 -0.00026
Fe1 0.00029 0.00120 0.00156
Fe2 0.00022 -0.00013 -0.00038
Br1 -0.00034 -0.00064 -0.00179
Br2 -0.00317 -0.00147 -0.00102
Br3 0.00131 -0.00257 0.00158
Br4 -0.00041 -0.00022 0.00077
Br5 0.00081 0.00020 -0.00097
Br6 0.00021 0.00013 -0.00019
Br7 0.00012 -0.00067 -0.00065
Br8 -0.00055 -0.00186 -0.00090
Br9 0.00020 -0.00096 -0.00034
Br10 -0.00063 -0.00101 0.00061
Br11 -0.00044 0.00214 -0.02442
Br12 0.00026 0.00172 0.00228
Br13 -0.00082 -0.00360 0.00003
Br14 -0.00129 0.00000 -0.00142
Br15 0.00158 0.00104 0.00133
Br16 0.00053 0.00169 0.00087
Br17 -0.00041 -0.00196 -0.00149
Br18 -0.00009 -0.00042 0.00047
Br19 0.00062 0.00068 0.00069
Br20 0.00353 -0.00092 0.00125
Br21 -0.00066 0.00065 0.00090
Br22 0.00024 -0.00116 -0.00006
Br23 -0.00039 -0.00200 0.00112
Br24 0.00052 0.00373 -0.00041
Tl1 0.00040 0.00022 0.00319
Tl2 -0.00039 -0.00073 0.00253
Tl3 0.00001 -0.00009 0.00007
Tl4 -0.00031 0.00107 -0.00054
Tl5 -0.00049 -0.00169 -0.00122
Tl6 -0.00056 0.00168 0.00809
Tl7 0.00091 0.00197 0.00806
Tl8 -0.00069 -0.00134 -0.00022
Tl9 0.00018 0.00031 -0.00151
Tl10 -0.00049 -0.00032 -0.00173
Tl11 0.00060 -0.00132 -0.00422
Tl12 -0.00018 0.00133 0.00382
Tl13 -0.00001 -0.00090 0.00107
Tl14 -0.00022 0.00133 -0.00165
Tl15 0.00007 0.00101 -0.00056
Tl16 0.00011 -0.00095 0.00059

Br11 moved by -0.00005 -0.00491 -0.01417
Cl1 0.00047 0.00030 0.00021
Cl2 0.00181 -0.00009 0.00028
Cl3 -0.00089 -0.00106 -0.00138
Cl4 0.00002 0.00154 0.00161
Sc1 -0.00066 0.00123 0.00061
Sc2 -0.00015 -0.00149 -0.00137
Fe1 0.00037 -0.00094 0.00077
Fe2 0.00150 0.00189 -0.00065
Br1 -0.00049 -0.00038 -0.00145
Br2 0.00344 -0.00007 -0.00160
Br3 -0.00081 0.00203 0.00015
Br4 -0.00071 0.00025 -0.00048
Br5 -0.00023 0.00215 0.00005
Br6 -0.00008 0.00040 -0.00031
Br7 -0.00125 -0.00100 -0.00113
Br8 0.00030 0.00117 0.00048
Br9 0.00109 0.00072 0.00119
Br10 -0.00032 -0.00065 -0.00053
Br11 -0.00081 -0.00504 0.02236
Br12 0.00025 0.00141 -0.00015
Br13 0.00161 0.00144 -0.00162
Br14 -0.00004 0.00021 -0.00014
Br15 -0.00095 0.00017 -0.00048
Br16 -0.00188 -0.00027 -0.00076
Br17 -0.00116 0.00067 0.00020
Br18 0.00110 -0.00080 0.00012
Br19 0.00088 0.00100 0.00057
Br20 -0.00264 0.00019 0.00058
Br21 0.00227 -0.00034 -0.00120
Br22 -0.00087 -0.00090 0.00130
Br23 -0.00037 -0.00120 -0.00070
Br24 0.00035 -0.00049 0.00065
Tl1 0.00043 -0.00040 -0.00114
Tl2 -0.00005 -0.00060 -0.00155
Tl3 0.00012 -0.00039 -0.00151
Tl4 -0.00027 -0.00007 0.00195
Tl5 -0.00115 0.00016 0.00070
Tl6 0.00019 -0.00091 -0.00879
Tl7 -0.00015 -0.00055 -0.00903
Tl8 -0.00005 0.00061 0.00171
Tl9 -0.00021 0.00027 0.00121
Tl10 -0.00022 -0.00022 0.00090
Tl11 0.00061 0.00039 -0.00090
Tl12 -0.00034 0.00026 -0.00064
Tl13 -0.00049 -0.00034 0.00069
Tl14 -0.00034 0.00013 -0.00110
Tl15 0.00018 -0.00021 0.00010
Tl16 0.00060 -0.00016 0.00021

Br12 moved by 0.01500 0.00003 0.00003
Cl1 0.00640 0.00101 0.00032
Cl2 0.00093 0.00075 0.00132
Cl3 0.00541 -0.00032 -0.00035
Cl4 -0.00036 0.00107 0.00146
Sc1 -0.00091 0.00024 0.00027
Sc2 0.00062 -0.00069 -0.00028
Fe1 0.00108 0.00063 0.00072
Fe2 -0.00004 0.00070 -0.00011
Br1 -0.00061 -0.00020 -0.00171
Br2 0.00033 -0.00070 -0.00122
Br3 0.00000 -0.00084 0.00032
Br4 -0.00054 0.00254 -0.00137
Br5 0.00014 0.00116 -0.00039
Br6 -0.00022 0.00010 -0.00072
Br7 0.00000 -0.00091 -0.00153
Br8 -0.00008 -0.00040 -0.00020
Br9 0.00053 -0.00013 0.00041
Br10 -0.00072 -0.00293 0.00157
Br11 -0.00052 -0.00145 -0.00101
Br12 -0.02630 0.00072 0.00103
Br13 0.00000 -0.00048 -0.00023
Br14 -0.00061 0.00010 -0.00061
Br15 0.00150 -0.00097 -0.00064
Br16 -0.00008 0.00073 -0.00069
Br17 -0.00078 -0.00057 -0.00067
Br18 0.00105 -0.00045 0.00095
Br19 0.00053 0.00095 0.00107
Br20 0.00061 -0.00045 0.00085
Br21 0.00198 0.00184 0.00091
Br22 -0.00016 -0.00101 0.00046
Br23 0.00147 -0.00160 0.00019
Br24 0.00048 0.00163 0.00011
Tl1 0.00047 0.00003 0.00091
Tl2 -0.00017 -0.00082 0.00064
Tl3 0.00001 -0.00023 -0.00075
Tl4 -0.00085 0.00043 0.00070
Tl5 -0.00004 -0.00060 0.00053
Tl6 0.00004 0.00003 -0.00035
Tl7 0.00062 0.00114 -0.00052
Tl8 0.00041 -0.00058 0.00027
Tl9 0.00067 -0.00057 -0.00033
Tl10 0.00070 0.00084 -0.00038
Tl11 0.00861 -0.00045 -0.00224
Tl12 -0.00035 0.00079 0.00158
Tl13 -0.00045 -0.00047 0.00080
Tl14 -0.00068 0.00101 -0.00194
Tl15 -0.00022 0.00015 0.00036
Tl16 0.00010 -0.00079 0.00054

Br12 moved by -0.01500 -0.00003 -0.00003
Cl1 -0.00588 0.00105 0.00168
Cl2 0.00011 0.00078 0.00044
Cl3 -0.00688 -0.00051 -0.00117
Cl4 0.00016 0.00177 0.00142
Sc1 0.00149 -0.00026 0.00107
Sc2 -0.00087 0.00034 -0.00140
Fe1 -0.00043 -0.00037 0.00164
Fe2 0.00174 0.00108 -0.00091
Br1 -0.00023 -0.00081 -0.00155
Br2 -0.00009 -0.00085 -0.00143
Br3 0.00052 0.00026 0.00141
Br4 -0.00059 -0.00249 0.00166
Br5 0.00044 0.00121 -0.00057
Br6 0.00036 0.00044 0.00021
Br7 -0.00110 -0.00077 -0.00024
Br8 -0.00018 -0.00031 -0.00022
Br9 0.00076 -0.00015 0.00047
Br10 -0.00025 0.00125 -0.00148
Br11 -0.00042 -0.00145 -0.00103
Br12 0.02629 0.00242 0.00111
Br13 0.00081 -0.00165 -0.00136
Br14 -0.00071 0.00009 -0.00098
Br15 -0.00088 0.00215 0.00147
Br16 -0.00130 0.00068 0.00075
Br17 -0.00080 -0.00069 -0.00061
Br18 -0.00002 -0.00077 -0.00037
Br19 0.00098 0.00071 0.00021
Br20 0.00024 -0.00027 0.00102
Br21 -0.00037 -0.00149 -0.00120
Br22 -0.00046 -0.00105 0.00080
Br23 -0.00223 -0.00159 0.00022
Br24 0.00041 0.00161 0.00013
Tl1 0.00034 -0.00015 0.00113
Tl2 -0.00030 -0.00057 0.00035
Tl3 0.00010 -0.00025 -0.00068
Tl4 0.00029 0.00057 0.00071
Tl5 -0.00160 -0.00091 -0.00104
Tl6 -0.00046 0.00061 0.00021
Tl7 0.00009 0.00043 -0.00101
Tl8 -0.00115 -0.00017 0.00121
Tl9 -0.00076 0.00126 0.00003
Tl10 -0.00147 -0.00149 -0.00044
Tl11 -0.00667 -0.00048 -0.00286
Tl12 -0.00017 0.00080 0.00160
Tl13 -0.00004 -0.00077 0.00098
Tl14 0.00010 0.00046 -0.00082
Tl15 0.00046 0.00064 -0.00080
Tl16 0.00062 -0.00034 0.00026

Br12 moved by 0.00006 0.01500 0.00001
Cl1 0.00130 0.00013 0.00040
Cl2 0.00022 0.00039 0.00098
Cl3 -0.00151 -0.00123 -0.00108
Cl4 0.00014 0.00196 0.00100
Sc1 0.00066 0.00161 0.00043
Sc2 0.00048 -0.00258 0.00031
Fe1 -0.00041 -0.00179 0.00204
Fe2 0.00047 0.00223 -0.00075
Br1 -0.00064 0.00002 -0.00201
Br2 0.00009 -0.00083 -0.00127
Br3 0.00060 0.00080 0.00165
Br4 0.00103 0.00501 -0.00283
Br5 0.00041 0.00162 -0.00088
Br6 -0.00012 0.00048 -0.00108
Br7 -0.00119 -0.00111 0.00050
Br8 -0.00043 0.00021 -0.00043
Br9 0.00055 0.00031 0.00006
Br10 -0.00127 0.00338 -0.00283
Br11 -0.00046 -0.00164 -0.00079
Br12 -0.00052 -0.01691 0.00997
Br13 -0.00013 0.00015 0.00006
Br14 -0.00020 -0.00024 -0.00091
Br15 0.00137 -0.00022 0.00097
Br16 -0.00046 0.00035 0.00015
Br17 -0.00052 -0.00004 -0.00091
Br18 0.00110 -0.00093 0.00157
Br19 0.00088 0.00105 -0.00021
Br20 0.00043 -0.00045 0.00098
Br21 -0.00026 -0.00069 0.00038
Br22 -0.00087 -0.00135 0.00045
Br23 -0.00040 0.00394 0.00044
Br24 0.00043 0.00176 -0.00033
Tl1 0.00041 -0.00003 0.00132
Tl2 -0.00022 -0.00072 0.00082
Tl3 0.00002 -0.00034 0.00002
Tl4 -0.00028 -0.00040 0.00012
Tl5 -0.00052 0.00079 -0.00309
Tl6 -0.00038 0.00005 -0.00072
Tl7 0.00055 0.00059 -0.00146
Tl8 -0.00064 0.00090 -0.00150
Tl9 0.00005 0.00196 -0.00003
Tl10 -0.00004 0.00149 -0.00058
Tl11 0.00067 0.00070 -0.00219
Tl12 -0.00027 0.00095 0.00139
Tl13 -0.00014 -0.00059 0.00127
Tl14 -0.00045 0.00006 -0.00168
Tl15 0.00023 -0.00034 -0.00051
Tl16 0.00023 -0.00048 0.00081

Br12 moved by -0.00006 -0.01500 -0.00001
Cl1 -0.00071 0.00194 0.00144
Cl2 0.00083 0.00114 0.00077
Cl3 0.00011 0.00040 -0.00028
Cl4 -0.00034 0.00088 0.00187
Sc1 -0.00007 -0.00156 0.00097
Sc2 -0.00073 0.00223 -0.00197
Fe1 0.00107 0.00205 0.00031
Fe2 0.00125 -0.00052 -0.00033
Br1 -0.00020 -0.00102 -0.00124
Br2 0.00015 -0.00073 -0.00140
Br3 -0.00008 -0.00138 0.00009
Br4 -0.00209 -0.00485 0.00306
Br5 0.00017 0.00074 -0.00008
Br6 0.00026 0.00006 0.00058
Br7 0.00006 -0.00057 -0.00226
Br8 0.00018 -0.00093 0.00001
Br9 0.00073 -0.00058 0.00081
Br10 0.00036 -0.00514 0.00297
Br11 -0.00047 -0.00126 -0.00125
Br12 0.00133 0.02004 -0.00783
Br13 0.00093 -0.00228 -0.00166
Br14 -0.00112 0.00044 -0.00069
Br15 -0.00079 0.00145 -0.00013
Br16 -0.00093 0.00106 -0.00006
Br17 -0.00106 -0.00122 -0.00038
Br18 -0.00009 -0.00028 -0.00100
Br19 0.00063 0.00060 0.00147
Br20 0.00042 -0.00026 0.00090
Br21 0.00182 0.00098 -0.00068
Br22 0.00025 -0.00071 0.00082
Br23 -0.00039 -0.00713 -0.00002
Br24 0.00046 0.00148 0.00058
Tl1 0.00039 -0.00010 0.00072
Tl2 -0.00025 -0.00066 0.00016
Tl3 0.00010 -0.00014 -0.00146
Tl4 -0.00028 0.00140 0.00129
Tl5 -0.00113 -0.00231 0.00252
Tl6 -0.00004 0.00060 0.00058
Tl7 0.00015 0.00096 -0.00007
Tl8 -0.00011 -0.00165 0.00303
Tl9 -0.00024 -0.00110 -0.00027
Tl10 -0.00085 -0.00232 -0.00024
Tl11 0.00055 -0.00164 -0.00293
Tl12 -0.00025 0.00064 0.00178
Tl13 -0.00035 -0.00066 0.00052
Tl14 -0.00011 0.00139 -0.00107
Tl15 0.00002 0.00114 0.00004
Tl16 0.00048 -0.00062 -0.00002

Br12 moved by 0.00005 0.00491 0.01417
Cl1 -0.00222 0.00058 0.00116
Cl2 0.00122 0.00097 0.00093
Cl3 0.00188 -0.00077 -0.00054
Cl4 -0.00111 -0.00091 0.00207
Sc1 0.00137 -0.00103 0.00074
Sc2 -0.00003 0.00128 -0.00041
Fe1 0.00038 0.00136 0.00157
Fe2 0.00011 -0.00022 -0.00039
Br1 0.00074 -0.00309 -0.00072
Br2 -0.00005 -0.00012 -0.00057
Br3 0.00034 -0.00045 0.00066
Br4 -0.00103 -0.00084 -0.00061
Br5 0.00016 0.00096 0.00012
Br6 -0.00046 -0.00124 -0.00099
Br7 -0.00209 0.00040 0.00022
Br8 0.00001 -0.00050 -0.00015
Br9 0.00077 -0.00037 0.00108
Br10 0.00000 -0.00183 -0.00040
Br11 -0.00049 -0.00128 0.00019
Br12 0.00004 0.00393 -0.02382
Br13 0.00027 -0.00121 -0.00100
Br14 -0.00201 0.00049 0.00012
Br15 0.00091 0.00040 -0.00025
Br16 -0.00158 0.00090 0.00019
Br17 -0.00089 -0.00078 -0.00054
Br18 0.00196 0.00060 0.00142
Br19 0.00125 -0.00069 -0.00016
Br20 0.00060 0.00036 0.00170
Br21 0.00021 0.00004 -0.00076
Br22 0.00112 -0.00062 0.00157
Br23 -0.00038 0.00032 -0.00031
Br24 0.00050 0.00124 0.00098
Tl1 0.00045 -0.00020 -0.00030
Tl2 -0.00034 -0.00066 -0.00090
Tl3 0.00014 0.00033 -0.00200
Tl4 -0.00031 0.00066 0.00150
Tl5 -0.00089 0.00020 0.00892
Tl6 -0.00067 -0.00054 -0.00097
Tl7 0.00071 -0.00014 -0.00173
Tl8 -0.00070 0.00114 0.00947
Tl9 -0.00007 0.00047 0.00202
Tl10 -0.00013 0.00016 0.00162
Tl11 0.00067 0.00035 -0.00021
Tl12 -0.00020 0.00005 -0.00016
Tl13 -0.00036 -0.00011 0.00065
Tl14 -0.00052 0.00034 -0.00116
Tl15 0.00039 0.00003 0.00004
Tl16 0.00036 0.00008 0.00014

Br12 moved by -0.00005 -0.00491 -0.01417
Cl1 0.00279 0.00148 0.00067
Cl2 -0.00015 0.00055 0.00081
Cl3 -0.00331 -0.00005 -0.00081
Cl4 0.00093 0.00381 0.00081
Sc1 -0.00077 0.00105 0.00071
Sc2 -0.00023 -0.00166 -0.00133
Fe1 0.00026 -0.00107 0.00085
Fe2 0.00161 0.00196 -0.00073
Br1 -0.00155 0.00202 -0.00253
Br2 0.00029 -0.00144 -0.00209
Br3 0.00018 -0.00014 0.00105
Br4 -0.00009 0.00084 0.00095
Br5 0.00043 0.00142 -0.00109
Br6 0.00059 0.00174 0.00047
Br7 0.00094 -0.00204 -0.00196
Br8 -0.00027 -0.00022 -0.00029
Br9 0.00052 0.00009 -0.00019
Br10 -0.00095 0.00019 0.00044
Br11 -0.00044 -0.00162 -0.00223
Br12 0.00076 -0.00082 0.02600
Br13 0.00053 -0.00090 -0.00058
Br14 0.00065 -0.00028 -0.00171
Br15 -0.00031 0.00081 0.00113
Br16 0.00022 0.00050 -0.00012
Br17 -0.00068 -0.00048 -0.00073
Br18 -0.00097 -0.00184 -0.00087
Br19 0.00025 0.00239 0.00145
Br20 0.00024 -0.00107 0.00018
Br21 0.00138 0.00027 0.00043
Br22 -0.00178 -0.00145 -0.00030
Br23 -0.00035 -0.00351 0.00073
Br24 0.00039 0.00200 -0.00073
Tl1 0.00035 0.00008 0.00233
Tl2 -0.00013 -0.00073 0.00189
Tl3 -0.00002 -0.00081 0.00057
Tl4 -0.00026 0.00035 -0.00009
Tl5 -0.00080 -0.00156 -0.01005
Tl6 0.00024 0.00117 0.00085
Tl7 -0.00001 0.00171 0.00019
Tl8 -0.00008 -0.00201 -0.00741
Tl9 0.00000 0.00017 -0.00233
Tl10 -0.00061 -0.00076 -0.00244
Tl11 0.00054 -0.00129 -0.00490
Tl12 -0.00031 0.00155 0.00334
Tl13 -0.00014 -0.00113 0.00115
Tl14 -0.00005 0.00112 -0.00162
Tl15 -0.00014 0.00077 -0.00047
Tl16 0.00035 -0.00119 0.00063

Br13 moved by 0.01500 0.00003 0.00003
Cl1 0.00076 0.00024 0.00031
Cl2 0.00063 0.00075 0.00076
Cl3 -0.00055 -0.00069 -0.00073
Cl4 0.00111 -0.00047 -0.00013
Sc1 -0.00003 0.00058 0.00075
Sc2 0.00645 -0.00816 -0.00692
Fe1 0.00100 -0.00003 0.00125
Fe2 -0.00027 0.00163 -0.00039
Br1 -0.00053 -0.00044 -0.00163
Br2 0.00025 -0.00088 -0.00135
Br3 -0.00024 -0.00015 0.00046
Br4 -0.00005 -0.00402 0.00050
Br5 0.00016 0.00125 -0.00053
Br6 -0.00015 0.00053 -0.00066
Br7 -0.00058 -0.00087 -0.00094
Br8 -0.00038 -0.00013 0.00077
Br9 -0.00095 0.00053 0.00144
Br10 -0.00062 -0.00057 0.00037
Br11 -0.00069 -0.00122 -0.00239
Br12 -0.00014 0.00105 0.00111
Br13 -0.03756 0.01344 0.00857
Br14 -0.00059 0.00007 -0.00077
Br15 0.00071 0.00005 0.00029
Br16 0.00008 0.00105 0.00020
Br17 0.01086 -0.00240 -0.00689
Br18 0.00212 -0.00278 0.00128
Br19 0.00153 0.00463 0.00292
Br20 0.00183 -0.00161 0.00147
Br21 0.00111 -0.00026 0.00011
Br22 -0.00010 -0.00133 0.00084
Br23 0.00713 -0.00022 -0.00343
Br24 0.00067 0.00157 -0.00009
Tl1 0.00036 -0.00024 0.00148
Tl2 -0.00047 -0.00053 0.00045
Tl3 0.00026 -0.00035 -0.00094
Tl4 0.00264 -0.00209 0.00390
Tl5 -0.00005 -0.00047 -0.00021
Tl6 -0.00013 0.00035 0.00001
Tl7 0.00210 0.00254 -0.00266
Tl8 -0.00017 -0.00033 0.00095
Tl9 0.00007 -0.00010 0.00028
Tl10 0.00083 -0.00188 -0.00130
Tl11 0.00042 -0.00011 -0.00258
Tl12 0.00006 0.00082 0.00128
Tl13 -0.00044 -0.00082 0.00103
Tl14 0.00222 0.00183 0.00135
Tl15 0.00004 0.00025 -0.00003
Tl16 -0.00072 -0.00003 0.00044

Br13 moved by -0.01500 -0.00003 -0.00003
Cl1 -0.00016 0.00183 0.00157
Cl2 0.00043 0.00077 0.00099
Cl3 -0.00085 -0.00014 -0.00067
Cl4 -0.00131 0.00340 0.00306
Sc1 0.00061 -0.00057 0.00063
Sc2 -0.00679 0.00765 0.00511
Fe1 -0.00035 0.00030 0.00113
Fe2 0.00198 0.00010 -0.00069
Br1 -0.00030 -0.00059 -0.00162
Br2 -0.00001 -0.00068 -0.00131
Br3 0.00075 -0.00042 0.00123
Br4 -0.00111 0.00407 -0.00021
Br5 0.00042 0.00112 -0.00043
Br6 0.00029 0.00000 0.00016
Br7 -0.00053 -0.00080 -0.00084
Br8 0.00011 -0.00058 -0.00118
Br9 0.00224 -0.00080 -0.00046
Br10 -0.00034 -0.00109 -0.00030
Br11 -0.00024 -0.00169 0.00035
Br12 0.00067 0.00209 0.00102
Br13 0.03851 -0.01543 -0.01000
Br14 -0.00075 0.00012 -0.00082
Br15 -0.00011 0.00116 0.00056
Br16 -0.00147 0.00035 -0.00012
Br17 -0.01228 0.00102 0.00543
Br18 -0.00110 0.00160 -0.00071
Br19 -0.00001 -0.00299 -0.00167
Br20 -0.00100 0.00093 0.00039
Br21 0.00048 0.00057 -0.00041
Br22 -0.00053 -0.00073 0.00042
Br23 -0.00800 -0.00300 0.00394
Br24 0.00022 0.00167 0.00033
Tl1 0.00046 0.00012 0.00057
Tl2 0.00000 -0.00087 0.00053
Tl3 -0.00015 -0.00014 -0.00050
Tl4 -0.00290 0.00299 -0.00226
Tl5 -0.00160 -0.00106 -0.00031
Tl6 -0.00029 0.00029 -0.00015
Tl7 -0.00135 -0.00087 0.00104
Tl8 -0.00058 -0.00041 0.00054
Tl9 -0.00012 0.00068 -0.00058
Tl10 -0.00156 0.00139 0.00053
Tl11 0.00080 -0.00083 -0.00253
Tl12 -0.00059 0.00077 0.00190
Tl13 -0.00005 -0.00042 0.00075
Tl14 -0.00317 -0.00039 -0.00432
Tl15 0.00020 0.00055 -0.00042
Tl16 0.00144 -0.00107 0.00034

Br13 moved by 0.00006 0.01500 0.00001
Cl1 -0.00049 0.00240 0.00205
Cl2 0.00051 0.00074 0.00103
Cl3 -0.00046 0.00051 -0.00050
Cl4 -0.00214 0.00903 0.00702
Sc1 0.00047 -0.00068 0.00018
Sc2 -0.00564 0.02199 0.01491
Fe1 0.00023 0.00086 0.00011
Fe2 0.00198 -0.00074 -0.00071
Br1 -0.00049 -0.00037 -0.00094
Br2 0.00003 -0.00055 -0.00122
Br3 0.00008 -0.00045 -0.00101
Br4 -0.00578 0.00994 -0.00218
Br5 0.00026 0.00125 -0.00014
Br6 0.00028 -0.00009 0.00082
Br7 -0.00060 -0.00072 -0.00119
Br8 -0.00002 -0.00038 -0.00014
Br9 0.00142 -0.00322 0.00339
Br10 0.00008 -0.00073 0.00186
Br11 -0.00080 -0.00101 -0.00386
Br12 0.00084 0.00278 0.00048
Br13 0.01455 -0.05193 -0.02324
Br14 -0.00065 -0.00007 -0.00052
Br15 -0.00021 0.00066 -0.00005
Br16 -0.00061 0.00281 0.00022
Br17 -0.00644 -0.00254 0.00108
Br18 -0.00257 0.00327 -0.00137
Br19 0.00642 0.00670 0.00395
Br20 0.00193 -0.00019 0.00035
Br21 0.00086 0.00036 -0.00049
Br22 -0.00039 0.00003 0.00024
Br23 -0.00021 -0.00241 -0.00019
Br24 0.00053 0.00157 0.00089
Tl1 0.00060 0.00093 0.00055
Tl2 0.00007 -0.00184 -0.00001
Tl3 -0.00042 -0.00051 -0.00220
Tl4 -0.00215 0.00246 0.00036
Tl5 -0.00148 -0.00344 0.00021
Tl6 -0.00032 0.00007 0.00036
Tl7 0.00130 0.00336 -0.00129
Tl8 -0.00050 -0.00065 0.00035
Tl9 -0.00098 -0.00048 0.00144
Tl10 -0.00140 0.00066 0.00037
Tl11 0.00098 -0.00141 -0.00235
Tl12 -0.00023 0.00100 0.00193
Tl13 -0.00021 -0.00045 0.00024
Tl14 0.00073 0.00265 -0.00051
Tl15 0.00018 0.00057 -0.00031
Tl16 0.00085 -0.00174 0.00006

Br13 moved by -0.00006 -0.01500 -0.00001
Cl1 0.00107 -0.00031 -0.00016
Cl2 0.00055 0.00079 0.00072
Cl3 -0.00093 -0.00134 -0.00089
Cl4 0.00196 -0.00624 -0.00417
Sc1 0.00012 0.00067 0.00121
Sc2 0.00597 -0.02369 -0.01816
Fe1 0.00041 -0.00056 0.00228
Fe2 -0.00025 0.00250 -0.00036
Br1 -0.00034 -0.00067 -0.00231
Br2 0.00021 -0.00100 -0.00145
Br3 0.00043 -0.00012 0.00272
Br4 0.00480 -0.01017 0.00251
Br5 0.00032 0.00112 -0.00083
Br6 -0.00014 0.00061 -0.00132
Br7 -0.00051 -0.00094 -0.00058
Br8 -0.00023 -0.00034 -0.00031
Br9 -0.00015 0.00298 -0.00243
Br10 -0.00102 -0.00093 -0.00176
Br11 -0.00013 -0.00188 0.00178
Br12 -0.00032 0.00036 0.00166
Br13 -0.01437 0.05109 0.02330
Br14 -0.00068 0.00027 -0.00107
Br15 0.00080 0.00053 0.00089
Br16 -0.00077 -0.00140 -0.00013
Br17 0.00484 0.00133 -0.00232
Br18 0.00349 -0.00439 0.00190
Br19 -0.00501 -0.00514 -0.00276
Br20 -0.00105 -0.00055 0.00151
Br21 0.00072 -0.00003 0.00018
Br22 -0.00025 -0.00208 0.00102
Br23 -0.00053 -0.00078 0.00058
Br24 0.00035 0.00168 -0.00065
Tl1 0.00020 -0.00104 0.00148
Tl2 -0.00054 0.00046 0.00100
Tl3 0.00054 0.00002 0.00077
Tl4 0.00162 -0.00143 0.00106
Tl5 -0.00016 0.00192 -0.00074
Tl6 -0.00010 0.00056 -0.00048
Tl7 -0.00049 -0.00167 -0.00037
Tl8 -0.00025 -0.00008 0.00114
Tl9 0.00095 0.00103 -0.00174
Tl10 0.00061 -0.00111 -0.00111
Tl11 0.00024 0.00047 -0.00277
Tl12 -0.00029 0.00060 0.00126
Tl13 -0.00028 -0.00079 0.00154
Tl14 -0.00132 -0.00115 -0.00226
Tl15 0.00006 0.00022 -0.00012
Tl16 -0.00014 0.00060 0.00073

Br13 moved by 0.00005 0.00491 0.01417
Cl1 -0.00059 0.00256 0.00233
Cl2 0.00047 0.00067 0.00129
Cl3 -0.00064 0.00005 -0.00108
Cl4 -0.00234 0.00920 0.00787
Sc1 0.00045 -0.00032 -0.00090
Sc2 -0.00790 0.02531 0.02585
Fe1 0.00016 -0.00068 -0.00135
Fe2 0.00173 -0.00003 0.00051
Br1 -0.00037 0.00026 -0.00023
Br2 0.00008 -0.00058 -0.00076
Br3 0.00066 -0.00212 0.00735
Br4 -0.00240 0.00309 -0.00361
Br5 0.00011 0.00120 0.00081
Br6 0.00016 0.00004 0.00094
Br7 -0.00063 -0.00086 -0.00085
Br8 -0.00012 -0.00031 0.00084
Br9 0.00178 -0.00041 0.01375
Br10 0.00015 -0.00028 0.00262
Br11 -0.00054 -0.00173 -0.00096
Br12 0.00098 0.00278 0.00038
Br13 0.01363 -0.03871 -0.06475
Br14 -0.00056 -0.00018 0.00005
Br15 -0.00020 0.00065 -0.00092
Br16 -0.00127 0.00102 -0.00016
Br17 -0.00829 -0.00077 0.00166
Br18 0.00000 -0.00025 -0.00027
Br19 0.00542 0.00558 0.00188
Br20 0.00033 -0.00082 0.00074
Br21 0.00091 -0.00017 0.00004
Br22 -0.00039 -0.00043 0.00039
Br23 -0.00124 -0.00244 0.00058
Br24 0.00057 0.00163 0.00112
Tl1 0.00121 0.00050 -0.00026
Tl2 0.00006 -0.00146 -0.00062
Tl3 -0.00071 -0.00125 -0.00256
Tl4 -0.00023 0.00082 0.00270
Tl5 -0.00120 -0.00254 0.00080
Tl6 -0.00045 0.00084 -0.00076
Tl7 -0.00187 -0.00087 0.00320
Tl8 -0.00044 -0.00085 -0.00004
Tl9 -0.00038 0.00084 0.00104
Tl10 -0.00093 -0.00008 0.00015
Tl11 0.00065 -0.00094 -0.00205
Tl12 -0.00049 0.00126 0.00133
Tl13 -0.00032 -0.00071 -0.00019
Tl14 0.00392 0.00231 0.00260
Tl15 0.00028 0.00086 -0.00104
Tl16 0.00082 -0.00168 0.00050

Br13 moved by -0.00005 -0.00491 -0.01417
Cl1 0.00117 -0.00046 -0.00044
Cl2 0.00058 0.00086 0.00046
Cl3 -0.00076 -0.00089 -0.00032
Cl4 0.00217 -0.00643 -0.00510
Sc1 0.00015 0.00031 0.00228
Sc2 0.00846 -0.02801 -0.02926
Fe1 0.00048 0.00096 0.00372
Fe2 -0.00003 0.00179 -0.00157
Br1 -0.00046 -0.00129 -0.00302
Br2 0.00017 -0.00096 -0.00190
Br3 -0.00014 0.00145 -0.00545
Br4 0.00126 -0.00302 0.00395
Br5 0.00048 0.00116 -0.00177
Br6 -0.00002 0.00048 -0.00145
Br7 -0.00048 -0.00081 -0.00093
Br8 -0.00014 -0.00041 -0.00127
Br9 -0.00053 0.00013 -0.01325
Br10 -0.00107 -0.00135 -0.00248
Br11 -0.00039 -0.00118 -0.00105
Br12 -0.00046 0.00037 0.00175
Br13 -0.01358 0.03894 0.06500
Br14 -0.00077 0.00038 -0.00164
Br15 0.00080 0.00055 0.00174
Br16 -0.00012 0.00036 0.00024
Br17 0.00680 -0.00047 -0.00293
Br18 0.00105 -0.00100 0.00086
Br19 -0.00397 -0.00397 -0.00061
Br20 0.00051 0.00009 0.00114
Br21 0.00068 0.00050 -0.00035
Br22 -0.00024 -0.00164 0.00088
Br23 0.00048 -0.00077 -0.00019
Br24 0.00031 0.00161 -0.00087
Tl1 -0.00041 -0.00064 0.00228
Tl2 -0.00054 0.00009 0.00161
Tl3 0.00085 0.00078 0.00113
Tl4 -0.00028 0.00017 -0.00126
Tl5 -0.00045 0.00103 -0.00133
Tl6 0.00003 -0.00019 0.00062
Tl7 0.00265 0.00252 -0.00477
Tl8 -0.00031 0.00010 0.00152
Tl9 0.00034 -0.00027 -0.00133
Tl10 0.00015 -0.00037 -0.00091
Tl11 0.00057 0.00000 -0.00306
Tl12 -0.00003 0.00033 0.00184
Tl13 -0.00018 -0.00053 0.00197
Tl14 -0.00463 -0.00083 -0.00537
Tl15 -0.00003 -0.00006 0.00060
Tl16 -0.00011 0.00056 0.00028

Br14 moved by 0.01500 0.00003 0.00003
Cl1 -0.00157 0.00194 0.00183
Cl2 0.00845 -0.00040 0.00561
Cl3 -0.00083 -0.00038 -0.00053
Cl4 0.00018 0.00148 0.00151
Sc1 0.01110 -0.00678 0.01003
Sc2 -0.00063 -0.00029 -0.00103
Fe1 -0.00073 0.00016 0.00097
Fe2 0.00138 0.00129 -0.00095
Br1 -0.00003 -0.00012 -0.00131
Br2 0.00072 -0.00601 -0.00151
Br3 0.00048 -0.00020 0.00097
Br4 -0.00036 0.00006 0.00028
Br5 0.00078 0.00110 -0.00097
Br6 0.00050 -0.00057 -0.00069
Br7 -0.00040 0.00322 -0.00475
Br8 0.00074 0.00035 -0.00027
Br9 0.00309 -0.00039 0.00088
Br10 0.00041 -0.00165 -0.00012
Br11 0.00074 -0.00256 -0.00130
Br12 0.00031 0.00203 -0.00052
Br13 0.00048 -0.00105 -0.00069
Br14 -0.02732 0.00651 -0.01382
Br15 0.00013 0.00059 0.00059
Br16 -0.00077 0.00070 0.00009
Br17 -0.00065 -0.00032 -0.00134
Br18 0.00036 -0.00066 0.00077
Br19 0.00084 0.00103 0.00063
Br20 0.00023 -0.00086 0.00061
Br21 0.00193 -0.00164 0.00196
Br22 -0.00130 -0.00022 0.00150
Br23 -0.00049 -0.00169 0.00040
Br24 0.00045 0.00307 -0.00089
Tl1 0.00336 0.00006 0.00111
Tl2 -0.00041 -0.00051 0.00096
Tl3 -0.00035 0.00075 -0.00117
Tl4 -0.00053 0.00070 0.00063
Tl5 -0.00090 -0.00095 -0.00018
Tl6 -0.00142 0.00073 0.00001
Tl7 0.00013 0.00099 -0.00058
Tl8 -0.00157 0.00009 0.00240
Tl9 0.00042 0.00003 0.00012
Tl10 -0.00010 -0.00014 -0.00045
Tl11 0.00029 -0.00076 -0.00328
Tl12 0.00062 0.00120 0.00129
Tl13 0.00086 -0.00035 0.00275
Tl14 -0.00014 0.00083 -0.00160
Tl15 0.00097 0.00042 -0.00033
Tl16 0.00056 -0.00085 0.00041

Br14 moved by -0.01500 -0.00003 -0.00003
Cl1 0.00217 0.00015 0.00013
Cl2 -0.00754 0.00198 -0.00400
Cl3 -0.00056 -0.00045 -0.00086
Cl4 -0.00037 0.00137 0.00137
Sc1 -0.01049 0.00704 -0.00896
Sc2 0.00037 -0.00006 -0.00067
Fe1 0.00138 0.00012 0.00140
Fe2 0.00034 0.00047 -0.00012
Br1 -0.00079 -0.00091 -0.00195
Br2 -0.00045 0.00445 -0.00116
Br3 0.00003 -0.00038 0.00076
Br4 -0.00075 -0.00003 0.00003
Br5 -0.00020 0.00126 0.00000
Br6 -0.00038 0.00109 0.00017
Br7 -0.00076 -0.00488 0.00297
Br8 -0.00099 -0.00107 -0.00016
Br9 -0.00181 0.00010 0.00005
Br10 -0.00135 -0.00003 0.00019
Br11 -0.00168 -0.00033 -0.00075
Br12 0.00021 0.00111 0.00262
Br13 0.00032 -0.00107 -0.00090
Br14 0.02635 -0.00651 0.01249
Br15 0.00047 0.00062 0.00026
Br16 -0.00061 0.00070 -0.00001
Br17 -0.00092 -0.00095 0.00007
Br18 0.00066 -0.00056 -0.00018
Br19 0.00066 0.00063 0.00065
Br20 0.00062 0.00014 0.00125
Br21 -0.00034 0.00192 -0.00222
Br22 0.00066 -0.00183 -0.00023
Br23 -0.00026 -0.00150 0.00003
Br24 0.00043 0.00017 0.00113
Tl1 -0.00287 -0.00021 0.00107
Tl2 -0.00007 -0.00087 0.00003
Tl3 0.00048 -0.00122 -0.00026
Tl4 -0.00004 0.00031 0.00078
Tl5 -0.00074 -0.00057 -0.00034
Tl6 0.00099 -0.00009 -0.00014
Tl7 0.00057 0.00057 -0.00096
Tl8 0.00090 -0.00083 -0.00093
Tl9 -0.00045 0.00056 -0.00043
Tl10 -0.00060 -0.00040 -0.00038
Tl11 0.00091 -0.00018 -0.00183
Tl12 -0.00110 0.00042 0.00192
Tl13 -0.00141 -0.00099 -0.00103
Tl14 -0.00042 0.00062 -0.00116
Tl15 -0.00072 0.00038 -0.00012
Tl16 0.00015 -0.00026 0.00038

Br14 moved by 0.00006 0.01500 0.00001
Cl1 0.00113 -0.00244 0.00126
Cl2 -0.00223 -0.00146 0.00079
Cl3 -0.00077 -0.00039 -0.00077
Cl4 -0.00037 0.00159 0.00107
Sc1 -0.00690 0.01877 -0.01478
Sc2 -0.00003 -0.00065 0.00031
Fe1 0.00076 -0.00131 0.00103
Fe2 0.00115 0.00099 -0.00084
Br1 0.00016 -0.00042 -0.00155
Br2 -0.00396 0.00909 -0.00151
Br3 0.00053 0.00072 0.00117
Br4 -0.00052 0.00030 -0.00031
Br5 0.00030 0.00211 -0.00049
Br6 -0.00125 0.00216 0.00081
Br7 0.00381 0.00449 -0.00592
Br8 0.00029 0.00195 -0.00040
Br9 0.00029 0.00009 -0.00056
Br10 0.00019 -0.00047 0.00051
Br11 0.00095 -0.00231 -0.00085
Br12 0.00027 0.00123 0.00159
Br13 0.00038 -0.00123 -0.00104
Br14 0.00599 -0.04515 0.02093
Br15 0.00037 0.00039 0.00050
Br16 -0.00081 0.00076 0.00003
Br17 -0.00092 -0.00061 -0.00091
Br18 0.00041 -0.00068 0.00102
Br19 0.00082 0.00098 -0.00003
Br20 0.00027 -0.00023 0.00132
Br21 -0.00062 0.00343 -0.00375
Br22 -0.00109 0.00006 0.00136
Br23 -0.00037 -0.00117 -0.00015
Br24 0.00290 0.00641 -0.00252
Tl1 -0.00099 0.00148 0.00104
Tl2 -0.00006 -0.00241 0.00014
Tl3 0.00122 -0.00165 0.00006
Tl4 -0.00003 0.00003 0.00069
Tl5 -0.00098 -0.00102 -0.00022
Tl6 0.00035 -0.00040 0.00002
Tl7 0.00042 0.00127 -0.00092
Tl8 0.00016 0.00123 -0.00065
Tl9 -0.00045 0.00001 0.00098
Tl10 -0.00057 -0.00002 -0.00090
Tl11 0.00088 0.00013 -0.00221
Tl12 0.00075 0.00676 0.00254
Tl13 -0.00165 -0.00047 0.00146
Tl14 -0.00036 0.00104 -0.00094
Tl15 -0.00030 -0.00176 0.00031
Tl16 0.00047 -0.00121 0.00124

Br14 moved by -0.00006 -0.01500 -0.00001
Cl1 -0.00052 0.00452 0.00069
Cl2 0.00334 0.00296 0.00099
Cl3 -0.00063 -0.00044 -0.00062
Cl4 0.00018 0.00128 0.00182
Sc1 0.00705 -0.01824 0.01513
Sc2 -0.00023 0.00027 -0.00200
Fe1 -0.00012 0.00158 0.00134
Fe2 0.00057 0.00077 -0.00023
Br1 -0.00099 -0.00059 -0.00169
Br2 0.00408 -0.01041 -0.00118
Br3 -0.00002 -0.00131 0.00055
Br4 -0.00059 -0.00026 0.00062
Br5 0.00029 0.00025 -0.00048
Br6 0.00142 -0.00168 -0.00136
Br7 -0.00487 -0.00609 0.00405
Br8 -0.00056 -0.00269 -0.00003
Br9 0.00100 -0.00035 0.00143
Br10 -0.00116 -0.00118 -0.00045
Br11 -0.00187 -0.00061 -0.00120
Br12 0.00025 0.00190 0.00056
Br13 0.00043 -0.00090 -0.00056
Br14 -0.00693 0.04455 -0.02161
Br15 0.00023 0.00082 0.00034
Br16 -0.00057 0.00064 0.00005
Br17 -0.00065 -0.00064 -0.00038
Br18 0.00060 -0.00054 -0.00043
Br19 0.00069 0.00069 0.00131
Br20 0.00058 -0.00049 0.00055
Br21 0.00222 -0.00311 0.00346
Br22 0.00045 -0.00212 -0.00008
Br23 -0.00038 -0.00202 0.00056
Br24 -0.00209 -0.00330 0.00284
Tl1 0.00178 -0.00162 0.00101
Tl2 -0.00040 0.00104 0.00084
Tl3 -0.00111 0.00116 -0.00149
Tl4 -0.00055 0.00098 0.00073
Tl5 -0.00067 -0.00050 -0.00032
Tl6 -0.00077 0.00106 -0.00016
Tl7 0.00028 0.00029 -0.00061
Tl8 -0.00090 -0.00199 0.00213
Tl9 0.00042 0.00058 -0.00129
Tl10 -0.00014 -0.00053 0.00008
Tl11 0.00033 -0.00107 -0.00291
Tl12 -0.00112 -0.00486 0.00081
Tl13 0.00110 -0.00087 0.00024
Tl14 -0.00021 0.00041 -0.00182
Tl15 0.00054 0.00257 -0.00075
Tl16 0.00024 0.00010 -0.00046

Br14 moved by 0.00005 0.00491 0.01417
Cl1 0.00138 0.00210 0.01335
Cl2 0.00518 0.00031 0.00145
Cl3 -0.00063 0.00009 0.00047
Cl4 -0.00001 0.00120 0.00160
Sc1 0.00602 -0.00680 0.02108
Sc2 -0.00031 0.00101 -0.00269
Fe1 0.00019 -0.00026 0.00253
Fe2 0.00082 0.00005 -0.00278
Br1 -0.00001 -0.00084 -0.00275
Br2 -0.00089 0.00025 -0.00442
Br3 0.00014 -0.00037 0.00081
Br4 -0.00043 -0.00035 0.00097
Br5 0.00073 0.00138 -0.00153
Br6 -0.00081 0.00138 -0.00001
Br7 -0.00310 -0.00411 -0.00021
Br8 0.00066 0.00078 -0.00050
Br9 0.00096 -0.00111 0.00244
Br10 -0.00010 -0.00021 0.00009
Br11 0.00089 -0.00122 -0.00179
Br12 0.00043 0.00135 0.00219
Br13 0.00042 -0.00085 -0.00012
Br14 -0.01079 0.00523 -0.04426
Br15 0.00012 0.00061 0.00142
Br16 -0.00096 0.00100 0.00051
Br17 -0.00068 -0.00077 -0.00014
Br18 0.00043 -0.00057 0.00121
Br19 0.00066 0.00061 0.00108
Br20 0.00043 0.00127 0.00276
Br21 0.00216 -0.00270 0.00350
Br22 -0.00135 0.00001 0.00190
Br23 -0.00043 -0.00184 0.00083
Br24 -0.00017 0.00045 -0.00054
Tl1 0.00065 0.00004 0.00211
Tl2 -0.00006 -0.00082 0.00103
Tl3 -0.00068 0.00100 -0.00026
Tl4 -0.00049 0.00062 0.00006
Tl5 -0.00096 -0.00078 -0.00108
Tl6 -0.00032 0.00066 0.00117
Tl7 0.00043 0.00064 -0.00148
Tl8 -0.00037 -0.00092 0.00185
Tl9 0.00040 0.00071 -0.00107
Tl10 -0.00009 -0.00103 -0.00156
Tl11 -0.00021 -0.00076 -0.00400
Tl12 0.00018 0.00293 0.00274
Tl13 0.00013 -0.00036 0.00462
Tl14 -0.00030 0.00096 -0.00268
Tl15 0.00021 0.00061 0.00017
Tl16 0.00049 -0.00060 -0.00007

Br14 moved by -0.00005 -0.00491 -0.01417
Cl1 -0.00082 -0.00002 -0.01186
Cl2 -0.00413 0.00122 0.00031
Cl3 -0.00077 -0.00092 -0.00186
Cl4 -0.00019 0.00166 0.00128
Sc1 -0.00579 0.00755 -0.02024
Sc2 0.00005 -0.00137 0.00100
Fe1 0.00047 0.00053 -0.00015
Fe2 0.00090 0.00169 0.00169
Br1 -0.00082 -0.00019 -0.00051
Br2 0.00114 -0.00184 0.00174
Br3 0.00038 -0.00022 0.00092
Br4 -0.00068 0.00037 -0.00066
Br5 -0.00014 0.00099 0.00056
Br6 0.00095 -0.00087 -0.00051
Br7 0.00196 0.00241 -0.00152
Br8 -0.00092 -0.00150 0.00008
Br9 0.00035 0.00082 -0.00154
Br10 -0.00087 -0.00145 -0.00002
Br11 -0.00180 -0.00168 -0.00026
Br12 0.00008 0.00178 -0.00004
Br13 0.00039 -0.00127 -0.00147
Br14 0.00984 -0.00576 0.04357
Br15 0.00048 0.00059 -0.00057
Br16 -0.00043 0.00041 -0.00042
Br17 -0.00090 -0.00049 -0.00115
Br18 0.00058 -0.00065 -0.00062
Br19 0.00084 0.00106 0.00020
Br20 0.00041 -0.00194 -0.00084
Br21 -0.00056 0.00300 -0.00380
Br22 0.00070 -0.00205 -0.00063
Br23 -0.00032 -0.00136 -0.00041
Br24 0.00106 0.00281 0.00075
Tl1 0.00012 -0.00016 -0.00005
Tl2 -0.00042 -0.00057 -0.00003
Tl3 0.00080 -0.00148 -0.00115
Tl4 -0.00008 0.00038 0.00135
Tl5 -0.00069 -0.00075 0.00055
Tl6 -0.00010 -0.00001 -0.00130
Tl7 0.00028 0.00093 -0.00006
Tl8 -0.00031 0.00018 -0.00042
Tl9 -0.00044 -0.00013 0.00075
Tl10 -0.00063 0.00050 0.00073
Tl11 0.00144 -0.00019 -0.00112
Tl12 -0.00064 -0.00118 0.00049
Tl13 -0.00074 -0.00102 -0.00292
Tl14 -0.00027 0.00051 -0.00009
Tl15 0.00004 0.00019 -0.00061
Tl16 0.00022 -0.00053 0.00087

Br15 moved by 0.01500 0.00003 0.00003
Cl1 0.00000 0.00155 0.00122
Cl2 0.00040 0.00084 0.00037
Cl3 0.00036 0.00641 -0.00052
Cl4 0.00015 0.00133 0.00140
Sc1 0.00094 -0.00053 0.00136
Sc2 -0.00117 -0.00013 -0.00082
Fe1 -0.00005 0.00035 0.00123
Fe2 0.01074 0.00637 -0.00711
Br1 -0.00035 -0.00056 -0.00172
Br2 -0.00001 -0.00081 -0.00154
Br3 0.00047 -0.00040 0.00076
Br4 -0.00007 -0.00002 0.00066
Br5 0.00044 0.00111 -0.00057
Br6 0.00016 -0.00008 0.00059
Br7 -0.00070 -0.00082 -0.00095
Br8 -0.00002 -0.00056 -0.00018
Br9 0.00137 0.00035 0.00052
Br10 0.00131 -0.00064 0.00021
Br11 -0.00036 -0.00188 0.00045
Br12 0.00145 0.00265 0.00133
Br13 0.00081 -0.00157 -0.00116
Br14 -0.00083 0.00017 -0.00100
Br15 -0.02809 -0.00321 0.00970
Br16 0.00017 -0.00426 0.00439
Br17 -0.00051 -0.00013 -0.00031
Br18 0.01039 0.00065 -0.00538
Br19 0.00140 0.00021 0.00075
Br20 -0.00141 -0.00117 -0.00007
Br21 -0.00037 -0.00086 -0.00117
Br22 -0.00009 -0.00034 -0.00029
Br23 -0.00060 -0.00243 0.00098
Br24 0.00028 0.00175 -0.00003
Tl1 0.00061 -0.00019 0.00106
Tl2 0.00010 -0.00047 0.00028
Tl3 -0.00016 -0.00038 -0.00066
Tl4 -0.00092 -0.00028 0.00111
Tl5 -0.00186 -0.00123 -0.00047
Tl6 -0.00032 0.00052 -0.00008
Tl7 -0.00081 0.00074 -0.00222
Tl8 -0.00058 -0.00068 0.00057
Tl9 0.00001 0.00011 -0.00063
Tl10 0.00374 -0.00041 0.00054
Tl11 0.00183 -0.00135 -0.00276
Tl12 -0.00042 0.00102 0.00228
Tl13 -0.00015 -0.00073 0.00113
Tl14 0.00120 -0.00015 -0.00348
Tl15 0.00034 0.00070 -0.00012
Tl16 0.00116 -0.00056 0.00034

Br15 moved by -0.01500 -0.00003 -0.00003
Cl1 0.00059 0.00052 0.00064
Cl2 0.00066 0.00069 0.00138
Cl3 -0.00179 -0.00724 -0.00089
Cl4 -0.00034 0.00152 0.00148
Sc1 -0.00035 0.00055 0.00004
Sc2 0.00091 -0.00023 -0.00086
Fe1 0.00069 -0.00006 0.00113
Fe2 -0.00902 -0.00439 0.00575
Br1 -0.00048 -0.00046 -0.00153
Br2 0.00025 -0.00074 -0.00111
Br3 0.00004 -0.00018 0.00097
Br4 -0.00105 0.00004 -0.00036
Br5 0.00015 0.00125 -0.00039
Br6 -0.00003 0.00060 -0.00109
Br7 -0.00042 -0.00085 -0.00083
Br8 -0.00024 -0.00016 -0.00024
Br9 -0.00010 -0.00064 0.00035
Br10 -0.00226 -0.00103 -0.00010
Br11 -0.00057 -0.00101 -0.00253
Br12 -0.00092 0.00050 0.00080
Br13 -0.00001 -0.00056 -0.00044
Br14 -0.00050 0.00003 -0.00059
Br15 0.02820 0.00417 -0.00859
Br16 -0.00151 0.00569 -0.00434
Br17 -0.00107 -0.00113 -0.00097
Br18 -0.00916 -0.00181 0.00580
Br19 0.00010 0.00146 0.00052
Br20 0.00226 0.00048 0.00205
Br21 0.00196 0.00118 0.00086
Br22 -0.00054 -0.00174 0.00157
Br23 -0.00015 -0.00075 -0.00057
Br24 0.00060 0.00149 0.00028
Tl1 0.00018 0.00006 0.00097
Tl2 -0.00059 -0.00092 0.00070
Tl3 0.00028 -0.00010 -0.00078
Tl4 0.00035 0.00130 0.00030
Tl5 0.00022 -0.00029 -0.00005
Tl6 -0.00010 0.00012 -0.00005
Tl7 0.00144 0.00081 0.00066
Tl8 -0.00017 -0.00006 0.00092
Tl9 -0.00004 0.00048 0.00033
Tl10 -0.00413 -0.00016 -0.00120
Tl11 -0.00065 0.00045 -0.00232
Tl12 -0.00008 0.00057 0.00090
Tl13 -0.00035 -0.00051 0.00065
Tl14 -0.00172 0.00151 0.00065
Tl15 -0.00010 0.00010 -0.00033
Tl16 -0.00045 -0.00055 0.00044

Br15 moved by 0.00006 0.01500 0.00001
Cl1 0.00055 0.00095 0.00130
Cl2 0.00064 0.00067 0.00157
Cl3 0.00514 0.01261 -0.00106
Cl4 -0.00037 0.00242 0.00172
Sc1 -0.00019 0.00022 0.00018
Sc2 -0.00031 -0.00180 -0.00092
Fe1 0.00025 -0.00033 0.00210
Fe2 0.00640 0.01861 -0.01240
Br1 -0.00039 -0.00068 -0.00186
Br2 0.00018 -0.00071 -0.00131
Br3 0.00057 -0.00018 0.00053
Br4 -0.00066 0.00099 0.00000
Br5 0.00023 0.00145 -0.00088
Br6 0.00020 0.00029 -0.00052
Br7 -0.00038 -0.00080 -0.00084
Br8 -0.00017 -0.00026 -0.00074
Br9 -0.00002 0.00020 0.00092
Br10 -0.00025 -0.00047 -0.00088
Br11 -0.00044 -0.00173 -0.00046
Br12 -0.00130 0.00073 0.00114
Br13 -0.00015 -0.00099 -0.00076
Br14 -0.00068 -0.00012 -0.00071
Br15 -0.00361 -0.04711 0.01702
Br16 -0.00626 0.00743 -0.00593
Br17 0.00011 0.00074 0.00015
Br18 0.00337 -0.00252 -0.00015
Br19 0.00028 0.00299 0.00041
Br20 -0.00022 -0.00359 0.00124
Br21 0.00183 0.00153 0.00073
Br22 0.00036 0.00017 -0.00115
Br23 -0.00236 0.00273 -0.00224
Br24 0.00041 0.00209 -0.00025
Tl1 0.00065 0.00017 0.00058
Tl2 0.00016 -0.00088 0.00145
Tl3 -0.00021 -0.00069 -0.00072
Tl4 -0.00138 -0.00097 0.00142
Tl5 -0.00122 -0.00137 -0.00019
Tl6 -0.00002 0.00005 -0.00010
Tl7 -0.00022 0.00218 -0.00204
Tl8 -0.00039 0.00015 0.00058
Tl9 -0.00015 -0.00112 -0.00034
Tl10 0.00102 0.00106 -0.00024
Tl11 -0.00155 0.00646 -0.00047
Tl12 -0.00050 0.00131 0.00185
Tl13 -0.00018 -0.00034 0.00141
Tl14 0.00064 0.00130 -0.00045
Tl15 -0.00005 -0.00023 0.00055
Tl16 0.00063 -0.00260 0.00077

Br15 moved by -0.00006 -0.01500 -0.00001
Cl1 0.00005 0.00111 0.00055
Cl2 0.00042 0.00086 0.00018
Cl3 -0.00636 -0.01310 -0.00036
Cl4 0.00017 0.00044 0.00115
Sc1 0.00077 -0.00019 0.00122
Sc2 0.00005 0.00144 -0.00077
Fe1 0.00040 0.00059 0.00028
Fe2 -0.00423 -0.01622 0.01024
Br1 -0.00044 -0.00035 -0.00140
Br2 0.00006 -0.00085 -0.00135
Br3 -0.00006 -0.00040 0.00121
Br4 -0.00046 -0.00097 0.00030
Br5 0.00036 0.00093 -0.00008
Br6 -0.00006 0.00024 -0.00001
Br7 -0.00074 -0.00088 -0.00093
Br8 -0.00009 -0.00046 0.00031
Br9 0.00132 -0.00047 -0.00005
Br10 -0.00072 -0.00118 0.00094
Br11 -0.00049 -0.00117 -0.00158
Br12 0.00181 0.00238 0.00099
Br13 0.00096 -0.00112 -0.00082
Br14 -0.00065 0.00032 -0.00089
Br15 0.00382 0.04717 -0.01521
Br16 0.00477 -0.00592 0.00588
Br17 -0.00172 -0.00203 -0.00146
Br18 -0.00242 0.00128 0.00078
Br19 0.00123 -0.00135 0.00087
Br20 0.00107 0.00289 0.00073
Br21 -0.00023 -0.00121 -0.00103
Br22 -0.00099 -0.00222 0.00241
Br23 0.00167 -0.00604 0.00273
Br24 0.00048 0.00115 0.00049
Tl1 0.00015 -0.00030 0.00147
Tl2 -0.00064 -0.00050 -0.00046
Tl3 0.00033 0.00022 -0.00070
Tl4 0.00081 0.00197 -0.00001
Tl5 -0.00043 -0.00013 -0.00033
Tl6 -0.00040 0.00060 -0.00004
Tl7 0.00092 -0.00064 0.00050
Tl8 -0.00035 -0.00088 0.00091
Tl9 0.00010 0.00171 0.00002
Tl10 -0.00172 -0.00161 -0.00058
Tl11 0.00258 -0.00705 -0.00444
Tl12 -0.00002 0.00028 0.00132
Tl13 -0.00032 -0.00090 0.00038
Tl14 -0.00114 0.00005 -0.00241
Tl15 0.00029 0.00103 -0.00100
Tl16 0.00009 0.00149 0.00002

Br15 moved by 0.00005 0.00491 0.01417
Cl1 0.00056 0.00247 0.00285
Cl2 0.00061 0.00078 0.00189
Cl3 0.00050 0.00104 -0.00429
Cl4 0.00000 0.00136 0.00136
Sc1 0.00010 -0.00084 -0.00204
Sc2 0.00009 -0.00065 0.00065
Fe1 0.00040 0.00102 -0.00029
Fe2 -0.00314 -0.00387 0.01577
Br1 -0.00043 -0.00030 -0.00103
Br2 0.00010 -0.00041 -0.00008
Br3 0.00014 -0.00044 0.00106
Br4 -0.00106 0.00039 -0.00100
Br5 0.00020 0.00090 0.00021
Br6 -0.00001 0.00014 0.00031
Br7 -0.00033 -0.00063 -0.00046
Br8 -0.00008 -0.00051 0.00015
Br9 0.00026 0.00040 0.00046
Br10 -0.00024 -0.00160 0.00158
Br11 -0.00064 -0.00172 0.00014
Br12 -0.00126 0.00182 0.00022
Br13 0.00010 -0.00149 -0.00196
Br14 -0.00052 0.00010 0.00020
Br15 0.00756 0.00007 -0.04193
Br16 0.00227 -0.00316 0.00090
Br17 -0.00018 0.00019 -0.00059
Br18 -0.00471 -0.00125 0.00145
Br19 0.00004 0.00186 0.00029
Br20 -0.00036 0.00169 0.01737
Br21 0.00210 0.00150 0.00139
Br22 -0.00094 -0.00232 0.00203
Br23 0.00028 -0.00279 -0.00020
Br24 0.00052 0.00136 0.00074
Tl1 0.00013 -0.00080 -0.00002
Tl2 -0.00061 -0.00034 -0.00030
Tl3 0.00030 -0.00021 -0.00138
Tl4 0.00051 0.00157 0.00103
Tl5 -0.00059 -0.00043 0.00101
Tl6 -0.00014 0.00035 -0.00093
Tl7 0.00046 0.00052 0.00034
Tl8 -0.00037 -0.00051 -0.00001
Tl9 -0.00019 0.00016 0.00043
Tl10 -0.00018 -0.00006 0.00084
Tl11 -0.00071 0.00261 -0.00068
Tl12 0.00056 0.00065 0.00041
Tl13 -0.00026 -0.00041 -0.00036
Tl14 -0.00107 0.00170 0.00244
Tl15 0.00003 0.00041 -0.00077
Tl16 0.00017 -0.00030 0.00082

Br15 moved by -0.00005 -0.00491 -0.01417
Cl1 0.00006 -0.00036 -0.00092
Cl2 0.00045 0.00074 -0.00014
Cl3 -0.00192 -0.00193 0.00287
Cl4 -0.00019 0.00150 0.00152
Sc1 0.00049 0.00084 0.00342
Sc2 -0.00035 0.00027 -0.00232
Fe1 0.00025 -0.00074 0.00265
Fe2 0.00515 0.00625 -0.01731
Br1 -0.00040 -0.00073 -0.00222
Br2 0.00014 -0.00113 -0.00258
Br3 0.00037 -0.00014 0.00067
Br4 -0.00007 -0.00035 0.00130
Br5 0.00038 0.00147 -0.00117
Br6 0.00015 0.00039 -0.00082
Br7 -0.00078 -0.00104 -0.00131
Br8 -0.00018 -0.00021 -0.00057
Br9 0.00102 -0.00067 0.00042
Br10 -0.00073 -0.00007 -0.00149
Br11 -0.00029 -0.00117 -0.00217
Br12 0.00175 0.00131 0.00191
Br13 0.00071 -0.00064 0.00037
Br14 -0.00081 0.00009 -0.00179
Br15 -0.00730 0.00052 0.04373
Br16 -0.00363 0.00454 -0.00077
Br17 -0.00139 -0.00146 -0.00069
Br18 0.00573 0.00005 -0.00085
Br19 0.00147 -0.00020 0.00098
Br20 0.00125 -0.00241 -0.01600
Br21 -0.00050 -0.00116 -0.00169
Br22 0.00029 0.00025 -0.00076
Br23 -0.00103 -0.00039 0.00058
Br24 0.00036 0.00188 -0.00049
Tl1 0.00067 0.00069 0.00205
Tl2 0.00013 -0.00105 0.00127
Tl3 -0.00018 -0.00027 -0.00005
Tl4 -0.00108 -0.00056 0.00040
Tl5 -0.00105 -0.00108 -0.00153
Tl6 -0.00028 0.00029 0.00080
Tl7 0.00017 0.00103 -0.00193
Tl8 -0.00038 -0.00022 0.00150
Tl9 0.00016 0.00042 -0.00073
Tl10 -0.00050 -0.00048 -0.00164
Tl11 0.00184 -0.00336 -0.00436
Tl12 -0.00109 0.00093 0.00276
Tl13 -0.00024 -0.00083 0.00213
Tl14 0.00063 -0.00040 -0.00529
Tl15 0.00021 0.00038 0.00033
Tl16 0.00054 -0.00081 -0.00003

Br16 moved by 0.01500 0.00003 0.00003
Cl1 0.00011 0.00116 0.00092
Cl2 0.00041 0.00077 0.00074
Cl3 0.01327 0.00536 0.00716
Cl4 0.00113 -0.00103 0.00168
Sc1 0.00045 -0.00010 0.00087
Sc2 -0.00026 0.00125 -0.00038
Fe1 0.00011 0.00021 0.00120
Fe2 0.02315 -0.00646 0.00001
Br1 -0.00044 -0.00051 -0.00166
Br2 -0.00009 -0.00058 -0.00134
Br3 0.00029 -0.00033 0.00086
Br4 -0.00019 -0.00124 -0.00022
Br5 0.00039 0.00130 -0.00060
Br6 0.00014 0.00024 -0.00010
Br7 -0.00052 -0.00086 -0.00102
Br8 -0.00007 -0.00051 0.00021
Br9 0.00128 0.00026 0.00100
Br10 -0.00040 -0.00088 0.00010
Br11 -0.00005 -0.00095 0.00008
Br12 0.00087 0.00179 0.00005
Br13 0.00118 -0.00098 -0.00144
Br14 -0.00074 -0.00002 -0.00104
Br15 0.00112 -0.00493 0.00547
Br16 -0.06253 0.00959 -0.00344
Br17 -0.00235 0.00109 -0.00078
Br18 0.00435 -0.00210 0.00055
Br19 0.00236 -0.00097 0.00081
Br20 0.00181 -0.00765 -0.00332
Br21 0.00067 0.00006 -0.00025
Br22 0.00955 0.00199 -0.00578
Br23 -0.00029 -0.00194 0.00046
Br24 0.00018 0.00147 -0.00044
Tl1 0.00117 0.00009 0.00107
Tl2 0.00093 -0.00028 -0.00130
Tl3 -0.00062 -0.00068 -0.00097
Tl4 0.00024 0.00090 0.00079
Tl5 -0.00031 -0.00274 -0.00045
Tl6 -0.00017 0.00038 -0.00027
Tl7 0.00132 0.00187 -0.00012
Tl8 -0.00049 -0.00053 0.00096
Tl9 -0.00077 0.00016 -0.00002
Tl10 -0.00110 -0.00020 -0.00107
Tl11 0.00244 -0.00073 -0.00100
Tl12 -0.00129 0.00132 0.00245
Tl13 -0.00013 -0.00058 0.00091
Tl14 -0.00090 0.00206 -0.00161
Tl15 0.00013 0.00043 -0.00025
Tl16 0.00465 0.00401 0.00050

Br16 moved by -0.01500 -0.00003 -0.00003
Cl1 0.00047 0.00091 0.00095
Cl2 0.00064 0.00076 0.00100
Cl3 -0.01443 -0.00609 -0.00832
Cl4 -0.00132 0.00391 0.00118
Sc1 0.00015 0.00011 0.00053
Sc2 -0.00002 -0.00161 -0.00131
Fe1 0.00052 0.00007 0.00117
Fe2 -0.01889 0.00704 -0.00095
Br1 -0.00039 -0.00052 -0.00160
Br2 0.00032 -0.00097 -0.00132
Br3 0.00023 -0.00025 0.00087
Br4 -0.00091 0.00127 0.00053
Br5 0.00021 0.00107 -0.00036
Br6 0.00000 0.00029 -0.00041
Br7 -0.00060 -0.00081 -0.00075
Br8 -0.00018 -0.00021 -0.00061
Br9 0.00000 -0.00053 -0.00012
Br10 -0.00056 -0.00078 -0.00003
Br11 -0.00087 -0.00195 -0.00213
Br12 -0.00035 0.00133 0.00212
Br13 -0.00037 -0.00115 -0.00015
Br14 -0.00059 0.00021 -0.00056
Br15 -0.00056 0.00610 -0.00458
Br16 0.05844 -0.00731 0.00331
Br17 0.00078 -0.00237 -0.00049
Br18 -0.00329 0.00086 0.00003
Br19 -0.00089 0.00269 0.00046
Br20 -0.00099 0.00688 0.00514
Br21 0.00091 0.00025 -0.00006
Br22 -0.00997 -0.00399 0.00686
Br23 -0.00046 -0.00125 -0.00004
Br24 0.00070 0.00176 0.00070
Tl1 -0.00037 -0.00021 0.00098
Tl2 -0.00142 -0.00111 0.00227
Tl3 0.00074 0.00020 -0.00045
Tl4 -0.00081 0.00011 0.00062
Tl5 -0.00162 0.00129 -0.00004
Tl6 -0.00026 0.00025 0.00014
Tl7 -0.00063 -0.00035 -0.00142
Tl8 -0.00026 -0.00020 0.00052
Tl9 0.00074 0.00041 -0.00030
Tl10 0.00039 -0.00034 0.00024
Tl11 -0.00123 -0.00021 -0.00409
Tl12 0.00077 0.00028 0.00074
Tl13 -0.00037 -0.00066 0.00087
Tl14 0.00034 -0.00060 -0.00116
Tl15 0.00012 0.00037 -0.00020
Tl16 -0.00388 -0.00495 0.00026

Br16 moved by 0.00006 0.01500 0.00001
Cl1 0.00049 0.00100 0.00096
Cl2 0.00054 0.00083 0.00108
Cl3 0.00106 -0.00265 -0.00027
Cl4 -0.00162 0.00431 0.00091
Sc1 0.00017 0.00012 0.00049
Sc2 -0.00018 -0.00369 -0.00091
Fe1 0.00058 -0.00005 0.00138
Fe2 -0.00566 0.01073 -0.00078
Br1 -0.00039 -0.00042 -0.00165
Br2 0.00036 -0.00109 -0.00139
Br3 0.00028 -0.00032 0.00080
Br4 -0.00122 0.00182 0.00063
Br5 -0.00001 0.00119 -0.00061
Br6 0.00005 0.00032 -0.00049
Br7 -0.00053 -0.00085 -0.00068
Br8 -0.00027 -0.00019 -0.00096
Br9 0.00116 0.00190 0.00059
Br10 -0.00068 -0.00074 -0.00014
Br11 -0.00042 -0.00185 0.00016
Br12 0.00029 0.00121 0.00140
Br13 0.00075 0.00104 -0.00117
Br14 -0.00067 0.00016 -0.00051
Br15 -0.00461 0.00723 -0.00587
Br16 0.00735 -0.04527 0.00179
Br17 -0.00260 0.00345 -0.00096
Br18 -0.00108 -0.00050 0.00016
Br19 0.00315 0.00247 0.00078
Br20 -0.00448 0.00756 0.00562
Br21 0.00070 0.00004 -0.00008
Br22 0.00079 -0.00294 0.00062
Br23 -0.00039 -0.00103 -0.00013
Br24 0.00040 0.00182 -0.00171
Tl1 0.00045 -0.00105 0.00049
Tl2 -0.00020 0.00005 0.00007
Tl3 -0.00012 -0.00046 -0.00038
Tl4 -0.00041 -0.00005 0.00078
Tl5 -0.00132 0.00025 -0.00042
Tl6 -0.00010 0.00059 -0.00032
Tl7 0.00320 0.00843 0.00053
Tl8 -0.00031 -0.00036 0.00065
Tl9 0.00015 0.00018 -0.00075
Tl10 0.00024 -0.00010 0.00026
Tl11 0.00027 0.00032 -0.00278
Tl12 0.00003 0.00111 0.00100
Tl13 -0.00027 -0.00095 0.00128
Tl14 -0.00004 -0.00101 -0.00116
Tl15 0.00008 0.00042 -0.00009
Tl16 0.00502 0.00701 0.00181

Br16 moved by -0.00006 -0.01500 -0.00001
Cl1 0.00010 0.00108 0.00090
Cl2 0.00051 0.00070 0.00066
Cl3 -0.00253 0.00176 -0.00116
Cl4 0.00138 -0.00139 0.00193
Sc1 0.00042 -0.00010 0.00092
Sc2 -0.00008 0.00333 -0.00078
Fe1 0.00006 0.00033 0.00099
Fe2 0.00787 -0.00904 -0.00027
Br1 -0.00044 -0.00061 -0.00161
Br2 -0.00012 -0.00047 -0.00127
Br3 0.00024 -0.00026 0.00094
Br4 0.00009 -0.00175 -0.00029
Br5 0.00060 0.00118 -0.00036
Br6 0.00008 0.00021 -0.00002
Br7 -0.00059 -0.00082 -0.00109
Br8 0.00001 -0.00052 0.00054
Br9 0.00010 -0.00220 0.00028
Br10 -0.00028 -0.00092 0.00021
Br11 -0.00051 -0.00104 -0.00221
Br12 0.00024 0.00192 0.00074
Br13 0.00004 -0.00316 -0.00040
Br14 -0.00067 0.00004 -0.00108
Br15 0.00533 -0.00613 0.00685
Br16 -0.00925 0.04698 -0.00162
Br17 0.00101 -0.00469 -0.00032
Br18 0.00207 -0.00071 0.00043
Br19 -0.00160 -0.00079 0.00050
Br20 0.00546 -0.00840 -0.00385
Br21 0.00088 0.00027 -0.00023
Br22 -0.00148 0.00085 0.00068
Br23 -0.00036 -0.00217 0.00055
Br24 0.00048 0.00141 0.00192
Tl1 0.00035 0.00092 0.00156
Tl2 -0.00028 -0.00143 0.00090
Tl3 0.00024 -0.00001 -0.00104
Tl4 -0.00016 0.00105 0.00062
Tl5 -0.00033 -0.00175 -0.00011
Tl6 -0.00032 0.00005 0.00019
Tl7 -0.00275 -0.00742 -0.00213
Tl8 -0.00044 -0.00038 0.00085
Tl9 -0.00019 0.00042 0.00044
Tl10 -0.00095 -0.00045 -0.00108
Tl11 0.00095 -0.00125 -0.00232
Tl12 -0.00055 0.00047 0.00218
Tl13 -0.00023 -0.00030 0.00051
Tl14 -0.00053 0.00245 -0.00161
Tl15 0.00017 0.00038 -0.00036
Tl16 -0.00403 -0.00763 -0.00103

Br16 moved by 0.00005 0.00491 0.01417
Cl1 0.00129 0.00121 0.00212
Cl2 0.00076 0.00102 0.00231
Cl3 0.00676 0.00035 0.00127
Cl4 0.00009 0.00121 0.00111
Sc1 -0.00020 -0.00101 -0.00120
Sc2 -0.00020 -0.00131 0.00006
Fe1 -0.00024 0.00097 0.00031
Fe2 -0.00085 0.00365 0.00594
Br1 -0.00038 -0.00071 -0.00147
Br2 -0.00015 0.00010 -0.00051
Br3 0.00034 -0.00021 0.00108
Br4 -0.00113 0.00160 0.00011
Br5 0.00090 0.00095 0.00011
Br6 0.00021 0.00007 -0.00009
Br7 -0.00040 -0.00066 -0.00053
Br8 0.00011 -0.00094 0.00183
Br9 0.00079 0.00042 0.00031
Br10 -0.00057 -0.00136 0.00055
Br11 -0.00005 -0.00065 -0.00016
Br12 -0.00042 0.00155 0.00130
Br13 0.00067 -0.00021 -0.00118
Br14 -0.00062 0.00011 -0.00023
Br15 0.00280 -0.00280 0.00108
Br16 -0.00129 -0.01273 -0.02530
Br17 -0.00124 0.00055 -0.00076
Br18 0.00031 -0.00073 0.00004
Br19 0.00135 0.00141 0.00052
Br20 -0.00406 0.00671 0.00343
Br21 0.00133 0.00103 0.00061
Br22 -0.00513 -0.00208 0.00193
Br23 -0.00036 -0.00159 0.00018
Br24 -0.00001 0.00096 -0.00094
Tl1 0.00037 -0.00045 0.00054
Tl2 -0.00052 -0.00105 0.00450
Tl3 0.00009 -0.00007 -0.00064
Tl4 -0.00022 0.00032 0.00044
Tl5 -0.00179 -0.00063 0.00047
Tl6 -0.00022 -0.00016 -0.00085
Tl7 0.00147 0.00390 0.00032
Tl8 -0.00033 -0.00009 0.00010
Tl9 -0.00007 -0.00030 -0.00044
Tl10 -0.00057 0.00023 -0.00035
Tl11 0.00020 -0.00114 0.00039
Tl12 -0.00015 0.00068 0.00130
Tl13 -0.00015 -0.00006 0.00047
Tl14 -0.00028 0.00041 -0.00073
Tl15 0.00016 0.00024 -0.00065
Tl16 0.00162 0.00127 0.00129

Br16 moved by -0.00005 -0.00491 -0.01417
Cl1 -0.00066 0.00086 -0.00024
Cl2 0.00031 0.00051 -0.00053
Cl3 -0.00807 -0.00120 -0.00268
Cl4 -0.00028 0.00165 0.00177
Sc1 0.00078 0.00101 0.00258
Sc2 -0.00006 0.00093 -0.00174
Fe1 0.00089 -0.00070 0.00207
Fe2 0.00256 -0.00188 -0.00698
Br1 -0.00046 -0.00032 -0.00178
Br2 0.00039 -0.00166 -0.00214
Br3 0.00017 -0.00038 0.00064
Br4 0.00000 -0.00154 0.00020
Br5 -0.00033 0.00142 -0.00108
Br6 -0.00008 0.00046 -0.00042
Br7 -0.00071 -0.00101 -0.00124
Br8 -0.00038 0.00023 -0.00229
Br9 0.00050 -0.00069 0.00058
Br10 -0.00039 -0.00031 -0.00048
Br11 -0.00090 -0.00227 -0.00190
Br12 0.00092 0.00158 0.00084
Br13 0.00013 -0.00191 -0.00042
Br14 -0.00071 0.00009 -0.00135
Br15 -0.00221 0.00403 -0.00029
Br16 -0.00021 0.01417 0.02540
Br17 -0.00033 -0.00181 -0.00052
Br18 0.00068 -0.00048 0.00055
Br19 0.00015 0.00027 0.00075
Br20 0.00500 -0.00753 -0.00158
Br21 0.00027 -0.00070 -0.00091
Br22 0.00451 0.00002 -0.00063
Br23 -0.00039 -0.00159 0.00023
Br24 0.00090 0.00229 0.00119
Tl1 0.00043 0.00032 0.00148
Tl2 0.00005 -0.00023 -0.00381
Tl3 0.00003 -0.00040 -0.00080
Tl4 -0.00036 0.00069 0.00098
Tl5 0.00017 -0.00089 -0.00102
Tl6 -0.00020 0.00080 0.00071
Tl7 -0.00080 -0.00241 -0.00182
Tl8 -0.00041 -0.00065 0.00139
Tl9 0.00004 0.00088 0.00014
Tl10 -0.00013 -0.00077 -0.00046
Tl11 0.00103 0.00018 -0.00519
Tl12 -0.00036 0.00091 0.00187
Tl13 -0.00035 -0.00118 0.00131
Tl14 -0.00029 0.00104 -0.00203
Tl15 0.00008 0.00055 0.00021
Tl16 -0.00092 -0.00237 -0.00053

Br17 moved by 0.01500 0.00003 0.00003
Cl1 0.00041 0.00100 0.00089
Cl2 0.00064 0.00091 0.00053
Cl3 -0.00012 -0.00052 -0.00018
Cl4 0.00060 0.00757 0.00465
Sc1 0.00002 0.00002 0.00077
Sc2 0.03066 0.01195 -0.00142
Fe1 0.00050 0.00016 0.00114
Fe2 0.00077 0.00011 -0.00116
Br1 -0.00057 -0.00065 -0.00165
Br2 0.00009 -0.00082 -0.00140
Br3 -0.00002 -0.00042 0.00085
Br4 -0.00038 0.00418 -0.00401
Br5 0.00016 0.00134 -0.00032
Br6 0.00010 0.00030 -0.00012
Br7 -0.00050 -0.00081 -0.00110
Br8 -0.00027 -0.00033 -0.00006
Br9 0.00901 -0.00262 0.00586
Br10 -0.00060 -0.00075 0.00007
Br11 -0.00068 -0.00134 -0.00066
Br12 0.00027 0.00184 0.00086
Br13 0.01191 -0.00670 -0.00676
Br14 -0.00054 -0.00004 -0.00063
Br15 0.00057 0.00152 0.00075
Br16 -0.00226 -0.00110 0.00019
Br17 -0.07073 -0.01615 0.00301
Br18 0.00206 0.00140 0.00023
Br19 0.00830 0.00372 0.00005
Br20 0.00181 0.00233 0.00074
Br21 0.00089 0.00021 -0.00027
Br22 0.00054 -0.00153 -0.00001
Br23 0.00024 -0.00180 0.00100
Br24 0.00106 0.00081 -0.00131
Tl1 0.00188 -0.00052 0.00278
Tl2 0.00052 -0.00090 0.00046
Tl3 -0.00112 -0.00094 -0.00166
Tl4 0.00156 0.00080 -0.00043
Tl5 -0.00148 -0.00225 -0.00010
Tl6 -0.00008 0.00027 -0.00001
Tl7 0.00419 -0.00192 -0.00115
Tl8 -0.00035 -0.00038 0.00075
Tl9 -0.00069 0.00018 0.00048
Tl10 -0.00117 0.00007 -0.00050
Tl11 0.00109 -0.00089 -0.00273
Tl12 -0.00096 0.00129 0.00191
Tl13 -0.00020 -0.00073 0.00116
Tl14 0.00165 0.00313 -0.00134
Tl15 -0.00002 0.00053 -0.00036
Tl16 0.00124 -0.00153 0.00021

Br17 moved by -0.01500 -0.00003 -0.00003
Cl1 0.00018 0.00107 0.00099
Cl2 0.00041 0.00061 0.00125
Cl3 -0.00129 -0.00031 -0.00121
Cl4 -0.00076 -0.00476 -0.00182
Sc1 0.00059 0.00000 0.00062
Sc2 -0.03376 -0.01375 -0.00008
Fe1 0.00014 0.00011 0.00123
Fe2 0.00096 0.00164 0.00009
Br1 -0.00026 -0.00038 -0.00161
Br2 0.00014 -0.00074 -0.00126
Br3 0.00055 -0.00016 0.00088
Br4 -0.00069 -0.00417 0.00434
Br5 0.00043 0.00103 -0.00065
Br6 0.00004 0.00023 -0.00039
Br7 -0.00062 -0.00086 -0.00067
Br8 0.00001 -0.00038 -0.00038
Br9 -0.00789 0.00239 -0.00513
Br10 -0.00036 -0.00091 0.00000
Br11 -0.00025 -0.00157 -0.00137
Br12 0.00025 0.00130 0.00128
Br13 -0.01125 0.00467 0.00535
Br14 -0.00081 0.00024 -0.00096
Br15 0.00002 -0.00031 0.00010
Br16 0.00086 0.00248 -0.00011
Br17 0.07203 0.01603 -0.00456
Br18 -0.00102 -0.00257 0.00035
Br19 -0.00690 -0.00209 0.00123
Br20 -0.00097 -0.00302 0.00112
Br21 0.00069 0.00011 -0.00003
Br22 -0.00117 -0.00053 0.00127
Br23 -0.00100 -0.00140 -0.00054
Br24 -0.00019 0.00243 0.00154
Tl1 -0.00106 0.00040 -0.00077
Tl2 -0.00100 -0.00047 0.00054
Tl3 0.00125 0.00047 0.00024
Tl4 -0.00213 0.00021 0.00188
Tl5 -0.00017 0.00074 -0.00043
Tl6 -0.00035 0.00037 -0.00012
Tl7 -0.00354 0.00365 -0.00040
Tl8 -0.00041 -0.00036 0.00073
Tl9 0.00065 0.00041 -0.00080
Tl10 0.00046 -0.00063 -0.00034
Tl11 0.00012 -0.00005 -0.00239
Tl12 0.00044 0.00030 0.00127
Tl13 -0.00029 -0.00052 0.00062
Tl14 -0.00189 -0.00157 -0.00138
Tl15 0.00027 0.00028 -0.00010
Tl16 -0.00051 0.00036 0.00057

Br17 moved by 0.00006 0.01500 0.00001
Cl1 0.00030 0.00102 0.00085
Cl2 0.00078 0.00100 0.00001
Cl3 -0.00091 0.00165 -0.00081
Cl4 0.00391 0.00738 0.00446
Sc1 -0.00009 -0.00032 0.00112
Sc2 0.01148 0.01187 -0.00102
Fe1 0.00042 0.00025 0.00116
Fe2 0.00111 -0.00242 -0.00099
Br1 -0.00064 -0.00084 -0.00175
Br2 0.00009 -0.00065 -0.00141
Br3 0.00004 -0.00035 0.00085
Br4 0.00313 0.00480 -0.00476
Br5 0.00030 0.00120 -0.00029
Br6 0.00003 0.00025 -0.00008
Br7 -0.00053 -0.00076 -0.00118
Br8 -0.00013 -0.00032 -0.00001
Br9 -0.00033 -0.00225 0.00073
Br10 -0.00040 -0.00092 0.00006
Br11 -0.00038 -0.00126 -0.00250
Br12 0.00032 0.00216 0.00071
Br13 -0.00124 -0.00303 -0.00031
Br14 -0.00035 0.00011 -0.00095
Br15 0.00080 0.00200 0.00083
Br16 0.00103 0.00477 -0.00013
Br17 -0.01680 -0.04403 0.00202
Br18 -0.00102 0.00096 0.00040
Br19 0.00384 0.00189 0.00034
Br20 0.00275 0.00370 0.00022
Br21 0.00097 0.00030 -0.00048
Br22 -0.00105 0.00147 0.00114
Br23 -0.00047 -0.00193 0.00049
Br24 0.00022 0.00152 0.00154
Tl1 0.00036 0.00068 0.00046
Tl2 -0.00026 -0.00174 -0.00013
Tl3 -0.00018 0.00006 -0.00135
Tl4 0.00011 0.00141 0.00051
Tl5 -0.00117 -0.00260 -0.00005
Tl6 -0.00017 0.00001 0.00034
Tl7 -0.00304 0.00543 0.00061
Tl8 -0.00033 -0.00035 0.00092
Tl9 -0.00062 0.00036 0.00061
Tl10 -0.00053 -0.00049 -0.00088
Tl11 0.00080 -0.00109 -0.00243
Tl12 -0.00026 0.00055 0.00187
Tl13 -0.00037 -0.00028 0.00067
Tl14 0.00040 0.00170 -0.00159
Tl15 0.00007 0.00042 -0.00028
Tl16 -0.00200 0.00670 0.00044

Br17 moved by -0.00006 -0.01500 -0.00001
Cl1 0.00030 0.00105 0.00103
Cl2 0.00027 0.00052 0.00175
Cl3 -0.00048 -0.00249 -0.00056
Cl4 -0.00422 -0.00461 -0.00166
Sc1 0.00068 0.00034 0.00028
Sc2 -0.01230 -0.01229 -0.00064
Fe1 0.00022 0.00002 0.00122
Fe2 0.00061 0.00418 -0.00009
Br1 -0.00019 -0.00019 -0.00151
Br2 0.00015 -0.00090 -0.00126
Br3 0.00048 -0.00023 0.00087
Br4 -0.00432 -0.00483 0.00515
Br5 0.00028 0.00117 -0.00068
Br6 0.00011 0.00028 -0.00043
Br7 -0.00059 -0.00091 -0.00060
Br8 -0.00012 -0.00040 -0.00043
Br9 0.00166 0.00196 0.00018
Br10 -0.00056 -0.00075 0.00001
Br11 -0.00054 -0.00165 0.00042
Br12 0.00020 0.00098 0.00144
Br13 0.00209 0.00087 -0.00131
Br14 -0.00098 0.00008 -0.00064
Br15 -0.00019 -0.00077 0.00004
Br16 -0.00240 -0.00335 0.00021
Br17 0.01570 0.04310 -0.00326
Br18 0.00201 -0.00218 0.00019
Br19 -0.00230 -0.00021 0.00093
Br20 -0.00183 -0.00431 0.00159
Br21 0.00061 0.00002 0.00018
Br22 0.00044 -0.00354 0.00010
Br23 -0.00028 -0.00126 -0.00008
Br24 0.00066 0.00173 -0.00129
Tl1 0.00044 -0.00079 0.00155
Tl2 -0.00021 0.00035 0.00113
Tl3 0.00030 -0.00055 -0.00008
Tl4 -0.00068 -0.00040 0.00092
Tl5 -0.00047 0.00106 -0.00049
Tl6 -0.00025 0.00062 -0.00046
Tl7 0.00353 -0.00349 -0.00213
Tl8 -0.00042 -0.00038 0.00056
Tl9 0.00058 0.00021 -0.00091
Tl10 -0.00019 -0.00004 0.00005
Tl11 0.00042 0.00015 -0.00270
Tl12 -0.00026 0.00105 0.00132
Tl13 -0.00013 -0.00096 0.00111
Tl14 -0.00096 -0.00023 -0.00118
Tl15 0.00017 0.00037 -0.00016
Tl16 0.00295 -0.00839 0.00033

Br17 moved by 0.00005 0.00491 0.01417
Cl1 0.00014 0.00119 0.00131
Cl2 0.00002 0.00008 0.00292
Cl3 -0.00086 0.00033 -0.00094
Cl4 0.00350 0.00643 0.00235
Sc1 0.00107 0.00098 -0.00036
Sc2 0.00268 0.00297 0.00533
Fe1 0.00063 -0.00071 -0.00032
Fe2 0.00103 -0.00009 0.00033
Br1 -0.00017 0.00027 -0.00087
Br2 0.00006 -0.00101 -0.00118
Br3 -0.00063 -0.00013 0.00189
Br4 -0.00284 -0.00276 0.00073
Br5 0.00025 0.00126 -0.00005
Br6 -0.00003 0.00040 0.00008
Br7 -0.00072 -0.00105 -0.00069
Br8 -0.00028 -0.00012 0.00106
Br9 0.00500 -0.00092 0.00122
Br10 -0.00087 -0.00028 0.00076
Br11 0.00000 -0.00224 -0.00205
Br12 0.00025 0.00151 0.00113
Br13 -0.00600 -0.00009 0.00111
Br14 -0.00122 -0.00015 -0.00025
Br15 0.00078 0.00183 0.00034
Br16 -0.00027 0.00173 -0.00003
Br17 -0.00263 -0.01247 -0.02185
Br18 0.00007 0.00009 0.00016
Br19 0.00146 0.00101 0.00070
Br20 0.00022 -0.00071 0.00046
Br21 0.00087 -0.00036 0.00036
Br22 -0.00045 -0.00051 0.00049
Br23 -0.00001 -0.00165 0.00049
Br24 -0.00024 0.00292 0.00145
Tl1 0.00114 -0.00024 0.00546
Tl2 -0.00020 -0.00112 0.00010
Tl3 -0.00002 -0.00049 -0.00104
Tl4 0.00003 0.00014 0.00127
Tl5 -0.00081 -0.00114 0.00037
Tl6 -0.00032 0.00080 -0.00049
Tl7 -0.00069 0.00194 0.00058
Tl8 -0.00044 -0.00049 0.00024
Tl9 0.00019 0.00066 -0.00016
Tl10 -0.00027 -0.00094 -0.00087
Tl11 0.00053 -0.00058 -0.00283
Tl12 -0.00039 0.00102 0.00170
Tl13 -0.00022 -0.00111 0.00006
Tl14 0.00109 0.00095 -0.00062
Tl15 0.00015 0.00063 -0.00086
Tl16 -0.00058 0.00219 0.00101

Br17 moved by -0.00005 -0.00491 -0.01417
Cl1 0.00045 0.00088 0.00055
Cl2 0.00104 0.00146 -0.00120
Cl3 -0.00054 -0.00115 -0.00045
Cl4 -0.00376 -0.00365 0.00053
Sc1 -0.00049 -0.00098 0.00175
Sc2 -0.00283 -0.00326 -0.00698
Fe1 0.00003 0.00097 0.00268
Fe2 0.00069 0.00183 -0.00139
Br1 -0.00066 -0.00130 -0.00238
Br2 0.00018 -0.00054 -0.00148
Br3 0.00112 -0.00046 -0.00015
Br4 0.00172 0.00280 -0.00047
Br5 0.00033 0.00111 -0.00091
Br6 0.00016 0.00013 -0.00059
Br7 -0.00039 -0.00062 -0.00109
Br8 0.00002 -0.00059 -0.00146
Br9 -0.00373 0.00065 -0.00031
Br10 -0.00009 -0.00137 -0.00069
Br11 -0.00094 -0.00065 0.00001
Br12 0.00026 0.00163 0.00100
Br13 0.00670 -0.00204 -0.00270
Br14 -0.00010 0.00035 -0.00134
Br15 -0.00016 -0.00060 0.00051
Br16 -0.00111 -0.00032 0.00011
Br17 0.00106 0.01113 0.02070
Br18 0.00095 -0.00130 0.00043
Br19 0.00011 0.00069 0.00056
Br20 0.00062 -0.00002 0.00142
Br21 0.00072 0.00068 -0.00067
Br22 -0.00019 -0.00154 0.00078
Br23 -0.00073 -0.00154 -0.00007
Br24 0.00115 0.00029 -0.00124
Tl1 -0.00035 0.00022 -0.00374
Tl2 -0.00028 -0.00027 0.00087
Tl3 0.00014 0.00001 -0.00040
Tl4 -0.00060 0.00086 0.00033
Tl5 -0.00084 -0.00040 -0.00090
Tl6 -0.00010 -0.00016 0.00036
Tl7 0.00140 -0.00036 -0.00214
Tl8 -0.00031 -0.00025 0.00125
Tl9 -0.00024 -0.00008 -0.00013
Tl10 -0.00044 0.00040 0.00005
Tl11 0.00069 -0.00036 -0.00228
Tl12 -0.00013 0.00057 0.00147
Tl13 -0.00028 -0.00013 0.00172
Tl14 -0.00169 0.00050 -0.00216
Tl15 0.00009 0.00017 0.00042
Tl16 0.00132 -0.00335 -0.00019

Br18 moved by 0.01500 0.00003 0.00003
Cl1 0.00009 0.00117 0.00091
Cl2 0.00055 0.00072 0.00080
Cl3 0.00094 -0.00780 -0.00495
Cl4 0.00059 0.00152 0.00084
Sc1 0.00051 -0.00002 0.00079
Sc2 -0.00040 0.00095 -0.00013
Fe1 0.00014 0.00007 0.00113
Fe2 0.02275 -0.00708 -0.00081
Br1 -0.00034 -0.00049 -0.00155
Br2 -0.00010 -0.00066 -0.00132
Br3 0.00027 -0.00020 0.00094
Br4 0.00027 0.00040 0.00074
Br5 0.00040 0.00115 -0.00040
Br6 0.00013 0.00013 0.00005
Br7 -0.00069 -0.00085 -0.00101
Br8 -0.00007 -0.00037 -0.00005
Br9 0.00092 -0.00106 0.00007
Br10 -0.00042 -0.00069 -0.00009
Br11 0.00020 -0.00139 -0.00169
Br12 0.00079 0.00216 0.00242
Br13 0.00201 -0.00411 -0.00030
Br14 -0.00081 0.00001 -0.00084
Br15 0.00997 0.00343 -0.00603
Br16 0.00310 -0.00088 0.00038
Br17 0.00077 -0.00217 -0.00058
Br18 -0.06126 0.00954 -0.00344
Br19 -0.00083 0.00267 0.00045
Br20 0.01449 0.00593 0.00866
Br21 0.00069 -0.00001 -0.00032
Br22 0.00050 -0.00657 0.00559
Br23 -0.00056 -0.00165 -0.00022
Br24 0.00049 0.00131 0.00034
Tl1 -0.00040 -0.00039 0.00103
Tl2 -0.00091 -0.00058 -0.00009
Tl3 0.00059 0.00015 -0.00058
Tl4 -0.00106 0.00005 0.00040
Tl5 0.00035 0.00070 0.00015
Tl6 -0.00035 0.00021 0.00006
Tl7 0.00097 -0.00141 -0.00054
Tl8 -0.00037 -0.00023 0.00048
Tl9 0.00070 0.00037 -0.00021
Tl10 0.00095 0.00008 -0.00216
Tl11 -0.00043 0.00021 -0.00164
Tl12 0.00142 0.00061 0.00304
Tl13 -0.00023 -0.00061 0.00085
Tl14 0.00362 0.00445 -0.00118
Tl15 0.00025 0.00042 -0.00024
Tl16 -0.00018 0.00083 0.00029

Br18 moved by -0.01500 -0.00003 -0.00003
Cl1 0.00051 0.00089 0.00095
Cl2 0.00051 0.00081 0.00094
Cl3 -0.00231 0.00703 0.00361
Cl4 -0.00079 0.00134 0.00203
Sc1 0.00007 0.00004 0.00060
Sc2 0.00016 -0.00132 -0.00155
Fe1 0.00052 0.00020 0.00125
Fe2 -0.02364 0.01012 -0.00035
Br1 -0.00049 -0.00054 -0.00171
Br2 0.00036 -0.00089 -0.00133
Br3 0.00025 -0.00038 0.00079
Br4 -0.00138 -0.00037 -0.00043
Br5 0.00019 0.00122 -0.00056
Br6 0.00000 0.00041 -0.00058
Br7 -0.00042 -0.00082 -0.00075
Br8 -0.00018 -0.00035 -0.00038
Br9 0.00034 0.00078 0.00081
Br10 -0.00055 -0.00097 0.00016
Br11 -0.00113 -0.00150 -0.00039
Br12 -0.00028 0.00097 -0.00027
Br13 -0.00122 0.00195 -0.00128
Br14 -0.00051 0.00019 -0.00075
Br15 -0.00959 -0.00228 0.00707
Br16 -0.00454 0.00230 -0.00030
Br17 -0.00232 0.00087 -0.00069
Br18 0.06507 -0.01174 0.00419
Br19 0.00232 -0.00098 0.00082
Br20 -0.01387 -0.00677 -0.00703
Br21 0.00091 0.00033 0.00002
Br22 -0.00109 0.00455 -0.00436
Br23 -0.00018 -0.00154 0.00063
Br24 0.00040 0.00194 -0.00010
Tl1 0.00120 0.00029 0.00103
Tl2 0.00044 -0.00081 0.00109
Tl3 -0.00047 -0.00063 -0.00084
Tl4 0.00049 0.00096 0.00101
Tl5 -0.00198 -0.00218 -0.00068
Tl6 -0.00007 0.00043 -0.00019
Tl7 0.00000 0.00290 -0.00103
Tl8 -0.00037 -0.00050 0.00101
Tl9 -0.00074 0.00021 -0.00010
Tl10 -0.00165 -0.00062 0.00135
Tl11 0.00165 -0.00115 -0.00348
Tl12 -0.00194 0.00098 0.00012
Tl13 -0.00027 -0.00063 0.00093
Tl14 -0.00424 -0.00315 -0.00156
Tl15 0.00000 0.00038 -0.00020
Tl16 0.00088 -0.00195 0.00050

Br18 moved by 0.00006 0.01500 0.00001
Cl1 0.00053 0.00073 0.00090
Cl2 0.00056 0.00076 0.00104
Cl3 -0.00624 0.00747 0.00403
Cl4 0.00023 0.00361 0.00121
Sc1 0.00018 0.00010 0.00049
Sc2 -0.00020 -0.00384 -0.00109
Fe1 0.00057 -0.00003 0.00138
Fe2 -0.00778 0.01195 -0.00040
Br1 -0.00039 -0.00055 -0.00170
Br2 0.00034 -0.00081 -0.00128
Br3 0.00028 -0.00024 0.00082
Br4 0.00010 0.00229 0.00050
Br5 0.00009 0.00127 -0.00069
Br6 -0.00010 0.00045 -0.00099
Br7 -0.00054 -0.00079 -0.00063
Br8 -0.00014 -0.00032 -0.00044
Br9 0.00020 0.00126 0.00074
Br10 -0.00073 -0.00083 -0.00004
Br11 -0.00040 -0.00173 -0.00073
Br12 0.00042 0.00124 0.00248
Br13 -0.00176 0.00272 -0.00170
Br14 -0.00072 0.00004 -0.00073
Br15 0.00159 -0.00128 0.00035
Br16 -0.00214 0.00081 -0.00013
Br17 0.00118 0.00092 -0.00045
Br18 0.01125 -0.04895 0.00211
Br19 -0.00107 0.00497 0.00037
Br20 0.00245 -0.00213 0.00172
Br21 0.00079 0.00022 0.00009
Br22 -0.00534 0.00577 -0.00575
Br23 -0.00043 -0.00140 -0.00147
Br24 0.00040 0.00217 -0.00022
Tl1 0.00057 -0.00022 0.00051
Tl2 0.00027 -0.00054 0.00118
Tl3 -0.00008 -0.00077 -0.00055
Tl4 -0.00036 0.00024 0.00100
Tl5 0.00289 0.00839 0.00050
Tl6 -0.00016 0.00034 -0.00018
Tl7 -0.00005 0.00167 -0.00098
Tl8 -0.00026 -0.00008 0.00048
Tl9 0.00014 -0.00063 -0.00072
Tl10 -0.00033 0.00044 -0.00080
Tl11 0.00085 -0.00014 -0.00314
Tl12 -0.00060 0.00146 0.00125
Tl13 -0.00030 -0.00061 0.00104
Tl14 0.00351 0.00674 -0.00006
Tl15 0.00010 0.00010 0.00014
Tl16 0.00060 -0.00225 0.00057

Br18 moved by -0.00006 -0.01500 -0.00001
Cl1 0.00007 0.00133 0.00097
Cl2 0.00050 0.00077 0.00071
Cl3 0.00471 -0.00817 -0.00531
Cl4 -0.00042 -0.00074 0.00165
Sc1 0.00041 -0.00009 0.00090
Sc2 -0.00005 0.00345 -0.00060
Fe1 0.00007 0.00029 0.00099
Fe2 0.00894 -0.01013 -0.00071
Br1 -0.00044 -0.00048 -0.00156
Br2 -0.00009 -0.00075 -0.00138
Br3 0.00023 -0.00034 0.00091
Br4 -0.00120 -0.00224 -0.00018
Br5 0.00049 0.00109 -0.00028
Br6 0.00023 0.00008 0.00047
Br7 -0.00058 -0.00089 -0.00113
Br8 -0.00012 -0.00040 0.00001
Br9 0.00109 -0.00156 0.00012
Br10 -0.00023 -0.00083 0.00011
Br11 -0.00054 -0.00117 -0.00132
Br12 0.00010 0.00188 -0.00034
Br13 0.00262 -0.00493 0.00016
Br14 -0.00061 0.00017 -0.00086
Br15 -0.00093 0.00251 0.00047
Br16 0.00079 0.00059 0.00021
Br17 -0.00280 -0.00219 -0.00083
Br18 -0.00972 0.04732 -0.00160
Br19 0.00259 -0.00332 0.00090
Br20 -0.00152 0.00147 0.00019
Br21 0.00080 0.00010 -0.00039
Br22 0.00460 -0.00773 0.00689
Br23 -0.00031 -0.00178 0.00193
Br24 0.00048 0.00107 0.00045
Tl1 0.00023 0.00009 0.00154
Tl2 -0.00074 -0.00084 -0.00019
Tl3 0.00021 0.00030 -0.00086
Tl4 -0.00021 0.00075 0.00040
Tl5 -0.00425 -0.00931 -0.00097
Tl6 -0.00027 0.00031 0.00005
Tl7 0.00076 -0.00012 -0.00054
Tl8 -0.00049 -0.00066 0.00101
Tl9 -0.00017 0.00122 0.00040
Tl10 -0.00038 -0.00099 0.00000
Tl11 0.00037 -0.00079 -0.00197
Tl12 0.00007 0.00012 0.00191
Tl13 -0.00020 -0.00063 0.00075
Tl14 -0.00433 -0.00573 -0.00270
Tl15 0.00014 0.00070 -0.00059
Tl16 0.00011 0.00115 0.00022

Br18 moved by 0.00005 0.00491 0.01417
Cl1 -0.00009 0.00204 0.00187
Cl2 0.00067 0.00094 0.00121
Cl3 -0.00563 0.00669 0.00165
Cl4 0.00015 0.00226 0.00117
Sc1 0.00001 -0.00095 -0.00097
Sc2 -0.00022 -0.00137 -0.00008
Fe1 -0.00034 0.00095 0.00044
Fe2 -0.00138 0.00403 0.00597
Br1 -0.00031 -0.00042 -0.00137
Br2 0.00109 -0.00071 -0.00031
Br3 0.00030 -0.00049 0.00095
Br4 -0.00039 0.00058 0.00004
Br5 0.00027 0.00073 -0.00003
Br6 0.00043 -0.00045 0.00195
Br7 -0.00043 -0.00063 0.00041
Br8 0.00003 -0.00055 -0.00007
Br9 0.00026 0.00108 0.00035
Br10 0.00003 -0.00106 0.00054
Br11 -0.00086 -0.00147 -0.00078
Br12 0.00095 0.00269 0.00226
Br13 0.00062 -0.00136 -0.00113
Br14 -0.00024 0.00075 -0.00010
Br15 -0.00456 -0.00044 0.00169
Br16 -0.00090 0.00060 -0.00022
Br17 -0.00019 -0.00003 -0.00074
Br18 0.00034 -0.01457 -0.02516
Br19 0.00027 0.00200 0.00057
Br20 0.00804 0.00094 0.00350
Br21 0.00083 0.00020 0.00035
Br22 0.00222 -0.00458 0.00147
Br23 -0.00075 -0.00221 -0.00081
Br24 0.00043 0.00159 0.00018
Tl1 0.00034 -0.00071 0.00064
Tl2 -0.00046 -0.00025 0.00054
Tl3 0.00013 -0.00041 -0.00104
Tl4 -0.00023 0.00065 0.00080
Tl5 0.00057 0.00267 0.00045
Tl6 -0.00026 0.00057 -0.00066
Tl7 -0.00063 0.00091 -0.00006
Tl8 -0.00042 -0.00086 -0.00007
Tl9 0.00000 -0.00009 -0.00058
Tl10 -0.00089 -0.00068 0.00450
Tl11 0.00069 -0.00062 -0.00282
Tl12 -0.00074 0.00041 0.00303
Tl13 -0.00017 -0.00076 0.00045
Tl14 0.00088 0.00230 -0.00037
Tl15 0.00025 0.00095 -0.00059
Tl16 0.00030 -0.00087 0.00098

Br18 moved by -0.00005 -0.00491 -0.01417
Cl1 0.00068 0.00003 -0.00001
Cl2 0.00038 0.00058 0.00053
Cl3 0.00414 -0.00741 -0.00303
Cl4 -0.00034 0.00060 0.00171
Sc1 0.00059 0.00097 0.00238
Sc2 -0.00004 0.00101 -0.00162
Fe1 0.00097 -0.00068 0.00193
Fe2 0.00311 -0.00232 -0.00709
Br1 -0.00052 -0.00061 -0.00188
Br2 -0.00087 -0.00084 -0.00236
Br3 0.00022 -0.00009 0.00078
Br4 -0.00073 -0.00056 0.00026
Br5 0.00032 0.00164 -0.00093
Br6 -0.00029 0.00097 -0.00243
Br7 -0.00069 -0.00104 -0.00221
Br8 -0.00028 -0.00016 -0.00035
Br9 0.00103 -0.00138 0.00053
Br10 -0.00097 -0.00060 -0.00047
Br11 -0.00006 -0.00143 -0.00127
Br12 -0.00040 0.00047 -0.00010
Br13 0.00017 -0.00075 -0.00046
Br14 -0.00110 -0.00056 -0.00150
Br15 0.00515 0.00163 -0.00087
Br16 -0.00045 0.00079 0.00031
Br17 -0.00138 -0.00124 -0.00053
Br18 0.00083 0.01334 0.02564
Br19 0.00123 -0.00033 0.00070
Br20 -0.00728 -0.00164 -0.00162
Br21 0.00075 0.00012 -0.00067
Br22 -0.00284 0.00249 -0.00014
Br23 -0.00001 -0.00099 0.00122
Br24 0.00045 0.00165 0.00007
Tl1 0.00046 0.00059 0.00139
Tl2 -0.00002 -0.00114 0.00043
Tl3 -0.00001 -0.00007 -0.00041
Tl4 -0.00034 0.00036 0.00062
Tl5 -0.00218 -0.00414 -0.00102
Tl6 -0.00017 0.00006 0.00053
Tl7 0.00130 0.00065 -0.00146
Tl8 -0.00033 0.00013 0.00156
Tl9 -0.00004 0.00067 0.00029
Tl10 0.00017 0.00003 -0.00499
Tl11 0.00052 -0.00031 -0.00228
Tl12 0.00022 0.00119 -0.00010
Tl13 -0.00032 -0.00048 0.00133
Tl14 -0.00144 -0.00085 -0.00237
Tl15 0.00000 -0.00015 0.00015
Tl16 0.00041 -0.00023 -0.00019

Br19 moved by 0.01500 0.00003 0.00003
Cl1 0.00027 0.00103 0.00091
Cl2 0.00062 0.00079 0.00069
Cl3 0.00029 0.00159 -0.00075
Cl4 0.01136 -0.00412 -0.00471
Sc1 0.00000 -0.00007 0.00074
Sc2 0.03063 0.01109 -0.00221
Fe1 0.00048 0.00021 0.00110
Fe2 0.00088 -0.00013 -0.00093
Br1 -0.00066 -0.00066 -0.00162
Br2 0.00020 -0.00077 -0.00135
Br3 0.00012 -0.00042 0.00087
Br4 0.00772 -0.00248 0.00551
Br5 0.00019 0.00127 -0.00040
Br6 -0.00005 0.00027 -0.00012
Br7 -0.00047 -0.00064 -0.00142
Br8 -0.00009 -0.00034 -0.00006
Br9 0.00091 0.00423 -0.00378
Br10 -0.00057 -0.00069 0.00025
Br11 -0.00042 -0.00115 -0.00127
Br12 0.00003 0.00170 0.00154
Br13 0.00115 0.00469 0.00221
Br14 -0.00058 0.00017 -0.00092
Br15 0.00095 0.00013 -0.00017
Br16 0.00091 0.00305 -0.00014
Br17 0.00687 0.00244 -0.00101
Br18 -0.00105 -0.00241 0.00042
Br19 -0.06946 -0.01291 0.00422
Br20 0.00111 -0.00045 0.00148
Br21 0.00093 0.00002 0.00002
Br22 0.00003 0.00021 0.00095
Br23 0.00020 -0.00228 -0.00101
Br24 0.00089 0.00134 0.00123
Tl1 -0.00031 -0.00018 0.00165
Tl2 -0.00109 -0.00047 0.00038
Tl3 0.00200 0.00010 -0.00196
Tl4 -0.00142 -0.00007 -0.00018
Tl5 0.00339 -0.00430 -0.00061
Tl6 -0.00019 0.00031 -0.00006
Tl7 -0.00037 -0.00065 -0.00052
Tl8 -0.00026 -0.00044 0.00077
Tl9 0.00121 -0.00024 0.00175
Tl10 0.00037 -0.00048 -0.00047
Tl11 0.00001 0.00000 -0.00224
Tl12 0.00023 0.00039 0.00151
Tl13 -0.00040 -0.00047 0.00070
Tl14 0.00052 -0.00022 -0.00183
Tl15 0.00016 0.00033 0.00001
Tl16 0.00273 0.00167 0.00084

Br19 moved by -0.01500 -0.00003 -0.00003
Cl1 0.00033 0.00105 0.00096
Cl2 0.00044 0.00074 0.00105
Cl3 -0.00167 -0.00245 -0.00063
Cl4 -0.01140 0.00689 0.00741
Sc1 0.00057 0.00007 0.00066
Sc2 -0.02813 -0.01016 0.00031
Fe1 0.00017 0.00006 0.00127
Fe2 0.00081 0.00188 -0.00014
Br1 -0.00018 -0.00037 -0.00163
Br2 0.00004 -0.00079 -0.00132
Br3 0.00039 -0.00016 0.00086
Br4 -0.00869 0.00247 -0.00505
Br5 0.00039 0.00111 -0.00057
Br6 0.00018 0.00026 -0.00038
Br7 -0.00064 -0.00103 -0.00038
Br8 -0.00017 -0.00038 -0.00037
Br9 0.00032 -0.00449 0.00464
Br10 -0.00040 -0.00097 -0.00018
Br11 -0.00051 -0.00175 -0.00078
Br12 0.00048 0.00144 0.00058
Br13 -0.00038 -0.00677 -0.00377
Br14 -0.00075 0.00004 -0.00068
Br15 -0.00035 0.00107 0.00101
Br16 -0.00232 -0.00170 0.00023
Br17 -0.00834 -0.00365 -0.00027
Br18 0.00208 0.00122 0.00017
Br19 0.06820 0.01359 -0.00265
Br20 -0.00025 -0.00027 0.00040
Br21 0.00067 0.00030 -0.00033
Br22 -0.00064 -0.00228 0.00031
Br23 -0.00094 -0.00091 0.00144
Br24 0.00001 0.00191 -0.00103
Tl1 0.00111 0.00005 0.00040
Tl2 0.00062 -0.00090 0.00063
Tl3 -0.00188 -0.00059 0.00049
Tl4 0.00084 0.00107 0.00157
Tl5 -0.00498 0.00260 0.00011
Tl6 -0.00023 0.00033 -0.00007
Tl7 0.00108 0.00220 -0.00101
Tl8 -0.00049 -0.00030 0.00072
Tl9 -0.00126 0.00082 -0.00203
Tl10 -0.00108 -0.00007 -0.00036
Tl11 0.00121 -0.00093 -0.00288
Tl12 -0.00075 0.00120 0.00167
Tl13 -0.00010 -0.00077 0.00109
Tl14 -0.00112 0.00172 -0.00094
Tl15 0.00008 0.00047 -0.00045
Tl16 -0.00239 -0.00288 -0.00010

Br19 moved by 0.00006 0.01500 0.00001
Cl1 0.00029 0.00117 0.00088
Cl2 0.00059 0.00084 0.00063
Cl3 0.00067 0.00215 -0.00100
Cl4 -0.00162 -0.00096 0.00158
Sc1 -0.00010 -0.00033 0.00107
Sc2 0.01002 0.01051 -0.00120
Fe1 0.00045 0.00026 0.00113
Fe2 0.00115 -0.00228 -0.00069
Br1 -0.00066 -0.00057 -0.00164
Br2 0.00012 -0.00080 -0.00142
Br3 0.00006 -0.00055 0.00078
Br4 -0.00142 -0.00194 0.00042
Br5 0.00039 0.00107 -0.00045
Br6 0.00006 0.00031 -0.00004
Br7 -0.00039 -0.00056 -0.00190
Br8 -0.00016 -0.00038 -0.00003
Br9 0.00464 0.00495 -0.00472
Br10 -0.00047 -0.00079 0.00027
Br11 -0.00045 -0.00086 -0.00140
Br12 0.00037 0.00180 -0.00062
Br13 0.00425 0.00491 0.00224
Br14 -0.00047 0.00024 -0.00108
Br15 -0.00034 0.00278 0.00077
Br16 -0.00250 0.00235 0.00008
Br17 0.00212 0.00042 -0.00084
Br18 0.00231 0.00351 0.00009
Br19 -0.01288 -0.04117 0.00293
Br20 0.00015 0.00166 0.00064
Br21 0.00112 0.00017 -0.00030
Br22 0.00038 0.00072 0.00114
Br23 -0.00046 -0.00190 0.00148
Br24 0.00038 0.00129 0.00044
Tl1 -0.00027 -0.00002 0.00171
Tl2 -0.00040 -0.00086 -0.00001
Tl3 0.00049 0.00061 -0.00076
Tl4 -0.00060 0.00085 0.00012
Tl5 -0.00495 0.00487 0.00132
Tl6 -0.00015 0.00035 0.00010
Tl7 -0.00001 -0.00102 -0.00050
Tl8 -0.00032 -0.00074 0.00115
Tl9 -0.00015 0.00090 -0.00094
Tl10 -0.00036 -0.00133 -0.00095
Tl11 0.00073 -0.00074 -0.00229
Tl12 -0.00007 0.00020 0.00173
Tl13 -0.00031 -0.00060 0.00082
Tl14 -0.00259 0.00829 -0.00059
Tl15 0.00000 0.00074 -0.00045
Tl16 0.00137 0.00044 0.00031

Br19 moved by -0.00006 -0.01500 -0.00001
Cl1 0.00030 0.00091 0.00100
Cl2 0.00047 0.00068 0.00112
Cl3 -0.00211 -0.00304 -0.00036
Cl4 0.00137 0.00386 0.00132
Sc1 0.00068 0.00033 0.00033
Sc2 -0.00979 -0.01084 -0.00051
Fe1 0.00020 0.00001 0.00124
Fe2 0.00057 0.00402 -0.00038
Br1 -0.00018 -0.00047 -0.00161
Br2 0.00012 -0.00076 -0.00124
Br3 0.00046 -0.00003 0.00095
Br4 0.00025 0.00198 -0.00014
Br5 0.00019 0.00131 -0.00051
Br6 0.00007 0.00021 -0.00046
Br7 -0.00072 -0.00111 0.00012
Br8 -0.00010 -0.00034 -0.00040
Br9 -0.00327 -0.00516 0.00551
Br10 -0.00048 -0.00088 -0.00019
Br11 -0.00048 -0.00203 -0.00066
Br12 0.00014 0.00135 0.00279
Br13 -0.00334 -0.00694 -0.00377
Br14 -0.00087 -0.00004 -0.00051
Br15 0.00092 -0.00156 0.00010
Br16 0.00115 -0.00095 0.00000
Br17 -0.00374 -0.00169 -0.00044
Br18 -0.00131 -0.00474 0.00050
Br19 0.01392 0.04257 -0.00170
Br20 0.00069 -0.00237 0.00121
Br21 0.00048 0.00015 -0.00001
Br22 -0.00104 -0.00281 0.00009
Br23 -0.00029 -0.00130 -0.00107
Br24 0.00051 0.00196 -0.00020
Tl1 0.00107 -0.00009 0.00033
Tl2 -0.00007 -0.00054 0.00100
Tl3 -0.00037 -0.00110 -0.00069
Tl4 0.00003 0.00016 0.00130
Tl5 0.00356 -0.00682 -0.00185
Tl6 -0.00027 0.00028 -0.00023
Tl7 0.00071 0.00261 -0.00103
Tl8 -0.00043 0.00001 0.00033
Tl9 0.00011 -0.00033 0.00066
Tl10 -0.00035 0.00080 0.00011
Tl11 0.00049 -0.00021 -0.00283
Tl12 -0.00045 0.00140 0.00146
Tl13 -0.00019 -0.00064 0.00096
Tl14 0.00180 -0.00629 -0.00212
Tl15 0.00024 0.00006 0.00001
Tl16 -0.00066 -0.00157 0.00048

Br19 moved by 0.00005 0.00491 0.01417
Cl1 0.00023 0.00077 0.00110
Cl2 0.00031 0.00050 0.00110
Cl3 -0.00085 -0.00061 -0.00109
Cl4 -0.00615 0.00192 0.00280
Sc1 0.00108 0.00107 -0.00036
Sc2 0.00210 0.00256 0.00512
Fe1 0.00074 -0.00072 -0.00035
Fe2 0.00101 -0.00009 0.00033
Br1 -0.00135 -0.00043 -0.00058
Br2 -0.00001 -0.00063 -0.00100
Br3 0.00046 0.00049 0.00162
Br4 0.00361 -0.00071 0.00086
Br5 -0.00021 0.00188 0.00030
Br6 -0.00012 0.00047 0.00123
Br7 -0.00084 -0.00160 0.00166
Br8 -0.00024 -0.00019 0.00012
Br9 -0.00162 -0.00291 0.00109
Br10 -0.00053 -0.00079 0.00050
Br11 -0.00048 -0.00152 -0.00099
Br12 0.00071 0.00084 -0.00003
Br13 0.00385 0.00409 0.00034
Br14 -0.00061 -0.00048 -0.00023
Br15 0.00021 0.00109 0.00026
Br16 -0.00112 0.00138 -0.00011
Br17 -0.00040 -0.00057 -0.00053
Br18 0.00092 0.00049 0.00025
Br19 -0.00049 -0.01067 -0.02283
Br20 0.00022 0.00042 0.00065
Br21 0.00018 -0.00012 0.00042
Br22 0.00030 0.00050 0.00065
Br23 -0.00092 -0.00051 0.00127
Br24 0.00104 0.00164 0.00031
Tl1 0.00064 0.00036 0.00100
Tl2 -0.00016 -0.00135 0.00009
Tl3 0.00030 -0.00071 0.00095
Tl4 -0.00037 0.00031 0.00040
Tl5 -0.00200 0.00067 0.00094
Tl6 -0.00031 0.00014 -0.00054
Tl7 0.00030 0.00043 -0.00009
Tl8 -0.00050 0.00024 0.00033
Tl9 0.00066 -0.00022 0.00518
Tl10 -0.00028 -0.00064 -0.00083
Tl11 0.00053 -0.00022 -0.00241
Tl12 -0.00032 0.00069 0.00122
Tl13 -0.00024 -0.00039 0.00028
Tl14 -0.00115 0.00364 -0.00049
Tl15 0.00016 -0.00015 -0.00103
Tl16 0.00169 -0.00036 0.00109

Br19 moved by -0.00005 -0.00491 -0.01417
Cl1 0.00036 0.00129 0.00077
Cl2 0.00074 0.00103 0.00065
Cl3 -0.00054 -0.00022 -0.00030
Cl4 0.00603 0.00095 0.00008
Sc1 -0.00047 -0.00105 0.00176
Sc2 -0.00245 -0.00298 -0.00683
Fe1 -0.00011 0.00100 0.00274
Fe2 0.00071 0.00185 -0.00141
Br1 0.00055 -0.00059 -0.00269
Br2 0.00024 -0.00092 -0.00166
Br3 0.00006 -0.00108 0.00010
Br4 -0.00471 0.00074 -0.00059
Br5 0.00081 0.00048 -0.00127
Br6 0.00026 0.00005 -0.00177
Br7 -0.00029 -0.00008 -0.00340
Br8 -0.00001 -0.00053 -0.00055
Br9 0.00290 0.00262 -0.00016
Br10 -0.00043 -0.00087 -0.00043
Br11 -0.00045 -0.00138 -0.00105
Br12 -0.00018 0.00229 0.00215
Br13 -0.00297 -0.00613 -0.00193
Br14 -0.00073 0.00068 -0.00136
Br15 0.00040 0.00010 0.00058
Br16 -0.00026 0.00002 0.00019
Br17 -0.00124 -0.00072 -0.00074
Br18 0.00010 -0.00170 0.00034
Br19 0.00198 0.01242 0.02399
Br20 0.00063 -0.00114 0.00122
Br21 0.00140 0.00044 -0.00073
Br22 -0.00096 -0.00260 0.00061
Br23 0.00015 -0.00265 -0.00083
Br24 -0.00017 0.00161 -0.00007
Tl1 0.00016 -0.00048 0.00102
Tl2 -0.00031 -0.00004 0.00089
Tl3 -0.00018 0.00024 -0.00264
Tl4 -0.00020 0.00070 0.00103
Tl5 0.00034 -0.00220 -0.00144
Tl6 -0.00012 0.00050 0.00041
Tl7 0.00040 0.00114 -0.00145
Tl8 -0.00025 -0.00097 0.00116
Tl9 -0.00069 0.00069 -0.00514
Tl10 -0.00043 0.00010 0.00003
Tl11 0.00068 -0.00071 -0.00270
Tl12 -0.00020 0.00091 0.00195
Tl13 -0.00026 -0.00086 0.00150
Tl14 0.00055 -0.00213 -0.00230
Tl15 0.00009 0.00095 0.00058
Tl16 -0.00095 -0.00076 -0.00029

Br20 moved by 0.01500 0.00003 0.00003
Cl1 0.00017 0.00097 0.00100
Cl2 0.00033 0.00054 0.00121
Cl3 -0.00053 0.00022 -0.00009
Cl4 0.00004 0.00173 0.00150
Sc1 0.00100 0.00031 0.00042
Sc2 -0.00124 -0.00119 -0.00102
Fe1 0.00014 -0.00030 0.00117
Fe2 0.00830 0.00830 0.00513
Br1 -0.00013 0.00004 -0.00117
Br2 -0.00037 -0.00098 -0.00077
Br3 0.00034 -0.00022 0.00088
Br4 -0.00037 0.00029 -0.00005
Br5 0.00053 0.00153 -0.00076
Br6 0.00013 0.00027 -0.00016
Br7 -0.00084 -0.00106 -0.00184
Br8 -0.00014 -0.00032 -0.00019
Br9 0.00101 0.00038 0.00064
Br10 -0.00043 -0.00082 0.00001
Br11 0.00691 -0.00251 0.00255
Br12 0.00045 0.00157 0.00126
Br13 0.00180 0.00040 -0.00141
Br14 -0.00086 -0.00005 -0.00072
Br15 -0.00153 -0.00005 -0.00023
Br16 0.00072 -0.00423 -0.00301
Br17 0.00060 0.00165 -0.00165
Br18 0.01482 0.00138 0.00781
Br19 0.00143 0.00056 0.00051
Br20 -0.04184 -0.01381 -0.00656
Br21 0.00068 0.00009 -0.00008
Br22 0.00084 0.00480 0.00006
Br23 -0.00056 -0.00185 0.00146
Br24 0.00018 0.00198 0.00009
Tl1 0.00091 0.00118 0.00161
Tl2 -0.00019 -0.00027 0.00013
Tl3 -0.00011 -0.00057 -0.00066
Tl4 0.00006 0.00051 0.00100
Tl5 -0.00179 -0.00121 -0.00035
Tl6 -0.00034 0.00041 -0.00020
Tl7 0.00377 -0.00038 -0.00353
Tl8 -0.00051 -0.00017 0.00062
Tl9 -0.00020 0.00018 -0.00007
Tl10 -0.00041 -0.00009 -0.00085
Tl11 0.00081 -0.00040 -0.00232
Tl12 0.00370 0.00346 -0.00252
Tl13 -0.00012 -0.00072 0.00074
Tl14 0.00153 -0.00106 0.00046
Tl15 0.00020 0.00036 -0.00031
Tl16 0.00113 -0.00086 0.00025

Br20 moved by -0.01500 -0.00003 -0.00003
Cl1 0.00042 0.00110 0.00087
Cl2 0.00073 0.00099 0.00053
Cl3 -0.00087 -0.00108 -0.00133
Cl4 -0.00024 0.00112 0.00138
Sc1 -0.00040 -0.00030 0.00097
Sc2 0.00098 0.00084 -0.00066
Fe1 0.00051 0.00057 0.00121
Fe2 -0.00662 -0.00636 -0.00600
Br1 -0.00070 -0.00107 -0.00210
Br2 0.00061 -0.00058 -0.00185
Br3 0.00018 -0.00036 0.00085
Br4 -0.00074 -0.00026 0.00036
Br5 0.00006 0.00085 -0.00021
Br6 0.00001 0.00026 -0.00035
Br7 -0.00029 -0.00062 0.00005
Br8 -0.00011 -0.00040 -0.00024
Br9 0.00026 -0.00066 0.00024
Br10 -0.00053 -0.00084 0.00006
Br11 -0.00794 -0.00037 -0.00468
Br12 0.00008 0.00156 0.00088
Br13 -0.00102 -0.00257 -0.00017
Br14 -0.00047 0.00026 -0.00086
Br15 0.00214 0.00125 0.00094
Br16 -0.00207 0.00566 0.00312
Br17 -0.00218 -0.00294 0.00038
Br18 -0.01357 -0.00248 -0.00700
Br19 0.00007 0.00111 0.00076
Br20 0.04267 0.01285 0.00817
Br21 0.00091 0.00023 -0.00023
Br22 -0.00151 -0.00686 0.00121
Br23 -0.00019 -0.00134 -0.00104
Br24 0.00071 0.00125 0.00015
Tl1 -0.00011 -0.00134 0.00039
Tl2 -0.00030 -0.00111 0.00085
Tl3 0.00024 0.00009 -0.00078
Tl4 -0.00063 0.00050 0.00041
Tl5 0.00015 -0.00033 -0.00018
Tl6 -0.00010 0.00022 0.00008
Tl7 -0.00349 0.00197 0.00221
Tl8 -0.00023 -0.00056 0.00087
Tl9 0.00016 0.00040 -0.00023
Tl10 -0.00029 -0.00045 0.00002
Tl11 0.00039 -0.00052 -0.00278
Tl12 -0.00387 -0.00177 0.00542
Tl13 -0.00038 -0.00052 0.00105
Tl14 -0.00205 0.00242 -0.00313
Tl15 0.00005 0.00043 -0.00014
Tl16 -0.00042 -0.00024 0.00054

Br20 moved by 0.00006 0.01500 0.00001
Cl1 0.00034 0.00126 0.00171
Cl2 0.00034 0.00049 0.00186
Cl3 0.00003 0.00257 0.00173
Cl4 -0.00032 0.00235 0.00163
Sc1 0.00042 0.00056 -0.00078
Sc2 -0.00119 -0.00206 -0.00088
Fe1 0.00022 -0.00033 0.00065
Fe2 0.00667 0.02221 0.01527
Br1 0.00015 0.00054 -0.00072
Br2 0.00023 -0.00105 -0.00306
Br3 0.00031 -0.00013 0.00099
Br4 -0.00051 0.00099 -0.00021
Br5 0.00022 0.00135 -0.00077
Br6 0.00009 0.00021 -0.00012
Br7 -0.00068 -0.00087 -0.00075
Br8 -0.00009 -0.00029 -0.00046
Br9 0.00112 0.00000 0.00011
Br10 -0.00053 -0.00103 0.00034
Br11 -0.00034 -0.00227 -0.00130
Br12 0.00017 0.00147 0.00186
Br13 -0.00084 -0.00086 -0.00134
Br14 -0.00116 0.00023 0.00084
Br15 -0.00053 -0.00265 0.00368
Br16 -0.00805 0.00877 0.00488
Br17 0.00184 0.00331 -0.00237
Br18 0.00690 -0.00245 0.00228
Br19 0.00066 0.00284 0.00076
Br20 -0.01326 -0.04950 -0.01980
Br21 0.00086 0.00025 0.00027
Br22 0.00663 0.01241 -0.00214
Br23 0.00000 -0.00125 -0.00228
Br24 -0.00004 0.00274 -0.00043
Tl1 0.00071 0.00006 0.00143
Tl2 0.00060 -0.00118 0.00190
Tl3 -0.00031 -0.00112 -0.00041
Tl4 -0.00028 0.00068 0.00097
Tl5 -0.00116 -0.00170 -0.00065
Tl6 -0.00027 0.00049 -0.00024
Tl7 -0.00055 0.00216 0.00015
Tl8 -0.00037 -0.00024 0.00011
Tl9 -0.00012 -0.00056 -0.00051
Tl10 -0.00065 0.00060 -0.00097
Tl11 0.00097 -0.00079 -0.00397
Tl12 0.00186 0.00238 0.00111
Tl13 -0.00015 -0.00095 0.00056
Tl14 -0.00106 0.00320 -0.00167
Tl15 0.00022 0.00021 0.00007
Tl16 0.00089 -0.00306 0.00066

Br20 moved by -0.00006 -0.01500 -0.00001
Cl1 0.00026 0.00081 0.00015
Cl2 0.00073 0.00105 -0.00013
Cl3 -0.00143 -0.00340 -0.00313
Cl4 0.00012 0.00050 0.00124
Sc1 0.00017 -0.00059 0.00216
Sc2 0.00095 0.00170 -0.00081
Fe1 0.00042 0.00062 0.00174
Fe2 -0.00436 -0.01920 -0.01483
Br1 -0.00099 -0.00159 -0.00256
Br2 0.00001 -0.00051 0.00044
Br3 0.00021 -0.00046 0.00074
Br4 -0.00061 -0.00097 0.00052
Br5 0.00037 0.00101 -0.00019
Br6 0.00004 0.00032 -0.00039
Br7 -0.00044 -0.00079 -0.00101
Br8 -0.00016 -0.00044 0.00003
Br9 0.00015 -0.00026 0.00078
Br10 -0.00043 -0.00063 -0.00028
Br11 -0.00058 -0.00063 -0.00072
Br12 0.00035 0.00166 0.00028
Br13 0.00168 -0.00124 -0.00025
Br14 -0.00016 -0.00003 -0.00247
Br15 0.00113 0.00383 -0.00292
Br16 0.00652 -0.00721 -0.00467
Br17 -0.00350 -0.00469 0.00116
Br18 -0.00591 0.00118 -0.00173
Br19 0.00084 -0.00118 0.00051
Br20 0.01345 0.04748 0.02007
Br21 0.00073 0.00007 -0.00057
Br22 -0.00706 -0.01411 0.00337
Br23 -0.00075 -0.00195 0.00273
Br24 0.00093 0.00049 0.00067
Tl1 0.00005 -0.00025 0.00055
Tl2 -0.00108 -0.00018 -0.00092
Tl3 0.00043 0.00064 -0.00101
Tl4 -0.00029 0.00033 0.00044
Tl5 -0.00048 0.00020 0.00011
Tl6 -0.00015 0.00016 0.00010
Tl7 0.00125 -0.00064 -0.00169
Tl8 -0.00038 -0.00051 0.00138
Tl9 0.00008 0.00115 0.00020
Tl10 -0.00006 -0.00115 0.00015
Tl11 0.00024 -0.00014 -0.00114
Tl12 -0.00235 -0.00083 0.00206
Tl13 -0.00035 -0.00029 0.00123
Tl14 0.00058 -0.00186 -0.00099
Tl15 0.00003 0.00060 -0.00052
Tl16 -0.00018 0.00194 0.00012

Br20 moved by 0.00005 0.00491 0.01417
Cl1 0.00025 0.00187 0.00245
Cl2 0.00044 0.00062 0.00209
Cl3 0.00010 0.00263 0.00185
Cl4 -0.00014 0.00191 0.00109
Sc1 0.00044 -0.00085 -0.00242
Sc2 -0.00112 -0.00129 0.00030
Fe1 0.00024 -0.00010 -0.00020
Fe2 0.00914 0.02608 0.02652
Br1 0.00023 0.00073 -0.00045
Br2 -0.00016 -0.00254 0.00502
Br3 0.00027 -0.00012 0.00136
Br4 -0.00047 0.00062 -0.00007
Br5 0.00020 0.00097 -0.00033
Br6 0.00013 0.00015 0.00008
Br7 -0.00061 -0.00084 0.00022
Br8 -0.00009 -0.00037 -0.00019
Br9 0.00110 0.00006 -0.00074
Br10 -0.00060 -0.00114 0.00083
Br11 0.00031 -0.00217 -0.00061
Br12 0.00015 0.00157 0.00207
Br13 0.00050 -0.00154 -0.00099
Br14 -0.00112 0.00050 0.00139
Br15 -0.00103 -0.00023 0.01837
Br16 -0.00714 0.00786 0.00257
Br17 -0.00007 0.00006 -0.00148
Br18 0.01010 -0.00052 0.00326
Br19 0.00123 0.00123 0.00049
Br20 -0.01124 -0.03621 -0.06427
Br21 0.00100 0.00019 0.00121
Br22 0.00229 0.00362 -0.00349
Br23 -0.00028 -0.00192 0.00033
Br24 -0.00020 0.00276 -0.00053
Tl1 0.00033 -0.00055 0.00109
Tl2 0.00010 0.00015 0.00164
Tl3 -0.00006 -0.00079 -0.00021
Tl4 -0.00004 0.00091 0.00045
Tl5 -0.00113 -0.00174 -0.00028
Tl6 -0.00037 0.00076 -0.00090
Tl7 -0.00429 0.00199 0.00319
Tl8 -0.00028 -0.00049 -0.00029
Tl9 -0.00010 -0.00020 -0.00112
Tl10 -0.00122 0.00023 -0.00168
Tl11 0.00125 -0.00151 -0.00427
Tl12 -0.00070 0.00096 0.00397
Tl13 -0.00017 -0.00111 0.00022
Tl14 0.00185 -0.00087 0.00225
Tl15 0.00033 0.00096 -0.00093
Tl16 0.00064 -0.00231 0.00118

Br20 moved by -0.00005 -0.00491 -0.01417
Cl1 0.00035 0.00020 -0.00059
Cl2 0.00062 0.00092 -0.00035
Cl3 -0.00150 -0.00345 -0.00322
Cl4 -0.00006 0.00096 0.00179
Sc1 0.00015 0.00085 0.00383
Sc2 0.00085 0.00090 -0.00200
Fe1 0.00040 0.00038 0.00259
Fe2 -0.00654 -0.02202 -0.02574
Br1 -0.00107 -0.00178 -0.00283
Br2 0.00041 0.00107 -0.00785
Br3 0.00024 -0.00047 0.00036
Br4 -0.00065 -0.00058 0.00037
Br5 0.00039 0.00139 -0.00063
Br6 0.00000 0.00038 -0.00059
Br7 -0.00051 -0.00083 -0.00199
Br8 -0.00017 -0.00035 -0.00023
Br9 0.00017 -0.00033 0.00165
Br10 -0.00036 -0.00052 -0.00076
Br11 -0.00125 -0.00072 -0.00141
Br12 0.00037 0.00156 0.00006
Br13 0.00030 -0.00057 -0.00061
Br14 -0.00018 -0.00032 -0.00305
Br15 0.00159 0.00142 -0.01699
Br16 0.00565 -0.00633 -0.00247
Br17 -0.00147 -0.00128 0.00019
Br18 -0.00896 -0.00072 -0.00267
Br19 0.00027 0.00045 0.00079
Br20 0.01129 0.03315 0.06409
Br21 0.00059 0.00013 -0.00153
Br22 -0.00294 -0.00572 0.00472
Br23 -0.00047 -0.00127 0.00005
Br24 0.00109 0.00047 0.00078
Tl1 0.00042 0.00034 0.00089
Tl2 -0.00058 -0.00152 -0.00067
Tl3 0.00018 0.00031 -0.00123
Tl4 -0.00053 0.00010 0.00098
Tl5 -0.00052 0.00022 -0.00024
Tl6 -0.00005 -0.00012 0.00076
Tl7 0.00487 -0.00046 -0.00472
Tl8 -0.00047 -0.00025 0.00178
Tl9 0.00006 0.00078 0.00082
Tl10 0.00050 -0.00077 0.00087
Tl11 -0.00003 0.00057 -0.00084
Tl12 0.00024 0.00066 -0.00082
Tl13 -0.00033 -0.00012 0.00157
Tl14 -0.00236 0.00226 -0.00499
Tl15 -0.00009 -0.00017 0.00050
Tl16 0.00007 0.00118 -0.00040

Br21 moved by 0.01500 0.00003 0.00003
Cl1 0.00090 -0.00421 0.00090
Cl2 0.00020 0.00448 -0.00282
Cl3 -0.00099 -0.00090 -0.00095
Cl4 -0.00003 0.00145 0.00153
Sc1 0.01010 -0.00690 0.00899
Sc2 -0.00060 -0.00032 -0.00099
Fe1 -0.00051 0.00015 0.00102
Fe2 0.00142 0.00130 -0.00105
Br1 -0.00026 -0.00052 -0.00154
Br2 -0.00143 -0.00005 -0.00049
Br3 0.00061 0.00016 0.00122
Br4 0.00194 -0.00026 0.00058
Br5 0.00104 0.00046 -0.00064
Br6 0.00069 0.00072 -0.00031
Br7 0.00784 -0.00185 0.00402
Br8 0.00018 -0.00090 -0.00047
Br9 0.00083 -0.00008 0.00055
Br10 0.00000 -0.00091 -0.00049
Br11 -0.00033 -0.00090 -0.00275
Br12 0.00145 0.00051 0.00081
Br13 0.00071 -0.00099 -0.00070
Br14 0.00046 -0.00130 0.00111
Br15 -0.00087 0.00164 0.00145
Br16 -0.00081 0.00062 0.00064
Br17 -0.00069 -0.00045 -0.00063
Br18 0.00040 -0.00061 0.00034
Br19 0.00088 0.00116 -0.00013
Br20 0.00031 -0.00029 0.00113
Br21 -0.02579 0.00625 -0.01166
Br22 -0.00048 -0.00106 0.00080
Br23 -0.00036 0.00000 -0.00081
Br24 0.00033 0.00152 0.00027
Tl1 0.00077 -0.00032 0.00119
Tl2 -0.00003 -0.00055 0.00045
Tl3 -0.00013 -0.00005 -0.00075
Tl4 -0.00071 0.00134 0.00031
Tl5 -0.00105 -0.00050 -0.00005
Tl6 -0.00127 0.00040 0.00119
Tl7 0.00026 0.00056 -0.00069
Tl8 -0.00144 0.00021 0.00089
Tl9 0.00358 0.00044 -0.00030
Tl10 -0.00045 -0.00010 0.00006
Tl11 0.00189 0.00047 -0.00275
Tl12 -0.00047 0.00054 0.00086
Tl13 0.00048 -0.00054 0.00086
Tl14 -0.00008 0.00039 -0.00136
Tl15 0.00097 0.00023 0.00100
Tl16 0.00052 -0.00042 0.00019

Br21 moved by -0.01500 -0.00003 -0.00003
Cl1 -0.00033 0.00629 0.00098
Cl2 0.00089 -0.00297 0.00458
Cl3 -0.00041 0.00008 -0.00044
Cl4 -0.00017 0.00141 0.00134
Sc1 -0.00955 0.00669 -0.00731
Sc2 0.00035 -0.00006 -0.00068
Fe1 0.00115 0.00012 0.00136
Fe2 0.00029 0.00044 -0.00002
Br1 -0.00057 -0.00050 -0.00171
Br2 0.00167 -0.00153 -0.00226
Br3 -0.00010 -0.00074 0.00052
Br4 -0.00306 0.00031 -0.00033
Br5 -0.00046 0.00192 -0.00032
Br6 -0.00056 -0.00019 -0.00020
Br7 -0.00880 0.00013 -0.00566
Br8 -0.00043 0.00019 0.00005
Br9 0.00045 -0.00019 0.00032
Br10 -0.00096 -0.00074 0.00056
Br11 -0.00060 -0.00201 0.00074
Br12 -0.00092 0.00261 0.00134
Br13 0.00009 -0.00113 -0.00089
Br14 -0.00181 0.00154 -0.00275
Br15 0.00148 -0.00044 -0.00061
Br16 -0.00057 0.00079 -0.00055
Br17 -0.00089 -0.00081 -0.00066
Br18 0.00062 -0.00060 0.00025
Br19 0.00062 0.00052 0.00139
Br20 0.00054 -0.00042 0.00073
Br21 0.02703 -0.00575 0.01116
Br22 -0.00015 -0.00100 0.00046
Br23 -0.00040 -0.00319 0.00123
Br24 0.00055 0.00172 -0.00003
Tl1 0.00003 0.00020 0.00085
Tl2 -0.00046 -0.00083 0.00054
Tl3 0.00025 -0.00043 -0.00067
Tl4 0.00013 -0.00034 0.00110
Tl5 -0.00059 -0.00101 -0.00048
Tl6 0.00075 0.00025 -0.00128
Tl7 0.00044 0.00100 -0.00085
Tl8 0.00069 -0.00094 0.00060
Tl9 -0.00330 0.00017 -0.00015
Tl10 -0.00026 -0.00044 -0.00089
Tl11 -0.00072 -0.00145 -0.00239
Tl12 -0.00003 0.00105 0.00232
Tl13 -0.00098 -0.00071 0.00093
Tl14 -0.00049 0.00107 -0.00141
Tl15 -0.00068 0.00064 -0.00140
Tl16 0.00019 -0.00069 0.00060

Br21 moved by 0.00006 0.01500 0.00001
Cl1 -0.00374 0.01042 0.00053
Cl2 0.00484 0.00583 -0.00406
Cl3 -0.00087 -0.00039 -0.00031
Cl4 -0.00010 0.00124 0.00114
Sc1 -0.00584 0.01929 -0.01325
Sc2 -0.00002 -0.00065 0.00036
Fe1 0.00070 -0.00121 0.00108
Fe2 0.00126 0.00097 -0.00100
Br1 -0.00021 0.00029 -0.00139
Br2 0.00077 -0.00383 -0.00057
Br3 0.00073 -0.00018 0.00102
Br4 -0.00092 0.00025 -0.00092
Br5 0.00081 0.00149 -0.00004
Br6 0.00039 0.00214 -0.00040
Br7 -0.00293 -0.00286 -0.00096
Br8 -0.00112 0.00114 0.00066
Br9 0.00065 0.00015 -0.00005
Br10 -0.00047 0.00015 0.00001
Br11 -0.00050 -0.00176 -0.00040
Br12 0.00193 0.00073 0.00123
Br13 -0.00001 -0.00087 -0.00122
Br14 -0.00244 0.00336 -0.00494
Br15 -0.00072 0.00198 0.00136
Br16 -0.00078 0.00059 0.00100
Br17 -0.00074 -0.00049 -0.00124
Br18 0.00034 -0.00055 0.00032
Br19 0.00061 0.00085 0.00034
Br20 0.00036 -0.00027 0.00094
Br21 0.00657 -0.04532 0.02074
Br22 -0.00028 -0.00125 0.00070
Br23 0.00211 0.00340 -0.00237
Br24 0.00048 0.00203 -0.00028
Tl1 -0.00009 -0.00027 0.00208
Tl2 -0.00045 -0.00051 0.00003
Tl3 0.00032 -0.00069 -0.00069
Tl4 0.00108 -0.00091 0.00141
Tl5 -0.00078 -0.00020 -0.00042
Tl6 0.00042 0.00180 -0.00147
Tl7 0.00016 0.00047 -0.00074
Tl8 0.00009 -0.00105 0.00085
Tl9 -0.00155 0.00185 -0.00014
Tl10 -0.00014 -0.00198 -0.00074
Tl11 0.00220 0.00635 -0.00147
Tl12 -0.00002 0.00133 0.00186
Tl13 -0.00072 -0.00277 0.00137
Tl14 -0.00009 0.00002 -0.00051
Tl15 -0.00154 0.00007 -0.00035
Tl16 0.00027 -0.00018 0.00090

Br21 moved by -0.00006 -0.01500 -0.00001
Cl1 0.00446 -0.00857 0.00138
Cl2 -0.00384 -0.00438 0.00590
Cl3 -0.00053 -0.00043 -0.00107
Cl4 -0.00009 0.00162 0.00174
Sc1 0.00689 -0.01989 0.01576
Sc2 -0.00023 0.00030 -0.00205
Fe1 -0.00005 0.00149 0.00130
Fe2 0.00045 0.00076 -0.00007
Br1 -0.00062 -0.00132 -0.00186
Br2 -0.00053 0.00226 -0.00217
Br3 -0.00021 -0.00041 0.00070
Br4 -0.00021 -0.00023 0.00124
Br5 -0.00021 0.00087 -0.00092
Br6 -0.00023 -0.00159 -0.00011
Br7 0.00175 0.00121 -0.00085
Br8 0.00083 -0.00182 -0.00106
Br9 0.00063 -0.00043 0.00093
Br10 -0.00049 -0.00181 0.00007
Br11 -0.00044 -0.00113 -0.00166
Br12 -0.00142 0.00242 0.00091
Br13 0.00081 -0.00126 -0.00038
Br14 0.00110 -0.00318 0.00334
Br15 0.00133 -0.00077 -0.00052
Br16 -0.00059 0.00082 -0.00092
Br17 -0.00084 -0.00077 -0.00005
Br18 0.00068 -0.00067 0.00027
Br19 0.00089 0.00082 0.00094
Br20 0.00049 -0.00044 0.00093
Br21 -0.00534 0.04662 -0.02199
Br22 -0.00035 -0.00081 0.00057
Br23 -0.00278 -0.00647 0.00271
Br24 0.00040 0.00121 0.00053
Tl1 0.00090 0.00014 -0.00004
Tl2 -0.00003 -0.00086 0.00095
Tl3 -0.00020 0.00021 -0.00075
Tl4 -0.00165 0.00194 0.00000
Tl5 -0.00086 -0.00132 -0.00011
Tl6 -0.00085 -0.00114 0.00135
Tl7 0.00054 0.00109 -0.00079
Tl8 -0.00084 0.00030 0.00064
Tl9 0.00152 -0.00125 -0.00018
Tl10 -0.00057 0.00143 -0.00007
Tl11 -0.00116 -0.00765 -0.00384
Tl12 -0.00049 0.00026 0.00132
Tl13 0.00022 0.00152 0.00041
Tl14 -0.00048 0.00144 -0.00224
Tl15 0.00181 0.00080 -0.00004
Tl16 0.00044 -0.00093 -0.00012

Br21 moved by 0.00005 0.00491 0.01417
Cl1 -0.00043 0.00167 -0.00265
Cl2 -0.00217 -0.00265 0.00159
Cl3 -0.00071 0.00105 0.00106
Cl4 -0.00013 0.00166 0.00214
Sc1 0.00518 -0.00751 0.01996
Sc2 -0.00030 0.00105 -0.00273
Fe1 0.00024 -0.00033 0.00247
Fe2 0.00095 0.00001 -0.00291
Br1 -0.00053 -0.00056 -0.00169
Br2 0.00115 0.00081 0.01155
Br3 0.00060 -0.00052 -0.00014
Br4 -0.00024 -0.00096 0.00221
Br5 0.00053 0.00181 -0.00047
Br6 0.00068 0.00106 -0.00052
Br7 0.00381 -0.00134 -0.00026
Br8 -0.00084 0.00052 -0.00011
Br9 0.00077 -0.00054 0.00124
Br10 -0.00002 -0.00058 -0.00104
Br11 -0.00031 -0.00174 0.00029
Br12 0.00179 0.00179 0.00036
Br13 0.00051 -0.00132 -0.00063
Br14 0.00072 -0.00223 0.00267
Br15 -0.00099 0.00188 0.00198
Br16 -0.00082 0.00074 0.00109
Br17 -0.00089 -0.00090 -0.00021
Br18 0.00029 -0.00036 0.00073
Br19 0.00087 0.00070 0.00116
Br20 0.00047 0.00006 0.00217
Br21 -0.00817 0.00573 -0.04251
Br22 -0.00048 -0.00098 0.00160
Br23 -0.00088 -0.00262 -0.00052
Br24 0.00042 0.00141 0.00076
Tl1 0.00078 0.00042 0.00012
Tl2 0.00005 -0.00154 -0.00061
Tl3 -0.00008 -0.00015 -0.00134
Tl4 -0.00100 0.00164 0.00119
Tl5 -0.00085 -0.00098 -0.00101
Tl6 -0.00032 -0.00014 0.00138
Tl7 0.00028 0.00080 -0.00166
Tl8 -0.00059 0.00008 0.00195
Tl9 0.00010 0.00039 0.00103
Tl10 -0.00020 -0.00044 0.00013
Tl11 0.00163 0.00231 -0.00143
Tl12 -0.00110 0.00064 0.00033
Tl13 -0.00011 -0.00030 0.00126
Tl14 -0.00018 0.00073 -0.00189
Tl15 0.00008 0.00008 0.00288
Tl16 0.00042 -0.00034 -0.00096

Br21 moved by -0.00005 -0.00491 -0.01417
Cl1 0.00101 0.00044 0.00454
Cl2 0.00325 0.00420 0.00011
Cl3 -0.00067 -0.00192 -0.00250
Cl4 -0.00007 0.00120 0.00074
Sc1 -0.00428 0.00684 -0.01809
Sc2 0.00005 -0.00143 0.00105
Fe1 0.00040 0.00061 -0.00010
Fe2 0.00077 0.00175 0.00185
Br1 -0.00030 -0.00047 -0.00156
Br2 -0.00088 -0.00236 -0.01383
Br3 -0.00008 -0.00006 0.00187
Br4 -0.00090 0.00100 -0.00193
Br5 0.00006 0.00056 -0.00049
Br6 -0.00055 -0.00052 0.00001
Br7 -0.00494 -0.00034 -0.00153
Br8 0.00058 -0.00123 -0.00031
Br9 0.00051 0.00027 -0.00037
Br10 -0.00094 -0.00109 0.00112
Br11 -0.00061 -0.00116 -0.00235
Br12 -0.00130 0.00136 0.00179
Br13 0.00029 -0.00080 -0.00096
Br14 -0.00207 0.00246 -0.00428
Br15 0.00161 -0.00069 -0.00115
Br16 -0.00056 0.00067 -0.00101
Br17 -0.00069 -0.00036 -0.00107
Br18 0.00073 -0.00086 -0.00015
Br19 0.00063 0.00097 0.00012
Br20 0.00038 -0.00078 -0.00030
Br21 0.00949 -0.00470 0.04138
Br22 -0.00015 -0.00108 -0.00034
Br23 0.00012 -0.00060 0.00097
Br24 0.00046 0.00184 -0.00052
Tl1 0.00002 -0.00054 0.00193
Tl2 -0.00052 0.00015 0.00161
Tl3 0.00020 -0.00034 -0.00008
Tl4 0.00043 -0.00064 0.00021
Tl5 -0.00080 -0.00055 0.00048
Tl6 -0.00019 0.00079 -0.00144
Tl7 0.00042 0.00076 0.00013
Tl8 -0.00015 -0.00082 -0.00046
Tl9 -0.00010 0.00020 -0.00136
Tl10 -0.00051 -0.00010 -0.00096
Tl11 -0.00049 -0.00343 -0.00375
Tl12 0.00057 0.00095 0.00286
Tl13 -0.00039 -0.00095 0.00052
Tl14 -0.00039 0.00074 -0.00088
Tl15 0.00026 0.00083 -0.00325
Tl16 0.00029 -0.00078 0.00176

Br22 moved by 0.01500 0.00003 0.00003
Cl1 0.00015 0.00102 0.00075
Cl2 0.00041 0.00077 0.00082
Cl3 -0.00267 -0.00121 -0.00193
Cl4 0.00040 0.00102 0.00112
Sc1 0.00087 -0.00047 0.00122
Sc2 -0.00133 -0.00027 -0.00081
Fe1 0.00003 0.00027 0.00124
Fe2 0.01058 0.00583 -0.00720
Br1 -0.00018 -0.00060 -0.00169
Br2 -0.00003 -0.00024 -0.00091
Br3 0.00032 -0.00031 0.00078
Br4 0.00037 0.00063 0.00025
Br5 0.00200 0.00140 -0.00026
Br6 0.00016 0.00007 -0.00026
Br7 -0.00068 -0.00076 -0.00133
Br8 -0.00005 -0.00061 0.00042
Br9 0.00114 -0.00012 0.00091
Br10 -0.00035 -0.00088 -0.00006
Br11 0.00050 -0.00069 -0.00071
Br12 0.00040 0.00100 0.00282
Br13 0.00062 -0.00113 -0.00085
Br14 -0.00164 -0.00066 -0.00161
Br15 0.00053 0.00128 -0.00047
Br16 0.00897 0.00178 -0.00539
Br17 0.00007 -0.00137 -0.00052
Br18 0.00128 -0.00559 0.00469
Br19 0.00108 0.00155 0.00106
Br20 0.00161 0.00650 0.00133
Br21 0.00063 0.00019 -0.00034
Br22 -0.02695 -0.00497 0.00983
Br23 -0.00052 -0.00146 0.00002
Br24 0.00022 0.00075 0.00095
Tl1 0.00030 -0.00026 0.00050
Tl2 0.00200 -0.00070 0.00042
Tl3 -0.00052 -0.00106 -0.00029
Tl4 -0.00052 0.00038 0.00081
Tl5 -0.00164 -0.00071 -0.00163
Tl6 -0.00039 0.00011 -0.00017
Tl7 -0.00067 0.00044 -0.00096
Tl8 -0.00047 -0.00015 0.00065
Tl9 0.00023 0.00012 -0.00013
Tl10 0.00006 -0.00002 -0.00060
Tl11 0.00039 -0.00021 -0.00182
Tl12 0.00064 0.00031 0.00168
Tl13 -0.00006 -0.00038 0.00096
Tl14 0.00054 0.00067 -0.00132
Tl15 0.00022 0.00031 0.00000
Tl16 0.00197 -0.00158 -0.00196

Br22 moved by -0.01500 -0.00003 -0.00003
Cl1 0.00044 0.00105 0.00111
Cl2 0.00065 0.00076 0.00093
Cl3 0.00128 0.00036 0.00041
Cl4 -0.00060 0.00184 0.00176
Sc1 -0.00027 0.00048 0.00018
Sc2 0.00108 -0.00011 -0.00088
Fe1 0.00062 -0.00001 0.00115
Fe2 -0.00886 -0.00430 0.00641
Br1 -0.00064 -0.00043 -0.00156
Br2 0.00026 -0.00131 -0.00174
Br3 0.00020 -0.00027 0.00095
Br4 -0.00148 -0.00058 0.00006
Br5 -0.00143 0.00098 -0.00074
Br6 -0.00003 0.00046 -0.00026
Br7 -0.00044 -0.00091 -0.00044
Br8 -0.00020 -0.00011 -0.00086
Br9 0.00015 -0.00015 -0.00003
Br10 -0.00061 -0.00077 0.00013
Br11 -0.00144 -0.00222 -0.00133
Br12 0.00011 0.00213 -0.00064
Br13 0.00019 -0.00099 -0.00074
Br14 0.00030 0.00086 0.00002
Br15 0.00008 -0.00006 0.00130
Br16 -0.01056 -0.00043 0.00563
Br17 -0.00164 0.00012 -0.00075
Br18 -0.00031 0.00435 -0.00408
Br19 0.00042 0.00013 0.00022
Br20 -0.00073 -0.00722 0.00055
Br21 0.00096 0.00012 0.00003
Br22 0.02671 0.00311 -0.00889
Br23 -0.00023 -0.00173 0.00039
Br24 0.00067 0.00248 -0.00069
Tl1 0.00050 0.00014 0.00154
Tl2 -0.00272 -0.00066 0.00045
Tl3 0.00064 0.00056 -0.00114
Tl4 -0.00005 0.00062 0.00061
Tl5 0.00009 -0.00080 0.00114
Tl6 -0.00004 0.00054 0.00004
Tl7 0.00137 0.00113 -0.00057
Tl8 -0.00027 -0.00058 0.00083
Tl9 -0.00025 0.00046 -0.00017
Tl10 -0.00076 -0.00052 -0.00022
Tl11 0.00081 -0.00072 -0.00329
Tl12 -0.00112 0.00125 0.00148
Tl13 -0.00044 -0.00087 0.00082
Tl14 -0.00111 0.00077 -0.00144
Tl15 0.00003 0.00050 -0.00044
Tl16 -0.00131 0.00058 0.00282

Br22 moved by 0.00006 0.01500 0.00001
Cl1 0.00035 0.00107 0.00089
Cl2 0.00067 0.00082 0.00092
Cl3 -0.00134 -0.00383 -0.00087
Cl4 -0.00065 0.00161 0.00149
Sc1 -0.00004 0.00019 0.00034
Sc2 -0.00041 -0.00188 -0.00100
Fe1 0.00023 -0.00031 0.00205
Fe2 0.00559 0.01738 -0.01221
Br1 -0.00008 -0.00035 -0.00194
Br2 0.00036 -0.00070 -0.00083
Br3 0.00029 -0.00043 0.00066
Br4 -0.00137 0.00037 0.00071
Br5 0.00046 0.00153 -0.00137
Br6 0.00003 0.00036 -0.00081
Br7 -0.00049 -0.00094 -0.00021
Br8 0.00000 -0.00035 -0.00045
Br9 0.00060 0.00085 0.00033
Br10 -0.00052 -0.00057 -0.00034
Br11 -0.00168 -0.00210 -0.00093
Br12 0.00028 0.00124 0.00162
Br13 0.00010 0.00000 -0.00052
Br14 0.00013 0.00118 -0.00009
Br15 0.00100 0.00179 -0.00135
Br16 0.00237 -0.00118 -0.00046
Br17 -0.00130 0.00189 -0.00096
Br18 -0.00500 0.00609 -0.00569
Br19 0.00200 0.00263 0.00168
Br20 0.00614 0.01273 0.00128
Br21 0.00076 -0.00006 -0.00003
Br22 -0.00417 -0.04719 0.01717
Br23 -0.00042 -0.00113 -0.00014
Br24 -0.00162 0.00602 -0.00249
Tl1 0.00016 -0.00157 0.00071
Tl2 0.00095 0.00053 0.00071
Tl3 -0.00102 -0.00158 0.00001
Tl4 -0.00052 0.00005 0.00067
Tl5 -0.00137 0.00080 -0.00148
Tl6 -0.00027 0.00075 -0.00023
Tl7 -0.00010 0.00013 -0.00067
Tl8 -0.00022 -0.00063 0.00077
Tl9 0.00020 0.00054 -0.00070
Tl10 0.00008 -0.00046 0.00060
Tl11 0.00033 0.00014 -0.00224
Tl12 -0.00131 0.00594 0.00263
Tl13 -0.00038 -0.00121 0.00166
Tl14 0.00008 -0.00133 -0.00094
Tl15 0.00020 0.00066 0.00023
Tl16 0.00094 0.00050 0.00184

Br22 moved by -0.00006 -0.01500 -0.00001
Cl1 0.00024 0.00101 0.00098
Cl2 0.00038 0.00071 0.00083
Cl3 -0.00005 0.00299 -0.00063
Cl4 0.00045 0.00123 0.00137
Sc1 0.00064 -0.00019 0.00105
Sc2 0.00015 0.00151 -0.00069
Fe1 0.00042 0.00059 0.00032
Fe2 -0.00429 -0.01623 0.01222
Br1 -0.00075 -0.00068 -0.00133
Br2 -0.00012 -0.00084 -0.00182
Br3 0.00023 -0.00015 0.00107
Br4 0.00024 -0.00034 -0.00039
Br5 0.00014 0.00083 0.00042
Br6 0.00011 0.00016 0.00030
Br7 -0.00063 -0.00074 -0.00156
Br8 -0.00026 -0.00037 0.00003
Br9 0.00068 -0.00112 0.00056
Br10 -0.00043 -0.00109 0.00041
Br11 0.00076 -0.00079 -0.00112
Br12 0.00024 0.00189 0.00051
Br13 0.00071 -0.00211 -0.00107
Br14 -0.00147 -0.00098 -0.00151
Br15 -0.00040 -0.00059 0.00220
Br16 -0.00369 0.00261 0.00050
Br17 -0.00029 -0.00312 -0.00032
Br18 0.00612 -0.00742 0.00641
Br19 -0.00047 -0.00091 -0.00037
Br20 -0.00547 -0.01379 0.00060
Br21 0.00083 0.00038 -0.00028
Br22 0.00396 0.04613 -0.01690
Br23 -0.00033 -0.00206 0.00056
Br24 0.00245 -0.00267 0.00267
Tl1 0.00065 0.00144 0.00134
Tl2 -0.00143 -0.00189 0.00027
Tl3 0.00114 0.00111 -0.00145
Tl4 -0.00006 0.00096 0.00073
Tl5 -0.00027 -0.00231 0.00096
Tl6 -0.00016 -0.00011 0.00009
Tl7 0.00081 0.00141 -0.00086
Tl8 -0.00053 -0.00011 0.00073
Tl9 -0.00024 0.00005 0.00039
Tl10 -0.00079 -0.00008 -0.00143
Tl11 0.00089 -0.00107 -0.00286
Tl12 0.00093 -0.00463 0.00039
Tl13 -0.00011 -0.00004 0.00013
Tl14 -0.00065 0.00278 -0.00183
Tl15 0.00005 0.00014 -0.00068
Tl16 -0.00031 -0.00150 -0.00094

Br22 moved by 0.00005 0.00491 0.01417
Cl1 0.00021 0.00152 0.00210
Cl2 0.00080 0.00100 0.00128
Cl3 -0.00172 0.00076 0.01595
Cl4 -0.00040 0.00106 0.00031
Sc1 0.00023 -0.00078 -0.00175
Sc2 0.00019 -0.00068 0.00062
Fe1 0.00044 0.00098 -0.00022
Fe2 -0.00384 -0.00515 0.01804
Br1 -0.00056 -0.00072 -0.00142
Br2 0.00047 0.00082 0.00063
Br3 0.00022 -0.00011 0.00142
Br4 -0.00102 0.00057 0.00027
Br5 0.00056 0.00046 0.00099
Br6 0.00010 0.00012 0.00013
Br7 -0.00050 -0.00084 0.00006
Br8 -0.00019 -0.00044 0.00027
Br9 0.00010 0.00016 -0.00066
Br10 -0.00059 -0.00111 0.00073
Br11 -0.00178 -0.00136 -0.00176
Br12 0.00010 0.00129 0.00224
Br13 0.00050 -0.00109 -0.00082
Br14 0.00040 0.00112 0.00046
Br15 -0.00034 -0.00069 0.00182
Br16 -0.00565 0.00007 0.00117
Br17 -0.00156 0.00069 -0.00105
Br18 0.00339 -0.00438 0.00116
Br19 0.00146 0.00192 0.00082
Br20 0.00180 0.00143 -0.00214
Br21 0.00094 0.00015 0.00083
Br22 0.00741 0.00009 -0.04457
Br23 -0.00028 -0.00186 0.00082
Br24 0.00120 0.00023 -0.00016
Tl1 0.00024 -0.00011 0.00159
Tl2 -0.00076 -0.00044 0.00126
Tl3 0.00091 0.00103 -0.00047
Tl4 -0.00008 0.00052 0.00004
Tl5 -0.00018 -0.00096 0.00113
Tl6 -0.00033 0.00023 -0.00072
Tl7 0.00049 0.00104 0.00041
Tl8 -0.00027 -0.00033 -0.00006
Tl9 -0.00017 -0.00027 -0.00118
Tl10 -0.00075 0.00009 -0.00123
Tl11 0.00135 -0.00069 -0.00375
Tl12 -0.00076 0.00265 0.00274
Tl13 -0.00036 -0.00063 0.00038
Tl14 -0.00043 0.00092 -0.00097
Tl15 0.00012 0.00063 -0.00141
Tl16 -0.00112 0.00109 0.00469

Br22 moved by -0.00005 -0.00491 -0.01417
Cl1 0.00038 0.00055 -0.00024
Cl2 0.00025 0.00052 0.00046
Cl3 0.00028 -0.00160 -0.01684
Cl4 0.00020 0.00180 0.00256
Sc1 0.00036 0.00080 0.00317
Sc2 -0.00044 0.00032 -0.00232
Fe1 0.00020 -0.00071 0.00261
Fe2 0.00523 0.00620 -0.01857
Br1 -0.00027 -0.00031 -0.00184
Br2 -0.00026 -0.00243 -0.00336
Br3 0.00030 -0.00047 0.00030
Br4 -0.00010 -0.00054 0.00003
Br5 0.00004 0.00192 -0.00197
Br6 0.00004 0.00041 -0.00065
Br7 -0.00062 -0.00083 -0.00184
Br8 -0.00006 -0.00028 -0.00069
Br9 0.00118 -0.00044 0.00155
Br10 -0.00036 -0.00055 -0.00067
Br11 0.00087 -0.00153 -0.00027
Br12 0.00041 0.00185 -0.00012
Br13 0.00030 -0.00103 -0.00077
Br14 -0.00175 -0.00094 -0.00206
Br15 0.00095 0.00190 -0.00098
Br16 0.00427 0.00133 -0.00110
Br17 -0.00002 -0.00194 -0.00022
Br18 -0.00239 0.00319 -0.00062
Br19 0.00004 -0.00023 0.00045
Br20 -0.00093 -0.00208 0.00404
Br21 0.00065 0.00017 -0.00115
Br22 -0.00765 -0.00151 0.04481
Br23 -0.00048 -0.00133 -0.00041
Br24 -0.00032 0.00300 0.00044
Tl1 0.00056 -0.00001 0.00044
Tl2 0.00027 -0.00094 -0.00030
Tl3 -0.00079 -0.00151 -0.00098
Tl4 -0.00050 0.00049 0.00137
Tl5 -0.00138 -0.00056 -0.00160
Tl6 -0.00009 0.00040 0.00059
Tl7 0.00021 0.00052 -0.00195
Tl8 -0.00048 -0.00040 0.00155
Tl9 0.00013 0.00085 0.00089
Tl10 0.00004 -0.00063 0.00042
Tl11 -0.00012 -0.00024 -0.00135
Tl12 0.00031 -0.00120 0.00038
Tl13 -0.00013 -0.00060 0.00140
Tl14 -0.00013 0.00053 -0.00179
Tl15 0.00012 0.00016 0.00098
Tl16 0.00169 -0.00203 -0.00380

Br23 moved by 0.01500 0.00003 0.00003
Cl1 -0.00013 0.00157 0.00146
Cl2 0.00055 0.00080 0.00082
Cl3 -0.00102 -0.00094 -0.00123
Cl4 0.00011 0.00150 0.00155
Sc1 0.00099 -0.00048 0.00118
Sc2 -0.00118 0.00024 -0.00120
Fe1 -0.00033 -0.00030 0.00150
Fe2 0.00154 0.00127 -0.00099
Br1 -0.00024 -0.00055 -0.00167
Br2 -0.00010 -0.00112 -0.00128
Br3 0.00819 -0.00023 0.00200
Br4 0.00053 0.00142 0.00123
Br5 0.00041 0.00119 -0.00065
Br6 0.00051 0.00035 0.00024
Br7 -0.00072 -0.00072 -0.00050
Br8 0.00058 -0.00029 -0.00068
Br9 0.00078 -0.00017 0.00063
Br10 0.00053 -0.00208 -0.00097
Br11 -0.00045 -0.00145 -0.00103
Br12 0.00211 0.00157 0.00105
Br13 0.00801 -0.00092 -0.00185
Br14 -0.00078 0.00011 -0.00085
Br15 0.00008 -0.00140 0.00181
Br16 -0.00061 0.00069 0.00006
Br17 -0.00016 -0.00073 -0.00024
Br18 0.00032 -0.00067 -0.00008
Br19 0.00131 0.00075 0.00010
Br20 0.00025 0.00001 0.00091
Br21 0.00082 0.00260 -0.00153
Br22 -0.00046 -0.00107 0.00075
Br23 -0.03141 -0.00240 0.00005
Br24 0.00039 0.00163 0.00014
Tl1 0.00044 0.00006 0.00089
Tl2 -0.00020 -0.00081 0.00061
Tl3 0.00000 -0.00024 -0.00072
Tl4 0.00952 0.00049 0.00080
Tl5 -0.00115 -0.00100 0.00025
Tl6 -0.00045 0.00021 0.00000
Tl7 0.00014 0.00086 -0.00078
Tl8 -0.00073 -0.00009 0.00026
Tl9 0.00032 -0.00006 -0.00053
Tl10 0.00023 0.00018 -0.00020
Tl11 0.00014 -0.00054 -0.00257
Tl12 -0.00029 0.00079 0.00157
Tl13 -0.00001 -0.00033 0.00113
Tl14 0.00035 0.00052 -0.00187
Tl15 0.00067 0.00061 0.00030
Tl16 0.00061 -0.00084 0.00015

Br23 moved by -0.01500 -0.00003 -0.00003
Cl1 0.00072 0.00050 0.00041
Cl2 0.00051 0.00072 0.00093
Cl3 -0.00037 0.00010 -0.00016
Cl4 -0.00031 0.00135 0.00131
Sc1 -0.00040 0.00048 0.00021
Sc2 0.00093 -0.00058 -0.00044
Fe1 0.00099 0.00054 0.00084
Fe2 0.00017 0.00049 -0.00008
Br1 -0.00059 -0.00047 -0.00158
Br2 0.00036 -0.00042 -0.00138
Br3 -0.00757 -0.00037 -0.00012
Br4 -0.00166 -0.00141 -0.00094
Br5 0.00016 0.00117 -0.00031
Br6 -0.00039 0.00018 -0.00075
Br7 -0.00041 -0.00094 -0.00127
Br8 -0.00083 -0.00043 0.00028
Br9 0.00048 -0.00010 0.00024
Br10 -0.00150 0.00044 0.00106
Br11 -0.00048 -0.00145 -0.00101
Br12 -0.00159 0.00156 0.00109
Br13 -0.00711 -0.00118 0.00011
Br14 -0.00055 0.00009 -0.00074
Br15 0.00053 0.00262 -0.00097
Br16 -0.00077 0.00071 0.00002
Br17 -0.00141 -0.00053 -0.00106
Br18 0.00070 -0.00055 0.00067
Br19 0.00018 0.00092 0.00117
Br20 0.00062 -0.00073 0.00096
Br21 0.00078 -0.00230 0.00123
Br22 -0.00017 -0.00099 0.00051
Br23 0.03130 -0.00080 0.00036
Br24 0.00050 0.00162 0.00010
Tl1 0.00036 -0.00018 0.00115
Tl2 -0.00028 -0.00057 0.00038
Tl3 0.00013 -0.00024 -0.00071
Tl4 -0.01096 0.00051 0.00061
Tl5 -0.00049 -0.00052 -0.00078
Tl6 0.00002 0.00044 -0.00014
Tl7 0.00056 0.00069 -0.00074
Tl8 -0.00001 -0.00065 0.00123
Tl9 -0.00031 0.00056 0.00022
Tl10 -0.00089 -0.00064 -0.00062
Tl11 0.00108 -0.00040 -0.00255
Tl12 -0.00023 0.00080 0.00161
Tl13 -0.00049 -0.00091 0.00065
Tl14 -0.00092 0.00095 -0.00088
Tl15 -0.00043 0.00018 -0.00076
Tl16 0.00010 -0.00028 0.00064

Br23 moved by 0.00006 0.01500 0.00001
Cl1 -0.00026 0.00236 0.00179
Cl2 0.00084 0.00139 0.00057
Cl3 -0.00030 0.00081 0.00012
Cl4 -0.00014 0.00131 0.00144
Sc1 0.00097 -0.00228 0.00188
Sc2 0.00032 0.00129 -0.00098
Fe1 -0.00012 0.00145 0.00116
Fe2 0.00006 -0.00092 0.00048
Br1 -0.00044 -0.00067 -0.00166
Br2 0.00036 -0.00031 -0.00179
Br3 -0.00090 -0.00117 0.00027
Br4 -0.00136 -0.00071 0.00048
Br5 -0.00023 0.00090 -0.00070
Br6 0.00062 -0.00016 0.00084
Br7 -0.00049 -0.00067 -0.00172
Br8 -0.00004 -0.00066 -0.00017
Br9 0.00113 -0.00048 0.00027
Br10 0.00033 -0.00155 0.00036
Br11 -0.00046 -0.00131 -0.00149
Br12 0.00027 0.00710 0.00117
Br13 0.00183 -0.00189 -0.00139
Br14 -0.00076 0.00052 -0.00119
Br15 -0.00056 0.00504 -0.00239
Br16 -0.00104 0.00128 -0.00016
Br17 -0.00098 -0.00096 -0.00057
Br18 0.00045 -0.00043 -0.00043
Br19 0.00007 0.00054 0.00187
Br20 0.00018 -0.00002 0.00047
Br21 0.00235 0.00504 -0.00290
Br22 -0.00018 -0.00056 0.00018
Br23 -0.00139 -0.01731 0.00957
Br24 0.00045 0.00145 0.00032
Tl1 0.00039 -0.00006 0.00136
Tl2 -0.00020 -0.00070 0.00083
Tl3 0.00006 -0.00008 -0.00085
Tl4 -0.00021 0.00124 0.00089
Tl5 -0.00069 -0.00149 -0.00056
Tl6 -0.00036 0.00037 0.00034
Tl7 0.00045 0.00079 -0.00041
Tl8 -0.00053 -0.00097 0.00047
Tl9 0.00094 0.00061 0.00020
Tl10 -0.00078 0.00043 -0.00035
Tl11 0.00060 -0.00147 -0.00328
Tl12 -0.00028 0.00069 0.00232
Tl13 -0.00004 -0.00082 0.00024
Tl14 -0.00036 0.00214 -0.00384
Tl15 0.00028 0.00178 -0.00281
Tl16 0.00016 -0.00088 -0.00020

Br23 moved by -0.00006 -0.01500 -0.00001
Cl1 0.00085 -0.00028 0.00010
Cl2 0.00021 0.00013 0.00119
Cl3 -0.00110 -0.00165 -0.00152
Cl4 -0.00006 0.00156 0.00144
Sc1 -0.00038 0.00228 -0.00053
Sc2 -0.00057 -0.00169 -0.00071
Fe1 0.00076 -0.00114 0.00123
Fe2 0.00164 0.00268 -0.00152
Br1 -0.00039 -0.00036 -0.00160
Br2 -0.00011 -0.00122 -0.00087
Br3 0.00142 0.00060 0.00142
Br4 0.00026 0.00077 -0.00017
Br5 0.00081 0.00147 -0.00027
Br6 -0.00047 0.00069 -0.00134
Br7 -0.00063 -0.00099 -0.00004
Br8 -0.00021 -0.00006 -0.00027
Br9 0.00015 0.00020 0.00061
Br10 -0.00127 -0.00013 -0.00028
Br11 -0.00047 -0.00159 -0.00055
Br12 0.00029 -0.00397 0.00096
Br13 -0.00101 -0.00025 -0.00017
Br14 -0.00057 -0.00033 -0.00039
Br15 0.00112 -0.00373 0.00317
Br16 -0.00035 0.00013 0.00023
Br17 -0.00059 -0.00030 -0.00070
Br18 0.00056 -0.00081 0.00100
Br19 0.00144 0.00114 -0.00061
Br20 0.00068 -0.00072 0.00140
Br21 -0.00083 -0.00484 0.00267
Br22 -0.00045 -0.00149 0.00107
Br23 0.00041 0.01412 -0.00914
Br24 0.00044 0.00179 -0.00007
Tl1 0.00041 -0.00006 0.00068
Tl2 -0.00027 -0.00069 0.00016
Tl3 0.00006 -0.00040 -0.00058
Tl4 -0.00037 -0.00023 0.00052
Tl5 -0.00096 -0.00004 0.00006
Tl6 -0.00006 0.00026 -0.00047
Tl7 0.00026 0.00079 -0.00112
Tl8 -0.00022 0.00025 0.00100
Tl9 -0.00086 -0.00026 -0.00052
Tl10 0.00020 -0.00073 -0.00046
Tl11 0.00060 0.00053 -0.00183
Tl12 -0.00023 0.00090 0.00086
Tl13 -0.00045 -0.00041 0.00154
Tl14 -0.00021 -0.00066 0.00104
Tl15 -0.00003 -0.00100 0.00241
Tl16 0.00055 -0.00025 0.00100

Br23 moved by 0.00005 0.00491 0.01417
Cl1 0.00018 0.00090 0.00070
Cl2 0.00038 0.00058 0.00090
Cl3 -0.00059 -0.00050 -0.00088
Cl4 -0.00035 0.00215 0.00219
Sc1 0.00042 0.00128 0.00134
Sc2 0.00080 -0.00133 -0.00077
Fe1 -0.00036 -0.00094 0.00138
Fe2 0.00080 0.00193 -0.00016
Br1 -0.00028 0.00012 -0.00097
Br2 -0.00105 -0.00323 -0.00055
Br3 0.00364 -0.00080 0.00125
Br4 -0.00113 -0.00006 -0.00055
Br5 0.00170 0.00166 0.00042
Br6 0.00137 0.00131 0.00060
Br7 -0.00017 -0.00232 -0.00172
Br8 -0.00077 -0.00015 -0.00007
Br9 -0.00064 0.00029 0.00140
Br10 0.00010 -0.00100 -0.00068
Br11 -0.00049 -0.00182 -0.00012
Br12 0.00024 0.00360 0.00051
Br13 -0.00258 -0.00168 -0.00046
Br14 -0.00053 -0.00010 -0.00020
Br15 0.00076 -0.00033 -0.00005
Br16 -0.00057 0.00057 0.00007
Br17 -0.00013 -0.00047 -0.00044
Br18 0.00009 -0.00214 -0.00039
Br19 -0.00061 0.00193 0.00166
Br20 0.00152 -0.00260 0.00175
Br21 0.00036 -0.00060 -0.00100
Br22 -0.00045 -0.00121 0.00122
Br23 -0.00100 0.00212 -0.02446
Br24 0.00046 0.00175 0.00129
Tl1 0.00054 -0.00005 -0.00030
Tl2 -0.00038 -0.00075 -0.00084
Tl3 0.00011 -0.00101 -0.00244
Tl4 -0.00033 0.00103 0.00289
Tl5 -0.00054 -0.00111 -0.00003
Tl6 -0.00017 0.00088 -0.00031
Tl7 0.00031 0.00137 -0.00112
Tl8 -0.00062 -0.00071 0.00098
Tl9 0.00022 0.00004 0.00208
Tl10 -0.00040 -0.00012 0.00164
Tl11 0.00059 -0.00029 -0.00176
Tl12 -0.00026 0.00135 0.00030
Tl13 0.00011 -0.00151 -0.00004
Tl14 -0.00074 0.00201 0.00676
Tl15 0.00049 0.00139 0.00949
Tl16 -0.00001 -0.00146 -0.00052

Br23 moved by -0.00005 -0.00491 -0.01417
Cl1 0.00042 0.00116 0.00115
Cl2 0.00068 0.00095 0.00084
Cl3 -0.00080 -0.00032 -0.00050
Cl4 0.00016 0.00071 0.00070
Sc1 0.00018 -0.00126 0.00010
Sc2 -0.00106 0.00095 -0.00097
Fe1 0.00100 0.00122 0.00104
Fe2 0.00093 -0.00019 -0.00095
Br1 -0.00055 -0.00115 -0.00230
Br2 0.00127 0.00164 -0.00211
Br3 -0.00308 0.00020 0.00043
Br4 0.00002 0.00009 0.00088
Br5 -0.00109 0.00072 -0.00139
Br6 -0.00121 -0.00076 -0.00108
Br7 -0.00095 0.00062 -0.00006
Br8 0.00050 -0.00056 -0.00035
Br9 0.00194 -0.00057 -0.00052
Br10 -0.00105 -0.00067 0.00073
Br11 -0.00044 -0.00108 -0.00193
Br12 0.00026 -0.00046 0.00163
Br13 0.00343 -0.00043 -0.00109
Br14 -0.00081 0.00030 -0.00140
Br15 -0.00016 0.00151 0.00093
Br16 -0.00081 0.00084 0.00002
Br17 -0.00146 -0.00079 -0.00084
Br18 0.00093 0.00095 0.00099
Br19 0.00215 -0.00029 -0.00042
Br20 -0.00068 0.00192 0.00013
Br21 0.00124 0.00095 0.00065
Br22 -0.00019 -0.00086 0.00005
Br23 -0.00007 -0.00530 0.02483
Br24 0.00043 0.00149 -0.00105
Tl1 0.00027 -0.00007 0.00235
Tl2 -0.00009 -0.00064 0.00182
Tl3 0.00001 0.00053 0.00101
Tl4 -0.00024 -0.00002 -0.00147
Tl5 -0.00111 -0.00042 -0.00052
Tl6 -0.00025 -0.00024 0.00019
Tl7 0.00040 0.00020 -0.00043
Tl8 -0.00014 -0.00002 0.00052
Tl9 -0.00023 0.00049 -0.00238
Tl10 -0.00028 -0.00036 -0.00248
Tl11 0.00063 -0.00065 -0.00335
Tl12 -0.00026 0.00024 0.00288
Tl13 -0.00060 0.00026 0.00183
Tl14 0.00022 -0.00041 -0.01008
Tl15 -0.00019 -0.00075 -0.00932
Tl16 0.00073 0.00035 0.00130

Br24 moved by 0.01500 0.00003 0.00003
Cl1 0.00011 0.00081 0.00094
Cl2 0.00031 0.00085 0.00121
Cl3 -0.00091 -0.00006 -0.00071
Cl4 0.00571 0.00138 0.00101
Sc1 0.00104 -0.00062 0.00117
Sc2 -0.00139 0.00007 -0.00136
Fe1 -0.00046 -0.00035 0.00145
Fe2 0.00162 0.00124 -0.00103
Br1 0.00776 -0.00049 -0.00018
Br2 -0.00030 -0.00015 -0.00073
Br3 0.00044 -0.00032 0.00081
Br4 -0.00037 -0.00003 0.00034
Br5 0.00156 -0.00031 -0.00160
Br6 0.00086 0.00031 -0.00076
Br7 -0.00053 -0.00079 -0.00089
Br8 0.00036 -0.00025 0.00040
Br9 0.00174 0.00141 0.00151
Br10 -0.00036 -0.00083 -0.00012
Br11 0.00132 -0.00118 -0.00103
Br12 0.00030 0.00155 0.00113
Br13 0.00062 -0.00097 -0.00069
Br14 -0.00066 0.00261 -0.00232
Br15 0.00014 0.00057 0.00052
Br16 -0.00094 0.00066 -0.00043
Br17 -0.00016 -0.00085 -0.00130
Br18 0.00055 -0.00065 0.00030
Br19 0.00119 0.00077 0.00131
Br20 0.00017 -0.00084 0.00042
Br21 0.00068 0.00020 -0.00019
Br22 -0.00055 -0.00307 0.00214
Br23 -0.00043 -0.00159 0.00023
Br24 -0.03011 0.00069 -0.00123
Tl1 0.00077 -0.00014 0.00087
Tl2 0.00069 0.00030 0.00043
Tl3 0.01031 -0.00071 -0.00005
Tl4 -0.00036 0.00051 0.00070
Tl5 -0.00105 -0.00055 -0.00038
Tl6 -0.00060 0.00055 -0.00059
Tl7 0.00001 0.00048 -0.00028
Tl8 -0.00062 -0.00043 0.00074
Tl9 0.00003 0.00041 -0.00032
Tl10 -0.00031 -0.00038 -0.00029
Tl11 0.00057 -0.00048 -0.00252
Tl12 -0.00077 0.00071 0.00159
Tl13 0.00045 -0.00042 0.00143
Tl14 -0.00002 0.00042 -0.00164
Tl15 0.00037 0.00072 0.00000
Tl16 0.00120 -0.00077 -0.00001

Br24 moved by -0.01500 -0.00003 -0.00003
Cl1 0.00048 0.00125 0.00093
Cl2 0.00075 0.00067 0.00054
Cl3 -0.00050 -0.00076 -0.00068
Cl4 -0.00597 0.00147 0.00199
Sc1 -0.00045 0.00064 0.00023
Sc2 0.00112 -0.00047 -0.00037
Fe1 0.00109 0.00065 0.00096
Fe2 0.00010 0.00049 -0.00005
Br1 -0.00870 -0.00051 -0.00323
Br2 0.00054 -0.00141 -0.00193
Br3 0.00007 -0.00027 0.00091
Br4 -0.00073 0.00005 -0.00003
Br5 -0.00096 0.00266 0.00062
Br6 -0.00073 0.00022 0.00022
Br7 -0.00060 -0.00089 -0.00088
Br8 -0.00060 -0.00047 -0.00083
Br9 -0.00044 -0.00166 -0.00061
Br10 -0.00058 -0.00083 0.00018
Br11 -0.00225 -0.00172 -0.00102
Br12 0.00022 0.00158 0.00101
Br13 0.00018 -0.00115 -0.00090
Br14 -0.00068 -0.00239 0.00072
Br15 0.00046 0.00064 0.00033
Br16 -0.00043 0.00075 0.00051
Br17 -0.00140 -0.00041 0.00002
Br18 0.00046 -0.00057 0.00029
Br19 0.00031 0.00090 -0.00001
Br20 0.00069 0.00013 0.00145
Br21 0.00090 0.00012 -0.00012
Br22 -0.00009 0.00100 -0.00087
Br23 -0.00032 -0.00160 0.00019
Br24 0.03038 0.00258 0.00152
Tl1 -0.00001 0.00010 0.00117
Tl2 -0.00123 -0.00180 0.00056
Tl3 -0.00934 0.00022 -0.00137
Tl4 -0.00021 0.00050 0.00072
Tl5 -0.00059 -0.00096 -0.00015
Tl6 0.00017 0.00009 0.00046
Tl7 0.00069 0.00108 -0.00125
Tl8 -0.00012 -0.00031 0.00075
Tl9 -0.00007 0.00018 0.00002
Tl10 -0.00040 -0.00016 -0.00053
Tl11 0.00064 -0.00046 -0.00259
Tl12 0.00025 0.00088 0.00159
Tl13 -0.00095 -0.00080 0.00035
Tl14 -0.00054 0.00104 -0.00112
Tl15 -0.00012 0.00007 -0.00044
Tl16 -0.00049 -0.00036 0.00078

Br24 moved by 0.00006 0.01500 0.00001
Cl1 0.00050 0.00155 0.00048
Cl2 0.00059 0.00108 0.00012
Cl3 -0.00091 -0.00001 -0.00110
Cl4 0.00090 0.00060 0.00095
Sc1 0.00096 -0.00240 0.00189
Sc2 0.00033 0.00129 -0.00103
Fe1 -0.00011 0.00160 0.00109
Fe2 0.00009 -0.00103 0.00037
Br1 -0.00169 -0.00146 -0.00229
Br2 -0.00039 0.00047 -0.00048
Br3 0.00025 -0.00043 0.00086
Br4 -0.00005 -0.00033 0.00001
Br5 0.00141 0.00030 0.00005
Br6 0.00023 -0.00008 -0.00024
Br7 -0.00030 -0.00023 -0.00116
Br8 0.00047 -0.00072 0.00096
Br9 -0.00011 -0.00086 0.00076
Br10 -0.00101 -0.00114 -0.00018
Br11 -0.00066 0.00397 -0.00067
Br12 0.00027 0.00171 0.00062
Br13 0.00035 -0.00112 -0.00076
Br14 0.00081 0.00502 -0.00378
Br15 0.00043 0.00107 -0.00001
Br16 -0.00083 0.00091 -0.00073
Br17 -0.00160 -0.00074 0.00080
Br18 0.00019 -0.00006 0.00007
Br19 0.00047 0.00050 0.00077
Br20 0.00079 0.00076 0.00176
Br21 0.00069 0.00057 -0.00053
Br22 -0.00117 0.00326 -0.00229
Br23 -0.00037 -0.00177 0.00041
Br24 -0.00047 -0.01545 0.00893
Tl1 0.00139 -0.00024 0.00099
Tl2 0.00017 0.00136 0.00019
Tl3 -0.00031 0.00074 -0.00043
Tl4 -0.00031 0.00067 0.00054
Tl5 -0.00073 -0.00071 0.00011
Tl6 -0.00038 -0.00025 -0.00036
Tl7 0.00045 0.00008 -0.00099
Tl8 -0.00051 -0.00037 0.00117
Tl9 -0.00002 0.00030 0.00017
Tl10 -0.00033 -0.00030 -0.00005
Tl11 0.00061 -0.00057 -0.00184
Tl12 -0.00026 -0.00009 0.00098
Tl13 0.00013 0.00084 -0.00120
Tl14 -0.00048 0.00042 -0.00197
Tl15 0.00034 0.00024 -0.00088
Tl16 0.00018 0.00104 -0.00209

Br24 moved by -0.00006 -0.01500 -0.00001
Cl1 0.00009 0.00050 0.00138
Cl2 0.00047 0.00043 0.00161
Cl3 -0.00049 -0.00080 -0.00029
Cl4 -0.00110 0.00227 0.00189
Sc1 -0.00036 0.00242 -0.00046
Sc2 -0.00058 -0.00163 -0.00064
Fe1 0.00076 -0.00136 0.00128
Fe2 0.00164 0.00276 -0.00146
Br1 0.00085 0.00042 -0.00094
Br2 0.00063 -0.00203 -0.00219
Br3 0.00026 -0.00015 0.00087
Br4 -0.00106 0.00036 0.00029
Br5 -0.00084 0.00210 -0.00103
Br6 -0.00010 0.00061 -0.00027
Br7 -0.00081 -0.00144 -0.00062
Br8 -0.00074 0.00001 -0.00140
Br9 0.00138 0.00056 0.00013
Br10 0.00006 -0.00052 0.00026
Br11 -0.00031 -0.00686 -0.00138
Br12 0.00025 0.00143 0.00152
Br13 0.00046 -0.00101 -0.00083
Br14 -0.00208 -0.00470 0.00210
Br15 0.00017 0.00013 0.00087
Br16 -0.00055 0.00051 0.00082
Br17 0.00001 -0.00053 -0.00206
Br18 0.00083 -0.00116 0.00052
Br19 0.00103 0.00117 0.00050
Br20 0.00007 -0.00147 0.00011
Br21 0.00089 -0.00025 0.00021
Br22 0.00058 -0.00543 0.00363
Br23 -0.00038 -0.00143 0.00001
Br24 0.00162 0.01877 -0.00870
Tl1 -0.00069 0.00033 0.00105
Tl2 -0.00083 -0.00305 0.00080
Tl3 0.00043 -0.00121 -0.00101
Tl4 -0.00026 0.00034 0.00087
Tl5 -0.00091 -0.00082 -0.00064
Tl6 -0.00004 0.00088 0.00025
Tl7 0.00026 0.00149 -0.00056
Tl8 -0.00025 -0.00035 0.00031
Tl9 -0.00002 0.00028 -0.00047
Tl10 -0.00038 -0.00024 -0.00078
Tl11 0.00060 -0.00036 -0.00328
Tl12 -0.00025 0.00168 0.00220
Tl13 -0.00064 -0.00207 0.00294
Tl14 -0.00009 0.00105 -0.00080
Tl15 -0.00010 0.00054 0.00044
Tl16 0.00052 -0.00217 0.00292

Br24 moved by 0.00005 0.00491 0.01417
Cl1 -0.00062 -0.00110 0.00158
Cl2 0.00088 -0.00081 0.00021
Cl3 0.00016 -0.00262 -0.00011
Cl4 -0.00245 0.00097 0.00154
Sc1 0.00044 0.00154 0.00105
Sc2 0.00095 -0.00134 -0.00062
Fe1 -0.00036 -0.00097 0.00129
Fe2 0.00085 0.00212 -0.00019
Br1 0.00307 -0.00111 -0.00109
Br2 0.00001 -0.00091 -0.00153
Br3 0.00039 0.00037 0.00155
Br4 -0.00193 0.00044 0.00112
Br5 0.00090 0.00100 -0.00111
Br6 -0.00065 0.00049 -0.00005
Br7 -0.00066 -0.00099 -0.00075
Br8 0.00127 0.00074 0.00081
Br9 0.00010 -0.00019 -0.00034
Br10 0.00089 -0.00037 0.00092
Br11 -0.00050 0.00040 -0.00147
Br12 0.00025 0.00118 0.00193
Br13 0.00018 -0.00035 -0.00005
Br14 -0.00115 -0.00084 -0.00151
Br15 0.00020 0.00041 0.00101
Br16 -0.00128 -0.00096 -0.00069
Br17 -0.00242 0.00069 0.00074
Br18 0.00061 -0.00075 0.00038
Br19 0.00174 0.00102 0.00077
Br20 0.00052 -0.00052 0.00072
Br21 0.00091 -0.00009 0.00051
Br22 0.00018 -0.00204 0.00019
Br23 -0.00036 -0.00147 0.00138
Br24 -0.00107 0.00436 -0.02292
Tl1 0.00068 -0.00041 0.00303
Tl2 0.00002 -0.00009 0.00248
Tl3 -0.00016 0.00042 0.00166
Tl4 -0.00026 -0.00024 -0.00100
Tl5 -0.00088 -0.00015 -0.00056
Tl6 -0.00042 -0.00007 0.00012
Tl7 0.00063 0.00044 -0.00049
Tl8 -0.00042 0.00031 0.00041
Tl9 0.00007 0.00033 -0.00152
Tl10 -0.00043 -0.00030 -0.00176
Tl11 0.00063 0.00013 -0.00387
Tl12 -0.00029 0.00097 0.00238
Tl13 -0.00041 0.00030 0.00874
Tl14 -0.00070 -0.00015 -0.00226
Tl15 0.00047 -0.00049 -0.00117
Tl16 0.00047 0.00070 0.00856

Br24 moved by -0.00005 -0.00491 -0.01417
Cl1 0.00123 0.00320 0.00029
Cl2 0.00017 0.00236 0.00155
Cl3 -0.00154 0.00175 -0.00128
Cl4 0.00223 0.00188 0.00130
Sc1 0.00014 -0.00154 0.00029
Sc2 -0.00120 0.00098 -0.00102
Fe1 0.00101 0.00124 0.00104
Fe2 0.00086 -0.00036 -0.00083
Br1 -0.00394 0.00010 -0.00212
Br2 0.00022 -0.00064 -0.00112
Br3 0.00012 -0.00095 0.00019
Br4 0.00079 -0.00040 -0.00081
Br5 -0.00031 0.00137 0.00017
Br6 0.00080 0.00004 -0.00047
Br7 -0.00045 -0.00068 -0.00101
Br8 -0.00156 -0.00148 -0.00127
Br9 0.00118 -0.00009 0.00119
Br10 -0.00187 -0.00130 -0.00084
Br11 -0.00041 -0.00330 -0.00058
Br12 0.00027 0.00195 0.00021
Br13 0.00062 -0.00177 -0.00155
Br14 -0.00019 0.00101 -0.00005
Br15 0.00041 0.00080 -0.00018
Br16 -0.00011 0.00233 0.00076
Br17 0.00080 -0.00192 -0.00197
Br18 0.00041 -0.00047 0.00020
Br19 -0.00021 0.00065 0.00051
Br20 0.00034 -0.00021 0.00114
Br21 0.00068 0.00041 -0.00080
Br22 -0.00081 0.00001 0.00104
Br23 -0.00039 -0.00172 -0.00096
Br24 0.00225 -0.00113 0.02316
Tl1 0.00010 0.00034 -0.00100
Tl2 -0.00053 -0.00135 -0.00148
Tl3 0.00027 -0.00090 -0.00310
Tl4 -0.00031 0.00125 0.00241
Tl5 -0.00077 -0.00137 0.00004
Tl6 0.00000 0.00070 -0.00027
Tl7 0.00008 0.00112 -0.00103
Tl8 -0.00033 -0.00104 0.00107
Tl9 -0.00011 0.00026 0.00121
Tl10 -0.00028 -0.00024 0.00094
Tl11 0.00059 -0.00107 -0.00124
Tl12 -0.00023 0.00062 0.00080
Tl13 -0.00013 -0.00139 -0.00751
Tl14 0.00013 0.00161 -0.00050
Tl15 -0.00023 0.00130 0.00073
Tl16 0.00020 -0.00195 -0.00724

Tl1 moved by 0.01500 0.00003 0.00003
Cl1 0.00023 0.00127 0.00193
Cl2 0.00237 0.00079 0.00146
Cl3 -0.00088 -0.00062 -0.00087
Cl4 0.00010 0.00039 0.00150
Sc1 -0.00139 0.00328 -0.00435
Sc2 -0.00197 0.00284 -0.00544
Fe1 0.00107 0.00168 0.00324
Fe2 0.00163 0.00254 0.00153
Br1 0.00020 0.00011 -0.00179
Br2 0.00026 -0.00194 -0.00133
Br3 0.00004 -0.00044 0.00075
Br4 -0.00019 -0.00041 0.00069
Br5 0.00022 0.00103 -0.00059
Br6 -0.00077 0.00044 -0.00038
Br7 -0.00131 -0.00151 -0.00040
Br8 0.00066 -0.00028 -0.00030
Br9 0.00271 -0.00165 0.00162
Br10 -0.00023 -0.00059 -0.00031
Br11 0.00033 -0.00155 -0.00099
Br12 0.00032 0.00157 0.00112
Br13 0.00034 -0.00086 -0.00001
Br14 0.00261 -0.00130 -0.00009
Br15 0.00051 0.00085 0.00004
Br16 0.00008 0.00074 -0.00001
Br17 0.00066 -0.00068 0.00017
Br18 -0.00029 -0.00043 0.00017
Br19 0.00004 0.00017 0.00112
Br20 0.00095 0.00001 0.00080
Br21 0.00117 -0.00034 0.00042
Br22 -0.00042 -0.00128 0.00054
Br23 -0.00034 -0.00160 0.00035
Br24 0.00085 0.00263 0.00007
Tl1 -0.01214 -0.00035 0.00249
Tl2 -0.00188 -0.00201 0.00056
Tl3 0.00300 0.00036 -0.00008
Tl4 -0.00056 0.00051 0.00057
Tl5 -0.00061 -0.00053 -0.00045
Tl6 -0.00071 -0.00008 0.00122
Tl7 -0.00098 -0.00055 -0.00316
Tl8 0.00105 -0.00095 0.00111
Tl9 0.00017 0.00051 -0.00045
Tl10 -0.00009 -0.00053 -0.00055
Tl11 0.00032 -0.00046 -0.00274
Tl12 0.00313 0.00147 0.00224
Tl13 -0.00174 -0.00228 -0.00124
Tl14 0.00108 0.00014 -0.00110
Tl15 0.00039 0.00067 -0.00046
Tl16 -0.00001 -0.00080 0.00141

Tl1 moved by -0.01500 -0.00003 -0.00003
Cl1 0.00037 0.00080 -0.00005
Cl2 -0.00128 0.00075 0.00029
Cl3 -0.00052 -0.00021 -0.00052
Cl4 -0.00031 0.00248 0.00138
Sc1 0.00191 -0.00323 0.00568
Sc2 0.00178 -0.00324 0.00381
Fe1 -0.00043 -0.00140 -0.00085
Fe2 0.00009 -0.00080 -0.00260
Br1 -0.00106 -0.00122 -0.00152
Br2 -0.00001 0.00038 -0.00133
Br3 0.00047 -0.00014 0.00098
Br4 -0.00094 0.00044 -0.00039
Br5 0.00036 0.00134 -0.00037
Br6 0.00090 0.00009 -0.00014
Br7 0.00019 -0.00018 -0.00136
Br8 -0.00092 -0.00043 -0.00013
Br9 -0.00168 0.00138 -0.00066
Br10 -0.00073 -0.00107 0.00038
Br11 -0.00133 -0.00125 -0.00106
Br12 0.00020 0.00156 0.00102
Br13 0.00045 -0.00126 -0.00159
Br14 -0.00364 0.00148 -0.00160
Br15 0.00009 0.00035 0.00080
Br16 -0.00146 0.00066 0.00009
Br17 -0.00227 -0.00059 -0.00145
Br18 0.00131 -0.00078 0.00042
Br19 0.00146 0.00150 0.00015
Br20 -0.00008 -0.00065 0.00113
Br21 0.00043 0.00065 -0.00072
Br22 -0.00021 -0.00079 0.00071
Br23 -0.00041 -0.00159 0.00006
Br24 0.00007 0.00056 0.00017
Tl1 0.01292 0.00020 -0.00042
Tl2 0.00141 0.00063 0.00042
Tl3 -0.00288 -0.00087 -0.00136
Tl4 0.00000 0.00049 0.00083
Tl5 -0.00104 -0.00100 -0.00007
Tl6 0.00030 0.00071 -0.00135
Tl7 0.00171 0.00212 0.00162
Tl8 -0.00179 0.00021 0.00036
Tl9 -0.00020 0.00008 0.00015
Tl10 -0.00062 -0.00001 -0.00027
Tl11 0.00090 -0.00047 -0.00236
Tl12 -0.00364 0.00015 0.00095
Tl13 0.00121 0.00104 0.00302
Tl14 -0.00166 0.00132 -0.00165
Tl15 -0.00015 0.00013 0.00002
Tl16 0.00072 -0.00031 -0.00062

Tl1 moved by 0.00006 0.01500 0.00001
Cl1 0.00003 0.00197 0.00123
Cl2 0.00003 0.00173 0.00075
Cl3 -0.00082 -0.00134 -0.00109
Cl4 -0.00060 0.00075 0.00248
Sc1 0.00269 -0.00123 -0.00140
Sc2 0.00209 -0.00071 -0.00298
Fe1 0.00128 0.00401 0.00385
Fe2 0.00179 0.00459 0.00210
Br1 0.00089 -0.00017 -0.00228
Br2 -0.00041 -0.00158 -0.00019
Br3 0.00012 -0.00132 0.00057
Br4 -0.00080 -0.00029 0.00065
Br5 0.00004 -0.00041 0.00004
Br6 -0.00023 0.00006 -0.00088
Br7 -0.00069 -0.00066 -0.00045
Br8 0.00008 -0.00143 -0.00025
Br9 0.00063 0.00130 0.00023
Br10 -0.00062 -0.00063 -0.00078
Br11 -0.00166 0.00073 -0.00138
Br12 0.00035 0.00160 0.00091
Br13 0.00022 -0.00007 -0.00053
Br14 -0.00051 0.00165 -0.00124
Br15 0.00018 0.00084 -0.00045
Br16 -0.00054 -0.00028 -0.00003
Br17 -0.00125 0.00010 -0.00112
Br18 0.00017 -0.00076 -0.00035
Br19 0.00063 0.00087 0.00107
Br20 0.00173 -0.00016 0.00046
Br21 0.00054 -0.00004 0.00042
Br22 -0.00051 -0.00253 0.00110
Br23 -0.00025 -0.00160 0.00022
Br24 0.00037 0.00123 -0.00017
Tl1 0.00016 -0.01194 -0.00186
Tl2 0.00099 0.00351 0.00030
Tl3 -0.00111 -0.00009 -0.00103
Tl4 -0.00037 0.00052 0.00043
Tl5 -0.00063 0.00022 -0.00035
Tl6 -0.00063 0.00239 -0.00258
Tl7 -0.00090 -0.00035 0.00344
Tl8 -0.00015 -0.00184 0.00121
Tl9 0.00020 0.00061 -0.00051
Tl10 -0.00010 -0.00062 0.00020
Tl11 0.00048 -0.00047 -0.00269
Tl12 -0.00169 0.00075 0.00130
Tl13 -0.00155 -0.00117 0.00483
Tl14 -0.00018 -0.00068 -0.00107
Tl15 0.00043 0.00147 -0.00052
Tl16 0.00011 0.00145 -0.00164

Tl1 moved by -0.00006 -0.01500 -0.00001
Cl1 0.00056 0.00010 0.00063
Cl2 0.00104 -0.00019 0.00097
Cl3 -0.00057 0.00051 -0.00030
Cl4 0.00041 0.00209 0.00037
Sc1 -0.00212 0.00117 0.00281
Sc2 -0.00234 0.00040 0.00128
Fe1 -0.00064 -0.00375 -0.00149
Fe2 -0.00007 -0.00284 -0.00316
Br1 -0.00182 -0.00097 -0.00108
Br2 0.00064 0.00004 -0.00245
Br3 0.00039 0.00073 0.00116
Br4 -0.00031 0.00031 -0.00034
Br5 0.00055 0.00277 -0.00099
Br6 0.00037 0.00047 0.00037
Br7 -0.00042 -0.00100 -0.00132
Br8 -0.00033 0.00071 -0.00017
Br9 0.00064 -0.00159 0.00067
Br10 -0.00033 -0.00103 0.00086
Br11 0.00056 -0.00330 -0.00066
Br12 0.00017 0.00153 0.00122
Br13 0.00059 -0.00204 -0.00106
Br14 -0.00080 -0.00144 -0.00038
Br15 0.00042 0.00036 0.00129
Br16 -0.00085 0.00169 0.00010
Br17 -0.00034 -0.00137 -0.00013
Br18 0.00085 -0.00045 0.00093
Br19 0.00087 0.00079 0.00020
Br20 -0.00079 -0.00046 0.00151
Br21 0.00105 0.00037 -0.00073
Br22 -0.00012 0.00048 0.00015
Br23 -0.00050 -0.00160 0.00021
Br24 0.00061 0.00179 0.00043
Tl1 0.00073 0.01174 0.00389
Tl2 -0.00147 -0.00490 0.00068
Tl3 0.00125 -0.00037 -0.00040
Tl4 -0.00020 0.00048 0.00098
Tl5 -0.00102 -0.00174 -0.00017
Tl6 0.00020 -0.00175 0.00242
Tl7 0.00159 0.00188 -0.00493
Tl8 -0.00060 0.00111 0.00029
Tl9 -0.00024 -0.00003 0.00021
Tl10 -0.00061 0.00008 -0.00102
Tl11 0.00074 -0.00046 -0.00241
Tl12 0.00116 0.00083 0.00187
Tl13 0.00107 -0.00004 -0.00309
Tl14 -0.00039 0.00213 -0.00170
Tl15 -0.00018 -0.00067 0.00007
Tl16 0.00060 -0.00257 0.00245

Tl1 moved by 0.00005 0.00491 0.01417
Cl1 0.00082 0.00083 -0.00020
Cl2 0.00263 0.00134 0.00376
Cl3 -0.00075 -0.00111 -0.00163
Cl4 0.00011 0.00275 0.00248
Sc1 -0.00451 -0.00435 0.00286
Sc2 -0.00403 -0.00387 0.00066
Fe1 0.00111 0.00344 0.00386
Fe2 0.00167 0.00426 0.00232
Br1 0.00052 -0.00001 -0.00195
Br2 0.00039 0.00060 -0.00030
Br3 0.00029 -0.00092 -0.00001
Br4 -0.00040 0.00090 -0.00089
Br5 -0.00023 0.00036 0.00027
Br6 0.00007 -0.00032 -0.00066
Br7 0.00002 -0.00007 -0.00101
Br8 -0.00011 -0.00122 -0.00047
Br9 0.00093 0.00040 0.00133
Br10 -0.00048 -0.00120 -0.00107
Br11 -0.00116 -0.00049 0.00094
Br12 0.00019 0.00186 -0.00039
Br13 0.00078 -0.00118 -0.00182
Br14 -0.00058 0.00063 0.00012
Br15 0.00030 0.00026 -0.00075
Br16 -0.00059 -0.00013 -0.00027
Br17 0.00074 -0.00097 0.00415
Br18 0.00040 -0.00115 -0.00012
Br19 0.00130 0.00150 0.00055
Br20 0.00146 0.00017 0.00076
Br21 0.00087 0.00109 -0.00121
Br22 -0.00088 -0.00182 0.00147
Br23 -0.00045 -0.00127 -0.00123
Br24 0.00027 0.00148 0.00205
Tl1 0.00170 -0.00664 -0.02135
Tl2 -0.00002 0.00042 -0.00074
Tl3 -0.00008 -0.00049 -0.00249
Tl4 -0.00044 0.00075 0.00272
Tl5 -0.00083 -0.00070 0.00024
Tl6 0.00049 -0.00071 -0.00094
Tl7 -0.00176 0.00377 0.00205
Tl8 0.00075 -0.00071 0.00236
Tl9 -0.00023 0.00007 0.00089
Tl10 -0.00013 0.00016 0.00109
Tl11 0.00051 -0.00014 -0.00050
Tl12 -0.00051 0.00048 -0.00024
Tl13 -0.00219 0.00276 0.00345
Tl14 0.00096 0.00041 0.00009
Tl15 0.00009 0.00041 0.00031
Tl16 0.00101 -0.00164 -0.00052

Tl1 moved by -0.00005 -0.00491 -0.01417
Cl1 -0.00023 0.00123 0.00207
Cl2 -0.00159 0.00026 -0.00232
Cl3 -0.00065 0.00028 0.00024
Cl4 -0.00031 0.00011 0.00040
Sc1 0.00517 0.00438 -0.00144
Sc2 0.00373 0.00349 -0.00237
Fe1 -0.00047 -0.00318 -0.00149
Fe2 0.00006 -0.00250 -0.00339
Br1 -0.00144 -0.00115 -0.00138
Br2 -0.00015 -0.00216 -0.00238
Br3 0.00022 0.00034 0.00173
Br4 -0.00071 -0.00087 0.00120
Br5 0.00082 0.00202 -0.00124
Br6 0.00006 0.00085 0.00014
Br7 -0.00114 -0.00160 -0.00077
Br8 -0.00015 0.00051 0.00005
Br9 0.00032 -0.00069 -0.00041
Br10 -0.00047 -0.00046 0.00113
Br11 0.00019 -0.00235 -0.00298
Br12 0.00033 0.00127 0.00253
Br13 0.00003 -0.00094 0.00024
Br14 -0.00072 -0.00041 -0.00175
Br15 0.00029 0.00094 0.00160
Br16 -0.00079 0.00153 0.00036
Br17 -0.00230 -0.00040 -0.00508
Br18 0.00062 -0.00008 0.00071
Br19 0.00020 0.00017 0.00073
Br20 -0.00051 -0.00075 0.00120
Br21 0.00071 -0.00077 0.00090
Br22 0.00024 -0.00024 -0.00020
Br23 -0.00030 -0.00192 0.00164
Br24 0.00063 0.00172 -0.00181
Tl1 -0.00090 0.00653 0.02334
Tl2 -0.00046 -0.00180 0.00173
Tl3 0.00019 0.00001 0.00106
Tl4 -0.00013 0.00026 -0.00131
Tl5 -0.00081 -0.00082 -0.00077
Tl6 -0.00092 0.00135 0.00083
Tl7 0.00242 -0.00215 -0.00355
Tl8 -0.00152 -0.00002 -0.00088
Tl9 0.00020 0.00051 -0.00119
Tl10 -0.00058 -0.00070 -0.00192
Tl11 0.00071 -0.00080 -0.00462
Tl12 0.00002 0.00110 0.00342
Tl13 0.00174 -0.00406 -0.00170
Tl14 -0.00151 0.00104 -0.00285
Tl15 0.00016 0.00038 -0.00075
Tl16 -0.00030 0.00052 0.00130

Tl2 moved by 0.01500 0.00003 0.00003
Cl1 0.00001 0.00137 0.00124
Cl2 0.00129 0.00088 0.00098
Cl3 -0.00074 -0.00059 -0.00151
Cl4 0.00076 0.00148 0.00191
Sc1 0.00098 -0.00173 -0.00146
Sc2 0.00056 -0.00228 -0.00321
Fe1 -0.00141 -0.00253 0.00521
Fe2 -0.00079 -0.00157 0.00303
Br1 -0.00031 0.00043 -0.00165
Br2 0.00132 -0.00178 -0.00156
Br3 0.00023 -0.00055 0.00012
Br4 -0.00030 -0.00020 0.00049
Br5 0.00382 0.00264 -0.00095
Br6 -0.00066 0.00086 -0.00068
Br7 -0.00135 -0.00099 -0.00074
Br8 0.00119 -0.00030 -0.00081
Br9 0.00051 0.00003 0.00057
Br10 -0.00007 -0.00041 -0.00050
Br11 0.00010 -0.00217 -0.00096
Br12 0.00033 0.00159 0.00095
Br13 0.00016 -0.00076 -0.00058
Br14 -0.00083 0.00027 -0.00066
Br15 0.00065 0.00100 -0.00011
Br16 0.00049 0.00074 -0.00027
Br17 -0.00003 -0.00067 -0.00059
Br18 -0.00017 -0.00010 -0.00011
Br19 -0.00010 0.00067 0.00077
Br20 0.00048 0.00049 0.00101
Br21 0.00101 -0.00005 0.00021
Br22 0.00216 0.00016 -0.00029
Br23 -0.00034 -0.00156 0.00004
Br24 0.00144 0.00218 0.00024
Tl1 -0.00125 0.00119 0.00083
Tl2 -0.01349 -0.00101 -0.00026
Tl3 0.00334 -0.00095 -0.00136
Tl4 -0.00059 0.00052 0.00093
Tl5 0.00054 -0.00015 -0.00062
Tl6 -0.00165 0.00163 0.00184
Tl7 -0.00010 0.00109 -0.00184
Tl8 -0.00012 -0.00070 0.00100
Tl9 0.00021 0.00050 0.00001
Tl10 -0.00010 -0.00049 -0.00006
Tl11 0.00030 -0.00046 -0.00237
Tl12 0.00267 0.00026 0.00108
Tl13 -0.00077 -0.00029 -0.00035
Tl14 -0.00001 0.00044 -0.00114
Tl15 0.00156 0.00099 -0.00054
Tl16 -0.00093 0.00088 0.00275

Tl2 moved by -0.01500 -0.00003 -0.00003
Cl1 0.00059 0.00070 0.00063
Cl2 -0.00023 0.00065 0.00077
Cl3 -0.00065 -0.00025 0.00011
Cl4 -0.00099 0.00145 0.00102
Sc1 -0.00039 0.00175 0.00287
Sc2 -0.00081 0.00191 0.00152
Fe1 0.00211 0.00283 -0.00288
Fe2 0.00245 0.00329 -0.00406
Br1 -0.00053 -0.00146 -0.00161
Br2 -0.00105 0.00013 -0.00117
Br3 0.00028 -0.00003 0.00162
Br4 -0.00082 0.00023 -0.00018
Br5 -0.00354 -0.00028 -0.00013
Br6 0.00080 -0.00034 0.00018
Br7 0.00024 -0.00068 -0.00103
Br8 -0.00146 -0.00041 0.00038
Br9 0.00077 -0.00030 0.00031
Br10 -0.00089 -0.00125 0.00058
Br11 -0.00107 -0.00079 -0.00109
Br12 0.00019 0.00155 0.00119
Br13 0.00064 -0.00136 -0.00100
Br14 -0.00049 -0.00007 -0.00093
Br15 -0.00004 0.00020 0.00095
Br16 -0.00185 0.00066 0.00036
Br17 -0.00155 -0.00060 -0.00069
Br18 0.00118 -0.00111 0.00070
Br19 0.00160 0.00100 0.00050
Br20 0.00038 -0.00120 0.00087
Br21 0.00058 0.00038 -0.00052
Br22 -0.00256 -0.00221 0.00163
Br23 -0.00041 -0.00163 0.00038
Br24 -0.00048 0.00117 0.00000
Tl1 0.00205 -0.00131 0.00121
Tl2 0.01307 -0.00041 0.00129
Tl3 -0.00323 0.00050 -0.00007
Tl4 0.00002 0.00049 0.00049
Tl5 -0.00217 -0.00137 0.00011
Tl6 0.00125 -0.00100 -0.00197
Tl7 0.00081 0.00049 0.00030
Tl8 -0.00063 -0.00003 0.00049
Tl9 -0.00025 0.00008 -0.00031
Tl10 -0.00061 -0.00005 -0.00076
Tl11 0.00091 -0.00048 -0.00275
Tl12 -0.00318 0.00131 0.00209
Tl13 0.00027 -0.00096 0.00213
Tl14 -0.00056 0.00101 -0.00162
Tl15 -0.00132 -0.00020 0.00009
Tl16 0.00161 -0.00200 -0.00197

Tl2 moved by 0.00006 0.01500 0.00001
Cl1 0.00056 -0.00018 0.00041
Cl2 0.00022 -0.00039 0.00078
Cl3 -0.00050 0.00041 -0.00043
Cl4 -0.00086 0.00130 0.00035
Sc1 -0.00075 0.00430 0.00362
Sc2 -0.00129 0.00435 0.00240
Fe1 -0.00135 -0.00105 -0.00048
Fe2 -0.00077 0.00010 -0.00205
Br1 0.00006 -0.00105 -0.00033
Br2 -0.00137 -0.00009 -0.00165
Br3 0.00044 0.00057 0.00108
Br4 -0.00043 0.00023 -0.00075
Br5 0.00011 0.00254 -0.00080
Br6 0.00012 0.00048 0.00017
Br7 -0.00015 -0.00108 -0.00158
Br8 0.00023 0.00043 -0.00091
Br9 0.00076 -0.00182 0.00090
Br10 -0.00024 -0.00097 0.00048
Br11 -0.00008 -0.00142 -0.00115
Br12 0.00013 0.00154 0.00112
Br13 0.00057 -0.00221 -0.00122
Br14 -0.00048 -0.00163 -0.00032
Br15 0.00053 0.00040 0.00087
Br16 -0.00026 0.00144 -0.00063
Br17 -0.00100 -0.00167 -0.00073
Br18 0.00063 -0.00046 0.00071
Br19 0.00097 0.00068 0.00000
Br20 0.00084 -0.00086 0.00198
Br21 0.00094 0.00033 -0.00111
Br22 -0.00032 0.00018 0.00049
Br23 -0.00049 -0.00160 0.00015
Br24 0.00158 0.00399 0.00002
Tl1 -0.00093 0.00415 0.00074
Tl2 -0.00060 -0.01301 -0.00264
Tl3 0.00146 -0.00013 -0.00104
Tl4 -0.00018 0.00049 0.00051
Tl5 -0.00105 -0.00221 0.00009
Tl6 0.00117 -0.00049 0.00378
Tl7 0.00067 0.00272 -0.00302
Tl8 -0.00068 0.00078 0.00042
Tl9 -0.00027 -0.00006 0.00049
Tl10 -0.00059 0.00003 -0.00078
Tl11 0.00070 -0.00046 -0.00282
Tl12 0.00088 0.00101 0.00123
Tl13 0.00006 0.00129 -0.00153
Tl14 -0.00050 0.00175 -0.00159
Tl15 -0.00018 -0.00106 0.00029
Tl16 0.00171 -0.00160 0.00449

Tl2 moved by -0.00006 -0.01500 -0.00001
Cl1 0.00004 0.00225 0.00146
Cl2 0.00083 0.00191 0.00097
Cl3 -0.00090 -0.00124 -0.00096
Cl4 0.00058 0.00167 0.00262
Sc1 0.00134 -0.00431 -0.00224
Sc2 0.00103 -0.00471 -0.00407
Fe1 0.00200 0.00126 0.00287
Fe2 0.00248 0.00170 0.00097
Br1 -0.00088 0.00003 -0.00290
Br2 0.00171 -0.00158 -0.00112
Br3 0.00008 -0.00116 0.00064
Br4 -0.00069 -0.00020 0.00105
Br5 0.00046 -0.00015 -0.00019
Br6 0.00001 0.00006 -0.00068
Br7 -0.00097 -0.00060 -0.00019
Br8 -0.00050 -0.00114 0.00046
Br9 0.00052 0.00155 -0.00002
Br10 -0.00072 -0.00068 -0.00041
Br11 -0.00096 -0.00172 -0.00090
Br12 0.00038 0.00160 0.00103
Br13 0.00023 0.00009 -0.00038
Br14 -0.00085 0.00183 -0.00126
Br15 0.00007 0.00079 -0.00002
Br16 -0.00110 -0.00004 0.00075
Br17 -0.00058 0.00042 -0.00056
Br18 0.00040 -0.00076 -0.00012
Br19 0.00054 0.00099 0.00127
Br20 0.00000 0.00014 -0.00013
Br21 0.00065 -0.00002 0.00081
Br22 -0.00030 -0.00225 0.00080
Br23 -0.00026 -0.00159 0.00026
Br24 -0.00051 -0.00042 0.00022
Tl1 0.00174 -0.00427 0.00130
Tl2 0.00004 0.01156 0.00364
Tl3 -0.00132 -0.00037 -0.00040
Tl4 -0.00039 0.00052 0.00092
Tl5 -0.00060 0.00068 -0.00062
Tl6 -0.00160 0.00116 -0.00394
Tl7 0.00004 -0.00116 0.00151
Tl8 -0.00008 -0.00152 0.00106
Tl9 0.00024 0.00064 -0.00080
Tl10 -0.00013 -0.00057 -0.00004
Tl11 0.00051 -0.00048 -0.00230
Tl12 -0.00142 0.00059 0.00195
Tl13 -0.00055 -0.00253 0.00328
Tl14 -0.00006 -0.00029 -0.00116
Tl15 0.00043 0.00186 -0.00073
Tl16 -0.00099 0.00045 -0.00367

Tl2 moved by 0.00005 0.00491 0.01417
Cl1 0.00041 0.00013 -0.00018
Cl2 0.00038 -0.00008 0.00059
Cl3 -0.00113 -0.00046 -0.00162
Cl4 -0.00064 0.00101 0.00090
Sc1 -0.00062 0.00378 0.00377
Sc2 -0.00127 0.00436 0.00256
Fe1 0.00375 -0.00327 0.00251
Fe2 0.00403 -0.00237 0.00051
Br1 -0.00062 0.00067 -0.00065
Br2 -0.00116 0.00005 -0.00114
Br3 -0.00005 -0.00046 -0.00004
Br4 -0.00054 -0.00035 -0.00116
Br5 0.00101 0.00186 0.00056
Br6 -0.00051 0.00097 -0.00032
Br7 -0.00048 -0.00134 -0.00143
Br8 -0.00176 -0.00033 0.00433
Br9 0.00111 -0.00104 0.00128
Br10 -0.00058 0.00009 -0.00094
Br11 -0.00019 -0.00136 0.00095
Br12 0.00036 0.00187 -0.00042
Br13 0.00043 -0.00192 -0.00188
Br14 -0.00017 -0.00079 0.00000
Br15 0.00018 0.00145 -0.00053
Br16 -0.00225 0.00051 0.00426
Br17 -0.00089 -0.00157 -0.00084
Br18 -0.00001 0.00009 0.00027
Br19 0.00070 0.00031 0.00020
Br20 0.00022 0.00081 0.00198
Br21 0.00080 -0.00021 -0.00143
Br22 -0.00031 -0.00043 0.00131
Br23 -0.00030 -0.00128 -0.00125
Br24 0.00074 0.00208 0.00217
Tl1 0.00003 0.00114 -0.00024
Tl2 -0.00106 -0.00766 -0.02248
Tl3 0.00050 -0.00051 -0.00257
Tl4 -0.00015 0.00080 0.00279
Tl5 -0.00194 -0.00124 0.00128
Tl6 0.00175 0.00305 0.00247
Tl7 -0.00031 -0.00019 -0.00176
Tl8 -0.00031 -0.00040 0.00125
Tl9 -0.00028 0.00064 0.00137
Tl10 -0.00011 -0.00051 0.00065
Tl11 0.00076 -0.00012 -0.00047
Tl12 -0.00005 0.00060 -0.00022
Tl13 -0.00098 -0.00168 -0.00018
Tl14 -0.00018 0.00071 -0.00088
Tl15 -0.00099 -0.00001 0.00132
Tl16 0.00272 0.00259 0.00337

Tl2 moved by -0.00005 -0.00491 -0.01417
Cl1 0.00019 0.00194 0.00204
Cl2 0.00068 0.00161 0.00115
Cl3 -0.00028 -0.00037 0.00024
Cl4 0.00035 0.00198 0.00206
Sc1 0.00122 -0.00379 -0.00238
Sc2 0.00101 -0.00470 -0.00424
Fe1 -0.00315 0.00356 -0.00011
Fe2 -0.00228 0.00411 -0.00161
Br1 -0.00021 -0.00170 -0.00262
Br2 0.00151 -0.00176 -0.00161
Br3 0.00057 -0.00013 0.00176
Br4 -0.00057 0.00038 0.00146
Br5 -0.00048 0.00053 -0.00157
Br6 0.00065 -0.00044 -0.00020
Br7 -0.00064 -0.00032 -0.00035
Br8 0.00153 -0.00030 -0.00512
Br9 0.00018 0.00076 -0.00039
Br10 -0.00038 -0.00175 0.00100
Br11 -0.00077 -0.00159 -0.00300
Br12 0.00016 0.00126 0.00255
Br13 0.00038 -0.00021 0.00029
Br14 -0.00117 0.00100 -0.00160
Br15 0.00042 -0.00024 0.00138
Br16 0.00085 0.00081 -0.00387
Br17 -0.00069 0.00030 -0.00043
Br18 0.00103 -0.00130 0.00032
Br19 0.00080 0.00136 0.00108
Br20 0.00063 -0.00153 -0.00010
Br21 0.00078 0.00054 0.00112
Br22 -0.00029 -0.00165 -0.00001
Br23 -0.00045 -0.00191 0.00167
Br24 0.00018 0.00121 -0.00192
Tl1 0.00077 -0.00126 0.00228
Tl2 0.00056 0.00628 0.02351
Tl3 -0.00040 0.00002 0.00114
Tl4 -0.00042 0.00021 -0.00138
Tl5 0.00028 -0.00029 -0.00181
Tl6 -0.00221 -0.00246 -0.00263
Tl7 0.00102 0.00175 0.00021
Tl8 -0.00044 -0.00034 0.00024
Tl9 0.00025 -0.00006 -0.00167
Tl10 -0.00060 -0.00003 -0.00147
Tl11 0.00046 -0.00082 -0.00464
Tl12 -0.00045 0.00099 0.00340
Tl13 0.00049 0.00044 0.00198
Tl14 -0.00039 0.00076 -0.00188
Tl15 0.00125 0.00081 -0.00176
Tl16 -0.00195 -0.00365 -0.00254

Tl3 moved by 0.01500 0.00003 0.00003
Cl1 0.00057 0.00105 0.00065
Cl2 -0.00018 0.00076 0.00079
Cl3 -0.00043 -0.00047 -0.00036
Cl4 0.00084 -0.00022 0.00020
Sc1 0.00092 -0.00101 0.00230
Sc2 -0.00060 0.00258 0.00603
Fe1 -0.00049 -0.00186 -0.00397
Fe2 0.00151 0.00192 -0.00210
Br1 0.00287 0.00132 -0.00249
Br2 -0.00005 -0.00047 -0.00146
Br3 0.00046 0.00019 0.00150
Br4 -0.00082 0.00030 -0.00072
Br5 0.00128 -0.00050 -0.00099
Br6 0.00168 -0.00003 -0.00036
Br7 -0.00006 -0.00067 -0.00101
Br8 -0.00121 -0.00007 -0.00023
Br9 0.00168 0.00116 0.00052
Br10 -0.00072 -0.00110 0.00095
Br11 -0.00099 -0.00146 -0.00107
Br12 0.00021 0.00153 0.00116
Br13 0.00061 -0.00155 -0.00146
Br14 -0.00109 0.00127 -0.00198
Br15 0.00008 0.00033 0.00077
Br16 -0.00137 0.00053 0.00014
Br17 -0.00197 -0.00087 -0.00064
Br18 0.00104 -0.00075 0.00041
Br19 0.00270 0.00126 0.00075
Br20 0.00025 -0.00073 0.00094
Br21 0.00060 0.00042 -0.00039
Br22 -0.00090 -0.00211 0.00192
Br23 -0.00044 -0.00160 0.00026
Br24 0.00983 0.00122 0.00000
Tl1 0.00333 -0.00123 0.00128
Tl2 0.00304 0.00066 0.00047
Tl3 -0.02424 -0.00088 0.00017
Tl4 0.00011 0.00047 0.00060
Tl5 -0.00172 -0.00152 0.00034
Tl6 0.00040 -0.00029 -0.00005
Tl7 0.00101 0.00142 -0.00072
Tl8 -0.00133 0.00055 -0.00003
Tl9 -0.00027 0.00023 -0.00037
Tl10 -0.00066 -0.00016 -0.00041
Tl11 0.00093 -0.00048 -0.00265
Tl12 -0.00106 0.00083 0.00158
Tl13 0.00279 -0.00138 0.00404
Tl14 -0.00079 0.00050 -0.00164
Tl15 -0.00037 0.00059 0.00007
Tl16 0.00302 0.00034 -0.00274

Tl3 moved by -0.01500 -0.00003 -0.00003
Cl1 0.00002 0.00102 0.00123
Cl2 0.00123 0.00075 0.00097
Cl3 -0.00098 -0.00036 -0.00103
Cl4 -0.00082 0.00302 0.00276
Sc1 -0.00033 0.00103 -0.00091
Sc2 0.00027 -0.00288 -0.00768
Fe1 0.00107 0.00207 0.00633
Fe2 0.00021 -0.00017 0.00103
Br1 -0.00339 -0.00226 -0.00093
Br2 0.00029 -0.00108 -0.00119
Br3 0.00006 -0.00077 0.00023
Br4 -0.00028 -0.00028 0.00102
Br5 -0.00062 0.00279 -0.00006
Br6 -0.00153 0.00056 -0.00018
Br7 -0.00106 -0.00100 -0.00076
Br8 0.00097 -0.00064 -0.00019
Br9 -0.00033 -0.00136 0.00043
Br10 -0.00023 -0.00056 -0.00087
Br11 0.00007 -0.00143 -0.00097
Br12 0.00031 0.00160 0.00098
Br13 0.00020 -0.00058 -0.00013
Br14 -0.00026 -0.00106 0.00038
Br15 0.00052 0.00087 0.00008
Br16 -0.00001 0.00089 -0.00006
Br17 0.00041 -0.00040 -0.00065
Br18 -0.00002 -0.00046 0.00017
Br19 -0.00118 0.00041 0.00055
Br20 0.00060 0.00001 0.00093
Br21 0.00098 -0.00010 0.00009
Br22 0.00026 0.00005 -0.00065
Br23 -0.00031 -0.00159 0.00016
Br24 -0.00983 0.00203 0.00024
Tl1 -0.00255 0.00116 0.00077
Tl2 -0.00353 -0.00209 0.00051
Tl3 0.02475 0.00036 -0.00153
Tl4 -0.00068 0.00053 0.00081
Tl5 0.00005 0.00000 -0.00087
Tl6 -0.00084 0.00094 -0.00008
Tl7 -0.00031 0.00013 -0.00082
Tl8 0.00057 -0.00128 0.00152
Tl9 0.00023 0.00036 0.00006
Tl10 -0.00005 -0.00038 -0.00041
Tl11 0.00028 -0.00046 -0.00246
Tl12 0.00055 0.00077 0.00160
Tl13 -0.00328 0.00016 -0.00231
Tl14 0.00023 0.00095 -0.00112
Tl15 0.00062 0.00022 -0.00051
Tl16 -0.00230 -0.00148 0.00358

Tl3 moved by 0.00006 0.01500 0.00001
Cl1 0.00030 0.00121 0.00141
Cl2 0.00103 0.00056 0.00121
Cl3 -0.00070 -0.00025 -0.00028
Cl4 -0.00176 0.00369 0.00172
Sc1 -0.00044 0.00205 -0.00149
Sc2 0.00257 -0.00448 0.00316
Fe1 -0.00185 -0.00349 0.00409
Fe2 0.00144 0.00277 -0.00238
Br1 0.00208 0.00119 -0.00197
Br2 0.00045 -0.00168 -0.00151
Br3 0.00035 -0.00049 0.00004
Br4 -0.00083 0.00058 -0.00031
Br5 -0.00050 0.00740 0.00019
Br6 -0.00014 0.00102 -0.00114
Br7 -0.00094 -0.00142 -0.00081
Br8 0.00046 0.00001 -0.00049
Br9 0.00140 0.00622 0.00072
Br10 -0.00025 -0.00031 -0.00028
Br11 -0.00053 -0.00237 -0.00055
Br12 0.00027 0.00147 0.00171
Br13 0.00030 -0.00133 -0.00179
Br14 0.00031 -0.00129 0.00100
Br15 0.00016 0.00015 0.00061
Br16 -0.00113 0.00047 0.00029
Br17 -0.00150 -0.00032 -0.00101
Br18 0.00090 -0.00114 0.00029
Br19 0.00111 0.00170 -0.00016
Br20 0.00010 -0.00123 0.00065
Br21 0.00098 -0.00030 0.00011
Br22 -0.00113 -0.00239 0.00244
Br23 -0.00037 -0.00144 -0.00067
Br24 0.00001 0.00260 0.00048
Tl1 0.00103 0.00006 0.00070
Tl2 -0.00094 -0.00055 0.00017
Tl3 -0.00076 -0.01314 -0.00569
Tl4 -0.00028 0.00058 0.00116
Tl5 -0.00108 -0.00069 -0.00125
Tl6 -0.00096 0.00147 0.00016
Tl7 0.00117 0.00204 -0.00047
Tl8 -0.00007 -0.00035 -0.00031
Tl9 -0.00001 0.00027 0.00014
Tl10 -0.00036 -0.00025 -0.00011
Tl11 0.00059 -0.00054 -0.00271
Tl12 -0.00032 0.00267 0.00175
Tl13 -0.00051 -0.00146 0.00058
Tl14 -0.00098 0.00126 -0.00027
Tl15 0.00076 0.00085 0.00083
Tl16 0.00058 -0.00134 0.00002

Tl3 moved by -0.00006 -0.01500 -0.00001
Cl1 0.00030 0.00087 0.00047
Cl2 0.00003 0.00097 0.00054
Cl3 -0.00070 -0.00059 -0.00112
Cl4 0.00155 -0.00080 0.00115
Sc1 0.00102 -0.00203 0.00286
Sc2 -0.00283 0.00404 -0.00482
Fe1 0.00249 0.00382 -0.00174
Fe2 0.00027 -0.00103 0.00133
Br1 -0.00294 -0.00225 -0.00127
Br2 -0.00021 0.00013 -0.00115
Br3 0.00016 -0.00009 0.00169
Br4 -0.00029 -0.00055 0.00062
Br5 0.00123 -0.00532 -0.00132
Br6 0.00029 -0.00050 0.00063
Br7 -0.00018 -0.00025 -0.00095
Br8 -0.00072 -0.00073 0.00006
Br9 0.00003 -0.00617 0.00031
Br10 -0.00071 -0.00135 0.00035
Br11 -0.00041 -0.00053 -0.00150
Br12 0.00025 0.00167 0.00043
Br13 0.00051 -0.00079 0.00019
Br14 -0.00165 0.00152 -0.00259
Br15 0.00044 0.00106 0.00023
Br16 -0.00025 0.00092 -0.00022
Br17 -0.00008 -0.00094 -0.00027
Br18 0.00011 -0.00007 0.00029
Br19 0.00041 -0.00002 0.00143
Br20 0.00075 0.00052 0.00121
Br21 0.00060 0.00061 -0.00041
Br22 0.00050 0.00031 -0.00119
Br23 -0.00038 -0.00176 0.00108
Br24 0.00087 0.00064 -0.00024
Tl1 -0.00022 -0.00021 0.00133
Tl2 0.00049 -0.00081 0.00082
Tl3 0.00059 0.01266 0.00428
Tl4 -0.00029 0.00043 0.00026
Tl5 -0.00056 -0.00082 0.00073
Tl6 0.00054 -0.00083 -0.00029
Tl7 -0.00046 -0.00048 -0.00106
Tl8 -0.00068 -0.00039 0.00180
Tl9 -0.00002 0.00032 -0.00046
Tl10 -0.00035 -0.00029 -0.00070
Tl11 0.00062 -0.00040 -0.00240
Tl12 -0.00020 -0.00108 0.00142
Tl13 0.00002 0.00020 0.00123
Tl14 0.00041 0.00019 -0.00248
Tl15 -0.00051 -0.00004 -0.00129
Tl16 0.00014 0.00025 0.00074

Tl3 moved by 0.00005 0.00491 0.01417
Cl1 0.00005 0.00141 0.00071
Cl2 0.00096 0.00100 0.00098
Cl3 -0.00043 -0.00005 -0.00090
Cl4 0.00043 0.00213 0.00284
Sc1 0.00023 -0.00019 0.00069
Sc2 0.00610 0.00160 0.00587
Fe1 -0.00468 0.00113 0.00602
Fe2 0.00091 0.00073 -0.00054
Br1 -0.00264 -0.00031 0.00026
Br2 0.00020 -0.00085 -0.00098
Br3 0.00050 -0.00162 -0.00060
Br4 -0.00139 0.00048 -0.00144
Br5 0.00000 0.00480 0.00070
Br6 0.00145 0.00018 0.00114
Br7 -0.00081 -0.00089 -0.00134
Br8 0.00087 -0.00075 -0.00040
Br9 0.00066 0.00279 0.00140
Br10 0.00027 -0.00039 -0.00130
Br11 -0.00052 -0.00235 0.00013
Br12 0.00023 0.00223 -0.00025
Br13 0.00016 -0.00255 -0.00248
Br14 -0.00078 0.00038 -0.00003
Br15 0.00032 0.00044 -0.00017
Br16 -0.00108 0.00094 0.00010
Br17 -0.00193 -0.00113 -0.00087
Br18 0.00076 -0.00064 -0.00007
Br19 -0.00030 0.00109 0.00232
Br20 0.00037 -0.00036 0.00126
Br21 0.00082 0.00005 -0.00071
Br22 -0.00019 -0.00079 0.00126
Br23 -0.00037 -0.00168 -0.00176
Br24 0.00091 0.00221 0.00252
Tl1 0.00123 -0.00033 -0.00076
Tl2 -0.00106 -0.00093 -0.00136
Tl3 0.00048 -0.00917 -0.02118
Tl4 -0.00033 0.00094 0.00207
Tl5 -0.00054 -0.00287 0.00088
Tl6 -0.00097 0.00153 -0.00008
Tl7 0.00108 0.00197 -0.00077
Tl8 -0.00054 -0.00235 0.00177
Tl9 -0.00017 -0.00004 0.00224
Tl10 -0.00018 -0.00051 0.00186
Tl11 0.00058 -0.00061 -0.00177
Tl12 -0.00032 0.00156 0.00056
Tl13 0.00032 -0.00137 0.00074
Tl14 -0.00131 0.00249 0.00001
Tl15 0.00116 0.00204 0.00116
Tl16 -0.00052 -0.00139 0.00024

Tl3 moved by -0.00005 -0.00491 -0.01417
Cl1 0.00055 0.00066 0.00115
Cl2 0.00009 0.00053 0.00076
Cl3 -0.00097 -0.00078 -0.00049
Cl4 -0.00058 0.00074 0.00009
Sc1 0.00036 0.00018 0.00074
Sc2 -0.00624 -0.00195 -0.00751
Fe1 0.00542 -0.00087 -0.00367
Fe2 0.00081 0.00104 -0.00056
Br1 0.00187 -0.00071 -0.00356
Br2 0.00004 -0.00070 -0.00168
Br3 0.00001 0.00105 0.00233
Br4 0.00026 -0.00044 0.00174
Br5 0.00068 -0.00263 -0.00176
Br6 -0.00134 0.00035 -0.00191
Br7 -0.00031 -0.00077 -0.00044
Br8 -0.00114 0.00003 -0.00004
Br9 0.00070 -0.00290 -0.00044
Br10 -0.00124 -0.00128 0.00137
Br11 -0.00042 -0.00055 -0.00218
Br12 0.00029 0.00090 0.00239
Br13 0.00064 0.00042 0.00089
Br14 -0.00056 -0.00016 -0.00159
Br15 0.00029 0.00076 0.00102
Br16 -0.00030 0.00046 -0.00001
Br17 0.00034 -0.00013 -0.00041
Br18 0.00026 -0.00058 0.00066
Br19 0.00178 0.00059 -0.00078
Br20 0.00048 -0.00036 0.00061
Br21 0.00077 0.00028 0.00040
Br22 -0.00046 -0.00128 0.00003
Br23 -0.00038 -0.00152 0.00218
Br24 -0.00008 0.00103 -0.00227
Tl1 -0.00041 0.00019 0.00279
Tl2 0.00060 -0.00043 0.00235
Tl3 -0.00069 0.00868 0.01972
Tl4 -0.00024 0.00006 -0.00066
Tl5 -0.00110 0.00133 -0.00141
Tl6 0.00055 -0.00090 -0.00005
Tl7 -0.00037 -0.00040 -0.00077
Tl8 -0.00021 0.00162 -0.00028
Tl9 0.00014 0.00061 -0.00253
Tl10 -0.00053 -0.00003 -0.00270
Tl11 0.00064 -0.00032 -0.00334
Tl12 -0.00020 0.00003 0.00261
Tl13 -0.00083 0.00013 0.00107
Tl14 0.00073 -0.00101 -0.00277
Tl15 -0.00092 -0.00126 -0.00161
Tl16 0.00121 0.00027 0.00051

Tl4 moved by 0.01500 0.00003 0.00003
Cl1 0.00009 0.00141 0.00080
Cl2 0.00105 0.00101 0.00068
Cl3 -0.00086 -0.00070 -0.00057
Cl4 0.00013 0.00086 0.00063
Sc1 0.00102 -0.00115 0.00250
Sc2 -0.00075 0.00225 0.00532
Fe1 -0.00072 -0.00198 -0.00395
Fe2 0.00158 0.00177 -0.00215
Br1 -0.00018 -0.00009 -0.00104
Br2 0.00044 -0.00074 -0.00159
Br3 0.00371 0.00182 -0.00006
Br4 0.00036 0.00104 0.00015
Br5 0.00009 0.00094 0.00043
Br6 -0.00099 0.00053 -0.00027
Br7 -0.00128 -0.00079 -0.00102
Br8 0.00157 -0.00071 -0.00064
Br9 0.00039 0.00010 -0.00056
Br10 0.00039 -0.00194 -0.00012
Br11 -0.00050 -0.00145 -0.00104
Br12 -0.00032 0.00157 0.00105
Br13 0.00302 -0.00291 -0.00020
Br14 -0.00091 0.00036 -0.00110
Br15 -0.00033 -0.00049 0.00165
Br16 -0.00016 0.00057 0.00016
Br17 0.00104 -0.00024 -0.00046
Br18 -0.00027 -0.00068 0.00038
Br19 -0.00039 0.00052 0.00066
Br20 0.00077 -0.00035 0.00119
Br21 0.00038 0.00152 -0.00137
Br22 -0.00055 -0.00126 0.00093
Br23 0.01032 -0.00155 0.00012
Br24 0.00037 0.00160 0.00015
Tl1 0.00012 -0.00015 0.00089
Tl2 -0.00054 -0.00059 0.00060
Tl3 0.00046 -0.00024 -0.00077
Tl4 -0.02725 0.00015 0.00067
Tl5 -0.00019 -0.00013 -0.00025
Tl6 -0.00129 0.00113 -0.00077
Tl7 -0.00068 -0.00011 0.00003
Tl8 0.00022 -0.00104 0.00077
Tl9 0.00304 -0.00119 0.00000
Tl10 0.00264 0.00101 -0.00064
Tl11 -0.00021 -0.00049 -0.00265
Tl12 0.00007 0.00078 0.00157
Tl13 -0.00070 -0.00039 0.00120
Tl14 0.00271 0.00171 -0.00460
Tl15 0.00322 -0.00051 0.00319
Tl16 -0.00013 -0.00079 0.00013

Tl4 moved by -0.01500 -0.00003 -0.00003
Cl1 0.00051 0.00066 0.00107
Cl2 0.00001 0.00052 0.00106
Cl3 -0.00054 -0.00013 -0.00082
Cl4 -0.00033 0.00201 0.00224
Sc1 -0.00044 0.00116 -0.00110
Sc2 0.00057 -0.00269 -0.00702
Fe1 0.00143 0.00231 0.00635
Fe2 0.00014 -0.00002 0.00108
Br1 -0.00065 -0.00094 -0.00221
Br2 -0.00020 -0.00081 -0.00107
Br3 -0.00353 -0.00250 0.00196
Br4 -0.00154 -0.00108 0.00008
Br5 0.00048 0.00143 -0.00140
Br6 0.00111 0.00000 -0.00025
Br7 0.00016 -0.00087 -0.00075
Br8 -0.00184 0.00000 0.00024
Br9 0.00088 -0.00037 0.00145
Br10 -0.00141 0.00035 0.00026
Br11 -0.00043 -0.00145 -0.00100
Br12 0.00082 0.00157 0.00109
Br13 -0.00252 0.00088 -0.00155
Br14 -0.00042 -0.00016 -0.00049
Br15 0.00094 0.00170 -0.00081
Br16 -0.00122 0.00083 -0.00007
Br17 -0.00264 -0.00102 -0.00085
Br18 0.00128 -0.00054 0.00021
Br19 0.00188 0.00115 0.00062
Br20 0.00008 -0.00037 0.00068
Br21 0.00122 -0.00121 0.00107
Br22 -0.00008 -0.00080 0.00033
Br23 -0.01016 -0.00164 0.00030
Br24 0.00052 0.00164 0.00010
Tl1 0.00068 0.00002 0.00115
Tl2 0.00007 -0.00079 0.00038
Tl3 -0.00034 -0.00024 -0.00066
Tl4 0.02639 0.00086 0.00071
Tl5 -0.00145 -0.00138 -0.00027
Tl6 0.00088 -0.00049 0.00063
Tl7 0.00141 0.00167 -0.00157
Tl8 -0.00096 0.00030 0.00072
Tl9 -0.00306 0.00172 -0.00031
Tl10 -0.00333 -0.00151 -0.00017
Tl11 0.00142 -0.00044 -0.00246
Tl12 -0.00058 0.00081 0.00161
Tl13 0.00019 -0.00086 0.00058
Tl14 -0.00328 -0.00023 0.00178
Tl15 -0.00297 0.00128 -0.00357
Tl16 0.00082 -0.00032 0.00066

Tl4 moved by 0.00006 0.01500 0.00001
Cl1 0.00063 0.00010 0.00077
Cl2 0.00009 0.00011 0.00102
Cl3 -0.00100 -0.00131 -0.00096
Cl4 -0.00020 0.00127 0.00043
Sc1 -0.00044 0.00209 -0.00155
Sc2 0.00236 -0.00438 0.00280
Fe1 -0.00181 -0.00339 0.00398
Fe2 0.00139 0.00269 -0.00234
Br1 -0.00032 -0.00067 -0.00239
Br2 0.00016 -0.00057 -0.00088
Br3 0.00283 0.00136 0.00047
Br4 0.00002 0.00585 0.00022
Br5 0.00051 0.00167 -0.00079
Br6 0.00061 0.00061 -0.00051
Br7 -0.00006 -0.00109 -0.00055
Br8 -0.00029 0.00035 -0.00088
Br9 0.00038 0.00041 0.00007
Br10 -0.00107 0.00467 0.00032
Br11 -0.00047 -0.00155 -0.00039
Br12 0.00019 0.00067 0.00155
Br13 -0.00212 0.00087 -0.00112
Br14 -0.00048 -0.00038 -0.00051
Br15 -0.00049 -0.00086 0.00207
Br16 -0.00029 0.00015 0.00004
Br17 -0.00050 0.00027 -0.00133
Br18 0.00005 -0.00086 0.00054
Br19 0.00018 0.00118 0.00031
Br20 0.00043 -0.00018 0.00131
Br21 0.00164 -0.00128 0.00154
Br22 -0.00044 -0.00148 0.00081
Br23 -0.00035 -0.00086 0.00051
Br24 0.00045 0.00178 -0.00073
Tl1 0.00041 -0.00004 0.00127
Tl2 -0.00023 -0.00070 0.00081
Tl3 0.00003 -0.00017 -0.00027
Tl4 -0.00058 -0.01109 -0.00301
Tl5 -0.00001 0.00049 0.00004
Tl6 0.00011 0.00035 -0.00118
Tl7 0.00018 0.00093 -0.00172
Tl8 -0.00118 0.00095 0.00097
Tl9 0.00044 0.00034 -0.00043
Tl10 -0.00085 -0.00007 -0.00066
Tl11 0.00059 0.00151 -0.00229
Tl12 -0.00026 0.00075 0.00145
Tl13 0.00041 -0.00016 0.00192
Tl14 -0.00014 0.00006 -0.00171
Tl15 -0.00013 -0.00037 -0.00053
Tl16 -0.00039 -0.00004 0.00152

Tl4 moved by -0.00006 -0.01500 -0.00001
Cl1 -0.00004 0.00198 0.00110
Cl2 0.00096 0.00141 0.00073
Cl3 -0.00040 0.00048 -0.00043
Cl4 0.00001 0.00158 0.00245
Sc1 0.00104 -0.00210 0.00298
Sc2 -0.00261 0.00408 -0.00451
Fe1 0.00246 0.00361 -0.00158
Fe2 0.00034 -0.00093 0.00125
Br1 -0.00051 -0.00036 -0.00087
Br2 0.00008 -0.00099 -0.00179
Br3 -0.00229 -0.00191 0.00124
Br4 -0.00129 -0.00612 -0.00007
Br5 0.00008 0.00070 -0.00017
Br6 -0.00046 -0.00007 0.00000
Br7 -0.00106 -0.00059 -0.00122
Br8 0.00002 -0.00105 0.00046
Br9 0.00091 -0.00069 0.00081
Br10 -0.00002 -0.00605 -0.00011
Br11 -0.00046 -0.00135 -0.00166
Br12 0.00033 0.00247 0.00059
Br13 0.00294 -0.00302 -0.00047
Br14 -0.00086 0.00058 -0.00109
Br15 0.00109 0.00208 -0.00121
Br16 -0.00109 0.00125 0.00005
Br17 -0.00110 -0.00154 0.00005
Br18 0.00096 -0.00035 0.00005
Br19 0.00133 0.00049 0.00096
Br20 0.00042 -0.00053 0.00057
Br21 -0.00004 0.00157 -0.00185
Br22 -0.00020 -0.00058 0.00046
Br23 -0.00041 -0.00233 -0.00009
Br24 0.00044 0.00146 0.00097
Tl1 0.00039 -0.00008 0.00077
Tl2 -0.00025 -0.00068 0.00016
Tl3 0.00009 -0.00031 -0.00116
Tl4 0.00027 0.01214 0.00443
Tl5 -0.00163 -0.00201 -0.00057
Tl6 -0.00054 0.00030 0.00106
Tl7 0.00052 0.00062 0.00018
Tl8 0.00043 -0.00168 0.00052
Tl9 -0.00049 0.00026 0.00013
Tl10 0.00013 -0.00049 -0.00016
Tl11 0.00062 -0.00245 -0.00282
Tl12 -0.00025 0.00084 0.00173
Tl13 -0.00091 -0.00109 -0.00013
Tl14 -0.00043 0.00138 -0.00103
Tl15 0.00037 0.00119 0.00006
Tl16 0.00111 -0.00107 -0.00074

Tl4 moved by 0.00005 0.00491 0.01417
Cl1 0.00033 0.00102 0.00129
Cl2 0.00030 0.00064 0.00056
Cl3 -0.00075 -0.00045 -0.00043
Cl4 -0.00028 -0.00004 -0.00032
Sc1 0.00019 -0.00007 0.00050
Sc2 0.00544 0.00112 0.00534
Fe1 -0.00462 0.00126 0.00586
Fe2 0.00096 0.00083 -0.00059
Br1 -0.00019 -0.00180 -0.00301
Br2 -0.00016 -0.00039 -0.00155
Br3 -0.00265 -0.00030 0.00309
Br4 -0.00058 0.00277 0.00098
Br5 0.00103 0.00158 -0.00178
Br6 0.00103 -0.00016 -0.00038
Br7 -0.00010 -0.00066 -0.00073
Br8 0.00128 -0.00046 0.00159
Br9 -0.00016 0.00033 -0.00107
Br10 -0.00068 0.00218 0.00098
Br11 -0.00048 -0.00084 -0.00228
Br12 0.00023 0.00072 0.00222
Br13 0.00245 -0.00077 0.00117
Br14 -0.00068 -0.00008 -0.00134
Br15 0.00043 0.00080 0.00103
Br16 -0.00048 0.00060 -0.00026
Br17 -0.00177 -0.00052 -0.00042
Br18 0.00007 -0.00041 0.00036
Br19 -0.00026 0.00039 0.00041
Br20 0.00071 -0.00005 0.00070
Br21 0.00070 0.00036 0.00067
Br22 -0.00026 -0.00120 0.00003
Br23 -0.00024 -0.00118 0.00243
Br24 0.00044 0.00152 -0.00181
Tl1 0.00028 -0.00031 0.00320
Tl2 -0.00003 -0.00089 0.00276
Tl3 -0.00005 0.00021 0.00064
Tl4 -0.00027 -0.00679 -0.01860
Tl5 -0.00010 0.00043 -0.00022
Tl6 -0.00038 -0.00157 0.00094
Tl7 0.00049 -0.00109 0.00037
Tl8 -0.00114 0.00093 0.00069
Tl9 0.00078 0.00011 -0.00189
Tl10 -0.00095 -0.00053 -0.00218
Tl11 0.00055 0.00027 -0.00356
Tl12 -0.00029 0.00067 0.00239
Tl13 0.00081 0.00102 0.00224
Tl14 -0.00092 0.00000 -0.00147
Tl15 0.00071 -0.00034 -0.00034
Tl16 -0.00071 0.00114 0.00179

Tl4 moved by -0.00005 -0.00491 -0.01417
Cl1 0.00026 0.00104 0.00058
Cl2 0.00075 0.00088 0.00119
Cl3 -0.00065 -0.00038 -0.00097
Cl4 0.00009 0.00291 0.00320
Sc1 0.00039 0.00010 0.00086
Sc2 -0.00580 -0.00151 -0.00707
Fe1 0.00517 -0.00097 -0.00345
Fe2 0.00075 0.00091 -0.00046
Br1 -0.00064 0.00077 -0.00025
Br2 0.00039 -0.00116 -0.00110
Br3 0.00309 -0.00029 -0.00133
Br4 -0.00063 -0.00292 -0.00076
Br5 -0.00043 0.00079 0.00082
Br6 -0.00089 0.00069 -0.00012
Br7 -0.00101 -0.00102 -0.00104
Br8 -0.00151 -0.00025 -0.00175
Br9 0.00145 -0.00061 0.00195
Br10 -0.00036 -0.00367 -0.00083
Br11 -0.00045 -0.00206 0.00023
Br12 0.00029 0.00242 -0.00008
Br13 -0.00171 -0.00135 -0.00280
Br14 -0.00066 0.00027 -0.00025
Br15 0.00018 0.00042 -0.00021
Br16 -0.00090 0.00081 0.00033
Br17 0.00021 -0.00074 -0.00105
Br18 0.00095 -0.00081 0.00022
Br19 0.00177 0.00128 0.00086
Br20 0.00014 -0.00067 0.00116
Br21 0.00090 -0.00006 -0.00095
Br22 -0.00037 -0.00085 0.00123
Br23 -0.00047 -0.00201 -0.00201
Br24 0.00045 0.00172 0.00205
Tl1 0.00053 0.00020 -0.00117
Tl2 -0.00044 -0.00050 -0.00176
Tl3 0.00017 -0.00069 -0.00208
Tl4 0.00005 0.00781 0.01995
Tl5 -0.00155 -0.00195 -0.00030
Tl6 -0.00004 0.00219 -0.00108
Tl7 0.00021 0.00266 -0.00190
Tl8 0.00039 -0.00166 0.00079
Tl9 -0.00083 0.00049 0.00159
Tl10 0.00022 -0.00004 0.00135
Tl11 0.00068 -0.00120 -0.00156
Tl12 -0.00023 0.00092 0.00078
Tl13 -0.00130 -0.00224 -0.00046
Tl14 0.00037 0.00146 -0.00126
Tl15 -0.00045 0.00114 -0.00014
Tl16 0.00144 -0.00228 -0.00101

Tl5 moved by 0.01500 0.00003 0.00003
Cl1 0.00022 0.00108 0.00103
Cl2 0.00036 0.00069 0.00084
Cl3 -0.00118 -0.00206 -0.00345
Cl4 0.00153 0.00135 -0.00036
Sc1 0.00046 0.00005 0.00077
Sc2 -0.00442 0.00449 -0.00135
Fe1 0.00013 0.00001 0.00124
Fe2 0.01182 0.00474 0.00189
Br1 -0.00036 -0.00040 -0.00157
Br2 -0.00008 -0.00076 -0.00146
Br3 0.00036 -0.00023 0.00088
Br4 0.00041 -0.00147 0.00110
Br5 0.00040 0.00126 -0.00057
Br6 0.00019 0.00024 -0.00016
Br7 -0.00053 -0.00098 -0.00076
Br8 -0.00011 -0.00040 -0.00013
Br9 0.00143 -0.00053 0.00072
Br10 -0.00029 -0.00093 -0.00005
Br11 -0.00023 -0.00125 -0.00075
Br12 0.00105 0.00186 0.00096
Br13 0.00118 -0.00173 -0.00096
Br14 -0.00075 -0.00005 -0.00089
Br15 -0.00074 0.00022 0.00080
Br16 0.00013 0.00015 -0.00084
Br17 -0.00144 -0.00098 -0.00050
Br18 0.00164 0.00293 0.00051
Br19 0.00491 -0.00333 0.00085
Br20 -0.00055 -0.00068 0.00074
Br21 0.00056 0.00020 -0.00020
Br22 -0.00124 -0.00157 0.00143
Br23 -0.00071 -0.00146 0.00047
Br24 0.00021 0.00171 0.00004
Tl1 0.00061 0.00013 0.00094
Tl2 0.00112 -0.00092 -0.00062
Tl3 -0.00082 -0.00050 -0.00032
Tl4 0.00034 0.00131 0.00119
Tl5 -0.01961 -0.00110 0.00145
Tl6 -0.00016 0.00029 0.00000
Tl7 -0.00019 -0.00064 -0.00096
Tl8 -0.00047 -0.00050 0.00114
Tl9 -0.00123 -0.00077 -0.00197
Tl10 -0.00085 -0.00004 -0.00131
Tl11 0.00345 -0.00076 -0.00183
Tl12 -0.00066 0.00148 0.00251
Tl13 -0.00012 -0.00054 0.00089
Tl14 0.00015 0.00112 -0.00163
Tl15 0.00011 0.00033 -0.00021
Tl16 0.00395 -0.00102 0.00048

Tl5 moved by -0.01500 -0.00003 -0.00003
Cl1 0.00036 0.00100 0.00084
Cl2 0.00069 0.00083 0.00090
Cl3 -0.00050 0.00122 0.00220
Cl4 -0.00169 0.00156 0.00320
Sc1 0.00013 -0.00004 0.00063
Sc2 0.00412 -0.00487 -0.00034
Fe1 0.00052 0.00027 0.00114
Fe2 -0.01009 -0.00314 -0.00299
Br1 -0.00047 -0.00063 -0.00168
Br2 0.00031 -0.00079 -0.00120
Br3 0.00016 -0.00036 0.00085
Br4 -0.00148 0.00154 -0.00076
Br5 0.00019 0.00111 -0.00039
Br6 -0.00005 0.00028 -0.00035
Br7 -0.00059 -0.00069 -0.00100
Br8 -0.00015 -0.00032 -0.00029
Br9 -0.00015 0.00026 0.00016
Br10 -0.00067 -0.00073 0.00012
Br11 -0.00070 -0.00164 -0.00129
Br12 -0.00052 0.00126 0.00123
Br13 -0.00037 -0.00039 -0.00063
Br14 -0.00059 0.00025 -0.00070
Br15 0.00133 0.00101 0.00003
Br16 -0.00117 0.00115 0.00089
Br17 -0.00013 -0.00028 -0.00078
Br18 -0.00068 -0.00424 0.00007
Br19 -0.00346 0.00518 0.00040
Br20 0.00139 -0.00001 0.00114
Br21 0.00102 0.00012 -0.00011
Br22 0.00050 -0.00049 -0.00023
Br23 -0.00004 -0.00173 -0.00004
Br24 0.00067 0.00153 0.00022
Tl1 0.00019 -0.00026 0.00110
Tl2 -0.00160 -0.00046 0.00158
Tl3 0.00095 0.00002 -0.00110
Tl4 -0.00091 -0.00031 0.00022
Tl5 0.01804 -0.00037 -0.00199
Tl6 -0.00026 0.00035 -0.00013
Tl7 0.00087 0.00219 -0.00058
Tl8 -0.00028 -0.00022 0.00032
Tl9 0.00123 0.00134 0.00166
Tl10 0.00016 -0.00049 0.00048
Tl11 -0.00227 -0.00018 -0.00324
Tl12 0.00015 0.00011 0.00067
Tl13 -0.00038 -0.00070 0.00089
Tl14 -0.00070 0.00033 -0.00114
Tl15 0.00014 0.00047 -0.00024
Tl16 -0.00323 -0.00004 0.00029

Tl5 moved by 0.00006 0.01500 0.00001
Cl1 0.00009 0.00130 0.00143
Cl2 0.00066 0.00080 0.00107
Cl3 -0.00160 0.00142 -0.00004
Cl4 0.00043 0.00211 0.00021
Sc1 0.00035 -0.00064 0.00072
Sc2 0.00330 0.01157 -0.00134
Fe1 0.00034 0.00049 0.00100
Fe2 0.00635 -0.00015 0.00011
Br1 -0.00046 -0.00078 -0.00109
Br2 -0.00009 -0.00060 -0.00151
Br3 0.00017 -0.00059 0.00049
Br4 -0.00061 -0.00018 0.00024
Br5 0.00017 0.00146 -0.00035
Br6 0.00011 -0.00008 0.00049
Br7 -0.00067 -0.00049 -0.00163
Br8 -0.00011 -0.00035 -0.00037
Br9 0.00068 -0.00235 0.00153
Br10 -0.00023 -0.00145 0.00026
Br11 -0.00015 -0.00168 -0.00191
Br12 0.00041 0.00310 0.00152
Br13 0.00071 -0.00375 -0.00176
Br14 -0.00086 -0.00016 -0.00072
Br15 -0.00017 -0.00002 0.00099
Br16 -0.00266 0.00170 -0.00016
Br17 -0.00229 -0.00246 -0.00039
Br18 0.00181 0.00795 0.00082
Br19 -0.00282 0.00691 0.00012
Br20 -0.00001 -0.00132 0.00022
Br21 0.00105 0.00072 -0.00058
Br22 -0.00028 0.00052 -0.00012
Br23 -0.00062 -0.00232 0.00009
Br24 0.00065 0.00168 0.00075
Tl1 0.00064 0.00092 0.00073
Tl2 0.00039 -0.00215 0.00049
Tl3 -0.00070 -0.00017 -0.00297
Tl4 0.00034 0.00176 0.00154
Tl5 -0.00103 -0.03028 0.00008
Tl6 -0.00017 -0.00013 0.00035
Tl7 -0.00112 0.00382 -0.00029
Tl8 -0.00035 0.00045 -0.00057
Tl9 -0.00142 -0.00071 0.00382
Tl10 -0.00002 0.00175 -0.00230
Tl11 -0.00013 -0.00135 -0.00314
Tl12 -0.00002 0.00128 0.00325
Tl13 -0.00014 -0.00026 0.00046
Tl14 -0.00060 0.00493 -0.00179
Tl15 0.00004 0.00030 0.00004
Tl16 0.00065 -0.00255 0.00023

Tl5 moved by -0.00006 -0.01500 -0.00001
Cl1 0.00050 0.00077 0.00045
Cl2 0.00040 0.00073 0.00068
Cl3 0.00019 -0.00227 -0.00136
Cl4 -0.00057 0.00085 0.00260
Sc1 0.00024 0.00064 0.00067
Sc2 -0.00348 -0.01179 -0.00037
Fe1 0.00031 -0.00021 0.00138
Fe2 -0.00475 0.00202 -0.00117
Br1 -0.00037 -0.00026 -0.00216
Br2 0.00033 -0.00095 -0.00115
Br3 0.00034 0.00001 0.00123
Br4 -0.00044 0.00033 0.00012
Br5 0.00041 0.00091 -0.00061
Br6 0.00003 0.00060 -0.00100
Br7 -0.00044 -0.00118 -0.00014
Br8 -0.00015 -0.00037 -0.00006
Br9 0.00060 0.00207 -0.00063
Br10 -0.00073 -0.00022 -0.00019
Br11 -0.00078 -0.00122 -0.00012
Br12 0.00010 0.00001 0.00071
Br13 0.00009 0.00161 0.00016
Br14 -0.00048 0.00036 -0.00086
Br15 0.00077 0.00121 -0.00014
Br16 0.00137 -0.00031 0.00024
Br17 0.00070 0.00120 -0.00089
Br18 -0.00104 -0.00977 -0.00026
Br19 0.00408 -0.00478 0.00111
Br20 0.00087 0.00059 0.00165
Br21 0.00054 -0.00040 0.00027
Br22 -0.00036 -0.00258 0.00138
Br23 -0.00014 -0.00088 0.00032
Br24 0.00024 0.00157 -0.00050
Tl1 0.00017 -0.00104 0.00130
Tl2 -0.00086 0.00075 0.00051
Tl3 0.00082 -0.00031 0.00151
Tl4 -0.00091 -0.00075 -0.00012
Tl5 -0.00028 0.02857 -0.00059
Tl6 -0.00025 0.00076 -0.00048
Tl7 0.00186 -0.00226 -0.00125
Tl8 -0.00040 -0.00118 0.00203
Tl9 0.00138 0.00125 -0.00409
Tl10 -0.00069 -0.00228 0.00150
Tl11 0.00133 0.00041 -0.00199
Tl12 -0.00051 0.00032 -0.00009
Tl13 -0.00035 -0.00098 0.00131
Tl14 0.00002 -0.00346 -0.00096
Tl15 0.00021 0.00050 -0.00048
Tl16 0.00006 0.00140 0.00056

Tl5 moved by 0.00005 0.00491 0.01417
Cl1 0.00055 0.00096 0.00018
Cl2 0.00044 0.00073 0.00037
Cl3 -0.00216 0.00122 0.00311
Cl4 -0.00085 0.00278 0.00430
Sc1 -0.00005 0.00034 0.00252
Sc2 0.00027 0.00094 -0.00656
Fe1 0.00004 -0.00050 0.00279
Fe2 0.00278 0.00101 -0.00483
Br1 -0.00052 -0.00026 -0.00220
Br2 0.00018 -0.00132 -0.00226
Br3 0.00009 -0.00070 0.00020
Br4 0.00090 0.00015 0.00361
Br5 0.00046 0.00175 -0.00180
Br6 0.00009 0.00051 -0.00053
Br7 -0.00033 -0.00094 -0.00195
Br8 -0.00016 -0.00022 -0.00076
Br9 0.00064 -0.00042 0.00098
Br10 -0.00033 -0.00030 -0.00065
Br11 -0.00012 -0.00213 -0.00206
Br12 0.00107 -0.00069 0.01192
Br13 0.00055 -0.00149 -0.00020
Br14 -0.00065 0.00007 -0.00161
Br15 -0.00006 0.00046 0.00186
Br16 -0.00154 0.00088 0.00078
Br17 -0.00112 -0.00102 0.00001
Br18 0.00135 0.00296 0.00098
Br19 -0.00072 0.00426 0.00114
Br20 0.00020 -0.00103 0.00080
Br21 0.00109 0.00020 -0.00099
Br22 -0.00164 -0.00167 0.00213
Br23 0.00003 -0.00213 0.00052
Br24 0.00040 0.00199 -0.00010
Tl1 0.00030 0.00018 0.00146
Tl2 -0.00038 -0.00083 0.00192
Tl3 0.00038 -0.00115 0.00003
Tl4 -0.00007 0.00120 0.00091
Tl5 0.00068 -0.01005 -0.01906
Tl6 -0.00014 0.00049 0.00096
Tl7 -0.00027 0.00222 -0.00131
Tl8 -0.00056 -0.00139 0.00312
Tl9 -0.00284 0.00396 0.00254
Tl10 -0.00143 -0.00194 -0.00129
Tl11 0.00331 -0.00112 -0.00290
Tl12 0.00007 0.00191 0.00317
Tl13 -0.00024 -0.00088 0.00147
Tl14 -0.00019 0.00176 -0.00214
Tl15 0.00008 0.00060 0.00040
Tl16 0.00042 -0.00135 -0.00099

Tl5 moved by -0.00005 -0.00491 -0.01417
Cl1 0.00005 0.00111 0.00168
Cl2 0.00061 0.00080 0.00137
Cl3 0.00070 -0.00207 -0.00448
Cl4 0.00069 0.00013 -0.00144
Sc1 0.00063 -0.00033 -0.00112
Sc2 -0.00057 -0.00134 0.00482
Fe1 0.00061 0.00078 -0.00041
Fe2 -0.00106 0.00075 0.00379
Br1 -0.00031 -0.00078 -0.00106
Br2 0.00007 -0.00023 -0.00040
Br3 0.00042 0.00011 0.00153
Br4 -0.00191 -0.00001 -0.00321
Br5 0.00012 0.00061 0.00084
Br6 0.00004 0.00002 0.00002
Br7 -0.00078 -0.00073 0.00017
Br8 -0.00010 -0.00049 0.00033
Br9 0.00064 0.00015 -0.00011
Br10 -0.00063 -0.00136 0.00072
Br11 -0.00081 -0.00075 0.00002
Br12 -0.00049 0.00361 -0.00913
Br13 0.00026 -0.00063 -0.00138
Br14 -0.00068 0.00014 0.00001
Br15 0.00066 0.00074 -0.00100
Br16 0.00016 0.00052 -0.00068
Br17 -0.00045 -0.00024 -0.00128
Br18 -0.00036 -0.00423 -0.00036
Br19 0.00222 -0.00254 0.00011
Br20 0.00065 0.00031 0.00106
Br21 0.00051 0.00012 0.00068
Br22 0.00096 -0.00039 -0.00092
Br23 -0.00078 -0.00107 -0.00010
Br24 0.00049 0.00125 0.00033
Tl1 0.00051 -0.00031 0.00058
Tl2 -0.00009 -0.00055 -0.00093
Tl3 -0.00026 0.00068 -0.00144
Tl4 -0.00050 -0.00019 0.00049
Tl5 -0.00233 0.00858 0.01777
Tl6 -0.00028 0.00015 -0.00109
Tl7 0.00098 -0.00066 -0.00021
Tl8 -0.00019 0.00065 -0.00162
Tl9 0.00275 -0.00330 -0.00280
Tl10 0.00071 0.00139 0.00046
Tl11 -0.00206 0.00018 -0.00222
Tl12 -0.00060 -0.00033 0.00001
Tl13 -0.00026 -0.00037 0.00032
Tl14 -0.00038 -0.00032 -0.00063
Tl15 0.00017 0.00020 -0.00085
Tl16 0.00030 0.00023 0.00178

Tl6 moved by 0.01500 0.00003 0.00003
Cl1 -0.00102 0.00166 0.00138
Cl2 0.00104 -0.00021 0.00084
Cl3 -0.00084 -0.00040 -0.00062
Cl4 0.00013 0.00127 0.00137
Sc1 0.01298 -0.00476 -0.00214
Sc2 -0.00040 0.00000 -0.00078
Fe1 -0.00373 -0.00343 0.00148
Fe2 0.00098 0.00087 -0.00044
Br1 0.00031 -0.00003 -0.00143
Br2 0.00316 0.00024 0.00302
Br3 0.00191 -0.00070 0.00320
Br4 -0.00042 -0.00007 0.00018
Br5 0.00140 0.00256 -0.00133
Br6 -0.00055 0.00048 -0.00034
Br7 0.00074 -0.00045 -0.00001
Br8 0.00349 0.00267 -0.00026
Br9 0.00082 0.00003 0.00047
Br10 0.00034 -0.00056 -0.00025
Br11 0.00020 -0.00159 -0.00132
Br12 0.00051 0.00139 0.00064
Br13 0.00048 -0.00117 -0.00101
Br14 -0.00187 0.00067 -0.00110
Br15 0.00019 0.00079 0.00043
Br16 -0.00065 0.00081 -0.00001
Br17 -0.00065 -0.00060 -0.00077
Br18 0.00037 -0.00055 0.00022
Br19 0.00077 0.00089 0.00052
Br20 0.00031 -0.00042 0.00078
Br21 -0.00016 0.00079 -0.00046
Br22 -0.00049 -0.00108 0.00052
Br23 -0.00061 -0.00175 0.00031
Br24 0.00006 0.00145 -0.00004
Tl1 -0.00011 -0.00047 0.00190
Tl2 -0.00170 0.00070 0.00212
Tl3 0.00068 -0.00099 -0.00125
Tl4 -0.00137 0.00083 0.00042
Tl5 -0.00077 -0.00072 -0.00021
Tl6 -0.02319 0.00018 -0.00362
Tl7 0.00022 0.00084 -0.00104
Tl8 -0.00102 0.00129 0.00090
Tl9 0.00148 0.00032 0.00113
Tl10 -0.00005 -0.00050 -0.00021
Tl11 0.00004 -0.00129 -0.00345
Tl12 0.00284 0.00089 0.00090
Tl13 0.00013 -0.00096 0.00111
Tl14 -0.00011 0.00060 -0.00132
Tl15 0.00379 0.00091 -0.00077
Tl16 0.00035 -0.00044 0.00036

Tl6 moved by -0.01500 -0.00003 -0.00003
Cl1 0.00162 0.00044 0.00050
Cl2 0.00010 0.00169 0.00091
Cl3 -0.00056 -0.00043 -0.00077
Cl4 -0.00032 0.00159 0.00150
Sc1 -0.01240 0.00460 0.00351
Sc2 0.00015 -0.00036 -0.00091
Fe1 0.00440 0.00368 0.00089
Fe2 0.00073 0.00088 -0.00063
Br1 -0.00114 -0.00100 -0.00182
Br2 -0.00250 -0.00180 -0.00545
Br3 -0.00144 0.00019 -0.00152
Br4 -0.00070 0.00010 0.00013
Br5 -0.00086 -0.00014 0.00041
Br6 0.00068 0.00005 -0.00017
Br7 -0.00224 -0.00132 -0.00181
Br8 -0.00370 -0.00324 -0.00018
Br9 0.00046 -0.00031 0.00041
Br10 -0.00131 -0.00110 0.00032
Br11 -0.00114 -0.00132 -0.00066
Br12 0.00001 0.00174 0.00150
Br13 0.00032 -0.00096 -0.00058
Br14 0.00054 -0.00045 -0.00050
Br15 0.00041 0.00042 0.00042
Br16 -0.00073 0.00060 0.00009
Br17 -0.00092 -0.00067 -0.00051
Br18 0.00065 -0.00066 0.00036
Br19 0.00073 0.00077 0.00076
Br20 0.00055 -0.00030 0.00108
Br21 0.00185 -0.00048 0.00010
Br22 -0.00014 -0.00098 0.00074
Br23 -0.00014 -0.00145 0.00012
Br24 0.00083 0.00180 0.00029
Tl1 0.00090 0.00036 0.00013
Tl2 0.00120 -0.00209 -0.00114
Tl3 -0.00056 0.00051 -0.00018
Tl4 0.00080 0.00018 0.00100
Tl5 -0.00087 -0.00080 -0.00032
Tl6 0.02258 0.00049 0.00338
Tl7 0.00048 0.00074 -0.00052
Tl8 0.00030 -0.00204 0.00059
Tl9 -0.00151 0.00027 -0.00146
Tl10 -0.00066 -0.00004 -0.00061
Tl11 0.00116 0.00035 -0.00166
Tl12 -0.00332 0.00070 0.00231
Tl13 -0.00063 -0.00029 0.00067
Tl14 -0.00045 0.00086 -0.00144
Tl15 -0.00354 -0.00006 0.00030
Tl16 0.00036 -0.00068 0.00042

Tl6 moved by 0.00006 0.01500 0.00001
Cl1 0.00085 0.00002 0.00018
Cl2 0.00132 0.00492 0.00108
Cl3 -0.00058 -0.00033 -0.00086
Cl4 -0.00005 0.00114 0.00107
Sc1 -0.00600 -0.00081 0.00129
Sc2 -0.00009 0.00013 -0.00110
Fe1 -0.00245 0.00843 0.00067
Fe2 0.00087 0.00044 -0.00057
Br1 -0.00060 -0.00271 -0.00247
Br2 0.00143 0.00104 -0.00023
Br3 -0.00164 0.00232 -0.00187
Br4 -0.00045 0.00032 0.00028
Br5 -0.00033 0.00171 0.00026
Br6 0.00124 -0.00138 0.00000
Br7 0.00177 0.00002 -0.00109
Br8 0.00344 0.00540 -0.00061
Br9 0.00037 -0.00079 0.00065
Br10 -0.00044 -0.00274 0.00089
Br11 -0.00065 -0.00026 -0.00003
Br12 -0.00003 0.00129 0.00026
Br13 0.00043 -0.00131 -0.00016
Br14 -0.00026 -0.00064 -0.00019
Br15 0.00050 0.00033 0.00056
Br16 -0.00062 0.00098 -0.00056
Br17 -0.00084 -0.00093 -0.00002
Br18 0.00039 -0.00059 0.00056
Br19 0.00074 0.00087 0.00043
Br20 0.00052 -0.00019 0.00135
Br21 0.00087 0.00162 -0.00115
Br22 -0.00053 -0.00059 0.00039
Br23 -0.00049 -0.00154 0.00078
Br24 0.00067 0.00106 -0.00010
Tl1 0.00000 0.00202 -0.00077
Tl2 0.00107 -0.00153 0.00372
Tl3 -0.00056 0.00091 0.00018
Tl4 0.00052 0.00053 -0.00131
Tl5 -0.00085 -0.00121 0.00007
Tl6 -0.00049 -0.02457 0.00065
Tl7 0.00030 0.00159 -0.00208
Tl8 0.00078 0.00289 0.00114
Tl9 -0.00051 -0.00095 0.00017
Tl10 -0.00063 0.00070 -0.00079
Tl11 0.00044 0.00009 -0.00112
Tl12 0.00067 0.00021 0.00104
Tl13 0.00026 0.00312 0.00067
Tl14 -0.00041 0.00110 -0.00181
Tl15 -0.00040 -0.00141 -0.00013
Tl16 0.00044 -0.00070 0.00066

Tl6 moved by -0.00006 -0.01500 -0.00001
Cl1 -0.00026 0.00203 0.00168
Cl2 -0.00014 -0.00378 0.00066
Cl3 -0.00082 -0.00050 -0.00053
Cl4 -0.00014 0.00171 0.00180
Sc1 0.00670 0.00094 0.00011
Sc2 -0.00017 -0.00050 -0.00059
Fe1 0.00303 -0.00805 0.00169
Fe2 0.00085 0.00131 -0.00050
Br1 -0.00023 0.00168 -0.00080
Br2 -0.00119 -0.00262 -0.00245
Br3 0.00207 -0.00277 0.00350
Br4 -0.00066 -0.00029 0.00002
Br5 0.00083 0.00080 -0.00116
Br6 -0.00109 0.00191 -0.00051
Br7 -0.00296 -0.00170 -0.00069
Br8 -0.00346 -0.00567 0.00015
Br9 0.00091 0.00051 0.00023
Br10 -0.00052 0.00107 -0.00081
Br11 -0.00028 -0.00266 -0.00195
Br12 0.00055 0.00184 0.00189
Br13 0.00037 -0.00082 -0.00142
Br14 -0.00108 0.00083 -0.00141
Br15 0.00011 0.00088 0.00030
Br16 -0.00076 0.00043 0.00064
Br17 -0.00074 -0.00033 -0.00126
Br18 0.00062 -0.00062 0.00003
Br19 0.00076 0.00080 0.00083
Br20 0.00034 -0.00052 0.00053
Br21 0.00073 -0.00131 0.00084
Br22 -0.00010 -0.00146 0.00087
Br23 -0.00026 -0.00165 -0.00036
Br24 0.00021 0.00219 0.00033
Tl1 0.00080 -0.00213 0.00284
Tl2 -0.00154 0.00011 -0.00270
Tl3 0.00067 -0.00138 -0.00160
Tl4 -0.00109 0.00047 0.00270
Tl5 -0.00079 -0.00032 -0.00060
Tl6 -0.00011 0.02480 -0.00075
Tl7 0.00040 -0.00002 0.00052
Tl8 -0.00156 -0.00363 0.00033
Tl9 0.00047 0.00152 -0.00046
Tl10 -0.00009 -0.00124 -0.00004
Tl11 0.00078 -0.00102 -0.00401
Tl12 -0.00118 0.00138 0.00212
Tl13 -0.00074 -0.00436 0.00111
Tl14 -0.00016 0.00037 -0.00096
Tl15 0.00064 0.00217 -0.00031
Tl16 0.00028 -0.00041 0.00013

Tl6 moved by 0.00005 0.00491 0.01417
Cl1 0.00049 0.00039 0.00107
Cl2 0.00048 0.00248 0.00210
Cl3 -0.00077 -0.00097 -0.00160
Cl4 0.00010 0.00098 0.00065
Sc1 -0.00166 0.00030 -0.00456
Sc2 0.00013 -0.00102 0.00110
Fe1 -0.00005 0.00079 -0.00382
Fe2 0.00101 0.00130 0.00092
Br1 -0.00051 -0.00081 -0.00107
Br2 0.00347 0.00068 0.00297
Br3 0.00113 0.00072 0.00358
Br4 -0.00072 0.00061 -0.00132
Br5 -0.00148 0.00180 0.00304
Br6 0.00024 -0.00007 0.00040
Br7 0.00001 -0.00082 -0.00006
Br8 0.00128 0.00289 0.00038
Br9 0.00057 0.00053 -0.00032
Br10 -0.00041 -0.00106 0.00059
Br11 -0.00121 -0.00308 0.00870
Br12 -0.00009 0.00087 0.00010
Br13 0.00049 -0.00075 -0.00142
Br14 -0.00046 -0.00005 0.00061
Br15 0.00035 0.00048 -0.00039
Br16 -0.00086 0.00056 -0.00086
Br17 -0.00075 -0.00035 -0.00099
Br18 0.00059 -0.00071 -0.00018
Br19 0.00075 0.00101 0.00004
Br20 0.00033 -0.00046 0.00029
Br21 0.00200 -0.00069 0.00136
Br22 -0.00049 -0.00104 -0.00005
Br23 -0.00035 -0.00120 0.00001
Br24 0.00001 0.00114 0.00035
Tl1 0.00149 -0.00176 0.00036
Tl2 0.00200 0.00271 0.00284
Tl3 -0.00012 0.00035 -0.00052
Tl4 -0.00069 -0.00054 0.00144
Tl5 -0.00077 -0.00052 0.00074
Tl6 -0.00360 -0.00707 -0.01872
Tl7 0.00057 -0.00017 0.00158
Tl8 0.00014 0.00118 0.00012
Tl9 -0.00005 0.00015 0.00130
Tl10 -0.00022 -0.00015 0.00003
Tl11 0.00032 0.00090 -0.00093
Tl12 -0.00289 0.00032 0.00145
Tl13 -0.00030 0.00021 0.00018
Tl14 -0.00026 0.00043 -0.00077
Tl15 0.00044 -0.00014 -0.00177
Tl16 0.00034 -0.00034 0.00107

Tl6 moved by -0.00005 -0.00491 -0.01417
Cl1 0.00011 0.00168 0.00079
Cl2 0.00061 -0.00099 -0.00034
Cl3 -0.00063 0.00014 0.00020
Cl4 -0.00030 0.00188 0.00222
Sc1 0.00225 -0.00029 0.00597
Sc2 -0.00039 0.00066 -0.00279
Fe1 0.00073 -0.00054 0.00616
Fe2 0.00071 0.00045 -0.00199
Br1 -0.00033 -0.00022 -0.00218
Br2 -0.00314 -0.00225 -0.00561
Br3 -0.00064 -0.00126 -0.00187
Br4 -0.00039 -0.00059 0.00164
Br5 0.00196 0.00069 -0.00391
Br6 -0.00010 0.00060 -0.00090
Br7 -0.00113 -0.00085 -0.00169
Br8 -0.00153 -0.00355 -0.00083
Br9 0.00071 -0.00079 0.00120
Br10 -0.00055 -0.00060 -0.00052
Br11 0.00022 -0.00001 -0.01014
Br12 0.00062 0.00227 0.00203
Br13 0.00032 -0.00137 -0.00018
Br14 -0.00087 0.00025 -0.00220
Br15 0.00025 0.00072 0.00123
Br16 -0.00052 0.00085 0.00093
Br17 -0.00083 -0.00091 -0.00029
Br18 0.00043 -0.00050 0.00077
Br19 0.00075 0.00066 0.00123
Br20 0.00053 -0.00025 0.00157
Br21 -0.00037 0.00101 -0.00173
Br22 -0.00015 -0.00102 0.00132
Br23 -0.00041 -0.00200 0.00040
Br24 0.00086 0.00209 -0.00010
Tl1 -0.00068 0.00162 0.00167
Tl2 -0.00243 -0.00403 -0.00182
Tl3 0.00024 -0.00083 -0.00092
Tl4 0.00011 0.00155 -0.00001
Tl5 -0.00088 -0.00100 -0.00126
Tl6 0.00315 0.00771 0.01788
Tl7 0.00014 0.00173 -0.00310
Tl8 -0.00089 -0.00192 0.00138
Tl9 0.00001 0.00044 -0.00160
Tl10 -0.00049 -0.00040 -0.00084
Tl11 0.00091 -0.00185 -0.00418
Tl12 0.00233 0.00127 0.00172
Tl13 -0.00020 -0.00147 0.00159
Tl14 -0.00031 0.00103 -0.00199
Tl15 -0.00020 0.00094 0.00133
Tl16 0.00038 -0.00077 -0.00028

Tl7 moved by 0.01500 0.00003 0.00003
Cl1 0.00009 0.00108 0.00087
Cl2 0.00055 0.00066 0.00096
Cl3 -0.00180 -0.00078 -0.00099
Cl4 0.00071 0.00068 0.00121
Sc1 0.00046 0.00000 0.00062
Sc2 -0.00442 0.00420 -0.00106
Fe1 0.00014 -0.00002 0.00109
Fe2 0.01115 0.00423 0.00200
Br1 -0.00028 -0.00041 -0.00156
Br2 0.00005 -0.00072 -0.00117
Br3 0.00034 -0.00018 0.00109
Br4 0.00026 -0.00048 0.00040
Br5 0.00049 0.00104 -0.00050
Br6 0.00009 0.00022 -0.00017
Br7 -0.00070 -0.00089 -0.00081
Br8 0.00000 -0.00039 -0.00007
Br9 0.00151 -0.00179 0.00109
Br10 -0.00039 -0.00075 0.00002
Br11 0.00014 -0.00138 -0.00050
Br12 0.00052 0.00177 0.00138
Br13 0.00211 -0.00021 -0.00347
Br14 -0.00088 0.00017 -0.00074
Br15 -0.00078 0.00003 0.00080
Br16 0.00030 0.00373 0.00022
Br17 0.00310 -0.00399 -0.00061
Br18 0.00083 -0.00097 -0.00057
Br19 0.00002 0.00048 0.00071
Br20 0.00428 -0.00125 -0.00372
Br21 0.00071 -0.00003 -0.00017
Br22 -0.00133 -0.00149 0.00094
Br23 -0.00058 -0.00150 0.00012
Br24 0.00010 0.00171 0.00038
Tl1 -0.00096 -0.00129 -0.00074
Tl2 -0.00070 -0.00038 -0.00032
Tl3 0.00072 0.00058 -0.00023
Tl4 -0.00133 0.00034 0.00091
Tl5 -0.00134 -0.00223 -0.00041
Tl6 -0.00035 0.00027 0.00019
Tl7 -0.02098 -0.00011 0.00339
Tl8 -0.00034 -0.00042 0.00075
Tl9 0.00023 0.00053 -0.00030
Tl10 0.00109 -0.00059 -0.00150
Tl11 0.00017 0.00023 -0.00164
Tl12 0.00282 0.00052 0.00219
Tl13 -0.00028 -0.00072 0.00087
Tl14 0.00337 0.00012 -0.00084
Tl15 0.00028 0.00053 -0.00030
Tl16 0.00081 -0.00014 0.00017

Tl7 moved by -0.01500 -0.00003 -0.00003
Cl1 0.00051 0.00098 0.00100
Cl2 0.00051 0.00086 0.00079
Cl3 0.00042 -0.00008 -0.00041
Cl4 -0.00091 0.00218 0.00166
Sc1 0.00012 0.00002 0.00077
Sc2 0.00420 -0.00455 -0.00062
Fe1 0.00050 0.00029 0.00129
Fe2 -0.00946 -0.00235 -0.00304
Br1 -0.00055 -0.00062 -0.00169
Br2 0.00020 -0.00083 -0.00149
Br3 0.00017 -0.00040 0.00064
Br4 -0.00138 0.00051 -0.00010
Br5 0.00009 0.00134 -0.00047
Br6 0.00005 0.00032 -0.00035
Br7 -0.00042 -0.00078 -0.00096
Br8 -0.00026 -0.00032 -0.00036
Br9 -0.00027 0.00148 -0.00024
Br10 -0.00057 -0.00091 0.00005
Br11 -0.00107 -0.00151 -0.00161
Br12 -0.00001 0.00137 0.00076
Br13 -0.00135 -0.00200 0.00194
Br14 -0.00045 0.00003 -0.00084
Br15 0.00147 0.00117 0.00008
Br16 -0.00163 -0.00225 -0.00013
Br17 -0.00463 0.00258 -0.00066
Br18 -0.00014 -0.00015 0.00119
Br19 0.00148 0.00120 0.00056
Br20 -0.00298 0.00056 0.00536
Br21 0.00089 0.00035 -0.00014
Br22 0.00071 -0.00059 0.00033
Br23 -0.00017 -0.00169 0.00029
Br24 0.00079 0.00153 -0.00014
Tl1 0.00173 0.00117 0.00279
Tl2 0.00021 -0.00102 0.00131
Tl3 -0.00060 -0.00106 -0.00120
Tl4 0.00076 0.00067 0.00049
Tl5 -0.00028 0.00073 -0.00012
Tl6 -0.00008 0.00036 -0.00030
Tl7 0.02146 0.00164 -0.00482
Tl8 -0.00041 -0.00031 0.00074
Tl9 -0.00026 0.00006 0.00000
Tl10 -0.00180 0.00004 0.00071
Tl11 0.00104 -0.00116 -0.00348
Tl12 -0.00331 0.00107 0.00095
Tl13 -0.00022 -0.00052 0.00091
Tl14 -0.00394 0.00129 -0.00190
Tl15 -0.00003 0.00027 -0.00014
Tl16 -0.00011 -0.00096 0.00062

Tl7 moved by 0.00006 0.01500 0.00001
Cl1 0.00010 0.00121 0.00078
Cl2 0.00048 0.00106 0.00027
Cl3 -0.00126 -0.00119 -0.00136
Cl4 0.00020 -0.00130 0.00044
Sc1 0.00033 -0.00059 0.00074
Sc2 0.00300 0.01049 -0.00144
Fe1 0.00033 0.00040 0.00093
Fe2 0.00589 -0.00017 -0.00005
Br1 -0.00050 -0.00079 -0.00197
Br2 -0.00003 -0.00060 -0.00091
Br3 0.00023 -0.00049 0.00151
Br4 -0.00048 -0.00215 0.00116
Br5 0.00057 0.00058 -0.00022
Br6 0.00009 0.00029 -0.00041
Br7 -0.00044 -0.00082 -0.00062
Br8 -0.00009 -0.00067 0.00047
Br9 0.00045 -0.00051 0.00037
Br10 -0.00056 -0.00054 0.00017
Br11 -0.00033 0.00005 -0.00024
Br12 0.00062 0.00139 0.00015
Br13 0.00207 0.00138 -0.00342
Br14 -0.00046 0.00059 -0.00112
Br15 0.00026 0.00201 -0.00033
Br16 0.00051 0.00890 0.00065
Br17 -0.00347 0.00363 -0.00094
Br18 -0.00168 0.00030 0.00012
Br19 -0.00067 -0.00098 0.00089
Br20 -0.00074 0.00105 0.00174
Br21 0.00057 -0.00015 -0.00003
Br22 -0.00067 -0.00166 0.00113
Br23 -0.00030 -0.00160 0.00083
Br24 0.00014 0.00092 0.00001
Tl1 -0.00094 -0.00115 0.00453
Tl2 0.00006 0.00124 -0.00122
Tl3 0.00070 0.00102 0.00010
Tl4 -0.00117 0.00067 -0.00132
Tl5 -0.00226 0.00228 0.00022
Tl6 -0.00016 0.00112 -0.00133
Tl7 -0.00067 -0.02646 0.00013
Tl8 -0.00033 -0.00087 0.00114
Tl9 0.00018 0.00128 -0.00050
Tl10 0.00030 -0.00176 -0.00035
Tl11 0.00088 0.00003 -0.00086
Tl12 -0.00102 0.00002 0.00106
Tl13 -0.00034 -0.00072 0.00111
Tl14 0.00027 -0.00115 -0.00132
Tl15 0.00025 0.00081 -0.00069
Tl16 0.00009 0.00361 0.00002

Tl7 moved by -0.00006 -0.01500 -0.00001
Cl1 0.00049 0.00086 0.00108
Cl2 0.00058 0.00046 0.00148
Cl3 -0.00014 0.00038 -0.00003
Cl4 -0.00039 0.00417 0.00245
Sc1 0.00026 0.00061 0.00066
Sc2 -0.00333 -0.01099 -0.00023
Fe1 0.00031 -0.00013 0.00145
Fe2 -0.00406 0.00181 -0.00103
Br1 -0.00033 -0.00024 -0.00128
Br2 0.00027 -0.00095 -0.00176
Br3 0.00029 -0.00009 0.00021
Br4 -0.00064 0.00218 -0.00086
Br5 0.00001 0.00180 -0.00075
Br6 0.00005 0.00024 -0.00010
Br7 -0.00068 -0.00085 -0.00116
Br8 -0.00017 -0.00004 -0.00090
Br9 0.00077 0.00013 0.00046
Br10 -0.00039 -0.00112 -0.00010
Br11 -0.00059 -0.00293 -0.00189
Br12 -0.00010 0.00175 0.00198
Br13 -0.00135 -0.00364 0.00194
Br14 -0.00088 -0.00039 -0.00047
Br15 0.00034 -0.00080 0.00118
Br16 -0.00168 -0.00696 -0.00054
Br17 0.00210 -0.00529 -0.00031
Br18 0.00262 -0.00150 0.00047
Br19 0.00218 0.00265 0.00038
Br20 0.00159 -0.00175 0.00015
Br21 0.00102 0.00047 -0.00029
Br22 0.00003 -0.00038 0.00013
Br23 -0.00046 -0.00160 -0.00041
Br24 0.00074 0.00232 0.00024
Tl1 0.00175 0.00107 -0.00251
Tl2 -0.00053 -0.00264 0.00218
Tl3 -0.00059 -0.00150 -0.00154
Tl4 0.00061 0.00035 0.00275
Tl5 0.00058 -0.00380 -0.00073
Tl6 -0.00026 -0.00049 0.00123
Tl7 0.00112 0.02820 -0.00175
Tl8 -0.00042 0.00014 0.00035
Tl9 -0.00022 -0.00070 0.00021
Tl10 -0.00101 0.00123 -0.00048
Tl11 0.00035 -0.00097 -0.00423
Tl12 0.00051 0.00157 0.00213
Tl13 -0.00016 -0.00052 0.00067
Tl14 -0.00084 0.00265 -0.00145
Tl15 0.00000 -0.00001 0.00025
Tl16 0.00063 -0.00474 0.00076

Tl7 moved by 0.00005 0.00491 0.01417
Cl1 0.00041 0.00043 -0.00004
Cl2 0.00078 0.00066 -0.00005
Cl3 -0.00091 -0.00099 -0.00066
Cl4 -0.00002 0.00109 0.00210
Sc1 0.00001 0.00037 0.00247
Sc2 0.00051 0.00090 -0.00656
Fe1 0.00007 -0.00044 0.00281
Fe2 0.00223 0.00087 -0.00476
Br1 -0.00061 -0.00093 -0.00231
Br2 0.00028 -0.00078 -0.00197
Br3 0.00017 -0.00009 0.00029
Br4 -0.00065 -0.00019 0.00070
Br5 0.00046 0.00170 -0.00116
Br6 0.00003 0.00042 -0.00080
Br7 -0.00064 -0.00089 -0.00144
Br8 -0.00012 -0.00012 -0.00048
Br9 0.00182 -0.00031 0.00369
Br10 -0.00028 -0.00029 -0.00126
Br11 0.00017 -0.00343 0.00838
Br12 0.00061 0.00085 0.00004
Br13 -0.00081 -0.00070 0.00247
Br14 -0.00042 0.00012 -0.00156
Br15 -0.00106 -0.00014 0.00175
Br16 0.00030 0.00459 0.00085
Br17 -0.00205 0.00209 0.00017
Br18 0.00003 -0.00053 0.00100
Br19 0.00052 0.00049 0.00131
Br20 -0.00263 0.00099 0.00484
Br21 0.00080 0.00008 -0.00101
Br22 -0.00062 -0.00115 0.00194
Br23 -0.00037 -0.00126 -0.00004
Br24 0.00080 0.00119 0.00042
Tl1 -0.00228 0.00350 0.00358
Tl2 -0.00114 -0.00218 -0.00030
Tl3 0.00032 0.00045 -0.00054
Tl4 0.00017 -0.00035 0.00147
Tl5 -0.00147 0.00069 -0.00082
Tl6 -0.00044 -0.00065 0.00227
Tl7 0.00392 -0.00730 -0.01902
Tl8 -0.00039 -0.00016 0.00179
Tl9 -0.00019 0.00042 0.00034
Tl10 -0.00048 -0.00030 0.00100
Tl11 0.00097 0.00073 -0.00102
Tl12 0.00253 0.00023 0.00138
Tl13 -0.00026 -0.00040 0.00151
Tl14 -0.00064 0.00018 -0.00288
Tl15 0.00011 0.00009 0.00040
Tl16 0.00047 0.00047 -0.00030

Tl7 moved by -0.00005 -0.00491 -0.01417
Cl1 0.00019 0.00164 0.00191
Cl2 0.00027 0.00086 0.00180
Cl3 -0.00049 0.00016 -0.00073
Cl4 -0.00018 0.00176 0.00077
Sc1 0.00059 -0.00036 -0.00109
Sc2 -0.00072 -0.00124 0.00492
Fe1 0.00058 0.00070 -0.00044
Fe2 -0.00051 0.00088 0.00367
Br1 -0.00022 -0.00009 -0.00094
Br2 -0.00004 -0.00077 -0.00069
Br3 0.00035 -0.00048 0.00144
Br4 -0.00046 0.00021 -0.00039
Br5 0.00013 0.00067 0.00020
Br6 0.00011 0.00011 0.00029
Br7 -0.00048 -0.00079 -0.00033
Br8 -0.00014 -0.00059 0.00006
Br9 -0.00063 -0.00007 -0.00290
Br10 -0.00067 -0.00136 0.00132
Br11 -0.00115 0.00074 -0.01103
Br12 -0.00009 0.00227 0.00210
Br13 0.00157 -0.00149 -0.00404
Br14 -0.00092 0.00008 -0.00003
Br15 0.00169 0.00134 -0.00086
Br16 -0.00164 -0.00311 -0.00080
Br17 0.00048 -0.00341 -0.00144
Br18 0.00098 -0.00069 -0.00043
Br19 0.00099 0.00118 -0.00004
Br20 0.00356 -0.00168 -0.00298
Br21 0.00079 0.00024 0.00071
Br22 -0.00001 -0.00091 -0.00069
Br23 -0.00039 -0.00194 0.00047
Br24 0.00008 0.00206 -0.00019
Tl1 0.00314 -0.00369 -0.00158
Tl2 0.00068 0.00081 0.00129
Tl3 -0.00020 -0.00093 -0.00089
Tl4 -0.00075 0.00135 -0.00008
Tl5 -0.00018 -0.00221 0.00028
Tl6 0.00002 0.00129 -0.00242
Tl7 -0.00324 0.00882 0.01820
Tl8 -0.00036 -0.00058 -0.00031
Tl9 0.00015 0.00016 -0.00066
Tl10 -0.00024 -0.00025 -0.00183
Tl11 0.00026 -0.00166 -0.00409
Tl12 -0.00309 0.00137 0.00181
Tl13 -0.00023 -0.00084 0.00027
Tl14 0.00007 0.00128 0.00012
Tl15 0.00014 0.00071 -0.00085
Tl16 0.00023 -0.00157 0.00110

Tl8 moved by 0.01500 0.00003 0.00003
Cl1 -0.00092 0.00253 0.00293
Cl2 -0.00142 -0.00001 0.00132
Cl3 -0.00083 -0.00047 -0.00080
Cl4 -0.00001 0.00134 0.00122
Sc1 0.01224 -0.00406 -0.00179
Sc2 -0.00038 -0.00002 -0.00083
Fe1 -0.00367 -0.00354 0.00193
Fe2 0.00101 0.00084 -0.00055
Br1 0.00146 -0.00163 0.00085
Br2 -0.00087 -0.00021 -0.00100
Br3 0.00101 0.00036 0.00106
Br4 -0.00036 0.00017 0.00022
Br5 0.00107 0.00156 -0.00077
Br6 0.00424 0.00432 -0.00049
Br7 0.00024 -0.00337 -0.00113
Br8 -0.00073 -0.00003 -0.00034
Br9 0.00078 -0.00024 0.00051
Br10 0.00107 -0.00010 -0.00160
Br11 -0.00023 -0.00160 -0.00132
Br12 0.00104 0.00131 0.00082
Br13 0.00061 -0.00119 -0.00082
Br14 -0.00194 0.00064 -0.00099
Br15 0.00009 0.00058 0.00043
Br16 -0.00080 0.00077 0.00006
Br17 -0.00076 -0.00059 -0.00073
Br18 0.00051 -0.00049 0.00020
Br19 0.00087 0.00089 0.00049
Br20 0.00029 -0.00035 0.00103
Br21 -0.00027 0.00062 -0.00054
Br22 -0.00042 -0.00088 0.00069
Br23 -0.00074 -0.00175 0.00001
Br24 0.00020 0.00150 0.00011
Tl1 0.00181 0.00015 0.00216
Tl2 0.00002 -0.00099 0.00066
Tl3 -0.00089 0.00006 -0.00100
Tl4 0.00031 -0.00030 0.00018
Tl5 -0.00091 -0.00074 -0.00045
Tl6 -0.00088 0.00151 0.00008
Tl7 0.00039 0.00082 -0.00079
Tl8 -0.01669 0.00185 -0.00044
Tl9 -0.00037 -0.00012 0.00082
Tl10 -0.00150 0.00111 0.00137
Tl11 0.00303 -0.00024 -0.00329
Tl12 -0.00066 0.00009 0.00067
Tl13 0.00324 -0.00020 0.00081
Tl14 -0.00029 0.00081 -0.00141
Tl15 0.00054 -0.00007 0.00002
Tl16 0.00048 -0.00065 0.00043

Tl8 moved by -0.01500 -0.00003 -0.00003
Cl1 0.00130 -0.00046 -0.00117
Cl2 0.00270 0.00159 0.00045
Cl3 -0.00057 -0.00037 -0.00059
Cl4 -0.00018 0.00152 0.00166
Sc1 -0.01164 0.00424 0.00322
Sc2 0.00012 -0.00036 -0.00086
Fe1 0.00429 0.00383 0.00045
Fe2 0.00071 0.00091 -0.00052
Br1 -0.00226 0.00053 -0.00405
Br2 0.00110 -0.00137 -0.00168
Br3 -0.00049 -0.00094 0.00067
Br4 -0.00076 -0.00013 0.00009
Br5 -0.00048 0.00081 -0.00019
Br6 -0.00416 -0.00397 -0.00001
Br7 -0.00142 0.00177 -0.00064
Br8 0.00048 -0.00068 -0.00008
Br9 0.00051 -0.00003 0.00037
Br10 -0.00198 -0.00163 0.00163
Br11 -0.00070 -0.00130 -0.00073
Br12 -0.00052 0.00184 0.00126
Br13 0.00020 -0.00093 -0.00077
Br14 0.00052 -0.00044 -0.00057
Br15 0.00051 0.00062 0.00042
Br16 -0.00057 0.00063 0.00002
Br17 -0.00082 -0.00067 -0.00056
Br18 0.00051 -0.00073 0.00038
Br19 0.00064 0.00078 0.00078
Br20 0.00057 -0.00037 0.00084
Br21 0.00185 -0.00032 0.00024
Br22 -0.00022 -0.00118 0.00057
Br23 -0.00002 -0.00144 0.00041
Br24 0.00069 0.00175 0.00012
Tl1 -0.00102 -0.00028 -0.00009
Tl2 -0.00050 -0.00039 0.00032
Tl3 0.00101 -0.00055 -0.00044
Tl4 -0.00088 0.00131 0.00124
Tl5 -0.00073 -0.00079 -0.00005
Tl6 0.00043 -0.00085 -0.00021
Tl7 0.00032 0.00074 -0.00074
Tl8 0.01606 -0.00252 0.00195
Tl9 0.00035 0.00068 -0.00112
Tl10 0.00082 -0.00165 -0.00220
Tl11 -0.00185 -0.00069 -0.00186
Tl12 0.00015 0.00151 0.00251
Tl13 -0.00374 -0.00109 0.00099
Tl14 -0.00028 0.00064 -0.00135
Tl15 -0.00028 0.00087 -0.00046
Tl16 0.00023 -0.00047 0.00036

Tl8 moved by 0.00006 0.01500 0.00001
Cl1 0.00170 0.00315 0.00189
Cl2 0.00165 0.00186 0.00051
Cl3 -0.00052 -0.00016 -0.00020
Cl4 -0.00010 0.00122 0.00210
Sc1 -0.00546 -0.00114 0.00145
Sc2 -0.00007 0.00021 -0.00119
Fe1 -0.00221 0.00949 0.00050
Fe2 0.00083 0.00035 -0.00056
Br1 -0.00208 0.00154 -0.00412
Br2 0.00060 -0.00187 -0.00215
Br3 -0.00007 -0.00283 -0.00008
Br4 -0.00086 -0.00068 0.00039
Br5 0.00024 -0.00087 0.00047
Br6 0.00355 0.00552 -0.00079
Br7 -0.00200 0.00645 -0.00036
Br8 0.00117 -0.00218 0.00005
Br9 0.00072 0.00020 0.00059
Br10 -0.00155 0.00003 0.00140
Br11 -0.00078 -0.00170 -0.00197
Br12 0.00005 0.00285 0.00226
Br13 0.00045 -0.00135 -0.00120
Br14 -0.00021 0.00172 -0.00194
Br15 -0.00001 0.00112 0.00009
Br16 -0.00085 0.00072 0.00033
Br17 -0.00080 -0.00061 -0.00077
Br18 0.00064 -0.00032 -0.00033
Br19 0.00068 0.00046 0.00141
Br20 0.00062 -0.00022 0.00076
Br21 0.00137 -0.00051 0.00055
Br22 -0.00010 -0.00129 0.00076
Br23 -0.00010 -0.00221 0.00006
Br24 0.00038 0.00161 0.00084
Tl1 -0.00017 -0.00153 0.00117
Tl2 -0.00057 0.00046 0.00006
Tl3 0.00097 -0.00022 -0.00281
Tl4 -0.00096 0.00182 0.00162
Tl5 -0.00096 0.00005 -0.00162
Tl6 0.00146 0.00358 0.00045
Tl7 0.00030 0.00028 -0.00037
Tl8 0.00193 -0.02861 0.00095
Tl9 -0.00041 0.00242 -0.00228
Tl10 0.00105 -0.00135 0.00305
Tl11 0.00145 -0.00129 -0.00314
Tl12 -0.00053 0.00127 0.00325
Tl13 -0.00104 -0.00237 0.00077
Tl14 -0.00017 0.00059 -0.00112
Tl15 0.00046 0.00452 -0.00063
Tl16 0.00027 -0.00017 -0.00007

Tl8 moved by -0.00006 -0.01500 -0.00001
Cl1 -0.00113 -0.00105 0.00000
Cl2 -0.00051 -0.00031 0.00125
Cl3 -0.00088 -0.00067 -0.00120
Cl4 -0.00009 0.00165 0.00076
Sc1 0.00594 0.00103 -0.00006
Sc2 -0.00018 -0.00058 -0.00050
Fe1 0.00292 -0.00933 0.00189
Fe2 0.00088 0.00141 -0.00050
Br1 0.00133 -0.00270 0.00097
Br2 -0.00036 0.00033 -0.00051
Br3 0.00058 0.00226 0.00181
Br4 -0.00026 0.00072 -0.00008
Br5 0.00035 0.00324 -0.00144
Br6 -0.00367 -0.00545 0.00032
Br7 0.00066 -0.00762 -0.00139
Br8 -0.00144 0.00146 -0.00048
Br9 0.00056 -0.00047 0.00029
Br10 0.00071 -0.00187 -0.00143
Br11 -0.00015 -0.00119 -0.00009
Br12 0.00046 0.00030 -0.00020
Br13 0.00036 -0.00077 -0.00039
Br14 -0.00113 -0.00150 0.00034
Br15 0.00061 0.00008 0.00076
Br16 -0.00053 0.00069 -0.00025
Br17 -0.00078 -0.00065 -0.00050
Br18 0.00037 -0.00090 0.00092
Br19 0.00082 0.00121 -0.00013
Br20 0.00023 -0.00049 0.00111
Br21 0.00022 0.00084 -0.00086
Br22 -0.00053 -0.00077 0.00050
Br23 -0.00066 -0.00099 0.00037
Br24 0.00051 0.00163 -0.00060
Tl1 0.00097 0.00142 0.00086
Tl2 0.00010 -0.00184 0.00093
Tl3 -0.00086 -0.00026 0.00140
Tl4 0.00039 -0.00081 -0.00022
Tl5 -0.00068 -0.00158 0.00111
Tl6 -0.00185 -0.00293 -0.00057
Tl7 0.00041 0.00128 -0.00116
Tl8 -0.00244 0.02818 0.00055
Tl9 0.00037 -0.00184 0.00195
Tl10 -0.00177 0.00085 -0.00390
Tl11 -0.00025 0.00035 -0.00196
Tl12 0.00000 0.00032 -0.00006
Tl13 0.00054 0.00116 0.00101
Tl14 -0.00040 0.00087 -0.00165
Tl15 -0.00022 -0.00373 0.00018
Tl16 0.00044 -0.00095 0.00086

Tl8 moved by 0.00005 0.00491 0.01417
Cl1 0.00106 0.00281 0.00451
Cl2 0.00055 0.00076 0.00198
Cl3 -0.00089 -0.00054 -0.00145
Cl4 0.00002 0.00169 0.00081
Sc1 -0.00151 0.00017 -0.00435
Sc2 0.00014 -0.00100 0.00114
Fe1 0.00016 0.00118 -0.00402
Fe2 0.00104 0.00129 0.00101
Br1 0.00075 -0.00013 0.00152
Br2 0.00029 -0.00140 -0.00131
Br3 0.00008 -0.00073 0.00135
Br4 -0.00061 0.00064 -0.00059
Br5 0.00032 0.00095 0.00009
Br6 0.00145 0.00343 0.00028
Br7 -0.00135 0.00196 -0.00003
Br8 0.00012 -0.00071 0.00047
Br9 0.00046 0.00049 -0.00105
Br10 -0.00298 0.00058 0.00435
Br11 -0.00077 -0.00220 -0.00207
Br12 -0.00025 -0.00007 0.01035
Br13 0.00061 -0.00153 -0.00158
Br14 0.00104 -0.00069 0.00044
Br15 0.00004 0.00061 -0.00038
Br16 -0.00053 0.00061 -0.00048
Br17 -0.00078 -0.00045 -0.00125
Br18 0.00030 -0.00076 -0.00064
Br19 0.00075 0.00111 0.00034
Br20 0.00038 -0.00091 0.00005
Br21 0.00111 0.00004 0.00124
Br22 -0.00033 -0.00110 -0.00014
Br23 -0.00074 -0.00204 0.00047
Br24 0.00042 0.00202 -0.00011
Tl1 0.00057 -0.00011 0.00254
Tl2 -0.00011 -0.00061 0.00096
Tl3 -0.00038 -0.00123 -0.00004
Tl4 -0.00048 0.00115 0.00089
Tl5 -0.00049 -0.00172 0.00208
Tl6 0.00047 0.00177 -0.00067
Tl7 0.00034 0.00099 0.00028
Tl8 -0.00080 -0.00943 -0.01731
Tl9 0.00104 -0.00125 -0.00101
Tl10 0.00227 0.00323 0.00210
Tl11 -0.00204 -0.00101 -0.00258
Tl12 -0.00068 0.00199 0.00314
Tl13 -0.00015 -0.00128 -0.00062
Tl14 -0.00026 0.00095 -0.00072
Tl15 0.00003 0.00135 -0.00097
Tl16 0.00033 -0.00087 0.00097

Tl8 moved by -0.00005 -0.00491 -0.01417
Cl1 -0.00052 -0.00073 -0.00267
Cl2 0.00052 0.00077 -0.00023
Cl3 -0.00051 -0.00029 0.00006
Cl4 -0.00021 0.00117 0.00207
Sc1 0.00210 -0.00017 0.00572
Sc2 -0.00039 0.00063 -0.00283
Fe1 0.00045 -0.00089 0.00643
Fe2 0.00067 0.00046 -0.00208
Br1 -0.00155 -0.00097 -0.00476
Br2 -0.00005 -0.00015 -0.00134
Br3 0.00044 0.00015 0.00037
Br4 -0.00050 -0.00061 0.00089
Br5 0.00027 0.00141 -0.00105
Br6 -0.00132 -0.00295 -0.00078
Br7 0.00020 -0.00358 -0.00177
Br8 -0.00037 -0.00001 -0.00090
Br9 0.00081 -0.00076 0.00192
Br10 0.00216 -0.00240 -0.00439
Br11 -0.00017 -0.00071 0.00002
Br12 0.00080 0.00340 -0.00882
Br13 0.00019 -0.00059 -0.00001
Br14 -0.00240 0.00089 -0.00199
Br15 0.00057 0.00059 0.00123
Br16 -0.00085 0.00079 0.00056
Br17 -0.00080 -0.00081 -0.00003
Br18 0.00072 -0.00046 0.00123
Br19 0.00076 0.00057 0.00093
Br20 0.00048 0.00020 0.00182
Br21 0.00048 0.00028 -0.00156
Br22 -0.00031 -0.00097 0.00140
Br23 0.00000 -0.00114 -0.00006
Br24 0.00047 0.00122 0.00036
Tl1 0.00024 -0.00002 -0.00050
Tl2 -0.00037 -0.00077 0.00002
Tl3 0.00050 0.00074 -0.00140
Tl4 -0.00009 -0.00014 0.00053
Tl5 -0.00116 0.00021 -0.00262
Tl6 -0.00090 -0.00113 0.00053
Tl7 0.00037 0.00057 -0.00182
Tl8 0.00000 0.00874 0.01954
Tl9 -0.00108 0.00185 0.00072
Tl10 -0.00304 -0.00384 -0.00296
Tl11 0.00330 0.00008 -0.00252
Tl12 0.00015 -0.00039 0.00003
Tl13 -0.00035 0.00004 0.00240
Tl14 -0.00031 0.00050 -0.00204
Tl15 0.00023 -0.00054 0.00053
Tl16 0.00038 -0.00025 -0.00019

Tl9 moved by 0.01500 0.00003 0.00003
Cl1 0.00054 -0.00019 0.00104
Cl2 -0.00024 -0.00001 0.00144
Cl3 -0.00053 -0.00113 -0.00168
Cl4 -0.00013 0.00159 0.00231
Sc1 -0.00157 0.00323 -0.00433
Sc2 -0.00184 0.00276 -0.00524
Fe1 0.00099 0.00146 0.00302
Fe2 0.00148 0.00233 0.00139
Br1 -0.00062 -0.00062 -0.00176
Br2 0.00010 -0.00053 -0.00046
Br3 0.00061 -0.00016 0.00049
Br4 0.00162 -0.00141 0.00124
Br5 0.00050 0.00143 -0.00078
Br6 0.00077 0.00037 -0.00034
Br7 0.00087 -0.00095 0.00009
Br8 -0.00088 -0.00015 -0.00032
Br9 0.00101 -0.00056 0.00095
Br10 -0.00058 -0.00095 -0.00009
Br11 -0.00043 -0.00148 -0.00081
Br12 0.00100 0.00167 0.00099
Br13 0.00050 -0.00203 -0.00084
Br14 -0.00024 -0.00034 -0.00020
Br15 0.00033 0.00048 0.00028
Br16 -0.00145 0.00088 -0.00008
Br17 -0.00146 -0.00123 -0.00020
Br18 0.00123 -0.00046 0.00026
Br19 0.00201 0.00071 0.00141
Br20 0.00024 -0.00046 0.00088
Br21 0.00407 -0.00138 0.00053
Br22 -0.00008 -0.00081 0.00040
Br23 -0.00008 -0.00067 0.00014
Br24 0.00049 0.00163 0.00022
Tl1 0.00059 0.00016 0.00072
Tl2 -0.00001 -0.00095 0.00030
Tl3 -0.00019 -0.00023 -0.00087
Tl4 0.00276 0.00097 0.00139
Tl5 -0.00207 -0.00215 -0.00272
Tl6 0.00128 -0.00018 0.00008
Tl7 0.00060 0.00098 -0.00102
Tl8 -0.00074 -0.00075 0.00200
Tl9 -0.01153 0.00162 0.00206
Tl10 -0.00197 -0.00169 -0.00025
Tl11 0.00376 0.00041 -0.00174
Tl12 -0.00052 0.00079 0.00140
Tl13 0.00000 -0.00036 0.00067
Tl14 -0.00068 0.00037 -0.00027
Tl15 -0.00120 -0.00096 -0.00238
Tl16 0.00169 -0.00105 0.00068

Tl9 moved by -0.01500 -0.00003 -0.00003
Cl1 0.00004 0.00227 0.00083
Cl2 0.00130 0.00155 0.00030
Cl3 -0.00089 0.00025 0.00025
Cl4 -0.00006 0.00127 0.00058
Sc1 0.00223 -0.00326 0.00579
Sc2 0.00152 -0.00310 0.00349
Fe1 -0.00034 -0.00120 -0.00065
Fe2 0.00023 -0.00058 -0.00245
Br1 -0.00021 -0.00041 -0.00149
Br2 0.00013 -0.00102 -0.00221
Br3 -0.00008 -0.00036 0.00129
Br4 -0.00249 0.00143 -0.00101
Br5 0.00009 0.00094 -0.00019
Br6 -0.00063 0.00016 -0.00018
Br7 -0.00202 -0.00072 -0.00188
Br8 0.00063 -0.00057 -0.00011
Br9 0.00028 0.00028 -0.00006
Br10 -0.00037 -0.00072 0.00016
Br11 -0.00050 -0.00142 -0.00124
Br12 -0.00042 0.00138 0.00115
Br13 0.00031 -0.00010 -0.00075
Br14 -0.00110 0.00054 -0.00139
Br15 0.00027 0.00073 0.00057
Br16 0.00006 0.00053 0.00016
Br17 -0.00012 -0.00004 -0.00107
Br18 -0.00021 -0.00076 0.00033
Br19 -0.00047 0.00097 -0.00013
Br20 0.00061 -0.00026 0.00099
Br21 -0.00281 0.00171 -0.00072
Br22 -0.00056 -0.00125 0.00087
Br23 -0.00071 -0.00247 0.00028
Br24 0.00039 0.00162 0.00003
Tl1 0.00022 -0.00028 0.00132
Tl2 -0.00047 -0.00044 0.00068
Tl3 0.00031 -0.00024 -0.00055
Tl4 -0.00333 0.00006 0.00003
Tl5 0.00039 0.00063 0.00219
Tl6 -0.00172 0.00082 -0.00019
Tl7 0.00011 0.00058 -0.00052
Tl8 -0.00001 0.00003 -0.00051
Tl9 0.01156 -0.00102 -0.00242
Tl10 0.00126 0.00115 -0.00057
Tl11 -0.00255 -0.00138 -0.00338
Tl12 0.00000 0.00080 0.00177
Tl13 -0.00050 -0.00088 0.00111
Tl14 0.00011 0.00108 -0.00249
Tl15 0.00148 0.00176 0.00193
Tl16 -0.00096 -0.00006 0.00009

Tl9 moved by 0.00006 0.01500 0.00001
Cl1 -0.00043 0.00031 0.00233
Cl2 0.00032 0.00085 0.00128
Cl3 -0.00075 -0.00148 -0.00260
Cl4 -0.00033 0.00235 0.00177
Sc1 0.00272 -0.00094 -0.00165
Sc2 0.00200 -0.00088 -0.00259
Fe1 0.00114 0.00356 0.00348
Fe2 0.00183 0.00441 0.00208
Br1 -0.00050 -0.00145 -0.00184
Br2 -0.00009 0.00017 -0.00102
Br3 0.00122 -0.00047 0.00004
Br4 -0.00044 0.00141 -0.00023
Br5 0.00015 0.00141 -0.00121
Br6 0.00020 -0.00068 -0.00023
Br7 -0.00100 -0.00018 -0.00128
Br8 -0.00040 -0.00051 -0.00078
Br9 0.00041 -0.00040 0.00095
Br10 -0.00066 -0.00231 0.00052
Br11 -0.00034 -0.00147 -0.00099
Br12 -0.00058 0.00295 0.00071
Br13 0.00001 -0.00182 0.00007
Br14 -0.00093 -0.00019 -0.00025
Br15 0.00012 -0.00082 0.00078
Br16 -0.00082 0.00058 -0.00054
Br17 -0.00091 -0.00056 -0.00027
Br18 0.00059 -0.00154 0.00022
Br19 0.00023 0.00146 -0.00006
Br20 0.00032 -0.00121 0.00072
Br21 0.00093 0.00170 -0.00057
Br22 -0.00049 -0.00079 -0.00004
Br23 -0.00075 -0.00103 -0.00018
Br24 0.00056 0.00163 0.00015
Tl1 0.00062 0.00025 0.00067
Tl2 -0.00002 -0.00104 0.00098
Tl3 -0.00001 -0.00026 -0.00105
Tl4 -0.00174 0.00054 0.00049
Tl5 -0.00188 -0.00172 0.00389
Tl6 -0.00017 -0.00092 0.00020
Tl7 0.00059 0.00177 -0.00098
Tl8 -0.00078 0.00176 -0.00162
Tl9 0.00126 -0.00947 -0.00085
Tl10 0.00093 0.00390 -0.00058
Tl11 -0.00061 -0.00039 -0.00271
Tl12 -0.00031 0.00079 0.00126
Tl13 -0.00001 0.00034 0.00069
Tl14 -0.00061 0.00277 -0.00356
Tl15 -0.00093 -0.00048 0.00377
Tl16 0.00034 -0.00189 0.00062

Tl9 moved by -0.00006 -0.01500 -0.00001
Cl1 0.00104 0.00175 -0.00049
Cl2 0.00073 0.00067 0.00047
Cl3 -0.00070 0.00057 0.00115
Cl4 0.00013 0.00050 0.00110
Sc1 -0.00212 0.00102 0.00304
Sc2 -0.00227 0.00046 0.00091
Fe1 -0.00049 -0.00327 -0.00109
Fe2 -0.00012 -0.00268 -0.00317
Br1 -0.00033 0.00043 -0.00141
Br2 0.00033 -0.00171 -0.00163
Br3 -0.00063 -0.00003 0.00176
Br4 -0.00066 -0.00136 0.00052
Br5 0.00043 0.00096 0.00024
Br6 -0.00007 0.00122 -0.00029
Br7 -0.00012 -0.00149 -0.00048
Br8 0.00014 -0.00020 0.00035
Br9 0.00087 0.00014 -0.00008
Br10 -0.00030 0.00066 -0.00045
Br11 -0.00059 -0.00143 -0.00104
Br12 0.00126 -0.00012 0.00144
Br13 0.00079 -0.00030 -0.00164
Br14 -0.00040 0.00038 -0.00134
Br15 0.00048 0.00202 0.00008
Br16 -0.00056 0.00082 0.00062
Br17 -0.00066 -0.00070 -0.00101
Br18 0.00042 0.00032 0.00038
Br19 0.00128 0.00022 0.00131
Br20 0.00053 0.00050 0.00116
Br21 0.00064 -0.00139 0.00029
Br22 -0.00015 -0.00128 0.00131
Br23 -0.00012 -0.00191 0.00059
Br24 0.00033 0.00162 0.00008
Tl1 0.00019 -0.00038 0.00136
Tl2 -0.00045 -0.00034 0.00000
Tl3 0.00013 -0.00021 -0.00038
Tl4 0.00115 0.00045 0.00091
Tl5 0.00024 0.00024 -0.00446
Tl6 -0.00025 0.00155 -0.00034
Tl7 0.00012 -0.00020 -0.00057
Tl8 0.00003 -0.00250 0.00313
Tl9 -0.00135 0.01008 0.00052
Tl10 -0.00164 -0.00445 -0.00024
Tl11 0.00184 -0.00053 -0.00239
Tl12 -0.00021 0.00080 0.00191
Tl13 -0.00049 -0.00158 0.00110
Tl14 0.00004 -0.00130 0.00077
Tl15 0.00116 0.00125 -0.00417
Tl16 0.00037 0.00078 0.00017

Tl9 moved by 0.00005 0.00491 0.01417
Cl1 0.00054 0.00253 0.00203
Cl2 0.00125 0.00155 0.00068
Cl3 -0.00106 -0.00176 -0.00191
Cl4 0.00043 0.00129 0.00037
Sc1 -0.00395 -0.00399 0.00251
Sc2 -0.00408 -0.00395 0.00082
Fe1 0.00097 0.00313 0.00364
Fe2 0.00170 0.00427 0.00219
Br1 -0.00038 -0.00109 -0.00248
Br2 0.00053 -0.00102 -0.00243
Br3 0.00081 -0.00036 0.00031
Br4 0.00013 0.00058 0.00079
Br5 0.00028 0.00077 -0.00153
Br6 0.00011 -0.00050 -0.00051
Br7 0.00096 -0.00133 0.00498
Br8 -0.00012 -0.00093 -0.00057
Br9 0.00080 0.00083 -0.00063
Br10 -0.00101 -0.00149 0.00082
Br11 -0.00054 -0.00116 -0.00248
Br12 -0.00020 0.00216 0.00308
Br13 0.00068 0.00019 0.00015
Br14 -0.00049 0.00108 -0.00190
Br15 -0.00021 -0.00003 0.00118
Br16 -0.00060 0.00011 -0.00024
Br17 -0.00022 0.00011 -0.00078
Br18 0.00049 -0.00143 0.00002
Br19 0.00235 0.00033 0.00565
Br20 0.00047 -0.00097 0.00001
Br21 0.00076 0.00068 0.00092
Br22 -0.00035 -0.00146 -0.00045
Br23 -0.00085 -0.00109 0.00220
Br24 0.00032 0.00193 -0.00134
Tl1 0.00018 -0.00030 0.00207
Tl2 -0.00002 -0.00020 0.00196
Tl3 -0.00017 0.00003 0.00146
Tl4 -0.00060 0.00025 -0.00101
Tl5 -0.00288 0.00263 0.00246
Tl6 0.00103 0.00021 0.00137
Tl7 0.00029 0.00077 -0.00022
Tl8 0.00042 -0.00168 -0.00021
Tl9 0.00254 -0.00356 -0.02397
Tl10 -0.00008 0.00074 -0.00162
Tl11 0.00026 -0.00086 -0.00437
Tl12 -0.00044 0.00108 0.00378
Tl13 -0.00031 -0.00068 0.00140
Tl14 0.00037 -0.00043 -0.00223
Tl15 -0.00173 0.00371 0.00222
Tl16 0.00161 -0.00070 0.00185

Tl9 moved by -0.00005 -0.00491 -0.01417
Cl1 0.00005 -0.00046 -0.00015
Cl2 -0.00019 -0.00002 0.00107
Cl3 -0.00039 0.00085 0.00047
Cl4 -0.00063 0.00156 0.00250
Sc1 0.00449 0.00399 -0.00114
Sc2 0.00387 0.00360 -0.00248
Fe1 -0.00032 -0.00285 -0.00126
Fe2 0.00001 -0.00255 -0.00326
Br1 -0.00045 0.00007 -0.00077
Br2 -0.00029 -0.00053 -0.00023
Br3 -0.00023 -0.00012 0.00148
Br4 -0.00123 -0.00053 -0.00052
Br5 0.00030 0.00160 0.00057
Br6 0.00002 0.00102 0.00000
Br7 -0.00205 -0.00046 -0.00633
Br8 -0.00013 0.00020 0.00014
Br9 0.00047 -0.00111 0.00151
Br10 0.00004 -0.00017 -0.00074
Br11 -0.00039 -0.00174 0.00043
Br12 0.00075 0.00092 -0.00094
Br13 0.00013 -0.00231 -0.00175
Br14 -0.00084 -0.00088 0.00031
Br15 0.00082 0.00124 -0.00034
Br16 -0.00078 0.00131 0.00032
Br17 -0.00136 -0.00137 -0.00050
Br18 0.00053 0.00023 0.00057
Br19 -0.00087 0.00145 -0.00475
Br20 0.00038 0.00026 0.00186
Br21 0.00079 -0.00037 -0.00118
Br22 -0.00028 -0.00060 0.00171
Br23 0.00007 -0.00206 -0.00178
Br24 0.00056 0.00131 0.00159
Tl1 0.00062 0.00018 -0.00003
Tl2 -0.00046 -0.00119 -0.00097
Tl3 0.00029 -0.00051 -0.00290
Tl4 0.00004 0.00075 0.00242
Tl5 0.00128 -0.00421 -0.00302
Tl6 -0.00144 0.00043 -0.00150
Tl7 0.00042 0.00079 -0.00131
Tl8 -0.00116 0.00093 0.00169
Tl9 -0.00259 0.00412 0.02360
Tl10 -0.00063 -0.00128 0.00080
Tl11 0.00094 -0.00007 -0.00074
Tl12 -0.00008 0.00051 -0.00060
Tl13 -0.00019 -0.00056 0.00037
Tl14 -0.00095 0.00189 -0.00051
Tl15 0.00194 -0.00285 -0.00263
Tl16 -0.00092 -0.00041 -0.00107

Tl10 moved by 0.01500 0.00003 0.00003
Cl1 0.00107 0.00103 0.00147
Cl2 -0.00035 0.00058 0.00106
Cl3 -0.00056 0.00062 -0.00083
Cl4 -0.00034 0.00179 0.00172
Sc1 0.00104 -0.00206 -0.00173
Sc2 0.00056 -0.00199 -0.00303
Fe1 -0.00125 -0.00228 0.00477
Fe2 -0.00088 -0.00177 0.00362
Br1 -0.00053 -0.00067 -0.00230
Br2 -0.00011 -0.00045 -0.00112
Br3 0.00029 0.00052 0.00089
Br4 -0.00076 0.00019 0.00029
Br5 0.00064 0.00156 -0.00099
Br6 0.00122 0.00029 -0.00060
Br7 0.00022 -0.00086 -0.00083
Br8 -0.00080 0.00017 -0.00063
Br9 0.00086 -0.00035 0.00083
Br10 0.00194 0.00036 -0.00092
Br11 -0.00042 -0.00143 -0.00117
Br12 0.00138 0.00202 0.00119
Br13 0.00162 -0.00211 -0.00106
Br14 -0.00042 -0.00012 -0.00044
Br15 0.00408 0.00196 0.00006
Br16 -0.00144 0.00130 -0.00039
Br17 -0.00160 -0.00080 -0.00049
Br18 0.00180 -0.00058 -0.00027
Br19 0.00147 0.00082 0.00072
Br20 0.00036 -0.00065 0.00013
Br21 0.00070 0.00037 -0.00006
Br22 0.00009 -0.00059 0.00007
Br23 0.00017 -0.00213 0.00032
Br24 0.00049 0.00165 0.00003
Tl1 0.00066 0.00020 0.00117
Tl2 0.00001 -0.00092 0.00083
Tl3 -0.00025 -0.00025 -0.00052
Tl4 0.00271 0.00000 0.00024
Tl5 -0.00133 -0.00042 -0.00152
Tl6 0.00009 0.00005 0.00017
Tl7 0.00179 0.00143 -0.00112
Tl8 -0.00155 0.00105 0.00308
Tl9 -0.00164 0.00159 -0.00031
Tl10 -0.01386 -0.00058 -0.00132
Tl11 0.00374 -0.00135 -0.00314
Tl12 -0.00058 0.00081 0.00180
Tl13 0.00115 0.00000 0.00048
Tl14 -0.00171 0.00219 0.00065
Tl15 -0.00035 0.00072 -0.00134
Tl16 0.00060 -0.00090 0.00059

Tl10 moved by -0.01500 -0.00003 -0.00003
Cl1 -0.00051 0.00112 0.00046
Cl2 0.00140 0.00094 0.00069
Cl3 -0.00085 -0.00146 -0.00056
Cl4 0.00015 0.00107 0.00115
Sc1 -0.00045 0.00206 0.00312
Sc2 -0.00082 0.00163 0.00135
Fe1 0.00184 0.00252 -0.00235
Fe2 0.00265 0.00356 -0.00474
Br1 -0.00029 -0.00037 -0.00096
Br2 0.00035 -0.00110 -0.00154
Br3 0.00024 -0.00109 0.00085
Br4 -0.00035 -0.00016 0.00002
Br5 -0.00004 0.00081 0.00002
Br6 -0.00106 0.00023 0.00009
Br7 -0.00133 -0.00081 -0.00094
Br8 0.00054 -0.00088 0.00019
Br9 0.00042 0.00008 0.00005
Br10 -0.00266 -0.00201 0.00106
Br11 -0.00051 -0.00147 -0.00087
Br12 -0.00080 0.00122 0.00095
Br13 -0.00078 -0.00010 -0.00060
Br14 -0.00092 0.00032 -0.00115
Br15 -0.00379 -0.00076 0.00067
Br16 0.00006 0.00010 0.00048
Br17 0.00003 -0.00046 -0.00079
Br18 -0.00081 -0.00063 0.00086
Br19 0.00003 0.00085 0.00055
Br20 0.00048 -0.00006 0.00175
Br21 0.00089 -0.00005 -0.00025
Br22 -0.00073 -0.00147 0.00120
Br23 -0.00096 -0.00113 0.00010
Br24 0.00039 0.00160 0.00021
Tl1 0.00014 -0.00032 0.00087
Tl2 -0.00049 -0.00046 0.00016
Tl3 0.00037 -0.00024 -0.00092
Tl4 -0.00327 0.00099 0.00117
Tl5 -0.00032 -0.00111 0.00099
Tl6 -0.00051 0.00059 -0.00031
Tl7 -0.00109 0.00014 -0.00042
Tl8 0.00077 -0.00179 -0.00159
Tl9 0.00161 -0.00101 0.00000
Tl10 0.01322 0.00001 0.00056
Tl11 -0.00253 0.00044 -0.00196
Tl12 0.00006 0.00078 0.00138
Tl13 -0.00163 -0.00124 0.00132
Tl14 0.00117 -0.00074 -0.00341
Tl15 0.00060 0.00008 0.00089
Tl16 0.00012 -0.00021 0.00019

Tl10 moved by 0.00006 0.01500 0.00001
Cl1 -0.00030 0.00097 -0.00034
Cl2 0.00095 0.00059 0.00020
Cl3 0.00006 -0.00085 0.00093
Cl4 0.00010 0.00020 0.00093
Sc1 -0.00104 0.00454 0.00421
Sc2 -0.00111 0.00404 0.00194
Fe1 -0.00134 -0.00064 -0.00036
Fe2 -0.00096 -0.00029 -0.00249
Br1 -0.00028 0.00038 -0.00146
Br2 0.00030 -0.00193 -0.00178
Br3 0.00068 -0.00075 0.00191
Br4 -0.00045 -0.00171 0.00067
Br5 0.00053 0.00100 -0.00003
Br6 0.00048 0.00097 -0.00114
Br7 -0.00076 -0.00190 -0.00100
Br8 -0.00003 -0.00022 0.00021
Br9 0.00074 0.00003 -0.00046
Br10 -0.00049 0.00042 -0.00014
Br11 -0.00059 -0.00144 -0.00108
Br12 0.00151 0.00363 0.00089
Br13 -0.00117 -0.00024 -0.00100
Br14 -0.00053 0.00035 -0.00170
Br15 0.00018 0.00195 0.00017
Br16 -0.00063 0.00088 0.00051
Br17 -0.00044 -0.00086 -0.00127
Br18 0.00085 0.00011 -0.00034
Br19 0.00055 -0.00023 0.00062
Br20 0.00060 0.00051 0.00115
Br21 0.00097 -0.00155 0.00026
Br22 -0.00007 -0.00121 0.00107
Br23 -0.00002 -0.00114 0.00014
Br24 0.00033 0.00159 0.00010
Tl1 0.00014 -0.00041 0.00159
Tl2 -0.00046 -0.00040 0.00014
Tl3 0.00017 -0.00022 -0.00098
Tl4 0.00098 0.00071 0.00037
Tl5 -0.00060 0.00125 -0.00274
Tl6 -0.00044 0.00129 -0.00026
Tl7 0.00005 -0.00071 -0.00027
Tl8 0.00100 -0.00148 0.00489
Tl9 -0.00145 0.00448 -0.00053
Tl10 -0.00071 -0.01296 -0.00339
Tl11 0.00172 -0.00032 -0.00295
Tl12 -0.00017 0.00078 0.00137
Tl13 -0.00050 -0.00202 0.00127
Tl14 0.00111 -0.00011 0.00254
Tl15 0.00039 0.00237 -0.00256
Tl16 0.00016 0.00051 0.00018

Tl10 moved by -0.00006 -0.01500 -0.00001
Cl1 0.00080 0.00122 0.00230
Cl2 0.00011 0.00094 0.00154
Cl3 -0.00144 0.00003 -0.00230
Cl4 -0.00030 0.00265 0.00195
Sc1 0.00162 -0.00451 -0.00279
Sc2 0.00085 -0.00441 -0.00365
Fe1 0.00198 0.00097 0.00273
Fe2 0.00268 0.00198 0.00142
Br1 -0.00055 -0.00140 -0.00180
Br2 -0.00006 0.00038 -0.00088
Br3 -0.00017 0.00016 -0.00020
Br4 -0.00067 0.00174 -0.00036
Br5 0.00006 0.00136 -0.00093
Br6 -0.00033 -0.00045 0.00065
Br7 -0.00036 0.00023 -0.00078
Br8 -0.00022 -0.00051 -0.00064
Br9 0.00054 -0.00031 0.00135
Br10 -0.00045 -0.00210 0.00023
Br11 -0.00034 -0.00146 -0.00097
Br12 -0.00082 -0.00018 0.00124
Br13 0.00209 -0.00201 -0.00070
Br14 -0.00080 -0.00015 0.00010
Br15 0.00040 -0.00073 0.00065
Br16 -0.00076 0.00053 -0.00043
Br17 -0.00114 -0.00041 0.00000
Br18 0.00015 -0.00132 0.00091
Br19 0.00095 0.00190 0.00066
Br20 0.00025 -0.00123 0.00071
Br21 0.00062 0.00187 -0.00057
Br22 -0.00057 -0.00083 0.00019
Br23 -0.00085 -0.00231 0.00028
Br24 0.00055 0.00165 0.00015
Tl1 0.00066 0.00028 0.00045
Tl2 -0.00002 -0.00099 0.00085
Tl3 -0.00005 -0.00026 -0.00046
Tl4 -0.00157 0.00031 0.00104
Tl5 -0.00104 -0.00278 0.00219
Tl6 0.00002 -0.00065 0.00014
Tl7 0.00066 0.00228 -0.00125
Tl8 -0.00174 0.00071 -0.00336
Tl9 0.00141 -0.00389 0.00022
Tl10 -0.00007 0.01236 0.00259
Tl11 -0.00049 -0.00063 -0.00217
Tl12 -0.00034 0.00081 0.00182
Tl13 0.00000 0.00077 0.00051
Tl14 -0.00170 0.00161 -0.00534
Tl15 -0.00015 -0.00158 0.00214
Tl16 0.00055 -0.00163 0.00060

Tl10 moved by 0.00005 0.00491 0.01417
Cl1 -0.00007 0.00071 0.00037
Cl2 0.00067 0.00025 0.00036
Cl3 -0.00091 0.00090 0.00040
Cl4 0.00001 0.00051 0.00034
Sc1 -0.00098 0.00440 0.00420
Sc2 -0.00097 0.00363 0.00218
Fe1 0.00377 -0.00317 0.00226
Fe2 0.00429 -0.00244 0.00083
Br1 -0.00074 -0.00060 -0.00256
Br2 0.00014 -0.00161 -0.00242
Br3 0.00002 0.00084 0.00182
Br4 -0.00009 -0.00088 0.00096
Br5 0.00015 0.00206 -0.00144
Br6 -0.00159 0.00004 0.00494
Br7 -0.00064 -0.00172 -0.00112
Br8 -0.00065 0.00032 -0.00024
Br9 0.00062 -0.00049 -0.00082
Br10 -0.00051 -0.00024 0.00072
Br11 -0.00037 -0.00118 -0.00245
Br12 0.00068 0.00205 0.00310
Br13 -0.00094 -0.00015 -0.00060
Br14 -0.00065 -0.00028 -0.00207
Br15 0.00106 0.00121 0.00151
Br16 -0.00129 0.00140 0.00003
Br17 -0.00075 -0.00114 -0.00115
Br18 -0.00103 -0.00070 0.00479
Br19 0.00064 -0.00001 0.00037
Br20 0.00008 -0.00060 -0.00009
Br21 0.00130 -0.00072 0.00064
Br22 -0.00041 -0.00013 -0.00038
Br23 -0.00006 -0.00138 0.00223
Br24 0.00053 0.00196 -0.00136
Tl1 0.00018 0.00040 0.00251
Tl2 0.00002 -0.00094 0.00155
Tl3 0.00009 0.00004 0.00139
Tl4 -0.00007 0.00034 -0.00108
Tl5 -0.00159 -0.00189 -0.00132
Tl6 -0.00010 0.00028 0.00042
Tl7 -0.00078 0.00036 0.00079
Tl8 0.00177 0.00258 0.00351
Tl9 -0.00034 0.00150 -0.00143
Tl10 -0.00133 -0.00721 -0.02428
Tl11 0.00084 -0.00083 -0.00448
Tl12 -0.00016 0.00110 0.00367
Tl13 -0.00147 -0.00106 0.00246
Tl14 0.00176 0.00374 0.00128
Tl15 -0.00057 -0.00062 -0.00122
Tl16 0.00043 -0.00063 0.00089

Tl10 moved by -0.00005 -0.00491 -0.01417
Cl1 0.00057 0.00149 0.00158
Cl2 0.00038 0.00127 0.00139
Cl3 -0.00049 -0.00174 -0.00181
Cl4 -0.00020 0.00235 0.00254
Sc1 0.00156 -0.00437 -0.00280
Sc2 0.00072 -0.00402 -0.00387
Fe1 -0.00308 0.00343 0.00009
Fe2 -0.00262 0.00420 -0.00187
Br1 -0.00009 -0.00043 -0.00069
Br2 0.00010 0.00005 -0.00024
Br3 0.00050 -0.00142 -0.00008
Br4 -0.00103 0.00092 -0.00066
Br5 0.00043 0.00031 0.00048
Br6 0.00171 0.00039 -0.00509
Br7 -0.00048 0.00004 -0.00065
Br8 0.00039 -0.00104 -0.00018
Br9 0.00066 0.00022 0.00170
Br10 -0.00042 -0.00143 -0.00061
Br11 -0.00056 -0.00172 0.00041
Br12 -0.00013 0.00113 -0.00096
Br13 0.00186 -0.00213 -0.00108
Br14 -0.00068 0.00048 0.00048
Br15 -0.00052 0.00001 -0.00070
Br16 -0.00009 0.00001 0.00005
Br17 -0.00082 -0.00012 -0.00012
Br18 0.00207 -0.00042 -0.00455
Br19 0.00086 0.00169 0.00090
Br20 0.00078 -0.00012 0.00195
Br21 0.00029 0.00104 -0.00094
Br22 -0.00022 -0.00193 0.00165
Br23 -0.00072 -0.00186 -0.00181
Br24 0.00036 0.00128 0.00160
Tl1 0.00062 -0.00052 -0.00047
Tl2 -0.00050 -0.00044 -0.00057
Tl3 0.00003 -0.00052 -0.00281
Tl4 -0.00048 0.00068 0.00250
Tl5 -0.00005 0.00037 0.00081
Tl6 -0.00033 0.00036 -0.00056
Tl7 0.00150 0.00121 -0.00232
Tl8 -0.00248 -0.00326 -0.00199
Tl9 0.00030 -0.00092 0.00113
Tl10 0.00060 0.00669 0.02347
Tl11 0.00036 -0.00011 -0.00064
Tl12 -0.00036 0.00049 -0.00050
Tl13 0.00095 -0.00019 -0.00068
Tl14 -0.00238 -0.00233 -0.00408
Tl15 0.00082 0.00141 0.00076
Tl16 0.00028 -0.00050 -0.00009

Tl11 moved by 0.01500 0.00003 0.00003
Cl1 0.00175 -0.00071 -0.00019
Cl2 0.00278 0.00127 0.00085
Cl3 0.00136 0.00161 0.00033
Cl4 0.00016 0.00150 0.00114
Sc1 -0.00035 0.00314 0.00778
Sc2 0.00046 -0.00135 0.00082
Fe1 0.00095 0.00106 -0.00027
Fe2 -0.00032 -0.00175 -0.00661
Br1 -0.00007 -0.00058 -0.00136
Br2 0.00033 -0.00138 -0.00204
Br3 0.00011 -0.00059 0.00092
Br4 -0.00096 0.00132 -0.00109
Br5 0.00009 0.00096 -0.00019
Br6 -0.00060 0.00014 -0.00016
Br7 -0.00171 -0.00114 -0.00090
Br8 0.00039 -0.00049 -0.00012
Br9 0.00043 0.00014 0.00015
Br10 -0.00106 -0.00191 0.00124
Br11 -0.00053 -0.00147 -0.00103
Br12 0.00752 0.00160 0.00110
Br13 0.00021 -0.00069 -0.00088
Br14 -0.00097 0.00038 -0.00177
Br15 0.00157 -0.00149 -0.00025
Br16 0.00115 0.00036 -0.00030
Br17 -0.00031 -0.00044 -0.00079
Br18 -0.00052 -0.00036 0.00031
Br19 0.00015 0.00095 0.00052
Br20 0.00064 0.00000 0.00148
Br21 0.00213 0.00190 0.00043
Br22 -0.00052 -0.00130 0.00151
Br23 -0.00084 -0.00160 0.00019
Br24 0.00041 0.00163 0.00014
Tl1 0.00011 -0.00019 0.00096
Tl2 -0.00054 -0.00060 0.00063
Tl3 0.00039 -0.00026 -0.00074
Tl4 -0.00110 0.00050 0.00064
Tl5 0.00203 -0.00150 0.00279
Tl6 -0.00077 0.00015 -0.00031
Tl7 -0.00008 0.00106 -0.00048
Tl8 0.00207 0.00046 -0.00235
Tl9 0.00313 -0.00093 -0.00009
Tl10 0.00276 0.00080 -0.00056
Tl11 -0.02121 -0.00083 -0.00270
Tl12 0.00013 0.00079 0.00155
Tl13 -0.00117 -0.00149 0.00158
Tl14 0.00030 0.00010 -0.00138
Tl15 0.00072 0.00097 -0.00021
Tl16 -0.00061 0.00025 -0.00026

Tl11 moved by -0.01500 -0.00003 -0.00003
Cl1 -0.00090 0.00271 0.00216
Cl2 -0.00171 0.00026 0.00093
Cl3 -0.00249 -0.00237 -0.00185
Cl4 -0.00036 0.00136 0.00174
Sc1 0.00086 -0.00306 -0.00636
Sc2 -0.00071 0.00098 -0.00250
Fe1 -0.00030 -0.00079 0.00265
Fe2 0.00197 0.00344 0.00551
Br1 -0.00076 -0.00044 -0.00190
Br2 -0.00008 -0.00018 -0.00061
Br3 0.00040 0.00000 0.00081
Br4 -0.00017 -0.00129 0.00139
Br5 0.00050 0.00142 -0.00077
Br6 0.00073 0.00039 -0.00036
Br7 0.00060 -0.00054 -0.00088
Br8 -0.00065 -0.00022 -0.00031
Br9 0.00085 -0.00041 0.00073
Br10 0.00009 0.00025 -0.00116
Br11 -0.00040 -0.00143 -0.00102
Br12 -0.00776 0.00153 0.00102
Br13 0.00059 -0.00143 -0.00071
Br14 -0.00035 -0.00018 0.00018
Br15 -0.00091 0.00260 0.00102
Br16 -0.00253 0.00104 0.00035
Br17 -0.00127 -0.00082 -0.00048
Br18 0.00155 -0.00085 0.00029
Br19 0.00135 0.00071 0.00076
Br20 0.00022 -0.00071 0.00039
Br21 -0.00047 -0.00149 -0.00065
Br22 -0.00010 -0.00075 -0.00023
Br23 0.00010 -0.00159 0.00023
Br24 0.00048 0.00161 0.00011
Tl1 0.00069 0.00007 0.00107
Tl2 0.00007 -0.00079 0.00036
Tl3 -0.00027 -0.00022 -0.00069
Tl4 0.00053 0.00051 0.00077
Tl5 -0.00368 0.00000 -0.00338
Tl6 0.00036 0.00048 0.00018
Tl7 0.00079 0.00052 -0.00106
Tl8 -0.00282 -0.00122 0.00390
Tl9 -0.00319 0.00155 -0.00021
Tl10 -0.00350 -0.00139 -0.00027
Tl11 0.02270 -0.00010 -0.00239
Tl12 -0.00065 0.00080 0.00163
Tl13 0.00067 0.00025 0.00020
Tl14 -0.00089 0.00137 -0.00138
Tl15 -0.00049 -0.00019 -0.00024
Tl16 0.00130 -0.00137 0.00105

Tl11 moved by 0.00006 0.01500 0.00001
Cl1 -0.00159 0.00348 0.00124
Cl2 0.00085 0.00191 -0.00014
Cl3 0.00114 0.00181 -0.00041
Cl4 -0.00007 0.00162 0.00192
Sc1 0.00327 -0.00459 0.00494
Sc2 -0.00082 0.00196 -0.00313
Fe1 0.00086 0.00204 -0.00053
Fe2 -0.00161 -0.00303 0.00279
Br1 -0.00045 -0.00040 -0.00132
Br2 -0.00002 -0.00107 -0.00243
Br3 -0.00006 -0.00116 0.00060
Br4 0.00037 -0.00150 0.00210
Br5 0.00017 0.00074 -0.00034
Br6 -0.00035 0.00001 0.00002
Br7 -0.00128 -0.00051 -0.00128
Br8 0.00025 -0.00094 -0.00023
Br9 0.00084 -0.00062 0.00071
Br10 -0.00129 -0.00228 0.00182
Br11 -0.00045 -0.00128 -0.00199
Br12 0.00029 0.00274 0.00153
Br13 0.00077 -0.00200 -0.00096
Br14 -0.00096 0.00070 -0.00131
Br15 -0.00053 0.00719 0.00115
Br16 -0.00093 0.00148 -0.00094
Br17 -0.00120 -0.00125 -0.00054
Br18 0.00118 -0.00029 0.00001
Br19 0.00122 0.00057 0.00099
Br20 0.00049 -0.00069 -0.00005
Br21 0.00182 0.00734 0.00055
Br22 -0.00006 -0.00042 0.00019
Br23 -0.00045 -0.00260 0.00075
Br24 0.00043 0.00152 0.00079
Tl1 0.00040 -0.00007 0.00137
Tl2 -0.00023 -0.00069 0.00087
Tl3 0.00005 -0.00031 -0.00084
Tl4 -0.00032 0.00249 0.00080
Tl5 -0.00109 -0.00165 -0.00062
Tl6 -0.00104 0.00087 0.00120
Tl7 0.00104 0.00129 0.00032
Tl8 -0.00014 -0.00117 0.00042
Tl9 0.00090 0.00034 -0.00060
Tl10 -0.00123 -0.00009 -0.00085
Tl11 0.00004 -0.01504 -0.00873
Tl12 -0.00028 0.00088 0.00212
Tl13 -0.00047 -0.00055 -0.00009
Tl14 -0.00113 0.00210 -0.00115
Tl15 0.00096 0.00169 0.00008
Tl16 0.00071 -0.00057 -0.00079

Tl11 moved by -0.00006 -0.01500 -0.00001
Cl1 0.00216 -0.00138 0.00063
Cl2 0.00022 -0.00037 0.00190
Cl3 -0.00255 -0.00267 -0.00098
Cl4 -0.00013 0.00125 0.00096
Sc1 -0.00269 0.00452 -0.00352
Sc2 0.00056 -0.00232 0.00141
Fe1 -0.00022 -0.00178 0.00292
Fe2 0.00332 0.00485 -0.00388
Br1 -0.00038 -0.00064 -0.00194
Br2 0.00026 -0.00048 -0.00023
Br3 0.00057 0.00058 0.00113
Br4 -0.00149 0.00155 -0.00178
Br5 0.00042 0.00163 -0.00063
Br6 0.00049 0.00051 -0.00054
Br7 0.00016 -0.00116 -0.00049
Br8 -0.00051 0.00022 -0.00020
Br9 0.00045 0.00035 0.00017
Br10 0.00033 0.00061 -0.00176
Br11 -0.00048 -0.00162 -0.00006
Br12 0.00021 0.00040 0.00061
Br13 0.00004 -0.00012 -0.00062
Br14 -0.00038 -0.00050 -0.00028
Br15 0.00129 -0.00632 -0.00048
Br16 -0.00043 -0.00009 0.00101
Br17 -0.00038 -0.00001 -0.00074
Br18 -0.00017 -0.00093 0.00058
Br19 0.00029 0.00110 0.00029
Br20 0.00036 -0.00003 0.00193
Br21 -0.00007 -0.00666 -0.00067
Br22 -0.00057 -0.00164 0.00107
Br23 -0.00031 -0.00060 -0.00033
Br24 0.00045 0.00173 -0.00055
Tl1 0.00040 -0.00005 0.00066
Tl2 -0.00025 -0.00070 0.00013
Tl3 0.00007 -0.00017 -0.00059
Tl4 -0.00025 -0.00148 0.00062
Tl5 -0.00055 0.00011 0.00012
Tl6 0.00061 -0.00024 -0.00132
Tl7 -0.00034 0.00029 -0.00187
Tl8 -0.00061 0.00046 0.00104
Tl9 -0.00092 0.00021 0.00029
Tl10 0.00054 -0.00042 0.00003
Tl11 0.00085 0.01408 0.00362
Tl12 -0.00024 0.00071 0.00106
Tl13 -0.00002 -0.00068 0.00187
Tl14 0.00057 -0.00065 -0.00161
Tl15 -0.00071 -0.00089 -0.00052
Tl16 0.00000 -0.00056 0.00157

Tl11 moved by 0.00005 0.00491 0.01417
Cl1 0.00080 0.00178 0.00219
Cl2 -0.00054 0.00081 -0.00012
Cl3 -0.00203 0.00010 0.00117
Cl4 -0.00036 0.00181 0.00126
Sc1 0.00687 0.00185 0.00845
Sc2 -0.00017 -0.00021 -0.00107
Fe1 0.00039 0.00011 0.00128
Fe2 -0.00452 0.00227 0.00499
Br1 -0.00017 -0.00027 -0.00190
Br2 -0.00010 -0.00230 -0.00319
Br3 0.00016 -0.00039 0.00110
Br4 -0.00060 0.00014 0.00110
Br5 0.00029 0.00104 -0.00108
Br6 -0.00033 0.00046 -0.00016
Br7 -0.00174 -0.00134 -0.00119
Br8 0.00014 -0.00045 -0.00060
Br9 0.00062 -0.00029 -0.00007
Br10 -0.00035 -0.00062 0.00061
Br11 -0.00046 -0.00148 -0.00297
Br12 0.00054 0.00230 0.00344
Br13 0.00050 -0.00117 -0.00041
Br14 -0.00145 0.00063 -0.00252
Br15 -0.00016 0.00458 0.00183
Br16 0.00066 0.00073 0.00242
Br17 -0.00108 -0.00070 -0.00093
Br18 0.00159 -0.00106 0.00012
Br19 0.00120 0.00100 0.00080
Br20 0.00067 -0.00180 -0.00064
Br21 0.00098 0.00367 0.00087
Br22 0.00046 -0.00054 -0.00081
Br23 -0.00041 -0.00261 0.00142
Br24 0.00047 0.00227 -0.00121
Tl1 0.00022 -0.00020 0.00325
Tl2 -0.00006 -0.00093 0.00278
Tl3 -0.00003 -0.00041 0.00008
Tl4 -0.00039 0.00140 -0.00035
Tl5 -0.00025 -0.00159 -0.00051
Tl6 -0.00134 0.00188 0.00150
Tl7 0.00144 0.00252 0.00057
Tl8 -0.00098 -0.00119 0.00079
Tl9 0.00108 0.00015 -0.00206
Tl10 -0.00118 -0.00057 -0.00234
Tl11 0.00015 -0.01106 -0.02274
Tl12 -0.00030 0.00125 0.00302
Tl13 -0.00014 -0.00259 0.00209
Tl14 -0.00108 0.00208 -0.00146
Tl15 0.00090 0.00167 -0.00016
Tl16 0.00007 -0.00273 0.00137

Tl11 moved by -0.00005 -0.00491 -0.01417
Cl1 -0.00016 0.00030 -0.00026
Cl2 0.00157 0.00073 0.00202
Cl3 0.00069 -0.00094 -0.00262
Cl4 0.00017 0.00104 0.00161
Sc1 -0.00616 -0.00182 -0.00700
Sc2 -0.00008 -0.00018 -0.00059
Fe1 0.00026 0.00018 0.00107
Fe2 0.00634 -0.00054 -0.00610
Br1 -0.00065 -0.00075 -0.00135
Br2 0.00033 0.00074 0.00052
Br3 0.00035 -0.00020 0.00063
Br4 -0.00053 -0.00008 -0.00082
Br5 0.00030 0.00133 0.00012
Br6 0.00046 0.00007 -0.00035
Br7 0.00061 -0.00033 -0.00058
Br8 -0.00039 -0.00027 0.00017
Br9 0.00066 0.00003 0.00095
Br10 -0.00062 -0.00107 -0.00052
Br11 -0.00047 -0.00142 0.00092
Br12 -0.00009 0.00084 -0.00131
Br13 0.00031 -0.00094 -0.00118
Br14 0.00011 -0.00043 0.00092
Br15 0.00086 -0.00358 -0.00109
Br16 -0.00208 0.00067 -0.00266
Br17 -0.00049 -0.00055 -0.00035
Br18 -0.00059 -0.00016 0.00046
Br19 0.00030 0.00067 0.00046
Br20 0.00018 0.00109 0.00251
Br21 0.00070 -0.00315 -0.00108
Br22 -0.00110 -0.00152 0.00208
Br23 -0.00034 -0.00058 -0.00100
Br24 0.00041 0.00097 0.00145
Tl1 0.00058 0.00007 -0.00120
Tl2 -0.00042 -0.00045 -0.00180
Tl3 0.00015 -0.00007 -0.00151
Tl4 -0.00019 -0.00039 0.00176
Tl5 -0.00141 0.00007 0.00002
Tl6 0.00091 -0.00122 -0.00163
Tl7 -0.00074 -0.00098 -0.00211
Tl8 0.00022 0.00045 0.00067
Tl9 -0.00109 0.00041 0.00175
Tl10 0.00049 0.00005 0.00152
Tl11 0.00070 0.01012 0.01781
Tl12 -0.00022 0.00035 0.00015
Tl13 -0.00036 0.00134 -0.00032
Tl14 0.00051 -0.00062 -0.00130
Tl15 -0.00065 -0.00087 -0.00028
Tl16 0.00065 0.00163 -0.00058

Tl12 moved by 0.01500 0.00003 0.00003
Cl1 0.00060 0.00051 0.00014
Cl2 -0.00071 0.00031 0.00082
Cl3 -0.00046 0.00001 -0.00002
Cl4 -0.00031 0.00180 0.00131
Sc1 -0.00042 0.00249 0.00668
Sc2 0.00060 -0.00134 0.00094
Fe1 0.00103 0.00102 -0.00039
Fe2 -0.00030 -0.00127 -0.00564
Br1 -0.00057 -0.00077 -0.00153
Br2 0.00274 -0.00265 -0.00072
Br3 0.00057 -0.00029 0.00109
Br4 -0.00080 0.00028 -0.00014
Br5 -0.00033 0.00007 0.00074
Br6 0.00060 0.00013 -0.00015
Br7 0.00123 -0.00047 -0.00060
Br8 -0.00090 -0.00040 -0.00014
Br9 0.00020 0.00125 -0.00086
Br10 -0.00073 -0.00105 0.00034
Br11 0.00977 -0.00108 -0.00109
Br12 0.00017 0.00155 0.00113
Br13 0.00073 -0.00103 -0.00105
Br14 0.00016 0.00101 -0.00072
Br15 0.00012 0.00036 0.00137
Br16 -0.00172 0.00099 0.00005
Br17 -0.00149 -0.00062 -0.00078
Br18 0.00219 -0.00095 -0.00009
Br19 0.00125 0.00103 0.00051
Br20 0.00404 0.00169 -0.00020
Br21 0.00057 0.00040 -0.00111
Br22 0.00054 -0.00210 0.00049
Br23 -0.00040 -0.00162 0.00022
Br24 -0.00008 0.00162 0.00009
Tl1 0.00381 -0.00152 0.00122
Tl2 0.00269 0.00047 0.00030
Tl3 -0.00075 -0.00029 -0.00076
Tl4 0.00004 0.00050 0.00068
Tl5 -0.00123 -0.00052 0.00001
Tl6 0.00287 0.00124 -0.00318
Tl7 0.00342 -0.00001 0.00250
Tl8 -0.00078 -0.00062 0.00040
Tl9 -0.00028 0.00023 -0.00032
Tl10 -0.00068 -0.00018 -0.00033
Tl11 0.00100 -0.00049 -0.00259
Tl12 -0.02708 0.00032 0.00168
Tl13 0.00040 0.00000 0.00088
Tl14 -0.00134 0.00159 -0.00210
Tl15 -0.00090 -0.00042 0.00054
Tl16 0.00092 -0.00122 0.00039

Tl12 moved by -0.01500 -0.00003 -0.00003
Cl1 -0.00001 0.00156 0.00172
Cl2 0.00175 0.00122 0.00094
Cl3 -0.00095 -0.00084 -0.00138
Cl4 0.00011 0.00106 0.00156
Sc1 0.00108 -0.00255 -0.00531
Sc2 -0.00086 0.00097 -0.00263
Fe1 -0.00039 -0.00074 0.00276
Fe2 0.00208 0.00308 0.00458
Br1 -0.00026 -0.00026 -0.00172
Br2 -0.00281 0.00119 -0.00211
Br3 -0.00005 -0.00030 0.00064
Br4 -0.00032 -0.00025 0.00044
Br5 0.00092 0.00230 -0.00171
Br6 -0.00046 0.00039 -0.00036
Br7 -0.00236 -0.00121 -0.00120
Br8 0.00065 -0.00033 -0.00029
Br9 0.00110 -0.00153 0.00174
Br10 -0.00023 -0.00062 -0.00027
Br11 -0.00981 -0.00181 -0.00096
Br12 0.00035 0.00158 0.00101
Br13 0.00008 -0.00109 -0.00054
Br14 -0.00156 -0.00088 -0.00094
Br15 0.00047 0.00084 -0.00053
Br16 0.00033 0.00040 0.00003
Br17 -0.00009 -0.00063 -0.00050
Br18 -0.00118 -0.00027 0.00071
Br19 0.00026 0.00065 0.00076
Br20 -0.00353 -0.00250 0.00226
Br21 0.00101 -0.00008 0.00082
Br22 -0.00123 0.00011 0.00084
Br23 -0.00035 -0.00157 0.00020
Br24 0.00095 0.00163 0.00015
Tl1 -0.00298 0.00135 0.00082
Tl2 -0.00315 -0.00181 0.00069
Tl3 0.00086 -0.00019 -0.00067
Tl4 -0.00061 0.00051 0.00074
Tl5 -0.00043 -0.00101 -0.00054
Tl6 -0.00330 -0.00058 0.00299
Tl7 -0.00271 0.00155 -0.00397
Tl8 0.00002 -0.00011 0.00108
Tl9 0.00024 0.00034 0.00002
Tl10 -0.00003 -0.00035 -0.00050
Tl11 0.00022 -0.00045 -0.00252
Tl12 0.02629 0.00128 0.00149
Tl13 -0.00088 -0.00123 0.00090
Tl14 0.00078 -0.00013 -0.00067
Tl15 0.00117 0.00121 -0.00098
Tl16 -0.00020 0.00009 0.00039

Tl12 moved by 0.00006 0.01500 0.00001
Cl1 0.00020 0.00090 -0.00005
Cl2 -0.00014 0.00112 0.00053
Cl3 -0.00062 -0.00057 -0.00159
Cl4 0.00021 0.00053 0.00128
Sc1 0.00283 -0.00410 0.00426
Sc2 -0.00081 0.00185 -0.00305
Fe1 0.00085 0.00193 -0.00053
Fe2 -0.00126 -0.00263 0.00226
Br1 -0.00073 -0.00132 -0.00187
Br2 -0.00235 0.00113 -0.00164
Br3 0.00025 -0.00015 0.00119
Br4 -0.00037 -0.00045 0.00043
Br5 -0.00051 -0.00028 0.00120
Br6 0.00046 -0.00027 -0.00026
Br7 -0.00028 0.00004 -0.00160
Br8 -0.00057 -0.00063 0.00004
Br9 0.00152 -0.00158 0.00219
Br10 -0.00061 -0.00126 0.00017
Br11 -0.00039 -0.00072 -0.00071
Br12 0.00025 0.00173 0.00022
Br13 0.00043 -0.00087 -0.00037
Br14 -0.00036 0.00576 -0.00071
Br15 0.00052 0.00112 0.00010
Br16 -0.00017 0.00102 -0.00019
Br17 -0.00030 -0.00089 -0.00031
Br18 0.00032 0.00007 -0.00035
Br19 0.00035 0.00024 0.00072
Br20 0.00307 0.00126 0.00052
Br21 0.00054 0.00069 -0.00051
Br22 -0.00086 0.00439 0.00091
Br23 -0.00038 -0.00170 0.00083
Br24 0.00036 0.00074 0.00061
Tl1 0.00107 -0.00010 0.00070
Tl2 -0.00076 -0.00048 0.00021
Tl3 0.00008 0.00164 -0.00056
Tl4 -0.00030 0.00046 0.00059
Tl5 -0.00014 -0.00029 0.00076
Tl6 -0.00010 -0.00027 -0.00036
Tl7 0.00009 0.00001 -0.00110
Tl8 -0.00109 0.00011 0.00184
Tl9 -0.00002 0.00029 0.00015
Tl10 -0.00034 -0.00029 -0.00009
Tl11 0.00061 -0.00039 -0.00211
Tl12 -0.00068 -0.01047 -0.00197
Tl13 0.00061 0.00063 0.00119
Tl14 0.00000 0.00077 -0.00244
Tl15 -0.00005 0.00055 -0.00118
Tl16 -0.00043 0.00073 0.00063

Tl12 moved by -0.00006 -0.01500 -0.00001
Cl1 0.00040 0.00117 0.00192
Cl2 0.00120 0.00040 0.00122
Cl3 -0.00078 -0.00026 0.00019
Cl4 -0.00041 0.00234 0.00159
Sc1 -0.00223 0.00418 -0.00288
Sc2 0.00057 -0.00223 0.00139
Fe1 -0.00020 -0.00165 0.00288
Fe2 0.00298 0.00433 -0.00331
Br1 -0.00011 0.00029 -0.00139
Br2 0.00261 -0.00272 -0.00101
Br3 0.00026 -0.00042 0.00054
Br4 -0.00074 0.00048 -0.00013
Br5 0.00109 0.00266 -0.00215
Br6 -0.00033 0.00080 -0.00024
Br7 -0.00085 -0.00172 -0.00018
Br8 0.00031 -0.00008 -0.00046
Br9 -0.00024 0.00128 -0.00132
Br10 -0.00035 -0.00040 -0.00010
Br11 -0.00055 -0.00219 -0.00134
Br12 0.00027 0.00141 0.00192
Br13 0.00038 -0.00126 -0.00122
Br14 -0.00112 -0.00587 -0.00103
Br15 0.00008 0.00009 0.00075
Br16 -0.00121 0.00039 0.00027
Br17 -0.00128 -0.00038 -0.00097
Br18 0.00068 -0.00127 0.00094
Br19 0.00116 0.00143 0.00054
Br20 -0.00218 -0.00194 0.00133
Br21 0.00105 -0.00038 0.00020
Br22 0.00009 -0.00618 0.00050
Br23 -0.00037 -0.00149 -0.00041
Br24 0.00054 0.00251 -0.00037
Tl1 -0.00028 0.00000 0.00134
Tl2 0.00027 -0.00092 0.00077
Tl3 0.00004 -0.00212 -0.00087
Tl4 -0.00027 0.00055 0.00083
Tl5 -0.00150 -0.00124 -0.00128
Tl6 -0.00032 0.00089 0.00025
Tl7 0.00061 0.00157 -0.00046
Tl8 0.00034 -0.00084 -0.00036
Tl9 -0.00001 0.00029 -0.00045
Tl10 -0.00037 -0.00025 -0.00075
Tl11 0.00061 -0.00055 -0.00301
Tl12 0.00042 0.01211 0.00517
Tl13 -0.00111 -0.00187 0.00059
Tl14 -0.00057 0.00070 -0.00032
Tl15 0.00029 0.00023 0.00074
Tl16 0.00114 -0.00185 0.00016

Tl12 moved by 0.00005 0.00491 0.01417
Cl1 0.00012 -0.00043 -0.00083
Cl2 -0.00068 0.00025 0.00061
Cl3 -0.00047 -0.00177 -0.00228
Cl4 -0.00007 0.00141 0.00180
Sc1 0.00582 0.00137 0.00670
Sc2 -0.00025 -0.00031 -0.00101
Fe1 0.00042 0.00002 0.00113
Fe2 -0.00398 0.00196 0.00419
Br1 -0.00047 -0.00052 -0.00131
Br2 0.00222 -0.00048 0.00069
Br3 0.00056 0.00007 0.00067
Br4 -0.00056 -0.00012 -0.00041
Br5 0.00043 0.00140 0.00010
Br6 0.00030 0.00021 -0.00062
Br7 -0.00152 -0.00072 -0.00047
Br8 -0.00057 -0.00015 -0.00015
Br9 0.00055 0.00009 0.00124
Br10 -0.00043 -0.00100 -0.00056
Br11 -0.00039 -0.00100 0.00124
Br12 0.00025 0.00144 -0.00089
Br13 0.00012 -0.00068 -0.00102
Br14 -0.00088 0.00274 0.00006
Br15 0.00103 0.00102 -0.00095
Br16 0.00029 0.00025 -0.00012
Br17 -0.00033 -0.00045 -0.00050
Br18 0.00184 -0.00071 0.00188
Br19 0.00054 0.00076 0.00026
Br20 -0.00250 -0.00027 0.00338
Br21 0.00002 0.00059 -0.00162
Br22 -0.00042 0.00184 0.00156
Br23 -0.00040 -0.00094 -0.00112
Br24 0.00042 0.00075 0.00127
Tl1 0.00123 -0.00034 -0.00082
Tl2 -0.00088 -0.00097 -0.00129
Tl3 0.00006 0.00053 -0.00174
Tl4 -0.00031 0.00036 0.00152
Tl5 0.00027 0.00098 0.00110
Tl6 -0.00083 -0.00038 -0.00011
Tl7 0.00087 0.00002 -0.00092
Tl8 -0.00148 0.00134 0.00212
Tl9 -0.00020 -0.00001 0.00224
Tl10 -0.00016 -0.00049 0.00186
Tl11 0.00057 0.00006 -0.00115
Tl12 -0.00019 -0.00625 -0.01761
Tl13 0.00054 0.00058 0.00094
Tl14 -0.00045 -0.00128 -0.00030
Tl15 0.00031 -0.00154 0.00094
Tl16 -0.00039 0.00075 0.00038

Tl12 moved by -0.00005 -0.00491 -0.01417
Cl1 0.00048 0.00251 0.00269
Cl2 0.00174 0.00128 0.00114
Cl3 -0.00092 0.00093 0.00089
Cl4 -0.00013 0.00145 0.00108
Sc1 -0.00534 -0.00138 -0.00534
Sc2 -0.00001 -0.00004 -0.00071
Fe1 0.00023 0.00024 0.00127
Fe2 0.00561 -0.00020 -0.00522
Br1 -0.00036 -0.00051 -0.00195
Br2 -0.00204 -0.00107 -0.00339
Br3 -0.00005 -0.00066 0.00105
Br4 -0.00055 0.00015 0.00072
Br5 0.00016 0.00098 -0.00109
Br6 -0.00016 0.00033 0.00010
Br7 0.00042 -0.00096 -0.00152
Br8 0.00032 -0.00056 -0.00028
Br9 0.00074 -0.00038 -0.00033
Br10 -0.00053 -0.00065 0.00063
Br11 -0.00050 -0.00191 -0.00328
Br12 0.00027 0.00170 0.00303
Br13 0.00069 -0.00144 -0.00056
Br14 -0.00053 -0.00271 -0.00173
Br15 -0.00042 0.00019 0.00179
Br16 -0.00167 0.00116 0.00021
Br17 -0.00125 -0.00081 -0.00077
Br18 -0.00080 -0.00050 -0.00104
Br19 0.00096 0.00090 0.00102
Br20 0.00327 -0.00045 -0.00147
Br21 0.00158 -0.00028 0.00132
Br22 -0.00029 -0.00373 -0.00021
Br23 -0.00035 -0.00225 0.00153
Br24 0.00047 0.00249 -0.00103
Tl1 -0.00045 0.00024 0.00286
Tl2 0.00039 -0.00044 0.00227
Tl3 0.00007 -0.00101 0.00031
Tl4 -0.00026 0.00065 -0.00011
Tl5 -0.00190 -0.00248 -0.00163
Tl6 0.00042 0.00102 0.00002
Tl7 -0.00015 0.00154 -0.00064
Tl8 0.00074 -0.00210 -0.00063
Tl9 0.00016 0.00060 -0.00256
Tl10 -0.00055 -0.00005 -0.00267
Tl11 0.00065 -0.00100 -0.00396
Tl12 0.00002 0.00786 0.02077
Tl13 -0.00104 -0.00183 0.00085
Tl14 -0.00013 0.00272 -0.00246
Tl15 -0.00007 0.00235 -0.00138
Tl16 0.00110 -0.00187 0.00041

Tl13 moved by 0.01500 0.00003 0.00003
Cl1 0.00166 0.00049 -0.00045
Cl2 0.00460 -0.00135 0.00096
Cl3 -0.00063 -0.00030 -0.00056
Cl4 -0.00016 0.00148 0.00164
Sc1 -0.00441 0.00483 0.00020
Sc2 0.00000 -0.00018 -0.00091
Fe1 0.01089 0.00344 0.00349
Fe2 0.00067 0.00075 -0.00056
Br1 0.00239 -0.00157 -0.00586
Br2 0.00089 -0.00153 -0.00152
Br3 -0.00071 -0.00073 0.00058
Br4 -0.00063 -0.00015 0.00010
Br5 -0.00074 0.00075 -0.00014
Br6 0.00046 -0.00004 -0.00111
Br7 -0.00128 -0.00117 -0.00072
Br8 0.00069 0.00224 -0.00003
Br9 0.00041 -0.00005 0.00049
Br10 -0.00146 -0.00137 0.00079
Br11 -0.00081 -0.00131 -0.00081
Br12 0.00005 0.00167 0.00092
Br13 0.00021 -0.00102 -0.00088
Br14 0.00050 -0.00126 0.00017
Br15 0.00040 0.00067 0.00038
Br16 -0.00057 0.00068 0.00016
Br17 -0.00075 -0.00075 -0.00056
Br18 0.00053 -0.00066 0.00039
Br19 0.00060 0.00077 0.00067
Br20 0.00056 -0.00026 0.00098
Br21 0.00153 -0.00032 0.00016
Br22 -0.00012 -0.00117 0.00055
Br23 -0.00013 -0.00139 0.00051
Br24 0.00115 0.00200 -0.00012
Tl1 -0.00106 -0.00136 -0.00060
Tl2 -0.00075 -0.00038 -0.00040
Tl3 0.00308 -0.00052 -0.00001
Tl4 -0.00073 0.00116 0.00160
Tl5 -0.00069 -0.00065 -0.00029
Tl6 0.00017 0.00082 -0.00029
Tl7 0.00032 0.00069 -0.00075
Tl8 0.00312 -0.00115 0.00110
Tl9 0.00023 0.00053 -0.00030
Tl10 0.00103 -0.00052 -0.00162
Tl11 -0.00031 -0.00069 -0.00236
Tl12 0.00038 0.00166 0.00213
Tl13 -0.02025 -0.00180 0.00393
Tl14 -0.00022 0.00068 -0.00135
Tl15 -0.00035 -0.00099 -0.00039
Tl16 0.00024 -0.00066 0.00072

Tl13 moved by -0.01500 -0.00003 -0.00003
Cl1 -0.00102 0.00163 0.00229
Cl2 -0.00358 0.00301 0.00078
Cl3 -0.00077 -0.00053 -0.00083
Cl4 -0.00004 0.00138 0.00123
Sc1 0.00496 -0.00485 0.00118
Sc2 -0.00025 -0.00019 -0.00078
Fe1 -0.01022 -0.00330 -0.00114
Fe2 0.00104 0.00100 -0.00051
Br1 -0.00365 0.00051 0.00283
Br2 -0.00064 -0.00002 -0.00114
Br3 0.00122 0.00017 0.00116
Br4 -0.00049 0.00018 0.00020
Br5 0.00132 0.00164 -0.00083
Br6 0.00000 0.00048 0.00057
Br7 0.00017 -0.00051 -0.00105
Br8 -0.00100 -0.00304 -0.00040
Br9 0.00086 -0.00023 0.00039
Br10 0.00040 -0.00030 -0.00077
Br11 -0.00012 -0.00159 -0.00123
Br12 0.00047 0.00146 0.00123
Br13 0.00060 -0.00110 -0.00070
Br14 -0.00178 0.00151 -0.00172
Br15 0.00020 0.00053 0.00046
Br16 -0.00081 0.00072 -0.00008
Br17 -0.00083 -0.00051 -0.00071
Br18 0.00049 -0.00056 0.00020
Br19 0.00090 0.00090 0.00060
Br20 0.00030 -0.00046 0.00089
Br21 0.00006 0.00064 -0.00047
Br22 -0.00051 -0.00089 0.00071
Br23 -0.00062 -0.00180 -0.00009
Br24 -0.00026 0.00123 0.00041
Tl1 0.00189 0.00123 0.00263
Tl2 0.00029 -0.00099 0.00138
Tl3 -0.00299 0.00004 -0.00139
Tl4 0.00017 -0.00016 -0.00019
Tl5 -0.00096 -0.00087 -0.00024
Tl6 -0.00058 -0.00019 0.00016
Tl7 0.00039 0.00087 -0.00078
Tl8 -0.00387 0.00046 0.00037
Tl9 -0.00027 0.00005 0.00000
Tl10 -0.00175 -0.00001 0.00077
Tl11 0.00153 -0.00024 -0.00275
Tl12 -0.00090 -0.00007 0.00105
Tl13 0.01996 0.00063 -0.00228
Tl14 -0.00035 0.00078 -0.00142
Tl15 0.00057 0.00177 -0.00005
Tl16 0.00048 -0.00045 0.00005

Tl13 moved by 0.00006 0.01500 0.00001
Cl1 0.00073 0.00182 0.00001
Cl2 -0.00194 0.00383 0.00048
Cl3 -0.00073 -0.00056 -0.00013
Cl4 -0.00028 0.00167 0.00187
Sc1 0.00440 0.01241 -0.00008
Sc2 -0.00010 -0.00079 -0.00080
Fe1 0.00544 -0.00097 0.00164
Fe2 0.00088 0.00121 -0.00073
Br1 -0.00127 0.00095 -0.00093
Br2 0.00044 -0.00346 -0.00230
Br3 -0.00015 -0.00111 0.00025
Br4 -0.00074 -0.00024 0.00024
Br5 -0.00018 0.00071 0.00006
Br6 -0.00213 0.00124 -0.00045
Br7 -0.00204 -0.00267 -0.00061
Br8 0.00065 0.00704 0.00026
Br9 0.00084 0.00042 0.00006
Br10 -0.00053 0.00060 -0.00064
Br11 -0.00068 -0.00215 -0.00108
Br12 0.00041 0.00160 0.00159
Br13 0.00020 -0.00089 -0.00095
Br14 -0.00030 0.00036 -0.00048
Br15 0.00019 0.00089 0.00055
Br16 -0.00065 0.00038 0.00075
Br17 -0.00089 -0.00029 -0.00127
Br18 0.00052 -0.00060 0.00014
Br19 0.00090 0.00086 0.00088
Br20 0.00033 -0.00069 0.00052
Br21 0.00089 -0.00199 0.00094
Br22 -0.00007 -0.00162 0.00082
Br23 -0.00008 -0.00180 -0.00065
Br24 0.00063 0.00306 0.00056
Tl1 -0.00127 -0.00064 0.00484
Tl2 0.00010 0.00122 -0.00128
Tl3 -0.00070 -0.00107 -0.00123
Tl4 -0.00006 0.00098 0.00227
Tl5 -0.00074 -0.00040 -0.00066
Tl6 -0.00056 0.00407 -0.00047
Tl7 0.00025 0.00068 -0.00050
Tl8 0.00008 -0.00216 0.00066
Tl9 0.00024 0.00125 -0.00055
Tl10 0.00028 -0.00168 -0.00039
Tl11 -0.00027 -0.00041 -0.00467
Tl12 0.00036 0.00205 0.00243
Tl13 -0.00137 -0.02685 0.00063
Tl14 -0.00023 0.00028 -0.00098
Tl15 -0.00128 0.00326 0.00021
Tl16 0.00045 0.00019 -0.00079

Tl13 moved by -0.00006 -0.01500 -0.00001
Cl1 -0.00008 0.00035 0.00180
Cl2 0.00281 -0.00194 0.00124
Cl3 -0.00067 -0.00027 -0.00126
Cl4 0.00008 0.00119 0.00101
Sc1 -0.00371 -0.01223 0.00146
Sc2 -0.00016 0.00042 -0.00089
Fe1 -0.00491 0.00136 0.00075
Fe2 0.00084 0.00054 -0.00034
Br1 0.00044 -0.00200 -0.00234
Br2 -0.00021 0.00190 -0.00037
Br3 0.00066 0.00052 0.00148
Br4 -0.00038 0.00027 0.00008
Br5 0.00077 0.00165 -0.00103
Br6 0.00234 -0.00072 -0.00006
Br7 0.00091 0.00099 -0.00116
Br8 -0.00112 -0.00829 -0.00071
Br9 0.00044 -0.00069 0.00082
Br10 -0.00043 -0.00227 0.00071
Br11 -0.00025 -0.00075 -0.00097
Br12 0.00011 0.00154 0.00055
Br13 0.00061 -0.00123 -0.00064
Br14 -0.00095 -0.00003 -0.00104
Br15 0.00041 0.00032 0.00030
Br16 -0.00073 0.00102 -0.00066
Br17 -0.00069 -0.00097 -0.00001
Br18 0.00050 -0.00062 0.00045
Br19 0.00060 0.00081 0.00040
Br20 0.00052 -0.00003 0.00134
Br21 0.00070 0.00230 -0.00124
Br22 -0.00056 -0.00045 0.00045
Br23 -0.00067 -0.00140 0.00108
Br24 0.00025 0.00016 -0.00023
Tl1 0.00207 0.00048 -0.00277
Tl2 -0.00057 -0.00259 0.00229
Tl3 0.00081 0.00058 -0.00022
Tl4 -0.00052 0.00004 -0.00087
Tl5 -0.00090 -0.00112 0.00013
Tl6 0.00012 -0.00342 0.00034
Tl7 0.00045 0.00088 -0.00103
Tl8 -0.00083 0.00139 0.00084
Tl9 -0.00028 -0.00067 0.00024
Tl10 -0.00098 0.00112 -0.00043
Tl11 0.00148 -0.00054 -0.00047
Tl12 -0.00087 -0.00045 0.00075
Tl13 0.00109 0.02542 0.00114
Tl14 -0.00034 0.00118 -0.00178
Tl15 0.00156 -0.00247 -0.00066
Tl16 0.00026 -0.00130 0.00155

Tl13 moved by 0.00005 0.00491 0.01417
Cl1 -0.00032 0.00261 0.00365
Cl2 -0.00046 0.00333 0.00186
Cl3 -0.00077 -0.00020 -0.00129
Cl4 0.00011 0.00133 0.00076
Sc1 0.00078 0.00118 -0.00527
Sc2 -0.00043 0.00019 0.00089
Fe1 0.00205 0.00034 -0.00309
Fe2 0.00057 0.00023 0.00115
Br1 -0.00384 0.00074 0.00247
Br2 0.00027 -0.00122 -0.00073
Br3 0.00008 -0.00085 0.00085
Br4 -0.00055 -0.00003 -0.00067
Br5 -0.00002 0.00108 0.00091
Br6 -0.00041 0.00029 0.00047
Br7 -0.00086 -0.00126 -0.00023
Br8 0.00031 0.00255 0.00059
Br9 0.00083 -0.00009 -0.00032
Br10 -0.00184 -0.00158 0.00163
Br11 0.00000 -0.00203 -0.00073
Br12 0.00022 0.00193 0.00086
Br13 0.00047 -0.00162 -0.00171
Br14 0.00128 0.00079 0.00292
Br15 0.00049 0.00117 -0.00094
Br16 -0.00065 0.00096 -0.00028
Br17 -0.00056 -0.00073 -0.00161
Br18 0.00047 -0.00047 -0.00025
Br19 0.00062 0.00078 0.00013
Br20 0.00025 -0.00078 0.00023
Br21 0.00079 -0.00009 0.00041
Br22 -0.00017 -0.00050 -0.00007
Br23 -0.00005 -0.00227 -0.00080
Br24 0.00103 0.00003 0.00935
Tl1 -0.00220 0.00354 0.00357
Tl2 -0.00130 -0.00234 -0.00039
Tl3 0.00284 -0.00083 -0.00095
Tl4 0.00007 0.00162 0.00224
Tl5 -0.00080 -0.00105 0.00032
Tl6 -0.00011 0.00133 -0.00084
Tl7 0.00030 0.00096 -0.00013
Tl8 -0.00030 -0.00106 -0.00076
Tl9 -0.00014 0.00041 0.00030
Tl10 -0.00055 -0.00037 0.00104
Tl11 0.00097 -0.00137 -0.00171
Tl12 -0.00007 0.00149 0.00181
Tl13 0.00228 -0.00941 -0.01709
Tl14 -0.00023 0.00092 -0.00038
Tl15 -0.00052 0.00186 -0.00079
Tl16 0.00006 -0.00152 0.00264

Tl13 moved by -0.00005 -0.00491 -0.01417
Cl1 0.00094 -0.00050 -0.00180
Cl2 0.00151 -0.00174 -0.00012
Cl3 -0.00063 -0.00064 -0.00011
Cl4 -0.00031 0.00153 0.00211
Sc1 -0.00024 -0.00122 0.00662
Sc2 0.00017 -0.00056 -0.00257
Fe1 -0.00141 -0.00006 0.00549
Fe2 0.00115 0.00153 -0.00222
Br1 0.00292 -0.00179 -0.00571
Br2 -0.00003 -0.00032 -0.00192
Br3 0.00043 0.00027 0.00087
Br4 -0.00057 0.00006 0.00097
Br5 0.00061 0.00129 -0.00186
Br6 0.00055 0.00024 -0.00097
Br7 -0.00025 -0.00041 -0.00154
Br8 -0.00059 -0.00332 -0.00099
Br9 0.00046 -0.00018 0.00120
Br10 0.00085 -0.00008 -0.00161
Br11 -0.00092 -0.00088 -0.00131
Br12 0.00030 0.00120 0.00127
Br13 0.00034 -0.00051 0.00012
Br14 -0.00250 -0.00047 -0.00441
Br15 0.00011 0.00002 0.00180
Br16 -0.00073 0.00045 0.00036
Br17 -0.00101 -0.00053 0.00032
Br18 0.00054 -0.00075 0.00083
Br19 0.00089 0.00089 0.00115
Br20 0.00060 0.00006 0.00164
Br21 0.00080 0.00041 -0.00072
Br22 -0.00047 -0.00155 0.00133
Br23 -0.00071 -0.00091 0.00122
Br24 -0.00009 0.00301 -0.00851
Tl1 0.00295 -0.00359 -0.00149
Tl2 0.00082 0.00094 0.00137
Tl3 -0.00268 0.00035 -0.00049
Tl4 -0.00065 -0.00062 -0.00082
Tl5 -0.00085 -0.00048 -0.00084
Tl6 -0.00031 -0.00070 0.00070
Tl7 0.00040 0.00061 -0.00140
Tl8 -0.00045 0.00032 0.00225
Tl9 0.00010 0.00017 -0.00060
Tl10 -0.00016 -0.00017 -0.00186
Tl11 0.00025 0.00044 -0.00339
Tl12 -0.00045 0.00010 0.00136
Tl13 -0.00276 0.00818 0.01817
Tl14 -0.00034 0.00054 -0.00238
Tl15 0.00077 -0.00106 0.00036
Tl16 0.00066 0.00040 -0.00184

Tl14 moved by 0.01500 0.00003 0.00003
Cl1 0.00053 0.00088 0.00088
Cl2 0.00056 0.00081 0.00077
Cl3 0.00010 0.00018 -0.00055
Cl4 -0.00125 0.00195 0.00182
Sc1 0.00002 0.00016 0.00077
Sc2 0.01171 -0.00474 -0.00367
Fe1 0.00044 0.00012 0.00129
Fe2 -0.00321 -0.00277 -0.00013
Br1 -0.00055 -0.00052 -0.00157
Br2 0.00020 -0.00087 -0.00155
Br3 0.00014 -0.00035 0.00074
Br4 -0.00168 0.00054 -0.00009
Br5 0.00020 0.00135 -0.00049
Br6 0.00009 0.00038 -0.00035
Br7 -0.00043 -0.00080 -0.00104
Br8 -0.00027 -0.00029 -0.00027
Br9 -0.00063 0.00050 0.00024
Br10 -0.00066 -0.00088 -0.00006
Br11 -0.00069 -0.00156 -0.00092
Br12 -0.00013 0.00139 0.00088
Br13 0.00330 -0.00005 0.00349
Br14 -0.00053 0.00002 -0.00078
Br15 0.00173 0.00152 -0.00076
Br16 -0.00131 0.00095 -0.00004
Br17 0.00078 -0.00001 0.00057
Br18 0.00446 0.00339 0.00015
Br19 0.00160 -0.00137 0.00050
Br20 0.00219 -0.00114 0.00342
Br21 0.00100 0.00036 -0.00011
Br22 0.00051 -0.00067 0.00035
Br23 0.00026 -0.00168 -0.00022
Br24 0.00070 0.00142 -0.00025
Tl1 0.00178 0.00004 0.00228
Tl2 0.00004 -0.00091 0.00068
Tl3 -0.00045 -0.00093 -0.00154
Tl4 0.00272 0.00063 -0.00001
Tl5 -0.00040 -0.00107 -0.00006
Tl6 -0.00004 0.00020 0.00000
Tl7 0.00401 0.00134 -0.00136
Tl8 -0.00038 -0.00026 0.00073
Tl9 -0.00042 -0.00003 0.00065
Tl10 -0.00181 0.00114 0.00130
Tl11 0.00120 -0.00132 -0.00310
Tl12 -0.00132 0.00108 0.00133
Tl13 -0.00018 -0.00057 0.00093
Tl14 -0.02357 0.00105 -0.00487
Tl15 0.00000 0.00044 -0.00046
Tl16 -0.00036 0.00095 0.00050

Tl14 moved by -0.01500 -0.00003 -0.00003
Cl1 0.00006 0.00119 0.00099
Cl2 0.00049 0.00072 0.00099
Cl3 -0.00150 -0.00101 -0.00084
Cl4 0.00106 0.00094 0.00106
Sc1 0.00058 -0.00015 0.00062
Sc2 -0.01198 0.00420 0.00195
Fe1 0.00020 0.00014 0.00108
Fe2 0.00496 0.00450 -0.00095
Br1 -0.00028 -0.00050 -0.00168
Br2 0.00004 -0.00069 -0.00110
Br3 0.00038 -0.00023 0.00098
Br4 0.00057 -0.00048 0.00039
Br5 0.00039 0.00102 -0.00047
Br6 0.00005 0.00015 -0.00016
Br7 -0.00069 -0.00088 -0.00073
Br8 0.00001 -0.00042 -0.00016
Br9 0.00199 -0.00078 0.00060
Br10 -0.00030 -0.00078 0.00013
Br11 -0.00024 -0.00134 -0.00112
Br12 0.00065 0.00174 0.00126
Br13 -0.00209 -0.00209 -0.00487
Br14 -0.00081 0.00017 -0.00081
Br15 -0.00118 -0.00025 0.00165
Br16 -0.00008 0.00046 0.00012
Br17 -0.00275 -0.00136 -0.00191
Br18 -0.00339 -0.00445 0.00043
Br19 -0.00004 0.00299 0.00077
Br20 -0.00138 0.00051 -0.00160
Br21 0.00059 -0.00004 -0.00019
Br22 -0.00114 -0.00138 0.00092
Br23 -0.00101 -0.00152 0.00070
Br24 0.00018 0.00182 0.00050
Tl1 -0.00096 -0.00016 -0.00026
Tl2 -0.00051 -0.00047 0.00030
Tl3 0.00056 0.00045 0.00011
Tl4 -0.00326 0.00037 0.00146
Tl5 -0.00126 -0.00046 -0.00047
Tl6 -0.00038 0.00044 -0.00013
Tl7 -0.00330 0.00027 -0.00020
Tl8 -0.00037 -0.00048 0.00076
Tl9 0.00037 0.00062 -0.00096
Tl10 0.00107 -0.00169 -0.00213
Tl11 0.00001 0.00038 -0.00201
Tl12 0.00080 0.00051 0.00186
Tl13 -0.00031 -0.00067 0.00084
Tl14 0.02287 0.00042 0.00201
Tl15 0.00024 0.00037 -0.00001
Tl16 0.00110 -0.00208 0.00028

Tl14 moved by 0.00006 0.01500 0.00001
Cl1 0.00034 0.00070 0.00051
Cl2 0.00053 0.00078 0.00072
Cl3 -0.00095 -0.00292 -0.00166
Cl4 0.00052 0.00039 0.00069
Sc1 0.00035 0.00035 0.00045
Sc2 -0.00554 -0.00096 -0.00037
Fe1 0.00034 -0.00037 0.00115
Fe2 -0.00201 0.00973 -0.00119
Br1 -0.00024 -0.00036 -0.00176
Br2 0.00016 -0.00102 -0.00066
Br3 0.00036 -0.00010 0.00129
Br4 -0.00008 -0.00069 0.00080
Br5 0.00051 0.00092 -0.00035
Br6 0.00015 0.00058 -0.00094
Br7 -0.00061 -0.00117 -0.00015
Br8 -0.00025 -0.00034 0.00006
Br9 0.00074 0.00143 -0.00057
Br10 -0.00070 -0.00036 -0.00025
Br11 -0.00061 -0.00137 -0.00041
Br12 0.00053 0.00090 0.00088
Br13 0.00152 0.00083 0.00021
Br14 -0.00056 0.00041 -0.00067
Br15 -0.00057 0.00131 0.00136
Br16 0.00065 -0.00103 0.00030
Br17 0.00152 0.00032 -0.00074
Br18 0.00445 0.00587 -0.00022
Br19 -0.00014 0.00785 0.00116
Br20 -0.00135 0.00225 -0.00164
Br21 0.00046 -0.00055 0.00009
Br22 -0.00036 -0.00309 0.00156
Br23 -0.00059 -0.00021 0.00105
Br24 0.00014 0.00130 -0.00070
Tl1 -0.00018 -0.00147 0.00119
Tl2 -0.00052 0.00033 0.00011
Tl3 -0.00017 0.00030 0.00094
Tl4 0.00070 -0.00016 0.00015
Tl5 -0.00043 0.00344 -0.00061
Tl6 -0.00035 0.00069 -0.00051
Tl7 -0.00022 -0.00113 -0.00069
Tl8 -0.00029 -0.00051 0.00103
Tl9 -0.00038 0.00233 -0.00207
Tl10 0.00110 -0.00115 0.00312
Tl11 -0.00003 0.00091 -0.00160
Tl12 0.00060 0.00082 -0.00055
Tl13 -0.00030 -0.00107 0.00124
Tl14 -0.00012 -0.02862 -0.00099
Tl15 0.00005 0.00123 -0.00159
Tl16 0.00182 0.00268 0.00084

Tl14 moved by -0.00006 -0.01500 -0.00001
Cl1 0.00026 0.00137 0.00135
Cl2 0.00053 0.00074 0.00103
Cl3 -0.00044 0.00208 0.00026
Cl4 -0.00073 0.00245 0.00219
Sc1 0.00024 -0.00034 0.00094
Sc2 0.00539 0.00071 -0.00131
Fe1 0.00031 0.00064 0.00122
Fe2 0.00365 -0.00787 0.00010
Br1 -0.00059 -0.00067 -0.00150
Br2 0.00008 -0.00053 -0.00200
Br3 0.00015 -0.00048 0.00045
Br4 -0.00104 0.00070 -0.00049
Br5 0.00008 0.00145 -0.00061
Br6 -0.00001 -0.00004 0.00042
Br7 -0.00051 -0.00050 -0.00162
Br8 -0.00001 -0.00037 -0.00048
Br9 0.00055 -0.00171 0.00145
Br10 -0.00026 -0.00130 0.00032
Br11 -0.00032 -0.00153 -0.00163
Br12 -0.00001 0.00223 0.00125
Br13 -0.00071 -0.00297 -0.00183
Br14 -0.00077 -0.00021 -0.00093
Br15 0.00108 0.00004 -0.00043
Br16 -0.00202 0.00244 -0.00022
Br17 -0.00319 -0.00159 -0.00055
Br18 -0.00317 -0.00661 0.00077
Br19 0.00183 -0.00671 0.00009
Br20 0.00212 -0.00283 0.00340
Br21 0.00113 0.00086 -0.00039
Br22 -0.00027 0.00103 -0.00028
Br23 -0.00016 -0.00301 -0.00055
Br24 0.00075 0.00193 0.00095
Tl1 0.00098 0.00133 0.00087
Tl2 0.00005 -0.00171 0.00086
Tl3 0.00030 -0.00077 -0.00239
Tl4 -0.00126 0.00117 0.00125
Tl5 -0.00120 -0.00495 0.00009
Tl6 -0.00008 -0.00004 0.00038
Tl7 0.00092 0.00266 -0.00083
Tl8 -0.00046 -0.00023 0.00046
Tl9 0.00034 -0.00174 0.00179
Tl10 -0.00181 0.00057 -0.00391
Tl11 0.00124 -0.00184 -0.00350
Tl12 -0.00112 0.00076 0.00371
Tl13 -0.00020 -0.00017 0.00054
Tl14 -0.00069 0.02980 -0.00175
Tl15 0.00019 -0.00042 0.00112
Tl16 -0.00114 -0.00380 -0.00006

Tl14 moved by 0.00005 0.00491 0.01417
Cl1 0.00051 0.00056 0.00012
Cl2 0.00055 0.00093 0.00029
Cl3 -0.00086 -0.00087 -0.00014
Cl4 0.00010 0.00080 0.00149
Sc1 0.00054 -0.00071 0.00260
Sc2 -0.00170 0.00013 -0.00576
Fe1 0.00050 0.00054 0.00260
Fe2 0.00053 0.00176 -0.00557
Br1 -0.00048 -0.00104 -0.00246
Br2 0.00020 -0.00049 -0.00194
Br3 0.00015 -0.00042 0.00023
Br4 -0.00027 -0.00014 0.00154
Br5 0.00030 0.00109 -0.00125
Br6 -0.00013 0.00016 -0.00117
Br7 -0.00055 -0.00058 -0.00116
Br8 -0.00002 -0.00046 -0.00069
Br9 0.00200 -0.00090 0.00178
Br10 -0.00066 -0.00081 -0.00066
Br11 -0.00044 -0.00106 -0.00122
Br12 -0.00018 0.00106 0.00134
Br13 0.00349 0.00037 0.00325
Br14 -0.00084 0.00062 -0.00219
Br15 -0.00199 0.00181 0.00431
Br16 -0.00047 0.00035 0.00071
Br17 0.00000 -0.00051 0.00018
Br18 0.00194 0.00272 0.00069
Br19 0.00002 0.00391 0.00148
Br20 0.00154 0.00017 0.00383
Br21 0.00071 0.00075 -0.00087
Br22 -0.00027 -0.00128 0.00120
Br23 -0.00095 -0.00355 0.00999
Br24 0.00011 0.00097 -0.00084
Tl1 0.00046 -0.00022 0.00245
Tl2 -0.00010 -0.00057 0.00094
Tl3 -0.00026 0.00097 0.00086
Tl4 -0.00299 -0.00002 0.00053
Tl5 -0.00093 0.00022 -0.00100
Tl6 -0.00020 0.00004 0.00054
Tl7 0.00068 0.00022 -0.00226
Tl8 -0.00038 -0.00016 0.00141
Tl9 0.00092 -0.00109 -0.00094
Tl10 0.00205 0.00320 0.00215
Tl11 0.00040 0.00020 -0.00240
Tl12 -0.00066 -0.00019 0.00233
Tl13 -0.00024 -0.00039 0.00188
Tl14 -0.00344 -0.00845 -0.02021
Tl15 0.00037 -0.00056 0.00212
Tl16 0.00097 0.00093 -0.00008

Tl14 moved by -0.00005 -0.00491 -0.01417
Cl1 0.00008 0.00151 0.00175
Cl2 0.00051 0.00059 0.00145
Cl3 -0.00054 0.00004 -0.00124
Cl4 -0.00029 0.00206 0.00138
Sc1 0.00004 0.00074 -0.00121
Sc2 0.00145 -0.00050 0.00410
Fe1 0.00015 -0.00027 -0.00022
Fe2 0.00122 -0.00003 0.00446
Br1 -0.00035 0.00001 -0.00080
Br2 0.00005 -0.00106 -0.00073
Br3 0.00036 -0.00016 0.00149
Br4 -0.00084 0.00017 -0.00123
Br5 0.00029 0.00128 0.00028
Br6 0.00026 0.00037 0.00065
Br7 -0.00057 -0.00109 -0.00061
Br8 -0.00023 -0.00025 0.00026
Br9 -0.00068 0.00063 -0.00095
Br10 -0.00030 -0.00085 0.00073
Br11 -0.00049 -0.00184 -0.00083
Br12 0.00069 0.00207 0.00080
Br13 -0.00259 -0.00251 -0.00483
Br14 -0.00049 -0.00042 0.00061
Br15 0.00246 -0.00047 -0.00336
Br16 -0.00091 0.00106 -0.00062
Br17 -0.00158 -0.00075 -0.00144
Br18 -0.00092 -0.00388 -0.00012
Br19 0.00151 -0.00229 -0.00018
Br20 -0.00071 -0.00083 -0.00198
Br21 0.00088 -0.00043 0.00056
Br22 -0.00036 -0.00077 0.00006
Br23 0.00015 0.00016 -0.00897
Br24 0.00078 0.00228 0.00108
Tl1 0.00033 0.00010 -0.00040
Tl2 -0.00037 -0.00082 0.00005
Tl3 0.00039 -0.00146 -0.00229
Tl4 0.00238 0.00103 0.00087
Tl5 -0.00072 -0.00175 0.00047
Tl6 -0.00022 0.00060 -0.00066
Tl7 0.00003 0.00134 0.00073
Tl8 -0.00037 -0.00057 0.00008
Tl9 -0.00095 0.00166 0.00063
Tl10 -0.00271 -0.00368 -0.00293
Tl11 0.00082 -0.00114 -0.00272
Tl12 0.00014 0.00179 0.00087
Tl13 -0.00026 -0.00085 -0.00009
Tl14 0.00289 0.00991 0.01672
Tl15 -0.00013 0.00135 -0.00255
Tl16 -0.00026 -0.00205 0.00087

Tl15 moved by 0.01500 0.00003 0.00003
Cl1 0.00114 0.00033 0.00074
Cl2 -0.00012 0.00033 0.00097
Cl3 -0.00057 -0.00036 -0.00068
Cl4 -0.00029 0.00147 0.00137
Sc1 -0.00386 0.00417 0.00050
Sc2 0.00002 -0.00020 -0.00090
Fe1 0.01060 0.00362 0.00363
Fe2 0.00066 0.00073 -0.00058
Br1 -0.00137 -0.00090 -0.00191
Br2 0.00172 -0.00009 -0.00376
Br3 0.00366 -0.00140 -0.00375
Br4 -0.00076 0.00009 0.00020
Br5 -0.00057 0.00060 0.00014
Br6 0.00114 0.00315 -0.00006
Br7 0.00326 -0.00441 -0.00077
Br8 0.00019 -0.00072 -0.00107
Br9 0.00057 -0.00031 0.00042
Br10 -0.00148 -0.00126 0.00035
Br11 -0.00069 -0.00136 -0.00112
Br12 -0.00008 0.00167 0.00132
Br13 0.00033 -0.00100 -0.00065
Br14 0.00017 -0.00033 -0.00056
Br15 0.00052 0.00044 0.00038
Br16 -0.00068 0.00066 0.00009
Br17 -0.00093 -0.00068 -0.00059
Br18 0.00063 -0.00063 0.00043
Br19 0.00079 0.00071 0.00071
Br20 0.00050 -0.00026 0.00112
Br21 0.00161 -0.00153 0.00032
Br22 -0.00023 -0.00095 0.00061
Br23 0.00017 -0.00144 0.00051
Br24 0.00068 0.00184 0.00041
Tl1 0.00067 0.00024 0.00088
Tl2 0.00121 -0.00101 -0.00057
Tl3 -0.00044 0.00040 0.00017
Tl4 0.00283 0.00024 0.00138
Tl5 -0.00084 -0.00085 -0.00028
Tl6 0.00346 -0.00024 0.00045
Tl7 0.00051 0.00091 -0.00083
Tl8 0.00003 -0.00001 0.00052
Tl9 -0.00137 -0.00073 -0.00172
Tl10 -0.00084 -0.00001 -0.00124
Tl11 0.00121 0.00037 -0.00203
Tl12 -0.00130 0.00063 0.00184
Tl13 -0.00070 -0.00202 0.00070
Tl14 -0.00041 0.00065 -0.00108
Tl15 -0.02114 0.00003 0.00356
Tl16 0.00039 -0.00062 0.00041

Tl15 moved by -0.01500 -0.00003 -0.00003
Cl1 -0.00055 0.00174 0.00113
Cl2 0.00117 0.00120 0.00078
Cl3 -0.00083 -0.00047 -0.00071
Cl4 0.00009 0.00138 0.00150
Sc1 0.00449 -0.00414 0.00090
Sc2 -0.00028 -0.00017 -0.00079
Fe1 -0.00998 -0.00321 -0.00123
Fe2 0.00106 0.00101 -0.00049
Br1 0.00055 -0.00015 -0.00135
Br2 -0.00153 -0.00154 0.00115
Br3 -0.00272 0.00083 0.00525
Br4 -0.00035 -0.00005 0.00011
Br5 0.00125 0.00177 -0.00106
Br6 -0.00095 -0.00254 -0.00045
Br7 -0.00433 0.00258 -0.00099
Br8 -0.00077 0.00010 0.00068
Br9 0.00072 0.00003 0.00046
Br10 0.00054 -0.00043 -0.00027
Br11 -0.00024 -0.00154 -0.00094
Br12 0.00060 0.00146 0.00082
Br13 0.00048 -0.00112 -0.00093
Br14 -0.00151 0.00053 -0.00103
Br15 0.00008 0.00077 0.00046
Br16 -0.00070 0.00075 -0.00002
Br17 -0.00065 -0.00058 -0.00069
Br18 0.00038 -0.00059 0.00016
Br19 0.00072 0.00095 0.00056
Br20 0.00035 -0.00045 0.00074
Br21 -0.00006 0.00182 -0.00065
Br22 -0.00041 -0.00110 0.00066
Br23 -0.00093 -0.00174 -0.00015
Br24 0.00020 0.00141 -0.00017
Tl1 0.00013 -0.00036 0.00116
Tl2 -0.00167 -0.00039 0.00159
Tl3 0.00055 -0.00088 -0.00160
Tl4 -0.00337 0.00077 -0.00001
Tl5 -0.00081 -0.00068 -0.00025
Tl6 -0.00388 0.00083 -0.00056
Tl7 0.00020 0.00065 -0.00070
Tl8 -0.00079 -0.00071 0.00097
Tl9 0.00131 0.00133 0.00142
Tl10 0.00011 -0.00055 0.00042
Tl11 0.00001 -0.00131 -0.00309
Tl12 0.00077 0.00096 0.00133
Tl13 0.00022 0.00080 0.00108
Tl14 -0.00017 0.00080 -0.00166
Tl15 0.02117 0.00073 -0.00391
Tl16 0.00032 -0.00050 0.00038

Tl15 moved by 0.00006 0.01500 0.00001
Cl1 0.00061 -0.00163 -0.00006
Cl2 -0.00100 -0.00111 0.00113
Cl3 -0.00076 -0.00073 -0.00106
Cl4 -0.00027 0.00161 0.00131
Sc1 0.00348 0.01010 0.00022
Sc2 -0.00011 -0.00078 -0.00083
Fe1 0.00530 -0.00096 0.00166
Fe2 0.00084 0.00115 -0.00080
Br1 -0.00074 -0.00133 -0.00222
Br2 0.00157 0.00139 -0.00357
Br3 -0.00080 0.00115 0.00164
Br4 -0.00039 0.00053 -0.00017
Br5 0.00037 0.00260 -0.00120
Br6 0.00102 0.00786 0.00033
Br7 -0.00341 0.00402 -0.00134
Br8 -0.00213 0.00053 -0.00040
Br9 0.00046 -0.00042 0.00055
Br10 -0.00084 -0.00144 0.00051
Br11 -0.00039 -0.00148 -0.00037
Br12 0.00001 0.00083 0.00094
Br13 0.00025 -0.00089 -0.00037
Br14 -0.00064 -0.00206 0.00017
Br15 0.00061 -0.00002 0.00066
Br16 -0.00066 0.00072 -0.00013
Br17 -0.00067 -0.00061 -0.00041
Br18 0.00053 -0.00091 0.00098
Br19 0.00069 0.00117 -0.00006
Br20 0.00039 -0.00055 0.00160
Br21 0.00057 -0.00026 -0.00044
Br22 -0.00041 -0.00077 0.00079
Br23 -0.00016 -0.00020 0.00083
Br24 0.00077 0.00148 -0.00078
Tl1 0.00067 0.00101 0.00067
Tl2 0.00037 -0.00215 0.00056
Tl3 0.00024 0.00020 0.00089
Tl4 -0.00115 -0.00027 0.00021
Tl5 -0.00089 -0.00086 -0.00002
Tl6 0.00029 -0.00146 -0.00002
Tl7 0.00048 0.00119 -0.00124
Tl8 -0.00084 0.00375 0.00031
Tl9 -0.00139 -0.00055 0.00360
Tl10 -0.00004 0.00170 -0.00219
Tl11 0.00119 0.00082 -0.00167
Tl12 -0.00107 0.00096 -0.00051
Tl13 -0.00166 0.00225 0.00145
Tl14 -0.00025 0.00154 -0.00266
Tl15 -0.00037 -0.02609 0.00074
Tl16 0.00037 -0.00102 0.00076

Tl15 moved by -0.00006 -0.01500 -0.00001
Cl1 -0.00001 0.00371 0.00194
Cl2 0.00207 0.00264 0.00062
Cl3 -0.00064 -0.00010 -0.00033
Cl4 0.00008 0.00125 0.00156
Sc1 -0.00296 -0.01022 0.00119
Sc2 -0.00015 0.00042 -0.00085
Fe1 -0.00454 0.00113 0.00071
Fe2 0.00087 0.00060 -0.00027
Br1 -0.00009 0.00031 -0.00104
Br2 -0.00141 -0.00307 0.00101
Br3 0.00132 -0.00171 0.00011
Br4 -0.00073 -0.00050 0.00048
Br5 0.00022 -0.00022 0.00024
Br6 -0.00068 -0.00682 -0.00082
Br7 0.00252 -0.00614 -0.00040
Br8 0.00180 -0.00123 -0.00002
Br9 0.00082 0.00014 0.00033
Br10 -0.00012 -0.00021 -0.00044
Br11 -0.00054 -0.00142 -0.00168
Br12 0.00050 0.00231 0.00120
Br13 0.00055 -0.00124 -0.00123
Br14 -0.00069 0.00227 -0.00177
Br15 0.00000 0.00123 0.00019
Br16 -0.00072 0.00068 0.00022
Br17 -0.00091 -0.00065 -0.00088
Br18 0.00049 -0.00030 -0.00039
Br19 0.00082 0.00049 0.00134
Br20 0.00046 -0.00016 0.00026
Br21 0.00097 0.00048 0.00009
Br22 -0.00022 -0.00129 0.00047
Br23 -0.00059 -0.00297 -0.00049
Br24 0.00012 0.00177 0.00101
Tl1 0.00013 -0.00113 0.00138
Tl2 -0.00084 0.00078 0.00042
Tl3 -0.00012 -0.00069 -0.00231
Tl4 0.00060 0.00128 0.00122
Tl5 -0.00075 -0.00066 -0.00051
Tl6 -0.00071 0.00213 -0.00012
Tl7 0.00022 0.00037 -0.00029
Tl8 0.00011 -0.00450 0.00117
Tl9 0.00136 0.00117 -0.00394
Tl10 -0.00067 -0.00225 0.00134
Tl11 0.00003 -0.00176 -0.00345
Tl12 0.00056 0.00064 0.00371
Tl13 0.00113 -0.00349 0.00034
Tl14 -0.00032 -0.00010 -0.00007
Tl15 0.00036 0.02711 -0.00125
Tl16 0.00034 -0.00009 0.00003

Tl15 moved by 0.00005 0.00491 0.01417
Cl1 0.00037 0.00072 0.00165
Cl2 0.00028 0.00043 0.00163
Cl3 -0.00085 -0.00079 -0.00139
Cl4 0.00002 0.00083 0.00050
Sc1 0.00090 0.00099 -0.00485
Sc2 -0.00038 0.00019 0.00087
Fe1 0.00173 0.00020 -0.00311
Fe2 0.00058 0.00026 0.00109
Br1 -0.00055 -0.00104 -0.00159
Br2 -0.00084 -0.00012 0.00162
Br3 -0.00280 0.00110 0.00478
Br4 -0.00040 0.00003 -0.00058
Br5 -0.00097 0.00038 0.00101
Br6 0.00087 0.00369 0.00058
Br7 -0.00190 0.00222 -0.00012
Br8 -0.00055 -0.00032 0.00054
Br9 0.00063 -0.00018 -0.00040
Br10 -0.00079 -0.00094 0.00133
Br11 -0.00044 -0.00112 -0.00126
Br12 0.00072 0.00107 0.00136
Br13 0.00054 -0.00109 -0.00144
Br14 -0.00076 -0.00011 -0.00026
Br15 0.00050 0.00112 -0.00030
Br16 -0.00070 0.00084 -0.00049
Br17 -0.00087 -0.00068 -0.00118
Br18 0.00050 -0.00036 0.00003
Br19 0.00095 0.00073 -0.00032
Br20 0.00034 -0.00014 0.00035
Br21 0.00181 -0.00017 0.00283
Br22 -0.00013 -0.00051 -0.00066
Br23 0.00015 -0.00351 0.01036
Br24 0.00076 0.00094 -0.00091
Tl1 0.00026 0.00002 0.00152
Tl2 -0.00034 -0.00070 0.00189
Tl3 0.00039 0.00091 0.00085
Tl4 0.00261 -0.00004 0.00054
Tl5 -0.00083 -0.00055 0.00036
Tl6 -0.00054 -0.00018 -0.00163
Tl7 0.00032 0.00047 -0.00014
Tl8 -0.00031 0.00060 -0.00001
Tl9 -0.00249 0.00373 0.00219
Tl10 -0.00129 -0.00183 -0.00120
Tl11 0.00081 0.00024 -0.00230
Tl12 0.00019 -0.00007 0.00236
Tl13 -0.00087 0.00073 0.00035
Tl14 -0.00049 -0.00028 0.00096
Tl15 0.00352 -0.00740 -0.01879
Tl16 0.00035 -0.00033 0.00139

Tl15 moved by -0.00005 -0.00491 -0.01417
Cl1 0.00022 0.00135 0.00021
Cl2 0.00077 0.00109 0.00011
Cl3 -0.00054 -0.00004 0.00000
Cl4 -0.00022 0.00203 0.00238
Sc1 -0.00026 -0.00095 0.00629
Sc2 0.00013 -0.00056 -0.00256
Fe1 -0.00108 0.00006 0.00546
Fe2 0.00113 0.00148 -0.00216
Br1 -0.00028 0.00001 -0.00166
Br2 0.00105 -0.00149 -0.00427
Br3 0.00339 -0.00167 -0.00306
Br4 -0.00072 0.00000 0.00089
Br5 0.00159 0.00199 -0.00193
Br6 -0.00070 -0.00309 -0.00112
Br7 0.00079 -0.00395 -0.00164
Br8 0.00029 -0.00040 -0.00098
Br9 0.00065 -0.00010 0.00129
Br10 -0.00017 -0.00072 -0.00127
Br11 -0.00049 -0.00178 -0.00078
Br12 -0.00021 0.00208 0.00076
Br13 0.00027 -0.00103 -0.00015
Br14 -0.00058 0.00030 -0.00133
Br15 0.00010 0.00008 0.00115
Br16 -0.00068 0.00057 0.00057
Br17 -0.00071 -0.00058 -0.00009
Br18 0.00052 -0.00085 0.00056
Br19 0.00055 0.00094 0.00160
Br20 0.00052 -0.00057 0.00153
Br21 -0.00031 0.00039 -0.00323
Br22 -0.00050 -0.00154 0.00192
Br23 -0.00096 0.00053 -0.01059
Br24 0.00013 0.00229 0.00115
Tl1 0.00054 -0.00013 0.00051
Tl2 -0.00014 -0.00070 -0.00091
Tl3 -0.00026 -0.00138 -0.00228
Tl4 -0.00322 0.00105 0.00088
Tl5 -0.00082 -0.00098 -0.00088
Tl6 0.00012 0.00082 0.00150
Tl7 0.00039 0.00109 -0.00139
Tl8 -0.00045 -0.00133 0.00151
Tl9 0.00251 -0.00322 -0.00253
Tl10 0.00059 0.00130 0.00039
Tl11 0.00041 -0.00118 -0.00281
Tl12 -0.00071 0.00165 0.00080
Tl13 0.00037 -0.00197 0.00142
Tl14 -0.00008 0.00174 -0.00374
Tl15 -0.00329 0.00814 0.01909
Tl16 0.00036 -0.00078 -0.00061

Tl16 moved by 0.01500 0.00003 0.00003
Cl1 0.00039 0.00094 0.00084
Cl2 0.00067 0.00079 0.00080
Cl3 0.00097 -0.00019 0.00084
Cl4 -0.00084 0.00315 0.00406
Sc1 0.00002 0.00016 0.00064
Sc2 0.01254 -0.00527 -0.00348
Fe1 0.00047 0.00007 0.00113
Fe2 -0.00344 -0.00299 0.00017
Br1 -0.00053 -0.00056 -0.00164
Br2 0.00033 -0.00092 -0.00137
Br3 0.00014 -0.00025 0.00098
Br4 -0.00185 0.00068 -0.00027
Br5 0.00007 0.00119 -0.00047
Br6 -0.00007 0.00034 -0.00020
Br7 -0.00052 -0.00077 -0.00105
Br8 -0.00011 -0.00023 -0.00033
Br9 -0.00056 0.00027 0.00011
Br10 -0.00057 -0.00068 0.00010
Br11 -0.00081 -0.00163 -0.00122
Br12 0.00000 0.00145 0.00111
Br13 -0.00068 -0.00058 -0.00048
Br14 -0.00046 0.00022 -0.00070
Br15 0.00111 0.00086 0.00014
Br16 0.00355 0.00513 -0.00018
Br17 0.00006 -0.00305 -0.00079
Br18 -0.00001 -0.00036 0.00016
Br19 0.00353 0.00191 0.00171
Br20 0.00120 0.00017 0.00105
Br21 0.00096 0.00008 -0.00006
Br22 0.00135 -0.00044 -0.00109
Br23 -0.00012 -0.00179 -0.00012
Br24 0.00129 0.00145 0.00031
Tl1 0.00004 -0.00032 0.00180
Tl2 -0.00149 0.00068 0.00251
Tl3 0.00270 -0.00003 -0.00174
Tl4 -0.00075 -0.00024 -0.00017
Tl5 0.00277 -0.00051 -0.00030
Tl6 -0.00021 0.00040 -0.00011
Tl7 0.00082 0.00052 -0.00055
Tl8 -0.00025 -0.00045 0.00075
Tl9 0.00130 0.00027 0.00121
Tl10 -0.00012 -0.00046 -0.00026
Tl11 -0.00034 -0.00011 -0.00299
Tl12 0.00030 0.00001 0.00108
Tl13 -0.00036 -0.00053 0.00056
Tl14 -0.00103 0.00223 -0.00124
Tl15 0.00015 0.00042 -0.00023
Tl16 -0.02160 -0.00101 -0.00099

Tl16 moved by -0.01500 -0.00003 -0.00003
Cl1 0.00021 0.00114 0.00103
Cl2 0.00039 0.00074 0.00095
Cl3 -0.00233 -0.00070 -0.00220
Cl4 0.00038 -0.00029 -0.00132
Sc1 0.00057 -0.00015 0.00076
Sc2 -0.01279 0.00509 0.00183
Fe1 0.00017 0.00021 0.00124
Fe2 0.00513 0.00476 -0.00124
Br1 -0.00031 -0.00047 -0.00162
Br2 -0.00009 -0.00063 -0.00129
Br3 0.00037 -0.00033 0.00074
Br4 0.00064 -0.00064 0.00062
Br5 0.00051 0.00119 -0.00049
Br6 0.00021 0.00019 -0.00031
Br7 -0.00059 -0.00090 -0.00073
Br8 -0.00015 -0.00049 -0.00010
Br9 0.00183 -0.00057 0.00079
Br10 -0.00040 -0.00098 -0.00003
Br11 -0.00012 -0.00127 -0.00083
Br12 0.00052 0.00169 0.00101
Br13 0.00147 -0.00157 -0.00112
Br14 -0.00087 -0.00001 -0.00090
Br15 -0.00050 0.00034 0.00071
Br16 -0.00499 -0.00392 0.00028
Br17 -0.00170 0.00186 -0.00049
Br18 0.00104 -0.00085 0.00043
Br19 -0.00160 -0.00011 -0.00038
Br20 -0.00034 -0.00088 0.00082
Br21 0.00063 0.00024 -0.00025
Br22 -0.00193 -0.00169 0.00230
Br23 -0.00063 -0.00140 0.00054
Br24 -0.00039 0.00181 -0.00013
Tl1 0.00077 0.00018 0.00024
Tl2 0.00105 -0.00205 -0.00152
Tl3 -0.00261 -0.00045 0.00026
Tl4 0.00019 0.00125 0.00158
Tl5 -0.00441 -0.00107 -0.00021
Tl6 -0.00021 0.00024 -0.00002
Tl7 -0.00010 0.00105 -0.00098
Tl8 -0.00050 -0.00028 0.00075
Tl9 -0.00135 0.00031 -0.00148
Tl10 -0.00060 -0.00007 -0.00056
Tl11 0.00157 -0.00083 -0.00213
Tl12 -0.00082 0.00158 0.00210
Tl13 -0.00013 -0.00072 0.00125
Tl14 0.00043 -0.00075 -0.00152
Tl15 0.00009 0.00038 -0.00021
Tl16 0.02227 -0.00014 0.00181

Tl16 moved by 0.00006 0.01500 0.00001
Cl1 0.00036 0.00085 0.00153
Cl2 0.00043 0.00043 0.00152
Cl3 -0.00124 0.00018 -0.00179
Cl4 0.00074 0.00374 0.00240
Sc1 0.00032 0.00038 0.00040
Sc2 -0.00624 -0.00112 -0.00025
Fe1 0.00033 -0.00036 0.00121
Fe2 -0.00208 0.01074 -0.00102
Br1 -0.00028 -0.00034 -0.00122
Br2 0.00016 -0.00109 -0.00175
Br3 0.00043 -0.00019 0.00067
Br4 -0.00042 0.00166 -0.00093
Br5 -0.00002 0.00168 -0.00085
Br6 -0.00007 0.00028 0.00002
Br7 -0.00056 -0.00081 -0.00108
Br8 -0.00002 -0.00007 -0.00088
Br9 0.00125 -0.00087 0.00117
Br10 -0.00029 -0.00110 0.00016
Br11 -0.00017 -0.00209 -0.00122
Br12 0.00003 0.00163 0.00171
Br13 0.00093 -0.00222 -0.00157
Br14 -0.00096 -0.00055 -0.00061
Br15 0.00030 -0.00144 0.00139
Br16 0.00365 0.00776 -0.00056
Br17 -0.00185 0.00719 -0.00032
Br18 0.00189 -0.00232 0.00054
Br19 0.00309 0.00184 0.00050
Br20 0.00012 -0.00285 -0.00004
Br21 0.00093 0.00053 -0.00005
Br22 -0.00134 -0.00011 0.00189
Br23 -0.00066 -0.00191 -0.00064
Br24 0.00024 0.00323 0.00093
Tl1 0.00016 0.00195 -0.00083
Tl2 0.00119 -0.00170 0.00414
Tl3 0.00097 -0.00104 -0.00132
Tl4 -0.00053 0.00101 0.00234
Tl5 -0.00129 -0.00271 -0.00041
Tl6 -0.00009 0.00018 0.00021
Tl7 0.00075 0.00495 -0.00114
Tl8 -0.00047 0.00002 0.00028
Tl9 -0.00051 -0.00104 0.00015
Tl10 -0.00070 0.00080 -0.00084
Tl11 0.00141 -0.00047 -0.00485
Tl12 -0.00092 0.00208 0.00252
Tl13 -0.00035 0.00012 -0.00037
Tl14 0.00124 0.00397 -0.00093
Tl15 0.00006 -0.00007 0.00018
Tl16 0.00005 -0.03077 -0.00043

Tl16 moved by -0.00006 -0.01500 -0.00001
Cl1 0.00024 0.00122 0.00033
Cl2 0.00062 0.00109 0.00023
Cl3 -0.00011 -0.00112 0.00045
Cl4 -0.00095 -0.00085 0.00049
Sc1 0.00027 -0.00037 0.00099
Sc2 0.00586 0.00063 -0.00144
Fe1 0.00032 0.00063 0.00117
Fe2 0.00387 -0.00912 -0.00003
Br1 -0.00055 -0.00069 -0.00204
Br2 0.00008 -0.00046 -0.00091
Br3 0.00009 -0.00039 0.00106
Br4 -0.00071 -0.00162 0.00124
Br5 0.00061 0.00068 -0.00012
Br6 0.00021 0.00025 -0.00054
Br7 -0.00056 -0.00086 -0.00069
Br8 -0.00024 -0.00066 0.00046
Br9 0.00004 0.00062 -0.00029
Br10 -0.00067 -0.00056 -0.00010
Br11 -0.00076 -0.00081 -0.00082
Br12 0.00049 0.00150 0.00042
Br13 -0.00012 0.00012 -0.00002
Br14 -0.00037 0.00076 -0.00099
Br15 0.00030 0.00265 -0.00056
Br16 -0.00532 -0.00688 0.00068
Br17 0.00007 -0.00790 -0.00095
Br18 -0.00089 0.00109 0.00005
Br19 -0.00148 -0.00016 0.00078
Br20 0.00073 0.00214 0.00192
Br21 0.00066 -0.00022 -0.00025
Br22 0.00082 -0.00212 -0.00073
Br23 -0.00010 -0.00128 0.00105
Br24 0.00065 0.00003 -0.00078
Tl1 0.00065 -0.00208 0.00284
Tl2 -0.00167 0.00035 -0.00319
Tl3 -0.00087 0.00056 -0.00010
Tl4 -0.00005 -0.00001 -0.00092
Tl5 -0.00035 0.00123 -0.00012
Tl6 -0.00033 0.00047 -0.00034
Tl7 -0.00006 -0.00339 -0.00040
Tl8 -0.00028 -0.00076 0.00121
Tl9 0.00047 0.00163 -0.00048
Tl10 -0.00001 -0.00134 0.00003
Tl11 -0.00020 -0.00045 -0.00024
Tl12 0.00040 -0.00049 0.00064
Tl13 -0.00014 -0.00137 0.00218
Tl14 -0.00177 -0.00251 -0.00183
Tl15 0.00018 0.00087 -0.00062
Tl16 0.00095 0.02998 0.00125

Tl16 moved by 0.00005 0.00491 0.01417
Cl1 0.00037 0.00130 0.00035
Cl2 0.00054 0.00106 0.00059
Cl3 0.00005 0.00096 0.00202
Cl4 0.00138 0.00326 0.00524
Sc1 0.00057 -0.00083 0.00264
Sc2 -0.00214 0.00010 -0.00579
Fe1 0.00050 0.00051 0.00261
Fe2 0.00067 0.00201 -0.00561
Br1 -0.00055 -0.00057 -0.00226
Br2 0.00031 -0.00126 -0.00212
Br3 0.00022 -0.00083 0.00003
Br4 0.00067 -0.00071 0.00162
Br5 0.00001 0.00123 -0.00127
Br6 0.00018 0.00018 -0.00070
Br7 -0.00056 -0.00067 -0.00151
Br8 -0.00032 -0.00048 -0.00117
Br9 0.00102 -0.00035 0.00181
Br10 -0.00047 -0.00092 -0.00070
Br11 -0.00083 -0.00191 -0.00082
Br12 0.00032 0.00198 0.00090
Br13 0.00062 -0.00176 -0.00082
Br14 -0.00075 0.00069 -0.00148
Br15 0.00025 0.00029 0.00105
Br16 0.00090 0.00443 0.00029
Br17 -0.00128 0.00190 0.00003
Br18 0.00086 -0.00100 0.00090
Br19 0.00194 0.00108 0.00130
Br20 0.00019 -0.00092 0.00131
Br21 0.00065 0.00077 -0.00165
Br22 -0.00286 0.00054 0.00479
Br23 -0.00070 -0.00227 -0.00078
Br24 0.00002 -0.00013 0.00883
Tl1 0.00128 -0.00133 0.00018
Tl2 0.00242 0.00279 0.00329
Tl3 -0.00260 -0.00082 -0.00092
Tl4 -0.00062 0.00174 0.00227
Tl5 -0.00088 -0.00156 -0.00164
Tl6 -0.00020 0.00053 0.00061
Tl7 0.00028 0.00181 -0.00146
Tl8 -0.00037 -0.00068 0.00132
Tl9 0.00011 0.00006 0.00134
Tl10 -0.00028 -0.00012 0.00000
Tl11 0.00026 -0.00159 -0.00196
Tl12 -0.00048 0.00144 0.00181
Tl13 0.00003 -0.00148 0.00309
Tl14 0.00031 0.00222 -0.00186
Tl15 0.00012 0.00059 0.00079
Tl16 -0.00113 -0.01126 -0.01646

Tl16 moved by -0.00005 -0.00491 -0.01417
Cl1 0.00022 0.00078 0.00152
Cl2 0.00052 0.00047 0.00116
Cl3 -0.00143 -0.00184 -0.00340
Cl4 -0.00165 -0.00038 -0.00238
Sc1 0.00002 0.00083 -0.00125
Sc2 0.00189 -0.00049 0.00408
Fe1 0.00015 -0.00024 -0.00024
Fe2 0.00100 -0.00023 0.00458
Br1 -0.00028 -0.00046 -0.00100
Br2 -0.00008 -0.00029 -0.00054
Br3 0.00030 0.00025 0.00170
Br4 -0.00183 0.00074 -0.00126
Br5 0.00059 0.00114 0.00031
Br6 -0.00005 0.00035 0.00019
Br7 -0.00056 -0.00101 -0.00026
Br8 0.00007 -0.00023 0.00075
Br9 0.00026 0.00008 -0.00094
Br10 -0.00049 -0.00075 0.00078
Br11 -0.00010 -0.00098 -0.00124
Br12 0.00020 0.00116 0.00124
Br13 0.00019 -0.00036 -0.00076
Br14 -0.00058 -0.00049 -0.00011
Br15 0.00035 0.00091 -0.00020
Br16 -0.00228 -0.00306 -0.00019
Br17 -0.00032 -0.00313 -0.00134
Br18 0.00016 -0.00021 -0.00032
Br19 -0.00044 0.00059 -0.00005
Br20 0.00066 0.00020 0.00055
Br21 0.00094 -0.00045 0.00134
Br22 0.00237 -0.00276 -0.00364
Br23 -0.00006 -0.00093 0.00120
Br24 0.00092 0.00357 -0.00918
Tl1 -0.00049 0.00122 0.00187
Tl2 -0.00295 -0.00424 -0.00235
Tl3 0.00276 0.00035 -0.00050
Tl4 0.00005 -0.00072 -0.00086
Tl5 -0.00077 0.00004 0.00111
Tl6 -0.00022 0.00011 -0.00074
Tl7 0.00043 -0.00023 -0.00006
Tl8 -0.00038 -0.00006 0.00016
Tl9 -0.00014 0.00051 -0.00165
Tl10 -0.00043 -0.00042 -0.00083
Tl11 0.00096 0.00064 -0.00317
Tl12 -0.00004 0.00015 0.00138
Tl13 -0.00053 0.00025 -0.00132
Tl14 -0.00088 -0.00076 -0.00091
Tl15 0.00013 0.00020 -0.00123
Tl16 0.00181 0.01019 0.01798
```

### The modes' shifts

Each relaxed mode's eigenvector was applied to the two cells' dynamical matrices, which gives its frequency in each to first order and keeps the modes paired. The bulk modulus from the two cells is 0.4534/0.02400 = 18.9 GPa. For the highest mode the slope is (305.60 − 301.04)/0.4534 = 10.07 cm⁻¹ per GPa, and its Grüneisen parameter, the modulus times the slope over the frequency, is 18.9 × 10.07/303.3 = 0.63. An error bar is half the difference between the slopes from squeezing and from stretching, so it holds both the noise and the curvature.

| cm⁻¹ | Symmetry | Squeezed | Stretched | Slope (cm⁻¹ per GPa) | Grüneisen parameter | Kinetic energy and motion |
| --- | --- | --- | --- | --- | --- | --- |
| 12.31 | A | 12.35 | 12.45 | -0.23 ± 0.42 | -0.36 | Tl 80%, Br 19% |
| 15.30 | A | 15.29 | 15.34 | -0.12 ± 0.09 | -0.15 | Tl 81%, Br 18% |
| 18.05 | A | 18.43 | 17.77 | 1.45 ± 0.20 | 1.52 | Tl 86% |
| 19.28 | A | 20.07 | 18.60 | 3.24 ± 0.18 | 3.18 | Tl 77%, Br 20% |
| 21.07 | A | 21.53 | 20.66 | 1.91 ± 0.06 | 1.72 | Tl 82%, Br 16% |
| 22.64 | A | 23.17 | 22.16 | 2.22 ± 0.03 | 1.86 | Tl 63%, Br 31% |
| 23.58 | A | 24.45 | 22.77 | 3.71 ± 0.01 | 2.97 | Tl 87% |
| 24.40 | A | 25.32 | 23.54 | 3.93 ± 0.03 | 3.04 | Tl 91% |
| 24.57 | A | 25.22 | 24.01 | 2.67 ± 0.14 | 2.05 | Tl 86% |
| 25.03 | A | 25.71 | 24.36 | 2.98 ± 0.05 | 2.25 | Tl 89% |
| 25.59 | A | 26.19 | 25.08 | 2.45 ± 0.12 | 1.81 | Tl 90% |
| 26.27 | A | 26.59 | 25.99 | 1.32 ± 0.02 | 0.95 | Tl 79%, Br 18% |
| 26.54 | A | 27.42 | 25.73 | 3.73 ± 0.02 | 2.66 | Tl 92% |
| 28.02 | A | 28.88 | 27.18 | 3.77 ± 0.06 | 2.54 | Tl 90% |
| 28.68 | A | 29.57 | 27.84 | 3.81 ± 0.03 | 2.51 | Tl 88% |
| 28.91 | A | 29.70 | 28.16 | 3.39 ± 0.02 | 2.21 | Tl 81%, Br 16% |
| 29.73 | A | 30.40 | 29.13 | 2.80 ± 0.06 | 1.78 | Tl 86% |
| 29.99 | A | 30.71 | 29.29 | 3.15 ± 0.05 | 1.98 | Tl 83%, Br 16% |
| 30.44 | A | 31.29 | 29.64 | 3.63 ± 0.01 | 2.25 | Tl 89% |
| 31.63 | A | 32.56 | 30.73 | 4.03 ± 0.07 | 2.40 | Tl 93% |
| 32.16 | A | 32.92 | 31.43 | 3.29 ± 0.04 | 1.93 | Tl 73%, Br 22% |
| 32.93 | A | 33.63 | 32.26 | 3.02 ± 0.04 | 1.73 | Tl 76%, Br 19% |
| 34.04 | A | 35.04 | 33.07 | 4.35 ± 0.07 | 2.41 | Tl 84%, Br 15% |
| 34.88 | A | 35.73 | 34.05 | 3.71 ± 0.08 | 2.01 | Tl 87% |
| 35.37 | A | 35.89 | 34.87 | 2.24 ± 0.02 | 1.20 | Tl 89% |
| 35.89 | A | 36.99 | 34.83 | 4.76 ± 0.06 | 2.50 | Tl 91% |
| 36.84 | A | 37.88 | 35.85 | 4.49 ± 0.05 | 2.30 | Tl 91% |
| 37.93 | A | 38.90 | 36.98 | 4.24 ± 0.08 | 2.11 | Tl 87% |
| 38.18 | A | 39.10 | 37.29 | 4.00 ± 0.07 | 1.98 | Tl 89% |
| 38.84 | A | 39.80 | 37.91 | 4.16 ± 0.08 | 2.02 | Tl 93% |
| 39.33 | A | 40.25 | 38.45 | 3.98 ± 0.06 | 1.91 | Tl 89% |
| 39.49 | A | 40.57 | 38.47 | 4.63 ± 0.01 | 2.22 | Tl 72%, Br 24% |
| 40.39 | A | 41.18 | 39.61 | 3.45 ± 0.08 | 1.61 | Tl 91% |
| 41.57 | A | 42.88 | 40.31 | 5.66 ± 0.07 | 2.57 | Br 62%, Tl 37% |
| 41.86 | A | 42.78 | 40.97 | 3.99 ± 0.04 | 1.80 | Tl 73%, Br 24% |
| 42.00 | A | 43.04 | 41.01 | 4.50 ± 0.02 | 2.02 | Tl 54%, Br 45% |
| 42.57 | A | 43.70 | 41.49 | 4.88 ± 0.04 | 2.17 | Tl 73%, Br 26% |
| 43.55 | A | 44.31 | 42.82 | 3.29 ± 0.06 | 1.43 | Tl 84% |
| 43.81 | A | 44.83 | 42.79 | 4.50 ± 0.11 | 1.94 | Tl 86% |
| 45.28 | A | 45.96 | 44.63 | 2.94 ± 0.03 | 1.23 | Tl 73%, Br 25% |
| 45.96 | A | 46.97 | 44.97 | 4.41 ± 0.09 | 1.81 | Tl 76%, Br 21% |
| 47.92 | A | 48.95 | 46.92 | 4.48 ± 0.04 | 1.77 | Tl 58%, Br 39% |
| 48.51 | A | 50.01 | 47.09 | 6.45 ± 0.03 | 2.51 | Br 50%, Tl 47% |
| 49.20 | A | 50.34 | 48.09 | 4.96 ± 0.07 | 1.90 | Tl 62%, Br 34% |
| 50.47 | A | 51.81 | 49.19 | 5.78 ± 0.04 | 2.16 | Tl 61%, Br 37% |
| 50.81 | A | 52.39 | 49.27 | 6.89 ± 0.13 | 2.56 | Br 49%, Tl 46% |
| 50.90 | A | 52.27 | 49.57 | 5.95 ± 0.10 | 2.21 | Tl 60%, Br 38% |
| 51.89 | A | 53.31 | 50.54 | 6.10 ± 0.06 | 2.22 | Br 56%, Tl 40% |
| 52.84 | A | 54.22 | 51.49 | 6.03 ± 0.11 | 2.16 | Tl 51%, Br 46% |
| 52.90 | A | 54.45 | 51.40 | 6.71 ± 0.09 | 2.40 | Br 60%, Tl 38% |
| 54.22 | A | 55.79 | 52.71 | 6.79 ± 0.08 | 2.37 | Tl 48%, Br 47% |
| 54.48 | A | 56.11 | 52.92 | 7.04 ± 0.07 | 2.44 | Br 60%, Tl 30% |
| 54.94 | A | 56.54 | 53.38 | 6.96 ± 0.14 | 2.39 | Tl 48%, Br 48% |
| 55.24 | A | 56.94 | 53.59 | 7.39 ± 0.12 | 2.53 | Br 71%, Tl 26% |
| 55.85 | A | 57.44 | 54.30 | 6.93 ± 0.11 | 2.34 | Tl 51%, Br 45% |
| 56.90 | A | 58.78 | 55.08 | 8.16 ± 0.10 | 2.71 | Br 72%, Tl 25% |
| 57.97 | A | 59.52 | 56.47 | 6.72 ± 0.11 | 2.19 | Br 71%, Tl 23% |
| 58.55 | A | 60.42 | 56.75 | 8.10 ± 0.10 | 2.61 | Br 65%, Tl 29% |
| 59.12 | A | 60.92 | 57.39 | 7.78 ± 0.10 | 2.48 | Br 68%, Tl 25% |
| 59.42 | A | 60.78 | 58.10 | 5.92 ± 0.12 | 1.88 | Br 59%, Tl 37% |
| 60.37 | A | 62.51 | 58.31 | 9.28 ± 0.12 | 2.90 | Br 60%, Tl 29% |
| 61.11 | A | 62.71 | 59.55 | 6.95 ± 0.13 | 2.15 | Br 66%, Tl 27% |
| 61.62 | A | 63.26 | 60.02 | 7.13 ± 0.14 | 2.18 | Br 57%, Tl 31% |
| 64.97 | A | 66.55 | 63.40 | 6.95 ± 0.20 | 2.02 | Br 52%, Tl 40% |
| 65.36 | A | 66.81 | 63.94 | 6.35 ± 0.12 | 1.83 | Br 64%, Tl 23% |
| 65.71 | A | 67.04 | 64.44 | 5.74 ± 0.07 | 1.65 | Br 63%, Tl 32% |
| 67.05 | A | 68.57 | 65.56 | 6.65 ± 0.12 | 1.87 | Br 67%, Tl 18% |
| 67.50 | A | 69.05 | 66.00 | 6.72 ± 0.10 | 1.88 | Br 56%, Tl 39% |
| 68.25 | A | 70.16 | 66.41 | 8.26 ± 0.09 | 2.29 | Br 75% |
| 70.35 | A | 71.68 | 69.05 | 5.80 ± 0.11 | 1.56 | Br 83% |
| 71.64 | A | 72.96 | 70.30 | 5.87 ± 0.23 | 1.55 | Br 81%, Tl 17% |
| 72.26 | A | 73.65 | 70.88 | 6.11 ± 0.17 | 1.60 | Br 85% |
| 74.51 | A | 76.05 | 73.00 | 6.72 ± 0.15 | 1.70 | Br 83% |
| 74.67 | A | 76.43 | 72.94 | 7.70 ± 0.18 | 1.95 | Br 79% |
| 76.43 | A | 77.96 | 74.95 | 6.64 ± 0.08 | 1.64 | Br 89% |
| 77.24 | A | 78.53 | 76.00 | 5.60 ± 0.07 | 1.37 | Br 85% |
| 77.65 | A | 79.06 | 76.27 | 6.16 ± 0.13 | 1.50 | Br 87% |
| 79.58 | A | 81.07 | 78.15 | 6.45 ± 0.06 | 1.53 | Br 90% |
| 81.04 | A | 82.45 | 79.69 | 6.09 ± 0.09 | 1.42 | Br 90% |
| 82.66 | A | 84.09 | 81.26 | 6.25 ± 0.10 | 1.43 | Br 82% |
| 84.13 | A | 85.75 | 82.54 | 7.08 ± 0.16 | 1.59 | Br 90% |
| 85.83 | A | 87.58 | 84.12 | 7.63 ± 0.14 | 1.68 | Br 85% |
| 87.50 | A | 89.72 | 85.30 | 9.76 ± 0.25 | 2.11 | Br 79% |
| 89.57 | A | 90.73 | 88.44 | 5.05 ± 0.11 | 1.06 | Br 87% |
| 89.94 | A | 91.25 | 88.63 | 5.78 ± 0.17 | 1.21 | Br 93% |
| 90.20 | A | 92.07 | 88.34 | 8.21 ± 0.25 | 1.72 | Br 90% |
| 91.24 | A | 92.79 | 89.69 | 6.84 ± 0.22 | 1.42 | Br 91% |
| 93.20 | A | 94.23 | 92.18 | 4.51 ± 0.12 | 0.91 | Br 86% |
| 93.77 | A | 95.47 | 92.09 | 7.45 ± 0.20 | 1.50 | Br 91% |
| 94.35 | A | 95.82 | 92.90 | 6.44 ± 0.14 | 1.29 | Br 91% |
| 96.18 | A | 97.95 | 94.46 | 7.69 ± 0.15 | 1.51 | Br 89% |
| 96.86 | A | 98.33 | 95.41 | 6.45 ± 0.14 | 1.26 | Br 85% |
| 98.14 | A | 99.72 | 96.58 | 6.93 ± 0.16 | 1.33 | Br 89% |
| 99.72 | A | 101.15 | 98.32 | 6.24 ± 0.12 | 1.18 | Br 93% |
| 101.22 | A | 102.15 | 100.31 | 4.06 ± 0.10 | 0.76 | Br 94% |
| 101.49 | A | 102.85 | 100.16 | 5.92 ± 0.12 | 1.10 | Br 92% |
| 103.82 | A | 104.89 | 102.78 | 4.65 ± 0.09 | 0.85 | Br 90% |
| 104.32 | A | 105.52 | 103.16 | 5.19 ± 0.09 | 0.94 | Br 90% |
| 105.32 | A | 106.30 | 104.37 | 4.25 ± 0.08 | 0.76 | Br 91% |
| 106.65 | A | 107.45 | 105.86 | 3.50 ± 0.10 | 0.62 | Br 95% |
| 108.17 | A | 108.94 | 107.43 | 3.33 ± 0.04 | 0.58 | Br 92% |
| 109.42 | A | 110.22 | 108.63 | 3.51 ± 0.08 | 0.61 | Br 94% |
| 110.56 | A | 111.55 | 109.58 | 4.36 ± 0.11 | 0.74 | Br 89% |
| 112.48 | A | 113.65 | 111.34 | 5.08 ± 0.08 | 0.85 | Br 92% |
| 114.04 | A | 115.15 | 112.96 | 4.83 ± 0.06 | 0.80 | Br 76%, Cl 16% |
| 114.54 | A | 115.70 | 113.42 | 5.01 ± 0.08 | 0.83 | Br 78%, Cl 19% |
| 116.14 | A | 117.23 | 115.08 | 4.76 ± 0.09 | 0.77 | Br 81% |
| 116.37 | A | 117.74 | 115.07 | 5.89 ± 0.02 | 0.96 | Br 68%, Cl 28% |
| 119.03 | A | 120.41 | 117.70 | 5.98 ± 0.10 | 0.95 | Br 86% |
| 120.14 | A | 121.00 | 119.28 | 3.78 ± 0.10 | 0.59 | Br 88% |
| 121.93 | A | 123.13 | 120.77 | 5.19 ± 0.10 | 0.80 | Br 79% |
| 122.44 | A | 123.45 | 121.46 | 4.39 ± 0.09 | 0.68 | Br 92% |
| 123.28 | A | 124.41 | 122.17 | 4.94 ± 0.12 | 0.76 | Br 92% |
| 125.17 | A | 126.34 | 124.07 | 5.01 ± 0.02 | 0.76 | Br 54%, Cl 38% |
| 125.32 | A | 126.77 | 123.92 | 6.29 ± 0.09 | 0.95 | Br 57%, Cl 40% |
| 127.05 | A | 128.04 | 126.07 | 4.33 ± 0.12 | 0.64 | Br 86% |
| 129.29 | A | 130.43 | 128.18 | 4.98 ± 0.09 | 0.73 | Br 71%, Cl 28% |
| 131.72 | A | 132.98 | 130.51 | 5.44 ± 0.07 | 0.78 | Br 61%, Cl 32% |
| 134.46 | A | 135.74 | 133.22 | 5.57 ± 0.08 | 0.78 | Cl 54%, Br 42% |
| 134.86 | A | 136.15 | 133.61 | 5.60 ± 0.08 | 0.78 | Cl 62%, Br 35% |
| 139.46 | A | 140.56 | 138.39 | 4.80 ± 0.09 | 0.65 | Cl 52%, Br 45% |
| 142.89 | A | 144.21 | 141.58 | 5.81 ± 0.14 | 0.77 | Br 63%, Cl 33% |
| 144.34 | A | 145.68 | 143.02 | 5.86 ± 0.13 | 0.77 | Cl 49%, Br 48% |
| 147.06 | A | 147.84 | 146.33 | 3.32 ± 0.01 | 0.43 | Cl 70%, Br 28% |
| 163.38 | A | 165.30 | 161.47 | 8.45 ± 0.22 | 0.98 | Cl 46%, Br 32%, Sc 21% |
| 165.77 | A | 167.12 | 164.43 | 5.92 ± 0.18 | 0.67 | Br 96% |
| 182.07 | A | 182.69 | 181.46 | 2.71 ± 0.08 | 0.28 | Fe 63%, Br 30% |
| 185.11 | A | 185.37 | 184.83 | 1.19 ± 0.07 | 0.12 | Fe 70%, Br 25% |
| 187.49 | A | 188.77 | 186.20 | 5.68 ± 0.20 | 0.57 | Fe 43%, Br 40% |
| 193.80 | A | 193.07 | 194.45 | -3.06 ± 0.08 | -0.30 | Fe 75%, Br 22% |
| 196.22 | A | 197.82 | 194.62 | 7.06 ± 0.22 | 0.68 | Br 44%, Cl 30%, Sc 20% |
| 201.92 | A | 202.08 | 201.71 | 0.82 ± 0.14 | 0.08 | Fe 49%, Br 29% |
| 205.07 | A | 206.14 | 203.99 | 4.74 ± 0.17 | 0.44 | Br 33%, Cl 26%, Fe 24% |
| 221.43 | A | 224.93 | 217.92 | 15.47 ± 0.53 | 1.32 | Fe 67%, Br 23% |
| 225.69 | A | 227.08 | 224.31 | 6.11 ± 0.18 | 0.51 | Sc 78%, Br 17% |
| 227.91 | A | 229.32 | 226.49 | 6.24 ± 0.20 | 0.52 | Sc 82%, Br 16% |
| 240.58 | A | 241.24 | 239.91 | 2.93 ± 0.12 | 0.23 | Sc 73%, Br 18% |
| 264.86 | A | 266.40 | 263.34 | 6.75 ± 0.19 | 0.48 | Sc 53%, Cl 42%; stretches Sc–Cl |
| 272.08 | A | 275.33 | 268.80 | 14.41 ± 0.50 | 1.00 | Cl 50%, Fe 40%; stretches Fe–Cl |
| 298.41 | A | 300.48 | 296.30 | 9.21 ± 0.38 | 0.58 | Sc 54%, Cl 43%; stretches Sc–Cl |
| 303.34 | A | 305.60 | 301.04 | 10.07 ± 0.40 | 0.63 | Sc 54%, Cl 44%; stretches Sc–Cl |

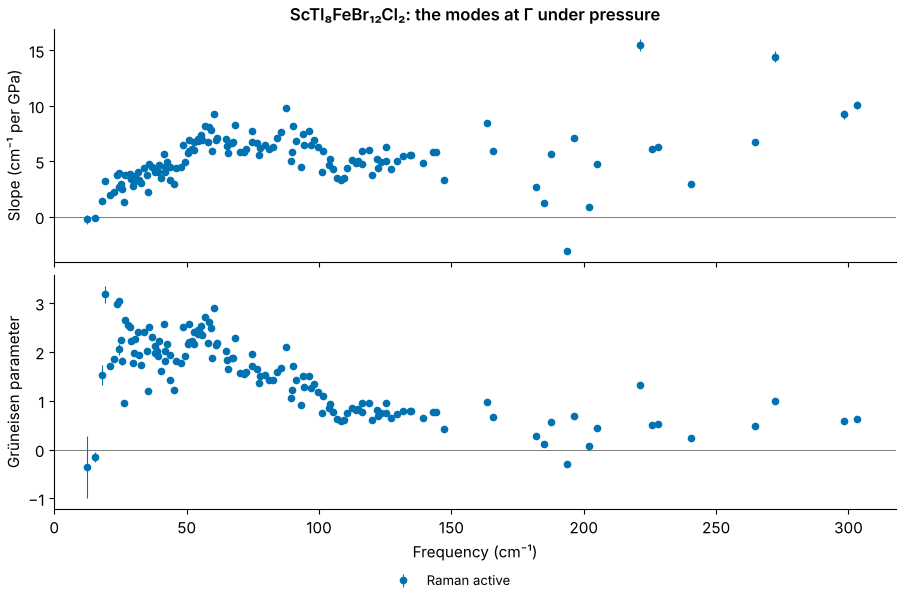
The slope with pressure (top) and the Grüneisen parameter (bottom) of each mode at Γ of ordering F2-121 (P1). An error bar is half the difference between the slopes from squeezing and from stretching.

The error bars are numerical, and rounded up. They leave out the functional's own error, which is usually the larger, and all effects of temperature.


```
Our DFT code, r²SCAN+rVV10+U with spin, the forces in the squeezed cell: 48 atoms (P1 at rest), 3×3×2 k-points, 500 eV, 7 s (median of 289 runs) on one NVIDIA H100 GPU
Our DFT code, r²SCAN+rVV10+U with spin, the forces in the stretched cell: 48 atoms (P1 at rest), 3×3×2 k-points, 500 eV, 7 s (median of 289 runs) on one NVIDIA H100 GPU
```

## The linear electro-optic effect: polymorph F2 of ScTl8FeBr12Cl2

### Ordering F2-121 (P1)

It stands for 51% of the polymorph at 300 K. Its modes are its own, so what follows isn't averaged with other orderings.

The modes are from r²SCAN+rVV10 with a Hubbard U of 4.15 eV on Fe, and the response to a field from HSE06, in our DFT code. The log of the vibrations tells of the spins and the U.

A field changes the inverse of ε∞ by r times the field, which is the linear electro-optic effect. In a field too fast for the crystal to change its shape, r has two parts. The electrons' is −4d/n⁴ along a principal axis, from the second-harmonic tensor d that was calculated with the piezoelectricity. In pm/V, with the light's pairs xx, yy, zz, yz, xz and xy as rows and the field along x, y and z as columns, it is:

```
-0.402   0.091   0.012
 0.007   0.021  -0.069
 0.115   0.063   0.082
-0.050  -0.072   0.062
 0.014  -0.051   0.110
 0.090   0.007  -0.048
```

The ions' part comes from modes that both carry a dipole p and have a Raman tensor R. A field E moves the mode by p·E/ω², which changes ε∞ by 4πR/V times that. The dipoles and tensors are those calculated for the infrared and Raman spectra. Each mode gives the following to r₃₂, the largest entry of the whole, and to its own largest entry, in pm/V:

| cm⁻¹ | Symmetry | Size of p (e/√amu) | Size of R (Å²/√amu) | To r₃₂ | Its largest |
| --- | --- | --- | --- | --- | --- |
| 12.3 | A | 0.0111 | 0.578 | -0.0501 | 0.2441 |
| 15.3 | A | 0.0182 | 0.093 | -0.0297 | 0.0440 |
| 18.0 | A | 0.0103 | 0.031 | 0.0032 | 0.0067 |
| 19.3 | A | 0.0166 | 0.074 | 0.0143 | 0.0150 |
| 21.1 | A | 0.2035 | 0.141 | 0.4044 | 0.4044 |
| 22.6 | A | 0.0124 | 0.074 | -0.0100 | 0.0100 |
| 23.6 | A | 0.0139 | 0.086 | 0.0010 | 0.0131 |
| 24.4 | A | 0.0254 | 0.084 | -0.0111 | 0.0164 |
| 24.6 | A | 0.0497 | 0.112 | -0.0084 | 0.0509 |
| 25.0 | A | 0.0331 | 0.089 | 0.0080 | 0.0250 |
| 25.6 | A | 0.0857 | 0.104 | 0.0537 | 0.0850 |
| 26.3 | A | 0.0105 | 0.101 | -0.0009 | 0.0059 |
| 26.5 | A | 0.0249 | 0.075 | -0.0098 | 0.0098 |
| 28.0 | A | 0.0178 | 0.170 | -0.0044 | 0.0199 |
| 28.7 | A | 0.0351 | 0.186 | -0.0082 | 0.0403 |
| 28.9 | A | 0.0167 | 0.123 | 0.0040 | 0.0154 |
| 29.7 | A | 0.0118 | 0.337 | -0.0108 | 0.0193 |
| 30.0 | A | 0.0389 | 0.921 | -0.0798 | 0.2505 |
| 30.4 | A | 0.0108 | 0.295 | 0.0131 | 0.0143 |
| 31.6 | A | 0.0214 | 0.161 | 0.0163 | 0.0163 |
| 32.2 | A | 0.0759 | 0.472 | -0.0331 | 0.1507 |
| 32.9 | A | 0.1618 | 0.237 | -0.0077 | 0.1897 |
| 34.0 | A | 0.0325 | 0.679 | 0.0792 | 0.0801 |
| 34.9 | A | 0.0214 | 0.476 | 0.0278 | 0.0598 |
| 35.4 | A | 0.0051 | 0.912 | -0.0152 | 0.0195 |
| 35.9 | A | 0.0525 | 0.120 | -0.0039 | 0.0313 |
| 36.8 | A | 0.0119 | 0.994 | -0.0035 | 0.0326 |
| 37.9 | A | 0.0420 | 0.462 | 0.0001 | 0.0791 |
| 38.2 | A | 0.0372 | 0.760 | -0.0241 | 0.0878 |
| 38.8 | A | 0.0411 | 1.134 | 0.0135 | 0.1377 |
| 39.3 | A | 0.0676 | 0.875 | -0.0911 | 0.1362 |
| 39.5 | A | 0.1885 | 0.445 | -0.0089 | 0.3504 |
| 40.4 | A | 0.0835 | 0.821 | 0.0939 | 0.2395 |
| 41.6 | A | 0.3223 | 0.143 | 0.1514 | 0.1514 |
| 41.9 | A | 0.1701 | 0.276 | -0.0062 | 0.1875 |
| 42.0 | A | 0.1299 | 0.125 | 0.0140 | 0.0472 |
| 42.6 | A | 0.1393 | 0.638 | 0.0080 | 0.3018 |
| 43.6 | A | 0.0968 | 0.319 | 0.1133 | 0.1133 |
| 43.8 | A | 0.0318 | 0.148 | -0.0011 | 0.0121 |
| 45.3 | A | 0.0662 | 0.424 | 0.0100 | 0.0757 |
| 46.0 | A | 0.0418 | 0.242 | -0.0078 | 0.0304 |
| 47.9 | A | 0.1338 | 0.396 | -0.0057 | 0.1086 |
| 48.5 | A | 0.0843 | 0.363 | -0.0057 | 0.0577 |
| 49.2 | A | 0.4576 | 0.556 | 0.0002 | 0.6971 |
| 50.5 | A | 0.3051 | 0.486 | 0.0101 | 0.3344 |
| 50.8 | A | 0.4410 | 0.284 | 0.0014 | 0.2411 |
| 50.9 | A | 0.2909 | 0.138 | 0.0019 | 0.0872 |
| 51.9 | A | 0.4465 | 0.413 | 0.0192 | 0.3255 |
| 52.8 | A | 0.1809 | 1.154 | 0.0028 | 0.4623 |
| 52.9 | A | 0.1993 | 0.445 | -0.0010 | 0.1268 |
| 54.2 | A | 0.3204 | 0.229 | -0.0151 | 0.1397 |
| 54.5 | A | 0.1048 | 0.397 | 0.0332 | 0.0883 |
| 54.9 | A | 0.4744 | 0.318 | -0.1557 | 0.4225 |
| 55.2 | A | 0.0512 | 0.942 | -0.0323 | 0.1308 |
| 55.8 | A | 0.4770 | 0.286 | 0.2086 | 0.2540 |
| 56.9 | A | 0.0869 | 0.838 | 0.0136 | 0.1190 |
| 58.0 | A | 0.2100 | 0.893 | 0.0136 | 0.3318 |
| 58.5 | A | 0.0462 | 0.686 | 0.0007 | 0.0589 |
| 59.1 | A | 0.1255 | 0.599 | 0.0091 | 0.0989 |
| 59.4 | A | 0.0780 | 0.838 | -0.0015 | 0.0775 |
| 60.4 | A | 0.2228 | 0.659 | -0.0025 | 0.1804 |
| 61.1 | A | 0.0771 | 0.282 | -0.0013 | 0.0343 |
| 61.6 | A | 0.1687 | 0.126 | -0.0002 | 0.0380 |
| 65.0 | A | 0.4589 | 0.297 | 0.0182 | 0.1776 |
| 65.4 | A | 0.0993 | 0.359 | 0.0018 | 0.0456 |
| 65.7 | A | 0.0548 | 0.627 | 0.0041 | 0.0499 |
| 67.0 | A | 0.0593 | 0.504 | -0.0140 | 0.0390 |
| 67.5 | A | 0.0423 | 0.277 | -0.0031 | 0.0116 |
| 68.2 | A | 0.0695 | 0.911 | -0.0174 | 0.0929 |
| 70.3 | A | 0.0753 | 0.549 | -0.0229 | 0.0392 |
| 71.6 | A | 0.0144 | 0.182 | 0.0001 | 0.0022 |
| 72.3 | A | 0.0488 | 0.607 | -0.0166 | 0.0320 |
| 74.5 | A | 0.0288 | 0.615 | 0.0023 | 0.0215 |
| 74.7 | A | 0.0846 | 0.244 | 0.0021 | 0.0268 |
| 76.4 | A | 0.1095 | 0.258 | 0.0003 | 0.0213 |
| 77.2 | A | 0.1424 | 0.223 | -0.0019 | 0.0295 |
| 77.7 | A | 0.2890 | 0.211 | -0.0056 | 0.0490 |
| 79.6 | A | 0.1077 | 0.370 | -0.0275 | 0.0521 |
| 81.0 | A | 0.1196 | 0.178 | 0.0090 | 0.0180 |
| 82.7 | A | 0.1712 | 0.605 | 0.0454 | 0.0858 |
| 84.1 | A | 0.0832 | 0.224 | -0.0129 | 0.0129 |
| 85.8 | A | 0.1205 | 0.759 | 0.0126 | 0.0876 |
| 87.5 | A | 0.0508 | 1.972 | 0.0055 | 0.1101 |
| 89.6 | A | 0.2209 | 0.399 | 0.0085 | 0.0584 |
| 89.9 | A | 0.0969 | 0.919 | -0.0030 | 0.0622 |
| 90.2 | A | 0.2575 | 0.960 | -0.0673 | 0.1439 |
| 91.2 | A | 0.2465 | 0.945 | 0.0467 | 0.1328 |
| 93.2 | A | 0.0793 | 0.495 | -0.0099 | 0.0305 |
| 93.8 | A | 0.1005 | 0.450 | 0.0206 | 0.0334 |
| 94.3 | A | 0.0802 | 0.423 | 0.0044 | 0.0221 |
| 96.2 | A | 0.0304 | 0.692 | -0.0002 | 0.0127 |
| 96.9 | A | 0.0509 | 0.486 | -0.0012 | 0.0135 |
| 98.1 | A | 0.0900 | 0.512 | -0.0154 | 0.0258 |
| 99.7 | A | 0.0995 | 0.997 | -0.0512 | 0.0512 |
| 101.2 | A | 0.1160 | 1.935 | 0.0121 | 0.1160 |
| 101.5 | A | 0.0322 | 1.111 | -0.0065 | 0.0175 |
| 103.8 | A | 0.1465 | 0.611 | 0.0146 | 0.0290 |
| 104.3 | A | 0.0239 | 2.088 | -0.0023 | 0.0302 |
| 105.3 | A | 0.1124 | 2.779 | 0.0273 | 0.1128 |
| 106.7 | A | 0.0177 | 0.663 | 0.0022 | 0.0037 |
| 108.2 | A | 0.0504 | 1.867 | -0.0082 | 0.0384 |
| 109.4 | A | 0.0537 | 2.302 | 0.0085 | 0.0490 |
| 110.6 | A | 0.0300 | 1.454 | -0.0074 | 0.0217 |
| 112.5 | A | 0.0226 | 0.426 | -0.0006 | 0.0028 |
| 114.0 | A | 0.0612 | 0.425 | -0.0025 | 0.0111 |
| 114.5 | A | 0.1265 | 1.490 | -0.0362 | 0.0628 |
| 116.1 | A | 0.1769 | 0.811 | -0.0237 | 0.0689 |
| 116.4 | A | 0.1160 | 1.832 | -0.0210 | 0.0832 |
| 119.0 | A | 0.0400 | 0.934 | 0.0054 | 0.0110 |
| 120.1 | A | 0.0308 | 0.265 | -0.0002 | 0.0032 |
| 121.9 | A | 0.1060 | 1.182 | 0.0135 | 0.0382 |
| 122.4 | A | 0.1593 | 1.990 | 0.0072 | 0.1325 |
| 123.3 | A | 0.0461 | 2.360 | 0.0013 | 0.0346 |
| 125.2 | A | 0.0639 | 1.200 | 0.0099 | 0.0327 |
| 125.3 | A | 0.0737 | 1.622 | 0.0232 | 0.0306 |
| 127.1 | A | 0.0924 | 0.640 | 0.0021 | 0.0234 |
| 129.3 | A | 0.1516 | 1.450 | 0.0034 | 0.0531 |
| 131.7 | A | 0.0669 | 1.896 | -0.0003 | 0.0444 |
| 134.5 | A | 0.1951 | 0.950 | 0.0424 | 0.0699 |
| 134.9 | A | 0.1344 | 0.651 | 0.0036 | 0.0303 |
| 139.5 | A | 0.1116 | 1.994 | -0.0122 | 0.0497 |
| 142.9 | A | 0.0618 | 0.765 | 0.0024 | 0.0146 |
| 144.3 | A | 0.1340 | 1.425 | -0.0114 | 0.0636 |
| 147.1 | A | 0.1636 | 1.976 | -0.0121 | 0.1010 |
| 163.4 | A | 0.1800 | 0.969 | 0.0041 | 0.0498 |
| 165.8 | A | 0.0284 | 4.654 | 0.0116 | 0.0285 |
| 182.1 | A | 0.6588 | 2.202 | 0.0909 | 0.2804 |
| 185.1 | A | 0.4545 | 1.595 | -0.0632 | 0.1288 |
| 187.5 | A | 0.3058 | 3.138 | -0.1074 | 0.1652 |
| 193.8 | A | 0.7611 | 0.481 | -0.0269 | 0.0561 |
| 196.2 | A | 0.1318 | 1.850 | 0.0389 | 0.0434 |
| 201.9 | A | 0.1569 | 1.806 | 0.0359 | 0.0388 |
| 205.1 | A | 0.2686 | 2.071 | 0.0523 | 0.0657 |
| 221.4 | A | 0.5807 | 0.526 | -0.0234 | 0.0336 |
| 225.7 | A | 0.7474 | 0.325 | 0.0298 | 0.0298 |
| 227.9 | A | 0.7012 | 0.418 | -0.0050 | 0.0274 |
| 240.6 | A | 0.2338 | 0.448 | 0.0078 | 0.0108 |
| 264.9 | A | 0.5811 | 0.839 | 0.0014 | 0.0435 |
| 272.1 | A | 0.6764 | 1.500 | 0.0565 | 0.0625 |
| 298.4 | A | 0.8467 | 0.962 | -0.0467 | 0.0467 |
| 303.3 | A | 0.2005 | 0.367 | -0.0047 | 0.0047 |

Together with the electrons' part, the tensor at zero strain is:

```
-0.455   0.062   0.129
-0.143  -0.122  -0.289
 0.219   0.758   0.049
-0.535  -0.178   0.205
 0.062  -0.460   0.366
 0.097   0.046  -0.598
```

So r₃₂ is 0.063 from the electrons plus 0.695 from the ions, or 0.758 pm/V. The estimate for d gives an error of 0.023, an error of 2.67 Å² in each atom's Raman slopes 1.708, the tests of the frequencies 0.001 and the error of ε∞ 0.038, which is 1.709 in quadrature. A slow field also strains the crystal, which adds a part that isn't included. The light's frequency is taken as zero.

The error bars are numerical, and rounded up. They leave out the functional's own error, which is usually the larger, and all effects of temperature.

For ordering F2-121 (P1), the program warns that its third-order run isn't converged in its k-points, as a finer mesh didn't fit in the GPU's memory, and that the Raman and second-harmonic tensors of that run may each be off by about 30%. For ordering F2-1 (P2_1/c), the program warns that its third-order run isn't converged in its k-points, as a finer mesh didn't fit in the GPU's memory, and that the Raman and second-harmonic tensors of that run may each be off by about 26%.

## Photoelasticity: polymorph F2 of ScTl8FeBr12Cl2

### Ordering F2-121 (P1)

It stands for 51% of the polymorph at 300 K. Its modes are its own, so what follows isn't averaged with other orderings.

The modes are from r²SCAN+rVV10 with a Hubbard U of 4.15 eV on Fe, and the response to a field from HSE06, in our DFT code. The log of the vibrations tells of the spins and the U.

A strain changes the refractive indices. The photoelastic tensor p is the slope of the inverse of ε∞ against the strain.

The relaxed cell was strained in each of the six ways, in both senses, with the atoms held at their fractional places. The stress in GPa, positive in tension, and the forces in eV/Å are from r²SCAN+rVV10 with a Hubbard U of 4.15 eV on Fe on a mesh of 4×3×3 k-points. ε∞ is from HSE06 on a mesh of 2×2×1. Shears are engineering strains, and tensors are listed as xx, yy, zz, yz, xz and xy. Our DFT code returned:

```
strain xx +1%
stress 0.5393 0.2032 0.1845 -0.0061 -0.0030 0.0107
ε∞ 4.493817 4.504698 4.238295 -0.076141 0.002936 -0.012422
Cl1 -0.02232 0.02284 0.01589
Cl2 0.10772 0.02374 -0.00732
Cl3 -0.02592 -0.02579 -0.02068
Cl4 -0.01917 0.02210 0.01838
Sc1 -0.01859 -0.01055 0.00134
Sc2 0.00449 -0.00045 -0.00292
Fe1 0.00261 -0.00088 0.00180
Fe2 0.00543 0.00077 0.00060
Br1 -0.01801 -0.02258 -0.01823
Br2 0.01360 -0.01792 -0.01608
Br3 0.02054 0.02189 0.01915
Br4 -0.02638 0.01585 -0.01634
Br5 0.03395 0.02098 -0.01625
Br6 0.07163 -0.00595 0.00521
Br7 -0.08025 -0.01563 0.00708
Br8 -0.07390 0.00623 -0.00710
Br9 0.02816 -0.01779 0.01585
Br10 -0.03146 -0.01835 0.01869
Br11 -0.01499 -0.00132 -0.00077
Br12 0.01278 0.00058 0.00022
Br13 0.01411 -0.01757 -0.01556
Br14 -0.03116 0.01650 -0.01659
Br15 0.03413 0.02015 -0.01416
Br16 0.07022 -0.00391 0.00631
Br17 -0.08720 -0.01681 0.00823
Br18 -0.07308 0.00742 -0.00611
Br19 0.08304 0.01251 -0.00858
Br20 0.02117 0.02178 0.02024
Br21 0.02966 -0.01708 0.01295
Br22 -0.03062 -0.01792 0.01952
Br23 -0.01691 -0.00057 0.00170
Br24 0.01509 -0.00061 -0.00285
Tl1 0.00190 0.00104 -0.00119
Tl2 -0.00169 0.00075 -0.00194
Tl3 -0.00703 0.00339 -0.00438
Tl4 0.00336 -0.00094 0.00073
Tl5 -0.00020 -0.00317 0.00314
Tl6 0.00430 -0.00179 0.00680
Tl7 0.00482 0.00164 -0.00597
Tl8 -0.00213 -0.00256 -0.00275
Tl9 -0.00277 -0.00045 0.00175
Tl10 -0.00241 0.00073 -0.00216
Tl11 -0.00435 0.00069 -0.00269
Tl12 0.00230 -0.00089 0.00123
Tl13 -0.00472 -0.00265 0.00869
Tl14 0.00077 -0.00050 0.00482
Tl15 0.00471 0.00145 -0.00542
Tl16 0.00479 0.00159 -0.00430

strain xx -1%
stress -0.5951 -0.2149 -0.1978 0.0074 0.0028 -0.0118
ε∞ 4.614241 4.576566 4.301812 -0.072985 0.001854 -0.014102
Cl1 0.02314 -0.02170 -0.01484
Cl2 -0.11711 -0.02699 0.00878
Cl3 0.02513 0.02704 0.02194
Cl4 0.01868 -0.01997 -0.01676
Sc1 0.02114 0.01138 -0.00034
Sc2 -0.00457 -0.00019 0.00124
Fe1 -0.00219 0.00128 0.00066
Fe2 -0.00362 0.00083 -0.00168
Br1 0.01731 0.02361 0.01765
Br2 -0.01257 0.01727 0.01471
Br3 -0.02006 -0.02398 -0.02002
Br4 0.02744 -0.01572 0.01659
Br5 -0.03619 -0.02035 0.01571
Br6 -0.07866 0.00776 -0.00612
Br7 0.08637 0.01730 -0.00872
Br8 0.08101 -0.00844 0.00699
Br9 -0.02924 0.01756 -0.01485
Br10 0.03335 0.01805 -0.01998
Br11 0.01876 -0.00051 -0.00065
Br12 -0.01639 0.00181 0.00152
Br13 -0.01254 0.01626 0.01520
Br14 0.03226 -0.01630 0.01485
Br15 -0.03658 -0.02054 0.01578
Br16 -0.07903 0.00653 -0.00688
Br17 0.09354 0.01906 -0.00961
Br18 0.08137 -0.01011 0.00689
Br19 -0.08952 -0.01417 0.01004
Br20 -0.02041 -0.02408 -0.02088
Br21 -0.03065 0.01762 -0.01288
Br22 0.03280 0.01752 -0.01947
Br23 0.02116 -0.00212 -0.00085
Br24 -0.01906 0.00360 0.00306
Tl1 -0.00126 -0.00177 0.00307
Tl2 0.00123 -0.00200 0.00334
Tl3 0.00940 -0.00431 0.00434
Tl4 -0.00620 0.00196 -0.00045
Tl5 -0.00176 0.00272 -0.00453
Tl6 -0.00453 0.00392 -0.00640
Tl7 -0.00440 -0.00114 0.00590
Tl8 0.00174 0.00073 0.00326
Tl9 0.00261 0.00085 -0.00282
Tl10 0.00199 -0.00107 0.00179
Tl11 0.00753 -0.00164 -0.00069
Tl12 -0.00487 0.00236 0.00091
Tl13 0.00410 0.00261 -0.00824
Tl14 -0.00111 0.00348 -0.00696
Tl15 -0.00449 -0.00169 0.00641
Tl16 -0.00503 -0.00437 0.00400

strain yy +1%
stress 0.2005 0.5203 0.2005 0.0134 -0.0031 -0.0020
ε∞ 4.517410 4.484481 4.239878 -0.078500 0.002249 -0.013826
Cl1 -0.01680 0.06865 0.05386
Cl2 0.02305 0.03265 0.00132
Cl3 -0.01510 -0.06358 -0.04482
Cl4 -0.01590 0.07161 0.05448
Sc1 0.00141 -0.01488 -0.01046
Sc2 0.00505 -0.01322 -0.01278
Fe1 0.00057 -0.00081 -0.00015
Fe2 0.00497 0.00986 0.00741
Br1 -0.01120 -0.04913 -0.03837
Br2 0.01031 -0.05301 -0.04560
Br3 0.01122 0.05038 0.04071
Br4 -0.01777 0.05129 -0.02879
Br5 0.01408 0.05677 -0.02311
Br6 0.01797 -0.03573 -0.00278
Br7 -0.01445 -0.03228 -0.00305
Br8 -0.01683 0.03527 0.00306
Br9 0.01762 -0.05279 0.02873
Br10 -0.01618 -0.05415 0.02520
Br11 0.00109 -0.00433 0.00005
Br12 -0.00246 0.00135 0.00142
Br13 0.01178 -0.05373 -0.04543
Br14 -0.01975 0.04996 -0.02955
Br15 0.01449 0.05692 -0.02260
Br16 0.01798 -0.03116 -0.00350
Br17 -0.01566 -0.03280 -0.00253
Br18 -0.01656 0.03518 0.00411
Br19 0.01674 0.03021 0.00175
Br20 0.01010 0.04779 0.03877
Br21 0.01660 -0.05461 0.02604
Br22 -0.01576 -0.05279 0.02662
Br23 -0.00051 -0.00148 0.00046
Br24 -0.00053 -0.00211 0.00039
Tl1 -0.00223 0.00142 0.00150
Tl2 0.00188 0.00192 -0.00104
Tl3 0.01095 -0.00135 -0.00137
Tl4 -0.01007 0.00049 0.00117
Tl5 -0.01431 0.00460 0.00361
Tl6 0.00826 0.01356 0.00488
Tl7 0.00996 -0.00467 -0.00144
Tl8 -0.01194 -0.00948 -0.00507
Tl9 0.00154 -0.00122 0.00115
Tl10 0.00202 0.00199 -0.00144
Tl11 0.01436 -0.00064 -0.00325
Tl12 -0.00967 0.00085 0.00151
Tl13 -0.00876 0.00414 0.00525
Tl14 0.01041 0.00919 0.00298
Tl15 0.01062 -0.00560 -0.00192
Tl16 -0.01261 -0.01051 -0.00736

strain yy -1%
stress -0.2178 -0.5589 -0.2160 -0.0165 0.0026 0.0021
ε∞ 4.589929 4.598377 4.299835 -0.070675 0.002604 -0.012412
Cl1 0.01903 -0.07028 -0.05667
Cl2 -0.02302 -0.03264 -0.00127
Cl3 0.01550 0.06745 0.04896
Cl4 0.01718 -0.07278 -0.05665
Sc1 -0.00112 0.01475 0.01244
Sc2 -0.00543 0.01328 0.01195
Fe1 0.00018 0.00123 0.00281
Fe2 -0.00330 -0.00862 -0.00915
Br1 0.01199 0.05227 0.04019
Br2 -0.01105 0.05486 0.04740
Br3 -0.01214 -0.05463 -0.04430
Br4 0.01799 -0.05308 0.02981
Br5 -0.01487 -0.05832 0.02328
Br6 -0.01868 0.03725 0.00296
Br7 0.01346 0.03217 0.00267
Br8 0.01709 -0.03700 -0.00441
Br9 -0.01767 0.05443 -0.02860
Br10 0.01708 0.05613 -0.02708
Br11 -0.00266 0.00266 -0.00149
Br12 0.00411 0.00095 0.00036
Br13 -0.01210 0.05504 0.04835
Br14 0.01980 -0.05152 0.02882
Br15 -0.01540 -0.05964 0.02511
Br16 -0.02038 0.03326 0.00419
Br17 0.01429 0.03342 0.00257
Br18 0.01810 -0.03736 -0.00453
Br19 -0.01587 -0.03049 -0.00172
Br20 -0.01068 -0.05223 -0.04186
Br21 -0.01625 0.05721 -0.02687
Br22 0.01693 0.05459 -0.02723
Br23 -0.00056 -0.00111 0.00045
Br24 0.00194 0.00514 -0.00032
Tl1 0.00336 -0.00224 0.00029
Tl2 -0.00277 -0.00329 0.00230
Tl3 -0.01227 0.00069 0.00102
Tl4 0.01057 0.00056 -0.00092
Tl5 0.01449 -0.00632 -0.00452
Tl6 -0.00966 -0.01366 -0.00375
Tl7 -0.01080 0.00641 0.00034
Tl8 0.01308 0.00894 0.00531
Tl9 -0.00216 0.00166 -0.00205
Tl10 -0.00286 -0.00243 0.00086
Tl11 -0.01471 -0.00032 -0.00018
Tl12 0.01031 0.00067 0.00061
Tl13 0.00936 -0.00545 -0.00397
Tl14 -0.01237 -0.00777 -0.00435
Tl15 -0.01180 0.00668 0.00199
Tl16 0.01475 0.00946 0.00686

strain zz +1%
stress 0.1858 0.2009 0.4884 -0.0182 0.0034 -0.0075
ε∞ 4.522692 4.506126 4.221990 -0.068559 0.001728 -0.012804
Cl1 -0.01974 0.03846 0.07060
Cl2 0.02466 0.00703 0.00546
Cl3 -0.01545 -0.03095 -0.07235
Cl4 -0.01671 0.03984 0.06689
Sc1 0.00510 -0.01090 -0.00842
Sc2 0.00327 -0.00920 -0.00804
Fe1 0.00061 -0.00150 0.00062
Fe2 0.00330 0.00918 0.00676
Br1 -0.01356 -0.02215 -0.06262
Br2 0.01429 -0.03035 -0.05397
Br3 0.01393 0.02747 0.05891
Br4 -0.01578 0.03281 -0.08526
Br5 0.01354 0.02552 -0.07946
Br6 0.02735 -0.00687 -0.00580
Br7 -0.02293 -0.00449 -0.01015
Br8 -0.02844 0.00739 0.00468
Br9 0.01761 -0.03384 0.08323
Br10 -0.01360 -0.02495 0.07765
Br11 0.00288 -0.00162 0.00033
Br12 -0.00246 0.00144 -0.00030
Br13 0.01577 -0.02988 -0.05453
Br14 -0.01862 0.03197 -0.08351
Br15 0.01383 0.02447 -0.07624
Br16 0.02643 -0.00711 -0.00219
Br17 -0.02335 -0.00388 -0.00646
Br18 -0.02722 0.00643 0.00592
Br19 0.02233 0.00301 0.00686
Br20 0.01322 0.02436 0.05699
Br21 0.01418 -0.03275 0.08229
Br22 -0.01323 -0.02527 0.07873
Br23 0.00285 -0.00151 0.00261
Br24 -0.00232 0.00088 -0.00091
Tl1 0.00096 -0.00041 0.00436
Tl2 0.00045 0.00024 -0.00054
Tl3 0.00369 0.00169 0.00174
Tl4 -0.00516 -0.00096 0.00122
Tl5 -0.00240 0.00418 0.03001
Tl6 0.00053 0.00894 0.02799
Tl7 0.00095 -0.00644 -0.02809
Tl8 0.00132 -0.00995 -0.02738
Tl9 0.00038 0.00025 0.00017
Tl10 0.00024 -0.00036 -0.00049
Tl11 0.00573 0.00121 -0.00740
Tl12 -0.00532 -0.00079 0.00138
Tl13 -0.00314 0.00469 0.02816
Tl14 -0.00116 0.00909 0.02680
Tl15 0.00144 -0.00607 -0.02911
Tl16 -0.00022 -0.00835 -0.02715

strain zz -1%
stress -0.1962 -0.2155 -0.5340 0.0241 -0.0045 0.0082
ε∞ 4.583576 4.575505 4.319136 -0.081150 0.003212 -0.013495
Cl1 0.02177 -0.03914 -0.07229
Cl2 -0.02492 -0.00580 -0.00609
Cl3 0.01551 0.03387 0.07671
Cl4 0.01743 -0.03965 -0.06719
Sc1 -0.00501 0.01137 0.00972
Sc2 -0.00363 0.00925 0.00611
Fe1 0.00003 0.00191 0.00187
Fe2 -0.00172 -0.00836 -0.00795
Br1 0.01434 0.02427 0.06466
Br2 -0.01503 0.03129 0.05404
Br3 -0.01477 -0.03114 -0.06199
Br4 0.01620 -0.03578 0.09080
Br5 -0.01426 -0.02682 0.08413
Br6 -0.02850 0.00640 0.00628
Br7 0.02284 0.00277 0.01090
Br8 0.02946 -0.00732 -0.00639
Br9 -0.01796 0.03646 -0.08734
Br10 0.01425 0.02684 -0.08369
Br11 -0.00395 -0.00006 -0.00185
Br12 0.00330 0.00073 0.00224
Br13 -0.01601 0.03016 0.05571
Br14 0.01895 -0.03462 0.08698
Br15 -0.01468 -0.02684 0.08305
Br16 -0.02926 0.00754 0.00268
Br17 0.02288 0.00261 0.00720
Br18 0.02951 -0.00676 -0.00674
Br19 -0.02205 -0.00131 -0.00744
Br20 -0.01372 -0.02818 -0.05973
Br21 -0.01399 0.03600 -0.08747
Br22 0.01427 0.02730 -0.08353
Br23 -0.00354 -0.00101 -0.00197
Br24 0.00312 0.00186 0.00105
Tl1 -0.00027 -0.00021 -0.00292
Tl2 -0.00118 -0.00146 0.00194
Tl3 -0.00403 -0.00236 -0.00222
Tl4 0.00491 0.00192 -0.00120
Tl5 0.00059 -0.00477 -0.03518
Tl6 -0.00051 -0.00728 -0.03070
Tl7 0.00009 0.00727 0.03120
Tl8 -0.00187 0.00816 0.03154
Tl9 -0.00090 0.00008 -0.00118
Tl10 -0.00100 0.00010 -0.00012
Tl11 -0.00512 -0.00212 0.00479
Tl12 0.00525 0.00219 0.00064
Tl13 0.00223 -0.00494 -0.03073
Tl14 0.00100 -0.00648 -0.03208
Tl15 -0.00071 0.00608 0.03351
Tl16 0.00061 0.00597 0.03024

strain yz +2%
stress -0.0209 0.0139 -0.0574 0.3274 -0.0186 -0.0068
ε∞ 4.545796 4.526136 4.279585 -0.081323 0.002012 -0.014865
Cl1 -0.02148 0.09675 0.08359
Cl2 -0.00501 -0.00289 0.01100
Cl3 -0.00965 -0.07485 -0.06429
Cl4 -0.01796 0.09935 0.08679
Sc1 0.01130 -0.01946 -0.02247
Sc2 0.00761 -0.02466 -0.02007
Fe1 -0.00074 -0.00575 -0.00261
Fe2 0.00580 0.01398 0.01645
Br1 0.00039 -0.06140 -0.04984
Br2 0.01034 -0.08543 -0.07072
Br3 0.00657 0.06923 0.06088
Br4 0.02453 -0.05605 0.07490
Br5 -0.01599 -0.03955 0.05118
Br6 -0.00322 0.00111 -0.00877
Br7 0.00286 -0.00013 -0.00522
Br8 0.00058 0.00354 0.01026
Br9 -0.02579 0.05601 -0.07314
Br10 0.01046 0.04376 -0.05326
Br11 0.00088 0.00040 -0.00109
Br12 -0.00260 0.00127 0.00051
Br13 0.01096 -0.08465 -0.07059
Br14 0.02584 -0.05731 0.07171
Br15 -0.01501 -0.04203 0.05159
Br16 -0.00448 -0.00168 -0.01096
Br17 0.00433 -0.00010 -0.00609
Br18 0.00109 0.00307 0.01028
Br19 -0.00687 -0.00134 0.00534
Br20 0.00166 0.06417 0.05378
Br21 -0.02729 0.05443 -0.07002
Br22 0.01089 0.04608 -0.05408
Br23 0.00205 -0.00234 -0.00057
Br24 -0.00318 0.00296 0.00176
Tl1 0.00002 -0.00019 -0.00042
Tl2 0.00019 -0.00189 0.00215
Tl3 0.01774 -0.00204 0.00251
Tl4 -0.01470 0.00080 -0.00068
Tl5 -0.01095 -0.00101 -0.00341
Tl6 0.01014 0.00010 0.00286
Tl7 0.01319 0.00722 -0.00237
Tl8 -0.01155 -0.00068 -0.00475
Tl9 0.00106 0.00076 -0.00033
Tl10 0.00068 0.00016 -0.00131
Tl11 0.02251 -0.00067 -0.00101
Tl12 -0.01387 0.00078 0.00000
Tl13 -0.00810 0.00162 -0.00065
Tl14 0.01014 0.00123 0.00300
Tl15 0.01210 0.00351 0.00054
Tl16 -0.00752 -0.00620 -0.00237

strain yz -2%
stress 0.0059 -0.0462 0.0268 -0.3334 0.0181 0.0096
ε∞ 4.561181 4.556213 4.260607 -0.067535 0.002925 -0.011470
Cl1 0.02619 -0.10457 -0.09229
Cl2 0.00466 0.00159 -0.01078
Cl3 0.01131 0.08271 0.07328
Cl4 0.02131 -0.10676 -0.09410
Sc1 -0.01245 0.02024 0.02559
Sc2 -0.00844 0.02612 0.01965
Fe1 0.00153 0.00653 0.00543
Fe2 -0.00458 -0.01380 -0.01872
Br1 0.00138 0.06661 0.05544
Br2 -0.01270 0.09166 0.07685
Br3 -0.00850 -0.07621 -0.06794
Br4 -0.02283 0.04927 -0.06669
Br5 0.01474 0.03454 -0.04552
Br6 0.00107 0.00155 0.00895
Br7 -0.00312 0.00088 0.00481
Br8 0.00133 -0.00656 -0.01144
Br9 0.02390 -0.04896 0.06632
Br10 -0.00893 -0.03822 0.04612
Br11 -0.00069 -0.00238 -0.00035
Br12 0.00242 0.00107 0.00111
Br13 -0.01305 0.09011 0.07781
Br14 -0.02411 0.05102 -0.06558
Br15 0.01355 0.03589 -0.04385
Br16 0.00079 0.00532 0.01152
Br17 -0.00491 0.00098 0.00617
Br18 0.00193 -0.00647 -0.01047
Br19 0.00717 0.00041 -0.00542
Br20 -0.00299 -0.07097 -0.06035
Br21 0.02616 -0.04652 0.06200
Br22 -0.00924 -0.04100 0.04824
Br23 -0.00166 -0.00039 0.00171
Br24 0.00290 -0.00013 -0.00196
Tl1 0.00069 -0.00036 0.00187
Tl2 -0.00084 0.00083 -0.00099
Tl3 -0.01944 0.00167 -0.00273
Tl4 0.01570 0.00011 0.00098
Tl5 0.00915 -0.00123 0.00059
Tl6 -0.01016 -0.00049 -0.00307
Tl7 -0.01215 -0.00443 0.00300
Tl8 0.01062 0.00109 0.00631
Tl9 -0.00160 -0.00062 -0.00045
Tl10 -0.00138 -0.00034 0.00072
Tl11 -0.02322 -0.00008 -0.00239
Tl12 0.01499 0.00059 0.00209
Tl13 0.00727 -0.00355 -0.00001
Tl14 -0.01010 -0.00076 -0.00606
Tl15 -0.01138 -0.00158 0.00125
Tl16 0.00770 0.00558 0.00336

strain xz +2%
stress -0.0184 -0.0108 0.0021 -0.0181 0.2714 -0.0070
ε∞ 4.557452 4.538174 4.269388 -0.075094 -0.003654 -0.015491
Cl1 0.03295 -0.01871 -0.03463
Cl2 -0.01405 -0.00335 0.04405
Cl3 -0.03840 -0.00925 -0.02483
Cl4 0.03441 -0.01753 -0.02862
Sc1 0.00060 0.01004 0.01049
Sc2 -0.00231 0.00797 0.00407
Fe1 -0.00089 -0.00174 0.00198
Fe2 0.00219 0.00435 0.00400
Br1 -0.03336 -0.00164 -0.02371
Br2 -0.03417 0.01026 0.02544
Br3 0.03809 0.00540 0.02474
Br4 -0.03736 0.01895 -0.03922
Br5 -0.03632 -0.01042 0.03097
Br6 0.01257 -0.00345 0.04806
Br7 0.01720 0.00255 -0.04642
Br8 -0.01031 0.00212 -0.05122
Br9 0.03656 -0.02014 0.04090
Br10 0.04097 0.00655 -0.03417
Br11 -0.00142 0.00972 0.02397
Br12 -0.00133 -0.01574 -0.02005
Br13 -0.03471 0.00968 0.02862
Br14 -0.03578 0.01838 -0.04339
Br15 -0.03513 -0.00919 0.03203
Br16 0.01038 -0.00350 0.04828
Br17 0.01757 0.00438 -0.04326
Br18 -0.00968 0.00181 -0.04964
Br19 -0.01731 -0.00706 0.04329
Br20 0.03865 0.00070 0.02336
Br21 0.03258 -0.02105 0.03499
Br22 0.04079 0.00696 -0.03269
Br23 0.00045 0.00928 0.02602
Br24 -0.00715 -0.01323 -0.02380
Tl1 -0.00239 -0.00130 0.00313
Tl2 -0.00262 0.00109 0.00006
Tl3 -0.00617 0.00778 0.02056
Tl4 0.00202 -0.00423 -0.02542
Tl5 0.00111 -0.00492 0.00681
Tl6 0.00516 0.00475 -0.00267
Tl7 -0.00835 0.00823 -0.00625
Tl8 -0.00199 -0.00232 0.01080
Tl9 0.00328 0.00219 -0.00087
Tl10 -0.00317 0.00132 -0.00059
Tl11 -0.00052 0.01036 0.01969
Tl12 0.00176 -0.00329 -0.02427
Tl13 0.00952 -0.00502 0.00396
Tl14 0.00525 0.00419 -0.00760
Tl15 -0.00745 0.00785 -0.00416
Tl16 -0.00173 0.00019 0.00717

strain xz -2%
stress -0.0070 0.0006 -0.0135 0.0185 -0.2720 0.0073
ε∞ 4.551581 4.543716 4.272247 -0.075595 0.008462 -0.010952
Cl1 -0.03134 0.01920 0.03449
Cl2 0.01276 0.00452 -0.04322
Cl3 0.03841 0.01105 0.02684
Cl4 -0.03409 0.01924 0.02962
Sc1 -0.00064 -0.00949 -0.00910
Sc2 0.00238 -0.00830 -0.00547
Fe1 0.00156 0.00211 0.00043
Fe2 -0.00020 -0.00309 -0.00557
Br1 0.03353 0.00276 0.02395
Br2 0.03427 -0.01083 -0.02596
Br3 -0.03853 -0.00765 -0.02634
Br4 0.03842 -0.02016 0.04150
Br5 0.03358 0.01044 -0.02987
Br6 -0.01605 0.00331 -0.04913
Br7 -0.01597 -0.00396 0.04484
Br8 0.01353 -0.00228 0.05120
Br9 -0.03777 0.02147 -0.04189
Br10 -0.03859 -0.00623 0.03142
Br11 0.00016 -0.01159 -0.02530
Br12 0.00196 0.01799 0.02201
Br13 0.03527 -0.01090 -0.02818
Br14 0.03732 -0.01968 0.04406
Br15 0.03221 0.00818 -0.02876
Br16 -0.01532 0.00450 -0.04885
Br17 -0.01674 -0.00535 0.04206
Br18 0.01418 -0.00250 0.05058
Br19 0.01644 0.00807 -0.04225
Br20 -0.03900 -0.00314 -0.02445
Br21 -0.03350 0.02291 -0.03698
Br22 -0.03812 -0.00683 0.03123
Br23 -0.00134 -0.01186 -0.02509
Br24 0.00803 0.01586 0.02380
Tl1 0.00303 0.00065 -0.00123
Tl2 0.00224 -0.00233 0.00128
Tl3 0.00255 -0.00857 -0.02082
Tl4 0.00147 0.00522 0.02578
Tl5 -0.00169 0.00233 -0.00793
Tl6 -0.00727 -0.00531 0.00352
Tl7 0.00757 -0.00535 0.00548
Tl8 0.00222 0.00298 -0.01074
Tl9 -0.00345 -0.00182 -0.00013
Tl10 0.00270 -0.00163 0.00023
Tl11 -0.00172 -0.01127 -0.02302
Tl12 0.00197 0.00478 0.02633
Tl13 -0.00864 0.00270 -0.00319
Tl14 -0.00716 -0.00390 0.00589
Tl15 0.00623 -0.00584 0.00450
Tl16 0.00315 -0.00042 -0.00758

strain xy +2%
stress 0.0123 -0.0206 -0.0225 -0.0092 -0.0073 0.2961
ε∞ 4.553309 4.541343 4.267801 -0.076082 0.001724 -0.031213
Cl1 0.03767 -0.03887 -0.02108
Cl2 0.04783 0.04394 -0.00414
Cl3 -0.03877 -0.03153 -0.00924
Cl4 0.03312 -0.03673 -0.01831
Sc1 -0.02200 0.00233 0.01158
Sc2 -0.00105 0.01057 0.00678
Fe1 -0.00106 0.00063 0.00045
Fe2 0.00153 0.00976 0.00426
Br1 -0.03327 -0.02826 -0.00196
Br2 -0.02849 0.03079 0.00979
Br3 0.03234 0.02760 0.00547
Br4 0.02347 -0.02997 0.01201
Br5 0.02981 0.01934 -0.00358
Br6 -0.01768 0.03825 -0.00415
Br7 -0.02890 -0.03220 0.00264
Br8 0.01777 -0.03606 0.00074
Br9 -0.02664 0.02933 -0.01155
Br10 -0.02623 -0.02583 -0.00221
Br11 -0.00087 0.00749 0.01877
Br12 -0.00018 -0.01039 -0.01976
Br13 -0.02836 0.03104 0.00990
Br14 0.02604 -0.03021 0.01123
Br15 0.02868 0.02080 -0.00051
Br16 -0.01597 0.04063 -0.00449
Br17 -0.03145 -0.03244 0.00428
Br18 0.01875 -0.03840 0.00163
Br19 0.02805 0.03511 -0.00782
Br20 0.03092 0.02394 -0.00010
Br21 -0.02469 0.02813 -0.01409
Br22 -0.02540 -0.02509 -0.00031
Br23 0.00024 0.00584 0.01963
Br24 0.00092 -0.00773 -0.01825
Tl1 0.00318 -0.00640 -0.00085
Tl2 0.00190 0.00400 0.00158
Tl3 0.00218 0.02540 -0.00254
Tl4 -0.00110 -0.02375 0.00518
Tl5 -0.01192 -0.02361 -0.00062
Tl6 -0.01382 0.01344 -0.00026
Tl7 0.01195 0.01641 0.00344
Tl8 0.00531 -0.01940 0.00040
Tl9 -0.00195 0.00397 0.00104
Tl10 0.00167 0.00397 0.00081
Tl11 0.00074 0.02745 -0.00110
Tl12 -0.00244 -0.02303 0.00702
Tl13 -0.01529 -0.01292 0.00318
Tl14 -0.01246 0.01953 -0.00117
Tl15 0.01228 0.01722 0.00259
Tl16 0.01363 -0.02407 0.00369

strain xy -2%
stress -0.0328 -0.0123 0.0091 0.0071 0.0069 -0.2961
ε∞ 4.552826 4.542477 4.271817 -0.072808 0.003120 0.004844
Cl1 -0.03745 0.03884 0.01962
Cl2 -0.05439 -0.04796 0.00474
Cl3 0.03756 0.03435 0.01270
Cl4 -0.03421 0.03793 0.01802
Sc1 0.02310 -0.00214 -0.01001
Sc2 0.00049 -0.01129 -0.00815
Fe1 0.00178 -0.00045 0.00206
Fe2 -0.00013 -0.00810 -0.00567
Br1 0.03296 0.02996 0.00325
Br2 0.02926 -0.03145 -0.00942
Br3 -0.03227 -0.03027 -0.00855
Br4 -0.02404 0.02878 -0.00985
Br5 -0.03006 -0.02030 0.00474
Br6 0.01212 -0.03379 0.00400
Br7 0.03437 0.03607 -0.00335
Br8 -0.01278 0.03131 -0.00172
Br9 0.02736 -0.02808 0.01060
Br10 0.02652 0.02707 -0.00071
Br11 -0.00211 -0.00876 -0.02022
Br12 0.00322 0.01260 0.02158
Br13 0.02982 -0.03223 -0.00837
Br14 -0.02653 0.02915 -0.01064
Br15 -0.02912 -0.02295 0.00402
Br16 0.00935 -0.03562 0.00488
Br17 0.03662 0.03646 -0.00482
Br18 -0.01231 0.03299 -0.00183
Br19 -0.03292 -0.03836 0.00847
Br20 -0.03043 -0.02694 -0.00249
Br21 0.02564 -0.02618 0.01231
Br22 0.02602 0.02612 -0.00130
Br23 -0.00259 -0.00828 -0.01877
Br24 0.00188 0.01086 0.01830
Tl1 -0.00201 0.00541 0.00247
Tl2 -0.00295 -0.00553 -0.00034
Tl3 -0.00386 -0.02594 0.00223
Tl4 0.00217 0.02477 -0.00487
Tl5 0.01065 0.02164 -0.00085
Tl6 0.01359 -0.01378 0.00127
Tl7 -0.01134 -0.01429 -0.00425
Tl8 -0.00545 0.01923 0.00022
Tl9 0.00116 -0.00340 -0.00200
Tl10 -0.00271 -0.00451 -0.00138
Tl11 -0.00125 -0.02827 -0.00227
Tl12 0.00359 0.02445 -0.00487
Tl13 0.01459 0.01178 -0.00240
Tl14 0.01228 -0.01887 -0.00040
Tl15 -0.01198 -0.01578 -0.00236
Tl16 -0.01321 0.02371 -0.00367
```

For the strain xx, ε∞ xx has the slope (4.493817 − 4.614241)/0.02 = -6.0212. The slope of the inverse is −ε∞⁻¹ (slope) ε∞⁻¹. Here and for the indices, ε∞ is the unstrained one of the permittivity's run, from a mesh of 3×2×2, whose xx, yy, zz, yz, xz and xy are 4.6095, 4.5560, 4.3749, -0.0555, 0.0046, -0.0149. With the light's pairs xx, yy, zz, yz, xz and xy as rows and the strains as columns, and averaged over the symmetry, p with the atoms held is:

```
 0.283   0.171   0.143   0.018  -0.007   0.000
 0.173   0.275   0.166   0.037   0.007   0.002
 0.166   0.157   0.253  -0.024   0.004   0.005
 0.012   0.025  -0.026   0.017   0.000   0.004
-0.003   0.001   0.003   0.001   0.015   0.002
-0.003   0.005  -0.001   0.004   0.006   0.043
```

The strain's forces shift the atoms by the inverse of the force constants times those forces, and the Raman tensors turn the shifts into a further change of ε∞, 4π/V times their product. That adds:

```
 0.061   0.060   0.093  -0.005   0.003   0.011
 0.059   0.042   0.045   0.000   0.005   0.011
 0.014   0.031   0.016   0.005   0.002   0.014
-0.002   0.001   0.014   0.012   0.007  -0.004
-0.011  -0.005  -0.010   0.001  -0.011  -0.058
-0.008   0.001   0.008   0.000  -0.011  -0.004
```

So the whole tensor is:

```
 0.344   0.231   0.236   0.013  -0.004   0.010
 0.232   0.317   0.211   0.037   0.012   0.013
 0.180   0.188   0.269  -0.019   0.005   0.020
 0.010   0.026  -0.012   0.029   0.006   0.000
-0.015  -0.005  -0.006   0.003   0.004  -0.056
-0.010   0.005   0.007   0.004  -0.006   0.039
```

The strain xx was repeated from a mesh of 3×2×2, which returned these values of ε∞ for its two senses:

```
4.548830 4.523872 4.345874 -0.057188 0.005052 -0.013777
4.681580 4.596769 4.412179 -0.053122 0.003976 -0.015870
```

Its largest entry is p₁₁ = 0.344. The tests of the frequencies move the ions' part by up to 0.0001, and an error of 11% in every Raman tensor, half of the largest change that the finer mesh made in a tensor's square, by up to 0.0106. That repeat moves its column by up to 0.0290. In quadrature, and rounded up, that is ±0.031. The cutoff and the size of the strains weren't tested.

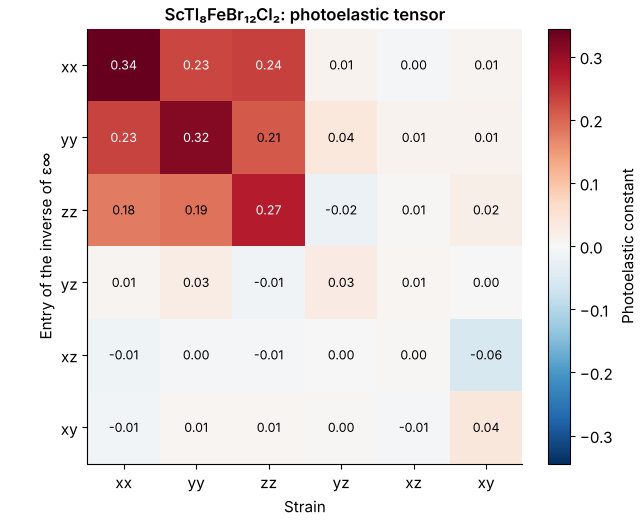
The photoelastic constants of ordering F2-121 (P1), with the atoms free: the change of each entry of the inverse of ε∞ for each strain.

The same stresses and forces give the elastic constants in GPa, with the atoms free:

```
38.2  17.8  14.0   0.0   0.0  -0.5
17.8  33.9  11.1  -1.1  -0.4  -0.3
14.0  11.1  25.2  -0.1   0.0  -0.8
 0.0  -1.1  -0.1   7.4  -0.3  -0.5
 0.0  -0.4   0.0  -0.3   5.7  -2.4
-0.5  -0.3  -0.8  -0.5  -2.4   3.9
```

Their inverse gives the strains for a pressure of 1 GPa as -0.8530, -1.6100, -2.8275, -0.4115, -0.6945, -1.3165%. Through p, ε∞ then changes by 0.28668, 0.27929 and 0.23709 along x, y and z, and over 2n that is 0.06676, 0.06542 and 0.05668 in the index for each GPa.

Sound bends light in proportion to n⁶p²/ρv³. The density ρ is 6081 kg/m³, and the speed v of a compression along each axis, taken as √(C/ρ) with that axis's own constant, is 2506, 2360 and 2036 m/s. With the light's polarisation as rows and the sound's direction as columns, the figures in 10⁻¹⁵ s³/kg are:

```
121.40   65.26  106.64
 53.23  119.06   82.20
 28.39   36.92  118.33
```

That leaves out the coupling to shear waves along an axis of low symmetry.

The error bars are numerical, and rounded up. They leave out the functional's own error, which is usually the larger, and all effects of temperature.


These are this log's own runs. The modes and the unstrained crystal's tensors are from those of the earlier logs, whose wall times name their builds.

```
Our DFT code, r²SCAN+rVV10+U with spin, the stress and forces of a strained cell: 48 atoms (P1 at rest), 4×3×3 k-points, 500 eV, 93 s (median of 12 runs) on one NVIDIA H100 GPU
Our DFT code, HSE06 with spin, ε∞ of a strained cell: 48 atoms (P1 at rest), 2×2×1 k-points, 429 eV, 18 s (median of 12 runs) on one NVIDIA H100 GPU
Our DFT code, HSE06 with spin, ε∞ of a strained cell, from a finer mesh: 48 atoms (P1 at rest), 3×2×2 k-points, 429 eV, 37 s (median of 2 runs) on one NVIDIA H100 GPU
```

## Thermal expansion and heat capacity of polymorph F2

The phonons here are calculated in the learned interatomic potential that was used for the structure search.

A harmonic crystal doesn't expand. A real one does because its frequencies change with strain, so that straining it can lower the phonons' free energy at the cost of some elastic energy. Two routes are taken. The first expands to first order about the static structure, which gives every direction. The second finds the least of the free energy over several volumes, which also gives the bulk modulus against temperature, but it keeps the static shape of the cell at each volume. Neither includes the change of frequency that the phonons' own amplitudes bring.

Polymorph F2 is an ensemble of orderings. The values are for ordering F2-121 (P1, 48 atoms), ordering F2-1 (P-1, 48 atoms) and ordering F2-580 (P1, 48 atoms), which stand for 51%, 39% and 9% of its weight at 300 K, each for itself and for any uncalculated orderings that are assigned to it. Its values are their averages with those weights, scaled to add up to one, at every temperature, and a spread is their weighted standard deviation. Each is a periodic ordering, so disorder within a crystal isn't included.

### Ordering F2-121

The ordering (P1, 48 atoms) was taken from DFT and relaxed again in the learned potential, since phonons need a structure at rest in the forces that are used. Its volume went from 31.524 to 31.107 Å³ per atom, a change of −1.3%, and the furthest that an atom moved within the cell was 0.067 Å. The conventional cell is then a = 9.203, b = 11.954 and c = 14.373 Å, with α = 70.8°, β = 89.9° and γ = 89.8°.

The force constants come from moving each of the 48 atoms of the primitive cell by ±0.02 Å along three axes, in a supercell of 288 atoms whose shortest repeat is 21.5 Å. On a mesh of 8×6×6 wave vectors, which avoids Γ, the frequencies reach 9.46 THz and average 2.63 THz. The lowest is 0.10 THz, so none is imaginary.

The mesh's modes are spread as follows, per atom of the crystal. Each mode is divided among the elements by their shares of its kinetic energy.

| Frequency (THz) | All | Cl | Sc | Fe | Br | Tl |
| --- | --- | --- | --- | --- | --- | --- |
| 0.00 to 0.32 | 0.0109 | 0.0002 | 0.0001 | 0.0002 | 0.0033 | 0.0070 |
| 0.32 to 0.63 | 0.1211 | 0.0013 | 0.0006 | 0.0009 | 0.0240 | 0.0942 |
| 0.63 to 0.95 | 0.3064 | 0.0022 | 0.0016 | 0.0023 | 0.0392 | 0.2612 |
| 0.95 to 1.26 | 0.3452 | 0.0022 | 0.0018 | 0.0025 | 0.0469 | 0.2918 |
| 1.26 to 1.58 | 0.2708 | 0.0039 | 0.0020 | 0.0030 | 0.1032 | 0.1588 |
| 1.58 to 1.89 | 0.3196 | 0.0102 | 0.0037 | 0.0047 | 0.1934 | 0.1075 |
| 1.89 to 2.21 | 0.1858 | 0.0089 | 0.0022 | 0.0022 | 0.1330 | 0.0394 |
| 2.21 to 2.52 | 0.1839 | 0.0104 | 0.0011 | 0.0012 | 0.1572 | 0.0140 |
| 2.52 to 2.84 | 0.1740 | 0.0102 | 0.0021 | 0.0025 | 0.1483 | 0.0109 |
| 2.84 to 3.15 | 0.1479 | 0.0059 | 0.0019 | 0.0017 | 0.1329 | 0.0056 |
| 3.15 to 3.47 | 0.1888 | 0.0119 | 0.0026 | 0.0039 | 0.1673 | 0.0032 |
| 3.47 to 3.79 | 0.1727 | 0.0221 | 0.0031 | 0.0049 | 0.1405 | 0.0023 |
| 3.79 to 4.10 | 0.1075 | 0.0356 | 0.0009 | 0.0036 | 0.0665 | 0.0009 |
| 4.10 to 4.42 | 0.0702 | 0.0387 | 0.0008 | 0.0011 | 0.0291 | 0.0005 |
| 4.42 to 4.73 | 0.0411 | 0.0184 | 0.0007 | 0.0004 | 0.0214 | 0.0002 |
| 4.73 to 5.05 | 0.0208 | 0.0047 | 0.0019 | 0.0003 | 0.0139 | 0.0001 |
| 5.05 to 5.36 | 0.0443 | 0.0059 | 0.0023 | 0.0170 | 0.0185 | 0.0005 |
| 5.36 to 5.68 | 0.0415 | 0.0041 | 0.0003 | 0.0202 | 0.0165 | 0.0005 |
| 5.68 to 5.99 | 0.0362 | 0.0014 | 0.0011 | 0.0233 | 0.0100 | 0.0004 |
| 5.99 to 6.31 | 0.0447 | 0.0128 | 0.0080 | 0.0066 | 0.0170 | 0.0003 |
| 6.31 to 6.63 | 0.0208 | 0.0010 | 0.0005 | 0.0137 | 0.0055 | 0.0002 |
| 6.94 to 7.26 | 0.0168 | 0.0004 | 0.0134 | 0.0002 | 0.0027 | 0.0001 |
| 7.26 to 7.57 | 0.0362 | 0.0010 | 0.0283 | 0.0006 | 0.0061 | 0.0002 |
| 7.57 to 7.89 | 0.0095 | 0.0003 | 0.0073 | 0.0002 | 0.0017 | 0.0001 |
| 7.89 to 8.20 | 0.0208 | 0.0106 | 0.0016 | 0.0077 | 0.0008 | 0.0001 |
| 8.20 to 8.52 | 0.0155 | 0.0062 | 0.0088 | 0.0001 | 0.0003 | 0.0001 |
| 8.52 to 8.83 | 0.0054 | 0.0021 | 0.0031 | 0.0000 | 0.0001 | 0.0000 |
| 9.15 to 9.46 | 0.0417 | 0.0174 | 0.0233 | 0.0001 | 0.0007 | 0.0001 |

#### Heat capacity and entropy

With x = hν/kT, a mode adds k·x²eˣ/(eˣ − 1)² to the heat capacity, k[x/(eˣ − 1) − ln(1 − e⁻ˣ)] to the entropy, and hν/2 + kT ln(1 − e⁻ˣ) to the free energy. These are averaged over the mesh, and given per atom. The mean square frequency is 10.42 THz², which corresponds to a Debye temperature of (h/k)·√(5⟨ν²⟩/3) = 200 K.

| T (K) | Free energy (meV) | Energy (meV) | Entropy (k) | Cv (k) | Cv (J/(g K)) |
| --- | --- | --- | --- | --- | --- |
| 0 | 16.31 | 16.31 | 0.0000 | 0.0000 | 0.0000 |
| 30 | 15.49 | 17.77 | 0.8811 | 1.2916 | 0.0932 |
| 40 | 14.54 | 19.04 | 1.3039 | 1.6480 | 0.1189 |
| 50 | 13.25 | 20.58 | 1.7018 | 1.9148 | 0.1382 |
| 75 | 8.62 | 25.20 | 2.5664 | 2.3325 | 0.1683 |
| 100 | 2.30 | 30.49 | 3.2713 | 2.5573 | 0.1845 |
| 125 | −5.39 | 36.16 | 3.8573 | 2.6889 | 0.1940 |
| 150 | −14.25 | 42.05 | 4.3554 | 2.7712 | 0.2000 |
| 200 | −34.84 | 54.21 | 5.1668 | 2.8629 | 0.2066 |
| 250 | −58.54 | 66.65 | 5.8112 | 2.9095 | 0.2099 |
| 300 | −84.76 | 79.25 | 6.3442 | 2.9360 | 0.2118 |
| 350 | −113.10 | 91.94 | 6.7981 | 2.9524 | 0.2130 |
| 400 | −143.26 | 104.68 | 7.1931 | 2.9633 | 0.2138 |
| 450 | −175.02 | 117.47 | 7.5426 | 2.9708 | 0.2144 |
| 500 | −208.20 | 130.28 | 7.8559 | 2.9762 | 0.2147 |
| 600 | −278.31 | 155.96 | 8.3992 | 2.9834 | 0.2153 |
| 700 | −352.72 | 181.69 | 8.8594 | 2.9877 | 0.2156 |
| 800 | −430.82 | 207.45 | 9.2586 | 2.9905 | 0.2158 |
| 900 | −512.16 | 233.23 | 9.6109 | 2.9925 | 0.2159 |
| 1000 | −596.36 | 259.02 | 9.9263 | 2.9939 | 0.2160 |

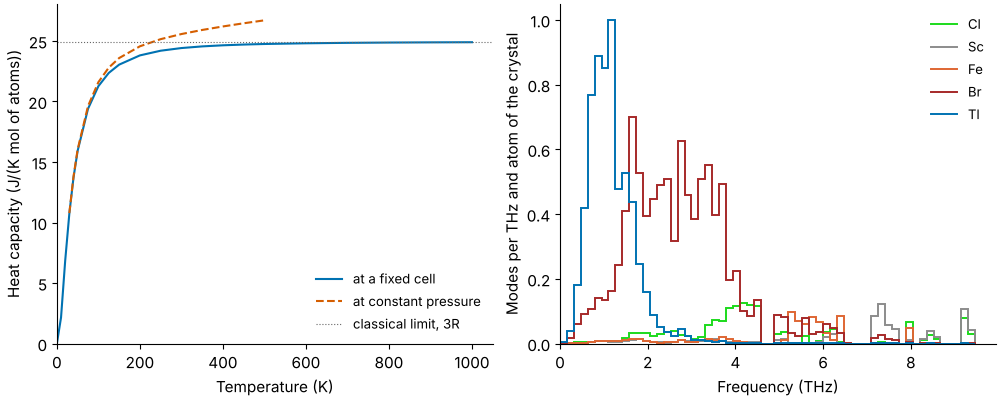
The lattice's heat capacity in ordering F2-121 (left), and the density of the phonons from which it comes, divided among the elements by their shares of each mode's kinetic energy (right). The curve at constant pressure ends before the strain from warming passes 1.7% in the mean or 3% in one direction.

#### Stiffness

The cell was strained by ±0.6% in each of the six Voigt directions, with shears as engineering strains, and its atoms were relaxed each time. x, y and z are the Cartesian axes in which the conventional cell's unit vectors are a = (1.000, 0.000, 0.000), b = (0.003, 1.000, 0.000), c = (0.001, 0.329, 0.944). Stresses are in GPa, and positive in tension.

| Strain | xx | yy | zz | yz | xz | xy | Energy (meV/atom) | Largest shift (Å) |
| --- | --- | --- | --- | --- | --- | --- | --- | --- |
| +xx | 0.225 | 0.100 | 0.080 | −0.001 | 0.000 | −0.002 | 0.131 | 0.015 |
| −xx | −0.235 | −0.105 | −0.085 | 0.001 | 0.000 | 0.002 | 0.139 | 0.015 |
| +yy | 0.099 | 0.199 | 0.061 | −0.008 | −0.002 | −0.002 | 0.117 | 0.014 |
| −yy | −0.105 | −0.208 | −0.064 | 0.007 | 0.002 | 0.003 | 0.124 | 0.014 |
| +zz | 0.081 | 0.061 | 0.142 | −0.002 | 0.001 | −0.004 | 0.083 | 0.018 |
| −zz | −0.083 | −0.064 | −0.151 | 0.001 | −0.001 | 0.005 | 0.090 | 0.018 |
| +yz | −0.002 | −0.008 | −0.002 | 0.045 | −0.002 | −0.002 | 0.030 | 0.009 |
| −yz | 0.001 | 0.007 | 0.001 | −0.046 | 0.002 | 0.002 | 0.030 | 0.009 |
| +xz | −0.001 | −0.002 | 0.001 | −0.002 | 0.039 | −0.007 | 0.026 | 0.016 |
| −xz | 0.000 | 0.002 | −0.002 | 0.002 | −0.039 | 0.008 | 0.026 | 0.016 |
| +xy | −0.002 | −0.003 | −0.005 | −0.002 | −0.008 | 0.028 | 0.019 | 0.044 |
| −xy | 0.002 | 0.002 | 0.005 | 0.002 | 0.008 | −0.028 | 0.016 | 0.044 |

Each column of the stiffness is the difference between two such stresses over 0.012. So C₁₁ = (0.225 − (−0.235))/0.012 = 38.3 GPa. Making the matrix symmetric and giving it the relaxed structure's symmetry changes no entry by more than 0.1 GPa.

| C (GPa) | xx | yy | zz | yz | xz | xy |
| --- | --- | --- | --- | --- | --- | --- |
| xx | 38.3 | 17.0 | 13.7 | −0.2 | 0.0 | −0.3 |
| yy | 17.0 | 34.0 | 10.4 | −1.2 | −0.3 | −0.4 |
| zz | 13.7 | 10.4 | 24.4 | −0.2 | 0.2 | −0.8 |
| yz | −0.2 | −1.2 | −0.2 | 7.6 | −0.3 | −0.4 |
| xz | 0.0 | −0.3 | 0.2 | −0.3 | 6.5 | −1.3 |
| xy | −0.3 | −0.4 | −0.8 | −0.4 | −1.3 | 4.6 |

Its least eigenvalue is 3.9 GPa, so it resists every strain. Its inverse is the compliance S, and one over the sum of S's upper left nine entries is the static bulk modulus under even pressure, 18.4 GPa.

#### Grüneisen parameters

The force constants were calculated again in each of the twelve strained cells. A mode with eigenvector e and angular frequency ω then has γᵢ = −⟨e|∂D/∂εᵢ|e⟩/(2ω²) = −∂ln ω/∂εᵢ, where D is the dynamical matrix, and its volume parameter is the mean of γ along x, y and z. The optical modes at Γ are these. Modes within 0.005 THz share their mean. No separate long-range electric term is added to the phonons, so the splitting of longitudinal from transverse optical modes is missing at Γ and rough near it.

| Mode | THz | Mostly | γ xx | γ yy | γ zz | γ volume |
| --- | --- | --- | --- | --- | --- | --- |
| 4 | 0.39 | Tl 82% | −2.67 | 1.20 | 0.01 | −0.49 |
| 5 | 0.52 | Tl 84% | 0.47 | 0.53 | 0.00 | 0.33 |
| 6 | 0.57 | Tl 85% | 1.38 | 4.66 | 0.32 | 2.12 |
| 7 | 0.58 | Tl 78% | 0.30 | 1.59 | 3.54 | 1.81 |
| 8 | 0.68 | Tl 81% | 2.19 | 4.06 | 1.80 | 2.68 |
| 9 | 0.68 | Tl 69% | 1.31 | 2.33 | 1.38 | 1.67 |
| 10 | 0.71 | Tl 90% | 3.09 | 4.13 | 2.49 | 3.24 |
| 11 | 0.75 | Tl 85% | 2.36 | 2.54 | 1.83 | 2.24 |
| 12 | 0.76 | Tl 91% | 1.87 | 2.86 | 2.31 | 2.35 |
| 13 | 0.76 | Tl 87% | 1.87 | 2.86 | 2.31 | 2.35 |
| 14 | 0.78 | Tl 91% | 2.42 | 3.18 | 2.42 | 2.67 |
| 15 | 0.80 | Tl 87% | 0.66 | 1.85 | 1.33 | 1.28 |
| 16 | 0.81 | Tl 80% | 1.11 | 1.83 | 1.51 | 1.48 |
| 17 | 0.84 | Tl 91% | 2.98 | 3.10 | 3.41 | 3.16 |
| 18 | 0.86 | Tl 79% | 1.76 | 2.22 | 0.99 | 1.66 |
| 19 | 0.87 | Tl 89% | 0.99 | 2.63 | 2.32 | 1.98 |
| 20 | 0.90 | Tl 87% | 2.28 | 2.11 | 1.46 | 1.95 |
| 21 | 0.92 | Tl 83% | 0.57 | 3.03 | 2.54 | 2.05 |
| 22 | 0.94 | Tl 87% | 2.01 | 0.81 | 1.42 | 1.41 |
| 23 | 0.97 | Tl 90% | 2.97 | 1.56 | 2.72 | 2.42 |
| 24 | 0.98 | Tl 79% | 1.20 | 1.14 | 1.67 | 1.34 |
| 25 | 1.01 | Tl 76% | 2.11 | 2.19 | 1.22 | 1.84 |
| 26 | 1.05 | Tl 87% | 2.54 | 2.12 | 1.75 | 2.14 |
| 27 | 1.06 | Tl 86% | 2.33 | 1.51 | 2.73 | 2.19 |
| 28 | 1.09 | Tl 90% | 1.78 | 1.63 | 1.73 | 1.71 |
| 29 | 1.09 | Tl 86% | 1.78 | 1.63 | 1.73 | 1.71 |
| 30 | 1.12 | Tl 90% | 0.74 | 1.53 | 2.12 | 1.46 |
| 31 | 1.14 | Tl 89% | 1.93 | 1.64 | 2.12 | 1.90 |
| 32 | 1.15 | Tl 91% | 2.62 | 2.69 | 2.04 | 2.45 |
| 33 | 1.16 | Tl 93% | 1.70 | 1.54 | 2.22 | 1.82 |
| 34 | 1.18 | Tl 84% | 1.24 | 1.82 | 2.07 | 1.71 |
| 35 | 1.20 | Tl 76% | 1.29 | 1.52 | 1.59 | 1.46 |
| 36 | 1.21 | Tl 94% | 2.65 | 1.09 | 0.95 | 1.56 |
| 37 | 1.25 | Tl 84% | 0.99 | 0.94 | 1.89 | 1.28 |
| 38 | 1.27 | Br 71% | 2.25 | 3.74 | 2.22 | 2.73 |
| 39 | 1.28 | Tl 52% | 1.64 | 1.28 | 2.05 | 1.66 |
| 40 | 1.30 | Tl 79% | 3.06 | 0.95 | 1.41 | 1.81 |
| 41 | 1.31 | Tl 73% | 2.15 | 1.32 | 1.51 | 1.66 |
| 42 | 1.32 | Tl 85% | 2.10 | 2.82 | 1.34 | 2.09 |
| 43 | 1.37 | Tl 68% | 1.66 | 1.89 | 1.89 | 1.81 |
| 44 | 1.39 | Tl 76% | 1.38 | 1.09 | 1.68 | 1.38 |
| 45 | 1.44 | Br 54% | 1.74 | 2.46 | 2.43 | 2.21 |
| 46 | 1.46 | Tl 54% | 1.23 | 1.54 | 1.21 | 1.33 |
| 47 | 1.49 | Tl 59% | 3.35 | 1.77 | 1.93 | 2.35 |
| 48 | 1.51 | Tl 50% | 1.86 | 1.96 | 2.80 | 2.21 |
| 49 | 1.54 | Tl 50% | 1.16 | 1.62 | 2.07 | 1.62 |
| 50 | 1.55 | Tl 55% | 2.13 | 1.60 | 2.73 | 2.16 |
| 51 | 1.58 | Br 54% | 2.26 | 1.72 | 2.36 | 2.11 |
| 52 | 1.59 | Br 49% | 2.18 | 3.19 | 1.71 | 2.36 |
| 53 | 1.60 | Br 56% | 2.29 | 1.36 | 2.38 | 2.01 |
| 54 | 1.63 | Br 57% | 3.40 | 1.50 | 2.62 | 2.50 |
| 55 | 1.63 | Br 63% | 3.40 | 1.50 | 2.62 | 2.50 |
| 56 | 1.65 | Br 53% | 2.58 | 1.64 | 2.38 | 2.20 |
| 57 | 1.65 | Br 59% | 2.58 | 1.64 | 2.38 | 2.20 |
| 58 | 1.67 | Tl 60% | 1.83 | 1.82 | 1.85 | 1.83 |
| 59 | 1.70 | Br 78% | 2.25 | 1.94 | 2.89 | 2.36 |
| 60 | 1.73 | Br 77% | 2.51 | 2.30 | 2.87 | 2.56 |
| 61 | 1.76 | Br 70% | 2.19 | 2.51 | 2.08 | 2.26 |
| 62 | 1.77 | Br 53% | 1.77 | 1.46 | 2.98 | 2.07 |
| 63 | 1.80 | Br 61% | 2.38 | 1.62 | 2.43 | 2.15 |
| 64 | 1.81 | Br 52% | 2.15 | 1.58 | 2.20 | 1.98 |
| 65 | 1.83 | Br 66% | 2.08 | 2.37 | 1.65 | 2.03 |
| 66 | 1.85 | Br 55% | 2.22 | 2.44 | 1.63 | 2.09 |
| 67 | 1.93 | Br 55% | 2.17 | 1.14 | 1.94 | 1.75 |
| 68 | 1.93 | Br 53% | 2.17 | 1.14 | 1.94 | 1.75 |
| 69 | 1.98 | Br 64% | 1.85 | 2.15 | 1.57 | 1.86 |
| 70 | 2.01 | Br 67% | 2.07 | 1.92 | 1.63 | 1.87 |
| 71 | 2.02 | Br 58% | 1.50 | 2.17 | 1.54 | 1.74 |
| 72 | 2.04 | Br 72% | 1.76 | 1.88 | 2.01 | 1.88 |
| 73 | 2.13 | Br 84% | 2.62 | 1.33 | 1.39 | 1.78 |
| 74 | 2.16 | Br 80% | 3.13 | 2.04 | 1.03 | 2.07 |
| 75 | 2.18 | Br 85% | 2.96 | 2.23 | 0.97 | 2.05 |
| 76 | 2.22 | Br 82% | 3.18 | 1.63 | 2.07 | 2.29 |
| 77 | 2.25 | Br 85% | 2.55 | 1.83 | 1.28 | 1.89 |
| 78 | 2.29 | Br 89% | 1.83 | 1.32 | 1.42 | 1.52 |
| 79 | 2.33 | Br 88% | 1.48 | 1.74 | 1.53 | 1.58 |
| 80 | 2.34 | Br 85% | 1.85 | 1.44 | 1.16 | 1.48 |
| 81 | 2.39 | Br 90% | 1.39 | 1.26 | 1.47 | 1.37 |
| 82 | 2.43 | Br 90% | 1.38 | 1.63 | 1.49 | 1.50 |
| 83 | 2.49 | Br 85% | 1.48 | 1.46 | 1.30 | 1.41 |
| 84 | 2.50 | Br 88% | 2.82 | 1.48 | 1.70 | 2.00 |
| 85 | 2.56 | Br 86% | 1.55 | 1.84 | 1.43 | 1.60 |
| 86 | 2.59 | Br 76% | 2.95 | 1.82 | 1.83 | 2.20 |
| 87 | 2.68 | Br 86% | 1.89 | 1.86 | 1.44 | 1.73 |
| 88 | 2.69 | Br 90% | 2.13 | 0.99 | 1.44 | 1.52 |
| 89 | 2.71 | Br 89% | 1.64 | 1.42 | 1.36 | 1.47 |
| 90 | 2.73 | Br 91% | 1.10 | 1.48 | 1.34 | 1.31 |
| 91 | 2.81 | Br 85% | 1.16 | 1.38 | 1.00 | 1.18 |
| 92 | 2.82 | Br 91% | 1.80 | 1.82 | 1.19 | 1.60 |
| 93 | 2.85 | Br 89% | 1.76 | 1.84 | 1.02 | 1.54 |
| 94 | 2.88 | Br 88% | 0.88 | 1.84 | 1.33 | 1.35 |
| 95 | 2.91 | Br 86% | 1.80 | 1.25 | 1.22 | 1.42 |
| 96 | 2.96 | Br 90% | 1.54 | 1.55 | 1.10 | 1.40 |
| 97 | 3.02 | Br 92% | 1.41 | 1.59 | 0.84 | 1.28 |
| 98 | 3.07 | Br 92% | 1.01 | 1.05 | 0.49 | 0.85 |
| 99 | 3.09 | Br 95% | 0.79 | 1.02 | 1.17 | 1.00 |
| 100 | 3.15 | Br 90% | 1.12 | 1.19 | 0.73 | 1.01 |
| 101 | 3.20 | Br 91% | 0.79 | 0.69 | 0.90 | 0.79 |
| 102 | 3.22 | Br 91% | 0.99 | 1.04 | 0.28 | 0.77 |
| 103 | 3.24 | Br 94% | 0.64 | 1.11 | 0.32 | 0.69 |
| 104 | 3.30 | Br 96% | 1.01 | 1.09 | 0.25 | 0.79 |
| 105 | 3.33 | Br 90% | 0.73 | 0.78 | 0.35 | 0.62 |
| 106 | 3.38 | Br 85% | 0.84 | 1.05 | 0.46 | 0.78 |
| 107 | 3.40 | Br 89% | 1.22 | 0.96 | 0.58 | 0.92 |
| 108 | 3.46 | Br 76% | 0.53 | 1.02 | 0.63 | 0.73 |
| 109 | 3.48 | Br 72% | 0.96 | 0.75 | 0.97 | 0.89 |
| 110 | 3.53 | Br 79% | 0.78 | 0.75 | 0.76 | 0.76 |
| 111 | 3.54 | Br 83% | 0.76 | 0.51 | 0.66 | 0.64 |
| 112 | 3.61 | Br 82% | 0.63 | 0.76 | 0.84 | 0.74 |
| 113 | 3.67 | Br 88% | 0.76 | 0.62 | 0.43 | 0.61 |
| 114 | 3.70 | Br 90% | 0.75 | 1.02 | 0.87 | 0.88 |
| 115 | 3.73 | Br 84% | 1.12 | 0.64 | 0.46 | 0.74 |
| 116 | 3.75 | Br 90% | 0.76 | 0.82 | 0.49 | 0.69 |
| 117 | 3.80 | Br 50% | 0.75 | 0.89 | 0.76 | 0.80 |
| 118 | 3.81 | Br 59% | 0.98 | 0.74 | 0.64 | 0.78 |
| 119 | 3.92 | Br 75% | 0.84 | 0.73 | 0.42 | 0.67 |
| 120 | 3.98 | Br 64% | 1.01 | 0.99 | 0.48 | 0.83 |
| 121 | 4.03 | Br 69% | 0.70 | 0.72 | 0.59 | 0.67 |
| 122 | 4.10 | Cl 65% | 1.32 | 0.51 | 0.75 | 0.86 |
| 123 | 4.12 | Br 49% | 0.78 | 1.00 | 0.56 | 0.78 |
| 124 | 4.28 | Cl 54% | 1.23 | 0.50 | 0.63 | 0.79 |
| 125 | 4.38 | Cl 54% | 0.75 | 1.14 | 0.48 | 0.79 |
| 126 | 4.43 | Br 76% | 0.82 | 0.90 | 0.52 | 0.75 |
| 127 | 4.54 | Cl 72% | 1.63 | 0.03 | 0.21 | 0.62 |
| 128 | 5.03 | Cl 42% | 0.71 | 1.11 | 0.44 | 0.75 |
| 129 | 5.08 | Br 90% | 0.47 | 0.75 | 0.62 | 0.61 |
| 130 | 5.18 | Fe 73% | 1.74 | 1.51 | −0.52 | 0.91 |
| 131 | 5.27 | Fe 71% | 1.80 | 1.43 | −0.49 | 0.91 |
| 132 | 5.61 | Br 53% | 0.42 | 0.76 | 0.76 | 0.64 |
| 133 | 5.65 | Fe 69% | −0.94 | −0.18 | −0.18 | −0.44 |
| 134 | 5.95 | Fe 41% | −0.38 | 0.25 | 0.34 | 0.07 |
| 135 | 6.04 | Br 37% | −0.22 | 0.36 | 0.49 | 0.21 |
| 136 | 6.25 | Br 35% | 0.54 | 0.98 | 0.84 | 0.79 |
| 137 | 6.39 | Fe 59% | 0.45 | 0.85 | 1.44 | 0.91 |
| 138 | 7.12 | Sc 80% | 0.95 | 0.66 | −0.07 | 0.51 |
| 139 | 7.24 | Sc 81% | −0.18 | 0.17 | 0.07 | 0.02 |
| 140 | 7.58 | Sc 69% | −0.24 | 0.09 | 0.34 | 0.06 |
| 141 | 8.00 | Cl 47% | 0.08 | 0.51 | 1.02 | 0.54 |
| 142 | 8.35 | Sc 57% | 0.62 | 0.58 | −0.28 | 0.31 |
| 143 | 9.20 | Sc 56% | 0.04 | 0.57 | 0.83 | 0.48 |
| 144 | 9.32 | Sc 55% | 0.10 | 0.70 | 0.83 | 0.54 |

Over the whole mesh, with the branches numbered by frequency at each wave vector:

| Branch | Range (THz) | Mean γ | Its standard deviation | Heat capacity at 300 K (k) | Mostly |
| --- | --- | --- | --- | --- | --- |
| 1 | 0.10 to 0.52 | 0.59 | 1.35 | 0.993 | Tl 70% |
| 2 | 0.13 to 0.54 | 1.18 | 0.74 | 1.000 | Tl 72% |
| 3 | 0.18 to 0.58 | 1.31 | 0.60 | 1.000 | Tl 75% |
| 4 | 0.41 to 0.60 | 1.24 | 0.51 | 0.999 | Tl 78% |
| 5 | 0.46 to 0.62 | 1.44 | 0.49 | 0.999 | Tl 81% |
| 6 | 0.50 to 0.65 | 1.58 | 0.46 | 0.999 | Tl 83% |
| 7 | 0.57 to 0.69 | 2.30 | 0.56 | 0.999 | Tl 85% |
| 8 | 0.59 to 0.70 | 2.20 | 0.59 | 0.999 | Tl 85% |
| 9 | 0.62 to 0.71 | 2.39 | 0.56 | 0.999 | Tl 86% |
| 10 | 0.66 to 0.73 | 2.57 | 0.60 | 0.999 | Tl 87% |
| 11 | 0.69 to 0.75 | 2.62 | 0.68 | 0.999 | Tl 87% |
| 12 | 0.72 to 0.77 | 2.49 | 0.53 | 0.999 | Tl 87% |
| 13 | 0.74 to 0.81 | 2.41 | 0.56 | 0.999 | Tl 86% |
| 14 | 0.77 to 0.83 | 2.27 | 0.41 | 0.999 | Tl 85% |
| 15 | 0.79 to 0.86 | 2.11 | 0.56 | 0.999 | Tl 85% |
| 16 | 0.81 to 0.88 | 2.15 | 0.48 | 0.998 | Tl 84% |
| 17 | 0.83 to 0.89 | 2.01 | 0.48 | 0.998 | Tl 83% |
| 18 | 0.84 to 0.90 | 1.89 | 0.45 | 0.998 | Tl 84% |
| 19 | 0.86 to 0.92 | 1.94 | 0.43 | 0.998 | Tl 84% |
| 20 | 0.89 to 0.94 | 1.97 | 0.41 | 0.998 | Tl 84% |
| 21 | 0.90 to 0.97 | 2.09 | 0.34 | 0.998 | Tl 84% |
| 22 | 0.92 to 0.98 | 2.05 | 0.31 | 0.998 | Tl 85% |
| 23 | 0.96 to 1.00 | 2.01 | 0.30 | 0.998 | Tl 84% |
| 24 | 0.98 to 1.03 | 1.99 | 0.27 | 0.998 | Tl 85% |
| 25 | 1.00 to 1.05 | 1.91 | 0.30 | 0.998 | Tl 83% |
| 26 | 1.02 to 1.07 | 1.91 | 0.24 | 0.998 | Tl 84% |
| 27 | 1.05 to 1.09 | 1.93 | 0.21 | 0.998 | Tl 85% |
| 28 | 1.06 to 1.11 | 1.88 | 0.22 | 0.998 | Tl 86% |
| 29 | 1.08 to 1.13 | 1.93 | 0.19 | 0.997 | Tl 86% |
| 30 | 1.09 to 1.14 | 1.87 | 0.23 | 0.997 | Tl 87% |
| 31 | 1.10 to 1.15 | 1.81 | 0.26 | 0.997 | Tl 87% |
| 32 | 1.11 to 1.16 | 1.90 | 0.21 | 0.997 | Tl 88% |
| 33 | 1.14 to 1.17 | 1.82 | 0.21 | 0.997 | Tl 87% |
| 34 | 1.16 to 1.18 | 1.75 | 0.17 | 0.997 | Tl 87% |
| 35 | 1.17 to 1.20 | 1.70 | 0.21 | 0.997 | Tl 86% |
| 36 | 1.19 to 1.23 | 1.69 | 0.22 | 0.997 | Tl 82% |
| 37 | 1.21 to 1.26 | 1.82 | 0.25 | 0.997 | Tl 79% |
| 38 | 1.23 to 1.28 | 1.88 | 0.32 | 0.997 | Tl 74% |
| 39 | 1.26 to 1.31 | 1.89 | 0.25 | 0.996 | Tl 71% |
| 40 | 1.28 to 1.36 | 1.96 | 0.24 | 0.996 | Tl 63% |
| 41 | 1.30 to 1.42 | 1.87 | 0.23 | 0.996 | Tl 59% |
| 42 | 1.32 to 1.43 | 1.90 | 0.26 | 0.996 | Tl 61% |
| 43 | 1.35 to 1.46 | 1.75 | 0.30 | 0.996 | Tl 62% |
| 44 | 1.37 to 1.48 | 1.70 | 0.31 | 0.996 | Tl 63% |
| 45 | 1.42 to 1.50 | 1.79 | 0.32 | 0.996 | Tl 60% |
| 46 | 1.44 to 1.51 | 1.92 | 0.29 | 0.995 | Tl 56% |
| 47 | 1.47 to 1.53 | 2.03 | 0.20 | 0.995 | Tl 53% |
| 48 | 1.50 to 1.55 | 2.00 | 0.20 | 0.995 | Tl 52% |
| 49 | 1.51 to 1.56 | 1.99 | 0.27 | 0.995 | Tl 53% |
| 50 | 1.53 to 1.58 | 2.08 | 0.29 | 0.995 | Tl 50% |
| 51 | 1.54 to 1.60 | 2.12 | 0.24 | 0.995 | Br 49% |
| 52 | 1.55 to 1.62 | 2.04 | 0.26 | 0.995 | Br 50% |
| 53 | 1.58 to 1.64 | 2.15 | 0.23 | 0.994 | Br 55% |
| 54 | 1.59 to 1.65 | 2.13 | 0.23 | 0.994 | Br 57% |
| 55 | 1.61 to 1.68 | 2.06 | 0.27 | 0.994 | Br 58% |
| 56 | 1.62 to 1.69 | 2.11 | 0.21 | 0.994 | Br 58% |
| 57 | 1.64 to 1.71 | 2.17 | 0.23 | 0.994 | Br 62% |
| 58 | 1.65 to 1.73 | 2.16 | 0.20 | 0.994 | Br 63% |
| 59 | 1.67 to 1.77 | 2.08 | 0.18 | 0.994 | Br 65% |
| 60 | 1.70 to 1.80 | 2.13 | 0.19 | 0.994 | Br 63% |
| 61 | 1.72 to 1.81 | 2.09 | 0.17 | 0.993 | Br 64% |
| 62 | 1.73 to 1.83 | 2.09 | 0.15 | 0.993 | Br 63% |
| 63 | 1.76 to 1.85 | 2.03 | 0.10 | 0.993 | Br 64% |
| 64 | 1.80 to 1.87 | 2.07 | 0.16 | 0.993 | Br 63% |
| 65 | 1.83 to 1.89 | 1.97 | 0.10 | 0.993 | Br 64% |
| 66 | 1.86 to 1.91 | 2.02 | 0.12 | 0.992 | Br 63% |
| 67 | 1.88 to 1.95 | 2.00 | 0.14 | 0.992 | Br 64% |
| 68 | 1.90 to 1.97 | 1.97 | 0.13 | 0.992 | Br 65% |
| 69 | 1.93 to 2.03 | 1.90 | 0.13 | 0.992 | Br 63% |
| 70 | 1.95 to 2.08 | 1.88 | 0.14 | 0.991 | Br 68% |
| 71 | 1.98 to 2.11 | 1.89 | 0.12 | 0.991 | Br 69% |
| 72 | 2.04 to 2.15 | 1.82 | 0.13 | 0.991 | Br 71% |
| 73 | 2.13 to 2.17 | 1.86 | 0.08 | 0.990 | Br 80% |
| 74 | 2.15 to 2.20 | 1.89 | 0.09 | 0.990 | Br 83% |
| 75 | 2.17 to 2.25 | 1.92 | 0.09 | 0.990 | Br 83% |
| 76 | 2.22 to 2.29 | 1.84 | 0.18 | 0.989 | Br 85% |
| 77 | 2.24 to 2.31 | 1.80 | 0.13 | 0.989 | Br 86% |
| 78 | 2.27 to 2.35 | 1.78 | 0.11 | 0.989 | Br 84% |
| 79 | 2.30 to 2.38 | 1.66 | 0.09 | 0.988 | Br 86% |
| 80 | 2.34 to 2.39 | 1.62 | 0.09 | 0.988 | Br 86% |
| 81 | 2.37 to 2.42 | 1.58 | 0.12 | 0.988 | Br 86% |
| 82 | 2.40 to 2.45 | 1.55 | 0.10 | 0.987 | Br 87% |
| 83 | 2.45 to 2.50 | 1.40 | 0.08 | 0.987 | Br 89% |
| 84 | 2.49 to 2.55 | 1.62 | 0.08 | 0.987 | Br 79% |
| 85 | 2.54 to 2.60 | 1.90 | 0.10 | 0.986 | Br 86% |
| 86 | 2.57 to 2.65 | 1.90 | 0.10 | 0.986 | Br 77% |
| 87 | 2.64 to 2.73 | 1.69 | 0.20 | 0.985 | Br 86% |
| 88 | 2.68 to 2.77 | 1.58 | 0.16 | 0.984 | Br 88% |
| 89 | 2.71 to 2.78 | 1.44 | 0.16 | 0.984 | Br 88% |
| 90 | 2.73 to 2.80 | 1.41 | 0.11 | 0.984 | Br 87% |
| 91 | 2.77 to 2.83 | 1.41 | 0.13 | 0.983 | Br 86% |
| 92 | 2.80 to 2.85 | 1.40 | 0.10 | 0.983 | Br 87% |
| 93 | 2.83 to 2.88 | 1.41 | 0.11 | 0.983 | Br 87% |
| 94 | 2.85 to 2.90 | 1.39 | 0.08 | 0.983 | Br 87% |
| 95 | 2.88 to 2.92 | 1.38 | 0.08 | 0.982 | Br 88% |
| 96 | 2.94 to 3.00 | 1.22 | 0.05 | 0.982 | Br 90% |
| 97 | 3.01 to 3.05 | 1.22 | 0.08 | 0.981 | Br 91% |
| 98 | 3.04 to 3.09 | 1.01 | 0.09 | 0.980 | Br 94% |
| 99 | 3.09 to 3.13 | 0.86 | 0.05 | 0.980 | Br 92% |
| 100 | 3.14 to 3.18 | 0.92 | 0.08 | 0.979 | Br 90% |
| 101 | 3.17 to 3.22 | 0.85 | 0.05 | 0.978 | Br 91% |
| 102 | 3.22 to 3.27 | 0.77 | 0.04 | 0.978 | Br 91% |
| 103 | 3.24 to 3.30 | 0.78 | 0.04 | 0.977 | Br 92% |
| 104 | 3.29 to 3.34 | 0.68 | 0.08 | 0.977 | Br 91% |
| 105 | 3.32 to 3.36 | 0.69 | 0.06 | 0.977 | Br 92% |
| 106 | 3.34 to 3.39 | 0.77 | 0.05 | 0.976 | Br 90% |
| 107 | 3.38 to 3.42 | 0.79 | 0.04 | 0.976 | Br 89% |
| 108 | 3.43 to 3.48 | 0.83 | 0.04 | 0.975 | Br 70% |
| 109 | 3.45 to 3.51 | 0.81 | 0.05 | 0.975 | Br 81% |
| 110 | 3.49 to 3.55 | 0.76 | 0.03 | 0.974 | Br 82% |
| 111 | 3.51 to 3.59 | 0.76 | 0.07 | 0.973 | Br 78% |
| 112 | 3.58 to 3.63 | 0.76 | 0.07 | 0.973 | Br 79% |
| 113 | 3.63 to 3.67 | 0.72 | 0.07 | 0.972 | Br 84% |
| 114 | 3.65 to 3.70 | 0.75 | 0.04 | 0.972 | Br 88% |
| 115 | 3.70 to 3.75 | 0.79 | 0.04 | 0.971 | Br 84% |
| 116 | 3.71 to 3.77 | 0.78 | 0.05 | 0.971 | Br 83% |
| 117 | 3.75 to 3.81 | 0.90 | 0.03 | 0.970 | Br 63% |
| 118 | 3.81 to 3.90 | 0.73 | 0.04 | 0.969 | Br 55% |
| 119 | 3.90 to 3.94 | 0.70 | 0.04 | 0.968 | Br 64% |
| 120 | 3.95 to 4.00 | 0.76 | 0.05 | 0.967 | Br 75% |
| 121 | 4.00 to 4.04 | 0.66 | 0.04 | 0.966 | Br 66% |
| 122 | 4.07 to 4.12 | 0.84 | 0.03 | 0.965 | Cl 54% |
| 123 | 4.12 to 4.16 | 0.82 | 0.03 | 0.964 | Cl 53% |
| 124 | 4.24 to 4.29 | 0.80 | 0.02 | 0.962 | Cl 55% |
| 125 | 4.34 to 4.39 | 0.77 | 0.02 | 0.960 | Cl 59% |
| 126 | 4.41 to 4.48 | 0.77 | 0.02 | 0.959 | Br 72% |
| 127 | 4.52 to 4.54 | 0.67 | 0.03 | 0.957 | Cl 65% |
| 128 | 5.01 to 5.05 | 0.69 | 0.07 | 0.948 | Br 67% |
| 129 | 5.05 to 5.11 | 0.71 | 0.09 | 0.947 | Br 61% |
| 130 | 5.18 to 5.46 | 0.79 | 0.09 | 0.942 | Fe 70% |
| 131 | 5.25 to 5.57 | 0.83 | 0.05 | 0.940 | Fe 69% |
| 132 | 5.57 to 5.63 | 0.75 | 0.02 | 0.936 | Br 54% |
| 133 | 5.65 to 5.86 | −0.49 | 0.05 | 0.932 | Fe 72% |
| 134 | 5.84 to 6.02 | −0.10 | 0.28 | 0.928 | Fe 52% |
| 135 | 6.01 to 6.12 | 0.38 | 0.27 | 0.926 | Br 40% |
| 136 | 6.25 to 6.29 | 0.77 | 0.02 | 0.920 | Br 36% |
| 137 | 6.36 to 6.48 | 0.93 | 0.03 | 0.917 | Fe 66% |
| 138 | 7.13 to 7.28 | 0.43 | 0.10 | 0.896 | Sc 79% |
| 139 | 7.24 to 7.42 | 0.06 | 0.08 | 0.893 | Sc 80% |
| 140 | 7.46 to 7.70 | 0.02 | 0.05 | 0.886 | Sc 76% |
| 141 | 7.93 to 8.03 | 0.59 | 0.02 | 0.874 | Cl 51% |
| 142 | 8.34 to 8.57 | 0.29 | 0.01 | 0.860 | Sc 57% |
| 143 | 9.16 to 9.27 | 0.48 | 0.01 | 0.837 | Sc 56% |
| 144 | 9.24 to 9.46 | 0.53 | 0.01 | 0.833 | Sc 56% |

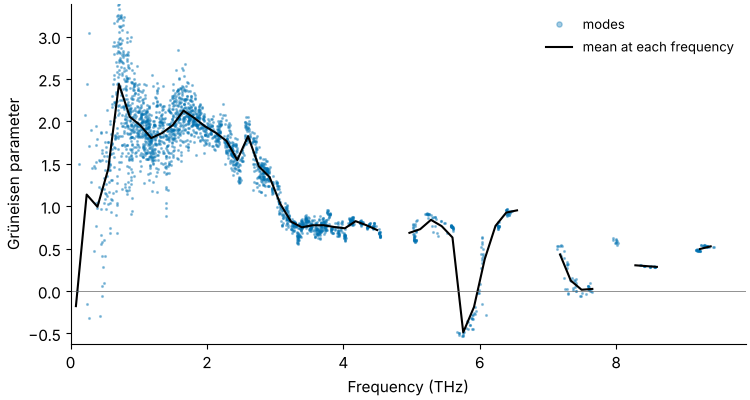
The volume Grüneisen parameters of 2,500 modes of ordering F2-121 picked at random from the mesh, of which 5 lie outside the plot. A positive one softens as the crystal swells. Modes with a negative one hold 1.9% of the heat capacity at 300 K.

#### Expansion to first order

Warming at a fixed cell builds up a thermal pressure, positive in compression, whose slope with temperature is Σ c·γᵢ/V over the modes, where c is a mode's heat capacity. Letting the cell yield turns that into α = S·Σ c·γ/V. At 300 K, Cv = 2.9360 k per atom and V = 31.107 Å³ per atom, so Cv/V = 1.3031 MPa/K.

| Direction | γ, weighted by heat capacity | Thermal pressure's slope (MPa/K) | α (10⁻⁶/K) |
| --- | --- | --- | --- |
| xx | 1.522 | 1.983 | 18.50 |
| yy | 1.535 | 2.000 | 35.79 |
| zz | 1.392 | 1.814 | 49.67 |
| yz | 0.150 | 0.195 | 34.34 |
| xz | −0.044 | −0.058 | −3.41 |
| xy | 0.020 | 0.027 | 20.09 |

The first three add up to a volume coefficient of 104.0×10⁻⁶/K, and the shears are engineering strains. The tensor's principal values are 11.4, 30.9, 61.7×10⁻⁶/K. Zero-point motion alone swells the static cell by 0.49% in volume. The heat capacity at constant pressure adds T·V·α·C·α, which is 0.1391 k per atom at 300 K.

| T (K) | γ = αBV/Cv | α along a (10⁻⁶/K) | along b | along c | α volume | Volume over the static one (%) | Cp (J/(K mol of atoms)) |
| --- | --- | --- | --- | --- | --- | --- | --- |
| 30 | 1.868 | 7.21 | 21.07 | 38.92 | 58.18 | 0.564 | 10.777 |
| 40 | 1.786 | 10.35 | 24.79 | 45.20 | 70.97 | 0.629 | 13.777 |
| 50 | 1.720 | 12.56 | 27.35 | 48.95 | 79.42 | 0.705 | 16.036 |
| 75 | 1.615 | 15.58 | 31.05 | 53.61 | 90.85 | 0.920 | 19.617 |
| 100 | 1.560 | 16.90 | 32.91 | 55.68 | 96.16 | 1.154 | 21.594 |
| 125 | 1.527 | 17.55 | 33.96 | 56.81 | 99.03 | 1.398 | 22.796 |
| 150 | 1.508 | 17.90 | 34.60 | 57.50 | 100.73 | 1.648 | 23.585 |
| 200 | 1.486 | 18.26 | 35.30 | 58.25 | 102.56 | 2.157 | 24.555 |
| 250 | 1.475 | 18.42 | 35.66 | 58.63 | 103.46 | 2.672 | 25.145 |
| 300 | 1.469 | 18.50 | 35.86 | 58.84 | 103.96 | 3.191 | 25.567 |
| 350 | 1.465 | 18.55 | 35.98 | 58.97 | 104.27 | 3.712 | 25.905 |
| 400 | 1.462 | 18.59 | 36.06 | 59.06 | 104.47 | 4.234 | 26.195 |
| 450 | 1.461 | 18.61 | 36.12 | 59.12 | 104.61 | 4.756 | 26.457 |
| 500 | 1.459 | 18.62 | 36.16 | 59.17 | 104.71 | 5.280 | 26.701 |

Under 30 K the mesh is too coarse for the few modes that count. By 600 K the strain from warming has passed 1.7% in the mean or 3% in one direction, and a theory of first order gives no value.

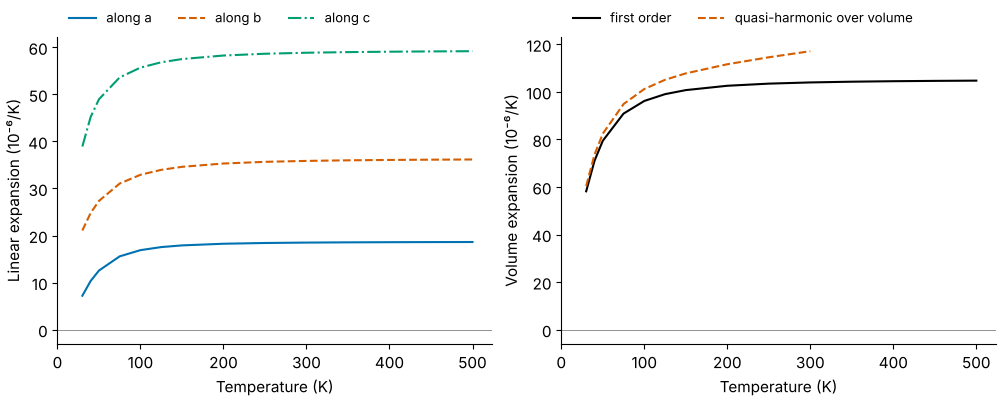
The coefficients of thermal expansion of ordering F2-121, along the conventional cell's axes to first order (left) and of its volume (right). The first-order curves end before the strain from warming passes 1.7% in the mean or 3% in one direction. The quasi-harmonic curve ends where its least free energy leaves the volumes in the fit, or at 1,000 K.

#### The quasi-harmonic approximation over volume

At each of these volumes the cell's shape and the atoms were relaxed in the static potential, and the phonons were calculated again. Energies are in meV per atom, the static one being measured from the static minimum.

| Change (%) | Volume (Å³/atom) | Static energy | Static pressure (GPa) | Lowest mode (THz) | Mean (THz) | Phonons' free energy at 0 K | 300 K | 600 K | 900 K | In the fit |
| --- | --- | --- | --- | --- | --- | --- | --- | --- | --- | --- |
| −3.5 | 30.018 | 2.39 | 0.734 | 0.10 | 2.737 | 16.98 | −80.64 | −270.15 | −499.94 | yes |
| −2.0 | 30.484 | 0.75 | 0.396 | 0.10 | 2.689 | 16.68 | −82.45 | −273.75 | −505.33 | yes |
| −1.0 | 30.795 | 0.18 | 0.191 | 0.10 | 2.658 | 16.49 | −83.66 | −276.13 | −508.90 | yes |
| 0.0 | 31.107 | 0.00 | 0.000 | 0.10 | 2.630 | 16.31 | −84.76 | −278.31 | −512.16 | yes |
| 1.0 | 31.418 | 0.17 | −0.177 | 0.09 | 2.602 | 16.14 | −85.89 | −280.55 | −515.52 | yes |
| 2.0 | 31.729 | 0.68 | −0.342 | 0.09 | 2.575 | 15.97 | −87.10 | −282.96 | −519.12 | yes |
| 3.5 | 32.195 | 2.00 | −0.563 | 0.08 | 2.539 | 15.75 | −88.68 | −286.09 | −523.80 | yes |
| 5.0 | 32.662 | 3.93 | −0.759 | 0.08 | 2.496 | 15.49 | −90.81 | −290.31 | −530.13 | no |
| 7.0 | 33.284 | 7.32 | −0.980 | 0.07 | 2.446 | 15.17 | −93.44 | −295.54 | −537.97 | no |
| 9.5 | 34.062 | 12.63 | −1.198 | 0.06 | 2.396 | 14.87 | −96.09 | −300.82 | −545.88 | no |

Modes that are imaginary or under 0.1 THz are left out of the sums, and take their entropy with them. So the fit uses the longest run of volumes round the static one in which a real lowest mode keeps a third of its frequency, the share that is left out changes by under 0.05%, the cell relaxed, and the results lie on smooth curves.

The static energy is fitted by a third-order Birch–Murnaghan curve, which gives the calculated pressures within 0.01 GPa, and the phonons' free energy by a parabola, which misses it at 300 K by at most 0.054 meV per atom. Their sum F is least at the equilibrium volume. There B = V·∂²F/∂V², α = (∂s/∂V)/B with s the entropy, and Cp = Cv + T·V·B·α².

| T (K) | Volume (Å³/atom) | B (GPa) | α volume (10⁻⁶/K) | The same to first order | Cp (J/(K mol of atoms)) |
| --- | --- | --- | --- | --- | --- |
| 0 | 31.2590 | 18.2 | 0.0 | 0.0 | 0.000 |
| 50 | 31.3297 | 17.9 | 82.4 | 79.4 | 16.121 |
| 75 | 31.3999 | 17.6 | 94.8 | 90.9 | 19.690 |
| 100 | 31.4772 | 17.4 | 101.2 | 96.2 | 21.661 |
| 125 | 31.5589 | 17.2 | 105.1 | 99.0 | 22.859 |
| 150 | 31.6427 | 16.9 | 107.8 | 100.7 | 23.649 |
| 200 | 31.8169 | 16.5 | 111.6 | 102.6 | 24.625 |
| 250 | 31.9977 | 16.0 | 114.5 | 103.5 | 25.231 |
| 300 | 32.1833 | 15.6 | 117.1 | 104.0 | 25.675 |

By 350 K the least free energy has left the volumes in the fit, and no value is given.

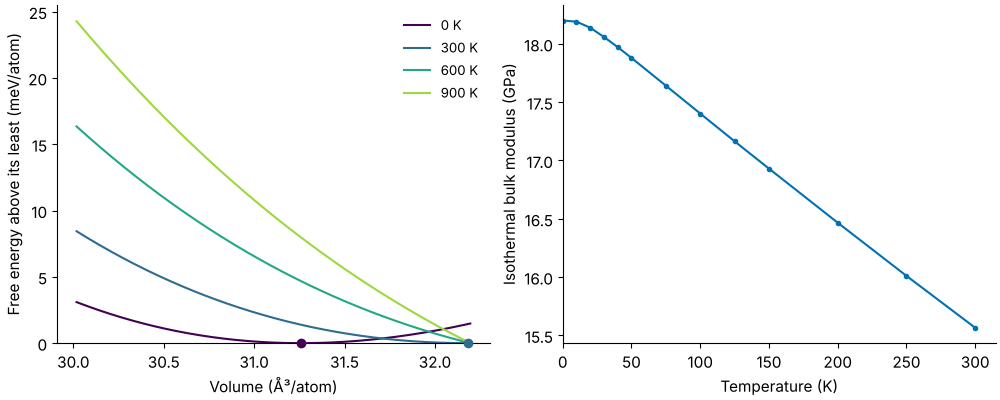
The fitted quasi-harmonic free energy of ordering F2-121 against volume, each curve measured from its own lowest value, with a dot on each minimum that lies inside the range (left). The bulk modulus is the curvature at the minimum (right).

#### Error bars

The first-order calculation was repeated with a supercell of 96 atoms, a mesh of 6×6×4 and strains of ±1.0%. Its lowest mode is 0.09 THz. At 300 K the two runs give the following.

| Run | α along a (10⁻⁶/K) | along b | along c | α volume | γ = αBV/Cv | Static B (GPa) | Cp (J/(K mol of atoms)) | Entropy (J/(K mol of atoms)) |
| --- | --- | --- | --- | --- | --- | --- | --- | --- |
| Main | 18.50 | 35.86 | 58.84 | 103.96 | 1.47 | 18.41 | 25.57 | 52.75 |
| Repeated | 20.26 | 34.05 | 59.61 | 105.27 | 1.49 | 18.41 | 25.59 | 52.92 |

The fit over volume was repeated without an outer volume.

| Fit | B (GPa) | α volume (10⁻⁶/K) |
| --- | --- | --- |
| All volumes | 15.57 | 117.09 |
| Without the smallest | 15.36 | 119.23 |

The potential was tested against r²SCAN+rVV10 (with parallel spins, and U = 2.50 eV on Fe, from the calculation of U) in a cell of 48 atoms of ordering F2-121, at rest and with every atom moved at random by about 0.06 Å along each axis, one way and then the opposite way. The part of the forces that changes sign is harmonic, and the part that keeps its sign is anharmonic.

| Part | DFT's rms force (eV/Å) | The potential's over DFT's, by least squares | Rms miss |
| --- | --- | --- | --- |
| Harmonic | 0.2455 | 0.99 | 6% |
| Anharmonic | 0.0573 | 1.00 | 6% |

Scaling each set of constants to match DFT gives a further row. The expansion goes as the cubic constants over the square of the harmonic ones, γ as their plain ratio, B as the harmonic ones, and the entropy as −1.5R times their logarithm.

| Value | Source | Arithmetic | Change |
| --- | --- | --- | --- |
| Volume expansion, first order (10⁻⁶/K) | supercell, mesh and strain | 105.27 − 103.96 | 1.31 |
| Volume expansion, first order (10⁻⁶/K) | the two theories | 117.09 − 103.96 | 13.13 |
| Volume expansion, first order (10⁻⁶/K) | the potential against DFT | 103.96 × (0.99²/1.00 − 1) | −2.07 |
| Volume expansion, quasi-harmonic over volume (10⁻⁶/K) | the two theories | 103.96 − 117.09 | −13.13 |
| Volume expansion, quasi-harmonic over volume (10⁻⁶/K) | the fit's range | 119.23 − 117.09 | 2.14 |
| Volume expansion, quasi-harmonic over volume (10⁻⁶/K) | the potential against DFT | 117.09 × (0.99²/1.00 − 1) | −2.33 |
| Grüneisen parameter, αBV/Cv | supercell, mesh and strain | 1.49 − 1.47 | 0.02 |
| Grüneisen parameter, αBV/Cv | the two theories | 13.13 × 0.0141, which is BV/Cv in 10⁶ K | 0.19 |
| Grüneisen parameter, αBV/Cv | the potential against DFT | 1.47 × (0.99/1.00 − 1) | −0.01 |
| Cp (J/(K mol of atoms)) | supercell, mesh and strain | 25.59 − 25.57 | 0.02 |
| Cp (J/(K mol of atoms)) | the expansion's bar | 2 × 13.36/103.96 × 1.16, which is Cp − Cv | 0.30 |
| Vibrational entropy (J/(K mol of atoms)) | supercell, mesh and strain | 52.92 − 52.75 | 0.17 |
| Vibrational entropy (J/(K mol of atoms)) | the potential against DFT | 1.5R × ln 0.99 | −0.13 |
| Static bulk modulus (GPa) | supercell, mesh and strain | 18.41 − 18.41 | 0.00 |
| Static bulk modulus (GPa) | the potential against DFT | 18.41 × (1/0.99 − 1) | 0.19 |
| Bulk modulus, quasi-harmonic over volume (GPa) | the fit's range | 15.36 − 15.57 | −0.21 |
| Bulk modulus, quasi-harmonic over volume (GPa) | the potential against DFT | 15.57 × (1/0.99 − 1) | 0.16 |

A value's bar is the root of the sum of the squares of its changes, and at least one in the last place that is printed.

### Ordering F2-1

The ordering (P-1, 48 atoms) was taken from DFT and relaxed again in the learned potential, since phonons need a structure at rest in the forces that are used. Its volume went from 31.498 to 31.063 Å³ per atom, a change of −1.4%, and the furthest that an atom moved within the cell was 0.072 Å. The conventional cell is then a = 9.206, b = 11.988 and c = 14.323 Å, with α = 70.6°, β = 90.0° and γ = 90.0°.

The force constants come from moving each of the 48 atoms of the primitive cell by ±0.02 Å along three axes, in a supercell of 288 atoms whose shortest repeat is 21.5 Å. On a mesh of 8×6×6 wave vectors, which avoids Γ, the frequencies reach 9.69 THz and average 2.63 THz. The lowest is 0.09 THz, so none is imaginary.

The mesh's modes are spread as follows, per atom of the crystal. Each mode is divided among the elements by their shares of its kinetic energy.

| Frequency (THz) | All | Cl | Sc | Fe | Br | Tl |
| --- | --- | --- | --- | --- | --- | --- |
| 0.00 to 0.32 | 0.0114 | 0.0002 | 0.0001 | 0.0002 | 0.0035 | 0.0074 |
| 0.32 to 0.65 | 0.1360 | 0.0013 | 0.0007 | 0.0010 | 0.0253 | 0.1078 |
| 0.65 to 0.97 | 0.3134 | 0.0022 | 0.0017 | 0.0022 | 0.0401 | 0.2672 |
| 0.97 to 1.29 | 0.3381 | 0.0020 | 0.0018 | 0.0028 | 0.0487 | 0.2828 |
| 1.29 to 1.62 | 0.2973 | 0.0038 | 0.0022 | 0.0035 | 0.1208 | 0.1670 |
| 1.62 to 1.94 | 0.3138 | 0.0083 | 0.0035 | 0.0045 | 0.1982 | 0.0993 |
| 1.94 to 2.26 | 0.1651 | 0.0087 | 0.0020 | 0.0017 | 0.1236 | 0.0291 |
| 2.26 to 2.58 | 0.2066 | 0.0112 | 0.0017 | 0.0015 | 0.1770 | 0.0152 |
| 2.58 to 2.91 | 0.1837 | 0.0067 | 0.0029 | 0.0022 | 0.1605 | 0.0114 |
| 2.91 to 3.23 | 0.1309 | 0.0063 | 0.0012 | 0.0006 | 0.1186 | 0.0042 |
| 3.23 to 3.55 | 0.1766 | 0.0038 | 0.0004 | 0.0068 | 0.1631 | 0.0025 |
| 3.55 to 3.88 | 0.1894 | 0.0443 | 0.0051 | 0.0060 | 0.1318 | 0.0022 |
| 3.88 to 4.20 | 0.0802 | 0.0363 | 0.0053 | 0.0001 | 0.0378 | 0.0006 |
| 4.20 to 4.52 | 0.1037 | 0.0571 | 0.0016 | 0.0002 | 0.0441 | 0.0007 |
| 4.52 to 4.85 | 0.0204 | 0.0022 | 0.0000 | 0.0000 | 0.0180 | 0.0002 |
| 4.85 to 5.17 | 0.0515 | 0.0001 | 0.0000 | 0.0084 | 0.0427 | 0.0002 |
| 5.17 to 5.49 | 0.0318 | 0.0001 | 0.0001 | 0.0225 | 0.0086 | 0.0006 |
| 5.82 to 6.14 | 0.0417 | 0.0001 | 0.0004 | 0.0300 | 0.0107 | 0.0004 |
| 6.14 to 6.46 | 0.0192 | 0.0001 | 0.0004 | 0.0137 | 0.0049 | 0.0002 |
| 6.46 to 6.79 | 0.0224 | 0.0001 | 0.0003 | 0.0161 | 0.0057 | 0.0002 |
| 6.79 to 7.11 | 0.0082 | 0.0001 | 0.0068 | 0.0000 | 0.0013 | 0.0000 |
| 7.11 to 7.43 | 0.0480 | 0.0009 | 0.0384 | 0.0004 | 0.0079 | 0.0003 |
| 7.43 to 7.75 | 0.0687 | 0.0389 | 0.0221 | 0.0005 | 0.0070 | 0.0003 |
| 9.37 to 9.69 | 0.0417 | 0.0152 | 0.0261 | 0.0001 | 0.0002 | 0.0001 |

#### Heat capacity and entropy

With x = hν/kT, a mode adds k·x²eˣ/(eˣ − 1)² to the heat capacity, k[x/(eˣ − 1) − ln(1 − e⁻ˣ)] to the entropy, and hν/2 + kT ln(1 − e⁻ˣ) to the free energy. These are averaged over the mesh, and given per atom. The mean square frequency is 10.42 THz², which corresponds to a Debye temperature of (h/k)·√(5⟨ν²⟩/3) = 200 K.

| T (K) | Free energy (meV) | Energy (meV) | Entropy (k) | Cv (k) | Cv (J/(g K)) |
| --- | --- | --- | --- | --- | --- |
| 0 | 16.31 | 16.31 | 0.0000 | 0.0000 | 0.0000 |
| 30 | 15.49 | 17.77 | 0.8824 | 1.2903 | 0.0931 |
| 40 | 14.54 | 19.04 | 1.3048 | 1.6470 | 0.1188 |
| 50 | 13.24 | 20.58 | 1.7025 | 1.9143 | 0.1381 |
| 75 | 8.61 | 25.20 | 2.5671 | 2.3327 | 0.1683 |
| 100 | 2.30 | 30.49 | 3.2721 | 2.5576 | 0.1845 |
| 125 | −5.40 | 36.16 | 3.8581 | 2.6891 | 0.1940 |
| 150 | −14.26 | 42.05 | 4.3562 | 2.7713 | 0.2000 |
| 200 | −34.86 | 54.21 | 5.1677 | 2.8630 | 0.2066 |
| 250 | −58.56 | 66.65 | 5.8120 | 2.9095 | 0.2099 |
| 300 | −84.78 | 79.25 | 6.3450 | 2.9360 | 0.2118 |
| 350 | −113.12 | 91.94 | 6.7990 | 2.9524 | 0.2130 |
| 400 | −143.29 | 104.69 | 7.1939 | 2.9632 | 0.2138 |
| 450 | −175.05 | 117.47 | 7.5434 | 2.9708 | 0.2144 |
| 500 | −208.24 | 130.28 | 7.8567 | 2.9762 | 0.2147 |
| 600 | −278.35 | 155.96 | 8.4000 | 2.9834 | 0.2153 |
| 700 | −352.77 | 181.69 | 8.8603 | 2.9877 | 0.2156 |
| 800 | −430.88 | 207.45 | 9.2594 | 2.9905 | 0.2158 |
| 900 | −512.22 | 233.23 | 9.6118 | 2.9925 | 0.2159 |
| 1000 | −596.43 | 259.02 | 9.9272 | 2.9939 | 0.2160 |

#### Stiffness

The cell was strained by ±0.6% in each of the six Voigt directions, with shears as engineering strains, and its atoms were relaxed each time. x, y and z are the Cartesian axes in which the conventional cell's unit vectors are a = (1.000, −0.001, −0.001), b = (0.001, 1.000, 0.000), c = (0.001, 0.332, 0.943). Stresses are in GPa, and positive in tension.

| Strain | xx | yy | zz | yz | xz | xy | Energy (meV/atom) | Largest shift (Å) |
| --- | --- | --- | --- | --- | --- | --- | --- | --- |
| +xx | 0.226 | 0.101 | 0.078 | 0.000 | 0.000 | 0.000 | 0.132 | 0.015 |
| −xx | −0.238 | −0.108 | −0.083 | 0.001 | 0.000 | 0.000 | 0.140 | 0.015 |
| +yy | 0.100 | 0.201 | 0.059 | −0.010 | 0.000 | 0.000 | 0.121 | 0.012 |
| −yy | −0.109 | −0.212 | −0.064 | 0.010 | 0.000 | 0.000 | 0.125 | 0.012 |
| +zz | 0.079 | 0.060 | 0.144 | −0.002 | 0.000 | 0.000 | 0.088 | 0.017 |
| −zz | −0.081 | −0.063 | −0.155 | 0.001 | 0.000 | 0.000 | 0.092 | 0.018 |
| +yz | −0.002 | −0.011 | −0.003 | 0.042 | 0.000 | 0.000 | 0.028 | 0.008 |
| −yz | 0.000 | 0.009 | 0.001 | −0.043 | 0.000 | 0.000 | 0.028 | 0.008 |
| +xz | −0.001 | 0.000 | −0.001 | 0.000 | 0.038 | −0.009 | 0.022 | 0.016 |
| −xz | 0.000 | 0.000 | −0.001 | 0.000 | −0.038 | 0.009 | 0.025 | 0.016 |
| +xy | −0.001 | −0.001 | 0.000 | 0.000 | −0.009 | 0.034 | 0.023 | 0.036 |
| −xy | −0.001 | −0.001 | −0.001 | 0.000 | 0.010 | −0.034 | 0.023 | 0.036 |

Each column of the stiffness is the difference between two such stresses over 0.012. So C₁₁ = (0.226 − (−0.238))/0.012 = 38.6 GPa. Making the matrix symmetric and giving it the relaxed structure's symmetry changes no entry by more than 0.1 GPa.

| C (GPa) | xx | yy | zz | yz | xz | xy |
| --- | --- | --- | --- | --- | --- | --- |
| xx | 38.6 | 17.4 | 13.4 | −0.1 | 0.0 | 0.0 |
| yy | 17.4 | 34.4 | 10.3 | −1.7 | 0.0 | 0.0 |
| zz | 13.4 | 10.3 | 24.9 | −0.3 | 0.0 | 0.0 |
| yz | −0.1 | −1.7 | −0.3 | 7.1 | 0.0 | 0.0 |
| xz | 0.0 | 0.0 | 0.0 | 0.0 | 6.4 | −1.6 |
| xy | 0.0 | 0.0 | 0.0 | 0.0 | −1.6 | 5.7 |

Its least eigenvalue is 4.4 GPa, so it resists every strain. Its inverse is the compliance S, and one over the sum of S's upper left nine entries is the static bulk modulus under even pressure, 18.6 GPa.

#### Grüneisen parameters

The force constants were calculated again in each of the twelve strained cells. A mode with eigenvector e and angular frequency ω then has γᵢ = −⟨e|∂D/∂εᵢ|e⟩/(2ω²) = −∂ln ω/∂εᵢ, where D is the dynamical matrix, and its volume parameter is the mean of γ along x, y and z. The optical modes at Γ are these. Each tensor is given the relaxed structure's symmetry, since a supercell can have less. Modes within 0.005 THz share their mean. No separate long-range electric term is added to the phonons, so the splitting of longitudinal from transverse optical modes is missing at Γ and rough near it.

| Mode | THz | Mostly | γ xx | γ yy | γ zz | γ volume |
| --- | --- | --- | --- | --- | --- | --- |
| 4 | 0.41 | Tl 82% | −1.83 | −1.01 | −0.64 | −1.16 |
| 5 | 0.52 | Tl 86% | 4.26 | 2.02 | 1.04 | 2.44 |
| 6 | 0.57 | Tl 85% | 2.51 | 5.08 | −0.25 | 2.45 |
| 7 | 0.61 | Tl 78% | 0.49 | 1.41 | 3.74 | 1.88 |
| 8 | 0.65 | Tl 74% | 2.39 | 3.99 | 1.57 | 2.65 |
| 9 | 0.67 | Tl 73% | 3.59 | 4.93 | 3.25 | 3.92 |
| 10 | 0.67 | Tl 93% | 3.59 | 4.93 | 3.25 | 3.92 |
| 11 | 0.73 | Tl 93% | 3.13 | 4.31 | 3.96 | 3.80 |
| 12 | 0.74 | Tl 84% | 2.09 | 2.22 | 1.97 | 2.10 |
| 13 | 0.75 | Tl 89% | 4.28 | 5.02 | 3.05 | 4.12 |
| 14 | 0.77 | Tl 97% | 4.58 | 5.51 | 5.06 | 5.05 |
| 15 | 0.77 | Tl 87% | 1.81 | 0.43 | 0.74 | 0.99 |
| 16 | 0.79 | Tl 74% | 1.93 | 1.11 | 1.28 | 1.44 |
| 17 | 0.83 | Tl 87% | 1.08 | 2.91 | 1.66 | 1.88 |
| 18 | 0.84 | Tl 92% | 1.86 | 2.01 | 2.35 | 2.08 |
| 19 | 0.85 | Tl 83% | 1.65 | 4.10 | 3.15 | 2.97 |
| 20 | 0.86 | Tl 81% | 1.17 | 1.77 | 0.51 | 1.15 |
| 21 | 0.92 | Tl 88% | 2.05 | 1.60 | 1.23 | 1.63 |
| 22 | 0.95 | Tl 90% | 2.03 | 0.17 | 0.40 | 0.87 |
| 23 | 0.97 | Tl 75% | 2.52 | 1.68 | 1.78 | 2.00 |
| 24 | 0.98 | Tl 92% | 2.52 | 1.68 | 1.78 | 2.00 |
| 25 | 1.03 | Tl 76% | 2.23 | 2.16 | 0.64 | 1.68 |
| 26 | 1.04 | Tl 84% | 2.31 | 2.66 | 3.71 | 2.90 |
| 27 | 1.06 | Tl 82% | 2.02 | 2.55 | 1.19 | 1.92 |
| 28 | 1.08 | Tl 89% | 2.46 | 1.51 | 3.33 | 2.44 |
| 29 | 1.09 | Tl 82% | 1.16 | 1.43 | 0.17 | 0.92 |
| 30 | 1.14 | Tl 95% | 1.84 | 1.81 | 4.32 | 2.66 |
| 31 | 1.15 | Tl 94% | 2.24 | 1.74 | 1.91 | 1.96 |
| 32 | 1.15 | Tl 90% | 2.24 | 1.74 | 1.91 | 1.96 |
| 33 | 1.16 | Tl 93% | 3.37 | 2.44 | 1.92 | 2.58 |
| 34 | 1.18 | Tl 92% | 1.78 | 1.58 | 1.90 | 1.75 |
| 35 | 1.19 | Tl 61% | 1.78 | 1.58 | 1.90 | 1.75 |
| 36 | 1.23 | Tl 95% | 4.69 | 1.70 | 1.09 | 2.49 |
| 37 | 1.25 | Tl 84% | 1.12 | 1.10 | 1.94 | 1.39 |
| 38 | 1.28 | Tl 73% | 3.31 | 1.62 | 1.80 | 2.24 |
| 39 | 1.30 | Tl 69% | 2.00 | 1.32 | 2.21 | 1.84 |
| 40 | 1.30 | Br 59% | 2.00 | 1.32 | 2.21 | 1.84 |
| 41 | 1.32 | Br 67% | 1.87 | 2.63 | 2.28 | 2.26 |
| 42 | 1.34 | Tl 85% | 2.31 | 3.19 | 1.32 | 2.27 |
| 43 | 1.39 | Tl 78% | 0.74 | 0.70 | 1.21 | 0.88 |
| 44 | 1.41 | Tl 78% | 1.88 | 3.22 | 2.03 | 2.38 |
| 45 | 1.45 | Tl 49% | 1.88 | 2.51 | 1.68 | 2.02 |
| 46 | 1.48 | Tl 61% | 3.07 | 1.91 | 1.49 | 2.16 |
| 47 | 1.52 | Tl 59% | 2.65 | 1.85 | 2.13 | 2.21 |
| 48 | 1.52 | Tl 54% | 2.46 | 1.60 | 1.37 | 1.81 |
| 49 | 1.54 | Br 53% | 0.72 | 2.04 | 4.58 | 2.45 |
| 50 | 1.55 | Tl 57% | 2.02 | 1.94 | 3.44 | 2.47 |
| 51 | 1.58 | Br 53% | 1.85 | 1.57 | 2.17 | 1.86 |
| 52 | 1.60 | Br 65% | 2.82 | 1.30 | 2.55 | 2.22 |
| 53 | 1.61 | Br 53% | 2.11 | 3.46 | 1.99 | 2.52 |
| 54 | 1.62 | Br 52% | 2.81 | 3.26 | 1.44 | 2.50 |
| 55 | 1.65 | Br 60% | 3.59 | 2.00 | 2.55 | 2.71 |
| 56 | 1.66 | Br 50% | 2.98 | 1.74 | 1.75 | 2.16 |
| 57 | 1.66 | Tl 66% | 2.98 | 1.74 | 1.75 | 2.16 |
| 58 | 1.69 | Br 87% | 2.22 | 1.93 | 2.46 | 2.21 |
| 59 | 1.69 | Br 75% | 2.22 | 1.93 | 2.46 | 2.21 |
| 60 | 1.70 | Br 65% | 1.87 | 1.36 | 3.34 | 2.19 |
| 61 | 1.77 | Br 73% | 4.33 | 1.64 | 1.94 | 2.64 |
| 62 | 1.78 | Br 58% | 1.54 | 1.65 | 3.71 | 2.30 |
| 63 | 1.81 | Br 71% | 2.29 | 1.03 | 2.33 | 1.88 |
| 64 | 1.83 | Br 60% | 2.12 | 1.66 | 2.56 | 2.11 |
| 65 | 1.85 | Br 52% | 2.15 | 1.76 | 2.20 | 2.04 |
| 66 | 1.87 | Br 57% | 2.34 | 3.71 | 1.60 | 2.55 |
| 67 | 1.93 | Br 59% | 2.49 | 1.05 | 1.69 | 1.74 |
| 68 | 1.94 | Br 61% | 1.09 | 0.54 | 2.30 | 1.31 |
| 69 | 1.97 | Br 52% | 1.85 | 2.26 | 1.42 | 1.85 |
| 70 | 2.01 | Br 78% | 1.63 | 2.63 | 1.83 | 2.03 |
| 71 | 2.01 | Br 51% | 1.63 | 2.63 | 1.83 | 2.03 |
| 72 | 2.04 | Br 73% | 2.67 | 2.46 | 1.57 | 2.23 |
| 73 | 2.15 | Br 88% | 2.91 | 1.68 | 1.15 | 1.91 |
| 74 | 2.19 | Br 87% | 2.95 | 2.39 | 1.12 | 2.15 |
| 75 | 2.24 | Br 73% | 2.31 | 2.52 | 1.31 | 2.05 |
| 76 | 2.25 | Br 86% | 2.66 | 1.06 | 1.88 | 1.86 |
| 77 | 2.25 | Br 74% | 2.83 | 1.84 | 1.72 | 2.13 |
| 78 | 2.31 | Br 85% | 1.41 | 1.19 | 1.81 | 1.47 |
| 79 | 2.31 | Br 90% | 1.41 | 1.19 | 1.81 | 1.47 |
| 80 | 2.34 | Br 88% | 1.62 | 2.14 | 1.58 | 1.78 |
| 81 | 2.40 | Br 84% | 1.53 | 0.89 | 1.40 | 1.27 |
| 82 | 2.43 | Br 91% | 2.97 | 1.35 | 2.19 | 2.17 |
| 83 | 2.46 | Br 89% | 1.80 | 1.68 | 1.61 | 1.70 |
| 84 | 2.46 | Br 84% | 1.80 | 1.68 | 1.61 | 1.70 |
| 85 | 2.53 | Br 91% | 2.22 | 1.65 | 1.73 | 1.87 |
| 86 | 2.53 | Br 90% | 2.22 | 1.65 | 1.73 | 1.87 |
| 87 | 2.67 | Br 79% | 3.64 | 1.08 | 1.68 | 2.14 |
| 88 | 2.69 | Br 93% | 1.18 | 2.40 | 1.19 | 1.59 |
| 89 | 2.70 | Br 86% | 1.11 | 1.32 | 1.45 | 1.29 |
| 90 | 2.79 | Br 94% | 1.56 | 1.68 | 0.77 | 1.34 |
| 91 | 2.81 | Br 92% | 2.52 | 1.86 | 1.27 | 1.88 |
| 92 | 2.82 | Br 86% | 0.10 | 1.11 | 1.23 | 0.81 |
| 93 | 2.84 | Br 89% | 1.26 | 1.77 | 0.87 | 1.30 |
| 94 | 2.88 | Br 88% | 1.42 | 2.00 | 0.96 | 1.46 |
| 95 | 2.88 | Br 89% | 1.42 | 2.00 | 0.96 | 1.46 |
| 96 | 2.96 | Br 84% | 1.22 | 2.25 | 1.01 | 1.49 |
| 97 | 2.98 | Br 90% | 1.68 | 1.72 | 0.99 | 1.46 |
| 98 | 3.04 | Br 98% | 0.71 | 0.97 | 0.98 | 0.89 |
| 99 | 3.12 | Br 91% | 1.00 | 1.78 | 0.79 | 1.19 |
| 100 | 3.15 | Br 98% | 0.76 | 0.74 | 1.04 | 0.85 |
| 101 | 3.15 | Br 97% | 0.76 | 0.74 | 1.04 | 0.85 |
| 102 | 3.27 | Br 98% | 1.40 | 1.35 | 0.27 | 1.01 |
| 103 | 3.29 | Br 99% | 0.74 | 0.99 | 0.34 | 0.69 |
| 104 | 3.33 | Br 87% | 0.47 | 0.56 | 0.28 | 0.44 |
| 105 | 3.34 | Br 87% | 0.37 | 0.50 | 0.20 | 0.36 |
| 106 | 3.38 | Br 96% | 1.16 | 1.28 | 0.34 | 0.93 |
| 107 | 3.49 | Br 92% | 0.69 | 0.87 | 0.66 | 0.74 |
| 108 | 3.49 | Br 85% | 0.69 | 0.87 | 0.66 | 0.74 |
| 109 | 3.50 | Br 85% | 0.69 | 0.87 | 0.66 | 0.74 |
| 110 | 3.63 | Br 97% | 1.18 | 0.52 | 0.48 | 0.73 |
| 111 | 3.65 | Br 46% | 0.67 | 0.79 | 0.32 | 0.60 |
| 112 | 3.67 | Br 97% | 0.88 | 1.32 | 0.46 | 0.89 |
| 113 | 3.70 | Br 80% | 0.71 | 0.67 | 0.49 | 0.62 |
| 114 | 3.73 | Br 85% | 0.85 | 0.80 | 0.33 | 0.66 |
| 115 | 3.74 | Cl 57% | 1.73 | 0.62 | 1.04 | 1.13 |
| 116 | 3.75 | Br 84% | 1.05 | 0.60 | 0.34 | 0.66 |
| 117 | 3.79 | Br 76% | 1.33 | 0.99 | 0.59 | 0.97 |
| 118 | 3.82 | Cl 48% | 0.51 | 1.07 | 0.37 | 0.65 |
| 119 | 3.86 | Br 77% | 1.17 | 0.80 | 0.73 | 0.90 |
| 120 | 4.03 | Cl 68% | 0.64 | 0.44 | 1.33 | 0.80 |
| 121 | 4.06 | Cl 58% | 0.85 | 1.33 | 1.01 | 1.06 |
| 122 | 4.13 | Cl 50% | 0.63 | 0.86 | 1.07 | 0.85 |
| 123 | 4.23 | Cl 61% | 2.03 | 0.17 | 0.56 | 0.92 |
| 124 | 4.26 | Cl 65% | 2.21 | 0.27 | 0.42 | 0.97 |
| 125 | 4.29 | Cl 70% | 1.79 | 0.26 | 0.50 | 0.85 |
| 126 | 4.31 | Br 60% | 1.00 | 0.26 | 0.40 | 0.55 |
| 127 | 4.50 | Br 92% | 0.93 | 0.74 | 0.30 | 0.65 |
| 128 | 4.51 | Br 70% | 1.41 | 0.92 | 0.52 | 0.95 |
| 129 | 5.04 | Br 100% | 0.47 | 0.71 | 0.60 | 0.60 |
| 130 | 5.09 | Fe 77% | 1.74 | 1.58 | −0.93 | 0.80 |
| 131 | 5.14 | Fe 73% | 1.10 | 1.15 | −0.14 | 0.71 |
| 132 | 5.14 | Br 100% | 1.10 | 1.15 | −0.14 | 0.71 |
| 133 | 5.90 | Fe 73% | −0.71 | −0.17 | 0.04 | −0.28 |
| 134 | 5.93 | Fe 71% | −0.71 | −0.13 | 0.03 | −0.27 |
| 135 | 6.35 | Fe 70% | 0.28 | 0.71 | 1.47 | 0.82 |
| 136 | 6.51 | Fe 71% | 0.33 | 0.59 | 1.36 | 0.76 |
| 137 | 7.05 | Sc 83% | 1.39 | 1.17 | 0.07 | 0.88 |
| 138 | 7.12 | Sc 83% | 1.58 | 1.11 | 0.09 | 0.93 |
| 139 | 7.32 | Sc 79% | −0.21 | 0.15 | 0.01 | −0.02 |
| 140 | 7.46 | Sc 78% | −0.15 | 0.25 | 0.02 | 0.04 |
| 141 | 7.51 | Cl 94% | 0.23 | 0.82 | 0.91 | 0.65 |
| 142 | 7.54 | Cl 95% | 0.23 | 0.78 | 0.91 | 0.64 |
| 143 | 9.56 | Sc 62% | 0.16 | 0.68 | 0.73 | 0.53 |
| 144 | 9.66 | Sc 63% | 0.20 | 0.57 | 0.77 | 0.52 |

Over the whole mesh, with the branches numbered by frequency at each wave vector:

| Branch | Range (THz) | Mean γ | Its standard deviation | Heat capacity at 300 K (k) | Mostly |
| --- | --- | --- | --- | --- | --- |
| 1 | 0.09 to 0.51 | 0.68 | 1.33 | 0.993 | Tl 71% |
| 2 | 0.12 to 0.53 | 1.27 | 0.70 | 1.000 | Tl 72% |
| 3 | 0.18 to 0.60 | 1.53 | 0.61 | 1.000 | Tl 75% |
| 4 | 0.43 to 0.61 | 1.43 | 0.57 | 0.999 | Tl 79% |
| 5 | 0.47 to 0.62 | 1.78 | 0.59 | 0.999 | Tl 81% |
| 6 | 0.50 to 0.64 | 2.11 | 0.68 | 0.999 | Tl 83% |
| 7 | 0.57 to 0.67 | 2.80 | 0.76 | 0.999 | Tl 86% |
| 8 | 0.60 to 0.68 | 3.07 | 0.75 | 0.999 | Tl 87% |
| 9 | 0.62 to 0.70 | 3.06 | 0.73 | 0.999 | Tl 88% |
| 10 | 0.65 to 0.72 | 2.91 | 0.73 | 0.999 | Tl 87% |
| 11 | 0.67 to 0.74 | 2.70 | 0.61 | 0.999 | Tl 86% |
| 12 | 0.70 to 0.76 | 2.75 | 0.68 | 0.999 | Tl 86% |
| 13 | 0.72 to 0.80 | 2.95 | 0.70 | 0.999 | Tl 86% |
| 14 | 0.75 to 0.82 | 2.93 | 0.67 | 0.999 | Tl 87% |
| 15 | 0.77 to 0.87 | 2.71 | 0.68 | 0.999 | Tl 85% |
| 16 | 0.80 to 0.88 | 2.38 | 0.57 | 0.999 | Tl 86% |
| 17 | 0.82 to 0.90 | 2.21 | 0.41 | 0.998 | Tl 84% |
| 18 | 0.83 to 0.90 | 2.30 | 0.40 | 0.998 | Tl 84% |
| 19 | 0.85 to 0.93 | 2.24 | 0.35 | 0.998 | Tl 83% |
| 20 | 0.86 to 0.94 | 2.02 | 0.34 | 0.998 | Tl 82% |
| 21 | 0.90 to 0.96 | 1.99 | 0.24 | 0.998 | Tl 83% |
| 22 | 0.90 to 1.00 | 2.01 | 0.34 | 0.998 | Tl 83% |
| 23 | 0.94 to 1.01 | 2.11 | 0.29 | 0.998 | Tl 82% |
| 24 | 0.98 to 1.04 | 2.14 | 0.24 | 0.998 | Tl 83% |
| 25 | 1.00 to 1.06 | 2.07 | 0.23 | 0.998 | Tl 82% |
| 26 | 1.02 to 1.07 | 2.09 | 0.25 | 0.998 | Tl 82% |
| 27 | 1.04 to 1.09 | 2.00 | 0.27 | 0.998 | Tl 84% |
| 28 | 1.05 to 1.11 | 2.04 | 0.20 | 0.998 | Tl 85% |
| 29 | 1.08 to 1.15 | 2.12 | 0.23 | 0.997 | Tl 85% |
| 30 | 1.08 to 1.15 | 2.14 | 0.23 | 0.997 | Tl 87% |
| 31 | 1.09 to 1.16 | 2.13 | 0.23 | 0.997 | Tl 88% |
| 32 | 1.11 to 1.17 | 2.23 | 0.20 | 0.997 | Tl 88% |
| 33 | 1.15 to 1.18 | 2.18 | 0.23 | 0.997 | Tl 89% |
| 34 | 1.16 to 1.19 | 2.00 | 0.26 | 0.997 | Tl 88% |
| 35 | 1.18 to 1.21 | 1.84 | 0.15 | 0.997 | Tl 84% |
| 36 | 1.19 to 1.24 | 1.91 | 0.17 | 0.997 | Tl 83% |
| 37 | 1.21 to 1.27 | 2.05 | 0.19 | 0.997 | Tl 79% |
| 38 | 1.23 to 1.29 | 2.09 | 0.22 | 0.997 | Tl 74% |
| 39 | 1.26 to 1.34 | 2.07 | 0.27 | 0.996 | Tl 72% |
| 40 | 1.29 to 1.37 | 2.01 | 0.24 | 0.996 | Tl 67% |
| 41 | 1.31 to 1.40 | 1.94 | 0.24 | 0.996 | Tl 61% |
| 42 | 1.33 to 1.41 | 1.97 | 0.24 | 0.996 | Tl 61% |
| 43 | 1.37 to 1.47 | 1.89 | 0.38 | 0.996 | Tl 63% |
| 44 | 1.38 to 1.48 | 1.90 | 0.38 | 0.996 | Tl 62% |
| 45 | 1.43 to 1.50 | 1.88 | 0.30 | 0.995 | Tl 60% |
| 46 | 1.45 to 1.52 | 1.91 | 0.25 | 0.995 | Tl 58% |
| 47 | 1.48 to 1.53 | 1.98 | 0.25 | 0.995 | Tl 56% |
| 48 | 1.49 to 1.55 | 2.11 | 0.24 | 0.995 | Tl 52% |
| 49 | 1.52 to 1.57 | 2.09 | 0.20 | 0.995 | Tl 52% |
| 50 | 1.53 to 1.58 | 2.14 | 0.21 | 0.995 | Br 49% |
| 51 | 1.55 to 1.60 | 2.17 | 0.22 | 0.995 | Br 53% |
| 52 | 1.57 to 1.62 | 2.14 | 0.18 | 0.995 | Br 51% |
| 53 | 1.59 to 1.64 | 2.24 | 0.21 | 0.994 | Br 54% |
| 54 | 1.61 to 1.66 | 2.27 | 0.17 | 0.994 | Br 55% |
| 55 | 1.62 to 1.67 | 2.32 | 0.16 | 0.994 | Br 57% |
| 56 | 1.63 to 1.69 | 2.32 | 0.14 | 0.994 | Br 60% |
| 57 | 1.65 to 1.73 | 2.28 | 0.11 | 0.994 | Br 63% |
| 58 | 1.67 to 1.74 | 2.25 | 0.11 | 0.994 | Br 65% |
| 59 | 1.68 to 1.77 | 2.13 | 0.11 | 0.994 | Br 65% |
| 60 | 1.69 to 1.79 | 2.13 | 0.13 | 0.994 | Br 65% |
| 61 | 1.73 to 1.82 | 2.12 | 0.14 | 0.993 | Br 66% |
| 62 | 1.75 to 1.83 | 2.11 | 0.14 | 0.993 | Br 66% |
| 63 | 1.77 to 1.85 | 2.09 | 0.10 | 0.993 | Br 67% |
| 64 | 1.80 to 1.87 | 2.06 | 0.12 | 0.993 | Br 65% |
| 65 | 1.83 to 1.88 | 2.01 | 0.10 | 0.993 | Br 64% |
| 66 | 1.85 to 1.91 | 2.03 | 0.15 | 0.993 | Br 65% |
| 67 | 1.88 to 1.94 | 2.12 | 0.17 | 0.992 | Br 65% |
| 68 | 1.90 to 1.97 | 2.10 | 0.21 | 0.992 | Br 63% |
| 69 | 1.93 to 2.04 | 2.12 | 0.20 | 0.992 | Br 66% |
| 70 | 1.94 to 2.07 | 2.05 | 0.17 | 0.992 | Br 68% |
| 71 | 1.99 to 2.13 | 2.00 | 0.18 | 0.991 | Br 67% |
| 72 | 2.03 to 2.17 | 1.98 | 0.17 | 0.991 | Br 70% |
| 73 | 2.15 to 2.20 | 1.92 | 0.07 | 0.990 | Br 88% |
| 74 | 2.18 to 2.22 | 1.98 | 0.09 | 0.990 | Br 85% |
| 75 | 2.23 to 2.27 | 1.97 | 0.05 | 0.989 | Br 79% |
| 76 | 2.23 to 2.28 | 1.97 | 0.07 | 0.989 | Br 80% |
| 77 | 2.24 to 2.32 | 1.72 | 0.13 | 0.989 | Br 83% |
| 78 | 2.27 to 2.33 | 1.67 | 0.13 | 0.989 | Br 85% |
| 79 | 2.31 to 2.37 | 1.64 | 0.09 | 0.988 | Br 85% |
| 80 | 2.33 to 2.39 | 1.61 | 0.09 | 0.988 | Br 85% |
| 81 | 2.36 to 2.45 | 1.79 | 0.12 | 0.988 | Br 85% |
| 82 | 2.40 to 2.46 | 1.73 | 0.14 | 0.987 | Br 88% |
| 83 | 2.42 to 2.50 | 1.67 | 0.18 | 0.987 | Br 87% |
| 84 | 2.47 to 2.52 | 1.63 | 0.15 | 0.987 | Br 87% |
| 85 | 2.50 to 2.60 | 1.84 | 0.13 | 0.986 | Br 89% |
| 86 | 2.53 to 2.63 | 1.96 | 0.09 | 0.986 | Br 86% |
| 87 | 2.62 to 2.72 | 1.87 | 0.15 | 0.985 | Br 82% |
| 88 | 2.66 to 2.75 | 1.70 | 0.19 | 0.985 | Br 85% |
| 89 | 2.70 to 2.78 | 1.41 | 0.17 | 0.984 | Br 88% |
| 90 | 2.73 to 2.80 | 1.39 | 0.16 | 0.984 | Br 88% |
| 91 | 2.77 to 2.84 | 1.30 | 0.17 | 0.983 | Br 87% |
| 92 | 2.78 to 2.86 | 1.28 | 0.19 | 0.983 | Br 86% |
| 93 | 2.83 to 2.90 | 1.43 | 0.07 | 0.983 | Br 92% |
| 94 | 2.86 to 2.91 | 1.48 | 0.06 | 0.982 | Br 92% |
| 95 | 2.88 to 2.97 | 1.41 | 0.06 | 0.982 | Br 87% |
| 96 | 2.92 to 2.99 | 1.41 | 0.04 | 0.982 | Br 84% |
| 97 | 2.95 to 3.04 | 1.26 | 0.10 | 0.981 | Br 86% |
| 98 | 2.99 to 3.08 | 1.04 | 0.13 | 0.981 | Br 92% |
| 99 | 3.08 to 3.14 | 1.00 | 0.12 | 0.980 | Br 94% |
| 100 | 3.10 to 3.17 | 0.91 | 0.06 | 0.979 | Br 96% |
| 101 | 3.15 to 3.25 | 0.86 | 0.03 | 0.978 | Br 96% |
| 102 | 3.24 to 3.29 | 0.80 | 0.09 | 0.978 | Br 96% |
| 103 | 3.28 to 3.35 | 0.62 | 0.13 | 0.977 | Br 92% |
| 104 | 3.31 to 3.36 | 0.55 | 0.10 | 0.977 | Br 90% |
| 105 | 3.35 to 3.42 | 0.61 | 0.12 | 0.976 | Br 93% |
| 106 | 3.37 to 3.43 | 0.73 | 0.08 | 0.976 | Br 95% |
| 107 | 3.42 to 3.48 | 0.77 | 0.05 | 0.975 | Br 92% |
| 108 | 3.44 to 3.51 | 0.77 | 0.05 | 0.975 | Br 91% |
| 109 | 3.50 to 3.57 | 0.77 | 0.07 | 0.974 | Br 89% |
| 110 | 3.53 to 3.63 | 0.71 | 0.08 | 0.973 | Br 87% |
| 111 | 3.59 to 3.67 | 0.78 | 0.08 | 0.972 | Br 80% |
| 112 | 3.64 to 3.70 | 0.75 | 0.06 | 0.972 | Br 76% |
| 113 | 3.69 to 3.73 | 0.76 | 0.09 | 0.971 | Br 62% |
| 114 | 3.70 to 3.75 | 0.77 | 0.07 | 0.971 | Br 67% |
| 115 | 3.72 to 3.77 | 0.76 | 0.07 | 0.971 | Br 73% |
| 116 | 3.73 to 3.79 | 0.74 | 0.05 | 0.970 | Br 72% |
| 117 | 3.76 to 3.85 | 0.91 | 0.12 | 0.970 | Br 54% |
| 118 | 3.80 to 3.87 | 0.94 | 0.08 | 0.969 | Br 58% |
| 119 | 3.83 to 3.99 | 0.83 | 0.08 | 0.968 | Br 69% |
| 120 | 3.96 to 4.03 | 0.87 | 0.11 | 0.967 | Br 63% |
| 121 | 4.05 to 4.12 | 0.87 | 0.05 | 0.965 | Cl 62% |
| 122 | 4.09 to 4.13 | 0.83 | 0.02 | 0.965 | Cl 55% |
| 123 | 4.20 to 4.26 | 0.95 | 0.02 | 0.963 | Cl 69% |
| 124 | 4.21 to 4.27 | 0.94 | 0.03 | 0.963 | Cl 68% |
| 125 | 4.24 to 4.32 | 0.78 | 0.09 | 0.962 | Cl 60% |
| 126 | 4.24 to 4.34 | 0.82 | 0.09 | 0.962 | Cl 63% |
| 127 | 4.48 to 4.56 | 0.79 | 0.05 | 0.958 | Br 85% |
| 128 | 4.50 to 4.57 | 0.80 | 0.06 | 0.957 | Br 85% |
| 129 | 5.03 to 5.06 | 0.60 | 0.01 | 0.947 | Br 97% |
| 130 | 5.04 to 5.10 | 0.60 | 0.04 | 0.947 | Br 89% |
| 131 | 5.11 to 5.35 | 0.75 | 0.04 | 0.944 | Fe 68% |
| 132 | 5.16 to 5.37 | 0.77 | 0.04 | 0.943 | Fe 68% |
| 133 | 5.87 to 5.99 | −0.26 | 0.02 | 0.928 | Fe 72% |
| 134 | 5.94 to 6.03 | −0.26 | 0.02 | 0.927 | Fe 72% |
| 135 | 6.36 to 6.51 | 0.80 | 0.01 | 0.916 | Fe 71% |
| 136 | 6.41 to 6.55 | 0.78 | 0.01 | 0.915 | Fe 72% |
| 137 | 7.04 to 7.20 | 0.71 | 0.15 | 0.899 | Sc 81% |
| 138 | 7.12 to 7.24 | 0.70 | 0.19 | 0.897 | Sc 80% |
| 139 | 7.27 to 7.52 | 0.17 | 0.17 | 0.891 | Sc 78% |
| 140 | 7.42 to 7.53 | 0.20 | 0.16 | 0.889 | Sc 71% |
| 141 | 7.51 to 7.56 | 0.62 | 0.02 | 0.887 | Cl 88% |
| 142 | 7.53 to 7.56 | 0.61 | 0.05 | 0.887 | Cl 85% |
| 143 | 9.55 to 9.67 | 0.52 | 0.00 | 0.825 | Sc 63% |
| 144 | 9.58 to 9.69 | 0.52 | 0.00 | 0.823 | Sc 63% |

#### Expansion to first order

Warming at a fixed cell builds up a thermal pressure, positive in compression, whose slope with temperature is Σ c·γᵢ/V over the modes, where c is a mode's heat capacity. Letting the cell yield turns that into α = S·Σ c·γ/V. At 300 K, Cv = 2.9360 k per atom and V = 31.063 Å³ per atom, so Cv/V = 1.3050 MPa/K.

| Direction | γ, weighted by heat capacity | Thermal pressure's slope (MPa/K) | α (10⁻⁶/K) |
| --- | --- | --- | --- |
| xx | 1.727 | 2.254 | 26.06 |
| yy | 1.628 | 2.124 | 35.90 |
| zz | 1.439 | 1.878 | 46.82 |
| yz | 0.086 | 0.112 | 26.41 |
| xz | 0.000 | 0.000 | 0.06 |
| xy | 0.000 | 0.000 | 0.04 |

The first three add up to a volume coefficient of 108.8×10⁻⁶/K, and the shears are engineering strains. The tensor's principal values are 26.1, 27.1, 55.6×10⁻⁶/K. Zero-point motion alone swells the static cell by 0.51% in volume. The heat capacity at constant pressure adds T·V·α·C·α, which is 0.1525 k per atom at 300 K.

| T (K) | γ = αBV/Cv | α along a (10⁻⁶/K) | along b | along c | α volume | Volume over the static one (%) | Cp (J/(K mol of atoms)) |
| --- | --- | --- | --- | --- | --- | --- | --- |
| 30 | 1.995 | 12.58 | 21.23 | 35.73 | 61.50 | 0.589 | 10.770 |
| 40 | 1.899 | 16.18 | 25.05 | 41.58 | 74.71 | 0.657 | 13.775 |
| 50 | 1.824 | 18.71 | 27.63 | 45.05 | 83.42 | 0.737 | 16.042 |
| 75 | 1.708 | 22.28 | 31.26 | 49.27 | 95.20 | 0.962 | 19.639 |
| 100 | 1.648 | 23.92 | 33.05 | 51.12 | 100.68 | 1.208 | 21.628 |
| 125 | 1.613 | 24.76 | 34.06 | 52.11 | 103.64 | 1.463 | 22.839 |
| 150 | 1.592 | 25.23 | 34.68 | 52.71 | 105.41 | 1.725 | 23.638 |
| 200 | 1.569 | 25.71 | 35.36 | 53.37 | 107.31 | 2.257 | 24.627 |
| 250 | 1.557 | 25.94 | 35.70 | 53.70 | 108.25 | 2.796 | 25.237 |
| 300 | 1.551 | 26.06 | 35.89 | 53.89 | 108.77 | 3.339 | 25.678 |
| 350 | 1.547 | 26.13 | 36.02 | 54.00 | 109.10 | 3.884 | 26.035 |
| 400 | 1.544 | 26.18 | 36.09 | 54.08 | 109.31 | 4.430 | 26.344 |
| 450 | 1.542 | 26.21 | 36.15 | 54.14 | 109.46 | 4.977 | 26.626 |
| 500 | 1.541 | 26.24 | 36.19 | 54.17 | 109.56 | 5.524 | 26.889 |

Under 30 K the mesh is too coarse for the few modes that count. By 600 K the strain from warming has passed 1.7% in the mean or 3% in one direction, and a theory of first order gives no value.

#### The quasi-harmonic approximation over volume

At each of these volumes the cell's shape and the atoms were relaxed in the static potential, and the phonons were calculated again. Energies are in meV per atom, the static one being measured from the static minimum.

| Change (%) | Volume (Å³/atom) | Static energy | Static pressure (GPa) | Lowest mode (THz) | Mean (THz) | Phonons' free energy at 0 K | 300 K | 600 K | 900 K | In the fit |
| --- | --- | --- | --- | --- | --- | --- | --- | --- | --- | --- |
| −3.5 | 29.975 | 2.42 | 0.744 | 0.10 | 2.740 | 17.00 | −80.50 | −269.88 | −499.53 | yes |
| −2.0 | 30.441 | 0.76 | 0.402 | 0.10 | 2.692 | 16.70 | −82.33 | −273.50 | −504.96 | yes |
| −1.0 | 30.752 | 0.19 | 0.193 | 0.10 | 2.660 | 16.50 | −83.56 | −275.93 | −508.59 | yes |
| 0.0 | 31.063 | 0.00 | 0.000 | 0.09 | 2.630 | 16.31 | −84.78 | −278.35 | −512.22 | yes |
| 1.0 | 31.373 | 0.18 | −0.179 | 0.09 | 2.601 | 16.14 | −85.95 | −280.68 | −515.71 | yes |
| 2.0 | 31.684 | 0.68 | −0.345 | 0.09 | 2.577 | 15.99 | −86.99 | −282.73 | −518.78 | yes |
| 3.5 | 32.150 | 2.03 | −0.571 | 0.08 | 2.541 | 15.76 | −88.69 | −286.11 | −523.84 | yes |
| 5.0 | 32.616 | 3.99 | −0.771 | 0.08 | 2.501 | 15.52 | −90.54 | −289.79 | −529.36 | yes |
| 7.0 | 33.237 | 7.46 | −1.005 | 0.05 | 2.438 | 15.13 | −94.44 | −297.53 | −540.94 | no |
| 9.5 | 34.014 | 12.79 | −1.198 | 0.06 | 2.411 | 14.96 | −95.13 | −298.89 | −542.97 | no |

Modes that are imaginary or under 0.1 THz are left out of the sums, and take their entropy with them. So the fit uses the longest run of volumes round the static one in which a real lowest mode keeps a third of its frequency, the share that is left out changes by under 0.05%, the cell relaxed, and the results lie on smooth curves.

The static energy is fitted by a third-order Birch–Murnaghan curve, which gives the calculated pressures within 0.01 GPa, and the phonons' free energy by a parabola, which misses it at 300 K by at most 0.095 meV per atom. Their sum F is least at the equilibrium volume. There B = V·∂²F/∂V², α = (∂s/∂V)/B with s the entropy, and Cp = Cv + T·V·B·α².

| T (K) | Volume (Å³/atom) | B (GPa) | α volume (10⁻⁶/K) | The same to first order | Cp (J/(K mol of atoms)) |
| --- | --- | --- | --- | --- | --- |
| 0 | 31.2170 | 18.5 | 0.0 | 0.0 | 0.000 |
| 50 | 31.2896 | 18.1 | 84.3 | 83.4 | 16.122 |
| 75 | 31.3615 | 17.8 | 97.3 | 95.2 | 19.705 |
| 100 | 31.4407 | 17.5 | 104.1 | 100.7 | 21.685 |
| 125 | 31.5246 | 17.3 | 108.5 | 103.6 | 22.893 |
| 150 | 31.6110 | 17.0 | 111.8 | 105.4 | 23.694 |
| 200 | 31.7926 | 16.4 | 116.9 | 107.3 | 24.700 |
| 250 | 31.9827 | 15.9 | 121.2 | 108.2 | 25.344 |
| 300 | 32.1800 | 15.3 | 125.3 | 108.8 | 25.837 |
| 350 | 32.3860 | 14.8 | 129.5 | 109.1 | 26.262 |
| 400 | 32.5998 | 14.2 | 133.8 | 109.3 | 26.659 |

By 450 K the least free energy has left the volumes in the fit, and no value is given.

#### Error bars

The first-order calculation was repeated with a supercell of 96 atoms, a mesh of 6×6×4 and strains of ±1.0%. Its lowest mode is 0.10 THz. At 300 K the two runs give the following.

| Run | α along a (10⁻⁶/K) | along b | along c | α volume | γ = αBV/Cv | Static B (GPa) | Cp (J/(K mol of atoms)) | Entropy (J/(K mol of atoms)) |
| --- | --- | --- | --- | --- | --- | --- | --- | --- |
| Main | 26.06 | 35.89 | 53.89 | 108.77 | 1.55 | 18.60 | 25.68 | 52.76 |
| Repeated | 24.17 | 34.99 | 58.04 | 108.94 | 1.55 | 18.62 | 25.68 | 52.96 |

The fit over volume was repeated without an outer volume.

| Fit | B (GPa) | α volume (10⁻⁶/K) |
| --- | --- | --- |
| All volumes | 15.33 | 125.35 |
| Without the smallest | 15.03 | 128.87 |
| Without the largest | 16.42 | 110.62 |

The potential was tested against r²SCAN+rVV10 (with 1 of the cell's spins up and 1 down, and U = 2.50 eV on Fe, from the calculation of U) in a cell of 48 atoms of ordering F2-1, at rest and with every atom moved at random by about 0.06 Å along each axis, one way and then the opposite way. The part of the forces that changes sign is harmonic, and the part that keeps its sign is anharmonic.

| Part | DFT's rms force (eV/Å) | The potential's over DFT's, by least squares | Rms miss |
| --- | --- | --- | --- |
| Harmonic | 0.2340 | 0.99 | 6% |
| Anharmonic | 0.0404 | 0.99 | 8% |

Scaling each set of constants to match DFT gives a further row. The expansion goes as the cubic constants over the square of the harmonic ones, γ as their plain ratio, B as the harmonic ones, and the entropy as −1.5R times their logarithm.

| Value | Source | Arithmetic | Change |
| --- | --- | --- | --- |
| Volume expansion, first order (10⁻⁶/K) | supercell, mesh and strain | 108.94 − 108.77 | 0.17 |
| Volume expansion, first order (10⁻⁶/K) | the two theories | 125.35 − 108.77 | 16.58 |
| Volume expansion, first order (10⁻⁶/K) | the potential against DFT | 108.77 × (0.99²/0.99 − 1) | −1.09 |
| Volume expansion, quasi-harmonic over volume (10⁻⁶/K) | the two theories | 108.77 − 125.35 | −16.58 |
| Volume expansion, quasi-harmonic over volume (10⁻⁶/K) | the fit's range | 110.62 − 125.35 | −14.73 |
| Volume expansion, quasi-harmonic over volume (10⁻⁶/K) | the potential against DFT | 125.35 × (0.99²/0.99 − 1) | −1.25 |
| Grüneisen parameter, αBV/Cv | supercell, mesh and strain | 1.55 − 1.55 | 0.00 |
| Grüneisen parameter, αBV/Cv | the two theories | 16.58 × 0.0143, which is BV/Cv in 10⁶ K | 0.24 |
| Grüneisen parameter, αBV/Cv | the potential against DFT | 1.55 × (0.99/0.99 − 1) | 0.00 |
| Cp (J/(K mol of atoms)) | supercell, mesh and strain | 25.68 − 25.68 | 0.00 |
| Cp (J/(K mol of atoms)) | the expansion's bar | 2 × 16.62/108.77 × 1.27, which is Cp − Cv | 0.39 |
| Vibrational entropy (J/(K mol of atoms)) | supercell, mesh and strain | 52.96 − 52.76 | 0.20 |
| Vibrational entropy (J/(K mol of atoms)) | the potential against DFT | 1.5R × ln 0.99 | −0.13 |
| Static bulk modulus (GPa) | supercell, mesh and strain | 18.62 − 18.60 | 0.02 |
| Static bulk modulus (GPa) | the potential against DFT | 18.60 × (1/0.99 − 1) | 0.19 |
| Bulk modulus, quasi-harmonic over volume (GPa) | the fit's range | 16.42 − 15.33 | 1.09 |
| Bulk modulus, quasi-harmonic over volume (GPa) | the potential against DFT | 15.33 × (1/0.99 − 1) | 0.15 |

A value's bar is the root of the sum of the squares of its changes, and at least one in the last place that is printed.

### Ordering F2-580

The ordering (P1, 48 atoms) was taken from DFT and relaxed again in the learned potential, since phonons need a structure at rest in the forces that are used. Its volume went from 31.560 to 31.154 Å³ per atom, a change of −1.3%, and the furthest that an atom moved within the cell was 0.079 Å. The conventional cell is then a = 9.194, b = 11.933 and c = 14.434 Å, with α = 70.8°, β = 89.9° and γ = 89.5°.

The force constants come from moving each of the 48 atoms of the primitive cell by ±0.02 Å along three axes, in a supercell of 288 atoms whose shortest repeat is 21.5 Å. On a mesh of 8×6×6 wave vectors, which avoids Γ, the frequencies reach 9.31 THz and average 2.63 THz. The lowest is 0.10 THz, so none is imaginary.

The mesh's modes are spread as follows, per atom of the crystal. Each mode is divided among the elements by their shares of its kinetic energy.

| Frequency (THz) | All | Cl | Sc | Fe | Br | Tl |
| --- | --- | --- | --- | --- | --- | --- |
| 0.00 to 0.31 | 0.0098 | 0.0002 | 0.0001 | 0.0002 | 0.0031 | 0.0062 |
| 0.31 to 0.62 | 0.1102 | 0.0013 | 0.0006 | 0.0009 | 0.0234 | 0.0840 |
| 0.62 to 0.93 | 0.2927 | 0.0022 | 0.0015 | 0.0021 | 0.0383 | 0.2485 |
| 0.93 to 1.24 | 0.3618 | 0.0025 | 0.0019 | 0.0026 | 0.0476 | 0.3073 |
| 1.24 to 1.55 | 0.2613 | 0.0042 | 0.0019 | 0.0027 | 0.0981 | 0.1544 |
| 1.55 to 1.86 | 0.3170 | 0.0097 | 0.0032 | 0.0048 | 0.1857 | 0.1136 |
| 1.86 to 2.17 | 0.1885 | 0.0084 | 0.0020 | 0.0031 | 0.1311 | 0.0439 |
| 2.17 to 2.48 | 0.1872 | 0.0079 | 0.0013 | 0.0011 | 0.1610 | 0.0158 |
| 2.48 to 2.79 | 0.1622 | 0.0063 | 0.0014 | 0.0019 | 0.1431 | 0.0095 |
| 2.79 to 3.10 | 0.1630 | 0.0073 | 0.0023 | 0.0024 | 0.1443 | 0.0068 |
| 3.10 to 3.41 | 0.1609 | 0.0060 | 0.0025 | 0.0027 | 0.1468 | 0.0029 |
| 3.41 to 3.72 | 0.1591 | 0.0177 | 0.0036 | 0.0030 | 0.1327 | 0.0021 |
| 3.72 to 4.03 | 0.1160 | 0.0360 | 0.0010 | 0.0065 | 0.0713 | 0.0012 |
| 4.03 to 4.34 | 0.0935 | 0.0414 | 0.0006 | 0.0037 | 0.0470 | 0.0008 |
| 4.34 to 4.65 | 0.0655 | 0.0251 | 0.0021 | 0.0005 | 0.0375 | 0.0004 |
| 4.65 to 4.96 | 0.0178 | 0.0131 | 0.0001 | 0.0001 | 0.0043 | 0.0002 |
| 4.96 to 5.27 | 0.0208 | 0.0009 | 0.0000 | 0.0058 | 0.0139 | 0.0001 |
| 5.27 to 5.59 | 0.0366 | 0.0033 | 0.0002 | 0.0165 | 0.0163 | 0.0003 |
| 5.59 to 5.90 | 0.0470 | 0.0054 | 0.0039 | 0.0194 | 0.0179 | 0.0004 |
| 5.90 to 6.21 | 0.0414 | 0.0074 | 0.0040 | 0.0149 | 0.0147 | 0.0003 |
| 6.21 to 6.52 | 0.0208 | 0.0005 | 0.0007 | 0.0146 | 0.0049 | 0.0002 |
| 6.52 to 6.83 | 0.0110 | 0.0067 | 0.0003 | 0.0033 | 0.0007 | 0.0000 |
| 6.83 to 7.14 | 0.0098 | 0.0060 | 0.0003 | 0.0030 | 0.0005 | 0.0001 |
| 7.14 to 7.45 | 0.0415 | 0.0009 | 0.0326 | 0.0007 | 0.0071 | 0.0003 |
| 7.45 to 7.76 | 0.0210 | 0.0007 | 0.0159 | 0.0006 | 0.0036 | 0.0001 |
| 7.76 to 8.07 | 0.0417 | 0.0118 | 0.0179 | 0.0075 | 0.0042 | 0.0002 |
| 8.38 to 8.69 | 0.0208 | 0.0086 | 0.0114 | 0.0003 | 0.0005 | 0.0001 |
| 9.00 to 9.31 | 0.0208 | 0.0085 | 0.0118 | 0.0001 | 0.0004 | 0.0001 |

#### Heat capacity and entropy

With x = hν/kT, a mode adds k·x²eˣ/(eˣ − 1)² to the heat capacity, k[x/(eˣ − 1) − ln(1 − e⁻ˣ)] to the entropy, and hν/2 + kT ln(1 − e⁻ˣ) to the free energy. These are averaged over the mesh, and given per atom. The mean square frequency is 10.38 THz², which corresponds to a Debye temperature of (h/k)·√(5⟨ν²⟩/3) = 200 K.

| T (K) | Free energy (meV) | Energy (meV) | Entropy (k) | Cv (k) | Cv (J/(g K)) |
| --- | --- | --- | --- | --- | --- |
| 0 | 16.31 | 16.31 | 0.0000 | 0.0000 | 0.0000 |
| 30 | 15.49 | 17.77 | 0.8800 | 1.2930 | 0.0933 |
| 40 | 14.55 | 19.04 | 1.3030 | 1.6477 | 0.1189 |
| 50 | 13.26 | 20.58 | 1.7006 | 1.9133 | 0.1380 |
| 75 | 8.63 | 25.20 | 2.5645 | 2.3305 | 0.1682 |
| 100 | 2.32 | 30.49 | 3.2689 | 2.5562 | 0.1844 |
| 125 | −5.37 | 36.15 | 3.8547 | 2.6884 | 0.1940 |
| 150 | −14.23 | 42.04 | 4.3527 | 2.7711 | 0.1999 |
| 200 | −34.80 | 54.20 | 5.1642 | 2.8631 | 0.2066 |
| 250 | −58.49 | 66.65 | 5.8086 | 2.9096 | 0.2099 |
| 300 | −84.70 | 79.25 | 6.3416 | 2.9361 | 0.2119 |
| 350 | −113.02 | 91.93 | 6.7955 | 2.9525 | 0.2130 |
| 400 | −143.17 | 104.68 | 7.1905 | 2.9634 | 0.2138 |
| 450 | −174.92 | 117.47 | 7.5400 | 2.9709 | 0.2144 |
| 500 | −208.10 | 130.28 | 7.8533 | 2.9763 | 0.2148 |
| 600 | −278.18 | 155.96 | 8.3967 | 2.9834 | 0.2153 |
| 700 | −352.57 | 181.69 | 8.8569 | 2.9878 | 0.2156 |
| 800 | −430.65 | 207.45 | 9.2561 | 2.9906 | 0.2158 |
| 900 | −511.96 | 233.23 | 9.6084 | 2.9925 | 0.2159 |
| 1000 | −596.14 | 259.02 | 9.9238 | 2.9939 | 0.2160 |

#### Stiffness

The cell was strained by ±0.6% in each of the six Voigt directions, with shears as engineering strains, and its atoms were relaxed each time. x, y and z are the Cartesian axes in which the conventional cell's unit vectors are a = (−1.000, 0.002, −0.001), b = (−0.006, 1.000, 0.000), c = (0.000, 0.329, −0.944). Stresses are in GPa, and positive in tension.

| Strain | xx | yy | zz | yz | xz | xy | Energy (meV/atom) | Largest shift (Å) |
| --- | --- | --- | --- | --- | --- | --- | --- | --- |
| +xx | 0.223 | 0.099 | 0.082 | 0.001 | 0.002 | 0.001 | 0.135 | 0.015 |
| −xx | −0.235 | −0.105 | −0.087 | −0.002 | −0.002 | 0.000 | 0.139 | 0.015 |
| +yy | 0.098 | 0.196 | 0.064 | 0.007 | −0.002 | 0.005 | 0.116 | 0.015 |
| −yy | −0.105 | −0.208 | −0.067 | −0.006 | 0.002 | −0.005 | 0.124 | 0.014 |
| +zz | 0.083 | 0.064 | 0.137 | 0.001 | 0.003 | 0.005 | 0.084 | 0.017 |
| −zz | −0.085 | −0.067 | −0.148 | 0.000 | −0.003 | −0.005 | 0.088 | 0.018 |
| +yz | 0.001 | 0.005 | 0.000 | 0.048 | 0.003 | −0.002 | 0.031 | 0.010 |
| −yz | −0.002 | −0.007 | −0.001 | −0.046 | −0.003 | 0.003 | 0.027 | 0.010 |
| +xz | 0.002 | −0.003 | 0.003 | 0.003 | 0.039 | 0.010 | 0.026 | 0.019 |
| −xz | −0.002 | 0.002 | −0.003 | −0.003 | −0.039 | −0.009 | 0.022 | 0.018 |
| +xy | 0.001 | 0.004 | 0.006 | −0.003 | 0.009 | 0.032 | 0.019 | 0.040 |
| −xy | −0.001 | −0.007 | −0.005 | 0.002 | −0.010 | −0.036 | 0.024 | 0.036 |

Each column of the stiffness is the difference between two such stresses over 0.012. So C₁₁ = (0.223 − (−0.235))/0.012 = 38.2 GPa. Making the matrix symmetric and giving it the relaxed structure's symmetry changes no entry by more than 0.1 GPa.

| C (GPa) | xx | yy | zz | yz | xz | xy |
| --- | --- | --- | --- | --- | --- | --- |
| xx | 38.2 | 17.0 | 14.1 | 0.3 | 0.4 | 0.2 |
| yy | 17.0 | 33.7 | 11.0 | 1.0 | −0.4 | 0.9 |
| zz | 14.1 | 11.0 | 23.7 | 0.1 | 0.5 | 0.9 |
| yz | 0.3 | 1.0 | 0.1 | 7.8 | 0.6 | −0.4 |
| xz | 0.4 | −0.4 | 0.5 | 0.6 | 6.5 | 1.6 |
| xy | 0.2 | 0.9 | 0.9 | −0.4 | 1.6 | 5.7 |

Its least eigenvalue is 4.3 GPa, so it resists every strain. Its inverse is the compliance S, and one over the sum of S's upper left nine entries is the static bulk modulus under even pressure, 18.4 GPa.

#### Grüneisen parameters

The force constants were calculated again in each of the twelve strained cells. A mode with eigenvector e and angular frequency ω then has γᵢ = −⟨e|∂D/∂εᵢ|e⟩/(2ω²) = −∂ln ω/∂εᵢ, where D is the dynamical matrix, and its volume parameter is the mean of γ along x, y and z. The optical modes at Γ are these. Modes within 0.005 THz share their mean. No separate long-range electric term is added to the phonons, so the splitting of longitudinal from transverse optical modes is missing at Γ and rough near it.

| Mode | THz | Mostly | γ xx | γ yy | γ zz | γ volume |
| --- | --- | --- | --- | --- | --- | --- |
| 4 | 0.41 | Tl 81% | −0.30 | 2.55 | 0.23 | 0.83 |
| 5 | 0.53 | Tl 82% | 3.42 | 1.84 | 1.57 | 2.28 |
| 6 | 0.58 | Tl 81% | 2.26 | 3.91 | 2.29 | 2.82 |
| 7 | 0.59 | Tl 81% | 1.22 | 2.69 | 2.42 | 2.11 |
| 8 | 0.65 | Tl 80% | 4.61 | 7.84 | 4.16 | 5.53 |
| 9 | 0.69 | Tl 74% | 1.61 | 2.71 | 2.06 | 2.13 |
| 10 | 0.72 | Tl 84% | 2.51 | 3.34 | 2.21 | 2.69 |
| 11 | 0.74 | Tl 87% | 3.25 | 4.53 | 3.99 | 3.92 |
| 12 | 0.76 | Tl 88% | 2.65 | 3.98 | 2.34 | 2.99 |
| 13 | 0.78 | Tl 89% | 1.87 | 2.69 | 2.28 | 2.28 |
| 14 | 0.78 | Tl 83% | 1.35 | 1.43 | 1.54 | 1.44 |
| 15 | 0.81 | Tl 81% | 2.26 | 2.07 | 1.17 | 1.83 |
| 16 | 0.82 | Tl 88% | 2.11 | 3.22 | 2.41 | 2.58 |
| 17 | 0.84 | Tl 91% | 2.95 | 2.89 | 3.05 | 2.96 |
| 18 | 0.85 | Tl 78% | 3.10 | 3.02 | 1.52 | 2.55 |
| 19 | 0.88 | Tl 89% | 2.12 | 2.92 | 2.61 | 2.55 |
| 20 | 0.90 | Tl 86% | 3.67 | 2.29 | 1.52 | 2.49 |
| 21 | 0.94 | Tl 86% | 3.01 | 2.11 | 2.50 | 2.54 |
| 22 | 0.96 | Tl 87% | 2.49 | 1.31 | 1.70 | 1.83 |
| 23 | 0.96 | Tl 89% | 2.54 | 1.68 | 3.35 | 2.52 |
| 24 | 0.99 | Tl 82% | 2.68 | 1.07 | 2.87 | 2.21 |
| 25 | 1.01 | Tl 74% | 2.79 | 2.23 | 1.39 | 2.14 |
| 26 | 1.05 | Tl 82% | 3.90 | 3.20 | 2.76 | 3.29 |
| 27 | 1.07 | Tl 90% | 2.85 | 2.04 | 3.61 | 2.84 |
| 28 | 1.07 | Tl 93% | 2.85 | 2.04 | 3.61 | 2.84 |
| 29 | 1.12 | Tl 87% | 0.64 | 1.36 | 0.70 | 0.90 |
| 30 | 1.12 | Tl 87% | 1.79 | 2.38 | 3.14 | 2.44 |
| 31 | 1.13 | Tl 90% | 2.69 | 1.59 | 2.98 | 2.42 |
| 32 | 1.15 | Tl 91% | 3.56 | 3.33 | 2.74 | 3.21 |
| 33 | 1.16 | Tl 89% | 1.35 | 1.92 | 2.45 | 1.91 |
| 34 | 1.19 | Tl 83% | 2.31 | 1.71 | 1.53 | 1.85 |
| 35 | 1.20 | Tl 86% | 2.55 | 1.88 | 2.41 | 2.28 |
| 36 | 1.21 | Tl 86% | 2.88 | 1.37 | 1.22 | 1.82 |
| 37 | 1.24 | Tl 50% | 2.22 | 2.77 | 2.18 | 2.39 |
| 38 | 1.25 | Tl 72% | 1.64 | 1.53 | 2.06 | 1.75 |
| 39 | 1.27 | Br 56% | 2.51 | 2.09 | 2.76 | 2.45 |
| 40 | 1.28 | Tl 77% | 2.71 | 1.62 | 1.73 | 2.02 |
| 41 | 1.29 | Tl 82% | 2.80 | 2.10 | 1.76 | 2.22 |
| 42 | 1.32 | Tl 82% | 3.17 | 1.94 | 1.72 | 2.28 |
| 43 | 1.34 | Tl 77% | 1.60 | 2.47 | 1.66 | 1.91 |
| 44 | 1.38 | Tl 65% | 1.65 | 0.35 | 1.99 | 1.33 |
| 45 | 1.43 | Br 53% | 1.71 | 2.38 | 3.25 | 2.45 |
| 46 | 1.46 | Br 56% | 2.26 | 2.11 | 3.07 | 2.48 |
| 47 | 1.48 | Tl 54% | 2.50 | 1.77 | 1.73 | 2.00 |
| 48 | 1.49 | Tl 53% | 1.77 | 2.22 | 2.09 | 2.03 |
| 49 | 1.54 | Tl 54% | 3.27 | 2.36 | 2.63 | 2.75 |
| 50 | 1.54 | Tl 51% | 2.57 | 3.37 | 1.51 | 2.48 |
| 51 | 1.57 | Br 47% | 2.51 | 1.75 | 3.26 | 2.51 |
| 52 | 1.59 | Br 49% | 2.36 | 1.78 | 2.16 | 2.10 |
| 53 | 1.59 | Br 61% | 3.79 | 2.25 | 2.79 | 2.94 |
| 54 | 1.62 | Br 64% | 2.63 | 1.12 | 3.36 | 2.37 |
| 55 | 1.63 | Br 58% | 3.53 | 2.01 | 3.34 | 2.96 |
| 56 | 1.65 | Br 58% | 3.31 | 2.09 | 2.10 | 2.50 |
| 57 | 1.65 | Br 49% | 3.31 | 2.09 | 2.10 | 2.50 |
| 58 | 1.68 | Tl 62% | 2.78 | 1.91 | 1.74 | 2.14 |
| 59 | 1.71 | Br 55% | 3.26 | 2.01 | 2.39 | 2.55 |
| 60 | 1.72 | Br 74% | 2.46 | 3.40 | 2.00 | 2.62 |
| 61 | 1.74 | Br 69% | 2.48 | 1.86 | 3.30 | 2.55 |
| 62 | 1.76 | Br 53% | 2.50 | 2.02 | 2.51 | 2.34 |
| 63 | 1.79 | Br 66% | 2.54 | 2.20 | 2.02 | 2.25 |
| 64 | 1.81 | Br 60% | 2.57 | 1.82 | 1.84 | 2.08 |
| 65 | 1.81 | Br 63% | 2.61 | 2.24 | 2.22 | 2.36 |
| 66 | 1.85 | Br 63% | 3.03 | 2.72 | 1.83 | 2.53 |
| 67 | 1.93 | Br 49% | 2.71 | 1.34 | 2.04 | 2.03 |
| 68 | 1.95 | Br 56% | 1.69 | 1.48 | 1.70 | 1.62 |
| 69 | 1.97 | Br 66% | 2.31 | 2.18 | 1.84 | 2.11 |
| 70 | 1.99 | Br 66% | 2.40 | 2.40 | 1.57 | 2.13 |
| 71 | 2.03 | Br 62% | 2.06 | 2.00 | 1.65 | 1.90 |
| 72 | 2.03 | Br 68% | 2.07 | 1.91 | 1.85 | 1.94 |
| 73 | 2.09 | Br 88% | 2.53 | 1.39 | 1.47 | 1.80 |
| 74 | 2.12 | Br 76% | 3.19 | 2.05 | 1.28 | 2.17 |
| 75 | 2.18 | Br 85% | 2.76 | 1.62 | 1.57 | 1.99 |
| 76 | 2.21 | Br 87% | 2.86 | 1.95 | 1.02 | 1.94 |
| 77 | 2.22 | Br 83% | 2.73 | 1.90 | 1.14 | 1.92 |
| 78 | 2.25 | Br 86% | 1.86 | 1.44 | 1.94 | 1.75 |
| 79 | 2.30 | Br 90% | 2.13 | 1.73 | 1.48 | 1.78 |
| 80 | 2.35 | Br 90% | 1.73 | 1.70 | 1.61 | 1.68 |
| 81 | 2.37 | Br 88% | 2.09 | 1.67 | 1.18 | 1.65 |
| 82 | 2.43 | Br 88% | 2.03 | 1.80 | 1.57 | 1.80 |
| 83 | 2.44 | Br 90% | 1.71 | 1.25 | 1.45 | 1.47 |
| 84 | 2.52 | Br 86% | 2.43 | 1.82 | 1.54 | 1.93 |
| 85 | 2.57 | Br 92% | 1.44 | 1.53 | 1.47 | 1.48 |
| 86 | 2.66 | Br 91% | 1.57 | 1.50 | 1.58 | 1.55 |
| 87 | 2.67 | Br 89% | 2.07 | 1.34 | 1.32 | 1.58 |
| 88 | 2.70 | Br 91% | 2.42 | 1.49 | 1.49 | 1.80 |
| 89 | 2.71 | Br 91% | 2.16 | 1.65 | 1.39 | 1.74 |
| 90 | 2.75 | Br 86% | 1.84 | 1.32 | 1.42 | 1.53 |
| 91 | 2.76 | Br 89% | 1.00 | 1.39 | 1.30 | 1.23 |
| 92 | 2.80 | Br 88% | 1.49 | 1.79 | 1.23 | 1.50 |
| 93 | 2.86 | Br 89% | 1.51 | 1.70 | 1.32 | 1.51 |
| 94 | 2.88 | Br 92% | 2.16 | 1.38 | 1.29 | 1.61 |
| 95 | 2.90 | Br 90% | 1.38 | 1.59 | 1.26 | 1.41 |
| 96 | 2.98 | Br 89% | 1.24 | 1.24 | 0.88 | 1.12 |
| 97 | 3.01 | Br 90% | 1.39 | 1.13 | 0.89 | 1.13 |
| 98 | 3.07 | Br 90% | 1.18 | 1.48 | 0.89 | 1.18 |
| 99 | 3.09 | Br 90% | 0.90 | 1.22 | 0.66 | 0.93 |
| 100 | 3.14 | Br 91% | 1.36 | 1.17 | 0.87 | 1.13 |
| 101 | 3.16 | Br 91% | 1.08 | 1.19 | 0.70 | 0.99 |
| 102 | 3.19 | Br 89% | 0.78 | 0.93 | 0.70 | 0.80 |
| 103 | 3.27 | Br 90% | 0.82 | 0.98 | 0.79 | 0.86 |
| 104 | 3.30 | Br 89% | 1.02 | 0.58 | 0.85 | 0.82 |
| 105 | 3.33 | Br 95% | 1.00 | 0.99 | 0.38 | 0.79 |
| 106 | 3.37 | Br 93% | 0.83 | 0.99 | 0.59 | 0.80 |
| 107 | 3.42 | Br 91% | 0.84 | 1.19 | 0.36 | 0.80 |
| 108 | 3.47 | Br 93% | 0.54 | 0.92 | 0.64 | 0.70 |
| 109 | 3.51 | Br 71% | 0.68 | 0.97 | 0.67 | 0.77 |
| 110 | 3.53 | Br 71% | 1.02 | 0.75 | 0.74 | 0.83 |
| 111 | 3.62 | Br 79% | 0.95 | 0.82 | 0.62 | 0.80 |
| 112 | 3.64 | Br 90% | 0.87 | 0.69 | 0.75 | 0.77 |
| 113 | 3.67 | Br 84% | 1.07 | 0.70 | 0.80 | 0.86 |
| 114 | 3.71 | Br 90% | 0.94 | 1.00 | 0.98 | 0.97 |
| 115 | 3.76 | Br 63% | 0.69 | 0.81 | 0.85 | 0.78 |
| 116 | 3.83 | Br 67% | 0.86 | 0.83 | 0.77 | 0.82 |
| 117 | 3.87 | Br 55% | 0.57 | 1.10 | 0.43 | 0.70 |
| 118 | 3.94 | Br 53% | 0.94 | 0.72 | 1.02 | 0.90 |
| 119 | 3.96 | Br 71% | 0.91 | 0.88 | 0.43 | 0.74 |
| 120 | 4.04 | Br 64% | 0.72 | 1.21 | 0.57 | 0.83 |
| 121 | 4.07 | Br 48% | 0.75 | 1.06 | 0.70 | 0.83 |
| 122 | 4.13 | Br 46% | 0.79 | 0.40 | 1.16 | 0.78 |
| 123 | 4.17 | Br 57% | 1.18 | 0.60 | 0.77 | 0.85 |
| 124 | 4.30 | Cl 59% | 0.82 | 1.30 | 0.65 | 0.92 |
| 125 | 4.43 | Br 81% | 0.82 | 1.08 | 0.51 | 0.80 |
| 126 | 4.51 | Br 55% | 1.19 | 0.79 | 0.69 | 0.89 |
| 127 | 4.57 | Cl 54% | 1.24 | 0.50 | 0.49 | 0.75 |
| 128 | 4.65 | Cl 76% | 0.84 | 1.98 | 0.33 | 1.05 |
| 129 | 5.19 | Br 67% | 0.92 | 0.96 | 0.20 | 0.69 |
| 130 | 5.36 | Fe 59% | 1.34 | 1.42 | 0.04 | 0.93 |
| 131 | 5.52 | Br 48% | 0.98 | 1.13 | 0.60 | 0.90 |
| 132 | 5.67 | Fe 64% | −0.69 | −0.18 | −0.18 | −0.35 |
| 133 | 5.72 | Br 52% | 0.70 | 0.78 | 0.26 | 0.58 |
| 134 | 6.00 | Fe 52% | −0.49 | 0.00 | 0.17 | −0.11 |
| 135 | 6.09 | Br 41% | −0.03 | 0.57 | 0.67 | 0.40 |
| 136 | 6.26 | Fe 69% | 0.47 | 1.04 | 1.45 | 0.99 |
| 137 | 6.77 | Cl 62% | 1.03 | 0.50 | −0.51 | 0.34 |
| 138 | 7.18 | Sc 79% | 0.24 | 0.64 | 0.10 | 0.32 |
| 139 | 7.29 | Sc 81% | 0.51 | 0.66 | −0.43 | 0.25 |
| 140 | 7.53 | Sc 65% | −0.11 | 0.26 | 0.35 | 0.17 |
| 141 | 7.92 | Cl 47% | 0.17 | 0.53 | 0.94 | 0.55 |
| 142 | 7.97 | Sc 77% | 0.44 | 0.90 | 1.05 | 0.79 |
| 143 | 8.46 | Sc 55% | 0.91 | 0.69 | −0.06 | 0.51 |
| 144 | 9.24 | Sc 56% | 0.00 | 0.62 | 0.80 | 0.47 |

Over the whole mesh, with the branches numbered by frequency at each wave vector:

| Branch | Range (THz) | Mean γ | Its standard deviation | Heat capacity at 300 K (k) | Mostly |
| --- | --- | --- | --- | --- | --- |
| 1 | 0.10 to 0.51 | 1.37 | 1.27 | 0.993 | Tl 69% |
| 2 | 0.13 to 0.54 | 1.83 | 0.64 | 1.000 | Tl 71% |
| 3 | 0.18 to 0.59 | 2.10 | 0.60 | 1.000 | Tl 74% |
| 4 | 0.43 to 0.60 | 2.10 | 0.47 | 0.999 | Tl 77% |
| 5 | 0.46 to 0.63 | 2.11 | 0.40 | 0.999 | Tl 80% |
| 6 | 0.51 to 0.65 | 2.30 | 0.57 | 0.999 | Tl 83% |
| 7 | 0.58 to 0.67 | 3.37 | 1.11 | 0.999 | Tl 85% |
| 8 | 0.60 to 0.71 | 3.01 | 0.81 | 0.999 | Tl 86% |
| 9 | 0.64 to 0.72 | 3.08 | 0.73 | 0.999 | Tl 86% |
| 10 | 0.66 to 0.75 | 2.80 | 0.70 | 0.999 | Tl 86% |
| 11 | 0.70 to 0.76 | 2.87 | 0.72 | 0.999 | Tl 87% |
| 12 | 0.72 to 0.78 | 2.89 | 0.48 | 0.999 | Tl 87% |
| 13 | 0.75 to 0.81 | 2.97 | 0.75 | 0.999 | Tl 85% |
| 14 | 0.77 to 0.83 | 2.60 | 0.56 | 0.999 | Tl 84% |
| 15 | 0.79 to 0.85 | 2.56 | 0.45 | 0.999 | Tl 84% |
| 16 | 0.81 to 0.87 | 2.52 | 0.37 | 0.998 | Tl 84% |
| 17 | 0.83 to 0.90 | 2.40 | 0.29 | 0.998 | Tl 83% |
| 18 | 0.84 to 0.91 | 2.48 | 0.27 | 0.998 | Tl 84% |
| 19 | 0.87 to 0.93 | 2.43 | 0.28 | 0.998 | Tl 83% |
| 20 | 0.90 to 0.95 | 2.45 | 0.26 | 0.998 | Tl 85% |
| 21 | 0.91 to 0.96 | 2.50 | 0.26 | 0.998 | Tl 84% |
| 22 | 0.94 to 0.99 | 2.57 | 0.23 | 0.998 | Tl 85% |
| 23 | 0.96 to 1.01 | 2.53 | 0.23 | 0.998 | Tl 85% |
| 24 | 0.99 to 1.03 | 2.46 | 0.22 | 0.998 | Tl 85% |
| 25 | 1.00 to 1.04 | 2.48 | 0.24 | 0.998 | Tl 84% |
| 26 | 1.02 to 1.06 | 2.45 | 0.31 | 0.998 | Tl 85% |
| 27 | 1.04 to 1.08 | 2.42 | 0.21 | 0.998 | Tl 86% |
| 28 | 1.05 to 1.10 | 2.37 | 0.21 | 0.998 | Tl 86% |
| 29 | 1.08 to 1.11 | 2.29 | 0.27 | 0.997 | Tl 86% |
| 30 | 1.09 to 1.14 | 2.34 | 0.25 | 0.997 | Tl 87% |
| 31 | 1.10 to 1.15 | 2.26 | 0.27 | 0.997 | Tl 87% |
| 32 | 1.11 to 1.16 | 2.26 | 0.26 | 0.997 | Tl 87% |
| 33 | 1.14 to 1.17 | 2.04 | 0.22 | 0.997 | Tl 87% |
| 34 | 1.16 to 1.19 | 2.00 | 0.23 | 0.997 | Tl 86% |
| 35 | 1.17 to 1.21 | 1.89 | 0.29 | 0.997 | Tl 86% |
| 36 | 1.19 to 1.23 | 2.05 | 0.27 | 0.997 | Tl 81% |
| 37 | 1.21 to 1.26 | 2.26 | 0.23 | 0.997 | Tl 78% |
| 38 | 1.23 to 1.27 | 2.24 | 0.28 | 0.997 | Tl 74% |
| 39 | 1.25 to 1.31 | 2.24 | 0.24 | 0.997 | Tl 69% |
| 40 | 1.27 to 1.35 | 2.19 | 0.22 | 0.996 | Tl 67% |
| 41 | 1.29 to 1.41 | 2.17 | 0.21 | 0.996 | Tl 59% |
| 42 | 1.31 to 1.42 | 2.14 | 0.25 | 0.996 | Tl 61% |
| 43 | 1.33 to 1.45 | 1.97 | 0.32 | 0.996 | Tl 62% |
| 44 | 1.37 to 1.48 | 1.94 | 0.29 | 0.996 | Tl 62% |
| 45 | 1.41 to 1.49 | 2.06 | 0.28 | 0.996 | Tl 57% |
| 46 | 1.43 to 1.51 | 2.11 | 0.27 | 0.995 | Tl 53% |
| 47 | 1.46 to 1.52 | 2.15 | 0.22 | 0.995 | Tl 53% |
| 48 | 1.47 to 1.54 | 2.22 | 0.22 | 0.995 | Tl 50% |
| 49 | 1.50 to 1.55 | 2.28 | 0.19 | 0.995 | Tl 50% |
| 50 | 1.51 to 1.57 | 2.37 | 0.22 | 0.995 | Tl 49% |
| 51 | 1.53 to 1.59 | 2.35 | 0.25 | 0.995 | Br 49% |
| 52 | 1.55 to 1.61 | 2.44 | 0.21 | 0.995 | Br 53% |
| 53 | 1.57 to 1.63 | 2.46 | 0.24 | 0.995 | Br 55% |
| 54 | 1.58 to 1.64 | 2.45 | 0.21 | 0.994 | Br 55% |
| 55 | 1.60 to 1.66 | 2.39 | 0.20 | 0.994 | Br 54% |
| 56 | 1.61 to 1.69 | 2.37 | 0.20 | 0.994 | Br 55% |
| 57 | 1.64 to 1.70 | 2.40 | 0.22 | 0.994 | Br 58% |
| 58 | 1.65 to 1.73 | 2.39 | 0.17 | 0.994 | Br 62% |
| 59 | 1.66 to 1.77 | 2.30 | 0.18 | 0.994 | Br 62% |
| 60 | 1.69 to 1.78 | 2.30 | 0.15 | 0.994 | Br 62% |
| 61 | 1.71 to 1.80 | 2.29 | 0.14 | 0.993 | Br 64% |
| 62 | 1.73 to 1.81 | 2.27 | 0.14 | 0.993 | Br 63% |
| 63 | 1.76 to 1.83 | 2.25 | 0.16 | 0.993 | Br 63% |
| 64 | 1.79 to 1.85 | 2.27 | 0.18 | 0.993 | Br 64% |
| 65 | 1.82 to 1.88 | 2.25 | 0.15 | 0.993 | Br 62% |
| 66 | 1.85 to 1.90 | 2.19 | 0.13 | 0.993 | Br 63% |
| 67 | 1.88 to 1.94 | 2.16 | 0.13 | 0.992 | Br 64% |
| 68 | 1.91 to 1.98 | 2.14 | 0.10 | 0.992 | Br 63% |
| 69 | 1.92 to 2.02 | 2.06 | 0.11 | 0.992 | Br 63% |
| 70 | 1.96 to 2.06 | 2.09 | 0.11 | 0.991 | Br 70% |
| 71 | 1.99 to 2.09 | 2.06 | 0.13 | 0.991 | Br 71% |
| 72 | 2.03 to 2.11 | 2.00 | 0.14 | 0.991 | Br 75% |
| 73 | 2.08 to 2.14 | 1.96 | 0.13 | 0.991 | Br 78% |
| 74 | 2.11 to 2.18 | 2.02 | 0.11 | 0.990 | Br 80% |
| 75 | 2.17 to 2.23 | 1.76 | 0.14 | 0.990 | Br 85% |
| 76 | 2.19 to 2.25 | 1.77 | 0.13 | 0.989 | Br 85% |
| 77 | 2.22 to 2.28 | 1.83 | 0.09 | 0.989 | Br 86% |
| 78 | 2.25 to 2.29 | 1.77 | 0.07 | 0.989 | Br 85% |
| 79 | 2.29 to 2.36 | 1.78 | 0.10 | 0.989 | Br 86% |
| 80 | 2.31 to 2.39 | 1.76 | 0.07 | 0.988 | Br 86% |
| 81 | 2.35 to 2.43 | 1.67 | 0.08 | 0.988 | Br 87% |
| 82 | 2.41 to 2.45 | 1.67 | 0.12 | 0.988 | Br 87% |
| 83 | 2.44 to 2.49 | 1.56 | 0.13 | 0.987 | Br 89% |
| 84 | 2.51 to 2.55 | 1.74 | 0.11 | 0.986 | Br 88% |
| 85 | 2.54 to 2.61 | 1.63 | 0.13 | 0.986 | Br 88% |
| 86 | 2.59 to 2.70 | 1.77 | 0.10 | 0.985 | Br 88% |
| 87 | 2.66 to 2.73 | 1.69 | 0.16 | 0.985 | Br 88% |
| 88 | 2.69 to 2.74 | 1.62 | 0.14 | 0.984 | Br 88% |
| 89 | 2.71 to 2.78 | 1.55 | 0.11 | 0.984 | Br 88% |
| 90 | 2.73 to 2.80 | 1.51 | 0.11 | 0.984 | Br 88% |
| 91 | 2.76 to 2.81 | 1.45 | 0.11 | 0.984 | Br 88% |
| 92 | 2.78 to 2.83 | 1.43 | 0.11 | 0.983 | Br 87% |
| 93 | 2.81 to 2.86 | 1.46 | 0.12 | 0.983 | Br 87% |
| 94 | 2.84 to 2.90 | 1.47 | 0.13 | 0.983 | Br 87% |
| 95 | 2.89 to 2.93 | 1.22 | 0.07 | 0.982 | Br 88% |
| 96 | 2.94 to 2.98 | 1.16 | 0.04 | 0.981 | Br 90% |
| 97 | 2.99 to 3.03 | 1.16 | 0.06 | 0.981 | Br 88% |
| 98 | 3.04 to 3.09 | 1.11 | 0.08 | 0.980 | Br 90% |
| 99 | 3.08 to 3.12 | 0.99 | 0.07 | 0.980 | Br 90% |
| 100 | 3.11 to 3.17 | 0.99 | 0.06 | 0.979 | Br 91% |
| 101 | 3.16 to 3.22 | 0.98 | 0.04 | 0.979 | Br 91% |
| 102 | 3.19 to 3.24 | 0.84 | 0.03 | 0.978 | Br 90% |
| 103 | 3.25 to 3.29 | 0.88 | 0.04 | 0.978 | Br 91% |
| 104 | 3.28 to 3.34 | 0.85 | 0.03 | 0.977 | Br 89% |
| 105 | 3.34 to 3.38 | 0.77 | 0.05 | 0.976 | Br 93% |
| 106 | 3.37 to 3.42 | 0.79 | 0.06 | 0.976 | Br 92% |
| 107 | 3.39 to 3.44 | 0.78 | 0.07 | 0.975 | Br 92% |
| 108 | 3.44 to 3.47 | 0.73 | 0.06 | 0.975 | Br 89% |
| 109 | 3.48 to 3.52 | 0.78 | 0.05 | 0.974 | Br 77% |
| 110 | 3.50 to 3.56 | 0.80 | 0.02 | 0.974 | Br 73% |
| 111 | 3.57 to 3.63 | 0.80 | 0.05 | 0.973 | Br 83% |
| 112 | 3.59 to 3.66 | 0.83 | 0.06 | 0.972 | Br 87% |
| 113 | 3.64 to 3.69 | 0.88 | 0.05 | 0.972 | Br 86% |
| 114 | 3.68 to 3.73 | 0.93 | 0.03 | 0.971 | Br 84% |
| 115 | 3.75 to 3.79 | 0.82 | 0.02 | 0.970 | Br 65% |
| 116 | 3.80 to 3.85 | 0.81 | 0.02 | 0.969 | Br 63% |
| 117 | 3.86 to 3.88 | 0.71 | 0.04 | 0.969 | Br 54% |
| 118 | 3.93 to 3.98 | 0.84 | 0.05 | 0.967 | Br 63% |
| 119 | 3.96 to 4.01 | 0.83 | 0.04 | 0.967 | Br 64% |
| 120 | 4.01 to 4.05 | 0.83 | 0.04 | 0.966 | Br 60% |
| 121 | 4.06 to 4.12 | 0.85 | 0.08 | 0.965 | Br 52% |
| 122 | 4.09 to 4.15 | 0.82 | 0.06 | 0.965 | Br 55% |
| 123 | 4.14 to 4.18 | 0.77 | 0.03 | 0.964 | Br 50% |
| 124 | 4.24 to 4.30 | 0.93 | 0.02 | 0.962 | Cl 59% |
| 125 | 4.42 to 4.49 | 0.84 | 0.03 | 0.959 | Br 78% |
| 126 | 4.50 to 4.54 | 0.86 | 0.06 | 0.958 | Cl 48% |
| 127 | 4.55 to 4.59 | 0.84 | 0.10 | 0.957 | Br 51% |
| 128 | 4.65 to 4.71 | 1.05 | 0.01 | 0.955 | Cl 74% |
| 129 | 5.19 to 5.25 | 0.68 | 0.01 | 0.944 | Br 67% |
| 130 | 5.36 to 5.45 | 0.86 | 0.03 | 0.940 | Br 51% |
| 131 | 5.52 to 5.62 | 0.81 | 0.09 | 0.937 | Fe 58% |
| 132 | 5.67 to 5.77 | 0.32 | 0.39 | 0.933 | Br 44% |
| 133 | 5.71 to 5.88 | −0.04 | 0.37 | 0.931 | Fe 48% |
| 134 | 5.89 to 6.06 | −0.15 | 0.24 | 0.927 | Fe 58% |
| 135 | 6.07 to 6.16 | 0.49 | 0.25 | 0.925 | Br 42% |
| 136 | 6.26 to 6.37 | 0.99 | 0.03 | 0.919 | Fe 70% |
| 137 | 6.77 to 6.92 | 0.31 | 0.03 | 0.906 | Cl 61% |
| 138 | 7.17 to 7.36 | 0.30 | 0.20 | 0.895 | Sc 78% |
| 139 | 7.27 to 7.47 | 0.24 | 0.20 | 0.892 | Sc 79% |
| 140 | 7.43 to 7.67 | 0.09 | 0.06 | 0.886 | Sc 76% |
| 141 | 7.85 to 7.96 | 0.60 | 0.02 | 0.877 | Cl 52% |
| 142 | 7.97 to 8.05 | 0.83 | 0.05 | 0.874 | Sc 76% |
| 143 | 8.45 to 8.63 | 0.46 | 0.04 | 0.858 | Sc 55% |
| 144 | 9.21 to 9.31 | 0.47 | 0.01 | 0.836 | Sc 57% |

#### Expansion to first order

Warming at a fixed cell builds up a thermal pressure, positive in compression, whose slope with temperature is Σ c·γᵢ/V over the modes, where c is a mode's heat capacity. Letting the cell yield turns that into α = S·Σ c·γ/V. At 300 K, Cv = 2.9361 k per atom and V = 31.154 Å³ per atom, so Cv/V = 1.3012 MPa/K.

| Direction | γ, weighted by heat capacity | Thermal pressure's slope (MPa/K) | α (10⁻⁶/K) |
| --- | --- | --- | --- |
| xx | 1.821 | 2.369 | 26.11 |
| yy | 1.707 | 2.221 | 36.79 |
| zz | 1.559 | 2.028 | 53.48 |
| yz | −0.114 | −0.148 | −27.43 |
| xz | 0.060 | 0.078 | 14.88 |
| xy | 0.023 | 0.030 | −16.02 |

The first three add up to a volume coefficient of 116.4×10⁻⁶/K, and the shears are engineering strains. The tensor's principal values are 21.8, 30.5, 64.1×10⁻⁶/K. Zero-point motion alone swells the static cell by 0.53% in volume. The heat capacity at constant pressure adds T·V·α·C·α, which is 0.1738 k per atom at 300 K.

| T (K) | γ = αBV/Cv | α along a (10⁻⁶/K) | along b | along c | α volume | Volume over the static one (%) | Cp (J/(K mol of atoms)) |
| --- | --- | --- | --- | --- | --- | --- | --- |
| 30 | 2.154 | 13.02 | 21.60 | 39.70 | 67.14 | 0.618 | 10.801 |
| 40 | 2.040 | 16.90 | 25.29 | 46.09 | 81.00 | 0.692 | 13.795 |
| 50 | 1.954 | 19.46 | 27.88 | 49.98 | 90.09 | 0.778 | 16.054 |
| 75 | 1.823 | 22.82 | 31.71 | 54.88 | 102.37 | 1.021 | 19.658 |
| 100 | 1.754 | 24.27 | 33.69 | 57.04 | 108.06 | 1.285 | 21.670 |
| 125 | 1.715 | 25.01 | 34.82 | 58.19 | 111.12 | 1.559 | 22.903 |
| 150 | 1.691 | 25.42 | 35.52 | 58.88 | 112.94 | 1.839 | 23.721 |
| 200 | 1.665 | 25.84 | 36.29 | 59.61 | 114.88 | 2.410 | 24.744 |
| 250 | 1.652 | 26.04 | 36.68 | 59.98 | 115.83 | 2.987 | 25.385 |
| 300 | 1.644 | 26.15 | 36.89 | 60.18 | 116.37 | 3.567 | 25.857 |
| 350 | 1.640 | 26.21 | 37.03 | 60.31 | 116.70 | 4.150 | 26.244 |
| 400 | 1.637 | 26.25 | 37.12 | 60.39 | 116.91 | 4.734 | 26.583 |
| 450 | 1.635 | 26.28 | 37.18 | 60.45 | 117.06 | 5.319 | 26.894 |

Under 30 K the mesh is too coarse for the few modes that count. By 500 K the strain from warming has passed 1.7% in the mean or 3% in one direction, and a theory of first order gives no value.

#### The quasi-harmonic approximation over volume

At each of these volumes the cell's shape and the atoms were relaxed in the static potential, and the phonons were calculated again. Energies are in meV per atom, the static one being measured from the static minimum.

| Change (%) | Volume (Å³/atom) | Static energy | Static pressure (GPa) | Lowest mode (THz) | Mean (THz) | Phonons' free energy at 0 K | 300 K | 600 K | 900 K | In the fit |
| --- | --- | --- | --- | --- | --- | --- | --- | --- | --- | --- |
| −3.5 | 30.064 | 2.39 | 0.731 | 0.11 | 2.734 | 16.96 | −80.76 | −270.38 | −500.29 | yes |
| −2.0 | 30.531 | 0.75 | 0.396 | 0.11 | 2.689 | 16.68 | −82.43 | −273.70 | −505.26 | yes |
| −1.0 | 30.843 | 0.18 | 0.192 | 0.10 | 2.659 | 16.50 | −83.54 | −275.90 | −508.55 | yes |
| 0.0 | 31.154 | 0.00 | 0.000 | 0.10 | 2.630 | 16.32 | −84.70 | −278.18 | −511.96 | yes |
| 1.0 | 31.466 | 0.17 | −0.177 | 0.09 | 2.598 | 16.12 | −86.10 | −280.96 | −516.12 | yes |
| 2.0 | 31.778 | 0.67 | −0.337 | 0.09 | 2.570 | 15.94 | −87.32 | −283.39 | −519.76 | yes |
| 3.5 | 32.245 | 1.98 | −0.556 | 0.08 | 2.531 | 15.70 | −89.05 | −286.82 | −524.91 | yes |
| 5.0 | 32.712 | 3.89 | −0.752 | 0.08 | 2.493 | 15.47 | −90.91 | −290.51 | −530.42 | yes |
| 7.0 | 33.335 | 7.26 | −0.975 | 0.07 | 2.446 | 15.17 | −93.38 | −295.42 | −537.78 | yes |
| 9.5 | 34.114 | 12.57 | −1.197 | 0.06 | 2.402 | 14.90 | −95.67 | −299.97 | −544.59 | no |

Modes that are imaginary or under 0.1 THz are left out of the sums, and take their entropy with them. So the fit uses the longest run of volumes round the static one in which a real lowest mode keeps a third of its frequency, the share that is left out changes by under 0.05%, the cell relaxed, and the results lie on smooth curves.

The static energy is fitted by a third-order Birch–Murnaghan curve, which gives the calculated pressures within 0.01 GPa, and the phonons' free energy by a parabola, which misses it at 300 K by at most 0.122 meV per atom. Their sum F is least at the equilibrium volume. There B = V·∂²F/∂V², α = (∂s/∂V)/B with s the entropy, and Cp = Cv + T·V·B·α².

| T (K) | Volume (Å³/atom) | B (GPa) | α volume (10⁻⁶/K) | The same to first order | Cp (J/(K mol of atoms)) |
| --- | --- | --- | --- | --- | --- |
| 0 | 31.3153 | 17.9 | 0.0 | 0.0 | 0.000 |
| 50 | 31.3930 | 17.4 | 89.9 | 90.1 | 16.141 |
| 75 | 31.4699 | 17.0 | 104.8 | 102.4 | 19.725 |
| 100 | 31.5566 | 16.6 | 113.5 | 108.1 | 21.729 |
| 125 | 31.6490 | 16.2 | 119.9 | 111.1 | 22.968 |
| 150 | 31.7455 | 15.8 | 125.2 | 112.9 | 23.804 |
| 200 | 31.9532 | 15.0 | 135.2 | 114.9 | 24.900 |
| 250 | 32.1781 | 14.1 | 145.5 | 115.8 | 25.673 |
| 300 | 32.4218 | 13.2 | 157.0 | 116.4 | 26.348 |
| 350 | 32.6884 | 12.3 | 170.4 | 116.7 | 27.032 |
| 400 | 32.9812 | 11.3 | 186.7 | 116.9 | 27.794 |
| 450 | 33.3067 | 10.3 | 207.0 | 117.1 | 28.703 |

By 500 K the least free energy has left the volumes in the fit, and no value is given.

#### Error bars

The first-order calculation was repeated with a supercell of 96 atoms, a mesh of 6×6×4 and strains of ±1.0%. Its lowest mode is 0.08 THz. At 300 K the two runs give the following.

| Run | α along a (10⁻⁶/K) | along b | along c | α volume | γ = αBV/Cv | Static B (GPa) | Cp (J/(K mol of atoms)) | Entropy (J/(K mol of atoms)) |
| --- | --- | --- | --- | --- | --- | --- | --- | --- |
| Main | 26.15 | 36.89 | 60.18 | 116.37 | 1.64 | 18.39 | 25.86 | 52.73 |
| Repeated | 24.94 | 39.73 | 60.19 | 116.63 | 1.65 | 18.38 | 25.88 | 52.88 |

The fit over volume was repeated without an outer volume.

| Fit | B (GPa) | α volume (10⁻⁶/K) |
| --- | --- | --- |
| All volumes | 13.21 | 156.98 |
| Without the smallest | 13.63 | 151.26 |
| Without the largest | 12.90 | 162.97 |

The potential was tested against r²SCAN+rVV10 (with parallel spins, and U = 2.50 eV on Fe, from the calculation of U) in a cell of 48 atoms of ordering F2-580, at rest and with every atom moved at random by about 0.06 Å along each axis, one way and then the opposite way. The part of the forces that changes sign is harmonic, and the part that keeps its sign is anharmonic.

| Part | DFT's rms force (eV/Å) | The potential's over DFT's, by least squares | Rms miss |
| --- | --- | --- | --- |
| Harmonic | 0.2478 | 1.01 | 5% |
| Anharmonic | 0.0549 | 1.02 | 5% |

Scaling each set of constants to match DFT gives a further row. The expansion goes as the cubic constants over the square of the harmonic ones, γ as their plain ratio, B as the harmonic ones, and the entropy as −1.5R times their logarithm.

| Value | Source | Arithmetic | Change |
| --- | --- | --- | --- |
| Volume expansion, first order (10⁻⁶/K) | supercell, mesh and strain | 116.63 − 116.37 | 0.26 |
| Volume expansion, first order (10⁻⁶/K) | the two theories | 156.98 − 116.37 | 40.61 |
| Volume expansion, first order (10⁻⁶/K) | the potential against DFT | 116.37 × (1.01²/1.02 − 1) | 0.01 |
| Volume expansion, quasi-harmonic over volume (10⁻⁶/K) | the two theories | 116.37 − 156.98 | −40.61 |
| Volume expansion, quasi-harmonic over volume (10⁻⁶/K) | the fit's range | 162.97 − 156.98 | 5.99 |
| Volume expansion, quasi-harmonic over volume (10⁻⁶/K) | the potential against DFT | 156.98 × (1.01²/1.02 − 1) | 0.02 |
| Grüneisen parameter, αBV/Cv | supercell, mesh and strain | 1.65 − 1.64 | 0.01 |
| Grüneisen parameter, αBV/Cv | the two theories | 40.61 × 0.0141, which is BV/Cv in 10⁶ K | 0.57 |
| Grüneisen parameter, αBV/Cv | the potential against DFT | 1.64 × (1.01/1.02 − 1) | −0.02 |
| Cp (J/(K mol of atoms)) | supercell, mesh and strain | 25.88 − 25.86 | 0.02 |
| Cp (J/(K mol of atoms)) | the expansion's bar | 2 × 40.61/116.37 × 1.45, which is Cp − Cv | 1.01 |
| Vibrational entropy (J/(K mol of atoms)) | supercell, mesh and strain | 52.88 − 52.73 | 0.15 |
| Vibrational entropy (J/(K mol of atoms)) | the potential against DFT | 1.5R × ln 1.01 | 0.12 |
| Static bulk modulus (GPa) | supercell, mesh and strain | 18.38 − 18.39 | −0.01 |
| Static bulk modulus (GPa) | the potential against DFT | 18.39 × (1/1.01 − 1) | −0.18 |
| Bulk modulus, quasi-harmonic over volume (GPa) | the fit's range | 13.63 − 13.21 | 0.42 |
| Bulk modulus, quasi-harmonic over volume (GPa) | the potential against DFT | 13.21 × (1/1.01 − 1) | −0.13 |

A value's bar is the root of the sum of the squares of its changes, and at least one in the last place that is printed.

### The polymorph's values

| At 300 K | Value | Error bar | The bar covers | Spread among orderings |
| --- | --- | --- | --- | --- |
| Volume expansion, first order (10⁻⁶/K) | 107.0 | ±17.1 | supercell, mesh and strain; the two theories; the potential against DFT | 3.7 |
| Volume expansion, quasi-harmonic over volume (10⁻⁶/K) | 124.0 | ±19.5 | the two theories; the fit's range; the potential against DFT | 11.2 |
| Grüneisen parameter, αBV/Cv | 1.52 | ±0.25 | supercell, mesh and strain; the two theories; the potential against DFT | 0.06 |
| Cp (J/(K mol of atoms)) | 25.64 | ±0.40 | supercell, mesh and strain; the expansion's bar | 0.09 |
| Vibrational entropy (J/(K mol of atoms)) | 52.75 | ±0.22 | supercell, mesh and strain; the potential against DFT | 0.01 |
| Static bulk modulus (GPa) | 18.5 | ±0.2 | supercell, mesh and strain; the potential against DFT | 0.1 |
| Bulk modulus, quasi-harmonic over volume (GPa) | 15.3 | ±0.6 | the fit's range; the potential against DFT | 0.7 |
| Cp (J/(g K)) | 0.222 | ±0.003 | supercell, mesh and strain; the expansion's bar | 0.001 |
| Debye temperature of the hot limit, from the mean square frequency (K) | 200 | not calculated | nothing | 0 |

The linear expansion of ordering F2-121 at 300 K, to first order and in 10⁻⁶/K, is:

| Run | Along a | Along b | Along c | Least principal value | Middle | Greatest |
| --- | --- | --- | --- | --- | --- | --- |
| Main | 18.5 | 35.9 | 58.8 | 11.4 | 30.9 | 61.7 |
| Repeated with other settings | 20.3 | 34.1 | 59.6 | 11.1 | 32.0 | 62.2 |

As a test, six supercells were drawn from the harmonic phonons' own distribution of displacements, with zero-point motion. This is the rms force that the harmonic constants miss in them, as a share of the whole, at the first of 100, 300 and 600 K where it passes 40%. A large share need not shift an element's mean frequency much.

| T (K) | All atoms of ordering F2-121 | Cl | Sc | Fe | Br | Tl |
| --- | --- | --- | --- | --- | --- | --- |
| 300 | 42% | 32% | 31% | 46% | 41% | 50% |

| T (K) | All atoms of ordering F2-1 | Cl | Sc | Fe | Br | Tl |
| --- | --- | --- | --- | --- | --- | --- |
| 300 | 40% | 32% | 28% | 35% | 39% | 49% |
| 600 | 57% | 41% | 37% | 50% | 57% | 66% |

| T (K) | All atoms of ordering F2-580 | Cl | Sc | Fe | Br | Tl |
| --- | --- | --- | --- | --- | --- | --- |
| 300 | 38% | 33% | 30% | 38% | 37% | 46% |
| 600 | 57% | 48% | 37% | 50% | 56% | 66% |

Each error bar is the weighted mean of the orderings' own. No bar covers anharmonicity beyond the quasi-harmonic level or the functional's error. The test against DFT enters only as overall ratios of the forces in a fixed cell, and strains nothing, so the potential's error can be far over these bars, most of all in the bulk modulus. The potential has no spins, so magnetic order, its heat capacity and its coupling to the lattice are left out. In ordering F2-121 42% of the rms force at 300 K isn't harmonic, so its values at that temperature and above are rough. In ordering F2-1 57% of the rms force at 600 K isn't harmonic, so its values at that temperature and above are rough. For Tl in ordering F2-1 49% of the rms force isn't harmonic at 300 K, so that element's motion is rough from there. In ordering F2-580 57% of the rms force at 600 K isn't harmonic, so its values at that temperature and above are rough. For Tl in ordering F2-580 46% of the rms force isn't harmonic at 300 K, so that element's motion is rough from there. No separate long-range electric term is added to the phonons, so the splitting of longitudinal from transverse optical modes is missing at Γ and rough near it. Values above room temperature assume that the phase survives.

## Thermal conductivity of the lattice of polymorph F2

The phonons here are calculated in the learned interatomic potential that was used for the structure search.

Phonons carry heat in two ways. Each mode travels as a particle until it is scattered, which gives κ = Σ c·v·v·τ/V from its heat capacity c, group velocity v and lifetime τ. Where branches lie closer together than their widths, heat also passes between them like a wave. That second part, the coherence, comes from the terms of the Green–Kubo formula that join two different branches at one wave vector, each weighted by a Lorentzian of their difference in frequency with the sum of their widths. It is negligible in simple crystals, but its share grows with temperature, and it can dominate in large or soft cells. Both need the modes' widths, and so the cubic part of the energy.

Polymorph F2 is an ensemble of orderings. The values are for ordering F2-121 (P1, 48 atoms), ordering F2-1 (P-1, 48 atoms) and ordering F2-580 (P1, 48 atoms), which stand for 51%, 39% and 9% of its weight at 300 K, each for itself and for any uncalculated orderings that are assigned to it. Its values are their averages with those weights, scaled to add up to one, at every temperature, and a spread is their weighted standard deviation. Each is a periodic ordering, so disorder within a crystal isn't included.

### Ordering F2-121

The structure (48 atoms in the primitive cell) is at rest in the potential, and its harmonic constants come from a supercell of 288 atoms.

#### How anharmonic it is

Six supercells were drawn at each temperature from the harmonic phonons' own distribution of displacements, with zero-point motion and without modes under 0.3 THz. The measure is the rms of the force that the harmonic constants miss, over the rms of the whole force. Perturbation theory is taken here to be rough where that passes 0.4.

| T (K) | All atoms | Cl | Sc | Fe | Br | Tl |
| --- | --- | --- | --- | --- | --- | --- |
| 100 | 0.220 | 0.227 | 0.191 | 0.236 | 0.212 | 0.256 |
| 300 | 0.419 | 0.320 | 0.313 | 0.455 | 0.413 | 0.501 |
| 600 | 0.541 | 0.468 | 0.377 | 0.434 | 0.530 | 0.635 |

#### Third-order force constants

Each atom of the primitive cell was moved by ±0.03 Å along each axis, together with each atom within 6.96 Å of it, in a supercell of 96 atoms. That took 84,960 supercells. From the force F on a third atom, Φ = −[F(+,+) − F(+,−) − F(−,+) + F(−,−)]/(4h²), where h is the step. The constants were kept for the 67,530 ordered sets of three atoms, the first in the primitive cell, that all lie within that range of one another. They should not depend on the order of the three, and averaging over the orders changed them by 5.41%. They should also sum to zero over any one atom, since moving the whole crystal costs nothing. The cut-off breaks that rule slightly, and restoring it changed them by 1.90%.

#### Widths

A mode decays into two others, or merges with one, at a rate given by the golden rule, and its width is that rate over 2π. The sum runs over a mesh of 80 wave vectors, of which 42 are distinct, with tetrahedra for the conservation of energy. Natural isotopes add a width that doesn't depend on temperature. Widths here are full widths in THz, and a lifetime is τ = 1/(2π × width). These are the optical modes at Γ. The rule fails for a mode that is wider than its frequency, and overstates the isotopes' width in a flat branch. No separate long-range electric term is added to the phonons, so the splitting of longitudinal from transverse optical modes is missing at Γ and rough near it.

| Mode | THz | Width at 100 K | 300 K | 600 K | From isotopes | Lifetime at 300 K (ps) |
| --- | --- | --- | --- | --- | --- | --- |
| 4 | 0.39 | 0.0152 | 0.0467 | 0.0937 | 0.0000 | 3.41 |
| 5 | 0.52 | 0.0356 | 0.1096 | 0.2197 | 0.0000 | 1.45 |
| 6 | 0.57 | 0.0210 | 0.0652 | 0.1307 | 0.0000 | 2.44 |
| 7 | 0.58 | 0.0189 | 0.0586 | 0.1176 | 0.0000 | 2.71 |
| 8 | 0.68 | 0.0367 | 0.1131 | 0.2269 | 0.0000 | 1.41 |
| 9 | 0.68 | 0.0273 | 0.0846 | 0.1697 | 0.0000 | 1.88 |
| 10 | 0.71 | 0.0462 | 0.1429 | 0.2868 | 0.0001 | 1.11 |
| 11 | 0.75 | 0.0304 | 0.0944 | 0.1895 | 0.0000 | 1.68 |
| 12 | 0.76 | 0.0354 | 0.1097 | 0.2200 | 0.0000 | 1.45 |
| 13 | 0.76 | 0.0323 | 0.1002 | 0.2011 | 0.0000 | 1.59 |
| 14 | 0.78 | 0.0295 | 0.0918 | 0.1842 | 0.0000 | 1.73 |
| 15 | 0.80 | 0.0384 | 0.1191 | 0.2389 | 0.0000 | 1.34 |
| 16 | 0.81 | 0.0279 | 0.0867 | 0.1739 | 0.0000 | 1.84 |
| 17 | 0.84 | 0.0394 | 0.1223 | 0.2453 | 0.0000 | 1.30 |
| 18 | 0.86 | 0.0330 | 0.1023 | 0.2052 | 0.0000 | 1.56 |
| 19 | 0.87 | 0.0307 | 0.0952 | 0.1910 | 0.0001 | 1.67 |
| 20 | 0.90 | 0.0240 | 0.0747 | 0.1500 | 0.0001 | 2.13 |
| 21 | 0.92 | 0.0425 | 0.1311 | 0.2630 | 0.0001 | 1.21 |
| 22 | 0.94 | 0.0285 | 0.0887 | 0.1781 | 0.0000 | 1.79 |
| 23 | 0.97 | 0.0292 | 0.0907 | 0.1820 | 0.0000 | 1.75 |
| 24 | 0.98 | 0.0365 | 0.1129 | 0.2265 | 0.0000 | 1.41 |
| 25 | 1.01 | 0.0568 | 0.1755 | 0.3520 | 0.0000 | 0.907 |
| 26 | 1.05 | 0.0340 | 0.1056 | 0.2120 | 0.0001 | 1.51 |
| 27 | 1.06 | 0.0336 | 0.1041 | 0.2088 | 0.0000 | 1.53 |
| 28 | 1.09 | 0.0302 | 0.0938 | 0.1882 | 0.0000 | 1.70 |
| 29 | 1.09 | 0.0370 | 0.1145 | 0.2297 | 0.0001 | 1.39 |
| 30 | 1.12 | 0.0397 | 0.1229 | 0.2465 | 0.0001 | 1.29 |
| 31 | 1.14 | 0.0279 | 0.0868 | 0.1741 | 0.0001 | 1.83 |
| 32 | 1.15 | 0.0354 | 0.1098 | 0.2203 | 0.0001 | 1.45 |
| 33 | 1.16 | 0.0268 | 0.0830 | 0.1665 | 0.0001 | 1.91 |
| 34 | 1.18 | 0.0280 | 0.0867 | 0.1739 | 0.0000 | 1.84 |
| 35 | 1.20 | 0.0279 | 0.0872 | 0.1751 | 0.0000 | 1.82 |
| 36 | 1.21 | 0.0258 | 0.0808 | 0.1622 | 0.0001 | 1.97 |
| 37 | 1.25 | 0.0306 | 0.0958 | 0.1925 | 0.0000 | 1.66 |
| 38 | 1.27 | 0.0760 | 0.2331 | 0.4672 | 0.0001 | 0.682 |
| 39 | 1.28 | 0.0504 | 0.1554 | 0.3115 | 0.0002 | 1.02 |
| 40 | 1.30 | 0.0335 | 0.1041 | 0.2089 | 0.0001 | 1.53 |
| 41 | 1.31 | 0.0483 | 0.1484 | 0.2975 | 0.0001 | 1.07 |
| 42 | 1.32 | 0.0306 | 0.0962 | 0.1933 | 0.0001 | 1.65 |
| 43 | 1.37 | 0.0473 | 0.1465 | 0.2938 | 0.0001 | 1.09 |
| 44 | 1.39 | 0.0568 | 0.1740 | 0.3487 | 0.0001 | 0.914 |
| 45 | 1.44 | 0.0731 | 0.2229 | 0.4465 | 0.0003 | 0.713 |
| 46 | 1.46 | 0.0725 | 0.2210 | 0.4427 | 0.0001 | 0.720 |
| 47 | 1.49 | 0.0611 | 0.1865 | 0.3736 | 0.0001 | 0.853 |
| 48 | 1.51 | 0.0612 | 0.1867 | 0.3740 | 0.0002 | 0.851 |
| 49 | 1.54 | 0.0963 | 0.2929 | 0.5865 | 0.0002 | 0.543 |
| 50 | 1.55 | 0.0593 | 0.1816 | 0.3640 | 0.0002 | 0.875 |
| 51 | 1.58 | 0.0589 | 0.1816 | 0.3642 | 0.0004 | 0.875 |
| 52 | 1.59 | 0.0717 | 0.2188 | 0.4383 | 0.0003 | 0.726 |
| 53 | 1.60 | 0.0895 | 0.2724 | 0.5455 | 0.0005 | 0.583 |
| 54 | 1.63 | 0.0755 | 0.2315 | 0.4640 | 0.0005 | 0.686 |
| 55 | 1.63 | 0.0761 | 0.2327 | 0.4663 | 0.0007 | 0.682 |
| 56 | 1.65 | 0.0944 | 0.2874 | 0.5756 | 0.0003 | 0.553 |
| 57 | 1.65 | 0.0792 | 0.2426 | 0.4863 | 0.0003 | 0.655 |
| 58 | 1.67 | 0.0568 | 0.1742 | 0.3492 | 0.0004 | 0.912 |
| 59 | 1.70 | 0.1095 | 0.3318 | 0.6643 | 0.0005 | 0.479 |
| 60 | 1.73 | 0.0817 | 0.2489 | 0.4987 | 0.0006 | 0.638 |
| 61 | 1.76 | 0.0863 | 0.2617 | 0.5239 | 0.0003 | 0.607 |
| 62 | 1.77 | 0.0606 | 0.1879 | 0.3772 | 0.0003 | 0.845 |
| 63 | 1.80 | 0.0846 | 0.2582 | 0.5173 | 0.0005 | 0.615 |
| 64 | 1.81 | 0.0564 | 0.1725 | 0.3456 | 0.0002 | 0.922 |
| 65 | 1.83 | 0.0958 | 0.2926 | 0.5862 | 0.0002 | 0.544 |
| 66 | 1.85 | 0.0806 | 0.2473 | 0.4957 | 0.0005 | 0.642 |
| 67 | 1.93 | 0.0665 | 0.2040 | 0.4090 | 0.0002 | 0.779 |
| 68 | 1.93 | 0.0810 | 0.2464 | 0.4935 | 0.0003 | 0.645 |
| 69 | 1.98 | 0.1014 | 0.3062 | 0.6129 | 0.0003 | 0.519 |
| 70 | 2.01 | 0.1127 | 0.3420 | 0.6849 | 0.0005 | 0.465 |
| 71 | 2.02 | 0.0971 | 0.2930 | 0.5865 | 0.0003 | 0.543 |
| 72 | 2.04 | 0.1071 | 0.3242 | 0.6491 | 0.0004 | 0.490 |
| 73 | 2.13 | 0.0988 | 0.3012 | 0.6035 | 0.0002 | 0.528 |
| 74 | 2.16 | 0.0970 | 0.2934 | 0.5872 | 0.0031 | 0.537 |
| 75 | 2.18 | 0.0850 | 0.2577 | 0.5160 | 0.0021 | 0.613 |
| 76 | 2.22 | 0.1001 | 0.3013 | 0.6030 | 0.0005 | 0.527 |
| 77 | 2.25 | 0.0853 | 0.2587 | 0.5182 | 0.0008 | 0.613 |
| 78 | 2.29 | 0.1190 | 0.3584 | 0.7171 | 0.0020 | 0.442 |
| 79 | 2.33 | 0.0988 | 0.2969 | 0.5941 | 0.0009 | 0.534 |
| 80 | 2.34 | 0.1028 | 0.3097 | 0.6197 | 0.0008 | 0.513 |
| 81 | 2.39 | 0.1158 | 0.3472 | 0.6945 | 0.0019 | 0.456 |
| 82 | 2.43 | 0.1295 | 0.3879 | 0.7757 | 0.0019 | 0.408 |
| 83 | 2.49 | 0.1364 | 0.4081 | 0.8161 | 0.0006 | 0.389 |
| 84 | 2.50 | 0.0889 | 0.2656 | 0.5310 | 0.0005 | 0.598 |
| 85 | 2.56 | 0.1335 | 0.3983 | 0.7962 | 0.0014 | 0.398 |
| 86 | 2.59 | 0.1070 | 0.3203 | 0.6406 | 0.0010 | 0.495 |
| 87 | 2.68 | 0.1127 | 0.3355 | 0.6706 | 0.0043 | 0.468 |
| 88 | 2.69 | 0.1144 | 0.3383 | 0.6758 | 0.0017 | 0.468 |
| 89 | 2.71 | 0.1079 | 0.3201 | 0.6397 | 0.0020 | 0.494 |
| 90 | 2.73 | 0.1001 | 0.2973 | 0.5942 | 0.0020 | 0.532 |
| 91 | 2.81 | 0.1000 | 0.2972 | 0.5938 | 0.0030 | 0.530 |
| 92 | 2.82 | 0.0826 | 0.2465 | 0.4929 | 0.0024 | 0.639 |
| 93 | 2.85 | 0.0756 | 0.2251 | 0.4500 | 0.0021 | 0.701 |
| 94 | 2.88 | 0.1094 | 0.3236 | 0.6464 | 0.0030 | 0.487 |
| 95 | 2.91 | 0.0882 | 0.2628 | 0.5254 | 0.0020 | 0.601 |
| 96 | 2.96 | 0.0871 | 0.2577 | 0.5149 | 0.0047 | 0.606 |
| 97 | 3.02 | 0.0760 | 0.2249 | 0.4492 | 0.0091 | 0.680 |
| 98 | 3.07 | 0.0711 | 0.2110 | 0.4217 | 0.0021 | 0.747 |
| 99 | 3.09 | 0.0690 | 0.2049 | 0.4095 | 0.0005 | 0.775 |
| 100 | 3.15 | 0.0745 | 0.2216 | 0.4429 | 0.0008 | 0.716 |
| 101 | 3.20 | 0.0851 | 0.2492 | 0.4974 | 0.0094 | 0.616 |
| 102 | 3.22 | 0.0687 | 0.2026 | 0.4046 | 0.0000 | 0.786 |
| 103 | 3.24 | 0.0678 | 0.2024 | 0.4048 | 0.0025 | 0.777 |
| 104 | 3.30 | 0.0486 | 0.1454 | 0.2910 | 0.0042 | 1.06 |
| 105 | 3.33 | 0.0488 | 0.1453 | 0.2904 | 0.0126 | 1.01 |
| 106 | 3.38 | 0.0673 | 0.1996 | 0.3991 | 0.0032 | 0.785 |
| 107 | 3.40 | 0.0770 | 0.2271 | 0.4535 | 0.0041 | 0.689 |
| 108 | 3.46 | 0.0592 | 0.1760 | 0.3519 | 0.0061 | 0.874 |
| 109 | 3.48 | 0.0892 | 0.2625 | 0.5243 | 0.0071 | 0.590 |
| 110 | 3.53 | 0.0672 | 0.2001 | 0.4002 | 0.0050 | 0.776 |
| 111 | 3.54 | 0.0660 | 0.1931 | 0.3853 | 0.0055 | 0.801 |
| 112 | 3.61 | 0.0596 | 0.1784 | 0.3570 | 0.0060 | 0.863 |
| 113 | 3.67 | 0.0801 | 0.2326 | 0.4639 | 0.0059 | 0.667 |
| 114 | 3.70 | 0.0755 | 0.2260 | 0.4522 | 0.0013 | 0.700 |
| 115 | 3.73 | 0.0644 | 0.1872 | 0.3733 | 0.0043 | 0.831 |
| 116 | 3.75 | 0.0635 | 0.1864 | 0.3721 | 0.0033 | 0.839 |
| 117 | 3.80 | 0.0648 | 0.1914 | 0.3822 | 0.0152 | 0.770 |
| 118 | 3.81 | 0.0708 | 0.2070 | 0.4131 | 0.0001 | 0.769 |
| 119 | 3.92 | 0.0452 | 0.1337 | 0.2671 | 0.0356 | 0.940 |
| 120 | 3.98 | 0.0602 | 0.1773 | 0.3542 | 0.0330 | 0.757 |
| 121 | 4.03 | 0.0534 | 0.1614 | 0.3233 | 0.0183 | 0.886 |
| 122 | 4.10 | 0.0706 | 0.2056 | 0.4101 | 0.0522 | 0.618 |
| 123 | 4.12 | 0.0638 | 0.1877 | 0.3750 | 0.0000 | 0.848 |
| 124 | 4.28 | 0.0655 | 0.1914 | 0.3821 | 0.0283 | 0.724 |
| 125 | 4.38 | 0.0586 | 0.1702 | 0.3395 | 0.0706 | 0.661 |
| 126 | 4.43 | 0.0470 | 0.1426 | 0.2858 | 0.0160 | 1.00 |
| 127 | 4.54 | 0.0537 | 0.1559 | 0.3109 | 0.4794 | 0.251 |
| 128 | 5.03 | 0.0551 | 0.1664 | 0.3334 | 0.0699 | 0.674 |
| 129 | 5.08 | 0.0725 | 0.2198 | 0.4404 | 0.0081 | 0.698 |
| 130 | 5.18 | 0.1273 | 0.3580 | 0.7114 | 0.0000 | 0.445 |
| 131 | 5.27 | 0.0937 | 0.2609 | 0.5179 | 0.0053 | 0.598 |
| 132 | 5.61 | 0.0574 | 0.1588 | 0.3150 | 0.0342 | 0.825 |
| 133 | 5.65 | 0.0570 | 0.1570 | 0.3113 | 0.0000 | 1.01 |
| 134 | 5.95 | 0.0604 | 0.1734 | 0.3456 | 0.0115 | 0.861 |
| 135 | 6.04 | 0.0506 | 0.1432 | 0.2852 | 0.0586 | 0.788 |
| 136 | 6.25 | 0.0717 | 0.1977 | 0.3920 | 0.0000 | 0.805 |
| 137 | 6.39 | 0.0872 | 0.2324 | 0.4592 | 0.0310 | 0.604 |
| 138 | 7.12 | 0.0373 | 0.1039 | 0.2065 | 0.0000 | 1.53 |
| 139 | 7.24 | 0.0460 | 0.1240 | 0.2454 | 0.0002 | 1.28 |
| 140 | 7.58 | 0.0345 | 0.0947 | 0.1877 | 0.0022 | 1.64 |
| 141 | 8.00 | 0.0509 | 0.1323 | 0.2605 | 0.2722 | 0.393 |
| 142 | 8.35 | 0.0188 | 0.0497 | 0.0981 | 0.0488 | 1.62 |
| 143 | 9.20 | 0.0381 | 0.0926 | 0.1808 | 0.1601 | 0.630 |
| 144 | 9.32 | 0.0387 | 0.0924 | 0.1800 | 0.0650 | 1.01 |

Over the whole mesh at 300 K, with the branches numbered by frequency and the means weighted by heat capacity:

| Branch | Mean THz | Heat capacity (kJ/(m³ K)) | Mean speed (km/s) | Mean width (THz) | Particle conductivity (mW/(m K)) |
| --- | --- | --- | --- | --- | --- |
| 1 | 0.35 | 8.9 | 0.750 | 0.0427 | 9.2 |
| 2 | 0.41 | 9.1 | 0.632 | 0.0439 | 10.1 |
| 3 | 0.47 | 9.1 | 0.595 | 0.0449 | 6.8 |
| 4 | 0.53 | 9.2 | 0.379 | 0.0531 | 1.9 |
| 5 | 0.56 | 9.2 | 0.400 | 0.0558 | 3.3 |
| 6 | 0.60 | 9.2 | 0.300 | 0.0653 | 1.2 |
| 7 | 0.64 | 9.2 | 0.270 | 0.0911 | 0.8 |
| 8 | 0.66 | 9.2 | 0.215 | 0.0958 | 0.7 |
| 9 | 0.69 | 9.2 | 0.165 | 0.1068 | 0.2 |
| 10 | 0.70 | 9.2 | 0.163 | 0.1165 | 0.2 |
| 11 | 0.73 | 9.2 | 0.145 | 0.1176 | 0.2 |
| 12 | 0.75 | 9.2 | 0.133 | 0.1044 | 0.1 |
| 13 | 0.78 | 9.2 | 0.150 | 0.0974 | 0.2 |
| 14 | 0.80 | 9.2 | 0.146 | 0.0946 | 0.1 |
| 15 | 0.82 | 9.2 | 0.164 | 0.0995 | 0.2 |
| 16 | 0.84 | 9.2 | 0.162 | 0.1006 | 0.2 |
| 17 | 0.86 | 9.2 | 0.177 | 0.1060 | 0.2 |
| 18 | 0.88 | 9.2 | 0.159 | 0.1101 | 0.2 |
| 19 | 0.89 | 9.2 | 0.141 | 0.1056 | 0.1 |
| 20 | 0.91 | 9.2 | 0.161 | 0.1064 | 0.2 |
| 21 | 0.93 | 9.2 | 0.121 | 0.0989 | 0.1 |
| 22 | 0.96 | 9.2 | 0.132 | 0.0966 | 0.1 |
| 23 | 0.98 | 9.2 | 0.114 | 0.0900 | 0.1 |
| 24 | 1.01 | 9.2 | 0.146 | 0.0938 | 0.1 |
| 25 | 1.03 | 9.2 | 0.155 | 0.1031 | 0.1 |
| 26 | 1.04 | 9.2 | 0.141 | 0.0942 | 0.2 |
| 27 | 1.07 | 9.2 | 0.100 | 0.0981 | 0.1 |
| 28 | 1.08 | 9.2 | 0.110 | 0.0902 | 0.1 |
| 29 | 1.10 | 9.2 | 0.142 | 0.0917 | 0.1 |
| 30 | 1.12 | 9.2 | 0.119 | 0.1008 | 0.1 |
| 31 | 1.13 | 9.2 | 0.115 | 0.1014 | 0.1 |
| 32 | 1.14 | 9.2 | 0.103 | 0.0968 | 0.1 |
| 33 | 1.16 | 9.2 | 0.081 | 0.0982 | 0.0 |
| 34 | 1.17 | 9.2 | 0.094 | 0.0995 | 0.1 |
| 35 | 1.19 | 9.2 | 0.087 | 0.0966 | 0.1 |
| 36 | 1.21 | 9.2 | 0.111 | 0.1095 | 0.1 |
| 37 | 1.23 | 9.2 | 0.155 | 0.1203 | 0.2 |
| 38 | 1.26 | 9.2 | 0.183 | 0.1239 | 0.2 |
| 39 | 1.29 | 9.2 | 0.186 | 0.1443 | 0.2 |
| 40 | 1.31 | 9.2 | 0.232 | 0.1587 | 0.2 |
| 41 | 1.35 | 9.2 | 0.230 | 0.1981 | 0.2 |
| 42 | 1.37 | 9.2 | 0.210 | 0.1878 | 0.2 |
| 43 | 1.40 | 9.2 | 0.227 | 0.1951 | 0.2 |
| 44 | 1.42 | 9.2 | 0.231 | 0.2071 | 0.2 |
| 45 | 1.45 | 9.2 | 0.195 | 0.2030 | 0.1 |
| 46 | 1.48 | 9.2 | 0.206 | 0.2004 | 0.1 |
| 47 | 1.50 | 9.2 | 0.182 | 0.2020 | 0.1 |
| 48 | 1.52 | 9.2 | 0.153 | 0.2087 | 0.1 |
| 49 | 1.54 | 9.2 | 0.145 | 0.2190 | 0.1 |
| 50 | 1.56 | 9.2 | 0.142 | 0.2206 | 0.1 |
| 51 | 1.57 | 9.2 | 0.142 | 0.2156 | 0.1 |
| 52 | 1.59 | 9.2 | 0.129 | 0.2214 | 0.0 |
| 53 | 1.61 | 9.2 | 0.135 | 0.2247 | 0.1 |
| 54 | 1.63 | 9.2 | 0.108 | 0.2342 | 0.0 |
| 55 | 1.64 | 9.2 | 0.132 | 0.2410 | 0.0 |
| 56 | 1.66 | 9.2 | 0.122 | 0.2249 | 0.0 |
| 57 | 1.68 | 9.2 | 0.139 | 0.2396 | 0.1 |
| 58 | 1.69 | 9.2 | 0.153 | 0.2392 | 0.1 |
| 59 | 1.72 | 9.2 | 0.171 | 0.2464 | 0.1 |
| 60 | 1.73 | 9.2 | 0.178 | 0.2441 | 0.1 |
| 61 | 1.76 | 9.2 | 0.211 | 0.2523 | 0.1 |
| 62 | 1.78 | 9.2 | 0.204 | 0.2492 | 0.1 |
| 63 | 1.80 | 9.2 | 0.212 | 0.2470 | 0.1 |
| 64 | 1.83 | 9.2 | 0.144 | 0.2375 | 0.1 |
| 65 | 1.86 | 9.2 | 0.149 | 0.2490 | 0.1 |
| 66 | 1.88 | 9.2 | 0.154 | 0.2490 | 0.1 |
| 67 | 1.91 | 9.2 | 0.180 | 0.2486 | 0.1 |
| 68 | 1.94 | 9.2 | 0.204 | 0.2744 | 0.1 |
| 69 | 1.97 | 9.2 | 0.162 | 0.2780 | 0.1 |
| 70 | 2.01 | 9.2 | 0.275 | 0.2957 | 0.2 |
| 71 | 2.05 | 9.2 | 0.286 | 0.2980 | 0.2 |
| 72 | 2.10 | 9.2 | 0.287 | 0.3079 | 0.2 |
| 73 | 2.15 | 9.2 | 0.092 | 0.2817 | 0.0 |
| 74 | 2.17 | 9.2 | 0.112 | 0.2838 | 0.0 |
| 75 | 2.19 | 9.2 | 0.124 | 0.2917 | 0.0 |
| 76 | 2.26 | 9.1 | 0.131 | 0.3029 | 0.0 |
| 77 | 2.28 | 9.1 | 0.124 | 0.3073 | 0.0 |
| 78 | 2.31 | 9.1 | 0.130 | 0.3127 | 0.0 |
| 79 | 2.35 | 9.1 | 0.131 | 0.3053 | 0.0 |
| 80 | 2.37 | 9.1 | 0.135 | 0.3144 | 0.0 |
| 81 | 2.40 | 9.1 | 0.124 | 0.3392 | 0.0 |
| 82 | 2.43 | 9.1 | 0.112 | 0.3463 | 0.0 |
| 83 | 2.48 | 9.1 | 0.110 | 0.3737 | 0.0 |
| 84 | 2.52 | 9.1 | 0.121 | 0.3857 | 0.0 |
| 85 | 2.57 | 9.1 | 0.123 | 0.3020 | 0.0 |
| 86 | 2.61 | 9.1 | 0.158 | 0.3215 | 0.0 |
| 87 | 2.68 | 9.1 | 0.156 | 0.3029 | 0.1 |
| 88 | 2.72 | 9.1 | 0.147 | 0.3091 | 0.0 |
| 89 | 2.74 | 9.1 | 0.127 | 0.3131 | 0.0 |
| 90 | 2.77 | 9.1 | 0.145 | 0.3095 | 0.0 |
| 91 | 2.80 | 9.1 | 0.133 | 0.2919 | 0.0 |
| 92 | 2.83 | 9.1 | 0.090 | 0.2762 | 0.0 |
| 93 | 2.85 | 9.1 | 0.122 | 0.2843 | 0.0 |
| 94 | 2.87 | 9.1 | 0.106 | 0.2834 | 0.0 |
| 95 | 2.90 | 9.1 | 0.084 | 0.2696 | 0.0 |
| 96 | 2.96 | 9.1 | 0.104 | 0.2879 | 0.0 |
| 97 | 3.03 | 9.1 | 0.062 | 0.2307 | 0.0 |
| 98 | 3.07 | 9.1 | 0.099 | 0.2104 | 0.0 |
| 99 | 3.11 | 9.1 | 0.096 | 0.2106 | 0.0 |
| 100 | 3.16 | 9.1 | 0.075 | 0.2371 | 0.0 |
| 101 | 3.20 | 9.0 | 0.100 | 0.2370 | 0.0 |
| 102 | 3.25 | 9.0 | 0.084 | 0.2186 | 0.0 |
| 103 | 3.28 | 9.0 | 0.110 | 0.2094 | 0.0 |
| 104 | 3.32 | 9.0 | 0.080 | 0.1636 | 0.0 |
| 105 | 3.34 | 9.0 | 0.088 | 0.1612 | 0.0 |
| 106 | 3.37 | 9.0 | 0.118 | 0.1824 | 0.0 |
| 107 | 3.40 | 9.0 | 0.090 | 0.2033 | 0.0 |
| 108 | 3.45 | 9.0 | 0.077 | 0.2520 | 0.0 |
| 109 | 3.48 | 9.0 | 0.112 | 0.2202 | 0.0 |
| 110 | 3.52 | 9.0 | 0.118 | 0.2139 | 0.0 |
| 111 | 3.56 | 9.0 | 0.137 | 0.2055 | 0.1 |
| 112 | 3.61 | 9.0 | 0.121 | 0.1946 | 0.0 |
| 113 | 3.65 | 9.0 | 0.102 | 0.2202 | 0.0 |
| 114 | 3.68 | 9.0 | 0.083 | 0.2318 | 0.0 |
| 115 | 3.72 | 9.0 | 0.092 | 0.1953 | 0.0 |
| 116 | 3.74 | 9.0 | 0.117 | 0.1818 | 0.0 |
| 117 | 3.79 | 9.0 | 0.101 | 0.2145 | 0.0 |
| 118 | 3.85 | 9.0 | 0.166 | 0.1934 | 0.1 |
| 119 | 3.92 | 8.9 | 0.074 | 0.1920 | 0.0 |
| 120 | 3.97 | 8.9 | 0.090 | 0.1611 | 0.0 |
| 121 | 4.02 | 8.9 | 0.086 | 0.1765 | 0.0 |
| 122 | 4.10 | 8.9 | 0.105 | 0.2203 | 0.0 |
| 123 | 4.13 | 8.9 | 0.069 | 0.2728 | 0.0 |
| 124 | 4.26 | 8.9 | 0.073 | 0.2451 | 0.0 |
| 125 | 4.36 | 8.9 | 0.086 | 0.2297 | 0.0 |
| 126 | 4.44 | 8.9 | 0.109 | 0.1733 | 0.0 |
| 127 | 4.53 | 8.9 | 0.036 | 0.4948 | 0.0 |
| 128 | 5.03 | 8.8 | 0.054 | 0.2423 | 0.0 |
| 129 | 5.07 | 8.8 | 0.094 | 0.2194 | 0.0 |
| 130 | 5.30 | 8.7 | 0.464 | 0.2915 | 0.4 |
| 131 | 5.41 | 8.7 | 0.535 | 0.2102 | 0.8 |
| 132 | 5.59 | 8.7 | 0.090 | 0.1983 | 0.0 |
| 133 | 5.75 | 8.6 | 0.592 | 0.1436 | 1.4 |
| 134 | 5.94 | 8.6 | 0.483 | 0.1901 | 0.7 |
| 135 | 6.04 | 8.6 | 0.149 | 0.2184 | 0.1 |
| 136 | 6.27 | 8.5 | 0.073 | 0.2429 | 0.0 |
| 137 | 6.41 | 8.5 | 0.171 | 0.2287 | 0.1 |
| 138 | 7.21 | 8.3 | 0.278 | 0.1077 | 0.4 |
| 139 | 7.33 | 8.3 | 0.523 | 0.0947 | 1.7 |
| 140 | 7.57 | 8.2 | 0.542 | 0.0818 | 1.9 |
| 141 | 8.00 | 8.1 | 0.179 | 0.3622 | 0.1 |
| 142 | 8.46 | 8.0 | 0.414 | 0.1139 | 1.0 |
| 143 | 9.20 | 7.7 | 0.300 | 0.1874 | 0.3 |
| 144 | 9.33 | 7.7 | 0.402 | 0.1247 | 0.7 |

The heat capacity comes to 1.30 MJ/(m³ K), and the last column to 0.0526 W/(m K). The mean mode moves at 0.17 km/s and has a width of 0.20 THz, against a mean spacing between branches of 9.46/144 = 0.066 THz. Weighted by the particle conductivity, the median speed is 0.81 km/s, the median lifetime 3.3 ps and the median mean free path 2.4 nm.

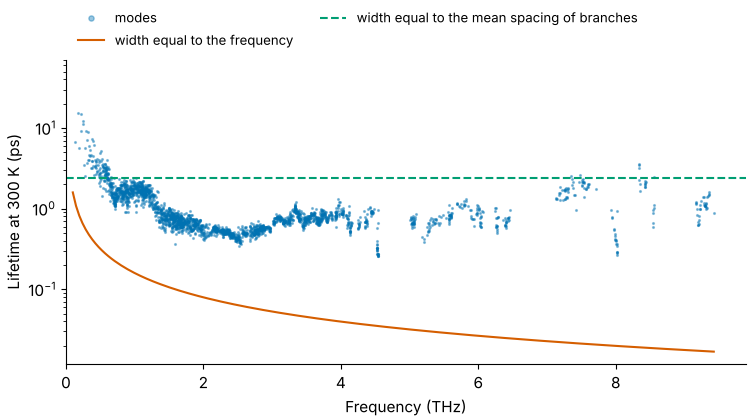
The lifetimes at 300 K of 2,500 modes of ordering F2-121, picked at random from the mesh's distinct wave vectors. Modes below the dashed line overlap their neighbours, as do some above it where branches crowd. Below the solid line a mode would hardly oscillate, and none of those drawn lies there.

#### The conductivity

Conductivities are in W/(m K). x, y and z are the Cartesian axes in which the conventional cell's unit vectors are a = (1.000, 0.000, 0.000), b = (0.003, 1.000, 0.000), c = (0.001, 0.329, 0.944).

| T (K) | xx | yy | zz | yz | xz | xy | Mean as particles | Mean between branches | Mean in total | Width ÷ frequency, capped at 100%, mean by heat capacity |
| --- | --- | --- | --- | --- | --- | --- | --- | --- | --- | --- |
| 50 | 0.371 | 0.352 | 0.359 | −0.066 | 0.006 | 0.003 | 0.278 | 0.083 | 0.361 | 1.8% |
| 100 | 0.259 | 0.252 | 0.246 | −0.044 | 0.005 | −0.001 | 0.142 | 0.110 | 0.252 | 3.4% |
| 150 | 0.225 | 0.220 | 0.211 | −0.037 | 0.005 | −0.002 | 0.099 | 0.120 | 0.219 | 5.0% |
| 200 | 0.207 | 0.204 | 0.192 | −0.032 | 0.004 | −0.002 | 0.077 | 0.124 | 0.201 | 6.5% |
| 300 | 0.188 | 0.186 | 0.173 | −0.026 | 0.003 | −0.002 | 0.053 | 0.130 | 0.182 | 9.7% |
| 400 | 0.179 | 0.178 | 0.164 | −0.023 | 0.002 | −0.002 | 0.040 | 0.134 | 0.174 | 12.9% |
| 500 | 0.173 | 0.173 | 0.160 | −0.021 | 0.002 | −0.002 | 0.032 | 0.136 | 0.169 | 16.1% |
| 600 | 0.169 | 0.170 | 0.157 | −0.020 | 0.002 | −0.002 | 0.027 | 0.138 | 0.165 | 19.3% |
| 750 | 0.165 | 0.166 | 0.155 | −0.018 | 0.001 | −0.001 | 0.022 | 0.140 | 0.162 | 24.1% |
| 900 | 0.162 | 0.163 | 0.154 | −0.016 | 0.001 | −0.001 | 0.018 | 0.142 | 0.160 | 28.9% |

At 300 K the principal values are 0.152, 0.188 and 0.207, and the terms between branches give 71% of the mean. From 300 to 600 K the mean goes as T to the power −0.14, where particles with a classical heat capacity would give −1. The value at 50 K hangs on few modes, and is the least sure.

With the heat capacity C, the mean conductivity gives the diffusivity κ/C, which sets how fast a change of temperature spreads, and the effusivity √(κC), which sets how much heat a surface takes up.

| T (K) | κ (W/(m K)) | C (MJ/(m³ K)) | Diffusivity (mm²/s) | Effusivity (W √s/(m² K)) |
| --- | --- | --- | --- | --- |
| 100 | 0.252 | 1.13 | 0.222 | 530 |
| 300 | 0.182 | 1.30 | 0.140 | 490 |
| 600 | 0.165 | 1.32 | 0.125 | 470 |

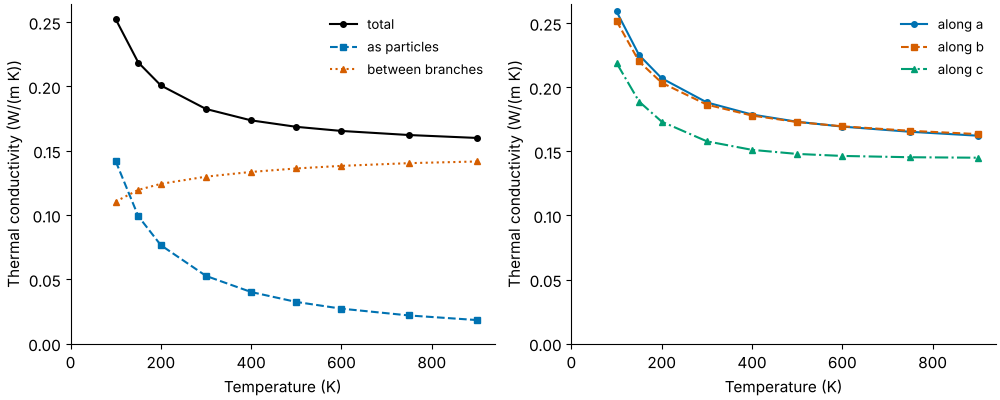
The lattice's thermal conductivity of ordering F2-121, from the first run (on a mesh, with Lorentzian lines), as the mean over directions with its two parts (left), and in total along the conventional cell's axes (right).

#### Which phonons carry it

| Frequency (THz) | Particle conductivity at 300 K (mW/(m K)) |
| --- | --- |
| 0.00 to 0.47 | 25.1 |
| 0.47 to 0.95 | 10.9 |
| 0.95 to 1.42 | 2.8 |
| 1.42 to 1.90 | 1.7 |
| 1.90 to 2.37 | 1.0 |
| 2.37 to 2.84 | 0.4 |
| 2.84 to 3.32 | 0.3 |
| 3.32 to 3.79 | 0.4 |
| 3.79 to 4.26 | 0.2 |
| 4.26 to 4.74 | 0.1 |
| 4.74 to 5.21 | 0.0 |
| 5.21 to 5.69 | 1.2 |
| 5.69 to 6.16 | 2.2 |
| 6.16 to 6.63 | 0.1 |
| 6.63 to 7.11 | 0.0 |
| 7.11 to 7.58 | 3.6 |
| 7.58 to 8.05 | 0.6 |
| 8.05 to 8.53 | 0.8 |
| 8.53 to 9.00 | 0.2 |
| 9.00 to 9.48 | 1.0 |

| Mean free path up to (nm) | Share of the particle conductivity |
| --- | --- |
| 0.060 | 0.5% |
| 0.12 | 3.3% |
| 0.24 | 9.3% |
| 0.48 | 18.0% |
| 0.96 | 28.0% |
| 1.9 | 44.6% |
| 3.9 | 62.5% |
| 7.7 | 78.1% |
| 15 | 95.0% |

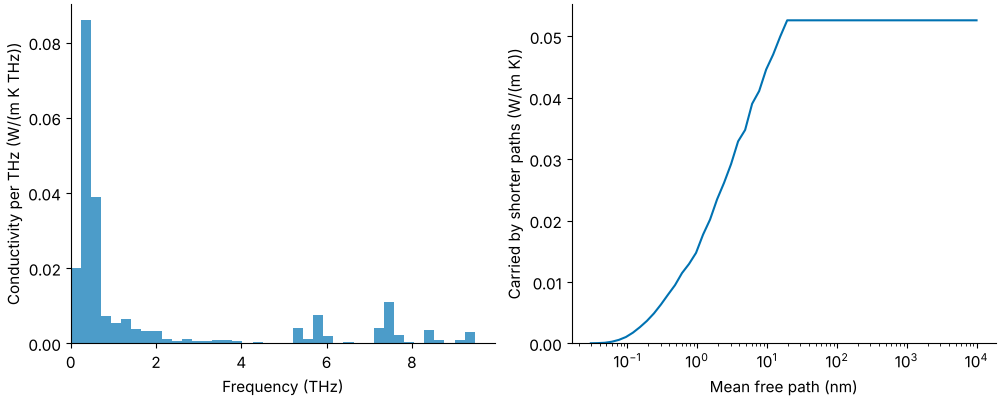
Which phonons of ordering F2-121 carry the particle part of the conductivity at 300 K, by frequency (left) and accumulated over mean free path (right). Half of it comes from under 0.5 THz, and half from paths shorter than 2.4 nm.

Walls a distance L apart add a rate of about v/L to each mode. This is the mean conductivity with them, taking the terms between branches as unchanged, beside that of an isotopically pure crystal.

| T (K) | Large crystal | L = 10 nm | L = 30 nm | L = 100 nm | L = 1,000 nm | No isotopes |
| --- | --- | --- | --- | --- | --- | --- |
| 100 | 0.252 | 0.187 | 0.214 | 0.236 | 0.250 | 0.256 |
| 300 | 0.182 | 0.170 | 0.177 | 0.180 | 0.182 | 0.185 |
| 600 | 0.165 | 0.161 | 0.164 | 0.165 | 0.165 | 0.166 |

#### Convergence

At 300 K, as means over directions in W/(m K):

| Run | Wave vectors | Range of the constants (Å) | As particles | Between branches | Total |
| --- | --- | --- | --- | --- | --- |
| Main | 80 | 6.96 | 0.053 | 0.130 | 0.182 |
| Coarser mesh | 36 | 6.96 | 0.046 | 0.129 | 0.174 |
| Coarser mesh and shorter range | 36 | 5.70 | 0.054 | 0.127 | 0.181 |

The bar below also uses the test against r²SCAN+rVV10 that was made for the thermal expansion, in which the potential's harmonic forces were 0.99 times DFT's, and its anharmonic ones 1.00 times.

The runs' differences give an error bar on the mean at 300 K. Where the finer mesh gives more, what a mesh misses is taken to go as its spacing. The particle part goes as the harmonic constants to the power 3.5, over the square of the cubic ones, and the coherence roughly as the root of the harmonic ones. Scaling each set to match DFT's forces gives the last two rows.

| Source | Arithmetic | Change (W/(m K)) |
| --- | --- | --- |
| Mesh, carried on to an endless one | (0.182 − 0.174)/(∛(80/36) − 1) | 0.026 |
| Range of the constants | 0.181 − 0.174 | 0.007 |
| The potential against DFT, in the particle part | 0.053 × (1.00²/0.99^3.5 − 1) | 0.002 |
| The potential against DFT, in the coherence | 0.130 × (1/√0.99 − 1) | 0.001 |

The root of the sum of their squares is 0.027 W/(m K).

A finite mesh misses the longest sound waves, and relaxation times treat collisions that keep the crystal momentum as if they resisted the flow. Both tend to make the value too low, and leaving out four-phonon scattering and defects makes it too high.

### Ordering F2-1

The structure (48 atoms in the primitive cell) is at rest in the potential, and its harmonic constants come from a supercell of 288 atoms.

#### How anharmonic it is

Six supercells were drawn at each temperature from the harmonic phonons' own distribution of displacements, with zero-point motion and without modes under 0.3 THz. The measure is the rms of the force that the harmonic constants miss, over the rms of the whole force. Perturbation theory is taken here to be rough where that passes 0.4.

| T (K) | All atoms | Cl | Sc | Fe | Br | Tl |
| --- | --- | --- | --- | --- | --- | --- |
| 100 | 0.221 | 0.199 | 0.192 | 0.245 | 0.220 | 0.252 |
| 300 | 0.397 | 0.324 | 0.284 | 0.349 | 0.394 | 0.492 |
| 600 | 0.567 | 0.410 | 0.371 | 0.499 | 0.568 | 0.659 |

#### Third-order force constants

Each atom of the primitive cell was moved by ±0.03 Å along each axis, together with each atom within 6.96 Å of it, in a supercell of 96 atoms. That took 85,248 supercells. From the force F on a third atom, Φ = −[F(+,+) − F(+,−) − F(−,+) + F(−,−)]/(4h²), where h is the step. The constants were kept for the 68,040 ordered sets of three atoms, the first in the primitive cell, that all lie within that range of one another. They should not depend on the order of the three, and averaging over the orders changed them by 5.26%. They should also sum to zero over any one atom, since moving the whole crystal costs nothing. The cut-off breaks that rule slightly, and restoring it changed them by 1.82%.

#### Widths

A mode decays into two others, or merges with one, at a rate given by the golden rule, and its width is that rate over 2π. The sum runs over a mesh of 80 wave vectors, of which 30 are distinct, with tetrahedra for the conservation of energy. Natural isotopes add a width that doesn't depend on temperature. Widths here are full widths in THz, and a lifetime is τ = 1/(2π × width). These are the optical modes at Γ. The rule fails for a mode that is wider than its frequency, and overstates the isotopes' width in a flat branch. No separate long-range electric term is added to the phonons, so the splitting of longitudinal from transverse optical modes is missing at Γ and rough near it.

| Mode | THz | Width at 100 K | 300 K | 600 K | From isotopes | Lifetime at 300 K (ps) |
| --- | --- | --- | --- | --- | --- | --- |
| 4 | 0.41 | 0.0127 | 0.0392 | 0.0785 | 0.0000 | 4.06 |
| 5 | 0.52 | 0.0140 | 0.0433 | 0.0869 | 0.0000 | 3.67 |
| 6 | 0.57 | 0.0214 | 0.0663 | 0.1329 | 0.0000 | 2.40 |
| 7 | 0.61 | 0.0173 | 0.0536 | 0.1076 | 0.0000 | 2.97 |
| 8 | 0.65 | 0.0282 | 0.0869 | 0.1742 | 0.0000 | 1.83 |
| 9 | 0.67 | 0.0265 | 0.0823 | 0.1652 | 0.0000 | 1.93 |
| 10 | 0.67 | 0.0506 | 0.1567 | 0.3144 | 0.0001 | 1.02 |
| 11 | 0.73 | 0.0240 | 0.0741 | 0.1487 | 0.0000 | 2.15 |
| 12 | 0.74 | 0.0282 | 0.0874 | 0.1753 | 0.0000 | 1.82 |
| 13 | 0.75 | 0.0283 | 0.0875 | 0.1755 | 0.0000 | 1.82 |
| 14 | 0.77 | 0.0471 | 0.1459 | 0.2926 | 0.0000 | 1.09 |
| 15 | 0.77 | 0.0207 | 0.0645 | 0.1296 | 0.0000 | 2.47 |
| 16 | 0.79 | 0.0225 | 0.0701 | 0.1407 | 0.0000 | 2.27 |
| 17 | 0.83 | 0.0219 | 0.0677 | 0.1358 | 0.0000 | 2.35 |
| 18 | 0.84 | 0.0326 | 0.1014 | 0.2034 | 0.0000 | 1.57 |
| 19 | 0.85 | 0.0336 | 0.1037 | 0.2081 | 0.0000 | 1.53 |
| 20 | 0.86 | 0.0218 | 0.0679 | 0.1363 | 0.0000 | 2.34 |
| 21 | 0.92 | 0.0222 | 0.0692 | 0.1390 | 0.0000 | 2.30 |
| 22 | 0.95 | 0.0240 | 0.0742 | 0.1489 | 0.0000 | 2.14 |
| 23 | 0.97 | 0.0211 | 0.0653 | 0.1310 | 0.0000 | 2.44 |
| 24 | 0.98 | 0.0260 | 0.0805 | 0.1616 | 0.0000 | 1.98 |
| 25 | 1.03 | 0.0425 | 0.1311 | 0.2630 | 0.0000 | 1.21 |
| 26 | 1.04 | 0.0272 | 0.0842 | 0.1690 | 0.0000 | 1.89 |
| 27 | 1.06 | 0.0310 | 0.0963 | 0.1933 | 0.0000 | 1.65 |
| 28 | 1.08 | 0.0261 | 0.0809 | 0.1622 | 0.0001 | 1.97 |
| 29 | 1.09 | 0.0394 | 0.1220 | 0.2448 | 0.0000 | 1.30 |
| 30 | 1.14 | 0.0294 | 0.0913 | 0.1831 | 0.0001 | 1.74 |
| 31 | 1.15 | 0.0272 | 0.0844 | 0.1693 | 0.0002 | 1.88 |
| 32 | 1.15 | 0.0233 | 0.0721 | 0.1447 | 0.0001 | 2.20 |
| 33 | 1.16 | 0.0265 | 0.0822 | 0.1649 | 0.0001 | 1.93 |
| 34 | 1.18 | 0.0312 | 0.0966 | 0.1939 | 0.0001 | 1.65 |
| 35 | 1.19 | 0.0250 | 0.0777 | 0.1559 | 0.0001 | 2.05 |
| 36 | 1.23 | 0.0194 | 0.0605 | 0.1215 | 0.0000 | 2.63 |
| 37 | 1.25 | 0.0285 | 0.0894 | 0.1795 | 0.0000 | 1.78 |
| 38 | 1.28 | 0.0321 | 0.1010 | 0.2030 | 0.0000 | 1.58 |
| 39 | 1.30 | 0.0520 | 0.1595 | 0.3198 | 0.0001 | 0.997 |
| 40 | 1.30 | 0.0578 | 0.1772 | 0.3552 | 0.0002 | 0.897 |
| 41 | 1.32 | 0.0705 | 0.2159 | 0.4327 | 0.0004 | 0.736 |
| 42 | 1.34 | 0.0335 | 0.1063 | 0.2138 | 0.0001 | 1.50 |
| 43 | 1.39 | 0.0651 | 0.1979 | 0.3962 | 0.0001 | 0.804 |
| 44 | 1.41 | 0.0334 | 0.1032 | 0.2070 | 0.0001 | 1.54 |
| 45 | 1.45 | 0.0783 | 0.2378 | 0.4762 | 0.0002 | 0.669 |
| 46 | 1.48 | 0.0446 | 0.1378 | 0.2765 | 0.0001 | 1.15 |
| 47 | 1.52 | 0.0475 | 0.1452 | 0.2909 | 0.0002 | 1.09 |
| 48 | 1.52 | 0.0599 | 0.1841 | 0.3690 | 0.0001 | 0.864 |
| 49 | 1.54 | 0.0689 | 0.2096 | 0.4199 | 0.0002 | 0.759 |
| 50 | 1.55 | 0.0564 | 0.1740 | 0.3490 | 0.0002 | 0.914 |
| 51 | 1.58 | 0.0440 | 0.1357 | 0.2723 | 0.0004 | 1.17 |
| 52 | 1.60 | 0.0466 | 0.1455 | 0.2922 | 0.0005 | 1.09 |
| 53 | 1.61 | 0.0788 | 0.2404 | 0.4816 | 0.0004 | 0.661 |
| 54 | 1.62 | 0.0618 | 0.1915 | 0.3841 | 0.0004 | 0.830 |
| 55 | 1.65 | 0.0620 | 0.1909 | 0.3827 | 0.0002 | 0.833 |
| 56 | 1.66 | 0.0612 | 0.1873 | 0.3754 | 0.0003 | 0.848 |
| 57 | 1.66 | 0.0589 | 0.1801 | 0.3608 | 0.0002 | 0.883 |
| 58 | 1.69 | 0.0680 | 0.2068 | 0.4141 | 0.0004 | 0.768 |
| 59 | 1.69 | 0.0885 | 0.2680 | 0.5365 | 0.0003 | 0.593 |
| 60 | 1.70 | 0.0627 | 0.1913 | 0.3832 | 0.0007 | 0.829 |
| 61 | 1.77 | 0.0593 | 0.1801 | 0.3606 | 0.0005 | 0.881 |
| 62 | 1.78 | 0.0419 | 0.1328 | 0.2672 | 0.0002 | 1.20 |
| 63 | 1.81 | 0.0580 | 0.1778 | 0.3565 | 0.0006 | 0.892 |
| 64 | 1.83 | 0.0619 | 0.1901 | 0.3810 | 0.0004 | 0.836 |
| 65 | 1.85 | 0.0463 | 0.1422 | 0.2851 | 0.0009 | 1.11 |
| 66 | 1.87 | 0.0669 | 0.2045 | 0.4097 | 0.0004 | 0.777 |
| 67 | 1.93 | 0.0881 | 0.2667 | 0.5338 | 0.0006 | 0.596 |
| 68 | 1.94 | 0.0693 | 0.2108 | 0.4221 | 0.0003 | 0.754 |
| 69 | 1.97 | 0.0738 | 0.2228 | 0.4459 | 0.0005 | 0.713 |
| 70 | 2.01 | 0.0718 | 0.2176 | 0.4357 | 0.0006 | 0.729 |
| 71 | 2.01 | 0.0936 | 0.2812 | 0.5626 | 0.0003 | 0.565 |
| 72 | 2.04 | 0.1238 | 0.3743 | 0.7492 | 0.0003 | 0.425 |
| 73 | 2.15 | 0.1020 | 0.3104 | 0.6218 | 0.0001 | 0.512 |
| 74 | 2.19 | 0.0781 | 0.2376 | 0.4759 | 0.0035 | 0.660 |
| 75 | 2.24 | 0.0809 | 0.2435 | 0.4871 | 0.0024 | 0.647 |
| 76 | 2.25 | 0.0867 | 0.2601 | 0.5202 | 0.0016 | 0.608 |
| 77 | 2.25 | 0.0945 | 0.2860 | 0.5725 | 0.0042 | 0.549 |
| 78 | 2.31 | 0.1008 | 0.3036 | 0.6075 | 0.0014 | 0.522 |
| 79 | 2.31 | 0.1312 | 0.3913 | 0.7823 | 0.0017 | 0.405 |
| 80 | 2.34 | 0.0845 | 0.2539 | 0.5080 | 0.0010 | 0.624 |
| 81 | 2.40 | 0.0943 | 0.2838 | 0.5678 | 0.0007 | 0.560 |
| 82 | 2.43 | 0.0876 | 0.2601 | 0.5197 | 0.0025 | 0.606 |
| 83 | 2.46 | 0.1166 | 0.3477 | 0.6951 | 0.0018 | 0.455 |
| 84 | 2.46 | 0.0986 | 0.2971 | 0.5945 | 0.0009 | 0.534 |
| 85 | 2.53 | 0.0721 | 0.2143 | 0.4282 | 0.0018 | 0.737 |
| 86 | 2.53 | 0.1270 | 0.3793 | 0.7584 | 0.0009 | 0.419 |
| 87 | 2.67 | 0.0882 | 0.2692 | 0.5397 | 0.0013 | 0.588 |
| 88 | 2.69 | 0.1026 | 0.3039 | 0.6070 | 0.0016 | 0.521 |
| 89 | 2.70 | 0.1203 | 0.3568 | 0.7130 | 0.0026 | 0.443 |
| 90 | 2.79 | 0.0830 | 0.2478 | 0.4956 | 0.0008 | 0.640 |
| 91 | 2.81 | 0.0637 | 0.1908 | 0.3817 | 0.0017 | 0.827 |
| 92 | 2.82 | 0.0971 | 0.2863 | 0.5717 | 0.0047 | 0.547 |
| 93 | 2.84 | 0.0676 | 0.2012 | 0.4021 | 0.0004 | 0.789 |
| 94 | 2.88 | 0.1002 | 0.2987 | 0.5973 | 0.0018 | 0.530 |
| 95 | 2.88 | 0.0800 | 0.2412 | 0.4828 | 0.0022 | 0.654 |
| 96 | 2.96 | 0.0734 | 0.2293 | 0.4613 | 0.0052 | 0.679 |
| 97 | 2.98 | 0.0861 | 0.2550 | 0.5095 | 0.0015 | 0.620 |
| 98 | 3.04 | 0.0540 | 0.1615 | 0.3231 | 0.0014 | 0.977 |
| 99 | 3.12 | 0.0843 | 0.2488 | 0.4968 | 0.0016 | 0.636 |
| 100 | 3.15 | 0.0621 | 0.1817 | 0.3626 | 0.0027 | 0.863 |
| 101 | 3.15 | 0.0882 | 0.2572 | 0.5130 | 0.0014 | 0.616 |
| 102 | 3.27 | 0.0593 | 0.1770 | 0.3540 | 0.0020 | 0.889 |
| 103 | 3.29 | 0.0713 | 0.2123 | 0.4244 | 0.0019 | 0.743 |
| 104 | 3.33 | 0.0354 | 0.1039 | 0.2075 | 0.0076 | 1.43 |
| 105 | 3.34 | 0.0400 | 0.1190 | 0.2380 | 0.0079 | 1.25 |
| 106 | 3.38 | 0.1030 | 0.3022 | 0.6032 | 0.0052 | 0.518 |
| 107 | 3.49 | 0.0848 | 0.2632 | 0.5286 | 0.0012 | 0.602 |
| 108 | 3.49 | 0.0571 | 0.1784 | 0.3586 | 0.0012 | 0.886 |
| 109 | 3.50 | 0.0388 | 0.1127 | 0.2247 | 0.0005 | 1.41 |
| 110 | 3.63 | 0.0998 | 0.3003 | 0.6010 | 0.0019 | 0.527 |
| 111 | 3.65 | 0.0497 | 0.1469 | 0.2935 | 0.0039 | 1.06 |
| 112 | 3.67 | 0.0924 | 0.2712 | 0.5415 | 0.0023 | 0.582 |
| 113 | 3.70 | 0.0532 | 0.1542 | 0.3075 | 0.0067 | 0.989 |
| 114 | 3.73 | 0.0385 | 0.1121 | 0.2236 | 0.0049 | 1.36 |
| 115 | 3.74 | 0.0537 | 0.1602 | 0.3204 | 0.0109 | 0.930 |
| 116 | 3.75 | 0.0474 | 0.1378 | 0.2749 | 0.0069 | 1.10 |
| 117 | 3.79 | 0.0418 | 0.1251 | 0.2503 | 0.0045 | 1.23 |
| 118 | 3.82 | 0.0491 | 0.1451 | 0.2899 | 0.0055 | 1.06 |
| 119 | 3.86 | 0.0487 | 0.1428 | 0.2851 | 0.0023 | 1.10 |
| 120 | 4.03 | 0.0489 | 0.1398 | 0.2783 | 0.0033 | 1.11 |
| 121 | 4.06 | 0.0488 | 0.1406 | 0.2801 | 0.0133 | 1.03 |
| 122 | 4.13 | 0.0456 | 0.1302 | 0.2592 | 0.0155 | 1.09 |
| 123 | 4.23 | 0.0677 | 0.1926 | 0.3832 | 0.0545 | 0.644 |
| 124 | 4.26 | 0.0712 | 0.2024 | 0.4026 | 0.0640 | 0.598 |
| 125 | 4.29 | 0.0485 | 0.1387 | 0.2762 | 0.0524 | 0.833 |
| 126 | 4.31 | 0.0455 | 0.1322 | 0.2636 | 0.0182 | 1.06 |
| 127 | 4.50 | 0.0551 | 0.1748 | 0.3524 | 0.0127 | 0.849 |
| 128 | 4.51 | 0.0749 | 0.2238 | 0.4479 | 0.0275 | 0.633 |
| 129 | 5.04 | 0.0579 | 0.1717 | 0.3432 | 0.0191 | 0.834 |
| 130 | 5.09 | 0.1604 | 0.4446 | 0.8822 | 0.0009 | 0.357 |
| 131 | 5.14 | 0.1138 | 0.3148 | 0.6246 | 0.0013 | 0.503 |
| 132 | 5.14 | 0.0723 | 0.2194 | 0.4396 | 0.0010 | 0.722 |
| 133 | 5.90 | 0.0862 | 0.2396 | 0.4755 | 0.0070 | 0.645 |
| 134 | 5.93 | 0.0876 | 0.2415 | 0.4788 | 0.0187 | 0.612 |
| 135 | 6.35 | 0.0992 | 0.2671 | 0.5284 | 0.0000 | 0.596 |
| 136 | 6.51 | 0.0458 | 0.1228 | 0.2429 | 0.0197 | 1.12 |
| 137 | 7.05 | 0.0489 | 0.1309 | 0.2587 | 0.0001 | 1.22 |
| 138 | 7.12 | 0.0599 | 0.1565 | 0.3086 | 0.0006 | 1.01 |
| 139 | 7.32 | 0.0188 | 0.0485 | 0.0954 | 0.0003 | 3.26 |
| 140 | 7.46 | 0.0674 | 0.1702 | 0.3341 | 0.0013 | 0.928 |
| 141 | 7.51 | 0.0098 | 0.0282 | 0.0562 | the rule fails | none |
| 142 | 7.54 | 0.0181 | 0.0584 | 0.1182 | the rule fails | none |
| 143 | 9.56 | 0.0453 | 0.1109 | 0.2165 | 0.0025 | 1.40 |
| 144 | 9.66 | 0.0124 | 0.0303 | 0.0591 | 0.0422 | 2.20 |

Over the whole mesh at 300 K, with the branches numbered by frequency and the means weighted by heat capacity:

| Branch | Mean THz | Heat capacity (kJ/(m³ K)) | Mean speed (km/s) | Mean width (THz) | Particle conductivity (mW/(m K)) |
| --- | --- | --- | --- | --- | --- |
| 1 | 0.36 | 8.9 | 0.673 | 0.0373 | 8.2 |
| 2 | 0.41 | 9.1 | 0.644 | 0.0359 | 11.0 |
| 3 | 0.48 | 9.1 | 0.557 | 0.0399 | 6.2 |
| 4 | 0.53 | 9.3 | 0.330 | 0.0452 | 1.7 |
| 5 | 0.57 | 9.3 | 0.366 | 0.0497 | 3.9 |
| 6 | 0.60 | 9.3 | 0.283 | 0.0645 | 1.1 |
| 7 | 0.63 | 9.3 | 0.245 | 0.0785 | 0.8 |
| 8 | 0.65 | 9.3 | 0.196 | 0.0855 | 0.4 |
| 9 | 0.68 | 9.3 | 0.115 | 0.1061 | 0.1 |
| 10 | 0.69 | 9.3 | 0.156 | 0.1003 | 0.2 |
| 11 | 0.71 | 9.2 | 0.186 | 0.0958 | 0.3 |
| 12 | 0.73 | 9.2 | 0.164 | 0.0911 | 0.2 |
| 13 | 0.76 | 9.2 | 0.222 | 0.0781 | 0.4 |
| 14 | 0.78 | 9.2 | 0.116 | 0.0898 | 0.1 |
| 15 | 0.81 | 9.2 | 0.208 | 0.0813 | 0.4 |
| 16 | 0.83 | 9.2 | 0.182 | 0.0817 | 0.3 |
| 17 | 0.85 | 9.2 | 0.169 | 0.0848 | 0.3 |
| 18 | 0.87 | 9.2 | 0.155 | 0.0862 | 0.2 |
| 19 | 0.89 | 9.2 | 0.177 | 0.0873 | 0.2 |
| 20 | 0.90 | 9.2 | 0.163 | 0.0794 | 0.2 |
| 21 | 0.93 | 9.2 | 0.167 | 0.0781 | 0.2 |
| 22 | 0.95 | 9.2 | 0.176 | 0.0762 | 0.2 |
| 23 | 0.98 | 9.2 | 0.172 | 0.0725 | 0.3 |
| 24 | 1.00 | 9.2 | 0.170 | 0.0769 | 0.2 |
| 25 | 1.03 | 9.2 | 0.185 | 0.0830 | 0.3 |
| 26 | 1.04 | 9.2 | 0.190 | 0.0859 | 0.2 |
| 27 | 1.07 | 9.2 | 0.168 | 0.0795 | 0.2 |
| 28 | 1.08 | 9.2 | 0.134 | 0.0798 | 0.2 |
| 29 | 1.11 | 9.2 | 0.163 | 0.0873 | 0.2 |
| 30 | 1.12 | 9.2 | 0.164 | 0.0879 | 0.2 |
| 31 | 1.14 | 9.2 | 0.151 | 0.0874 | 0.2 |
| 32 | 1.15 | 9.2 | 0.119 | 0.0883 | 0.1 |
| 33 | 1.16 | 9.2 | 0.103 | 0.0905 | 0.1 |
| 34 | 1.18 | 9.2 | 0.093 | 0.0888 | 0.1 |
| 35 | 1.19 | 9.2 | 0.094 | 0.0894 | 0.1 |
| 36 | 1.21 | 9.2 | 0.197 | 0.0929 | 0.3 |
| 37 | 1.24 | 9.2 | 0.242 | 0.1066 | 0.5 |
| 38 | 1.26 | 9.2 | 0.225 | 0.1219 | 0.4 |
| 39 | 1.30 | 9.2 | 0.258 | 0.1429 | 0.4 |
| 40 | 1.32 | 9.2 | 0.255 | 0.1685 | 0.3 |
| 41 | 1.36 | 9.2 | 0.211 | 0.2041 | 0.1 |
| 42 | 1.37 | 9.2 | 0.199 | 0.1881 | 0.2 |
| 43 | 1.41 | 9.2 | 0.242 | 0.1784 | 0.2 |
| 44 | 1.43 | 9.2 | 0.247 | 0.1968 | 0.2 |
| 45 | 1.46 | 9.2 | 0.236 | 0.1874 | 0.2 |
| 46 | 1.49 | 9.2 | 0.282 | 0.1815 | 0.3 |
| 47 | 1.51 | 9.2 | 0.196 | 0.1853 | 0.2 |
| 48 | 1.52 | 9.2 | 0.164 | 0.1861 | 0.1 |
| 49 | 1.55 | 9.2 | 0.149 | 0.1860 | 0.1 |
| 50 | 1.56 | 9.2 | 0.138 | 0.1894 | 0.1 |
| 51 | 1.58 | 9.2 | 0.159 | 0.1897 | 0.1 |
| 52 | 1.60 | 9.2 | 0.144 | 0.1829 | 0.1 |
| 53 | 1.62 | 9.2 | 0.182 | 0.1876 | 0.1 |
| 54 | 1.63 | 9.2 | 0.143 | 0.1869 | 0.1 |
| 55 | 1.65 | 9.2 | 0.143 | 0.1904 | 0.1 |
| 56 | 1.66 | 9.2 | 0.154 | 0.1943 | 0.1 |
| 57 | 1.68 | 9.2 | 0.162 | 0.1905 | 0.1 |
| 58 | 1.70 | 9.2 | 0.163 | 0.1975 | 0.1 |
| 59 | 1.72 | 9.2 | 0.189 | 0.1920 | 0.1 |
| 60 | 1.74 | 9.2 | 0.217 | 0.1960 | 0.1 |
| 61 | 1.77 | 9.2 | 0.199 | 0.1929 | 0.1 |
| 62 | 1.78 | 9.2 | 0.190 | 0.2050 | 0.1 |
| 63 | 1.81 | 9.2 | 0.180 | 0.2026 | 0.1 |
| 64 | 1.83 | 9.2 | 0.160 | 0.2110 | 0.1 |
| 65 | 1.86 | 9.2 | 0.170 | 0.2141 | 0.1 |
| 66 | 1.88 | 9.2 | 0.166 | 0.2175 | 0.1 |
| 67 | 1.91 | 9.2 | 0.166 | 0.2174 | 0.1 |
| 68 | 1.93 | 9.2 | 0.212 | 0.2287 | 0.1 |
| 69 | 1.96 | 9.2 | 0.179 | 0.2407 | 0.1 |
| 70 | 1.99 | 9.2 | 0.269 | 0.2347 | 0.2 |
| 71 | 2.05 | 9.2 | 0.300 | 0.2774 | 0.2 |
| 72 | 2.10 | 9.2 | 0.318 | 0.2942 | 0.2 |
| 73 | 2.18 | 9.2 | 0.107 | 0.2871 | 0.0 |
| 74 | 2.20 | 9.2 | 0.074 | 0.2722 | 0.0 |
| 75 | 2.25 | 9.2 | 0.078 | 0.2784 | 0.0 |
| 76 | 2.26 | 9.2 | 0.086 | 0.2958 | 0.0 |
| 77 | 2.29 | 9.2 | 0.132 | 0.2781 | 0.0 |
| 78 | 2.31 | 9.2 | 0.157 | 0.3035 | 0.1 |
| 79 | 2.34 | 9.2 | 0.137 | 0.3006 | 0.0 |
| 80 | 2.36 | 9.2 | 0.120 | 0.2948 | 0.0 |
| 81 | 2.41 | 9.1 | 0.163 | 0.2912 | 0.1 |
| 82 | 2.44 | 9.1 | 0.178 | 0.3034 | 0.1 |
| 83 | 2.47 | 9.1 | 0.170 | 0.3145 | 0.1 |
| 84 | 2.49 | 9.1 | 0.154 | 0.3246 | 0.1 |
| 85 | 2.54 | 9.1 | 0.207 | 0.2826 | 0.1 |
| 86 | 2.58 | 9.1 | 0.253 | 0.2685 | 0.1 |
| 87 | 2.67 | 9.1 | 0.186 | 0.2771 | 0.1 |
| 88 | 2.70 | 9.1 | 0.171 | 0.2809 | 0.1 |
| 89 | 2.74 | 9.1 | 0.147 | 0.3024 | 0.0 |
| 90 | 2.77 | 9.1 | 0.170 | 0.2735 | 0.1 |
| 91 | 2.81 | 9.1 | 0.182 | 0.2854 | 0.1 |
| 92 | 2.82 | 9.1 | 0.146 | 0.2755 | 0.1 |
| 93 | 2.86 | 9.1 | 0.128 | 0.2861 | 0.0 |
| 94 | 2.88 | 9.1 | 0.099 | 0.2683 | 0.0 |
| 95 | 2.92 | 9.1 | 0.194 | 0.2455 | 0.1 |
| 96 | 2.95 | 9.1 | 0.122 | 0.2514 | 0.0 |
| 97 | 2.99 | 9.1 | 0.183 | 0.2379 | 0.1 |
| 98 | 3.04 | 9.1 | 0.191 | 0.2311 | 0.1 |
| 99 | 3.10 | 9.1 | 0.126 | 0.2205 | 0.0 |
| 100 | 3.14 | 9.1 | 0.142 | 0.1982 | 0.1 |
| 101 | 3.21 | 9.1 | 0.222 | 0.2355 | 0.1 |
| 102 | 3.27 | 9.1 | 0.115 | 0.2116 | 0.0 |
| 103 | 3.32 | 9.0 | 0.138 | 0.1454 | 0.1 |
| 104 | 3.34 | 9.0 | 0.092 | 0.1458 | 0.0 |
| 105 | 3.37 | 9.0 | 0.118 | 0.1586 | 0.1 |
| 106 | 3.39 | 9.0 | 0.100 | 0.1973 | 0.0 |
| 107 | 3.44 | 9.0 | 0.110 | 0.2070 | 0.0 |
| 108 | 3.46 | 9.0 | 0.151 | 0.2087 | 0.1 |
| 109 | 3.54 | 9.0 | 0.129 | 0.1766 | 0.1 |
| 110 | 3.57 | 9.0 | 0.218 | 0.1911 | 0.2 |
| 111 | 3.63 | 9.0 | 0.197 | 0.2026 | 0.1 |
| 112 | 3.68 | 9.0 | 0.142 | 0.1910 | 0.1 |
| 113 | 3.71 | 9.0 | 0.088 | 0.1529 | 0.0 |
| 114 | 3.72 | 9.0 | 0.111 | 0.1522 | 0.0 |
| 115 | 3.74 | 9.0 | 0.103 | 0.1542 | 0.0 |
| 116 | 3.76 | 9.0 | 0.101 | 0.1560 | 0.0 |
| 117 | 3.80 | 9.0 | 0.173 | 0.1670 | 0.1 |
| 118 | 3.84 | 9.0 | 0.193 | 0.1677 | 0.1 |
| 119 | 3.92 | 9.0 | 0.278 | 0.1204 | 0.4 |
| 120 | 3.99 | 9.0 | 0.151 | 0.1220 | 0.1 |
| 121 | 4.08 | 8.9 | 0.119 | 0.1509 | 0.1 |
| 122 | 4.11 | 8.9 | 0.093 | 0.1542 | 0.0 |
| 123 | 4.22 | 8.9 | 0.105 | 0.2359 | 0.0 |
| 124 | 4.24 | 8.9 | 0.110 | 0.2426 | 0.0 |
| 125 | 4.27 | 8.9 | 0.128 | 0.1953 | 0.0 |
| 126 | 4.28 | 8.9 | 0.149 | 0.1949 | 0.1 |
| 127 | 4.52 | 8.9 | 0.119 | 0.2038 | 0.0 |
| 128 | 4.53 | 8.9 | 0.115 | 0.1955 | 0.0 |
| 129 | 5.05 | 8.8 | 0.038 | 0.2460 | 0.0 |
| 130 | 5.06 | 8.8 | 0.096 | 0.2792 | 0.0 |
| 131 | 5.21 | 8.7 | 0.391 | 0.2630 | 0.4 |
| 132 | 5.26 | 8.7 | 0.355 | 0.2380 | 0.3 |
| 133 | 5.94 | 8.6 | 0.213 | 0.2821 | 0.1 |
| 134 | 5.98 | 8.6 | 0.180 | 0.2691 | 0.1 |
| 135 | 6.44 | 8.5 | 0.285 | 0.1972 | 0.2 |
| 136 | 6.49 | 8.5 | 0.218 | 0.1562 | 0.2 |
| 137 | 7.12 | 8.3 | 0.256 | 0.1139 | 0.3 |
| 138 | 7.18 | 8.3 | 0.229 | 0.1221 | 0.2 |
| 139 | 7.40 | 8.2 | 0.409 | 0.0919 | 1.3 |
| 140 | 7.47 | 8.2 | 0.166 | 0.1677 | 0.1 |
| 141 | 7.53 | 8.2 | 0.086 | the rule fails | 0.0 |
| 142 | 7.54 | 8.2 | 0.065 | the rule fails | 0.0 |
| 143 | 9.60 | 7.6 | 0.209 | 0.1359 | 0.2 |
| 144 | 9.64 | 7.6 | 0.179 | 0.1050 | 0.2 |

The heat capacity comes to 1.30 MJ/(m³ K), and the last column to 0.0521 W/(m K). The mean mode moves at 0.18 km/s and has a width of 0.18 THz, against a mean spacing between branches of 9.69/144 = 0.067 THz. Weighted by the particle conductivity, the median speed is 0.70 km/s, the median lifetime 3.9 ps and the median mean free path 2.6 nm.

#### The conductivity

Conductivities are in W/(m K). x, y and z are the Cartesian axes in which the conventional cell's unit vectors are a = (1.000, −0.001, −0.001), b = (0.001, 1.000, 0.000), c = (0.001, 0.332, 0.943).

| T (K) | xx | yy | zz | yz | xz | xy | Mean as particles | Mean between branches | Mean in total | Width ÷ frequency, capped at 100%, mean by heat capacity |
| --- | --- | --- | --- | --- | --- | --- | --- | --- | --- | --- |
| 50 | 0.397 | 0.398 | 0.351 | −0.040 | 0.000 | 0.000 | 0.303 | 0.079 | 0.382 | 1.5% |
| 100 | 0.263 | 0.272 | 0.225 | −0.025 | 0.000 | 0.000 | 0.150 | 0.103 | 0.253 | 3.0% |
| 150 | 0.223 | 0.231 | 0.189 | −0.020 | 0.000 | 0.000 | 0.102 | 0.112 | 0.214 | 4.4% |
| 200 | 0.203 | 0.211 | 0.172 | −0.018 | 0.000 | 0.000 | 0.077 | 0.118 | 0.195 | 5.8% |
| 300 | 0.184 | 0.190 | 0.157 | −0.017 | 0.000 | 0.000 | 0.052 | 0.125 | 0.177 | 8.7% |
| 400 | 0.175 | 0.180 | 0.151 | −0.016 | 0.000 | 0.000 | 0.039 | 0.130 | 0.169 | 11.5% |
| 500 | 0.170 | 0.175 | 0.149 | −0.015 | 0.000 | 0.000 | 0.032 | 0.133 | 0.165 | 14.3% |
| 600 | 0.167 | 0.171 | 0.148 | −0.015 | 0.000 | 0.000 | 0.026 | 0.136 | 0.162 | 17.2% |
| 750 | 0.164 | 0.168 | 0.148 | −0.014 | 0.000 | 0.000 | 0.021 | 0.139 | 0.160 | 21.5% |
| 900 | 0.161 | 0.165 | 0.148 | −0.013 | 0.000 | 0.000 | 0.018 | 0.141 | 0.158 | 25.8% |

At 300 K the principal values are 0.150, 0.184 and 0.197, and the terms between branches give 71% of the mean. From 300 to 600 K the mean goes as T to the power −0.13, where particles with a classical heat capacity would give −1. The value at 50 K hangs on few modes, and is the least sure.

With the heat capacity C, the mean conductivity gives the diffusivity κ/C, which sets how fast a change of temperature spreads, and the effusivity √(κC), which sets how much heat a surface takes up.

| T (K) | κ (W/(m K)) | C (MJ/(m³ K)) | Diffusivity (mm²/s) | Effusivity (W √s/(m² K)) |
| --- | --- | --- | --- | --- |
| 100 | 0.253 | 1.14 | 0.223 | 540 |
| 300 | 0.177 | 1.30 | 0.136 | 480 |
| 600 | 0.162 | 1.33 | 0.122 | 460 |

#### Which phonons carry it

| Frequency (THz) | Particle conductivity at 300 K (mW/(m K)) |
| --- | --- |
| 0.00 to 0.48 | 24.2 |
| 0.48 to 0.97 | 12.6 |
| 0.97 to 1.45 | 4.9 |
| 1.45 to 1.94 | 2.5 |
| 1.94 to 2.42 | 1.1 |
| 2.42 to 2.91 | 0.9 |
| 2.91 to 3.39 | 0.8 |
| 3.39 to 3.88 | 0.9 |
| 3.88 to 4.36 | 0.7 |
| 4.36 to 4.84 | 0.1 |
| 4.84 to 5.33 | 0.7 |
| 5.33 to 5.81 | 0.0 |
| 5.81 to 6.30 | 0.2 |
| 6.30 to 6.78 | 0.4 |
| 6.78 to 7.27 | 0.6 |
| 7.27 to 7.75 | 1.4 |
| 7.75 to 8.23 | 0.0 |
| 8.23 to 8.72 | 0.0 |
| 8.72 to 9.20 | 0.0 |
| 9.20 to 9.69 | 0.3 |

| Mean free path up to (nm) | Share of the particle conductivity |
| --- | --- |
| 0.060 | 0.3% |
| 0.12 | 2.6% |
| 0.24 | 11.2% |
| 0.48 | 23.9% |
| 0.96 | 34.5% |
| 1.9 | 44.0% |
| 3.9 | 61.0% |
| 7.7 | 79.6% |
| 15 | 97.3% |

Walls a distance L apart add a rate of about v/L to each mode. This is the mean conductivity with them, taking the terms between branches as unchanged, beside that of an isotopically pure crystal.

| T (K) | Large crystal | L = 10 nm | L = 30 nm | L = 100 nm | L = 1,000 nm | No isotopes |
| --- | --- | --- | --- | --- | --- | --- |
| 100 | 0.253 | 0.187 | 0.214 | 0.236 | 0.251 | 0.255 |
| 300 | 0.177 | 0.164 | 0.171 | 0.175 | 0.177 | 0.178 |
| 600 | 0.162 | 0.158 | 0.160 | 0.161 | 0.162 | 0.162 |

#### Convergence

At 300 K, as means over directions in W/(m K):

| Run | Wave vectors | Range of the constants (Å) | As particles | Between branches | Total |
| --- | --- | --- | --- | --- | --- |
| Main | 80 | 6.96 | 0.052 | 0.125 | 0.177 |
| Coarser mesh | 36 | 6.96 | 0.045 | 0.123 | 0.168 |
| Coarser mesh and shorter range | 36 | 5.71 | 0.059 | 0.121 | 0.180 |

The bar below also uses the test against r²SCAN+rVV10 that was made for the thermal expansion, in which the potential's harmonic forces were 0.99 times DFT's, and its anharmonic ones 0.99 times.

The runs' differences give an error bar on the mean at 300 K. Where the finer mesh gives more, what a mesh misses is taken to go as its spacing. The particle part goes as the harmonic constants to the power 3.5, over the square of the cubic ones, and the coherence roughly as the root of the harmonic ones. Scaling each set to match DFT's forces gives the last two rows.

| Source | Arithmetic | Change (W/(m K)) |
| --- | --- | --- |
| Mesh, carried on to an endless one | (0.177 − 0.168)/(∛(80/36) − 1) | 0.030 |
| Range of the constants | 0.180 − 0.168 | 0.012 |
| The potential against DFT, in the particle part | 0.052 × (0.99²/0.99^3.5 − 1) | 0.001 |
| The potential against DFT, in the coherence | 0.125 × (1/√0.99 − 1) | 0.001 |

The root of the sum of their squares is 0.032 W/(m K).

A finite mesh misses the longest sound waves, and relaxation times treat collisions that keep the crystal momentum as if they resisted the flow. Both tend to make the value too low, and leaving out four-phonon scattering and defects makes it too high.

### Ordering F2-580

The structure (48 atoms in the primitive cell) is at rest in the potential, and its harmonic constants come from a supercell of 288 atoms.

#### How anharmonic it is

Six supercells were drawn at each temperature from the harmonic phonons' own distribution of displacements, with zero-point motion and without modes under 0.3 THz. The measure is the rms of the force that the harmonic constants miss, over the rms of the whole force. Perturbation theory is taken here to be rough where that passes 0.4.

| T (K) | All atoms | Cl | Sc | Fe | Br | Tl |
| --- | --- | --- | --- | --- | --- | --- |
| 100 | 0.221 | 0.199 | 0.186 | 0.230 | 0.220 | 0.269 |
| 300 | 0.377 | 0.332 | 0.300 | 0.380 | 0.367 | 0.461 |
| 600 | 0.569 | 0.477 | 0.372 | 0.499 | 0.565 | 0.656 |

#### Third-order force constants

Each atom of the primitive cell was moved by ±0.03 Å along each axis, together with each atom within 7.01 Å of it, in a supercell of 96 atoms. That took 85,536 supercells. From the force F on a third atom, Φ = −[F(+,+) − F(+,−) − F(−,+) + F(−,−)]/(4h²), where h is the step. The constants were kept for the 68,682 ordered sets of three atoms, the first in the primitive cell, that all lie within that range of one another. They should not depend on the order of the three, and averaging over the orders changed them by 6.54%. They should also sum to zero over any one atom, since moving the whole crystal costs nothing. The cut-off breaks that rule slightly, and restoring it changed them by 2.07%.

#### Widths

A mode decays into two others, or merges with one, at a rate given by the golden rule, and its width is that rate over 2π. The sum runs over a mesh of 80 wave vectors, of which 42 are distinct, with tetrahedra for the conservation of energy. Natural isotopes add a width that doesn't depend on temperature. Widths here are full widths in THz, and a lifetime is τ = 1/(2π × width). These are the optical modes at Γ. The rule fails for a mode that is wider than its frequency, and overstates the isotopes' width in a flat branch. No separate long-range electric term is added to the phonons, so the splitting of longitudinal from transverse optical modes is missing at Γ and rough near it.

| Mode | THz | Width at 100 K | 300 K | 600 K | From isotopes | Lifetime at 300 K (ps) |
| --- | --- | --- | --- | --- | --- | --- |
| 4 | 0.41 | 0.0200 | 0.0613 | 0.1229 | 0.0000 | 2.59 |
| 5 | 0.53 | 0.0271 | 0.0837 | 0.1678 | 0.0000 | 1.90 |
| 6 | 0.58 | 0.0260 | 0.0803 | 0.1610 | 0.0000 | 1.98 |
| 7 | 0.59 | 0.0244 | 0.0755 | 0.1515 | 0.0000 | 2.11 |
| 8 | 0.65 | 0.0476 | 0.1463 | 0.2933 | 0.0000 | 1.09 |
| 9 | 0.69 | 0.0290 | 0.0899 | 0.1804 | 0.0000 | 1.77 |
| 10 | 0.72 | 0.0365 | 0.1127 | 0.2261 | 0.0000 | 1.41 |
| 11 | 0.74 | 0.0415 | 0.1282 | 0.2572 | 0.0000 | 1.24 |
| 12 | 0.76 | 0.0436 | 0.1349 | 0.2706 | 0.0000 | 1.18 |
| 13 | 0.78 | 0.0318 | 0.0984 | 0.1973 | 0.0000 | 1.62 |
| 14 | 0.78 | 0.0259 | 0.0806 | 0.1617 | 0.0000 | 1.97 |
| 15 | 0.81 | 0.0268 | 0.0833 | 0.1672 | 0.0000 | 1.91 |
| 16 | 0.82 | 0.0398 | 0.1235 | 0.2479 | 0.0000 | 1.29 |
| 17 | 0.84 | 0.0486 | 0.1502 | 0.3013 | 0.0000 | 1.06 |
| 18 | 0.85 | 0.0297 | 0.0919 | 0.1845 | 0.0000 | 1.73 |
| 19 | 0.88 | 0.0322 | 0.0998 | 0.2001 | 0.0001 | 1.59 |
| 20 | 0.90 | 0.0326 | 0.1017 | 0.2041 | 0.0000 | 1.57 |
| 21 | 0.94 | 0.0352 | 0.1089 | 0.2185 | 0.0000 | 1.46 |
| 22 | 0.96 | 0.0322 | 0.0996 | 0.1999 | 0.0001 | 1.60 |
| 23 | 0.96 | 0.0296 | 0.0918 | 0.1842 | 0.0000 | 1.73 |
| 24 | 0.99 | 0.0384 | 0.1193 | 0.2394 | 0.0000 | 1.33 |
| 25 | 1.01 | 0.0503 | 0.1554 | 0.3116 | 0.0000 | 1.02 |
| 26 | 1.05 | 0.0442 | 0.1372 | 0.2752 | 0.0001 | 1.16 |
| 27 | 1.07 | 0.0341 | 0.1055 | 0.2115 | 0.0000 | 1.51 |
| 28 | 1.07 | 0.0398 | 0.1234 | 0.2475 | 0.0000 | 1.29 |
| 29 | 1.12 | 0.0471 | 0.1459 | 0.2927 | 0.0000 | 1.09 |
| 30 | 1.12 | 0.0356 | 0.1098 | 0.2202 | 0.0001 | 1.45 |
| 31 | 1.13 | 0.0319 | 0.0992 | 0.1991 | 0.0001 | 1.60 |
| 32 | 1.15 | 0.0363 | 0.1126 | 0.2260 | 0.0001 | 1.41 |
| 33 | 1.16 | 0.0398 | 0.1223 | 0.2452 | 0.0001 | 1.30 |
| 34 | 1.19 | 0.0308 | 0.0955 | 0.1916 | 0.0001 | 1.66 |
| 35 | 1.20 | 0.0315 | 0.0976 | 0.1959 | 0.0000 | 1.63 |
| 36 | 1.21 | 0.0342 | 0.1064 | 0.2137 | 0.0001 | 1.49 |
| 37 | 1.24 | 0.0590 | 0.1816 | 0.3640 | 0.0002 | 0.876 |
| 38 | 1.25 | 0.0394 | 0.1225 | 0.2459 | 0.0001 | 1.30 |
| 39 | 1.27 | 0.0670 | 0.2060 | 0.4130 | 0.0003 | 0.772 |
| 40 | 1.28 | 0.0423 | 0.1311 | 0.2631 | 0.0001 | 1.21 |
| 41 | 1.29 | 0.0409 | 0.1271 | 0.2551 | 0.0000 | 1.25 |
| 42 | 1.32 | 0.0388 | 0.1197 | 0.2401 | 0.0001 | 1.33 |
| 43 | 1.34 | 0.0300 | 0.0933 | 0.1873 | 0.0000 | 1.70 |
| 44 | 1.38 | 0.0671 | 0.2045 | 0.4096 | 0.0001 | 0.778 |
| 45 | 1.43 | 0.0686 | 0.2107 | 0.4225 | 0.0003 | 0.754 |
| 46 | 1.46 | 0.0856 | 0.2608 | 0.5224 | 0.0002 | 0.610 |
| 47 | 1.48 | 0.0479 | 0.1470 | 0.2947 | 0.0002 | 1.08 |
| 48 | 1.49 | 0.0711 | 0.2157 | 0.4320 | 0.0002 | 0.737 |
| 49 | 1.54 | 0.0737 | 0.2262 | 0.4535 | 0.0002 | 0.703 |
| 50 | 1.54 | 0.0719 | 0.2195 | 0.4398 | 0.0003 | 0.724 |
| 51 | 1.57 | 0.0611 | 0.1869 | 0.3746 | 0.0005 | 0.849 |
| 52 | 1.59 | 0.0531 | 0.1630 | 0.3268 | 0.0006 | 0.973 |
| 53 | 1.59 | 0.0735 | 0.2240 | 0.4488 | 0.0006 | 0.709 |
| 54 | 1.62 | 0.0735 | 0.2245 | 0.4498 | 0.0005 | 0.707 |
| 55 | 1.63 | 0.0919 | 0.2805 | 0.5620 | 0.0004 | 0.566 |
| 56 | 1.65 | 0.0858 | 0.2619 | 0.5247 | 0.0005 | 0.607 |
| 57 | 1.65 | 0.0709 | 0.2174 | 0.4358 | 0.0003 | 0.731 |
| 58 | 1.68 | 0.0665 | 0.2029 | 0.4064 | 0.0003 | 0.783 |
| 59 | 1.71 | 0.1124 | 0.3419 | 0.6848 | 0.0003 | 0.465 |
| 60 | 1.72 | 0.0923 | 0.2801 | 0.5609 | 0.0005 | 0.567 |
| 61 | 1.74 | 0.0803 | 0.2442 | 0.4891 | 0.0004 | 0.651 |
| 62 | 1.76 | 0.0714 | 0.2177 | 0.4362 | 0.0003 | 0.730 |
| 63 | 1.79 | 0.0861 | 0.2625 | 0.5259 | 0.0003 | 0.606 |
| 64 | 1.81 | 0.1168 | 0.3551 | 0.7111 | 0.0003 | 0.448 |
| 65 | 1.81 | 0.0839 | 0.2569 | 0.5150 | 0.0004 | 0.619 |
| 66 | 1.85 | 0.1077 | 0.3288 | 0.6588 | 0.0004 | 0.483 |
| 67 | 1.93 | 0.0807 | 0.2458 | 0.4925 | 0.0003 | 0.647 |
| 68 | 1.95 | 0.0711 | 0.2151 | 0.4307 | 0.0003 | 0.739 |
| 69 | 1.97 | 0.0943 | 0.2868 | 0.5744 | 0.0003 | 0.554 |
| 70 | 1.99 | 0.1281 | 0.3864 | 0.7733 | 0.0003 | 0.412 |
| 71 | 2.03 | 0.1117 | 0.3373 | 0.6751 | 0.0003 | 0.471 |
| 72 | 2.03 | 0.0968 | 0.2923 | 0.5850 | 0.0005 | 0.544 |
| 73 | 2.09 | 0.0958 | 0.2902 | 0.5811 | 0.0006 | 0.547 |
| 74 | 2.12 | 0.0884 | 0.2672 | 0.5347 | 0.0010 | 0.594 |
| 75 | 2.18 | 0.1124 | 0.3381 | 0.6764 | 0.0002 | 0.470 |
| 76 | 2.21 | 0.0979 | 0.2956 | 0.5917 | 0.0015 | 0.536 |
| 77 | 2.22 | 0.0837 | 0.2533 | 0.5070 | 0.0015 | 0.625 |
| 78 | 2.25 | 0.1260 | 0.3783 | 0.7568 | 0.0014 | 0.419 |
| 79 | 2.30 | 0.1088 | 0.3281 | 0.6567 | 0.0009 | 0.484 |
| 80 | 2.35 | 0.1132 | 0.3389 | 0.6778 | 0.0008 | 0.469 |
| 81 | 2.37 | 0.1403 | 0.4197 | 0.8393 | 0.0009 | 0.378 |
| 82 | 2.43 | 0.1192 | 0.3567 | 0.7132 | 0.0024 | 0.443 |
| 83 | 2.44 | 0.1255 | 0.3760 | 0.7521 | 0.0006 | 0.423 |
| 84 | 2.52 | 0.1046 | 0.3126 | 0.6251 | 0.0007 | 0.508 |
| 85 | 2.57 | 0.1402 | 0.4177 | 0.8349 | 0.0015 | 0.380 |
| 86 | 2.66 | 0.1109 | 0.3278 | 0.6547 | 0.0030 | 0.481 |
| 87 | 2.67 | 0.0984 | 0.2929 | 0.5854 | 0.0020 | 0.540 |
| 88 | 2.70 | 0.0968 | 0.2873 | 0.5740 | 0.0020 | 0.550 |
| 89 | 2.71 | 0.1080 | 0.3197 | 0.6386 | 0.0037 | 0.492 |
| 90 | 2.75 | 0.1176 | 0.3492 | 0.6980 | 0.0018 | 0.453 |
| 91 | 2.76 | 0.1024 | 0.3036 | 0.6067 | 0.0036 | 0.518 |
| 92 | 2.80 | 0.0940 | 0.2806 | 0.5610 | 0.0048 | 0.558 |
| 93 | 2.86 | 0.1046 | 0.3114 | 0.6225 | 0.0018 | 0.508 |
| 94 | 2.88 | 0.0866 | 0.2568 | 0.5131 | 0.0009 | 0.618 |
| 95 | 2.90 | 0.1053 | 0.3128 | 0.6253 | 0.0009 | 0.507 |
| 96 | 2.98 | 0.0878 | 0.2595 | 0.5184 | 0.0016 | 0.609 |
| 97 | 3.01 | 0.0791 | 0.2346 | 0.4689 | 0.0027 | 0.671 |
| 98 | 3.07 | 0.0836 | 0.2470 | 0.4933 | 0.0011 | 0.642 |
| 99 | 3.09 | 0.0761 | 0.2248 | 0.4489 | 0.0034 | 0.697 |
| 100 | 3.14 | 0.0816 | 0.2400 | 0.4792 | 0.0042 | 0.652 |
| 101 | 3.16 | 0.0877 | 0.2607 | 0.5213 | 0.0003 | 0.610 |
| 102 | 3.19 | 0.0549 | 0.1626 | 0.3249 | 0.0028 | 0.963 |
| 103 | 3.27 | 0.0715 | 0.2127 | 0.4251 | 0.0063 | 0.727 |
| 104 | 3.30 | 0.0729 | 0.2139 | 0.4270 | 0.0045 | 0.729 |
| 105 | 3.33 | 0.0625 | 0.1858 | 0.3715 | 0.0003 | 0.855 |
| 106 | 3.37 | 0.0711 | 0.2121 | 0.4242 | 0.0044 | 0.735 |
| 107 | 3.42 | 0.0518 | 0.1567 | 0.3140 | 0.0082 | 0.965 |
| 108 | 3.47 | 0.0636 | 0.1921 | 0.3846 | 0.0006 | 0.826 |
| 109 | 3.51 | 0.0670 | 0.1966 | 0.3925 | 0.0126 | 0.761 |
| 110 | 3.53 | 0.0561 | 0.1655 | 0.3305 | 0.0082 | 0.917 |
| 111 | 3.62 | 0.0715 | 0.2087 | 0.4163 | 0.0039 | 0.749 |
| 112 | 3.64 | 0.0678 | 0.2008 | 0.4012 | 0.0072 | 0.765 |
| 113 | 3.67 | 0.0702 | 0.2060 | 0.4113 | 0.0024 | 0.764 |
| 114 | 3.71 | 0.0630 | 0.1882 | 0.3765 | 0.0115 | 0.797 |
| 115 | 3.76 | 0.0613 | 0.1798 | 0.3589 | 0.0005 | 0.883 |
| 116 | 3.83 | 0.0724 | 0.2093 | 0.4171 | 0.0242 | 0.682 |
| 117 | 3.87 | 0.0648 | 0.1969 | 0.3947 | 0.0616 | 0.616 |
| 118 | 3.94 | 0.0583 | 0.1738 | 0.3475 | 0.0341 | 0.766 |
| 119 | 3.96 | 0.0417 | 0.1237 | 0.2474 | 0.0080 | 1.21 |
| 120 | 4.04 | 0.0463 | 0.1394 | 0.2793 | 0.0326 | 0.925 |
| 121 | 4.07 | 0.0505 | 0.1513 | 0.3030 | 0.0126 | 0.971 |
| 122 | 4.13 | 0.0490 | 0.1430 | 0.2854 | 0.0297 | 0.921 |
| 123 | 4.17 | 0.0450 | 0.1312 | 0.2618 | 0.0348 | 0.959 |
| 124 | 4.30 | 0.0648 | 0.1874 | 0.3735 | 0.0000 | 0.849 |
| 125 | 4.43 | 0.0477 | 0.1445 | 0.2895 | 0.0095 | 1.03 |
| 126 | 4.51 | 0.0512 | 0.1542 | 0.3090 | 0.1010 | 0.624 |
| 127 | 4.57 | 0.0489 | 0.1441 | 0.2878 | 0.1015 | 0.648 |
| 128 | 4.65 | 0.0591 | 0.1733 | 0.3461 | 0.2324 | 0.392 |
| 129 | 5.19 | 0.1041 | 0.3012 | 0.6005 | 0.0077 | 0.515 |
| 130 | 5.36 | 0.1081 | 0.3045 | 0.6052 | 0.0025 | 0.518 |
| 131 | 5.52 | 0.0595 | 0.1654 | 0.3284 | 0.0100 | 0.907 |
| 132 | 5.67 | 0.0439 | 0.1220 | 0.2421 | 0.0000 | 1.31 |
| 133 | 5.72 | 0.0398 | 0.1154 | 0.2303 | 0.0246 | 1.14 |
| 134 | 6.00 | 0.0543 | 0.1510 | 0.2999 | 0.0104 | 0.986 |
| 135 | 6.09 | 0.0403 | 0.1164 | 0.2323 | 0.0956 | 0.751 |
| 136 | 6.26 | 0.0724 | 0.1970 | 0.3901 | 0.0000 | 0.808 |
| 137 | 6.77 | 0.0554 | 0.1472 | 0.2907 | 0.0060 | 1.04 |
| 138 | 7.18 | 0.0315 | 0.0867 | 0.1719 | 0.0000 | 1.84 |
| 139 | 7.29 | 0.0308 | 0.0820 | 0.1619 | 0.0007 | 1.93 |
| 140 | 7.53 | 0.0391 | 0.1043 | 0.2061 | 0.0020 | 1.50 |
| 141 | 7.92 | 0.0329 | 0.0866 | 0.1708 | 0.1605 | 0.644 |
| 142 | 7.97 | 0.0279 | 0.0727 | 0.1432 | 0.0005 | 2.18 |
| 143 | 8.46 | 0.0330 | 0.0876 | 0.1727 | 0.0954 | 0.870 |
| 144 | 9.24 | 0.0328 | 0.0783 | 0.1524 | 0.2799 | 0.444 |

Over the whole mesh at 300 K, with the branches numbered by frequency and the means weighted by heat capacity:

| Branch | Mean THz | Heat capacity (kJ/(m³ K)) | Mean speed (km/s) | Mean width (THz) | Particle conductivity (mW/(m K)) |
| --- | --- | --- | --- | --- | --- |
| 1 | 0.36 | 9.1 | 0.700 | 0.0543 | 6.4 |
| 2 | 0.42 | 9.1 | 0.628 | 0.0519 | 8.6 |
| 3 | 0.48 | 9.1 | 0.566 | 0.0577 | 5.1 |
| 4 | 0.53 | 9.2 | 0.366 | 0.0645 | 1.8 |
| 5 | 0.57 | 9.2 | 0.374 | 0.0662 | 2.3 |
| 6 | 0.61 | 9.2 | 0.273 | 0.0735 | 0.9 |
| 7 | 0.64 | 9.2 | 0.263 | 0.1037 | 1.0 |
| 8 | 0.67 | 9.2 | 0.197 | 0.1042 | 0.4 |
| 9 | 0.69 | 9.2 | 0.161 | 0.1135 | 0.2 |
| 10 | 0.71 | 9.2 | 0.161 | 0.1147 | 0.1 |
| 11 | 0.73 | 9.2 | 0.154 | 0.1164 | 0.2 |
| 12 | 0.75 | 9.2 | 0.136 | 0.1191 | 0.1 |
| 13 | 0.78 | 9.2 | 0.162 | 0.1191 | 0.1 |
| 14 | 0.80 | 9.2 | 0.144 | 0.1042 | 0.1 |
| 15 | 0.82 | 9.2 | 0.158 | 0.1034 | 0.2 |
| 16 | 0.85 | 9.2 | 0.172 | 0.1076 | 0.2 |
| 17 | 0.87 | 9.2 | 0.170 | 0.1076 | 0.2 |
| 18 | 0.88 | 9.2 | 0.176 | 0.1045 | 0.2 |
| 19 | 0.90 | 9.2 | 0.147 | 0.1030 | 0.1 |
| 20 | 0.92 | 9.2 | 0.137 | 0.1052 | 0.1 |
| 21 | 0.94 | 9.2 | 0.125 | 0.1067 | 0.1 |
| 22 | 0.97 | 9.2 | 0.113 | 0.1029 | 0.1 |
| 23 | 0.99 | 9.2 | 0.111 | 0.1008 | 0.1 |
| 24 | 1.01 | 9.2 | 0.129 | 0.1037 | 0.1 |
| 25 | 1.03 | 9.2 | 0.137 | 0.1109 | 0.1 |
| 26 | 1.05 | 9.2 | 0.139 | 0.1069 | 0.2 |
| 27 | 1.06 | 9.2 | 0.115 | 0.1055 | 0.1 |
| 28 | 1.08 | 9.2 | 0.098 | 0.1076 | 0.1 |
| 29 | 1.10 | 9.2 | 0.115 | 0.1135 | 0.1 |
| 30 | 1.11 | 9.2 | 0.102 | 0.1122 | 0.1 |
| 31 | 1.13 | 9.2 | 0.113 | 0.1062 | 0.1 |
| 32 | 1.14 | 9.2 | 0.105 | 0.1041 | 0.1 |
| 33 | 1.16 | 9.2 | 0.097 | 0.1102 | 0.1 |
| 34 | 1.17 | 9.2 | 0.091 | 0.1139 | 0.0 |
| 35 | 1.19 | 9.2 | 0.074 | 0.1103 | 0.0 |
| 36 | 1.21 | 9.2 | 0.114 | 0.1216 | 0.1 |
| 37 | 1.23 | 9.2 | 0.117 | 0.1297 | 0.1 |
| 38 | 1.25 | 9.2 | 0.153 | 0.1296 | 0.1 |
| 39 | 1.28 | 9.2 | 0.198 | 0.1468 | 0.2 |
| 40 | 1.30 | 9.2 | 0.231 | 0.1625 | 0.2 |
| 41 | 1.34 | 9.2 | 0.259 | 0.1981 | 0.2 |
| 42 | 1.36 | 9.2 | 0.228 | 0.1923 | 0.2 |
| 43 | 1.39 | 9.2 | 0.259 | 0.1969 | 0.2 |
| 44 | 1.42 | 9.2 | 0.223 | 0.2164 | 0.1 |
| 45 | 1.45 | 9.2 | 0.213 | 0.2091 | 0.1 |
| 46 | 1.47 | 9.2 | 0.172 | 0.2089 | 0.1 |
| 47 | 1.49 | 9.2 | 0.194 | 0.2188 | 0.1 |
| 48 | 1.51 | 9.2 | 0.155 | 0.2119 | 0.1 |
| 49 | 1.53 | 9.2 | 0.141 | 0.2162 | 0.1 |
| 50 | 1.55 | 9.2 | 0.172 | 0.2182 | 0.1 |
| 51 | 1.57 | 9.2 | 0.130 | 0.2133 | 0.1 |
| 52 | 1.58 | 9.2 | 0.127 | 0.2199 | 0.0 |
| 53 | 1.60 | 9.2 | 0.121 | 0.2239 | 0.0 |
| 54 | 1.62 | 9.2 | 0.124 | 0.2231 | 0.0 |
| 55 | 1.63 | 9.2 | 0.121 | 0.2257 | 0.0 |
| 56 | 1.65 | 9.2 | 0.141 | 0.2264 | 0.1 |
| 57 | 1.67 | 9.2 | 0.130 | 0.2306 | 0.0 |
| 58 | 1.69 | 9.2 | 0.151 | 0.2486 | 0.1 |
| 59 | 1.71 | 9.2 | 0.215 | 0.2526 | 0.1 |
| 60 | 1.73 | 9.2 | 0.183 | 0.2540 | 0.1 |
| 61 | 1.75 | 9.2 | 0.176 | 0.2668 | 0.1 |
| 62 | 1.77 | 9.2 | 0.177 | 0.2795 | 0.1 |
| 63 | 1.80 | 9.2 | 0.182 | 0.2907 | 0.1 |
| 64 | 1.82 | 9.2 | 0.159 | 0.2825 | 0.1 |
| 65 | 1.85 | 9.2 | 0.157 | 0.2854 | 0.1 |
| 66 | 1.88 | 9.2 | 0.185 | 0.2710 | 0.1 |
| 67 | 1.91 | 9.2 | 0.157 | 0.2600 | 0.1 |
| 68 | 1.94 | 9.2 | 0.176 | 0.2897 | 0.1 |
| 69 | 1.97 | 9.2 | 0.217 | 0.2856 | 0.1 |
| 70 | 2.00 | 9.2 | 0.215 | 0.3047 | 0.1 |
| 71 | 2.04 | 9.2 | 0.238 | 0.3089 | 0.1 |
| 72 | 2.08 | 9.1 | 0.211 | 0.3108 | 0.1 |
| 73 | 2.11 | 9.1 | 0.162 | 0.2997 | 0.1 |
| 74 | 2.15 | 9.1 | 0.135 | 0.2962 | 0.0 |
| 75 | 2.20 | 9.1 | 0.126 | 0.3123 | 0.0 |
| 76 | 2.23 | 9.1 | 0.113 | 0.3268 | 0.0 |
| 77 | 2.25 | 9.1 | 0.113 | 0.3130 | 0.0 |
| 78 | 2.27 | 9.1 | 0.091 | 0.3451 | 0.0 |
| 79 | 2.32 | 9.1 | 0.148 | 0.3259 | 0.0 |
| 80 | 2.36 | 9.1 | 0.159 | 0.3240 | 0.1 |
| 81 | 2.40 | 9.1 | 0.110 | 0.3760 | 0.0 |
| 82 | 2.43 | 9.1 | 0.110 | 0.3553 | 0.0 |
| 83 | 2.46 | 9.1 | 0.100 | 0.3669 | 0.0 |
| 84 | 2.53 | 9.1 | 0.090 | 0.3568 | 0.0 |
| 85 | 2.56 | 9.1 | 0.126 | 0.3770 | 0.0 |
| 86 | 2.65 | 9.1 | 0.173 | 0.3160 | 0.1 |
| 87 | 2.69 | 9.1 | 0.138 | 0.3119 | 0.0 |
| 88 | 2.71 | 9.1 | 0.131 | 0.3165 | 0.0 |
| 89 | 2.74 | 9.1 | 0.125 | 0.3046 | 0.0 |
| 90 | 2.77 | 9.1 | 0.127 | 0.2988 | 0.0 |
| 91 | 2.79 | 9.1 | 0.125 | 0.3027 | 0.0 |
| 92 | 2.81 | 9.1 | 0.106 | 0.2971 | 0.0 |
| 93 | 2.84 | 9.1 | 0.096 | 0.3061 | 0.0 |
| 94 | 2.87 | 9.1 | 0.135 | 0.2930 | 0.0 |
| 95 | 2.91 | 9.1 | 0.079 | 0.3035 | 0.0 |
| 96 | 2.96 | 9.1 | 0.083 | 0.2612 | 0.0 |
| 97 | 3.02 | 9.1 | 0.073 | 0.2598 | 0.0 |
| 98 | 3.06 | 9.0 | 0.074 | 0.2553 | 0.0 |
| 99 | 3.10 | 9.0 | 0.099 | 0.2272 | 0.0 |
| 100 | 3.13 | 9.0 | 0.107 | 0.2417 | 0.0 |
| 101 | 3.19 | 9.0 | 0.127 | 0.2190 | 0.0 |
| 102 | 3.22 | 9.0 | 0.087 | 0.2073 | 0.0 |
| 103 | 3.27 | 9.0 | 0.083 | 0.2173 | 0.0 |
| 104 | 3.31 | 9.0 | 0.115 | 0.2066 | 0.0 |
| 105 | 3.36 | 9.0 | 0.067 | 0.2157 | 0.0 |
| 106 | 3.39 | 9.0 | 0.098 | 0.2106 | 0.0 |
| 107 | 3.42 | 9.0 | 0.095 | 0.1895 | 0.0 |
| 108 | 3.46 | 9.0 | 0.071 | 0.1900 | 0.0 |
| 109 | 3.50 | 9.0 | 0.078 | 0.1787 | 0.0 |
| 110 | 3.53 | 9.0 | 0.111 | 0.1945 | 0.0 |
| 111 | 3.61 | 9.0 | 0.098 | 0.2218 | 0.0 |
| 112 | 3.63 | 9.0 | 0.122 | 0.2152 | 0.0 |
| 113 | 3.66 | 9.0 | 0.075 | 0.2017 | 0.0 |
| 114 | 3.71 | 9.0 | 0.088 | 0.2152 | 0.0 |
| 115 | 3.77 | 9.0 | 0.075 | 0.2209 | 0.0 |
| 116 | 3.82 | 9.0 | 0.080 | 0.2228 | 0.0 |
| 117 | 3.87 | 8.9 | 0.062 | 0.2506 | 0.0 |
| 118 | 3.95 | 8.9 | 0.091 | 0.1607 | 0.0 |
| 119 | 3.98 | 8.9 | 0.092 | 0.1534 | 0.0 |
| 120 | 4.03 | 8.9 | 0.080 | 0.1581 | 0.0 |
| 121 | 4.09 | 8.9 | 0.118 | 0.1680 | 0.0 |
| 122 | 4.12 | 8.9 | 0.101 | 0.1696 | 0.0 |
| 123 | 4.16 | 8.9 | 0.055 | 0.2333 | 0.0 |
| 124 | 4.27 | 8.9 | 0.087 | 0.2514 | 0.0 |
| 125 | 4.45 | 8.9 | 0.117 | 0.1668 | 0.0 |
| 126 | 4.52 | 8.8 | 0.078 | 0.2650 | 0.0 |
| 127 | 4.57 | 8.8 | 0.079 | 0.2401 | 0.0 |
| 128 | 4.67 | 8.8 | 0.098 | 0.4392 | 0.0 |
| 129 | 5.22 | 8.7 | 0.095 | 0.3211 | 0.0 |
| 130 | 5.42 | 8.7 | 0.143 | 0.2596 | 0.1 |
| 131 | 5.56 | 8.6 | 0.188 | 0.1967 | 0.1 |
| 132 | 5.72 | 8.6 | 0.175 | 0.1420 | 0.1 |
| 133 | 5.79 | 8.6 | 0.481 | 0.1398 | 1.1 |
| 134 | 5.99 | 8.6 | 0.488 | 0.1441 | 1.0 |
| 135 | 6.08 | 8.5 | 0.109 | 0.2409 | 0.1 |
| 136 | 6.32 | 8.5 | 0.202 | 0.2526 | 0.1 |
| 137 | 6.83 | 8.4 | 0.237 | 0.2942 | 0.1 |
| 138 | 7.25 | 8.3 | 0.345 | 0.0918 | 0.7 |
| 139 | 7.36 | 8.2 | 0.499 | 0.1065 | 1.3 |
| 140 | 7.56 | 8.2 | 0.544 | 0.0929 | 1.8 |
| 141 | 7.90 | 8.1 | 0.178 | 0.2673 | 0.1 |
| 142 | 8.01 | 8.1 | 0.143 | 0.0701 | 0.2 |
| 143 | 8.53 | 7.9 | 0.320 | 0.1525 | 0.3 |
| 144 | 9.25 | 7.7 | 0.154 | 0.2567 | 0.0 |

The heat capacity comes to 1.30 MJ/(m³ K), and the last column to 0.0416 W/(m K). The mean mode moves at 0.16 km/s and has a width of 0.21 THz, against a mean spacing between branches of 9.31/144 = 0.065 THz. Weighted by the particle conductivity, the median speed is 0.80 km/s, the median lifetime 2.7 ps and the median mean free path 2.0 nm.

#### The conductivity

Conductivities are in W/(m K). x, y and z are the Cartesian axes in which the conventional cell's unit vectors are a = (−1.000, 0.002, −0.001), b = (−0.006, 1.000, 0.000), c = (0.000, 0.329, −0.944).

| T (K) | xx | yy | zz | yz | xz | xy | Mean as particles | Mean between branches | Mean in total | Width ÷ frequency, capped at 100%, mean by heat capacity |
| --- | --- | --- | --- | --- | --- | --- | --- | --- | --- | --- |
| 50 | 0.312 | 0.305 | 0.289 | 0.053 | 0.020 | −0.011 | 0.220 | 0.082 | 0.302 | 1.9% |
| 100 | 0.227 | 0.229 | 0.212 | 0.038 | 0.011 | −0.005 | 0.113 | 0.109 | 0.223 | 3.6% |
| 150 | 0.202 | 0.205 | 0.187 | 0.033 | 0.009 | −0.003 | 0.079 | 0.119 | 0.198 | 5.2% |
| 200 | 0.189 | 0.192 | 0.174 | 0.029 | 0.007 | −0.003 | 0.061 | 0.124 | 0.185 | 6.9% |
| 300 | 0.175 | 0.178 | 0.161 | 0.025 | 0.006 | −0.002 | 0.042 | 0.130 | 0.171 | 10.2% |
| 400 | 0.168 | 0.171 | 0.155 | 0.022 | 0.005 | −0.001 | 0.032 | 0.133 | 0.165 | 13.5% |
| 500 | 0.164 | 0.167 | 0.152 | 0.020 | 0.004 | −0.001 | 0.025 | 0.136 | 0.161 | 16.9% |
| 600 | 0.162 | 0.165 | 0.151 | 0.019 | 0.003 | −0.001 | 0.021 | 0.138 | 0.159 | 20.2% |
| 750 | 0.159 | 0.162 | 0.150 | 0.017 | 0.003 | −0.001 | 0.017 | 0.140 | 0.157 | 25.3% |
| 900 | 0.156 | 0.160 | 0.149 | 0.016 | 0.002 | −0.001 | 0.014 | 0.141 | 0.155 | 30.3% |

At 300 K the principal values are 0.142, 0.176 and 0.196, and the terms between branches give 76% of the mean. From 300 to 600 K the mean goes as T to the power −0.11, where particles with a classical heat capacity would give −1. The value at 50 K hangs on few modes, and is the least sure.

With the heat capacity C, the mean conductivity gives the diffusivity κ/C, which sets how fast a change of temperature spreads, and the effusivity √(κC), which sets how much heat a surface takes up.

| T (K) | κ (W/(m K)) | C (MJ/(m³ K)) | Diffusivity (mm²/s) | Effusivity (W √s/(m² K)) |
| --- | --- | --- | --- | --- |
| 100 | 0.223 | 1.13 | 0.197 | 500 |
| 300 | 0.171 | 1.30 | 0.132 | 470 |
| 600 | 0.159 | 1.32 | 0.120 | 460 |

#### Which phonons carry it

| Frequency (THz) | Particle conductivity at 300 K (mW/(m K)) |
| --- | --- |
| 0.00 to 0.47 | 17.9 |
| 0.47 to 0.93 | 10.5 |
| 0.93 to 1.40 | 2.4 |
| 1.40 to 1.86 | 1.7 |
| 1.86 to 2.33 | 0.9 |
| 2.33 to 2.79 | 0.4 |
| 2.79 to 3.26 | 0.3 |
| 3.26 to 3.73 | 0.3 |
| 3.73 to 4.19 | 0.2 |
| 4.19 to 4.66 | 0.1 |
| 4.66 to 5.12 | 0.0 |
| 5.12 to 5.59 | 0.2 |
| 5.59 to 6.05 | 2.2 |
| 6.05 to 6.52 | 0.2 |
| 6.52 to 6.99 | 0.1 |
| 6.99 to 7.45 | 1.9 |
| 7.45 to 7.92 | 1.8 |
| 7.92 to 8.38 | 0.2 |
| 8.38 to 8.85 | 0.3 |
| 8.85 to 9.31 | 0.0 |

| Mean free path up to (nm) | Share of the particle conductivity |
| --- | --- |
| 0.060 | 0.7% |
| 0.12 | 4.3% |
| 0.24 | 12.2% |
| 0.48 | 21.2% |
| 0.96 | 32.4% |
| 1.9 | 48.7% |
| 3.9 | 64.7% |
| 7.7 | 87.2% |
| 15 | 96.4% |

Walls a distance L apart add a rate of about v/L to each mode. This is the mean conductivity with them, taking the terms between branches as unchanged, beside that of an isotopically pure crystal.

| T (K) | Large crystal | L = 10 nm | L = 30 nm | L = 100 nm | L = 1,000 nm | No isotopes |
| --- | --- | --- | --- | --- | --- | --- |
| 100 | 0.223 | 0.175 | 0.196 | 0.212 | 0.221 | 0.225 |
| 300 | 0.171 | 0.163 | 0.167 | 0.170 | 0.171 | 0.172 |
| 600 | 0.159 | 0.156 | 0.158 | 0.159 | 0.159 | 0.159 |

#### Convergence

At 300 K, as means over directions in W/(m K):

| Run | Wave vectors | Range of the constants (Å) | As particles | Between branches | Total |
| --- | --- | --- | --- | --- | --- |
| Main | 80 | 7.01 | 0.042 | 0.130 | 0.171 |
| Coarser mesh | 36 | 7.01 | 0.034 | 0.130 | 0.164 |
| Coarser mesh and shorter range | 36 | 5.75 | 0.042 | 0.129 | 0.171 |

The bar below also uses the test against r²SCAN+rVV10 that was made for the thermal expansion, in which the potential's harmonic forces were 1.01 times DFT's, and its anharmonic ones 1.02 times.

The runs' differences give an error bar on the mean at 300 K. Where the finer mesh gives more, what a mesh misses is taken to go as its spacing. The particle part goes as the harmonic constants to the power 3.5, over the square of the cubic ones, and the coherence roughly as the root of the harmonic ones. Scaling each set to match DFT's forces gives the last two rows.

| Source | Arithmetic | Change (W/(m K)) |
| --- | --- | --- |
| Mesh, carried on to an endless one | (0.171 − 0.164)/(∛(80/36) − 1) | 0.023 |
| Range of the constants | 0.171 − 0.164 | 0.007 |
| The potential against DFT, in the particle part | 0.042 × (1.02²/1.01^3.5 − 1) | 0.000 |
| The potential against DFT, in the coherence | 0.130 × (1/√1.01 − 1) | −0.001 |

The root of the sum of their squares is 0.024 W/(m K).

A finite mesh misses the longest sound waves, and relaxation times treat collisions that keep the crystal momentum as if they resisted the flow. Both tend to make the value too low, and leaving out four-phonon scattering and defects makes it too high.

### The polymorph's values

| T (K) | Mean over directions (W/(m K)) | Share from coherence between branches | Spread among orderings |
| --- | --- | --- | --- |
| 100 | 0.250 | 43% | 0.0087 |
| 200 | 0.197 | 62% | 0.0047 |
| 300 | 0.179 | 71% | 0.0036 |
| 600 | 0.163 | 84% | 0.0021 |
| 900 | 0.159 | 89% | 0.0014 |

At 300 K the mean is 0.18 ± 0.03 W/(m K). That bar is the mean's alone, and covers the mesh and the range of the third-order constants, and the potential's difference from DFT. It doesn't cover the harmonic supercell's size, four-phonon scattering, the shift of frequencies with temperature or defects, which may matter more.

At 300 K ordering F2-121 conducts 0.188, 0.186 and 0.158 W/(m K) along its conventional axes a, b and c. Half of its particle part comes from mean free paths under 2.4 nm, and grains of 30 nm would bring the average over the orderings down to 0.173 W/(m K).

The error bar is the weighted mean of the orderings' own, which are 0.027 for ordering F2-121, 0.032 for ordering F2-1 and 0.024 for ordering F2-580. The formula for the coherence counts beating within one layer, chain or molecular unit as flow, even where no force joins that unit to the next. So it can overstate the conductivity across weak bonds, and with it the mean, which the bar doesn't cover. In ordering F2-121 the modes' widths at 300 K average 10% of their frequencies, counting none as over 100%, and modes wider than their frequency hold 0.0% of the heat capacity. The theory takes the widths to be small, so the value is far rougher than its bar. In ordering F2-1 the modes' widths at 300 K average 9% of their frequencies, counting none as over 100%, and modes wider than their frequency hold 0.0% of the heat capacity. The theory takes the widths to be small, so the value is far rougher than its bar. In ordering F2-580 the modes' widths at 300 K average 10% of their frequencies, counting none as over 100%, and modes wider than their frequency hold 0.0% of the heat capacity. The theory takes the widths to be small, so the value is far rougher than its bar. The potential has no spins, so magnetic order, its heat capacity and its coupling to the lattice are left out. In ordering F2-121 42% of the rms force at 300 K isn't harmonic, so its values at that temperature and above are rough. In ordering F2-1 57% of the rms force at 600 K isn't harmonic, so its values at that temperature and above are rough. For Tl in ordering F2-1 49% of the rms force isn't harmonic at 300 K, so that element's motion is rough from there. In ordering F2-580 57% of the rms force at 600 K isn't harmonic, so its values at that temperature and above are rough. For Tl in ordering F2-580 46% of the rms force isn't harmonic at 300 K, so that element's motion is rough from there. No separate long-range electric term is added to the phonons, so the splitting of longitudinal from transverse optical modes is missing at Γ and rough near it. The values are for a perfect crystal, and assume that the phase survives at each temperature.





Further known sources of error: the Lorentzian lines, which overstate the terms between branches; the mesh of k-points or wave vectors.

## Powder patterns and thermal motion of polymorph F2

DFT here is VASP in r²SCAN+rVV10.

The phonons here are calculated in the learned interatomic potential that was used for the structure search.

A powder pattern is how a laboratory would recognise the phase. The lines' places follow from the cell by Bragg's law, λ = 2d sin θ, and their strengths from the structure factor F = Σ f·exp(−2π² g·U·g)·exp(2πi g·r), summed over the atoms. Here g is the reciprocal vector of length 1/d, r an atom's place, U its tensor of mean square displacements, and f its scattering strength. For X-rays f starts at the atomic number and falls with sin θ/λ, and for neutrons it's a fixed length, which doesn't grow with the atomic number. Both come from standard tables for neutral, natural atoms. The wavelength is set to λ = 1.5406 Å (copper Kα₁) throughout.

Polymorph F2 is an ensemble of orderings. Patterns were simulated for ordering F2-121 (P1, 48 atoms), ordering F2-1 (P-1, 48 atoms) and ordering F2-580 (P1, 48 atoms), which stand for 51%, 39% and 9% of its weight at 300 K, each for itself and for any uncalculated orderings that are assigned to it. The drawn pattern is their sum with those weights. Each is a periodic ordering, so disorder within a crystal isn't included.

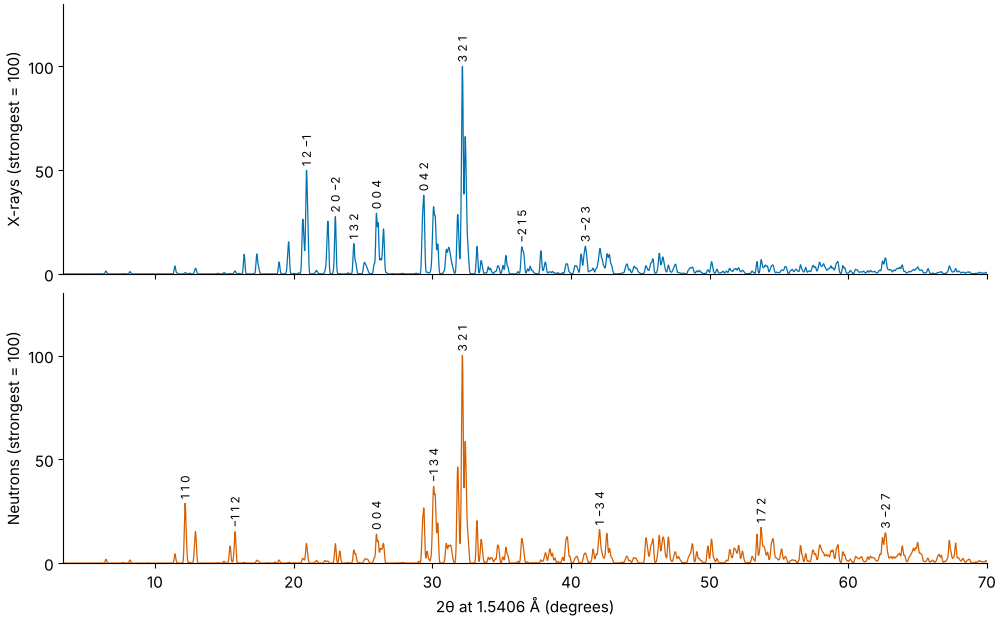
The calculated powder pattern of ordering F2-121, ordering F2-1 and ordering F2-580, added by their weights as separate crystallites, for X-rays (top) and neutrons (bottom). Lines are given a full width of 0.12°, and some strong peaks are labelled, in the conventional cell of ordering F2-121, by the reflection that adds the most at their top.

### Ordering F2-121

DFT's static cell, in P1, has a = 9.295, b = 12.054 and c = 14.312 Å, with α = 70.7°, β = 90.0° and γ = 89.9°. The thermal strain comes from the learned potential's phonons in twelve strained cells. To first order it is the elastic compliance times Σ E·γ/V, where E is a mode's energy with its zero-point part, γ its Grüneisen tensor and V the volume. At 300 K that gives 0.57%, 1.10% and 1.80% along a, b and c. The cell then has a = 9.347, b = 12.188 and c = 14.570 Å, with α = 70.2°, β = 89.9° and γ = 89.6°, which is 3.2% larger in volume. The fractional coordinates are left as DFT's.

#### Thermal motion

An atom of mass m has U = Σ E·e·e*/(m·ω²), averaged over the mesh's wave vectors and summed over the branches, where E is a mode's energy with its zero-point part and e the atom's part of its eigenvector. These come from the learned potential's harmonic phonons, on a mesh of 8×6×6. A finite mesh misses a little of the longest waves' motion. At 300 K the distinct sites have the following, in Å², with B = 8π²U for the mean.

| Element and Wyckoff letter | x | y | z | Least U | Middle | Greatest | Mean U | B |
| --- | --- | --- | --- | --- | --- | --- | --- | --- |
| Cl a | 0.5687 | 0.8973 | 0.8797 | 0.0199 | 0.0303 | 0.0348 | 0.0283 | 2.24 |
| Cl a | 0.2503 | 0.9119 | 0.0065 | 0.0168 | 0.0270 | 0.0382 | 0.0273 | 2.16 |
| Cl a | 0.5650 | 0.0930 | 0.6177 | 0.0204 | 0.0264 | 0.0326 | 0.0264 | 2.09 |
| Cl a | 0.0668 | 0.3945 | 0.3824 | 0.0194 | 0.0280 | 0.0317 | 0.0263 | 2.08 |
| Sc a | 0.4974 | 0.9958 | 0.9967 | 0.0157 | 0.0186 | 0.0207 | 0.0184 | 1.45 |
| Sc a | 0.0020 | 0.4984 | 0.4968 | 0.0153 | 0.0182 | 0.0207 | 0.0181 | 1.43 |
| Fe a | 0.0000 | 0.5002 | 0.9995 | 0.0171 | 0.0208 | 0.0220 | 0.0200 | 1.58 |
| Fe a | 0.5014 | 0.0018 | 0.5027 | 0.0167 | 0.0206 | 0.0219 | 0.0197 | 1.56 |
| Br a | 0.0706 | 0.5976 | 0.1237 | 0.0197 | 0.0241 | 0.0317 | 0.0252 | 1.99 |
| Br a | 0.4294 | 0.1062 | 0.1222 | 0.0190 | 0.0242 | 0.0298 | 0.0243 | 1.92 |
| Br a | 0.9311 | 0.4015 | 0.8778 | 0.0199 | 0.0236 | 0.0288 | 0.0241 | 1.90 |
| Br a | 0.0862 | 0.3116 | 0.6467 | 0.0185 | 0.0308 | 0.0365 | 0.0286 | 2.26 |
| Br a | 0.9172 | 0.3159 | 0.1403 | 0.0195 | 0.0289 | 0.0360 | 0.0281 | 2.22 |
| Br a | 0.7432 | 0.5897 | 0.9945 | 0.0164 | 0.0255 | 0.0317 | 0.0245 | 1.94 |
| Br a | 0.7621 | 0.0896 | 0.9902 | 0.0161 | 0.0243 | 0.0348 | 0.0251 | 1.98 |
| Br a | 0.2576 | 0.4126 | 0.0064 | 0.0161 | 0.0241 | 0.0318 | 0.0240 | 1.89 |
| Br a | 0.9135 | 0.6872 | 0.3503 | 0.0185 | 0.0311 | 0.0359 | 0.0285 | 2.25 |
| Br a | 0.0833 | 0.6845 | 0.8600 | 0.0195 | 0.0275 | 0.0362 | 0.0277 | 2.19 |
| Br a | 0.0700 | 0.0012 | 0.2457 | 0.0233 | 0.0271 | 0.0718 | 0.0407 | 3.22 |
| Br a | 0.9276 | 0.9986 | 0.7498 | 0.0267 | 0.0279 | 0.0607 | 0.0384 | 3.03 |
| Br a | 0.9323 | 0.6084 | 0.6219 | 0.0189 | 0.0238 | 0.0288 | 0.0238 | 1.88 |
| Br a | 0.5882 | 0.8103 | 0.1456 | 0.0187 | 0.0309 | 0.0362 | 0.0286 | 2.26 |
| Br a | 0.4170 | 0.8152 | 0.6427 | 0.0196 | 0.0278 | 0.0360 | 0.0278 | 2.19 |
| Br a | 0.2404 | 0.0875 | 0.4962 | 0.0164 | 0.0236 | 0.0330 | 0.0244 | 1.92 |
| Br a | 0.2651 | 0.5900 | 0.4883 | 0.0156 | 0.0240 | 0.0367 | 0.0254 | 2.01 |
| Br a | 0.7581 | 0.9141 | 0.5074 | 0.0161 | 0.0232 | 0.0327 | 0.0240 | 1.89 |
| Br a | 0.7352 | 0.4095 | 0.5069 | 0.0158 | 0.0248 | 0.0345 | 0.0250 | 1.98 |
| Br a | 0.4311 | 0.9022 | 0.3800 | 0.0195 | 0.0235 | 0.0279 | 0.0236 | 1.87 |
| Br a | 0.4113 | 0.1869 | 0.8501 | 0.0187 | 0.0320 | 0.0373 | 0.0293 | 2.32 |
| Br a | 0.5819 | 0.1851 | 0.3607 | 0.0195 | 0.0278 | 0.0351 | 0.0275 | 2.17 |
| Br a | 0.5723 | 0.4999 | 0.7488 | 0.0233 | 0.0280 | 0.0701 | 0.0405 | 3.19 |
| Br a | 0.4270 | 0.4979 | 0.2516 | 0.0248 | 0.0272 | 0.0625 | 0.0382 | 3.01 |
| Tl a | 0.2502 | 0.7570 | 0.2458 | 0.0304 | 0.0454 | 0.0600 | 0.0453 | 3.57 |
| Tl a | 0.2458 | 0.2557 | 0.2510 | 0.0302 | 0.0435 | 0.0608 | 0.0448 | 3.54 |
| Tl a | 0.7696 | 0.4938 | 0.2507 | 0.0300 | 0.0335 | 0.0797 | 0.0477 | 3.77 |
| Tl a | 0.2317 | 0.5023 | 0.7498 | 0.0300 | 0.0315 | 0.0800 | 0.0472 | 3.72 |
| Tl a | 0.8980 | 0.1553 | 0.5233 | 0.0256 | 0.0314 | 0.0549 | 0.0373 | 2.95 |
| Tl a | 0.1060 | 0.1568 | 0.0180 | 0.0260 | 0.0284 | 0.0520 | 0.0355 | 2.80 |
| Tl a | 0.1009 | 0.8470 | 0.4743 | 0.0256 | 0.0280 | 0.0557 | 0.0365 | 2.88 |
| Tl a | 0.9069 | 0.8428 | 0.9789 | 0.0264 | 0.0345 | 0.0502 | 0.0370 | 2.92 |
| Tl a | 0.7453 | 0.2442 | 0.7485 | 0.0301 | 0.0527 | 0.0636 | 0.0488 | 3.85 |
| Tl a | 0.7452 | 0.7549 | 0.7513 | 0.0299 | 0.0431 | 0.0583 | 0.0438 | 3.46 |
| Tl a | 0.2749 | 0.9959 | 0.7489 | 0.0304 | 0.0349 | 0.0787 | 0.0480 | 3.79 |
| Tl a | 0.7286 | 0.0017 | 0.2503 | 0.0299 | 0.0320 | 0.0810 | 0.0476 | 3.76 |
| Tl a | 0.3984 | 0.6557 | 0.0234 | 0.0272 | 0.0297 | 0.0548 | 0.0372 | 2.94 |
| Tl a | 0.6035 | 0.6597 | 0.5220 | 0.0252 | 0.0264 | 0.0529 | 0.0348 | 2.75 |
| Tl a | 0.6020 | 0.3463 | 0.9760 | 0.0267 | 0.0283 | 0.0571 | 0.0374 | 2.95 |
| Tl a | 0.3977 | 0.3379 | 0.4803 | 0.0257 | 0.0274 | 0.0534 | 0.0355 | 2.80 |

| T (K) | Mean U of Cl | Mean U of Sc | Mean U of Fe | Mean U of Br | Mean U of Tl |
| --- | --- | --- | --- | --- | --- |
| 0 | 0.0042 | 0.0025 | 0.0025 | 0.0030 | 0.0025 |
| 100 | 0.0100 | 0.0067 | 0.0072 | 0.0098 | 0.0140 |
| 200 | 0.0184 | 0.0124 | 0.0134 | 0.0190 | 0.0277 |
| 300 | 0.0271 | 0.0182 | 0.0198 | 0.0282 | 0.0415 |
| 400 | 0.0359 | 0.0241 | 0.0263 | 0.0375 | 0.0553 |
| 600 | 0.0537 | 0.0360 | 0.0393 | 0.0562 | 0.0830 |
| 900 | 0.0803 | 0.0539 | 0.0589 | 0.0842 | 0.1244 |

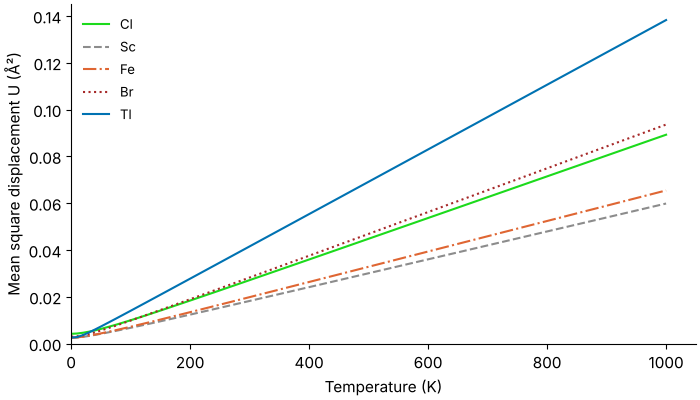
The harmonic mean square displacement along one direction in ordering F2-121, averaged over directions and over each element's atoms. What remains at 0 K is zero-point motion.

#### The strongest X-ray line, worked through

For −3 2 1, d = 2.7635 Å, so 2θ = 32.37° and sin θ/λ = 0.1809 per Å. Each element's sum is over its atoms in the calculated cell of 48, and holds their phases and thermal factors.

| Element | f (electrons) | Sum, real part | Imaginary part |
| --- | --- | --- | --- |
| Cl | 12.58 | 3.391 | 0.681 |
| Sc | 15.70 | −1.904 | 0.099 |
| Fe | 20.71 | 1.910 | 0.013 |
| Br | 28.61 | 20.600 | −0.709 |
| Tl | 70.35 | 12.773 | −0.046 |

Adding f times each sum gives |F| = 1540.4 electrons. The line's strength is |F|² times the number of equivalent reflections, 2, times the Lorentz and polarisation factor (1 + cos²2θ)/(sin²θ·cos θ) = 23.0. Neutrons have the same form without the factor 1 + cos²2θ.

#### Lines

From 2θ = 3.1° to 70°, 369 distinct reflections reach 1% of the strongest for X-rays or for neutrons. These are the 150 strongest. Reflections that overlap are listed apart.

| h k l | d (Å) | 2θ (°) | Equivalents | X-ray F (electrons) | X-ray strength (strongest = 100) | Neutron F (fm) | Neutron strength (strongest = 100) |
| --- | --- | --- | --- | --- | --- | --- | --- |
| 1 0 −1 | 7.7265 | 11.44 | 2 | 111.0 | 4.5 | 11.5 | 1.2 |
| 1 0 1 | 7.7195 | 11.45 | 2 | 52.2 | 1.0 | 23.9 | 5.1 |
| 1 1 0 | 7.2724 | 12.16 | 2 | 32.0 | 0.3 | 53.3 | 22.5 |
| 1 −1 0 | 7.2188 | 12.25 | 2 | 43.0 | 0.6 | 53.5 | 22.4 |
| 0 0 2 | 6.8553 | 12.90 | 2 | 121.4 | 4.2 | 60.2 | 25.5 |
| 0 2 0 | 5.7343 | 15.44 | 2 | 41.9 | 0.3 | 48.9 | 11.8 |
| 1 1 2 | 5.6244 | 15.74 | 2 | 81.1 | 1.3 | 48.9 | 11.4 |
| −1 1 2 | 5.6048 | 15.80 | 2 | 67.1 | 0.9 | 49.0 | 11.3 |
| 0 2 2 | 5.3855 | 16.45 | 2 | 269.4 | 12.6 | 9.2 | 0.4 |
| 1 2 1 | 5.1095 | 17.34 | 2 | 240.0 | 9.0 | 21.0 | 1.7 |
| −1 2 1 | 5.0742 | 17.46 | 2 | 220.6 | 7.5 | 22.6 | 2.0 |
| 2 0 0 | 4.6735 | 18.97 | 2 | 231.2 | 6.9 | 23.2 | 1.8 |
| 1 1 −2 | 4.5285 | 19.59 | 2 | 293.9 | 10.5 | 5.7 | 0.1 |
| 1 −1 2 | 4.5127 | 19.66 | 2 | 331.6 | 13.3 | 12.0 | 0.4 |
| 2 1 1 | 4.2973 | 20.65 | 2 | 456.6 | 22.7 | 26.1 | 1.9 |
| −2 1 1 | 4.2774 | 20.75 | 2 | 460.1 | 22.8 | 30.2 | 2.5 |
| 1 2 −1 | 4.2453 | 20.91 | 2 | 651.4 | 45.0 | 59.9 | 9.8 |
| 1 −2 1 | 4.2227 | 21.02 | 2 | 666.7 | 46.7 | 43.1 | 5.0 |
| 1 2 3 | 3.9627 | 22.42 | 2 | 487.6 | 21.8 | 21.9 | 1.1 |
| −1 2 3 | 3.9481 | 22.50 | 2 | 487.6 | 21.7 | 14.7 | 0.5 |
| 2 0 −2 | 3.8633 | 23.00 | 2 | 478.8 | 20.0 | 49.2 | 5.5 |
| 2 0 2 | 3.8598 | 23.02 | 2 | 470.2 | 19.2 | 54.4 | 6.7 |
| 0 2 −2 | 3.8096 | 23.33 | 2 | 46.6 | 0.2 | 59.4 | 7.8 |
| 1 3 2 | 3.6529 | 24.35 | 2 | 435.8 | 14.7 | 53.4 | 5.8 |
| −1 3 2 | 3.6339 | 24.48 | 2 | 384.1 | 11.3 | 58.8 | 6.9 |
| 0 0 4 | 3.4276 | 25.97 | 2 | 1013.9 | 69.3 | 135.0 | 32.7 |
| 1 1 4 | 3.3928 | 26.25 | 2 | 298.9 | 5.9 | 62.3 | 6.8 |
| −1 1 4 | 3.3897 | 26.27 | 2 | 323.7 | 6.9 | 61.3 | 6.6 |
| 2 1 3 | 3.3678 | 26.44 | 2 | 510.5 | 16.9 | 66.6 | 7.7 |
| −2 1 3 | 3.3606 | 26.50 | 2 | 514.9 | 17.1 | 63.9 | 7.1 |
| 0 4 2 | 3.0359 | 29.40 | 2 | 1217.2 | 76.8 | 189.5 | 50.9 |
| 3 1 0 | 3.0124 | 29.63 | 2 | 113.2 | 0.7 | 62.6 | 5.5 |
| 1 3 4 | 2.9750 | 30.01 | 2 | 626.5 | 19.5 | 119.6 | 19.5 |
| −1 3 4 | 2.9655 | 30.11 | 2 | 628.3 | 19.4 | 133.8 | 24.3 |
| 2 1 −3 | 2.9643 | 30.12 | 2 | 650.2 | 20.8 | 124.6 | 21.0 |
| 2 −1 3 | 2.9547 | 30.22 | 2 | 693.2 | 23.5 | 140.6 | 26.6 |
| 1 2 −3 | 2.9460 | 30.32 | 2 | 471.8 | 10.8 | 91.5 | 11.2 |
| 1 −2 3 | 2.9376 | 30.40 | 2 | 545.1 | 14.3 | 126.5 | 21.3 |
| 1 4 1 | 2.8790 | 31.04 | 2 | 448.9 | 9.3 | 79.6 | 8.1 |
| 1 1 −4 | 2.8727 | 31.11 | 2 | 452.8 | 9.4 | 63.2 | 5.1 |
| 1 −1 4 | 2.8680 | 31.16 | 2 | 492.2 | 11.1 | 58.2 | 4.3 |
| −1 4 1 | 2.8659 | 31.18 | 2 | 442.7 | 9.0 | 86.6 | 9.5 |
| 3 1 2 | 2.8518 | 31.34 | 2 | 223.6 | 2.3 | 64.0 | 5.2 |
| −3 1 2 | 2.8441 | 31.43 | 2 | 288.3 | 3.7 | 63.8 | 5.1 |
| −2 3 3 | 2.8385 | 31.49 | 2 | 324.4 | 4.7 | 37.7 | 1.8 |
| 1 3 −2 | 2.8114 | 31.80 | 2 | 773.4 | 26.2 | 181.0 | 40.1 |
| 1 −3 2 | 2.8014 | 31.92 | 2 | 736.0 | 23.5 | 180.7 | 39.7 |
| 1 4 3 | 2.7862 | 32.10 | 2 | 480.9 | 9.9 | 81.6 | 8.0 |
| 3 2 1 | 2.7806 | 32.17 | 2 | 1529.4 | 99.9 | 288.9 | 100.0 |
| −1 4 3 | 2.7751 | 32.23 | 2 | 487.5 | 10.1 | 106.2 | 13.5 |
| 2 0 −4 | 2.7652 | 32.35 | 2 | 679.7 | 19.5 | 109.9 | 14.3 |
| −3 2 1 | 2.7635 | 32.37 | 2 | 1540.4 | 100.0 | 279.2 | 92.3 |
| 2 0 4 | 2.7627 | 32.38 | 2 | 604.6 | 15.4 | 95.6 | 10.8 |
| 1 2 5 | 2.7564 | 32.46 | 2 | 667.6 | 18.7 | 117.4 | 16.2 |
| −1 2 5 | 2.7521 | 32.51 | 2 | 605.9 | 15.3 | 124.8 | 18.3 |
| 0 4 4 | 2.6928 | 33.24 | 2 | 681.6 | 18.5 | 155.3 | 27.2 |
| 3 1 −2 | 2.6727 | 33.50 | 2 | 382.8 | 5.7 | 93.6 | 9.7 |
| 3 −1 2 | 2.6630 | 33.63 | 2 | 372.8 | 5.4 | 94.2 | 9.8 |
| 1 0 −5 | 2.6319 | 34.04 | 2 | 337.4 | 4.3 | 51.7 | 2.9 |
| 0 2 −4 | 2.5824 | 34.71 | 2 | 450.3 | 7.3 | 125.6 | 16.4 |
| 2 4 2 | 2.5547 | 35.10 | 2 | 355.9 | 4.5 | 55.9 | 3.2 |
| 1 4 −1 | 2.5396 | 35.31 | 2 | 424.4 | 6.3 | 72.6 | 5.3 |
| 1 −4 1 | 2.5302 | 35.45 | 2 | 363.3 | 4.6 | 68.4 | 4.7 |
| 2 1 5 | 2.4638 | 36.44 | 2 | 624.5 | 12.7 | 106.9 | 10.9 |
| −2 1 5 | 2.4619 | 36.47 | 2 | 691.9 | 15.6 | 122.4 | 14.2 |
| 2 4 0 | 2.4522 | 36.62 | 2 | 392.8 | 5.0 | 14.5 | 0.2 |
| 2 −4 0 | 2.4357 | 36.87 | 2 | 378.5 | 4.5 | 10.8 | 0.1 |
| 0 2 6 | 2.4233 | 37.07 | 2 | 391.5 | 4.8 | 1.4 | 0.0 |
| 0 4 −2 | 2.3746 | 37.86 | 2 | 729.5 | 15.9 | 51.1 | 2.3 |
| 1 4 5 | 2.3601 | 38.10 | 2 | 416.2 | 5.1 | 62.6 | 3.4 |
| −1 4 5 | 2.3537 | 38.21 | 2 | 364.8 | 3.9 | 76.6 | 5.1 |
| 1 1 6 | 2.3269 | 38.66 | 2 | 228.8 | 1.5 | 75.2 | 4.8 |
| 1 3 6 | 2.2727 | 39.62 | 2 | 520.3 | 7.3 | 133.1 | 14.5 |
| −1 3 6 | 2.2689 | 39.69 | 2 | 428.0 | 4.9 | 125.8 | 12.9 |
| 2 3 −3 | 2.2368 | 40.29 | 2 | 420.1 | 4.6 | 61.7 | 3.0 |
| 2 −3 3 | 2.2263 | 40.48 | 2 | 392.3 | 4.0 | 79.5 | 5.0 |
| 4 0 −2 | 2.2124 | 40.75 | 2 | 514.8 | 6.7 | 8.5 | 0.1 |
| 4 0 2 | 2.2111 | 40.78 | 2 | 513.8 | 6.7 | 4.0 | 0.0 |
| 3 2 −3 | 2.2025 | 40.94 | 2 | 795.5 | 15.9 | 99.3 | 7.6 |
| 3 −2 3 | 2.1921 | 41.15 | 2 | 823.7 | 16.9 | 87.9 | 5.9 |
| 4 2 0 | 2.1697 | 41.59 | 2 | 289.0 | 2.0 | 89.7 | 6.0 |
| 4 −2 0 | 2.1583 | 41.82 | 2 | 329.2 | 2.6 | 90.1 | 6.0 |
| 1 3 −4 | 2.1510 | 41.97 | 2 | 435.3 | 4.5 | 104.4 | 8.0 |
| 4 2 2 | 2.1486 | 42.02 | 2 | 338.1 | 2.7 | 86.4 | 5.5 |
| 1 −3 4 | 2.1462 | 42.07 | 2 | 424.6 | 4.3 | 109.1 | 8.8 |
| 1 2 −5 | 2.1441 | 42.11 | 2 | 508.3 | 6.1 | 36.7 | 1.0 |
| 1 −2 5 | 2.1406 | 42.18 | 2 | 471.6 | 5.2 | 27.7 | 0.6 |
| −4 2 2 | 2.1387 | 42.22 | 2 | 396.9 | 3.7 | 97.6 | 7.0 |
| −2 5 3 | 2.1296 | 42.41 | 2 | 446.5 | 4.6 | 33.9 | 0.8 |
| 2 4 −2 | 2.1226 | 42.56 | 2 | 588.6 | 8.0 | 152.1 | 16.6 |
| 3 2 5 | 2.1187 | 42.64 | 2 | 560.5 | 7.2 | 62.8 | 2.8 |
| −3 2 5 | 2.1128 | 42.76 | 2 | 545.4 | 6.8 | 44.2 | 1.4 |
| 2 −4 2 | 2.1114 | 42.79 | 2 | 483.6 | 5.3 | 124.1 | 11.0 |
| 0 6 2 | 2.0272 | 44.67 | 2 | 438.8 | 4.0 | 83.2 | 4.6 |
| 4 1 −3 | 1.9969 | 45.38 | 2 | 385.4 | 3.0 | 106.2 | 7.3 |
| 4 −1 3 | 1.9910 | 45.52 | 2 | 346.9 | 2.4 | 119.2 | 9.1 |
| 2 4 6 | 1.9814 | 45.76 | 2 | 612.3 | 7.3 | 145.9 | 13.5 |
| −2 4 6 | 1.9741 | 45.94 | 2 | 622.9 | 7.5 | 141.5 | 12.6 |
| 2 5 5 | 1.9611 | 46.26 | 2 | 364.6 | 2.5 | 88.7 | 4.9 |
| 2 5 −1 | 1.9565 | 46.37 | 2 | 647.2 | 8.0 | 131.4 | 10.7 |
| 4 2 4 | 1.9486 | 46.57 | 2 | 398.0 | 3.0 | 93.4 | 5.4 |
| 2 −5 1 | 1.9458 | 46.64 | 2 | 717.1 | 9.6 | 129.6 | 10.3 |
| −4 2 4 | 1.9421 | 46.74 | 2 | 379.0 | 2.7 | 99.4 | 6.0 |
| 4 0 −4 | 1.9316 | 47.00 | 2 | 363.9 | 2.4 | 118.0 | 8.4 |
| 4 0 4 | 1.9299 | 47.05 | 2 | 411.6 | 3.1 | 130.3 | 10.3 |
| 1 4 7 | 1.9145 | 47.45 | 2 | 462.9 | 3.9 | 89.1 | 4.7 |
| −2 3 7 | 1.8727 | 48.58 | 2 | 485.7 | 4.0 | 87.5 | 4.4 |
| 2 6 2 | 1.8650 | 48.79 | 2 | 368.1 | 2.3 | 121.0 | 8.3 |
| −2 6 2 | 1.8545 | 49.08 | 2 | 372.1 | 2.3 | 122.4 | 8.4 |
| 2 6 4 | 1.8265 | 49.89 | 2 | 370.3 | 2.2 | 131.2 | 9.4 |
| −4 1 5 | 1.8182 | 50.13 | 2 | 267.6 | 1.1 | 89.8 | 4.4 |
| 4 4 0 | 1.8181 | 50.13 | 2 | 542.2 | 4.7 | 90.4 | 4.4 |
| −2 6 4 | 1.8170 | 50.17 | 2 | 391.8 | 2.4 | 121.7 | 8.0 |
| 4 −4 0 | 1.8047 | 50.53 | 2 | 537.2 | 4.5 | 92.5 | 4.6 |
| 2 6 0 | 1.7739 | 51.47 | 2 | 345.9 | 1.8 | 99.2 | 5.1 |
| 2 −6 0 | 1.7645 | 51.77 | 2 | 423.0 | 2.6 | 120.3 | 7.5 |
| 3 4 −3 | 1.7613 | 51.87 | 2 | 202.5 | 0.6 | 93.9 | 4.5 |
| 1 1 8 | 1.7539 | 52.10 | 2 | 397.6 | 2.3 | 124.2 | 7.9 |
| −1 1 8 | 1.7538 | 52.11 | 2 | 396.8 | 2.3 | 125.8 | 8.1 |
| 0 0 8 | 1.7138 | 53.42 | 2 | 1007.9 | 14.0 | 252.9 | 31.3 |
| 1 7 2 | 1.7048 | 53.72 | 2 | 187.1 | 0.5 | 120.7 | 7.1 |
| 3 6 3 | 1.7032 | 53.78 | 2 | 566.6 | 4.4 | 112.2 | 6.1 |
| −1 7 2 | 1.7001 | 53.88 | 2 | 102.1 | 0.1 | 98.7 | 4.7 |
| 2 5 −3 | 1.6981 | 53.95 | 2 | 435.6 | 2.6 | 97.3 | 4.6 |
| −3 6 3 | 1.6914 | 54.18 | 2 | 521.6 | 3.6 | 120.6 | 7.0 |
| 4 2 6 | 1.6839 | 54.44 | 2 | 532.7 | 3.7 | 134.6 | 8.6 |
| −4 2 6 | 1.6803 | 54.57 | 2 | 525.0 | 3.6 | 131.5 | 8.2 |
| 5 1 4 | 1.6638 | 55.16 | 2 | 377.0 | 1.8 | 114.3 | 6.1 |
| −5 1 4 | 1.6619 | 55.23 | 2 | 333.7 | 1.4 | 110.8 | 5.7 |
| 3 6 5 | 1.6258 | 56.56 | 2 | 692.5 | 5.8 | 159.1 | 11.3 |
| −3 6 5 | 1.6160 | 56.94 | 2 | 703.3 | 5.9 | 151.9 | 10.2 |
| 5 2 −3 | 1.6041 | 57.40 | 2 | 593.7 | 4.1 | 133.3 | 7.8 |
| 5 −2 3 | 1.5974 | 57.66 | 2 | 492.4 | 2.8 | 122.3 | 6.5 |
| 5 1 −4 | 1.5910 | 57.92 | 2 | 565.0 | 3.7 | 122.9 | 6.5 |
| 5 −1 4 | 1.5869 | 58.08 | 2 | 511.5 | 3.0 | 122.0 | 6.4 |
| 5 2 5 | 1.5704 | 58.75 | 2 | 525.3 | 3.1 | 118.3 | 5.9 |
| −5 2 5 | 1.5664 | 58.91 | 2 | 528.8 | 3.1 | 129.8 | 7.1 |
| 6 0 0 | 1.5578 | 59.27 | 2 | 973.3 | 10.3 | 197.6 | 16.2 |
| 0 4 −6 | 1.5496 | 59.61 | 2 | 933.1 | 9.4 | 168.2 | 11.7 |
| 3 2 −7 | 1.4855 | 62.47 | 2 | 911.1 | 8.0 | 214.0 | 17.6 |
| 3 −2 7 | 1.4817 | 62.65 | 2 | 923.9 | 8.2 | 204.7 | 16.0 |
| 1 8 1 | 1.4621 | 63.59 | 2 | 444.0 | 1.8 | 111.2 | 4.6 |
| 0 8 6 | 1.4563 | 63.87 | 2 | 804.3 | 6.0 | 159.4 | 9.5 |
| 2 8 2 | 1.4395 | 64.70 | 2 | 373.5 | 1.3 | 118.0 | 5.1 |
| 3 2 9 | 1.4338 | 64.99 | 2 | 576.2 | 3.0 | 155.3 | 8.7 |
| −3 2 9 | 1.4325 | 65.06 | 2 | 591.2 | 3.1 | 149.5 | 8.1 |
| 2 6 −4 | 1.4057 | 66.46 | 2 | 260.4 | 0.6 | 111.5 | 4.4 |
| 2 −6 4 | 1.4007 | 66.73 | 2 | 346.1 | 1.0 | 118.7 | 4.9 |
| 6 4 2 | 1.3903 | 67.29 | 2 | 713.7 | 4.2 | 195.0 | 13.1 |
| −6 4 2 | 1.3818 | 67.76 | 2 | 693.6 | 3.9 | 197.0 | 13.3 |

### Ordering F2-1

DFT's static cell, in P-1, has a = 9.290, b = 12.099 and c = 14.270 Å, with α = 70.5°, β = 89.9° and γ = 89.9°. The thermal strain comes from the learned potential's phonons in twelve strained cells. To first order it is the elastic compliance times Σ E·γ/V, where E is a mode's energy with its zero-point part, γ its Grüneisen tensor and V the volume. At 300 K that gives 0.80%, 1.11% and 1.64% along a, b and c. The cell then has a = 9.364, b = 12.233 and c = 14.505 Å, with α = 70.2°, β = 89.9° and γ = 89.9°, which is 3.4% larger in volume. The fractional coordinates are left as DFT's.

#### Thermal motion

An atom of mass m has U = Σ E·e·e*/(m·ω²), averaged over the mesh's wave vectors and summed over the branches, where E is a mode's energy with its zero-point part and e the atom's part of its eigenvector. These come from the learned potential's harmonic phonons, on a mesh of 8×6×6. A finite mesh misses a little of the longest waves' motion. At 300 K the distinct sites have the following, in Å², with B = 8π²U for the mean.

| Element and Wyckoff letter | x | y | z | Least U | Middle | Greatest | Mean U | B |
| --- | --- | --- | --- | --- | --- | --- | --- | --- |
| Cl i | 0.0670 | 0.3974 | 0.8839 | 0.0196 | 0.0262 | 0.0301 | 0.0253 | 2.00 |
| Cl i | 0.4330 | 0.8964 | 0.8848 | 0.0200 | 0.0261 | 0.0296 | 0.0252 | 1.99 |
| Sc c | 0.0000 | 0.5000 | 0.0000 | 0.0153 | 0.0179 | 0.0208 | 0.0180 | 1.42 |
| Sc d | 0.5000 | 0.0000 | 0.0000 | 0.0146 | 0.0186 | 0.0206 | 0.0179 | 1.41 |
| Fe g | 0.0000 | 0.5000 | 0.5000 | 0.0170 | 0.0204 | 0.0220 | 0.0198 | 1.56 |
| Fe f | 0.5000 | 0.0000 | 0.5000 | 0.0177 | 0.0199 | 0.0219 | 0.0198 | 1.56 |
| Br i | 0.0795 | 0.6842 | 0.3589 | 0.0192 | 0.0272 | 0.0357 | 0.0274 | 2.16 |
| Br i | 0.9116 | 0.6879 | 0.8512 | 0.0184 | 0.0311 | 0.0352 | 0.0282 | 2.23 |
| Br i | 0.7353 | 0.4090 | 0.0102 | 0.0157 | 0.0237 | 0.0350 | 0.0248 | 1.96 |
| Br i | 0.7646 | 0.9085 | 0.0101 | 0.0151 | 0.0243 | 0.0345 | 0.0246 | 1.95 |
| Br i | 0.0711 | 0.0046 | 0.7541 | 0.0248 | 0.0276 | 0.0637 | 0.0387 | 3.05 |
| Br i | 0.5707 | 0.9046 | 0.3755 | 0.0194 | 0.0234 | 0.0317 | 0.0248 | 1.96 |
| Br i | 0.9296 | 0.4030 | 0.3765 | 0.0198 | 0.0232 | 0.0316 | 0.0249 | 1.96 |
| Br i | 0.5886 | 0.1870 | 0.8504 | 0.0185 | 0.0300 | 0.0356 | 0.0280 | 2.21 |
| Br i | 0.4208 | 0.1852 | 0.3600 | 0.0191 | 0.0281 | 0.0351 | 0.0275 | 2.17 |
| Br i | 0.2403 | 0.9151 | 0.5028 | 0.0165 | 0.0239 | 0.0310 | 0.0238 | 1.88 |
| Br i | 0.2596 | 0.4146 | 0.5032 | 0.0160 | 0.0244 | 0.0306 | 0.0237 | 1.87 |
| Br i | 0.5715 | 0.4956 | 0.2484 | 0.0244 | 0.0279 | 0.0634 | 0.0386 | 3.05 |
| Tl i | 0.2500 | 0.2660 | 0.7468 | 0.0299 | 0.0493 | 0.0676 | 0.0489 | 3.86 |
| Tl i | 0.2501 | 0.7666 | 0.7468 | 0.0303 | 0.0498 | 0.0684 | 0.0495 | 3.91 |
| Tl i | 0.7714 | 0.4908 | 0.7529 | 0.0295 | 0.0330 | 0.0735 | 0.0453 | 3.58 |
| Tl i | 0.8989 | 0.8418 | 0.4763 | 0.0269 | 0.0288 | 0.0522 | 0.0360 | 2.84 |
| Tl i | 0.1047 | 0.8418 | 0.9805 | 0.0255 | 0.0271 | 0.0550 | 0.0359 | 2.83 |
| Tl i | 0.2714 | 0.0125 | 0.2464 | 0.0298 | 0.0326 | 0.0731 | 0.0452 | 3.57 |
| Tl i | 0.3962 | 0.3426 | 0.9780 | 0.0255 | 0.0270 | 0.0543 | 0.0356 | 2.81 |
| Tl i | 0.6019 | 0.3412 | 0.4785 | 0.0270 | 0.0288 | 0.0528 | 0.0362 | 2.86 |

| T (K) | Mean U of Cl | Mean U of Sc | Mean U of Fe | Mean U of Br | Mean U of Tl |
| --- | --- | --- | --- | --- | --- |
| 0 | 0.0041 | 0.0025 | 0.0025 | 0.0030 | 0.0025 |
| 100 | 0.0093 | 0.0067 | 0.0072 | 0.0097 | 0.0140 |
| 200 | 0.0172 | 0.0122 | 0.0134 | 0.0187 | 0.0278 |
| 300 | 0.0253 | 0.0179 | 0.0198 | 0.0279 | 0.0416 |
| 400 | 0.0335 | 0.0238 | 0.0263 | 0.0371 | 0.0554 |
| 600 | 0.0500 | 0.0354 | 0.0393 | 0.0556 | 0.0830 |
| 900 | 0.0748 | 0.0530 | 0.0588 | 0.0833 | 0.1245 |

#### The strongest X-ray line, worked through

For 3 2 1, d = 2.7803 Å, so 2θ = 32.17° and sin θ/λ = 0.1798 per Å. Each element's sum is over its atoms in the calculated cell of 48, and holds their phases and thermal factors.

| Element | f (electrons) | Sum, real part | Imaginary part |
| --- | --- | --- | --- |
| Cl | 12.62 | 3.220 | 0.000 |
| Sc | 15.73 | 0.007 | 0.000 |
| Fe | 20.75 | 0.006 | 0.000 |
| Br | 28.67 | 20.754 | 0.000 |
| Tl | 70.44 | 12.620 | 0.000 |

Adding f times each sum gives |F| = 1524.7 electrons. The line's strength is |F|² times the number of equivalent reflections, 2, times the Lorentz and polarisation factor (1 + cos²2θ)/(sin²θ·cos θ) = 23.3. Neutrons have the same form without the factor 1 + cos²2θ.

#### Lines

From 2θ = 3.1° to 70°, 388 distinct reflections reach 1% of the strongest for X-rays or for neutrons. These are the 150 strongest. Reflections that overlap are listed apart.

| h k l | d (Å) | 2θ (°) | Equivalents | X-ray F (electrons) | X-ray strength (strongest = 100) | Neutron F (fm) | Neutron strength (strongest = 100) |
| --- | --- | --- | --- | --- | --- | --- | --- |
| 0 0 1 | 13.6433 | 6.47 | 2 | 61.8 | 4.4 | 14.3 | 5.9 |
| 1 1 0 | 7.2676 | 12.17 | 2 | 42.7 | 0.6 | 55.7 | 25.6 |
| 1 −1 0 | 7.2584 | 12.18 | 2 | 46.5 | 0.7 | 55.3 | 25.2 |
| 0 0 2 | 6.8217 | 12.97 | 2 | 135.7 | 5.2 | 58.3 | 24.8 |
| 0 2 0 | 5.7531 | 15.39 | 2 | 33.3 | 0.2 | 48.3 | 12.1 |
| 1 1 2 | 5.6138 | 15.77 | 2 | 78.4 | 1.2 | 47.5 | 11.1 |
| −1 1 2 | 5.6026 | 15.81 | 2 | 80.9 | 1.2 | 47.7 | 11.2 |
| 0 2 2 | 5.3917 | 16.43 | 2 | 250.0 | 11.0 | 13.0 | 0.8 |
| 1 2 1 | 5.1118 | 17.33 | 2 | 237.7 | 8.9 | 14.9 | 0.9 |
| −1 2 1 | 5.1028 | 17.36 | 2 | 243.0 | 9.3 | 15.7 | 1.0 |
| 2 0 0 | 4.6822 | 18.94 | 2 | 262.6 | 9.0 | 26.7 | 2.5 |
| 1 −1 2 | 4.5138 | 19.65 | 2 | 314.6 | 12.0 | 11.3 | 0.4 |
| 1 1 −2 | 4.5123 | 19.66 | 2 | 331.7 | 13.4 | 9.4 | 0.3 |
| 2 1 1 | 4.2983 | 20.65 | 2 | 474.7 | 24.7 | 25.7 | 1.9 |
| −2 1 1 | 4.2913 | 20.68 | 2 | 470.4 | 24.2 | 25.1 | 1.8 |
| 1 2 −1 | 4.2405 | 20.93 | 2 | 628.9 | 42.2 | 53.6 | 8.2 |
| 1 −2 1 | 4.2383 | 20.94 | 2 | 638.2 | 43.4 | 54.2 | 8.3 |
| 1 2 3 | 3.9558 | 22.46 | 2 | 476.0 | 20.9 | 20.0 | 1.0 |
| −1 2 3 | 3.9492 | 22.50 | 2 | 467.5 | 20.1 | 19.2 | 0.9 |
| 2 0 2 | 3.8626 | 23.01 | 2 | 441.3 | 17.1 | 53.4 | 6.7 |
| 2 0 −2 | 3.8581 | 23.03 | 2 | 452.9 | 17.9 | 54.4 | 7.0 |
| 0 2 −2 | 3.8068 | 23.35 | 2 | 6.6 | 0.0 | 59.4 | 8.1 |
| 1 3 2 | 3.6562 | 24.32 | 2 | 407.2 | 12.9 | 51.9 | 5.7 |
| −1 3 2 | 3.6508 | 24.36 | 2 | 427.1 | 14.2 | 54.4 | 6.3 |
| 0 0 4 | 3.4108 | 26.10 | 2 | 1050.6 | 74.2 | 131.3 | 32.0 |
| 1 1 4 | 3.3805 | 26.34 | 2 | 300.8 | 6.0 | 66.3 | 8.0 |
| −1 1 4 | 3.3765 | 26.37 | 2 | 299.8 | 5.9 | 65.9 | 7.9 |
| 2 1 3 | 3.3639 | 26.48 | 2 | 509.6 | 16.9 | 62.0 | 7.0 |
| −2 1 3 | 3.3575 | 26.53 | 2 | 512.3 | 17.0 | 63.0 | 7.1 |
| 0 4 2 | 3.0467 | 29.29 | 2 | 1189.6 | 74.5 | 186.9 | 52.1 |
| 3 1 0 | 3.0136 | 29.62 | 2 | 121.9 | 0.8 | 59.4 | 5.2 |
| 3 −1 0 | 3.0116 | 29.64 | 2 | 127.1 | 0.8 | 60.3 | 5.3 |
| 1 3 4 | 2.9712 | 30.05 | 2 | 614.0 | 18.8 | 125.1 | 22.2 |
| −1 3 4 | 2.9672 | 30.09 | 2 | 610.2 | 18.5 | 123.9 | 21.8 |
| 2 −1 3 | 2.9562 | 30.21 | 2 | 662.8 | 21.6 | 134.4 | 25.4 |
| 2 1 −3 | 2.9544 | 30.23 | 2 | 663.8 | 21.7 | 135.0 | 25.6 |
| 1 −2 3 | 2.9372 | 30.41 | 2 | 484.9 | 11.4 | 101.8 | 14.4 |
| 1 2 −3 | 2.9369 | 30.41 | 2 | 515.4 | 12.9 | 107.3 | 16.0 |
| 1 4 1 | 2.8843 | 30.98 | 2 | 472.3 | 10.4 | 82.5 | 9.1 |
| −1 4 1 | 2.8815 | 31.01 | 2 | 481.7 | 10.8 | 84.1 | 9.5 |
| 1 −1 4 | 2.8611 | 31.24 | 2 | 453.8 | 9.4 | 59.7 | 4.7 |
| 1 1 −4 | 2.8598 | 31.25 | 2 | 461.6 | 9.8 | 60.4 | 4.8 |
| 2 3 3 | 2.8542 | 31.31 | 2 | 337.5 | 5.2 | 42.4 | 2.4 |
| 3 1 2 | 2.8533 | 31.33 | 2 | 284.2 | 3.7 | 69.0 | 6.3 |
| −3 1 2 | 2.8489 | 31.37 | 2 | 275.5 | 3.4 | 68.1 | 6.1 |
| −2 3 3 | 2.8482 | 31.38 | 2 | 330.0 | 4.9 | 41.6 | 2.3 |
| 1 3 −2 | 2.8083 | 31.84 | 2 | 748.3 | 24.6 | 183.4 | 42.9 |
| 1 −3 2 | 2.8076 | 31.85 | 2 | 753.4 | 24.9 | 184.4 | 43.3 |
| 1 4 3 | 2.7892 | 32.06 | 2 | 494.9 | 10.6 | 94.6 | 11.3 |
| −1 4 3 | 2.7858 | 32.10 | 2 | 467.9 | 9.5 | 89.5 | 10.0 |
| 3 2 1 | 2.7803 | 32.17 | 2 | 1524.7 | 100.0 | 282.8 | 100.0 |
| −3 2 1 | 2.7760 | 32.22 | 2 | 1525.3 | 99.7 | 282.8 | 99.7 |
| 2 0 4 | 2.7586 | 32.43 | 2 | 669.5 | 18.9 | 105.3 | 13.7 |
| 2 0 −4 | 2.7552 | 32.47 | 2 | 631.6 | 16.8 | 98.8 | 12.0 |
| 1 2 5 | 2.7470 | 32.57 | 2 | 625.1 | 16.4 | 117.4 | 16.8 |
| −1 2 5 | 2.7440 | 32.61 | 2 | 654.9 | 17.9 | 123.2 | 18.5 |
| 0 4 4 | 2.6959 | 33.21 | 2 | 654.0 | 17.2 | 156.7 | 28.9 |
| 3 −1 2 | 2.6699 | 33.54 | 2 | 389.1 | 5.9 | 97.1 | 10.9 |
| 3 1 −2 | 2.6691 | 33.55 | 2 | 387.2 | 5.9 | 96.7 | 10.8 |
| 1 0 5 | 2.6206 | 34.19 | 2 | 342.3 | 4.4 | 55.9 | 3.5 |
| 0 2 −4 | 2.5753 | 34.81 | 2 | 448.6 | 7.3 | 126.1 | 17.2 |
| 1 4 −1 | 2.5412 | 35.29 | 2 | 394.7 | 5.5 | 64.2 | 4.3 |
| 1 −4 1 | 2.5399 | 35.31 | 2 | 410.4 | 5.9 | 67.9 | 4.9 |
| 2 1 5 | 2.4574 | 36.54 | 2 | 650.0 | 13.8 | 115.3 | 13.1 |
| −2 1 5 | 2.4537 | 36.59 | 2 | 637.9 | 13.2 | 113.7 | 12.7 |
| 0 2 6 | 2.4133 | 37.23 | 2 | 401.0 | 5.0 | 2.7 | 0.0 |
| 0 4 −2 | 2.3773 | 37.81 | 2 | 698.1 | 14.7 | 41.7 | 1.6 |
| 1 4 5 | 2.3580 | 38.13 | 2 | 434.2 | 5.6 | 72.0 | 4.7 |
| −1 4 5 | 2.3555 | 38.18 | 2 | 420.1 | 5.2 | 70.9 | 4.6 |
| −1 1 6 | 2.3153 | 38.87 | 2 | 180.4 | 0.9 | 69.3 | 4.2 |
| 1 3 6 | 2.2661 | 39.74 | 2 | 439.1 | 5.2 | 128.5 | 14.0 |
| −1 3 6 | 2.2639 | 39.78 | 2 | 465.8 | 5.9 | 132.4 | 14.8 |
| 4 0 2 | 2.2152 | 40.70 | 2 | 518.2 | 6.9 | 7.8 | 0.0 |
| 4 0 −2 | 2.2135 | 40.73 | 2 | 509.7 | 6.7 | 7.0 | 0.0 |
| 3 −2 3 | 2.1973 | 41.04 | 2 | 817.4 | 16.8 | 87.5 | 6.1 |
| 3 2 −3 | 2.1970 | 41.05 | 2 | 818.6 | 16.9 | 87.3 | 6.1 |
| 4 2 0 | 2.1694 | 41.60 | 2 | 317.1 | 2.5 | 87.8 | 6.0 |
| 4 −2 0 | 2.1675 | 41.64 | 2 | 333.8 | 2.7 | 90.5 | 6.4 |
| 4 2 2 | 2.1491 | 42.01 | 2 | 385.7 | 3.6 | 93.1 | 6.7 |
| −4 2 2 | 2.1457 | 42.08 | 2 | 378.3 | 3.4 | 91.4 | 6.4 |
| 1 −3 4 | 2.1455 | 42.08 | 2 | 412.9 | 4.1 | 108.3 | 9.0 |
| 1 3 −4 | 2.1454 | 42.08 | 2 | 436.9 | 4.5 | 110.7 | 9.4 |
| 2 5 3 | 2.1440 | 42.11 | 2 | 420.7 | 4.2 | 42.7 | 1.4 |
| 1 −2 5 | 2.1362 | 42.27 | 2 | 493.4 | 5.7 | 34.7 | 0.9 |
| 1 2 −5 | 2.1357 | 42.28 | 2 | 467.6 | 5.2 | 31.2 | 0.7 |
| 2 4 −2 | 2.1202 | 42.61 | 2 | 514.5 | 6.1 | 132.6 | 13.2 |
| 2 −4 2 | 2.1192 | 42.63 | 2 | 541.1 | 6.8 | 136.9 | 14.0 |
| 3 2 5 | 2.1155 | 42.71 | 2 | 571.2 | 7.5 | 48.6 | 1.8 |
| −3 2 5 | 2.1113 | 42.80 | 2 | 571.5 | 7.5 | 48.3 | 1.7 |
| 0 6 2 | 2.0349 | 44.49 | 2 | 382.1 | 3.1 | 82.1 | 4.7 |
| 4 −1 3 | 1.9952 | 45.42 | 2 | 357.9 | 2.6 | 117.6 | 9.3 |
| 4 1 −3 | 1.9941 | 45.45 | 2 | 357.9 | 2.6 | 117.4 | 9.2 |
| 4 −2 2 | 1.9940 | 45.45 | 2 | 251.8 | 1.3 | 78.5 | 4.1 |
| 0 6 4 | 1.9840 | 45.69 | 2 | 350.9 | 2.4 | 79.1 | 4.2 |
| 2 4 6 | 1.9779 | 45.84 | 2 | 618.5 | 7.5 | 147.2 | 14.3 |
| −2 4 6 | 1.9746 | 45.92 | 2 | 612.2 | 7.3 | 144.7 | 13.8 |
| −2 5 5 | 1.9572 | 46.35 | 2 | 363.1 | 2.5 | 80.8 | 4.2 |
| 2 5 −1 | 1.9565 | 46.37 | 2 | 691.9 | 9.2 | 133.8 | 11.6 |
| 2 −5 1 | 1.9550 | 46.41 | 2 | 680.8 | 8.9 | 131.9 | 11.3 |
| 4 2 4 | 1.9480 | 46.58 | 2 | 405.8 | 3.1 | 97.1 | 6.1 |
| −4 2 4 | 1.9443 | 46.68 | 2 | 408.4 | 3.1 | 98.4 | 6.2 |
| 4 0 4 | 1.9313 | 47.01 | 2 | 369.9 | 2.5 | 116.4 | 8.6 |
| 4 0 −4 | 1.9290 | 47.07 | 2 | 394.6 | 2.9 | 121.9 | 9.4 |
| 1 4 7 | 1.9099 | 47.57 | 2 | 458.5 | 3.8 | 82.5 | 4.2 |
| 2 3 7 | 1.8713 | 48.62 | 2 | 451.7 | 3.5 | 90.2 | 4.9 |
| −2 3 7 | 1.8685 | 48.69 | 2 | 435.5 | 3.3 | 87.7 | 4.6 |
| 2 6 2 | 1.8675 | 48.72 | 2 | 388.5 | 2.6 | 121.9 | 8.8 |
| −2 6 2 | 1.8651 | 48.79 | 2 | 392.4 | 2.6 | 122.3 | 8.9 |
| 2 6 4 | 1.8281 | 49.84 | 2 | 345.0 | 1.9 | 119.5 | 8.2 |
| −2 6 4 | 1.8254 | 49.92 | 2 | 368.0 | 2.2 | 125.1 | 8.9 |
| 4 4 0 | 1.8169 | 50.17 | 2 | 511.4 | 4.2 | 91.5 | 4.7 |
| −4 1 5 | 1.8161 | 50.19 | 2 | 291.4 | 1.4 | 85.4 | 4.1 |
| 4 −4 0 | 1.8146 | 50.24 | 2 | 517.0 | 4.3 | 91.6 | 4.7 |
| 2 6 0 | 1.7754 | 51.43 | 2 | 380.7 | 2.2 | 104.0 | 5.9 |
| 2 −6 0 | 1.7738 | 51.48 | 2 | 359.2 | 1.9 | 99.5 | 5.4 |
| 3 −4 3 | 1.7572 | 52.00 | 2 | 209.5 | 0.6 | 88.6 | 4.2 |
| 1 1 8 | 1.7461 | 52.36 | 2 | 377.0 | 2.1 | 127.5 | 8.6 |
| −1 1 8 | 1.7451 | 52.39 | 2 | 383.0 | 2.1 | 126.7 | 8.5 |
| 1 7 2 | 1.7094 | 53.57 | 2 | 139.4 | 0.3 | 113.4 | 6.5 |
| −1 7 2 | 1.7084 | 53.60 | 2 | 158.3 | 0.3 | 116.8 | 6.9 |
| 0 0 8 | 1.7054 | 53.70 | 2 | 1007.0 | 13.9 | 251.8 | 32.1 |
| 3 6 3 | 1.7039 | 53.75 | 2 | 503.6 | 3.5 | 112.1 | 6.4 |
| −3 6 3 | 1.7009 | 53.86 | 2 | 504.6 | 3.5 | 112.1 | 6.3 |
| 2 5 −3 | 1.6962 | 54.02 | 2 | 431.4 | 2.5 | 92.5 | 4.3 |
| 2 −5 3 | 1.6956 | 54.04 | 2 | 451.2 | 2.8 | 94.4 | 4.5 |
| 4 2 6 | 1.6819 | 54.51 | 2 | 542.3 | 3.9 | 131.3 | 8.5 |
| −4 2 6 | 1.6788 | 54.63 | 2 | 525.7 | 3.6 | 128.4 | 8.1 |
| 5 1 4 | 1.6649 | 55.12 | 2 | 341.4 | 1.5 | 111.6 | 6.1 |
| −5 1 4 | 1.6625 | 55.21 | 2 | 330.8 | 1.4 | 110.4 | 5.9 |
| 3 6 5 | 1.6257 | 56.56 | 2 | 665.8 | 5.4 | 154.6 | 11.1 |
| −3 6 5 | 1.6226 | 56.68 | 2 | 681.1 | 5.6 | 156.9 | 11.4 |
| 5 −2 3 | 1.6022 | 57.47 | 2 | 569.3 | 3.8 | 130.3 | 7.7 |
| 5 2 −3 | 1.6020 | 57.48 | 2 | 537.7 | 3.4 | 124.7 | 7.1 |
| 5 −1 4 | 1.5899 | 57.96 | 2 | 517.2 | 3.1 | 118.7 | 6.3 |
| 5 1 −4 | 1.5887 | 58.00 | 2 | 527.3 | 3.2 | 120.4 | 6.5 |
| 5 2 5 | 1.5702 | 58.76 | 2 | 542.7 | 3.3 | 127.9 | 7.2 |
| −5 2 5 | 1.5673 | 58.88 | 2 | 524.6 | 3.1 | 123.8 | 6.7 |
| 6 0 0 | 1.5607 | 59.15 | 2 | 961.6 | 10.2 | 194.4 | 16.5 |
| 0 4 −6 | 1.5466 | 59.74 | 2 | 914.2 | 9.0 | 160.6 | 11.1 |
| 3 −2 7 | 1.4803 | 62.72 | 2 | 908.9 | 8.0 | 204.4 | 16.7 |
| 3 2 −7 | 1.4794 | 62.76 | 2 | 911.9 | 8.0 | 204.9 | 16.7 |
| 0 8 6 | 1.4599 | 63.69 | 2 | 779.9 | 5.7 | 158.8 | 9.8 |
| 5 5 4 | 1.4550 | 63.93 | 2 | 490.8 | 2.2 | 107.6 | 4.5 |
| −5 5 4 | 1.4519 | 64.08 | 2 | 489.4 | 2.2 | 108.0 | 4.5 |
| 3 2 9 | 1.4294 | 65.22 | 2 | 582.4 | 3.0 | 153.4 | 8.9 |
| −3 2 9 | 1.4274 | 65.32 | 2 | 578.3 | 3.0 | 153.0 | 8.8 |
| 2 6 −4 | 1.4042 | 66.54 | 2 | 295.9 | 0.7 | 111.3 | 4.5 |
| 2 −6 4 | 1.4038 | 66.56 | 2 | 276.7 | 0.7 | 109.2 | 4.4 |
| 6 4 2 | 1.3902 | 67.30 | 2 | 683.0 | 3.9 | 193.4 | 13.5 |
| −6 4 2 | 1.3880 | 67.42 | 2 | 685.4 | 3.9 | 193.6 | 13.5 |

### Ordering F2-580

DFT's static cell, in P1, has a = 9.279, b = 12.029 and c = 14.384 Å, with α = 70.7°, β = 89.9° and γ = 89.6°. The thermal strain comes from the learned potential's phonons in twelve strained cells. To first order it is the elastic compliance times Σ E·γ/V, where E is a mode's energy with its zero-point part, γ its Grüneisen tensor and V the volume. At 300 K that gives 0.80%, 1.14% and 1.84% along a, b and c. The cell then has a = 9.354, b = 12.166 and c = 14.648 Å, with α = 70.3°, β = 89.6° and γ = 89.3°, which is 3.6% larger in volume. The fractional coordinates are left as DFT's.

#### Thermal motion

An atom of mass m has U = Σ E·e·e*/(m·ω²), averaged over the mesh's wave vectors and summed over the branches, where E is a mode's energy with its zero-point part and e the atom's part of its eigenvector. These come from the learned potential's harmonic phonons, on a mesh of 8×6×6. A finite mesh misses a little of the longest waves' motion. At 300 K the distinct sites have the following, in Å², with B = 8π²U for the mean.

| Element and Wyckoff letter | x | y | z | Least U | Middle | Greatest | Mean U | B |
| --- | --- | --- | --- | --- | --- | --- | --- | --- |
| Cl a | 0.4321 | 0.1016 | 0.1211 | 0.0185 | 0.0276 | 0.0362 | 0.0274 | 2.16 |
| Cl a | 0.2428 | 0.4137 | 0.0086 | 0.0172 | 0.0245 | 0.0345 | 0.0254 | 2.00 |
| Cl a | 0.7503 | 0.4129 | 0.5104 | 0.0166 | 0.0264 | 0.0397 | 0.0276 | 2.18 |
| Cl a | 0.4352 | 0.9061 | 0.3827 | 0.0205 | 0.0258 | 0.0331 | 0.0265 | 2.09 |
| Sc a | 0.4972 | 0.0014 | 0.0041 | 0.0152 | 0.0179 | 0.0198 | 0.0176 | 1.39 |
| Sc a | 0.9962 | 0.4968 | 0.5007 | 0.0152 | 0.0178 | 0.0197 | 0.0176 | 1.39 |
| Fe a | 0.0041 | 0.4964 | 0.0022 | 0.0167 | 0.0204 | 0.0223 | 0.0198 | 1.56 |
| Fe a | 0.4995 | 0.9989 | 0.4959 | 0.0167 | 0.0207 | 0.0221 | 0.0198 | 1.56 |
| Br a | 0.0690 | 0.6003 | 0.1220 | 0.0192 | 0.0240 | 0.0276 | 0.0236 | 1.86 |
| Br a | 0.9271 | 0.3971 | 0.8815 | 0.0194 | 0.0249 | 0.0277 | 0.0240 | 1.89 |
| Br a | 0.5660 | 0.8956 | 0.8767 | 0.0177 | 0.0242 | 0.0307 | 0.0242 | 1.91 |
| Br a | 0.0873 | 0.3083 | 0.6473 | 0.0178 | 0.0292 | 0.0380 | 0.0283 | 2.24 |
| Br a | 0.9182 | 0.3152 | 0.1432 | 0.0192 | 0.0265 | 0.0316 | 0.0257 | 2.03 |
| Br a | 0.7436 | 0.5862 | 0.9950 | 0.0164 | 0.0219 | 0.0325 | 0.0236 | 1.86 |
| Br a | 0.7618 | 0.0919 | 0.9933 | 0.0156 | 0.0255 | 0.0369 | 0.0260 | 2.05 |
| Br a | 0.2343 | 0.9102 | 0.0099 | 0.0154 | 0.0245 | 0.0362 | 0.0254 | 2.00 |
| Br a | 0.9115 | 0.6874 | 0.3545 | 0.0180 | 0.0305 | 0.0365 | 0.0283 | 2.24 |
| Br a | 0.0841 | 0.6800 | 0.8606 | 0.0195 | 0.0275 | 0.0328 | 0.0266 | 2.10 |
| Br a | 0.0737 | 0.9990 | 0.2513 | 0.0262 | 0.0276 | 0.0589 | 0.0376 | 2.97 |
| Br a | 0.9288 | 0.9962 | 0.7485 | 0.0232 | 0.0272 | 0.0676 | 0.0394 | 3.11 |
| Br a | 0.5701 | 0.1009 | 0.6176 | 0.0193 | 0.0237 | 0.0292 | 0.0241 | 1.90 |
| Br a | 0.9321 | 0.6064 | 0.6253 | 0.0173 | 0.0244 | 0.0306 | 0.0241 | 1.90 |
| Br a | 0.5858 | 0.8106 | 0.1480 | 0.0182 | 0.0320 | 0.0381 | 0.0294 | 2.32 |
| Br a | 0.4166 | 0.8181 | 0.6378 | 0.0199 | 0.0279 | 0.0336 | 0.0272 | 2.14 |
| Br a | 0.2451 | 0.0913 | 0.4891 | 0.0158 | 0.0242 | 0.0323 | 0.0241 | 1.90 |
| Br a | 0.2632 | 0.5883 | 0.4934 | 0.0162 | 0.0240 | 0.0361 | 0.0254 | 2.01 |
| Br a | 0.7583 | 0.9108 | 0.5050 | 0.0160 | 0.0237 | 0.0320 | 0.0239 | 1.89 |
| Br a | 0.0724 | 0.3913 | 0.3761 | 0.0179 | 0.0249 | 0.0300 | 0.0243 | 1.91 |
| Br a | 0.4090 | 0.1911 | 0.8567 | 0.0179 | 0.0301 | 0.0372 | 0.0284 | 2.24 |
| Br a | 0.5866 | 0.1835 | 0.3560 | 0.0198 | 0.0272 | 0.0369 | 0.0280 | 2.21 |
| Br a | 0.5704 | 0.5012 | 0.7493 | 0.0231 | 0.0272 | 0.0675 | 0.0393 | 3.10 |
| Br a | 0.4295 | 0.4973 | 0.2443 | 0.0232 | 0.0272 | 0.0717 | 0.0407 | 3.22 |
| Tl a | 0.2524 | 0.7527 | 0.2520 | 0.0311 | 0.0540 | 0.0686 | 0.0512 | 4.05 |
| Tl a | 0.2562 | 0.2473 | 0.2455 | 0.0290 | 0.0406 | 0.0546 | 0.0414 | 3.27 |
| Tl a | 0.7711 | 0.4993 | 0.2479 | 0.0295 | 0.0319 | 0.0757 | 0.0457 | 3.61 |
| Tl a | 0.2279 | 0.4919 | 0.7558 | 0.0292 | 0.0330 | 0.0692 | 0.0438 | 3.46 |
| Tl a | 0.8960 | 0.1539 | 0.5221 | 0.0261 | 0.0292 | 0.0534 | 0.0362 | 2.86 |
| Tl a | 0.1038 | 0.1604 | 0.0255 | 0.0250 | 0.0289 | 0.0471 | 0.0337 | 2.66 |
| Tl a | 0.1074 | 0.8460 | 0.4774 | 0.0253 | 0.0307 | 0.0517 | 0.0359 | 2.83 |
| Tl a | 0.8964 | 0.8410 | 0.9762 | 0.0255 | 0.0259 | 0.0529 | 0.0348 | 2.75 |
| Tl a | 0.7483 | 0.2506 | 0.7482 | 0.0312 | 0.0479 | 0.0618 | 0.0469 | 3.71 |
| Tl a | 0.7488 | 0.7500 | 0.7509 | 0.0265 | 0.0405 | 0.0553 | 0.0407 | 3.22 |
| Tl a | 0.2695 | 0.0063 | 0.7448 | 0.0302 | 0.0321 | 0.0750 | 0.0458 | 3.61 |
| Tl a | 0.7280 | 0.9968 | 0.2528 | 0.0292 | 0.0347 | 0.0741 | 0.0460 | 3.63 |
| Tl a | 0.3924 | 0.6514 | 0.0187 | 0.0279 | 0.0281 | 0.0530 | 0.0363 | 2.87 |
| Tl a | 0.6027 | 0.6585 | 0.5209 | 0.0261 | 0.0280 | 0.0517 | 0.0353 | 2.79 |
| Tl a | 0.5909 | 0.3485 | 0.9777 | 0.0262 | 0.0321 | 0.0473 | 0.0352 | 2.78 |
| Tl a | 0.4101 | 0.3457 | 0.4720 | 0.0258 | 0.0322 | 0.0521 | 0.0367 | 2.90 |

| T (K) | Mean U of Cl | Mean U of Sc | Mean U of Fe | Mean U of Br | Mean U of Tl |
| --- | --- | --- | --- | --- | --- |
| 0 | 0.0042 | 0.0024 | 0.0025 | 0.0030 | 0.0025 |
| 100 | 0.0098 | 0.0065 | 0.0072 | 0.0098 | 0.0136 |
| 200 | 0.0181 | 0.0120 | 0.0134 | 0.0188 | 0.0270 |
| 300 | 0.0267 | 0.0176 | 0.0198 | 0.0280 | 0.0404 |
| 400 | 0.0354 | 0.0233 | 0.0263 | 0.0372 | 0.0538 |
| 600 | 0.0528 | 0.0348 | 0.0392 | 0.0557 | 0.0806 |
| 900 | 0.0791 | 0.0520 | 0.0588 | 0.0835 | 0.1209 |

#### The strongest X-ray line, worked through

For −3 2 1, d = 2.7585 Å, so 2θ = 32.43° and sin θ/λ = 0.1813 per Å. Each element's sum is over its atoms in the calculated cell of 48, and holds their phases and thermal factors.

| Element | f (electrons) | Sum, real part | Imaginary part |
| --- | --- | --- | --- |
| Cl | 12.57 | 3.195 | 0.646 |
| Sc | 15.69 | −1.904 | −0.127 |
| Fe | 20.70 | 1.905 | −0.131 |
| Br | 28.60 | 20.532 | −0.808 |
| Tl | 70.32 | 12.923 | −0.127 |

Adding f times each sum gives |F| = 1545.9 electrons. The line's strength is |F|² times the number of equivalent reflections, 2, times the Lorentz and polarisation factor (1 + cos²2θ)/(sin²θ·cos θ) = 22.9. Neutrons have the same form without the factor 1 + cos²2θ.

#### Lines

From 2θ = 3.1° to 70°, 366 distinct reflections reach 1% of the strongest for X-rays or for neutrons. These are the 150 strongest. Reflections that overlap are listed apart.

| h k l | d (Å) | 2θ (°) | Equivalents | X-ray F (electrons) | X-ray strength (strongest = 100) | Neutron F (fm) | Neutron strength (strongest = 100) |
| --- | --- | --- | --- | --- | --- | --- | --- |
| 1 0 −1 | 7.7289 | 11.44 | 2 | 112.0 | 4.6 | 18.3 | 3.0 |
| 1 1 0 | 7.2818 | 12.14 | 2 | 16.9 | 0.1 | 53.7 | 22.6 |
| 1 −1 0 | 7.2085 | 12.27 | 2 | 40.2 | 0.5 | 49.5 | 18.8 |
| 0 0 2 | 6.8967 | 12.83 | 2 | 105.1 | 3.2 | 62.6 | 27.6 |
| 0 2 0 | 5.7278 | 15.46 | 2 | 42.7 | 0.4 | 49.6 | 12.0 |
| 1 1 2 | 5.6559 | 15.66 | 2 | 65.9 | 0.8 | 50.2 | 12.0 |
| −1 1 2 | 5.6029 | 15.80 | 2 | 65.3 | 0.8 | 51.2 | 12.2 |
| 0 2 2 | 5.3864 | 16.44 | 2 | 294.3 | 15.0 | 5.5 | 0.1 |
| 1 2 1 | 5.1156 | 17.32 | 2 | 210.5 | 6.9 | 18.7 | 1.4 |
| −1 2 1 | 5.0580 | 17.52 | 2 | 207.5 | 6.6 | 28.5 | 3.1 |
| 2 0 0 | 4.6764 | 18.96 | 2 | 205.5 | 5.5 | 17.7 | 1.0 |
| 1 1 −2 | 4.5404 | 19.54 | 2 | 336.7 | 13.8 | 3.5 | 0.0 |
| 1 −1 2 | 4.5322 | 19.57 | 2 | 273.2 | 9.1 | 11.8 | 0.4 |
| 2 1 1 | 4.3091 | 20.59 | 2 | 466.4 | 23.7 | 26.9 | 2.0 |
| −2 1 1 | 4.2705 | 20.78 | 2 | 424.5 | 19.3 | 33.1 | 3.0 |
| 1 2 −1 | 4.2503 | 20.88 | 2 | 678.6 | 48.9 | 54.8 | 8.1 |
| 1 −2 1 | 4.2250 | 21.01 | 2 | 686.4 | 49.4 | 43.3 | 5.0 |
| 1 2 3 | 3.9804 | 22.32 | 2 | 505.9 | 23.7 | 24.0 | 1.4 |
| −1 2 3 | 3.9466 | 22.51 | 2 | 489.1 | 21.7 | 11.8 | 0.3 |
| 2 0 2 | 3.8766 | 22.92 | 2 | 485.6 | 20.6 | 48.3 | 5.3 |
| 2 0 −2 | 3.8645 | 23.00 | 2 | 498.4 | 21.6 | 49.7 | 5.5 |
| 0 2 −2 | 3.8196 | 23.27 | 2 | 67.8 | 0.4 | 58.9 | 7.6 |
| 1 3 2 | 3.6564 | 24.32 | 2 | 359.6 | 10.0 | 53.3 | 5.7 |
| −1 3 2 | 3.6235 | 24.55 | 2 | 428.2 | 13.9 | 63.9 | 8.1 |
| −2 2 2 | 3.5099 | 25.36 | 2 | 264.0 | 4.9 | 34.9 | 2.3 |
| 0 0 4 | 3.4483 | 25.82 | 2 | 975.2 | 64.8 | 138.6 | 34.4 |
| 1 1 4 | 3.4157 | 26.07 | 2 | 327.7 | 7.2 | 59.5 | 6.2 |
| −1 1 4 | 3.3998 | 26.19 | 2 | 287.3 | 5.5 | 54.4 | 5.2 |
| 2 1 3 | 3.3869 | 26.29 | 2 | 547.6 | 19.6 | 64.5 | 7.2 |
| −2 1 3 | 3.3601 | 26.51 | 2 | 481.6 | 14.9 | 70.1 | 8.4 |
| 0 4 2 | 3.0307 | 29.45 | 2 | 1229.1 | 77.8 | 189.5 | 50.1 |
| 1 3 4 | 2.9853 | 29.91 | 2 | 614.7 | 18.8 | 126.1 | 21.6 |
| 2 1 −3 | 2.9701 | 30.06 | 2 | 691.7 | 23.6 | 124.7 | 20.9 |
| 2 −1 3 | 2.9682 | 30.08 | 2 | 660.6 | 21.5 | 136.8 | 25.1 |
| −1 3 4 | 2.9645 | 30.12 | 2 | 664.8 | 21.7 | 130.6 | 22.8 |
| 1 2 −3 | 2.9547 | 30.22 | 2 | 493.9 | 11.9 | 102.2 | 13.9 |
| 1 −2 3 | 2.9488 | 30.29 | 2 | 509.4 | 12.6 | 120.4 | 19.2 |
| 1 −1 4 | 2.8847 | 30.98 | 2 | 514.7 | 12.2 | 62.8 | 5.0 |
| 1 1 −4 | 2.8843 | 30.98 | 2 | 468.9 | 10.2 | 57.6 | 4.2 |
| 1 4 1 | 2.8778 | 31.05 | 2 | 440.9 | 8.9 | 77.5 | 7.6 |
| 3 1 2 | 2.8616 | 31.23 | 2 | 238.2 | 2.6 | 59.6 | 4.4 |
| −1 4 1 | 2.8583 | 31.27 | 2 | 418.7 | 7.9 | 93.0 | 10.8 |
| −3 1 2 | 2.8409 | 31.46 | 2 | 252.7 | 2.9 | 63.2 | 4.9 |
| 1 3 −2 | 2.8158 | 31.75 | 2 | 723.3 | 22.9 | 173.8 | 36.6 |
| 1 −3 2 | 2.8053 | 31.87 | 2 | 790.3 | 27.1 | 180.2 | 39.1 |
| 1 4 3 | 2.7884 | 32.07 | 2 | 509.7 | 11.1 | 90.9 | 9.8 |
| 3 2 1 | 2.7865 | 32.10 | 2 | 1527.9 | 99.9 | 290.1 | 100.0 |
| 2 0 4 | 2.7799 | 32.17 | 2 | 658.9 | 18.5 | 106.4 | 13.4 |
| 1 2 5 | 2.7727 | 32.26 | 2 | 614.3 | 16.0 | 109.7 | 14.2 |
| 2 0 −4 | 2.7709 | 32.28 | 2 | 609.9 | 15.7 | 99.0 | 11.5 |
| −1 4 3 | 2.7685 | 32.31 | 2 | 430.5 | 7.8 | 98.9 | 11.5 |
| −1 2 5 | 2.7590 | 32.42 | 2 | 660.1 | 18.2 | 134.7 | 21.1 |
| −3 2 1 | 2.7585 | 32.43 | 2 | 1545.9 | 100.0 | 278.1 | 90.1 |
| 0 4 4 | 2.6932 | 33.24 | 2 | 702.4 | 19.6 | 154.1 | 26.4 |
| 3 1 −2 | 2.6747 | 33.48 | 2 | 390.0 | 5.9 | 92.0 | 9.3 |
| 3 −1 2 | 2.6696 | 33.54 | 2 | 364.9 | 5.2 | 91.7 | 9.2 |
| 1 0 5 | 2.6484 | 33.82 | 2 | 359.7 | 4.9 | 72.1 | 5.6 |
| 0 2 −4 | 2.5937 | 34.55 | 2 | 460.7 | 7.7 | 127.5 | 16.8 |
| 2 4 2 | 2.5578 | 35.05 | 2 | 344.9 | 4.2 | 62.4 | 3.9 |
| 1 4 −1 | 2.5406 | 35.30 | 2 | 390.1 | 5.3 | 68.4 | 4.7 |
| 1 −4 1 | 2.5289 | 35.47 | 2 | 343.2 | 4.1 | 75.3 | 5.6 |
| 2 1 5 | 2.4804 | 36.19 | 2 | 659.0 | 14.3 | 103.4 | 10.2 |
| −2 1 5 | 2.4666 | 36.39 | 2 | 691.9 | 15.6 | 125.1 | 14.7 |
| 2 4 0 | 2.4536 | 36.59 | 2 | 390.9 | 4.9 | 11.8 | 0.1 |
| 0 2 6 | 2.4355 | 36.88 | 2 | 390.8 | 4.8 | 2.0 | 0.0 |
| 2 −4 0 | 2.4311 | 36.94 | 2 | 431.8 | 5.9 | 13.1 | 0.2 |
| 0 4 −2 | 2.3768 | 37.82 | 2 | 736.3 | 16.2 | 57.1 | 2.9 |
| 1 4 5 | 2.3667 | 37.99 | 2 | 418.9 | 5.2 | 69.5 | 4.2 |
| −1 4 5 | 2.3531 | 38.22 | 2 | 321.1 | 3.0 | 71.6 | 4.4 |
| 1 1 6 | 2.3427 | 38.39 | 2 | 234.1 | 1.6 | 77.0 | 5.1 |
| 1 3 6 | 2.2841 | 39.42 | 2 | 492.3 | 6.6 | 129.7 | 13.7 |
| −1 3 6 | 2.2736 | 39.61 | 2 | 481.7 | 6.3 | 124.9 | 12.6 |
| 2 2 −4 | 2.2702 | 39.67 | 2 | 241.3 | 1.6 | 73.0 | 4.3 |
| 2 3 −3 | 2.2411 | 40.21 | 2 | 477.4 | 6.0 | 73.9 | 4.3 |
| 2 −3 3 | 2.2317 | 40.38 | 2 | 381.6 | 3.8 | 74.7 | 4.3 |
| 4 0 2 | 2.2167 | 40.67 | 2 | 528.0 | 7.1 | 1.5 | 0.0 |
| 4 0 −2 | 2.2121 | 40.76 | 2 | 522.0 | 6.9 | 5.8 | 0.0 |
| 3 2 −3 | 2.2057 | 40.88 | 2 | 766.4 | 14.8 | 101.6 | 7.9 |
| 3 −2 3 | 2.1984 | 41.02 | 2 | 809.1 | 16.3 | 93.8 | 6.7 |
| 4 2 0 | 2.1726 | 41.53 | 2 | 259.3 | 1.6 | 83.2 | 5.1 |
| 1 3 −4 | 2.1574 | 41.84 | 2 | 473.7 | 5.4 | 112.1 | 9.2 |
| 4 −2 0 | 2.1570 | 41.85 | 2 | 334.4 | 2.7 | 99.4 | 7.2 |
| 4 2 2 | 2.1546 | 41.90 | 2 | 334.8 | 2.7 | 85.6 | 5.4 |
| 1 −3 4 | 2.1537 | 41.91 | 2 | 388.6 | 3.6 | 97.6 | 7.0 |
| 1 2 −5 | 2.1527 | 41.93 | 2 | 462.3 | 5.1 | 30.0 | 0.7 |
| 1 −2 5 | 2.1515 | 41.96 | 2 | 525.7 | 6.6 | 28.4 | 0.6 |
| 2 5 3 | 2.1447 | 42.10 | 2 | 445.8 | 4.7 | 60.5 | 2.7 |
| −4 2 2 | 2.1352 | 42.29 | 2 | 374.7 | 3.3 | 99.7 | 7.1 |
| 3 2 5 | 2.1309 | 42.38 | 2 | 544.6 | 6.9 | 68.2 | 3.3 |
| 2 4 −2 | 2.1252 | 42.50 | 2 | 562.6 | 7.3 | 147.3 | 15.5 |
| 2 −4 2 | 2.1125 | 42.77 | 2 | 490.6 | 5.5 | 129.0 | 11.7 |
| −3 2 5 | 2.1123 | 42.77 | 2 | 509.3 | 5.9 | 44.2 | 1.4 |
| −1 2 7 | 2.0388 | 44.40 | 2 | 445.5 | 4.1 | 42.8 | 1.2 |
| 0 6 2 | 2.0234 | 44.75 | 2 | 465.7 | 4.5 | 81.0 | 4.3 |
| 4 1 −3 | 1.9981 | 45.35 | 2 | 356.6 | 2.5 | 99.3 | 6.3 |
| 4 −1 3 | 1.9970 | 45.38 | 2 | 371.7 | 2.8 | 113.7 | 8.2 |
| 2 4 6 | 1.9902 | 45.54 | 2 | 642.3 | 8.1 | 149.4 | 14.1 |
| 4 −2 2 | 1.9898 | 45.55 | 2 | 236.7 | 1.1 | 82.3 | 4.3 |
| −2 4 6 | 1.9733 | 45.95 | 2 | 596.9 | 6.9 | 134.3 | 11.2 |
| 2 5 5 | 1.9661 | 46.13 | 2 | 375.0 | 2.7 | 81.5 | 4.1 |
| 2 5 −1 | 1.9575 | 46.35 | 2 | 697.6 | 9.2 | 134.4 | 11.1 |
| 4 2 4 | 1.9573 | 46.35 | 2 | 374.5 | 2.7 | 94.4 | 5.5 |
| 2 −5 1 | 1.9440 | 46.69 | 2 | 669.9 | 8.4 | 121.8 | 9.0 |
| −4 2 4 | 1.9397 | 46.80 | 2 | 376.1 | 2.6 | 101.1 | 6.2 |
| 4 0 4 | 1.9383 | 46.83 | 2 | 382.4 | 2.7 | 126.7 | 9.7 |
| 4 0 −4 | 1.9322 | 46.99 | 2 | 397.6 | 2.9 | 130.5 | 10.2 |
| 1 4 7 | 1.9227 | 47.24 | 2 | 508.6 | 4.7 | 101.8 | 6.1 |
| 2 6 2 | 1.8652 | 48.79 | 2 | 330.8 | 1.8 | 122.4 | 8.4 |
| −2 6 2 | 1.8490 | 49.24 | 2 | 396.9 | 2.6 | 125.3 | 8.7 |
| 2 6 4 | 1.8282 | 49.84 | 2 | 316.6 | 1.6 | 120.7 | 7.9 |
| 4 4 0 | 1.8204 | 50.07 | 2 | 550.3 | 4.8 | 86.4 | 4.0 |
| −2 6 4 | 1.8117 | 50.32 | 2 | 427.4 | 2.9 | 133.9 | 9.6 |
| 4 −4 0 | 1.8021 | 50.61 | 2 | 569.4 | 5.0 | 97.1 | 5.0 |
| 2 6 0 | 1.7740 | 51.47 | 2 | 339.8 | 1.7 | 109.0 | 6.1 |
| 1 1 8 | 1.7657 | 51.73 | 2 | 379.8 | 2.1 | 121.0 | 7.5 |
| 3 4 −3 | 1.7640 | 51.79 | 2 | 204.7 | 0.6 | 94.0 | 4.5 |
| −1 1 8 | 1.7623 | 51.84 | 2 | 458.5 | 3.1 | 128.7 | 8.4 |
| 2 −6 0 | 1.7613 | 51.87 | 2 | 392.6 | 2.3 | 117.6 | 7.0 |
| 0 0 8 | 1.7242 | 53.07 | 2 | 1001.1 | 14.0 | 251.7 | 30.9 |
| 3 6 3 | 1.7052 | 53.71 | 2 | 581.4 | 4.6 | 114.6 | 6.3 |
| 1 7 2 | 1.7031 | 53.78 | 2 | 165.1 | 0.4 | 112.3 | 6.0 |
| −1 7 2 | 1.6960 | 54.03 | 2 | 119.5 | 0.2 | 99.2 | 4.7 |
| 4 2 6 | 1.6935 | 54.11 | 2 | 549.7 | 4.0 | 143.9 | 9.8 |
| −3 6 3 | 1.6860 | 54.37 | 2 | 545.0 | 3.9 | 118.6 | 6.6 |
| −4 2 6 | 1.6800 | 54.58 | 2 | 495.3 | 3.2 | 128.8 | 7.7 |
| 5 1 4 | 1.6702 | 54.93 | 2 | 379.0 | 1.9 | 118.0 | 6.4 |
| −5 1 4 | 1.6609 | 55.26 | 2 | 350.0 | 1.6 | 111.9 | 5.7 |
| 3 6 5 | 1.6296 | 56.42 | 2 | 679.0 | 5.6 | 153.7 | 10.5 |
| −3 6 5 | 1.6115 | 57.11 | 2 | 735.5 | 6.4 | 155.8 | 10.6 |
| 5 2 −3 | 1.6054 | 57.35 | 2 | 542.0 | 3.4 | 124.8 | 6.7 |
| 5 −2 3 | 1.6007 | 57.53 | 2 | 526.8 | 3.2 | 130.0 | 7.3 |
| 5 −1 4 | 1.5922 | 57.87 | 2 | 517.7 | 3.1 | 118.7 | 6.0 |
| 5 1 −4 | 1.5919 | 57.88 | 2 | 590.1 | 4.0 | 132.8 | 7.5 |
| 5 2 5 | 1.5775 | 58.46 | 2 | 567.6 | 3.6 | 125.5 | 6.6 |
| −5 2 5 | 1.5650 | 58.97 | 2 | 477.4 | 2.5 | 118.8 | 5.8 |
| 6 0 0 | 1.5588 | 59.23 | 2 | 969.7 | 10.2 | 198.3 | 16.2 |
| 0 4 −6 | 1.5554 | 59.37 | 2 | 936.4 | 9.5 | 172.0 | 12.1 |
| 3 2 −7 | 1.4899 | 62.26 | 2 | 893.5 | 7.8 | 214.6 | 17.6 |
| 3 −2 7 | 1.4897 | 62.27 | 2 | 931.9 | 8.4 | 206.4 | 16.2 |
| −2 6 8 | 1.4823 | 62.62 | 2 | 323.9 | 1.0 | 107.6 | 4.4 |
| 1 8 1 | 1.4607 | 63.66 | 2 | 452.7 | 1.9 | 111.5 | 4.6 |
| 5 5 4 | 1.4597 | 63.70 | 2 | 462.5 | 2.0 | 108.8 | 4.4 |
| 0 8 6 | 1.4548 | 63.94 | 2 | 804.4 | 5.9 | 158.0 | 9.2 |
| 3 2 9 | 1.4436 | 64.50 | 2 | 589.8 | 3.1 | 156.3 | 8.9 |
| 2 8 2 | 1.4389 | 64.73 | 2 | 384.5 | 1.3 | 118.3 | 5.0 |
| −3 2 9 | 1.4359 | 64.89 | 2 | 572.4 | 2.9 | 142.4 | 7.3 |
| 2 6 −4 | 1.4079 | 66.34 | 2 | 275.0 | 0.6 | 110.5 | 4.3 |
| 2 −6 4 | 1.4027 | 66.62 | 2 | 304.8 | 0.8 | 119.0 | 4.9 |
| 6 4 2 | 1.3932 | 67.13 | 2 | 711.5 | 4.2 | 198.6 | 13.5 |
| −6 4 2 | 1.3793 | 67.90 | 2 | 708.0 | 4.0 | 193.5 | 12.6 |

### Limits

As a test, six supercells were drawn from the harmonic phonons' own distribution of displacements, with zero-point motion. This is the rms force that the harmonic constants miss in them, as a share of the whole, at the first of 100, 300 and 600 K where it passes 40%. A large share need not shift an element's mean frequency much.

| T (K) | All atoms of ordering F2-121 | Cl | Sc | Fe | Br | Tl |
| --- | --- | --- | --- | --- | --- | --- |
| 300 | 42% | 32% | 31% | 46% | 41% | 50% |

| T (K) | All atoms of ordering F2-1 | Cl | Sc | Fe | Br | Tl |
| --- | --- | --- | --- | --- | --- | --- |
| 300 | 40% | 32% | 28% | 35% | 39% | 49% |
| 600 | 57% | 41% | 37% | 50% | 57% | 66% |

| T (K) | All atoms of ordering F2-580 | Cl | Sc | Fe | Br | Tl |
| --- | --- | --- | --- | --- | --- | --- |
| 300 | 38% | 33% | 30% | 38% | 37% | 46% |
| 600 | 57% | 48% | 37% | 50% | 56% | 66% |

Texture, absorption, anomalous scattering and diffuse scattering are left out. Each ordering is periodic, so lines that come only from its order would be weaker, broader or absent in a disordered sample. The neutron pattern is the nuclei's alone, with no magnetic lines. In ordering F2-121 42% of the rms force at 300 K isn't harmonic, so its values at that temperature and above are rough. In ordering F2-1 57% of the rms force at 600 K isn't harmonic, so its values at that temperature and above are rough. For Tl in ordering F2-1 49% of the rms force isn't harmonic at 300 K, so that element's motion is rough from there. In ordering F2-580 57% of the rms force at 600 K isn't harmonic, so its values at that temperature and above are rough. For Tl in ordering F2-580 46% of the rms force isn't harmonic at 300 K, so that element's motion is rough from there. No separate long-range electric term is added to the phonons, so the splitting of longitudinal from transverse optical modes is missing at Γ and rough near it. Fluorescence from Fe would raise the background at this wavelength (copper Kα₁).

## Local structure and the atoms' vibrations of polymorph F2

The phonons here are calculated in the learned interatomic potential that was used for the structure search.

Total scattering and X-ray absorption fine structure see distances between atoms, blurred by vibration. Neighbours tend to move together, so the blur is less than their separate motions would give. For two atoms joined by the unit vector d, the mean square relative displacement is σ² = d·U₁·d + d·U₂·d − 2⟨(d·u₁)(d·u₂)⟩, where U is an atom's own mean square displacement and the last term is summed over all the phonons with their phases.

Polymorph F2 is an ensemble of orderings. This covers ordering F2-121 (P1, 48 atoms), ordering F2-1 (P-1, 48 atoms) and ordering F2-580 (P1, 48 atoms), which stand for 51%, 39% and 9% of its weight at 300 K, each for itself and for any uncalculated orderings that are assigned to it.

### Ordering F2-121

The phonons are the learned potential's, from a supercell of 288 atoms and a mesh of 8×6×6 wave vectors. Distances are those of its static structure, with no thermal expansion.

#### Near contacts

Each row is a set of contacts that symmetry makes equal, in the first shell of its two elements. Two elements are listed if their shortest distance is within 1.25 times the larger of their nearest-neighbour distances. A shell ends at the widest gap in their distances that begins within 1.35 times the shortest. σ² is in Å². The last column is the share of the two atoms' separate motion at 300 K that their moving together removes.

| Pair | Length (Å) | In the primitive cell | σ² at 20 K | σ² at 100 K | σ² at 200 K | σ² at 300 K | σ² at 450 K | σ² at 600 K | Correlation |
| --- | --- | --- | --- | --- | --- | --- | --- | --- | --- |
| Sc–Cl | 2.436 | 1 | 0.0029 | 0.0031 | 0.0040 | 0.0052 | 0.0073 | 0.0095 | 87% |
| Sc–Cl | 2.437 | 1 | 0.0029 | 0.0031 | 0.0040 | 0.0052 | 0.0073 | 0.0095 | 87% |
| Sc–Cl | 2.481 | 1 | 0.0032 | 0.0034 | 0.0045 | 0.0060 | 0.0084 | 0.0110 | 82% |
| Fe–Cl | 2.347 | 1 | 0.0031 | 0.0035 | 0.0049 | 0.0066 | 0.0094 | 0.0123 | 84% |
| Tl–Cl | 3.259 | 1 | 0.0058 | 0.0115 | 0.0211 | 0.0311 | 0.0462 | 0.0615 | 44% |
| Tl–Cl | 3.259 | 1 | 0.0062 | 0.0136 | 0.0254 | 0.0375 | 0.0559 | 0.0744 | 45% |
| Tl–Cl | 3.263 | 1 | 0.0057 | 0.0113 | 0.0206 | 0.0304 | 0.0452 | 0.0602 | 47% |
| Tl–Cl | 3.269 | 1 | 0.0063 | 0.0140 | 0.0262 | 0.0387 | 0.0577 | 0.0767 | 34% |
| Tl–Cl | 3.293 | 1 | 0.0064 | 0.0137 | 0.0254 | 0.0376 | 0.0560 | 0.0746 | 34% |
| Tl–Cl | 3.298 | 1 | 0.0067 | 0.0148 | 0.0277 | 0.0410 | 0.0611 | 0.0813 | 43% |
| Tl–Cl | 3.311 | 1 | 0.0070 | 0.0155 | 0.0292 | 0.0432 | 0.0645 | 0.0858 | 41% |
| Tl–Cl | 3.327 | 1 | 0.0066 | 0.0149 | 0.0279 | 0.0413 | 0.0616 | 0.0819 | 40% |
| Tl–Cl | 3.329 | 1 | 0.0065 | 0.0141 | 0.0264 | 0.0390 | 0.0581 | 0.0773 | 39% |
| Tl–Cl | 3.334 | 1 | 0.0059 | 0.0154 | 0.0292 | 0.0432 | 0.0645 | 0.0858 | 30% |
| Tl–Cl | 3.337 | 1 | 0.0059 | 0.0156 | 0.0295 | 0.0437 | 0.0653 | 0.0868 | 29% |
| Tl–Cl | 3.343 | 1 | 0.0065 | 0.0139 | 0.0258 | 0.0382 | 0.0569 | 0.0757 | 39% |
| Tl–Cl | 3.352 | 1 | 0.0071 | 0.0167 | 0.0315 | 0.0467 | 0.0697 | 0.0928 | 28% |
| Tl–Cl | 3.360 | 1 | 0.0069 | 0.0149 | 0.0279 | 0.0413 | 0.0616 | 0.0820 | 37% |
| Tl–Cl | 3.382 | 1 | 0.0055 | 0.0134 | 0.0250 | 0.0370 | 0.0551 | 0.0733 | 30% |
| Tl–Cl | 3.440 | 1 | 0.0069 | 0.0202 | 0.0387 | 0.0576 | 0.0860 | 0.1145 | 23% |
| Tl–Cl | 3.562 | 1 | 0.0084 | 0.0219 | 0.0418 | 0.0621 | 0.0928 | 0.1236 | 19% |
| Sc–Br | 2.629 | 1 | 0.0027 | 0.0032 | 0.0046 | 0.0064 | 0.0092 | 0.0121 | 84% |
| Sc–Br | 2.633 | 1 | 0.0027 | 0.0032 | 0.0047 | 0.0065 | 0.0094 | 0.0123 | 84% |
| Sc–Br | 2.644 | 1 | 0.0028 | 0.0034 | 0.0050 | 0.0069 | 0.0100 | 0.0132 | 81% |
| Sc–Br | 2.645 | 1 | 0.0028 | 0.0034 | 0.0050 | 0.0069 | 0.0100 | 0.0131 | 81% |
| Sc–Br | 2.648 | 1 | 0.0028 | 0.0034 | 0.0050 | 0.0070 | 0.0101 | 0.0133 | 82% |
| Sc–Br | 2.655 | 1 | 0.0028 | 0.0033 | 0.0049 | 0.0068 | 0.0098 | 0.0129 | 79% |
| Sc–Br | 2.656 | 1 | 0.0028 | 0.0034 | 0.0051 | 0.0072 | 0.0104 | 0.0137 | 81% |
| Sc–Br | 2.669 | 1 | 0.0029 | 0.0034 | 0.0051 | 0.0071 | 0.0103 | 0.0136 | 78% |
| Sc–Br | 2.680 | 1 | 0.0029 | 0.0035 | 0.0053 | 0.0074 | 0.0107 | 0.0140 | 77% |
| Fe–Br | 2.505 | 1 | 0.0028 | 0.0036 | 0.0055 | 0.0078 | 0.0114 | 0.0151 | 82% |
| Fe–Br | 2.520 | 1 | 0.0029 | 0.0037 | 0.0058 | 0.0083 | 0.0121 | 0.0160 | 80% |
| Fe–Br | 2.525 | 1 | 0.0029 | 0.0038 | 0.0060 | 0.0085 | 0.0124 | 0.0164 | 80% |
| Fe–Br | 2.552 | 1 | 0.0031 | 0.0042 | 0.0067 | 0.0095 | 0.0140 | 0.0185 | 76% |
| Fe–Br | 2.553 | 1 | 0.0031 | 0.0042 | 0.0067 | 0.0095 | 0.0140 | 0.0185 | 76% |
| Fe–Br | 2.558 | 1 | 0.0031 | 0.0042 | 0.0069 | 0.0098 | 0.0144 | 0.0190 | 76% |
| Fe–Br | 2.563 | 1 | 0.0031 | 0.0043 | 0.0070 | 0.0100 | 0.0146 | 0.0193 | 75% |
| Fe–Br | 2.584 | 1 | 0.0033 | 0.0044 | 0.0072 | 0.0103 | 0.0151 | 0.0200 | 70% |
| Fe–Br | 2.586 | 1 | 0.0033 | 0.0044 | 0.0072 | 0.0104 | 0.0152 | 0.0201 | 70% |
| Fe–Br | 2.590 | 1 | 0.0033 | 0.0046 | 0.0075 | 0.0107 | 0.0157 | 0.0208 | 69% |
| Fe–Br | 2.599 | 1 | 0.0034 | 0.0047 | 0.0077 | 0.0110 | 0.0161 | 0.0214 | 68% |
| Tl–Br | 3.142 | 1 | 0.0039 | 0.0085 | 0.0159 | 0.0236 | 0.0352 | 0.0469 | 56% |
| Tl–Br | 3.151 | 1 | 0.0039 | 0.0084 | 0.0159 | 0.0235 | 0.0351 | 0.0467 | 56% |
| Tl–Br | 3.160 | 1 | 0.0041 | 0.0091 | 0.0171 | 0.0253 | 0.0378 | 0.0503 | 56% |
| Tl–Br | 3.168 | 1 | 0.0044 | 0.0106 | 0.0201 | 0.0299 | 0.0447 | 0.0595 | 67% |
| Tl–Br | 3.174 | 1 | 0.0044 | 0.0106 | 0.0202 | 0.0300 | 0.0448 | 0.0596 | 67% |
| Tl–Br | 3.188 | 1 | 0.0045 | 0.0108 | 0.0206 | 0.0306 | 0.0458 | 0.0609 | 67% |
| Tl–Br | 3.188 | 1 | 0.0045 | 0.0109 | 0.0207 | 0.0308 | 0.0459 | 0.0612 | 66% |
| Tl–Br | 3.191 | 1 | 0.0044 | 0.0107 | 0.0204 | 0.0304 | 0.0453 | 0.0604 | 66% |
| Tl–Br | 3.194 | 1 | 0.0045 | 0.0108 | 0.0206 | 0.0306 | 0.0456 | 0.0608 | 65% |
| Tl–Br | 3.194 | 1 | 0.0047 | 0.0119 | 0.0228 | 0.0338 | 0.0506 | 0.0673 | 62% |
| Tl–Br | 3.206 | 1 | 0.0047 | 0.0116 | 0.0222 | 0.0330 | 0.0493 | 0.0657 | 63% |
| Tl–Br | 3.210 | 1 | 0.0044 | 0.0101 | 0.0192 | 0.0284 | 0.0425 | 0.0565 | 54% |
| Tl–Br | 3.216 | 1 | 0.0036 | 0.0076 | 0.0141 | 0.0209 | 0.0311 | 0.0414 | 59% |
| Tl–Br | 3.246 | 1 | 0.0037 | 0.0078 | 0.0145 | 0.0215 | 0.0321 | 0.0427 | 57% |
| Tl–Br | 3.247 | 1 | 0.0037 | 0.0080 | 0.0150 | 0.0221 | 0.0330 | 0.0439 | 58% |
| Tl–Br | 3.251 | 1 | 0.0038 | 0.0083 | 0.0157 | 0.0232 | 0.0347 | 0.0461 | 56% |
| Tl–Br | 3.266 | 1 | 0.0039 | 0.0085 | 0.0159 | 0.0236 | 0.0351 | 0.0468 | 58% |
| Tl–Br | 3.271 | 1 | 0.0038 | 0.0082 | 0.0155 | 0.0229 | 0.0342 | 0.0455 | 54% |
| Tl–Br | 3.276 | 1 | 0.0042 | 0.0098 | 0.0185 | 0.0275 | 0.0410 | 0.0546 | 46% |
| Tl–Br | 3.278 | 1 | 0.0039 | 0.0082 | 0.0154 | 0.0229 | 0.0341 | 0.0454 | 55% |
| Tl–Br | 3.281 | 1 | 0.0043 | 0.0102 | 0.0195 | 0.0289 | 0.0431 | 0.0574 | 47% |
| Tl–Br | 3.282 | 1 | 0.0042 | 0.0100 | 0.0190 | 0.0282 | 0.0420 | 0.0560 | 46% |
| Tl–Br | 3.283 | 1 | 0.0039 | 0.0084 | 0.0157 | 0.0233 | 0.0348 | 0.0463 | 55% |
| Tl–Br | 3.285 | 1 | 0.0042 | 0.0097 | 0.0184 | 0.0273 | 0.0407 | 0.0542 | 46% |
| Tl–Br | 3.288 | 1 | 0.0040 | 0.0092 | 0.0173 | 0.0257 | 0.0383 | 0.0510 | 54% |
| Tl–Br | 3.289 | 1 | 0.0039 | 0.0084 | 0.0158 | 0.0234 | 0.0348 | 0.0464 | 55% |
| Tl–Br | 3.295 | 1 | 0.0042 | 0.0097 | 0.0183 | 0.0272 | 0.0407 | 0.0541 | 46% |
| Tl–Br | 3.295 | 1 | 0.0039 | 0.0086 | 0.0163 | 0.0241 | 0.0359 | 0.0478 | 53% |
| Tl–Br | 3.298 | 1 | 0.0040 | 0.0092 | 0.0174 | 0.0258 | 0.0385 | 0.0512 | 51% |
| Tl–Br | 3.308 | 1 | 0.0042 | 0.0101 | 0.0191 | 0.0284 | 0.0424 | 0.0564 | 53% |
| Tl–Br | 3.309 | 1 | 0.0041 | 0.0092 | 0.0174 | 0.0259 | 0.0386 | 0.0514 | 50% |
| Tl–Br | 3.315 | 1 | 0.0045 | 0.0111 | 0.0211 | 0.0313 | 0.0468 | 0.0623 | 57% |
| Tl–Br | 3.317 | 1 | 0.0043 | 0.0103 | 0.0196 | 0.0291 | 0.0434 | 0.0578 | 52% |
| Tl–Br | 3.323 | 1 | 0.0043 | 0.0104 | 0.0198 | 0.0295 | 0.0440 | 0.0586 | 52% |
| Tl–Br | 3.323 | 1 | 0.0037 | 0.0085 | 0.0160 | 0.0237 | 0.0354 | 0.0471 | 47% |
| Tl–Br | 3.326 | 1 | 0.0041 | 0.0093 | 0.0176 | 0.0262 | 0.0391 | 0.0520 | 48% |
| Tl–Br | 3.327 | 1 | 0.0044 | 0.0107 | 0.0203 | 0.0302 | 0.0451 | 0.0601 | 52% |
| Tl–Br | 3.328 | 1 | 0.0043 | 0.0105 | 0.0199 | 0.0296 | 0.0442 | 0.0588 | 51% |
| Tl–Br | 3.336 | 1 | 0.0047 | 0.0116 | 0.0221 | 0.0328 | 0.0490 | 0.0653 | 51% |
| Tl–Br | 3.342 | 1 | 0.0037 | 0.0085 | 0.0161 | 0.0238 | 0.0355 | 0.0473 | 45% |
| Tl–Br | 3.344 | 1 | 0.0047 | 0.0116 | 0.0222 | 0.0330 | 0.0493 | 0.0656 | 57% |
| Tl–Br | 3.345 | 1 | 0.0045 | 0.0109 | 0.0208 | 0.0309 | 0.0461 | 0.0614 | 51% |
| Tl–Br | 3.346 | 1 | 0.0047 | 0.0118 | 0.0226 | 0.0336 | 0.0502 | 0.0668 | 55% |
| Tl–Br | 3.348 | 1 | 0.0044 | 0.0102 | 0.0193 | 0.0287 | 0.0428 | 0.0570 | 50% |
| Tl–Br | 3.353 | 1 | 0.0038 | 0.0089 | 0.0167 | 0.0248 | 0.0371 | 0.0493 | 44% |
| Tl–Br | 3.353 | 1 | 0.0044 | 0.0103 | 0.0196 | 0.0291 | 0.0435 | 0.0579 | 48% |
| Tl–Br | 3.353 | 1 | 0.0067 | 0.0205 | 0.0399 | 0.0595 | 0.0891 | 0.1187 | 38% |
| Tl–Br | 3.354 | 1 | 0.0065 | 0.0197 | 0.0384 | 0.0573 | 0.0857 | 0.1142 | 38% |
| Tl–Br | 3.360 | 1 | 0.0047 | 0.0116 | 0.0221 | 0.0329 | 0.0491 | 0.0654 | 51% |
| Tl–Br | 3.363 | 1 | 0.0071 | 0.0223 | 0.0437 | 0.0652 | 0.0976 | 0.1300 | 35% |
| Tl–Br | 3.365 | 1 | 0.0050 | 0.0131 | 0.0251 | 0.0373 | 0.0558 | 0.0743 | 40% |
| Tl–Br | 3.365 | 1 | 0.0049 | 0.0129 | 0.0248 | 0.0369 | 0.0552 | 0.0735 | 41% |
| Tl–Br | 3.366 | 1 | 0.0045 | 0.0108 | 0.0207 | 0.0307 | 0.0459 | 0.0611 | 47% |
| Tl–Br | 3.367 | 1 | 0.0049 | 0.0124 | 0.0237 | 0.0353 | 0.0528 | 0.0703 | 47% |
| Tl–Br | 3.367 | 1 | 0.0069 | 0.0215 | 0.0419 | 0.0626 | 0.0937 | 0.1249 | 35% |
| Tl–Br | 3.368 | 1 | 0.0045 | 0.0108 | 0.0205 | 0.0305 | 0.0455 | 0.0606 | 48% |
| Tl–Br | 3.368 | 1 | 0.0047 | 0.0118 | 0.0226 | 0.0337 | 0.0503 | 0.0670 | 48% |
| Tl–Br | 3.372 | 1 | 0.0043 | 0.0107 | 0.0204 | 0.0302 | 0.0452 | 0.0601 | 39% |
| Tl–Br | 3.374 | 1 | 0.0051 | 0.0130 | 0.0249 | 0.0371 | 0.0555 | 0.0739 | 49% |
| Tl–Br | 3.374 | 1 | 0.0041 | 0.0101 | 0.0193 | 0.0286 | 0.0427 | 0.0569 | 38% |
| Tl–Br | 3.374 | 1 | 0.0049 | 0.0125 | 0.0239 | 0.0356 | 0.0532 | 0.0708 | 46% |
| Tl–Br | 3.375 | 1 | 0.0041 | 0.0102 | 0.0194 | 0.0288 | 0.0431 | 0.0573 | 38% |
| Tl–Br | 3.377 | 1 | 0.0042 | 0.0105 | 0.0200 | 0.0297 | 0.0443 | 0.0590 | 38% |
| Tl–Br | 3.381 | 1 | 0.0051 | 0.0132 | 0.0253 | 0.0377 | 0.0564 | 0.0751 | 52% |
| Tl–Br | 3.382 | 1 | 0.0050 | 0.0133 | 0.0255 | 0.0379 | 0.0567 | 0.0755 | 49% |
| Tl–Br | 3.382 | 1 | 0.0051 | 0.0135 | 0.0260 | 0.0388 | 0.0580 | 0.0772 | 49% |
| Tl–Br | 3.390 | 1 | 0.0052 | 0.0137 | 0.0264 | 0.0393 | 0.0588 | 0.0783 | 51% |
| Tl–Br | 3.396 | 1 | 0.0053 | 0.0142 | 0.0273 | 0.0407 | 0.0608 | 0.0810 | 50% |
| Tl–Br | 3.399 | 1 | 0.0050 | 0.0128 | 0.0246 | 0.0366 | 0.0548 | 0.0729 | 46% |
| Tl–Br | 3.404 | 1 | 0.0052 | 0.0143 | 0.0276 | 0.0410 | 0.0614 | 0.0817 | 37% |
| Tl–Br | 3.407 | 1 | 0.0054 | 0.0145 | 0.0279 | 0.0416 | 0.0622 | 0.0828 | 43% |
| Tl–Br | 3.408 | 1 | 0.0048 | 0.0137 | 0.0265 | 0.0395 | 0.0590 | 0.0786 | 36% |
| Tl–Br | 3.408 | 1 | 0.0047 | 0.0133 | 0.0257 | 0.0382 | 0.0571 | 0.0760 | 38% |
| Tl–Br | 3.413 | 1 | 0.0049 | 0.0139 | 0.0268 | 0.0399 | 0.0597 | 0.0795 | 35% |
| Tl–Br | 3.414 | 1 | 0.0055 | 0.0150 | 0.0289 | 0.0430 | 0.0643 | 0.0857 | 42% |
| Tl–Br | 3.419 | 1 | 0.0059 | 0.0165 | 0.0319 | 0.0476 | 0.0712 | 0.0948 | 41% |
| Tl–Br | 3.420 | 1 | 0.0078 | 0.0254 | 0.0498 | 0.0744 | 0.1114 | 0.1485 | 27% |
| Tl–Br | 3.421 | 1 | 0.0049 | 0.0139 | 0.0268 | 0.0398 | 0.0596 | 0.0793 | 33% |
| Tl–Br | 3.428 | 1 | 0.0076 | 0.0247 | 0.0483 | 0.0721 | 0.1080 | 0.1439 | 27% |
| Tl–Br | 3.431 | 1 | 0.0077 | 0.0254 | 0.0497 | 0.0742 | 0.1111 | 0.1481 | 23% |
| Tl–Br | 3.434 | 1 | 0.0078 | 0.0253 | 0.0496 | 0.0742 | 0.1111 | 0.1480 | 26% |
| Tl–Br | 3.436 | 1 | 0.0056 | 0.0161 | 0.0312 | 0.0465 | 0.0695 | 0.0926 | 31% |
| Tl–Br | 3.439 | 1 | 0.0059 | 0.0166 | 0.0321 | 0.0479 | 0.0716 | 0.0954 | 38% |
| Tl–Br | 3.447 | 1 | 0.0057 | 0.0160 | 0.0309 | 0.0461 | 0.0689 | 0.0918 | 35% |
| Tl–Br | 3.455 | 1 | 0.0055 | 0.0151 | 0.0292 | 0.0435 | 0.0651 | 0.0867 | 40% |
| Tl–Br | 3.471 | 1 | 0.0058 | 0.0167 | 0.0323 | 0.0482 | 0.0721 | 0.0961 | 31% |
| Tl–Br | 3.472 | 1 | 0.0062 | 0.0182 | 0.0354 | 0.0527 | 0.0789 | 0.1051 | 32% |
| Tl–Br | 3.484 | 1 | 0.0058 | 0.0182 | 0.0355 | 0.0529 | 0.0791 | 0.1054 | 29% |
| Tl–Br | 3.487 | 1 | 0.0060 | 0.0174 | 0.0338 | 0.0504 | 0.0755 | 0.1005 | 30% |
| Tl–Br | 3.487 | 1 | 0.0060 | 0.0170 | 0.0330 | 0.0493 | 0.0737 | 0.0982 | 33% |
| Tl–Br | 3.488 | 1 | 0.0060 | 0.0172 | 0.0334 | 0.0498 | 0.0745 | 0.0992 | 32% |
| Tl–Br | 3.495 | 1 | 0.0065 | 0.0193 | 0.0376 | 0.0561 | 0.0839 | 0.1118 | 31% |
| Tl–Br | 3.505 | 1 | 0.0057 | 0.0159 | 0.0308 | 0.0459 | 0.0687 | 0.0915 | 32% |
| Tl–Br | 3.507 | 1 | 0.0058 | 0.0164 | 0.0318 | 0.0475 | 0.0710 | 0.0946 | 32% |
| Tl–Br | 3.507 | 1 | 0.0062 | 0.0187 | 0.0364 | 0.0543 | 0.0812 | 0.1082 | 27% |
| Tl–Br | 3.519 | 1 | 0.0058 | 0.0164 | 0.0317 | 0.0472 | 0.0707 | 0.0941 | 32% |
| Tl–Br | 3.522 | 1 | 0.0058 | 0.0162 | 0.0313 | 0.0467 | 0.0698 | 0.0930 | 34% |
| Tl–Br | 3.574 | 1 | 0.0063 | 0.0185 | 0.0360 | 0.0537 | 0.0803 | 0.1070 | 25% |
| Tl–Br | 3.596 | 1 | 0.0064 | 0.0188 | 0.0366 | 0.0546 | 0.0817 | 0.1088 | 25% |
| Tl–Br | 3.596 | 1 | 0.0069 | 0.0214 | 0.0417 | 0.0623 | 0.0932 | 0.1242 | 22% |
| Tl–Br | 3.601 | 1 | 0.0070 | 0.0218 | 0.0426 | 0.0635 | 0.0951 | 0.1267 | 22% |
| Tl–Br | 3.607 | 1 | 0.0064 | 0.0189 | 0.0367 | 0.0548 | 0.0821 | 0.1093 | 31% |
| Tl–Br | 3.616 | 1 | 0.0064 | 0.0188 | 0.0366 | 0.0546 | 0.0818 | 0.1089 | 29% |
| Tl–Br | 3.616 | 1 | 0.0070 | 0.0222 | 0.0433 | 0.0647 | 0.0968 | 0.1290 | 22% |
| Tl–Br | 3.642 | 1 | 0.0068 | 0.0210 | 0.0410 | 0.0611 | 0.0915 | 0.1219 | 25% |
| Tl–Br | 3.648 | 1 | 0.0065 | 0.0195 | 0.0379 | 0.0566 | 0.0847 | 0.1129 | 28% |
| Tl–Br | 3.651 | 1 | 0.0064 | 0.0187 | 0.0364 | 0.0543 | 0.0812 | 0.1082 | 29% |
| Tl–Br | 3.879 | 1 | 0.0090 | 0.0332 | 0.0653 | 0.0977 | 0.1463 | 0.1950 | −4% |
| Tl–Br | 3.905 | 1 | 0.0088 | 0.0325 | 0.0639 | 0.0956 | 0.1431 | 0.1908 | −4% |
| Tl–Br | 3.910 | 1 | 0.0091 | 0.0339 | 0.0667 | 0.0998 | 0.1495 | 0.1992 | −5% |
| Tl–Br | 3.911 | 1 | 0.0090 | 0.0335 | 0.0660 | 0.0987 | 0.1479 | 0.1971 | −4% |
| Tl–Br | 3.920 | 1 | 0.0089 | 0.0327 | 0.0644 | 0.0963 | 0.1443 | 0.1923 | −3% |
| Tl–Br | 3.967 | 1 | 0.0092 | 0.0344 | 0.0677 | 0.1013 | 0.1518 | 0.2023 | −5% |
| Tl–Br | 3.967 | 1 | 0.0093 | 0.0346 | 0.0681 | 0.1019 | 0.1527 | 0.2035 | −6% |
| Tl–Br | 3.982 | 1 | 0.0090 | 0.0333 | 0.0656 | 0.0981 | 0.1470 | 0.1959 | −4% |

Where a shell is narrow, a measurement sees its thermal σ² and the static variance of its lengths added together. By kind, and split at any gap of over 0.2 Å, these are:

| Pair | Contacts in the primitive cell | Mean length (Å) | Static variance (Å²) | Thermal σ² at 20 K (Å²) | At 300 K | Range of lengths (Å) | Range of σ² at 300 K |
| --- | --- | --- | --- | --- | --- | --- | --- |
| Sc–Cl | 3 | 2.451 | 0.0004 | 0.0030 | 0.0055 | 2.436 to 2.481 | 0.0052 to 0.0060 |
| Fe–Cl | 1 | 2.347 | 0.0000 | 0.0031 | 0.0066 | 2.347 to 2.347 | 0.0066 to 0.0066 |
| Tl–Cl | 17 | 3.336 | 0.0053 | 0.0065 | 0.0417 | 3.259 to 3.562 | 0.0304 to 0.0621 |
| Sc–Br | 9 | 2.651 | 0.0002 | 0.0028 | 0.0069 | 2.629 to 2.680 | 0.0064 to 0.0074 |
| Fe–Br | 11 | 2.558 | 0.0009 | 0.0031 | 0.0096 | 2.505 to 2.599 | 0.0078 to 0.0110 |
| Tl–Br from 3.14 Å | 107 | 3.373 | 0.0138 | 0.0051 | 0.0388 | 3.142 to 3.651 | 0.0209 to 0.0744 |
| Tl–Br from 3.88 Å | 8 | 3.930 | 0.0012 | 0.0090 | 0.0987 | 3.879 to 3.982 | 0.0956 to 0.1019 |

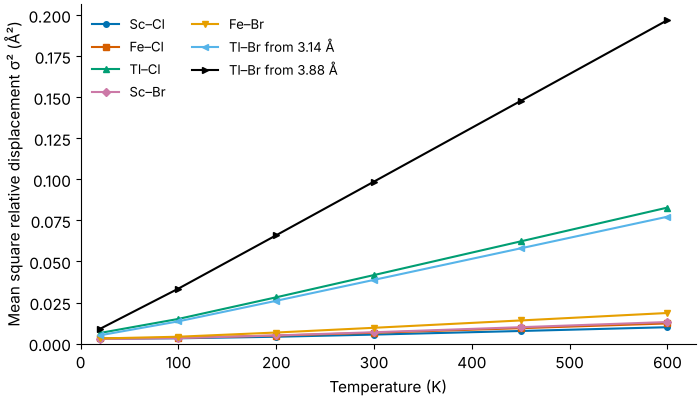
The mean σ² of each kind of near contact in ordering F2-121. A stiff bond has a small value that rises slowly.

#### Pair distribution

Every pair within 13.5 Å adds a Gaussian of variance σ² at its distance. With ρᵢⱼ(r) the pairs of two elements per Å and per atom, each counted from both of its atoms, ρ the atoms per Å³ and w an element's weight, G(r) = Σ wᵢ·wⱼ·ρᵢⱼ(r)/(⟨w⟩²·r) − 4πr·ρ. Here ρ = 1/31.107. For X-rays w is taken as the atomic number, and for neutrons it is the natural element's scattering length in pymatgen's table. At 300 K, in 1/Å²:

| r (Å) | X-rays | neutrons |
| --- | --- | --- |
| 1.20 | −0.48 | −0.48 |
| 1.30 | −0.53 | −0.53 |
| 1.40 | −0.57 | −0.57 |
| 1.50 | −0.61 | −0.61 |
| 1.60 | −0.65 | −0.65 |
| 1.70 | −0.69 | −0.69 |
| 1.80 | −0.73 | −0.73 |
| 1.90 | −0.77 | −0.77 |
| 2.00 | −0.81 | −0.81 |
| 2.10 | −0.85 | −0.85 |
| 2.20 | −0.88 | −0.86 |
| 2.30 | −0.90 | −0.72 |
| 2.40 | −0.83 | −0.23 |
| 2.50 | −0.68 | 0.20 |
| 2.60 | −0.61 | 0.39 |
| 2.70 | −0.79 | −0.10 |
| 2.80 | −0.97 | −0.83 |
| 2.90 | −0.83 | −0.86 |
| 3.00 | −0.34 | −0.45 |
| 3.10 | 0.52 | 0.28 |
| 3.20 | 1.47 | 1.09 |
| 3.30 | 2.01 | 1.61 |
| 3.40 | 1.93 | 1.72 |
| 3.50 | 1.50 | 1.63 |
| 3.60 | 1.02 | 1.39 |
| 3.70 | 0.54 | 0.93 |
| 3.80 | 0.16 | 0.42 |
| 3.90 | −0.04 | 0.12 |
| 4.00 | −0.08 | 0.11 |
| 4.10 | −0.12 | 0.15 |
| 4.20 | −0.26 | 0.02 |
| 4.30 | −0.45 | −0.29 |
| 4.40 | −0.58 | −0.61 |
| 4.50 | −0.59 | −0.83 |
| 4.60 | −0.52 | −0.95 |
| 4.70 | −0.38 | −0.99 |
| 4.80 | −0.20 | −0.95 |
| 4.90 | −0.01 | −0.83 |
| 5.00 | 0.12 | −0.65 |
| 5.10 | 0.11 | −0.48 |
| 5.20 | −0.05 | −0.45 |
| 5.30 | −0.32 | −0.52 |
| 5.40 | −0.61 | −0.66 |
| 5.50 | −0.79 | −0.77 |
| 5.60 | −0.79 | −0.73 |
| 5.70 | −0.53 | −0.41 |
| 5.80 | −0.06 | 0.18 |
| 5.90 | 0.50 | 0.86 |
| 6.00 | 0.91 | 1.32 |
| 6.10 | 1.05 | 1.40 |
| 6.20 | 0.99 | 1.20 |
| 6.30 | 0.94 | 0.97 |
| 6.40 | 1.00 | 0.83 |
| 6.50 | 1.10 | 0.77 |
| 6.60 | 1.07 | 0.67 |
| 6.70 | 0.84 | 0.48 |
| 6.80 | 0.42 | 0.18 |
| 6.90 | −0.08 | −0.17 |
| 7.00 | −0.54 | −0.47 |
| 7.10 | −0.86 | −0.62 |
| 7.20 | −1.00 | −0.60 |
| 7.30 | −1.02 | −0.48 |
| 7.40 | −0.98 | −0.39 |
| 7.50 | −0.94 | −0.42 |
| 7.60 | −0.90 | −0.54 |
| 7.70 | −0.84 | −0.68 |
| 7.80 | −0.75 | −0.73 |
| 7.90 | −0.65 | −0.70 |
| 8.00 | −0.55 | −0.62 |

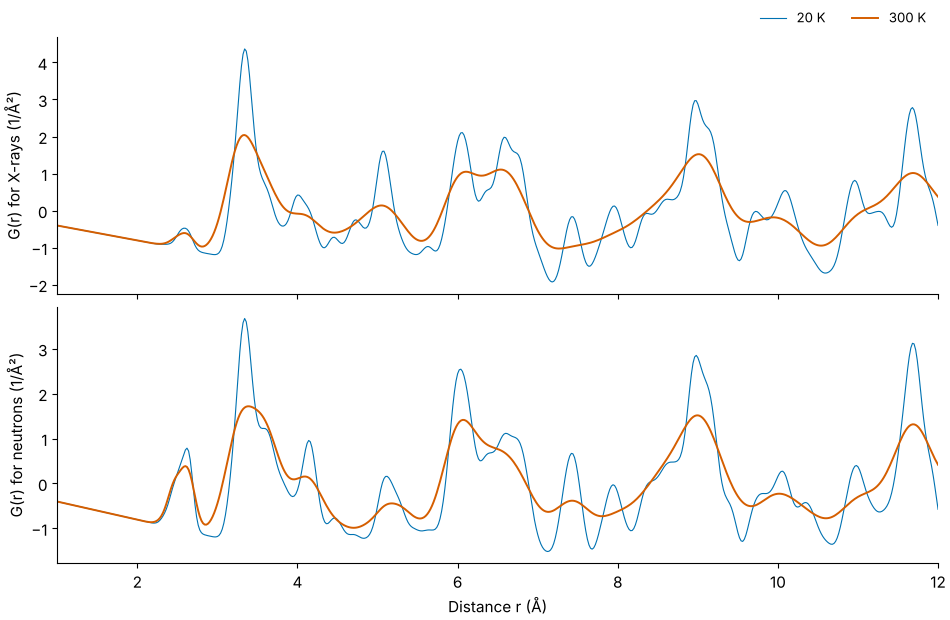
The reduced pair distribution function of ordering F2-121 at 20 and 300 K, weighted for X-rays and for neutrons. The peaks' widths come from harmonic vibration alone, with no instrument's blur.

#### Kinetic energies and isotopes

An atom's kinetic energy K is half of its share of every mode's energy, and its mean force constant is its mass times its mean square angular frequency. K exceeds the classical 3kT/2 by an amount that, when hot, goes as the force constant over the mass, so among one element's sites the stiffest draws the heavy isotopes most. Modes too soft to count elsewhere are given their classical energy here. For a nominal isotope one unit heavier than the element's mean mass m, whether or not it has one, ln β = (K/kT − 3/2)/(m + 1), to first order in the mass. For the first site below at 300 K that is (40.810/25.852 − 1.5)/(35.45 + 1) = 2.16×10⁻³. Between two phases at equilibrium the difference of their 1000 ln β is the vibrational part of the fractionation, per thousand. In the heaviest elements the nucleus's size matters more.

| Element | Atoms | Nearest neighbour (Å) | K at 20 K (meV) | K at 300 K | K at 600 K | Force constant (N/m) | 1000 ln β at 300 K | At 600 K |
| --- | --- | --- | --- | --- | --- | --- | --- | --- |
| Cl | 1 | 2.437 | 13.885 | 40.810 | 78.588 | 58 | 2.16 | 0.55 |
| Cl | 1 | 2.481 | 13.582 | 40.648 | 78.503 | 53 | 1.98 | 0.50 |
| Cl | 1 | 2.347 | 14.269 | 40.790 | 78.575 | 58 | 2.14 | 0.54 |
| Cl | 1 | 2.436 | 14.142 | 40.846 | 78.606 | 59 | 2.19 | 0.56 |
| Sc | 1 | 2.437 | 20.819 | 42.880 | 79.649 | 150 | 3.45 | 0.88 |
| Sc | 1 | 2.436 | 20.594 | 42.753 | 79.582 | 145 | 3.35 | 0.85 |
| Fe | 1 | 2.505 | 15.441 | 41.014 | 78.686 | 100 | 1.52 | 0.38 |
| Fe | 1 | 2.347 | 15.711 | 41.140 | 78.752 | 106 | 1.61 | 0.41 |
| Br | 1 | 2.525 | 9.382 | 39.640 | 77.990 | 55 | 0.41 | 0.10 |
| Br | 1 | 2.633 | 9.415 | 39.669 | 78.004 | 57 | 0.43 | 0.11 |
| Br | 1 | 2.505 | 9.538 | 39.674 | 78.007 | 57 | 0.43 | 0.11 |
| Br | 1 | 2.645 | 8.495 | 39.529 | 77.934 | 48 | 0.36 | 0.09 |
| Br | 1 | 2.558 | 8.626 | 39.513 | 77.925 | 47 | 0.35 | 0.09 |
| Br | 1 | 2.590 | 9.040 | 39.555 | 77.946 | 50 | 0.37 | 0.09 |
| Br | 1 | 2.680 | 9.081 | 39.594 | 77.966 | 52 | 0.39 | 0.10 |
| Br | 1 | 2.586 | 9.138 | 39.575 | 77.956 | 51 | 0.38 | 0.10 |
| Br | 1 | 2.644 | 8.500 | 39.529 | 77.934 | 48 | 0.36 | 0.09 |
| Br | 1 | 2.552 | 8.633 | 39.517 | 77.927 | 47 | 0.35 | 0.09 |
| Br | 1 | 3.151 | 6.953 | 39.222 | 77.779 | 28 | 0.21 | 0.05 |
| Br | 1 | 3.168 | 6.882 | 39.209 | 77.772 | 27 | 0.21 | 0.05 |
| Br | 1 | 2.629 | 9.458 | 39.674 | 78.007 | 57 | 0.43 | 0.11 |
| Br | 1 | 2.648 | 8.514 | 39.533 | 77.936 | 48 | 0.36 | 0.09 |
| Br | 1 | 2.563 | 8.664 | 39.521 | 77.929 | 47 | 0.36 | 0.09 |
| Br | 1 | 2.599 | 9.084 | 39.566 | 77.952 | 50 | 0.38 | 0.09 |
| Br | 1 | 2.655 | 9.100 | 39.610 | 77.974 | 53 | 0.40 | 0.10 |
| Br | 1 | 2.584 | 9.199 | 39.591 | 77.964 | 52 | 0.39 | 0.10 |
| Br | 1 | 2.669 | 9.109 | 39.599 | 77.969 | 52 | 0.39 | 0.10 |
| Br | 1 | 2.520 | 9.552 | 39.668 | 78.004 | 57 | 0.43 | 0.11 |
| Br | 1 | 2.656 | 8.480 | 39.522 | 77.930 | 48 | 0.36 | 0.09 |
| Br | 1 | 2.553 | 8.622 | 39.522 | 77.930 | 47 | 0.36 | 0.09 |
| Br | 1 | 3.142 | 6.945 | 39.222 | 77.778 | 28 | 0.21 | 0.05 |
| Br | 1 | 3.160 | 6.917 | 39.215 | 77.775 | 28 | 0.21 | 0.05 |
| Tl | 1 | 3.311 | 4.007 | 38.896 | 77.615 | 19 | 0.02 | 0.01 |
| Tl | 1 | 3.337 | 4.028 | 38.897 | 77.616 | 19 | 0.02 | 0.01 |
| Tl | 1 | 3.160 | 4.120 | 38.908 | 77.621 | 21 | 0.02 | 0.01 |
| Tl | 1 | 3.142 | 4.143 | 38.910 | 77.622 | 21 | 0.02 | 0.01 |
| Tl | 1 | 3.168 | 4.462 | 38.941 | 77.638 | 27 | 0.03 | 0.01 |
| Tl | 1 | 3.188 | 4.498 | 38.942 | 77.638 | 27 | 0.03 | 0.01 |
| Tl | 1 | 3.188 | 4.520 | 38.945 | 77.640 | 27 | 0.03 | 0.01 |
| Tl | 1 | 3.194 | 4.422 | 38.936 | 77.635 | 26 | 0.03 | 0.01 |
| Tl | 1 | 3.336 | 3.989 | 38.895 | 77.614 | 19 | 0.02 | 0.01 |
| Tl | 1 | 3.334 | 4.064 | 38.901 | 77.617 | 20 | 0.02 | 0.01 |
| Tl | 1 | 3.210 | 4.105 | 38.907 | 77.621 | 21 | 0.02 | 0.01 |
| Tl | 1 | 3.151 | 4.135 | 38.909 | 77.622 | 21 | 0.02 | 0.01 |
| Tl | 1 | 3.194 | 4.403 | 38.934 | 77.634 | 25 | 0.03 | 0.01 |
| Tl | 1 | 3.191 | 4.600 | 38.953 | 77.643 | 28 | 0.03 | 0.01 |
| Tl | 1 | 3.174 | 4.483 | 38.942 | 77.638 | 27 | 0.03 | 0.01 |
| Tl | 1 | 3.206 | 4.546 | 38.949 | 77.641 | 28 | 0.03 | 0.01 |

### Ordering F2-1

The phonons are the learned potential's, from a supercell of 288 atoms and a mesh of 8×6×6 wave vectors. Distances are those of its static structure, with no thermal expansion.

#### Near contacts

Each row is a set of contacts that symmetry makes equal, in the first shell of its two elements. Two elements are listed if their shortest distance is within 1.25 times the larger of their nearest-neighbour distances. A shell ends at the widest gap in their distances that begins within 1.35 times the shortest. σ² is in Å². The last column is the share of the two atoms' separate motion at 300 K that their moving together removes.

| Pair | Length (Å) | In the primitive cell | σ² at 20 K | σ² at 100 K | σ² at 200 K | σ² at 300 K | σ² at 450 K | σ² at 600 K | Correlation |
| --- | --- | --- | --- | --- | --- | --- | --- | --- | --- |
| Sc–Cl | 2.451 | 4 | 0.0030 | 0.0032 | 0.0042 | 0.0055 | 0.0077 | 0.0100 | 86% |
| Tl–Cl | 3.253 | 4 | 0.0061 | 0.0126 | 0.0234 | 0.0345 | 0.0514 | 0.0684 | 36% |
| Tl–Cl | 3.295 | 4 | 0.0063 | 0.0138 | 0.0257 | 0.0379 | 0.0566 | 0.0752 | 40% |
| Tl–Cl | 3.324 | 4 | 0.0064 | 0.0134 | 0.0249 | 0.0367 | 0.0548 | 0.0728 | 38% |
| Tl–Cl | 3.369 | 4 | 0.0068 | 0.0196 | 0.0374 | 0.0556 | 0.0830 | 0.1105 | 23% |
| Sc–Br | 2.651 | 4 | 0.0028 | 0.0034 | 0.0051 | 0.0071 | 0.0103 | 0.0136 | 81% |
| Sc–Br | 2.667 | 4 | 0.0028 | 0.0034 | 0.0051 | 0.0071 | 0.0102 | 0.0134 | 77% |
| Fe–Br | 2.512 | 4 | 0.0028 | 0.0036 | 0.0057 | 0.0080 | 0.0117 | 0.0154 | 81% |
| Fe–Br | 2.550 | 4 | 0.0030 | 0.0041 | 0.0065 | 0.0093 | 0.0136 | 0.0179 | 77% |
| Fe–Br | 2.595 | 4 | 0.0034 | 0.0046 | 0.0076 | 0.0109 | 0.0160 | 0.0212 | 68% |
| Tl–Br | 3.167 | 4 | 0.0043 | 0.0103 | 0.0196 | 0.0291 | 0.0434 | 0.0578 | 67% |
| Tl–Br | 3.169 | 4 | 0.0041 | 0.0092 | 0.0173 | 0.0257 | 0.0383 | 0.0510 | 55% |
| Tl–Br | 3.200 | 4 | 0.0046 | 0.0115 | 0.0221 | 0.0328 | 0.0490 | 0.0652 | 63% |
| Tl–Br | 3.256 | 4 | 0.0038 | 0.0080 | 0.0150 | 0.0221 | 0.0330 | 0.0439 | 57% |
| Tl–Br | 3.275 | 4 | 0.0039 | 0.0085 | 0.0160 | 0.0238 | 0.0354 | 0.0472 | 55% |
| Tl–Br | 3.289 | 4 | 0.0038 | 0.0083 | 0.0156 | 0.0231 | 0.0344 | 0.0458 | 54% |
| Tl–Br | 3.293 | 4 | 0.0040 | 0.0091 | 0.0171 | 0.0254 | 0.0378 | 0.0504 | 51% |
| Tl–Br | 3.299 | 4 | 0.0043 | 0.0105 | 0.0199 | 0.0296 | 0.0442 | 0.0589 | 43% |
| Tl–Br | 3.325 | 4 | 0.0044 | 0.0107 | 0.0203 | 0.0302 | 0.0451 | 0.0601 | 50% |
| Tl–Br | 3.330 | 4 | 0.0046 | 0.0110 | 0.0211 | 0.0313 | 0.0468 | 0.0623 | 51% |
| Tl–Br | 3.333 | 4 | 0.0037 | 0.0087 | 0.0164 | 0.0243 | 0.0362 | 0.0482 | 44% |
| Tl–Br | 3.343 | 4 | 0.0046 | 0.0115 | 0.0220 | 0.0327 | 0.0488 | 0.0650 | 55% |
| Tl–Br | 3.352 | 4 | 0.0069 | 0.0215 | 0.0419 | 0.0626 | 0.0937 | 0.1248 | 39% |
| Tl–Br | 3.370 | 4 | 0.0041 | 0.0102 | 0.0193 | 0.0287 | 0.0429 | 0.0570 | 38% |
| Tl–Br | 3.385 | 4 | 0.0054 | 0.0144 | 0.0278 | 0.0415 | 0.0620 | 0.0826 | 45% |
| Tl–Br | 3.388 | 4 | 0.0050 | 0.0126 | 0.0241 | 0.0359 | 0.0536 | 0.0714 | 47% |
| Tl–Br | 3.389 | 4 | 0.0051 | 0.0139 | 0.0269 | 0.0400 | 0.0598 | 0.0796 | 39% |
| Tl–Br | 3.389 | 4 | 0.0048 | 0.0119 | 0.0227 | 0.0338 | 0.0504 | 0.0672 | 46% |
| Tl–Br | 3.396 | 4 | 0.0053 | 0.0140 | 0.0271 | 0.0403 | 0.0603 | 0.0803 | 48% |
| Tl–Br | 3.454 | 4 | 0.0080 | 0.0267 | 0.0524 | 0.0783 | 0.1172 | 0.1562 | 22% |
| Tl–Br | 3.493 | 4 | 0.0060 | 0.0192 | 0.0373 | 0.0557 | 0.0833 | 0.1110 | 27% |
| Tl–Br | 3.494 | 4 | 0.0063 | 0.0186 | 0.0362 | 0.0540 | 0.0809 | 0.1077 | 31% |
| Tl–Br | 3.496 | 4 | 0.0060 | 0.0175 | 0.0339 | 0.0506 | 0.0757 | 0.1009 | 27% |
| Tl–Br | 3.497 | 4 | 0.0056 | 0.0156 | 0.0301 | 0.0448 | 0.0670 | 0.0893 | 32% |
| Tl–Br | 3.515 | 4 | 0.0057 | 0.0159 | 0.0308 | 0.0460 | 0.0688 | 0.0916 | 33% |
| Tl–Br | 3.616 | 4 | 0.0067 | 0.0206 | 0.0401 | 0.0598 | 0.0895 | 0.1193 | 23% |
| Tl–Br | 3.625 | 4 | 0.0065 | 0.0193 | 0.0375 | 0.0560 | 0.0838 | 0.1116 | 29% |
| Tl–Br | 3.817 | 4 | 0.0083 | 0.0297 | 0.0584 | 0.0874 | 0.1308 | 0.1744 | 0% |
| Tl–Br | 4.058 | 4 | 0.0086 | 0.0313 | 0.0617 | 0.0922 | 0.1381 | 0.1840 | −3% |
| Tl–Br | 4.159 | 4 | 0.0087 | 0.0306 | 0.0601 | 0.0899 | 0.1346 | 0.1794 | 3% |
| Tl–Tl | 3.948 | 4 | 0.0044 | 0.0139 | 0.0272 | 0.0406 | 0.0608 | 0.0810 | 50% |
| Tl–Tl | 4.027 | 4 | 0.0045 | 0.0144 | 0.0282 | 0.0421 | 0.0631 | 0.0841 | 47% |

Where a shell is narrow, a measurement sees its thermal σ² and the static variance of its lengths added together. By kind, and split at any gap of over 0.2 Å, these are:

| Pair | Contacts in the primitive cell | Mean length (Å) | Static variance (Å²) | Thermal σ² at 20 K (Å²) | At 300 K | Range of lengths (Å) | Range of σ² at 300 K |
| --- | --- | --- | --- | --- | --- | --- | --- |
| Sc–Cl | 4 | 2.451 | 0.0000 | 0.0030 | 0.0055 | 2.451 to 2.451 | 0.0055 to 0.0055 |
| Tl–Cl | 16 | 3.310 | 0.0018 | 0.0064 | 0.0412 | 3.253 to 3.369 | 0.0345 to 0.0556 |
| Sc–Br | 8 | 2.659 | 0.0001 | 0.0028 | 0.0071 | 2.651 to 2.667 | 0.0071 to 0.0071 |
| Fe–Br | 12 | 2.552 | 0.0012 | 0.0031 | 0.0094 | 2.512 to 2.595 | 0.0080 to 0.0109 |
| Tl–Br from 3.17 Å | 112 | 3.391 | 0.0200 | 0.0052 | 0.0409 | 3.167 to 3.817 | 0.0221 to 0.0874 |
| Tl–Br from 4.06 Å | 8 | 4.108 | 0.0026 | 0.0087 | 0.0910 | 4.058 to 4.159 | 0.0899 to 0.0922 |
| Tl–Tl | 8 | 3.987 | 0.0016 | 0.0044 | 0.0414 | 3.948 to 4.027 | 0.0406 to 0.0421 |

#### Pair distribution

Every pair within 13.5 Å adds a Gaussian of variance σ² at its distance. With ρᵢⱼ(r) the pairs of two elements per Å and per atom, each counted from both of its atoms, ρ the atoms per Å³ and w an element's weight, G(r) = Σ wᵢ·wⱼ·ρᵢⱼ(r)/(⟨w⟩²·r) − 4πr·ρ. Here ρ = 1/31.062. For X-rays w is taken as the atomic number, and for neutrons it is the natural element's scattering length in pymatgen's table. At 300 K, in 1/Å²:

| r (Å) | X-rays | neutrons |
| --- | --- | --- |
| 1.20 | −0.49 | −0.49 |
| 1.30 | −0.53 | −0.53 |
| 1.40 | −0.57 | −0.57 |
| 1.50 | −0.61 | −0.61 |
| 1.60 | −0.65 | −0.65 |
| 1.70 | −0.69 | −0.69 |
| 1.80 | −0.73 | −0.73 |
| 1.90 | −0.77 | −0.77 |
| 2.00 | −0.81 | −0.81 |
| 2.10 | −0.85 | −0.85 |
| 2.20 | −0.89 | −0.89 |
| 2.30 | −0.91 | −0.81 |
| 2.40 | −0.81 | −0.15 |
| 2.50 | −0.65 | 0.36 |
| 2.60 | −0.63 | 0.30 |
| 2.70 | −0.80 | −0.15 |
| 2.80 | −0.97 | −0.81 |
| 2.90 | −0.83 | −0.86 |
| 3.00 | −0.34 | −0.44 |
| 3.10 | 0.52 | 0.29 |
| 3.20 | 1.47 | 1.09 |
| 3.30 | 2.01 | 1.57 |
| 3.40 | 1.93 | 1.66 |
| 3.50 | 1.53 | 1.63 |
| 3.60 | 1.05 | 1.46 |
| 3.70 | 0.54 | 0.97 |
| 3.80 | 0.14 | 0.40 |
| 3.90 | −0.05 | 0.11 |
| 4.00 | −0.08 | 0.12 |
| 4.10 | −0.11 | 0.19 |
| 4.20 | −0.26 | 0.04 |
| 4.30 | −0.47 | −0.32 |
| 4.40 | −0.60 | −0.66 |
| 4.50 | −0.59 | −0.86 |
| 4.60 | −0.49 | −0.95 |
| 4.70 | −0.34 | −0.96 |
| 4.80 | −0.16 | −0.89 |
| 4.90 | 0.01 | −0.75 |
| 5.00 | 0.11 | −0.65 |
| 5.10 | 0.06 | −0.57 |
| 5.20 | −0.12 | −0.52 |
| 5.30 | −0.38 | −0.54 |
| 5.40 | −0.65 | −0.66 |
| 5.50 | −0.82 | −0.78 |
| 5.60 | −0.81 | −0.72 |
| 5.70 | −0.55 | −0.40 |
| 5.80 | −0.07 | 0.20 |
| 5.90 | 0.51 | 0.89 |
| 6.00 | 0.94 | 1.36 |
| 6.10 | 1.09 | 1.44 |
| 6.20 | 1.04 | 1.22 |
| 6.30 | 0.99 | 0.97 |
| 6.40 | 1.03 | 0.81 |
| 6.50 | 1.10 | 0.72 |
| 6.60 | 1.06 | 0.62 |
| 6.70 | 0.83 | 0.45 |
| 6.80 | 0.43 | 0.21 |
| 6.90 | −0.06 | −0.10 |
| 7.00 | −0.50 | −0.39 |
| 7.10 | −0.81 | −0.55 |
| 7.20 | −0.97 | −0.55 |
| 7.30 | −1.00 | −0.48 |
| 7.40 | −0.99 | −0.42 |
| 7.50 | −0.96 | −0.48 |
| 7.60 | −0.93 | −0.62 |
| 7.70 | −0.87 | −0.76 |
| 7.80 | −0.77 | −0.79 |
| 7.90 | −0.66 | −0.72 |
| 8.00 | −0.55 | −0.61 |

#### Kinetic energies and isotopes

An atom's kinetic energy K is half of its share of every mode's energy, and its mean force constant is its mass times its mean square angular frequency. K exceeds the classical 3kT/2 by an amount that, when hot, goes as the force constant over the mass, so among one element's sites the stiffest draws the heavy isotopes most. Modes too soft to count elsewhere are given their classical energy here. For a nominal isotope one unit heavier than the element's mean mass m, whether or not it has one, ln β = (K/kT − 3/2)/(m + 1), to first order in the mass. For the first site below at 300 K that is (40.816/25.852 − 1.5)/(35.45 + 1) = 2.16×10⁻³. Between two phases at equilibrium the difference of their 1000 ln β is the vibrational part of the fractionation, per thousand. In the heaviest elements the nucleus's size matters more.

| Element | Atoms | Nearest neighbour (Å) | K at 20 K (meV) | K at 300 K | K at 600 K | Force constant (N/m) | 1000 ln β at 300 K | At 600 K |
| --- | --- | --- | --- | --- | --- | --- | --- | --- |
| Cl | 4 | 2.451 | 14.148 | 40.816 | 78.590 | 58 | 2.16 | 0.55 |
| Sc | 2 | 2.451 | 20.690 | 42.841 | 79.630 | 149 | 3.42 | 0.87 |
| Fe | 2 | 2.512 | 15.469 | 41.026 | 78.692 | 101 | 1.53 | 0.39 |
| Br | 4 | 2.550 | 8.795 | 39.541 | 77.940 | 49 | 0.37 | 0.09 |
| Br | 4 | 2.651 | 8.393 | 39.513 | 77.926 | 47 | 0.35 | 0.09 |
| Br | 4 | 2.667 | 9.140 | 39.610 | 77.975 | 53 | 0.40 | 0.10 |
| Br | 4 | 3.167 | 6.927 | 39.217 | 77.776 | 28 | 0.21 | 0.05 |
| Br | 4 | 2.512 | 9.392 | 39.651 | 77.995 | 56 | 0.42 | 0.10 |
| Br | 4 | 2.595 | 9.086 | 39.559 | 77.948 | 50 | 0.37 | 0.09 |
| Tl | 4 | 3.330 | 3.979 | 38.894 | 77.614 | 19 | 0.02 | 0.01 |
| Tl | 4 | 3.169 | 4.133 | 38.909 | 77.622 | 21 | 0.02 | 0.01 |
| Tl | 4 | 3.200 | 4.455 | 38.938 | 77.636 | 26 | 0.03 | 0.01 |
| Tl | 4 | 3.167 | 4.556 | 38.950 | 77.642 | 28 | 0.03 | 0.01 |

### Ordering F2-580

The phonons are the learned potential's, from a supercell of 288 atoms and a mesh of 8×6×6 wave vectors. Distances are those of its static structure, with no thermal expansion.

#### Near contacts

Each row is a set of contacts that symmetry makes equal, in the first shell of its two elements. Two elements are listed if their shortest distance is within 1.25 times the larger of their nearest-neighbour distances. A shell ends at the widest gap in their distances that begins within 1.35 times the shortest. σ² is in Å². The last column is the share of the two atoms' separate motion at 300 K that their moving together removes.

| Pair | Length (Å) | In the primitive cell | σ² at 20 K | σ² at 100 K | σ² at 200 K | σ² at 300 K | σ² at 450 K | σ² at 600 K | Correlation |
| --- | --- | --- | --- | --- | --- | --- | --- | --- | --- |
| Sc–Cl | 2.438 | 1 | 0.0029 | 0.0031 | 0.0040 | 0.0052 | 0.0073 | 0.0095 | 86% |
| Sc–Cl | 2.475 | 1 | 0.0031 | 0.0034 | 0.0044 | 0.0059 | 0.0083 | 0.0108 | 82% |
| Fe–Cl | 2.346 | 1 | 0.0031 | 0.0036 | 0.0049 | 0.0067 | 0.0095 | 0.0125 | 84% |
| Fe–Cl | 2.407 | 1 | 0.0036 | 0.0042 | 0.0061 | 0.0085 | 0.0122 | 0.0161 | 76% |
| Tl–Cl | 3.197 | 1 | 0.0053 | 0.0102 | 0.0185 | 0.0273 | 0.0405 | 0.0539 | 50% |
| Tl–Cl | 3.203 | 1 | 0.0052 | 0.0100 | 0.0181 | 0.0266 | 0.0396 | 0.0526 | 49% |
| Tl–Cl | 3.252 | 1 | 0.0061 | 0.0132 | 0.0245 | 0.0362 | 0.0539 | 0.0717 | 37% |
| Tl–Cl | 3.259 | 1 | 0.0060 | 0.0130 | 0.0241 | 0.0356 | 0.0531 | 0.0706 | 46% |
| Tl–Cl | 3.260 | 1 | 0.0058 | 0.0113 | 0.0207 | 0.0306 | 0.0455 | 0.0605 | 44% |
| Tl–Cl | 3.273 | 1 | 0.0061 | 0.0126 | 0.0233 | 0.0344 | 0.0512 | 0.0681 | 38% |
| Tl–Cl | 3.281 | 1 | 0.0059 | 0.0121 | 0.0223 | 0.0328 | 0.0489 | 0.0650 | 40% |
| Tl–Cl | 3.312 | 1 | 0.0055 | 0.0137 | 0.0257 | 0.0380 | 0.0567 | 0.0754 | 32% |
| Tl–Cl | 3.312 | 1 | 0.0065 | 0.0144 | 0.0270 | 0.0399 | 0.0595 | 0.0791 | 42% |
| Tl–Cl | 3.317 | 1 | 0.0072 | 0.0166 | 0.0312 | 0.0463 | 0.0691 | 0.0919 | 40% |
| Tl–Cl | 3.326 | 1 | 0.0066 | 0.0150 | 0.0281 | 0.0417 | 0.0621 | 0.0826 | 39% |
| Tl–Cl | 3.337 | 1 | 0.0067 | 0.0147 | 0.0274 | 0.0406 | 0.0605 | 0.0805 | 37% |
| Tl–Cl | 3.361 | 1 | 0.0070 | 0.0154 | 0.0289 | 0.0428 | 0.0639 | 0.0850 | 37% |
| Tl–Cl | 3.379 | 1 | 0.0055 | 0.0131 | 0.0244 | 0.0360 | 0.0537 | 0.0714 | 30% |
| Tl–Cl | 3.412 | 1 | 0.0057 | 0.0137 | 0.0257 | 0.0380 | 0.0566 | 0.0753 | 26% |
| Tl–Cl | 3.470 | 1 | 0.0079 | 0.0247 | 0.0476 | 0.0708 | 0.1059 | 0.1410 | 13% |
| Tl–Cl | 3.495 | 1 | 0.0079 | 0.0202 | 0.0385 | 0.0572 | 0.0855 | 0.1138 | 21% |
| Tl–Cl | 3.643 | 1 | 0.0089 | 0.0239 | 0.0458 | 0.0682 | 0.1020 | 0.1358 | 12% |
| Tl–Cl | 4.258 | 1 | 0.0092 | 0.0265 | 0.0510 | 0.0760 | 0.1136 | 0.1513 | 7% |
| Tl–Cl | 4.311 | 1 | 0.0106 | 0.0325 | 0.0630 | 0.0940 | 0.1406 | 0.1873 | 2% |
| Sc–Br | 2.605 | 1 | 0.0026 | 0.0030 | 0.0043 | 0.0059 | 0.0085 | 0.0111 | 84% |
| Sc–Br | 2.612 | 1 | 0.0026 | 0.0030 | 0.0044 | 0.0060 | 0.0087 | 0.0114 | 83% |
| Sc–Br | 2.624 | 1 | 0.0026 | 0.0031 | 0.0045 | 0.0063 | 0.0090 | 0.0118 | 83% |
| Sc–Br | 2.645 | 1 | 0.0028 | 0.0034 | 0.0050 | 0.0069 | 0.0100 | 0.0132 | 81% |
| Sc–Br | 2.645 | 1 | 0.0028 | 0.0034 | 0.0050 | 0.0069 | 0.0100 | 0.0132 | 81% |
| Sc–Br | 2.650 | 1 | 0.0028 | 0.0034 | 0.0051 | 0.0070 | 0.0102 | 0.0134 | 80% |
| Sc–Br | 2.653 | 1 | 0.0028 | 0.0034 | 0.0051 | 0.0071 | 0.0103 | 0.0135 | 81% |
| Sc–Br | 2.654 | 1 | 0.0028 | 0.0033 | 0.0049 | 0.0068 | 0.0098 | 0.0128 | 79% |
| Sc–Br | 2.659 | 1 | 0.0028 | 0.0033 | 0.0050 | 0.0069 | 0.0099 | 0.0131 | 78% |
| Sc–Br | 2.687 | 1 | 0.0029 | 0.0036 | 0.0054 | 0.0076 | 0.0110 | 0.0146 | 77% |
| Fe–Br | 2.519 | 1 | 0.0029 | 0.0037 | 0.0058 | 0.0082 | 0.0120 | 0.0159 | 80% |
| Fe–Br | 2.520 | 1 | 0.0029 | 0.0037 | 0.0059 | 0.0083 | 0.0121 | 0.0160 | 80% |
| Fe–Br | 2.540 | 1 | 0.0030 | 0.0040 | 0.0064 | 0.0091 | 0.0133 | 0.0176 | 78% |
| Fe–Br | 2.551 | 1 | 0.0031 | 0.0041 | 0.0066 | 0.0093 | 0.0137 | 0.0181 | 77% |
| Fe–Br | 2.554 | 1 | 0.0031 | 0.0041 | 0.0066 | 0.0094 | 0.0138 | 0.0183 | 77% |
| Fe–Br | 2.556 | 1 | 0.0031 | 0.0042 | 0.0067 | 0.0096 | 0.0140 | 0.0185 | 76% |
| Fe–Br | 2.566 | 1 | 0.0032 | 0.0043 | 0.0070 | 0.0101 | 0.0148 | 0.0196 | 76% |
| Fe–Br | 2.577 | 1 | 0.0032 | 0.0043 | 0.0069 | 0.0099 | 0.0144 | 0.0191 | 71% |
| Fe–Br | 2.585 | 1 | 0.0032 | 0.0044 | 0.0071 | 0.0101 | 0.0149 | 0.0197 | 70% |
| Fe–Br | 2.610 | 1 | 0.0034 | 0.0048 | 0.0080 | 0.0115 | 0.0169 | 0.0224 | 67% |
| Tl–Br | 3.143 | 1 | 0.0039 | 0.0085 | 0.0160 | 0.0236 | 0.0353 | 0.0469 | 56% |
| Tl–Br | 3.149 | 1 | 0.0039 | 0.0084 | 0.0158 | 0.0234 | 0.0349 | 0.0464 | 56% |
| Tl–Br | 3.156 | 1 | 0.0039 | 0.0085 | 0.0160 | 0.0237 | 0.0353 | 0.0470 | 55% |
| Tl–Br | 3.170 | 1 | 0.0043 | 0.0102 | 0.0193 | 0.0287 | 0.0428 | 0.0570 | 66% |
| Tl–Br | 3.179 | 1 | 0.0044 | 0.0105 | 0.0200 | 0.0297 | 0.0443 | 0.0590 | 67% |
| Tl–Br | 3.179 | 1 | 0.0044 | 0.0107 | 0.0204 | 0.0303 | 0.0453 | 0.0603 | 66% |
| Tl–Br | 3.190 | 1 | 0.0043 | 0.0098 | 0.0186 | 0.0276 | 0.0412 | 0.0548 | 55% |
| Tl–Br | 3.191 | 1 | 0.0045 | 0.0111 | 0.0211 | 0.0314 | 0.0468 | 0.0624 | 64% |
| Tl–Br | 3.193 | 1 | 0.0045 | 0.0112 | 0.0214 | 0.0318 | 0.0475 | 0.0633 | 64% |
| Tl–Br | 3.197 | 1 | 0.0044 | 0.0106 | 0.0202 | 0.0299 | 0.0447 | 0.0595 | 63% |
| Tl–Br | 3.198 | 1 | 0.0045 | 0.0109 | 0.0207 | 0.0307 | 0.0459 | 0.0611 | 65% |
| Tl–Br | 3.213 | 1 | 0.0048 | 0.0122 | 0.0233 | 0.0347 | 0.0518 | 0.0690 | 61% |
| Tl–Br | 3.235 | 1 | 0.0037 | 0.0080 | 0.0149 | 0.0221 | 0.0330 | 0.0439 | 55% |
| Tl–Br | 3.242 | 1 | 0.0037 | 0.0079 | 0.0148 | 0.0220 | 0.0328 | 0.0436 | 57% |
| Tl–Br | 3.251 | 1 | 0.0040 | 0.0092 | 0.0174 | 0.0258 | 0.0385 | 0.0512 | 50% |
| Tl–Br | 3.253 | 1 | 0.0038 | 0.0082 | 0.0154 | 0.0228 | 0.0341 | 0.0453 | 56% |
| Tl–Br | 3.261 | 1 | 0.0037 | 0.0081 | 0.0152 | 0.0225 | 0.0336 | 0.0447 | 53% |
| Tl–Br | 3.268 | 1 | 0.0042 | 0.0099 | 0.0189 | 0.0280 | 0.0418 | 0.0556 | 47% |
| Tl–Br | 3.270 | 1 | 0.0039 | 0.0086 | 0.0162 | 0.0240 | 0.0358 | 0.0476 | 53% |
| Tl–Br | 3.283 | 1 | 0.0039 | 0.0084 | 0.0158 | 0.0235 | 0.0350 | 0.0466 | 54% |
| Tl–Br | 3.290 | 1 | 0.0039 | 0.0084 | 0.0157 | 0.0233 | 0.0347 | 0.0462 | 54% |
| Tl–Br | 3.290 | 1 | 0.0039 | 0.0086 | 0.0162 | 0.0241 | 0.0359 | 0.0478 | 52% |
| Tl–Br | 3.293 | 1 | 0.0042 | 0.0100 | 0.0190 | 0.0282 | 0.0422 | 0.0561 | 54% |
| Tl–Br | 3.297 | 1 | 0.0041 | 0.0093 | 0.0176 | 0.0261 | 0.0390 | 0.0519 | 51% |
| Tl–Br | 3.304 | 1 | 0.0043 | 0.0101 | 0.0192 | 0.0284 | 0.0425 | 0.0565 | 54% |
| Tl–Br | 3.304 | 1 | 0.0040 | 0.0088 | 0.0166 | 0.0245 | 0.0366 | 0.0487 | 54% |
| Tl–Br | 3.313 | 1 | 0.0043 | 0.0099 | 0.0188 | 0.0279 | 0.0417 | 0.0555 | 44% |
| Tl–Br | 3.313 | 1 | 0.0042 | 0.0101 | 0.0191 | 0.0284 | 0.0425 | 0.0565 | 53% |
| Tl–Br | 3.318 | 1 | 0.0042 | 0.0098 | 0.0185 | 0.0274 | 0.0409 | 0.0545 | 51% |
| Tl–Br | 3.323 | 1 | 0.0043 | 0.0098 | 0.0186 | 0.0276 | 0.0413 | 0.0549 | 53% |
| Tl–Br | 3.328 | 1 | 0.0049 | 0.0128 | 0.0245 | 0.0365 | 0.0546 | 0.0727 | 38% |
| Tl–Br | 3.329 | 1 | 0.0043 | 0.0099 | 0.0188 | 0.0280 | 0.0417 | 0.0556 | 49% |
| Tl–Br | 3.330 | 1 | 0.0045 | 0.0109 | 0.0207 | 0.0308 | 0.0460 | 0.0613 | 41% |
| Tl–Br | 3.331 | 1 | 0.0037 | 0.0084 | 0.0158 | 0.0233 | 0.0348 | 0.0463 | 46% |
| Tl–Br | 3.331 | 1 | 0.0040 | 0.0100 | 0.0190 | 0.0282 | 0.0420 | 0.0560 | 41% |
| Tl–Br | 3.332 | 1 | 0.0044 | 0.0106 | 0.0202 | 0.0299 | 0.0447 | 0.0595 | 51% |
| Tl–Br | 3.332 | 1 | 0.0044 | 0.0107 | 0.0205 | 0.0304 | 0.0454 | 0.0604 | 50% |
| Tl–Br | 3.332 | 1 | 0.0037 | 0.0086 | 0.0163 | 0.0241 | 0.0360 | 0.0479 | 45% |
| Tl–Br | 3.333 | 1 | 0.0046 | 0.0116 | 0.0222 | 0.0330 | 0.0492 | 0.0656 | 54% |
| Tl–Br | 3.339 | 1 | 0.0044 | 0.0106 | 0.0202 | 0.0300 | 0.0447 | 0.0596 | 52% |
| Tl–Br | 3.342 | 1 | 0.0047 | 0.0121 | 0.0232 | 0.0346 | 0.0517 | 0.0688 | 51% |
| Tl–Br | 3.344 | 1 | 0.0043 | 0.0102 | 0.0194 | 0.0289 | 0.0431 | 0.0574 | 45% |
| Tl–Br | 3.345 | 1 | 0.0043 | 0.0101 | 0.0193 | 0.0286 | 0.0427 | 0.0568 | 49% |
| Tl–Br | 3.346 | 1 | 0.0068 | 0.0208 | 0.0405 | 0.0605 | 0.0906 | 0.1207 | 39% |
| Tl–Br | 3.347 | 1 | 0.0041 | 0.0103 | 0.0196 | 0.0290 | 0.0434 | 0.0577 | 40% |
| Tl–Br | 3.353 | 1 | 0.0048 | 0.0122 | 0.0233 | 0.0347 | 0.0519 | 0.0691 | 42% |
| Tl–Br | 3.356 | 1 | 0.0048 | 0.0123 | 0.0236 | 0.0350 | 0.0524 | 0.0697 | 40% |
| Tl–Br | 3.357 | 1 | 0.0044 | 0.0103 | 0.0197 | 0.0292 | 0.0436 | 0.0581 | 50% |
| Tl–Br | 3.358 | 1 | 0.0049 | 0.0123 | 0.0235 | 0.0349 | 0.0522 | 0.0695 | 50% |
| Tl–Br | 3.359 | 1 | 0.0048 | 0.0119 | 0.0228 | 0.0339 | 0.0507 | 0.0675 | 51% |
| Tl–Br | 3.362 | 1 | 0.0048 | 0.0124 | 0.0239 | 0.0355 | 0.0530 | 0.0706 | 49% |
| Tl–Br | 3.364 | 1 | 0.0039 | 0.0094 | 0.0178 | 0.0265 | 0.0395 | 0.0526 | 42% |
| Tl–Br | 3.364 | 1 | 0.0048 | 0.0122 | 0.0233 | 0.0346 | 0.0517 | 0.0689 | 54% |
| Tl–Br | 3.366 | 1 | 0.0066 | 0.0201 | 0.0392 | 0.0585 | 0.0876 | 0.1166 | 35% |
| Tl–Br | 3.370 | 1 | 0.0049 | 0.0125 | 0.0240 | 0.0358 | 0.0534 | 0.0712 | 50% |
| Tl–Br | 3.372 | 1 | 0.0049 | 0.0126 | 0.0241 | 0.0359 | 0.0537 | 0.0715 | 46% |
| Tl–Br | 3.372 | 1 | 0.0051 | 0.0137 | 0.0263 | 0.0392 | 0.0586 | 0.0781 | 39% |
| Tl–Br | 3.375 | 1 | 0.0069 | 0.0213 | 0.0415 | 0.0620 | 0.0928 | 0.1236 | 33% |
| Tl–Br | 3.382 | 1 | 0.0067 | 0.0203 | 0.0396 | 0.0591 | 0.0884 | 0.1178 | 33% |
| Tl–Br | 3.383 | 1 | 0.0050 | 0.0128 | 0.0246 | 0.0366 | 0.0547 | 0.0729 | 51% |
| Tl–Br | 3.386 | 1 | 0.0050 | 0.0128 | 0.0247 | 0.0367 | 0.0549 | 0.0731 | 46% |
| Tl–Br | 3.386 | 1 | 0.0044 | 0.0121 | 0.0231 | 0.0344 | 0.0514 | 0.0685 | 37% |
| Tl–Br | 3.388 | 1 | 0.0047 | 0.0115 | 0.0219 | 0.0326 | 0.0487 | 0.0649 | 46% |
| Tl–Br | 3.389 | 1 | 0.0046 | 0.0112 | 0.0214 | 0.0319 | 0.0476 | 0.0634 | 47% |
| Tl–Br | 3.390 | 1 | 0.0053 | 0.0144 | 0.0277 | 0.0413 | 0.0618 | 0.0823 | 36% |
| Tl–Br | 3.391 | 1 | 0.0076 | 0.0248 | 0.0485 | 0.0725 | 0.1085 | 0.1446 | 29% |
| Tl–Br | 3.393 | 1 | 0.0053 | 0.0138 | 0.0266 | 0.0397 | 0.0593 | 0.0790 | 46% |
| Tl–Br | 3.395 | 1 | 0.0043 | 0.0107 | 0.0205 | 0.0304 | 0.0455 | 0.0605 | 37% |
| Tl–Br | 3.396 | 1 | 0.0042 | 0.0106 | 0.0203 | 0.0301 | 0.0450 | 0.0598 | 37% |
| Tl–Br | 3.397 | 1 | 0.0070 | 0.0217 | 0.0423 | 0.0632 | 0.0946 | 0.1260 | 30% |
| Tl–Br | 3.398 | 1 | 0.0052 | 0.0141 | 0.0272 | 0.0405 | 0.0606 | 0.0807 | 46% |
| Tl–Br | 3.399 | 1 | 0.0043 | 0.0106 | 0.0202 | 0.0300 | 0.0449 | 0.0597 | 35% |
| Tl–Br | 3.399 | 1 | 0.0051 | 0.0132 | 0.0254 | 0.0378 | 0.0565 | 0.0753 | 44% |
| Tl–Br | 3.403 | 1 | 0.0052 | 0.0140 | 0.0269 | 0.0401 | 0.0599 | 0.0798 | 48% |
| Tl–Br | 3.406 | 1 | 0.0053 | 0.0148 | 0.0285 | 0.0424 | 0.0635 | 0.0845 | 34% |
| Tl–Br | 3.410 | 1 | 0.0079 | 0.0258 | 0.0506 | 0.0756 | 0.1132 | 0.1509 | 26% |
| Tl–Br | 3.419 | 1 | 0.0049 | 0.0142 | 0.0274 | 0.0408 | 0.0610 | 0.0813 | 32% |
| Tl–Br | 3.419 | 1 | 0.0050 | 0.0143 | 0.0276 | 0.0411 | 0.0614 | 0.0818 | 32% |
| Tl–Br | 3.423 | 1 | 0.0059 | 0.0168 | 0.0325 | 0.0485 | 0.0725 | 0.0966 | 42% |
| Tl–Br | 3.427 | 1 | 0.0055 | 0.0152 | 0.0293 | 0.0437 | 0.0654 | 0.0871 | 39% |
| Tl–Br | 3.439 | 1 | 0.0054 | 0.0147 | 0.0283 | 0.0421 | 0.0630 | 0.0839 | 34% |
| Tl–Br | 3.449 | 1 | 0.0081 | 0.0270 | 0.0530 | 0.0792 | 0.1187 | 0.1581 | 25% |
| Tl–Br | 3.455 | 1 | 0.0059 | 0.0190 | 0.0370 | 0.0552 | 0.0827 | 0.1101 | 31% |
| Tl–Br | 3.455 | 1 | 0.0057 | 0.0158 | 0.0305 | 0.0454 | 0.0679 | 0.0905 | 36% |
| Tl–Br | 3.460 | 1 | 0.0055 | 0.0149 | 0.0288 | 0.0429 | 0.0641 | 0.0854 | 37% |
| Tl–Br | 3.464 | 1 | 0.0056 | 0.0154 | 0.0299 | 0.0445 | 0.0665 | 0.0886 | 35% |
| Tl–Br | 3.468 | 1 | 0.0065 | 0.0194 | 0.0378 | 0.0564 | 0.0843 | 0.1124 | 33% |
| Tl–Br | 3.474 | 1 | 0.0058 | 0.0167 | 0.0324 | 0.0484 | 0.0724 | 0.0964 | 29% |
| Tl–Br | 3.477 | 1 | 0.0056 | 0.0157 | 0.0304 | 0.0453 | 0.0677 | 0.0902 | 35% |
| Tl–Br | 3.477 | 1 | 0.0059 | 0.0168 | 0.0325 | 0.0485 | 0.0726 | 0.0967 | 32% |
| Tl–Br | 3.505 | 1 | 0.0067 | 0.0204 | 0.0397 | 0.0592 | 0.0887 | 0.1181 | 27% |
| Tl–Br | 3.506 | 1 | 0.0067 | 0.0205 | 0.0399 | 0.0596 | 0.0892 | 0.1189 | 29% |
| Tl–Br | 3.514 | 1 | 0.0058 | 0.0163 | 0.0315 | 0.0469 | 0.0702 | 0.0935 | 31% |
| Tl–Br | 3.520 | 1 | 0.0061 | 0.0180 | 0.0349 | 0.0521 | 0.0779 | 0.1038 | 24% |
| Tl–Br | 3.534 | 1 | 0.0061 | 0.0177 | 0.0343 | 0.0512 | 0.0766 | 0.1020 | 33% |
| Tl–Br | 3.542 | 1 | 0.0065 | 0.0200 | 0.0389 | 0.0581 | 0.0869 | 0.1158 | 20% |
| Tl–Br | 3.553 | 1 | 0.0063 | 0.0188 | 0.0365 | 0.0544 | 0.0815 | 0.1085 | 28% |
| Tl–Br | 3.592 | 1 | 0.0063 | 0.0187 | 0.0363 | 0.0541 | 0.0810 | 0.1079 | 26% |
| Tl–Br | 3.603 | 1 | 0.0069 | 0.0213 | 0.0415 | 0.0620 | 0.0927 | 0.1236 | 23% |
| Tl–Br | 3.605 | 1 | 0.0065 | 0.0191 | 0.0372 | 0.0555 | 0.0831 | 0.1107 | 27% |
| Tl–Br | 3.607 | 1 | 0.0065 | 0.0191 | 0.0372 | 0.0555 | 0.0830 | 0.1106 | 29% |
| Tl–Br | 3.623 | 1 | 0.0066 | 0.0199 | 0.0387 | 0.0578 | 0.0865 | 0.1153 | 23% |
| Tl–Br | 3.650 | 1 | 0.0066 | 0.0202 | 0.0394 | 0.0589 | 0.0881 | 0.1174 | 19% |
| Tl–Br | 3.659 | 1 | 0.0070 | 0.0216 | 0.0421 | 0.0628 | 0.0940 | 0.1253 | 23% |
| Tl–Br | 3.668 | 1 | 0.0053 | 0.0141 | 0.0272 | 0.0405 | 0.0605 | 0.0806 | 41% |
| Tl–Br | 3.732 | 1 | 0.0074 | 0.0237 | 0.0464 | 0.0693 | 0.1037 | 0.1382 | 18% |
| Tl–Br | 3.756 | 1 | 0.0076 | 0.0267 | 0.0523 | 0.0782 | 0.1170 | 0.1560 | 4% |
| Tl–Br | 3.763 | 1 | 0.0080 | 0.0287 | 0.0564 | 0.0843 | 0.1262 | 0.1682 | 3% |
| Tl–Br | 3.820 | 1 | 0.0083 | 0.0298 | 0.0587 | 0.0877 | 0.1314 | 0.1751 | 0% |
| Tl–Br | 3.841 | 1 | 0.0085 | 0.0309 | 0.0608 | 0.0909 | 0.1361 | 0.1814 | −2% |
| Tl–Br | 3.991 | 1 | 0.0090 | 0.0332 | 0.0653 | 0.0977 | 0.1463 | 0.1950 | −5% |
| Tl–Br | 4.040 | 1 | 0.0087 | 0.0319 | 0.0628 | 0.0939 | 0.1407 | 0.1875 | −4% |
| Tl–Br | 4.078 | 1 | 0.0088 | 0.0322 | 0.0634 | 0.0948 | 0.1419 | 0.1892 | −4% |
| Tl–Br | 4.079 | 1 | 0.0084 | 0.0305 | 0.0600 | 0.0897 | 0.1343 | 0.1790 | −4% |
| Tl–Tl | 3.884 | 1 | 0.0041 | 0.0126 | 0.0247 | 0.0369 | 0.0552 | 0.0736 | 48% |
| Tl–Tl | 3.964 | 1 | 0.0042 | 0.0130 | 0.0254 | 0.0379 | 0.0567 | 0.0756 | 47% |
| Tl–Tl | 3.978 | 1 | 0.0045 | 0.0145 | 0.0285 | 0.0426 | 0.0637 | 0.0849 | 48% |
| Tl–Tl | 4.009 | 1 | 0.0044 | 0.0141 | 0.0275 | 0.0412 | 0.0616 | 0.0821 | 47% |
| Tl–Tl | 4.018 | 1 | 0.0042 | 0.0131 | 0.0256 | 0.0383 | 0.0573 | 0.0764 | 47% |
| Tl–Tl | 4.041 | 1 | 0.0042 | 0.0131 | 0.0256 | 0.0383 | 0.0573 | 0.0764 | 47% |
| Tl–Tl | 4.087 | 1 | 0.0045 | 0.0145 | 0.0283 | 0.0423 | 0.0634 | 0.0845 | 45% |
| Tl–Tl | 4.097 | 1 | 0.0047 | 0.0155 | 0.0304 | 0.0455 | 0.0681 | 0.0908 | 45% |

Where a shell is narrow, a measurement sees its thermal σ² and the static variance of its lengths added together. By kind, and split at any gap of over 0.2 Å, these are:

| Pair | Contacts in the primitive cell | Mean length (Å) | Static variance (Å²) | Thermal σ² at 20 K (Å²) | At 300 K | Range of lengths (Å) | Range of σ² at 300 K |
| --- | --- | --- | --- | --- | --- | --- | --- |
| Sc–Cl | 2 | 2.457 | 0.0003 | 0.0030 | 0.0056 | 2.438 to 2.475 | 0.0052 to 0.0059 |
| Fe–Cl | 2 | 2.377 | 0.0009 | 0.0034 | 0.0076 | 2.346 to 2.407 | 0.0067 to 0.0085 |
| Tl–Cl from 3.20 Å | 18 | 3.338 | 0.0117 | 0.0064 | 0.0413 | 3.197 to 3.643 | 0.0266 to 0.0708 |
| Tl–Cl from 4.26 Å | 2 | 4.284 | 0.0007 | 0.0099 | 0.0850 | 4.258 to 4.311 | 0.0760 to 0.0940 |
| Sc–Br | 10 | 2.643 | 0.0005 | 0.0028 | 0.0067 | 2.605 to 2.687 | 0.0059 to 0.0076 |
| Fe–Br | 10 | 2.558 | 0.0007 | 0.0031 | 0.0096 | 2.519 to 2.610 | 0.0082 to 0.0115 |
| Tl–Br | 114 | 3.414 | 0.0341 | 0.0053 | 0.0425 | 3.143 to 4.079 | 0.0220 to 0.0977 |
| Tl–Tl | 8 | 4.010 | 0.0042 | 0.0043 | 0.0404 | 3.884 to 4.097 | 0.0369 to 0.0455 |

#### Pair distribution

Every pair within 13.5 Å adds a Gaussian of variance σ² at its distance. With ρᵢⱼ(r) the pairs of two elements per Å and per atom, each counted from both of its atoms, ρ the atoms per Å³ and w an element's weight, G(r) = Σ wᵢ·wⱼ·ρᵢⱼ(r)/(⟨w⟩²·r) − 4πr·ρ. Here ρ = 1/31.154. For X-rays w is taken as the atomic number, and for neutrons it is the natural element's scattering length in pymatgen's table. At 300 K, in 1/Å²:

| r (Å) | X-rays | neutrons |
| --- | --- | --- |
| 1.20 | −0.48 | −0.48 |
| 1.30 | −0.52 | −0.52 |
| 1.40 | −0.56 | −0.56 |
| 1.50 | −0.61 | −0.61 |
| 1.60 | −0.65 | −0.65 |
| 1.70 | −0.69 | −0.69 |
| 1.80 | −0.73 | −0.73 |
| 1.90 | −0.77 | −0.77 |
| 2.00 | −0.81 | −0.81 |
| 2.10 | −0.85 | −0.85 |
| 2.20 | −0.88 | −0.85 |
| 2.30 | −0.89 | −0.70 |
| 2.40 | −0.83 | −0.29 |
| 2.50 | −0.69 | 0.15 |
| 2.60 | −0.60 | 0.46 |
| 2.70 | −0.79 | −0.10 |
| 2.80 | −0.97 | −0.83 |
| 2.90 | −0.83 | −0.86 |
| 3.00 | −0.34 | −0.43 |
| 3.10 | 0.51 | 0.30 |
| 3.20 | 1.43 | 1.09 |
| 3.30 | 1.97 | 1.60 |
| 3.40 | 1.91 | 1.72 |
| 3.50 | 1.50 | 1.63 |
| 3.60 | 1.02 | 1.36 |
| 3.70 | 0.55 | 0.90 |
| 3.80 | 0.18 | 0.40 |
| 3.90 | −0.03 | 0.12 |
| 4.00 | −0.08 | 0.08 |
| 4.10 | −0.12 | 0.12 |
| 4.20 | −0.24 | 0.01 |
| 4.30 | −0.42 | −0.27 |
| 4.40 | −0.56 | −0.58 |
| 4.50 | −0.60 | −0.81 |
| 4.60 | −0.54 | −0.94 |
| 4.70 | −0.41 | −0.99 |
| 4.80 | −0.23 | −0.95 |
| 4.90 | −0.04 | −0.83 |
| 5.00 | 0.10 | −0.65 |
| 5.10 | 0.12 | −0.49 |
| 5.20 | −0.02 | −0.43 |
| 5.30 | −0.27 | −0.49 |
| 5.40 | −0.56 | −0.64 |
| 5.50 | −0.76 | −0.76 |
| 5.60 | −0.76 | −0.72 |
| 5.70 | −0.51 | −0.40 |
| 5.80 | −0.04 | 0.20 |
| 5.90 | 0.50 | 0.86 |
| 6.00 | 0.90 | 1.29 |
| 6.10 | 1.03 | 1.36 |
| 6.20 | 0.99 | 1.18 |
| 6.30 | 0.95 | 0.97 |
| 6.40 | 0.99 | 0.84 |
| 6.50 | 1.06 | 0.77 |
| 6.60 | 1.02 | 0.66 |
| 6.70 | 0.80 | 0.46 |
| 6.80 | 0.40 | 0.15 |
| 6.90 | −0.10 | −0.21 |
| 7.00 | −0.55 | −0.52 |
| 7.10 | −0.87 | −0.67 |
| 7.20 | −1.02 | −0.64 |
| 7.30 | −1.03 | −0.49 |
| 7.40 | −0.99 | −0.36 |
| 7.50 | −0.93 | −0.34 |
| 7.60 | −0.89 | −0.45 |
| 7.70 | −0.83 | −0.59 |
| 7.80 | −0.74 | −0.67 |
| 7.90 | −0.64 | −0.66 |
| 8.00 | −0.53 | −0.61 |

#### Kinetic energies and isotopes

An atom's kinetic energy K is half of its share of every mode's energy, and its mean force constant is its mass times its mean square angular frequency. K exceeds the classical 3kT/2 by an amount that, when hot, goes as the force constant over the mass, so among one element's sites the stiffest draws the heavy isotopes most. Modes too soft to count elsewhere are given their classical energy here. For a nominal isotope one unit heavier than the element's mean mass m, whether or not it has one, ln β = (K/kT − 3/2)/(m + 1), to first order in the mass. For the first site below at 300 K that is (40.815/25.852 − 1.5)/(35.45 + 1) = 2.16×10⁻³. Between two phases at equilibrium the difference of their 1000 ln β is the vibrational part of the fractionation, per thousand. In the heaviest elements the nucleus's size matters more.

| Element | Atoms | Nearest neighbour (Å) | K at 20 K (meV) | K at 300 K | K at 600 K | Force constant (N/m) | 1000 ln β at 300 K | At 600 K |
| --- | --- | --- | --- | --- | --- | --- | --- | --- |
| Cl | 1 | 2.438 | 13.977 | 40.815 | 78.591 | 58 | 2.16 | 0.55 |
| Cl | 1 | 2.407 | 13.830 | 40.596 | 78.474 | 52 | 1.93 | 0.49 |
| Cl | 1 | 2.475 | 13.554 | 40.649 | 78.504 | 54 | 1.99 | 0.50 |
| Cl | 1 | 2.346 | 14.231 | 40.781 | 78.570 | 57 | 2.13 | 0.54 |
| Sc | 1 | 2.438 | 20.630 | 42.764 | 79.588 | 146 | 3.35 | 0.86 |
| Sc | 1 | 2.475 | 20.644 | 42.752 | 79.581 | 145 | 3.35 | 0.85 |
| Fe | 1 | 2.407 | 15.676 | 41.103 | 78.732 | 104 | 1.58 | 0.40 |
| Fe | 1 | 2.346 | 15.734 | 41.144 | 78.754 | 106 | 1.61 | 0.41 |
| Br | 1 | 2.519 | 9.555 | 39.673 | 78.006 | 57 | 0.43 | 0.11 |
| Br | 1 | 2.520 | 9.456 | 39.659 | 77.999 | 56 | 0.42 | 0.11 |
| Br | 1 | 2.624 | 9.386 | 39.671 | 78.006 | 57 | 0.43 | 0.11 |
| Br | 1 | 2.650 | 8.465 | 39.522 | 77.930 | 48 | 0.36 | 0.09 |
| Br | 1 | 2.554 | 8.890 | 39.555 | 77.947 | 50 | 0.37 | 0.09 |
| Br | 1 | 2.610 | 9.112 | 39.564 | 77.951 | 50 | 0.38 | 0.09 |
| Br | 1 | 2.659 | 8.968 | 39.590 | 77.964 | 52 | 0.39 | 0.10 |
| Br | 1 | 2.654 | 9.086 | 39.610 | 77.975 | 53 | 0.40 | 0.10 |
| Br | 1 | 2.645 | 8.448 | 39.521 | 77.930 | 47 | 0.36 | 0.09 |
| Br | 1 | 2.556 | 8.659 | 39.523 | 77.931 | 48 | 0.36 | 0.09 |
| Br | 1 | 3.170 | 6.920 | 39.215 | 77.775 | 28 | 0.21 | 0.05 |
| Br | 1 | 3.143 | 6.965 | 39.223 | 77.779 | 28 | 0.21 | 0.05 |
| Br | 1 | 2.540 | 9.446 | 39.641 | 77.990 | 55 | 0.41 | 0.10 |
| Br | 1 | 2.612 | 9.452 | 39.689 | 78.015 | 58 | 0.44 | 0.11 |
| Br | 1 | 2.645 | 8.454 | 39.524 | 77.931 | 48 | 0.36 | 0.09 |
| Br | 1 | 2.551 | 8.633 | 39.525 | 77.931 | 48 | 0.36 | 0.09 |
| Br | 1 | 2.577 | 9.174 | 39.591 | 77.965 | 52 | 0.39 | 0.10 |
| Br | 1 | 2.687 | 8.996 | 39.573 | 77.956 | 51 | 0.38 | 0.10 |
| Br | 1 | 2.585 | 9.150 | 39.584 | 77.961 | 51 | 0.39 | 0.10 |
| Br | 1 | 2.605 | 9.444 | 39.691 | 78.016 | 58 | 0.44 | 0.11 |
| Br | 1 | 2.653 | 8.433 | 39.517 | 77.928 | 47 | 0.35 | 0.09 |
| Br | 1 | 2.566 | 8.620 | 39.515 | 77.926 | 47 | 0.35 | 0.09 |
| Br | 1 | 3.156 | 6.885 | 39.213 | 77.774 | 28 | 0.21 | 0.05 |
| Br | 1 | 3.149 | 6.972 | 39.226 | 77.781 | 28 | 0.21 | 0.05 |
| Tl | 1 | 3.346 | 3.932 | 38.890 | 77.612 | 18 | 0.02 | 0.01 |
| Tl | 1 | 3.312 | 4.090 | 38.903 | 77.619 | 20 | 0.02 | 0.01 |
| Tl | 1 | 3.149 | 4.177 | 38.914 | 77.624 | 22 | 0.03 | 0.01 |
| Tl | 1 | 3.156 | 4.148 | 38.911 | 77.622 | 22 | 0.02 | 0.01 |
| Tl | 1 | 3.193 | 4.462 | 38.940 | 77.637 | 26 | 0.03 | 0.01 |
| Tl | 1 | 3.197 | 4.560 | 38.950 | 77.642 | 28 | 0.03 | 0.01 |
| Tl | 1 | 3.170 | 4.496 | 38.944 | 77.639 | 27 | 0.03 | 0.01 |
| Tl | 1 | 3.198 | 4.586 | 38.952 | 77.643 | 28 | 0.03 | 0.01 |
| Tl | 1 | 3.317 | 3.923 | 38.888 | 77.611 | 18 | 0.02 | 0.01 |
| Tl | 1 | 3.331 | 4.148 | 38.908 | 77.621 | 21 | 0.02 | 0.01 |
| Tl | 1 | 3.143 | 4.122 | 38.908 | 77.621 | 21 | 0.02 | 0.01 |
| Tl | 1 | 3.190 | 4.107 | 38.907 | 77.621 | 21 | 0.02 | 0.01 |
| Tl | 1 | 3.179 | 4.416 | 38.935 | 77.635 | 25 | 0.03 | 0.01 |
| Tl | 1 | 3.213 | 4.458 | 38.939 | 77.637 | 26 | 0.03 | 0.01 |
| Tl | 1 | 3.191 | 4.416 | 38.934 | 77.634 | 25 | 0.03 | 0.01 |
| Tl | 1 | 3.179 | 4.453 | 38.939 | 77.637 | 26 | 0.03 | 0.01 |

### Limits

As a test, six supercells were drawn from the harmonic phonons' own distribution of displacements, with zero-point motion. This is the rms force that the harmonic constants miss in them, as a share of the whole, at the first of 100, 300 and 600 K where it passes 40%. A large share need not shift an element's mean frequency much.

| T (K) | All atoms of ordering F2-121 | Cl | Sc | Fe | Br | Tl |
| --- | --- | --- | --- | --- | --- | --- |
| 300 | 42% | 32% | 31% | 46% | 41% | 50% |

| T (K) | All atoms of ordering F2-1 | Cl | Sc | Fe | Br | Tl |
| --- | --- | --- | --- | --- | --- | --- |
| 300 | 40% | 32% | 28% | 35% | 39% | 49% |
| 600 | 57% | 41% | 37% | 50% | 57% | 66% |

| T (K) | All atoms of ordering F2-580 | Cl | Sc | Fe | Br | Tl |
| --- | --- | --- | --- | --- | --- | --- |
| 300 | 38% | 33% | 30% | 38% | 37% | 46% |
| 600 | 57% | 48% | 37% | 50% | 56% | 66% |

The motion is harmonic, so the peaks are symmetric. These values have no error bar of their own. The potential has no spins, so magnetic order, its heat capacity and its coupling to the lattice are left out. In ordering F2-121 42% of the rms force at 300 K isn't harmonic, so its values at that temperature and above are rough. In ordering F2-1 57% of the rms force at 600 K isn't harmonic, so its values at that temperature and above are rough. For Tl in ordering F2-1 49% of the rms force isn't harmonic at 300 K, so that element's motion is rough from there. In ordering F2-580 57% of the rms force at 600 K isn't harmonic, so its values at that temperature and above are rough. For Tl in ordering F2-580 46% of the rms force isn't harmonic at 300 K, so that element's motion is rough from there. No separate long-range electric term is added to the phonons, so the splitting of longitudinal from transverse optical modes is missing at Γ and rough near it. The Tl–Br shell has no clear end, as the next distance after 3.982 Å is 4.247 Å. A shell ends at the widest gap in its distances that begins within 1.35 times the shortest. For loose contacts a small change of structure can move that end far, so their counts and means can't be compared between polymorphs. The Tl–Cl contacts stop at 3.562 Å, and the next is at 4.240 Å.

## Optical properties of ScTl8FeBr12Cl2 in polymorph F2

Values are weighted means over 2 orderings of this polymorph, ordering F2-121 (P1) (51%) and ordering F2-1 (P-1) (39%), which together stand for 91% of its weight at 300 K. Each one's share includes the orderings that it stands for, which have no DFT of their own. Their spin orders differ, so the means and the spread mix the effect of that with the effect of the atoms' order.

### Ordering F2-121 (P1)

#### Set-up

The cell has 48 atoms, and these vectors in Å, which fix the axes x, y and z and all fractional coordinates: a₁ = (9.2946, -0.0074, 0.0009); a₂ = (0.0285, 12.0544, -0.0139); a₃ = (0.0112, 4.7531, 13.4999). The ground state is that of r²SCAN+rVV10 in VASP, at 600 eV on a 2×2×2 mesh, with 490 valence electrons. A Hubbard U − J of 2.5 eV on the d shell of Fe is added, as calculated in VASP for this composition, chosen within the range tried to match HSE06's moment, and the structure is kept as it was relaxed, without a U and with the relaxation's own spins. The spins are parallel, as in the relaxation, which need not be the lowest order.

```
       N       E                     dE             d eps       ncg     rms          rms(c)
DAV:   1     0.893985607479E+04    0.89399E+04   -0.22728E+05 10380   0.205E+03
DAV:   2     0.780990778513E+03   -0.81589E+04   -0.78846E+04 13065   0.835E+02
DAV:   3    -0.103985599687E+04   -0.18208E+04   -0.16949E+04 18900   0.527E+02
DAV:   4    -0.140057678536E+04   -0.36072E+03   -0.34832E+03 19200   0.212E+02
DAV:   5    -0.143716650563E+04   -0.36590E+02   -0.35983E+02 19200   0.772E+01
DAV:   6    -0.144070619053E+04   -0.35397E+01   -0.34942E+01 19155   0.224E+01    0.295E+01
DAV:   7    -0.129463224782E+04    0.14607E+03   -0.91838E+01 15360   0.853E+01    0.148E+01
DAV:   8    -0.128864387225E+04    0.59884E+01   -0.21432E+01 19200   0.576E+01    0.116E+01
DAV:   9    -0.128827701201E+04    0.36686E+00   -0.75545E+00 16980   0.780E+00    0.107E+01
DAV:  10    -0.128893427256E+04   -0.65726E+00   -0.56384E+00 16545   0.334E+01    0.840E+00
DAV:  11    -0.128826422925E+04    0.67004E+00   -0.17774E+00 16050   0.153E+01    0.401E+00
DAV:  12    -0.128825952537E+04    0.47039E-02   -0.13349E+00 18855   0.140E+01    0.279E+00
DAV:  13    -0.128827696000E+04   -0.17435E-01   -0.25076E-01 18495   0.550E+00    0.171E+00
DAV:  14    -0.128829702272E+04   -0.20063E-01   -0.59636E-02 18300   0.321E+00    0.943E-01
DAV:  15    -0.128829305191E+04    0.39708E-02   -0.31989E-02 15945   0.280E+00    0.775E-01
DAV:  16    -0.128829529202E+04   -0.22401E-02   -0.15197E-02 18195   0.120E+00    0.149E-01
DAV:  17    -0.128829568232E+04   -0.39030E-03   -0.27244E-03 17265   0.234E-01    0.131E-01
DAV:  18    -0.128829569748E+04   -0.15164E-04   -0.22418E-04 14430   0.856E-02    0.130E-01
DAV:  19    -0.128829574514E+04   -0.47655E-04   -0.25255E-04 13860   0.165E-01    0.415E-02
DAV:  20    -0.128829578365E+04   -0.38507E-04   -0.55870E-05  9735   0.854E-02    0.159E-02
DAV:  21    -0.128829580183E+04   -0.18189E-04   -0.26436E-05  8460   0.395E-02    0.152E-02
DAV:  22    -0.128829579505E+04    0.67872E-05   -0.88914E-06  7650   0.407E-02
   1 F= -.12882958E+04 E0= -.12882958E+04  d E =-.699882E-95  mag=    10.0000
```

Its density was then held while many empty bands were found on other meshes. ε₂ is the sum of the squared dipoles of all the vertical transitions at each energy, broadened by Gaussians of 0.1 eV, since tetrahedra need too much memory in so large a cell. This treats electrons and holes as independent, so it has no excitons, no local fields and no transitions that need a phonon. These are the optical run's main settings.

```
ENCUT = 600
NBANDS = 663
ISMEAR = 0
SIGMA = 0.1
ISPIN = 2
LDAU = True
LDAUL = -1 -1 2 -1 -1
LDAUU = 0.0 0.0 2.5 0.0 0.0
METAGGA = R2SCAN
LUSE_VDW = True
BPARAM = 11.95
CPARAM = 0.0093
ICHARG = 11
LOPTICS = True
OMEGAMAX = 120
NEDOS = 12001
CSHIFT = 1e-06
```

#### Convergence

On the 1×1×1 mesh VASP's real part begins with the static tensor:

```
  frequency dependent      REAL DIELECTRIC FUNCTION (independent particle, no local field effects) density-density
     E(ev)        X           Y           Z
    0.000000    4.960202    5.215232    4.961526
```

On the 2×2×1 mesh VASP's real part begins with the static tensor:

```
  frequency dependent      REAL DIELECTRIC FUNCTION (independent particle, no local field effects) density-density
     E(ev)        X           Y           Z
    0.000000    5.190976    5.040516    4.985830
```

| Mesh | Distinct points | Bands | Complete to (eV) | Least direct gap (eV) | ε₁(0) along x | Along y | Along z | Mean |
| --- | --- | --- | --- | --- | --- | --- | --- | --- |
| 1×1×1 | 1 | 720 | 25.86 | 1.531 | 4.959 | 5.214 | 4.961 | 5.045 |
| 2×2×1 | 4 | 720 | 25.67 | 1.403 | 5.190 | 5.040 | 4.985 | 5.072 |

A run is complete up to its top band's lowest level, measured from the valence top. VASP rounds the number of bands up to suit its processors, so two meshes can have unlike numbers. The finer mesh is the one used from here on. As a check, the static limit was also summed directly from the dipoles at the mesh's points, as ε = 1 + (8π e²/V) Σ w r²/ΔE, where r² is the squared dipole as a mean over x, y and z, with e² = 14.400 eV Å, V = 1513.16 Å³ and w each point's weight with its spins. That gives 5.071, against 5.072 from VASP. Up to 23 eV, where both runs are complete, this sum is 4.965 on the coarser mesh and 4.992 on the finer. The table shows how this sum and the oscillator strengths build up with the transitions' energy.

| Up to (eV) | ε₁(0) so far | Electrons' worth of strength |
| --- | --- | --- |
| 2 | 1.113 | 0.39 |
| 3 | 1.336 | 1.91 |
| 4 | 1.551 | 4.91 |
| 5 | 2.228 | 20.48 |
| 6 | 3.073 | 48.50 |
| 7 | 3.646 | 74.77 |
| 8 | 3.919 | 91.25 |
| 9 | 4.066 | 102.98 |
| 10 | 4.249 | 121.14 |
| 12 | 4.574 | 163.63 |
| 14 | 4.731 | 192.41 |
| 16 | 4.858 | 223.61 |
| 18 | 4.923 | 243.94 |
| 20 | 4.959 | 258.20 |
| 22 | 4.983 | 269.66 |
| 24 | 5.000 | 279.23 |
| 26 | 5.014 | 289.18 |
| 28 | 5.026 | 298.13 |
| 30 | 5.035 | 306.60 |
| all | 5.071 | 353.09 |

A complete set of bands would give about the cell's 490 electrons, so 137 are missing, all in transitions above 25.67 eV. One electron's strength at the energy ΔE adds (4π e² ħ²/mV)/ΔE² = 0.91 eV²/ΔE² to the static permittivity. So the permittivity here is too low, by at most 137 × 0.91/25.67² = 0.19, and by less as far as those transitions lie higher.

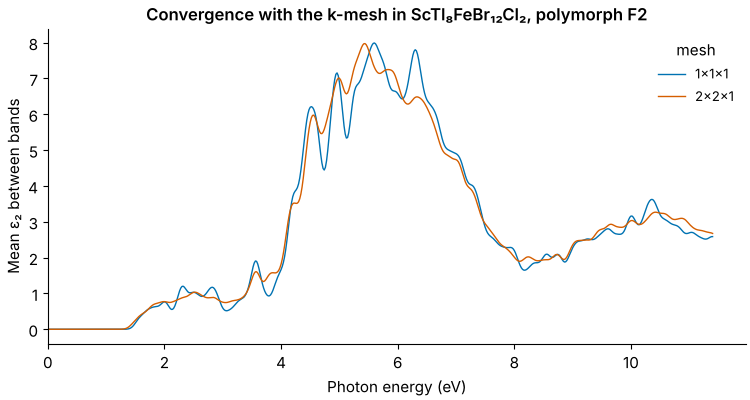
Ordering F2-121 (P1). The mean ε₂ of transitions between bands on each k-mesh, as calculated, with no shift and no further smoothing.

#### The gap

The band edges were sought on the finer mesh and in a further run at the held density, at Γ and at the points where the band edges lay without a U. These are VASP's levels in eV round the gap, where the edges and the least direct gap lie.

```
 spin component 2
 k-point     1 :       0.5000    0.5000    0.0000
  band No.  band energies     occupation
    239       0.3311      1.00000
    240       0.3760      1.00000
    241       1.7785      0.00000
    242       1.8142      0.00000
 spin component 2
 k-point     3 :       0.0000    0.0000    0.0000
  band No.  band energies     occupation
    239       0.1113      1.00000
    240       0.2436      1.00000
    241       1.7745      0.00000
    242       1.7982      0.00000
```

So r²SCAN+rVV10+U has the valence top at (0.5, 0.5, 0), spin 2 and the conduction bottom at Γ, spin 2, and its gap is 1.7745 − 0.3760 = 1.398 eV. The least direct gap is 1.403 eV, at (0.5, 0.5, 0), spin 2.

A semilocal functional tends to make gaps too narrow, so the levels were calculated again in the hybrid HSE06, with no U. A gap needs fewer k-points than a spectrum does. It was run at 500 eV on a 2×1×1 mesh, with the points where the band edges lay without a U added at no weight where the mesh lacks them. r²SCAN+U was run first with the same settings and no rVV10, to give the starting orbitals and a gap to compare with.

```
 spin component 1
 k-point     1 :       0.0000    0.0000    0.0000
  band No.  band energies     occupation
    249       0.1258      1.00000
    250       0.2306      1.00000
    251       3.3906      0.00000
    252       3.4227      0.00000
 k-point     2 :       0.5000    0.0000    0.0000
  band No.  band energies     occupation
    249       0.2126      1.00000
    250       0.2402      1.00000
    251       3.4130      0.00000
    252       3.4488      0.00000
 k-point     3 :       0.3333    0.5000    0.0000
  band No.  band energies     occupation
    249       0.2557      1.00000
    250       0.2840      1.00000
    251       3.3753      0.00000
    252       3.4003      0.00000
 spin component 2
 k-point     1 :       0.0000    0.0000    0.0000
  band No.  band energies     occupation
    239       0.1251      1.00000
    240       0.2559      1.00000
    241       1.7902      0.00000
    242       1.8244      0.00000
 k-point     2 :       0.5000    0.0000    0.0000
  band No.  band energies     occupation
    239       0.2177      1.00000
    240       0.2671      1.00000
    241       1.8244      0.00000
    242       1.8552      0.00000
 k-point     3 :       0.3333    0.5000    0.0000
  band No.  band energies     occupation
    239       0.2701      1.00000
    240       0.3029      1.00000
    241       1.8040      0.00000
    242       1.8421      0.00000
```

Its gap is 1.7902 − 0.3029 = 1.487 eV, and its least direct gap among these few points 1.501 eV. The hybrid then took these settings and cycles.

```
ENCUT = 500
NBANDS = 270
ISPIN = 2
GGA = PE
LHFCALC = True
HFSCREEN = 0.20787
PRECFOCK = Fast
```

```
       N       E                     dE             d eps       ncg     rms          rms(c)
DAV:   1    -0.202358859260E+03   -0.20236E+03   -0.92839E+00  4700   0.132E+01    0.193E+00
DAV:   2    -0.202450130422E+03   -0.91271E-01   -0.68086E-01  6470   0.619E+00    0.183E+00
DAV:   3    -0.202443031650E+03    0.70988E-02   -0.56021E-02  5410   0.146E+00    0.147E+00
DAV:   4    -0.202437635727E+03    0.53959E-02   -0.12922E-02  3910   0.652E-01    0.114E+00
DAV:   5    -0.202435750032E+03    0.18857E-02   -0.82125E-03  3430   0.465E-01    0.878E-01
DAV:   6    -0.202435008845E+03    0.74119E-03   -0.28204E-03  2340   0.427E-01    0.661E-01
DAV:   7    -0.202434604638E+03    0.40421E-03   -0.19239E-03  2200   0.383E-01
   1 F= -.20243460E+03 E0= -.20243460E+03  d E =-.125607E-20  mag=    10.0000
```

These are its levels at every point that was run.

```
 spin component 1
 k-point     1 :       0.0000    0.0000    0.0000
  band No.  band energies     occupation
    249      -0.1669      1.00000
    250      -0.0343      1.00000
    251       3.8843      0.00000
    252       3.9047      0.00000
 k-point     2 :       0.5000    0.0000    0.0000
  band No.  band energies     occupation
    249      -0.0612      1.00000
    250      -0.0564      1.00000
    251       3.9262      0.00000
    252       3.9645      0.00000
 k-point     3 :       0.3333    0.5000    0.0000
  band No.  band energies     occupation
    249      -0.0294      1.00000
    250       0.0000      1.00000
    251       3.8284      0.00000
    252       3.9137      0.00000
 spin component 2
 k-point     1 :       0.0000    0.0000    0.0000
  band No.  band energies     occupation
    239      -0.1736      1.00000
    240       0.0045      1.00000
    241       2.0082      0.00000
    242       2.0284      0.00000
 k-point     2 :       0.5000    0.0000    0.0000
  band No.  band energies     occupation
    239      -0.0680      1.00000
    240      -0.0161      1.00000
    241       2.0283      0.00000
    242       2.0635      0.00000
 k-point     3 :       0.3333    0.5000    0.0000
  band No.  band energies     occupation
    239      -0.0033      1.00000
    240       0.0323      1.00000
    241       2.0028      0.00000
    242       2.0464      0.00000
```

The valence top lies at (0.333, 0.5, 0) in spin 2 and the conduction bottom at (0.333, 0.5, 0) in spin 2, so the gap is 2.0028 − 0.0323 = 1.971 eV. Among these points the least direct gap is 1.970 eV, at (0.333, 0.5, 0). At the same settings the hybrid thus changes the gap by +0.483 eV. Those settings, with no rVV10, a lower cutoff and fewer points, take the gap from r²SCAN+rVV10+U's 1.398 to 1.487 eV, which no error bar here covers. Against the gap of the spectrum's own bands, HSE06's lies 1.9705 − 1.3985 = 0.5720 eV higher. Moving all their empty levels up by that puts their least direct gap at 1.403 + 0.572 = 1.97 eV.

These are the gaps within each spin, from the levels of those two runs.

| Spin | r²SCAN+U (eV) | HSE06 (eV) | Change |
| --- | --- | --- | --- |
| 1 | 3.091 | 3.828 | +0.737 |
| 2 | 1.487 | 1.971 | +0.484 |

For an error bar both were run again on a 1×1×1 mesh. First r²SCAN+U, then HSE06:

```
 spin component 2
 k-point     2 :       0.3333    0.5000    0.0000
  band No.  band energies     occupation
    239       0.2628      1.00000
    240       0.2950      1.00000
    241       1.7493      0.00000
    242       1.7982      0.00000
```

```
 spin component 2
 k-point     2 :       0.3333    0.5000    0.0000
  band No.  band energies     occupation
    239      -0.0001      1.00000
    240       0.0356      1.00000
    241       1.9590      0.00000
    242       2.0084      0.00000
```

Here the gaps are 1.7493 − 0.2950 = 1.454 eV and 1.9590 − 0.0356 = 1.923 eV, so the hybrid's change is +0.469 eV. HSE06's gaps on the two meshes differ by |1.9705 − 1.9234| = 0.0471 eV.

Heavy atoms' orbitals make up part of the band edges, so r²SCAN+U was also run with spinors and spin–orbit coupling, self-consistently on a 2×1×1 mesh with the points where the band edges lay without a U added, and with the spins along z. Without the coupling it gave edges that are already printed above. These are the edges with it, where each level holds one electron.

```
 k-point     3 :       0.3333    0.5000    0.0000
  band No.  band energies     occupation
    487       0.2682      1.00000
    488       0.2879      1.00000
    489       0.3040      1.00000
    490       0.3193      1.00000
    491       1.7813      0.00000
    492       1.8275      0.00000
    493       1.8546      0.00000
    494       1.8689      0.00000
 k-point     1 :       0.0000    0.0000    0.0000
  band No.  band energies     occupation
    487       0.1559      1.00000
    488       0.1782      1.00000
    489       0.2546      1.00000
    490       0.2781      1.00000
    491       1.7677      0.00000
    492       1.8029      0.00000
    493       1.8191      0.00000
    494       1.8574      0.00000
```

The gap goes from 1.7902 − 0.3029 = 1.487 eV to 1.7677 − 0.3193 = 1.448 eV, a change of -0.039 eV. Added to HSE06's gap, that gives 1.93 eV. The spectrum below leaves the coupling out.

#### Which transitions are allowed

A transition's oscillator strength along an axis is f = ΔE |r|² / (ħ²/2m), with r the dipole between its two states, read from VASP's file WAVEDER. It is added up over degenerate levels, for one spin. ħ²/2m is 3.810 eV Å². Here and below, physical constants are CODATA's. V1 is the highest filled band and C1 the lowest empty one. Here a transition counts as allowed if f reaches 0.05 along some axis, as forbidden if it stays under 0.001, and as weak in between. These are the lowest at the points of the further run, among those from at most the 11 highest filled bands to at most the 7 lowest empty ones, with r²SCAN+rVV10+U's own energies.

At (0.5, 0.5, 0):

| ΔE (eV) | Spin | From | To | r² along x, y, z (Å²) | f along x | f along y | f along z | Kind |
| --- | --- | --- | --- | --- | --- | --- | --- | --- |
| 1.402 | 2 | V1 (Br p 68% and Tl s 29%) | C1 (Fe d 93%) | 0.0000, 0.0038, 0.0021 | 0.0000 | 0.0014 | 0.0008 | weak |
| 1.438 | 2 | V1 (Br p 68% and Tl s 29%) | C2 (Fe d 92%) | 0.1085, 0.0134, 0.0090 | 0.0410 | 0.0051 | 0.0034 | weak |
| 1.447 | 2 | V2 (Br p 66% and Tl s 30%) | C1 (Fe d 93%) | 0.0340, 0.0001, 0.0000 | 0.0129 | 0.0000 | 0.0000 | weak |
| 1.471 | 2 | V1 (Br p 68% and Tl s 29%) | C3 (Fe d 90%) | 0.0784, 0.0000, 0.0354 | 0.0303 | 0.0000 | 0.0137 | weak |
| 1.481 | 2 | V1 (Br p 68% and Tl s 29%) | C4 (Fe d 91%) | 0.0889, 0.0556, 0.0208 | 0.0345 | 0.0216 | 0.0081 | weak |
| 1.483 | 2 | V2 (Br p 66% and Tl s 30%) | C2 (Fe d 92%) | 0.0309, 0.0406, 0.0218 | 0.0120 | 0.0158 | 0.0085 | weak |
| 1.499 | 2 | V1 (Br p 68% and Tl s 29%) | C5 (Fe d 90%) | 0.0082, 0.0195, 0.0100 | 0.0032 | 0.0077 | 0.0039 | weak |
| 1.516 | 2 | V2 (Br p 66% and Tl s 30%) | C3 (Fe d 90%) | 0.0114, 0.0252, 0.0088 | 0.0045 | 0.0100 | 0.0035 | weak |
| 1.524 | 2 | V1 (Br p 68% and Tl s 29%) | C6 (Fe d 90%) | 0.0153, 0.0007, 0.0273 | 0.0061 | 0.0003 | 0.0109 | weak |
| 1.526 | 2 | V2 (Br p 66% and Tl s 30%) | C4 (Fe d 91%) | 0.0500, 0.0034, 0.0704 | 0.0200 | 0.0014 | 0.0282 | weak |
| 1.544 | 2 | V2 (Br p 66% and Tl s 30%) | C5 (Fe d 90%) | 0.0006, 0.0557, 0.0055 | 0.0003 | 0.0226 | 0.0022 | weak |
| 1.550 | 2 | V1 (Br p 68% and Tl s 29%) | C7 (Fe d 80% and Br p 16%) | 0.0082, 0.0248, 0.0153 | 0.0033 | 0.0101 | 0.0062 | weak |

At (0.333, 0.5, 0):

| ΔE (eV) | Spin | From | To | r² along x, y, z (Å²) | f along x | f along y | f along z | Kind |
| --- | --- | --- | --- | --- | --- | --- | --- | --- |
| 1.493 | 2 | V1 (Br p 68% and Tl s 29%) | C1 (Fe d 93%) | 0.0007, 0.0062, 0.0050 | 0.0003 | 0.0024 | 0.0019 | weak |
| 1.525 | 2 | V1 (Br p 68% and Tl s 29%) | C2 (Fe d 92%) | 0.0211, 0.0022, 0.0043 | 0.0084 | 0.0009 | 0.0017 | weak |
| 1.525 | 2 | V2 (Br p 66% and Tl s 30%) | C1 (Fe d 93%) | 0.0163, 0.0009, 0.0005 | 0.0065 | 0.0003 | 0.0002 | weak |
| 1.558 | 2 | V2 (Br p 66% and Tl s 30%) | C2 (Fe d 92%) | 0.0053, 0.0416, 0.0199 | 0.0022 | 0.0170 | 0.0081 | weak |
| 1.559 | 2 | V1 (Br p 68% and Tl s 29%) | C3 (Fe d 91%) | 0.0472, 0.0013, 0.0415 | 0.0193 | 0.0005 | 0.0170 | weak |
| 1.563 | 2 | V1 (Br p 68% and Tl s 29%) | C4 (Fe d 90%) | 0.0060, 0.0604, 0.0148 | 0.0025 | 0.0248 | 0.0061 | weak |
| 1.592 | 2 | V2 (Br p 66% and Tl s 30%) | C3 (Fe d 91%) | 0.0027, 0.0435, 0.0011 | 0.0011 | 0.0182 | 0.0005 | weak |
| 1.594 | 2 | V1 (Br p 68% and Tl s 29%) | C5 (Fe d 91%) | 0.0065, 0.0085, 0.0031 | 0.0027 | 0.0035 | 0.0013 | weak |
| 1.595 | 2 | V2 (Br p 66% and Tl s 30%) | C4 (Fe d 90%) | 0.0451, 0.0024, 0.0291 | 0.0189 | 0.0010 | 0.0122 | weak |
| 1.617 | 2 | V1 (Br p 68% and Tl s 29%) | C6 (Fe d 85% and Br p 11%) | 0.0072, 0.0036, 0.0178 | 0.0030 | 0.0015 | 0.0076 | weak |
| 1.624 | 2 | V1 (Br p 68% and Tl s 29%) | C7 (Fe d 83% and Br p 14%) | 0.0009, 0.0214, 0.0261 | 0.0004 | 0.0091 | 0.0111 | weak |
| 1.627 | 2 | V2 (Br p 66% and Tl s 30%) | C5 (Fe d 91%) | 0.0044, 0.0098, 0.0397 | 0.0019 | 0.0042 | 0.0169 | weak |

At Γ:

| ΔE (eV) | Spin | From | To | r² along x, y, z (Å²) | f along x | f along y | f along z | Kind |
| --- | --- | --- | --- | --- | --- | --- | --- | --- |
| 1.531 | 2 | V1 (Br p 63% and Tl s 33%) | C1 (Fe d 90%) | 0.0680, 0.0146, 0.0007 | 0.0273 | 0.0059 | 0.0003 | weak |
| 1.555 | 2 | V1 (Br p 63% and Tl s 33%) | C2 (Fe d 92%) | 0.0020, 0.0044, 0.0119 | 0.0008 | 0.0018 | 0.0049 | weak |
| 1.569 | 2 | V1 (Br p 63% and Tl s 33%) | C3 (Fe d 90%) | 0.1238, 0.0441, 0.0010 | 0.0510 | 0.0181 | 0.0004 | allowed |
| 1.606 | 2 | V1 (Br p 63% and Tl s 33%) | C4 (Fe d 91%) | 0.0088, 0.0002, 0.0013 | 0.0037 | 0.0001 | 0.0006 | weak |
| 1.630 | 2 | V1 (Br p 63% and Tl s 33%) | C5 (Fe d 86%) | 0.1068, 0.0001, 0.0066 | 0.0457 | 0.0000 | 0.0028 | weak |
| 1.661 | 2 | V1 (Br p 63% and Tl s 33%) | C6 (Fe d 88%) | 0.0372, 0.0071, 0.0088 | 0.0162 | 0.0031 | 0.0039 | weak |
| 1.663 | 2 | V2 (Br p 70% and Tl s 27%) | C1 (Fe d 90%) | 0.0011, 0.0038, 0.0001 | 0.0005 | 0.0017 | 0.0000 | weak |
| 1.687 | 2 | V2 (Br p 70% and Tl s 27%) | C2 (Fe d 92%) | 0.0015, 0.0098, 0.0378 | 0.0007 | 0.0043 | 0.0167 | weak |
| 1.699 | 2 | V1 (Br p 63% and Tl s 33%) | C7 (Fe d 83% and Br p 13%) | 0.0879, 0.0682, 0.0099 | 0.0392 | 0.0304 | 0.0044 | weak |
| 1.701 | 2 | V2 (Br p 70% and Tl s 27%) | C3 (Fe d 90%) | 0.0832, 0.0206, 0.0001 | 0.0372 | 0.0092 | 0.0000 | weak |
| 1.702 | 2 | V3 (Br p 69% and Tl s 25%) | C1 (Fe d 90%) | 0.0078, 0.0006, 0.0017 | 0.0035 | 0.0003 | 0.0008 | weak |
| 1.722 | 2 | V4 (Br p 67% and Tl s 26%) | C1 (Fe d 90%) | 0.0013, 0.0018, 0.0000 | 0.0006 | 0.0008 | 0.0000 | forbidden |

The lowest transition, at (0.5, 0.5, 0), goes from Br p 68% and Tl s 29% to Fe d 93%. It is weak, with f = 0.001 along y. The lowest allowed one at the points listed lies 0.167 eV higher, at Γ.

#### The spectrum

These are rows of VASP's imaginary part, every 0.1 eV and then every 0.5, on the 2×2×1 mesh, from just under the gap, before any shift.

```
  frequency dependent IMAGINARY DIELECTRIC FUNCTION (independent particle, no local field effects) density-density
     E(ev)      X         Y         Z
    1.200000    0.000292    0.000079    0.000058
    1.300000    0.015828    0.004158    0.003452
    1.400000    0.150189    0.051159    0.046933
    1.500000    0.417124    0.160185    0.178985
    1.600000    0.710661    0.216059    0.292264
    1.700000    0.866312    0.368988    0.320084
    1.800000    1.088387    0.490491    0.462616
    1.900000    1.055122    0.606781    0.555650
    2.000000    0.959119    0.808851    0.543501
    2.100000    0.920329    0.770422    0.564491
    2.200000    0.986349    0.797182    0.640454
    2.300000    0.865568    1.012480    0.733618
    2.400000    0.733064    0.991722    1.081391
    2.500000    0.752113    1.042960    1.291503
    2.600000    0.791037    1.032407    1.135519
    2.700000    0.721492    1.086549    0.894560
    2.800000    0.819502    1.120206    0.726355
    2.900000    0.906179    1.023728    0.601511
    3.000000    0.863860    0.827741    0.583038
    3.100000    0.793856    0.750573    0.729328
    3.200000    0.904934    0.705381    0.781779
    3.300000    1.041308    0.630231    0.857984
    3.400000    1.041498    0.817265    1.128645
    3.500000    1.187754    1.502459    1.498125
    3.600000    1.332760    1.761774    1.665621
    3.700000    1.261146    1.316635    1.451379
    3.800000    1.515009    1.365694    1.736811
    3.900000    1.409951    1.450688    1.806798
    4.000000    1.754390    1.655148    2.030065
    4.100000    2.580847    2.777650    2.945086
    4.200000    3.112358    3.564277    3.794846
    4.300000    3.129379    3.565420    4.051098
    4.400000    4.271266    4.879555    4.243049
    4.500000    5.395634    6.828358    4.987680
    4.600000    5.166784    7.043974    5.392315
    4.700000    5.344986    6.006389    5.084188
    4.800000    5.741113    6.284746    5.781289
    4.900000    6.478968    6.251695    7.093912
    5.000000    7.495393    5.605007    8.011587
    5.100000    7.577724    5.189736    7.109774
    5.200000    8.541469    5.398956    6.832137
    5.300000    9.468371    6.786065    6.333381
    5.400000    8.452713    8.415272    6.980471
    5.500000    7.389906    8.445558    7.455061
    5.600000    7.120238    7.713442    7.117163
    5.700000    7.531994    7.369317    6.596055
    5.800000    7.912475    7.067013    6.637917
    5.900000    7.551703    6.671010    7.423759
    6.000000    7.304757    6.433981    6.866415
    6.100000    7.011439    6.222707    6.000109
    6.200000    6.932142    6.388328    5.596471
    6.300000    7.437963    6.355296    5.587388
    6.400000    7.932307    6.016395    5.346538
    6.500000    7.421869    5.803860    5.350373
    6.600000    6.744889    5.330212    5.337940
    6.700000    5.961272    4.936377    5.021080
    6.800000    5.336930    4.697059    4.729588
    6.900000    4.939934    4.679565    4.794367
    7.000000    4.901067    4.545653    4.790448
    7.100000    4.937710    4.106098    4.211203
    7.200000    4.529251    3.780133    3.660553
    7.300000    3.984011    3.724465    3.665896
    7.400000    3.229419    3.376636    3.333836
    7.500000    2.912689    3.090130    2.848245
    7.600000    2.747277    2.989212    2.473421
    7.700000    2.536823    2.726913    2.250708
    7.800000    2.254893    2.527013    2.210340
    7.900000    2.074738    2.391319    2.164539
    8.000000    1.812000    2.111197    2.129417
    8.100000    1.659211    1.944041    2.082564
    8.200000    1.797433    1.930239    2.275090
    8.300000    1.737846    1.899020    2.310172
    8.400000    1.685767    1.801799    2.221503
    8.500000    1.721962    1.859527    2.222597
    8.600000    1.696378    1.846227    2.319742
    8.700000    1.687781    1.920136    2.621353
    8.800000    1.474132    1.955646    2.561654
    8.900000    1.518064    2.231237    2.284900
    9.000000    1.746481    2.650245    2.667020
    9.100000    1.738504    2.837003    2.875672
    9.200000    1.810920    2.827691    2.834045
    9.300000    2.053569    2.622876    2.818167
    9.400000    2.388197    2.726518    2.874271
    9.500000    2.693583    2.856044    2.842415
    9.600000    2.887084    3.076122    2.700102
    9.700000    2.802050    3.314192    2.598781
    9.800000    2.719621    3.178257    2.647042
    9.900000    2.739470    3.136326    2.789071
   10.000000    2.717773    3.245866    3.137547
   10.100000    2.672223    3.074396    3.147021
   10.200000    2.902542    2.983947    2.978344
   10.300000    3.205153    3.085438    3.047531
   10.400000    3.428882    3.299773    3.069428
   10.500000    3.382915    3.336283    2.991315
   10.600000    3.104062    3.382929    3.154624
   10.700000    3.077676    3.047494    3.124671
   10.800000    3.177853    2.897431    3.172446
   10.900000    2.991699    2.934275    3.364589
   11.000000    2.559504    3.048102    3.195147
   11.100000    2.363862    2.963006    3.057324
   11.200000    2.426904    2.765338    3.074459
   11.300000    2.538312    2.743589    2.877370
   11.400000    2.534123    2.734440    2.771607
   11.500000    2.435620    2.474268    2.661521
   12.000000    2.047469    2.052247    1.937627
   12.500000    1.673834    1.652280    1.759318
   13.000000    1.534574    1.399629    1.505518
   13.500000    1.484884    1.276789    1.487374
   14.000000    1.634826    1.659851    1.689812
   14.500000    1.434596    1.525039    1.587261
   15.000000    1.626098    1.613404    1.549221
   15.500000    1.502104    1.468027    1.465368
   16.000000    1.379829    1.323618    1.248403
   16.500000    1.147364    1.173599    1.128850
   17.000000    0.811822    0.684067    0.770879
   17.500000    0.594018    0.627907    0.702793
   18.000000    0.588617    0.610712    0.660433
   18.500000    0.549211    0.574482    0.587450
   19.000000    0.551252    0.569692    0.541493
   19.500000    0.503021    0.491169    0.521479
   20.000000    0.448676    0.459705    0.436323
   20.500000    0.475811    0.498813    0.450099
   21.000000    0.400145    0.407357    0.350264
   21.500000    0.350578    0.347352    0.337631
   22.000000    0.323753    0.319312    0.320363
   22.500000    0.297561    0.321024    0.315659
   23.000000    0.286693    0.285071    0.294305
   23.500000    0.290351    0.297334    0.298248
   24.000000    0.283794    0.271949    0.292078
```

Every transition under 30 eV was moved up by the 0.572 eV that brings the gap to HSE06's, with its dipole kept, and ε₁ was found again. That takes the mean static permittivity from 5.07 to 4.70, with principal values from 4.62 to 4.80.

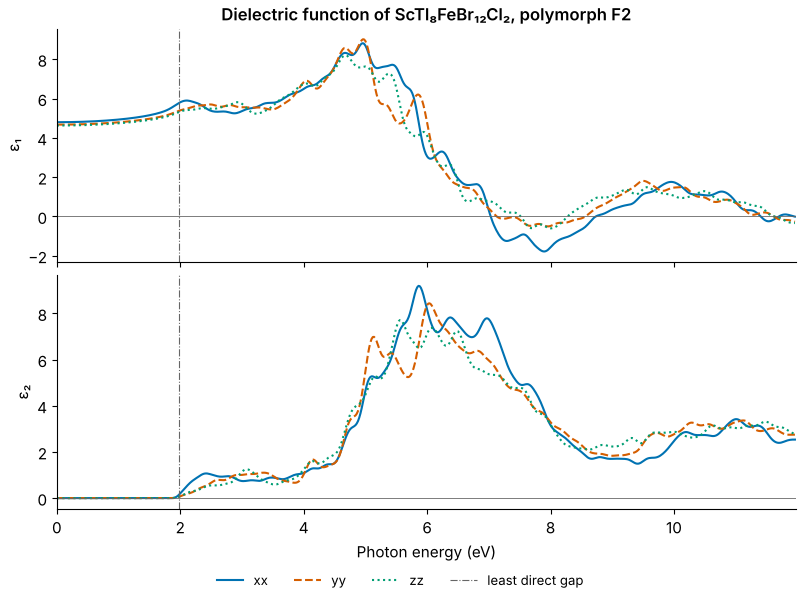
Ordering F2-121 (P1). The real (top) and imaginary (bottom) diagonal parts of the dielectric tensor from independent transitions in r²SCAN+rVV10+U, moved up by 0.57 eV to HSE06's gap, smoothed by 0.05 eV.

The table gives the tensor that results, in the axes above, each value as a mean over 0.02 eV. The complex index is n + ik = √ε, the absorption coefficient is α = 4πk/λ, and the reflectance face on is |(√ε − 1)/(√ε + 1)|². In the table n, k and α are those of the mean of the tensor's diagonal, and R is the mean over its three principal polarisations.

| Energy (eV) | ε₁ xx | ε₁ yy | ε₁ zz | ε₁ xy | ε₁ xz | ε₁ yz | ε₂ xx | ε₂ yy | ε₂ zz | ε₂ xy | ε₂ xz | ε₂ yz | n | k | α (1/µm) | R (%) |
| --- | --- | --- | --- | --- | --- | --- | --- | --- | --- | --- | --- | --- | --- | --- | --- | --- |
| 0.0 | 4.80 | 4.67 | 4.63 | -0.01 | 0.00 | -0.03 | 0.00 | 0.00 | 0.00 | 0.00 | 0.00 | 0.00 | 2.168 | 0.000 | 0.00 | 13.6 |
| 0.5 | 4.83 | 4.70 | 4.65 | -0.01 | 0.00 | -0.03 | 0.00 | 0.00 | 0.00 | 0.00 | 0.00 | 0.00 | 2.174 | 0.000 | 0.00 | 13.7 |
| 1.0 | 4.93 | 4.79 | 4.74 | -0.01 | 0.00 | -0.03 | 0.00 | 0.00 | 0.00 | 0.00 | 0.00 | 0.00 | 2.195 | 0.000 | 0.00 | 14.0 |
| 1.1 | 4.96 | 4.82 | 4.77 | -0.01 | 0.00 | -0.03 | 0.00 | 0.00 | 0.00 | 0.00 | 0.00 | 0.00 | 2.202 | 0.000 | 0.00 | 14.1 |
| 1.2 | 5.00 | 4.85 | 4.80 | -0.02 | 0.00 | -0.03 | 0.00 | 0.00 | 0.00 | 0.00 | 0.00 | 0.00 | 2.209 | 0.000 | 0.00 | 14.2 |
| 1.3 | 5.04 | 4.88 | 4.83 | -0.02 | 0.00 | -0.03 | 0.00 | 0.00 | 0.00 | 0.00 | 0.00 | 0.00 | 2.218 | 0.000 | 0.00 | 14.3 |
| 1.4 | 5.09 | 4.92 | 4.87 | -0.02 | 0.00 | -0.03 | 0.00 | 0.00 | 0.00 | 0.00 | 0.00 | 0.00 | 2.227 | 0.000 | 0.00 | 14.5 |
| 1.5 | 5.15 | 4.97 | 4.91 | -0.02 | 0.01 | -0.03 | 0.00 | 0.00 | 0.00 | 0.00 | 0.00 | 0.00 | 2.238 | 0.000 | 0.00 | 14.6 |
| 1.6 | 5.22 | 5.02 | 4.96 | -0.02 | 0.01 | -0.02 | 0.00 | 0.00 | 0.00 | 0.00 | 0.00 | 0.00 | 2.251 | 0.000 | 0.00 | 14.8 |
| 1.7 | 5.31 | 5.09 | 5.02 | -0.02 | 0.01 | -0.02 | 0.00 | 0.00 | 0.00 | 0.00 | 0.00 | 0.00 | 2.267 | 0.000 | 0.00 | 15.0 |
| 1.8 | 5.42 | 5.17 | 5.10 | -0.02 | 0.02 | -0.02 | 0.00 | 0.00 | 0.00 | 0.00 | 0.00 | 0.00 | 2.287 | 0.000 | 0.00 | 15.3 |
| 1.9 | 5.61 | 5.28 | 5.21 | -0.02 | 0.03 | -0.01 | 0.00 | 0.00 | 0.00 | 0.00 | 0.00 | 0.00 | 2.316 | 0.000 | 0.00 | 15.7 |
| 2.0 | 5.83 | 5.41 | 5.35 | -0.05 | 0.04 | 0.00 | 0.22 | 0.08 | 0.08 | 0.06 | 0.02 | 0.04 | 2.351 | 0.027 | 0.54 | 16.3 |
| 2.1 | 5.92 | 5.47 | 5.42 | -0.15 | 0.04 | -0.03 | 0.50 | 0.18 | 0.22 | 0.02 | 0.05 | 0.07 | 2.368 | 0.064 | 1.35 | 16.5 |
| 2.2 | 5.84 | 5.58 | 5.42 | -0.17 | -0.01 | -0.10 | 0.77 | 0.24 | 0.30 | -0.11 | 0.07 | 0.06 | 2.371 | 0.092 | 2.06 | 16.6 |
| 2.3 | 5.75 | 5.65 | 5.50 | -0.05 | -0.02 | -0.11 | 0.94 | 0.42 | 0.35 | -0.19 | 0.04 | -0.03 | 2.377 | 0.120 | 2.79 | 16.8 |
| 2.4 | 5.54 | 5.65 | 5.52 | 0.01 | -0.05 | -0.05 | 1.10 | 0.50 | 0.50 | -0.14 | 0.06 | 0.00 | 2.365 | 0.148 | 3.60 | 16.7 |
| 2.5 | 5.36 | 5.73 | 5.47 | 0.04 | -0.06 | -0.13 | 1.02 | 0.67 | 0.56 | -0.13 | -0.02 | -0.04 | 2.354 | 0.159 | 4.04 | 16.5 |
| 2.6 | 5.32 | 5.60 | 5.49 | 0.05 | 0.01 | -0.03 | 0.94 | 0.82 | 0.53 | -0.10 | -0.03 | -0.13 | 2.344 | 0.163 | 4.30 | 16.4 |
| 2.7 | 5.36 | 5.58 | 5.59 | 0.05 | 0.05 | 0.06 | 0.92 | 0.75 | 0.60 | -0.12 | 0.00 | -0.04 | 2.353 | 0.161 | 4.41 | 16.5 |
| 2.8 | 5.29 | 5.70 | 5.65 | 0.13 | 0.07 | 0.02 | 0.97 | 0.87 | 0.64 | -0.13 | 0.03 | 0.03 | 2.362 | 0.175 | 4.97 | 16.6 |
| 2.9 | 5.23 | 5.58 | 5.84 | 0.17 | 0.08 | -0.01 | 0.83 | 1.03 | 0.81 | -0.04 | 0.13 | 0.03 | 2.363 | 0.188 | 5.53 | 16.7 |
| 3.0 | 5.36 | 5.56 | 5.77 | 0.13 | -0.02 | -0.03 | 0.72 | 0.99 | 1.18 | 0.03 | 0.20 | 0.05 | 2.368 | 0.203 | 6.17 | 16.8 |
| 3.1 | 5.49 | 5.54 | 5.41 | 0.10 | -0.13 | -0.07 | 0.76 | 1.06 | 1.28 | 0.03 | 0.17 | 0.00 | 2.352 | 0.220 | 6.90 | 16.6 |
| 3.2 | 5.52 | 5.54 | 5.21 | 0.11 | -0.18 | -0.02 | 0.78 | 1.03 | 1.06 | 0.09 | 0.09 | 0.01 | 2.338 | 0.205 | 6.64 | 16.4 |
| 3.3 | 5.66 | 5.55 | 5.26 | 0.02 | -0.18 | -0.06 | 0.72 | 1.10 | 0.82 | 0.13 | 0.03 | 0.03 | 2.351 | 0.188 | 6.28 | 16.5 |
| 3.4 | 5.79 | 5.47 | 5.41 | -0.06 | -0.16 | -0.03 | 0.87 | 1.11 | 0.70 | 0.11 | 0.00 | 0.00 | 2.365 | 0.188 | 6.48 | 16.7 |
| 3.5 | 5.77 | 5.42 | 5.61 | -0.11 | -0.16 | -0.03 | 0.90 | 0.97 | 0.57 | 0.00 | 0.02 | 0.04 | 2.373 | 0.171 | 6.08 | 16.8 |
| 3.6 | 5.84 | 5.56 | 5.93 | -0.03 | -0.22 | -0.06 | 0.84 | 0.79 | 0.62 | -0.06 | -0.01 | 0.05 | 2.408 | 0.155 | 5.66 | 17.2 |
| 3.7 | 6.07 | 5.78 | 6.09 | 0.00 | -0.24 | -0.10 | 0.81 | 0.75 | 0.76 | -0.05 | -0.11 | 0.05 | 2.450 | 0.158 | 5.92 | 17.8 |
| 3.8 | 6.24 | 5.98 | 6.25 | 0.03 | -0.18 | -0.13 | 0.96 | 0.68 | 0.79 | 0.00 | -0.19 | -0.01 | 2.487 | 0.163 | 6.28 | 18.4 |
| 3.9 | 6.31 | 6.38 | 6.55 | -0.06 | -0.11 | -0.06 | 1.05 | 0.65 | 0.93 | 0.02 | -0.21 | -0.08 | 2.538 | 0.172 | 6.81 | 19.1 |
| 4.0 | 6.49 | 6.90 | 6.76 | -0.08 | -0.13 | 0.08 | 1.06 | 0.97 | 1.23 | -0.06 | -0.20 | -0.04 | 2.600 | 0.209 | 8.47 | 20.0 |
| 4.1 | 6.67 | 6.89 | 6.76 | -0.08 | -0.10 | 0.12 | 1.27 | 1.69 | 1.61 | -0.15 | -0.40 | 0.24 | 2.618 | 0.291 | 12.08 | 20.6 |
| 4.2 | 6.68 | 6.39 | 6.55 | 0.05 | 0.28 | -0.21 | 1.28 | 1.61 | 1.55 | -0.24 | -0.39 | 0.28 | 2.574 | 0.288 | 12.26 | 20.0 |
| 4.3 | 7.03 | 6.73 | 6.96 | 0.20 | 0.35 | -0.14 | 1.33 | 1.28 | 1.49 | -0.17 | -0.02 | 0.14 | 2.640 | 0.259 | 11.27 | 20.7 |
| 4.4 | 7.15 | 7.14 | 7.17 | 0.18 | 0.04 | -0.28 | 1.51 | 1.41 | 1.78 | -0.02 | 0.15 | 0.35 | 2.690 | 0.291 | 12.99 | 21.5 |
| 4.5 | 7.60 | 7.55 | 7.42 | 0.15 | -0.08 | -0.55 | 1.44 | 1.47 | 1.86 | -0.06 | -0.18 | 0.12 | 2.758 | 0.288 | 13.13 | 22.3 |
| 4.6 | 8.26 | 8.41 | 8.05 | 0.21 | 0.23 | -0.40 | 1.97 | 1.88 | 2.22 | -0.02 | -0.16 | -0.05 | 2.891 | 0.350 | 16.31 | 24.2 |
| 4.7 | 8.36 | 8.66 | 8.27 | 0.24 | 0.18 | -0.48 | 2.81 | 3.15 | 3.26 | 0.04 | 0.03 | 0.13 | 2.950 | 0.522 | 24.85 | 25.7 |
| 4.8 | 8.11 | 8.13 | 7.78 | 0.15 | 0.14 | -0.80 | 3.10 | 3.53 | 3.93 | 0.16 | 0.07 | -0.13 | 2.894 | 0.608 | 29.60 | 25.5 |
| 4.9 | 8.69 | 8.79 | 7.52 | 0.16 | 0.04 | -0.59 | 3.31 | 3.74 | 4.04 | 0.04 | 0.15 | -0.48 | 2.954 | 0.625 | 31.06 | 26.2 |
| 5.0 | 8.88 | 9.19 | 7.69 | 0.17 | -0.23 | -0.60 | 4.77 | 5.51 | 4.43 | 0.33 | 0.02 | -0.44 | 3.039 | 0.807 | 40.87 | 28.3 |
| 5.1 | 7.74 | 7.60 | 7.42 | -0.30 | -0.01 | -0.46 | 5.39 | 7.18 | 5.22 | 0.03 | -0.39 | -0.89 | 2.934 | 1.011 | 52.24 | 28.8 |
| 5.2 | 7.51 | 5.76 | 6.71 | 0.32 | 0.34 | -0.06 | 5.11 | 6.69 | 5.25 | -0.37 | -0.24 | -0.68 | 2.776 | 1.024 | 53.95 | 27.7 |
| 5.3 | 7.63 | 5.77 | 7.09 | 0.57 | 0.49 | -0.18 | 5.47 | 5.95 | 5.17 | 0.34 | -0.06 | -0.66 | 2.795 | 0.990 | 53.16 | 27.4 |
| 5.4 | 7.69 | 5.50 | 7.37 | 0.18 | 0.50 | -0.10 | 5.84 | 6.38 | 6.13 | 0.54 | 0.41 | -0.79 | 2.832 | 1.080 | 59.13 | 28.6 |
| 5.5 | 7.71 | 4.72 | 6.72 | -0.15 | 0.06 | 0.15 | 6.83 | 6.06 | 7.52 | 0.62 | 0.53 | -0.96 | 2.803 | 1.213 | 67.64 | 29.6 |
| 5.6 | 6.81 | 4.74 | 4.90 | -0.45 | -0.13 | 0.60 | 7.55 | 5.44 | 7.80 | 0.23 | 0.45 | -0.64 | 2.676 | 1.295 | 73.50 | 29.5 |
| 5.7 | 6.55 | 5.26 | 4.32 | -0.26 | -0.30 | 0.18 | 7.67 | 5.13 | 6.94 | -0.06 | 0.36 | -0.23 | 2.634 | 1.249 | 72.17 | 28.6 |
| 5.8 | 6.07 | 6.15 | 4.00 | 0.00 | -0.50 | 0.03 | 8.96 | 5.70 | 6.73 | -0.04 | 0.21 | -0.71 | 2.679 | 1.330 | 78.21 | 30.0 |
| 5.9 | 3.99 | 6.26 | 4.29 | -0.08 | -0.60 | 0.41 | 9.31 | 7.27 | 6.35 | 0.06 | -0.22 | -0.85 | 2.636 | 1.449 | 86.67 | 31.3 |
| 6.0 | 2.92 | 4.79 | 4.24 | 0.17 | -0.17 | 0.73 | 8.11 | 8.58 | 7.22 | -0.05 | -0.61 | -0.60 | 2.539 | 1.570 | 95.47 | 32.3 |
| 6.1 | 2.94 | 3.17 | 3.21 | 0.19 | 0.36 | 0.57 | 7.26 | 8.26 | 7.44 | 0.43 | -0.39 | -0.42 | 2.384 | 1.605 | 99.23 | 32.0 |
| 6.2 | 3.32 | 2.56 | 2.54 | -0.24 | 0.43 | 0.73 | 7.14 | 7.58 | 6.97 | 0.46 | 0.15 | -0.53 | 2.298 | 1.572 | 98.81 | 31.3 |
| 6.3 | 3.26 | 2.24 | 2.55 | -0.35 | -0.06 | 0.85 | 7.68 | 7.33 | 6.49 | 0.26 | 0.42 | -0.31 | 2.273 | 1.576 | 100.64 | 31.3 |
| 6.4 | 2.40 | 1.74 | 2.74 | -0.35 | -0.35 | 0.83 | 7.89 | 6.97 | 6.89 | 0.19 | 0.08 | -0.27 | 2.225 | 1.629 | 105.67 | 32.0 |
| 6.5 | 1.92 | 1.61 | 1.69 | -0.55 | -0.28 | 1.12 | 7.51 | 6.58 | 7.42 | 0.21 | -0.19 | -0.27 | 2.135 | 1.679 | 110.63 | 32.8 |
| 6.6 | 1.60 | 1.46 | 0.77 | -0.68 | -0.09 | 1.37 | 7.19 | 6.37 | 6.57 | -0.27 | -0.37 | 0.29 | 2.014 | 1.666 | 111.46 | 32.8 |
| 6.7 | 1.59 | 1.46 | 0.75 | -0.23 | 0.22 | 0.96 | 6.95 | 6.22 | 5.82 | -0.47 | -0.30 | 0.79 | 1.965 | 1.611 | 109.39 | 31.4 |
| 6.8 | 1.69 | 1.23 | 0.98 | -0.09 | 0.27 | 0.58 | 7.02 | 6.43 | 5.59 | -0.25 | -0.07 | 0.74 | 1.972 | 1.609 | 110.89 | 31.1 |
| 6.9 | 1.42 | 0.66 | 0.82 | -0.13 | 0.26 | 0.47 | 7.66 | 6.26 | 5.54 | -0.28 | 0.06 | 0.75 | 1.939 | 1.672 | 116.93 | 32.2 |
| 7.0 | 0.25 | 0.42 | 0.79 | 0.04 | 0.20 | 0.20 | 7.85 | 5.95 | 5.34 | -0.30 | 0.18 | 0.73 | 1.856 | 1.719 | 121.98 | 32.9 |
| 7.1 | -0.60 | 0.05 | 0.70 | 0.07 | 0.08 | 0.17 | 7.25 | 5.70 | 5.34 | -0.07 | 0.35 | 0.48 | 1.753 | 1.739 | 125.13 | 33.6 |
| 7.2 | -1.13 | -0.13 | 0.38 | -0.14 | -0.30 | 0.35 | 6.55 | 5.21 | 5.29 | -0.08 | 0.32 | 0.64 | 1.643 | 1.730 | 126.24 | 34.1 |
| 7.3 | -1.29 | -0.10 | 0.16 | -0.14 | -0.38 | 0.08 | 5.72 | 4.84 | 4.92 | -0.27 | -0.07 | 0.89 | 1.543 | 1.672 | 123.68 | 33.3 |
| 7.4 | -1.14 | 0.00 | 0.23 | -0.01 | -0.13 | -0.33 | 5.24 | 4.69 | 4.73 | -0.38 | -0.22 | 0.76 | 1.516 | 1.612 | 120.89 | 31.9 |
| 7.5 | -0.98 | -0.15 | 0.09 | 0.25 | -0.08 | -0.47 | 4.86 | 4.67 | 4.80 | -0.37 | -0.14 | 0.39 | 1.491 | 1.603 | 121.85 | 32.0 |
| 7.6 | -0.87 | -0.43 | -0.39 | 0.37 | 0.02 | -0.29 | 4.97 | 4.43 | 4.69 | -0.09 | -0.26 | 0.10 | 1.444 | 1.628 | 125.37 | 33.0 |
| 7.7 | -1.34 | -0.50 | -0.68 | 0.20 | 0.17 | -0.06 | 4.84 | 3.97 | 3.99 | 0.08 | -0.08 | 0.15 | 1.325 | 1.611 | 125.70 | 33.6 |
| 7.8 | -1.63 | -0.34 | -0.36 | 0.11 | 0.05 | -0.08 | 4.41 | 3.78 | 3.66 | 0.03 | 0.00 | 0.26 | 1.274 | 1.549 | 122.47 | 32.5 |
| 7.9 | -1.85 | -0.48 | -0.48 | 0.11 | 0.02 | -0.17 | 3.76 | 3.67 | 3.63 | 0.08 | -0.04 | 0.26 | 1.197 | 1.540 | 123.27 | 33.6 |
| 8.0 | -1.57 | -0.51 | -0.65 | 0.01 | 0.02 | -0.19 | 3.10 | 3.26 | 3.18 | 0.08 | -0.07 | 0.18 | 1.094 | 1.453 | 117.78 | 32.8 |
| 8.1 | -1.25 | -0.33 | -0.51 | 0.01 | 0.07 | -0.21 | 2.86 | 3.05 | 2.75 | -0.01 | -0.10 | 0.10 | 1.066 | 1.354 | 111.13 | 30.3 |
| 8.2 | -1.10 | -0.33 | -0.26 | 0.04 | 0.17 | -0.07 | 2.69 | 2.94 | 2.38 | 0.04 | -0.06 | -0.02 | 1.041 | 1.283 | 106.65 | 28.5 |
| 8.3 | -1.03 | -0.29 | 0.09 | -0.04 | 0.19 | 0.07 | 2.45 | 2.65 | 2.24 | 0.02 | 0.08 | 0.15 | 1.017 | 1.202 | 101.14 | 26.5 |
| 8.4 | -0.83 | -0.14 | 0.30 | -0.03 | 0.07 | -0.08 | 2.20 | 2.51 | 2.19 | -0.06 | 0.18 | 0.27 | 1.021 | 1.125 | 95.81 | 24.2 |
| 8.5 | -0.68 | -0.12 | 0.50 | 0.04 | -0.07 | -0.15 | 2.01 | 2.31 | 2.15 | -0.08 | 0.14 | 0.14 | 1.015 | 1.063 | 91.54 | 22.5 |
| 8.6 | -0.44 | 0.07 | 0.66 | 0.09 | -0.11 | -0.05 | 1.74 | 2.04 | 2.10 | -0.03 | 0.03 | 0.13 | 1.014 | 0.966 | 84.21 | 19.9 |
| 8.7 | -0.04 | 0.35 | 0.92 | 0.08 | -0.05 | -0.05 | 1.69 | 1.93 | 2.13 | 0.03 | -0.05 | 0.23 | 1.088 | 0.881 | 77.66 | 16.1 |
| 8.8 | 0.08 | 0.53 | 0.98 | 0.02 | 0.02 | -0.16 | 1.81 | 1.94 | 2.31 | 0.07 | -0.02 | 0.29 | 1.144 | 0.882 | 78.66 | 15.4 |
| 8.9 | 0.18 | 0.65 | 0.94 | -0.03 | 0.01 | -0.28 | 1.71 | 1.87 | 2.29 | 0.03 | 0.02 | 0.22 | 1.147 | 0.852 | 76.81 | 14.5 |
| 9.0 | 0.37 | 0.88 | 1.05 | -0.04 | -0.03 | -0.29 | 1.70 | 1.82 | 2.22 | -0.02 | 0.01 | 0.08 | 1.189 | 0.805 | 73.45 | 13.1 |
| 9.1 | 0.47 | 1.03 | 1.20 | 0.00 | -0.01 | -0.21 | 1.71 | 1.86 | 2.25 | -0.06 | 0.00 | 0.03 | 1.232 | 0.788 | 72.64 | 12.4 |
| 9.2 | 0.57 | 1.21 | 1.38 | 0.04 | -0.03 | -0.16 | 1.70 | 1.85 | 2.37 | -0.05 | 0.01 | 0.05 | 1.283 | 0.769 | 71.75 | 12.0 |
| 9.3 | 0.59 | 1.39 | 1.28 | 0.07 | -0.07 | -0.15 | 1.65 | 1.94 | 2.67 | -0.02 | -0.03 | 0.10 | 1.311 | 0.795 | 74.97 | 12.6 |
| 9.4 | 0.83 | 1.63 | 1.05 | 0.04 | -0.02 | -0.19 | 1.44 | 1.99 | 2.46 | 0.03 | -0.07 | 0.15 | 1.314 | 0.746 | 71.12 | 11.4 |
| 9.5 | 1.18 | 1.87 | 1.43 | -0.01 | -0.01 | -0.30 | 1.60 | 2.38 | 2.34 | 0.02 | -0.05 | 0.15 | 1.427 | 0.738 | 71.08 | 11.4 |
| 9.6 | 1.21 | 1.70 | 1.51 | -0.04 | 0.01 | -0.39 | 1.76 | 2.71 | 2.77 | -0.05 | -0.07 | 0.06 | 1.466 | 0.823 | 80.13 | 13.3 |
| 9.7 | 1.34 | 1.49 | 1.25 | 0.06 | 0.03 | -0.40 | 1.73 | 2.85 | 2.85 | -0.13 | -0.08 | -0.08 | 1.447 | 0.857 | 84.25 | 13.9 |
| 9.8 | 1.58 | 1.27 | 1.18 | 0.18 | 0.08 | -0.36 | 1.87 | 2.77 | 2.84 | -0.04 | -0.07 | -0.14 | 1.445 | 0.863 | 85.69 | 14.2 |
| 9.9 | 1.75 | 1.38 | 1.14 | 0.15 | 0.10 | -0.35 | 2.13 | 2.62 | 2.83 | 0.08 | 0.01 | -0.28 | 1.470 | 0.859 | 86.18 | 14.3 |
| 10.0 | 1.76 | 1.48 | 1.06 | 0.09 | 0.00 | -0.17 | 2.48 | 2.78 | 2.91 | 0.13 | 0.04 | -0.40 | 1.502 | 0.907 | 91.90 | 15.2 |
| 10.1 | 1.59 | 1.49 | 0.92 | 0.03 | 0.03 | 0.03 | 2.77 | 2.88 | 2.78 | 0.14 | -0.05 | -0.31 | 1.490 | 0.942 | 96.44 | 15.9 |
| 10.2 | 1.28 | 1.49 | 0.96 | -0.04 | 0.05 | 0.06 | 2.90 | 3.17 | 2.68 | 0.19 | 0.01 | -0.14 | 1.486 | 0.982 | 101.53 | 16.8 |
| 10.3 | 1.10 | 1.13 | 1.07 | -0.20 | 0.02 | -0.02 | 2.75 | 3.31 | 2.60 | 0.10 | 0.01 | -0.06 | 1.447 | 0.997 | 104.06 | 17.1 |
| 10.4 | 1.12 | 0.98 | 1.20 | -0.16 | -0.03 | -0.10 | 2.73 | 3.14 | 2.67 | -0.10 | 0.00 | -0.10 | 1.441 | 0.988 | 104.12 | 16.9 |
| 10.5 | 1.08 | 1.00 | 1.33 | 0.01 | -0.03 | -0.10 | 2.74 | 3.18 | 2.86 | -0.15 | -0.13 | -0.19 | 1.463 | 1.001 | 106.50 | 17.2 |
| 10.6 | 1.05 | 0.77 | 1.13 | 0.08 | 0.20 | 0.04 | 2.69 | 3.21 | 3.20 | -0.02 | -0.16 | -0.20 | 1.444 | 1.050 | 112.76 | 18.4 |
| 10.7 | 1.22 | 0.72 | 0.82 | 0.04 | 0.24 | 0.02 | 2.70 | 3.02 | 3.07 | 0.02 | 0.11 | -0.07 | 1.414 | 1.037 | 112.52 | 18.2 |
| 10.8 | 1.29 | 0.83 | 0.87 | 0.01 | 0.06 | -0.07 | 3.00 | 2.99 | 2.99 | 0.05 | 0.16 | -0.13 | 1.441 | 1.039 | 113.68 | 18.2 |
| 10.9 | 1.11 | 0.87 | 0.82 | -0.04 | 0.01 | -0.01 | 3.28 | 3.17 | 3.08 | 0.02 | 0.08 | -0.20 | 1.457 | 1.091 | 120.51 | 19.4 |
| 11.0 | 0.76 | 0.67 | 0.69 | -0.05 | 0.03 | 0.08 | 3.47 | 3.30 | 3.03 | -0.01 | 0.08 | -0.18 | 1.423 | 1.148 | 127.95 | 20.8 |
| 11.1 | 0.35 | 0.51 | 0.76 | -0.04 | -0.02 | 0.13 | 3.31 | 3.37 | 3.03 | -0.08 | 0.11 | -0.10 | 1.382 | 1.171 | 131.72 | 21.5 |
| 11.2 | 0.32 | 0.14 | 0.63 | 0.05 | -0.08 | 0.07 | 3.06 | 3.32 | 3.17 | -0.11 | 0.01 | -0.02 | 1.335 | 1.191 | 135.25 | 22.3 |
| 11.3 | 0.30 | 0.07 | 0.54 | 0.13 | 0.05 | 0.01 | 3.12 | 2.97 | 3.11 | -0.07 | -0.04 | -0.02 | 1.301 | 1.179 | 135.07 | 22.2 |
| 11.4 | 0.02 | 0.18 | 0.53 | 0.16 | 0.05 | -0.01 | 3.16 | 2.88 | 3.23 | 0.05 | 0.08 | -0.05 | 1.292 | 1.195 | 138.04 | 22.8 |
| 11.5 | -0.28 | 0.22 | 0.22 | 0.06 | 0.00 | -0.01 | 2.86 | 2.97 | 3.36 | 0.15 | 0.06 | -0.07 | 1.248 | 1.226 | 142.87 | 24.0 |
| 11.6 | -0.20 | 0.04 | -0.01 | -0.06 | -0.01 | 0.01 | 2.48 | 3.05 | 3.13 | 0.10 | 0.05 | -0.08 | 1.190 | 1.214 | 142.72 | 24.2 |
| 11.7 | 0.01 | -0.17 | -0.02 | -0.03 | -0.01 | -0.03 | 2.36 | 2.91 | 3.08 | -0.01 | 0.06 | -0.05 | 1.167 | 1.192 | 141.38 | 23.7 |
| 11.8 | 0.13 | -0.17 | -0.24 | 0.06 | -0.03 | -0.07 | 2.47 | 2.75 | 3.03 | 0.02 | 0.06 | -0.16 | 1.153 | 1.193 | 142.65 | 23.8 |
| 11.9 | 0.04 | -0.19 | -0.33 | 0.01 | -0.06 | 0.04 | 2.54 | 2.75 | 2.83 | 0.11 | 0.03 | -0.21 | 1.129 | 1.198 | 144.54 | 24.3 |
| 12.0 | -0.08 | -0.40 | -0.37 | -0.08 | -0.03 | 0.11 | 2.50 | 2.68 | 2.75 | 0.07 | -0.01 | -0.15 | 1.090 | 1.213 | 147.58 | 25.3 |
| 12.5 | -0.18 | -0.29 | -0.41 | 0.11 | 0.00 | 0.06 | 2.08 | 2.09 | 1.98 | -0.04 | -0.03 | -0.14 | 0.943 | 1.088 | 137.79 | 23.9 |
| 13.0 | -0.41 | -0.44 | -0.19 | 0.05 | -0.04 | 0.24 | 1.82 | 1.79 | 1.83 | -0.01 | 0.00 | 0.05 | 0.866 | 1.047 | 138.00 | 24.6 |
| 13.5 | 0.07 | -0.24 | -0.05 | -0.07 | -0.01 | 0.11 | 1.53 | 1.45 | 1.53 | -0.06 | -0.06 | 0.18 | 0.846 | 0.888 | 121.52 | 19.8 |
| 14.0 | 0.11 | 0.13 | 0.27 | -0.03 | -0.05 | -0.04 | 1.51 | 1.25 | 1.39 | -0.03 | 0.02 | 0.15 | 0.884 | 0.781 | 110.88 | 15.0 |
| 14.5 | 0.30 | 0.31 | 0.22 | -0.04 | -0.03 | -0.05 | 1.56 | 1.62 | 1.67 | -0.02 | -0.01 | 0.09 | 0.979 | 0.825 | 121.21 | 14.8 |
| 15.0 | 0.10 | 0.12 | 0.07 | 0.03 | 0.01 | -0.02 | 1.48 | 1.55 | 1.60 | 0.00 | 0.04 | -0.03 | 0.906 | 0.852 | 129.55 | 16.9 |
| 15.5 | 0.18 | 0.14 | 0.05 | -0.02 | 0.00 | 0.01 | 1.62 | 1.62 | 1.57 | -0.02 | 0.00 | -0.03 | 0.931 | 0.861 | 135.26 | 16.7 |
| 16.0 | 0.04 | 0.07 | 0.04 | -0.04 | -0.01 | -0.02 | 1.45 | 1.39 | 1.43 | -0.03 | 0.02 | 0.00 | 0.858 | 0.830 | 134.54 | 17.1 |
| 16.5 | -0.23 | -0.21 | -0.29 | 0.00 | 0.03 | 0.03 | 1.39 | 1.35 | 1.31 | -0.03 | 0.00 | -0.01 | 0.752 | 0.898 | 150.22 | 22.4 |
| 17.0 | -0.39 | -0.42 | -0.35 | 0.02 | 0.01 | 0.09 | 1.21 | 1.25 | 1.23 | 0.02 | -0.01 | 0.05 | 0.673 | 0.914 | 157.47 | 26.0 |
| 17.5 | -0.23 | -0.33 | -0.25 | 0.03 | 0.04 | -0.04 | 0.79 | 0.72 | 0.81 | -0.01 | 0.01 | 0.00 | 0.523 | 0.738 | 130.85 | 27.0 |
| 18.0 | -0.13 | -0.10 | -0.10 | -0.01 | -0.01 | -0.04 | 0.60 | 0.63 | 0.72 | 0.00 | 0.01 | 0.02 | 0.522 | 0.620 | 113.17 | 22.8 |
| 18.5 | 0.00 | 0.00 | 0.01 | 0.02 | -0.01 | 0.00 | 0.61 | 0.63 | 0.67 | 0.02 | -0.01 | 0.00 | 0.564 | 0.564 | 105.78 | 18.5 |
| 19.0 | 0.09 | 0.14 | 0.04 | 0.00 | -0.01 | -0.03 | 0.55 | 0.55 | 0.58 | 0.00 | 0.01 | 0.03 | 0.575 | 0.486 | 93.63 | 15.4 |
| 19.5 | 0.14 | 0.15 | 0.11 | 0.01 | 0.00 | -0.01 | 0.55 | 0.57 | 0.54 | -0.01 | 0.00 | -0.01 | 0.593 | 0.467 | 92.29 | 14.0 |
| 20.0 | 0.16 | 0.13 | 0.16 | -0.01 | -0.01 | 0.00 | 0.50 | 0.51 | 0.51 | 0.00 | -0.01 | 0.02 | 0.585 | 0.435 | 88.11 | 13.4 |
| 20.5 | 0.19 | 0.21 | 0.15 | 0.00 | -0.01 | -0.01 | 0.45 | 0.46 | 0.45 | 0.01 | -0.01 | -0.02 | 0.580 | 0.391 | 81.24 | 12.5 |
| 21.0 | 0.25 | 0.27 | 0.25 | -0.01 | -0.01 | -0.01 | 0.47 | 0.48 | 0.43 | 0.01 | 0.01 | 0.01 | 0.625 | 0.367 | 78.06 | 9.9 |
| 21.5 | 0.22 | 0.21 | 0.20 | 0.00 | 0.01 | -0.01 | 0.41 | 0.42 | 0.37 | -0.01 | 0.01 | -0.01 | 0.577 | 0.346 | 75.50 | 11.5 |
| 22.0 | 0.28 | 0.28 | 0.29 | 0.00 | 0.00 | -0.01 | 0.35 | 0.35 | 0.34 | -0.01 | 0.00 | 0.01 | 0.604 | 0.286 | 63.84 | 9.0 |
| 22.5 | 0.33 | 0.34 | 0.36 | 0.00 | 0.01 | -0.01 | 0.33 | 0.32 | 0.32 | 0.01 | 0.00 | -0.01 | 0.639 | 0.254 | 57.85 | 7.1 |
| 23.0 | 0.37 | 0.38 | 0.40 | 0.00 | -0.01 | -0.02 | 0.30 | 0.31 | 0.31 | -0.01 | 0.01 | 0.00 | 0.661 | 0.233 | 54.35 | 6.0 |
| 23.5 | 0.39 | 0.39 | 0.40 | 0.00 | 0.01 | 0.00 | 0.29 | 0.28 | 0.30 | -0.01 | 0.00 | -0.01 | 0.663 | 0.220 | 52.34 | 5.8 |
| 24.0 | 0.46 | 0.44 | 0.46 | 0.00 | 0.00 | 0.00 | 0.28 | 0.29 | 0.29 | 0.00 | 0.00 | -0.02 | 0.704 | 0.202 | 49.21 | 4.4 |
| 24.5 | 0.46 | 0.46 | 0.46 | -0.01 | 0.00 | 0.00 | 0.28 | 0.26 | 0.29 | -0.01 | 0.00 | -0.01 | 0.708 | 0.197 | 48.93 | 4.2 |
| 25.0 | 0.51 | 0.52 | 0.50 | 0.00 | 0.00 | 0.00 | 0.31 | 0.30 | 0.33 | 0.00 | 0.01 | -0.01 | 0.744 | 0.209 | 53.07 | 3.5 |

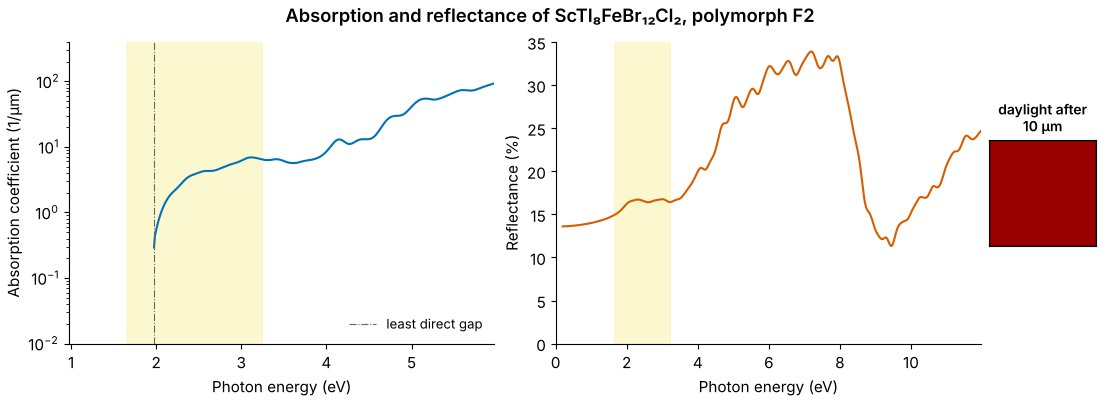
Ordering F2-121 (P1). The absorption coefficient of the mean permittivity (left), and the reflectance face on as a mean over polarisations, smoothed by 0.05 eV (middle), moved up by 0.57 eV to HSE06's gap. Yellow marks the visible range. The square is the colour of daylight after 10 µm of the crystal, with no loss to reflection.

Daylight that has passed 10 µm of the crystal has the CIELAB coordinates L* 26, a* 71, b* 45, which is dark red. With no shift it has L* 0, a* 0, b* 0, which is black. Daylight and the eye are the CIE's standards, D65 and the observer of 1931.

These are the most prominent peaks of the mean ε₂ between bands below 12 eV, after smoothing by 0.1 eV. The shares are those of the transitions within 0.25 eV of each, by the shells on which they start and end.

| Energy (eV) | ε₂ | Largest shares |
| --- | --- | --- |
| 3.10 | 0.98 | Br p → Fe d 69%, Br p → Br p 10% and Tl s → Fe d 8% |
| 6.00 | 7.72 | Br p → Tl p 42%, Br p → Sc d 14% and Br p → Br p 11% |
| 11.04 | 3.22 | Br p → Br d 24%, Br p → Br p 12% and Br p → Tl p 12% |

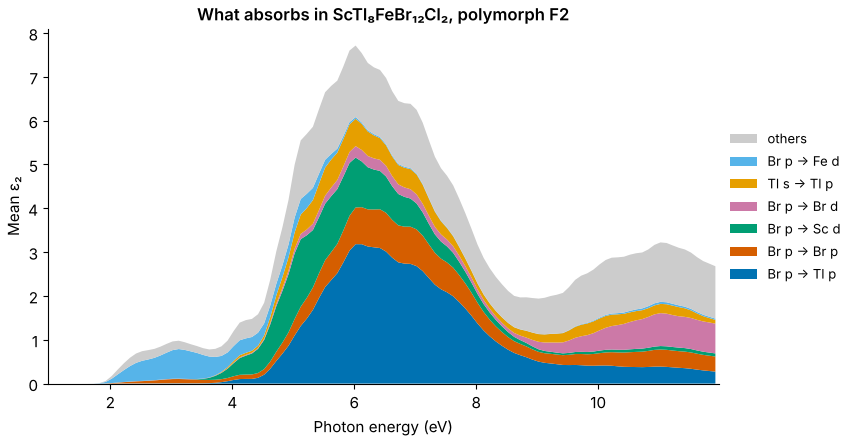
Ordering F2-121 (P1). The mean ε₂, moved up by 0.57 eV to HSE06's gap, smoothed by 0.1 eV and split by the shells on which its transitions start and end. The shares are those at the coarser mesh's points, by the states' weights in the atoms' spheres.

#### Energy loss and films

A fast electron loses energy in proportion to −Im(1/ε), which peaks at a plasmon, where ε₁ passes through zero. A peak at which ε₁ stays far from zero comes from transitions between bands, and the main plasmon can lie above the range shown. Local fields, which are left out, move such peaks, and transitions above 30 eV count here only by their static part.

A free-standing film of thickness d passes the share |(1 − r²) e^(iδ) / (1 − r² e^(2iδ))|² of the light, with r = (√ε − 1)/(√ε + 1) and δ = 2π √ε d/λ. The table gives it in %, for the mean permittivity.

| Wavelength (nm) | 50 nm | 200 nm | 1000 nm |
| --- | --- | --- | --- |
| 193 | 0.3 | 0.0 | 0.0 |
| 248 | 7.0 | 0.0 | 0.0 |
| 355 | 46.4 | 19.7 | 0.2 |
| 405 | 41.8 | 17.2 | 0.1 |
| 486 | 44.3 | 34.6 | 1.0 |
| 589 | 50.6 | 43.9 | 18.7 |
| 656 | 58.6 | 55.1 | 97.7 |
| 1064 | 78.0 | 83.3 | 86.7 |
| 1550 | 88.0 | 58.3 | 82.3 |
| 2500 | 94.9 | 63.3 | 71.8 |

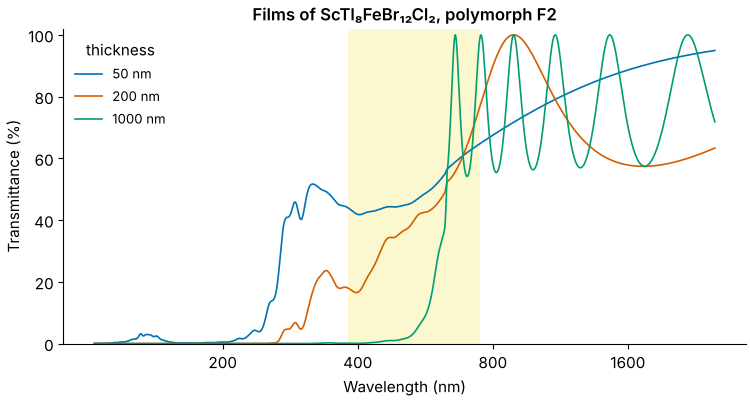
Ordering F2-121 (P1). The transmittance of free-standing films of fine grains, with their interference fringes, moved up by 0.57 eV to HSE06's gap. Yellow marks the visible range.

#### Refractive index

Under the gap the principal indices are the roots of the tensor's eigenvalues, and the birefringence is the greatest less the least. The lattice's part, which lowers the index in the infrared, is left out.

| Wavelength (nm) | Least | Middle | Greatest | Mean | Birefringence |
| --- | --- | --- | --- | --- | --- |
| 1064 | 2.185 | 2.201 | 2.233 | 2.207 | 0.048 |
| 1550 | 2.165 | 2.181 | 2.209 | 2.185 | 0.044 |
| 2500 | 2.154 | 2.170 | 2.197 | 2.174 | 0.043 |
| 5000 | 2.150 | 2.166 | 2.192 | 2.169 | 0.042 |

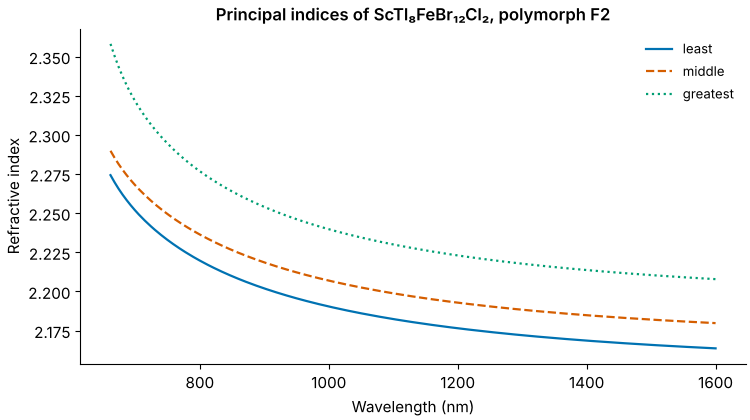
Ordering F2-121 (P1). The three principal refractive indices where the crystal doesn't absorb by direct transitions, moved up by 0.57 eV to HSE06's gap. The lattice's part is left out.

Up to 1.48 eV the mean permittivity fits Sellmeier's form n² = 3.4132 + 1.2853 λ²/(λ² − 0.13276), with λ in µm, and misses by 2.4e-04 as a root mean square. From it come the group index, n − λ dn/dλ, and the dispersion of the group velocity, λ³/(2πc²) d²n/dλ². The lattice's part, which turns the dispersion negative in the infrared, is left out.

| Wavelength (nm) | Index | Group index | Dispersion (fs²/mm) |
| --- | --- | --- | --- |
| 1064 | 2.207 | 2.294 | 577 |
| 1550 | 2.185 | 2.221 | 322 |
| 2500 | 2.174 | 2.187 | 179 |

#### As a solar absorber

A film of thickness d with a mirror behind it absorbs the share 1 − exp(−2αd) of each energy in the standard spectrum AM1.5G (ASTM G173, 1000 W/m²), which gives its short-circuit current J. Its dark current is taken as the emission of a perfect absorber with its gap of 1.9705 eV, without spin–orbit coupling, at 300 K: J₀ = 2πq (kT)³ (x² + 2x + 2) exp(−x)/(h³c²) = 1.29e-27 mA/cm², with q the electron's charge and x the gap over kT. So a weak edge lowers the current, and isn't allowed to raise the open-circuit voltage, V = kT ln(J/J₀ + 1)/q. The efficiency is the greatest power on the diode's curve, J × V × the fill factor, over the sunlight's. All the sunlight above the gap would give 15.3 mA/cm² and 23.5%, which is Shockley and Queisser's limit. Defects, reflection and transport are left out.

| Thickness (nm) | J (mA/cm²) | Share of the light above the gap (%) | V (V) | Fill factor | Efficiency (%) |
| --- | --- | --- | --- | --- | --- |
| 50 | 4.18 | 27 | 1.638 | 0.920 | 6.3 |
| 100 | 6.94 | 46 | 1.651 | 0.920 | 10.5 |
| 200 | 10.14 | 66 | 1.661 | 0.921 | 15.5 |
| 500 | 13.31 | 87 | 1.668 | 0.921 | 20.4 |
| 1000 | 14.48 | 95 | 1.670 | 0.921 | 22.3 |
| 2000 | 14.99 | 98 | 1.671 | 0.921 | 23.1 |
| 5000 | 15.16 | 99 | 1.671 | 0.921 | 23.3 |

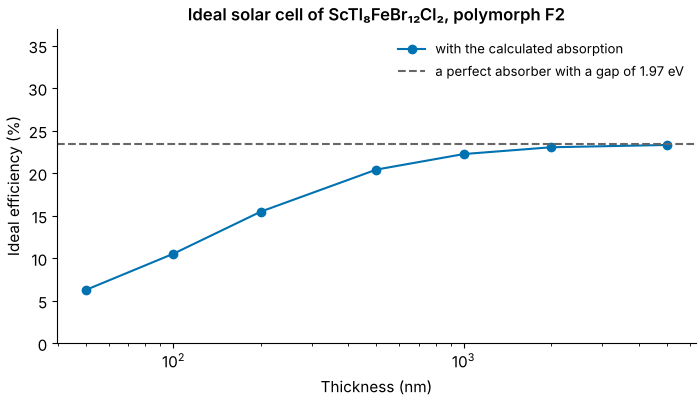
Ordering F2-121 (P1). An ideal solar cell's efficiency against the film's thickness, with two passes of the light and a perfect absorber's dark current.

#### Error bars

Each value was found again from the coarser mesh's spectrum, and with the gap raised by its own error bar. Its error bar is the root of the sum of the two changes' squares. That covers the sampling of the Brillouin zone alone, and not along a₃, where both meshes have the same count. The last column has each value with r²SCAN+rVV10+U's own gap, and so shows how much it hangs on the functional. Neither covers excitons, local fields or the lattice's motion.

|  | Finer mesh | Coarser mesh | Gap raised by its error bar | ± | With no shift |
| --- | --- | --- | --- | --- | --- |
| Mean electronic permittivity after the shift | 4.698 | 4.676 | 4.671 | 0.035 | 5.072 |
| Least principal permittivity | 4.615 | 4.585 | 4.589 | 0.039 | 4.972 |
| Greatest principal permittivity | 4.796 | 4.839 | 4.768 | 0.051 | 5.191 |
| Mean index at 1064 nm | 2.2065 | 2.2004 | 2.1989 | 0.0098 | 2.3226 |
| Birefringence at 1064 nm without local fields | 0.0482 | 0.0615 | 0.0473 | 0.0133 | 0.0689 |
| Energy at which absorption first reaches 1 per µm (eV) | 2.058 | 2.094 | 2.102 | 0.057 | 1.533 |
| Absorption 0.5 eV above the least direct gap (1/µm) | 3.93 | 3.48 | 4.01 | 0.46 | 2.97 |
| Absorption 1 eV above the least direct gap (1/µm) | 5.95 | 6.76 | 6.05 | 0.81 | 4.74 |
| Ideal solar efficiency of a 500 nm film (%) | 20.43 | 19.43 | 19.50 | 1.37 | 28.09 |
| Ideal solar efficiency of a 2 µm film (%) | 23.06 | 22.26 | 21.92 | 1.38 | 32.42 |
| Solar limit of a perfect absorber with the same gap (%) | 23.47 | 23.47 | 22.46 | 1.01 | 33.42 |
| Reflectance at 589 nm (%) | 16.53 | 16.58 | 16.41 | 0.14 | 16.95 |

The error bar of HSE06's gaps is the 0.0471 eV between its two meshes, and covers the mesh alone.

### Ordering F2-1 (P-1)

#### Set-up

The cell has 48 atoms, and these vectors in Å, which fix the axes x, y and z and all fractional coordinates: a₁ = (9.2902, -0.0029, 0.0006); a₂ = (0.0259, 12.0993, -0.0165); a₃ = (0.0264, 4.7854, 13.4439). The ground state is that of r²SCAN+rVV10 in VASP, at 600 eV on a 2×2×2 mesh, with 490 valence electrons. A Hubbard U − J of 2.5 eV on the d shell of Fe is added, as calculated in VASP for this composition, chosen within the range tried to match HSE06's moment, and the structure is kept as it was relaxed, without a U and with the relaxation's own spins. The spins are in the lowest collinear order that was found for a cell of 48 atoms, with opposed sublattices.

```
       N       E                     dE             d eps       ncg     rms          rms(c)
DAV:   1     0.894468206131E+04    0.89447E+04   -0.22749E+05 10365   0.205E+03
DAV:   2     0.741614478096E+03   -0.82031E+04   -0.79135E+04 14130   0.836E+02
DAV:   3    -0.105529608868E+04   -0.17969E+04   -0.16728E+04 19035   0.522E+02
DAV:   4    -0.140273949401E+04   -0.34744E+03   -0.33653E+03 19200   0.204E+02
DAV:   5    -0.143737177752E+04   -0.34632E+02   -0.34050E+02 19200   0.757E+01
DAV:   6    -0.144076521158E+04   -0.33934E+01   -0.33463E+01 19065   0.219E+01    0.294E+01
DAV:   7    -0.129476782497E+04    0.14600E+03   -0.93455E+01 15105   0.831E+01    0.148E+01
DAV:   8    -0.128873213482E+04    0.60357E+01   -0.21639E+01 19200   0.557E+01    0.115E+01
DAV:   9    -0.128839253007E+04    0.33960E+00   -0.75675E+00 16995   0.744E+00    0.108E+01
DAV:  10    -0.128912744369E+04   -0.73491E+00   -0.70566E+00 16050   0.330E+01    0.854E+00
DAV:  11    -0.128835583659E+04    0.77161E+00   -0.21390E+00 16380   0.190E+01    0.381E+00
DAV:  12    -0.128839120195E+04   -0.35365E-01   -0.16296E+00 18645   0.133E+01    0.315E+00
DAV:  13    -0.128839094603E+04    0.25592E-03   -0.34180E-01 17880   0.632E+00    0.172E+00
DAV:  14    -0.128841368316E+04   -0.22737E-01   -0.83676E-02 17625   0.368E+00    0.103E+00
DAV:  15    -0.128840420800E+04    0.94752E-02   -0.40857E-02 16065   0.269E+00    0.738E-01
DAV:  16    -0.128840595119E+04   -0.17432E-02   -0.12697E-02 18180   0.858E-01    0.170E-01
DAV:  17    -0.128840648576E+04   -0.53457E-03   -0.43744E-03 17940   0.287E-01    0.109E-01
DAV:  18    -0.128840640805E+04    0.77717E-04   -0.51190E-04 16890   0.190E-01    0.998E-02
DAV:  19    -0.128840632573E+04    0.82318E-04   -0.49813E-04 14745   0.171E-01    0.480E-02
DAV:  20    -0.128840636200E+04   -0.36268E-04   -0.37214E-04 15480   0.171E-01    0.302E-02
DAV:  21    -0.128840637264E+04   -0.10648E-04   -0.11844E-04 14055   0.581E-02
   1 F= -.12884064E+04 E0= -.12884064E+04  d E =-.225565-117  mag=     0.0000
```

Its density was then held while many empty bands were found on other meshes. ε₂ is the sum of the squared dipoles of all the vertical transitions at each energy, broadened by Gaussians of 0.1 eV, since tetrahedra need too much memory in so large a cell. This treats electrons and holes as independent, so it has no excitons, no local fields and no transitions that need a phonon. These are the optical run's main settings.

```
ENCUT = 600
NBANDS = 658
ISMEAR = 0
SIGMA = 0.1
ISPIN = 2
LDAU = True
LDAUL = -1 -1 2 -1 -1
LDAUU = 0.0 0.0 2.5 0.0 0.0
METAGGA = R2SCAN
LUSE_VDW = True
BPARAM = 11.95
CPARAM = 0.0093
ICHARG = 11
LOPTICS = True
OMEGAMAX = 120
NEDOS = 12001
CSHIFT = 1e-06
```

#### Convergence

On the 1×1×1 mesh VASP's real part begins with the static tensor:

```
  frequency dependent      REAL DIELECTRIC FUNCTION (independent particle, no local field effects) density-density
     E(ev)        X           Y           Z
    0.000000    4.959810    5.208644    4.938985
```

On the 2×2×1 mesh VASP's real part begins with the static tensor:

```
  frequency dependent      REAL DIELECTRIC FUNCTION (independent particle, no local field effects) density-density
     E(ev)        X           Y           Z
    0.000000    5.186553    5.040659    4.972678
```

| Mesh | Distinct points | Bands | Complete to (eV) | Least direct gap (eV) | ε₁(0) along x | Along y | Along z | Mean |
| --- | --- | --- | --- | --- | --- | --- | --- | --- |
| 1×1×1 | 1 | 660 | 23.78 | 1.616 | 4.959 | 5.207 | 4.938 | 5.035 |
| 2×2×1 | 4 | 660 | 23.52 | 1.515 | 5.186 | 5.040 | 4.972 | 5.066 |

A run is complete up to its top band's lowest level, measured from the valence top. VASP rounds the number of bands up to suit its processors, so two meshes can have unlike numbers. The finer mesh is the one used from here on. As a check, the static limit was also summed directly from the dipoles at the mesh's points, as ε = 1 + (8π e²/V) Σ w r²/ΔE, where r² is the squared dipole as a mean over x, y and z, with e² = 14.400 eV Å, V = 1511.91 Å³ and w each point's weight with its spins. That gives 5.066, against 5.067 from VASP. Up to 21 eV, where both runs are complete, this sum is 4.952 on the coarser mesh and 4.983 on the finer. The table shows how this sum and the oscillator strengths build up with the transitions' energy.

| Up to (eV) | ε₁(0) so far | Electrons' worth of strength |
| --- | --- | --- |
| 2 | 1.118 | 0.41 |
| 3 | 1.348 | 1.96 |
| 4 | 1.557 | 4.86 |
| 5 | 2.232 | 20.43 |
| 6 | 3.080 | 48.51 |
| 7 | 3.649 | 74.55 |
| 8 | 3.928 | 91.39 |
| 9 | 4.078 | 103.25 |
| 10 | 4.258 | 121.07 |
| 12 | 4.584 | 163.74 |
| 14 | 4.741 | 192.51 |
| 16 | 4.868 | 223.59 |
| 18 | 4.933 | 243.88 |
| 20 | 4.969 | 258.23 |
| 22 | 4.993 | 269.65 |
| 24 | 5.010 | 279.13 |
| 26 | 5.022 | 287.52 |
| 28 | 5.031 | 294.87 |
| 30 | 5.040 | 302.97 |
| all | 5.066 | 335.39 |

A complete set of bands would give about the cell's 490 electrons, so 155 are missing, all in transitions above 23.52 eV. One electron's strength at the energy ΔE adds (4π e² ħ²/mV)/ΔE² = 0.91 eV²/ΔE² to the static permittivity. So the permittivity here is too low, by at most 155 × 0.91/23.52² = 0.25, and by less as far as those transitions lie higher.

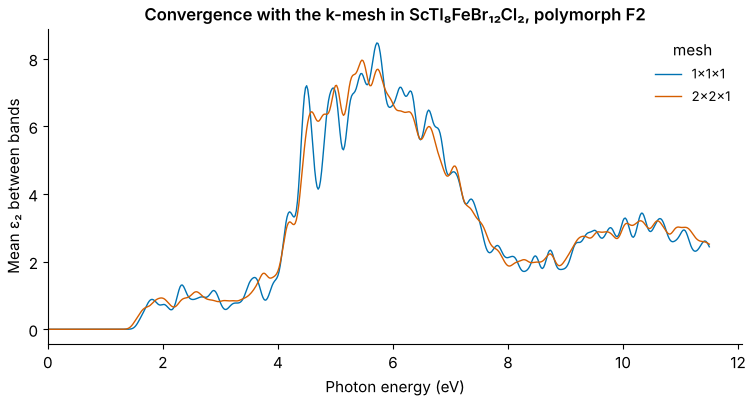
Ordering F2-1 (P-1). The mean ε₂ of transitions between bands on each k-mesh, as calculated, with no shift and no further smoothing.

#### The gap

The band edges were sought on the finer mesh and in a further run at the held density, at Γ and at the points where the band edges lay without a U. These are VASP's levels in eV round the gap, where the edges and the least direct gap lie.

```
 spin component 2
 k-point     1 :       0.5000    0.5000    0.0000
  band No.  band energies     occupation
    244       0.3000      1.00000
    245       0.3297      1.00000
    246       1.8446      0.00000
    247       1.8601      0.00000
 spin component 1
 k-point     3 :       0.0000    0.0000    0.0000
  band No.  band energies     occupation
    244       0.1008      1.00000
    245       0.2142      1.00000
    246       1.8300      0.00000
    247       1.8518      0.00000
```

So r²SCAN+rVV10+U has the valence top at (0.5, 0.5, 0), spin 2 and the conduction bottom at Γ, spin 1, and its gap is 1.8300 − 0.3297 = 1.500 eV. The least direct gap is 1.515 eV, at (0.5, 0.5, 0), spin 2.

A semilocal functional tends to make gaps too narrow, so the levels were calculated again in the hybrid HSE06, with no U. A gap needs fewer k-points than a spectrum does. It was run at 500 eV on a 2×1×1 mesh, with the points where the band edges lay without a U added at no weight where the mesh lacks them. r²SCAN+U was run first with the same settings and no rVV10, to give the starting orbitals and a gap to compare with.

```
 spin component 1
 k-point     1 :       0.0000    0.0000    0.0000
  band No.  band energies     occupation
    244       0.1145      1.00000
    245       0.2258      1.00000
    246       1.8403      0.00000
    247       1.8686      0.00000
 k-point     2 :       0.5000    0.0000    0.0000
  band No.  band energies     occupation
    244       0.1809      1.00000
    245       0.2113      1.00000
    246       1.8633      0.00000
    247       1.8866      0.00000
 k-point     3 :       0.3333    0.5000    0.0000
  band No.  band energies     occupation
    244       0.2495      1.00000
    245       0.2699      1.00000
    246       1.8588      0.00000
    247       1.8804      0.00000
 spin component 2
 k-point     1 :       0.0000    0.0000    0.0000
  band No.  band energies     occupation
    244       0.1113      1.00000
    245       0.2263      1.00000
    246       1.8415      0.00000
    247       1.8682      0.00000
 k-point     2 :       0.5000    0.0000    0.0000
  band No.  band energies     occupation
    244       0.1796      1.00000
    245       0.2151      1.00000
    246       1.8627      0.00000
    247       1.8862      0.00000
 k-point     3 :       0.3333    0.5000    0.0000
  band No.  band energies     occupation
    244       0.2462      1.00000
    245       0.2731      1.00000
    246       1.8577      0.00000
    247       1.8804      0.00000
```

Its gap is 1.8403 − 0.2731 = 1.567 eV, and its least direct gap among these few points 1.585 eV. The hybrid then took these settings and cycles.

```
ENCUT = 500
NBANDS = 270
ISPIN = 2
GGA = PE
LHFCALC = True
HFSCREEN = 0.20787
PRECFOCK = Fast
```

```
       N       E                     dE             d eps       ncg     rms          rms(c)
DAV:   1    -0.202466075057E+03   -0.20247E+03   -0.94477E+00  4620   0.129E+01    0.216E+00
DAV:   2    -0.202547998207E+03   -0.81923E-01   -0.58465E-01  6150   0.467E+00    0.189E+00
DAV:   3    -0.202537542266E+03    0.10456E-01   -0.33562E-02  5070   0.105E+00    0.144E+00
DAV:   4    -0.202532125284E+03    0.54170E-02   -0.14642E-02  4710   0.522E-01    0.110E+00
DAV:   5    -0.202530491777E+03    0.16335E-02   -0.44448E-03  3420   0.303E-01    0.835E-01
DAV:   6    -0.202529739172E+03    0.75260E-03   -0.16249E-03  2430   0.276E-01    0.628E-01
DAV:   7    -0.202529363541E+03    0.37563E-03   -0.14800E-03  2280   0.243E-01
   1 F= -.20252936E+03 E0= -.20252936E+03  d E =-.154254E-19  mag=     0.0000
```

These are its levels at every point that was run.

```
 spin component 1
 k-point     1 :       0.0000    0.0000    0.0000
  band No.  band energies     occupation
    244      -0.1843      1.00000
    245      -0.0278      1.00000
    246       2.0528      0.00000
    247       2.0744      0.00000
 k-point     2 :       0.5000    0.0000    0.0000
  band No.  band energies     occupation
    244      -0.0784      1.00000
    245      -0.0709      1.00000
    246       2.0686      0.00000
    247       2.0897      0.00000
 k-point     3 :       0.3333    0.5000    0.0000
  band No.  band energies     occupation
    244      -0.0303      1.00000
    245      -0.0005      1.00000
    246       2.0613      0.00000
    247       2.0845      0.00000
 spin component 2
 k-point     1 :       0.0000    0.0000    0.0000
  band No.  band energies     occupation
    244      -0.1960      1.00000
    245      -0.0271      1.00000
    246       2.0531      0.00000
    247       2.0735      0.00000
 k-point     2 :       0.5000    0.0000    0.0000
  band No.  band energies     occupation
    244      -0.0789      1.00000
    245      -0.0680      1.00000
    246       2.0673      0.00000
    247       2.0891      0.00000
 k-point     3 :       0.3333    0.5000    0.0000
  band No.  band energies     occupation
    244      -0.0329      1.00000
    245       0.0021      1.00000
    246       2.0597      0.00000
    247       2.0842      0.00000
```

The valence top lies at (0.333, 0.5, 0) in spin 2 and the conduction bottom at Γ in spin 1, so the gap is 2.0528 − 0.0021 = 2.051 eV. Among these points the least direct gap is 2.058 eV, at (0.333, 0.5, 0). At the same settings the hybrid thus changes the gap by +0.484 eV. Those settings, with no rVV10, a lower cutoff and fewer points, take the gap from r²SCAN+rVV10+U's 1.500 to 1.567 eV, which no error bar here covers. Against the gap of the spectrum's own bands, HSE06's lies 2.0507 − 1.5003 = 0.5504 eV higher. Moving all their empty levels up by that puts their least direct gap at 1.515 + 0.550 = 2.07 eV.

These are the gaps within each spin, from the levels of those two runs.

| Spin | r²SCAN+U (eV) | HSE06 (eV) | Change |
| --- | --- | --- | --- |
| 1 | 1.570 | 2.054 | +0.484 |
| 2 | 1.568 | 2.051 | +0.483 |

For an error bar both were run again on a 1×1×1 mesh. First r²SCAN+U, then HSE06:

```
 spin component 2
 k-point     2 :       0.3333    0.5000    0.0000
  band No.  band energies     occupation
    244       0.2404      1.00000
    245       0.2670      1.00000
    246       1.7970      0.00000
    247       1.8637      0.00000
```

```
 spin component 2
 k-point     2 :       0.3333    0.5000    0.0000
  band No.  band energies     occupation
    244      -0.0297      1.00000
    245       0.0047      1.00000
    246       2.0061      0.00000
    247       2.0785      0.00000
```

Here the gaps are 1.7970 − 0.2670 = 1.530 eV and 2.0061 − 0.0047 = 2.001 eV, so the hybrid's change is +0.471 eV. HSE06's gaps on the two meshes differ by |2.0507 − 2.0014| = 0.0493 eV.

Heavy atoms' orbitals make up part of the band edges, so r²SCAN+U was also run with spinors and spin–orbit coupling, self-consistently on a 2×1×1 mesh with the points where the band edges lay without a U added, and with the spins along z. Without the coupling it gave edges that are already printed above. These are the edges with it, where each level holds one electron.

```
 k-point     3 :       0.3333    0.5000    0.0000
  band No.  band energies     occupation
    487       0.2625      1.00000
    488       0.2670      1.00000
    489       0.2841      1.00000
    490       0.2926      1.00000
    491       1.8340      0.00000
    492       1.8347      0.00000
    493       1.8699      0.00000
    494       1.8738      0.00000
 k-point     1 :       0.0000    0.0000    0.0000
  band No.  band energies     occupation
    487       0.1640      1.00000
    488       0.1697      1.00000
    489       0.2477      1.00000
    490       0.2501      1.00000
    491       1.8135      0.00000
    492       1.8211      0.00000
    493       1.8573      0.00000
    494       1.8619      0.00000
```

The gap goes from 1.8403 − 0.2731 = 1.567 eV to 1.8135 − 0.2926 = 1.521 eV, a change of -0.046 eV. Added to HSE06's gap, that gives 2.00 eV. The spectrum below leaves the coupling out.

#### Which transitions are allowed

A transition's oscillator strength along an axis is f = ΔE |r|² / (ħ²/2m), with r the dipole between its two states, read from VASP's file WAVEDER. It is added up over degenerate levels, for one spin. ħ²/2m is 3.810 eV Å². Here and below, physical constants are CODATA's. V1 is the highest filled band and C1 the lowest empty one. Here a transition counts as allowed if f reaches 0.05 along some axis, as forbidden if it stays under 0.001, and as weak in between. These are the lowest at the points of the further run, among those from at most the 11 highest filled bands to at most the 7 lowest empty ones, with r²SCAN+rVV10+U's own energies.

At (0.5, 0.5, 0):

| ΔE (eV) | Spin | From | To | r² along x, y, z (Å²) | f along x | f along y | f along z | Kind |
| --- | --- | --- | --- | --- | --- | --- | --- | --- |
| 1.515 | 2 | V1 (Br p 66% and Tl s 30%) | C1 (Fe d 93%) | 0.0778, 0.0242, 0.0094 | 0.0309 | 0.0096 | 0.0037 | weak |
| 1.517 | 1 | V1 (Br p 66% and Tl s 31%) | C1 (Fe d 93%) | 0.0777, 0.0315, 0.0161 | 0.0309 | 0.0125 | 0.0064 | weak |
| 1.530 | 2 | V1 (Br p 66% and Tl s 30%) | C2 (Fe d 91%) | 0.0716, 0.1122, 0.0704 | 0.0288 | 0.0451 | 0.0283 | weak |
| 1.533 | 1 | V1 (Br p 66% and Tl s 31%) | C2 (Fe d 91%) | 0.1154, 0.0963, 0.0602 | 0.0464 | 0.0388 | 0.0242 | weak |
| 1.543 | 1 | V2 (Br p 65% and Tl s 31%) | C1 (Fe d 93%) | 0.0002, 0.0072, 0.0041 | 0.0001 | 0.0029 | 0.0017 | weak |
| 1.545 | 2 | V2 (Br p 65% and Tl s 31%) | C1 (Fe d 93%) | 0.0038, 0.0173, 0.0094 | 0.0015 | 0.0070 | 0.0038 | weak |
| 1.559 | 1 | V2 (Br p 65% and Tl s 31%) | C2 (Fe d 91%) | 0.0565, 0.0192, 0.0089 | 0.0231 | 0.0078 | 0.0036 | weak |
| 1.560 | 2 | V2 (Br p 65% and Tl s 31%) | C2 (Fe d 91%) | 0.1002, 0.0032, 0.0006 | 0.0410 | 0.0013 | 0.0003 | weak |
| 1.586 | 2 | V1 (Br p 66% and Tl s 30%) | C3 (Fe d 90%) | 0.0066, 0.0313, 0.0362 | 0.0028 | 0.0130 | 0.0151 | weak |
| 1.590 | 1 | V1 (Br p 66% and Tl s 31%) | C3 (Fe d 90%) | 0.0196, 0.0242, 0.0267 | 0.0082 | 0.0101 | 0.0111 | weak |
| 1.616 | 1 | V2 (Br p 65% and Tl s 31%) | C3 (Fe d 90%) | 0.0397, 0.0105, 0.0140 | 0.0168 | 0.0044 | 0.0059 | weak |
| 1.616 | 2 | V2 (Br p 65% and Tl s 31%) | C3 (Fe d 90%) | 0.0517, 0.0037, 0.0050 | 0.0219 | 0.0016 | 0.0021 | weak |

At (0.333, 0.5, 0):

| ΔE (eV) | Spin | From | To | r² along x, y, z (Å²) | f along x | f along y | f along z | Kind |
| --- | --- | --- | --- | --- | --- | --- | --- | --- |
| 1.583 | 2 | V1 (Br p 66% and Tl s 30%) | C1 (Fe d 92%) | 0.0282, 0.0141, 0.0106 | 0.0117 | 0.0059 | 0.0044 | weak |
| 1.586 | 1 | V1 (Br p 66% and Tl s 30%) | C1 (Fe d 92%) | 0.0302, 0.0166, 0.0161 | 0.0126 | 0.0069 | 0.0067 | weak |
| 1.597 | 2 | V1 (Br p 66% and Tl s 30%) | C2 (Fe d 91%) | 0.0001, 0.0905, 0.0347 | 0.0001 | 0.0379 | 0.0145 | weak |
| 1.601 | 1 | V1 (Br p 66% and Tl s 30%) | C2 (Fe d 91%) | 0.0011, 0.0885, 0.0328 | 0.0004 | 0.0372 | 0.0138 | weak |
| 1.607 | 1 | V2 (Br p 66% and Tl s 30%) | C1 (Fe d 92%) | 0.0010, 0.0193, 0.0127 | 0.0004 | 0.0081 | 0.0054 | weak |
| 1.610 | 2 | V2 (Br p 65% and Tl s 30%) | C1 (Fe d 92%) | 0.0027, 0.0242, 0.0162 | 0.0012 | 0.0102 | 0.0068 | weak |
| 1.621 | 1 | V2 (Br p 66% and Tl s 30%) | C2 (Fe d 91%) | 0.0303, 0.0012, 0.0000 | 0.0129 | 0.0005 | 0.0000 | weak |
| 1.624 | 2 | V2 (Br p 65% and Tl s 30%) | C2 (Fe d 91%) | 0.0295, 0.0000, 0.0003 | 0.0126 | 0.0000 | 0.0001 | weak |
| 1.666 | 2 | V1 (Br p 66% and Tl s 30%) | C3 (Fe d 91%) | 0.0082, 0.0131, 0.0566 | 0.0036 | 0.0057 | 0.0248 | weak |
| 1.671 | 1 | V1 (Br p 66% and Tl s 30%) | C3 (Fe d 91%) | 0.0062, 0.0128, 0.0518 | 0.0027 | 0.0056 | 0.0227 | weak |
| 1.692 | 1 | V2 (Br p 66% and Tl s 30%) | C3 (Fe d 91%) | 0.0079, 0.0002, 0.0087 | 0.0035 | 0.0001 | 0.0039 | weak |
| 1.693 | 2 | V2 (Br p 65% and Tl s 30%) | C3 (Fe d 91%) | 0.0057, 0.0000, 0.0039 | 0.0025 | 0.0000 | 0.0017 | weak |

At Γ:

| ΔE (eV) | Spin | From | To | r² along x, y, z (Å²) | f along x | f along y | f along z | Kind |
| --- | --- | --- | --- | --- | --- | --- | --- | --- |
| 1.616 | 1 | V1 (Br p 62% and Tl s 34%) | C1 (Fe d 90%) | 0.1050, 0.0374, 0.0006 | 0.0445 | 0.0159 | 0.0003 | weak |
| 1.616 | 2 | V1 (Br p 62% and Tl s 34%) | C1 (Fe d 90%) | 0.0987, 0.0370, 0.0007 | 0.0418 | 0.0157 | 0.0003 | weak |
| 1.637 | 2 | V1 (Br p 62% and Tl s 34%) | C2 (Fe d 92%) | 0.0167, 0.0003, 0.0017 | 0.0072 | 0.0001 | 0.0008 | weak |
| 1.638 | 1 | V1 (Br p 62% and Tl s 34%) | C2 (Fe d 92%) | 0.0157, 0.0001, 0.0008 | 0.0067 | 0.0000 | 0.0003 | weak |
| 1.706 | 2 | V1 (Br p 62% and Tl s 34%) | C3 (Fe d 87% and Br p 10%) | 0.1000, 0.0005, 0.0082 | 0.0448 | 0.0003 | 0.0037 | weak |
| 1.708 | 1 | V1 (Br p 62% and Tl s 34%) | C3 (Fe d 87% and Br p 11%) | 0.1032, 0.0003, 0.0090 | 0.0463 | 0.0001 | 0.0040 | weak |
| 1.729 | 1 | V2 (Br p 69% and Tl s 26%) | C1 (Fe d 90%) | 0.0000, 0.0000, 0.0000 | 0.0000 | 0.0000 | 0.0000 | forbidden |
| 1.733 | 2 | V2 (Br p 70% and Tl s 25%) | C1 (Fe d 90%) | 0.0000, 0.0000, 0.0000 | 0.0000 | 0.0000 | 0.0000 | forbidden |
| 1.737 | 1 | V3 (Br p 70% and Tl s 27%) | C1 (Fe d 90%) | 0.0639, 0.0064, 0.0021 | 0.0291 | 0.0029 | 0.0010 | weak |
| 1.737 | 2 | V3 (Br p 70% and Tl s 27%) | C1 (Fe d 90%) | 0.0653, 0.0055, 0.0012 | 0.0297 | 0.0025 | 0.0005 | weak |
| 1.751 | 1 | V2 (Br p 69% and Tl s 26%) | C2 (Fe d 92%) | 0.0000, 0.0000, 0.0000 | 0.0000 | 0.0000 | 0.0000 | forbidden |
| 1.754 | 2 | V2 (Br p 70% and Tl s 25%) | C2 (Fe d 92%) | 0.0000, 0.0000, 0.0000 | 0.0000 | 0.0000 | 0.0000 | forbidden |

The lowest transition, at (0.5, 0.5, 0), goes from Br p 66% and Tl s 30% to Fe d 93%. It is weak, with f = 0.031 along x. The lowest allowed one at the points listed lies 0.162 eV higher, at (0.5, 0.5, 0).

#### The spectrum

These are rows of VASP's imaginary part, every 0.1 eV and then every 0.5, on the 2×2×1 mesh, from just under the gap, before any shift.

```
  frequency dependent IMAGINARY DIELECTRIC FUNCTION (independent particle, no local field effects) density-density
     E(ev)      X         Y         Z
    1.300000    0.001361    0.000860    0.000489
    1.400000    0.048307    0.031294    0.018423
    1.500000    0.323747    0.181243    0.119616
    1.600000    0.833299    0.278553    0.265124
    1.700000    1.190860    0.395125    0.349122
    1.800000    1.272786    0.551037    0.406132
    1.900000    1.350450    0.699404    0.606823
    2.000000    1.169705    0.870835    0.714418
    2.100000    0.923927    0.769337    0.595683
    2.200000    0.675032    0.755224    0.547626
    2.300000    0.629893    1.195394    0.638689
    2.400000    0.548501    1.316872    0.903405
    2.500000    0.776332    1.128494    1.174268
    2.600000    0.943366    1.137855    1.222636
    2.700000    0.804455    1.183768    0.905511
    2.800000    0.712576    1.140518    0.777645
    2.900000    0.793611    0.919508    0.831610
    3.000000    0.919628    0.742665    0.807455
    3.100000    0.973103    0.679034    0.884055
    3.200000    0.898523    0.756992    0.868437
    3.300000    0.829993    0.761157    0.936573
    3.400000    0.954207    0.646145    1.107857
    3.500000    0.995148    0.775367    1.287354
    3.600000    1.087892    1.305814    1.351681
    3.700000    1.433385    1.569720    1.665173
    3.800000    1.622722    1.347375    1.755279
    3.900000    1.492229    1.455170    1.598857
    4.000000    1.554336    1.645114    1.948039
    4.100000    2.385413    2.419180    2.850312
    4.200000    2.967564    3.246102    3.367813
    4.300000    2.878348    2.800803    3.710952
    4.400000    3.669420    4.716302    4.454524
    4.500000    5.647555    7.023951    4.940464
    4.600000    6.244056    7.352866    5.649955
    4.700000    5.967783    7.135079    5.350527
    4.800000    5.683032    7.194080    6.201610
    4.900000    5.898354    6.453486    7.071288
    5.000000    8.108380    5.355194    8.087746
    5.100000    7.681175    5.007504    7.008705
    5.200000    8.167873    5.734788    6.341280
    5.300000    9.119591    7.076222    6.324661
    5.400000    7.611312    8.319554    7.164090
    5.500000    7.702890    7.867624    8.055216
    5.600000    7.155453    7.400857    7.053813
    5.700000    8.128007    8.025239    6.674775
    5.800000    8.556453    7.323511    6.458615
    5.900000    7.963155    6.142373    6.803030
    6.000000    7.267606    5.819583    6.956741
    6.100000    6.603743    6.209052    6.585769
    6.200000    6.764993    6.724882    5.756903
    6.300000    7.278132    6.615178    5.300664
    6.400000    7.120090    5.956034    4.803801
    6.500000    6.476720    5.273825    5.098930
    6.600000    6.981537    5.323800    5.661274
    6.700000    6.366468    5.349681    5.571974
    6.800000    5.606234    4.876854    4.881795
    6.900000    5.175232    4.020207    4.694263
    7.000000    4.949976    4.278944    4.706951
    7.100000    4.967843    5.080150    4.278884
    7.200000    4.211013    4.387635    3.396589
    7.300000    4.000199    3.519105    3.401141
    7.400000    3.826504    3.118927    3.353039
    7.500000    3.158454    3.192287    3.245307
    7.600000    2.752340    3.042988    2.990503
    7.700000    2.507614    2.707388    2.308430
    7.800000    2.497570    2.520143    2.105877
    7.900000    2.077241    2.233426    2.089331
    8.000000    1.732617    1.930479    1.967835
    8.100000    1.739317    1.964690    2.118028
    8.200000    1.706520    2.045672    2.286484
    8.300000    1.751659    1.982083    2.437094
    8.400000    1.607395    1.779086    2.510779
    8.500000    1.608315    1.832196    2.469917
    8.600000    1.692106    1.961041    2.369836
    8.700000    1.708702    2.208782    2.717563
    8.800000    1.471777    2.219135    2.572576
    8.900000    1.403614    2.076571    2.175730
    9.000000    1.617435    2.305392    2.267062
    9.100000    1.887821    2.563381    2.575791
    9.200000    2.075525    2.829390    2.979662
    9.300000    2.326307    2.967841    2.948936
    9.400000    2.447067    2.843426    2.848941
    9.500000    2.556626    2.970140    2.834329
    9.600000    2.885269    3.065825    2.700103
    9.700000    2.857237    3.202723    2.603623
    9.800000    2.665222    3.176963    2.577485
    9.900000    2.618780    2.876890    2.559725
   10.000000    2.874639    3.184480    2.982296
   10.100000    2.818712    3.227072    3.258849
   10.200000    2.928596    2.991716    3.333109
   10.300000    3.285012    3.254708    3.122294
   10.400000    3.439229    2.985817    2.772017
   10.500000    3.347903    2.926237    2.763297
   10.600000    3.269008    3.184355    3.184587
   10.700000    2.992923    3.044736    3.062749
   10.800000    2.506854    2.871344    3.071714
   10.900000    2.560254    3.113470    3.215444
   11.000000    2.865581    3.024587    3.152796
   11.100000    2.922807    2.978685    3.123248
   11.200000    2.681943    2.834616    3.003118
   11.300000    2.451705    2.662029    2.834541
   11.400000    2.353578    2.524643    2.875713
   11.500000    2.204965    2.523679    2.817589
   12.000000    2.097067    2.030891    2.141757
   12.500000    1.633061    1.682812    1.611678
   13.000000    1.390023    1.389176    1.509309
   13.500000    1.459926    1.275371    1.493038
   14.000000    1.649324    1.606823    1.590750
   14.500000    1.393485    1.579876    1.745041
   15.000000    1.665406    1.523760    1.535859
   15.500000    1.520077    1.498073    1.417462
   16.000000    1.356968    1.308158    1.218902
   16.500000    1.149532    1.213242    1.117887
   17.000000    0.791688    0.722588    0.763867
   17.500000    0.605792    0.637090    0.730290
   18.000000    0.574672    0.581784    0.687925
   18.500000    0.562506    0.549614    0.597568
   19.000000    0.569257    0.602121    0.566040
   19.500000    0.514297    0.491727    0.512971
   20.000000    0.457985    0.451965    0.429728
   20.500000    0.484841    0.481563    0.429584
   21.000000    0.423960    0.397757    0.392197
   21.500000    0.362710    0.348453    0.334553
   22.000000    0.324003    0.318815    0.305404
   22.500000    0.299578    0.308849    0.310410
   23.000000    0.294422    0.284719    0.302525
   23.500000    0.283843    0.282085    0.284126
```

Every transition under 30 eV was moved up by the 0.550 eV that brings the gap to HSE06's, with its dipole kept, and ε₁ was found again. That takes the mean static permittivity from 5.07 to 4.70, with principal values from 4.61 to 4.80.

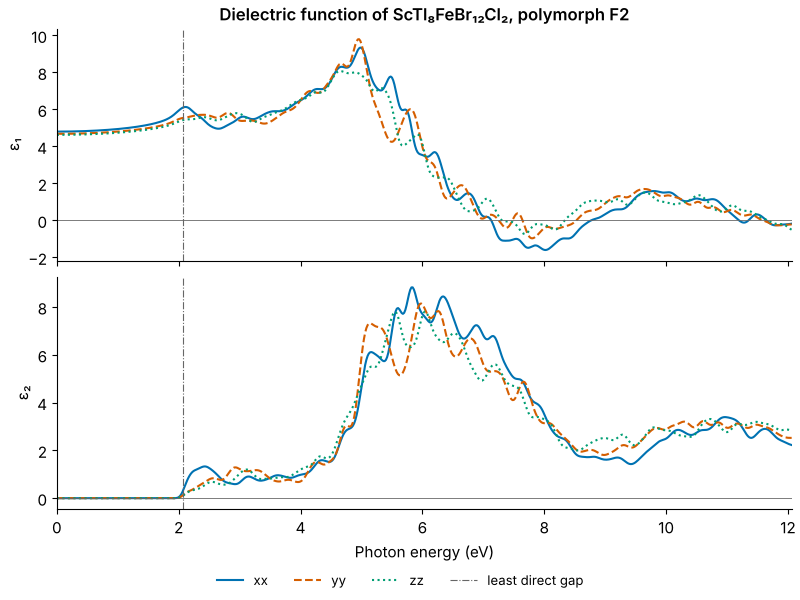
Ordering F2-1 (P-1). The real (top) and imaginary (bottom) diagonal parts of the dielectric tensor from independent transitions in r²SCAN+rVV10+U, moved up by 0.55 eV to HSE06's gap, smoothed by 0.05 eV.

The table gives the tensor that results, in the axes above, each value as a mean over 0.02 eV. The complex index is n + ik = √ε, the absorption coefficient is α = 4πk/λ, and the reflectance face on is |(√ε − 1)/(√ε + 1)|². In the table n, k and α are those of the mean of the tensor's diagonal, and R is the mean over its three principal polarisations.

| Energy (eV) | ε₁ xx | ε₁ yy | ε₁ zz | ε₁ xy | ε₁ xz | ε₁ yz | ε₂ xx | ε₂ yy | ε₂ zz | ε₂ xy | ε₂ xz | ε₂ yz | n | k | α (1/µm) | R (%) |
| --- | --- | --- | --- | --- | --- | --- | --- | --- | --- | --- | --- | --- | --- | --- | --- | --- |
| 0.0 | 4.80 | 4.68 | 4.63 | 0.00 | 0.00 | -0.03 | 0.00 | 0.00 | 0.00 | 0.00 | 0.00 | 0.00 | 2.169 | 0.000 | 0.00 | 13.6 |
| 0.5 | 4.83 | 4.71 | 4.65 | 0.00 | 0.00 | -0.03 | 0.00 | 0.00 | 0.00 | 0.00 | 0.00 | 0.00 | 2.175 | 0.000 | 0.00 | 13.7 |
| 1.0 | 4.94 | 4.80 | 4.74 | 0.00 | 0.00 | -0.03 | 0.00 | 0.00 | 0.00 | 0.00 | 0.00 | 0.00 | 2.197 | 0.000 | 0.00 | 14.0 |
| 1.1 | 4.97 | 4.83 | 4.77 | 0.00 | 0.00 | -0.03 | 0.00 | 0.00 | 0.00 | 0.00 | 0.00 | 0.00 | 2.204 | 0.000 | 0.00 | 14.1 |
| 1.2 | 5.01 | 4.86 | 4.80 | 0.00 | 0.00 | -0.03 | 0.00 | 0.00 | 0.00 | 0.00 | 0.00 | 0.00 | 2.212 | 0.000 | 0.00 | 14.2 |
| 1.3 | 5.06 | 4.90 | 4.83 | 0.00 | 0.00 | -0.03 | 0.00 | 0.00 | 0.00 | 0.00 | 0.00 | 0.00 | 2.220 | 0.000 | 0.00 | 14.4 |
| 1.4 | 5.11 | 4.94 | 4.87 | 0.00 | 0.00 | -0.03 | 0.00 | 0.00 | 0.00 | 0.00 | 0.00 | 0.00 | 2.230 | 0.000 | 0.00 | 14.5 |
| 1.5 | 5.17 | 4.99 | 4.91 | 0.00 | 0.00 | -0.03 | 0.00 | 0.00 | 0.00 | 0.00 | 0.00 | 0.00 | 2.242 | 0.000 | 0.00 | 14.7 |
| 1.6 | 5.24 | 5.05 | 4.97 | 0.00 | 0.00 | -0.03 | 0.00 | 0.00 | 0.00 | 0.00 | 0.00 | 0.00 | 2.255 | 0.000 | 0.00 | 14.9 |
| 1.7 | 5.33 | 5.12 | 5.03 | 0.00 | 0.00 | -0.02 | 0.00 | 0.00 | 0.00 | 0.00 | 0.00 | 0.00 | 2.271 | 0.000 | 0.00 | 15.1 |
| 1.8 | 5.45 | 5.20 | 5.10 | 0.00 | 0.00 | -0.02 | 0.00 | 0.00 | 0.00 | 0.00 | 0.00 | 0.00 | 2.292 | 0.000 | 0.00 | 15.4 |
| 1.9 | 5.64 | 5.32 | 5.20 | 0.00 | 0.00 | -0.01 | 0.00 | 0.00 | 0.00 | 0.00 | 0.00 | 0.00 | 2.321 | 0.000 | 0.00 | 15.8 |
| 2.0 | 5.95 | 5.49 | 5.35 | 0.00 | 0.00 | 0.01 | 0.00 | 0.00 | 0.00 | 0.00 | 0.00 | 0.00 | 2.366 | 0.000 | 0.00 | 16.5 |
| 2.1 | 6.18 | 5.56 | 5.46 | 0.00 | 0.01 | 0.00 | 0.56 | 0.25 | 0.19 | 0.01 | 0.00 | 0.07 | 2.395 | 0.070 | 1.48 | 16.9 |
| 2.2 | 6.01 | 5.62 | 5.47 | -0.01 | 0.01 | -0.06 | 1.09 | 0.32 | 0.33 | 0.00 | 0.01 | 0.09 | 2.391 | 0.121 | 2.69 | 17.0 |
| 2.3 | 5.69 | 5.71 | 5.50 | 0.00 | 0.00 | -0.08 | 1.19 | 0.48 | 0.36 | 0.00 | 0.01 | 0.04 | 2.377 | 0.142 | 3.31 | 16.8 |
| 2.4 | 5.48 | 5.71 | 5.60 | 0.00 | -0.01 | -0.10 | 1.36 | 0.62 | 0.49 | -0.01 | 0.00 | 0.06 | 2.373 | 0.174 | 4.22 | 16.9 |
| 2.5 | 5.13 | 5.69 | 5.54 | 0.01 | 0.01 | -0.20 | 1.27 | 0.81 | 0.68 | 0.01 | 0.00 | -0.02 | 2.343 | 0.196 | 4.98 | 16.5 |
| 2.6 | 4.97 | 5.53 | 5.39 | -0.01 | 0.00 | -0.06 | 1.07 | 0.84 | 0.67 | 0.00 | 0.01 | -0.19 | 2.309 | 0.187 | 4.92 | 15.9 |
| 2.7 | 4.95 | 5.61 | 5.46 | 0.00 | 0.00 | 0.11 | 0.78 | 0.72 | 0.56 | 0.00 | 0.00 | -0.08 | 2.316 | 0.148 | 4.06 | 15.9 |
| 2.8 | 5.16 | 5.88 | 5.63 | -0.01 | 0.00 | 0.09 | 0.63 | 0.95 | 0.57 | 0.01 | 0.00 | 0.03 | 2.363 | 0.152 | 4.31 | 16.6 |
| 2.9 | 5.30 | 5.64 | 5.81 | -0.01 | 0.00 | 0.08 | 0.59 | 1.35 | 0.76 | -0.01 | 0.00 | 0.09 | 2.370 | 0.190 | 5.57 | 16.8 |
| 3.0 | 5.59 | 5.35 | 5.79 | 0.00 | -0.01 | 0.01 | 0.62 | 1.21 | 1.04 | 0.00 | 0.01 | 0.19 | 2.370 | 0.202 | 6.13 | 16.9 |
| 3.1 | 5.61 | 5.40 | 5.58 | 0.00 | -0.01 | -0.14 | 0.92 | 1.12 | 1.24 | 0.00 | -0.01 | 0.13 | 2.363 | 0.231 | 7.26 | 16.8 |
| 3.2 | 5.45 | 5.41 | 5.28 | 0.00 | 0.01 | -0.08 | 0.89 | 1.15 | 1.10 | 0.00 | 0.00 | 0.04 | 2.330 | 0.224 | 7.26 | 16.3 |
| 3.3 | 5.54 | 5.33 | 5.38 | -0.01 | 0.00 | -0.01 | 0.73 | 1.20 | 0.80 | -0.01 | -0.01 | 0.09 | 2.335 | 0.195 | 6.51 | 16.3 |
| 3.4 | 5.75 | 5.21 | 5.61 | 0.01 | 0.01 | -0.09 | 0.74 | 1.04 | 0.81 | -0.01 | -0.01 | 0.18 | 2.356 | 0.183 | 6.31 | 16.6 |
| 3.5 | 5.89 | 5.31 | 5.70 | 0.01 | 0.01 | -0.13 | 0.84 | 0.81 | 0.82 | 0.00 | 0.00 | 0.16 | 2.379 | 0.172 | 6.12 | 16.9 |
| 3.6 | 5.91 | 5.53 | 5.86 | 0.00 | 0.00 | -0.22 | 0.98 | 0.70 | 0.85 | 0.01 | 0.01 | 0.21 | 2.408 | 0.176 | 6.41 | 17.3 |
| 3.7 | 5.91 | 5.80 | 5.95 | -0.01 | 0.00 | -0.37 | 0.93 | 0.70 | 0.88 | 0.01 | 0.00 | 0.13 | 2.432 | 0.172 | 6.47 | 17.6 |
| 3.8 | 6.04 | 5.92 | 6.15 | -0.01 | 0.01 | -0.39 | 0.85 | 0.80 | 0.88 | 0.00 | 0.00 | -0.08 | 2.463 | 0.171 | 6.57 | 18.0 |
| 3.9 | 6.32 | 6.07 | 6.39 | 0.00 | 0.00 | -0.26 | 0.88 | 0.70 | 1.03 | -0.01 | 0.00 | -0.17 | 2.508 | 0.173 | 6.84 | 18.7 |
| 4.0 | 6.47 | 6.49 | 6.52 | 0.01 | 0.00 | -0.16 | 0.99 | 0.65 | 1.20 | 0.00 | 0.00 | -0.20 | 2.555 | 0.186 | 7.53 | 19.4 |
| 4.1 | 6.71 | 6.97 | 6.60 | 0.01 | 0.01 | 0.05 | 1.02 | 0.98 | 1.32 | 0.00 | 0.00 | -0.19 | 2.609 | 0.212 | 8.80 | 20.2 |
| 4.2 | 7.05 | 7.00 | 6.89 | 0.01 | 0.01 | 0.23 | 1.23 | 1.50 | 1.40 | 0.03 | 0.03 | 0.20 | 2.655 | 0.259 | 11.02 | 20.9 |
| 4.3 | 7.11 | 6.83 | 6.93 | -0.04 | -0.03 | -0.36 | 1.61 | 1.53 | 1.83 | 0.01 | 0.00 | 0.63 | 2.656 | 0.311 | 13.57 | 21.2 |
| 4.4 | 7.10 | 7.19 | 6.94 | -0.01 | 0.00 | -0.82 | 1.57 | 1.35 | 1.65 | -0.02 | 0.00 | -0.01 | 2.675 | 0.284 | 12.68 | 21.2 |
| 4.5 | 7.52 | 7.62 | 7.53 | 0.00 | -0.01 | -0.42 | 1.47 | 1.58 | 1.70 | 0.00 | 0.00 | -0.36 | 2.764 | 0.286 | 13.06 | 22.4 |
| 4.6 | 8.25 | 8.33 | 8.10 | -0.01 | -0.01 | -0.17 | 1.92 | 1.84 | 2.37 | -0.01 | -0.02 | -0.17 | 2.890 | 0.354 | 16.50 | 24.2 |
| 4.7 | 8.32 | 8.53 | 8.05 | 0.00 | 0.03 | -0.29 | 2.73 | 3.06 | 3.15 | -0.01 | -0.03 | 0.11 | 2.926 | 0.509 | 24.27 | 25.3 |
| 4.8 | 8.20 | 8.16 | 7.92 | 0.00 | 0.03 | -0.72 | 2.91 | 2.92 | 3.54 | 0.00 | 0.02 | 0.05 | 2.895 | 0.539 | 26.22 | 25.1 |
| 4.9 | 8.94 | 9.70 | 8.06 | -0.02 | 0.00 | -0.84 | 3.10 | 3.39 | 4.05 | -0.01 | 0.03 | -0.48 | 3.039 | 0.578 | 28.71 | 26.9 |
| 5.0 | 9.56 | 9.82 | 7.84 | 0.02 | -0.03 | -0.38 | 4.66 | 6.10 | 4.73 | -0.04 | 0.01 | -0.60 | 3.124 | 0.827 | 41.90 | 29.3 |
| 5.1 | 8.41 | 7.78 | 7.58 | 0.05 | -0.01 | -0.65 | 6.18 | 7.44 | 5.39 | 0.02 | -0.03 | -0.47 | 3.006 | 1.054 | 54.47 | 29.9 |
| 5.2 | 7.32 | 6.40 | 6.82 | -0.01 | 0.03 | -0.58 | 6.05 | 7.21 | 5.51 | 0.06 | -0.02 | -1.01 | 2.839 | 1.102 | 58.08 | 28.8 |
| 5.3 | 6.95 | 5.69 | 7.23 | -0.08 | 0.03 | -0.11 | 5.92 | 7.19 | 5.62 | 0.01 | 0.03 | -1.12 | 2.804 | 1.113 | 59.80 | 28.7 |
| 5.4 | 7.27 | 4.58 | 7.01 | -0.03 | -0.02 | 0.08 | 5.53 | 6.88 | 6.66 | -0.08 | 0.02 | -0.88 | 2.760 | 1.152 | 63.05 | 28.9 |
| 5.5 | 8.11 | 4.12 | 6.29 | 0.04 | 0.01 | 0.04 | 7.01 | 5.89 | 7.69 | -0.05 | -0.02 | -1.12 | 2.775 | 1.236 | 68.91 | 29.7 |
| 5.6 | 6.21 | 4.67 | 4.31 | 0.04 | 0.03 | 0.85 | 8.29 | 5.05 | 7.81 | 0.02 | 0.01 | -1.01 | 2.621 | 1.344 | 76.31 | 29.7 |
| 5.7 | 6.01 | 5.63 | 3.99 | -0.01 | 0.02 | 0.45 | 7.34 | 5.28 | 6.40 | 0.00 | 0.04 | -0.08 | 2.590 | 1.224 | 70.72 | 28.1 |
| 5.8 | 5.59 | 6.14 | 4.31 | 0.04 | -0.03 | -0.15 | 9.11 | 6.30 | 6.32 | -0.02 | 0.04 | -0.75 | 2.679 | 1.352 | 79.48 | 30.1 |
| 5.9 | 3.50 | 5.59 | 4.74 | 0.02 | 0.00 | 0.51 | 8.32 | 7.89 | 6.46 | 0.05 | -0.02 | -1.24 | 2.595 | 1.457 | 87.10 | 31.1 |
| 6.0 | 3.62 | 3.83 | 4.33 | -0.01 | 0.02 | 1.27 | 7.68 | 8.26 | 7.87 | 0.04 | 0.03 | -0.80 | 2.528 | 1.570 | 95.47 | 32.5 |
| 6.1 | 3.32 | 3.12 | 2.58 | -0.06 | -0.03 | 1.06 | 7.33 | 7.48 | 7.66 | 0.02 | 0.02 | 0.00 | 2.353 | 1.591 | 98.38 | 31.9 |
| 6.2 | 3.88 | 3.11 | 2.37 | -0.04 | 0.00 | 0.53 | 7.50 | 7.67 | 6.81 | -0.05 | 0.00 | 0.03 | 2.354 | 1.556 | 97.76 | 31.2 |
| 6.3 | 3.14 | 1.78 | 2.26 | 0.02 | -0.02 | 0.42 | 8.53 | 7.94 | 6.54 | -0.05 | 0.05 | -0.44 | 2.283 | 1.679 | 107.20 | 32.8 |
| 6.4 | 1.83 | 1.03 | 2.40 | 0.04 | -0.08 | 0.94 | 8.34 | 6.60 | 6.55 | -0.02 | -0.03 | -0.56 | 2.137 | 1.677 | 108.76 | 32.6 |
| 6.5 | 1.19 | 1.48 | 1.92 | 0.04 | 0.02 | 1.27 | 7.60 | 5.92 | 6.99 | 0.00 | -0.06 | -0.10 | 2.066 | 1.655 | 109.01 | 32.3 |
| 6.6 | 1.05 | 1.93 | 1.14 | 0.03 | 0.03 | 1.06 | 6.82 | 5.93 | 6.78 | 0.03 | 0.00 | 0.34 | 2.004 | 1.625 | 108.71 | 31.6 |
| 6.7 | 1.46 | 1.85 | 0.50 | -0.02 | 0.01 | 0.83 | 6.62 | 6.51 | 6.20 | 0.03 | 0.01 | 0.34 | 1.980 | 1.628 | 110.57 | 31.7 |
| 6.8 | 1.50 | 1.10 | 0.52 | -0.01 | 0.01 | 0.90 | 7.01 | 6.75 | 5.51 | 0.01 | 0.02 | 0.42 | 1.942 | 1.654 | 113.98 | 32.2 |
| 6.9 | 0.75 | 0.28 | 0.57 | -0.02 | -0.01 | 0.75 | 7.37 | 6.39 | 5.06 | -0.01 | 0.02 | 0.61 | 1.848 | 1.697 | 118.69 | 32.9 |
| 7.0 | 0.09 | 0.02 | 1.12 | 0.01 | 0.00 | 0.72 | 6.73 | 5.50 | 4.84 | -0.02 | 0.00 | 0.67 | 1.749 | 1.627 | 115.46 | 31.6 |
| 7.1 | 0.30 | 0.36 | 1.20 | 0.01 | -0.01 | 0.70 | 6.65 | 5.26 | 5.43 | 0.00 | 0.03 | 0.90 | 1.794 | 1.611 | 115.95 | 31.2 |
| 7.2 | -0.63 | 0.23 | 0.55 | 0.03 | -0.04 | 0.32 | 6.86 | 5.34 | 5.70 | 0.01 | -0.01 | 1.35 | 1.735 | 1.720 | 125.50 | 33.3 |
| 7.3 | -1.14 | -0.22 | -0.08 | -0.01 | -0.01 | -0.48 | 5.88 | 5.20 | 5.19 | 0.05 | -0.01 | 1.17 | 1.576 | 1.721 | 127.35 | 33.8 |
| 7.4 | -1.10 | -0.51 | -0.03 | -0.04 | 0.00 | -0.65 | 5.41 | 4.44 | 4.78 | -0.01 | -0.02 | 0.40 | 1.477 | 1.652 | 123.87 | 33.2 |
| 7.5 | -1.02 | 0.21 | -0.08 | -0.01 | 0.01 | -0.20 | 4.97 | 3.94 | 4.68 | -0.03 | -0.01 | 0.17 | 1.456 | 1.555 | 118.20 | 30.9 |
| 7.6 | -1.01 | 0.50 | -0.52 | 0.03 | 0.00 | -0.14 | 5.03 | 4.74 | 4.62 | -0.02 | 0.02 | 0.32 | 1.495 | 1.606 | 123.67 | 32.2 |
| 7.7 | -1.55 | -0.63 | -0.84 | 0.03 | -0.02 | -0.20 | 4.65 | 4.94 | 3.78 | 0.03 | -0.02 | 0.25 | 1.334 | 1.669 | 130.24 | 35.2 |
| 7.8 | -1.38 | -1.05 | -0.29 | -0.02 | 0.02 | -0.11 | 4.01 | 3.91 | 3.32 | 0.02 | 0.00 | 0.18 | 1.214 | 1.543 | 121.99 | 33.1 |
| 7.9 | -1.35 | -0.77 | -0.18 | -0.01 | 0.00 | -0.10 | 3.97 | 3.29 | 3.43 | -0.01 | 0.01 | 0.24 | 1.201 | 1.485 | 118.92 | 31.7 |
| 8.0 | -1.66 | -0.35 | -0.24 | 0.00 | -0.01 | -0.13 | 3.54 | 3.10 | 3.29 | -0.01 | -0.01 | 0.21 | 1.149 | 1.438 | 116.61 | 31.2 |
| 8.1 | -1.48 | -0.38 | -0.39 | 0.00 | 0.02 | -0.15 | 2.91 | 3.19 | 3.19 | -0.01 | 0.00 | 0.19 | 1.104 | 1.403 | 115.19 | 31.4 |
| 8.2 | -1.18 | -0.47 | -0.56 | 0.01 | -0.01 | -0.09 | 2.60 | 2.87 | 2.63 | 0.00 | 0.02 | 0.10 | 1.015 | 1.329 | 110.49 | 30.5 |
| 8.3 | -0.93 | -0.35 | -0.13 | 0.00 | 0.00 | -0.03 | 2.52 | 2.60 | 2.14 | 0.00 | 0.00 | 0.21 | 0.998 | 1.212 | 101.94 | 26.9 |
| 8.4 | -1.02 | -0.27 | 0.24 | 0.00 | 0.00 | -0.17 | 2.33 | 2.38 | 2.11 | 0.00 | 0.01 | 0.19 | 0.988 | 1.151 | 98.00 | 25.4 |
| 8.5 | -0.79 | -0.11 | 0.46 | 0.00 | -0.01 | -0.08 | 1.84 | 2.07 | 2.01 | 0.00 | 0.00 | 0.06 | 0.957 | 1.031 | 88.81 | 22.9 |
| 8.6 | -0.36 | 0.28 | 0.83 | 0.00 | -0.01 | 0.03 | 1.74 | 1.91 | 2.00 | 0.00 | 0.01 | 0.18 | 1.036 | 0.908 | 79.12 | 17.9 |
| 8.7 | -0.14 | 0.50 | 1.02 | 0.01 | -0.02 | -0.03 | 1.70 | 2.01 | 2.23 | 0.01 | -0.01 | 0.30 | 1.118 | 0.887 | 78.22 | 16.3 |
| 8.8 | 0.07 | 0.54 | 1.08 | -0.01 | 0.00 | -0.20 | 1.75 | 2.03 | 2.36 | 0.01 | -0.01 | 0.38 | 1.160 | 0.883 | 78.79 | 15.5 |
| 8.9 | 0.12 | 0.62 | 1.07 | -0.01 | -0.01 | -0.42 | 1.68 | 1.87 | 2.48 | -0.01 | 0.00 | 0.17 | 1.162 | 0.863 | 77.87 | 15.1 |
| 9.0 | 0.35 | 0.94 | 1.01 | 0.00 | 0.00 | -0.21 | 1.60 | 1.79 | 2.55 | -0.01 | 0.00 | -0.05 | 1.201 | 0.823 | 75.10 | 13.4 |
| 9.1 | 0.54 | 1.17 | 0.97 | 0.01 | 0.00 | -0.10 | 1.63 | 1.91 | 2.41 | -0.01 | 0.01 | 0.09 | 1.240 | 0.801 | 73.88 | 12.6 |
| 9.2 | 0.61 | 1.33 | 1.21 | 0.01 | -0.02 | -0.20 | 1.73 | 2.07 | 2.49 | 0.02 | 0.00 | 0.11 | 1.303 | 0.804 | 75.01 | 12.8 |
| 9.3 | 0.59 | 1.26 | 0.95 | -0.02 | -0.01 | -0.10 | 1.61 | 2.28 | 2.76 | 0.00 | -0.01 | 0.03 | 1.291 | 0.858 | 80.84 | 13.9 |
| 9.4 | 0.86 | 1.25 | 0.80 | -0.01 | -0.01 | -0.11 | 1.39 | 2.10 | 2.31 | -0.01 | 0.01 | 0.23 | 1.253 | 0.771 | 73.47 | 11.6 |
| 9.5 | 1.26 | 1.58 | 1.21 | 0.00 | -0.02 | -0.25 | 1.49 | 2.16 | 2.18 | -0.01 | -0.02 | 0.18 | 1.363 | 0.712 | 68.58 | 10.6 |
| 9.6 | 1.49 | 1.70 | 1.49 | 0.01 | 0.00 | -0.30 | 1.75 | 2.43 | 2.41 | 0.00 | -0.02 | 0.21 | 1.458 | 0.753 | 73.28 | 11.9 |
| 9.7 | 1.55 | 1.70 | 1.54 | 0.01 | 0.00 | -0.45 | 1.99 | 2.71 | 2.79 | 0.00 | -0.03 | 0.11 | 1.509 | 0.826 | 81.20 | 13.7 |
| 9.8 | 1.60 | 1.53 | 1.19 | 0.00 | 0.03 | -0.53 | 2.20 | 2.94 | 3.01 | 0.02 | 0.00 | -0.01 | 1.503 | 0.904 | 89.75 | 15.4 |
| 9.9 | 1.53 | 1.28 | 1.02 | -0.02 | -0.01 | -0.53 | 2.42 | 2.93 | 2.87 | -0.01 | 0.02 | -0.34 | 1.466 | 0.935 | 93.78 | 16.1 |
| 10.0 | 1.50 | 1.37 | 0.99 | 0.02 | -0.02 | -0.18 | 2.45 | 2.84 | 2.84 | -0.02 | -0.02 | -0.45 | 1.465 | 0.925 | 93.76 | 15.5 |
| 10.1 | 1.52 | 1.30 | 0.87 | 0.01 | 0.03 | -0.03 | 2.76 | 3.06 | 2.80 | 0.00 | -0.02 | -0.30 | 1.475 | 0.973 | 99.61 | 16.7 |
| 10.2 | 1.21 | 1.24 | 0.89 | 0.01 | 0.02 | 0.00 | 2.89 | 3.09 | 2.63 | 0.00 | 0.02 | -0.19 | 1.448 | 0.991 | 102.50 | 17.0 |
| 10.3 | 1.02 | 1.02 | 0.99 | 0.01 | 0.00 | -0.04 | 2.76 | 3.26 | 2.60 | 0.01 | 0.02 | -0.13 | 1.423 | 1.008 | 105.27 | 17.3 |
| 10.4 | 1.07 | 0.78 | 1.10 | 0.00 | -0.02 | -0.05 | 2.61 | 3.02 | 2.54 | 0.01 | 0.02 | -0.11 | 1.393 | 0.979 | 103.17 | 16.6 |
| 10.5 | 1.23 | 1.06 | 1.40 | 0.00 | -0.02 | -0.16 | 2.74 | 2.94 | 2.71 | 0.00 | -0.02 | -0.14 | 1.464 | 0.955 | 101.66 | 16.2 |
| 10.6 | 1.08 | 0.86 | 1.30 | 0.01 | 0.00 | -0.08 | 2.87 | 3.33 | 3.17 | 0.01 | 0.00 | -0.28 | 1.480 | 1.054 | 113.27 | 18.5 |
| 10.7 | 1.12 | 0.62 | 0.96 | -0.01 | -0.02 | 0.05 | 2.85 | 3.03 | 3.33 | 0.01 | -0.01 | -0.21 | 1.433 | 1.072 | 116.31 | 18.9 |
| 10.8 | 1.17 | 0.78 | 0.58 | -0.01 | 0.00 | 0.04 | 3.10 | 3.13 | 3.26 | -0.02 | -0.02 | -0.15 | 1.435 | 1.103 | 120.77 | 19.8 |
| 10.9 | 0.90 | 0.44 | 0.44 | 0.02 | 0.00 | 0.03 | 3.39 | 3.18 | 2.94 | -0.01 | 0.00 | -0.11 | 1.381 | 1.147 | 126.70 | 21.0 |
| 11.0 | 0.55 | 0.49 | 0.66 | 0.01 | 0.00 | -0.06 | 3.39 | 2.87 | 2.69 | 0.01 | -0.01 | -0.14 | 1.342 | 1.111 | 123.91 | 20.1 |
| 11.1 | 0.29 | 0.61 | 0.89 | -0.01 | 0.01 | 0.07 | 3.33 | 3.08 | 3.00 | 0.01 | -0.02 | -0.25 | 1.377 | 1.140 | 128.23 | 20.8 |
| 11.2 | -0.03 | 0.33 | 0.57 | -0.01 | 0.02 | 0.15 | 3.17 | 3.14 | 3.14 | -0.01 | 0.01 | -0.11 | 1.314 | 1.198 | 136.04 | 22.7 |
| 11.3 | -0.18 | 0.23 | 0.52 | 0.01 | -0.01 | 0.10 | 2.73 | 2.94 | 3.04 | 0.00 | 0.01 | -0.05 | 1.244 | 1.165 | 133.48 | 22.4 |
| 11.4 | 0.19 | 0.38 | 0.50 | -0.01 | 0.00 | 0.02 | 2.44 | 2.97 | 3.15 | 0.01 | 0.00 | -0.02 | 1.271 | 1.123 | 129.78 | 20.9 |
| 11.5 | 0.38 | 0.12 | 0.25 | -0.01 | 0.00 | -0.02 | 2.74 | 3.11 | 3.21 | 0.01 | 0.01 | -0.13 | 1.280 | 1.179 | 137.46 | 22.3 |
| 11.6 | 0.15 | 0.00 | 0.11 | -0.02 | 0.00 | 0.09 | 2.93 | 2.98 | 3.12 | 0.00 | 0.00 | -0.15 | 1.245 | 1.209 | 142.18 | 23.4 |
| 11.7 | -0.18 | -0.16 | -0.06 | -0.01 | 0.00 | 0.11 | 2.85 | 2.93 | 3.09 | -0.02 | 0.01 | -0.12 | 1.189 | 1.244 | 147.51 | 25.0 |
| 11.8 | -0.29 | -0.27 | -0.21 | 0.00 | -0.01 | 0.20 | 2.53 | 2.74 | 2.92 | -0.01 | 0.00 | -0.04 | 1.115 | 1.224 | 146.38 | 25.3 |
| 11.9 | -0.21 | -0.26 | -0.17 | 0.01 | 0.00 | 0.07 | 2.40 | 2.59 | 2.82 | 0.00 | -0.01 | 0.10 | 1.094 | 1.190 | 143.49 | 24.6 |
| 12.0 | -0.22 | -0.22 | -0.35 | 0.00 | 0.00 | -0.07 | 2.27 | 2.51 | 2.91 | 0.01 | -0.01 | 0.00 | 1.076 | 1.192 | 145.03 | 24.9 |
| 12.5 | -0.31 | -0.33 | -0.37 | 0.00 | 0.00 | -0.03 | 2.17 | 2.06 | 2.16 | 0.00 | 0.01 | -0.09 | 0.954 | 1.116 | 141.43 | 24.7 |
| 13.0 | -0.34 | -0.30 | -0.28 | 0.00 | 0.01 | 0.14 | 1.70 | 1.69 | 1.66 | 0.00 | 0.00 | 0.05 | 0.839 | 1.004 | 132.29 | 23.7 |
| 13.5 | 0.04 | -0.27 | -0.07 | 0.00 | 0.00 | 0.10 | 1.38 | 1.48 | 1.54 | 0.00 | 0.00 | 0.12 | 0.827 | 0.886 | 121.21 | 20.0 |
| 14.0 | 0.10 | 0.11 | 0.24 | 0.01 | 0.01 | 0.00 | 1.48 | 1.28 | 1.45 | -0.01 | 0.00 | 0.10 | 0.884 | 0.795 | 112.81 | 15.5 |
| 14.5 | 0.23 | 0.23 | 0.12 | -0.01 | 0.00 | -0.02 | 1.65 | 1.64 | 1.63 | 0.00 | 0.00 | 0.09 | 0.960 | 0.853 | 125.43 | 16.0 |
| 15.0 | 0.10 | 0.04 | 0.09 | 0.00 | 0.00 | -0.02 | 1.43 | 1.61 | 1.76 | 0.00 | 0.00 | -0.07 | 0.917 | 0.875 | 133.04 | 17.4 |
| 15.5 | 0.20 | 0.11 | 0.07 | 0.00 | 0.01 | 0.04 | 1.64 | 1.53 | 1.51 | 0.00 | 0.00 | 0.00 | 0.919 | 0.848 | 133.22 | 16.5 |
| 16.0 | 0.02 | 0.05 | 0.00 | 0.00 | 0.00 | -0.09 | 1.49 | 1.44 | 1.39 | 0.00 | 0.00 | -0.06 | 0.855 | 0.842 | 136.56 | 17.7 |
| 16.5 | -0.23 | -0.24 | -0.31 | -0.01 | 0.00 | 0.03 | 1.38 | 1.33 | 1.27 | 0.00 | -0.01 | -0.03 | 0.739 | 0.899 | 150.38 | 22.9 |
| 17.0 | -0.40 | -0.45 | -0.38 | 0.00 | 0.00 | 0.06 | 1.19 | 1.28 | 1.18 | 0.00 | 0.00 | 0.02 | 0.661 | 0.919 | 158.37 | 26.6 |
| 17.5 | -0.28 | -0.31 | -0.31 | 0.00 | 0.00 | -0.02 | 0.80 | 0.74 | 0.83 | 0.00 | 0.00 | 0.01 | 0.522 | 0.757 | 134.33 | 27.8 |
| 18.0 | -0.16 | -0.14 | -0.11 | 0.00 | 0.00 | -0.05 | 0.62 | 0.64 | 0.74 | 0.00 | 0.00 | 0.03 | 0.523 | 0.638 | 116.48 | 23.4 |
| 18.5 | -0.04 | -0.04 | 0.02 | 0.00 | 0.00 | 0.02 | 0.59 | 0.60 | 0.67 | 0.00 | 0.00 | -0.01 | 0.550 | 0.565 | 105.99 | 19.3 |
| 19.0 | 0.10 | 0.11 | 0.03 | 0.00 | 0.00 | -0.06 | 0.55 | 0.54 | 0.58 | 0.00 | 0.00 | 0.01 | 0.566 | 0.490 | 94.36 | 15.9 |
| 19.5 | 0.12 | 0.13 | 0.10 | 0.00 | 0.00 | 0.01 | 0.58 | 0.59 | 0.58 | 0.00 | 0.00 | -0.05 | 0.597 | 0.489 | 96.73 | 14.4 |
| 20.0 | 0.12 | 0.11 | 0.12 | 0.00 | 0.00 | -0.01 | 0.52 | 0.50 | 0.50 | 0.00 | 0.00 | 0.01 | 0.566 | 0.451 | 91.38 | 14.7 |
| 20.5 | 0.17 | 0.18 | 0.14 | 0.00 | 0.00 | -0.01 | 0.47 | 0.46 | 0.44 | 0.00 | 0.00 | 0.00 | 0.568 | 0.400 | 83.07 | 13.3 |
| 21.0 | 0.24 | 0.24 | 0.20 | 0.00 | 0.00 | -0.02 | 0.48 | 0.46 | 0.42 | 0.00 | 0.00 | 0.01 | 0.605 | 0.376 | 80.10 | 11.0 |
| 21.5 | 0.20 | 0.20 | 0.18 | 0.00 | 0.00 | -0.02 | 0.43 | 0.41 | 0.41 | 0.00 | 0.00 | 0.01 | 0.571 | 0.365 | 79.55 | 12.2 |
| 22.0 | 0.25 | 0.27 | 0.28 | 0.00 | 0.00 | -0.02 | 0.37 | 0.33 | 0.33 | 0.00 | 0.00 | 0.00 | 0.592 | 0.291 | 64.81 | 9.6 |
| 22.5 | 0.31 | 0.33 | 0.33 | 0.00 | 0.00 | -0.01 | 0.32 | 0.32 | 0.31 | 0.00 | 0.00 | -0.01 | 0.621 | 0.255 | 58.15 | 7.7 |
| 23.0 | 0.35 | 0.34 | 0.36 | 0.00 | 0.00 | -0.02 | 0.30 | 0.30 | 0.30 | 0.00 | 0.00 | 0.00 | 0.636 | 0.237 | 55.27 | 6.9 |
| 23.5 | 0.36 | 0.36 | 0.38 | 0.00 | 0.00 | 0.01 | 0.30 | 0.28 | 0.30 | 0.00 | 0.00 | 0.00 | 0.647 | 0.225 | 53.67 | 6.4 |
| 24.0 | 0.42 | 0.40 | 0.41 | 0.00 | 0.00 | 0.01 | 0.27 | 0.27 | 0.28 | 0.00 | 0.00 | -0.02 | 0.674 | 0.205 | 49.93 | 5.2 |

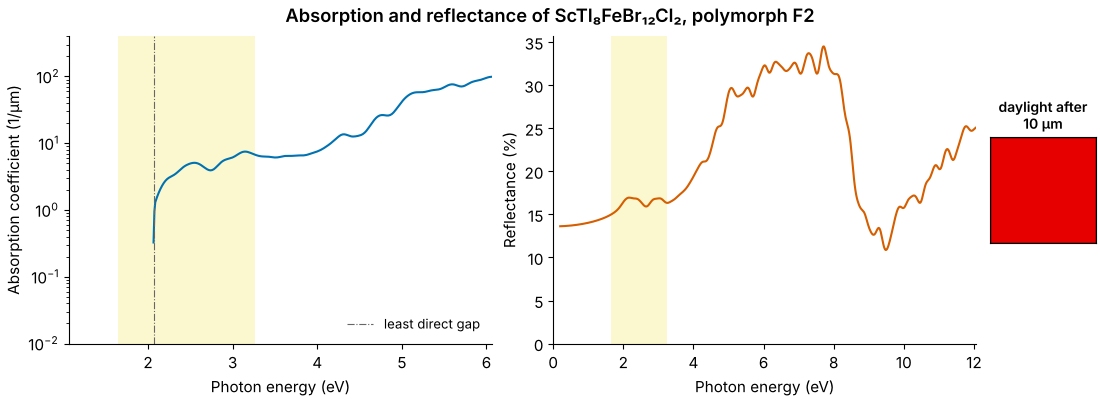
Ordering F2-1 (P-1). The absorption coefficient of the mean permittivity (left), and the reflectance face on as a mean over polarisations, smoothed by 0.05 eV (middle), moved up by 0.55 eV to HSE06's gap. Yellow marks the visible range. The square is the colour of daylight after 10 µm of the crystal, with no loss to reflection.

Daylight that has passed 10 µm of the crystal has the CIELAB coordinates L* 44, a* 86, b* 76, which is red. With no shift it has L* 0, a* 0, b* 0, which is black. Daylight and the eye are the CIE's standards, D65 and the observer of 1931.

These are the most prominent peaks of the mean ε₂ between bands below 12 eV, after smoothing by 0.1 eV. The shares are those of the transitions within 0.25 eV of each, by the shells on which they start and end.

| Energy (eV) | ε₂ | Largest shares |
| --- | --- | --- |
| 3.12 | 1.03 | Br p → Fe d 68%, Br p → Br p 12% and Tl s → Fe d 9% |
| 6.00 | 7.66 | Br p → Tl p 42%, Br p → Sc d 14% and Br p → Br p 11% |
| 10.82 | 3.13 | Br p → Br d 23%, Br p → Tl p 12% and Br p → Br p 12% |

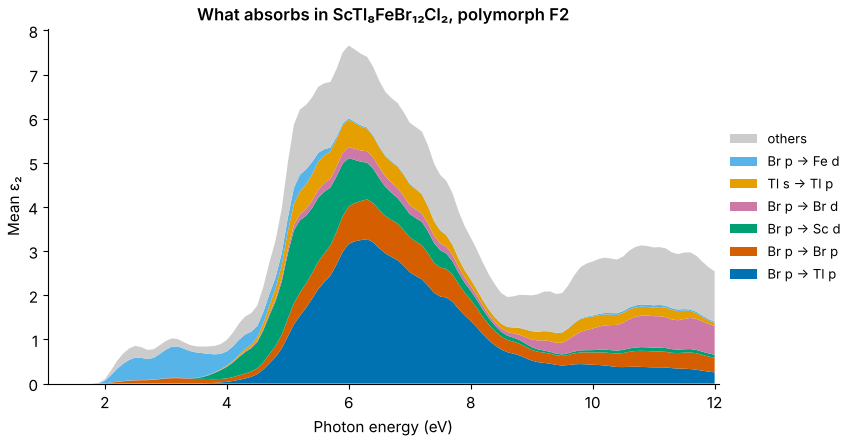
Ordering F2-1 (P-1). The mean ε₂, moved up by 0.55 eV to HSE06's gap, smoothed by 0.1 eV and split by the shells on which its transitions start and end. The shares are those at the coarser mesh's points, by the states' weights in the atoms' spheres.

#### Energy loss and films

A fast electron loses energy in proportion to −Im(1/ε), which peaks at a plasmon, where ε₁ passes through zero. A peak at which ε₁ stays far from zero comes from transitions between bands, and the main plasmon can lie above the range shown. Local fields, which are left out, move such peaks, and transitions above 30 eV count here only by their static part.

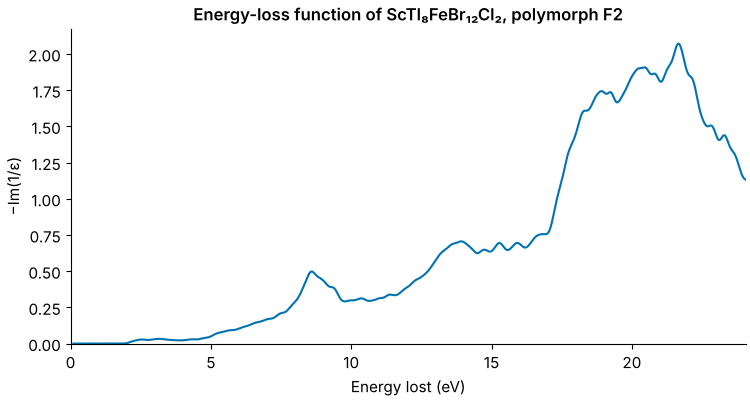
Ordering F2-1 (P-1). The loss function of the mean permittivity, as fast electrons would see it at small angles, moved up by 0.55 eV to HSE06's gap, smoothed by 0.1 eV.

| Peak (eV) | −Im(1/ε) | ε₁ there | ε₂ there |
| --- | --- | --- | --- |
| 21.66 | 2.07 | 0.19 | 0.36 |

A free-standing film of thickness d passes the share |(1 − r²) e^(iδ) / (1 − r² e^(2iδ))|² of the light, with r = (√ε − 1)/(√ε + 1) and δ = 2π √ε d/λ. The table gives it in %, for the mean permittivity.

| Wavelength (nm) | 50 nm | 200 nm | 1000 nm |
| --- | --- | --- | --- |
| 193 | 0.3 | 0.0 | 0.0 |
| 248 | 6.4 | 0.0 | 0.0 |
| 355 | 46.4 | 19.8 | 0.2 |
| 405 | 41.5 | 16.8 | 0.1 |
| 486 | 43.3 | 28.6 | 0.4 |
| 589 | 49.3 | 43.0 | 15.4 |
| 656 | 58.4 | 54.8 | 96.3 |
| 1064 | 77.9 | 83.4 | 86.0 |
| 1550 | 87.9 | 58.2 | 82.5 |
| 2500 | 94.9 | 63.3 | 71.9 |

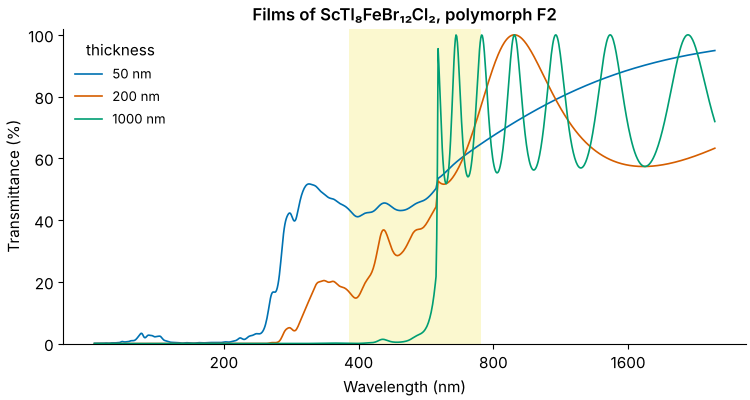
Ordering F2-1 (P-1). The transmittance of free-standing films of fine grains, with their interference fringes, moved up by 0.55 eV to HSE06's gap. Yellow marks the visible range.

#### Refractive index

Under the gap the principal indices are the roots of the tensor's eigenvalues, and the birefringence is the greatest less the least. The lattice's part, which lowers the index in the infrared, is left out.

| Wavelength (nm) | Least | Middle | Greatest | Mean | Birefringence |
| --- | --- | --- | --- | --- | --- |
| 656 | 2.278 | 2.304 | 2.371 | 2.318 | 0.093 |
| 1064 | 2.185 | 2.205 | 2.236 | 2.209 | 0.051 |
| 1550 | 2.165 | 2.184 | 2.211 | 2.186 | 0.046 |
| 2500 | 2.154 | 2.173 | 2.199 | 2.175 | 0.045 |
| 5000 | 2.149 | 2.168 | 2.193 | 2.170 | 0.044 |

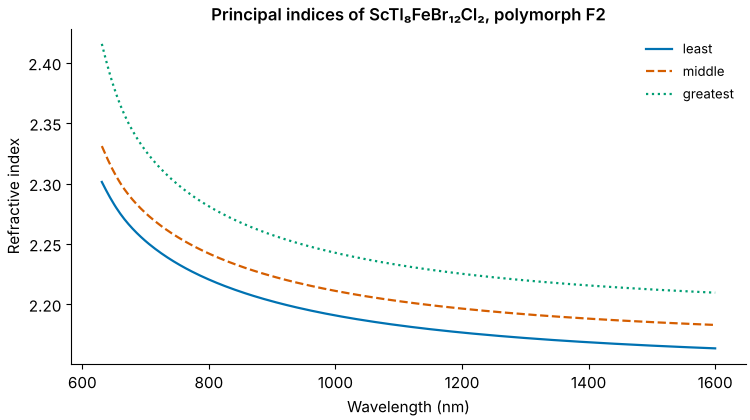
Ordering F2-1 (P-1). The three principal refractive indices where the crystal doesn't absorb by direct transitions, moved up by 0.55 eV to HSE06's gap. The lattice's part is left out.

Up to 1.55 eV the mean permittivity fits Sellmeier's form n² = 3.4693 + 1.2342 λ²/(λ² − 0.14099), with λ in µm, and misses by 3.7e-04 as a root mean square. From it come the group index, n − λ dn/dλ, and the dispersion of the group velocity, λ³/(2πc²) d²n/dλ². The lattice's part, which turns the dispersion negative in the infrared, is left out.

| Wavelength (nm) | Index | Group index | Dispersion (fs²/mm) |
| --- | --- | --- | --- |
| 1064 | 2.209 | 2.300 | 604 |
| 1550 | 2.186 | 2.224 | 332 |
| 2500 | 2.175 | 2.189 | 183 |

#### As a solar absorber

A film of thickness d with a mirror behind it absorbs the share 1 − exp(−2αd) of each energy in the standard spectrum AM1.5G (ASTM G173, 1000 W/m²), which gives its short-circuit current J. Its dark current is taken as the emission of a perfect absorber with its gap of 2.0507 eV, without spin–orbit coupling, at 300 K: J₀ = 2πq (kT)³ (x² + 2x + 2) exp(−x)/(h³c²) = 6.26e-29 mA/cm², with q the electron's charge and x the gap over kT. So a weak edge lowers the current, and isn't allowed to raise the open-circuit voltage, V = kT ln(J/J₀ + 1)/q. The efficiency is the greatest power on the diode's curve, J × V × the fill factor, over the sunlight's. All the sunlight above the gap would give 13.5 mA/cm² and 21.7%, which is Shockley and Queisser's limit. Defects, reflection and transport are left out.

| Thickness (nm) | J (mA/cm²) | Share of the light above the gap (%) | V (V) | Fill factor | Efficiency (%) |
| --- | --- | --- | --- | --- | --- |
| 50 | 4.35 | 32 | 1.717 | 0.923 | 6.9 |
| 100 | 7.11 | 53 | 1.730 | 0.923 | 11.3 |
| 200 | 10.09 | 75 | 1.739 | 0.924 | 16.2 |
| 500 | 12.51 | 93 | 1.744 | 0.924 | 20.1 |
| 1000 | 13.03 | 97 | 1.745 | 0.924 | 21.0 |
| 2000 | 13.14 | 97 | 1.745 | 0.924 | 21.2 |
| 5000 | 13.16 | 98 | 1.745 | 0.924 | 21.2 |

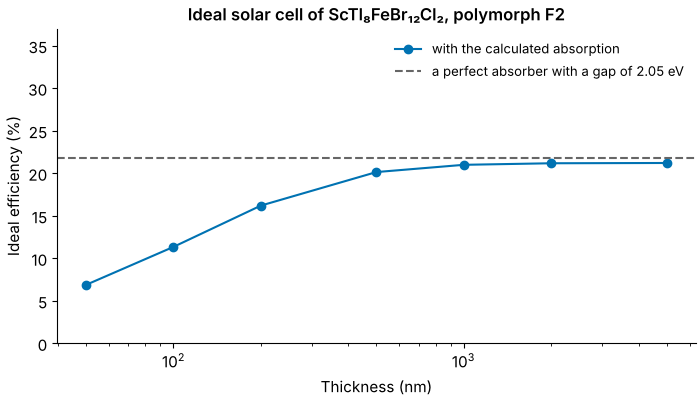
Ordering F2-1 (P-1). An ideal solar cell's efficiency against the film's thickness, with two passes of the light and a perfect absorber's dark current.

#### Error bars

Each value was found again from the coarser mesh's spectrum, and with the gap raised by its own error bar. Its error bar is the root of the sum of the two changes' squares. That covers the sampling of the Brillouin zone alone, and not along a₃, where both meshes have the same count. The last column has each value with r²SCAN+rVV10+U's own gap, and so shows how much it hangs on the functional. Neither covers excitons, local fields or the lattice's motion.

|  | Finer mesh | Coarser mesh | Gap raised by its error bar | ± | With no shift |
| --- | --- | --- | --- | --- | --- |
| Mean electronic permittivity after the shift | 4.703 | 4.677 | 4.674 | 0.039 | 5.066 |
| Least principal permittivity | 4.613 | 4.588 | 4.585 | 0.037 | 4.959 |
| Greatest principal permittivity | 4.802 | 4.842 | 4.772 | 0.050 | 5.186 |
| Mean index at 1064 nm | 2.2087 | 2.2015 | 2.2006 | 0.0109 | 2.3216 |
| Birefringence at 1064 nm without local fields | 0.0505 | 0.0629 | 0.0496 | 0.0124 | 0.0721 |
| Energy at which absorption first reaches 1 per µm (eV) | 2.076 | 2.124 | 2.117 | 0.063 | 1.541 |
| Absorption 0.5 eV above the least direct gap (1/µm) | 5.08 | 4.09 | 5.19 | 1.00 | 3.93 |
| Absorption 1 eV above the least direct gap (1/µm) | 6.86 | 5.89 | 6.98 | 0.97 | 5.55 |
| Ideal solar efficiency of a 500 nm film (%) | 20.14 | 19.32 | 19.29 | 1.18 | 29.25 |
| Ideal solar efficiency of a 2 µm film (%) | 21.18 | 20.96 | 20.23 | 0.97 | 31.52 |
| Solar limit of a perfect absorber with the same gap (%) | 21.73 | 21.73 | 20.69 | 1.05 | 32.07 |
| Reflectance at 589 nm (%) | 16.92 | 16.84 | 16.70 | 0.24 | 16.32 |

The error bar of HSE06's gaps is the 0.0493 eV between its two meshes, and covers the mesh alone.

### Means over the orderings

The weights are scaled to add to one: 0.566 and 0.434. The spread is the weighted standard deviation, and the error bar is the weighted mean of the orderings' own.

|  | F2-121 (P1) | F2-1 (P-1) | Weighted mean | Spread |
| --- | --- | --- | --- | --- |
| Gap in r²SCAN+rVV10+U (eV) | 1.40 | 1.50 | 1.44 | 0.05 |
| Least direct gap in r²SCAN+rVV10+U (eV) | 1.40 | 1.51 | 1.45 | 0.06 |
| Gap in HSE06 (eV) | 1.97 | 2.05 | 2.01 ± 0.05 | 0.04 |
| Least direct gap after the shift (eV) | 1.97 | 2.07 | 2.01 ± 0.05 | 0.05 |
| Change of the gap by spin–orbit coupling (eV) | -0.04 | -0.05 | -0.04 | 0.00 |
| Gap in HSE06 with r²SCAN+U's spin–orbit change (eV) | 1.93 | 2.00 | 1.96 ± 0.05 | 0.04 |
| Mean electronic permittivity after the shift | 4.70 | 4.70 | 4.70 ± 0.04 | 0.00 |
| Most that the missing bands could add to it, by the sum rule | 0.19 | 0.25 | 0.22 | 0.03 |
| Least principal permittivity | 4.62 | 4.61 | 4.61 ± 0.04 | 0.00 |
| Greatest principal permittivity | 4.80 | 4.80 | 4.80 ± 0.05 | 0.00 |
| Mean permittivity with no shift | 5.07 | 5.07 | 5.07 | 0.00 |
| Mean index at 1064 nm | 2.207 | 2.209 | 2.207 ± 0.010 | 0.001 |
| Birefringence at 1064 nm without local fields | 0.048 | 0.051 | 0.049 ± 0.013 | 0.001 |
| Energy at which absorption first reaches 1 per µm (eV) | 2.06 | 2.08 | 2.07 ± 0.06 | 0.01 |
| Absorption 0.5 eV above the least direct gap (1/µm) | 3.9 | 5.1 | 4.4 ± 0.7 | 0.6 |
| Absorption 1 eV above the least direct gap (1/µm) | 6.0 | 6.9 | 6.3 ± 0.9 | 0.4 |
| Ideal solar efficiency of a 500 nm film (%) | 20.4 | 20.1 | 20.3 ± 1.3 | 0.1 |
| Ideal solar efficiency of a 2 µm film (%) | 23.1 | 21.2 | 22.2 ± 1.2 | 0.9 |
| Solar limit of a perfect absorber with the same gap (%) | 23.5 | 21.7 | 22.7 ± 1.0 | 0.9 |
| Reflectance at 589 nm (%) | 16.5 | 16.9 | 16.7 ± 0.2 | 0.2 |

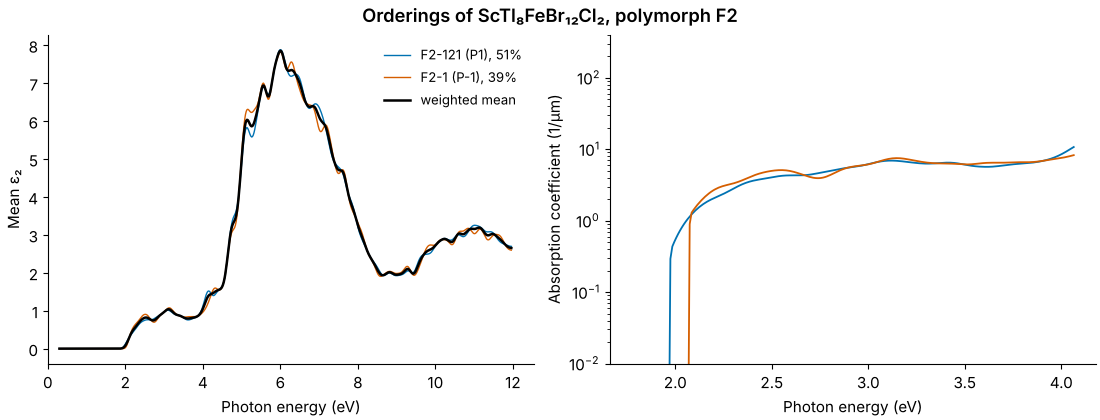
The mean ε₂ of each ordering, with the weight that it stands for at 300 K, and their weighted mean, smoothed by 0.05 eV (left), and each one's absorption near its edge (right). Any shift is each ordering's own.

### Limits

The shift rests on HSE06. Another hybrid can give another gap, which the error bars don't cover.

Local fields differ between the axes, so they can change the birefringence by far more than its error bar here. A self-consistent response to a field includes them, and this spectrum doesn't.

Gaussians at a few k-points give the absorption just above the edge as separate bumps, and what they spill under the least direct gap is cut from ε₂ but kept in ε₁. So the onset and any thin film's efficiency are rough.

Transitions within an open shell (d–d or f–f), which are weak but can set a crystal's colour, aren't described by independent electrons. Nor are the multiplets and the pull of a hole left in such a shell, so an edge that starts on one is rough.



```

with frozen cores the oscillator strengths can add up to more than the valence electrons, as the negative terms from the core's levels are missing
local fields are still left out, and the other values, tables and pictures keep the first bands
```

Further known sources of error: the mesh of k-points or wave vectors; the limited number of empty bands.

## Carrier masses and polarons

The bands are VASP's, in r²SCAN, with a Hubbard U where the polymorph has one.

### Carrier masses and polarons of ScTl8FeBr12Cl2 (F2)

The values are means over the orderings F2-1 (39%) and F2-121 (51%), by the shares that they stand for at 300 K. The other 9% of the polymorph is left out, and may differ. Each is treated as a perfect crystal, so the scattering by disorder among them is left out.

### Ordering F2-1

#### The bands

The cell, in Å, is the one relaxed in r²SCAN+rVV10, with 48 atoms. Tensors below are in its Cartesian frame, directions in square brackets are the nearest short multiples of its vectors, within 8°, and k-points are fractions of its reciprocal vectors.

```
    9.2902    -0.0029     0.0006
    0.0259    12.0993    -0.0165
    0.0264     4.7854    13.4439
```

The density was found in r²SCAN+U without spin–orbit coupling, in VASP 6.6.1 (patched build r8), with plane waves to 500 eV on a 3×3×2 mesh. rVV10, which serves the forces, is left out. U − J is 2.5 eV on Fe d, as fixed by matching HSE06's moment in polymorph F1. The moments were started opposed, as in the lowest of the calculated orders that fit this cell, and the cell ended with 0.0 μB. That state is kept at every temperature.

VASP printed these iterations, with the energy, its change and the residuals:

```
       N       E                     dE             d eps       ncg     rms          rms(c)
DAV:   1     0.810364466423E+04    0.81036E+04   -0.21099E+05 13170   0.176E+03
DAV:   2     0.517815956921E+03   -0.75858E+04   -0.73239E+04 17100   0.774E+02
DAV:   3    -0.113336183143E+04   -0.16512E+04   -0.15374E+04 23475   0.469E+02
DAV:   4    -0.142957328485E+04   -0.29621E+03   -0.28781E+03 24000   0.186E+02
DAV:   5    -0.145404854221E+04   -0.24475E+02   -0.24071E+02 24000   0.620E+01
DAV:   6    -0.145611596636E+04   -0.20674E+01   -0.20400E+01 23670   0.158E+01    0.291E+01
DAV:   7    -0.130929355408E+04    0.14682E+03   -0.10956E+02 18405   0.819E+01    0.162E+01
DAV:   8    -0.130468566845E+04    0.46079E+01   -0.18357E+01 23985   0.540E+01    0.117E+01
DAV:   9    -0.130395682096E+04    0.72885E+00   -0.70088E+00 20430   0.715E+00    0.954E+00
DAV:  10    -0.130394458945E+04    0.12232E-01   -0.38262E+00 20130   0.196E+01    0.564E+00
DAV:  11    -0.130402155766E+04   -0.76968E-01   -0.23897E+00 21540   0.146E+01    0.302E+00
DAV:  12    -0.130392681486E+04    0.94743E-01   -0.59488E-01 22050   0.389E+00    0.201E+00
DAV:  13    -0.130395048993E+04   -0.23675E-01   -0.13606E-01 22035   0.221E+00    0.922E-01
DAV:  14    -0.130395481733E+04   -0.43274E-02   -0.24664E-02 19695   0.126E+00    0.517E-01
DAV:  15    -0.130395941828E+04   -0.46009E-02   -0.17603E-02 19815   0.110E+00    0.250E-01
DAV:  16    -0.130396000854E+04   -0.59026E-03   -0.88988E-03 21165   0.790E-01    0.187E-01
DAV:  17    -0.130395979210E+04    0.21644E-03   -0.13912E-03 17520   0.408E-01    0.134E-01
DAV:  18    -0.130395972119E+04    0.70910E-04   -0.11248E-03 16305   0.211E-01    0.653E-02
DAV:  19    -0.130395969532E+04    0.25875E-04   -0.18852E-04 10530   0.174E-01    0.323E-02
DAV:  20    -0.130395970938E+04   -0.14066E-04   -0.21688E-04 10395   0.113E-01    0.250E-02
DAV:  21    -0.130395967908E+04    0.30308E-04   -0.11212E-04  9600   0.107E-01    0.111E-02
DAV:  22    -0.130395967839E+04    0.68203E-06   -0.14431E-04  9585   0.850E-02    0.115E-02
DAV:  23    -0.130395969132E+04   -0.12927E-04   -0.88869E-05  8760   0.955E-02    0.951E-03
DAV:  24    -0.130395970181E+04   -0.10487E-04   -0.53714E-05  8310   0.672E-02    0.543E-03
DAV:  25    -0.130395971113E+04   -0.93231E-05   -0.41693E-05  7935   0.616E-02
   1 F= -.13039597E+04 E0= -.13039597E+04  d E =-.474119E-96  mag=    -0.0000
```

Transport needs the bands' slopes within a few kT of each edge, which a uniform mesh smooths over where a valley is narrow. So the levels were found on a 6×4×4 mesh, and its spacing was then halved at some of the places where a band bends sharply near an edge, the sharpest first. That gave 72 distinct k-points, 52 of them on the uniform mesh. 60 valence and 10 conduction levels come within 1.2 eV of the edges, and BoltzTraP2 fitted each by a Fourier series that reaches 103 Å in real space.

These are the levels in eV that VASP returned at those k-points, beginning with the nearest to either edge. V1 is the highest valence level and C1 the lowest conduction level.

| k | V3 | V2 | V1 | C1 | C2 | C3 |
| --- | --- | --- | --- | --- | --- | --- |
| (0.5, 0.5, 0) | 0.3100 | 0.3358 | 0.3378 | 1.8667 | 1.8671 | 1.8790 |
| (0, 0, 0.5) | 0.1268 | 0.1652 | 0.1656 | 1.8502 | 1.8509 | 1.8783 |
| (0, 0.5, 0.5) | 0.0847 | 0.1349 | 0.1359 | 1.8507 | 1.8523 | 1.8681 |
| (0, 0, 0.25) | 0.1193 | 0.2003 | 0.2006 | 1.8508 | 1.8514 | 1.8765 |
| (0, 0, 0) | 0.1134 | 0.2234 | 0.2239 | 1.8514 | 1.8520 | 1.8748 |
| (0, 0.5, 0.25) | 0.0710 | 0.1301 | 0.1307 | 1.8516 | 1.8532 | 1.8683 |
| (0, 0.25, 0.5) | 0.1170 | 0.1665 | 0.1671 | 1.8522 | 1.8532 | 1.8733 |
| (0, 0.25, −0.25) | 0.1088 | 0.1476 | 0.1481 | 1.8523 | 1.8533 | 1.8739 |
| (0, 0.5, 0) | 0.0621 | 0.1227 | 0.1231 | 1.8524 | 1.8539 | 1.8686 |
| (0, 0.25, 0.25) | 0.1154 | 0.1707 | 0.1713 | 1.8532 | 1.8542 | 1.8719 |
| (0, 0.25, 0) | 0.1062 | 0.1520 | 0.1523 | 1.8534 | 1.8543 | 1.8724 |
| (0.5, 0.5, 0.125) | 0.2980 | 0.3249 | 0.3267 | 1.8670 | 1.8674 | 1.8797 |
| (0.5, 0.375, 0) | 0.2960 | 0.3217 | 0.3238 | 1.8672 | 1.8675 | 1.8792 |
| (0.5, 0, 0.5) | 0.1729 | 0.2026 | 0.2053 | 1.8644 | 1.8647 | 1.8801 |
| (0.167, 0.5, −0.25) | 0.1219 | 0.1326 | 0.1443 | 1.8645 | 1.8664 | 1.8699 |
| (0.167, 0.5, 0.5) | 0.0866 | 0.1209 | 0.1212 | 1.8648 | 1.8656 | 1.8705 |
| (0.167, 0.5, 0) | 0.1423 | 0.1531 | 0.1551 | 1.8650 | 1.8659 | 1.8702 |
| (0.167, 0.5, 0.25) | 0.1189 | 0.1344 | 0.1456 | 1.8654 | 1.8655 | 1.8708 |
| (0.167, −0.25, 0.25) | 0.1490 | 0.1688 | 0.1949 | 1.8657 | 1.8690 | 1.8713 |
| (0.5, 0, 0.25) | 0.1870 | 0.2084 | 0.2120 | 1.8657 | 1.8661 | 1.8806 |
| (0.5, 0.25, −0.25) | 0.2456 | 0.2688 | 0.2714 | 1.8660 | 1.8664 | 1.8795 |
| (0.167, 0.25, −0.25) | 0.1466 | 0.1681 | 0.1953 | 1.8661 | 1.8684 | 1.8721 |
| (0.167, −0.25, 0.5) | 0.1356 | 0.1600 | 0.2017 | 1.8661 | 1.8684 | 1.8712 |
| (0.167, 0.25, 0.5) | 0.1312 | 0.1622 | 0.2045 | 1.8664 | 1.8678 | 1.8721 |
| (0.5, 0.25, 0.5) | 0.1875 | 0.2206 | 0.2218 | 1.8666 | 1.8671 | 1.8824 |
| (0.167, −0.25, 0) | 0.1446 | 0.1585 | 0.1701 | 1.8667 | 1.8700 | 1.8706 |
| (0.333, −0.25, 0.5) | 0.1678 | 0.2047 | 0.2228 | 1.8667 | 1.8726 | 1.8812 |
| (0.417, 0.375, −0.25) | 0.2637 | 0.2697 | 0.2864 | 1.8667 | 1.8681 | 1.8809 |
| (0.417, 0.375, −0.125) | 0.2845 | 0.2956 | 0.3072 | 1.8667 | 1.8679 | 1.8799 |
| (0.5, 0.375, −0.25) | 0.2654 | 0.2925 | 0.2941 | 1.8667 | 1.8671 | 1.8804 |
| (0.5, 0.375, −0.125) | 0.2916 | 0.3168 | 0.3189 | 1.8667 | 1.8670 | 1.8791 |
| (0.5, 0, 0) | 0.1783 | 0.2100 | 0.2137 | 1.8668 | 1.8673 | 1.8813 |
| (0.167, 0.25, 0) | 0.1431 | 0.1579 | 0.1699 | 1.8670 | 1.8696 | 1.8712 |
| (0.333, 0.25, 0.5) | 0.1644 | 0.2082 | 0.2271 | 1.8670 | 1.8723 | 1.8819 |
| (0.333, −0.25, 0.25) | 0.1997 | 0.2455 | 0.2474 | 1.8671 | 1.8707 | 1.8798 |
| (0.417, 0.375, 0) | 0.2870 | 0.2994 | 0.3096 | 1.8671 | 1.8684 | 1.8799 |
| (0.417, 0.375, −0.375) | 0.2293 | 0.2382 | 0.2586 | 1.8671 | 1.8688 | 1.8826 |
| (0.417, 0.5, 0) | 0.2934 | 0.3164 | 0.3191 | 1.8671 | 1.8675 | 1.8794 |
| (0.167, −0.25, −0.25) | 0.1215 | 0.1418 | 0.1830 | 1.8672 | 1.8692 | 1.8708 |
| (0.5, 0.375, −0.375) | 0.2289 | 0.2614 | 0.2623 | 1.8672 | 1.8676 | 1.8824 |
| (0.333, 0.25, −0.25) | 0.2016 | 0.2439 | 0.2482 | 1.8673 | 1.8705 | 1.8804 |
| (0.167, 0.25, 0.25) | 0.1212 | 0.1426 | 0.1860 | 1.8674 | 1.8688 | 1.8715 |
| (0.417, 0.5, 0.125) | 0.2806 | 0.3066 | 0.3073 | 1.8674 | 1.8678 | 1.8800 |
| (0.417, 0.5, −0.125) | 0.2826 | 0.3045 | 0.3087 | 1.8674 | 1.8678 | 1.8802 |
| (0.5, 0.5, 0.25) | 0.2678 | 0.2980 | 0.2993 | 1.8675 | 1.8680 | 1.8817 |
| (0.167, 0, 0.5) | 0.1566 | 0.1880 | 0.1881 | 1.8676 | 1.8677 | 1.8759 |
| (0.5, 0.25, 0) | 0.2583 | 0.2840 | 0.2866 | 1.8676 | 1.8680 | 1.8799 |
| (0.333, −0.25, −0.25) | 0.1684 | 0.1940 | 0.2090 | 1.8677 | 1.8738 | 1.8822 |
| (0.417, 0.375, 0.125) | 0.2701 | 0.2827 | 0.2937 | 1.8677 | 1.8693 | 1.8811 |
| (0.417, 0.5, −0.25) | 0.2527 | 0.2770 | 0.2817 | 1.8678 | 1.8684 | 1.8821 |
| (0.167, 0, 0.25) | 0.1327 | 0.1993 | 0.2041 | 1.8679 | 1.8684 | 1.8739 |
| (0.333, 0.5, 0) | 0.2484 | 0.2686 | 0.2717 | 1.8679 | 1.8682 | 1.8792 |
| (0.5, 0.25, 0.25) | 0.2185 | 0.2477 | 0.2491 | 1.8679 | 1.8684 | 1.8830 |
| (0.5, 0.5, 0.5) | 0.2186 | 0.2566 | 0.2572 | 1.8679 | 1.8685 | 1.8846 |
| (0.417, 0.375, 0.25) | 0.2429 | 0.2547 | 0.2691 | 1.8679 | 1.8699 | 1.8830 |
| (0.5, 0.375, 0.125) | 0.2791 | 0.3068 | 0.3087 | 1.8679 | 1.8683 | 1.8808 |
| (0.5, 0.5, 0.375) | 0.2346 | 0.2695 | 0.2702 | 1.8679 | 1.8684 | 1.8838 |
| (0.333, 0.25, 0.25) | 0.1674 | 0.1967 | 0.2142 | 1.8680 | 1.8735 | 1.8827 |
| (0.417, 0.5, 0.25) | 0.2515 | 0.2787 | 0.2797 | 1.8680 | 1.8683 | 1.8817 |
| (0.167, 0, −0.25) | 0.1412 | 0.1951 | 0.1995 | 1.8681 | 1.8684 | 1.8737 |
| (0.333, −0.25, 0) | 0.1969 | 0.2383 | 0.2405 | 1.8681 | 1.8719 | 1.8807 |
| (0.417, 0.5, −0.375) | 0.2178 | 0.2479 | 0.2516 | 1.8681 | 1.8688 | 1.8838 |
| (0.5, 0.375, 0.25) | 0.2509 | 0.2816 | 0.2829 | 1.8682 | 1.8687 | 1.8828 |
| (0.333, 0.5, −0.25) | 0.2079 | 0.2290 | 0.2353 | 1.8683 | 1.8689 | 1.8812 |
| (0.333, 0.25, 0) | 0.2003 | 0.2386 | 0.2399 | 1.8684 | 1.8717 | 1.8810 |
| (0.167, 0, 0) | 0.1201 | 0.2064 | 0.2071 | 1.8685 | 1.8688 | 1.8748 |
| (0.333, 0.5, 0.25) | 0.2091 | 0.2313 | 0.2324 | 1.8685 | 1.8687 | 1.8808 |
| (0.333, 0.5, 0.5) | 0.1510 | 0.1817 | 0.1832 | 1.8688 | 1.8693 | 1.8829 |
| (0.333, 0, −0.25) | 0.1797 | 0.1870 | 0.1925 | 1.8695 | 1.8718 | 1.8812 |
| (0.333, 0, 0.5) | 0.1872 | 0.1952 | 0.1981 | 1.8696 | 1.8697 | 1.8812 |
| (0.333, 0, 0.25) | 0.1747 | 0.1935 | 0.1977 | 1.8697 | 1.8716 | 1.8820 |
| (0.333, 0, 0) | 0.1603 | 0.1813 | 0.1813 | 1.8718 | 1.8720 | 1.8819 |

BoltzTraP2 returned 0.3375 eV for the valence band's top and 1.8502 eV for the conduction band's bottom. Their difference is a gap of 1.513 eV, against 1.011 eV in the run that relaxed the cell, which had rVV10 and other settings, and no Hubbard term. The gap is left as it is, with no hybrid's correction.

A series can swing between its points, so 40 further k-points beside the edges were calculated and kept out of the fit:

| k | V1 calculated | V1 fitted | C1 calculated | C1 fitted |
| --- | --- | --- | --- | --- |
| (−0.007, 0.007, −0.018) | 0.2234 | 0.2235 | 1.8514 | 1.8515 |
| (0.019, −0.039, −0.013) | 0.2217 | 0.2211 | 1.8516 | 1.8519 |
| (−0.047, −0.024, 0.048) | 0.2202 | 0.2194 | 1.8533 | 1.8538 |
| (0.038, −0.102, 0.088) | 0.1998 | 0.1989 | 1.8523 | 1.8532 |
| (−0.007, 0.007, 0.232) | 0.2048 | 0.2042 | 1.8509 | 1.8509 |
| (0.019, −0.039, 0.237) | 0.1944 | 0.1958 | 1.8510 | 1.8513 |
| (−0.047, −0.024, 0.298) | 0.1881 | 0.1890 | 1.8525 | 1.8529 |
| (0.038, −0.102, 0.338) | 0.1718 | 0.1736 | 1.8514 | 1.8523 |
| (−0.007, 0.007, 0.482) | 0.1662 | 0.1661 | 1.8502 | 1.8503 |
| (0.019, −0.039, 0.487) | 0.1675 | 0.1669 | 1.8504 | 1.8507 |
| (−0.047, −0.024, −0.452) | 0.1759 | 0.1741 | 1.8522 | 1.8528 |
| (0.038, −0.102, −0.412) | 0.1904 | 0.1861 | 1.8515 | 1.8523 |
| (−0.007, −0.493, 0.232) | 0.1307 | 0.1298 | 1.8517 | 1.8517 |
| (0.019, 0.461, 0.237) | 0.1311 | 0.1304 | 1.8522 | 1.8523 |
| (−0.047, 0.476, 0.298) | 0.1346 | 0.1302 | 1.8527 | 1.8529 |
| (0.038, 0.398, 0.338) | 0.1377 | 0.1411 | 1.8532 | 1.8536 |
| (−0.007, −0.493, 0.482) | 0.1357 | 0.1357 | 1.8507 | 1.8508 |
| (0.019, 0.461, 0.487) | 0.1368 | 0.1364 | 1.8511 | 1.8512 |
| (−0.047, 0.476, −0.452) | 0.1390 | 0.1353 | 1.8523 | 1.8526 |
| (0.038, 0.398, −0.412) | 0.1500 | 0.1459 | 1.8526 | 1.8529 |
| (0.326, −0.493, −0.018) | 0.2665 | 0.2663 | 1.8679 | 1.8680 |
| (0.352, 0.461, −0.013) | 0.2844 | 0.2847 | 1.8677 | 1.8678 |
| (0.286, 0.476, 0.048) | 0.2366 | 0.2331 | 1.8682 | 1.8688 |
| (0.371, 0.398, 0.088) | 0.2815 | 0.2810 | 1.8676 | 1.8678 |
| (0.493, 0.257, −0.018) | 0.2908 | 0.2904 | 1.8676 | 1.8676 |
| (−0.481, 0.211, −0.013) | 0.2711 | 0.2717 | 1.8671 | 1.8671 |
| (0.453, 0.226, 0.048) | 0.2710 | 0.2681 | 1.8676 | 1.8674 |
| (−0.462, 0.148, 0.088) | 0.2353 | 0.2340 | 1.8671 | 1.8669 |
| (0.493, 0.257, −0.268) | 0.2698 | 0.2695 | 1.8662 | 1.8662 |
| (−0.481, 0.211, −0.263) | 0.2584 | 0.2594 | 1.8656 | 1.8654 |
| (0.453, 0.226, −0.202) | 0.2732 | 0.2697 | 1.8661 | 1.8659 |
| (−0.462, 0.148, −0.162) | 0.2501 | 0.2499 | 1.8661 | 1.8660 |
| (0.493, −0.493, −0.018) | 0.3373 | 0.3373 | 1.8668 | 1.8667 |
| (−0.481, 0.461, −0.013) | 0.3352 | 0.3352 | 1.8667 | 1.8667 |
| (0.453, 0.476, 0.048) | 0.3292 | 0.3290 | 1.8671 | 1.8671 |
| (−0.462, 0.398, 0.088) | 0.3155 | 0.3159 | 1.8672 | 1.8672 |
| (0.493, −0.493, 0.232) | 0.3036 | 0.3036 | 1.8674 | 1.8674 |
| (−0.481, 0.461, 0.237) | 0.2983 | 0.2984 | 1.8676 | 1.8676 |
| (0.453, 0.476, 0.298) | 0.2797 | 0.2791 | 1.8681 | 1.8682 |
| (−0.462, 0.398, 0.338) | 0.2658 | 0.2646 | 1.8677 | 1.8675 |

Over all the bands, weighted by how near each level is to its edge, the root mean square miss is 1.8 meV, or 7% of kT at 300 K. The series doesn't overshoot the calculated edges.

#### Valleys and band edges

A valley is a minimum of a band's distance from the gap. Minima with a barrier of under 15 meV between them count as one valley, which is placed at a point of symmetry if it holds one, and its depth is that of its lowest point. These lie within 0.3 eV of their edge. Copies are those that symmetry makes, less any that are joined in that way, and more copies or bands hold more carriers at the same energy. Each band here holds one electron to a cell, since the two spins are counted apart.

| Carriers | k | Depth (eV) | Copies | Bands |
| --- | --- | --- | --- | --- |
| holes | (0.5, 0.5, 0) | 0.000 | 1 | 2 |
| holes | (0.5, 0.5, 0) | 0.028 | 1 | 2 |
| holes | (0, 0, 0) | 0.114 | 1 | 1 |
| holes | (0.5, 0, 0) | 0.169 | 1 | 2 |
| holes | (0.5, 0.5, 0.5) | 0.211 | 1 | 2 |
| holes | (0.5, 0, 0.5) | 0.237 | 1 | 1 |
| holes | (0.479, 0.25, 0.5) | 0.239 | 2 | 1 |
| holes | (0.5, 0.25, 0.5) | 0.259 | 2 | 2 |
| electrons | (0, 0, 0.5) | 0.000 | 1 | 2 |
| electrons | (0, 0.5, 0.5) | 0.017 | 1 | 2 |
| electrons | (0, 0.5, 0.5) | 0.067 | 1 | 2 |
| electrons | (0.271, −0.444, 0.028) | 0.128 | 2 | 2 |

The highest valence band is 0.22 eV wide among the calculated points, and the lowest conduction band 0.02 eV.

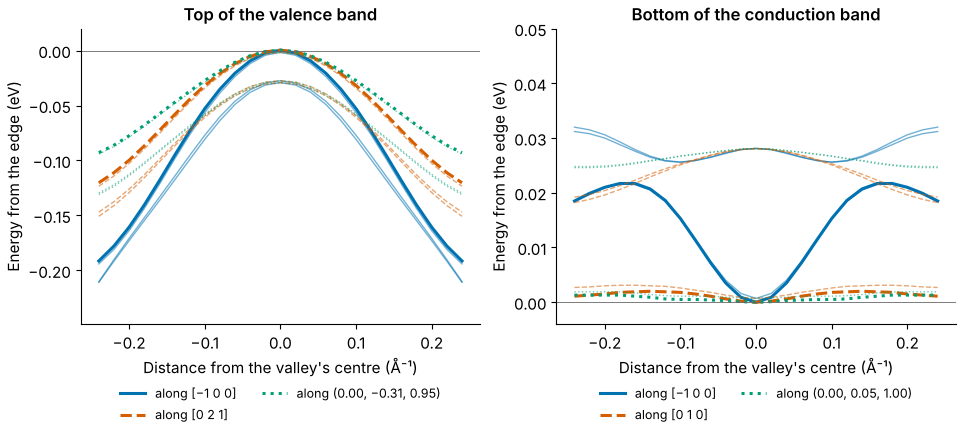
The interpolated bands of ordering F2-1 of ScTl8FeBr12Cl2 (F2) near each edge, in r²SCAN+U, along the three principal axes of that side's conductivity. Thick lines are the band at the edge, and thin ones any of the next three that come into view. The two panels have their own scales.

The band at the holes' edge, in eV from that edge, through k = (0.5, 0.5, 0):

| Distance (Å⁻¹) | Along [−1 0 0] | Along [0 2 1] | Along (0.00, −0.31, 0.95) |
| --- | --- | --- | --- |
| −0.24 | −0.1914 | −0.1203 | −0.0929 |
| −0.22 | −0.1778 | −0.1111 | −0.0861 |
| −0.20 | −0.1607 | −0.0998 | −0.0775 |
| −0.18 | −0.1406 | −0.0868 | −0.0679 |
| −0.16 | −0.1185 | −0.0728 | −0.0576 |
| −0.14 | −0.0956 | −0.0584 | −0.0473 |
| −0.12 | −0.0734 | −0.0445 | −0.0371 |
| −0.10 | −0.0529 | −0.0318 | −0.0273 |
| −0.08 | −0.0352 | −0.0209 | −0.0184 |
| −0.06 | −0.0206 | −0.0119 | −0.0106 |
| −0.04 | −0.0094 | −0.0053 | −0.0047 |
| −0.02 | −0.0022 | −0.0011 | −0.0009 |
| 0.00 | 0.0003 | 0.0003 | 0.0003 |
| 0.02 | −0.0022 | −0.0011 | −0.0009 |
| 0.04 | −0.0094 | −0.0053 | −0.0047 |
| 0.06 | −0.0206 | −0.0119 | −0.0106 |
| 0.08 | −0.0352 | −0.0209 | −0.0184 |
| 0.10 | −0.0529 | −0.0318 | −0.0273 |
| 0.12 | −0.0734 | −0.0445 | −0.0371 |
| 0.14 | −0.0956 | −0.0584 | −0.0473 |
| 0.16 | −0.1185 | −0.0728 | −0.0576 |
| 0.18 | −0.1406 | −0.0868 | −0.0679 |
| 0.20 | −0.1607 | −0.0998 | −0.0775 |
| 0.22 | −0.1778 | −0.1111 | −0.0861 |
| 0.24 | −0.1914 | −0.1203 | −0.0929 |

Its rise is its mean move away from the gap at ±0.04 Å⁻¹, and a parabola has m/mₑ = 3.81 eV Å² × k² over that rise. These masses are the fitted series' at this one point, and the next section's average over all the warm carriers.

| Along | Rise (meV) | Mass (mₑ) |
| --- | --- | --- |
| [−1 0 0] | 9.70 | 0.63 |
| [0 2 1] | 5.60 | 1.1 |
| (0.00, −0.31, 0.95) | 5.00 | 1.2 |

The band at the electrons' edge, in eV from that edge, through k = (0, 0, 0.5):

| Distance (Å⁻¹) | Along [−1 0 0] | Along [0 1 0] | Along (0.00, 0.05, 1.00) |
| --- | --- | --- | --- |
| −0.24 | 0.0185 | 0.0011 | 0.0013 |
| −0.22 | 0.0199 | 0.0013 | 0.0013 |
| −0.20 | 0.0210 | 0.0015 | 0.0013 |
| −0.18 | 0.0217 | 0.0018 | 0.0013 |
| −0.16 | 0.0217 | 0.0019 | 0.0011 |
| −0.14 | 0.0207 | 0.0020 | 0.0009 |
| −0.12 | 0.0186 | 0.0019 | 0.0006 |
| −0.10 | 0.0153 | 0.0018 | 0.0005 |
| −0.08 | 0.0113 | 0.0015 | 0.0005 |
| −0.06 | 0.0072 | 0.0011 | 0.0004 |
| −0.04 | 0.0035 | 0.0006 | 0.0003 |
| −0.02 | 0.0009 | 0.0002 | 0.0001 |
| 0.00 | 0.0000 | 0.0000 | 0.0000 |
| 0.02 | 0.0009 | 0.0002 | 0.0001 |
| 0.04 | 0.0035 | 0.0006 | 0.0003 |
| 0.06 | 0.0072 | 0.0011 | 0.0004 |
| 0.08 | 0.0113 | 0.0015 | 0.0005 |
| 0.10 | 0.0153 | 0.0018 | 0.0005 |
| 0.12 | 0.0186 | 0.0019 | 0.0006 |
| 0.14 | 0.0207 | 0.0020 | 0.0009 |
| 0.16 | 0.0217 | 0.0019 | 0.0011 |
| 0.18 | 0.0217 | 0.0018 | 0.0013 |
| 0.20 | 0.0210 | 0.0015 | 0.0013 |
| 0.22 | 0.0199 | 0.0013 | 0.0013 |
| 0.24 | 0.0185 | 0.0011 | 0.0013 |

Its rises and masses are found in the same way. A rise that is smaller than the fit's miss gives only a rough mass.

| Along | Rise (meV) | Mass (mₑ) |
| --- | --- | --- |
| [−1 0 0] | 3.50 | 1.7 |
| [0 1 0] | 0.60 | 10 |
| (0.00, 0.05, 1.00) | 0.30 | 20 |

#### Effective masses

The mass that counts for conduction averages over every valley and band that the carriers occupy. With one time τ between collisions, σ = ne²τ/m, so the calculated σ/τ and n give the tensor 1/m without any knowledge of τ.

For holes at 300 K, BoltzTraP2 returned these densities and conductivities, with σ/τ in 10¹⁶ S/(m s):

| Fermi level into the band (eV) | Holes per cm³ | xx | xy | xz | yy | yz | zz |
| --- | --- | --- | --- | --- | --- | --- | --- |
| −0.210 | 1.30×10¹⁶ | 0.0390 | 0.0003 | 0.0002 | 0.0197 | 0.0009 | 0.0174 |
| −0.190 | 2.83×10¹⁶ | 0.0845 | 0.0005 | 0.0004 | 0.0428 | 0.0019 | 0.0377 |
| −0.170 | 6.13×10¹⁶ | 0.1832 | 0.0012 | 0.0008 | 0.0927 | 0.0041 | 0.0818 |
| −0.150 | 1.33×10¹⁷ | 0.3970 | 0.0026 | 0.0017 | 0.2008 | 0.0088 | 0.1772 |
| −0.130 | 2.88×10¹⁷ | 0.8597 | 0.0055 | 0.0037 | 0.4348 | 0.0190 | 0.3836 |
| −0.110 | 6.22×10¹⁷ | 1.8593 | 0.0119 | 0.0080 | 0.9403 | 0.0409 | 0.8294 |
| −0.090 | 1.34×10¹⁸ | 4.0109 | 0.0253 | 0.0172 | 2.0280 | 0.0878 | 1.7878 |
| −0.070 | 2.89×10¹⁸ | 8.6054 | 0.0528 | 0.0369 | 4.3496 | 0.1860 | 3.8295 |
| −0.050 | 6.16×10¹⁸ | 18.2579 | 0.1056 | 0.0777 | 9.2215 | 0.3844 | 8.0973 |
| −0.030 | 1.29×10¹⁹ | 37.9050 | 0.1934 | 0.1587 | 19.1144 | 0.7547 | 16.6936 |
| −0.010 | 2.63×10¹⁹ | 75.7309 | 0.2955 | 0.3065 | 38.0675 | 1.3421 | 32.9040 |
| +0.010 | 5.12×10¹⁹ | 142.6530 | 0.3026 | 0.5394 | 71.2724 | 1.9809 | 60.4960 |
| +0.030 | 9.43×10¹⁹ | 248.9190 | 0.0092 | 0.8339 | 123.0380 | 1.9596 | 101.4840 |

Between those rows, the 1.0×10¹⁷ holes per cm³ of a net doping of 10¹⁷ have this σ/τ, in the same unit:

```
    0.2991     0.0019     0.0013
    0.0019     0.1513     0.0066
    0.0013     0.0066     0.1335
```

Dividing by ne²/mₑ = 0.2818, also in that unit, gives 1/m in 1/mₑ:

```
    1.061     0.007     0.005
    0.007     0.537     0.023
    0.005     0.023     0.474
```

Its principal masses are 0.94 along [1 0 0], 1.8 along [0 2 1] and 2.1 along (0.00, −0.31, 0.95). The conductivity mass of grains side by side is their harmonic mean, 1.45 mₑ. The Fermi level lies 0.157 eV from the edge, inside the gap, where one parabolic band of free electrons would hold 5.70×10¹⁶ per cm³. The density-of-states mass is therefore (1.00×10¹⁷/5.70×10¹⁶)^(2/3) = 1.45 mₑ.

With four different tenths of the k-points left out of the fit, though never the two at the edges, the conductivity mass is 1.439, 1.451, 1.439 and 1.451. Its largest change, 0.0093 mₑ, is taken as the error from the sampling.

For electrons at 300 K, BoltzTraP2 returned these densities and conductivities, with σ/τ in 10¹⁶ S/(m s):

| Fermi level into the band (eV) | Electrons per cm³ | xx | xy | xz | yy | yz | zz |
| --- | --- | --- | --- | --- | --- | --- | --- |
| −0.303 | 1.04×10¹⁶ | 0.0011 | 0.0000 | 0.0000 | 0.0001 | 0.0000 | 0.0000 |
| −0.283 | 2.25×10¹⁶ | 0.0023 | 0.0000 | 0.0000 | 0.0002 | 0.0000 | 0.0000 |
| −0.263 | 4.88×10¹⁶ | 0.0050 | 0.0000 | 0.0000 | 0.0003 | 0.0000 | 0.0001 |
| −0.243 | 1.06×10¹⁷ | 0.0109 | 0.0000 | 0.0000 | 0.0007 | 0.0000 | 0.0002 |
| −0.223 | 2.29×10¹⁷ | 0.0236 | −0.0001 | 0.0000 | 0.0016 | −0.0001 | 0.0003 |
| −0.203 | 4.97×10¹⁷ | 0.0511 | −0.0001 | 0.0000 | 0.0034 | −0.0001 | 0.0007 |
| −0.183 | 1.08×10¹⁸ | 0.1108 | −0.0002 | 0.0000 | 0.0073 | −0.0003 | 0.0015 |
| −0.163 | 2.34×10¹⁸ | 0.2399 | −0.0005 | 0.0001 | 0.0158 | −0.0006 | 0.0034 |
| −0.143 | 5.06×10¹⁸ | 0.5188 | −0.0011 | 0.0002 | 0.0343 | −0.0014 | 0.0073 |
| −0.123 | 1.09×10¹⁹ | 1.1188 | −0.0024 | 0.0004 | 0.0741 | −0.0030 | 0.0157 |
| −0.103 | 2.36×10¹⁹ | 2.3985 | −0.0052 | 0.0008 | 0.1594 | −0.0065 | 0.0337 |
| −0.083 | 5.06×10¹⁹ | 5.0776 | −0.0110 | 0.0016 | 0.3402 | −0.0139 | 0.0717 |

Between those rows, the 1.0×10¹⁷ electrons per cm³ of a net doping of 10¹⁷ have this σ/τ, in the same unit:

```
    0.010285    -0.000022     0.000003
   -0.000022     0.000679    -0.000028
    0.000003    -0.000028     0.000144
```

Dividing by ne²/mₑ = 0.2818, also in that unit, gives 1/m in 1/mₑ:

```
    0.03650    -0.00008     0.00001
   -0.00008     0.00241    -0.00010
    0.00001    -0.00010     0.00051
```

Its principal masses are 27 along [1 0 0], over 30 along [0 1 0] and over 30 along (0.00, 0.05, 1.00). The conductivity mass of grains side by side is their harmonic mean, 76.1 mₑ, which says only that the band is flat and its carriers are localised. The Fermi level lies 0.244 eV from the edge, inside the gap, where one parabolic band of free electrons would hold 1.98×10¹⁵ per cm³. The density-of-states mass is therefore (1.00×10¹⁷/1.98×10¹⁵)^(2/3) = 13.7 mₑ.

With four different tenths of the k-points left out of the fit, though never the two at the edges, the conductivity mass is 78.41, 77.66, 79.90 and 78.21. Its largest change, 3.8 mₑ, is taken as the error from the sampling. BoltzTraP2's four fits and sums, for both carriers, took 29 s on 4 CPUs (Intel Xeon).

Hotter carriers reach further from the edge, where a band is no longer a parabola and other valleys begin:

| Carriers | T (K) | Lightest | Middle | Heaviest | Conductivity mass | Density-of-states mass |
| --- | --- | --- | --- | --- | --- | --- |
| holes | 300 | 0.942 | 1.84 | 2.15 | 1.45 | 1.45 |
| holes | 600 | 1.84 | 3.91 | 5.13 | 3.02 | 2.20 |
| holes | 900 | 3.03 | 6.60 | 9.26 | 5.09 | 2.67 |
| electrons | 300 | 27.4 | over 30 | over 30 | over 30 | 13.7 |
| electrons | 600 | over 30 | over 30 | over 30 | over 30 | 9.49 |
| electrons | 900 | over 30 | over 30 | over 30 | over 30 | 7.42 |

#### Polarons

A carrier in a polar crystal polarises the ions round it, and drags that cloud along. The coupling comes from the gap between the electronic permittivity ε∞ and the static one ε₀, which were calculated with the infrared response:

```
    4.616     0.000     0.000
    0.000     4.574    -0.062
    0.000    -0.062     4.372
```

```
   16.067     0.004    -0.002
    0.004    19.508    -0.775
   -0.002    -0.775    13.714
```

For long waves along x, y and z the longitudinal modes are the zeros of ε(ω), and each contributes a part of 1/ε∞ − 1/ε₀, here divided by three for the mean over the directions. The strongest are:

| Wave along | Energy (meV) | Frequency (THz) | Part of 1/ε∞ − 1/ε₀ |
| --- | --- | --- | --- |
| x | 11.7 | 2.83 | 0.0155 |
| x | 30.0 | 7.25 | 0.0118 |
| z | 8.8 | 2.12 | 0.0112 |
| y | 12.5 | 3.03 | 0.0069 |
| y | 30.2 | 7.30 | 0.0069 |
| y | 9.2 | 2.22 | 0.0060 |
| z | 12.1 | 2.91 | 0.0057 |
| y | 14.5 | 3.52 | 0.0056 |
| x | 23.8 | 5.75 | 0.0055 |
| z | 28.5 | 6.89 | 0.0050 |
| x | 12.3 | 2.97 | 0.0049 |
| y | 39.3 | 9.51 | 0.0047 |
| z | 12.4 | 3.00 | 0.0047 |
| z | 29.6 | 7.16 | 0.0043 |
| y | 10.7 | 2.59 | 0.0040 |
| z | 39.0 | 9.44 | 0.0035 |
| x | 9.2 | 2.22 | 0.0032 |
| y | 11.4 | 2.75 | 0.0026 |
| y | 9.4 | 2.28 | 0.0025 |
| z | 13.7 | 3.31 | 0.0025 |
| z | 9.7 | 2.34 | 0.0024 |
| y | 12.1 | 2.93 | 0.0021 |
| x | 10.9 | 2.64 | 0.0021 |
| z | 25.7 | 6.22 | 0.0021 |
| z | 15.4 | 3.72 | 0.0019 |
| x | 17.6 | 4.26 | 0.0017 |
| y | 28.6 | 6.91 | 0.0017 |
| z | 9.4 | 2.28 | 0.0015 |
| y | 25.4 | 6.15 | 0.0015 |
| y | 22.7 | 5.48 | 0.0015 |

All of them add up to 0.1592. They are replaced by the one phonon that a slow carrier would absorb as often, which is 13.6 meV at 300 K.

The electrons have a mass over 30, so they are localised already, and the models of a polaron and a hydrogen-like dopant don't apply to them.

For holes, with their conductivity mass at 300 K, Fröhlich's coupling is α = (1/ε∞ − 1/ε₀) √(m Ry/ħω) = 0.1592 × √(1.45 × 13.606/0.0136) = 6.06. Feynman's model ties the carrier by a spring to a second particle that stands for the cloud, and chooses its two frequencies v and w, in units of ω, to make the energy least. At 0 K they are 4.72 and 1.86, which binds the polaron by 92.3 meV. At 300 K the free energy is least for 17.27 and 9.77. The length √(ħ/mω) is 19.7 Å, so the radius is 19.7 × √(3v/(2(v² − w²))) = 7.0 Å. That is only a few atoms, so the continuum is marginal. The mass rises by a factor of about (v/w)² = 3.12, and Hellwarth and Biaggio's formula gives a mobility of 1.9 cm²/(V s).

| Carriers | T (K) | Phonon (meV) | α | v | w | Radius (Å) | Mobility (cm²/(V s)) |
| --- | --- | --- | --- | --- | --- | --- | --- |
| holes | 300 | 13.6 | 6.06 | 17.27 | 9.77 | 7.0 | 1.9 |
| holes | 600 | 13.6 | 6.07 | 30.76 | 21.11 | 6.0 | 1.7 |
| holes | 900 | 13.5 | 6.07 | 44.19 | 32.81 | 5.4 | 1.6 |

The model takes one round, parabolic band, with its mass at 300 K in every row, and one phonon, and leaves out the short-range pull of the lattice, which can trap a carrier even where the radius is large.

#### The undoped crystal, and its dopants

A band holds carriers as N = 2(m kT/2πħ²)^(3/2) levels at its edge would, with m the density-of-states mass above. Heat then excites nᵢ = √(N_c N_v) exp(−E_g/2kT) of each kind. The gap is 1.513 eV, as these bands have it, and is kept at its value for atoms at rest.

| T (K) | N_c (per cm³) | N_v (per cm³) | E_g/2kT | nᵢ (per cm³) | Fermi level above the valence top (eV) |
| --- | --- | --- | --- | --- | --- |
| 300 | 1.27×10²¹ | 4.40×10¹⁹ | 29.26 | 4.64×10⁷ | 0.713 |
| 600 | 2.07×10²¹ | 2.31×10²⁰ | 14.63 | 3.07×10¹⁴ | 0.700 |
| 900 | 2.63×10²¹ | 5.70×10²⁰ | 9.75 | 7.12×10¹⁶ | 0.697 |

A singly charged acceptor that kept the band's shape would hold one of its holes as a hydrogen atom does. With the mean static permittivity of 16.43, it is bound by 13.606 eV × 1.45/16.43² = 73.0 meV, at a radius of 0.529 Å × 16.43/1.45 = 6.0 Å.

Doping fills the band, which moves the absorption edge up once the Fermi level is inside it, and the free carriers reflect light below their plasma energy ħ√((σ/τ)/(ε_vac ε∞)), where ε_vac is the vacuum's permittivity. Carriers with a mass over 3 are left out. With a mean ε∞ of 4.52, at 300 K:

| Carriers | Per cm³ | Fermi level into the band (eV) | Mean σ/τ (10¹⁶ S/(m s)) | Plasma energy (eV) |
| --- | --- | --- | --- | --- |
| holes | 10¹⁸ | −0.098 | 1.94 | 0.0145 |
| holes | 10¹⁹ | −0.037 | 19.1 | 0.0455 |
| holes | 10²⁰ | +0.032 | 166 | 0.134 |
| holes | 10²¹ | +0.136 | 653 | 0.266 |

#### The Hall effect

With one kind of carrier alone, a Hall measurement gives n/r in place of the carriers' density n. With one time between collisions, the factor r is 1 for a single parabolic band, and departs from it where bands are warped or where light and heavy carriers conduct together. The sums were taken on a mesh of 55×45×35. For each carrier, S is the sum of v²(−∂f/∂E) along an axis, in 1/mₑ, and A is that of the slopes times the band's curvature in the plane of two axes, in 1/mₑ². For a field along axis 3, r₃ = A₁₂/(S₁S₂), and likewise for the others. None is given where the carriers would have to move along an axis with a mass over 3, since they would hop. A time that changes with energy would raise r.

For holes, axes 1, 2 and 3 lie along [−1 0 0], [0 2 1] and (0.00, −0.31, 0.95).

| T (K) | Per cm³ | S₁ | S₂ | S₃ | A₂₃ | A₁₃ | A₁₂ | r₁ | r₂ | r₃ |
| --- | --- | --- | --- | --- | --- | --- | --- | --- | --- | --- |
| 300 | 10¹⁷ | 1.062 | 0.5445 | 0.4659 | 0.2967 | 0.5382 | 0.6212 | 1.17 | 1.09 | 1.07 |
| 300 | 10¹⁹ | 1.046 | 0.5339 | 0.4557 | 0.2862 | 0.5195 | 0.6017 | 1.18 | 1.09 | 1.08 |
| 300 | 10²⁰ | 0.9307 | 0.4554 | 0.3817 | 0.2148 | 0.3924 | 0.4664 | 1.24 | 1.10 | 1.10 |
| 600 | 10¹⁷ | 0.5429 | 0.2461 | 0.2047 | 0.09435 | 0.1748 | 0.2029 | 1.89 | 1.57 | 1.52 |
| 600 | 10¹⁹ | 0.5387 | 0.2437 | 0.2026 | 0.09272 | 0.1719 | 0.1995 | 1.90 | 1.57 | 1.52 |
| 600 | 10²⁰ | 0.5036 | 0.2237 | 0.1852 | 0.07963 | 0.1484 | 0.1722 | 1.95 | 1.59 | 1.53 |
| 900 | 10¹⁷ | 0.3304 | 0.1423 | 0.1171 | 0.04110 | 0.07969 | 0.08807 | 2.51 | 2.06 | 1.87 |
| 900 | 10¹⁹ | 0.3289 | 0.1415 | 0.1165 | 0.04068 | 0.07893 | 0.08716 | 2.52 | 2.06 | 1.87 |
| 900 | 10²⁰ | 0.3160 | 0.1350 | 0.1109 | 0.03708 | 0.07248 | 0.07944 | 2.53 | 2.07 | 1.86 |

### Ordering F2-121

#### The bands

The cell, in Å, is the one relaxed in r²SCAN+rVV10, with 48 atoms. Tensors below are in its Cartesian frame, directions in square brackets are the nearest short multiples of its vectors, within 8°, and k-points are fractions of its reciprocal vectors.

```
    9.2946    -0.0074     0.0009
    0.0285    12.0544    -0.0139
    0.0112     4.7531    13.4999
```

The density was found in r²SCAN+U without spin–orbit coupling, in VASP 6.6.1 (patched build r8), with plane waves to 500 eV on a 3×3×2 mesh. rVV10, which serves the forces, is left out. U − J is 2.5 eV on Fe d, as fixed by matching HSE06's moment in polymorph F1. The moments were started opposed, as in the lowest of the calculated orders that fit this cell, though those were compared in another arrangement of the atoms, and the cell ended with 0.0 μB. That state is kept at every temperature.

VASP printed these iterations, with the energy, its change and the residuals:

```
       N       E                     dE             d eps       ncg     rms          rms(c)
DAV:   1     0.809043176623E+04    0.80904E+04   -0.21106E+05 13170   0.176E+03
DAV:   2     0.512766391289E+03   -0.75777E+04   -0.73136E+04 16950   0.771E+02
DAV:   3    -0.113749925369E+04   -0.16503E+04   -0.15383E+04 23550   0.472E+02
DAV:   4    -0.143008496437E+04   -0.29259E+03   -0.28429E+03 24000   0.184E+02
DAV:   5    -0.145407406606E+04   -0.23989E+02   -0.23594E+02 24000   0.617E+01
DAV:   6    -0.145610547745E+04   -0.20314E+01   -0.20041E+01 23730   0.157E+01    0.293E+01
DAV:   7    -0.130906720856E+04    0.14704E+03   -0.11179E+02 18330   0.838E+01    0.163E+01
DAV:   8    -0.130459962621E+04    0.44676E+01   -0.18771E+01 23970   0.570E+01    0.117E+01
DAV:   9    -0.130384716914E+04    0.75246E+00   -0.72106E+00 20085   0.751E+00    0.955E+00
DAV:  10    -0.130384640561E+04    0.76354E-03   -0.37855E+00 20415   0.206E+01    0.572E+00
DAV:  11    -0.130389400212E+04   -0.47597E-01   -0.22736E+00 21120   0.143E+01    0.283E+00
DAV:  12    -0.130382511060E+04    0.68892E-01   -0.57310E-01 22995   0.431E+00    0.204E+00
DAV:  13    -0.130384605678E+04   -0.20946E-01   -0.14387E-01 22065   0.276E+00    0.913E-01
DAV:  14    -0.130385252590E+04   -0.64691E-02   -0.19383E-02 20880   0.688E-01    0.473E-01
DAV:  15    -0.130385777941E+04   -0.52535E-02   -0.15177E-02 18945   0.434E-01    0.203E-01
DAV:  16    -0.130385868271E+04   -0.90330E-03   -0.35725E-03 18660   0.291E-01    0.146E-01
DAV:  17    -0.130385859002E+04    0.92688E-04   -0.36241E-04 11535   0.251E-01    0.103E-01
DAV:  18    -0.130385882260E+04   -0.23258E-03   -0.16233E-03 17130   0.206E-01    0.556E-02
DAV:  19    -0.130385890543E+04   -0.82832E-04   -0.19653E-04 10425   0.940E-02    0.275E-02
DAV:  20    -0.130385890691E+04   -0.14727E-05   -0.68517E-05  9585   0.954E-02
   1 F= -.13038589E+04 E0= -.13038589E+04  d E =-.106753-111  mag=    -0.0000
```

Transport needs the bands' slopes within a few kT of each edge, which a uniform mesh smooths over where a valley is narrow. So the levels were found on a 4×4×4 mesh, and its spacing was then halved, up to three times, wherever a band bends sharply near an edge. That gave 71 distinct k-points, 36 of them on the uniform mesh. 56 valence and 10 conduction levels come within 1.2 eV of the edges, and BoltzTraP2 fitted each by a Fourier series that reaches 100 Å in real space.

These are the levels in eV that VASP returned at those k-points, beginning with the nearest to either edge. V1 is the highest valence level and C1 the lowest conduction level.

| k | V3 | V2 | V1 | C1 | C2 | C3 |
| --- | --- | --- | --- | --- | --- | --- |
| (0.5, 0.5, 0) | 0.3351 | 0.3588 | 0.3792 | 1.8251 | 1.8463 | 1.8688 |
| (0, 0, 0.5) | 0.1337 | 0.1662 | 0.1707 | 1.8090 | 1.8345 | 1.8387 |
| (0, 0, 0.25) | 0.1202 | 0.2100 | 0.2123 | 1.8110 | 1.8335 | 1.8407 |
| (0, 0, 0) | 0.1164 | 0.2390 | 0.2422 | 1.8128 | 1.8325 | 1.8426 |
| (0, 0.25, 0.5) | 0.1154 | 0.1610 | 0.1621 | 1.8149 | 1.8302 | 1.8434 |
| (0, 0.25, −0.25) | 0.1063 | 0.1260 | 0.1291 | 1.8152 | 1.8300 | 1.8440 |
| (0, 0.5, 0.5) | 0.0833 | 0.1163 | 0.1200 | 1.8155 | 1.8282 | 1.8458 |
| (0, 0.5, 0.25) | 0.0789 | 0.0984 | 0.1003 | 1.8163 | 1.8276 | 1.8465 |
| (0, 0.25, 0.25) | 0.1059 | 0.1859 | 0.1864 | 1.8165 | 1.8295 | 1.8452 |
| (0, 0.25, 0) | 0.0981 | 0.1563 | 0.1594 | 1.8169 | 1.8293 | 1.8458 |
| (0, 0.5, 0) | 0.0662 | 0.0934 | 0.0954 | 1.8169 | 1.8270 | 1.8471 |
| (0.5, 0.5, 0.125) | 0.3239 | 0.3477 | 0.3678 | 1.8253 | 1.8469 | 1.8689 |
| (0.5, 0.375, 0) | 0.3230 | 0.3465 | 0.3673 | 1.8255 | 1.8465 | 1.8689 |
| (0.5, 0, 0.5) | 0.2262 | 0.2376 | 0.2435 | 1.8240 | 1.8467 | 1.8654 |
| (0.5, 0.25, −0.25) | 0.2778 | 0.3019 | 0.3183 | 1.8249 | 1.8466 | 1.8675 |
| (0.375, −0.375, 0) | 0.2839 | 0.3050 | 0.3224 | 1.8250 | 1.8471 | 1.8692 |
| (0.5, 0, 0.25) | 0.2260 | 0.2444 | 0.2632 | 1.8251 | 1.8471 | 1.8659 |
| (0.375, −0.375, −0.125) | 0.2663 | 0.2890 | 0.3056 | 1.8251 | 1.8482 | 1.8691 |
| (0.375, −0.25, 0.125) | 0.2601 | 0.2840 | 0.2996 | 1.8251 | 1.8471 | 1.8686 |
| (0.5, 0.375, −0.25) | 0.2941 | 0.3186 | 0.3362 | 1.8251 | 1.8473 | 1.8684 |
| (0.5, 0.25, 0.5) | 0.2255 | 0.2459 | 0.2587 | 1.8252 | 1.8485 | 1.8673 |
| (0.5, 0.375, −0.375) | 0.2599 | 0.2829 | 0.2984 | 1.8252 | 1.8487 | 1.8683 |
| (0.5, 0.375, −0.125) | 0.3185 | 0.3427 | 0.3621 | 1.8252 | 1.8464 | 1.8685 |
| (0.25, −0.25, 0.5) | 0.1773 | 0.2114 | 0.2130 | 1.8253 | 1.8442 | 1.8691 |
| (0.5, 0.5, 0.25) | 0.2953 | 0.3185 | 0.3379 | 1.8254 | 1.8482 | 1.8689 |
| (0.5, 0.5, 0.5) | 0.2411 | 0.2606 | 0.2766 | 1.8254 | 1.8502 | 1.8686 |
| (0.375, −0.25, −0.125) | 0.2332 | 0.2635 | 0.2787 | 1.8254 | 1.8487 | 1.8684 |
| (0.5, 0.5, 0.375) | 0.2614 | 0.2820 | 0.2999 | 1.8254 | 1.8497 | 1.8687 |
| (0.25, 0.5, 0) | 0.2034 | 0.2141 | 0.2294 | 1.8255 | 1.8428 | 1.8683 |
| (0.375, 0.5, 0) | 0.2947 | 0.3132 | 0.3312 | 1.8255 | 1.8469 | 1.8696 |
| (0.375, −0.25, 0) | 0.2551 | 0.2774 | 0.2954 | 1.8255 | 1.8479 | 1.8687 |
| (0.5, 0.25, −0.125) | 0.2931 | 0.3167 | 0.3363 | 1.8255 | 1.8464 | 1.8680 |
| (0.375, 0.5, 0.125) | 0.2850 | 0.3013 | 0.3199 | 1.8256 | 1.8471 | 1.8698 |
| (0.375, 0.5, −0.125) | 0.2825 | 0.3049 | 0.3210 | 1.8256 | 1.8475 | 1.8699 |
| (0.25, 0.5, 0.25) | 0.1750 | 0.1820 | 0.1982 | 1.8257 | 1.8434 | 1.8689 |
| (0.25, 0.5, −0.25) | 0.1731 | 0.1833 | 0.1932 | 1.8257 | 1.8439 | 1.8698 |
| (0.25, −0.25, −0.25) | 0.1571 | 0.1923 | 0.1933 | 1.8257 | 1.8455 | 1.8695 |
| (0.375, 0.5, 0.25) | 0.2586 | 0.2722 | 0.2907 | 1.8257 | 1.8482 | 1.8701 |
| (0.375, 0.5, −0.375) | 0.2133 | 0.2474 | 0.2580 | 1.8257 | 1.8498 | 1.8698 |
| (0.375, 0.5, −0.25) | 0.2524 | 0.2794 | 0.2929 | 1.8257 | 1.8488 | 1.8700 |
| (0.5, 0.125, −0.125) | 0.2555 | 0.2782 | 0.2984 | 1.8257 | 1.8467 | 1.8668 |
| (0.25, 0.5, 0.5) | 0.1218 | 0.1344 | 0.1403 | 1.8258 | 1.8443 | 1.8703 |
| (0.375, 0.5, 0.375) | 0.2237 | 0.2377 | 0.2536 | 1.8258 | 1.8494 | 1.8700 |
| (0.5, 0.375, 0.125) | 0.3071 | 0.3303 | 0.3516 | 1.8259 | 1.8476 | 1.8691 |
| (0.5, 0.375, 0.25) | 0.2785 | 0.3009 | 0.3218 | 1.8260 | 1.8489 | 1.8688 |
| (0.5, 0.25, 0) | 0.2899 | 0.3132 | 0.3348 | 1.8261 | 1.8469 | 1.8683 |
| (0.25, −0.25, 0.25) | 0.1971 | 0.2192 | 0.2258 | 1.8263 | 1.8438 | 1.8694 |
| (0.5, 0, 0) | 0.2260 | 0.2363 | 0.2677 | 1.8263 | 1.8474 | 1.8663 |
| (0.5, 0.25, 0.25) | 0.2467 | 0.2691 | 0.2911 | 1.8263 | 1.8488 | 1.8679 |
| (0.5, 0.125, 0) | 0.2463 | 0.2695 | 0.2925 | 1.8263 | 1.8472 | 1.8669 |
| (0.5, 0.25, 0.125) | 0.2715 | 0.2951 | 0.3173 | 1.8265 | 1.8479 | 1.8682 |
| (0.25, −0.25, 0) | 0.1832 | 0.1999 | 0.2145 | 1.8267 | 1.8451 | 1.8701 |
| (0.375, 0.375, −0.125) | 0.2759 | 0.3051 | 0.3191 | 1.8267 | 1.8475 | 1.8702 |
| (0.375, 0.375, −0.25) | 0.2526 | 0.2885 | 0.2996 | 1.8269 | 1.8482 | 1.8707 |
| (0.375, 0.375, 0) | 0.2810 | 0.3027 | 0.3196 | 1.8270 | 1.8475 | 1.8705 |
| (0.375, 0.375, −0.375) | 0.2186 | 0.2595 | 0.2684 | 1.8273 | 1.8494 | 1.8710 |
| (0.375, 0.375, 0.125) | 0.2670 | 0.2823 | 0.3019 | 1.8276 | 1.8483 | 1.8714 |
| (0.375, 0.25, −0.125) | 0.2530 | 0.2844 | 0.2967 | 1.8278 | 1.8480 | 1.8706 |
| (0.375, 0.375, 0.25) | 0.2412 | 0.2512 | 0.2728 | 1.8280 | 1.8494 | 1.8717 |
| (0.375, 0.125, −0.125) | 0.2277 | 0.2462 | 0.2597 | 1.8282 | 1.8483 | 1.8704 |
| (0.375, 0.25, 0) | 0.2520 | 0.2725 | 0.2886 | 1.8287 | 1.8484 | 1.8716 |
| (0.25, 0, −0.25) | 0.1784 | 0.2161 | 0.2181 | 1.8292 | 1.8441 | 1.8696 |
| (0.375, 0.125, 0) | 0.2188 | 0.2337 | 0.2503 | 1.8293 | 1.8488 | 1.8712 |
| (0.375, 0.25, 0.125) | 0.2372 | 0.2504 | 0.2698 | 1.8295 | 1.8492 | 1.8723 |
| (0.25, 0.25, −0.25) | 0.1857 | 0.2230 | 0.2240 | 1.8297 | 1.8419 | 1.8681 |
| (0.25, 0.25, 0) | 0.1716 | 0.2015 | 0.2035 | 1.8299 | 1.8429 | 1.8690 |
| (0.25, 0, 0.5) | 0.1889 | 0.2145 | 0.2180 | 1.8302 | 1.8433 | 1.8688 |
| (0.25, 0, 0) | 0.1653 | 0.2115 | 0.2131 | 1.8311 | 1.8453 | 1.8704 |
| (0.25, 0.25, 0.5) | 0.1546 | 0.2140 | 0.2154 | 1.8313 | 1.8428 | 1.8687 |
| (0.25, 0.25, 0.25) | 0.1496 | 0.1826 | 0.1829 | 1.8316 | 1.8438 | 1.8698 |
| (0.25, 0, 0.25) | 0.1572 | 0.2197 | 0.2218 | 1.8320 | 1.8445 | 1.8696 |

BoltzTraP2 returned 0.3788 eV for the valence band's top and 1.8090 eV for the conduction band's bottom. Their difference is a gap of 1.430 eV, against 0.969 eV in the run that relaxed the cell, which had rVV10 and other settings, and no Hubbard term. The gap is left as it is, with no hybrid's correction.

A series can swing between its points, so 40 further k-points beside the edges were calculated and kept out of the fit:

| k | V1 calculated | V1 fitted | C1 calculated | C1 fitted |
| --- | --- | --- | --- | --- |
| (0.007, −0.018, −0.011) | 0.2418 | 0.2417 | 1.8129 | 1.8129 |
| (−0.039, −0.013, 0.028) | 0.2399 | 0.2387 | 1.8141 | 1.8138 |
| (−0.024, 0.048, −0.071) | 0.2320 | 0.2304 | 1.8135 | 1.8133 |
| (−0.102, 0.088, 0.057) | 0.2277 | 0.2211 | 1.8236 | 1.8185 |
| (0.007, −0.018, 0.239) | 0.2105 | 0.2103 | 1.8111 | 1.8112 |
| (−0.039, −0.013, 0.278) | 0.2026 | 0.2031 | 1.8119 | 1.8115 |
| (−0.024, 0.048, 0.179) | 0.2310 | 0.2304 | 1.8130 | 1.8126 |
| (−0.102, 0.088, 0.307) | 0.2155 | 0.2098 | 1.8217 | 1.8164 |
| (0.007, −0.018, 0.489) | 0.1706 | 0.1707 | 1.8091 | 1.8091 |
| (−0.039, −0.013, −0.472) | 0.1754 | 0.1745 | 1.8104 | 1.8103 |
| (−0.024, 0.048, 0.429) | 0.1821 | 0.1818 | 1.8104 | 1.8101 |
| (−0.102, 0.088, −0.443) | 0.1828 | 0.1802 | 1.8201 | 1.8158 |
| (0.007, 0.232, 0.489) | 0.1670 | 0.1670 | 1.8143 | 1.8147 |
| (−0.039, 0.237, −0.472) | 0.1621 | 0.1599 | 1.8166 | 1.8146 |
| (−0.024, 0.298, 0.429) | 0.1636 | 0.1609 | 1.8170 | 1.8157 |
| (−0.102, 0.338, −0.443) | 0.1502 | 0.1423 | 1.8224 | 1.8179 |
| (0.007, 0.232, −0.261) | 0.1335 | 0.1342 | 1.8145 | 1.8149 |
| (−0.039, 0.237, −0.222) | 0.1403 | 0.1367 | 1.8174 | 1.8155 |
| (−0.024, 0.298, −0.321) | 0.1240 | 0.1239 | 1.8168 | 1.8155 |
| (−0.102, 0.338, −0.193) | 0.1353 | 0.1324 | 1.8234 | 1.8189 |
| (−0.493, 0.232, −0.011) | 0.3300 | 0.3300 | 1.8260 | 1.8260 |
| (0.461, 0.237, 0.028) | 0.3216 | 0.3215 | 1.8271 | 1.8270 |
| (0.476, 0.298, −0.071) | 0.3491 | 0.3493 | 1.8260 | 1.8259 |
| (0.398, 0.338, 0.057) | 0.3201 | 0.3205 | 1.8275 | 1.8275 |
| (−0.493, 0.232, 0.239) | 0.2888 | 0.2888 | 1.8261 | 1.8262 |
| (0.461, 0.237, 0.278) | 0.2759 | 0.2768 | 1.8273 | 1.8272 |
| (0.476, 0.298, 0.179) | 0.3179 | 0.3184 | 1.8269 | 1.8269 |
| (0.398, 0.338, 0.307) | 0.2673 | 0.2671 | 1.8282 | 1.8283 |
| (−0.493, 0.232, −0.261) | 0.3123 | 0.3121 | 1.8248 | 1.8248 |
| (0.461, 0.237, −0.222) | 0.3180 | 0.3176 | 1.8257 | 1.8256 |
| (0.476, 0.298, −0.321) | 0.3074 | 0.3065 | 1.8254 | 1.8253 |
| (0.398, 0.338, −0.193) | 0.3199 | 0.3200 | 1.8267 | 1.8266 |
| (−0.493, 0.482, −0.011) | 0.3787 | 0.3788 | 1.8251 | 1.8251 |
| (0.461, 0.487, 0.028) | 0.3730 | 0.3729 | 1.8252 | 1.8252 |
| (0.476, −0.452, −0.071) | 0.3707 | 0.3708 | 1.8252 | 1.8253 |
| (0.398, −0.412, 0.057) | 0.3414 | 0.3415 | 1.8249 | 1.8249 |
| (−0.493, 0.482, 0.239) | 0.3397 | 0.3398 | 1.8255 | 1.8255 |
| (0.461, 0.487, 0.278) | 0.3228 | 0.3229 | 1.8256 | 1.8255 |
| (0.476, −0.452, 0.179) | 0.3555 | 0.3555 | 1.8251 | 1.8251 |
| (0.398, −0.412, 0.307) | 0.2921 | 0.2939 | 1.8247 | 1.8249 |

Over all the bands, weighted by how near each level is to its edge, the root mean square miss is 1.5 meV, or 6% of kT at 300 K. The series doesn't overshoot the calculated edges.

#### Valleys and band edges

A valley is a minimum of a band's distance from the gap. Minima with a barrier of under 15 meV between them count as one valley, which is placed at a point of symmetry if it holds one, and its depth is that of its lowest point. These lie within 0.3 eV of their edge. Copies are those that symmetry makes, less any that are joined in that way, and more copies or bands hold more carriers at the same energy. Each band here holds one electron to a cell, since the two spins are counted apart.

| Carriers | k | Depth (eV) | Copies | Bands |
| --- | --- | --- | --- | --- |
| holes | (0.5, 0.5, 0) | 0.000 | 1 | 1 |
| holes | (0.5, 0.5, 0) | 0.020 | 1 | 1 |
| holes | (0.5, 0.5, 0) | 0.044 | 1 | 2 |
| holes | (0, 0, 0) | 0.140 | 1 | 2 |
| holes | (0.5, 0, 0) | 0.185 | 1 | 1 |
| holes | (0.5, 0.5, 0.5) | 0.200 | 1 | 2 |
| holes | (0.5, 0, 0.5) | 0.235 | 1 | 1 |
| holes | (0.5, 0, 0.5) | 0.275 | 1 | 1 |
| holes | (0.5, 0.5, 0.5) | 0.278 | 1 | 1 |
| holes | (0.5, 0.5, 0.5) | 0.299 | 1 | 2 |
| electrons | (0, 0, 0.5) | 0.000 | 1 | 1 |
| electrons | (0, 0.5, 0) | 0.018 | 1 | 1 |
| electrons | (0, 0, 0.5) | 0.030 | 1 | 1 |
| electrons | (0, 0.5, 0) | 0.060 | 1 | 2 |
| electrons | (0, 0.5, 0) | 0.102 | 1 | 1 |
| electrons | (0.25, 0.333, −0.056) | 0.118 | 2 | 1 |
| electrons | (0.229, 0.306, −0.028) | 0.168 | 2 | 1 |

The highest valence band is 0.29 eV wide among the calculated points, and the lowest conduction band 0.02 eV.

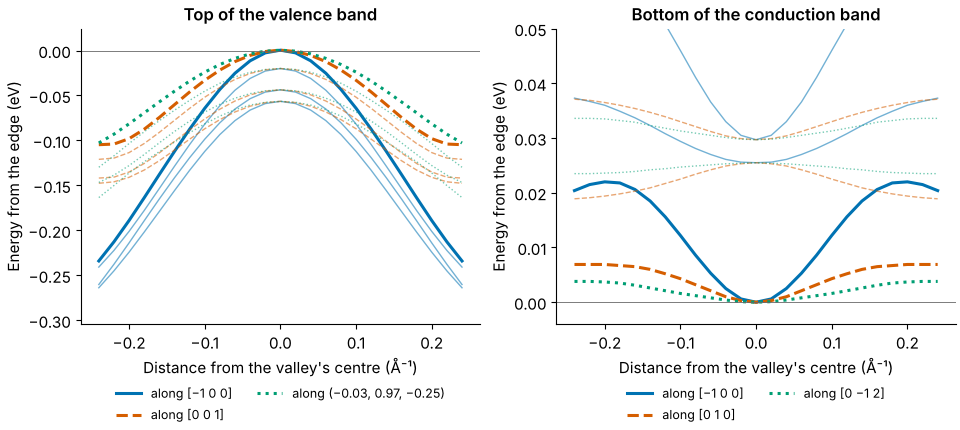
The interpolated bands of ordering F2-121 of ScTl8FeBr12Cl2 (F2) near each edge, in r²SCAN+U, along the three principal axes of that side's conductivity. Thick lines are the band at the edge, and thin ones any of the next three that come into view. The two panels have their own scales.

The band at the holes' edge, in eV from that edge, through k = (0.5, 0.5, 0):

| Distance (Å⁻¹) | Along [−1 0 0] | Along [0 0 1] | Along (−0.03, 0.97, −0.25) |
| --- | --- | --- | --- |
| −0.24 | −0.2340 | −0.1047 | −0.1028 |
| −0.22 | −0.2127 | −0.1040 | −0.0930 |
| −0.20 | −0.1890 | −0.0980 | −0.0815 |
| −0.18 | −0.1637 | −0.0875 | −0.0693 |
| −0.16 | −0.1378 | −0.0744 | −0.0571 |
| −0.14 | −0.1122 | −0.0602 | −0.0452 |
| −0.12 | −0.0875 | −0.0461 | −0.0340 |
| −0.10 | −0.0642 | −0.0331 | −0.0240 |
| −0.08 | −0.0432 | −0.0217 | −0.0155 |
| −0.06 | −0.0252 | −0.0123 | −0.0087 |
| −0.04 | −0.0114 | −0.0054 | −0.0037 |
| −0.02 | −0.0026 | −0.0011 | −0.0007 |
| 0.00 | 0.0004 | 0.0004 | 0.0004 |
| 0.02 | −0.0026 | −0.0011 | −0.0007 |
| 0.04 | −0.0114 | −0.0054 | −0.0037 |
| 0.06 | −0.0252 | −0.0123 | −0.0087 |
| 0.08 | −0.0432 | −0.0217 | −0.0155 |
| 0.10 | −0.0642 | −0.0331 | −0.0240 |
| 0.12 | −0.0875 | −0.0461 | −0.0340 |
| 0.14 | −0.1122 | −0.0602 | −0.0452 |
| 0.16 | −0.1378 | −0.0744 | −0.0571 |
| 0.18 | −0.1637 | −0.0875 | −0.0693 |
| 0.20 | −0.1890 | −0.0980 | −0.0815 |
| 0.22 | −0.2127 | −0.1040 | −0.0930 |
| 0.24 | −0.2340 | −0.1047 | −0.1028 |

Its rise is its mean move away from the gap at ±0.04 Å⁻¹, and a parabola has m/mₑ = 3.81 eV Å² × k² over that rise. These masses are the fitted series' at this one point, and the next section's average over all the warm carriers.

| Along | Rise (meV) | Mass (mₑ) |
| --- | --- | --- |
| [−1 0 0] | 11.80 | 0.52 |
| [0 0 1] | 5.80 | 1.1 |
| (−0.03, 0.97, −0.25) | 4.10 | 1.5 |

The band at the electrons' edge, in eV from that edge, through k = (0, 0, 0.5):

| Distance (Å⁻¹) | Along [−1 0 0] | Along [0 1 0] | Along [0 −1 2] |
| --- | --- | --- | --- |
| −0.24 | 0.0204 | 0.0069 | 0.0038 |
| −0.22 | 0.0215 | 0.0069 | 0.0038 |
| −0.20 | 0.0220 | 0.0069 | 0.0037 |
| −0.18 | 0.0218 | 0.0067 | 0.0035 |
| −0.16 | 0.0206 | 0.0065 | 0.0031 |
| −0.14 | 0.0185 | 0.0060 | 0.0026 |
| −0.12 | 0.0156 | 0.0052 | 0.0021 |
| −0.10 | 0.0122 | 0.0043 | 0.0016 |
| −0.08 | 0.0086 | 0.0032 | 0.0012 |
| −0.06 | 0.0053 | 0.0021 | 0.0008 |
| −0.04 | 0.0025 | 0.0010 | 0.0004 |
| −0.02 | 0.0006 | 0.0003 | 0.0001 |
| 0.00 | 0.0000 | 0.0000 | 0.0000 |
| 0.02 | 0.0006 | 0.0003 | 0.0001 |
| 0.04 | 0.0025 | 0.0010 | 0.0004 |
| 0.06 | 0.0053 | 0.0021 | 0.0008 |
| 0.08 | 0.0086 | 0.0032 | 0.0012 |
| 0.10 | 0.0122 | 0.0043 | 0.0016 |
| 0.12 | 0.0156 | 0.0052 | 0.0021 |
| 0.14 | 0.0185 | 0.0060 | 0.0026 |
| 0.16 | 0.0206 | 0.0065 | 0.0031 |
| 0.18 | 0.0218 | 0.0067 | 0.0035 |
| 0.20 | 0.0220 | 0.0069 | 0.0037 |
| 0.22 | 0.0215 | 0.0069 | 0.0038 |
| 0.24 | 0.0204 | 0.0069 | 0.0038 |

Its rises and masses are found in the same way. A rise that is smaller than the fit's miss gives only a rough mass.

| Along | Rise (meV) | Mass (mₑ) |
| --- | --- | --- |
| [−1 0 0] | 2.50 | 2.4 |
| [0 1 0] | 1.00 | 6.1 |
| [0 −1 2] | 0.40 | 15 |

#### Effective masses

The mass that counts for conduction averages over every valley and band that the carriers occupy. With one time τ between collisions, σ = ne²τ/m, so the calculated σ/τ and n give the tensor 1/m without any knowledge of τ.

For holes at 300 K, BoltzTraP2 returned these densities and conductivities, with σ/τ in 10¹⁶ S/(m s):

| Fermi level into the band (eV) | Holes per cm³ | xx | xy | xz | yy | yz | zz |
| --- | --- | --- | --- | --- | --- | --- | --- |
| −0.200 | 1.23×10¹⁶ | 0.0456 | 0.0008 | −0.0005 | 0.0148 | 0.0010 | 0.0184 |
| −0.180 | 2.66×10¹⁶ | 0.0989 | 0.0018 | −0.0012 | 0.0320 | 0.0022 | 0.0400 |
| −0.160 | 5.76×10¹⁶ | 0.2144 | 0.0039 | −0.0025 | 0.0694 | 0.0048 | 0.0866 |
| −0.140 | 1.25×10¹⁷ | 0.4644 | 0.0085 | −0.0055 | 0.1504 | 0.0103 | 0.1876 |
| −0.120 | 2.70×10¹⁷ | 1.0053 | 0.0185 | −0.0118 | 0.3256 | 0.0223 | 0.4060 |
| −0.100 | 5.84×10¹⁷ | 2.1727 | 0.0400 | −0.0255 | 0.7035 | 0.0480 | 0.8773 |
| −0.080 | 1.26×10¹⁸ | 4.6801 | 0.0864 | −0.0548 | 1.5143 | 0.1029 | 1.8883 |
| −0.060 | 2.70×10¹⁸ | 10.0108 | 0.1857 | −0.1160 | 3.2347 | 0.2171 | 4.0325 |
| −0.040 | 5.74×10¹⁸ | 21.1157 | 0.3949 | −0.2400 | 6.8036 | 0.4452 | 8.4770 |
| −0.020 | 1.19×10¹⁹ | 43.3941 | 0.8250 | −0.4740 | 13.9016 | 0.8640 | 17.3025 |
| 0.000 | 2.40×10¹⁹ | 85.4322 | 1.6711 | −0.8630 | 27.0698 | 1.5187 | 33.6258 |
| +0.020 | 4.60×10¹⁹ | 158.3620 | 3.2327 | −1.3831 | 49.2067 | 2.2589 | 60.9162 |
| +0.040 | 8.34×10¹⁹ | 273.2180 | 5.8754 | −1.8418 | 82.2038 | 2.4676 | 101.1950 |

Between those rows, the 1.0×10¹⁷ holes per cm³ of a net doping of 10¹⁷ have this σ/τ, in the same unit:

```
    0.3721     0.0068    -0.0044
    0.0068     0.1205     0.0083
   -0.0044     0.0083     0.1503
```

Dividing by ne²/mₑ = 0.2818, also in that unit, gives 1/m in 1/mₑ:

```
    1.321     0.024    -0.016
    0.024     0.428     0.029
   -0.016     0.029     0.534
```

Its principal masses are 0.76 along [1 0 0], 1.8 along [0 0 1] and 2.4 along (−0.03, 0.97, −0.25). The conductivity mass of grains side by side is their harmonic mean, 1.31 mₑ. The Fermi level lies 0.146 eV from the edge, inside the gap, where one parabolic band of free electrons would hold 8.93×10¹⁶ per cm³. The density-of-states mass is therefore (1.00×10¹⁷/8.93×10¹⁶)^(2/3) = 1.08 mₑ.

With four different tenths of the k-points left out of the fit, though never the two at the edges, the conductivity mass is 1.318, 1.315, 1.306 and 1.310. Its largest change, 0.0084 mₑ, is taken as the error from the sampling.

For electrons at 300 K, BoltzTraP2 returned these densities and conductivities, with σ/τ in 10¹⁶ S/(m s):

| Fermi level into the band (eV) | Electrons per cm³ | xx | xy | xz | yy | yz | zz |
| --- | --- | --- | --- | --- | --- | --- | --- |
| −0.280 | 1.46×10¹⁶ | 0.0013 | 0.0000 | 0.0000 | 0.0001 | 0.0000 | 0.0000 |
| −0.260 | 3.17×10¹⁶ | 0.0029 | 0.0000 | 0.0000 | 0.0002 | 0.0000 | 0.0000 |
| −0.240 | 6.86×10¹⁶ | 0.0063 | 0.0001 | 0.0000 | 0.0005 | 0.0000 | 0.0001 |
| −0.220 | 1.49×10¹⁷ | 0.0137 | 0.0001 | 0.0000 | 0.0011 | 0.0000 | 0.0002 |
| −0.200 | 3.22×10¹⁷ | 0.0297 | 0.0003 | 0.0000 | 0.0023 | −0.0001 | 0.0005 |
| −0.180 | 6.99×10¹⁷ | 0.0644 | 0.0006 | 0.0000 | 0.0049 | −0.0001 | 0.0010 |
| −0.160 | 1.51×10¹⁸ | 0.1394 | 0.0012 | 0.0000 | 0.0107 | −0.0003 | 0.0021 |
| −0.140 | 3.28×10¹⁸ | 0.3017 | 0.0026 | −0.0001 | 0.0232 | −0.0006 | 0.0046 |
| −0.120 | 7.09×10¹⁸ | 0.6515 | 0.0056 | −0.0002 | 0.0501 | −0.0014 | 0.0099 |
| −0.100 | 1.53×10¹⁹ | 1.4012 | 0.0119 | −0.0004 | 0.1076 | −0.0030 | 0.0213 |
| −0.080 | 3.28×10¹⁹ | 2.9868 | 0.0245 | −0.0008 | 0.2289 | −0.0065 | 0.0453 |
| −0.060 | 6.97×10¹⁹ | 6.2496 | 0.0474 | −0.0010 | 0.4774 | −0.0139 | 0.0945 |

Between those rows, the 1.0×10¹⁷ electrons per cm³ of a net doping of 10¹⁷ have this σ/τ, in the same unit:

```
    0.009215     0.000081    -0.000003
    0.000081     0.000709    -0.000020
   -0.000003    -0.000020     0.000140
```

Dividing by ne²/mₑ = 0.2818, also in that unit, gives 1/m in 1/mₑ:

```
    0.03270     0.00029    -0.00001
    0.00029     0.00251    -0.00007
   -0.00001    -0.00007     0.00050
```

Its principal masses are over 30 along [1 0 0], over 30 along [0 1 0] and over 30 along [0 −1 2]. The conductivity mass of grains side by side is their harmonic mean, 84.0 mₑ, which says only that the band is flat and its carriers are localised. The Fermi level lies 0.230 eV from the edge, inside the gap, where one parabolic band of free electrons would hold 3.37×10¹⁵ per cm³. The density-of-states mass is therefore (1.00×10¹⁷/3.37×10¹⁵)^(2/3) = 9.58 mₑ.

With four different tenths of the k-points left out of the fit, though never the two at the edges, the conductivity mass is 85.07, 85.49, 87.09 and 84.06. Its largest change, 3.1 mₑ, is taken as the error from the sampling. BoltzTraP2's four fits and sums, for both carriers, took 16 s on 4 CPUs (Intel Xeon).

Hotter carriers reach further from the edge, where a band is no longer a parabola and other valleys begin:

| Carriers | T (K) | Lightest | Middle | Heaviest | Conductivity mass | Density-of-states mass |
| --- | --- | --- | --- | --- | --- | --- |
| holes | 300 | 0.757 | 1.85 | 2.38 | 1.31 | 1.08 |
| holes | 600 | 1.35 | 4.19 | 4.91 | 2.53 | 1.73 |
| holes | 900 | 2.17 | 6.87 | 8.46 | 4.14 | 2.18 |
| electrons | 300 | over 30 | over 30 | over 30 | over 30 | 9.58 |
| electrons | 600 | over 30 | over 30 | over 30 | over 30 | 7.69 |
| electrons | 900 | over 30 | over 30 | over 30 | over 30 | 6.40 |

#### Polarons

A carrier in a polar crystal polarises the ions round it, and drags that cloud along. The coupling comes from the gap between the electronic permittivity ε∞ and the static one ε₀, which were calculated with the infrared response:

```
    4.610    -0.015     0.005
   -0.015     4.556    -0.056
    0.005    -0.056     4.375
```

```
   16.137     0.023     0.095
    0.023    19.175    -0.928
    0.095    -0.928    13.865
```

For long waves along x, y and z the longitudinal modes are the zeros of ε(ω), and each contributes a part of 1/ε∞ − 1/ε₀, here divided by three for the mean over the directions. The strongest are:

| Wave along | Energy (meV) | Frequency (THz) | Part of 1/ε∞ − 1/ε₀ |
| --- | --- | --- | --- |
| x | 11.8 | 2.86 | 0.0090 |
| z | 8.8 | 2.13 | 0.0080 |
| z | 29.2 | 7.06 | 0.0059 |
| x | 29.1 | 7.05 | 0.0051 |
| x | 10.9 | 2.64 | 0.0051 |
| y | 38.1 | 9.21 | 0.0050 |
| x | 12.0 | 2.90 | 0.0045 |
| y | 28.8 | 6.97 | 0.0041 |
| z | 12.0 | 2.90 | 0.0039 |
| z | 8.7 | 2.10 | 0.0038 |
| x | 12.2 | 2.96 | 0.0038 |
| x | 24.5 | 5.92 | 0.0037 |
| y | 11.9 | 2.87 | 0.0034 |
| z | 12.0 | 2.91 | 0.0031 |
| x | 34.0 | 8.22 | 0.0030 |
| y | 14.6 | 3.54 | 0.0029 |
| y | 9.3 | 2.24 | 0.0027 |
| y | 10.6 | 2.56 | 0.0026 |
| z | 24.7 | 5.97 | 0.0026 |
| y | 9.2 | 2.23 | 0.0026 |
| x | 9.2 | 2.21 | 0.0022 |
| y | 13.1 | 3.18 | 0.0021 |
| y | 34.2 | 8.27 | 0.0020 |
| x | 23.6 | 5.70 | 0.0019 |
| x | 33.4 | 8.07 | 0.0019 |
| z | 13.1 | 3.18 | 0.0019 |
| y | 11.5 | 2.77 | 0.0018 |
| y | 10.7 | 2.58 | 0.0018 |
| z | 34.0 | 8.23 | 0.0017 |
| z | 37.4 | 9.05 | 0.0017 |

All of them add up to 0.1596. They are replaced by the one phonon that a slow carrier would absorb as often, which is 13.6 meV at 300 K.

The electrons have a mass over 30, so they are localised already, and the models of a polaron and a hydrogen-like dopant don't apply to them.

For holes, with their conductivity mass at 300 K, Fröhlich's coupling is α = (1/ε∞ − 1/ε₀) √(m Ry/ħω) = 0.1596 × √(1.31 × 13.606/0.0136) = 5.79. Feynman's model ties the carrier by a spring to a second particle that stands for the cloud, and chooses its two frequencies v and w, in units of ω, to make the energy least. At 0 K they are 4.50 and 1.93, which binds the polaron by 87.5 meV. At 300 K the free energy is least for 16.94 and 9.90. The length √(ħ/mω) is 20.6 Å, so the radius is 20.6 × √(3v/(2(v² − w²))) = 7.6 Å. That is only a few atoms, so the continuum is marginal. The mass rises by a factor of about (v/w)² = 2.93, and Hellwarth and Biaggio's formula gives a mobility of 2.3 cm²/(V s).

| Carriers | T (K) | Phonon (meV) | α | v | w | Radius (Å) | Mobility (cm²/(V s)) |
| --- | --- | --- | --- | --- | --- | --- | --- |
| holes | 300 | 13.6 | 5.79 | 16.94 | 9.90 | 7.6 | 2.3 |
| holes | 600 | 13.6 | 5.79 | 30.37 | 21.27 | 6.4 | 2.1 |
| holes | 900 | 13.6 | 5.80 | 43.74 | 32.97 | 5.8 | 1.9 |

The model takes one round, parabolic band, with its mass at 300 K in every row, and one phonon, and leaves out the short-range pull of the lattice, which can trap a carrier even where the radius is large.

#### The undoped crystal, and its dopants

A band holds carriers as N = 2(m kT/2πħ²)^(3/2) levels at its edge would, with m the density-of-states mass above. Heat then excites nᵢ = √(N_c N_v) exp(−E_g/2kT) of each kind. The gap is 1.430 eV, as these bands have it, and is kept at its value for atoms at rest.

| T (K) | N_c (per cm³) | N_v (per cm³) | E_g/2kT | nᵢ (per cm³) | Fermi level above the valence top (eV) |
| --- | --- | --- | --- | --- | --- |
| 300 | 7.44×10²⁰ | 2.81×10¹⁹ | 27.66 | 1.40×10⁸ | 0.673 |
| 600 | 1.51×10²¹ | 1.62×10²⁰ | 13.83 | 4.87×10¹⁴ | 0.657 |
| 900 | 2.11×10²¹ | 4.20×10²⁰ | 9.22 | 9.33×10¹⁶ | 0.652 |

A singly charged acceptor that kept the band's shape would hold one of its holes as a hydrogen atom does. With the mean static permittivity of 16.39, it is bound by 13.606 eV × 1.31/16.39² = 66.6 meV, at a radius of 0.529 Å × 16.39/1.31 = 6.6 Å.

Doping fills the band, which moves the absorption edge up once the Fermi level is inside it, and the free carriers reflect light below their plasma energy ħ√((σ/τ)/(ε_vac ε∞)), where ε_vac is the vacuum's permittivity. Carriers with a mass over 3 are left out. With a mean ε∞ of 4.51, at 300 K:

| Carriers | Per cm³ | Fermi level into the band (eV) | Mean σ/τ (10¹⁶ S/(m s)) | Plasma energy (eV) |
| --- | --- | --- | --- | --- |
| holes | 10¹⁸ | −0.086 | 2.14 | 0.0152 |
| holes | 10¹⁹ | −0.025 | 20.9 | 0.0476 |
| holes | 10²⁰ | +0.047 | 178 | 0.139 |
| holes | 10²¹ | +0.159 | 741 | 0.283 |

#### The Hall effect

With one kind of carrier alone, a Hall measurement gives n/r in place of the carriers' density n. With one time between collisions, the factor r is 1 for a single parabolic band, and departs from it where bands are warped or where light and heavy carriers conduct together. The sums were taken on a mesh of 55×45×35. For each carrier, S is the sum of v²(−∂f/∂E) along an axis, in 1/mₑ, and A is that of the slopes times the band's curvature in the plane of two axes, in 1/mₑ². For a field along axis 3, r₃ = A₁₂/(S₁S₂), and likewise for the others. None is given where the carriers would have to move along an axis with a mass over 3, since they would hop. A time that changes with energy would raise r.

For holes, axes 1, 2 and 3 lie along [−1 0 0], [0 0 1] and (−0.03, 0.97, −0.25).

| T (K) | Per cm³ | S₁ | S₂ | S₃ | A₂₃ | A₁₃ | A₁₂ | r₁ | r₂ | r₃ |
| --- | --- | --- | --- | --- | --- | --- | --- | --- | --- | --- |
| 300 | 10¹⁷ | 1.322 | 0.5411 | 0.4194 | 0.2712 | 0.6033 | 0.7971 | 1.19 | 1.09 | 1.11 |
| 300 | 10¹⁹ | 1.297 | 0.5241 | 0.4088 | 0.2586 | 0.5782 | 0.7606 | 1.21 | 1.09 | 1.12 |
| 300 | 10²⁰ | 1.140 | 0.4141 | 0.3383 | 0.1833 | 0.4257 | 0.5457 | 1.31 | 1.10 | 1.16 |
| 600 | 10¹⁷ | 0.7413 | 0.2303 | 0.2123 | 0.08980 | 0.2015 | 0.2716 | 1.84 | 1.28 | 1.59 |
| 600 | 10¹⁹ | 0.7352 | 0.2271 | 0.2101 | 0.08790 | 0.1972 | 0.2661 | 1.85 | 1.28 | 1.59 |
| 600 | 10²⁰ | 0.6854 | 0.2012 | 0.1928 | 0.07320 | 0.1642 | 0.2234 | 1.90 | 1.24 | 1.62 |
| 900 | 10¹⁷ | 0.4611 | 0.1300 | 0.1340 | 0.03898 | 0.08379 | 0.1240 | 2.26 | 1.36 | 2.07 |
| 900 | 10¹⁹ | 0.4588 | 0.1290 | 0.1333 | 0.03849 | 0.08266 | 0.1226 | 2.26 | 1.35 | 2.07 |
| 900 | 10²⁰ | 0.4390 | 0.1212 | 0.1275 | 0.03440 | 0.07317 | 0.1107 | 2.25 | 1.31 | 2.08 |

### The polymorph's means

Each ordering counts by the share that it stands for at 300 K, among those that have the value.

| Ordering | Share | Holes' mass | Electrons' mass |
| --- | --- | --- | --- |
| F2-1 | 0.394 | 1.45 | 76.1 |
| F2-121 | 0.513 | 1.31 | 84.0 |
| Mean | 0.907 | 1.37 | none |

#### Limits

A mass's error bar is its largest change when a tenth of the k-points is left out of the fit. That covers the sampling alone, and not the functional or the model. Spin–orbit coupling is left out of F2-1 and F2-121, though heavy elements make up much of a band edge in the run that relaxed the cell, so that side's mass is uncertain. U − J is 2.5 eV on Fe d, as fixed by matching HSE06's moment in polymorph F1. For F2-1: The moments were started opposed, as in the lowest of the calculated orders that fit this cell, and the cell ended with 0.0 μB. That state is kept at every temperature. For F2-121: The moments were started opposed, as in the lowest of the calculated orders that fit this cell, though those were compared in another arrangement of the atoms, and the cell ended with 0.0 μB. That state is kept at every temperature. Any open shell's filling is the one in which the run settled, and wasn't compared with others. No Boltzmann mobility is given. Moments that heat has disordered would scatter the carriers and change their bands, which this calculation leaves out. Whether the crystal can be doped is a question for its defects.

## Thermoelectric transport

The bands are VASP's, in r²SCAN, with a Hubbard U where the polymorph has one.

### Thermoelectric transport in ScTl8FeBr12Cl2 (F2)

The values are means over the orderings F2-1 (39%) and F2-121 (51%), by the shares that they stand for at 300 K. The other 9% of the polymorph is left out, and may differ. Each is treated as a perfect crystal, so the scattering by disorder among them is left out. The bands, and any rates of scattering, are those of the calculation of the carriers.

### Ordering F2-1

#### From the bands alone

The Seebeck coefficient S is the mean entropy that a carrier takes with it, over its charge. It depends on how the time between collisions changes with energy, and not on its size, so with few carriers, all of one kind, the bands nearly settle it. Rigid bands are filled to each doping. Two simple models show how much it hangs on the scattering: one time for all carriers, and a rate in proportion to the density of states, as sound waves give. σ/τ is the conductivity for each second of that one time. A mean S is tr(σS)/tr σ, in which each direction counts by its conductivity, so off-diagonal terms can put it outside the three entries shown. The second model's rate can turn the sign of S, which is that model's doing and no prediction. Where heat excites about as many carriers as the doping gives, electrons and holes cancel in S, which then hangs on the gap and on the ratio of their times.

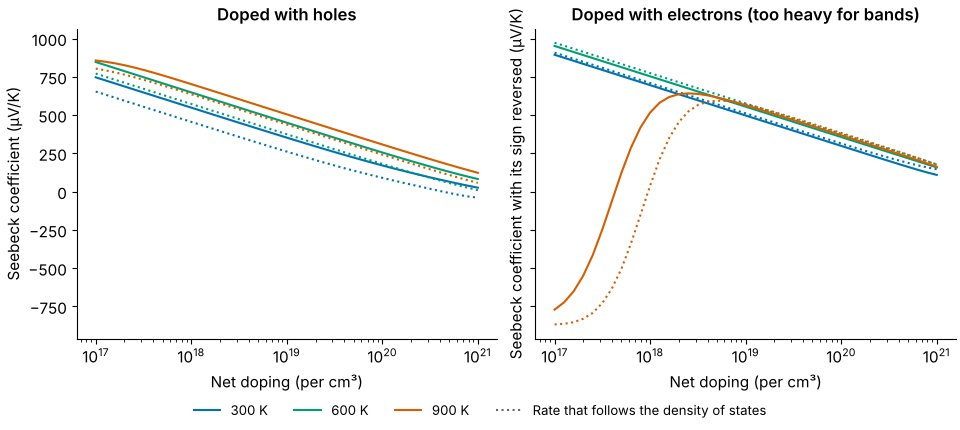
The Seebeck coefficient of ordering F2-1 of ScTl8FeBr12Cl2 (F2) from its bands alone, for grains side by side. Solid lines give every carrier the same time between collisions, and dotted ones a rate of scattering in proportion to the density of states. Where the carriers are too heavy for bands, the values are only formal.

With holes, BoltzTraP2's sums give the following, with S in μV/K:

| T (K) | Net doping per cm³ | Fermi level into the band (eV) | S xx | S yy | S zz | Mean S | Mean S in the second model | σ/τ (S/(m s)) |
| --- | --- | --- | --- | --- | --- | --- | --- | --- |
| 300 | 10¹⁷ | −0.157 | +754 | +747 | +729 | +746 | +653 | 1.95×10¹⁵ |
| 300 | 3×10¹⁷ | −0.129 | +660 | +652 | +634 | +652 | +559 | 5.84×10¹⁵ |
| 300 | 10¹⁸ | −0.098 | +556 | +549 | +531 | +548 | +455 | 1.94×10¹⁶ |
| 300 | 3×10¹⁸ | −0.069 | +462 | +455 | +437 | +454 | +362 | 5.81×10¹⁶ |
| 300 | 10¹⁹ | −0.037 | +360 | +353 | +335 | +352 | +261 | 1.91×10¹⁷ |
| 300 | 3×10¹⁹ | −0.006 | +271 | +262 | +244 | +262 | +174 | 5.54×10¹⁷ |
| 300 | 10²⁰ | +0.032 | +179 | +170 | +151 | +171 | +90 | 1.66×10¹⁸ |
| 300 | 3×10²⁰ | +0.075 | +105 | +93 | +74 | +96 | +21 | 3.84×10¹⁸ |
| 300 | 10²¹ | +0.136 | +31 | +21 | +6 | +25 | −40 | 6.53×10¹⁸ |
| 600 | 10¹⁷ | −0.400 | +853 | +844 | +829 | +846 | +771 | 9.33×10¹⁴ |
| 600 | 3×10¹⁷ | −0.344 | +759 | +750 | +735 | +752 | +676 | 2.80×10¹⁵ |
| 600 | 10¹⁸ | −0.281 | +655 | +646 | +631 | +648 | +572 | 9.33×10¹⁵ |
| 600 | 3×10¹⁸ | −0.224 | +560 | +552 | +536 | +553 | +478 | 2.79×10¹⁶ |
| 600 | 10¹⁹ | −0.162 | +457 | +448 | +433 | +450 | +375 | 9.25×10¹⁶ |
| 600 | 3×10¹⁹ | −0.104 | +363 | +354 | +339 | +356 | +281 | 2.73×10¹⁷ |
| 600 | 10²⁰ | −0.039 | +262 | +253 | +239 | +255 | +181 | 8.57×10¹⁷ |
| 600 | 3×10²⁰ | +0.025 | +173 | +165 | +152 | +168 | +94 | 2.21×10¹⁸ |
| 600 | 10²¹ | +0.108 | +85 | +80 | +73 | +82 | +9 | 4.85×10¹⁸ |
| 900 | 10¹⁷ | −0.646 | +850 | +865 | +864 | +856 | +803 | 7.66×10¹⁴ |
| 900 | 3×10¹⁷ | −0.581 | +800 | +799 | +793 | +799 | +735 | 1.75×10¹⁵ |
| 900 | 10¹⁸ | −0.492 | +705 | +701 | +693 | +702 | +636 | 5.57×10¹⁵ |
| 900 | 3×10¹⁸ | −0.407 | +612 | +607 | +599 | +608 | +541 | 1.66×10¹⁶ |
| 900 | 10¹⁹ | −0.313 | +508 | +503 | +496 | +505 | +438 | 5.51×10¹⁶ |
| 900 | 3×10¹⁹ | −0.228 | +414 | +409 | +401 | +410 | +343 | 1.64×10¹⁷ |
| 900 | 10²⁰ | −0.132 | +311 | +306 | +299 | +308 | +241 | 5.28×10¹⁷ |
| 900 | 3×10²⁰ | −0.042 | +219 | +215 | +210 | +216 | +150 | 1.45×10¹⁸ |
| 900 | 10²¹ | +0.069 | +123 | +122 | +122 | +123 | +57 | 3.68×10¹⁸ |

With four different tenths of the k-points left out of the fit, the mean S at 300 K and 10¹⁹ holes per cm³ is +351.6, +350.8, +351.3 and +352.0.

With electrons, which are too heavy for band transport, so that these are formal values, BoltzTraP2's sums give the following, with S in μV/K:

| T (K) | Net doping per cm³ | Fermi level into the band (eV) | S xx | S yy | S zz | Mean S | Mean S in the second model | σ/τ (S/(m s)) |
| --- | --- | --- | --- | --- | --- | --- | --- | --- |
| 300 | 10¹⁷ | −0.244 | −890 | −944 | −907 | −894 | −908 | 3.70×10¹³ |
| 300 | 3×10¹⁷ | −0.216 | −796 | −849 | −812 | −799 | −813 | 1.11×10¹⁴ |
| 300 | 10¹⁸ | −0.185 | −692 | −745 | −708 | −695 | −709 | 3.70×10¹⁴ |
| 300 | 3×10¹⁸ | −0.156 | −597 | −651 | −613 | −601 | −615 | 1.11×10¹⁵ |
| 300 | 10¹⁹ | −0.125 | −493 | −547 | −510 | −497 | −511 | 3.69×10¹⁵ |
| 300 | 3×10¹⁹ | −0.096 | −399 | −453 | −414 | −402 | −417 | 1.10×10¹⁶ |
| 300 | 10²⁰ | −0.065 | −295 | −349 | −309 | −298 | −315 | 3.53×10¹⁶ |
| 300 | 3×10²⁰ | −0.034 | −200 | −256 | −211 | −204 | −225 | 9.68×10¹⁶ |
| 300 | 10²¹ | +0.006 | −105 | −160 | −94 | −109 | −146 | 2.39×10¹⁷ |
| 600 | 10¹⁷ | −0.514 | −948 | −986 | −941 | −951 | −972 | 2.32×10¹³ |
| 600 | 3×10¹⁷ | −0.457 | −854 | −892 | −846 | −857 | −878 | 6.97×10¹³ |
| 600 | 10¹⁸ | −0.395 | −750 | −788 | −743 | −753 | −774 | 2.32×10¹⁴ |
| 600 | 3×10¹⁸ | −0.338 | −655 | −693 | −648 | −658 | −679 | 6.96×10¹⁴ |
| 600 | 10¹⁹ | −0.276 | −551 | −589 | −544 | −555 | −576 | 2.32×10¹⁵ |
| 600 | 3×10¹⁹ | −0.219 | −457 | −495 | −449 | −460 | −481 | 6.93×10¹⁵ |
| 600 | 10²⁰ | −0.155 | −353 | −391 | −345 | −356 | −377 | 2.28×10¹⁶ |
| 600 | 3×10²⁰ | −0.095 | −258 | −295 | −249 | −262 | −283 | 6.62×10¹⁶ |
| 600 | 10²¹ | −0.021 | −155 | −187 | −142 | −158 | −178 | 2.00×10¹⁷ |
| 900 | 10¹⁷ | −0.765 | +671 | +891 | +962 | +771 | +868 | 2.31×10¹⁴ |
| 900 | 3×10¹⁷ | −0.700 | +74 | +642 | +968 | +288 | +746 | 1.48×10¹⁴ |
| 900 | 10¹⁸ | −0.610 | −595 | −276 | +562 | −516 | −39 | 2.17×10¹⁴ |
| 900 | 3×10¹⁸ | −0.526 | −646 | −635 | −283 | −639 | −557 | 5.73×10¹⁴ |
| 900 | 10¹⁹ | −0.432 | −561 | −602 | −523 | −564 | −570 | 1.88×10¹⁵ |
| 900 | 3×10¹⁹ | −0.346 | −467 | −514 | −464 | −472 | −486 | 5.62×10¹⁵ |
| 900 | 10²⁰ | −0.252 | −363 | −410 | −364 | −368 | −383 | 1.86×10¹⁶ |
| 900 | 3×10²⁰ | −0.163 | −267 | −315 | −269 | −272 | −287 | 5.45×10¹⁶ |
| 900 | 10²¹ | −0.054 | −156 | −208 | −161 | −162 | −176 | 1.68×10¹⁷ |

With four different tenths of the k-points left out of the fit, the mean S at 300 K and 10¹⁹ electrons per cm³ is −495.7, −496.6, −498.3 and −497.9.

### Ordering F2-121

#### From the bands alone

The Seebeck coefficient S is the mean entropy that a carrier takes with it, over its charge. It depends on how the time between collisions changes with energy, and not on its size, so with few carriers, all of one kind, the bands nearly settle it. Rigid bands are filled to each doping. Two simple models show how much it hangs on the scattering: one time for all carriers, and a rate in proportion to the density of states, as sound waves give. σ/τ is the conductivity for each second of that one time. A mean S is tr(σS)/tr σ, in which each direction counts by its conductivity, so off-diagonal terms can put it outside the three entries shown. The second model's rate can turn the sign of S, which is that model's doing and no prediction. Where heat excites about as many carriers as the doping gives, electrons and holes cancel in S, which then hangs on the gap and on the ratio of their times.

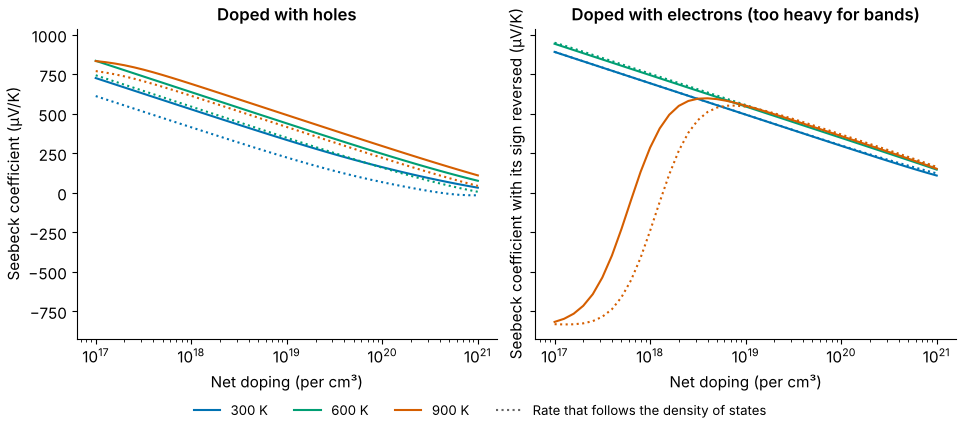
The Seebeck coefficient of ordering F2-121 of ScTl8FeBr12Cl2 (F2) from its bands alone, for grains side by side. Solid lines give every carrier the same time between collisions, and dotted ones a rate of scattering in proportion to the density of states. Where the carriers are too heavy for bands, the values are only formal.

With holes, BoltzTraP2's sums give the following, with S in μV/K:

| T (K) | Net doping per cm³ | Fermi level into the band (eV) | S xx | S yy | S zz | Mean S | Mean S in the second model | σ/τ (S/(m s)) |
| --- | --- | --- | --- | --- | --- | --- | --- | --- |
| 300 | 10¹⁷ | −0.146 | +737 | +716 | +712 | +727 | +613 | 2.14×10¹⁵ |
| 300 | 3×10¹⁷ | −0.117 | +642 | +622 | +617 | +632 | +518 | 6.43×10¹⁵ |
| 300 | 10¹⁸ | −0.086 | +539 | +519 | +514 | +529 | +415 | 2.14×10¹⁶ |
| 300 | 3×10¹⁸ | −0.057 | +445 | +425 | +420 | +435 | +322 | 6.38×10¹⁶ |
| 300 | 10¹⁹ | −0.025 | +345 | +324 | +319 | +335 | +224 | 2.09×10¹⁷ |
| 300 | 3×10¹⁹ | +0.007 | +259 | +237 | +231 | +248 | +142 | 6.02×10¹⁷ |
| 300 | 10²⁰ | +0.047 | +175 | +149 | +142 | +163 | +68 | 1.78×10¹⁸ |
| 300 | 3×10²⁰ | +0.091 | +106 | +81 | +66 | +95 | +13 | 4.08×10¹⁸ |
| 300 | 10²¹ | +0.159 | +33 | +49 | +8 | +33 | −15 | 7.41×10¹⁸ |
| 600 | 10¹⁷ | −0.382 | +843 | +832 | +817 | +836 | +744 | 1.11×10¹⁵ |
| 600 | 3×10¹⁷ | −0.325 | +748 | +738 | +723 | +741 | +650 | 3.34×10¹⁵ |
| 600 | 10¹⁸ | −0.263 | +644 | +634 | +619 | +638 | +546 | 1.11×10¹⁶ |
| 600 | 3×10¹⁸ | −0.206 | +550 | +540 | +525 | +543 | +452 | 3.33×10¹⁶ |
| 600 | 10¹⁹ | −0.143 | +446 | +436 | +421 | +440 | +349 | 1.10×10¹⁷ |
| 600 | 3×10¹⁹ | −0.085 | +353 | +343 | +328 | +347 | +256 | 3.24×10¹⁷ |
| 600 | 10²⁰ | −0.020 | +253 | +245 | +229 | +247 | +159 | 1.01×10¹⁸ |
| 600 | 3×10²⁰ | +0.046 | +165 | +162 | +144 | +161 | +79 | 2.60×10¹⁸ |
| 600 | 10²¹ | +0.135 | +73 | +90 | +76 | +77 | +7 | 5.75×10¹⁸ |
| 900 | 10¹⁷ | −0.613 | +828 | +847 | +844 | +834 | +771 | 1.07×10¹⁵ |
| 900 | 3×10¹⁷ | −0.555 | +782 | +790 | +781 | +784 | +711 | 2.23×10¹⁵ |
| 900 | 10¹⁸ | −0.468 | +690 | +695 | +684 | +690 | +614 | 6.87×10¹⁵ |
| 900 | 3×10¹⁸ | −0.383 | +596 | +601 | +590 | +596 | +521 | 2.04×10¹⁶ |
| 900 | 10¹⁹ | −0.290 | +493 | +498 | +487 | +493 | +417 | 6.77×10¹⁶ |
| 900 | 3×10¹⁹ | −0.204 | +398 | +404 | +393 | +399 | +323 | 2.01×10¹⁷ |
| 900 | 10²⁰ | −0.108 | +295 | +302 | +291 | +296 | +222 | 6.46×10¹⁷ |
| 900 | 3×10²⁰ | −0.016 | +203 | +213 | +203 | +205 | +133 | 1.76×10¹⁸ |
| 900 | 10²¹ | +0.098 | +104 | +125 | +121 | +111 | +44 | 4.40×10¹⁸ |

With four different tenths of the k-points left out of the fit, the mean S at 300 K and 10¹⁹ holes per cm³ is +334.7, +334.7, +334.5 and +334.6.

With electrons, which are too heavy for band transport, so that these are formal values, BoltzTraP2's sums give the following, with S in μV/K:

| T (K) | Net doping per cm³ | Fermi level into the band (eV) | S xx | S yy | S zz | Mean S | Mean S in the second model | σ/τ (S/(m s)) |
| --- | --- | --- | --- | --- | --- | --- | --- | --- |
| 300 | 10¹⁷ | −0.230 | −892 | −901 | −879 | −892 | −893 | 3.35×10¹³ |
| 300 | 3×10¹⁷ | −0.202 | −797 | −806 | −784 | −798 | −798 | 1.01×10¹⁴ |
| 300 | 10¹⁸ | −0.171 | −694 | −702 | −680 | −694 | −694 | 3.35×10¹⁴ |
| 300 | 3×10¹⁸ | −0.142 | −599 | −608 | −586 | −599 | −600 | 1.01×10¹⁵ |
| 300 | 10¹⁹ | −0.111 | −495 | −504 | −482 | −496 | −496 | 3.34×10¹⁵ |
| 300 | 3×10¹⁹ | −0.083 | −401 | −410 | −388 | −401 | −402 | 9.94×10¹⁵ |
| 300 | 10²⁰ | −0.050 | −297 | −309 | −285 | −298 | −301 | 3.22×10¹⁶ |
| 300 | 3×10²⁰ | −0.019 | −204 | −223 | −192 | −205 | −212 | 8.94×10¹⁶ |
| 300 | 10²¹ | +0.024 | −107 | −152 | −95 | −110 | −123 | 2.36×10¹⁷ |
| 600 | 10¹⁷ | −0.498 | −941 | −972 | −930 | −944 | −950 | 2.19×10¹³ |
| 600 | 3×10¹⁷ | −0.441 | −846 | −878 | −837 | −849 | −859 | 6.56×10¹³ |
| 600 | 10¹⁸ | −0.379 | −743 | −774 | −733 | −745 | −755 | 2.19×10¹⁴ |
| 600 | 3×10¹⁸ | −0.322 | −648 | −679 | −638 | −651 | −660 | 6.55×10¹⁴ |
| 600 | 10¹⁹ | −0.259 | −544 | −576 | −535 | −547 | −556 | 2.18×10¹⁵ |
| 600 | 3×10¹⁹ | −0.202 | −450 | −481 | −440 | −452 | −462 | 6.52×10¹⁵ |
| 600 | 10²⁰ | −0.139 | −346 | −377 | −336 | −348 | −358 | 2.15×10¹⁶ |
| 600 | 3×10²⁰ | −0.078 | −250 | −283 | −241 | −253 | −264 | 6.23×10¹⁶ |
| 600 | 10²¹ | −0.003 | −144 | −178 | −136 | −147 | −158 | 1.86×10¹⁷ |
| 900 | 10¹⁷ | −0.738 | +772 | +872 | +925 | +817 | +831 | 4.07×10¹⁴ |
| 900 | 3×10¹⁷ | −0.681 | +441 | +729 | +961 | +563 | +792 | 2.38×10¹⁴ |
| 900 | 10¹⁸ | −0.593 | −391 | −72 | +798 | −287 | +240 | 2.33×10¹⁴ |
| 900 | 3×10¹⁸ | −0.508 | −609 | −574 | +23 | −594 | −446 | 5.37×10¹⁴ |
| 900 | 10¹⁹ | −0.415 | −551 | −580 | −471 | −553 | −546 | 1.73×10¹⁵ |
| 900 | 3×10¹⁹ | −0.329 | −460 | −495 | −460 | −463 | −472 | 5.15×10¹⁵ |
| 900 | 10²⁰ | −0.235 | −356 | −392 | −365 | −360 | −370 | 1.70×10¹⁶ |
| 900 | 3×10²⁰ | −0.145 | −259 | −297 | −271 | −263 | −274 | 4.97×10¹⁶ |
| 900 | 10²¹ | −0.036 | −148 | −188 | −167 | −153 | −164 | 1.51×10¹⁷ |

With four different tenths of the k-points left out of the fit, the mean S at 300 K and 10¹⁹ electrons per cm³ is −495.7, −494.9, −497.6 and −495.5.

#### Limits

The error bar on a Seebeck coefficient from the bands alone is its largest change when a tenth of the k-points is left out of the fit. That covers the sampling alone, and not the functional or the model. Spin–orbit coupling is left out of F2-1 and F2-121, though heavy elements make up much of a band edge in the run that relaxed the cell, so that side's mass is uncertain. U − J is 2.5 eV on Fe d, as fixed by matching HSE06's moment in this compound. For F2-1: The moments were started opposed, as in the lowest of the calculated orders that fit this cell, and the cell ended with 0.0 μB. That state is kept at every temperature. For F2-121: The moments were started opposed, as in the lowest of the calculated orders that fit this cell, though those were compared in another arrangement of the atoms, and the cell ended with 0.0 μB. That state is kept at every temperature. Any open shell's filling is the one in which the run settled, and wasn't compared with others. No power factor is given. Moments that heat has disordered would scatter the carriers and change their bands, which this calculation leaves out. The electrons are so heavy that they may hop, and the Seebeck coefficient of a band then doesn't apply. The bands are taken as rigid, and as they are at 0 K. Whether the crystal can be doped so far, or survives these temperatures, isn't decided here.

## The gap against temperature of ScTl8FeBr12Cl2 in polymorph F2

Structure: F2-121 (P1), 48 atoms, which stands for 51% of the polymorph's weight at 300 K; these results are for that ordering alone
Spins: parallel (Fe↑, Fe↑), held fully ordered at every temperature; U − J: Fe 2.5 eV, from the calculation of the Hubbard U in polymorph F1

Atoms move even at 0 K, and that moves the band edges. The shift is found here by freezing the motion. In a supercell every phonon is given its root mean square amplitude at a temperature, with a random sign, and DFT gives the levels of that one arrangement. Each pattern of signs is calculated forward and reversed, which cancels every term that is odd in the displacements, and several patterns show how much is left of the cross terms between modes. The same signs serve at every temperature. Freezing the atoms is sound between levels that lie far more than a phonon's energy apart, and is rough for closer ones.

The levels are from VASP with r²SCAN+rVV10+U at a cutoff of 500 eV. The density is summed at the one wave vector (¼, ¼, ¼) of the supercell, which can split degenerate levels a little, and the wave vectors of the band edges are added with no weight. The weighted point alone sets the Fermi level, so the occupations that VASP prints at the others mean nothing, and the edges are found by counting bands. Only differences from the same supercell at rest are used. A single edge's shift is measured from the cell's mean electrostatic potential, and only the gap's is free of that reference.

### The magnetic state

The crystal's own cell was first run in r²SCAN+rVV10+U with its moment free, at 600 eV and on a 3×2×2 mesh. VASP's last line, and its levels at the edges, were:

```
   1 F= -.12883095E+04 E0= -.12883095E+04  d E =-.150442E-79  mag=    10.0000
 spin component 2
 k-point     4 :       0.3333    0.5000    0.0000
  band No.  band energies     occupation
    239       0.2580      1.00000
    240       0.2907      1.00000
    241       1.7868      0.00000
    242       1.8178      0.00000
 spin component 2
 k-point     1 :       0.0000    0.0000    0.0000
  band No.  band energies     occupation
    239       0.1108      1.00000
    240       0.2431      1.00000
    241       1.7781      0.00000
    242       1.8020      0.00000
```

The moments within the atoms' spheres, in μB, are +4.01 on Fe and +4.02 on Fe, and the gap is 1.487 eV. Every supercell is held at this cell's net moment, 10 μB for each cell in it, and takes these edges' wave vectors. The supercells' energies can't be compared with this one, as their cutoff and wave vectors differ.

### The supercells and their phonons

A displaced supercell samples only the phonons whose waves fit it, so it should be wide in every direction. Among the multiples of the cell of its size, the roundest was taken. There is no smaller one to check it against.

| Supercell | Atoms | Rows, in the cell's vectors | Lengths (Å) | Volume (Å³) |
| --- | --- | --- | --- | --- |
| Main | 48 | 1 0 0; 0 1 0; 0 0 1 | 9.29, 12.05, 14.31 | 1513 |

The phonons come from PET-MAD, a potential learned from r²SCAN, which is the one meant here unless another is named, by displacements of 0.02 Å at DFT's lattice. Its atoms were first relaxed, and moved by at most 0.160 Å. The modes are then laid on DFT's own positions. The main supercell has 141 modes besides the translations, all real. Their frequencies in THz are:

```
0.37 0.42 0.47 0.52 0.54 0.61 0.65 0.65 0.68 0.72 0.73 0.74 0.79 0.80 0.84 0.85
0.86 0.87 0.89 0.91 0.93 0.95 0.96 1.00 1.02 1.03 1.05 1.09 1.12 1.13 1.16 1.16
1.18 1.20 1.24 1.25 1.26 1.28 1.30 1.33 1.37 1.40 1.42 1.45 1.47 1.48 1.53 1.55
1.55 1.57 1.60 1.61 1.62 1.66 1.68 1.69 1.70 1.72 1.77 1.78 1.79 1.80 1.82 1.90
1.92 1.94 1.96 2.00 2.02 2.03 2.06 2.17 2.19 2.24 2.26 2.33 2.39 2.48 2.50 2.52
2.58 2.60 2.64 2.65 2.69 2.74 2.78 2.81 2.84 2.86 2.88 2.97 3.01 3.05 3.19 3.21
3.28 3.31 3.36 3.38 3.44 3.46 3.50 3.55 3.57 3.61 3.62 3.65 3.71 3.74 3.80 3.82
3.87 3.92 3.95 3.98 3.99 4.03 4.09 4.17 4.27 4.31 4.53 4.81 4.88 5.01 5.75 5.84
6.03 6.46 6.55 6.76 6.87 6.95 7.02 7.12 7.44 7.99 8.21 8.94 9.06
```

A mode of angular frequency ω has the mean square amplitude σ² = (ħ/2ω) coth(ħω/2kT), in coordinates weighted by the square root of the mass. Summed over the modes, that gives each element's root mean square displacement along one axis, in pm:

| T (K) | Cl | Sc | Fe | Br | Tl |
| --- | --- | --- | --- | --- | --- |
| 0 | 6.5 | 4.9 | 4.4 | 5.4 | 5.0 |
| 75 | 8.5 | 6.4 | 5.9 | 8.2 | 10.0 |
| 150 | 11.2 | 8.3 | 7.6 | 11.1 | 13.9 |
| 300 | 15.5 | 11.4 | 10.4 | 15.6 | 19.7 |
| 600 | 21.8 | 16.0 | 14.6 | 21.9 | 27.8 |

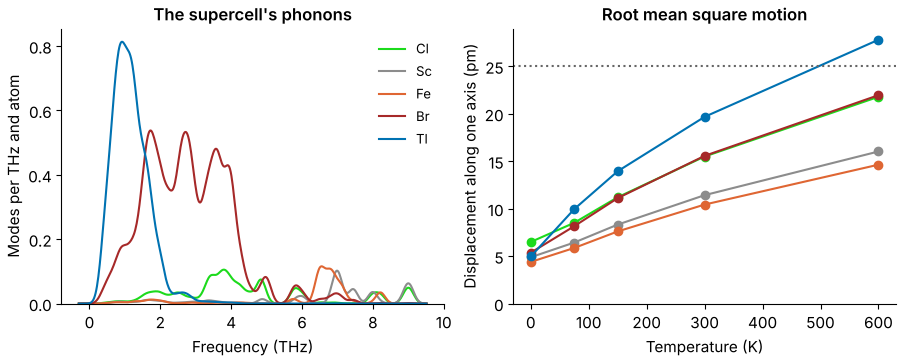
The phonons from which the supercell of 48 atoms is displaced, divided among the elements by their shares of each mode's kinetic energy (left), and each element's harmonic motion (right). Temperatures at which any element passes the dotted line aren't used.

Harmonic motion is taken as a guide only up to 25 pm, and the supercells are displaced as at 0, 150 and 300 K.

### The main supercell, of 48 atoms

At rest its 490 electrons fill 250 and 240 bands in the two spins. VASP's settings, its cycles and its levels round the gap were:

```
ENCUT = 500
EDIFF = 1.44e-05
NBANDS = 294
ISMEAR = 0
SIGMA = 0.02
ISPIN = 2
NUPDOWN = 10
LDAU = True
LDAUL = -1 -1 2 -1 -1
LDAUU = 0.0 0.0 2.5 0.0 0.0
METAGGA = R2SCAN
LUSE_VDW = True
BPARAM = 11.95
CPARAM = 0.0093
ISYM = -1
```

```
       N       E                     dE             d eps       ncg     rms          rms(c)
DAV:   1     0.825663374401E+04    0.82566E+04   -0.20800E+05  3820   0.178E+03
DAV:   2     0.684023671298E+03   -0.75726E+04   -0.73503E+04  4120   0.762E+02
DAV:   3    -0.102424457058E+04   -0.17083E+04   -0.15923E+04  6880   0.501E+02
DAV:   4    -0.138044303252E+04   -0.35620E+03   -0.34090E+03  7080   0.215E+02
DAV:   5    -0.143067627539E+04   -0.50233E+02   -0.49172E+02  7070   0.748E+01
DAV:   6    -0.143883143603E+04   -0.81552E+01   -0.80137E+01  7080   0.319E+01    0.295E+01
DAV:   7    -0.129290117960E+04    0.14593E+03   -0.10888E+02  5760   0.862E+01    0.163E+01
DAV:   8    -0.128882094139E+04    0.40802E+01   -0.22654E+01  7070   0.523E+01    0.115E+01
DAV:   9    -0.128807540908E+04    0.74553E+00   -0.91721E+00  6280   0.863E+00    0.953E+00
DAV:  10    -0.128812067225E+04   -0.45263E-01   -0.44963E+00  6190   0.217E+01    0.612E+00
DAV:  11    -0.128819445633E+04   -0.73784E-01   -0.31483E+00  6450   0.154E+01    0.325E+00
DAV:  12    -0.128809311614E+04    0.10134E+00   -0.90797E-01  6560   0.532E+00    0.242E+00
DAV:  13    -0.128812242901E+04   -0.29313E-01   -0.30556E-01  6670   0.360E+00    0.101E+00
DAV:  14    -0.128812420072E+04   -0.17717E-02   -0.56813E-02  6030   0.120E+00    0.654E-01
DAV:  15    -0.128812838074E+04   -0.41800E-02   -0.19089E-02  7000   0.512E-01    0.242E-01
DAV:  16    -0.128812971881E+04   -0.13381E-02   -0.58802E-03  6820   0.374E-01    0.160E-01
DAV:  17    -0.128812975685E+04   -0.38034E-04   -0.13797E-03  5700   0.278E-01    0.101E-01
DAV:  18    -0.128812997854E+04   -0.22170E-03   -0.49773E-04  5280   0.255E-01    0.490E-02
DAV:  19    -0.128813005214E+04   -0.73597E-04   -0.15327E-04  5120   0.127E-01    0.319E-02
DAV:  20    -0.128813007087E+04   -0.18727E-04   -0.55253E-05  3180   0.490E-02    0.204E-02
DAV:  21    -0.128813006958E+04    0.12857E-05   -0.12516E-05  2670   0.337E-02
   1 F= -.12881301E+04 E0= -.12881301E+04  d E =0.000000E+00  mag=     9.9999
```

```
 spin component 2
 k-point     2 :       0.3333   -0.5000    0.0000
  band No.  band energies     occupation
    235      -0.0780      1.00000
    236      -0.0482      1.00000
    237       0.0208      1.00000
    238       0.0670      1.00000
    239       0.2583      1.00000
    240       0.2909      1.00000
    241       1.7829      0.00000
    242       1.8192      0.00000
    243       1.8491      0.00000
    244       1.8559      0.00000
    245       1.8939      0.00000
    246       1.9096      0.00000
```
The first 8 conduction levels, from the gap outwards: 1.7829 1.8192 1.8491 1.8559 1.8939 1.9096 1.9205 1.9909

In the supercell's zone the valence edge lies at (0.333, −0.5, 0) in spin 2, and the conduction edge at (0.333, −0.5, 0) in spin 2. The gap at rest is 1.7829 − 0.2909 = 1.4920 eV, the energy is −1288.1301 eV, and the root mean square force 0.021 eV/Å.

Vibrations mix levels that are closer than a phonon's energy, which here reaches 37 meV. So each edge is followed as the mean of a group of levels, cut off at the widest spacing that starts within 37 meV of the edge and ends beyond 35 meV. That is the mean of 2 levels within 0.033 eV for the valence edge, at 0.2746 eV, and one level for the conduction edge, at 1.7829 eV. Their separation at rest is 1.5083 eV, and its change is taken as the gap's shift.

#### Main supercell at 0 K

Pattern 1, forward: 21 cycles, last rms(c) 0.0022, energy −1287.7437 eV, root mean square force 0.163 eV/Å.

```
 spin component 2
 k-point     2 :       0.3333   -0.5000    0.0000
  band No.  band energies     occupation
    235      -0.0711      1.00000
    236      -0.0304      1.00000
    237       0.0672      1.00000
    238       0.1192      1.00000
    239       0.2816      1.00000
    240       0.3323      1.00000
    241       1.8638      0.00000
    242       1.8873      0.00000
    243       1.9286      0.00000
    244       1.9387      0.00000
    245       1.9577      0.00000
    246       2.0088      0.00000
```
The first 8 conduction levels, from the gap outwards: 1.8638 1.8873 1.9286 1.9387 1.9577 2.0088 2.0260 2.0994

Pattern 1, reversed: 21 cycles, last rms(c) 0.0020, energy −1287.7688 eV, root mean square force 0.161 eV/Å.

```
 spin component 2
 k-point     2 :       0.3333   -0.5000    0.0000
  band No.  band energies     occupation
    235      -0.0543      1.00000
    236      -0.0393      1.00000
    237      -0.0013      1.00000
    238       0.0628      1.00000
    239       0.2603      1.00000
    240       0.3125      1.00000
    241       1.6545      0.00000
    242       1.7037      0.00000
    243       1.7613      0.00000
    244       1.7804      0.00000
    245       1.8080      0.00000
    246       1.8263      0.00000
```
The first 8 conduction levels, from the gap outwards: 1.6545 1.7037 1.7613 1.7804 1.8080 1.8263 1.8867 1.9014

Pattern 2, forward: 21 cycles, last rms(c) 0.0019, energy −1287.7727 eV, root mean square force 0.158 eV/Å.

```
 spin component 2
 k-point     2 :       0.3333   -0.5000    0.0000
  band No.  band energies     occupation
    235      -0.0758      1.00000
    236      -0.0010      1.00000
    237       0.0331      1.00000
    238       0.0691      1.00000
    239       0.2780      1.00000
    240       0.3137      1.00000
    241       1.7922      0.00000
    242       1.8406      0.00000
    243       1.8840      0.00000
    244       1.8880      0.00000
    245       1.9110      0.00000
    246       1.9388      0.00000
```
The first 8 conduction levels, from the gap outwards: 1.7922 1.8406 1.8840 1.8880 1.9110 1.9388 1.9698 2.0637

Pattern 2, reversed: 21 cycles, last rms(c) 0.0023, energy −1287.7440 eV, root mean square force 0.160 eV/Å.

```
 spin component 2
 k-point     2 :       0.3333   -0.5000    0.0000
  band No.  band energies     occupation
    235      -0.0448      1.00000
    236      -0.0245      1.00000
    237       0.0393      1.00000
    238       0.0830      1.00000
    239       0.2588      1.00000
    240       0.2944      1.00000
    241       1.7581      0.00000
    242       1.7805      0.00000
    243       1.8074      0.00000
    244       1.8261      0.00000
    245       1.8595      0.00000
    246       1.8727      0.00000
```
The first 8 conduction levels, from the gap outwards: 1.7581 1.7805 1.8074 1.8261 1.8595 1.8727 1.8937 1.9435

Pattern 3, forward: 21 cycles, last rms(c) 0.0021, energy −1287.7737 eV, root mean square force 0.159 eV/Å.

```
 spin component 2
 k-point     2 :       0.3333   -0.5000    0.0000
  band No.  band energies     occupation
    235      -0.0570      1.00000
    236      -0.0179      1.00000
    237       0.0434      1.00000
    238       0.0790      1.00000
    239       0.2628      1.00000
    240       0.3057      1.00000
    241       1.7951      0.00000
    242       1.8386      0.00000
    243       1.8650      0.00000
    244       1.8738      0.00000
    245       1.8967      0.00000
    246       1.9191      0.00000
```
The first 8 conduction levels, from the gap outwards: 1.7951 1.8386 1.8650 1.8738 1.8967 1.9191 1.9467 1.9905

Pattern 3, reversed: 21 cycles, last rms(c) 0.0020, energy −1287.7387 eV, root mean square force 0.156 eV/Å.

```
 spin component 2
 k-point     2 :       0.3333   -0.5000    0.0000
  band No.  band energies     occupation
    235      -0.0554      1.00000
    236      -0.0073      1.00000
    237       0.0559      1.00000
    238       0.0874      1.00000
    239       0.2457      1.00000
    240       0.3488      1.00000
    241       1.7674      0.00000
    242       1.7971      0.00000
    243       1.8270      0.00000
    244       1.8374      0.00000
    245       1.8785      0.00000
    246       1.8926      0.00000
```
The first 8 conduction levels, from the gap outwards: 1.7674 1.7971 1.8270 1.8374 1.8785 1.8926 1.9165 1.9643

| Pattern | Separation, forward (eV) | Reversed (eV) | Their mean (eV) | Less that at rest (meV) | Valence edge's shift (meV) | Conduction edge's shift (meV) |
| --- | --- | --- | --- | --- | --- | --- |
| 1 | 1.5568 | 1.3681 | 1.4625 | −45.8 | +22.1 | −23.7 |
| 2 | 1.4964 | 1.4815 | 1.4889 | −19.4 | +11.6 | −7.7 |
| 3 | 1.5109 | 1.4702 | 1.4905 | −17.8 | +16.2 | −1.6 |

The mean shift of the gap is −27.7 meV, with a standard error of 9.1 meV over the 3 patterns.

#### Main supercell at 150 K

Pattern 1, forward: 21 cycles, last rms(c) 0.0022, energy −1287.0632 eV, root mean square force 0.235 eV/Å.

```
 spin component 2
 k-point     2 :       0.3333   -0.5000    0.0000
  band No.  band energies     occupation
    235      -0.0572      1.00000
    236      -0.0050      1.00000
    237       0.1022      1.00000
    238       0.1663      1.00000
    239       0.3005      1.00000
    240       0.3989      1.00000
    241       1.8774      0.00000
    242       1.8987      0.00000
    243       1.9475      0.00000
    244       1.9700      0.00000
    245       1.9927      0.00000
    246       2.0369      0.00000
```
The first 8 conduction levels, from the gap outwards: 1.8774 1.8987 1.9475 1.9700 1.9927 2.0369 2.0536 2.1313

Pattern 1, reversed: 21 cycles, last rms(c) 0.0021, energy −1287.1267 eV, root mean square force 0.214 eV/Å.

```
 spin component 2
 k-point     2 :       0.3333   -0.5000    0.0000
  band No.  band energies     occupation
    235      -0.0184      1.00000
    236      -0.0119      1.00000
    237       0.0167      1.00000
    238       0.0880      1.00000
    239       0.2650      1.00000
    240       0.3361      1.00000
    241       1.5903      0.00000
    242       1.6572      0.00000
    243       1.7166      0.00000
    244       1.7465      0.00000
    245       1.8064      0.00000
    246       1.8311      0.00000
```
The first 8 conduction levels, from the gap outwards: 1.5903 1.6572 1.7166 1.7465 1.8064 1.8311 1.8678 1.9118

Pattern 2, forward: 21 cycles, last rms(c) 0.0021, energy −1287.1958 eV, root mean square force 0.201 eV/Å.

```
 spin component 2
 k-point     2 :       0.3333   -0.5000    0.0000
  band No.  band energies     occupation
    235      -0.0488      1.00000
    236       0.0400      1.00000
    237       0.0777      1.00000
    238       0.0833      1.00000
    239       0.2891      1.00000
    240       0.3416      1.00000
    241       1.8173      0.00000
    242       1.8723      0.00000
    243       1.9063      0.00000
    244       1.9123      0.00000
    245       1.9390      0.00000
    246       1.9642      0.00000
```
The first 8 conduction levels, from the gap outwards: 1.8173 1.8723 1.9063 1.9123 1.9390 1.9642 1.9952 2.0928

Pattern 2, reversed: 21 cycles, last rms(c) 0.0023, energy −1287.0372 eV, root mean square force 0.229 eV/Å.

```
 spin component 2
 k-point     2 :       0.3333   -0.5000    0.0000
  band No.  band energies     occupation
    235       0.0128      1.00000
    236       0.0418      1.00000
    237       0.0584      1.00000
    238       0.1042      1.00000
    239       0.2905      1.00000
    240       0.3311      1.00000
    241       1.7320      0.00000
    242       1.7552      0.00000
    243       1.7813      0.00000
    244       1.8134      0.00000
    245       1.8235      0.00000
    246       1.8439      0.00000
```
The first 8 conduction levels, from the gap outwards: 1.7320 1.7552 1.7813 1.8134 1.8235 1.8439 1.8798 1.9334

Pattern 3, forward: 21 cycles, last rms(c) 0.0023, energy −1287.1780 eV, root mean square force 0.203 eV/Å.

```
 spin component 2
 k-point     2 :       0.3333   -0.5000    0.0000
  band No.  band energies     occupation
    235      -0.0359      1.00000
    236       0.0363      1.00000
    237       0.0681      1.00000
    238       0.1105      1.00000
    239       0.2618      1.00000
    240       0.3230      1.00000
    241       1.7658      0.00000
    242       1.8078      0.00000
    243       1.8430      0.00000
    244       1.9010      0.00000
    245       1.9352      0.00000
    246       1.9422      0.00000
```
The first 8 conduction levels, from the gap outwards: 1.7658 1.8078 1.8430 1.9010 1.9352 1.9422 1.9660 2.0218

Pattern 3, reversed: 21 cycles, last rms(c) 0.0021, energy −1287.0531 eV, root mean square force 0.213 eV/Å.

```
 spin component 2
 k-point     2 :       0.3333   -0.5000    0.0000
  band No.  band energies     occupation
    235      -0.0234      1.00000
    236       0.0518      1.00000
    237       0.1041      1.00000
    238       0.1390      1.00000
    239       0.2903      1.00000
    240       0.4000      1.00000
    241       1.7532      0.00000
    242       1.7769      0.00000
    243       1.8283      0.00000
    244       1.8472      0.00000
    245       1.8750      0.00000
    246       1.8974      0.00000
```
The first 8 conduction levels, from the gap outwards: 1.7532 1.7769 1.8283 1.8472 1.8750 1.8974 1.9427 1.9602

| Pattern | Separation, forward (eV) | Reversed (eV) | Their mean (eV) | Less that at rest (meV) | Valence edge's shift (meV) | Conduction edge's shift (meV) |
| --- | --- | --- | --- | --- | --- | --- |
| 1 | 1.5277 | 1.2898 | 1.4087 | −99.6 | +50.5 | −49.1 |
| 2 | 1.5019 | 1.4212 | 1.4616 | −46.7 | +38.5 | −8.3 |
| 3 | 1.4734 | 1.4081 | 1.4407 | −67.6 | +44.2 | −23.4 |

The mean shift of the gap is −71.3 meV, with a standard error of 15.4 meV over the 3 patterns.

#### Main supercell at 300 K

Pattern 1, forward: 20 cycles, last rms(c) 0.0030, energy −1285.9831 eV, root mean square force 0.357 eV/Å.

```
 spin component 2
 k-point     2 :       0.3333   -0.5000    0.0000
  band No.  band energies     occupation
    235      -0.0132      1.00000
    236       0.0454      1.00000
    237       0.1459      1.00000
    238       0.2081      1.00000
    239       0.3367      1.00000
    240       0.5196      1.00000
    241       1.8950      0.00000
    242       1.9205      0.00000
    243       1.9675      0.00000
    244       2.0189      0.00000
    245       2.0374      0.00000
    246       2.0793      0.00000
```
The first 8 conduction levels, from the gap outwards: 1.8950 1.9205 1.9675 2.0189 2.0374 2.0793 2.0960 2.1854

Pattern 1, reversed: 21 cycles, last rms(c) 0.0024, energy −1286.1338 eV, root mean square force 0.310 eV/Å.

```
 spin component 2
 k-point     2 :       0.3333   -0.5000    0.0000
  band No.  band energies     occupation
    235       0.0106      1.00000
    236       0.0218      1.00000
    237       0.0750      1.00000
    238       0.1207      1.00000
    239       0.2945      1.00000
    240       0.3742      1.00000
    241       1.5160      0.00000
    242       1.6036      0.00000
    243       1.6545      0.00000
    244       1.6969      0.00000
    245       1.7962      0.00000
    246       1.8191      0.00000
```
The first 8 conduction levels, from the gap outwards: 1.5160 1.6036 1.6545 1.6969 1.7962 1.8191 1.8311 1.9058

Pattern 2, forward: 21 cycles, last rms(c) 0.0024, energy −1286.3460 eV, root mean square force 0.275 eV/Å.

```
 spin component 2
 k-point     2 :       0.3333   -0.5000    0.0000
  band No.  band energies     occupation
    235      -0.0138      1.00000
    236       0.0802      1.00000
    237       0.0965      1.00000
    238       0.1492      1.00000
    239       0.3155      1.00000
    240       0.3878      1.00000
    241       1.8377      0.00000
    242       1.8998      0.00000
    243       1.9243      0.00000
    244       1.9342      0.00000
    245       1.9676      0.00000
    246       1.9901      0.00000
```
The first 8 conduction levels, from the gap outwards: 1.8377 1.8998 1.9243 1.9342 1.9676 1.9901 2.0199 2.1263

Pattern 2, reversed: 21 cycles, last rms(c) 0.0025, energy −1285.9286 eV, root mean square force 0.341 eV/Å.

```
 spin component 2
 k-point     2 :       0.3333   -0.5000    0.0000
  band No.  band energies     occupation
    235       0.0390      1.00000
    236       0.0867      1.00000
    237       0.1289      1.00000
    238       0.1796      1.00000
    239       0.3306      1.00000
    240       0.3899      1.00000
    241       1.7049      0.00000
    242       1.7262      0.00000
    243       1.7583      0.00000
    244       1.7815      0.00000
    245       1.8038      0.00000
    246       1.8198      0.00000
```
The first 8 conduction levels, from the gap outwards: 1.7049 1.7262 1.7583 1.7815 1.8038 1.8198 1.8746 1.9357

Pattern 3, forward: 21 cycles, last rms(c) 0.0025, energy −1286.3104 eV, root mean square force 0.273 eV/Å.

```
 spin component 2
 k-point     2 :       0.3333   -0.5000    0.0000
  band No.  band energies     occupation
    235      -0.0012      1.00000
    236       0.0777      1.00000
    237       0.0929      1.00000
    238       0.1755      1.00000
    239       0.2917      1.00000
    240       0.3591      1.00000
    241       1.7594      0.00000
    242       1.8023      0.00000
    243       1.8244      0.00000
    244       1.9167      0.00000
    245       1.9549      0.00000
    246       1.9680      0.00000
```
The first 8 conduction levels, from the gap outwards: 1.7594 1.8023 1.8244 1.9167 1.9549 1.9680 1.9899 2.0220

Pattern 3, reversed: 21 cycles, last rms(c) 0.0022, energy −1286.0569 eV, root mean square force 0.296 eV/Å.

```
 spin component 2
 k-point     2 :       0.3333   -0.5000    0.0000
  band No.  band energies     occupation
    235       0.0052      1.00000
    236       0.0868      1.00000
    237       0.1718      1.00000
    238       0.2080      1.00000
    239       0.3544      1.00000
    240       0.4690      1.00000
    241       1.7197      0.00000
    242       1.7544      0.00000
    243       1.8282      0.00000
    244       1.8498      0.00000
    245       1.8802      0.00000
    246       1.9037      0.00000
```
The first 8 conduction levels, from the gap outwards: 1.7197 1.7544 1.8282 1.8498 1.8802 1.9037 1.9515 1.9867

| Pattern | Separation, forward (eV) | Reversed (eV) | Their mean (eV) | Less that at rest (meV) | Valence edge's shift (meV) | Conduction edge's shift (meV) |
| --- | --- | --- | --- | --- | --- | --- |
| 1 | 1.4668 | 1.1817 | 1.3243 | −184.0 | +106.7 | −77.4 |
| 2 | 1.4860 | 1.3447 | 1.4154 | −92.9 | +81.4 | −11.6 |
| 3 | 1.4340 | 1.3080 | 1.3710 | −137.3 | +94.0 | −43.4 |

The mean shift of the gap is −138.1 meV, with a standard error of 26.3 meV over the 3 patterns.

### Wider groups of levels

Displacements also make the edge's levels repel those a little further out. That narrows the gap in the real crystal too, but a supercell holds only a few of those levels, and one that happens to lie close can push far too hard. In a flat band the outermost level is also just that of the site which the displacements favour most. The mean of a wider group, cut off at the widest spacing between 0.15 and 0.35 eV from the edge, has none of these effects among its own levels, real or not, though it keeps those with deeper ones, and may take in other bands that move differently. Its difference from the edge's own shift is counted as an error. In the main supercell the wide groups have 2 and 8 of the valence and conduction levels, whose means lie 1.6032 eV apart at rest.

| Supercell | T (K) | Pattern | Separation, forward (eV) | Reversed (eV) | Their mean less that at rest (meV) |
| --- | --- | --- | --- | --- | --- |
| Main | 0 | 1 | 1.6568 | 1.5039 | −22.8 |
| Main | 0 | 2 | 1.6152 | 1.5661 | −12.5 |
| Main | 0 | 3 | 1.6064 | 1.5628 | −18.5 |
| Main | 150 | 1 | 1.6388 | 1.4654 | −51.0 |
| Main | 150 | 2 | 1.6221 | 1.5095 | −37.4 |
| Main | 150 | 3 | 1.6055 | 1.5150 | −42.9 |
| Main | 300 | 1 | 1.5968 | 1.3936 | −107.9 |
| Main | 300 | 2 | 1.6108 | 1.4404 | −77.6 |
| Main | 300 | 3 | 1.5793 | 1.4476 | −89.7 |

### The amplitudes against DFT's forces

The displaced supercells also test the amplitudes. DFT's forces F do the work W = −F·u against the displacements u, which for harmonic motion is twice the energy E above rest. So 2E − W/2 is the quadratic part of DFT's energy, which should equal the potential's harmonic energy, and W/2 − E is the quartic part.

| T (K) | Pattern | Potential's harmonic energy (eV) | E, mean of the pair (eV) | W, mean of the pair (eV) | Quadratic part (eV) | Quartic part (eV) |
| --- | --- | --- | --- | --- | --- | --- |
| 0 | 1 | 0.392 | 0.374 | 0.757 | 0.369 | 0.004 |
| 0 | 2 | 0.392 | 0.372 | 0.750 | 0.368 | 0.003 |
| 0 | 3 | 0.392 | 0.374 | 0.749 | 0.373 | 0.001 |
| 150 | 1 | 0.992 | 1.035 | 2.190 | 0.975 | 0.060 |
| 150 | 2 | 0.992 | 1.014 | 2.098 | 0.978 | 0.035 |
| 150 | 3 | 0.992 | 1.015 | 2.055 | 1.001 | 0.013 |
| 300 | 1 | 1.865 | 2.072 | 4.626 | 1.830 | 0.241 |
| 300 | 2 | 1.865 | 1.993 | 4.281 | 1.845 | 0.148 |
| 300 | 3 | 1.865 | 1.946 | 4.001 | 1.892 | 0.054 |

The mean work over twice the potential's mean harmonic energy is r = 0.958 at 0 K, r = 1.066 at 150 K and r = 1.154 at 300 K. A ratio above 1, from either part, means that DFT's own amplitudes would be smaller. Their squares, and with them the shift, go as 1/√r at 0 K and nearer to 1/r when warm.

### Polar waves longer than the supercell

A periodic supercell holds no wave longer than itself, and so misses the long-range field of those longitudinal optical phonons, which binds a free electron and a free hole. That part is added by Fröhlich's model, to lowest order, over a sphere of wave vectors with the volume of the supercell's zone. Its radius is q = (6π²/1513)^(1/3) = 0.3395 Å⁻¹. A phonon of energy ħω and strength s moves an edge of mass m into the gap by s (e²k/π) [(n + 1) arctan(q/k) + (n/2) ln|(q − k)/(q + k)|], where k = √(2mω/ħ), n is its Bose occupation and e² = 14.400 eV Å. The second term, for absorption, works against the first, so this part need not grow on warming. Its singularity at q = k is rounded off over a tenth of k.

The phonons and strengths are the poles of the inverse of the direction-averaged permittivity, from this polymorph's Born charges, modes at Γ and electronic permittivity, ε∞ = 4.513. Those three are taken from the calculation of the permittivity and Born charges, by perturbation theory and finite displacements. Poles with strengths under 0.0001 are left out. The rest add up to 0.1587, and all together would give 1/ε∞ less the inverse of the static permittivity. The bands' curvatures are second differences of VASP's r²SCAN levels in the relaxed structure, at each edge and 0.05 Å⁻¹ to either side of it:

| Inverse mass (1/mₑ) | Along x | Along y | Along z |
| --- | --- | --- | --- |
| Holes | 0.409 | 0.430 | 0.877 |
| Electrons | 0.094 | 0.115 | 0.194 |

The masses are the inverses of these, and are capped at 50 electron masses. An inverse mass under 0.1 means that the level moves by under 1 meV over that step, or the wrong way, so it shows little more than that the band is flat there. The formula is averaged over 400 directions d, along each of which the inverse mass is the sum of d²/m over x, y and z. Those masses are from a run without a U that started from parallel spins, and the permittivity has its own calculation's spin order and U, so they need not be of the supercell's electronic state.

| Phonon (meV) | Strength s | Hole at 0 K (meV) | Electron at 0 K (meV) | Hole at 150 K (meV) | Electron at 150 K (meV) | Hole at 300 K (meV) | Electron at 300 K (meV) |
| --- | --- | --- | --- | --- | --- | --- | --- |
| 2.68 | 0.0028 | 0.7 | 1.3 | 3.4 | 6.0 | 6.5 | 11.2 |
| 3.05 | 0.0001 | 0.0 | 0.1 | 0.2 | 0.3 | 0.3 | 0.5 |
| 3.19 | 0.0005 | 0.1 | 0.2 | 0.5 | 0.9 | 1.0 | 1.6 |
| 4.11 | 0.0006 | 0.2 | 0.3 | 0.6 | 1.0 | 1.1 | 1.9 |
| 4.92 | 0.0002 | 0.1 | 0.1 | 0.2 | 0.4 | 0.4 | 0.7 |
| 5.25 | 0.0004 | 0.1 | 0.3 | 0.4 | 0.7 | 0.7 | 1.1 |
| 5.31 | 0.0009 | 0.3 | 0.5 | 0.8 | 1.3 | 1.4 | 2.2 |
| 5.41 | 0.0002 | 0.1 | 0.1 | 0.2 | 0.3 | 0.3 | 0.5 |
| 6.15 | 0.0002 | 0.1 | 0.1 | 0.2 | 0.3 | 0.3 | 0.5 |
| 6.38 | 0.0002 | 0.1 | 0.1 | 0.2 | 0.3 | 0.3 | 0.4 |
| 6.52 | 0.0002 | 0.1 | 0.2 | 0.2 | 0.3 | 0.3 | 0.5 |
| 6.62 | 0.0005 | 0.2 | 0.3 | 0.4 | 0.7 | 0.8 | 1.2 |
| 6.88 | 0.0001 | 0.1 | 0.1 | 0.1 | 0.2 | 0.2 | 0.3 |
| 7.17 | 0.0002 | 0.1 | 0.2 | 0.2 | 0.3 | 0.3 | 0.5 |
| 7.32 | 0.0002 | 0.1 | 0.1 | 0.2 | 0.3 | 0.3 | 0.4 |
| 7.44 | 0.0006 | 0.2 | 0.4 | 0.5 | 0.8 | 0.9 | 1.4 |
| 7.57 | 0.0001 | 0.0 | 0.1 | 0.1 | 0.2 | 0.2 | 0.3 |
| 7.62 | 0.0004 | 0.1 | 0.3 | 0.3 | 0.5 | 0.5 | 0.8 |
| 7.85 | 0.0031 | 1.2 | 2.2 | 2.5 | 3.9 | 4.2 | 6.3 |
| 8.46 | 0.0001 | 0.1 | 0.1 | 0.1 | 0.2 | 0.2 | 0.3 |
| 8.71 | 0.0005 | 0.2 | 0.4 | 0.4 | 0.6 | 0.7 | 1.0 |
| 8.95 | 0.0009 | 0.4 | 0.7 | 0.7 | 1.1 | 1.2 | 1.7 |
| 9.13 | 0.0129 | 5.4 | 9.5 | 9.8 | 15.4 | 16.2 | 23.9 |
| 9.29 | 0.0032 | 1.3 | 2.4 | 2.4 | 3.8 | 4.0 | 5.8 |
| 9.49 | 0.0004 | 0.2 | 0.3 | 0.3 | 0.5 | 0.5 | 0.8 |
| 9.59 | 0.0001 | 0.0 | 0.1 | 0.1 | 0.1 | 0.1 | 0.2 |
| 9.83 | 0.0017 | 0.7 | 1.3 | 1.3 | 2.0 | 2.0 | 3.0 |
| 9.98 | 0.0042 | 1.8 | 3.2 | 3.2 | 4.9 | 5.1 | 7.4 |
| 10.13 | 0.0044 | 1.9 | 3.4 | 3.3 | 5.1 | 5.3 | 7.7 |
| 10.37 | 0.0046 | 2.0 | 3.6 | 3.4 | 5.3 | 5.5 | 7.9 |
| 10.49 | 0.0054 | 2.4 | 4.2 | 4.0 | 6.2 | 6.4 | 9.3 |
| 10.69 | 0.0033 | 1.5 | 2.6 | 2.5 | 3.8 | 3.9 | 5.6 |
| 10.85 | 0.0003 | 0.1 | 0.2 | 0.2 | 0.3 | 0.3 | 0.4 |
| 11.13 | 0.0002 | 0.1 | 0.1 | 0.1 | 0.2 | 0.2 | 0.3 |
| 11.26 | 0.0007 | 0.3 | 0.5 | 0.5 | 0.7 | 0.8 | 1.1 |
| 11.53 | 0.0016 | 0.7 | 1.3 | 1.2 | 1.8 | 1.8 | 2.6 |
| 11.60 | 0.0013 | 0.6 | 1.0 | 1.0 | 1.5 | 1.5 | 2.1 |
| 11.68 | 0.0009 | 0.4 | 0.7 | 0.6 | 1.0 | 1.0 | 1.4 |
| 11.88 | 0.0121 | 5.6 | 9.8 | 8.8 | 13.5 | 13.7 | 19.3 |
| 11.94 | 0.0041 | 1.9 | 3.3 | 3.0 | 4.6 | 4.6 | 6.5 |
| 12.03 | 0.0035 | 1.6 | 2.8 | 2.5 | 3.9 | 3.9 | 5.5 |
| 12.21 | 0.0037 | 1.7 | 3.0 | 2.6 | 4.0 | 4.1 | 5.7 |
| 12.40 | 0.0027 | 1.3 | 2.2 | 1.9 | 2.9 | 3.0 | 4.2 |
| 12.58 | 0.0004 | 0.2 | 0.3 | 0.3 | 0.4 | 0.4 | 0.5 |
| 12.61 | 0.0035 | 1.7 | 2.9 | 2.5 | 3.8 | 3.9 | 5.4 |
| 12.92 | 0.0016 | 0.8 | 1.4 | 1.2 | 1.8 | 1.8 | 2.5 |
| 12.94 | 0.0016 | 0.8 | 1.3 | 1.1 | 1.7 | 1.7 | 2.4 |
| 13.11 | 0.0041 | 2.0 | 3.4 | 2.9 | 4.5 | 4.5 | 6.2 |
| 13.22 | 0.0001 | 0.1 | 0.1 | 0.1 | 0.1 | 0.1 | 0.2 |
| 13.42 | 0.0004 | 0.2 | 0.4 | 0.3 | 0.5 | 0.5 | 0.6 |
| 13.57 | 0.0004 | 0.2 | 0.3 | 0.3 | 0.4 | 0.4 | 0.6 |
| 14.22 | 0.0007 | 0.3 | 0.6 | 0.5 | 0.7 | 0.7 | 1.0 |
| 14.42 | 0.0001 | 0.1 | 0.1 | 0.1 | 0.1 | 0.1 | 0.2 |
| 14.49 | 0.0033 | 1.7 | 2.8 | 2.3 | 3.5 | 3.4 | 4.7 |
| 14.76 | 0.0001 | 0.1 | 0.1 | 0.1 | 0.1 | 0.1 | 0.2 |
| 15.13 | 0.0002 | 0.1 | 0.2 | 0.1 | 0.2 | 0.2 | 0.3 |
| 15.22 | 0.0016 | 0.8 | 1.4 | 1.1 | 1.6 | 1.6 | 2.2 |
| 15.29 | 0.0003 | 0.2 | 0.3 | 0.2 | 0.3 | 0.3 | 0.5 |
| 15.55 | 0.0004 | 0.2 | 0.4 | 0.3 | 0.5 | 0.5 | 0.6 |
| 15.76 | 0.0004 | 0.2 | 0.4 | 0.3 | 0.4 | 0.4 | 0.6 |
| 16.06 | 0.0010 | 0.5 | 0.9 | 0.7 | 1.1 | 1.0 | 1.4 |
| 16.34 | 0.0002 | 0.1 | 0.2 | 0.1 | 0.2 | 0.2 | 0.2 |
| 16.70 | 0.0003 | 0.1 | 0.2 | 0.2 | 0.3 | 0.3 | 0.3 |
| 16.77 | 0.0019 | 1.0 | 1.7 | 1.3 | 2.0 | 1.9 | 2.5 |
| 17.31 | 0.0004 | 0.2 | 0.4 | 0.3 | 0.5 | 0.4 | 0.6 |
| 17.92 | 0.0005 | 0.3 | 0.4 | 0.3 | 0.5 | 0.5 | 0.6 |
| 18.26 | 0.0008 | 0.4 | 0.7 | 0.5 | 0.8 | 0.7 | 1.0 |
| 20.28 | 0.0004 | 0.2 | 0.4 | 0.3 | 0.4 | 0.4 | 0.5 |
| 22.73 | 0.0010 | 0.6 | 1.0 | 0.7 | 1.1 | 1.0 | 1.2 |
| 23.08 | 0.0013 | 0.8 | 1.3 | 0.9 | 1.3 | 1.2 | 1.5 |
| 23.33 | 0.0015 | 0.9 | 1.5 | 1.0 | 1.5 | 1.4 | 1.7 |
| 24.31 | 0.0004 | 0.2 | 0.4 | 0.3 | 0.4 | 0.4 | 0.4 |
| 24.53 | 0.0072 | 4.5 | 7.2 | 5.1 | 7.5 | 6.6 | 8.1 |
| 25.06 | 0.0006 | 0.4 | 0.6 | 0.5 | 0.7 | 0.6 | 0.7 |
| 25.49 | 0.0015 | 1.0 | 1.5 | 1.1 | 1.6 | 1.4 | 1.7 |
| 27.56 | 0.0007 | 0.5 | 0.8 | 0.5 | 0.8 | 0.7 | 0.8 |
| 28.12 | 0.0004 | 0.3 | 0.4 | 0.3 | 0.4 | 0.4 | 0.5 |
| 29.05 | 0.0144 | 9.6 | 15.1 | 10.4 | 15.2 | 12.8 | 15.5 |
| 29.91 | 0.0024 | 1.6 | 2.6 | 1.8 | 2.6 | 2.2 | 2.6 |
| 33.02 | 0.0020 | 1.4 | 2.2 | 1.5 | 2.2 | 1.8 | 2.1 |
| 34.11 | 0.0067 | 4.7 | 7.3 | 4.9 | 7.2 | 5.8 | 6.9 |
| 37.45 | 0.0046 | 3.3 | 5.1 | 3.5 | 5.0 | 4.0 | 4.7 |
| 37.72 | 0.0048 | 3.5 | 5.4 | 3.6 | 5.3 | 4.2 | 4.9 |
| Sum | 0.1587 | 82.0 | 137.3 | 118.4 | 181.2 | 176.3 | 245.0 |

Both edges move into the gap, so its shift is minus their sum. A band isn't parabolic over the whole sphere, so the sum is repeated with every mass halved and doubled, and the larger change is its error bar.

| T (K) | Shift of the gap (meV) | With the masses halved | Doubled | Error bar |
| --- | --- | --- | --- | --- |
| 0 | −219.4 | −170.5 | −273.0 | 53.7 |
| 150 | −299.6 | −242.8 | −341.4 | 56.9 |
| 300 | −421.2 | −356.6 | −434.9 | 64.6 |

Fröhlich's coupling constant, the sum of s e²k/2ħω averaged over directions, is 6.81 for holes and 13.98 for electrons with these masses. Thermally averaged masses and one effective phonon would give other constants.

### Thermal expansion

The supercells keep the static lattice. In the calculation of compression and biaxial strain, VASP's relaxations under pressure changed this polymorph's gap by dE/d ln V = 2.47 eV. The calculation of thermal expansion and heat capacity works to first order in the phonons' Grüneisen tensors, in the structure search's learned potential, which isn't PET-MAD. It gave the volume's expansion coefficient, averaged over the orderings that it covers, in 10⁻⁶/K, as 99.0 at 100 K, 105.6 at 200 K and 107.0 at 300 K. That is joined by straight lines from zero at 0 K and integrated. This leaves out the expansion by zero-point motion, and takes the cell to swell in the shape in which it shrinks under pressure.

| T (K) | ΔV/V | Shift of the gap (meV) |
| --- | --- | --- |
| 150 | 0.00998 | 2.47 eV × 0.00998 = +24.7 |
| 300 | 0.02581 | 2.47 eV × 0.02581 = +63.8 |

### Error bars and the sum

The sampling error is the standard error over the patterns. The error from the choice of levels is the difference from the wide groups' mean shifts, of −17.9 meV at 0 K, −43.8 meV at 150 K and −91.7 meV at 300 K. The error from the amplitudes is the shift times |1/√r − 1| at 0 K, and times |1/r − 1| above.

| T (K) | Sampling (meV) | Choice of levels (meV) | Supercell's size, by the wider groups (meV) | Amplitudes (meV) | In quadrature (meV) | DFT's restoring work over the harmonic one |
| --- | --- | --- | --- | --- | --- | --- |
| 0 | 9.1 | 9.7 | not tested | 0.6 | 13.3 | 0.96 |
| 150 | 15.4 | 27.5 | not tested | 4.4 | 31.8 | 1.07 |
| 300 | 26.3 | 46.4 | not tested | 18.4 | 56.4 | 1.15 |

The parts add up as follows, and their bars in quadrature.

| T (K) | In the supercell (meV) | By longer polar waves (meV) | By expansion (meV) | In all (meV) | In all, as a share of the gap at rest (%) |
| --- | --- | --- | --- | --- | --- |
| 0 | −28 ± 13 | −219 ± 54 | 0 | −247 ± 55 | −16.6 ± 3.7 |
| 150 | −71 ± 32 | −300 ± 57 | +25 | −346 ± 65 | −23.2 ± 4.4 |
| 300 | −138 ± 56 | −421 ± 65 | +64 | −495 ± 86 | −33.2 ± 5.8 |

Between 150 and 300 K the slope is (−495 − (−346))/150 = −0.993 meV/K. The patterns' own slopes in the supercell are −0.563, −0.308 and −0.465 meV/K, with a standard error of 0.074. The errors from the levels, the size and the amplitudes change between those temperatures by 0.126, 0.000 and 0.093 meV/K, and all four in quadrature give ±0.173 meV/K.

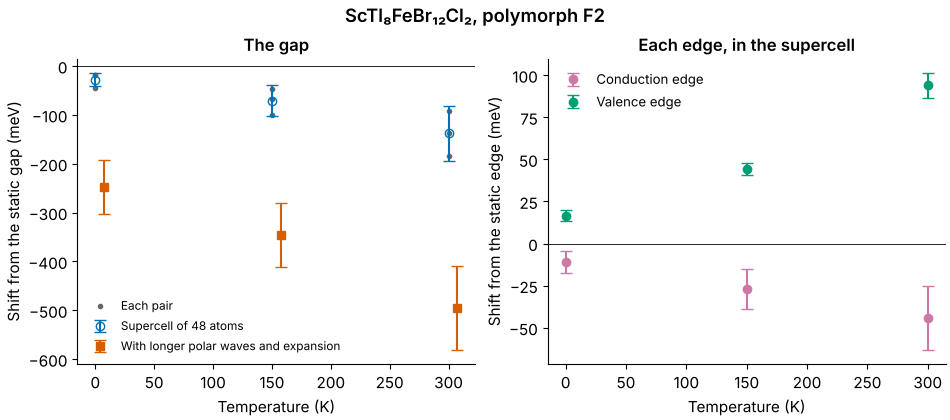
The gap's shift from its value with the atoms at rest, with its error bars (left), and each edge's shift in the main supercell, with its standard error (right). Points of one temperature are set a little apart.

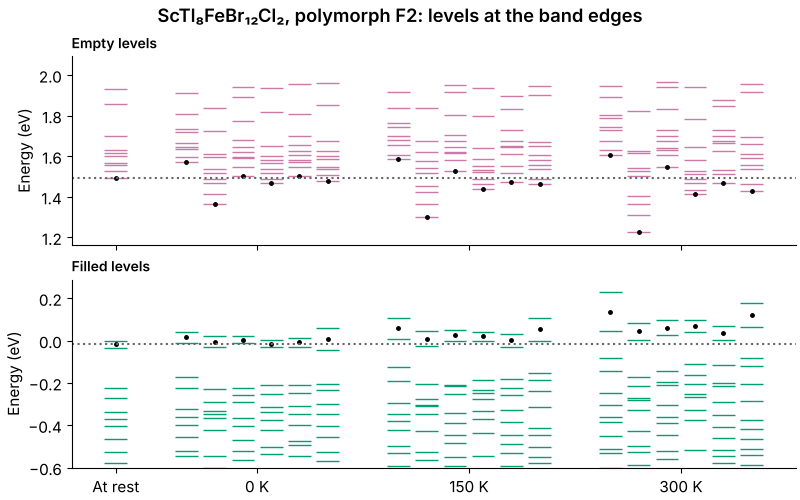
The levels at each band edge's wave vector in the main supercell, at rest and in each displaced arrangement that is used, measured from the highest filled level at rest. Black dots are the means that stand for the edges, and the dotted lines are those at rest.

### Limits

No bar covers the functional's error in the coupling, or the error of the expansion's part. Self-trapping, spin disorder and spin–orbit coupling are left out. Each edge is followed at one wave vector and in one spin, and another may pass it.

The conduction edge lies among many close levels, so its outermost ones pick out whichever sites the displacements favour. Reversal doesn't cancel that, and it grows with the supercell. Its wider group moves by −1, +1 and +2 meV, which that edge's standard errors don't cover, and the error from the choice of levels is one-sided, towards a smaller shift.

The phonons are those of the potential's own structure, whose atoms lie up to 0.16 Å from DFT's.

Fröhlich's coupling constant is 6.8 for holes and 14.0 for electrons, from the masses at the very edges and summed over all polar phonons (thermally averaged masses and one effective phonon would give other values). The longer polar waves are taken only to lowest order, which no bar covers.

The longer polar waves' part is for a free electron and a free hole, and would be smaller for a bound pair. Its bar is from halving and doubling the masses. They come from a run without a U that started from parallel spins, so this state's own may lie outside that range.

The expansion by zero-point motion is left out.

Harmonic motion would pass 25 pm at 600 K, so no harmonic displacements were made above 300 K.

### Wall time and hardware

Phonons by finite displacements in PET-MAD, supercells of 48 atoms: 70 s of wall time on 16 virtual x86-64 CPUs (AMD EPYC), loading included
The supercells ran on VASP 6.6.1 with local patches, in revision r9 of those patches

## Absorption with the atoms in motion, of ScTl8FeBr12Cl2 in polymorph F2

Structure: F2-121 (P1), 48 atoms, which stands for 51% of the polymorph's weight at 300 K; these results are for that ordering alone
Spins: parallel (Fe↑, Fe↑), held fully ordered at every temperature; U − J: Fe 2.5 eV, from the calculation of the Hubbard U in polymorph F1

Displacing a supercell's atoms lets light drive transitions that the static crystal forbids, by momentum or by symmetry, and it shifts and smears the allowed ones. So the independent-particle spectrum of the main supercell of 48 atoms, from the calculation of the gap against temperature, is compared at rest and as displaced for 300 K. Each is VASP's, in r²SCAN+rVV10+U at the held density, on a 3×2×2 mesh of 6 distinct wave vectors, with Gaussians of 0.1 eV. It is used up to 5.30 eV, within which the empty bands cover every transition. The density comes from one wave vector and the mesh need not have the crystal's symmetry, so directions that should be alike can differ a little.

### At rest

The least gap on the mesh is 1.5235 eV. VASP printed these diagonal components:

```
  frequency dependent IMAGINARY DIELECTRIC FUNCTION (independent particle, no local field effects) density-density
     E(ev)      X         Y         Z
    0.500000    0.000000    0.000000    0.000000
    0.600000    0.000000    0.000000    0.000000
    0.700000    0.000000    0.000000    0.000000
    0.800000    0.000000    0.000000    0.000000
    0.900000    0.000000    0.000000    0.000000
    1.000000    0.000000    0.000000    0.000000
    1.100000    0.000000    0.000000    0.000000
    1.200000    0.000000    0.000000    0.000000
    1.300000    0.000102    0.000042    0.000066
    1.400000    0.007215    0.003596    0.003571
    1.500000    0.099529    0.061179    0.053099
    1.600000    0.381221    0.243578    0.252158
    1.700000    0.794885    0.403128    0.421570
    1.800000    1.024056    0.526638    0.476374
    1.900000    1.017717    0.603305    0.557333
    2.000000    0.885335    0.762770    0.546037
    2.100000    0.721419    0.824025    0.574622
    2.200000    0.706440    0.812828    0.750821
    2.300000    0.762191    0.851555    0.823673
    2.400000    0.778440    0.905292    0.875507
    2.500000    0.837199    0.956938    1.030854
    2.600000    0.860494    0.925249    0.930463
    2.700000    0.889660    1.003717    0.835232
    2.800000    0.884422    1.111405    0.744827
    2.900000    0.916562    1.113238    0.639823
    3.000000    0.939034    1.027478    0.635650
    3.100000    0.930473    0.832835    0.724485
    3.200000    0.920655    0.729856    0.789896
    3.300000    1.033851    0.718524    0.846856
    3.400000    1.017695    0.718582    0.951043
    3.500000    0.944956    0.814128    1.056057
    3.600000    1.034216    1.083377    1.274850
    3.700000    1.134411    1.536067    1.536940
    3.800000    1.168987    1.707601    1.667449
    3.900000    1.324266    2.008810    1.934191
    4.000000    1.701233    2.438872    2.423609
    4.100000    2.261129    2.851202    2.982458
    4.200000    2.548212    3.174795    3.509650
    4.300000    3.272215    3.687630    3.772888
    4.400000    3.743047    4.362657    4.102474
    4.500000    4.325451    4.788841    4.631577
    4.600000    4.877772    5.360331    4.938973
    4.700000    5.723379    5.928422    5.802396
    4.800000    6.489280    6.404218    6.653912
    4.900000    6.655293    6.962606    7.153143
    5.000000    6.898011    7.273677    6.962181
    5.100000    7.112487    6.814793    6.736538
    5.200000    7.656947    6.596444    6.846621
    5.300000    8.102142    7.084836    7.307229
```

### At 300 K, pattern 1, forward

The least gap on the mesh is 1.3980 eV. VASP printed these diagonal components:

```
  frequency dependent IMAGINARY DIELECTRIC FUNCTION (independent particle, no local field effects) density-density
     E(ev)      X         Y         Z
    0.500000    0.000000    0.000000    0.000000
    0.600000    0.000000    0.000000    0.000000
    0.700000    0.000000    0.000000    0.000000
    0.800000    0.000000    0.000000    0.000000
    0.900000    0.000000    0.000000    0.000000
    1.000000    0.000000    0.000000    0.000000
    1.100000    0.000003    0.000001    0.000006
    1.200000    0.000570    0.000264    0.001256
    1.300000    0.014141    0.007874    0.041600
    1.400000    0.066661    0.039107    0.217103
    1.500000    0.131900    0.062313    0.247384
    1.600000    0.215640    0.112390    0.164509
    1.700000    0.476383    0.216152    0.323631
    1.800000    0.691811    0.292082    0.543663
    1.900000    0.823132    0.426490    0.526149
    2.000000    0.961346    0.614352    0.533139
    2.100000    0.852732    0.735615    0.570008
    2.200000    0.803314    0.775715    0.674036
    2.300000    0.864408    0.790131    0.792900
    2.400000    0.893381    0.797606    0.900826
    2.500000    0.885603    0.806250    0.929428
    2.600000    0.824630    0.878434    0.850627
    2.700000    0.909994    0.941412    0.877907
    2.800000    0.973101    0.916652    0.854059
    2.900000    1.148613    1.144715    0.938704
    3.000000    1.291084    1.251993    1.015292
    3.100000    1.261685    1.119071    1.070843
    3.200000    1.226560    1.055466    1.198152
    3.300000    1.252972    1.102164    1.404350
    3.400000    1.267929    1.148491    1.475580
    3.500000    1.257876    1.254669    1.490321
    3.600000    1.457822    1.579832    1.734898
    3.700000    1.840609    1.700896    1.762059
    3.800000    2.133642    1.923311    1.905946
    3.900000    2.258546    2.318107    2.252059
    4.000000    2.639542    2.938656    2.575422
    4.100000    2.950772    3.300215    3.013569
    4.200000    3.130423    3.564900    3.850601
    4.300000    3.438250    3.980349    4.559505
    4.400000    3.903295    4.184353    4.751145
    4.500000    4.357654    4.401504    5.039943
    4.600000    5.000041    4.887254    5.269622
    4.700000    5.636410    5.643364    5.695935
    4.800000    6.044584    6.319947    6.072835
    4.900000    6.559414    6.648107    6.270003
    5.000000    7.108275    6.434507    6.446058
    5.100000    7.126042    6.378437    6.371995
    5.200000    7.285959    6.610340    6.509843
    5.300000    7.486145    6.740729    6.773614
```

### At 300 K, pattern 1, reversed

The least gap on the mesh is 1.1445 eV. VASP printed these diagonal components:

```
  frequency dependent IMAGINARY DIELECTRIC FUNCTION (independent particle, no local field effects) density-density
     E(ev)      X         Y         Z
    0.500000    0.000000    0.000000    0.000000
    0.600000    0.000000    0.000000    0.000000
    0.700000    0.000000    0.000000    0.000000
    0.800000    0.000000    0.000000    0.000000
    0.900000    0.000019    0.000105    0.000026
    1.000000    0.001627    0.007600    0.001826
    1.100000    0.027806    0.088766    0.022422
    1.200000    0.143974    0.228992    0.074056
    1.300000    0.357878    0.269488    0.129759
    1.400000    0.709709    0.369560    0.225984
    1.500000    0.914830    0.561786    0.359686
    1.600000    0.839572    0.627169    0.406702
    1.700000    0.876145    0.637953    0.451473
    1.800000    1.009564    0.772021    0.535696
    1.900000    1.016192    0.846187    0.580370
    2.000000    0.980193    0.776953    0.664022
    2.100000    0.900391    0.775985    0.782480
    2.200000    0.791877    0.796257    0.752761
    2.300000    0.733092    0.880291    0.767571
    2.400000    0.733239    0.962163    0.864685
    2.500000    0.732729    1.009299    0.960326
    2.600000    0.750221    1.035764    0.911508
    2.700000    0.816998    1.171699    0.766107
    2.800000    0.817731    1.196479    0.715129
    2.900000    0.774127    0.918159    0.678200
    3.000000    0.687605    0.644559    0.669023
    3.100000    0.671675    0.595100    0.645365
    3.200000    0.787527    0.648970    0.690125
    3.300000    0.902638    0.834214    0.802223
    3.400000    0.951249    1.071817    0.991572
    3.500000    1.080384    1.257924    1.344927
    3.600000    1.178737    1.444323    1.509263
    3.700000    1.172154    1.533682    1.528581
    3.800000    1.155825    1.659410    1.677887
    3.900000    1.353786    2.030025    2.105902
    4.000000    1.632482    2.437611    2.654287
    4.100000    2.036991    2.917455    3.090337
    4.200000    2.734598    3.362245    3.519483
    4.300000    3.282471    3.715285    4.085562
    4.400000    3.675188    4.078502    4.248403
    4.500000    4.219684    4.782278    4.736990
    4.600000    4.587494    5.462219    5.464169
    4.700000    5.114622    6.098568    5.896294
    4.800000    5.823964    6.465403    6.010120
    4.900000    6.218830    6.395148    6.057230
    5.000000    6.718503    6.292690    6.335613
    5.100000    7.203535    6.314908    6.566502
    5.200000    7.371946    6.666674    6.622008
    5.300000    7.714127    6.845461    6.846550
```

### At 300 K, pattern 2, forward

The least gap on the mesh is 1.4802 eV. VASP printed these diagonal components:

```
  frequency dependent IMAGINARY DIELECTRIC FUNCTION (independent particle, no local field effects) density-density
     E(ev)      X         Y         Z
    0.500000    0.000000    0.000000    0.000000
    0.600000    0.000000    0.000000    0.000000
    0.700000    0.000000    0.000000    0.000000
    0.800000    0.000000    0.000000    0.000000
    0.900000    0.000000    0.000000    0.000000
    1.000000    0.000000    0.000000    0.000000
    1.100000    0.000000    0.000000    0.000000
    1.200000    0.000003    0.000001    0.000002
    1.300000    0.000476    0.000156    0.000306
    1.400000    0.013749    0.006518    0.011502
    1.500000    0.106732    0.064735    0.104703
    1.600000    0.347809    0.191180    0.302732
    1.700000    0.739692    0.278059    0.525325
    1.800000    0.998550    0.389106    0.588900
    1.900000    0.982636    0.546476    0.609662
    2.000000    0.892111    0.676934    0.595890
    2.100000    0.814822    0.741658    0.648608
    2.200000    0.750796    0.741160    0.757319
    2.300000    0.718850    0.739337    0.798570
    2.400000    0.764762    0.857458    0.887872
    2.500000    0.835236    0.945954    1.026730
    2.600000    0.892499    0.908207    1.005794
    2.700000    0.929345    0.977434    0.887029
    2.800000    0.949353    1.032550    0.812579
    2.900000    0.865969    0.960623    0.708966
    3.000000    0.845171    0.848929    0.643276
    3.100000    0.893416    0.791546    0.583796
    3.200000    0.837434    0.781431    0.642193
    3.300000    0.878219    0.776892    0.858527
    3.400000    0.983804    0.828038    1.096905
    3.500000    1.085824    0.982168    1.315957
    3.600000    1.165608    1.284852    1.538544
    3.700000    1.251617    1.482370    1.594699
    3.800000    1.395375    1.780938    1.749299
    3.900000    1.731174    2.177573    2.286878
    4.000000    2.226581    2.542083    2.888670
    4.100000    2.561071    2.982239    3.529183
    4.200000    2.742079    3.550298    4.267336
    4.300000    3.136723    4.125547    4.440966
    4.400000    3.803155    4.464026    4.457549
    4.500000    4.576730    4.904505    4.740848
    4.600000    5.582296    5.314695    5.457111
    4.700000    5.969706    5.712668    5.925068
    4.800000    6.166731    6.029960    6.238649
    4.900000    6.428872    6.289082    6.293608
    5.000000    6.787700    6.422367    6.423770
    5.100000    7.193785    6.603851    6.987905
    5.200000    7.461070    6.634964    7.142527
    5.300000    7.469222    6.792577    6.945811
```

### At 300 K, pattern 2, reversed

The least gap on the mesh is 1.2855 eV. VASP printed these diagonal components:

```
  frequency dependent IMAGINARY DIELECTRIC FUNCTION (independent particle, no local field effects) density-density
     E(ev)      X         Y         Z
    0.500000    0.000000    0.000000    0.000000
    0.600000    0.000000    0.000000    0.000000
    0.700000    0.000000    0.000000    0.000000
    0.800000    0.000000    0.000000    0.000000
    0.900000    0.000000    0.000000    0.000000
    1.000000    0.000003    0.000001    0.000000
    1.100000    0.000827    0.000316    0.000085
    1.200000    0.033446    0.015192    0.004750
    1.300000    0.284295    0.152665    0.059972
    1.400000    0.737028    0.467935    0.239846
    1.500000    0.951444    0.733277    0.412709
    1.600000    1.017984    0.877293    0.474232
    1.700000    1.108956    0.921176    0.557219
    1.800000    0.979763    0.850416    0.668784
    1.900000    0.747133    0.775036    0.701994
    2.000000    0.690095    0.740438    0.633515
    2.100000    0.719087    0.779298    0.576121
    2.200000    0.745614    0.908333    0.675210
    2.300000    0.749643    0.960564    0.797268
    2.400000    0.678379    0.909970    0.815727
    2.500000    0.729288    0.923122    0.778348
    2.600000    0.788155    0.936568    0.753853
    2.700000    0.820121    1.016981    0.774208
    2.800000    0.828703    1.028175    0.749390
    2.900000    0.977873    1.029470    0.799255
    3.000000    1.123324    1.038969    0.940570
    3.100000    1.192893    1.009893    0.977832
    3.200000    1.126784    0.961946    0.973044
    3.300000    1.047255    0.970734    0.970041
    3.400000    0.967833    1.073991    1.020940
    3.500000    0.965738    1.252376    1.218738
    3.600000    1.121702    1.443164    1.473100
    3.700000    1.394733    1.611123    1.883687
    3.800000    1.719342    1.865334    2.217717
    3.900000    1.935310    2.212920    2.342640
    4.000000    2.031963    2.556157    2.600173
    4.100000    2.264894    2.974506    2.820508
    4.200000    2.885362    3.333719    3.270294
    4.300000    3.559122    3.743607    4.009750
    4.400000    3.914075    4.191099    4.599220
    4.500000    4.253970    4.623979    4.526960
    4.600000    4.633205    5.147791    4.636644
    4.700000    5.186427    5.870624    5.299716
    4.800000    5.798887    6.279535    5.855578
    4.900000    6.171584    6.408746    6.106237
    5.000000    6.719445    6.780867    6.182236
    5.100000    7.056926    7.077841    6.381632
    5.200000    7.362426    7.017215    7.071478
    5.300000    7.402501    6.861786    7.377731
```

### The onset and the weight

VASP's data file has the same curves more finely. Averaged over the three directions, over steps of 0.02 eV, and over each pair of arrangements, they are:

```
E (eV), at rest, pattern 1, pattern 2
0.92 0.0000 0.0001 0.0000
0.94 0.0000 0.0002 0.0000
0.96 0.0000 0.0004 0.0000
0.98 0.0000 0.0009 0.0000
1.00 0.0000 0.0019 0.0000
1.02 0.0000 0.0036 0.0000
1.04 0.0000 0.0063 0.0000
1.06 0.0000 0.0103 0.0000
1.08 0.0000 0.0160 0.0001
1.10 0.0000 0.0233 0.0002
1.12 0.0000 0.0321 0.0005
1.14 0.0000 0.0421 0.0012
1.16 0.0000 0.0529 0.0025
1.18 0.0000 0.0639 0.0049
1.20 0.0000 0.0749 0.0090
1.22 0.0000 0.0856 0.0158
1.24 0.0000 0.0965 0.0260
1.26 0.0000 0.1080 0.0403
1.28 0.0000 0.1212 0.0594
1.30 0.0001 0.1370 0.0833
1.32 0.0002 0.1565 0.1114
1.34 0.0005 0.1801 0.1430
1.36 0.0011 0.2079 0.1768
1.38 0.0024 0.2389 0.2115
1.40 0.0049 0.2713 0.2460
1.42 0.0094 0.3027 0.2793
1.44 0.0171 0.3306 0.3109
1.46 0.0291 0.3531 0.3405
1.48 0.0470 0.3693 0.3686
1.50 0.0718 0.3793 0.3956
1.52 0.1040 0.3844 0.4222
1.54 0.1436 0.3863 0.4490
1.56 0.1894 0.3873 0.4766
1.58 0.2396 0.3895 0.5053
1.60 0.2924 0.3946 0.5353
1.62 0.3457 0.4043 0.5664
1.64 0.3981 0.4194 0.5982
1.66 0.4484 0.4404 0.6300
1.68 0.4959 0.4667 0.6605
1.70 0.5396 0.4971 0.6881
1.72 0.5784 0.5296 0.7114
1.74 0.6116 0.5619 0.7289
1.76 0.6385 0.5921 0.7402
1.78 0.6595 0.6186 0.7454
1.80 0.6755 0.6405 0.7457
1.82 0.6881 0.6580 0.7428
1.84 0.6988 0.6717 0.7385
1.86 0.7087 0.6830 0.7342
1.88 0.7179 0.6932 0.7304
1.90 0.7260 0.7031 0.7272
1.92 0.7323 0.7135 0.7239
1.94 0.7361 0.7243 0.7200
1.96 0.7371 0.7353 0.7154
1.98 0.7353 0.7457 0.7100
2.00 0.7313 0.7549 0.7049
2.02 0.7257 0.7623 0.7011
2.04 0.7193 0.7676 0.6997
2.06 0.7133 0.7703 0.7014
2.08 0.7087 0.7708 0.7061
2.10 0.7069 0.7695 0.7134
2.12 0.7089 0.7670 0.7223
2.14 0.7153 0.7646 0.7322
2.16 0.7262 0.7631 0.7424
2.18 0.7405 0.7634 0.7528
2.20 0.7567 0.7658 0.7630
2.22 0.7730 0.7704 0.7725
2.24 0.7875 0.7770 0.7806
2.26 0.7991 0.7852 0.7868
2.28 0.8072 0.7946 0.7911
2.30 0.8124 0.8048 0.7940
2.32 0.8160 0.8154 0.7963
2.34 0.8199 0.8262 0.7993
2.36 0.8265 0.8371 0.8037
2.38 0.8374 0.8479 0.8103
2.40 0.8534 0.8586 0.8192
2.42 0.8735 0.8687 0.8299
2.44 0.8956 0.8775 0.8418
2.46 0.9164 0.8839 0.8537
2.48 0.9324 0.8872 0.8645
2.50 0.9411 0.8871 0.8729
2.52 0.9420 0.8842 0.8785
2.54 0.9360 0.8797 0.8812
2.56 0.9259 0.8757 0.8817
2.58 0.9148 0.8739 0.8812
2.60 0.9057 0.8754 0.8809
2.62 0.9002 0.8805 0.8819
2.64 0.8989 0.8885 0.8847
2.66 0.9010 0.8979 0.8893
2.68 0.9051 0.9069 0.8950
2.70 0.9095 0.9138 0.9008
2.72 0.9130 0.9177 0.9054
2.74 0.9151 0.9183 0.9078
2.76 0.9158 0.9167 0.9076
2.78 0.9152 0.9141 0.9047
2.80 0.9135 0.9123 0.9001
2.82 0.9108 0.9126 0.8950
2.84 0.9070 0.9154 0.8908
2.86 0.9020 0.9206 0.8885
2.88 0.8962 0.9271 0.8884
2.90 0.8899 0.9337 0.8905
2.92 0.8838 0.9387 0.8938
2.94 0.8786 0.9409 0.8977
2.96 0.8743 0.9396 0.9014
2.98 0.8708 0.9345 0.9044
3.00 0.8673 0.9265 0.9067
3.02 0.8630 0.9168 0.9083
3.04 0.8569 0.9074 0.9094
3.06 0.8489 0.8997 0.9098
3.08 0.8394 0.8951 0.9095
3.10 0.8293 0.8942 0.9081
3.12 0.8203 0.8968 0.9054
3.14 0.8135 0.9025 0.9012
3.16 0.8100 0.9107 0.8962
3.18 0.8101 0.9214 0.8911
3.20 0.8137 0.9347 0.8873
3.22 0.8204 0.9512 0.8860
3.24 0.8299 0.9713 0.8883
3.26 0.8414 0.9952 0.8946
3.28 0.8539 1.0219 0.9044
3.30 0.8663 1.0497 0.9170
3.32 0.8771 1.0766 0.9312
3.34 0.8853 1.1006 0.9461
3.36 0.8906 1.1207 0.9614
3.38 0.8936 1.1369 0.9776
3.40 0.8958 1.1511 0.9954
3.42 0.8988 1.1661 1.0162
3.44 0.9038 1.1849 1.0407
3.46 0.9118 1.2099 1.0692
3.48 0.9232 1.2422 1.1015
3.50 0.9387 1.2813 1.1370
3.52 0.9599 1.3248 1.1748
3.54 0.9887 1.3698 1.2144
3.56 1.0268 1.4128 1.2552
3.58 1.0748 1.4512 1.2965
3.60 1.1312 1.4838 1.3378
3.62 1.1926 1.5104 1.3785
3.64 1.2544 1.5322 1.4183
3.66 1.3121 1.5514 1.4573
3.68 1.3618 1.5700 1.4963
3.70 1.4019 1.5898 1.5365
3.72 1.4324 1.6123 1.5792
3.74 1.4554 1.6382 1.6255
3.76 1.4742 1.6681 1.6758
3.78 1.4928 1.7028 1.7302
3.80 1.5151 1.7431 1.7882
3.82 1.5447 1.7900 1.8492
3.84 1.5837 1.8445 1.9125
3.86 1.6325 1.9070 1.9780
3.88 1.6904 1.9770 2.0454
3.90 1.7562 2.0534 2.1145
3.92 1.8285 2.1347 2.1852
3.94 1.9073 2.2192 2.2571
3.96 1.9931 2.3057 2.3296
3.98 2.0868 2.3928 2.4020
4.00 2.1883 2.4796 2.4743
4.02 2.2955 2.5649 2.5465
4.04 2.4047 2.6478 2.6195
4.06 2.5108 2.7282 2.6945
4.08 2.6093 2.8066 2.7728
4.10 2.6976 2.8851 2.8557
4.12 2.7763 2.9664 2.9440
4.14 2.8486 3.0534 3.0376
4.16 2.9198 3.1483 3.1360
4.18 2.9950 3.2514 3.2378
4.20 3.0781 3.3605 3.3415
4.22 3.1702 3.4715 3.4454
4.24 3.2697 3.5792 3.5478
4.26 3.3731 3.6788 3.6475
4.28 3.4765 3.7670 3.7436
4.30 3.5774 3.8429 3.8357
4.32 3.6748 3.9079 3.9238
4.34 3.7703 3.9656 4.0079
4.36 3.8666 4.0205 4.0883
4.38 3.9661 4.0774 4.1649
4.40 4.0696 4.1407 4.2380
4.42 4.1763 4.2131 4.3084
4.44 4.2835 4.2957 4.3775
4.46 4.3883 4.3876 4.4480
4.48 4.4880 4.4866 4.5229
4.50 4.5816 4.5898 4.6051
4.52 4.6703 4.6945 4.6963
4.54 4.7574 4.7989 4.7965
4.56 4.8479 4.9027 4.9041
4.58 4.9473 5.0065 5.0158
4.60 5.0600 5.1120 5.1285
4.62 5.1884 5.2206 5.2398
4.64 5.3321 5.3330 5.3486
4.66 5.4882 5.4486 5.4549
4.68 5.6519 5.5655 5.5590
4.70 5.8178 5.6805 5.6604
4.72 5.9804 5.7902 5.7576
4.74 6.1344 5.8911 5.8481
4.76 6.2759 5.9806 5.9296
4.78 6.4029 6.0575 6.0006
4.80 6.5150 6.1222 6.0610
4.82 6.6141 6.1768 6.1123
4.84 6.7030 6.2245 6.1570
4.86 6.7839 6.2690 6.1984
4.88 6.8576 6.3131 6.2397
4.90 6.9230 6.3582 6.2833
4.92 6.9777 6.4041 6.3307
4.94 7.0188 6.4489 6.3822
4.96 7.0439 6.4904 6.4369
4.98 7.0520 6.5263 6.4939
5.00 7.0437 6.5555 6.5529
5.02 7.0215 6.5787 6.6143
5.04 6.9894 6.5978 6.6787
5.06 6.9525 6.6159 6.7462
5.08 6.9168 6.6360 6.8153
5.10 6.8888 6.6606 6.8834
5.12 6.8745 6.6904 6.9468
5.14 6.8794 6.7249 7.0028
5.16 6.9074 6.7628 7.0496
5.18 6.9598 6.8029 7.0867
5.20 7.0344 6.8446 7.1144
5.22 7.1254 6.8877 7.1335
5.24 7.2247 6.9323 7.1445
5.26 7.3236 6.9780 7.1484
5.28 7.4154 7.0236 7.1466
```

Each is summed from zero, a row standing for 0.01 eV on either side, and the table gives the photon energy by which the area reaches each value. Areas are used since the mesh leaves spikes in the curve itself.

| Area under ε₂ from zero (eV) | Reached at rest by (eV) | At 300 K, pattern 1 (eV) | At 300 K, pattern 2 (eV) | Shift (meV) |
| --- | --- | --- | --- | --- |
| 0.01 | 1.557 | 1.248 | 1.350 | −258 ± 51 |
| 0.03 | 1.630 | 1.377 | 1.436 | −223 ± 29 |
| 0.1 | 1.763 | 1.579 | 1.602 | −172 ± 12 |
| 0.3 | 2.044 | 1.933 | 1.891 | −132 ± 21 |
| 1 | 2.868 | 2.777 | 2.763 | −98 ± 7 |
| 3 | 4.258 | 4.147 | 4.164 | −103 ± 8 |

The area in each window, in eV, shows how the motion changes the absorption there.

| Window (eV) | At rest | At 300 K |
| --- | --- | --- |
| 1.0 to 1.5 | 0.0030 | 0.0610 ± 0.0085 |
| 1.5 to 2.0 | 0.2648 | 0.3030 ± 0.0229 |
| 2.0 to 2.5 | 0.3962 | 0.3949 ± 0.0075 |
| 2.5 to 3.0 | 0.4526 | 0.4505 ± 0.0040 |
| 3.0 to 3.5 | 0.4300 | 0.4914 ± 0.0198 |
| 3.5 to 4.0 | 0.7332 | 0.8651 ± 0.0082 |
| 4.0 to 4.5 | 1.6814 | 1.7781 ± 0.0024 |
| 4.5 to 5.0 | 3.0171 | 2.8800 ± 0.0077 |

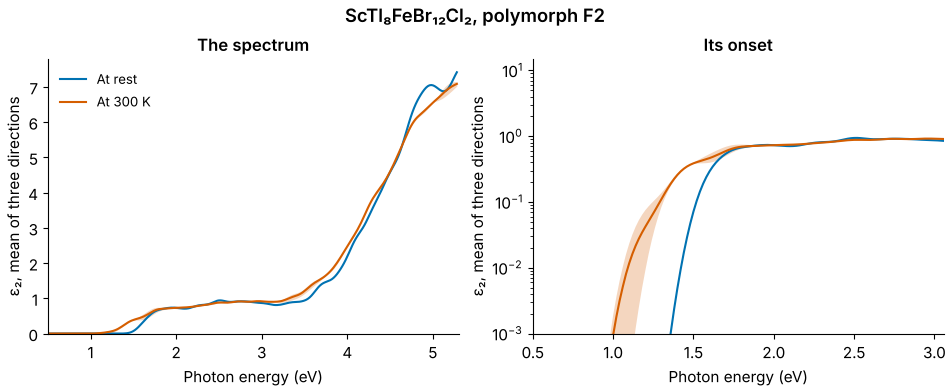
The imaginary part of the permittivity in a supercell of 48 atoms, at rest and displaced as at 300 K, on a linear and a logarithmic scale. The shading spans the two pairs of arrangements. Both curves have the same Gaussian smearing of 0.1 eV.

### Limits

The mesh's least gap at rest is 1.52 eV, against 1.49 eV at the wave vectors that the calculation of the gap against temperature follows, and 1.49 eV in the crystal's own cell, whose run has its own cutoff and wave vectors. A mesh this coarse can leave false peaks in either curve, and no finer one was tried.

The smallest areas can follow the smearing's tail and each arrangement's outermost levels, whose least gaps on the mesh are 1.40, 1.14, 1.48 and 1.29 eV. Those depend on the supercell's size, so these shifts aren't the gap's.

Electrons and holes don't interact, the gap is that of r²SCAN+rVV10+U, and spin–orbit coupling, thermal expansion and polar waves longer than the supercell are left out.

The bars are half the difference between two pairs of arrangements, and at least one in the last digit. They cover sampling alone, and two pairs can agree by chance.

The displacements are those of PET-MAD's harmonic phonons, and DFT's restoring work on them is 1.15 times the harmonic one.

These arrangements are among those used for the gap against temperature, so agreement with its shifts is no independent check.

### Wall time and hardware

The supercells ran on VASP 6.6.1 with local patches, in revision r9 of those patches
